# Simulated properties of Sr2CdSi6Pb3O18, polymorph F1 (part 2 of 5)

The nominal charges in Sr2CdSi6Pb3O18 are Sr +2, Cd +2, Si +4, Pb +2 and O -2. A structure search gave the polymorphs and their orderings their names. “The learned potential” is the interatomic potential of that search. PET-MAD and PET-OMat are open learned potentials, and are named wherever they're used. Our DFT code, like VASP, is a plane-wave DFT code. These logs supplement a report on the compound, whose other calculations supply the inputs that aren't derived here.

F1-1, one ordering of polymorph F1, as relaxed in r²SCAN+rVV10 with no U, in fractional coordinates:
P-1; a 8.446, b 9.655, c 10.902, α 108.1, β 90.2, γ 100.1
Sr 2i 0.005 0.003 0.752
Sr 2i 0.678 0.658 0.243
Cd 2i 0.174 0.664 0.737
Si 2i 0.523 0.707 0.952
Si 2i 0.868 0.711 0.957
Si 2i 0.749 0.987 0.982
Si 2i 0.977 0.302 0.534
Si 2i 0.636 0.290 0.523
Si 2i 0.243 0.980 0.483
Pb 2i 0.312 0.343 0.409
Pb 2i 0.186 0.653 0.068
Pb 2i 0.526 0.000 0.248
O 2i 0.181 0.618 0.421
O 2i 0.355 0.615 0.874
O 2i 0.777 0.098 0.898
O 2i 0.004 0.624 0.883
O 2i 0.007 0.738 0.620
O 2i 0.501 0.381 0.590
O 2i 0.068 0.858 0.433
O 2i 0.881 0.874 0.933
O 2i 0.238 0.939 0.864
O 2i 0.616 0.263 0.369
O 2i 0.498 0.271 0.897
O 2i 0.891 0.731 0.108
O 2i 0.622 0.131 0.554
O 2i 0.680 0.625 0.902
O 2i 0.857 0.597 0.391
O 2i 0.258 0.088 0.395
O 2i 0.573 0.872 0.931
O 2i 0.745 0.939 0.364
Sr has 6 or 8 O at 2.44–2.86 Å; Cd has 6 O at 2.22–2.55 Å; Si has 4 O at 1.60–1.68 Å; Pb has 5 to 7 O at 2.28–2.88 Å.
By those neighbours, the Sr polyhedra share edges with one another and form isolated groups; no two Cd share an anion; the Si polyhedra share corners with one another and form isolated groups; the Pb polyhedra share edges with one another and form isolated groups. All the bonds between cations and anions together form a three-dimensional network.

F1-7, an ordering of polymorph F1, as relaxed in r²SCAN+rVV10 with no U, in fractional coordinates:
P1; a 8.439, b 9.652, c 10.864, α 107.7, β 90.2, γ 100.1
Sr 0.009 0.002 0.750
Sr 0.994 0.999 0.249
Sr 0.490 0.003 0.751
Sr 0.321 0.341 0.756
Cd 0.178 0.671 0.739
Cd 0.826 0.337 0.263
Si 0.522 0.707 0.950
Si 0.869 0.713 0.956
Si 0.747 0.986 0.978
Si 0.250 0.010 0.016
Si 0.976 0.303 0.535
Si 0.635 0.291 0.525
Si 0.024 0.699 0.466
Si 0.366 0.712 0.479
Si 0.244 0.982 0.484
Si 0.756 0.023 0.521
Si 0.478 0.289 0.042
Si 0.133 0.287 0.041
Pb 0.309 0.345 0.408
Pb 0.186 0.654 0.070
Pb 0.818 0.348 0.929
Pb 0.686 0.655 0.594
Pb 0.524 0.002 0.247
Pb 0.677 0.658 0.240
O 0.183 0.620 0.423
O 0.819 0.383 0.579
O 0.355 0.614 0.872
O 0.768 0.096 0.891
O 0.003 0.624 0.882
O 0.646 0.379 0.121
O 0.006 0.738 0.620
O 0.501 0.385 0.590
O 0.070 0.860 0.433
O 0.930 0.144 0.570
O 0.880 0.874 0.929
O 0.236 0.937 0.863
O 0.618 0.261 0.370
O 0.500 0.265 0.891
O 0.895 0.736 0.108
O 0.224 0.902 0.104
O 0.761 0.059 0.132
O 0.620 0.135 0.562
O 0.680 0.626 0.904
O 0.322 0.372 0.091
O 0.859 0.596 0.391
O 0.260 0.088 0.394
O 0.499 0.617 0.411
O 0.143 0.404 0.607
O 0.499 0.733 0.102
O 0.999 0.375 0.116
O 0.572 0.870 0.924
O 0.427 0.125 0.065
O 0.380 0.871 0.448
O 0.744 0.946 0.367
O 0.105 0.266 0.890
O 0.992 0.263 0.380
O 0.389 0.739 0.632
O 0.733 0.917 0.610
O 0.258 0.063 0.636
O 0.120 0.125 0.067
Sr has 6 or 8 O at 2.45–2.86 Å; Cd has 6 O at 2.23–2.59 Å; Si has 4 O at 1.59–1.69 Å; Pb has 5 to 7 O at 2.27–2.85 Å.
By those neighbours, the Sr polyhedra share edges with one another and form isolated groups and chains; no two Cd share an anion; the Si polyhedra share corners with one another and form isolated groups; the Pb polyhedra share corners and edges with one another and form sheets. All the bonds between cations and anions together form a three-dimensional network.

F1-13, an ordering of polymorph F1, as relaxed in r²SCAN+rVV10 with no U, in fractional coordinates:
P-1; a 8.434, b 9.649, c 10.847, α 107.6, β 90.1, γ 100.1
Sr 2i 0.009 0.998 0.748
Sr 2i 0.509 0.001 0.249
Cd 2i 0.679 0.671 0.239
Si 2i 0.524 0.698 0.965
Si 2i 0.867 0.710 0.976
Si 2i 0.745 0.978 0.980
Si 2i 0.978 0.289 0.546
Si 2i 0.632 0.286 0.544
Si 2i 0.248 0.989 0.480
Pb 2i 0.317 0.348 0.430
Pb 2i 0.189 0.654 0.093
Pb 2i 0.179 0.660 0.741
O 2i 0.179 0.629 0.408
O 2i 0.359 0.595 0.892
O 2i 0.766 0.084 0.889
O 2i 0.999 0.613 0.910
O 2i 0.997 0.739 0.606
O 2i 0.498 0.375 0.619
O 2i 0.072 0.874 0.428
O 2i 0.881 0.866 0.938
O 2i 0.242 0.944 0.867
O 2i 0.601 0.262 0.392
O 2i 0.493 0.263 0.881
O 2i 0.888 0.741 0.130
O 2i 0.620 0.125 0.572
O 2i 0.683 0.618 0.921
O 2i 0.854 0.620 0.376
O 2i 0.269 0.096 0.391
O 2i 0.570 0.858 0.930
O 2i 0.737 0.939 0.367
Sr has 8 O at 2.46–2.86 Å; Cd has 6 O at 2.24–2.50 Å; Si has 4 O at 1.59–1.68 Å; Pb has 5 or 6 O at 2.29–2.80 Å.
By those neighbours, the Sr polyhedra share edges with one another and form chains; no two Cd share an anion; the Si polyhedra share corners with one another and form isolated groups; the Pb polyhedra share corners and edges with one another and form sheets. All the bonds between cations and anions together form a three-dimensional network.

A calculation below may use another cell or other axes, or relax the structure again.

## Vibrations at the zone centre, in DFT: polymorph F1 of Sr2CdSi6Pb3O18

Polymorph F1 of Sr2CdSi6Pb3O18 has several orderings, and each that is calculated stands for those nearest to it. At 300 K, ordering F1-1 (P-1) stands for 58%, ordering F1-7 (P1) stands for 31% and ordering F1-13 (P-1) stands for 11% of the polymorph.

### Ordering F1-1 (P-1)

#### The relaxed cell

Frequencies are curvatures of the energy at its minimum, and a low one moves a lot with a small error in the structure. So the cell and the atoms were relaxed again with the settings that give the forces: r²SCAN+rVV10 in our DFT code, with projector-augmented waves up to 500 eV and a mesh of 3×3×3 k-points through Γ. All the runs here are without spin polarisation or spin–orbit coupling. Our DFT code's steps follow, between which the energy can also shift slightly as the basis follows the cell. The aim was forces under 0.004 eV/Å and stresses under 0.01 GPa.

| Step | Energy above the lowest (meV/atom) | Largest force component (eV/Å) | Pressure (GPa) |
| --- | --- | --- | --- |
| 1 | 0.048 | 0.0629 | -0.171 |
| 2 | 0.017 | 0.0332 | 0.029 |
| 3 | 0.005 | 0.0148 | -0.010 |
| 4 | 0.000 | 0.0035 | 0.008 |
| 5 | 0.000 | 0.0023 | 0.000 |

The volume went from 13.837 to 13.825 Å³ per atom. The total energy at rest is -2174.0212 eV per atom, which compares only with runs of the same build and settings. The space group is P-1 and the point group -1. The gap on this mesh is 4.20 eV. The primitive cell that it returned, averaged over that symmetry, has these vectors, as rows in Å. They fix the Cartesian axes x, y and z of every tensor below:

```
 8.4424  -0.0007   0.0008
-1.7011   9.5023   0.0036
-0.0423  -3.4397  10.3388
```

| Atom | Fractional coordinates in the primitive cell |
| --- | --- |
| O1 | 0.18077 0.61768 0.42173 |
| O2 | 0.81923 0.38232 0.57827 |
| O3 | 0.35473 0.61539 0.87440 |
| O4 | 0.77633 0.09791 0.89753 |
| O5 | 0.00351 0.62413 0.88352 |
| O6 | 0.64527 0.38461 0.12560 |
| O7 | 0.00661 0.73741 0.62007 |
| O8 | 0.50039 0.38130 0.58922 |
| O9 | 0.06868 0.85825 0.43288 |
| O10 | 0.93132 0.14175 0.56712 |
| O11 | 0.88033 0.87390 0.93209 |
| O12 | 0.23745 0.93937 0.86414 |
| O13 | 0.61685 0.26237 0.36852 |
| O14 | 0.49808 0.27126 0.89630 |
| O15 | 0.89103 0.73230 0.10862 |
| O16 | 0.22367 0.90209 0.10247 |
| O17 | 0.76255 0.06063 0.13586 |
| O18 | 0.62172 0.13152 0.55378 |
| O19 | 0.67943 0.62507 0.90262 |
| O20 | 0.32057 0.37493 0.09738 |
| O21 | 0.85733 0.59704 0.39145 |
| O22 | 0.25839 0.08772 0.39561 |
| O23 | 0.49961 0.61870 0.41078 |
| O24 | 0.14267 0.40296 0.60855 |
| O25 | 0.50192 0.72874 0.10370 |
| O26 | 0.99649 0.37587 0.11648 |
| O27 | 0.57268 0.87163 0.93151 |
| O28 | 0.42732 0.12837 0.06849 |
| O29 | 0.37828 0.86848 0.44622 |
| O30 | 0.74457 0.93933 0.36362 |
| O31 | 0.10897 0.26770 0.89138 |
| O32 | 0.99339 0.26259 0.37993 |
| O33 | 0.38315 0.73763 0.63148 |
| O34 | 0.74161 0.91228 0.60439 |
| O35 | 0.25543 0.06067 0.63638 |
| O36 | 0.11967 0.12610 0.06791 |
| Si1 | 0.52303 0.70660 0.95255 |
| Si2 | 0.86757 0.71116 0.95684 |
| Si3 | 0.74852 0.98717 0.98160 |
| Si4 | 0.25148 0.01283 0.01840 |
| Si5 | 0.97673 0.30200 0.53415 |
| Si6 | 0.63559 0.29003 0.52262 |
| Si7 | 0.02327 0.69800 0.46585 |
| Si8 | 0.36441 0.70997 0.47738 |
| Si9 | 0.24298 0.97982 0.48261 |
| Si10 | 0.75702 0.02018 0.51739 |
| Si11 | 0.47697 0.29340 0.04745 |
| Si12 | 0.13243 0.28884 0.04316 |
| Sr1 | 0.00493 0.00268 0.75150 |
| Sr2 | 0.99507 0.99732 0.24850 |
| Sr3 | 0.67779 0.65824 0.24294 |
| Sr4 | 0.32221 0.34176 0.75706 |
| Cd1 | 0.17355 0.66311 0.73711 |
| Cd2 | 0.82645 0.33689 0.26289 |
| Pb1 | 0.31144 0.34276 0.40839 |
| Pb2 | 0.18613 0.65381 0.06928 |
| Pb3 | 0.81387 0.34619 0.93072 |
| Pb4 | 0.68856 0.65724 0.59161 |
| Pb5 | 0.52717 0.00073 0.24752 |
| Pb6 | 0.47283 0.99927 0.75248 |

#### Displaced cells and force constants

Each atom that symmetry doesn't relate to an earlier one was moved by 0.015 Å, in as many directions as its site's symmetry needs, and in both senses unless symmetry turns one into the other. That takes 180 cells, where there would be 360 without symmetry. Our DFT code returned these energies in eV (at zero smearing) and forces along x, y and z in eV/Å, with the shifts in Å:

```
at rest; energy -130441.274123
O1 -0.00104 0.00022 -0.00007
O2 0.00104 -0.00022 0.00007
O3 -0.00019 -0.00035 -0.00025
O4 0.00005 -0.00015 -0.00038
O5 0.00058 0.00048 0.00012
O6 0.00019 0.00035 0.00025
O7 0.00009 0.00047 -0.00054
O8 -0.00041 -0.00019 0.00001
O9 -0.00013 0.00046 -0.00041
O10 0.00013 -0.00046 0.00041
O11 -0.00006 0.00036 0.00024
O12 -0.00008 -0.00013 0.00001
O13 0.00002 -0.00051 0.00005
O14 0.00004 -0.00021 0.00012
O15 -0.00024 0.00017 0.00011
O16 -0.00005 0.00015 0.00038
O17 0.00008 0.00013 -0.00001
O18 0.00074 -0.00122 -0.00013
O19 -0.00024 0.00026 0.00034
O20 0.00024 -0.00026 -0.00034
O21 -0.00028 -0.00005 -0.00035
O22 0.00005 -0.00055 -0.00013
O23 0.00041 0.00019 -0.00001
O24 0.00028 0.00005 0.00035
O25 -0.00004 0.00021 -0.00012
O26 -0.00058 -0.00048 -0.00012
O27 0.00000 0.00063 -0.00051
O28 0.00000 -0.00063 0.00051
O29 -0.00074 0.00122 0.00013
O30 -0.00021 -0.00024 -0.00021
O31 0.00024 -0.00017 -0.00011
O32 -0.00009 -0.00047 0.00054
O33 -0.00002 0.00051 -0.00005
O34 -0.00005 0.00055 0.00013
O35 0.00021 0.00024 0.00021
O36 0.00006 -0.00036 -0.00024
Si1 0.00122 0.00034 0.00012
Si2 -0.00052 -0.00083 -0.00060
Si3 -0.00051 -0.00102 -0.00024
Si4 0.00051 0.00102 0.00024
Si5 -0.00232 0.00059 -0.00073
Si6 0.00058 0.00130 -0.00027
Si7 0.00232 -0.00059 0.00073
Si8 -0.00058 -0.00130 0.00027
Si9 0.00009 -0.00086 -0.00058
Si10 -0.00009 0.00086 0.00058
Si11 -0.00122 -0.00034 -0.00012
Si12 0.00052 0.00083 0.00060
Sr1 -0.00034 -0.00047 0.00048
Sr2 0.00034 0.00047 -0.00048
Sr3 -0.00036 -0.00027 -0.00046
Sr4 0.00036 0.00027 0.00046
Cd1 -0.00027 0.00032 0.00052
Cd2 0.00027 -0.00032 -0.00052
Pb1 -0.00001 0.00087 -0.00052
Pb2 -0.00009 -0.00055 0.00020
Pb3 0.00009 0.00055 -0.00020
Pb4 0.00001 -0.00087 0.00052
Pb5 -0.00019 0.00117 -0.00115
Pb6 0.00019 -0.00117 0.00115

O1 moved by 0.01500 0.00000 0.00000; energy -130441.269548
O1 -0.60849 -0.01907 -0.02778
O2 0.00305 0.00121 -0.00026
O3 -0.00055 -0.00106 0.00095
O4 0.00145 0.00005 -0.00016
O5 0.00046 0.00130 -0.00114
O6 0.00253 0.00063 0.00142
O7 0.02141 -0.00767 -0.03383
O8 0.00184 -0.00017 0.00154
O9 0.00144 -0.03855 -0.00693
O10 0.00126 -0.00114 -0.00019
O11 0.00077 0.00008 -0.00037
O12 -0.00212 -0.00054 -0.00001
O13 0.00348 0.00049 -0.00009
O14 0.00028 0.00164 0.00208
O15 0.00041 0.00015 0.00097
O16 -0.00059 -0.00033 0.00043
O17 0.00143 0.00073 -0.00009
O18 0.00280 -0.00004 -0.00016
O19 0.00082 0.00029 0.00061
O20 -0.00066 -0.00071 -0.00154
O21 0.05552 -0.00006 -0.00066
O22 -0.00470 -0.00795 0.00070
O23 0.05938 0.00072 0.00763
O24 -0.00310 0.00042 0.00018
O25 0.00038 -0.00009 -0.00023
O26 -0.00181 0.00022 0.00250
O27 0.00088 0.00074 0.00018
O28 -0.00013 -0.00080 0.00023
O29 -0.00266 0.03428 0.00745
O30 0.00284 -0.00039 -0.00009
O31 -0.00081 -0.00075 -0.00028
O32 -0.00246 0.00252 0.00030
O33 0.01405 0.01027 0.03377
O34 0.00435 0.00053 0.00049
O35 -0.00580 -0.00055 -0.00003
O36 -0.00079 -0.00028 -0.00030
Si1 0.00040 0.00080 -0.00018
Si2 -0.00163 -0.00113 -0.00090
Si3 -0.00216 -0.00092 -0.00033
Si4 0.00137 0.00161 0.00029
Si5 -0.00102 -0.00139 0.00155
Si6 -0.00284 -0.00007 -0.00018
Si7 0.22597 -0.07156 -0.05378
Si8 0.23175 0.08937 0.07555
Si9 0.03135 0.00357 0.00023
Si10 -0.00540 0.00094 0.00066
Si11 -0.00294 -0.00031 -0.00073
Si12 0.00409 0.00040 0.00100
Sr1 -0.00073 0.00368 0.00453
Sr2 0.00033 0.00299 -0.00240
Sr3 -0.01068 -0.00003 -0.00009
Sr4 0.00133 0.00057 0.00007
Cd1 0.01029 -0.00036 0.00239
Cd2 -0.00249 -0.00800 -0.00545
Pb1 0.00361 0.01301 -0.00346
Pb2 0.00291 -0.00012 -0.00011
Pb3 -0.00141 0.00011 -0.00117
Pb4 -0.02643 -0.00122 -0.00098
Pb5 -0.00243 -0.00048 0.00059
Pb6 0.00064 -0.00755 -0.00441

O1 moved by -0.01500 0.00000 0.00000; energy -130441.269561
O1 0.61011 -0.00277 0.00984
O2 -0.00095 -0.00166 0.00040
O3 0.00014 0.00035 -0.00146
O4 -0.00134 -0.00034 -0.00061
O5 0.00072 -0.00034 0.00139
O6 -0.00215 0.00005 -0.00095
O7 -0.02117 0.00876 0.03311
O8 -0.00268 -0.00022 -0.00153
O9 -0.00153 0.03968 0.00617
O10 -0.00098 0.00024 0.00101
O11 -0.00088 0.00064 0.00087
O12 0.00196 0.00028 0.00004
O13 -0.00345 -0.00154 0.00018
O14 -0.00021 -0.00208 -0.00186
O15 -0.00087 0.00020 -0.00075
O16 0.00048 0.00062 0.00033
O17 -0.00127 -0.00048 0.00007
O18 -0.00133 -0.00242 -0.00011
O19 -0.00131 0.00022 0.00008
O20 0.00113 0.00019 0.00086
O21 -0.05747 -0.00001 -0.00009
O22 0.00480 0.00680 -0.00095
O23 -0.05708 -0.00023 -0.00753
O24 0.00368 -0.00024 0.00049
O25 -0.00048 0.00053 -0.00002
O26 0.00069 -0.00118 -0.00274
O27 -0.00089 0.00053 -0.00120
O28 0.00013 -0.00047 0.00079
O29 0.00094 -0.03186 -0.00715
O30 -0.00326 -0.00007 -0.00033
O31 0.00130 0.00041 0.00005
O32 0.00230 -0.00346 0.00079
O33 -0.01431 -0.00914 -0.03368
O34 -0.00445 0.00062 -0.00022
O35 0.00623 0.00102 0.00044
O36 0.00091 -0.00044 -0.00019
Si1 0.00207 -0.00010 0.00043
Si2 0.00057 -0.00052 -0.00030
Si3 0.00114 -0.00113 -0.00016
Si4 -0.00034 0.00043 0.00020
Si5 -0.00370 0.00257 -0.00303
Si6 0.00400 0.00270 -0.00037
Si7 -0.24387 0.08105 0.06323
Si8 -0.21393 -0.08123 -0.06586
Si9 -0.03126 -0.00515 -0.00133
Si10 0.00524 0.00075 0.00050
Si11 0.00052 -0.00037 0.00051
Si12 -0.00305 0.00124 0.00020
Sr1 0.00003 -0.00462 -0.00356
Sr2 0.00034 -0.00205 0.00141
Sr3 0.00998 -0.00058 -0.00074
Sr4 -0.00061 -0.00003 0.00085
Cd1 -0.01086 0.00099 -0.00126
Cd2 0.00300 0.00744 0.00445
Pb1 -0.00348 -0.01123 0.00240
Pb2 -0.00309 -0.00096 0.00048
Pb3 0.00157 0.00100 0.00079
Pb4 0.02647 -0.00050 0.00181
Pb5 0.00208 0.00284 -0.00289
Pb6 -0.00024 0.00523 0.00674

O1 moved by -0.00264 0.01477 0.00001; energy -130441.272429
O1 0.10161 -0.21188 -0.07967
O2 0.00210 0.00052 -0.00045
O3 -0.00009 -0.00047 -0.00101
O4 -0.00001 0.00052 -0.00001
O5 0.00049 0.00017 -0.00031
O6 -0.00013 0.00016 0.00065
O7 -0.00636 -0.00864 0.00635
O8 -0.00338 0.00050 -0.00284
O9 -0.02379 0.04264 0.00660
O10 0.00035 0.00403 0.00071
O11 -0.00026 0.00039 0.00042
O12 -0.00003 -0.00007 0.00087
O13 -0.00268 0.00177 0.00019
O14 -0.00011 0.00006 0.00033
O15 -0.00062 -0.00017 -0.00070
O16 -0.00006 0.00049 -0.00001
O17 0.00070 0.00119 -0.00016
O18 0.00129 0.00222 0.00047
O19 -0.00041 -0.00004 -0.00006
O20 -0.00006 -0.00006 0.00111
O21 -0.00041 -0.00835 -0.00029
O22 0.00112 0.01575 -0.00324
O23 -0.01593 -0.00743 -0.00203
O24 0.00131 0.00522 -0.00360
O25 0.00010 -0.00010 -0.00034
O26 0.00036 -0.00060 0.00195
O27 0.00012 0.00041 -0.00032
O28 -0.00022 0.00063 0.00081
O29 0.02128 0.03252 0.00745
O30 -0.00121 0.00093 -0.00086
O31 0.00026 0.00038 0.00082
O32 0.00186 0.00458 0.00083
O33 -0.00012 -0.01155 -0.00525
O34 -0.00077 -0.00030 0.00081
O35 0.00123 0.00403 0.00591
O36 -0.00007 0.00078 0.00042
Si1 0.00121 0.00078 0.00042
Si2 -0.00021 -0.00045 -0.00022
Si3 -0.00037 -0.00140 -0.00025
Si4 0.00073 -0.00063 -0.00063
Si5 -0.00704 -0.00637 0.00144
Si6 0.00168 -0.00255 0.00053
Si7 -0.12324 0.10299 0.04037
Si8 0.04587 0.08013 0.02676
Si9 -0.00358 -0.02419 -0.00731
Si10 0.00003 -0.00173 -0.00123
Si11 -0.00018 -0.00122 -0.00129
Si12 0.00030 -0.00011 -0.00179
Sr1 0.00088 -0.00171 -0.00273
Sr2 0.00141 -0.00438 0.00163
Sr3 0.00137 0.00203 -0.00033
Sr4 0.00086 -0.00168 0.00127
Cd1 -0.00217 0.00333 0.00365
Cd2 -0.00231 -0.00011 -0.00209
Pb1 0.00617 -0.01204 0.00330
Pb2 -0.00057 0.00048 0.00169
Pb3 -0.00019 0.00044 -0.00077
Pb4 0.00458 0.00105 0.00303
Pb5 -0.00129 -0.00282 0.00048
Pb6 -0.00137 -0.00009 -0.00148

O1 moved by 0.00264 -0.01477 -0.00001; energy -130441.272425
O1 -0.09697 0.21196 0.07760
O2 -0.00002 -0.00093 0.00059
O3 -0.00030 -0.00021 0.00050
O4 0.00011 -0.00082 -0.00076
O5 0.00066 0.00080 0.00056
O6 0.00051 0.00055 -0.00014
O7 0.00670 0.00944 -0.00753
O8 0.00261 -0.00085 0.00291
O9 0.02265 -0.04050 -0.00731
O10 -0.00012 -0.00495 0.00012
O11 0.00015 0.00032 0.00005
O12 -0.00013 -0.00020 -0.00086
O13 0.00279 -0.00278 -0.00008
O14 0.00019 -0.00051 -0.00011
O15 0.00013 0.00049 0.00091
O16 -0.00005 -0.00020 0.00075
O17 -0.00053 -0.00094 0.00009
O18 0.00019 -0.00468 -0.00071
O19 -0.00008 0.00056 0.00073
O20 0.00056 -0.00045 -0.00180
O21 -0.00008 0.00822 -0.00042
O22 -0.00101 -0.01695 0.00299
O23 0.01674 0.00791 0.00197
O24 -0.00077 -0.00521 0.00440
O25 -0.00017 0.00051 0.00009
O26 -0.00151 -0.00036 -0.00221
O27 -0.00012 0.00084 -0.00071
O28 0.00022 -0.00189 0.00018
O29 -0.02213 -0.02948 -0.00711
O30 0.00077 -0.00143 0.00045
O31 0.00022 -0.00072 -0.00104
O32 -0.00208 -0.00558 0.00025
O33 -0.00017 0.01250 0.00489
O34 0.00067 0.00134 -0.00054
O35 -0.00078 -0.00356 -0.00543
O36 0.00019 -0.00150 -0.00092
Si1 0.00124 -0.00010 -0.00016
Si2 -0.00083 -0.00120 -0.00097
Si3 -0.00065 -0.00062 -0.00021
Si4 0.00029 0.00268 0.00116
Si5 0.00245 0.00758 -0.00291
Si6 -0.00054 0.00514 -0.00109
Si7 0.12097 -0.10383 -0.03677
Si8 -0.04651 -0.08417 -0.02627
Si9 0.00359 0.02250 0.00609
Si10 -0.00017 0.00350 0.00235
Si11 -0.00227 0.00052 0.00106
Si12 0.00075 0.00174 0.00301
Sr1 -0.00156 0.00082 0.00370
Sr2 -0.00071 0.00532 -0.00255
Sr3 -0.00208 -0.00253 -0.00062
Sr4 -0.00016 0.00221 -0.00039
Cd1 0.00162 -0.00278 -0.00258
Cd2 0.00287 -0.00057 0.00105
Pb1 -0.00620 0.01372 -0.00442
Pb2 0.00039 -0.00156 -0.00130
Pb3 0.00037 0.00067 0.00038
Pb4 -0.00454 -0.00282 -0.00198
Pb5 0.00089 0.00518 -0.00273
Pb6 0.00174 -0.00215 0.00380

O1 moved by -0.00006 -0.00474 0.01423; energy -130441.273234
O1 -0.01426 -0.01003 -0.12800
O2 0.00027 -0.00110 -0.00059
O3 -0.00089 -0.00162 0.00294
O4 0.00048 0.00033 0.00067
O5 0.00145 -0.00102 0.00337
O6 0.00045 0.00060 0.00115
O7 -0.02832 0.01153 0.01703
O8 -0.00088 -0.00110 -0.00101
O9 0.00841 -0.01533 -0.01299
O10 -0.00009 -0.00161 -0.00074
O11 -0.00024 -0.00011 0.00137
O12 -0.00020 0.00066 0.00277
O13 0.00019 -0.00068 -0.00084
O14 -0.00021 0.00152 0.00277
O15 0.00016 -0.00028 0.00150
O16 -0.00012 -0.00173 0.00126
O17 -0.00004 0.00018 0.00096
O18 0.00030 -0.00164 -0.00120
O19 -0.00005 0.00010 0.00082
O20 -0.00099 0.00076 0.00100
O21 0.01059 0.00269 -0.00980
O22 -0.00014 -0.00327 0.00002
O23 -0.00879 0.00295 -0.01039
O24 0.00018 -0.00540 0.00048
O25 -0.00047 -0.00036 0.00115
O26 0.00074 0.00096 0.00290
O27 0.00033 0.00028 0.00066
O28 -0.00008 -0.00038 0.00150
O29 -0.00750 -0.01241 -0.01303
O30 0.00001 -0.00063 -0.00109
O31 0.00001 0.00056 0.00183
O32 -0.00032 -0.00047 -0.00155
O33 0.02821 0.01462 0.02475
O34 -0.00039 0.00209 -0.00145
O35 -0.00020 -0.00006 -0.00385
O36 -0.00040 0.00035 0.00068
Si1 0.00114 0.00142 -0.00186
Si2 -0.00067 0.00019 -0.00225
Si3 -0.00074 -0.00132 -0.00185
Si4 0.00092 0.00151 -0.00328
Si5 0.00042 0.00371 0.00254
Si6 0.00109 0.00208 0.00088
Si7 -0.03676 0.00042 0.06242
Si8 0.04639 0.00737 0.06832
Si9 0.00068 0.00604 0.00536
Si10 -0.00007 0.00021 0.00331
Si11 0.00008 -0.00098 -0.00231
Si12 0.00154 -0.00136 -0.00237
Sr1 -0.00003 -0.00419 -0.00105
Sr2 -0.00045 0.00183 -0.00122
Sr3 -0.00037 0.00010 -0.00128
Sr4 -0.00003 0.00102 -0.00047
Cd1 0.00028 0.00498 -0.00884
Cd2 -0.00136 -0.00248 -0.00028
Pb1 -0.00017 0.00012 0.00329
Pb2 -0.00019 0.00326 -0.00556
Pb3 -0.00120 0.00009 -0.00186
Pb4 0.00121 0.00077 0.00688
Pb5 0.00067 0.00256 -0.00172
Pb6 0.00042 -0.00829 -0.00185

O1 moved by 0.00006 0.00474 -0.01423; energy -130441.273231
O1 0.01152 0.01088 0.12942
O2 0.00181 0.00066 0.00072
O3 0.00053 0.00093 -0.00346
O4 -0.00037 -0.00064 -0.00143
O5 -0.00033 0.00201 -0.00314
O6 -0.00006 0.00010 -0.00063
O7 0.02799 -0.01037 -0.01777
O8 0.00007 0.00073 0.00101
O9 -0.00860 0.01617 0.01229
O10 0.00034 0.00068 0.00154
O11 0.00012 0.00083 -0.00088
O12 0.00003 -0.00091 -0.00274
O13 -0.00014 -0.00033 0.00094
O14 0.00029 -0.00195 -0.00253
O15 -0.00066 0.00062 -0.00126
O16 0.00001 0.00206 -0.00048
O17 0.00020 0.00007 -0.00098
O18 0.00118 -0.00082 0.00092
O19 -0.00044 0.00042 -0.00014
O20 0.00150 -0.00129 -0.00169
O21 -0.01114 -0.00283 0.00914
O22 0.00024 0.00212 -0.00027
O23 0.00957 -0.00260 0.01038
O24 0.00038 0.00542 0.00025
O25 0.00041 0.00079 -0.00137
O26 -0.00191 -0.00195 -0.00318
O27 -0.00033 0.00099 -0.00167
O28 0.00008 -0.00088 -0.00048
O29 0.00594 0.01473 0.01337
O30 -0.00043 0.00013 0.00067
O31 0.00047 -0.00090 -0.00207
O32 0.00013 -0.00047 0.00263
O33 -0.02767 -0.01334 -0.02432
O34 0.00029 -0.00099 0.00168
O35 0.00062 0.00053 0.00423
O36 0.00051 -0.00107 -0.00116
Si1 0.00129 -0.00074 0.00209
Si2 -0.00035 -0.00185 0.00103
Si3 -0.00029 -0.00071 0.00135
Si4 0.00010 0.00052 0.00377
Si5 -0.00503 -0.00250 -0.00397
Si6 0.00007 0.00053 -0.00141
Si7 0.04264 -0.00207 -0.06229
Si8 -0.04813 -0.01015 -0.06918
Si9 -0.00053 -0.00763 -0.00643
Si10 -0.00009 0.00152 -0.00214
Si11 -0.00255 0.00031 0.00206
Si12 -0.00051 0.00304 0.00360
Sr1 -0.00065 0.00325 0.00205
Sr2 0.00113 -0.00088 0.00022
Sr3 -0.00035 -0.00062 0.00032
Sr4 0.00074 -0.00047 0.00140
Cd1 -0.00081 -0.00436 0.00988
Cd2 0.00193 0.00184 -0.00080
Pb1 0.00011 0.00166 -0.00435
Pb2 0.00002 -0.00443 0.00602
Pb3 0.00139 0.00102 0.00147
Pb4 -0.00119 -0.00251 -0.00577
Pb5 -0.00105 -0.00021 -0.00061
Pb6 -0.00003 0.00592 0.00416

O3 moved by 0.01500 0.00000 0.00000; energy -130441.271436
O1 -0.00138 0.00026 -0.00079
O2 0.00338 -0.00013 0.00037
O3 -0.36070 -0.12017 -0.19942
O4 0.00179 0.00405 -0.00145
O5 0.02922 0.00108 -0.00900
O6 0.00076 -0.00040 0.00048
O7 0.00175 0.00016 0.00007
O8 -0.00084 -0.00117 -0.00253
O9 0.00008 -0.00021 -0.00117
O10 0.00143 0.00086 0.00083
O11 0.00677 0.00214 0.00088
O12 -0.00077 -0.00615 -0.00158
O13 0.00070 0.00124 0.00100
O14 0.00029 -0.00290 0.00025
O15 0.01225 -0.00193 0.00404
O16 -0.00084 -0.00637 -0.00071
O17 0.00228 0.00203 0.00346
O18 0.00131 -0.00148 0.00003
O19 0.05737 0.00845 0.01500
O20 -0.00226 -0.00003 0.00010
O21 0.00201 0.00035 -0.00025
O22 -0.00108 -0.00090 -0.00001
O23 -0.00164 0.00050 0.00067
O24 0.00131 0.00548 0.00679
O25 -0.00017 0.00765 0.03214
O26 0.00154 0.00253 0.00066
O27 0.01275 0.02554 0.00830
O28 -0.00262 -0.00154 0.00026
O29 -0.00124 0.00024 0.00024
O30 0.00064 0.00013 0.00068
O31 0.00062 0.00156 0.00031
O32 0.00096 -0.00021 0.00209
O33 -0.00630 -0.00383 0.00372
O34 0.00020 0.00124 0.00015
O35 -0.00063 -0.00026 -0.00065
O36 0.00064 -0.00095 -0.00075
Si1 0.26174 0.09646 0.13706
Si2 -0.03142 -0.00295 -0.00614
Si3 -0.01177 -0.00967 -0.00366
Si4 0.00269 0.00544 0.00187
Si5 -0.00705 -0.00133 -0.00262
Si6 -0.00157 0.00187 -0.00047
Si7 0.00000 -0.00092 0.00009
Si8 0.00108 -0.00093 -0.00173
Si9 0.00084 0.00063 0.00059
Si10 -0.00121 0.00047 -0.00021
Si11 0.00077 0.00117 -0.00197
Si12 0.00216 -0.00055 0.00111
Sr1 -0.00233 -0.00035 0.00071
Sr2 -0.00224 0.00140 -0.00024
Sr3 -0.00358 0.00175 -0.00398
Sr4 0.00792 0.00225 0.00204
Cd1 0.01622 -0.00612 0.01072
Cd2 -0.00145 -0.00142 -0.00062
Pb1 0.00319 0.00054 -0.00094
Pb2 0.00622 0.00325 0.00270
Pb3 -0.00511 -0.00028 -0.00114
Pb4 -0.00181 -0.00352 0.00431
Pb5 0.00259 -0.00304 -0.00543
Pb6 0.00457 -0.00104 0.00373

O3 moved by -0.01500 0.00000 0.00000; energy -130441.271521
O1 -0.00070 0.00017 0.00067
O2 -0.00130 -0.00031 -0.00025
O3 0.34449 0.10806 0.18510
O4 -0.00169 -0.00437 0.00068
O5 -0.02851 -0.00015 0.00934
O6 -0.00040 0.00109 0.00003
O7 -0.00151 0.00076 -0.00114
O8 -0.00002 0.00079 0.00255
O9 -0.00033 0.00113 0.00038
O10 -0.00118 -0.00177 -0.00002
O11 -0.00690 -0.00130 -0.00036
O12 0.00063 0.00592 0.00161
O13 -0.00066 -0.00227 -0.00090
O14 -0.00025 0.00247 -0.00003
O15 -0.01269 0.00227 -0.00366
O16 0.00075 0.00669 0.00148
O17 -0.00213 -0.00178 -0.00347
O18 0.00016 -0.00096 -0.00030
O19 -0.05660 -0.00781 -0.01398
O20 0.00276 -0.00048 -0.00079
O21 -0.00258 -0.00045 -0.00045
O22 0.00119 -0.00020 -0.00024
O23 0.00244 -0.00012 -0.00068
O24 -0.00071 -0.00543 -0.00614
O25 -0.00030 -0.00719 -0.03249
O26 -0.00268 -0.00351 -0.00090
O27 -0.01291 -0.02415 -0.00923
O28 0.00261 0.00028 0.00077
O29 -0.00023 0.00220 0.00004
O30 -0.00106 -0.00061 -0.00110
O31 -0.00010 -0.00190 -0.00055
O32 -0.00115 -0.00073 -0.00101
O33 0.00628 0.00480 -0.00376
O34 -0.00030 -0.00013 0.00011
O35 0.00105 0.00079 0.00110
O36 -0.00052 0.00024 0.00026
Si1 -0.24199 -0.08547 -0.12286
Si2 0.03029 0.00115 0.00477
Si3 0.01081 0.00762 0.00315
Si4 -0.00169 -0.00341 -0.00136
Si5 0.00240 0.00253 0.00116
Si6 0.00275 0.00073 -0.00005
Si7 0.00463 -0.00027 0.00135
Si8 -0.00225 -0.00167 0.00221
Si9 -0.00068 -0.00236 -0.00177
Si10 0.00104 0.00125 0.00137
Si11 -0.00319 -0.00186 0.00173
Si12 -0.00115 0.00218 0.00011
Sr1 0.00163 -0.00061 0.00028
Sr2 0.00293 -0.00048 -0.00075
Sr3 0.00291 -0.00231 0.00306
Sr4 -0.00724 -0.00157 -0.00105
Cd1 -0.01796 0.00756 -0.01092
Cd2 0.00199 0.00079 -0.00044
Pb1 -0.00322 0.00120 -0.00011
Pb2 -0.00701 -0.00443 -0.00178
Pb3 0.00528 0.00147 0.00073
Pb4 0.00185 0.00176 -0.00322
Pb5 -0.00298 0.00543 0.00316
Pb6 -0.00416 -0.00128 -0.00142

O3 moved by -0.00264 0.01477 0.00001; energy -130441.273149
O1 -0.00168 -0.00005 -0.00135
O2 0.00092 -0.00038 0.00022
O3 -0.05003 -0.14001 -0.05136
O4 0.00207 0.00502 -0.00115
O5 -0.00555 -0.00290 0.00348
O6 -0.00063 0.00068 -0.00096
O7 -0.00037 0.00090 -0.00135
O8 -0.00313 -0.00185 0.00423
O9 0.00024 0.00126 -0.00021
O10 0.00066 0.00042 0.00080
O11 0.00294 -0.00200 0.00036
O12 -0.00257 0.00729 0.00168
O13 -0.00071 -0.00014 0.00123
O14 -0.00381 0.00581 -0.00167
O15 0.00081 -0.00099 0.00108
O16 -0.00256 -0.00179 0.00493
O17 0.00173 0.00195 0.00400
O18 0.00026 0.00018 -0.00012
O19 -0.01171 -0.00911 -0.00256
O20 0.00031 0.00183 -0.00203
O21 -0.00001 -0.00028 -0.00105
O22 0.00005 -0.00005 0.00081
O23 0.00093 -0.00055 -0.00173
O24 0.00332 -0.00296 0.00309
O25 0.00394 -0.01463 0.00047
O26 0.00033 -0.00018 -0.00134
O27 0.02910 0.02751 0.01241
O28 0.00020 0.00287 0.00138
O29 -0.00190 0.00300 -0.00041
O30 0.00001 -0.00006 0.00029
O31 0.00381 0.00473 -0.00287
O32 0.00036 -0.00005 0.00154
O33 0.00268 0.00551 -0.00830
O34 0.00034 0.00092 -0.00027
O35 -0.00086 0.00701 0.00310
O36 -0.00085 0.00265 0.00029
Si1 0.04871 0.08568 0.03887
Si2 0.00396 0.00160 -0.00177
Si3 -0.01190 -0.00883 -0.00415
Si4 0.00298 -0.00456 -0.00593
Si5 -0.00378 -0.00019 -0.00200
Si6 0.00309 -0.00007 -0.00194
Si7 0.00242 -0.00144 0.00216
Si8 0.00050 -0.00155 0.00534
Si9 0.00078 -0.00210 -0.00328
Si10 -0.00033 -0.00091 0.00035
Si11 0.00057 -0.00542 0.00344
Si12 -0.00138 -0.00328 0.00445
Sr1 -0.00063 -0.00354 0.00112
Sr2 0.00012 0.00065 -0.00147
Sr3 -0.00038 0.00013 0.00048
Sr4 -0.00291 0.02253 0.01001
Cd1 -0.00978 0.01389 -0.00762
Cd2 0.00027 -0.00089 -0.00068
Pb1 -0.00046 0.00163 -0.00218
Pb2 -0.00160 0.01431 -0.00318
Pb3 0.00060 -0.00087 0.00013
Pb4 -0.00109 0.00122 0.00153
Pb5 0.00027 0.00107 -0.00390
Pb6 0.00134 -0.01066 0.00354

O3 moved by 0.00264 -0.01477 -0.00001; energy -130441.273143
O1 -0.00041 0.00048 0.00121
O2 0.00117 -0.00005 -0.00009
O3 0.05030 0.14251 0.05346
O4 -0.00195 -0.00531 0.00039
O5 0.00667 0.00385 -0.00321
O6 0.00103 0.00003 0.00150
O7 0.00057 0.00002 0.00026
O8 0.00235 0.00153 -0.00426
O9 -0.00051 -0.00036 -0.00063
O10 -0.00042 -0.00134 -0.00001
O11 -0.00304 0.00265 0.00013
O12 0.00236 -0.00747 -0.00163
O13 0.00076 -0.00090 -0.00116
O14 0.00395 -0.00630 0.00195
O15 -0.00130 0.00129 -0.00088
O16 0.00243 0.00208 -0.00411
O17 -0.00156 -0.00171 -0.00401
O18 0.00123 -0.00263 -0.00017
O19 0.01099 0.00963 0.00317
O20 0.00017 -0.00237 0.00140
O21 -0.00056 0.00018 0.00034
O22 0.00006 -0.00105 -0.00110
O23 -0.00010 0.00093 0.00170
O24 -0.00280 0.00311 -0.00244
O25 -0.00421 0.01493 -0.00113
O26 -0.00148 -0.00075 0.00111
O27 -0.02860 -0.02587 -0.01324
O28 -0.00020 -0.00415 -0.00034
O29 0.00044 -0.00058 0.00064
O30 -0.00044 -0.00044 -0.00074
O31 -0.00338 -0.00512 0.00270
O32 -0.00056 -0.00089 -0.00046
O33 -0.00271 -0.00451 0.00813
O34 -0.00044 0.00017 0.00050
O35 0.00128 -0.00664 -0.00276
O36 0.00096 -0.00338 -0.00075
Si1 -0.04651 -0.08666 -0.03901
Si2 -0.00489 -0.00314 0.00057
Si3 0.01088 0.00685 0.00364
Si4 -0.00194 0.00661 0.00635
Si5 -0.00084 0.00138 0.00057
Si6 -0.00196 0.00265 0.00144
Si7 0.00222 0.00027 -0.00068
Si8 -0.00166 -0.00103 -0.00478
Si9 -0.00061 0.00039 0.00222
Si10 0.00017 0.00265 0.00084
Si11 -0.00305 0.00476 -0.00376
Si12 0.00247 0.00494 -0.00333
Sr1 -0.00002 0.00264 -0.00014
Sr2 0.00058 0.00031 0.00051
Sr3 -0.00030 -0.00072 -0.00135
Sr4 0.00373 -0.02392 -0.01034
Cd1 0.00863 -0.01317 0.00808
Cd2 0.00028 0.00025 -0.00037
Pb1 0.00043 0.00010 0.00115
Pb2 0.00136 -0.01543 0.00348
Pb3 -0.00042 0.00193 -0.00054
Pb4 0.00110 -0.00294 -0.00050
Pb5 -0.00066 0.00138 0.00166
Pb6 -0.00100 0.00835 -0.00122

O3 moved by -0.00006 -0.00474 0.01423; energy -130441.272781
O1 0.00032 -0.00022 0.00342
O2 0.00207 0.00041 0.00109
O3 -0.14540 -0.03269 -0.19981
O4 -0.00073 -0.00068 -0.00156
O5 0.00754 0.00331 -0.00998
O6 0.00064 -0.00086 -0.00070
O7 0.00088 -0.00049 0.00121
O8 -0.00284 0.00137 0.00417
O9 0.00034 -0.00002 0.00191
O10 0.00135 0.00131 0.00160
O11 -0.00027 0.00176 -0.00159
O12 0.00136 -0.00460 -0.00592
O13 0.00003 0.00287 0.00453
O14 -0.00032 -0.00171 -0.00391
O15 -0.00559 0.00271 -0.00502
O16 -0.00080 0.00756 -0.00220
O17 -0.00004 0.00086 -0.00199
O18 0.00021 -0.00048 0.00141
O19 -0.00078 0.00270 -0.00917
O20 0.00069 -0.00289 -0.00068
O21 0.00024 -0.00076 0.00328
O22 -0.00075 0.00016 0.00220
O23 -0.00099 -0.00033 0.00508
O24 0.00417 0.00574 0.00793
O25 0.02802 0.01720 0.04748
O26 -0.00204 -0.00426 -0.00092
O27 -0.00626 -0.00395 -0.01234
O28 0.00013 -0.00020 -0.00162
O29 -0.00025 -0.00141 0.00425
O30 0.00060 0.00052 0.00360
O31 0.00104 -0.00058 -0.00353
O32 0.00123 0.00019 0.00389
O33 -0.00444 -0.01095 0.01382
O34 -0.00040 -0.00085 0.00125
O35 0.00056 0.00156 0.00243
O36 0.00021 -0.00034 -0.00194
Si1 0.11079 0.03213 0.13263
Si2 -0.00283 -0.00052 0.00668
Si3 0.00209 -0.00107 0.00221
Si4 0.00033 -0.00267 0.00960
Si5 -0.00726 -0.00227 -0.00436
Si6 0.00239 -0.00004 -0.00436
Si7 0.00145 0.00097 -0.00392
Si8 -0.00215 0.00019 -0.01155
Si9 -0.00073 -0.00058 -0.00414
Si10 -0.00030 0.00068 -0.00385
Si11 -0.00312 0.00175 0.00240
Si12 0.00078 0.00383 0.00346
Sr1 -0.00163 0.00040 0.00166
Sr2 0.00062 -0.00214 -0.00301
Sr3 -0.00381 0.00438 -0.00675
Sr4 0.00038 -0.00026 0.00821
Cd1 0.00567 -0.00762 0.01460
Cd2 0.00001 0.00019 -0.00257
Pb1 0.00105 -0.00012 -0.00534
Pb2 0.01006 -0.00722 0.02158
Pb3 0.00082 0.00140 0.00242
Pb4 0.00434 0.00083 -0.00303
Pb5 -0.00046 -0.00891 -0.00811
Pb6 0.00183 0.00474 0.00386

O3 moved by 0.00006 0.00474 -0.01423; energy -130441.272784
O1 -0.00242 0.00065 -0.00355
O2 0.00002 -0.00085 -0.00095
O3 0.14436 0.02907 0.19868
O4 0.00082 0.00033 0.00081
O5 -0.00642 -0.00237 0.01025
O6 -0.00025 0.00155 0.00118
O7 -0.00066 0.00141 -0.00225
O8 0.00203 -0.00177 -0.00416
O9 -0.00060 0.00094 -0.00271
O10 -0.00110 -0.00224 -0.00078
O11 0.00010 -0.00108 0.00205
O12 -0.00152 0.00437 0.00598
O13 0.00002 -0.00387 -0.00442
O14 0.00039 0.00132 0.00414
O15 0.00499 -0.00234 0.00515
O16 0.00072 -0.00723 0.00291
O17 0.00020 -0.00061 0.00189
O18 0.00127 -0.00197 -0.00166
O19 -0.00016 -0.00227 0.00969
O20 -0.00019 0.00236 -0.00001
O21 -0.00081 0.00065 -0.00397
O22 0.00084 -0.00126 -0.00245
O23 0.00184 0.00069 -0.00510
O24 -0.00363 -0.00572 -0.00730
O25 -0.02736 -0.01632 -0.04661
O26 0.00088 0.00326 0.00065
O27 0.00599 0.00490 0.01122
O28 -0.00012 -0.00106 0.00262
O29 -0.00123 0.00389 -0.00399
O30 -0.00102 -0.00100 -0.00401
O31 -0.00055 0.00026 0.00329
O32 -0.00142 -0.00114 -0.00282
O33 0.00447 0.01217 -0.01410
O34 0.00030 0.00195 -0.00098
O35 -0.00014 -0.00105 -0.00197
O36 -0.00010 -0.00037 0.00144
Si1 -0.10557 -0.02929 -0.13281
Si2 0.00195 -0.00106 -0.00773
Si3 -0.00298 -0.00085 -0.00261
Si4 0.00067 0.00473 -0.00909
Si5 0.00265 0.00347 0.00290
Si6 -0.00124 0.00264 0.00381
Si7 0.00322 -0.00216 0.00535
Si8 0.00100 -0.00278 0.01213
Si9 0.00091 -0.00117 0.00294
Si10 0.00013 0.00104 0.00499
Si11 0.00067 -0.00244 -0.00261
Si12 0.00025 -0.00217 -0.00221
Sr1 0.00096 -0.00134 -0.00072
Sr2 0.00007 0.00306 0.00205
Sr3 0.00309 -0.00490 0.00585
Sr4 0.00029 0.00081 -0.00727
Cd1 -0.00763 0.00897 -0.01449
Cd2 0.00054 -0.00082 0.00154
Pb1 -0.00108 0.00187 0.00431
Pb2 -0.01103 0.00590 -0.01996
Pb3 -0.00063 -0.00030 -0.00279
Pb4 -0.00437 -0.00257 0.00406
Pb5 0.00008 0.01119 0.00583
Pb6 -0.00147 -0.00710 -0.00165

O4 moved by 0.01500 0.00000 0.00000; energy -130441.273486
O1 0.00034 0.00040 0.00044
O2 0.00051 -0.00032 -0.00004
O3 0.00155 0.00202 -0.00027
O4 -0.08521 -0.00703 0.01656
O5 0.00230 -0.00263 -0.00016
O6 -0.00059 -0.00232 -0.00143
O7 0.00093 -0.00215 -0.00288
O8 -0.00024 -0.00042 -0.00004
O9 0.00070 0.00121 -0.00019
O10 -0.00028 0.00034 -0.00087
O11 0.00447 -0.03396 0.00684
O12 0.00737 0.00043 -0.00296
O13 -0.00006 -0.00073 -0.00008
O14 0.00599 -0.00652 -0.00095
O15 -0.00015 -0.00225 0.00221
O16 0.00153 0.00041 0.00009
O17 -0.01245 0.00140 -0.00111
O18 -0.00043 -0.00193 0.00072
O19 -0.00512 -0.00001 0.00021
O20 0.00512 0.00000 0.00025
O21 -0.00072 -0.00003 -0.00063
O22 0.00008 -0.00098 0.00083
O23 -0.00052 0.00038 0.00072
O24 0.00089 0.00042 0.00034
O25 0.00056 0.00228 -0.00196
O26 -0.00154 0.00330 0.00287
O27 0.00379 0.02917 -0.00458
O28 0.00564 0.00043 -0.00146
O29 -0.00034 0.00106 0.00129
O30 -0.00081 -0.00013 -0.00062
O31 0.01096 0.01087 0.00145
O32 0.00000 -0.00036 0.00072
O33 0.00066 0.00651 0.00402
O34 -0.00365 0.00017 -0.00149
O35 0.01109 -0.00157 0.00339
O36 0.00731 -0.00213 0.00271
Si1 0.00296 -0.00883 0.00085
Si2 -0.00003 0.00976 -0.00157
Si3 0.05240 0.01277 -0.01321
Si4 -0.00876 0.00219 0.00194
Si5 -0.00242 -0.00039 -0.00062
Si6 0.00090 0.00234 -0.00021
Si7 0.00136 -0.00094 0.00253
Si8 -0.00105 -0.00142 -0.00348
Si9 -0.00081 -0.00129 -0.00356
Si10 0.00229 0.00034 0.00148
Si11 -0.00786 0.00298 0.00649
Si12 -0.00723 -0.00412 -0.00876
Sr1 0.00613 -0.00242 0.00045
Sr2 0.00063 0.00094 -0.00234
Sr3 0.00049 0.00016 -0.00047
Sr4 -0.00295 0.00019 0.00132
Cd1 -0.00293 -0.00019 0.00100
Cd2 0.00233 0.00023 -0.00093
Pb1 -0.00065 0.00072 -0.00095
Pb2 -0.00201 -0.00185 0.00028
Pb3 0.01176 -0.00378 -0.00159
Pb4 0.00264 -0.00027 0.00097
Pb5 0.00017 0.00089 0.00007
Pb6 -0.00705 -0.00334 -0.00364

O4 moved by -0.01500 0.00000 0.00000; energy -130441.273490
O1 -0.00244 0.00003 -0.00059
O2 0.00157 -0.00011 0.00017
O3 -0.00192 -0.00269 -0.00021
O4 0.08413 0.00468 -0.01409
O5 -0.00118 0.00359 0.00042
O6 0.00101 0.00303 0.00196
O7 -0.00075 0.00304 0.00176
O8 -0.00057 0.00006 0.00003
O9 -0.00097 -0.00030 -0.00065
O10 0.00052 -0.00124 0.00166
O11 -0.00466 0.03454 -0.00636
O12 -0.00753 -0.00072 0.00304
O13 0.00012 -0.00029 0.00015
O14 -0.00605 0.00623 0.00119
O15 -0.00035 0.00261 -0.00200
O16 -0.00164 -0.00014 0.00069
O17 0.01269 -0.00092 0.00075
O18 0.00193 -0.00050 -0.00100
O19 0.00465 0.00053 0.00047
O20 -0.00463 -0.00051 -0.00090
O21 0.00014 -0.00008 -0.00008
O22 0.00003 -0.00010 -0.00114
O23 0.00137 -0.00001 -0.00075
O24 -0.00034 -0.00032 0.00034
O25 -0.00062 -0.00182 0.00172
O26 0.00034 -0.00425 -0.00308
O27 -0.00372 -0.02810 0.00359
O28 -0.00568 -0.00171 0.00253
O29 -0.00113 0.00139 -0.00106
O30 0.00039 -0.00034 0.00016
O31 -0.01028 -0.01098 -0.00166
O32 -0.00020 -0.00059 0.00034
O33 -0.00069 -0.00560 -0.00417
O34 0.00355 0.00094 0.00178
O35 -0.01073 0.00213 -0.00307
O36 -0.00713 0.00139 -0.00312
Si1 -0.00055 0.00939 -0.00062
Si2 -0.00100 -0.01155 0.00037
Si3 -0.05312 -0.01213 0.01085
Si4 0.00978 -0.00009 -0.00147
Si5 -0.00221 0.00157 -0.00081
Si6 0.00025 0.00024 -0.00030
Si7 0.00329 -0.00023 -0.00103
Si8 -0.00011 -0.00116 0.00407
Si9 0.00098 -0.00044 0.00252
Si10 -0.00245 0.00141 -0.00029
Si11 0.00541 -0.00370 -0.00682
Si12 0.00828 0.00570 0.00985
Sr1 -0.00578 0.00130 -0.00032
Sr2 0.00012 -0.00001 0.00141
Sr3 -0.00121 -0.00071 -0.00042
Sr4 0.00366 0.00029 -0.00040
Cd1 0.00241 0.00086 0.00002
Cd2 -0.00179 -0.00081 -0.00008
Pb1 0.00063 0.00103 -0.00009
Pb2 0.00185 0.00073 0.00012
Pb3 -0.01150 0.00450 0.00108
Pb4 -0.00262 -0.00147 0.00006
Pb5 -0.00067 0.00143 -0.00230
Pb6 0.00717 0.00101 0.00577

O4 moved by -0.00264 0.01477 0.00001; energy -130441.270588
O1 -0.00110 0.00089 0.00059
O2 0.00067 0.00006 -0.00181
O3 0.00364 0.00513 0.00120
O4 0.01010 -0.47404 0.18132
O5 0.00172 0.01826 0.00028
O6 -0.00614 -0.00231 0.00721
O7 -0.00069 0.00174 0.00053
O8 -0.00013 0.00063 -0.00117
O9 -0.00014 0.00104 -0.00025
O10 0.00008 -0.00213 -0.00107
O11 -0.02784 0.06450 -0.01351
O12 -0.00176 -0.00130 0.00088
O13 0.00004 -0.00231 -0.00123
O14 -0.00936 -0.00146 -0.00082
O15 -0.00178 0.01116 -0.00215
O16 -0.00005 0.00203 0.00028
O17 0.00476 0.00261 -0.02452
O18 0.00059 -0.00283 -0.00117
O19 -0.00498 0.01511 0.00143
O20 -0.00007 -0.00155 0.00150
O21 -0.00063 0.00076 0.00150
O22 0.00073 -0.00153 -0.00097
O23 0.00093 0.00050 0.00094
O24 0.00040 0.00048 -0.00084
O25 0.00116 0.00617 -0.00366
O26 0.00722 -0.00362 0.00692
O27 0.02232 0.04352 -0.00829
O28 -0.00066 -0.00684 0.00076
O29 -0.00052 0.00204 -0.00035
O30 -0.00046 0.00011 -0.00138
O31 0.00904 -0.00172 -0.00001
O32 -0.00022 -0.00163 -0.00047
O33 -0.00003 -0.00107 -0.00076
O34 0.00085 -0.00183 0.00290
O35 -0.00046 -0.00127 0.00100
O36 -0.00156 -0.00649 -0.00111
Si1 0.00231 -0.02334 0.00049
Si2 0.00568 -0.03862 0.00038
Si3 -0.00329 0.29276 -0.15128
Si4 0.00227 0.00448 0.00206
Si5 -0.00315 0.00104 0.00160
Si6 0.00183 0.00170 0.00231
Si7 0.00236 -0.00175 -0.00069
Si8 -0.00094 -0.00273 0.00045
Si9 -0.00005 -0.00123 -0.00082
Si10 0.00007 0.00517 0.00291
Si11 0.00557 0.00743 -0.00389
Si12 -0.00516 0.01073 -0.00123
Sr1 0.00287 0.01114 -0.00234
Sr2 0.00363 -0.00023 0.00311
Sr3 0.00103 -0.00457 -0.00294
Sr4 0.00065 -0.00173 0.00368
Cd1 -0.00145 -0.00181 0.00080
Cd2 0.00054 0.00575 -0.00362
Pb1 -0.00031 0.00208 -0.00063
Pb2 -0.00476 -0.00642 -0.00127
Pb3 -0.00537 0.07052 0.00623
Pb4 -0.00032 -0.00346 -0.00281
Pb5 -0.00602 0.00061 0.00413
Pb6 -0.00367 0.00967 -0.00032

O4 moved by 0.00264 -0.01477 -0.00001; energy -130441.270505
O1 -0.00099 -0.00045 -0.00071
O2 0.00142 -0.00050 0.00191
O3 -0.00404 -0.00585 -0.00173
O4 -0.00800 0.49205 -0.20207
O5 -0.00041 -0.01719 -0.00010
O6 0.00644 0.00292 -0.00662
O7 0.00087 -0.00075 -0.00161
O8 -0.00070 -0.00100 0.00116
O9 -0.00011 -0.00010 -0.00054
O10 0.00018 0.00118 0.00187
O11 0.02851 -0.06496 0.01439
O12 0.00163 0.00111 -0.00092
O13 0.00000 0.00128 0.00133
O14 0.00926 0.00100 0.00105
O15 0.00130 -0.01078 0.00250
O16 -0.00004 -0.00166 0.00050
O17 -0.00461 -0.00195 0.02419
O18 0.00088 0.00035 0.00090
O19 0.00436 -0.01452 -0.00077
O20 0.00055 0.00101 -0.00217
O21 0.00008 -0.00086 -0.00217
O22 -0.00062 0.00041 0.00074
O23 -0.00013 -0.00012 -0.00093
O24 0.00017 -0.00038 0.00151
O25 -0.00124 -0.00572 0.00348
O26 -0.00827 0.00253 -0.00710
O27 -0.02278 -0.04259 0.00751
O28 0.00069 0.00554 0.00025
O29 -0.00096 0.00043 0.00064
O30 0.00004 -0.00059 0.00097
O31 -0.00848 0.00125 -0.00020
O32 0.00003 0.00068 0.00154
O33 -0.00001 0.00216 0.00069
O34 -0.00095 0.00296 -0.00254
O35 0.00095 0.00168 -0.00048
O36 0.00162 0.00577 0.00060
Si1 0.00021 0.02398 -0.00027
Si2 -0.00669 0.03683 -0.00160
Si3 0.00022 -0.31835 0.16925
Si4 -0.00125 -0.00252 -0.00155
Si5 -0.00151 0.00018 -0.00303
Si6 -0.00066 0.00092 -0.00282
Si7 0.00227 0.00053 0.00212
Si8 -0.00022 0.00011 0.00004
Si9 0.00022 -0.00052 -0.00044
Si10 -0.00024 -0.00336 -0.00177
Si11 -0.00801 -0.00797 0.00366
Si12 0.00627 -0.00893 0.00252
Sr1 -0.00348 -0.01205 0.00326
Sr2 -0.00291 0.00112 -0.00412
Sr3 -0.00170 0.00401 0.00194
Sr4 0.00007 0.00232 -0.00272
Cd1 0.00087 0.00239 0.00031
Cd2 -0.00001 -0.00630 0.00258
Pb1 0.00029 -0.00032 -0.00042
Pb2 0.00449 0.00527 0.00161
Pb3 0.00533 -0.06300 -0.00570
Pb4 0.00036 0.00166 0.00388
Pb5 0.00555 0.00168 -0.00641
Pb6 0.00389 -0.01202 0.00259

O4 moved by -0.00006 -0.00474 0.01423; energy -130441.271365
O1 -0.00090 0.00039 0.00088
O2 0.00125 -0.00065 0.00143
O3 -0.00254 -0.00317 -0.00222
O4 0.01711 0.35493 -0.27245
O5 0.00093 -0.00572 -0.00057
O6 0.00121 0.00551 -0.00304
O7 -0.00002 0.00258 0.00112
O8 -0.00039 -0.00022 0.00164
O9 0.00005 0.00022 0.00154
O10 0.00010 -0.00279 0.00368
O11 0.01109 -0.02408 -0.00445
O12 0.00212 0.00255 -0.00760
O13 -0.00077 0.00047 0.00370
O14 0.00279 -0.00039 -0.00377
O15 0.00082 -0.00493 0.00012
O16 -0.00044 -0.00062 -0.00149
O17 -0.00510 -0.02999 0.04575
O18 0.00135 -0.00295 0.00240
O19 0.00189 -0.00615 -0.00050
O20 0.00015 0.00077 -0.00219
O21 0.00000 0.00074 0.00121
O22 -0.00114 -0.00113 0.00381
O23 0.00016 0.00054 0.00148
O24 0.00018 -0.00029 0.00171
O25 -0.00091 -0.00288 0.00041
O26 -0.00073 0.00593 -0.00326
O27 -0.00955 -0.02021 -0.00555
O28 -0.00265 0.00132 -0.00089
O29 -0.00127 0.00025 0.00291
O30 0.00054 -0.00275 0.00665
O31 -0.00468 -0.00234 -0.00554
O32 0.00083 -0.00023 0.00412
O33 0.00019 0.00475 0.00268
O34 0.00096 0.00344 0.01128
O35 0.00198 -0.00310 0.00625
O36 0.00340 0.00163 -0.00170
Si1 0.00187 0.01184 0.00081
Si2 -0.00376 0.01462 -0.00097
Si3 -0.01164 -0.27577 0.21897
Si4 0.00057 0.00241 0.00708
Si5 -0.00166 0.00329 -0.00451
Si6 -0.00013 0.00303 -0.00458
Si7 0.00234 -0.00104 -0.00178
Si8 -0.00103 -0.00076 -0.00284
Si9 0.00084 0.00013 -0.00789
Si10 -0.00103 0.00484 -0.00949
Si11 0.00029 -0.00644 0.00437
Si12 -0.00184 -0.00540 0.00675
Sr1 -0.00471 -0.00347 0.01015
Sr2 -0.00550 0.00302 -0.00534
Sr3 -0.00095 0.00168 -0.00146
Sr4 0.00065 0.00317 0.00031
Cd1 0.00003 -0.00099 0.00198
Cd2 0.00002 -0.00747 -0.00565
Pb1 0.00001 -0.00043 -0.00206
Pb2 0.00181 0.00169 0.00143
Pb3 0.00006 -0.01309 0.00885
Pb4 0.00004 -0.00477 0.00026
Pb5 0.01054 0.00540 -0.00979
Pb6 -0.00485 -0.00691 0.00585

O4 moved by 0.00006 0.00474 -0.01423; energy -130441.271467
O1 -0.00119 0.00005 -0.00101
O2 0.00085 0.00022 -0.00128
O3 0.00216 0.00248 0.00171
O4 -0.01646 -0.33048 0.26040
O5 0.00019 0.00666 0.00080
O6 -0.00085 -0.00483 0.00353
O7 0.00022 -0.00165 -0.00220
O8 -0.00044 -0.00015 -0.00161
O9 -0.00030 0.00069 -0.00234
O10 0.00016 0.00190 -0.00288
O11 -0.01120 0.02490 0.00473
O12 -0.00231 -0.00282 0.00767
O13 0.00081 -0.00146 -0.00357
O14 -0.00268 -0.00006 0.00404
O15 -0.00130 0.00528 0.00006
O16 0.00032 0.00091 0.00223
O17 0.00516 0.02944 -0.04460
O18 0.00011 0.00051 -0.00265
O19 -0.00237 0.00667 0.00117
O20 0.00033 -0.00128 0.00149
O21 -0.00056 -0.00085 -0.00191
O22 0.00122 0.00003 -0.00404
O23 0.00066 -0.00017 -0.00149
O24 0.00039 0.00041 -0.00099
O25 0.00083 0.00331 -0.00070
O26 -0.00040 -0.00692 0.00298
O27 0.00958 0.02157 0.00437
O28 0.00264 -0.00255 0.00188
O29 -0.00021 0.00218 -0.00263
O30 -0.00096 0.00225 -0.00705
O31 0.00512 0.00195 0.00536
O32 -0.00101 -0.00069 -0.00302
O33 -0.00023 -0.00374 -0.00278
O34 -0.00106 -0.00245 -0.01118
O35 -0.00155 0.00359 -0.00580
O36 -0.00329 -0.00232 0.00119
Si1 0.00055 -0.01121 -0.00054
Si2 0.00271 -0.01634 -0.00019
Si3 0.00968 0.25014 -0.20843
Si4 0.00047 -0.00039 -0.00659
Si5 -0.00298 -0.00213 0.00303
Si6 0.00128 -0.00046 0.00402
Si7 0.00229 -0.00014 0.00323
Si8 -0.00012 -0.00181 0.00336
Si9 -0.00066 -0.00185 0.00670
Si10 0.00087 -0.00312 0.01065
Si11 -0.00276 0.00574 -0.00455
Si12 0.00295 0.00705 -0.00546
Sr1 0.00451 0.00243 -0.00947
Sr2 0.00612 -0.00207 0.00437
Sr3 0.00024 -0.00220 0.00056
Sr4 0.00006 -0.00262 0.00057
Cd1 -0.00056 0.00164 -0.00095
Cd2 0.00052 0.00676 0.00459
Pb1 -0.00002 0.00215 0.00102
Pb2 -0.00197 -0.00278 -0.00101
Pb3 0.00014 0.01407 -0.00930
Pb4 -0.00002 0.00306 0.00076
Pb5 -0.01079 -0.00302 0.00746
Pb6 0.00513 0.00457 -0.00368

O5 moved by 0.01500 0.00000 0.00000; energy -130441.271263
O1 -0.00119 0.00010 0.00085
O2 -0.00020 0.00051 0.00171
O3 0.02888 -0.00141 0.00689
O4 0.00179 0.00127 0.00047
O5 -0.37891 0.10413 0.19621
O6 0.00232 0.00165 -0.00085
O7 -0.00505 0.00363 -0.00426
O8 0.00134 0.00007 0.00043
O9 -0.00092 0.00113 -0.00058
O10 -0.00117 -0.00153 0.00027
O11 0.01529 -0.02500 -0.00899
O12 0.00064 0.00721 0.00175
O13 0.00079 -0.00017 0.00023
O14 0.00318 0.00104 0.00019
O15 0.00391 -0.00545 -0.03361
O16 -0.00101 0.00786 0.00277
O17 0.00318 -0.00146 -0.00474
O18 0.00108 -0.00112 -0.00014
O19 0.05410 -0.00476 -0.01092
O20 0.00220 -0.00259 -0.00114
O21 -0.00210 -0.00046 -0.00126
O22 -0.00012 -0.00043 -0.00028
O23 0.00323 -0.00005 0.00008
O24 0.00030 -0.00495 -0.00611
O25 0.01342 0.00326 -0.00392
O26 -0.00484 -0.00245 -0.00186
O27 0.00763 0.00049 -0.00113
O28 0.00213 0.00106 0.00085
O29 -0.00030 0.00185 0.00066
O30 0.00075 -0.00096 -0.00124
O31 -0.00191 -0.00244 0.00004
O32 -0.00139 -0.00126 -0.00125
O33 0.00077 0.00123 -0.00018
O34 0.00000 0.00002 0.00041
O35 0.00040 -0.00010 0.00059
O36 -0.00230 -0.00039 0.00010
Si1 -0.02952 0.00073 0.00410
Si2 0.26045 -0.09460 -0.12728
Si3 -0.01307 0.00589 0.00570
Si4 0.00196 -0.00397 -0.00110
Si5 0.00391 0.00237 0.00113
Si6 -0.00071 0.00096 -0.00133
Si7 0.00464 -0.00054 0.00269
Si8 -0.00327 -0.00102 0.00051
Si9 0.00046 -0.00190 -0.00138
Si10 0.00034 0.00123 0.00101
Si11 -0.00576 -0.00169 0.00075
Si12 0.00245 0.00341 0.00024
Sr1 0.00360 0.00118 -0.00203
Sr2 0.00410 0.00344 0.00300
Sr3 -0.00476 -0.00241 0.00329
Sr4 -0.00408 0.00357 0.00122
Cd1 0.02856 0.01658 -0.02693
Cd2 0.00118 0.00014 0.00052
Pb1 -0.00193 0.00105 0.00054
Pb2 0.01052 -0.00553 0.00532
Pb3 0.00508 -0.00569 0.00254
Pb4 -0.00171 0.00101 -0.00339
Pb5 -0.00438 -0.00069 -0.00125
Pb6 -0.00399 -0.00304 0.00007

O5 moved by -0.01500 0.00000 0.00000; energy -130441.271155
O1 -0.00092 0.00033 -0.00096
O2 0.00231 -0.00094 -0.00156
O3 -0.02884 0.00068 -0.00737
O4 -0.00169 -0.00151 -0.00124
O5 0.39830 -0.11505 -0.20986
O6 -0.00190 -0.00095 0.00134
O7 0.00527 -0.00274 0.00326
O8 -0.00216 -0.00044 -0.00044
O9 0.00065 -0.00023 -0.00021
O10 0.00142 0.00062 0.00054
O11 -0.01526 0.02591 0.00957
O12 -0.00084 -0.00746 -0.00172
O13 -0.00073 -0.00083 -0.00012
O14 -0.00306 -0.00148 0.00005
O15 -0.00405 0.00588 0.03388
O16 0.00087 -0.00754 -0.00200
O17 -0.00301 0.00172 0.00472
O18 0.00041 -0.00132 -0.00013
O19 -0.05584 0.00538 0.01190
O20 -0.00171 0.00207 0.00046
O21 0.00154 0.00036 0.00057
O22 0.00021 -0.00067 0.00002
O23 -0.00240 0.00042 -0.00010
O24 0.00025 0.00503 0.00677
O25 -0.01359 -0.00283 0.00384
O26 0.00368 0.00147 0.00161
O27 -0.00762 0.00091 0.00015
O28 -0.00213 -0.00232 0.00016
O29 -0.00118 0.00060 -0.00039
O30 -0.00116 0.00048 0.00082
O31 0.00239 0.00208 -0.00026
O32 0.00120 0.00032 0.00233
O33 -0.00086 -0.00023 0.00007
O34 -0.00009 0.00109 -0.00015
O35 0.00002 0.00057 -0.00017
O36 0.00242 -0.00032 -0.00059
Si1 0.03207 -0.00021 -0.00408
Si2 -0.28124 0.10366 0.14045
Si3 0.01199 -0.00797 -0.00618
Si4 -0.00092 0.00603 0.00162
Si5 -0.00853 -0.00119 -0.00261
Si6 0.00184 0.00164 0.00080
Si7 0.00003 -0.00065 -0.00130
Si8 0.00212 -0.00157 0.00001
Si9 -0.00028 0.00018 0.00022
Si10 -0.00052 0.00050 0.00015
Si11 0.00330 0.00100 -0.00100
Si12 -0.00141 -0.00176 0.00096
Sr1 -0.00429 -0.00209 0.00301
Sr2 -0.00341 -0.00248 -0.00395
Sr3 0.00402 0.00186 -0.00421
Sr4 0.00479 -0.00296 -0.00027
Cd1 -0.02792 -0.01490 0.02614
Cd2 -0.00064 -0.00079 -0.00157
Pb1 0.00191 0.00069 -0.00158
Pb2 -0.00992 0.00427 -0.00413
Pb3 -0.00496 0.00676 -0.00291
Pb4 0.00170 -0.00278 0.00448
Pb5 0.00399 0.00301 -0.00106
Pb6 0.00438 0.00069 0.00222

O5 moved by -0.00264 0.01477 0.00001; energy -130441.272800
O1 -0.00021 0.00007 -0.00185
O2 0.00196 -0.00034 0.00129
O3 -0.00467 -0.00342 0.00034
O4 -0.00331 0.01675 -0.00127
O5 0.18037 -0.14752 -0.08817
O6 0.00277 0.00094 -0.00314
O7 -0.00078 0.00249 -0.00753
O8 -0.00078 -0.00088 0.00023
O9 0.00065 0.00140 -0.00168
O10 0.00041 0.00073 0.00092
O11 -0.03690 0.03628 0.01585
O12 0.00412 0.00604 0.00135
O13 0.00001 -0.00016 0.00028
O14 0.00420 0.00214 0.00029
O15 -0.00337 -0.01265 0.00943
O16 0.00383 -0.00362 0.00585
O17 -0.00302 0.00306 0.00411
O18 0.00082 -0.00038 0.00006
O19 -0.00921 -0.00542 0.00258
O20 -0.00026 0.00150 -0.00065
O21 -0.00029 -0.00080 -0.00235
O22 0.00015 -0.00005 0.00011
O23 -0.00071 0.00021 -0.00113
O24 -0.00083 -0.00027 0.00327
O25 -0.00705 -0.00251 0.00247
O26 -0.00174 0.00100 -0.00175
O27 -0.00495 -0.00026 -0.00019
O28 0.00092 0.00221 0.00147
O29 -0.00081 0.00124 -0.00052
O30 -0.00037 -0.00003 0.00022
O31 -0.00107 0.00369 -0.00056
O32 0.00007 0.00009 0.00136
O33 0.00005 0.00070 -0.00028
O34 -0.00033 0.00152 -0.00027
O35 0.00044 0.00117 0.00000
O36 0.00014 0.00342 0.00057
Si1 0.00814 0.00230 -0.00360
Si2 -0.14529 0.11064 0.07854
Si3 0.01493 -0.01501 -0.00323
Si4 -0.00224 -0.00366 -0.00568
Si5 -0.00290 -0.00040 -0.00317
Si6 -0.00039 0.00094 -0.00082
Si7 0.00040 -0.00050 0.00555
Si8 0.00004 -0.00174 0.00174
Si9 -0.00055 -0.00109 -0.00007
Si10 -0.00026 -0.00101 0.00027
Si11 -0.00197 -0.00373 0.00075
Si12 0.00192 -0.00458 0.00224
Sr1 -0.00003 -0.00721 0.00217
Sr2 -0.00046 -0.00061 -0.00357
Sr3 0.00120 0.00106 -0.00004
Sr4 0.00286 -0.00022 -0.00143
Cd1 0.00719 0.01251 -0.01048
Cd2 0.00005 -0.00145 0.00063
Pb1 0.00067 0.00070 -0.00074
Pb2 -0.00189 0.01587 -0.00678
Pb3 -0.00313 -0.00902 0.00399
Pb4 0.00243 -0.00017 0.00316
Pb5 0.00080 0.00232 -0.00164
Pb6 -0.00173 -0.00432 0.00150

O5 moved by 0.00264 -0.01477 -0.00001; energy -130441.272796
O1 -0.00188 0.00037 0.00172
O2 0.00014 -0.00008 -0.00116
O3 0.00430 0.00275 -0.00086
O4 0.00342 -0.01712 0.00048
O5 -0.17220 0.14826 0.08408
O6 -0.00243 -0.00023 0.00371
O7 0.00100 -0.00158 0.00643
O8 -0.00004 0.00052 -0.00022
O9 -0.00092 -0.00050 0.00086
O10 -0.00015 -0.00163 -0.00012
O11 0.03597 -0.03478 -0.01502
O12 -0.00424 -0.00627 -0.00133
O13 0.00004 -0.00085 -0.00017
O14 -0.00420 -0.00258 -0.00005
O15 0.00309 0.01282 -0.00952
O16 -0.00394 0.00391 -0.00507
O17 0.00315 -0.00281 -0.00407
O18 0.00067 -0.00206 -0.00034
O19 0.00894 0.00583 -0.00194
O20 0.00074 -0.00200 -0.00002
O21 -0.00027 0.00071 0.00165
O22 -0.00006 -0.00105 -0.00037
O23 0.00154 0.00017 0.00111
O24 0.00140 0.00041 -0.00258
O25 0.00699 0.00291 -0.00273
O26 0.00062 -0.00195 0.00153
O27 0.00488 0.00144 -0.00082
O28 -0.00094 -0.00348 -0.00044
O29 -0.00067 0.00119 0.00078
O30 -0.00004 -0.00046 -0.00065
O31 0.00158 -0.00407 0.00035
O32 -0.00025 -0.00103 -0.00026
O33 -0.00009 0.00029 0.00016
O34 0.00024 -0.00043 0.00051
O35 -0.00002 -0.00069 0.00040
O36 -0.00001 -0.00414 -0.00103
Si1 -0.00574 -0.00149 0.00386
Si2 0.13740 -0.11223 -0.07553
Si3 -0.01585 0.01299 0.00268
Si4 0.00323 0.00572 0.00614
Si5 -0.00175 0.00156 0.00171
Si6 0.00154 0.00164 0.00028
Si7 0.00425 -0.00069 -0.00411
Si8 -0.00119 -0.00084 -0.00120
Si9 0.00073 -0.00063 -0.00107
Si10 0.00009 0.00274 0.00091
Si11 -0.00044 0.00305 -0.00103
Si12 -0.00091 0.00621 -0.00108
Sr1 -0.00068 0.00626 -0.00114
Sr2 0.00115 0.00160 0.00260
Sr3 -0.00194 -0.00165 -0.00084
Sr4 -0.00218 0.00072 0.00237
Cd1 -0.00760 -0.01216 0.01148
Cd2 0.00048 0.00081 -0.00171
Pb1 -0.00069 0.00104 -0.00031
Pb2 0.00188 -0.01703 0.00732
Pb3 0.00332 0.01008 -0.00441
Pb4 -0.00242 -0.00155 -0.00211
Pb5 -0.00117 0.00005 -0.00065
Pb6 0.00213 0.00201 0.00083

O5 moved by -0.00006 -0.00474 0.01423; energy -130441.272594
O1 -0.00250 -0.00037 0.00349
O2 0.00330 0.00221 0.00342
O3 -0.00917 0.00236 -0.01046
O4 0.00076 -0.00554 -0.00079
O5 0.15930 -0.00869 -0.21671
O6 -0.00002 -0.00097 0.00027
O7 0.00534 -0.00861 0.01512
O8 -0.00006 0.00061 0.00082
O9 -0.00076 -0.00233 0.00412
O10 0.00110 0.00155 0.00156
O11 0.00897 -0.00701 -0.01291
O12 -0.00264 -0.00717 -0.00660
O13 0.00040 0.00089 0.00262
O14 -0.00204 -0.00124 -0.00167
O15 -0.03089 0.01365 0.04304
O16 0.00156 0.00817 -0.00223
O17 0.00043 0.00069 -0.00154
O18 0.00091 -0.00010 0.00090
O19 0.00207 0.00200 -0.00990
O20 0.00165 -0.00306 -0.00086
O21 0.00098 -0.00017 0.00528
O22 0.00008 0.00016 0.00170
O23 0.00047 -0.00112 0.00387
O24 -0.00249 0.00657 0.00804
O25 0.00733 0.00425 -0.00568
O26 -0.00160 -0.00271 -0.00070
O27 0.00003 0.00133 -0.00249
O28 -0.00015 -0.00096 -0.00138
O29 -0.00088 0.00041 0.00196
O30 -0.00077 0.00075 0.00389
O31 0.00103 -0.00074 -0.00265
O32 0.00032 0.00077 0.00456
O33 -0.00041 -0.00071 0.00083
O34 0.00072 -0.00114 0.00121
O35 -0.00036 0.00002 0.00100
O36 0.00022 -0.00039 -0.00217
Si1 0.00374 0.00146 0.00969
Si2 -0.11528 0.02981 0.13056
Si3 -0.00345 0.00112 0.00103
Si4 0.00034 -0.00276 0.01125
Si5 -0.00462 -0.00420 -0.00672
Si6 -0.00213 -0.00094 -0.00296
Si7 0.00462 0.00117 -0.01235
Si8 -0.00012 0.00057 -0.00384
Si9 0.00081 -0.00063 -0.00292
Si10 -0.00080 0.00059 -0.00383
Si11 -0.00205 0.00125 0.00110
Si12 0.00043 0.00407 0.00289
Sr1 -0.00212 0.00439 0.00225
Sr2 -0.00019 -0.00614 -0.00543
Sr3 0.00297 0.00443 -0.00684
Sr4 0.00247 -0.00228 0.00297
Cd1 -0.02195 -0.01856 0.03231
Cd2 0.00027 0.00032 -0.00332
Pb1 0.00168 0.00053 -0.00398
Pb2 -0.00353 -0.00983 0.03240
Pb3 -0.00043 0.00282 0.00220
Pb4 -0.00514 0.00038 -0.00348
Pb5 -0.00050 -0.00255 -0.00427
Pb6 0.00274 0.00161 0.00237

O5 moved by 0.00006 0.00474 -0.01423; energy -130441.272587
O1 0.00043 0.00079 -0.00362
O2 -0.00124 -0.00267 -0.00332
O3 0.00884 -0.00309 0.00999
O4 -0.00063 0.00522 0.00004
O5 -0.15959 0.00655 0.21777
O6 0.00043 0.00166 0.00020
O7 -0.00526 0.00971 -0.01639
O8 -0.00076 -0.00099 -0.00080
O9 0.00052 0.00327 -0.00494
O10 -0.00085 -0.00248 -0.00075
O11 -0.00876 0.00742 0.01330
O12 0.00247 0.00696 0.00669
O13 -0.00035 -0.00191 -0.00253
O14 0.00214 0.00083 0.00190
O15 0.02959 -0.01289 -0.04177
O16 -0.00171 -0.00785 0.00294
O17 -0.00024 -0.00044 0.00144
O18 0.00056 -0.00235 -0.00116
O19 -0.00211 -0.00156 0.01046
O20 -0.00115 0.00251 0.00017
O21 -0.00156 0.00004 -0.00600
O22 0.00002 -0.00126 -0.00196
O23 0.00036 0.00149 -0.00387
O24 0.00310 -0.00655 -0.00741
O25 -0.00727 -0.00377 0.00535
O26 0.00042 0.00174 0.00042
O27 0.00004 -0.00009 0.00146
O28 0.00015 -0.00031 0.00240
O29 -0.00059 0.00204 -0.00168
O30 0.00034 -0.00122 -0.00430
O31 -0.00056 0.00041 0.00243
O32 -0.00052 -0.00171 -0.00350
O33 0.00031 0.00168 -0.00088
O34 -0.00083 0.00225 -0.00094
O35 0.00078 0.00047 -0.00055
O36 -0.00012 -0.00034 0.00167
Si1 -0.00145 -0.00072 -0.00928
Si2 0.11192 -0.02970 -0.13263
Si3 0.00227 -0.00306 -0.00140
Si4 0.00071 0.00484 -0.01075
Si5 -0.00001 0.00542 0.00529
Si6 0.00331 0.00355 0.00243
Si7 0.00001 -0.00235 0.01386
Si8 -0.00106 -0.00317 0.00434
Si9 -0.00066 -0.00112 0.00174
Si10 0.00063 0.00114 0.00497
Si11 -0.00043 -0.00193 -0.00132
Si12 0.00063 -0.00239 -0.00166
Sr1 0.00146 -0.00534 -0.00134
Sr2 0.00087 0.00705 0.00450
Sr3 -0.00368 -0.00495 0.00594
Sr4 -0.00178 0.00282 -0.00208
Cd1 0.02417 0.02068 -0.03350
Cd2 0.00028 -0.00095 0.00230
Pb1 -0.00172 0.00121 0.00295
Pb2 0.00455 0.00839 -0.03043
Pb3 0.00059 -0.00181 -0.00257
Pb4 0.00522 -0.00213 0.00452
Pb5 0.00011 0.00486 0.00201
Pb6 -0.00237 -0.00396 -0.00012

O7 moved by 0.01500 0.00000 0.00000; energy -130441.273219
O1 0.02026 -0.00267 -0.03085
O2 -0.00131 0.00136 0.00035
O3 0.00141 -0.00053 0.00050
O4 0.00091 -0.00079 -0.00072
O5 -0.00458 -0.00135 0.00508
O6 0.00125 0.00100 0.00188
O7 -0.12052 0.02345 0.02268
O8 0.00280 0.00661 0.00136
O9 -0.01120 0.00507 -0.00708
O10 -0.00226 -0.00297 0.00066
O11 -0.00024 0.00097 -0.00132
O12 0.00095 0.00418 0.00563
O13 0.00073 0.00067 0.00134
O14 0.00042 0.00043 0.00105
O15 -0.00174 0.00023 0.00136
O16 0.00004 0.00005 0.00132
O17 0.00027 0.00035 -0.00019
O18 0.00148 -0.00181 0.00021
O19 -0.00059 0.00063 -0.00085
O20 0.00042 -0.00021 -0.00047
O21 -0.00156 0.00721 0.02823
O22 0.00048 0.00040 -0.00075
O23 0.01498 -0.00424 0.00620
O24 0.00027 -0.00658 -0.00274
O25 0.00111 0.00017 0.00085
O26 -0.00187 -0.00056 0.00029
O27 0.00107 0.00070 -0.00057
O28 0.00098 0.00030 0.00172
O29 0.00152 0.00391 -0.00087
O30 -0.00035 -0.00147 0.00170
O31 -0.00048 -0.00146 -0.00115
O32 -0.00167 -0.00052 -0.00043
O33 0.02676 0.00255 -0.00363
O34 0.00808 -0.00881 0.00169
O35 0.00086 0.00415 0.00106
O36 -0.00080 0.00037 0.00036
Si1 -0.00145 -0.00014 -0.00001
Si2 0.00379 -0.00373 -0.00045
Si3 -0.00155 -0.00056 0.00045
Si4 0.00109 0.00067 -0.00349
Si5 0.00439 0.00320 0.00095
Si6 0.00253 -0.00109 -0.00183
Si7 0.06937 0.00279 -0.03190
Si8 -0.02331 -0.00500 0.00489
Si9 -0.00123 -0.00660 0.00204
Si10 0.00080 0.00761 -0.00427
Si11 -0.00257 -0.00147 -0.00112
Si12 0.00135 0.00014 0.00134
Sr1 0.00881 -0.00502 -0.00170
Sr2 0.00165 0.00002 -0.00016
Sr3 -0.00195 0.00183 -0.00354
Sr4 -0.00143 0.00025 0.00043
Cd1 0.02654 -0.01898 0.01794
Cd2 0.00177 -0.00373 -0.00260
Pb1 -0.00528 0.00215 -0.00095
Pb2 -0.00054 -0.00025 -0.00053
Pb3 0.00035 0.00137 -0.00054
Pb4 -0.01305 0.00003 -0.00701
Pb5 -0.00185 0.00041 -0.00187
Pb6 -0.00614 -0.00466 0.00005

O7 moved by -0.01500 0.00000 0.00000; energy -130441.273215
O1 -0.02232 0.00294 0.03018
O2 0.00345 -0.00179 -0.00022
O3 -0.00185 -0.00016 -0.00101
O4 -0.00077 0.00049 -0.00005
O5 0.00574 0.00231 -0.00483
O6 -0.00086 -0.00031 -0.00136
O7 0.12112 -0.02022 -0.02724
O8 -0.00365 -0.00712 -0.00138
O9 0.01073 -0.00446 0.00658
O10 0.00254 0.00206 0.00014
O11 0.00013 -0.00025 0.00182
O12 -0.00115 -0.00441 -0.00557
O13 -0.00067 -0.00168 -0.00126
O14 -0.00034 -0.00085 -0.00079
O15 0.00126 0.00011 -0.00113
O16 -0.00016 0.00025 -0.00056
O17 -0.00010 -0.00010 0.00016
O18 0.00000 -0.00062 -0.00049
O19 0.00012 -0.00011 0.00155
O20 0.00006 -0.00032 -0.00021
O21 0.00129 -0.00739 -0.02900
O22 -0.00042 -0.00159 0.00049
O23 -0.01426 0.00466 -0.00641
O24 0.00027 0.00665 0.00342
O25 -0.00118 0.00026 -0.00108
O26 0.00072 -0.00042 -0.00054
O27 -0.00106 0.00057 -0.00043
O28 -0.00099 -0.00156 -0.00070
O29 -0.00308 -0.00142 0.00111
O30 -0.00005 0.00099 -0.00214
O31 0.00095 0.00111 0.00092
O32 0.00147 -0.00042 0.00151
O33 -0.02663 -0.00146 0.00350
O34 -0.00831 0.01012 -0.00147
O35 -0.00050 -0.00367 -0.00067
O36 0.00092 -0.00108 -0.00085
Si1 0.00390 0.00084 0.00022
Si2 -0.00486 0.00209 -0.00077
Si3 0.00051 -0.00148 -0.00095
Si4 -0.00006 0.00137 0.00398
Si5 -0.00903 -0.00203 -0.00240
Si6 -0.00146 0.00371 0.00133
Si7 -0.06579 -0.00422 0.03541
Si8 0.02229 0.00237 -0.00422
Si9 0.00164 0.00499 -0.00310
Si10 -0.00104 -0.00594 0.00549
Si11 0.00012 0.00079 0.00087
Si12 -0.00030 0.00151 -0.00012
Sr1 -0.00945 0.00413 0.00275
Sr2 -0.00099 0.00096 -0.00084
Sr3 0.00119 -0.00237 0.00263
Sr4 0.00217 0.00031 0.00047
Cd1 -0.02566 0.01812 -0.01525
Cd2 -0.00123 0.00306 0.00153
Pb1 0.00531 -0.00036 -0.00006
Pb2 0.00038 -0.00086 0.00091
Pb3 -0.00019 -0.00026 0.00015
Pb4 0.01206 -0.00205 0.00820
Pb5 0.00148 0.00193 -0.00042
Pb6 0.00656 0.00225 0.00219

O7 moved by -0.00264 0.01477 0.00001; energy -130441.273192
O1 -0.01295 -0.00972 0.01319
O2 0.00437 0.00507 0.00188
O3 -0.00079 0.00008 -0.00126
O4 -0.00267 0.00075 0.00215
O5 0.00460 0.00339 -0.00932
O6 0.00027 0.00071 0.00084
O7 0.04243 -0.11913 0.03321
O8 -0.00024 0.00079 0.00008
O9 0.01257 0.02081 -0.03372
O10 0.00007 0.00549 -0.00034
O11 0.00004 -0.00277 0.00140
O12 0.00218 -0.00420 0.00116
O13 0.00041 0.00060 0.00090
O14 0.00023 0.00025 0.00018
O15 0.00058 -0.00119 -0.00241
O16 0.00004 -0.00097 0.00008
O17 -0.00014 0.00017 0.00043
O18 0.00033 0.00271 -0.00037
O19 0.00027 -0.00028 -0.00023
O20 0.00090 0.00015 0.00073
O21 0.00728 -0.01291 0.00983
O22 0.00187 0.00591 -0.00148
O23 -0.00009 -0.00050 0.00193
O24 -0.00241 0.00923 0.00387
O25 -0.00021 -0.00065 -0.00048
O26 -0.00113 -0.00005 0.00125
O27 -0.00042 -0.00116 -0.00053
O28 0.00010 -0.00017 0.00077
O29 0.00331 -0.00376 -0.00006
O30 -0.00151 0.00056 -0.00202
O31 0.00136 0.00490 0.00427
O32 0.00013 0.00165 0.00262
O33 -0.00593 -0.00698 0.00265
O34 -0.01093 0.00279 -0.00205
O35 0.00582 0.00573 0.00075
O36 0.00045 -0.00029 0.00041
Si1 0.00195 0.00198 0.00111
Si2 -0.00514 0.00388 0.00220
Si3 0.00049 0.00126 -0.00158
Si4 -0.00005 0.00139 -0.00069
Si5 -0.00414 -0.01007 -0.00408
Si6 -0.00311 -0.00263 -0.00155
Si7 -0.00719 0.06171 -0.02045
Si8 0.00253 0.00743 -0.00011
Si9 -0.01460 -0.01059 -0.00036
Si10 0.00219 -0.00588 0.00371
Si11 -0.00148 -0.00104 -0.00074
Si12 0.00019 0.00038 -0.00303
Sr1 -0.00613 0.02111 0.00892
Sr2 0.00170 -0.00195 0.00170
Sr3 0.00021 0.00126 -0.00035
Sr4 0.00082 -0.00401 0.00121
Cd1 -0.02158 0.02205 -0.01317
Cd2 -0.00006 -0.00112 -0.00235
Pb1 0.00225 -0.00282 -0.00261
Pb2 0.00099 -0.00030 0.00274
Pb3 0.00090 -0.00271 -0.00057
Pb4 0.00029 0.01073 -0.00023
Pb5 -0.00017 0.00073 -0.00052
Pb6 -0.00104 0.00221 0.00050

O7 moved by 0.00264 -0.01477 -0.00001; energy -130441.273182
O1 0.01075 0.01027 -0.01325
O2 -0.00235 -0.00558 -0.00178
O3 0.00038 -0.00076 0.00072
O4 0.00273 -0.00105 -0.00287
O5 -0.00348 -0.00246 0.00966
O6 0.00013 0.00000 -0.00029
O7 -0.04314 0.11926 -0.03965
O8 -0.00058 -0.00112 -0.00008
O9 -0.01265 -0.01971 0.03234
O10 0.00017 -0.00640 0.00113
O11 -0.00017 0.00347 -0.00089
O12 -0.00231 0.00394 -0.00111
O13 -0.00037 -0.00158 -0.00081
O14 -0.00015 -0.00068 0.00007
O15 -0.00108 0.00151 0.00266
O16 -0.00015 0.00126 0.00069
O17 0.00030 0.00009 -0.00044
O18 0.00112 -0.00515 0.00009
O19 -0.00077 0.00080 0.00090
O20 -0.00040 -0.00067 -0.00140
O21 -0.00773 0.01296 -0.01016
O22 -0.00178 -0.00700 0.00121
O23 0.00092 0.00086 -0.00193
O24 0.00304 -0.00923 -0.00323
O25 0.00015 0.00107 0.00026
O26 -0.00003 -0.00091 -0.00145
O27 0.00042 0.00240 -0.00048
O28 -0.00010 -0.00108 0.00026
O29 -0.00479 0.00615 0.00032
O30 0.00109 -0.00106 0.00158
O31 -0.00086 -0.00515 -0.00442
O32 -0.00033 -0.00258 -0.00158
O33 0.00591 0.00800 -0.00281
O34 0.01066 -0.00166 0.00227
O35 -0.00535 -0.00521 -0.00037
O36 -0.00034 -0.00042 -0.00088
Si1 0.00050 -0.00128 -0.00087
Si2 0.00413 -0.00551 -0.00344
Si3 -0.00149 -0.00326 0.00105
Si4 0.00105 0.00065 0.00116
Si5 -0.00049 0.01130 0.00269
Si6 0.00434 0.00520 0.00105
Si7 0.01158 -0.06359 0.02472
Si8 -0.00354 -0.00991 0.00069
Si9 0.01478 0.00893 -0.00072
Si10 -0.00234 0.00761 -0.00251
Si11 -0.00098 0.00034 0.00048
Si12 0.00085 0.00125 0.00416
Sr1 0.00504 -0.02051 -0.00666
Sr2 -0.00102 0.00290 -0.00269
Sr3 -0.00096 -0.00175 -0.00062
Sr4 -0.00014 0.00452 -0.00030
Cd1 0.02248 -0.02200 0.01549
Cd2 0.00061 0.00040 0.00126
Pb1 -0.00229 0.00451 0.00159
Pb2 -0.00117 -0.00080 -0.00237
Pb3 -0.00070 0.00380 0.00015
Pb4 -0.00031 -0.01243 0.00136
Pb5 -0.00020 0.00161 -0.00178
Pb6 0.00142 -0.00451 0.00181

O7 moved by -0.00006 -0.00474 0.01423; energy -130441.270350
O1 -0.03013 0.00450 0.01507
O2 -0.00011 -0.00177 -0.00254
O3 0.00046 -0.00114 0.00149
O4 -0.00133 0.00024 0.00069
O5 -0.00400 -0.00778 0.01624
O6 0.00157 0.00142 0.00373
O7 0.01360 0.07627 -0.49782
O8 -0.00083 -0.00178 -0.00179
O9 -0.01525 -0.03653 0.02908
O10 -0.00009 -0.00239 -0.00191
O11 -0.00364 0.00150 0.00542
O12 0.00569 0.00707 0.00945
O13 0.00055 0.00105 -0.00108
O14 0.00013 0.00004 0.00120
O15 -0.00204 -0.00028 0.00727
O16 0.00009 -0.00042 0.00367
O17 -0.00070 0.00077 0.00345
O18 0.00088 -0.00217 -0.00138
O19 -0.00232 -0.00013 0.00095
O20 0.00064 0.00019 0.00086
O21 0.02191 0.01562 0.03837
O22 -0.00285 -0.00727 0.00006
O23 -0.00578 0.00196 -0.00729
O24 0.00155 -0.00616 -0.00598
O25 0.00138 0.00010 0.00310
O26 -0.00201 -0.00015 0.00358
O27 -0.00056 0.00100 0.00020
O28 0.00167 0.00088 0.00334
O29 -0.00723 0.00021 -0.00255
O30 0.00186 -0.00200 -0.00007
O31 0.00052 0.00170 0.00295
O32 -0.00099 0.00071 -0.00183
O33 0.00606 0.00583 -0.01158
O34 0.00336 -0.00011 -0.00378
O35 -0.00144 -0.00168 -0.00752
O36 -0.00095 0.00078 0.00228
Si1 0.00124 0.00033 -0.00291
Si2 0.00710 -0.00017 -0.00928
Si3 0.00304 -0.00362 -0.00443
Si4 0.00042 0.00068 -0.00858
Si5 -0.00007 0.00310 0.00505
Si6 0.00142 0.00230 0.00264
Si7 -0.03430 -0.04773 0.35773
Si8 0.01961 0.00134 0.01538
Si9 0.01829 0.01566 0.01157
Si10 -0.00192 0.00351 0.00332
Si11 -0.00270 -0.00234 -0.00209
Si12 0.00164 -0.00083 -0.00280
Sr1 -0.00175 0.00132 0.01056
Sr2 -0.00140 0.00368 -0.00616
Sr3 -0.00533 0.00265 -0.00648
Sr4 -0.00106 0.00202 0.00157
Cd1 0.02025 -0.01829 0.02329
Cd2 0.00038 -0.00786 -0.00578
Pb1 0.00084 -0.00010 0.00234
Pb2 -0.00258 0.00095 -0.00656
Pb3 0.00111 0.00203 -0.00282
Pb4 -0.00151 -0.00567 0.01885
Pb5 -0.00005 0.00154 -0.00454
Pb6 -0.00234 -0.00460 0.00479

O7 moved by 0.00006 0.00474 -0.01423; energy -130441.270186
O1 0.02837 -0.00424 -0.01534
O2 0.00221 0.00136 0.00269
O3 -0.00087 0.00046 -0.00206
O4 0.00144 -0.00054 -0.00148
O5 0.00512 0.00862 -0.01584
O6 -0.00120 -0.00073 -0.00325
O7 -0.02126 -0.07672 0.53497
O8 0.00003 0.00149 0.00183
O9 0.01533 0.03840 -0.03069
O10 0.00033 0.00148 0.00274
O11 0.00347 -0.00076 -0.00485
O12 -0.00579 -0.00723 -0.00938
O13 -0.00052 -0.00207 0.00122
O14 -0.00006 -0.00048 -0.00099
O15 0.00154 0.00062 -0.00704
O16 -0.00019 0.00073 -0.00292
O17 0.00084 -0.00051 -0.00348
O18 0.00060 -0.00028 0.00114
O19 0.00179 0.00065 -0.00029
O20 -0.00015 -0.00071 -0.00155
O21 -0.02287 -0.01620 -0.03979
O22 0.00299 0.00626 -0.00030
O23 0.00664 -0.00161 0.00738
O24 -0.00099 0.00628 0.00668
O25 -0.00145 0.00033 -0.00335
O26 0.00088 -0.00083 -0.00385
O27 0.00055 0.00026 -0.00123
O28 -0.00167 -0.00214 -0.00232
O29 0.00582 0.00220 0.00286
O30 -0.00230 0.00153 -0.00031
O31 -0.00003 -0.00207 -0.00321
O32 0.00081 -0.00165 0.00295
O33 -0.00613 -0.00485 0.01151
O34 -0.00339 0.00112 0.00409
O35 0.00185 0.00212 0.00800
O36 0.00107 -0.00148 -0.00277
Si1 0.00122 0.00036 0.00318
Si2 -0.00810 -0.00145 0.00802
Si3 -0.00401 0.00154 0.00395
Si4 0.00060 0.00134 0.00908
Si5 -0.00457 -0.00194 -0.00656
Si6 -0.00024 0.00027 -0.00324
Si7 0.04455 0.04899 -0.39399
Si8 -0.02085 -0.00390 -0.01500
Si9 -0.01831 -0.01750 -0.01292
Si10 0.00178 -0.00173 -0.00226
Si11 0.00027 0.00165 0.00187
Si12 -0.00061 0.00247 0.00404
Sr1 0.00105 -0.00219 -0.00960
Sr2 0.00210 -0.00278 0.00520
Sr3 0.00467 -0.00319 0.00557
Sr4 0.00177 -0.00149 -0.00064
Cd1 -0.01870 0.01759 -0.02105
Cd2 0.00015 0.00728 0.00475
Pb1 -0.00088 0.00181 -0.00342
Pb2 0.00237 -0.00205 0.00697
Pb3 -0.00093 -0.00090 0.00244
Pb4 0.00148 0.00392 -0.01794
Pb5 -0.00033 0.00079 0.00224
Pb6 0.00271 0.00231 -0.00244

O8 moved by 0.01500 0.00000 0.00000; energy -130441.271014
O1 0.00122 -0.00242 -0.00143
O2 0.05999 -0.00645 -0.01156
O3 -0.00059 -0.00320 -0.00376
O4 0.00022 0.00016 -0.00025
O5 0.00232 0.00043 0.00049
O6 -0.00184 0.00050 -0.00118
O7 0.00328 0.00122 -0.00073
O8 -0.41761 0.14422 0.18987
O9 0.00199 0.00237 -0.00068
O10 0.00724 -0.00097 -0.00032
O11 0.00039 0.00053 0.00048
O12 -0.00091 -0.00013 0.00103
O13 0.00447 -0.00903 -0.03269
O14 -0.00338 0.00107 -0.00044
O15 0.00055 0.00011 0.00032
O16 -0.00100 0.00052 0.00024
O17 0.00092 -0.00028 -0.00126
O18 0.01387 -0.02550 -0.00716
O19 -0.00103 0.00079 0.00168
O20 -0.00084 -0.00094 0.00250
O21 0.00145 0.00139 -0.00136
O22 0.00008 0.00799 0.00159
O23 -0.00343 -0.00333 -0.00174
O24 0.02171 0.00061 0.00236
O25 -0.00084 -0.00151 -0.00232
O26 0.00223 -0.00113 -0.00027
O27 -0.00087 0.00018 -0.00068
O28 -0.00135 0.00036 0.00076
O29 -0.00270 0.00084 0.00043
O30 0.00197 -0.00176 -0.00449
O31 0.00540 0.00289 -0.00300
O32 0.01457 0.00164 -0.00531
O33 -0.00146 -0.00209 -0.00072
O34 0.00114 0.00337 0.00041
O35 -0.00011 0.00432 0.00012
O36 0.00021 0.00103 0.00104
Si1 0.00548 0.00150 0.00226
Si2 -0.00201 -0.00096 -0.00173
Si3 -0.00048 -0.00152 0.00042
Si4 0.00172 -0.00108 -0.00129
Si5 -0.03212 0.00333 0.00483
Si6 0.30596 -0.12433 -0.13392
Si7 -0.00261 -0.00188 0.00195
Si8 0.00019 0.00196 0.00057
Si9 0.00104 -0.00693 0.00049
Si10 -0.01137 0.00736 0.00500
Si11 0.00336 -0.00090 -0.00009
Si12 -0.00239 0.00086 0.00105
Sr1 -0.00315 -0.00205 -0.00131
Sr2 -0.00335 -0.00157 -0.00083
Sr3 0.00053 0.00069 0.00031
Sr4 0.02100 0.00896 -0.01798
Cd1 -0.00370 0.00295 0.00130
Cd2 -0.00501 -0.00261 0.00319
Pb1 0.00659 -0.00201 0.00730
Pb2 -0.00119 0.00047 0.00093
Pb3 -0.00193 0.00178 -0.00229
Pb4 0.00759 -0.00788 0.00414
Pb5 0.00407 0.00611 0.00418
Pb6 0.00454 -0.00008 -0.00047

O8 moved by -0.01500 0.00000 0.00000; energy -130441.271128
O1 -0.00330 0.00286 0.00131
O2 -0.05647 0.00589 0.01143
O3 0.00023 0.00251 0.00327
O4 -0.00011 -0.00048 -0.00052
O5 -0.00118 0.00055 -0.00022
O6 0.00224 0.00019 0.00171
O7 -0.00317 -0.00027 -0.00035
O8 0.39647 -0.13113 -0.17574
O9 -0.00225 -0.00147 -0.00013
O10 -0.00700 -0.00008 0.00111
O11 -0.00051 0.00018 0.00000
O12 0.00075 -0.00012 -0.00101
O13 -0.00477 0.00796 0.03283
O14 0.00347 -0.00150 0.00065
O15 -0.00105 0.00023 -0.00009
O16 0.00089 -0.00022 0.00053
O17 -0.00076 0.00054 0.00125
O18 -0.01258 0.02293 0.00683
O19 0.00052 -0.00028 -0.00102
O20 0.00134 0.00043 -0.00321
O21 -0.00205 -0.00149 0.00067
O22 0.00005 -0.00914 -0.00185
O23 0.00430 0.00369 0.00174
O24 -0.02140 -0.00050 -0.00163
O25 0.00077 0.00194 0.00210
O26 -0.00340 0.00016 0.00002
O27 0.00087 0.00108 -0.00034
O28 0.00137 -0.00162 0.00025
O29 0.00123 0.00160 -0.00017
O30 -0.00240 0.00127 0.00407
O31 -0.00495 -0.00324 0.00277
O32 -0.01468 -0.00258 0.00626
O33 0.00142 0.00314 0.00062
O34 -0.00124 -0.00236 -0.00013
O35 0.00055 -0.00384 0.00030
O36 -0.00010 -0.00176 -0.00154
Si1 -0.00307 -0.00081 -0.00201
Si2 0.00101 -0.00070 0.00052
Si3 -0.00054 -0.00051 -0.00091
Si4 -0.00070 0.00313 0.00179
Si5 0.02737 -0.00197 -0.00608
Si6 -0.28387 0.11414 0.11952
Si7 0.00726 0.00068 -0.00050
Si8 -0.00138 -0.00456 -0.00001
Si9 -0.00089 0.00520 -0.00166
Si10 0.01128 -0.00559 -0.00386
Si11 -0.00584 0.00021 -0.00013
Si12 0.00345 0.00079 0.00017
Sr1 0.00248 0.00114 0.00229
Sr2 0.00405 0.00252 -0.00013
Sr3 -0.00124 -0.00122 -0.00123
Sr4 -0.02084 -0.00898 0.01996
Cd1 0.00317 -0.00238 -0.00028
Cd2 0.00561 0.00200 -0.00425
Pb1 -0.00747 0.00389 -0.00938
Pb2 0.00102 -0.00158 -0.00055
Pb3 0.00213 -0.00066 0.00188
Pb4 -0.00747 0.00626 -0.00315
Pb5 -0.00447 -0.00381 -0.00651
Pb6 -0.00417 -0.00227 0.00277

O8 moved by -0.00264 0.01477 0.00001; energy -130441.272629
O1 -0.00141 0.00134 -0.00056
O2 -0.00889 -0.00665 0.00246
O3 -0.00108 -0.00171 0.00138
O4 -0.00021 0.00057 -0.00018
O5 0.00052 -0.00016 0.00068
O6 0.00086 -0.00038 -0.00024
O7 0.00634 0.00250 -0.00147
O8 0.20198 -0.16556 -0.09361
O9 0.00065 0.00365 -0.00042
O10 -0.00455 -0.00045 0.00025
O11 -0.00021 0.00102 0.00137
O12 0.00081 0.00081 -0.00004
O13 -0.00711 -0.01221 0.01418
O14 -0.00031 0.00129 -0.00224
O15 -0.00007 0.00048 0.00053
O16 0.00031 0.00043 0.00090
O17 -0.00064 0.00048 0.00134
O18 -0.03694 0.03684 0.01168
O19 0.00008 -0.00016 0.00173
O20 0.00075 -0.00007 -0.00255
O21 0.00163 -0.00085 -0.00391
O22 0.00428 -0.00200 0.00527
O23 -0.00239 0.00398 -0.00248
O24 -0.00428 -0.00323 0.00080
O25 -0.00017 0.00125 0.00086
O26 -0.00130 -0.00040 -0.00146
O27 -0.00024 0.00174 0.00006
O28 0.00079 -0.00044 0.00011
O29 -0.00138 0.00607 0.00062
O30 -0.00324 0.00350 0.00349
O31 0.00143 0.00146 -0.00224
O32 -0.00705 -0.00228 0.00290
O33 -0.00173 0.00497 0.00139
O34 -0.00353 0.01992 -0.00312
O35 0.00227 0.00514 0.00021
O36 -0.00013 -0.00031 -0.00127
Si1 0.00160 -0.00016 -0.00228
Si2 -0.00132 -0.00055 -0.00177
Si3 -0.00005 -0.00259 -0.00182
Si4 -0.00013 0.00134 0.00049
Si5 0.00502 0.00231 -0.00348
Si6 -0.15833 0.13129 0.07851
Si7 0.00165 -0.00380 0.00369
Si8 0.00366 -0.00750 0.00066
Si9 -0.00273 -0.00792 -0.00404
Si10 0.01675 -0.01523 0.00053
Si11 -0.00310 -0.00041 0.00236
Si12 0.00175 0.00030 0.00326
Sr1 -0.00186 -0.00367 -0.00018
Sr2 0.00110 0.00134 -0.00120
Sr3 -0.00094 -0.00191 0.00126
Sr4 0.00391 0.00821 -0.00580
Cd1 0.00067 0.00099 -0.00157
Cd2 0.00314 0.00219 -0.00087
Pb1 -0.00135 0.01722 -0.00786
Pb2 0.00008 -0.00079 0.00002
Pb3 0.00132 0.00063 0.00156
Pb4 -0.00625 -0.01167 0.00590
Pb5 -0.00098 -0.00129 -0.00607
Pb6 0.00055 -0.00890 0.00227

O8 moved by 0.00264 -0.01477 -0.00001; energy -130441.272618
O1 -0.00067 -0.00095 0.00040
O2 0.01069 0.00635 -0.00229
O3 0.00070 0.00100 -0.00188
O4 0.00032 -0.00086 -0.00056
O5 0.00063 0.00112 -0.00043
O6 -0.00047 0.00105 0.00076
O7 -0.00603 -0.00156 0.00037
O8 -0.21234 0.16636 0.09869
O9 -0.00090 -0.00272 -0.00041
O10 0.00488 -0.00036 0.00055
O11 0.00009 -0.00031 -0.00086
O12 -0.00099 -0.00107 0.00010
O13 0.00694 0.01149 -0.01370
O14 0.00037 -0.00169 0.00249
O15 -0.00041 -0.00014 -0.00032
O16 -0.00041 -0.00013 -0.00012
O17 0.00080 -0.00020 -0.00134
O18 0.03924 -0.04009 -0.01222
O19 -0.00057 0.00066 -0.00105
O20 -0.00026 -0.00046 0.00188
O21 -0.00216 0.00071 0.00315
O22 -0.00421 0.00093 -0.00554
O23 0.00316 -0.00354 0.00239
O24 0.00481 0.00330 -0.00011
O25 0.00009 -0.00080 -0.00108
O26 0.00015 -0.00058 0.00122
O27 0.00025 -0.00049 -0.00105
O28 -0.00079 -0.00081 0.00092
O29 -0.00012 -0.00361 -0.00037
O30 0.00285 -0.00398 -0.00400
O31 -0.00091 -0.00177 0.00200
O32 0.00686 0.00139 -0.00182
O33 0.00166 -0.00392 -0.00148
O34 0.00344 -0.01870 0.00338
O35 -0.00188 -0.00466 0.00021
O36 0.00024 -0.00039 0.00079
Si1 0.00085 0.00087 0.00251
Si2 0.00029 -0.00108 0.00056
Si3 -0.00097 0.00055 0.00128
Si4 0.00116 0.00068 -0.00004
Si5 -0.00959 -0.00125 0.00203
Si6 0.16873 -0.12996 -0.08417
Si7 0.00296 0.00262 -0.00217
Si8 -0.00473 0.00492 -0.00011
Si9 0.00294 0.00616 0.00294
Si10 -0.01704 0.01693 0.00069
Si11 0.00066 -0.00028 -0.00262
Si12 -0.00071 0.00134 -0.00205
Sr1 0.00116 0.00269 0.00112
Sr2 -0.00042 -0.00043 0.00023
Sr3 0.00022 0.00138 -0.00214
Sr4 -0.00329 -0.00756 0.00679
Cd1 -0.00120 -0.00031 0.00260
Cd2 -0.00256 -0.00276 -0.00022
Pb1 0.00120 -0.01544 0.00677
Pb2 -0.00026 -0.00031 0.00037
Pb3 -0.00115 0.00045 -0.00196
Pb4 0.00630 0.01014 -0.00479
Pb5 0.00060 0.00352 0.00377
Pb6 -0.00013 0.00656 -0.00005

O8 moved by -0.00006 -0.00474 0.01423; energy -130441.272776
O1 0.00038 -0.00249 -0.00166
O2 0.00764 0.00164 -0.01052
O3 -0.00230 0.00395 0.00483
O4 0.00010 -0.00154 0.00079
O5 0.00090 0.00099 0.00083
O6 0.00075 -0.00097 0.00510
O7 -0.00081 0.00008 -0.00194
O8 0.13204 -0.01586 -0.19428
O9 -0.00005 0.00016 -0.00181
O10 0.00109 0.00045 -0.00181
O11 0.00000 0.00161 0.00121
O12 -0.00051 -0.00027 0.00147
O13 -0.02991 0.01679 0.04073
O14 0.00249 -0.00454 0.00713
O15 -0.00003 0.00080 0.00204
O16 0.00058 0.00107 0.00206
O17 -0.00079 0.00144 0.00426
O18 0.01229 -0.01200 -0.01291
O19 0.00155 0.00317 0.00390
O20 0.00018 -0.00111 0.00419
O21 0.00019 -0.00144 -0.00194
O22 0.00010 0.00544 -0.00381
O23 -0.00011 -0.00343 -0.00203
O24 -0.00387 0.00175 -0.00691
O25 -0.00024 0.00244 0.00470
O26 -0.00043 -0.00154 0.00384
O27 0.00071 0.00215 0.00114
O28 -0.00003 -0.00166 0.00355
O29 -0.00030 0.00044 -0.00220
O30 0.00041 -0.00031 -0.00331
O31 -0.00514 -0.00519 0.00747
O32 0.00717 0.00290 -0.00615
O33 0.00023 0.00031 -0.00313
O34 0.00078 -0.00202 0.00001
O35 -0.00091 -0.00457 -0.00425
O36 0.00040 -0.00125 0.00260
Si1 0.00110 -0.00340 -0.00651
Si2 -0.00337 -0.00316 -0.00269
Si3 -0.00087 -0.00107 -0.00488
Si4 0.00045 0.00042 -0.00281
Si5 -0.00267 0.00109 0.00949
Si6 -0.10198 0.03207 0.11660
Si7 0.00114 0.00058 0.00225
Si8 -0.00167 0.00139 0.00471
Si9 0.00074 -0.00190 0.00820
Si10 -0.00513 0.00377 0.00302
Si11 -0.00028 0.00143 -0.00860
Si12 -0.00132 0.00265 -0.00717
Sr1 0.00091 0.00163 0.00123
Sr2 -0.00001 -0.00252 -0.00228
Sr3 0.00038 0.00086 -0.00228
Sr4 -0.01584 -0.01095 0.02457
Cd1 0.00165 -0.00160 0.00208
Cd2 0.00432 0.00500 -0.00547
Pb1 0.00039 -0.00717 0.03409
Pb2 0.00063 -0.00141 -0.00285
Pb3 -0.00159 0.00209 -0.00422
Pb4 -0.00019 -0.00243 0.00561
Pb5 -0.00064 -0.00843 -0.00655
Pb6 -0.00073 0.00368 0.00126

O8 moved by 0.00006 0.00474 -0.01423; energy -130441.272781
O1 -0.00249 0.00295 0.00154
O2 -0.00599 -0.00200 0.01075
O3 0.00189 -0.00459 -0.00530
O4 0.00001 0.00122 -0.00157
O5 0.00025 -0.00001 -0.00060
O6 -0.00036 0.00167 -0.00456
O7 0.00095 0.00085 0.00086
O8 -0.13087 0.01738 0.19356
O9 -0.00022 0.00076 0.00100
O10 -0.00091 -0.00136 0.00263
O11 -0.00010 -0.00088 -0.00074
O12 0.00035 0.00001 -0.00147
O13 0.03066 -0.01823 -0.04149
O14 -0.00237 0.00405 -0.00685
O15 -0.00046 -0.00046 -0.00179
O16 -0.00070 -0.00076 -0.00129
O17 0.00096 -0.00120 -0.00429
O18 -0.01112 0.00986 0.01267
O19 -0.00201 -0.00262 -0.00319
O20 0.00032 0.00060 -0.00487
O21 -0.00078 0.00134 0.00128
O22 0.00005 -0.00652 0.00361
O23 0.00094 0.00383 0.00203
O24 0.00439 -0.00164 0.00757
O25 0.00017 -0.00200 -0.00491
O26 -0.00074 0.00057 -0.00407
O27 -0.00071 -0.00087 -0.00216
O28 0.00003 0.00037 -0.00252
O29 -0.00117 0.00202 0.00247
O30 -0.00084 -0.00016 0.00296
O31 0.00554 0.00477 -0.00763
O32 -0.00749 -0.00389 0.00733
O33 -0.00026 0.00069 0.00301
O34 -0.00089 0.00307 0.00024
O35 0.00134 0.00502 0.00462
O36 -0.00029 0.00051 -0.00309
Si1 0.00133 0.00404 0.00671
Si2 0.00230 0.00149 0.00148
Si3 -0.00016 -0.00096 0.00439
Si4 0.00057 0.00164 0.00332
Si5 -0.00178 0.00005 -0.01108
Si6 0.10418 -0.03062 -0.11558
Si7 0.00353 -0.00177 -0.00082
Si8 0.00049 -0.00399 -0.00419
Si9 -0.00059 0.00012 -0.00932
Si10 0.00511 -0.00212 -0.00197
Si11 -0.00219 -0.00210 0.00831
Si12 0.00237 -0.00099 0.00835
Sr1 -0.00156 -0.00254 -0.00021
Sr2 0.00070 0.00348 0.00129
Sr3 -0.00110 -0.00141 0.00133
Sr4 0.01493 0.01066 -0.02214
Cd1 -0.00217 0.00222 -0.00099
Cd2 -0.00377 -0.00566 0.00438
Pb1 -0.00181 0.00915 -0.03676
Pb2 -0.00078 0.00029 0.00322
Pb3 0.00175 -0.00097 0.00382
Pb4 0.00021 0.00083 -0.00458
Pb5 0.00027 0.01080 0.00420
Pb6 0.00107 -0.00599 0.00110

O9 moved by 0.01500 0.00000 0.00000; energy -130441.271968
O1 0.00032 -0.02317 0.00109
O2 0.00218 0.00023 -0.00001
O3 0.00001 0.00007 0.00038
O4 0.00089 -0.00002 -0.00015
O5 -0.00020 0.00115 -0.00035
O6 0.00150 0.00113 0.00181
O7 -0.01078 0.01146 -0.01321
O8 0.00171 0.00099 0.00049
O9 -0.28923 -0.14412 -0.06274
O10 0.00126 -0.00676 -0.00183
O11 0.00031 -0.00029 0.00036
O12 -0.00086 -0.00073 0.00031
O13 0.00243 0.00119 -0.00027
O14 0.00078 0.00024 0.00157
O15 -0.00027 -0.00010 0.00329
O16 -0.00046 0.00002 0.00030
O17 0.00204 0.00048 -0.00019
O18 0.00452 -0.00111 -0.00083
O19 0.00076 0.00033 0.00060
O20 0.00019 -0.00031 -0.00062
O21 0.00991 0.03139 0.00227
O22 0.00265 0.02252 -0.00288
O23 0.00754 -0.00337 -0.00009
O24 -0.00200 -0.00024 0.00090
O25 0.00083 -0.00043 -0.00004
O26 -0.00187 -0.00043 0.00091
O27 0.00075 0.00020 0.00004
O28 0.00013 -0.00056 0.00061
O29 0.05657 -0.00465 0.00819
O30 0.01331 -0.00534 0.00211
O31 -0.00067 -0.00038 0.00055
O32 -0.00249 -0.00094 0.00016
O33 0.00106 -0.00333 0.00512
O34 0.00766 0.00078 -0.00350
O35 0.00248 0.00942 0.01645
O36 -0.00049 -0.00063 0.00007
Si1 0.00004 0.00060 -0.00008
Si2 -0.00079 -0.00052 -0.00244
Si3 -0.00145 -0.00057 -0.00038
Si4 0.00103 0.00101 -0.00001
Si5 0.00079 0.00393 -0.00106
Si6 -0.00281 -0.00019 0.00023
Si7 0.05947 0.00433 0.00432
Si8 -0.00794 0.02133 -0.00720
Si9 0.16698 0.08646 0.04769
Si10 -0.01277 0.00654 0.00485
Si11 -0.00257 -0.00081 -0.00129
Si12 0.00164 0.00091 0.00035
Sr1 0.00311 0.00220 0.00530
Sr2 0.00574 0.00552 -0.00214
Sr3 -0.00889 -0.00149 -0.00435
Sr4 0.00076 -0.00210 -0.00135
Cd1 0.00345 -0.00005 0.00074
Cd2 0.00081 -0.00469 -0.00344
Pb1 -0.00031 -0.00243 -0.00136
Pb2 0.00217 -0.00056 0.00108
Pb3 -0.00014 0.00000 -0.00076
Pb4 -0.00870 -0.00364 0.00330
Pb5 -0.00720 -0.00049 0.00098
Pb6 -0.00485 0.00001 -0.00395

O9 moved by -0.01500 0.00000 0.00000; energy -130441.272030
O1 -0.00266 0.02346 -0.00133
O2 -0.00007 -0.00064 0.00015
O3 -0.00040 -0.00077 -0.00089
O4 -0.00078 -0.00028 -0.00061
O5 0.00136 -0.00017 0.00057
O6 -0.00111 -0.00043 -0.00131
O7 0.01115 -0.01023 0.01188
O8 -0.00254 -0.00135 -0.00048
O9 0.27734 0.13273 0.05730
O10 -0.00100 0.00593 0.00267
O11 -0.00042 0.00100 0.00011
O12 0.00068 0.00046 -0.00029
O13 -0.00238 -0.00218 0.00038
O14 -0.00071 -0.00066 -0.00133
O15 -0.00020 0.00043 -0.00308
O16 0.00034 0.00026 0.00045
O17 -0.00185 -0.00022 0.00014
O18 -0.00304 -0.00129 0.00058
O19 -0.00124 0.00019 0.00008
O20 0.00029 -0.00021 -0.00006
O21 -0.01044 -0.03186 -0.00305
O22 -0.00255 -0.02329 0.00257
O23 -0.00670 0.00366 0.00008
O24 0.00256 0.00037 -0.00019
O25 -0.00091 0.00085 -0.00022
O26 0.00072 -0.00053 -0.00116
O27 -0.00075 0.00105 -0.00107
O28 -0.00014 -0.00069 0.00039
O29 -0.05598 0.00701 -0.00774
O30 -0.01392 0.00498 -0.00261
O31 0.00116 0.00005 -0.00077
O32 0.00231 0.00002 0.00093
O33 -0.00115 0.00426 -0.00520
O34 -0.00784 0.00027 0.00386
O35 -0.00216 -0.00887 -0.01588
O36 0.00061 -0.00008 -0.00056
Si1 0.00241 0.00009 0.00035
Si2 -0.00027 -0.00113 0.00124
Si3 0.00041 -0.00145 -0.00009
Si4 0.00000 0.00102 0.00051
Si5 -0.00544 -0.00278 -0.00041
Si6 0.00396 0.00274 -0.00078
Si7 -0.05478 -0.00386 -0.00330
Si8 0.00704 -0.02349 0.00775
Si9 -0.15705 -0.07804 -0.04371
Si10 0.01262 -0.00492 -0.00377
Si11 0.00013 0.00011 0.00104
Si12 -0.00059 0.00073 0.00086
Sr1 -0.00383 -0.00308 -0.00430
Sr2 -0.00509 -0.00453 0.00115
Sr3 0.00818 0.00100 0.00347
Sr4 -0.00004 0.00263 0.00226
Cd1 -0.00392 0.00066 0.00036
Cd2 -0.00028 0.00403 0.00238
Pb1 0.00031 0.00411 0.00030
Pb2 -0.00231 -0.00053 -0.00070
Pb3 0.00031 0.00109 0.00036
Pb4 0.00862 0.00195 -0.00228
Pb5 0.00682 0.00277 -0.00320
Pb6 0.00526 -0.00234 0.00619

O9 moved by -0.00264 0.01477 0.00001; energy -130441.270880
O1 -0.03927 0.03839 -0.00524
O2 0.00016 0.00407 0.00034
O3 -0.00089 0.00027 -0.00063
O4 0.00065 0.00052 -0.00044
O5 0.00139 0.00144 -0.00233
O6 0.00125 0.00132 0.00218
O7 0.00666 0.01959 -0.02989
O8 0.00111 0.00312 0.00080
O9 -0.08722 -0.45132 0.02163
O10 -0.00638 0.00782 0.00442
O11 0.00054 -0.00083 -0.00126
O12 -0.00080 -0.00186 -0.00158
O13 0.00193 0.00303 -0.00035
O14 0.00082 -0.00008 0.00096
O15 -0.00057 -0.00250 -0.00129
O16 0.00079 -0.00135 -0.00254
O17 -0.00036 0.00173 -0.00253
O18 0.00035 -0.00068 0.00033
O19 0.00009 0.00026 -0.00063
O20 0.00022 0.00066 0.00015
O21 0.01999 0.02648 0.00313
O22 0.03091 0.05138 -0.00719
O23 -0.00127 0.00073 0.00090
O24 -0.00054 0.00497 0.00167
O25 0.00036 -0.00191 -0.00065
O26 -0.00140 0.00049 0.00209
O27 0.00026 -0.00090 -0.00085
O28 0.00005 0.00057 -0.00011
O29 -0.00357 -0.01657 0.00069
O30 -0.00653 -0.00210 -0.00083
O31 -0.00056 0.00020 0.00105
O32 -0.00214 0.00511 0.00043
O33 -0.00326 -0.00378 -0.00459
O34 -0.00022 -0.00536 0.00128
O35 0.01747 0.00159 0.02245
O36 0.00029 0.00135 -0.00149
Si1 0.00103 0.00146 0.00153
Si2 -0.00141 -0.00005 0.00193
Si3 -0.00118 0.00026 0.00248
Si4 0.00015 0.00005 0.00278
Si5 -0.00120 -0.01055 -0.00065
Si6 -0.00160 -0.00302 -0.00043
Si7 0.00256 0.22406 -0.03715
Si8 0.02086 0.01477 0.00778
Si9 0.04669 0.10069 0.02058
Si10 0.00833 0.00600 -0.00321
Si11 -0.00207 -0.00228 -0.00122
Si12 0.00166 -0.00161 -0.00066
Sr1 0.00161 0.00732 -0.00131
Sr2 0.00694 -0.00052 0.00881
Sr3 -0.00374 0.00474 -0.00472
Sr4 0.00032 -0.00358 -0.00222
Cd1 0.00467 -0.00361 0.00641
Cd2 0.00047 -0.00837 -0.00440
Pb1 0.00227 -0.01896 -0.00159
Pb2 0.00050 0.00268 0.00006
Pb3 -0.00004 -0.00045 -0.00149
Pb4 -0.00970 -0.00115 0.00449
Pb5 -0.00382 0.00143 0.00210
Pb6 -0.00360 0.00486 0.00001

O9 moved by 0.00264 -0.01477 -0.00001; energy -130441.270743
O1 0.03828 -0.03919 0.00513
O2 0.00192 -0.00451 -0.00020
O3 0.00050 -0.00097 0.00013
O4 -0.00054 -0.00083 -0.00034
O5 -0.00023 -0.00047 0.00260
O6 -0.00088 -0.00063 -0.00170
O7 -0.00659 -0.01879 0.02932
O8 -0.00192 -0.00351 -0.00077
O9 0.08555 0.47705 -0.02988
O10 0.00652 -0.00865 -0.00350
O11 -0.00066 0.00154 0.00174
O12 0.00065 0.00162 0.00160
O13 -0.00187 -0.00408 0.00046
O14 -0.00076 -0.00036 -0.00074
O15 0.00010 0.00284 0.00153
O16 -0.00090 0.00165 0.00331
O17 0.00050 -0.00149 0.00249
O18 0.00110 -0.00182 -0.00060
O19 -0.00058 0.00027 0.00132
O20 0.00027 -0.00118 -0.00085
O21 -0.02106 -0.02723 -0.00391
O22 -0.03011 -0.05174 0.00673
O23 0.00212 -0.00026 -0.00091
O24 0.00110 -0.00489 -0.00095
O25 -0.00044 0.00235 0.00040
O26 0.00026 -0.00146 -0.00237
O27 -0.00027 0.00217 -0.00017
O28 -0.00005 -0.00184 0.00112
O29 0.00135 0.01923 -0.00052
O30 0.00612 0.00157 0.00042
O31 0.00106 -0.00054 -0.00129
O32 0.00196 -0.00607 0.00067
O33 0.00324 0.00489 0.00451
O34 0.00014 0.00649 -0.00105
O35 -0.01710 -0.00144 -0.02218
O36 -0.00016 -0.00206 0.00099
Si1 0.00142 -0.00078 -0.00129
Si2 0.00037 -0.00159 -0.00315
Si3 0.00017 -0.00230 -0.00295
Si4 0.00087 0.00200 -0.00227
Si5 -0.00344 0.01175 -0.00084
Si6 0.00277 0.00568 -0.00013
Si7 -0.00093 -0.25075 0.04453
Si8 -0.02221 -0.01797 -0.00729
Si9 -0.04223 -0.10036 -0.02017
Si10 -0.00846 -0.00419 0.00440
Si11 -0.00037 0.00160 0.00101
Si12 -0.00063 0.00326 0.00191
Sr1 -0.00236 -0.00829 0.00237
Sr2 -0.00635 0.00179 -0.01002
Sr3 0.00306 -0.00535 0.00383
Sr4 0.00039 0.00417 0.00315
Cd1 -0.00524 0.00425 -0.00540
Cd2 0.00007 0.00779 0.00340
Pb1 -0.00234 0.02078 0.00053
Pb2 -0.00067 -0.00380 0.00030
Pb3 0.00022 0.00156 0.00111
Pb4 0.00981 -0.00062 -0.00351
Pb5 0.00345 0.00098 -0.00442
Pb6 0.00404 -0.00725 0.00235

O9 moved by -0.00006 -0.00474 0.01423; energy -130441.272760
O1 0.00503 -0.00511 -0.00936
O2 0.00069 -0.00145 -0.00110
O3 -0.00071 -0.00050 0.00215
O4 0.00002 -0.00020 0.00162
O5 0.00018 -0.00112 0.00505
O6 0.00017 0.00045 0.00089
O7 -0.00799 -0.03991 0.02901
O8 -0.00128 -0.00137 -0.00170
O9 -0.01098 0.17555 -0.13269
O10 0.00001 0.00070 -0.00246
O11 -0.00040 -0.00063 0.00285
O12 0.00039 -0.00021 0.00437
O13 -0.00071 -0.00164 -0.00109
O14 0.00035 0.00021 0.00188
O15 0.00098 0.00134 0.00655
O16 -0.00149 -0.00098 0.00404
O17 0.00137 -0.00115 0.00284
O18 0.00102 -0.00112 -0.00213
O19 0.00030 0.00019 0.00193
O20 -0.00007 -0.00030 0.00027
O21 -0.00044 0.00234 -0.00982
O22 -0.01634 -0.03146 -0.00590
O23 -0.00018 -0.00001 -0.00261
O24 0.00102 -0.00178 -0.00189
O25 -0.00033 0.00055 0.00111
O26 -0.00036 -0.00033 0.00041
O27 0.00037 -0.00010 0.00110
O28 -0.00008 -0.00155 0.00199
O29 -0.00431 0.00846 -0.01208
O30 0.00592 -0.00111 -0.00332
O31 0.00003 0.00062 0.00207
O32 0.00096 -0.00288 -0.00192
O33 0.00177 0.00153 -0.00149
O34 -0.00336 0.00270 -0.00152
O35 0.01659 0.01877 0.01203
O36 -0.00047 -0.00190 0.00193
Si1 0.00124 0.00110 -0.00174
Si2 -0.00003 0.00021 -0.00636
Si3 -0.00062 -0.00055 -0.00432
Si4 0.00123 0.00323 -0.00544
Si5 -0.00321 0.00230 0.00284
Si6 0.00184 0.00212 0.00210
Si7 0.00004 -0.12486 0.07645
Si8 -0.00537 -0.00570 0.00288
Si9 0.02240 -0.00791 0.06129
Si10 -0.00043 -0.00165 0.00891
Si11 -0.00074 0.00035 -0.00197
Si12 0.00031 0.00180 -0.00132
Sr1 0.00399 -0.00512 -0.00970
Sr2 -0.00577 0.00775 -0.00516
Sr3 -0.00352 -0.00381 -0.00008
Sr4 0.00033 -0.00233 -0.00049
Cd1 -0.00629 0.00485 -0.00511
Cd2 0.00000 0.00155 0.00011
Pb1 -0.00035 0.00944 0.00167
Pb2 0.00214 -0.00220 -0.00551
Pb3 -0.00011 -0.00030 -0.00125
Pb4 0.00710 0.00131 0.00352
Pb5 0.00160 0.00198 -0.00251
Pb6 -0.00345 -0.00018 -0.00183

O9 moved by 0.00006 0.00474 -0.01423; energy -130441.272781
O1 -0.00722 0.00574 0.00908
O2 0.00140 0.00099 0.00123
O3 0.00034 -0.00019 -0.00267
O4 0.00008 -0.00010 -0.00239
O5 0.00096 0.00208 -0.00480
O6 0.00021 0.00025 -0.00038
O7 0.00791 0.03974 -0.02926
O8 0.00046 0.00100 0.00171
O9 0.01320 -0.16795 0.13322
O10 0.00027 -0.00166 0.00326
O11 0.00027 0.00136 -0.00238
O12 -0.00054 -0.00003 -0.00436
O13 0.00075 0.00063 0.00120
O14 -0.00028 -0.00064 -0.00165
O15 -0.00150 -0.00102 -0.00639
O16 0.00141 0.00131 -0.00331
O17 -0.00126 0.00141 -0.00288
O18 0.00045 -0.00134 0.00186
O19 -0.00081 0.00033 -0.00126
O20 0.00057 -0.00022 -0.00094
O21 -0.00012 -0.00243 0.00908
O22 0.01656 0.03060 0.00577
O23 0.00095 0.00042 0.00259
O24 -0.00045 0.00186 0.00257
O25 0.00027 -0.00011 -0.00134
O26 -0.00079 -0.00064 -0.00066
O27 -0.00038 0.00137 -0.00212
O28 0.00009 0.00030 -0.00097
O29 0.00244 -0.00598 0.01231
O30 -0.00636 0.00061 0.00295
O31 0.00046 -0.00096 -0.00230
O32 -0.00114 0.00197 0.00304
O33 -0.00183 -0.00049 0.00132
O34 0.00324 -0.00159 0.00176
O35 -0.01604 -0.01803 -0.01156
O36 0.00059 0.00121 -0.00243
Si1 0.00121 -0.00042 0.00197
Si2 -0.00099 -0.00187 0.00518
Si3 -0.00038 -0.00150 0.00384
Si4 -0.00023 -0.00123 0.00596
Si5 -0.00143 -0.00107 -0.00432
Si6 -0.00069 0.00050 -0.00264
Si7 0.00394 0.11767 -0.07574
Si8 0.00430 0.00296 -0.00225
Si9 -0.02341 0.00567 -0.06350
Si10 0.00024 0.00338 -0.00777
Si11 -0.00171 -0.00105 0.00173
Si12 0.00073 -0.00016 0.00253
Sr1 -0.00467 0.00412 0.01066
Sr2 0.00635 -0.00652 0.00385
Sr3 0.00284 0.00329 -0.00088
Sr4 0.00038 0.00290 0.00143
Cd1 0.00568 -0.00421 0.00616
Cd2 0.00055 -0.00220 -0.00119
Pb1 0.00033 -0.00771 -0.00271
Pb2 -0.00237 0.00112 0.00596
Pb3 0.00030 0.00142 0.00087
Pb4 -0.00700 -0.00306 -0.00241
Pb5 -0.00197 0.00036 0.00016
Pb6 0.00385 -0.00218 0.00418

O11 moved by 0.01500 0.00000 0.00000; energy -130441.271804
O1 -0.00022 0.00015 -0.00028
O2 0.00019 -0.00049 -0.00051
O3 0.00664 0.00387 0.00099
O4 0.00461 -0.02776 0.00210
O5 0.01586 -0.03401 -0.00193
O6 0.00077 -0.00046 0.00015
O7 -0.00010 0.00055 -0.00426
O8 0.00004 -0.00025 0.00004
O9 0.00023 0.00113 -0.00054
O10 -0.00042 -0.00032 -0.00011
O11 -0.30688 0.14926 0.06222
O12 0.01398 0.00415 -0.00288
O13 0.00054 -0.00083 -0.00145
O14 0.00078 -0.00018 -0.00013
O15 -0.00966 -0.01147 0.00976
O16 0.00721 -0.00020 0.00388
O17 0.00497 -0.00933 -0.01812
O18 0.00041 -0.00115 -0.00028
O19 0.00003 0.02246 0.00138
O20 0.00232 0.00076 -0.00053
O21 -0.00126 -0.00086 -0.00088
O22 0.00100 -0.00040 -0.00021
O23 0.00058 0.00003 0.00031
O24 0.00078 -0.00076 -0.00086
O25 0.00272 0.00452 -0.00445
O26 -0.00294 -0.00083 -0.00007
O27 0.05600 0.00702 -0.00355
O28 0.00404 -0.00019 0.00091
O29 -0.00020 0.00161 -0.00010
O30 -0.00095 0.00018 -0.00059
O31 -0.00084 0.00068 -0.00009
O32 -0.00095 -0.00022 -0.00044
O33 0.00093 0.00119 0.00057
O34 -0.00072 0.00050 0.00012
O35 0.00257 0.00036 0.00053
O36 0.00369 0.01032 0.00469
Si1 -0.00637 -0.02274 0.00493
Si2 0.05450 -0.01270 -0.00172
Si3 0.17611 -0.08360 -0.05000
Si4 -0.01436 -0.00449 -0.00383
Si5 -0.00176 0.00099 0.00060
Si6 0.00132 0.00143 0.00087
Si7 0.00241 -0.00037 0.00317
Si8 -0.00131 -0.00173 -0.00009
Si9 -0.00085 -0.00160 -0.00072
Si10 0.00074 0.00090 0.00097
Si11 -0.00413 -0.00012 0.00069
Si12 0.00281 -0.00426 0.00105
Sr1 0.00513 -0.00400 0.00102
Sr2 0.00400 -0.00196 -0.00561
Sr3 0.00144 0.00005 -0.00034
Sr4 -0.00149 -0.00021 0.00015
Cd1 -0.00744 0.00062 0.00496
Cd2 0.00119 0.00293 0.00146
Pb1 -0.00096 0.00105 -0.00062
Pb2 -0.00887 0.00193 -0.00326
Pb3 0.00319 0.00947 0.00032
Pb4 0.00234 -0.00052 -0.00051
Pb5 -0.00587 -0.00077 0.00320
Pb6 -0.00753 0.00066 -0.00207

O11 moved by -0.01500 0.00000 0.00000; energy -130441.271734
O1 -0.00188 0.00028 0.00014
O2 0.00190 0.00007 0.00065
O3 -0.00703 -0.00465 -0.00151
O4 -0.00452 0.02785 -0.00293
O5 -0.01469 0.03454 0.00207
O6 -0.00038 0.00118 0.00037
O7 0.00028 0.00039 0.00317
O8 -0.00086 -0.00011 -0.00002
O9 -0.00050 -0.00023 -0.00028
O10 0.00068 -0.00059 0.00092
O11 0.32093 -0.16176 -0.06721
O12 -0.01394 -0.00430 0.00281
O13 -0.00049 -0.00017 0.00156
O14 -0.00071 -0.00022 0.00037
O15 0.00900 0.01209 -0.00974
O16 -0.00724 0.00044 -0.00302
O17 -0.00474 0.00969 0.01831
O18 0.00107 -0.00129 0.00000
O19 -0.00022 -0.02201 -0.00081
O20 -0.00183 -0.00125 -0.00015
O21 0.00069 0.00076 0.00018
O22 -0.00090 -0.00070 -0.00004
O23 0.00027 0.00034 -0.00032
O24 -0.00023 0.00087 0.00156
O25 -0.00276 -0.00417 0.00423
O26 0.00178 -0.00013 -0.00018
O27 -0.05812 -0.00589 0.00254
O28 -0.00404 -0.00103 0.00013
O29 -0.00128 0.00083 0.00036
O30 0.00055 -0.00068 0.00017
O31 0.00132 -0.00100 -0.00013
O32 0.00077 -0.00072 0.00153
O33 -0.00098 -0.00020 -0.00070
O34 0.00064 0.00058 0.00013
O35 -0.00218 0.00013 -0.00012
O36 -0.00357 -0.01089 -0.00509
Si1 0.00854 0.02387 -0.00465
Si2 -0.05587 0.01276 0.00017
Si3 -0.18916 0.09248 0.05552
Si4 0.01534 0.00641 0.00423
Si5 -0.00288 0.00019 -0.00206
Si6 -0.00016 0.00115 -0.00142
Si7 0.00224 -0.00081 -0.00171
Si8 0.00015 -0.00085 0.00065
Si9 0.00104 -0.00012 -0.00041
Si10 -0.00092 0.00083 0.00019
Si11 0.00168 -0.00061 -0.00094
Si12 -0.00177 0.00588 0.00016
Sr1 -0.00579 0.00313 -0.00009
Sr2 -0.00329 0.00295 0.00468
Sr3 -0.00221 -0.00061 -0.00053
Sr4 0.00220 0.00073 0.00076
Cd1 0.00693 0.00006 -0.00391
Cd2 -0.00065 -0.00359 -0.00252
Pb1 0.00094 0.00068 -0.00044
Pb2 0.00879 -0.00299 0.00365
Pb3 -0.00300 -0.00844 -0.00072
Pb4 -0.00235 -0.00120 0.00153
Pb5 0.00548 0.00312 -0.00554
Pb6 0.00792 -0.00307 0.00445

O11 moved by -0.00264 0.01477 0.00001; energy -130441.269833
O1 -0.00147 0.00021 -0.00052
O2 0.00127 0.00098 0.00128
O3 0.00031 -0.00309 0.00034
O4 -0.03495 0.06413 -0.00699
O5 -0.02681 0.03709 0.00313
O6 -0.00050 0.00339 0.00127
O7 0.00071 -0.00255 0.00030
O8 -0.00032 0.00053 0.00152
O9 -0.00083 -0.00096 -0.00185
O10 -0.00005 0.00118 -0.00057
O11 0.21238 -0.53958 -0.01402
O12 0.00054 -0.00467 0.00031
O13 -0.00082 -0.00045 0.00157
O14 -0.00130 0.00316 -0.00003
O15 -0.00471 0.02621 -0.02794
O16 -0.00307 -0.00620 -0.00033
O17 -0.01806 0.00169 0.02618
O18 0.00077 -0.00026 -0.00051
O19 0.03389 0.03251 0.00007
O20 0.00106 0.00285 0.00044
O21 -0.00068 0.00105 -0.00088
O22 -0.00086 -0.00024 -0.00047
O23 0.00176 0.00050 -0.00086
O24 -0.00009 0.00175 0.00269
O25 0.00161 -0.00516 -0.00342
O26 -0.00019 0.00333 0.00111
O27 -0.01567 -0.01945 0.00113
O28 -0.00037 -0.00100 0.00070
O29 -0.00090 -0.00035 -0.00028
O30 0.00061 -0.00169 -0.00150
O31 0.00160 0.00467 0.00007
O32 0.00076 -0.00032 0.00195
O33 -0.00042 -0.00206 -0.00091
O34 -0.00088 -0.00109 -0.00276
O35 0.00081 0.00144 -0.00264
O36 0.00991 0.00635 0.00583
Si1 -0.01758 0.02445 0.00575
Si2 -0.02883 0.25562 -0.03578
Si3 -0.11808 0.12812 0.04115
Si4 -0.00320 0.01100 -0.00065
Si5 -0.00270 -0.00213 -0.00258
Si6 0.00029 -0.00058 -0.00204
Si7 0.00277 -0.00012 0.00145
Si8 -0.00070 0.00016 0.00154
Si9 0.00096 0.00098 0.00253
Si10 0.00013 -0.00009 0.00282
Si11 -0.00020 -0.00362 -0.00087
Si12 -0.00119 -0.00811 -0.00038
Sr1 -0.00792 0.00406 0.00618
Sr2 -0.00227 0.00938 0.00090
Sr3 -0.00419 -0.00372 0.00484
Sr4 -0.00029 -0.00429 -0.00070
Cd1 0.00529 0.00512 -0.00637
Cd2 0.00026 -0.00458 -0.00374
Pb1 0.00004 -0.00008 -0.00182
Pb2 0.01165 -0.00179 0.00554
Pb3 -0.00010 -0.02423 -0.00194
Pb4 -0.00103 0.00284 -0.00076
Pb5 0.00574 0.00735 -0.00346
Pb6 0.00609 0.00036 0.00501

O11 moved by 0.00264 -0.01477 -0.00001; energy -130441.269703
O1 -0.00063 0.00022 0.00040
O2 0.00082 -0.00142 -0.00117
O3 -0.00066 0.00246 -0.00084
O4 0.03408 -0.06306 0.00595
O5 0.02870 -0.03708 -0.00304
O6 0.00087 -0.00272 -0.00073
O7 -0.00054 0.00350 -0.00137
O8 -0.00050 -0.00089 -0.00152
O9 0.00057 0.00187 0.00105
O10 0.00030 -0.00209 0.00137
O11 -0.20436 0.56598 0.00467
O12 -0.00079 0.00438 -0.00024
O13 0.00087 -0.00057 -0.00149
O14 0.00133 -0.00362 0.00027
O15 0.00425 -0.02620 0.02874
O16 0.00295 0.00657 0.00108
O17 0.01825 -0.00175 -0.02625
O18 0.00070 -0.00219 0.00024
O19 -0.03512 -0.03263 0.00053
O20 -0.00056 -0.00340 -0.00111
O21 0.00011 -0.00117 0.00021
O22 0.00096 -0.00086 0.00020
O23 -0.00093 -0.00013 0.00087
O24 0.00065 -0.00165 -0.00202
O25 -0.00169 0.00567 0.00319
O26 -0.00095 -0.00433 -0.00133
O27 0.01636 0.02072 -0.00214
O28 0.00037 -0.00030 0.00031
O29 -0.00058 0.00280 0.00054
O30 -0.00103 0.00122 0.00108
O31 -0.00109 -0.00504 -0.00029
O32 -0.00096 -0.00062 -0.00088
O33 0.00038 0.00307 0.00080
O34 0.00078 0.00218 0.00302
O35 -0.00037 -0.00096 0.00306
O36 -0.00969 -0.00712 -0.00623
Si1 0.02011 -0.02421 -0.00552
Si2 0.03099 -0.28792 0.04000
Si3 0.10587 -0.12426 -0.03717
Si4 0.00430 -0.00892 0.00121
Si5 -0.00194 0.00333 0.00116
Si6 0.00087 0.00318 0.00154
Si7 0.00187 -0.00106 0.00000
Si8 -0.00046 -0.00276 -0.00101
Si9 -0.00079 -0.00272 -0.00368
Si10 -0.00029 0.00184 -0.00166
Si11 -0.00222 0.00298 0.00060
Si12 0.00219 0.00982 0.00156
Sr1 0.00732 -0.00467 -0.00548
Sr2 0.00300 -0.00849 -0.00179
Sr3 0.00350 0.00318 -0.00580
Sr4 0.00100 0.00484 0.00164
Cd1 -0.00588 -0.00456 0.00748
Cd2 0.00029 0.00401 0.00270
Pb1 -0.00007 0.00182 0.00078
Pb2 -0.01196 0.00065 -0.00523
Pb3 0.00027 0.02536 0.00151
Pb4 0.00103 -0.00461 0.00177
Pb5 -0.00617 -0.00505 0.00122
Pb6 -0.00568 -0.00262 -0.00274

O11 moved by -0.00006 -0.00474 0.01423; energy -130441.272837
O1 -0.00154 0.00030 0.00123
O2 0.00097 0.00005 0.00084
O3 -0.00014 0.00052 -0.00226
O4 0.01705 -0.03108 -0.00706
O5 -0.00026 0.00400 -0.00948
O6 -0.00010 -0.00017 -0.00162
O7 -0.00157 0.00226 0.00479
O8 -0.00024 0.00070 0.00086
O9 0.00020 -0.00055 0.00220
O10 0.00051 -0.00212 0.00254
O11 0.01210 0.17262 -0.12324
O12 -0.00545 -0.00023 -0.00299
O13 -0.00069 0.00010 0.00261
O14 0.00071 -0.00135 -0.00124
O15 0.00861 -0.04014 0.02112
O16 0.00326 0.00190 -0.00115
O17 -0.01903 0.01868 0.01479
O18 0.00090 -0.00205 0.00136
O19 -0.00322 -0.00226 -0.01017
O20 0.00034 -0.00043 -0.00106
O21 -0.00037 -0.00041 0.00333
O22 0.00015 -0.00076 0.00218
O23 0.00118 -0.00068 0.00284
O24 0.00025 0.00011 0.00105
O25 -0.00074 0.00105 -0.00147
O26 -0.00022 -0.00087 -0.00216
O27 0.00588 0.00789 -0.01213
O28 -0.00048 -0.00028 -0.00140
O29 -0.00092 0.00050 0.00163
O30 -0.00065 -0.00060 0.00409
O31 -0.00052 -0.00260 -0.00305
O32 0.00025 0.00019 0.00292
O33 0.00010 0.00094 0.00077
O34 0.00160 -0.00081 0.00387
O35 -0.00193 -0.00105 0.00337
O36 0.00131 0.00346 -0.00329
Si1 0.00479 -0.00444 0.00257
Si2 0.00543 -0.12876 0.06950
Si3 -0.02760 -0.00549 0.06139
Si4 0.00021 -0.00150 0.00842
Si5 -0.00180 0.00175 -0.00301
Si6 0.00038 0.00152 -0.00277
Si7 0.00234 0.00043 -0.00459
Si8 -0.00093 -0.00058 -0.00097
Si9 0.00012 -0.00014 -0.00499
Si10 -0.00082 0.00324 -0.00509
Si11 -0.00127 -0.00021 0.00237
Si12 0.00143 0.00079 0.00430
Sr1 0.00472 0.00253 -0.00040
Sr2 -0.00407 -0.00371 -0.01161
Sr3 0.00383 0.00355 -0.00529
Sr4 0.00087 0.00201 0.00094
Cd1 0.00202 -0.00291 0.00152
Cd2 -0.00022 -0.00358 -0.00244
Pb1 -0.00019 -0.00016 -0.00148
Pb2 -0.00602 0.00103 0.00311
Pb3 -0.00013 0.00980 0.00323
Pb4 -0.00318 -0.00365 -0.00520
Pb5 0.00412 0.00262 -0.00442
Pb6 -0.00134 -0.00096 0.00029

O11 moved by 0.00006 0.00474 -0.01423; energy -130441.272831
O1 -0.00054 0.00013 -0.00138
O2 0.00112 -0.00048 -0.00070
O3 -0.00018 -0.00118 0.00176
O4 -0.01706 0.03099 0.00643
O5 0.00139 -0.00297 0.00970
O6 0.00048 0.00086 0.00211
O7 0.00179 -0.00135 -0.00594
O8 -0.00059 -0.00108 -0.00085
O9 -0.00044 0.00147 -0.00302
O10 -0.00027 0.00123 -0.00175
O11 -0.01493 -0.16687 0.12602
O12 0.00532 -0.00005 0.00307
O13 0.00074 -0.00112 -0.00252
O14 -0.00063 0.00093 0.00149
O15 -0.00885 0.03943 -0.02031
O16 -0.00334 -0.00158 0.00190
O17 0.01901 -0.01812 -0.01470
O18 0.00057 -0.00038 -0.00163
O19 0.00286 0.00303 0.01075
O20 0.00016 -0.00010 0.00038
O21 -0.00019 0.00030 -0.00405
O22 -0.00004 -0.00033 -0.00245
O23 -0.00039 0.00105 -0.00286
O24 0.00031 0.00000 -0.00034
O25 0.00068 -0.00059 0.00117
O26 -0.00092 -0.00012 0.00191
O27 -0.00549 -0.00662 0.01113
O28 0.00048 -0.00099 0.00241
O29 -0.00055 0.00195 -0.00138
O30 0.00022 0.00014 -0.00453
O31 0.00101 0.00229 0.00287
O32 -0.00044 -0.00113 -0.00184
O33 -0.00015 0.00007 -0.00086
O34 -0.00173 0.00193 -0.00365
O35 0.00242 0.00155 -0.00297
O36 -0.00124 -0.00423 0.00277
Si1 -0.00245 0.00501 -0.00224
Si2 -0.00567 0.12223 -0.07200
Si3 0.02784 0.00303 -0.06301
Si4 0.00084 0.00353 -0.00793
Si5 -0.00285 -0.00059 0.00155
Si6 0.00078 0.00107 0.00224
Si7 0.00228 -0.00162 0.00608
Si8 -0.00022 -0.00202 0.00149
Si9 0.00004 -0.00161 0.00386
Si10 0.00067 -0.00154 0.00627
Si11 -0.00117 -0.00046 -0.00260
Si12 -0.00040 0.00091 -0.00312
Sr1 -0.00519 -0.00294 0.00083
Sr2 0.00474 0.00459 0.01061
Sr3 -0.00451 -0.00409 0.00439
Sr4 -0.00017 -0.00150 -0.00005
Cd1 -0.00259 0.00358 -0.00051
Cd2 0.00076 0.00296 0.00141
Pb1 0.00018 0.00190 0.00044
Pb2 0.00579 -0.00215 -0.00267
Pb3 0.00032 -0.00867 -0.00360
Pb4 0.00326 0.00196 0.00630
Pb5 -0.00453 -0.00029 0.00218
Pb6 0.00170 -0.00136 0.00193

O12 moved by 0.01500 0.00000 0.00000; energy -130441.273251
O1 -0.00309 -0.00010 -0.00031
O2 0.00240 0.00066 0.00023
O3 -0.00091 -0.00298 0.00039
O4 0.00750 -0.00052 0.00187
O5 0.00134 0.00486 -0.00111
O6 0.00239 0.00240 0.00082
O7 0.00115 0.00292 0.00631
O8 -0.00125 0.00058 -0.00020
O9 -0.00090 -0.00042 -0.00022
O10 0.00208 -0.00052 0.00175
O11 0.01380 0.00349 -0.00427
O12 -0.11631 -0.00761 0.00909
O13 0.00011 0.00027 -0.00066
O14 -0.00043 0.00329 0.00313
O15 0.00029 0.00161 -0.00158
O16 -0.01260 0.00275 -0.00443
O17 0.00312 -0.00011 -0.00034
O18 0.00334 0.00344 -0.00486
O19 0.00313 0.00078 0.00059
O20 -0.00571 -0.00095 -0.00038
O21 0.00080 0.00017 0.00064
O22 -0.00064 -0.00037 -0.00089
O23 0.00125 -0.00040 -0.00112
O24 -0.00014 0.00026 0.00064
O25 -0.00060 -0.00094 0.00054
O26 0.00254 -0.00307 -0.00061
O27 0.01132 -0.00172 0.00277
O28 0.00124 0.01396 0.02225
O29 -0.00227 0.00131 -0.00155
O30 0.00080 -0.00005 -0.00176
O31 0.00115 -0.00582 -0.00061
O32 0.00009 -0.00066 -0.00034
O33 -0.00160 -0.00295 -0.00389
O34 0.01152 -0.00040 -0.00232
O35 -0.00738 -0.00064 0.00089
O36 0.00496 -0.01788 -0.02602
Si1 -0.00124 0.00624 -0.00112
Si2 -0.00481 -0.00849 0.00136
Si3 -0.01413 0.00093 -0.00043
Si4 0.05932 0.00265 0.00660
Si5 -0.00323 0.00066 -0.00031
Si6 0.00082 -0.00325 0.00012
Si7 0.00362 0.00006 -0.00320
Si8 0.00116 -0.00004 0.00432
Si9 0.00286 -0.00125 0.00082
Si10 -0.00531 -0.00064 0.00340
Si11 0.00132 -0.00999 -0.00071
Si12 0.00121 0.01556 0.00116
Sr1 0.00907 -0.00438 0.00049
Sr2 -0.00104 -0.00114 0.00278
Sr3 -0.00118 -0.00050 0.00021
Sr4 0.00335 0.00037 -0.00035
Cd1 0.00691 -0.00210 -0.00208
Cd2 -0.00169 -0.00055 0.00013
Pb1 0.00165 0.00126 0.00022
Pb2 0.00282 -0.00132 0.00057
Pb3 -0.00508 -0.00103 -0.00101
Pb4 -0.00380 0.00059 0.00025
Pb5 -0.00039 0.00266 -0.00124
Pb6 0.02531 0.00910 -0.00644

O12 moved by -0.01500 0.00000 0.00000; energy -130441.273255
O1 0.00099 0.00053 0.00016
O2 -0.00030 -0.00107 -0.00010
O3 0.00049 0.00228 -0.00089
O4 -0.00741 0.00025 -0.00258
O5 -0.00014 -0.00390 0.00136
O6 -0.00203 -0.00174 -0.00032
O7 -0.00095 -0.00202 -0.00744
O8 0.00041 -0.00095 0.00020
O9 0.00064 0.00133 -0.00061
O10 -0.00182 -0.00034 -0.00098
O11 -0.01411 -0.00287 0.00485
O12 0.11569 0.00577 -0.00370
O13 -0.00007 -0.00128 0.00073
O14 0.00047 -0.00374 -0.00282
O15 -0.00074 -0.00128 0.00182
O16 0.01254 -0.00227 0.00480
O17 -0.00296 0.00038 0.00035
O18 -0.00184 -0.00580 0.00451
O19 -0.00362 -0.00029 0.00009
O20 0.00619 0.00040 -0.00030
O21 -0.00136 -0.00028 -0.00135
O22 0.00074 -0.00073 0.00060
O23 -0.00043 0.00076 0.00110
O24 0.00070 -0.00014 0.00006
O25 0.00049 0.00136 -0.00077
O26 -0.00365 0.00209 0.00036
O27 -0.01115 0.00289 -0.00371
O28 -0.00137 -0.01518 -0.02110
O29 0.00077 0.00114 0.00178
O30 -0.00122 -0.00042 0.00127
O31 -0.00063 0.00548 0.00045
O32 -0.00027 -0.00027 0.00141
O33 0.00155 0.00392 0.00376
O34 -0.01158 0.00145 0.00249
O35 0.00776 0.00114 -0.00046
O36 -0.00475 0.01724 0.02571
Si1 0.00376 -0.00547 0.00134
Si2 0.00371 0.00695 -0.00260
Si3 0.01312 -0.00304 -0.00014
Si4 -0.05829 -0.00090 -0.00947
Si5 -0.00144 0.00049 -0.00113
Si6 0.00035 0.00577 -0.00062
Si7 0.00101 -0.00125 0.00468
Si8 -0.00231 -0.00253 -0.00377
Si9 -0.00268 -0.00051 -0.00192
Si10 0.00511 0.00234 -0.00213
Si11 -0.00371 0.00947 0.00045
Si12 -0.00022 -0.01377 0.00002
Sr1 -0.01093 0.00409 -0.00033
Sr2 0.00166 0.00207 -0.00370
Sr3 0.00047 -0.00003 -0.00110
Sr4 -0.00263 0.00016 0.00123
Cd1 -0.00745 0.00279 0.00308
Cd2 0.00223 -0.00009 -0.00116
Pb1 -0.00166 0.00049 -0.00124
Pb2 -0.00299 0.00007 -0.00020
Pb3 0.00524 0.00210 0.00058
Pb4 0.00382 -0.00228 0.00082
Pb5 0.00010 -0.00033 -0.00098
Pb6 -0.02329 -0.01048 0.00756

O12 moved by -0.00264 0.01477 0.00001; energy -130441.273439
O1 -0.00109 0.00027 0.00078
O2 0.00140 0.00080 0.00048
O3 -0.00596 0.00637 -0.00291
O4 -0.00070 -0.00120 0.00165
O5 0.00761 0.00711 -0.00444
O6 0.00167 0.00213 0.00165
O7 0.00412 -0.00327 0.00456
O8 -0.00027 0.00062 0.00020
O9 -0.00058 -0.00123 -0.00116
O10 0.00013 0.00123 -0.00060
O11 0.00167 -0.00396 -0.00029
O12 0.01400 -0.08976 -0.03794
O13 -0.00006 -0.00112 -0.00010
O14 0.00352 0.00279 -0.00067
O15 0.00153 0.00017 -0.00189
O16 0.00328 0.00226 -0.02871
O17 -0.00069 -0.00213 -0.00007
O18 0.00087 0.00005 -0.00117
O19 -0.00068 0.00074 0.00027
O20 0.00088 0.00294 0.00089
O21 0.00007 0.00054 0.00111
O22 -0.00004 -0.00048 -0.00276
O23 -0.00014 0.00055 0.00164
O24 -0.00005 0.00285 0.00226
O25 -0.00141 0.00007 -0.00278
O26 -0.00268 0.00261 0.00144
O27 -0.00590 -0.00278 -0.00189
O28 0.00984 -0.00237 0.01709
O29 -0.00023 -0.00089 -0.00046
O30 -0.00032 -0.00003 -0.00189
O31 -0.00368 0.00705 0.00090
O32 0.00009 -0.00036 0.00138
O33 -0.00589 -0.00504 0.00647
O34 0.00054 -0.00123 -0.00395
O35 0.00210 0.00166 -0.00728
O36 -0.01022 0.00268 0.02348
Si1 0.00771 -0.00001 0.00353
Si2 -0.00685 0.00143 0.00203
Si3 0.00169 0.00688 0.00073
Si4 -0.00981 0.06726 0.03958
Si5 -0.00345 -0.00202 -0.00157
Si6 0.00044 -0.00041 -0.00004
Si7 0.00257 0.00076 -0.00231
Si8 -0.00112 0.00057 -0.00326
Si9 0.00018 0.00119 0.00509
Si10 -0.00001 -0.00069 0.00349
Si11 -0.00417 -0.00833 -0.00298
Si12 0.00376 -0.01177 -0.00323
Sr1 -0.00706 0.01161 -0.00141
Sr2 -0.00131 0.00385 0.00031
Sr3 -0.00038 -0.00149 0.00006
Sr4 0.00046 -0.00665 0.00155
Cd1 -0.00137 0.00016 -0.00654
Cd2 0.00054 -0.00044 -0.00206
Pb1 0.00020 0.00026 -0.00236
Pb2 0.00021 -0.01015 0.00391
Pb3 0.00022 -0.00323 -0.00032
Pb4 0.00007 0.00089 -0.00011
Pb5 0.00163 0.00489 0.00026
Pb6 0.00313 0.01580 0.00035

O12 moved by 0.00264 -0.01477 -0.00001; energy -130441.273432
O1 -0.00100 0.00017 -0.00092
O2 0.00069 -0.00124 -0.00036
O3 0.00568 -0.00719 0.00247
O4 0.00080 0.00088 -0.00240
O5 -0.00658 -0.00624 0.00478
O6 -0.00131 -0.00147 -0.00113
O7 -0.00397 0.00424 -0.00569
O8 -0.00055 -0.00099 -0.00020
O9 0.00032 0.00215 0.00033
O10 0.00012 -0.00214 0.00141
O11 -0.00174 0.00471 0.00077
O12 -0.01371 0.09160 0.04162
O13 0.00011 0.00010 0.00019
O14 -0.00338 -0.00319 0.00094
O15 -0.00201 0.00019 0.00214
O16 -0.00344 -0.00183 0.02960
O17 0.00086 0.00239 0.00004
O18 0.00060 -0.00251 0.00091
O19 0.00020 -0.00020 0.00043
O20 -0.00038 -0.00351 -0.00156
O21 -0.00064 -0.00065 -0.00181
O22 0.00014 -0.00061 0.00248
O23 0.00097 -0.00018 -0.00167
O24 0.00061 -0.00274 -0.00157
O25 0.00134 0.00038 0.00257
O26 0.00154 -0.00361 -0.00167
O27 0.00595 0.00407 0.00090
O28 -0.00982 0.00083 -0.01611
O29 -0.00124 0.00334 0.00072
O30 -0.00011 -0.00044 0.00146
O31 0.00409 -0.00731 -0.00107
O32 -0.00028 -0.00059 -0.00031
O33 0.00592 0.00608 -0.00666
O34 -0.00068 0.00234 0.00420
O35 -0.00165 -0.00115 0.00759
O36 0.01023 -0.00359 -0.02377
Si1 -0.00533 0.00064 -0.00335
Si2 0.00584 -0.00317 -0.00327
Si3 -0.00273 -0.00890 -0.00123
Si4 0.01097 -0.06628 -0.04198
Si5 -0.00118 0.00322 0.00012
Si6 0.00071 0.00302 -0.00048
Si7 0.00207 -0.00195 0.00379
Si8 -0.00003 -0.00317 0.00382
Si9 -0.00002 -0.00293 -0.00622
Si10 -0.00014 0.00241 -0.00232
Si11 0.00172 0.00781 0.00262
Si12 -0.00273 0.01353 0.00431
Sr1 0.00590 -0.01240 0.00205
Sr2 0.00197 -0.00293 -0.00125
Sr3 -0.00033 0.00096 -0.00097
Sr4 0.00024 0.00717 -0.00061
Cd1 0.00080 -0.00030 0.00712
Cd2 0.00001 -0.00019 0.00102
Pb1 -0.00023 0.00149 0.00133
Pb2 -0.00037 0.00899 -0.00359
Pb3 -0.00004 0.00437 -0.00010
Pb4 -0.00006 -0.00263 0.00116
Pb5 -0.00198 -0.00258 -0.00253
Pb6 -0.00276 -0.01827 0.00187

O12 moved by -0.00006 -0.00474 0.01423; energy -130441.270429
O1 -0.00093 0.00105 0.00271
O2 0.00078 -0.00073 0.00085
O3 0.00019 -0.00101 -0.00497
O4 -0.00299 0.00056 -0.00868
O5 -0.00008 -0.00031 -0.00447
O6 0.00288 0.00410 -0.00068
O7 0.00401 0.00354 0.00750
O8 0.00056 -0.00038 0.00146
O9 0.00034 -0.00044 0.00370
O10 -0.00014 -0.00344 0.00270
O11 -0.00411 0.00135 -0.00245
O12 0.00862 -0.01144 -0.52857
O13 0.00041 0.00037 0.00415
O14 0.00098 -0.00150 -0.00935
O15 -0.00274 -0.00179 -0.00030
O16 -0.00127 -0.02461 0.04794
O17 -0.00017 0.00075 -0.00112
O18 -0.00051 -0.00618 0.00517
O19 -0.00058 -0.00059 -0.00115
O20 0.00132 0.00442 -0.00182
O21 0.00061 0.00116 0.00393
O22 0.00031 -0.00232 0.00731
O23 -0.00065 0.00118 0.00416
O24 -0.00015 0.00026 0.00150
O25 0.00207 -0.00054 -0.00045
O26 -0.00458 0.00182 -0.00106
O27 0.00265 0.00228 -0.00389
O28 0.01500 0.02259 0.01741
O29 -0.00083 0.00035 0.00480
O30 0.00113 -0.00213 0.00650
O31 0.00039 -0.00103 -0.00754
O32 -0.00033 -0.00010 0.00392
O33 -0.00364 0.00309 0.00755
O34 -0.00467 0.00171 0.00808
O35 -0.00016 -0.00676 0.01310
O36 -0.01432 0.02200 0.01581
Si1 -0.00112 0.00209 0.00306
Si2 0.00260 0.00211 0.00231
Si3 0.00048 -0.00705 0.00527
Si4 -0.00342 0.01934 0.40354
Si5 -0.00158 0.00282 -0.00362
Si6 -0.00019 0.00557 -0.00395
Si7 0.00309 -0.00063 -0.00674
Si8 -0.00151 -0.00162 -0.00784
Si9 -0.00054 0.00068 -0.01378
Si10 0.00183 0.00538 -0.00922
Si11 -0.00602 -0.01868 0.00993
Si12 0.00442 -0.01596 0.00946
Sr1 0.00616 -0.00639 0.01430
Sr2 0.00633 0.00166 -0.00848
Sr3 -0.00039 0.00065 -0.00421
Sr4 -0.00034 0.00441 0.00354
Cd1 -0.00070 -0.00691 0.00745
Cd2 0.00059 -0.00160 -0.00370
Pb1 -0.00039 -0.00067 -0.00470
Pb2 -0.00061 0.01446 0.00305
Pb3 0.00177 0.00376 0.00381
Pb4 0.00005 -0.00575 -0.00058
Pb5 -0.00774 0.00231 -0.01013
Pb6 -0.00215 -0.00721 0.01747

O12 moved by 0.00006 0.00474 -0.01423; energy -130441.270584
O1 -0.00116 -0.00061 -0.00283
O2 0.00132 0.00030 -0.00071
O3 -0.00060 0.00037 0.00441
O4 0.00312 -0.00087 0.00794
O5 0.00126 0.00134 0.00465
O6 -0.00249 -0.00339 0.00117
O7 -0.00389 -0.00265 -0.00862
O8 -0.00138 0.00001 -0.00144
O9 -0.00060 0.00134 -0.00450
O10 0.00040 0.00253 -0.00187
O11 0.00405 -0.00062 0.00288
O12 -0.00875 0.00398 0.49316
O13 -0.00036 -0.00137 -0.00403
O14 -0.00094 0.00105 0.00957
O15 0.00223 0.00211 0.00048
O16 0.00114 0.02432 -0.04592
O17 0.00035 -0.00050 0.00105
O18 0.00198 0.00372 -0.00542
O19 0.00009 0.00112 0.00183
O20 -0.00082 -0.00494 0.00113
O21 -0.00117 -0.00127 -0.00462
O22 -0.00021 0.00125 -0.00757
O23 0.00148 -0.00081 -0.00417
O24 0.00070 -0.00013 -0.00078
O25 -0.00212 0.00096 0.00018
O26 0.00342 -0.00279 0.00080
O27 -0.00270 -0.00101 0.00283
O28 -0.01485 -0.02358 -0.01634
O29 -0.00063 0.00208 -0.00453
O30 -0.00155 0.00164 -0.00690
O31 0.00013 0.00066 0.00729
O32 0.00014 -0.00083 -0.00282
O33 0.00370 -0.00213 -0.00772
O34 0.00457 -0.00062 -0.00783
O35 0.00063 0.00744 -0.01291
O36 0.01428 -0.02245 -0.01625
Si1 0.00357 -0.00143 -0.00275
Si2 -0.00365 -0.00378 -0.00345
Si3 -0.00151 0.00509 -0.00572
Si4 0.00407 -0.01105 -0.36765
Si5 -0.00307 -0.00164 0.00214
Si6 0.00134 -0.00297 0.00340
Si7 0.00156 -0.00054 0.00819
Si8 0.00036 -0.00097 0.00836
Si9 0.00069 -0.00237 0.01264
Si10 -0.00200 -0.00365 0.01035
Si11 0.00358 0.01799 -0.01011
Si12 -0.00340 0.01762 -0.00817
Sr1 -0.00754 0.00574 -0.01361
Sr2 -0.00559 -0.00074 0.00748
Sr3 -0.00033 -0.00118 0.00330
Sr4 0.00105 -0.00387 -0.00266
Cd1 0.00017 0.00749 -0.00651
Cd2 -0.00005 0.00096 0.00265
Pb1 0.00038 0.00239 0.00364
Pb2 0.00044 -0.01542 -0.00257
Pb3 -0.00159 -0.00267 -0.00418
Pb4 -0.00004 0.00401 0.00161
Pb5 0.00728 0.00001 0.00781
Pb6 0.00353 0.00532 -0.01575

O13 moved by 0.01500 0.00000 0.00000; energy -130441.273307
O1 0.00240 -0.00190 -0.00059
O2 0.01518 0.00241 0.03063
O3 0.00049 -0.00097 -0.00045
O4 -0.00004 -0.00015 -0.00121
O5 0.00133 0.00061 0.00057
O6 -0.00610 0.00197 -0.00394
O7 0.00078 0.00099 0.00020
O8 0.00433 -0.00642 -0.03384
O9 0.00227 0.00281 -0.00037
O10 0.00120 -0.00358 0.00129
O11 0.00046 -0.00041 -0.00077
O12 0.00001 -0.00020 0.00039
O13 -0.10901 -0.02677 0.00619
O14 -0.00124 -0.00041 -0.00139
O15 -0.00013 -0.00006 -0.00022
O16 0.00064 0.00026 0.00065
O17 -0.00149 -0.00618 -0.00602
O18 -0.01017 -0.00449 0.00462
O19 -0.00158 -0.00009 0.00036
O20 -0.00006 -0.00046 0.00035
O21 0.00098 0.00676 0.00320
O22 0.00478 0.00541 -0.00059
O23 -0.00101 -0.00178 -0.00041
O24 0.01084 0.00298 -0.00190
O25 -0.00085 0.00391 0.00351
O26 0.00021 -0.00028 -0.00041
O27 -0.00118 -0.00073 -0.00109
O28 -0.00010 -0.00094 0.00164
O29 -0.00097 0.00160 -0.00057
O30 -0.00206 -0.00322 -0.00215
O31 0.00150 0.00023 -0.00098
O32 0.02670 -0.00175 0.00671
O33 -0.00023 -0.00024 -0.00107
O34 -0.00027 -0.00082 0.00062
O35 0.00044 0.00138 -0.00102
O36 0.00102 -0.00059 -0.00019
Si1 0.00250 0.00231 -0.00148
Si2 0.00013 -0.00016 -0.00042
Si3 0.00022 -0.00063 0.00327
Si4 -0.00074 0.00078 -0.00056
Si5 -0.02021 0.00369 -0.00686
Si6 0.06276 -0.00057 0.01178
Si7 -0.00391 -0.00283 -0.00057
Si8 -0.00088 0.00028 0.00139
Si9 -0.00068 -0.00578 0.00257
Si10 -0.00037 0.00578 -0.00135
Si11 0.00243 0.00265 -0.00002
Si12 -0.00187 0.00109 0.00109
Sr1 -0.00120 -0.00038 0.00044
Sr2 -0.00363 0.00247 0.00001
Sr3 0.00214 -0.00135 -0.00008
Sr4 -0.00169 -0.00193 0.00363
Cd1 -0.00189 0.00062 0.00076
Cd2 0.03233 0.01943 -0.01845
Pb1 -0.02130 0.00013 0.00119
Pb2 -0.00194 -0.00115 0.00004
Pb3 0.00000 0.00039 0.00064
Pb4 0.00562 0.00090 -0.00011
Pb5 0.01157 0.00588 -0.00012
Pb6 0.00152 -0.00051 0.00147

O13 moved by -0.01500 0.00000 0.00000; energy -130441.273312
O1 -0.00453 0.00242 0.00047
O2 -0.01318 -0.00270 -0.03007
O3 -0.00086 0.00028 -0.00004
O4 0.00014 -0.00016 0.00044
O5 -0.00019 0.00037 -0.00031
O6 0.00647 -0.00126 0.00443
O7 -0.00061 -0.00005 -0.00127
O8 -0.00491 0.00616 0.03413
O9 -0.00254 -0.00192 -0.00043
O10 -0.00102 0.00262 -0.00045
O11 -0.00057 0.00112 0.00125
O12 -0.00017 -0.00006 -0.00036
O13 0.10789 0.02304 -0.00209
O14 0.00132 -0.00002 0.00163
O15 -0.00036 0.00039 0.00044
O16 -0.00071 0.00004 0.00013
O17 0.00166 0.00638 0.00590
O18 0.01149 0.00232 -0.00515
O19 0.00108 0.00061 0.00033
O20 0.00056 -0.00006 -0.00104
O21 -0.00157 -0.00682 -0.00387
O22 -0.00477 -0.00667 0.00037
O23 0.00187 0.00218 0.00041
O24 -0.01037 -0.00290 0.00276
O25 0.00076 -0.00342 -0.00370
O26 -0.00142 -0.00071 0.00020
O27 0.00118 0.00198 0.00008
O28 0.00009 -0.00033 -0.00064
O29 -0.00049 0.00087 0.00083
O30 0.00161 0.00272 0.00177
O31 -0.00102 -0.00057 0.00076
O32 -0.02669 0.00072 -0.00553
O33 0.00020 0.00127 0.00099
O34 0.00014 0.00196 -0.00036
O35 -0.00001 -0.00091 0.00147
O36 -0.00089 -0.00013 -0.00031
Si1 -0.00005 -0.00161 0.00168
Si2 -0.00115 -0.00149 -0.00079
Si3 -0.00124 -0.00140 -0.00374
Si4 0.00176 0.00129 0.00105
Si5 0.01574 -0.00248 0.00524
Si6 -0.06216 0.00367 -0.01508
Si7 0.00860 0.00163 0.00201
Si8 -0.00031 -0.00294 -0.00088
Si9 0.00080 0.00412 -0.00380
Si10 0.00042 -0.00414 0.00241
Si11 -0.00489 -0.00335 -0.00021
Si12 0.00292 0.00055 0.00014
Sr1 0.00052 -0.00056 0.00053
Sr2 0.00432 -0.00149 -0.00094
Sr3 -0.00284 0.00080 -0.00082
Sr4 0.00236 0.00247 -0.00272
Cd1 0.00134 0.00000 0.00026
Cd2 -0.02992 -0.01844 0.01571
Pb1 0.02092 0.00171 -0.00235
Pb2 0.00174 0.00003 0.00035
Pb3 0.00018 0.00072 -0.00102
Pb4 -0.00560 -0.00259 0.00116
Pb5 -0.01188 -0.00341 -0.00217
Pb6 -0.00117 -0.00186 0.00084

O13 moved by -0.00264 0.01477 0.00001; energy -130441.273293
O1 -0.00066 0.00304 0.00066
O2 0.00799 -0.01100 0.00569
O3 0.00141 0.00044 0.00349
O4 -0.00015 -0.00198 0.00015
O5 0.00076 0.00086 0.00162
O6 -0.00293 0.00433 -0.00964
O7 0.00113 0.00167 0.00139
O8 -0.00953 -0.01253 0.01954
O9 0.00112 0.00390 -0.00030
O10 -0.00380 -0.00488 -0.00038
O11 -0.00047 0.00049 0.00105
O12 0.00066 -0.00058 0.00069
O13 -0.00517 -0.11265 0.06478
O14 -0.00068 -0.00167 -0.00198
O15 -0.00013 0.00117 0.00012
O16 0.00574 -0.00042 0.00456
O17 -0.00301 -0.00491 0.00169
O18 -0.00611 0.01751 -0.03055
O19 -0.00236 0.00065 0.00279
O20 -0.00073 -0.00038 -0.00138
O21 0.00304 0.00837 0.00298
O22 0.00404 -0.00388 -0.00165
O23 -0.00194 0.00453 0.00120
O24 -0.00217 -0.00101 0.00387
O25 -0.00324 0.01338 0.01259
O26 -0.00001 -0.00020 -0.00119
O27 -0.00097 -0.00022 0.00133
O28 -0.00057 -0.00552 0.00036
O29 0.00057 0.00550 -0.00189
O30 -0.00451 0.00377 -0.00171
O31 0.00016 -0.00096 -0.00009
O32 -0.00287 -0.00737 0.00263
O33 -0.00074 0.00260 0.00152
O34 -0.00208 0.00710 -0.00173
O35 0.00123 -0.00001 -0.00030
O36 0.00057 -0.00275 -0.00061
Si1 0.00270 0.00156 -0.00952
Si2 0.00018 -0.00154 -0.00139
Si3 0.00083 0.00072 -0.00275
Si4 -0.00005 0.00670 -0.00168
Si5 -0.00073 0.00797 -0.00100
Si6 -0.01258 0.07251 -0.06352
Si7 -0.00145 -0.00517 -0.00201
Si8 0.00076 -0.00791 -0.00109
Si9 -0.00334 -0.00226 0.00026
Si10 0.01406 -0.00790 0.00322
Si11 0.00371 0.00384 0.00452
Si12 0.00019 0.00237 0.00157
Sr1 -0.00009 -0.00065 0.00020
Sr2 0.00175 0.00249 0.00047
Sr3 0.00242 -0.00908 0.00253
Sr4 0.00051 0.00172 -0.00151
Cd1 -0.00073 -0.00060 -0.00212
Cd2 0.00963 0.01169 -0.00490
Pb1 0.01078 0.00965 -0.00227
Pb2 -0.00370 -0.00446 -0.00126
Pb3 -0.00125 0.00085 0.00232
Pb4 0.00018 -0.00934 -0.00587
Pb5 0.00426 0.02316 0.00214
Pb6 -0.00164 -0.00274 0.00235

O13 moved by 0.00264 -0.01477 -0.00001; energy -130441.273304
O1 -0.00144 -0.00262 -0.00079
O2 -0.00613 0.01054 -0.00584
O3 -0.00181 -0.00115 -0.00405
O4 0.00026 0.00169 -0.00092
O5 0.00038 0.00010 -0.00140
O6 0.00333 -0.00361 0.01007
O7 -0.00094 -0.00074 -0.00246
O8 0.00886 0.01195 -0.01984
O9 -0.00136 -0.00297 -0.00051
O10 0.00406 0.00404 0.00120
O11 0.00036 0.00022 -0.00057
O12 -0.00083 0.00033 -0.00067
O13 0.00566 0.11265 -0.06163
O14 0.00074 0.00125 0.00219
O15 -0.00035 -0.00084 0.00009
O16 -0.00594 0.00072 -0.00385
O17 0.00320 0.00520 -0.00171
O18 0.00762 -0.02024 0.03096
O19 0.00189 -0.00014 -0.00214
O20 0.00121 -0.00014 0.00070
O21 -0.00354 -0.00841 -0.00364
O22 -0.00395 0.00282 0.00140
O23 0.00270 -0.00413 -0.00117
O24 0.00269 0.00111 -0.00317
O25 0.00320 -0.01312 -0.01295
O26 -0.00115 -0.00079 0.00095
O27 0.00099 0.00149 -0.00237
O28 0.00056 0.00430 0.00064
O29 -0.00207 -0.00303 0.00217
O30 0.00411 -0.00430 0.00133
O31 0.00034 0.00063 -0.00016
O32 0.00259 0.00646 -0.00154
O33 0.00068 -0.00160 -0.00161
O34 0.00199 -0.00601 0.00200
O35 -0.00082 0.00051 0.00072
O36 -0.00046 0.00206 0.00013
Si1 -0.00026 -0.00087 0.00985
Si2 -0.00122 -0.00010 0.00020
Si3 -0.00188 -0.00277 0.00226
Si4 0.00110 -0.00471 0.00220
Si5 -0.00372 -0.00691 -0.00050
Si6 0.01345 -0.06875 0.06158
Si7 0.00606 0.00399 0.00343
Si8 -0.00189 0.00533 0.00160
Si9 0.00353 0.00048 -0.00142
Si10 -0.01426 0.00957 -0.00213
Si11 -0.00615 -0.00454 -0.00474
Si12 0.00086 -0.00072 -0.00035
Sr1 -0.00059 -0.00030 0.00078
Sr2 -0.00108 -0.00159 -0.00147
Sr3 -0.00315 0.00854 -0.00344
Sr4 0.00017 -0.00122 0.00249
Cd1 0.00020 0.00127 0.00320
Cd2 -0.00874 -0.01235 0.00357
Pb1 -0.01093 -0.00779 0.00113
Pb2 0.00357 0.00339 0.00168
Pb3 0.00141 0.00024 -0.00269
Pb4 -0.00017 0.00764 0.00682
Pb5 -0.00501 -0.02246 -0.00557
Pb6 0.00204 0.00040 -0.00005

O13 moved by -0.00006 -0.00474 0.01423; energy -130441.270150
O1 -0.00151 -0.00047 -0.00113
O2 0.03015 0.00402 0.02150
O3 0.00016 0.00075 0.00349
O4 0.00002 -0.00082 0.00272
O5 0.00064 0.00060 0.00228
O6 0.00511 -0.00823 0.01513
O7 0.00096 0.00110 -0.00201
O8 -0.02913 0.01218 0.03975
O9 -0.00098 -0.00124 -0.00175
O10 0.00626 -0.00234 -0.00197
O11 -0.00138 0.00157 0.00301
O12 -0.00100 -0.00024 0.00379
O13 0.00999 0.10135 -0.53180
O14 0.00186 -0.00013 0.00696
O15 -0.00067 0.00015 0.00088
O16 0.00195 0.00031 0.00179
O17 -0.00243 0.00773 0.00927
O18 0.01395 -0.03678 0.02567
O19 -0.00084 0.00089 0.00296
O20 0.00263 -0.00018 0.00018
O21 -0.00180 -0.00556 -0.00689
O22 -0.00181 -0.00201 -0.00368
O23 0.00060 0.00018 -0.00302
O24 0.00477 0.00123 -0.00355
O25 -0.00088 0.00491 0.00728
O26 -0.00092 -0.00084 0.00104
O27 0.00103 0.00100 0.00289
O28 0.00304 0.00154 0.00467
O29 -0.00046 0.00080 -0.00317
O30 -0.00138 -0.00264 -0.01008
O31 -0.00126 -0.00067 0.00314
O32 -0.00423 0.00387 -0.01142
O33 -0.00077 0.00120 -0.00094
O34 0.00238 -0.00295 0.00015
O35 -0.00049 -0.00187 0.00028
O36 0.00043 -0.00030 0.00046
Si1 0.00140 -0.00003 -0.00620
Si2 -0.00019 -0.00238 -0.00286
Si3 -0.00028 -0.00088 -0.00910
Si4 -0.00250 -0.00078 -0.00384
Si5 -0.02409 0.00467 0.01309
Si6 0.01813 -0.07081 0.39254
Si7 0.00459 0.00042 0.00469
Si8 0.00017 -0.00124 0.00234
Si9 0.00144 0.00252 0.00249
Si10 -0.01858 0.01671 0.01278
Si11 -0.00869 -0.00067 -0.00931
Si12 0.00061 0.00062 -0.00216
Sr1 -0.00079 0.00016 -0.00240
Sr2 0.00208 -0.00064 0.00241
Sr3 -0.00009 0.00282 0.00205
Sr4 0.00481 0.00318 -0.00705
Cd1 -0.00042 -0.00084 -0.00164
Cd2 -0.01930 -0.01620 0.02081
Pb1 0.00536 -0.00403 0.01567
Pb2 -0.00144 -0.00101 -0.00173
Pb3 0.00213 0.00195 -0.00683
Pb4 -0.00135 -0.00888 0.00417
Pb5 0.00051 -0.00456 0.00699
Pb6 0.00249 0.00176 -0.00483

O13 moved by 0.00006 0.00474 -0.01423; energy -130441.270339
O1 -0.00058 0.00087 0.00098
O2 -0.02762 -0.00425 -0.02103
O3 -0.00053 -0.00144 -0.00395
O4 0.00010 0.00051 -0.00347
O5 0.00052 0.00037 -0.00202
O6 -0.00475 0.00909 -0.01480
O7 -0.00075 -0.00016 0.00090
O8 0.02772 -0.01215 -0.03894
O9 0.00073 0.00214 0.00092
O10 -0.00593 0.00145 0.00274
O11 0.00127 -0.00087 -0.00253
O12 0.00081 -0.00004 -0.00374
O13 -0.01442 -0.09776 0.49241
O14 -0.00179 -0.00030 -0.00673
O15 0.00019 0.00019 -0.00066
O16 -0.00200 -0.00003 -0.00097
O17 0.00266 -0.00762 -0.00938
O18 -0.01223 0.03348 -0.02521
O19 0.00033 -0.00036 -0.00225
O20 -0.00216 -0.00034 -0.00086
O21 0.00122 0.00543 0.00618
O22 0.00191 0.00096 0.00337
O23 0.00021 0.00017 0.00299
O24 -0.00417 -0.00111 0.00418
O25 0.00077 -0.00433 -0.00738
O26 -0.00022 -0.00015 -0.00124
O27 -0.00103 0.00023 -0.00388
O28 -0.00310 -0.00286 -0.00375
O29 -0.00103 0.00163 0.00341
O30 0.00098 0.00218 0.00958
O31 0.00175 0.00033 -0.00335
O32 0.00401 -0.00478 0.01242
O33 0.00071 -0.00021 0.00081
O34 -0.00244 0.00398 0.00009
O35 0.00089 0.00234 0.00012
O36 -0.00032 -0.00043 -0.00093
Si1 0.00107 0.00075 0.00632
Si2 -0.00084 0.00074 0.00164
Si3 -0.00074 -0.00113 0.00859
Si4 0.00357 0.00291 0.00429
Si5 0.01929 -0.00349 -0.01436
Si6 -0.01423 0.06780 -0.35456
Si7 0.00005 -0.00159 -0.00318
Si8 -0.00131 -0.00132 -0.00177
Si9 -0.00123 -0.00426 -0.00357
Si10 0.01819 -0.01485 -0.01146
Si11 0.00629 -0.00004 0.00911
Si12 0.00044 0.00104 0.00335
Sr1 0.00009 -0.00109 0.00337
Sr2 -0.00140 0.00156 -0.00340
Sr3 -0.00060 -0.00339 -0.00297
Sr4 -0.00406 -0.00264 0.00793
Cd1 -0.00012 0.00148 0.00269
Cd2 0.02163 0.01656 -0.02269
Pb1 -0.00544 0.00575 -0.01659
Pb2 0.00123 -0.00012 0.00209
Pb3 -0.00199 -0.00085 0.00642
Pb4 0.00136 0.00712 -0.00306
Pb5 -0.00085 0.00693 -0.00930
Pb6 -0.00207 -0.00404 0.00709

O14 moved by 0.01500 0.00000 0.00000; energy -130441.273298
O1 -0.00080 0.00011 -0.00036
O2 0.00147 -0.00001 -0.00033
O3 0.00009 -0.00424 -0.00191
O4 0.00614 -0.00863 -0.00025
O5 0.00371 0.00536 -0.00046
O6 0.00009 0.00451 0.03084
O7 0.00047 0.00073 -0.00036
O8 -0.00382 -0.00114 0.00222
O9 0.00062 0.00139 0.00024
O10 0.00099 0.00009 0.00027
O11 0.00068 -0.00086 0.00056
O12 -0.00052 0.00329 0.00218
O13 -0.00125 -0.00146 0.00164
O14 -0.11028 0.00520 0.02909
O15 0.00053 0.00162 0.00109
O16 0.00055 0.00152 -0.00009
O17 -0.00048 -0.00137 0.00171
O18 0.00034 -0.00095 -0.00034
O19 -0.00256 0.00132 0.00026
O20 0.02220 0.00025 -0.03185
O21 0.00042 0.00074 0.00110
O22 0.00010 -0.00016 0.00058
O23 -0.00039 -0.00009 -0.00031
O24 0.00569 -0.00217 0.00416
O25 -0.00099 -0.00030 -0.00061
O26 0.01296 -0.00524 0.00615
O27 -0.00209 -0.00113 -0.00022
O28 -0.00919 0.00722 -0.00780
O29 -0.00136 0.00199 0.00029
O30 -0.00066 0.00039 -0.00019
O31 0.02194 -0.00334 -0.00043
O32 0.00105 -0.00045 0.00204
O33 -0.00081 -0.00287 -0.00204
O34 0.00006 0.00044 -0.00017
O35 -0.00120 0.00434 0.00296
O36 0.00284 0.00179 -0.00025
Si1 0.00577 0.00280 0.00074
Si2 0.00083 -0.00309 -0.00106
Si3 0.00073 0.00593 -0.00455
Si4 -0.00288 -0.00530 0.00148
Si5 -0.00558 -0.00114 -0.00196
Si6 0.00286 0.00003 -0.00117
Si7 0.00092 -0.00145 0.00010
Si8 -0.00015 -0.00193 0.00177
Si9 0.00023 -0.00200 -0.00273
Si10 -0.00058 0.00075 0.00106
Si11 0.06561 0.00877 -0.03588
Si12 -0.02434 -0.00304 0.00086
Sr1 -0.00466 -0.00181 0.00093
Sr2 -0.00085 -0.00017 -0.00095
Sr3 0.00176 -0.00273 -0.00191
Sr4 0.01991 -0.01015 0.01390
Cd1 -0.00182 0.00094 0.00082
Cd2 -0.00191 0.00225 -0.00423
Pb1 0.00052 0.00090 -0.00072
Pb2 -0.00511 -0.00016 -0.00025
Pb3 -0.01119 0.00606 -0.00478
Pb4 0.00053 -0.00010 0.00045
Pb5 0.00217 0.00084 -0.00053
Pb6 0.01066 -0.00412 -0.00077

O14 moved by -0.01500 0.00000 0.00000; energy -130441.273304
O1 -0.00128 0.00033 0.00023
O2 0.00061 -0.00043 0.00045
O3 -0.00045 0.00356 0.00143
O4 -0.00590 0.00813 -0.00049
O5 -0.00254 -0.00429 0.00071
O6 -0.00003 -0.00377 -0.03027
O7 -0.00029 0.00021 -0.00074
O8 0.00303 0.00078 -0.00224
O9 -0.00087 -0.00048 -0.00105
O10 -0.00075 -0.00102 0.00052
O11 -0.00081 0.00155 -0.00006
O12 0.00039 -0.00355 -0.00212
O13 0.00130 0.00045 -0.00156
O14 0.10901 -0.00745 -0.02615
O15 -0.00103 -0.00127 -0.00084
O16 -0.00062 -0.00113 0.00085
O17 0.00062 0.00162 -0.00172
O18 0.00114 -0.00151 0.00007
O19 0.00202 -0.00081 0.00042
O20 -0.02169 -0.00064 0.03167
O21 -0.00099 -0.00085 -0.00181
O22 0.00000 -0.00094 -0.00084
O23 0.00121 0.00046 0.00031
O24 -0.00516 0.00230 -0.00351
O25 0.00093 0.00072 0.00038
O26 -0.01405 0.00420 -0.00621
O27 0.00207 0.00240 -0.00079
O28 0.00942 -0.00817 0.00858
O29 -0.00011 0.00045 -0.00002
O30 0.00023 -0.00087 -0.00023
O31 -0.02148 0.00296 0.00025
O32 -0.00124 -0.00049 -0.00096
O33 0.00079 0.00395 0.00198
O34 -0.00020 0.00066 0.00043
O35 0.00164 -0.00390 -0.00258
O36 -0.00264 -0.00254 -0.00021
Si1 -0.00335 -0.00211 -0.00052
Si2 -0.00180 0.00140 -0.00017
Si3 -0.00169 -0.00789 0.00399
Si4 0.00368 0.00722 -0.00109
Si5 0.00095 0.00233 0.00053
Si6 -0.00171 0.00258 0.00067
Si7 0.00372 0.00026 0.00137
Si8 -0.00101 -0.00066 -0.00128
Si9 -0.00007 0.00029 0.00160
Si10 0.00043 0.00102 0.00010
Si11 -0.06695 -0.00913 0.03384
Si12 0.02523 0.00472 0.00017
Sr1 0.00397 0.00092 0.00009
Sr2 0.00153 0.00111 -0.00002
Sr3 -0.00246 0.00223 0.00101
Sr4 -0.02002 0.01151 -0.01410
Cd1 0.00125 -0.00035 0.00025
Cd2 0.00252 -0.00290 0.00320
Pb1 -0.00056 0.00083 -0.00029
Pb2 0.00487 -0.00101 0.00060
Pb3 0.01249 -0.00455 0.00433
Pb4 -0.00049 -0.00165 0.00060
Pb5 -0.00251 0.00147 -0.00173
Pb6 -0.01033 0.00177 0.00300

O14 moved by -0.00264 0.01477 0.00001; energy -130441.273268
O1 0.00073 0.00084 0.00198
O2 0.00067 -0.00061 -0.00058
O3 -0.00291 0.00594 0.00032
O4 -0.00722 -0.00103 -0.00138
O5 0.00126 0.00219 0.00002
O6 0.00740 -0.01390 0.00761
O7 0.00066 0.00101 -0.00012
O8 0.00146 0.00170 -0.00428
O9 0.00018 0.00051 -0.00001
O10 -0.00066 -0.00279 0.00002
O11 -0.00017 0.00397 0.00014
O12 0.00345 0.00288 -0.00045
O13 0.00006 -0.00181 -0.00065
O14 0.02596 -0.11104 0.08680
O15 0.00031 0.00145 0.00125
O16 0.00186 0.00621 -0.00064
O17 -0.00095 0.00005 -0.00122
O18 0.00102 -0.00470 0.00021
O19 0.00295 0.00691 0.00175
O20 -0.01095 -0.01170 0.01248
O21 -0.00002 0.00077 0.00104
O22 0.00030 -0.00193 -0.00005
O23 -0.00114 0.00095 0.00256
O24 -0.00398 0.00337 -0.00423
O25 -0.00037 0.00345 0.00218
O26 0.00004 -0.00182 0.00223
O27 -0.00117 0.00580 -0.00213
O28 0.01345 0.02272 -0.03014
O29 0.00035 0.00064 0.00167
O30 -0.00115 -0.00050 0.00005
O31 -0.00065 -0.00512 0.00099
O32 -0.00035 -0.00134 -0.00014
O33 0.00371 0.01491 0.00969
O34 -0.00483 0.00047 0.00335
O35 0.00358 -0.00529 0.00042
O36 0.00385 -0.00535 -0.00092
Si1 0.00262 -0.01118 -0.00207
Si2 -0.00474 -0.00506 -0.00205
Si3 0.00240 -0.00542 0.00168
Si4 -0.01381 -0.00712 -0.00052
Si5 -0.00039 0.00322 0.00076
Si6 -0.00157 0.00399 0.00222
Si7 0.00119 -0.00136 -0.00021
Si8 -0.00093 -0.00098 -0.00803
Si9 -0.00148 0.00083 -0.00176
Si10 0.00074 0.00552 -0.00088
Si11 -0.00296 0.07327 -0.06566
Si12 0.00440 0.00907 0.00132
Sr1 -0.00035 0.00180 0.00105
Sr2 0.00010 0.00049 -0.00049
Sr3 -0.00071 -0.00173 -0.00400
Sr4 -0.01513 0.01424 -0.01101
Cd1 -0.00144 -0.00503 0.00234
Cd2 0.00022 0.00103 -0.00184
Pb1 -0.00028 0.00068 0.00113
Pb2 0.00178 -0.00474 -0.00166
Pb3 -0.00385 0.01263 -0.00218
Pb4 0.00199 -0.00508 0.00027
Pb5 0.00225 -0.00150 0.00078
Pb6 -0.00675 0.00461 0.00098

O14 moved by 0.00264 -0.01477 -0.00001; energy -130441.273277
O1 -0.00284 -0.00041 -0.00215
O2 0.00143 0.00018 0.00071
O3 0.00247 -0.00660 -0.00081
O4 0.00745 0.00072 0.00062
O5 -0.00012 -0.00126 0.00024
O6 -0.00720 0.01451 -0.00752
O7 -0.00048 -0.00007 -0.00098
O8 -0.00228 -0.00206 0.00425
O9 -0.00045 0.00040 -0.00081
O10 0.00092 0.00189 0.00079
O11 0.00007 -0.00324 0.00036
O12 -0.00363 -0.00314 0.00053
O13 0.00000 0.00084 0.00071
O14 -0.02511 0.11028 -0.08322
O15 -0.00079 -0.00113 -0.00101
O16 -0.00197 -0.00592 0.00140
O17 0.00112 0.00023 0.00119
O18 0.00048 0.00229 -0.00051
O19 -0.00336 -0.00630 -0.00105
O20 0.01164 0.01112 -0.01332
O21 -0.00055 -0.00090 -0.00178
O22 -0.00021 0.00085 -0.00022
O23 0.00198 -0.00058 -0.00262
O24 0.00450 -0.00324 0.00489
O25 0.00029 -0.00302 -0.00238
O26 -0.00119 0.00087 -0.00249
O27 0.00117 -0.00451 0.00113
O28 -0.01366 -0.02428 0.03179
O29 -0.00184 0.00180 -0.00144
O30 0.00074 0.00001 -0.00050
O31 0.00117 0.00478 -0.00115
O32 0.00015 0.00041 0.00120
O33 -0.00380 -0.01409 -0.00989
O34 0.00480 0.00063 -0.00313
O35 -0.00321 0.00579 0.00001
O36 -0.00374 0.00471 0.00044
Si1 -0.00017 0.01177 0.00226
Si2 0.00363 0.00342 0.00080
Si3 -0.00343 0.00336 -0.00220
Si4 0.01484 0.00907 0.00098
Si5 -0.00423 -0.00202 -0.00219
Si6 0.00271 -0.00141 -0.00271
Si7 0.00347 0.00019 0.00169
Si8 -0.00022 -0.00160 0.00866
Si9 0.00168 -0.00257 0.00064
Si10 -0.00093 -0.00382 0.00207
Si11 0.00052 -0.07254 0.06383
Si12 -0.00353 -0.00753 -0.00018
Sr1 -0.00034 -0.00277 -0.00012
Sr2 0.00058 0.00044 -0.00046
Sr3 -0.00002 0.00127 0.00311
Sr4 0.01503 -0.01338 0.01104
Cd1 0.00094 0.00567 -0.00131
Cd2 0.00037 -0.00172 0.00087
Pb1 0.00026 0.00105 -0.00212
Pb2 -0.00192 0.00368 0.00202
Pb3 0.00411 -0.01151 0.00169
Pb4 -0.00200 0.00336 0.00081
Pb5 -0.00264 0.00382 -0.00306
Pb6 0.00731 -0.00773 0.00058

O14 moved by -0.00006 -0.00474 0.01423; energy -130441.269953
O1 0.00024 0.00057 0.00213
O2 0.00105 -0.00033 0.00148
O3 0.00079 -0.00384 -0.00492
O4 0.00100 -0.00040 -0.00435
O5 0.00022 -0.00021 -0.00153
O6 0.02879 0.01106 0.04569
O7 0.00077 0.00049 0.00048
O8 -0.00132 -0.00308 0.00741
O9 0.00110 0.00144 0.00155
O10 0.00042 -0.00024 0.00160
O11 -0.00030 -0.00091 -0.00118
O12 0.00163 -0.00155 -0.00951
O13 -0.00134 -0.00229 0.00626
O14 0.02889 0.12513 -0.55187
O15 -0.00032 0.00052 -0.00172
O16 -0.00246 -0.00566 0.00003
O17 0.00108 -0.00222 -0.00089
O18 -0.00086 -0.00106 0.00355
O19 -0.00206 -0.00216 -0.00212
O20 -0.03029 0.00158 0.01756
O21 0.00108 0.00154 0.00356
O22 -0.00014 -0.00164 0.00287
O23 -0.00115 0.00052 0.00417
O24 0.00541 -0.00282 0.00749
O25 -0.00034 0.00132 -0.00340
O26 -0.00528 0.00210 -0.00621
O27 -0.00106 0.00016 -0.00504
O28 -0.01518 -0.04019 0.02500
O29 -0.00129 0.00107 0.00326
O30 0.00103 0.00028 0.00408
O31 -0.00005 0.00229 -0.00897
O32 0.00083 -0.00039 0.00383
O33 0.00226 0.00903 0.00861
O34 -0.00264 0.00016 0.00239
O35 0.00164 0.00389 0.00547
O36 -0.00547 -0.00278 -0.00268
Si1 0.00144 0.00240 0.00584
Si2 0.00136 0.00065 0.00241
Si3 -0.00142 0.00214 0.00453
Si4 0.01754 0.01648 0.01440
Si5 -0.00461 -0.00068 -0.00472
Si6 0.00308 0.00300 -0.00872
Si7 -0.00003 -0.00193 -0.00157
Si8 0.00005 -0.00105 -0.00710
Si9 -0.00048 -0.00087 -0.00790
Si10 0.00176 0.00028 -0.00441
Si11 -0.04924 -0.08788 0.41600
Si12 0.01985 0.00447 0.01256
Sr1 -0.00181 -0.00148 0.00295
Sr2 0.00047 0.00119 -0.00272
Sr3 -0.00058 -0.00690 -0.00443
Sr4 0.01924 -0.01432 0.02290
Cd1 -0.00282 0.00123 0.00247
Cd2 -0.00689 0.00335 -0.00732
Pb1 0.00058 0.00209 -0.00798
Pb2 0.00039 -0.00114 0.00349
Pb3 -0.00120 -0.00625 0.01807
Pb4 0.00222 -0.00069 -0.00212
Pb5 -0.00307 0.00590 -0.00665
Pb6 -0.00245 -0.01139 0.00587

O14 moved by 0.00006 0.00474 -0.01423; energy -130441.270153
O1 -0.00232 -0.00013 -0.00225
O2 0.00105 -0.00010 -0.00135
O3 -0.00116 0.00315 0.00444
O4 -0.00094 0.00019 0.00356
O5 0.00090 0.00113 0.00178
O6 -0.02787 -0.01004 -0.04428
O7 -0.00057 0.00045 -0.00155
O8 0.00049 0.00276 -0.00745
O9 -0.00136 -0.00054 -0.00237
O10 -0.00016 -0.00069 -0.00078
O11 0.00019 0.00163 0.00165
O12 -0.00181 0.00132 0.00951
O13 0.00139 0.00127 -0.00616
O14 -0.02076 -0.11900 0.51114
O15 -0.00016 -0.00019 0.00191
O16 0.00232 0.00590 0.00072
O17 -0.00089 0.00248 0.00082
O18 0.00238 -0.00144 -0.00386
O19 0.00157 0.00265 0.00281
O20 0.03044 -0.00195 -0.01808
O21 -0.00163 -0.00163 -0.00424
O22 0.00023 0.00053 -0.00313
O23 0.00196 -0.00014 -0.00416
O24 -0.00490 0.00298 -0.00685
O25 0.00027 -0.00091 0.00313
O26 0.00411 -0.00304 0.00587
O27 0.00109 0.00109 0.00402
O28 0.01492 0.03813 -0.02344
O29 -0.00018 0.00136 -0.00298
O30 -0.00143 -0.00077 -0.00449
O31 0.00050 -0.00262 0.00874
O32 -0.00103 -0.00056 -0.00276
O33 -0.00228 -0.00791 -0.00865
O34 0.00250 0.00094 -0.00209
O35 -0.00123 -0.00350 -0.00510
O36 0.00553 0.00209 0.00217
Si1 0.00098 -0.00167 -0.00559
Si2 -0.00241 -0.00228 -0.00358
Si3 0.00036 -0.00423 -0.00493
Si4 -0.01637 -0.01440 -0.01377
Si5 -0.00002 0.00189 0.00326
Si6 -0.00196 -0.00044 0.00824
Si7 0.00466 0.00074 0.00302
Si8 -0.00121 -0.00153 0.00755
Si9 0.00064 -0.00082 0.00676
Si10 -0.00196 0.00152 0.00553
Si11 0.04034 0.08000 -0.37593
Si12 -0.01876 -0.00286 -0.01122
Sr1 0.00114 0.00053 -0.00202
Sr2 0.00022 -0.00024 0.00176
Sr3 -0.00013 0.00633 0.00352
Sr4 -0.01997 0.01577 -0.02296
Cd1 0.00228 -0.00062 -0.00144
Cd2 0.00738 -0.00398 0.00627
Pb1 -0.00057 -0.00036 0.00694
Pb2 -0.00054 0.00006 -0.00308
Pb3 0.00148 0.00732 -0.01836
Pb4 -0.00219 -0.00109 0.00315
Pb5 0.00265 -0.00351 0.00435
Pb6 0.00281 0.00899 -0.00371

O15 moved by 0.01500 0.00000 0.00000; energy -130441.273310
O1 -0.00042 -0.00005 0.00029
O2 0.00000 -0.00039 -0.00023
O3 0.01232 0.00299 -0.00476
O4 0.00017 -0.00171 0.00022
O5 0.00442 -0.00210 -0.03266
O6 0.00057 0.00406 0.00232
O7 -0.00141 0.00104 -0.00223
O8 0.00039 0.00013 0.00034
O9 -0.00017 0.00011 0.00079
O10 -0.00079 -0.00144 -0.00015
O11 -0.00929 -0.00600 0.00746
O12 0.00042 0.00176 -0.00197
O13 0.00014 -0.00037 -0.00035
O14 0.00083 0.00048 0.00026
O15 -0.10833 -0.01345 -0.01647
O16 0.01065 0.01107 -0.00116
O17 0.00100 -0.00366 -0.00116
O18 0.00117 -0.00182 -0.00085
O19 0.01935 0.00043 0.03228
O20 0.00332 -0.00233 -0.00026
O21 -0.00355 0.00045 -0.00191
O22 0.00070 0.00012 0.00033
O23 0.00557 0.00229 -0.00488
O24 0.00060 -0.00091 -0.00109
O25 0.02166 0.00320 0.00064
O26 -0.00274 -0.00223 0.00013
O27 0.00257 -0.00145 -0.00029
O28 0.00272 0.00219 0.00052
O29 0.00037 0.00070 0.00010
O30 0.00043 -0.00376 -0.00398
O31 -0.00049 -0.00142 -0.00111
O32 -0.00081 0.00052 0.00116
O33 0.00123 0.00065 -0.00158
O34 -0.00022 0.00025 -0.00074
O35 0.00059 0.00011 0.00035
O36 -0.00103 0.00081 -0.00066
Si1 -0.02261 0.00363 -0.00057
Si2 0.06472 -0.00790 0.02408
Si3 -0.00263 0.00500 -0.00241
Si4 0.00041 -0.00723 0.00514
Si5 -0.00094 0.00179 -0.00028
Si6 0.00108 0.00160 -0.00008
Si7 0.00431 0.00144 0.00155
Si8 -0.00412 0.00007 0.00139
Si9 -0.00114 -0.00110 -0.00137
Si10 0.00063 0.00188 0.00320
Si11 -0.00619 -0.00243 -0.00065
Si12 0.00102 0.00294 0.00083
Sr1 0.00118 0.00016 0.00037
Sr2 0.01025 0.00463 0.00148
Sr3 0.01771 0.00818 -0.01001
Sr4 -0.00195 0.00072 0.00138
Cd1 -0.00317 -0.00254 0.00481
Cd2 0.00213 -0.00030 -0.00039
Pb1 -0.00157 -0.00034 -0.00060
Pb2 -0.01903 -0.00233 0.00337
Pb3 0.00514 0.00093 -0.00084
Pb4 0.00105 -0.00062 0.00079
Pb5 -0.00658 0.00282 -0.00130
Pb6 -0.00165 -0.00126 0.00144

O15 moved by -0.01500 0.00000 0.00000; energy -130441.273320
O1 -0.00169 0.00048 -0.00041
O2 0.00210 -0.00005 0.00037
O3 -0.01263 -0.00363 0.00410
O4 -0.00003 0.00138 -0.00099
O5 -0.00354 0.00301 0.03273
O6 -0.00015 -0.00337 -0.00183
O7 0.00160 -0.00010 0.00117
O8 -0.00121 -0.00050 -0.00033
O9 -0.00009 0.00081 -0.00159
O10 0.00105 0.00053 0.00097
O11 0.00937 0.00645 -0.00673
O12 -0.00061 -0.00202 0.00199
O13 -0.00009 -0.00063 0.00047
O14 -0.00073 -0.00091 -0.00004
O15 0.10722 0.01544 0.01367
O16 -0.01059 -0.01054 0.00189
O17 -0.00078 0.00391 0.00108
O18 0.00031 -0.00063 0.00060
O19 -0.01979 -0.00001 -0.03206
O20 -0.00280 0.00174 -0.00043
O21 0.00301 -0.00057 0.00124
O22 -0.00063 -0.00122 -0.00059
O23 -0.00479 -0.00195 0.00493
O24 -0.00005 0.00102 0.00179
O25 -0.02176 -0.00272 -0.00091
O26 0.00156 0.00124 -0.00038
O27 -0.00248 0.00275 -0.00074
O28 -0.00271 -0.00343 0.00048
O29 -0.00186 0.00176 0.00017
O30 -0.00082 0.00330 0.00358
O31 0.00095 0.00106 0.00086
O32 0.00062 -0.00148 -0.00008
O33 -0.00129 0.00037 0.00149
O34 0.00013 0.00085 0.00101
O35 -0.00017 0.00036 0.00008
O36 0.00112 -0.00154 0.00018
Si1 0.02490 -0.00298 0.00097
Si2 -0.06494 0.00577 -0.02304
Si3 0.00138 -0.00694 0.00202
Si4 0.00069 0.00922 -0.00458
Si5 -0.00371 -0.00060 -0.00117
Si6 0.00006 0.00099 -0.00047
Si7 0.00033 -0.00264 -0.00012
Si8 0.00298 -0.00267 -0.00088
Si9 0.00133 -0.00064 0.00021
Si10 -0.00081 -0.00015 -0.00206
Si11 0.00370 0.00176 0.00043
Si12 0.00006 -0.00121 0.00039
Sr1 -0.00183 -0.00107 0.00057
Sr2 -0.00960 -0.00363 -0.00236
Sr3 -0.01929 -0.00953 0.01010
Sr4 0.00266 -0.00017 -0.00044
Cd1 0.00269 0.00318 -0.00379
Cd2 -0.00160 -0.00032 -0.00066
Pb1 0.00156 0.00210 -0.00045
Pb2 0.01949 0.00095 -0.00292
Pb3 -0.00497 0.00011 0.00046
Pb4 -0.00106 -0.00112 0.00022
Pb5 0.00617 -0.00054 -0.00102
Pb6 0.00202 -0.00109 0.00084

O15 moved by -0.00264 0.01477 0.00001; energy -130441.273304
O1 -0.00118 -0.00007 -0.00070
O2 0.00066 0.00026 0.00103
O3 -0.00444 -0.00244 0.00261
O4 -0.00236 0.01065 -0.00229
O5 -0.00581 -0.01273 0.01523
O6 0.00181 0.00491 0.00119
O7 0.00043 -0.00098 -0.00114
O8 -0.00061 0.00006 0.00071
O9 -0.00038 -0.00221 -0.00028
O10 0.00007 0.00005 0.00144
O11 -0.01003 0.02577 -0.03466
O12 0.00125 -0.00023 -0.00157
O13 -0.00022 0.00043 0.00043
O14 0.00132 0.00121 0.00098
O15 0.00424 -0.11042 0.08317
O16 0.00883 -0.00135 -0.00138
O17 -0.00567 0.00701 0.00133
O18 0.00039 -0.00049 0.00060
O19 0.00247 -0.01131 0.00152
O20 0.00016 0.00233 -0.00012
O21 -0.00078 0.00112 -0.00388
O22 0.00254 -0.00033 0.00238
O23 0.00252 0.00197 -0.00357
O24 0.00067 0.00097 0.00216
O25 -0.00691 -0.00581 0.00042
O26 -0.00240 0.00329 0.00037
O27 -0.00461 -0.00262 -0.00151
O28 0.00090 0.00282 0.00047
O29 -0.00046 -0.00046 0.00023
O30 -0.00275 -0.00260 0.00324
O31 -0.00084 0.00226 0.00055
O32 -0.00124 0.00418 0.00400
O33 0.00015 -0.00025 -0.00053
O34 -0.00027 -0.00044 0.00039
O35 0.00047 0.00021 0.00057
O36 0.00109 0.00443 -0.00105
Si1 0.00607 0.00696 0.00159
Si2 -0.01812 0.07468 -0.06671
Si3 0.01619 -0.01470 0.00092
Si4 -0.00300 -0.00280 0.00206
Si5 -0.00222 -0.00041 -0.00410
Si6 0.00057 0.00040 -0.00099
Si7 0.00401 0.00152 0.00314
Si8 -0.00144 0.00054 0.00109
Si9 -0.00022 0.00202 -0.00182
Si10 0.00026 0.00082 -0.00197
Si11 -0.00305 -0.00451 -0.00158
Si12 0.00188 -0.00577 0.00006
Sr1 -0.00205 -0.00335 0.00294
Sr2 0.00183 0.01753 0.00545
Sr3 0.00734 0.01169 -0.00548
Sr4 0.00063 -0.00061 -0.00123
Cd1 0.00034 0.00229 -0.00112
Cd2 0.00114 -0.00594 0.00065
Pb1 -0.00109 -0.00196 -0.00108
Pb2 0.00814 0.01272 -0.00164
Pb3 0.00004 -0.01068 -0.00440
Pb4 0.00030 -0.00018 0.00280
Pb5 0.00299 0.00242 -0.00238
Pb6 0.00042 -0.00189 0.00147

O15 moved by 0.00264 -0.01477 -0.00001; energy -130441.273298
O1 -0.00091 0.00050 0.00057
O2 0.00143 -0.00069 -0.00088
O3 0.00409 0.00175 -0.00315
O4 0.00246 -0.01097 0.00153
O5 0.00678 0.01384 -0.01466
O6 -0.00147 -0.00424 -0.00069
O7 -0.00023 0.00190 0.00008
O8 -0.00021 -0.00043 -0.00068
O9 0.00012 0.00310 -0.00052
O10 0.00018 -0.00096 -0.00062
O11 0.00985 -0.02469 0.03441
O12 -0.00141 -0.00006 0.00160
O13 0.00026 -0.00145 -0.00031
O14 -0.00126 -0.00164 -0.00075
O15 -0.00525 0.11058 -0.08492
O16 -0.00893 0.00158 0.00215
O17 0.00577 -0.00669 -0.00137
O18 0.00109 -0.00195 -0.00086
O19 -0.00270 0.01179 -0.00058
O20 0.00033 -0.00284 -0.00056
O21 0.00020 -0.00122 0.00321
O22 -0.00240 -0.00077 -0.00260
O23 -0.00168 -0.00160 0.00356
O24 -0.00012 -0.00084 -0.00143
O25 0.00693 0.00623 -0.00070
O26 0.00130 -0.00429 -0.00064
O27 0.00460 0.00379 0.00048
O28 -0.00092 -0.00410 0.00053
O29 -0.00102 0.00289 0.00004
O30 0.00231 0.00210 -0.00366
O31 0.00135 -0.00258 -0.00079
O32 0.00104 -0.00507 -0.00287
O33 -0.00020 0.00125 0.00043
O34 0.00017 0.00152 -0.00014
O35 -0.00005 0.00027 -0.00015
O36 -0.00094 -0.00516 0.00055
Si1 -0.00380 -0.00615 -0.00127
Si2 0.01734 -0.07775 0.06618
Si3 -0.01716 0.01268 -0.00135
Si4 0.00399 0.00489 -0.00157
Si5 -0.00243 0.00157 0.00258
Si6 0.00059 0.00218 0.00044
Si7 0.00063 -0.00271 -0.00171
Si8 0.00028 -0.00312 -0.00057
Si9 0.00039 -0.00372 0.00065
Si10 -0.00042 0.00091 0.00312
Si11 0.00063 0.00382 0.00136
Si12 -0.00088 0.00741 0.00118
Sr1 0.00135 0.00242 -0.00195
Sr2 -0.00082 -0.01543 -0.00539
Sr3 -0.00832 -0.01224 0.00480
Sr4 0.00008 0.00111 0.00214
Cd1 -0.00083 -0.00160 0.00210
Cd2 -0.00059 0.00531 -0.00173
Pb1 0.00106 0.00367 0.00001
Pb2 -0.00813 -0.01396 0.00212
Pb3 0.00014 0.01183 0.00409
Pb4 -0.00028 -0.00154 -0.00178
Pb5 -0.00334 -0.00005 0.00010
Pb6 -0.00003 -0.00043 0.00082

O15 moved by -0.00006 -0.00474 0.01423; energy -130441.270149
O1 -0.00021 -0.00031 0.00130
O2 0.00107 0.00050 0.00201
O3 0.00406 0.00171 -0.00540
O4 0.00281 -0.00536 -0.00039
O5 -0.02940 0.00814 0.04030
O6 0.00005 -0.00396 -0.00447
O7 0.00126 -0.00134 0.00618
O8 -0.00021 0.00016 0.00183
O9 0.00300 0.00053 0.00573
O10 0.00083 0.00068 0.00271
O11 0.01283 -0.03268 0.02284
O12 -0.00215 -0.00245 -0.00048
O13 -0.00022 -0.00087 0.00070
O14 0.00050 0.00055 -0.00155
O15 -0.00666 0.11172 -0.51428
O16 -0.00213 0.00027 -0.00426
O17 0.00137 -0.00100 -0.00749
O18 -0.00036 0.00005 0.00205
O19 0.02856 0.00280 0.01971
O20 -0.00013 -0.00146 -0.00143
O21 0.00034 -0.00396 0.00703
O22 0.00189 0.00037 0.00125
O23 -0.00332 -0.00306 0.00815
O24 -0.00007 0.00181 0.00405
O25 0.00054 0.00293 -0.00887
O26 0.00030 -0.00200 -0.00299
O27 0.00565 -0.00147 -0.00246
O28 -0.00081 -0.00179 -0.00121
O29 -0.00026 0.00147 0.00113
O30 -0.00506 0.00485 0.00701
O31 -0.00030 -0.00038 -0.00176
O32 -0.00067 0.00198 0.00380
O33 -0.00098 0.00063 0.00341
O34 0.00012 -0.00064 0.00342
O35 0.00082 0.00060 0.00358
O36 -0.00018 -0.00179 -0.00285
Si1 -0.01791 0.00373 0.01251
Si2 0.02890 -0.08604 0.37921
Si3 -0.01710 0.01305 0.01196
Si4 0.00287 0.00319 0.00415
Si5 -0.00294 -0.00125 -0.00502
Si6 0.00050 -0.00022 -0.00215
Si7 -0.00057 0.00272 -0.00866
Si8 0.00100 -0.00187 -0.00356
Si9 -0.00326 -0.00354 -0.00471
Si10 0.00015 0.00012 -0.00735
Si11 0.00036 0.00140 0.00382
Si12 0.00037 0.00294 0.00330
Sr1 0.00150 0.00319 -0.00450
Sr2 0.00112 -0.00085 0.00883
Sr3 -0.01415 -0.01097 0.01600
Sr4 0.00021 -0.00154 -0.00101
Cd1 0.00625 0.00432 -0.00729
Cd2 0.00007 0.00289 0.00059
Pb1 -0.00007 0.00113 -0.00222
Pb2 -0.00065 -0.00671 0.01831
Pb3 -0.00050 -0.00250 0.00596
Pb4 -0.00089 0.00086 -0.00687
Pb5 0.00212 -0.00118 0.00244
Pb6 -0.00028 -0.00013 -0.00200

O15 moved by 0.00006 0.00474 -0.01423; energy -130441.269939
O1 -0.00186 0.00073 -0.00143
O2 0.00102 -0.00094 -0.00188
O3 -0.00448 -0.00244 0.00498
O4 -0.00273 0.00515 -0.00036
O5 0.03111 -0.00745 -0.04086
O6 0.00034 0.00465 0.00495
O7 -0.00107 0.00228 -0.00726
O8 -0.00062 -0.00053 -0.00182
O9 -0.00322 0.00042 -0.00647
O10 -0.00057 -0.00159 -0.00190
O11 -0.01317 0.03411 -0.02287
O12 0.00200 0.00219 0.00055
O13 0.00026 -0.00016 -0.00062
O14 -0.00042 -0.00097 0.00180
O15 0.01203 -0.11848 0.55619
O16 0.00191 -0.00007 0.00507
O17 -0.00119 0.00120 0.00749
O18 0.00183 -0.00248 -0.00231
O19 -0.02943 -0.00244 -0.01926
O20 0.00059 0.00097 0.00075
O21 -0.00092 0.00381 -0.00768
O22 -0.00181 -0.00146 -0.00153
O23 0.00412 0.00341 -0.00812
O24 0.00065 -0.00172 -0.00337
O25 -0.00063 -0.00252 0.00864
O26 -0.00143 0.00104 0.00273
O27 -0.00569 0.00272 0.00148
O28 0.00079 0.00051 0.00223
O29 -0.00121 0.00099 -0.00087
O30 0.00459 -0.00526 -0.00741
O31 0.00078 0.00006 0.00156
O32 0.00048 -0.00295 -0.00273
O33 0.00093 0.00039 -0.00350
O34 -0.00023 0.00175 -0.00316
O35 -0.00038 -0.00010 -0.00315
O36 0.00030 0.00107 0.00238
Si1 0.02041 -0.00302 -0.01241
Si2 -0.03456 0.09202 -0.42128
Si3 0.01621 -0.01515 -0.01259
Si4 -0.00187 -0.00109 -0.00375
Si5 -0.00171 0.00245 0.00359
Si6 0.00066 0.00281 0.00163
Si7 0.00517 -0.00388 0.01006
Si8 -0.00215 -0.00074 0.00409
Si9 0.00339 0.00175 0.00355
Si10 -0.00032 0.00159 0.00850
Si11 -0.00278 -0.00209 -0.00407
Si12 0.00066 -0.00132 -0.00210
Sr1 -0.00219 -0.00417 0.00547
Sr2 -0.00042 0.00191 -0.00975
Sr3 0.01220 0.00966 -0.01616
Sr4 0.00050 0.00208 0.00190
Cd1 -0.00683 -0.00369 0.00834
Cd2 0.00047 -0.00349 -0.00161
Pb1 0.00005 0.00062 0.00119
Pb2 0.00064 0.00561 -0.01799
Pb3 0.00067 0.00352 -0.00639
Pb4 0.00093 -0.00259 0.00791
Pb5 -0.00250 0.00354 -0.00466
Pb6 0.00067 -0.00223 0.00427

O18 moved by 0.01500 0.00000 0.00000; energy -130441.271742
O1 0.00102 0.00113 -0.00022
O2 -0.00091 0.02151 0.00026
O3 0.00038 -0.00073 -0.00094
O4 -0.00113 -0.00051 0.00016
O5 0.00091 0.00062 0.00035
O6 -0.00031 -0.00094 0.00036
O7 0.00083 0.00018 -0.00049
O8 0.01281 -0.03628 0.00036
O9 0.00365 0.00073 0.00000
O10 0.05744 0.00721 -0.00035
O11 -0.00039 0.00033 0.00041
O12 0.00252 0.00048 -0.00108
O13 -0.01072 -0.00956 0.01098
O14 -0.00036 -0.00001 -0.00151
O15 0.00019 -0.00011 -0.00113
O16 0.00035 0.00045 -0.00008
O17 -0.00144 0.00037 -0.00005
O18 -0.32075 0.16732 0.04830
O19 -0.00116 0.00011 0.00003
O20 0.00086 -0.00039 -0.00015
O21 -0.00004 -0.00079 -0.00081
O22 0.00709 -0.00025 0.00297
O23 -0.00155 -0.00082 0.00011
O24 0.00637 0.00497 0.00112
O25 -0.00066 0.00122 -0.00037
O26 -0.00014 -0.00047 -0.00027
O27 -0.00100 0.00134 -0.00152
O28 0.00007 -0.00027 0.00009
O29 0.00198 0.01070 0.00308
O30 0.00437 -0.01355 -0.02142
O31 0.00135 0.00032 0.00057
O32 0.00218 0.00410 -0.00483
O33 -0.00026 0.00180 0.00069
O34 0.00420 -0.02327 0.00432
O35 0.00976 0.00373 -0.00150
O36 0.00060 -0.00042 -0.00046
Si1 0.00162 0.00004 0.00076
Si2 0.00028 -0.00095 0.00022
Si3 0.00063 -0.00036 -0.00038
Si4 -0.00010 0.00077 0.00146
Si5 -0.00941 -0.02363 0.00616
Si6 0.05708 -0.01507 -0.00015
Si7 -0.00043 -0.00008 0.00140
Si8 0.00096 -0.00487 0.00071
Si9 -0.01362 -0.00666 -0.00397
Si10 0.19419 -0.09663 -0.04321
Si11 -0.00103 -0.00016 0.00115
Si12 -0.00040 0.00095 0.00012
Sr1 -0.00519 0.00203 -0.00359
Sr2 -0.00409 -0.00085 0.00303
Sr3 0.00064 0.00314 0.00150
Sr4 -0.00731 0.00078 0.00468
Cd1 -0.00185 -0.00086 -0.00029
Cd2 0.00319 0.00008 -0.00013
Pb1 -0.00874 0.00279 -0.00439
Pb2 -0.00108 -0.00065 0.00018
Pb3 0.00186 0.00069 -0.00126
Pb4 0.00481 0.00893 0.00066
Pb5 0.00714 -0.00352 -0.00456
Pb6 0.00275 -0.00615 0.00294

O18 moved by -0.01500 0.00000 0.00000; energy -130441.271796
O1 -0.00312 -0.00072 0.00008
O2 0.00268 -0.02194 -0.00003
O3 -0.00076 0.00004 0.00044
O4 0.00123 0.00022 -0.00090
O5 0.00023 0.00035 -0.00011
O6 0.00070 0.00162 0.00018
O7 -0.00064 0.00073 -0.00060
O8 -0.01364 0.03636 -0.00026
O9 -0.00391 0.00014 -0.00083
O10 -0.05511 -0.00794 0.00126
O11 0.00027 0.00038 0.00008
O12 -0.00266 -0.00073 0.00112
O13 0.01093 0.00828 -0.01060
O14 0.00044 -0.00042 0.00177
O15 -0.00067 0.00044 0.00134
O16 -0.00045 -0.00015 0.00084
O17 0.00160 -0.00010 0.00002
O18 0.30711 -0.15561 -0.04461
O19 0.00067 0.00041 0.00065
O20 -0.00036 -0.00013 -0.00052
O21 -0.00053 0.00065 0.00010
O22 -0.00707 -0.00080 -0.00332
O23 0.00238 0.00117 -0.00012
O24 -0.00581 -0.00478 -0.00043
O25 0.00059 -0.00078 0.00014
O26 -0.00102 -0.00049 0.00002
O27 0.00101 -0.00009 0.00051
O28 -0.00007 -0.00098 0.00094
O29 -0.00346 -0.00839 -0.00288
O30 -0.00485 0.01292 0.02072
O31 -0.00087 -0.00065 -0.00076
O32 -0.00242 -0.00496 0.00589
O33 0.00022 -0.00079 -0.00078
O34 -0.00424 0.02400 -0.00399
O35 -0.00947 -0.00335 0.00198
O36 -0.00048 -0.00029 -0.00002
Si1 0.00082 0.00066 -0.00053
Si2 -0.00131 -0.00069 -0.00142
Si3 -0.00165 -0.00167 -0.00012
Si4 0.00112 0.00126 -0.00097
Si5 0.00507 0.02436 -0.00762
Si6 -0.05569 0.01587 0.00005
Si7 0.00509 -0.00106 0.00007
Si8 -0.00212 0.00231 -0.00018
Si9 0.01382 0.00506 0.00291
Si10 -0.18137 0.08657 0.03974
Si11 -0.00144 -0.00054 -0.00142
Si12 0.00144 0.00069 0.00106
Sr1 0.00450 -0.00292 0.00450
Sr2 0.00478 0.00179 -0.00396
Sr3 -0.00136 -0.00366 -0.00240
Sr4 0.00801 -0.00030 -0.00380
Cd1 0.00132 0.00151 0.00133
Cd2 -0.00257 -0.00068 -0.00096
Pb1 0.00863 -0.00110 0.00335
Pb2 0.00090 -0.00045 0.00021
Pb3 -0.00166 0.00040 0.00088
Pb4 -0.00481 -0.01058 0.00040
Pb5 -0.00755 0.00575 0.00222
Pb6 -0.00240 0.00382 -0.00069

O18 moved by -0.00264 0.01477 0.00001; energy -130441.269658
O1 -0.00024 0.00372 0.00075
O2 0.03427 0.03310 -0.00163
O3 -0.00055 0.00108 0.00110
O4 -0.00044 -0.00180 -0.00285
O5 0.00061 0.00132 0.00154
O6 -0.00068 0.00220 -0.00198
O7 -0.00060 0.00435 -0.00027
O8 -0.02693 0.04092 -0.00008
O9 -0.00072 0.00101 -0.00017
O10 -0.01585 -0.02072 0.00170
O11 0.00007 0.00134 -0.00032
O12 0.00400 0.00186 -0.00420
O13 -0.00139 0.01944 -0.03247
O14 0.00039 -0.00369 -0.00055
O15 -0.00091 0.00084 0.00186
O16 -0.00028 0.00088 -0.00027
O17 0.00043 -0.00202 -0.00159
O18 0.21027 -0.57005 0.01864
O19 0.00003 0.00153 0.00142
O20 0.00001 -0.00028 -0.00143
O21 -0.00031 0.00446 0.00059
O22 -0.00204 -0.00636 -0.00050
O23 0.00038 0.00514 0.00073
O24 0.00172 -0.00225 0.00159
O25 0.00083 -0.00040 -0.00036
O26 -0.00004 -0.00035 -0.00090
O27 -0.00080 0.00286 -0.00218
O28 -0.00033 -0.00269 -0.00070
O29 0.00810 0.00931 0.00433
O30 -0.01932 0.00633 0.03015
O31 -0.00048 -0.00203 -0.00057
O32 0.00213 -0.00579 -0.00102
O33 0.00037 0.00463 0.00084
O34 -0.02750 0.04798 -0.00968
O35 0.00046 -0.00334 0.00069
O36 0.00034 -0.00185 -0.00146
Si1 0.00102 -0.00267 -0.00086
Si2 -0.00079 -0.00259 -0.00235
Si3 0.00010 -0.00159 0.00232
Si4 0.00081 0.00278 0.00478
Si5 -0.02241 0.02543 0.00222
Si6 -0.03063 0.30096 -0.05011
Si7 0.00226 -0.00576 -0.00011
Si8 -0.00101 -0.01046 -0.00016
Si9 -0.00316 0.00794 -0.00204
Si10 -0.11311 0.12714 0.03210
Si11 -0.00058 0.00097 0.00239
Si12 0.00056 0.00206 0.00204
Sr1 0.00390 0.00016 0.00424
Sr2 0.00426 0.00468 -0.00192
Sr3 -0.00055 -0.00610 -0.00351
Sr4 0.00572 0.00447 -0.00594
Cd1 -0.00083 -0.00360 -0.00069
Cd2 -0.00491 -0.00393 0.00504
Pb1 0.01122 -0.00036 0.00582
Pb2 0.00025 -0.00151 -0.00063
Pb3 -0.00065 0.00330 0.00003
Pb4 -0.00145 -0.02610 -0.00041
Pb5 -0.00578 0.01538 -0.00034
Pb6 -0.00923 -0.00131 0.00734

O18 moved by 0.00264 -0.01477 -0.00001; energy -130441.269818
O1 -0.00185 -0.00327 -0.00089
O2 -0.03149 -0.03290 0.00181
O3 0.00016 -0.00178 -0.00159
O4 0.00055 0.00151 0.00208
O5 0.00053 -0.00035 -0.00128
O6 0.00106 -0.00149 0.00247
O7 0.00084 -0.00340 -0.00082
O8 0.02541 -0.04028 0.00016
O9 0.00045 -0.00005 -0.00064
O10 0.01545 0.01981 -0.00091
O11 -0.00019 -0.00062 0.00082
O12 -0.00418 -0.00212 0.00424
O13 0.00148 -0.02025 0.03205
O14 -0.00030 0.00326 0.00077
O15 0.00042 -0.00051 -0.00162
O16 0.00018 -0.00057 0.00105
O17 -0.00028 0.00226 0.00157
O18 -0.21817 0.54165 -0.00802
O19 -0.00051 -0.00101 -0.00072
O20 0.00048 -0.00024 0.00073
O21 -0.00025 -0.00456 -0.00132
O22 0.00215 0.00521 0.00027
O23 0.00042 -0.00475 -0.00077
O24 -0.00117 0.00228 -0.00089
O25 -0.00090 0.00084 0.00014
O26 -0.00111 -0.00062 0.00064
O27 0.00081 -0.00160 0.00117
O28 0.00033 0.00142 0.00172
O29 -0.00973 -0.00686 -0.00414
O30 0.01902 -0.00652 -0.03071
O31 0.00096 0.00169 0.00034
O32 -0.00231 0.00477 0.00212
O33 -0.00043 -0.00357 -0.00092
O34 0.02820 -0.04783 0.01019
O35 0.00000 0.00387 -0.00030
O36 -0.00023 0.00113 0.00097
Si1 0.00143 0.00335 0.00107
Si2 -0.00026 0.00094 0.00112
Si3 -0.00112 -0.00046 -0.00283
Si4 0.00021 -0.00073 -0.00430
Si5 0.01769 -0.02382 -0.00370
Si6 0.02881 -0.26715 0.04255
Si7 0.00235 0.00452 0.00160
Si8 -0.00011 0.00784 0.00070
Si9 0.00327 -0.00975 0.00081
Si10 0.12510 -0.13208 -0.03437
Si11 -0.00187 -0.00166 -0.00262
Si12 0.00048 -0.00041 -0.00082
Sr1 -0.00460 -0.00116 -0.00325
Sr2 -0.00354 -0.00372 0.00091
Sr3 -0.00017 0.00552 0.00261
Sr4 -0.00496 -0.00386 0.00682
Cd1 0.00028 0.00424 0.00172
Cd2 0.00543 0.00330 -0.00607
Pb1 -0.01112 0.00213 -0.00678
Pb2 -0.00042 0.00039 0.00102
Pb3 0.00083 -0.00219 -0.00038
Pb4 0.00146 0.02434 0.00148
Pb5 0.00537 -0.01299 -0.00206
Pb6 0.00965 -0.00115 -0.00502

O18 moved by -0.00006 -0.00474 0.01423; energy -130441.272809
O1 -0.00146 -0.00039 -0.00120
O2 -0.00252 -0.00397 -0.00975
O3 0.00004 -0.00074 0.00091
O4 0.00111 -0.00045 0.00263
O5 0.00054 0.00040 0.00075
O6 0.00060 -0.00065 0.00492
O7 0.00061 -0.00092 -0.00196
O8 0.00055 -0.00070 -0.00932
O9 -0.00084 0.00061 -0.00240
O10 0.00911 0.00752 -0.01152
O11 -0.00021 -0.00035 0.00178
O12 -0.00605 -0.00262 0.00614
O13 0.00567 -0.03464 0.02526
O14 -0.00025 0.00120 0.00424
O15 -0.00075 0.00055 0.00200
O16 0.00111 -0.00039 0.00331
O17 -0.00151 -0.00006 0.00488
O18 -0.00346 0.18415 -0.12342
O19 -0.00038 0.00003 0.00114
O20 0.00036 -0.00018 0.00084
O21 -0.00085 -0.00181 -0.00260
O22 0.00240 0.00133 -0.00187
O23 0.00082 -0.00080 -0.00240
O24 0.00008 0.00074 -0.00158
O25 -0.00013 0.00187 0.00361
O26 -0.00027 -0.00107 0.00179
O27 0.00141 -0.00207 0.00312
O28 0.00106 -0.00129 0.00377
O29 -0.00091 0.00268 -0.00348
O30 -0.01670 0.01896 0.01091
O31 0.00038 0.00049 0.00101
O32 -0.00189 0.00058 -0.00142
O33 -0.00080 -0.00298 -0.00439
O34 0.01503 -0.02492 -0.00334
O35 -0.00315 0.00002 -0.00259
O36 -0.00029 -0.00031 0.00153
Si1 0.00182 0.00282 -0.00309
Si2 -0.00070 -0.00026 -0.00243
Si3 -0.00164 -0.00005 -0.00678
Si4 -0.00036 0.00098 -0.00709
Si5 0.00218 -0.00577 0.00278
Si6 0.00660 -0.13395 0.07490
Si7 0.00280 0.00012 0.00345
Si8 0.00006 -0.00096 0.00439
Si9 0.00045 -0.00300 0.00694
Si10 -0.01505 -0.01015 0.05645
Si11 -0.00211 0.00015 -0.00544
Si12 0.00031 0.00072 -0.00093
Sr1 -0.00182 -0.00046 -0.00076
Sr2 0.00315 0.00097 -0.00212
Sr3 -0.00049 -0.00246 -0.00127
Sr4 0.00275 -0.00284 0.00072
Cd1 0.00044 0.00262 0.00085
Cd2 0.00644 0.00389 -0.00490
Pb1 -0.00517 0.00265 0.00141
Pb2 -0.00060 -0.00118 -0.00084
Pb3 -0.00142 -0.00085 -0.00511
Pb4 -0.00016 0.00815 0.00329
Pb5 -0.00456 -0.00567 -0.01360
Pb6 0.00859 0.00470 -0.00213

O18 moved by 0.00006 0.00474 -0.01423; energy -130441.272795
O1 -0.00064 0.00084 0.00106
O2 0.00450 0.00329 0.01002
O3 -0.00043 0.00003 -0.00142
O4 -0.00098 0.00015 -0.00339
O5 0.00061 0.00057 -0.00051
O6 -0.00022 0.00136 -0.00442
O7 -0.00043 0.00186 0.00086
O8 -0.00136 0.00028 0.00941
O9 0.00058 0.00032 0.00159
O10 -0.00925 -0.00844 0.01227
O11 0.00010 0.00105 -0.00130
O12 0.00577 0.00233 -0.00605
O13 -0.00581 0.03468 -0.02587
O14 0.00031 -0.00163 -0.00399
O15 0.00026 -0.00021 -0.00177
O16 -0.00123 0.00068 -0.00253
O17 0.00169 0.00030 -0.00490
O18 0.00788 -0.19405 0.12206
O19 -0.00010 0.00049 -0.00046
O20 0.00012 -0.00034 -0.00152
O21 0.00030 0.00172 0.00192
O22 -0.00232 -0.00244 0.00163
O23 0.00000 0.00119 0.00240
O24 0.00043 -0.00068 0.00228
O25 0.00006 -0.00146 -0.00385
O26 -0.00087 0.00009 -0.00202
O27 -0.00138 0.00329 -0.00411
O28 -0.00107 0.00003 -0.00274
O29 -0.00052 -0.00016 0.00375
O30 0.01644 -0.01969 -0.01132
O31 0.00011 -0.00082 -0.00125
O32 0.00169 -0.00156 0.00258
O33 0.00075 0.00395 0.00422
O34 -0.01497 0.02577 0.00351
O35 0.00352 0.00048 0.00297
O36 0.00040 -0.00040 -0.00200
Si1 0.00063 -0.00210 0.00333
Si2 -0.00035 -0.00138 0.00121
Si3 0.00059 -0.00198 0.00627
Si4 0.00140 0.00106 0.00753
Si5 -0.00670 0.00710 -0.00435
Si6 -0.00641 0.14302 -0.07454
Si7 0.00183 -0.00132 -0.00200
Si8 -0.00120 -0.00169 -0.00382
Si9 -0.00031 0.00127 -0.00808
Si10 0.01333 0.01254 -0.05448
Si11 -0.00032 -0.00085 0.00519
Si12 0.00073 0.00092 0.00215
Sr1 0.00115 -0.00049 0.00179
Sr2 -0.00245 -0.00003 0.00110
Sr3 -0.00023 0.00189 0.00032
Sr4 -0.00201 0.00336 0.00024
Cd1 -0.00097 -0.00195 0.00023
Cd2 -0.00597 -0.00454 0.00384
Pb1 0.00521 -0.00090 -0.00251
Pb2 0.00043 0.00008 0.00123
Pb3 0.00155 0.00193 0.00468
Pb4 0.00017 -0.00987 -0.00226
Pb5 0.00413 0.00810 0.01124
Pb6 -0.00815 -0.00705 0.00454

O19 moved by 0.01500 0.00000 0.00000; energy -130441.269851
O1 0.00002 0.00024 0.00015
O2 0.00014 -0.00069 -0.00141
O3 0.05612 -0.00163 -0.00081
O4 -0.00483 -0.00579 -0.00003
O5 0.05618 0.00114 0.00277
O6 -0.00232 -0.00002 0.00058
O7 -0.00028 0.00094 -0.00257
O8 -0.00118 0.00001 0.00194
O9 0.00087 0.00097 0.00035
O10 0.00008 -0.00050 0.00005
O11 -0.00005 0.03545 0.00873
O12 0.00329 0.00005 -0.00027
O13 -0.00131 -0.00290 -0.00137
O14 -0.00224 0.00259 -0.00088
O15 0.01925 0.00634 0.03295
O16 0.00482 0.00074 0.00050
O17 -0.00586 -0.00030 0.00094
O18 -0.00017 -0.00111 -0.00024
O19 -0.56917 -0.00867 -0.01185
O20 0.00215 0.00046 -0.00041
O21 -0.00121 -0.00047 -0.00016
O22 0.00153 -0.00026 0.00006
O23 -0.00066 0.00050 0.00003
O24 0.00234 0.00006 0.00082
O25 0.02195 -0.00725 -0.03434
O26 0.00137 -0.00065 0.00131
O27 0.00041 -0.03751 -0.00880
O28 0.00168 -0.00150 0.00001
O29 -0.00013 0.00109 0.00022
O30 -0.00207 0.00007 -0.00014
O31 0.00330 0.00028 -0.00032
O32 0.00008 0.00022 0.00118
O33 -0.00032 -0.00052 0.00211
O34 -0.00083 0.00049 -0.00018
O35 0.00165 0.00107 0.00096
O36 0.00212 0.00083 0.00026
Si1 0.20911 -0.06364 -0.05491
Si2 0.21170 0.07408 0.06694
Si3 0.03162 0.00143 -0.00213
Si4 -0.00534 0.00053 0.00054
Si5 -0.00368 0.00068 -0.00044
Si6 0.00346 0.00112 0.00116
Si7 0.00145 -0.00001 0.00147
Si8 -0.00113 -0.00200 -0.00123
Si9 -0.00160 -0.00148 -0.00139
Si10 0.00089 0.00081 0.00096
Si11 -0.00018 -0.00052 0.00216
Si12 -0.00216 -0.00037 0.00032
Sr1 -0.00213 -0.00277 0.00319
Sr2 -0.00008 -0.00361 -0.00480
Sr3 0.00822 -0.00039 -0.00019
Sr4 -0.00390 -0.00743 -0.00383
Cd1 -0.01280 0.00032 0.00152
Cd2 0.00127 0.00051 -0.00138
Pb1 -0.00139 0.00090 -0.00127
Pb2 -0.02731 -0.00055 0.00012
Pb3 0.00288 0.00964 -0.00285
Pb4 0.00440 -0.00019 0.00067
Pb5 0.00098 0.00761 0.00398
Pb6 -0.00099 0.00154 -0.00071

O19 moved by -0.01500 0.00000 0.00000; energy -130441.269849
O1 -0.00211 0.00019 -0.00028
O2 0.00193 0.00026 0.00154
O3 -0.05785 0.00103 0.00026
O4 0.00494 0.00544 -0.00074
O5 -0.05376 -0.00010 -0.00249
O6 0.00270 0.00074 -0.00007
O7 0.00044 0.00001 0.00146
O8 0.00038 -0.00037 -0.00193
O9 -0.00113 -0.00006 -0.00116
O10 0.00017 -0.00043 0.00076
O11 -0.00029 -0.03467 -0.00819
O12 -0.00345 -0.00026 0.00031
O13 0.00136 0.00189 0.00147
O14 0.00234 -0.00300 0.00112
O15 -0.01988 -0.00589 -0.03240
O16 -0.00493 -0.00038 0.00027
O17 0.00603 0.00055 -0.00098
O18 0.00165 -0.00134 -0.00002
O19 0.57062 -0.01090 -0.00518
O20 -0.00164 -0.00099 -0.00027
O21 0.00061 0.00036 -0.00053
O22 -0.00143 -0.00083 -0.00032
O23 0.00153 -0.00014 -0.00003
O24 -0.00178 0.00002 -0.00016
O25 -0.02193 0.00782 0.03449
O26 -0.00254 -0.00033 -0.00155
O27 -0.00020 0.03889 0.00785
O28 -0.00167 0.00025 0.00101
O29 -0.00134 0.00136 0.00005
O30 0.00165 -0.00056 -0.00028
O31 -0.00282 -0.00064 0.00011
O32 -0.00028 -0.00116 -0.00011
O33 0.00030 0.00156 -0.00224
O34 0.00073 0.00058 0.00043
O35 -0.00123 -0.00059 -0.00054
O36 -0.00202 -0.00155 -0.00074
Si1 -0.22765 0.07409 0.06351
Si2 -0.19361 -0.06627 -0.05967
Si3 -0.03266 -0.00333 0.00171
Si4 0.00637 0.00147 -0.00006
Si5 -0.00093 0.00053 -0.00099
Si6 -0.00230 0.00147 -0.00170
Si7 0.00322 -0.00117 0.00001
Si8 -0.00006 -0.00058 0.00179
Si9 0.00177 -0.00025 0.00024
Si10 -0.00106 0.00093 0.00019
Si11 -0.00230 -0.00018 -0.00240
Si12 0.00320 0.00204 0.00088
Sr1 0.00147 0.00185 -0.00223
Sr2 0.00078 0.00456 0.00384
Sr3 -0.00894 -0.00015 -0.00064
Sr4 0.00459 0.00807 0.00481
Cd1 0.01228 0.00024 -0.00033
Cd2 -0.00072 -0.00115 0.00034
Pb1 0.00135 0.00083 0.00023
Pb2 0.02714 -0.00054 0.00009
Pb3 -0.00260 -0.00850 0.00245
Pb4 -0.00439 -0.00151 0.00034
Pb5 -0.00138 -0.00529 -0.00626
Pb6 0.00134 -0.00389 0.00299

O19 moved by -0.00264 0.01477 0.00001; energy -130441.272534
O1 -0.00120 -0.00008 -0.00037
O2 0.00076 -0.00002 0.00143
O3 -0.00223 -0.00807 -0.00020
O4 0.00066 0.01556 -0.00219
O5 -0.01411 -0.00610 -0.00070
O6 0.00086 0.00255 -0.00179
O7 0.00052 -0.00009 -0.00075
O8 0.00025 -0.00053 0.00256
O9 -0.00024 0.00037 -0.00062
O10 0.00009 0.00046 0.00073
O11 0.02213 0.03095 0.00828
O12 -0.00016 0.00040 -0.00063
O13 -0.00009 0.00025 0.00106
O14 0.00148 0.00605 0.00007
O15 -0.00359 -0.01241 -0.00685
O16 -0.00067 -0.00121 0.00102
O17 0.00048 0.00330 0.00573
O18 0.00075 0.00001 0.00006
O19 0.10458 -0.19704 -0.07536
O20 0.00062 0.00060 -0.00097
O21 0.00026 -0.00013 -0.00138
O22 -0.00020 0.00001 0.00003
O23 -0.00006 0.00020 -0.00087
O24 0.00013 -0.00010 0.00096
O25 -0.00339 -0.00984 0.00395
O26 -0.00319 0.00089 -0.00280
O27 -0.02341 0.04369 0.00975
O28 -0.00048 0.00329 0.00091
O29 -0.00098 0.00119 0.00017
O30 0.00016 -0.00038 0.00013
O31 -0.00227 0.00197 -0.00060
O32 -0.00007 -0.00017 0.00104
O33 -0.00017 0.00052 -0.00041
O34 -0.00005 0.00097 -0.00026
O35 -0.00067 0.00121 -0.00039
O36 0.00068 0.00273 0.00061
Si1 -0.11358 0.09889 0.04072
Si2 0.03502 0.07222 0.01903
Si3 -0.00563 -0.02254 -0.00815
Si4 0.00083 -0.00043 -0.00166
Si5 -0.00143 -0.00022 -0.00174
Si6 0.00055 0.00010 -0.00270
Si7 0.00223 -0.00051 0.00096
Si8 -0.00018 -0.00090 0.00055
Si9 0.00036 -0.00104 -0.00006
Si10 -0.00016 -0.00065 0.00029
Si11 -0.00376 -0.00571 0.00289
Si12 0.00166 -0.00281 0.00145
Sr1 -0.00128 -0.00369 0.00238
Sr2 -0.00054 0.00126 -0.00202
Sr3 -0.00188 0.00093 0.00411
Sr4 -0.00352 -0.00101 -0.00195
Cd1 0.00148 0.00232 -0.00023
Cd2 0.00036 -0.00196 0.00005
Pb1 -0.00028 0.00078 -0.00108
Pb2 0.00444 0.00069 0.00183
Pb3 0.00483 -0.01155 0.00340
Pb4 -0.00039 0.00119 0.00175
Pb5 0.00119 0.00057 -0.00474
Pb6 0.00251 -0.00692 0.00358

O19 moved by 0.00264 -0.01477 -0.00001; energy -130441.272534
O1 -0.00090 0.00052 0.00023
O2 0.00134 -0.00041 -0.00130
O3 0.00184 0.00735 -0.00032
O4 -0.00053 -0.01596 0.00141
O5 0.01525 0.00715 0.00092
O6 -0.00048 -0.00187 0.00234
O7 -0.00033 0.00102 -0.00034
O8 -0.00107 0.00017 -0.00256
O9 -0.00002 0.00054 -0.00021
O10 0.00016 -0.00137 0.00007
O11 -0.02161 -0.02966 -0.00771
O12 -0.00002 -0.00067 0.00067
O13 0.00013 -0.00128 -0.00096
O14 -0.00143 -0.00655 0.00017
O15 0.00285 0.01275 0.00687
O16 0.00054 0.00146 -0.00024
O17 -0.00029 -0.00306 -0.00570
O18 0.00073 -0.00245 -0.00034
O19 -0.09836 0.19696 0.07414
O20 -0.00014 -0.00111 0.00030
O21 -0.00083 0.00004 0.00069
O22 0.00029 -0.00111 -0.00029
O23 0.00090 0.00017 0.00086
O24 0.00043 0.00022 -0.00026
O25 0.00349 0.01015 -0.00431
O26 0.00208 -0.00185 0.00261
O27 0.02254 -0.04113 -0.01052
O28 0.00045 -0.00457 0.00013
O29 -0.00050 0.00124 0.00008
O30 -0.00057 -0.00010 -0.00056
O31 0.00282 -0.00231 0.00038
O32 -0.00011 -0.00077 0.00005
O33 0.00012 0.00047 0.00029
O34 -0.00004 0.00011 0.00049
O35 0.00107 -0.00073 0.00078
O36 -0.00056 -0.00346 -0.00108
Si1 0.10975 -0.09796 -0.03828
Si2 -0.03608 -0.07522 -0.02050
Si3 0.00442 0.02055 0.00760
Si4 0.00022 0.00252 0.00211
Si5 -0.00322 0.00140 0.00028
Si6 0.00061 0.00248 0.00219
Si7 0.00242 -0.00068 0.00051
Si8 -0.00098 -0.00169 0.00001
Si9 -0.00018 -0.00067 -0.00106
Si10 -0.00001 0.00238 0.00089
Si11 0.00136 0.00504 -0.00318
Si12 -0.00064 0.00446 -0.00027
Sr1 0.00059 0.00277 -0.00138
Sr2 0.00122 -0.00026 0.00107
Sr3 0.00115 -0.00154 -0.00502
Sr4 0.00426 0.00151 0.00288
Cd1 -0.00200 -0.00165 0.00124
Cd2 0.00017 0.00132 -0.00114
Pb1 0.00027 0.00095 0.00003
Pb2 -0.00458 -0.00182 -0.00144
Pb3 -0.00471 0.01268 -0.00384
Pb4 0.00040 -0.00290 -0.00073
Pb5 -0.00156 0.00183 0.00245
Pb6 -0.00208 0.00458 -0.00121

O19 moved by -0.00006 -0.00474 0.01423; energy -130441.273235
O1 -0.00081 -0.00002 0.00039
O2 0.00007 0.00094 0.00146
O3 0.01077 0.00190 -0.00970
O4 0.00004 -0.00386 -0.00031
O5 -0.00887 0.00281 -0.00992
O6 0.00055 -0.00193 0.00003
O7 -0.00115 -0.00013 0.00003
O8 0.00070 0.00147 0.00313
O9 0.00010 -0.00044 0.00091
O10 -0.00011 -0.00031 0.00107
O11 -0.00609 -0.01159 -0.01326
O12 -0.00003 -0.00035 -0.00125
O13 0.00015 0.00176 0.00320
O14 -0.00036 -0.00107 -0.00183
O15 0.03044 0.01041 0.02233
O16 0.00039 0.00242 -0.00106
O17 0.00028 0.00030 -0.00302
O18 0.00049 -0.00065 0.00094
O19 -0.00169 -0.00908 -0.12783
O20 -0.00006 -0.00120 -0.00041
O21 -0.00206 -0.00129 0.00371
O22 -0.00003 -0.00005 0.00105
O23 0.00330 -0.00148 0.00424
O24 0.00025 0.00032 0.00081
O25 -0.03069 0.01101 0.02087
O26 -0.00060 -0.00136 -0.00001
O27 0.00630 -0.01147 -0.01353
O28 0.00010 -0.00100 -0.00057
O29 -0.00053 0.00024 0.00096
O30 -0.00033 0.00025 0.00272
O31 0.00095 -0.00066 -0.00095
O32 -0.00024 0.00039 0.00188
O33 0.00070 -0.00032 0.00017
O34 0.00004 -0.00312 0.00088
O35 0.00041 0.00026 0.00085
O36 -0.00045 -0.00071 -0.00104
Si1 -0.04090 0.00333 0.06516
Si2 0.04126 0.00317 0.06712
Si3 -0.00033 0.00414 0.00469
Si4 0.00072 -0.00051 0.00325
Si5 -0.00105 -0.00040 -0.00203
Si6 0.00144 -0.00091 -0.00415
Si7 0.00318 0.00134 -0.00076
Si8 -0.00208 0.00049 -0.00032
Si9 -0.00020 -0.00066 -0.00193
Si10 0.00007 0.00184 -0.00324
Si11 -0.00017 0.00171 0.00111
Si12 0.00076 0.00198 0.00105
Sr1 0.00038 0.00110 0.00069
Sr2 0.00012 -0.00382 -0.00293
Sr3 0.00022 0.00486 -0.01175
Sr4 -0.00183 -0.00238 0.00138
Cd1 -0.00025 0.00036 0.00056
Cd2 -0.00019 -0.00027 -0.00192
Pb1 -0.00095 -0.00013 -0.00218
Pb2 -0.00008 0.00042 0.00705
Pb3 -0.00025 0.00217 0.00211
Pb4 -0.00031 0.00413 -0.00686
Pb5 -0.00075 -0.00502 -0.00456
Pb6 -0.00074 0.00070 0.00153

O19 moved by 0.00006 0.00474 -0.01423; energy -130441.273220
O1 -0.00128 0.00046 -0.00052
O2 0.00205 -0.00139 -0.00133
O3 -0.01115 -0.00261 0.00922
O4 0.00008 0.00350 -0.00045
O5 0.01000 -0.00186 0.01017
O6 -0.00017 0.00260 0.00047
O7 0.00136 0.00107 -0.00109
O8 -0.00154 -0.00187 -0.00315
O9 -0.00035 0.00136 -0.00172
O10 0.00038 -0.00060 -0.00026
O11 0.00587 0.01213 0.01381
O12 -0.00014 0.00008 0.00130
O13 -0.00010 -0.00278 -0.00311
O14 0.00044 0.00064 0.00206
O15 -0.03031 -0.00987 -0.02166
O16 -0.00050 -0.00210 0.00180
O17 -0.00011 -0.00006 0.00293
O18 0.00099 -0.00180 -0.00120
O19 0.00090 0.00980 0.13009
O20 0.00055 0.00068 -0.00028
O21 0.00155 0.00119 -0.00445
O22 0.00012 -0.00106 -0.00130
O23 -0.00256 0.00187 -0.00430
O24 0.00031 -0.00021 -0.00010
O25 0.03004 -0.01038 -0.02073
O26 -0.00054 0.00038 -0.00025
O27 -0.00619 0.01256 0.01259
O28 -0.00010 -0.00027 0.00157
O29 -0.00096 0.00222 -0.00069
O30 -0.00009 -0.00072 -0.00315
O31 -0.00047 0.00032 0.00073
O32 0.00005 -0.00134 -0.00080
O33 -0.00076 0.00134 -0.00025
O34 -0.00014 0.00428 -0.00061
O35 0.00002 0.00022 -0.00041
O36 0.00056 -0.00002 0.00054
Si1 0.04399 -0.00283 -0.06623
Si2 -0.04267 -0.00493 -0.06955
Si3 -0.00070 -0.00603 -0.00508
Si4 0.00031 0.00255 -0.00273
Si5 -0.00361 0.00160 0.00056
Si6 -0.00030 0.00354 0.00364
Si7 0.00144 -0.00255 0.00220
Si8 0.00096 -0.00310 0.00083
Si9 0.00037 -0.00107 0.00076
Si10 -0.00025 -0.00012 0.00440
Si11 -0.00226 -0.00237 -0.00134
Si12 0.00028 -0.00031 0.00017
Sr1 -0.00106 -0.00203 0.00024
Sr2 0.00057 0.00476 0.00198
Sr3 -0.00092 -0.00541 0.01078
Sr4 0.00257 0.00293 -0.00049
Cd1 -0.00030 0.00029 0.00044
Cd2 0.00072 -0.00035 0.00089
Pb1 0.00095 0.00188 0.00114
Pb2 -0.00010 -0.00153 -0.00659
Pb3 0.00040 -0.00105 -0.00249
Pb4 0.00034 -0.00595 0.00798
Pb5 0.00036 0.00735 0.00230
Pb6 0.00111 -0.00302 0.00071

O21 moved by 0.01500 0.00000 0.00000; energy -130441.271435
O1 0.05610 0.01025 0.01509
O2 -0.00234 0.00025 0.00008
O3 0.00210 0.00034 0.00054
O4 -0.00037 -0.00058 -0.00024
O5 -0.00124 0.00015 0.00134
O6 0.00123 0.00363 0.00546
O7 -0.00149 0.00783 0.02543
O8 0.00135 0.00205 0.00127
O9 0.00996 0.02316 0.00702
O10 -0.00215 -0.00169 0.00076
O11 -0.00103 -0.00022 -0.00004
O12 0.00099 0.00042 0.00114
O13 0.00132 0.00307 -0.00035
O14 0.00075 0.00018 0.00169
O15 -0.00351 -0.00092 0.00042
O16 0.00056 0.00038 0.00035
O17 -0.00033 -0.00027 -0.00060
O18 0.00099 -0.00120 -0.00073
O19 -0.00115 0.00065 -0.00143
O20 0.00230 -0.00005 -0.00030
O21 -0.36067 -0.13998 -0.19601
O22 0.00218 0.00339 -0.00121
O23 0.02185 -0.00056 -0.00451
O24 0.00084 -0.00154 0.00108
O25 0.00536 -0.00311 0.00422
O26 -0.00058 -0.00162 -0.00342
O27 0.00013 -0.00069 -0.00075
O28 0.00114 0.00024 0.00102
O29 0.00534 0.00384 0.00083
O30 -0.00101 -0.00357 -0.00100
O31 0.00057 0.00029 -0.00033
O32 -0.00013 -0.00322 0.00094
O33 0.01059 -0.00006 0.00457
O34 -0.00096 -0.00527 -0.00053
O35 0.00274 0.00217 0.00375
O36 0.00056 -0.00064 -0.00037
Si1 -0.00073 0.00052 -0.00168
Si2 0.00299 -0.00043 -0.00077
Si3 0.00046 0.00048 0.00059
Si4 -0.00043 0.00090 -0.00056
Si5 0.00074 0.00327 -0.00323
Si6 0.00210 -0.00063 0.00185
Si7 0.26417 0.11875 0.13295
Si8 -0.02776 -0.00613 -0.00613
Si9 -0.00990 -0.00966 -0.00411
Si10 0.00169 0.00477 0.00072
Si11 -0.00486 -0.00216 -0.00190
Si12 -0.00196 0.00144 0.00128
Sr1 0.00272 -0.00212 -0.00204
Sr2 0.00267 -0.00004 0.00178
Sr3 0.02045 -0.00873 0.01332
Sr4 -0.00103 -0.00077 -0.00019
Cd1 -0.00397 0.00257 -0.00392
Cd2 0.00933 -0.00056 -0.00037
Pb1 -0.00664 0.00122 -0.00118
Pb2 -0.00234 -0.00232 0.00228
Pb3 0.00296 0.00023 -0.00054
Pb4 0.00272 0.00141 0.00707
Pb5 -0.00227 0.00155 -0.00065
Pb6 -0.00310 -0.00068 0.00023

O21 moved by -0.01500 0.00000 0.00000; energy -130441.271518
O1 -0.05689 -0.00964 -0.01488
O2 0.00445 -0.00064 0.00002
O3 -0.00249 -0.00104 -0.00105
O4 0.00049 0.00029 -0.00052
O5 0.00239 0.00082 -0.00110
O6 -0.00080 -0.00295 -0.00496
O7 0.00136 -0.00689 -0.02664
O8 -0.00215 -0.00243 -0.00126
O9 -0.01039 -0.02216 -0.00780
O10 0.00241 0.00079 0.00005
O11 0.00092 0.00093 0.00054
O12 -0.00117 -0.00069 -0.00112
O13 -0.00123 -0.00408 0.00043
O14 -0.00067 -0.00060 -0.00144
O15 0.00305 0.00124 -0.00017
O16 -0.00068 -0.00008 0.00041
O17 0.00051 0.00055 0.00058
O18 0.00050 -0.00123 0.00047
O19 0.00067 -0.00014 0.00213
O20 -0.00182 -0.00048 -0.00040
O21 0.34524 0.12693 0.18271
O22 -0.00209 -0.00451 0.00095
O23 -0.02126 0.00095 0.00453
O24 -0.00030 0.00164 -0.00038
O25 -0.00549 0.00356 -0.00448
O26 -0.00063 0.00064 0.00322
O27 -0.00012 0.00196 -0.00025
O28 -0.00114 -0.00150 0.00000
O29 -0.00684 -0.00128 -0.00055
O30 0.00061 0.00309 0.00058
O31 -0.00009 -0.00063 0.00012
O32 -0.00012 0.00231 0.00011
O33 -0.01062 0.00109 -0.00455
O34 0.00088 0.00639 0.00078
O35 -0.00234 -0.00169 -0.00332
O36 -0.00045 -0.00007 -0.00012
Si1 0.00318 0.00017 0.00193
Si2 -0.00405 -0.00122 -0.00046
Si3 -0.00150 -0.00253 -0.00109
Si4 0.00147 0.00113 0.00106
Si5 -0.00534 -0.00209 0.00180
Si6 -0.00100 0.00321 -0.00238
Si7 -0.24386 -0.10810 -0.11857
Si8 0.02651 0.00340 0.00650
Si9 0.01014 0.00792 0.00294
Si10 -0.00188 -0.00306 0.00043
Si11 0.00239 0.00147 0.00165
Si12 0.00304 0.00020 -0.00007
Sr1 -0.00341 0.00121 0.00303
Sr2 -0.00198 0.00098 -0.00275
Sr3 -0.02198 0.00894 -0.01529
Sr4 0.00175 0.00132 0.00110
Cd1 0.00349 -0.00196 0.00497
Cd2 -0.00888 -0.00007 -0.00066
Pb1 0.00662 0.00062 0.00012
Pb2 0.00220 0.00121 -0.00188
Pb3 -0.00280 0.00087 0.00013
Pb4 -0.00321 -0.00319 -0.00557
Pb5 0.00187 0.00076 -0.00164
Pb6 0.00349 -0.00168 0.00204

O21 moved by -0.00264 0.01477 0.00001; energy -130441.273122
O1 -0.01117 -0.00984 -0.00265
O2 0.00196 0.00493 -0.00375
O3 -0.00020 -0.00062 -0.00118
O4 0.00015 0.00074 0.00068
O5 0.00049 -0.00027 -0.00049
O6 0.00537 -0.00230 0.00458
O7 0.00746 -0.01258 0.00736
O8 0.00069 -0.00109 -0.00181
O9 0.02947 0.02911 0.01175
O10 0.00023 0.00463 0.00009
O11 -0.00068 0.00142 0.00023
O12 -0.00006 0.00040 0.00127
O13 0.00643 0.00840 -0.00235
O14 0.00069 0.00069 0.00181
O15 0.00084 0.00161 -0.00356
O16 0.00020 0.00060 0.00018
O17 0.00036 0.00303 0.00122
O18 -0.00002 0.00315 -0.00039
O19 -0.00049 0.00003 -0.00070
O20 -0.00010 -0.00045 -0.00013
O21 -0.06989 -0.14768 -0.06050
O22 0.00187 0.00611 -0.00127
O23 -0.00286 -0.00285 0.00151
O24 -0.00137 -0.00038 -0.00210
O25 -0.00320 0.00372 -0.00294
O26 -0.00547 -0.00149 0.00681
O27 0.00057 0.00149 -0.00043
O28 0.00043 0.00076 0.00092
O29 0.00300 -0.00067 0.00030
O30 -0.00305 0.00544 0.00012
O31 -0.00077 0.00048 0.00199
O32 -0.00654 0.00802 -0.00330
O33 0.00100 0.00005 0.00018
O34 -0.00260 0.00152 0.00426
O35 0.00252 0.00270 0.00411
O36 -0.00083 0.00125 0.00034
Si1 0.00073 -0.00014 0.00224
Si2 -0.00005 -0.00134 0.00206
Si3 -0.00031 -0.00242 -0.00207
Si4 0.00076 -0.00090 -0.00086
Si5 0.00133 -0.00609 0.00627
Si6 -0.00378 -0.00372 0.00492
Si7 0.07103 0.10386 0.05368
Si8 0.00203 0.00167 0.00005
Si9 -0.01258 -0.01120 -0.00481
Si10 0.00205 -0.00729 -0.00270
Si11 -0.00333 -0.00193 -0.00160
Si12 0.00430 -0.00114 -0.00136
Sr1 0.00016 -0.00210 -0.00271
Sr2 0.00120 -0.00644 0.00083
Sr3 -0.01274 0.01265 -0.01043
Sr4 0.00045 -0.00035 0.00046
Cd1 -0.00144 0.00239 0.00063
Cd2 -0.00336 0.00455 -0.00215
Pb1 0.00146 0.00033 0.00012
Pb2 -0.00058 0.00096 0.00124
Pb3 -0.00066 0.00121 -0.00214
Pb4 -0.00055 0.01368 -0.00144
Pb5 -0.00021 -0.00473 -0.00190
Pb6 -0.00037 -0.00159 -0.00052

O21 moved by 0.00264 -0.01477 -0.00001; energy -130441.273109
O1 0.00879 0.01024 0.00243
O2 0.00012 -0.00545 0.00398
O3 -0.00019 -0.00007 0.00066
O4 -0.00004 -0.00105 -0.00146
O5 0.00067 0.00126 0.00071
O6 -0.00502 0.00301 -0.00413
O7 -0.00743 0.01330 -0.00881
O8 -0.00153 0.00076 0.00186
O9 -0.02921 -0.02775 -0.01240
O10 0.00003 -0.00557 0.00075
O11 0.00058 -0.00071 0.00023
O12 -0.00012 -0.00068 -0.00128
O13 -0.00649 -0.00952 0.00248
O14 -0.00062 -0.00112 -0.00159
O15 -0.00132 -0.00128 0.00376
O16 -0.00031 -0.00031 0.00057
O17 -0.00019 -0.00277 -0.00127
O18 0.00148 -0.00561 0.00015
O19 0.00001 0.00049 0.00136
O20 0.00059 -0.00007 -0.00056
O21 0.06834 0.15003 0.06113
O22 -0.00176 -0.00719 0.00102
O23 0.00364 0.00321 -0.00149
O24 0.00196 0.00052 0.00283
O25 0.00311 -0.00328 0.00268
O26 0.00437 0.00055 -0.00713
O27 -0.00057 -0.00023 -0.00061
O28 -0.00044 -0.00203 0.00008
O29 -0.00445 0.00305 -0.00003
O30 0.00260 -0.00589 -0.00054
O31 0.00125 -0.00083 -0.00223
O32 0.00648 -0.00909 0.00444
O33 -0.00106 0.00092 -0.00030
O34 0.00248 -0.00044 -0.00393
O35 -0.00209 -0.00223 -0.00366
O36 0.00095 -0.00197 -0.00084
Si1 0.00171 0.00083 -0.00196
Si2 -0.00100 -0.00032 -0.00323
Si3 -0.00073 0.00040 0.00161
Si4 0.00026 0.00294 0.00139
Si5 -0.00602 0.00730 -0.00782
Si6 0.00499 0.00633 -0.00551
Si7 -0.06501 -0.10636 -0.05168
Si8 -0.00306 -0.00415 0.00049
Si9 0.01273 0.00952 0.00363
Si10 -0.00220 0.00903 0.00380
Si11 0.00091 0.00125 0.00138
Si12 -0.00327 0.00280 0.00258
Sr1 -0.00087 0.00124 0.00370
Sr2 -0.00054 0.00737 -0.00177
Sr3 0.01140 -0.01306 0.00887
Sr4 0.00026 0.00088 0.00045
Cd1 0.00095 -0.00183 0.00048
Cd2 0.00401 -0.00652 0.00011
Pb1 -0.00148 0.00136 -0.00118
Pb2 0.00042 -0.00206 -0.00084
Pb3 0.00083 -0.00011 0.00177
Pb4 0.00047 -0.01546 0.00241
Pb5 -0.00015 0.00709 -0.00036
Pb6 0.00077 -0.00071 0.00282

O21 moved by -0.00006 -0.00474 0.01423; energy -130441.272921
O1 -0.00173 0.00281 -0.00970
O2 0.00081 -0.00582 0.00013
O3 -0.00024 -0.00096 0.00339
O4 -0.00021 0.00131 0.00139
O5 -0.00015 -0.00134 0.00518
O6 0.00459 0.00473 0.00740
O7 0.02523 0.01890 0.03972
O8 -0.00184 -0.00360 -0.00230
O9 -0.00776 -0.00633 -0.01293
O10 0.00076 -0.00066 -0.00130
O11 -0.00030 -0.00056 0.00374
O12 0.00079 0.00125 0.00434
O13 0.00123 0.00021 -0.00441
O14 0.00116 0.00107 0.00391
O15 -0.00188 -0.00389 0.00737
O16 -0.00017 -0.00114 0.00142
O17 0.00029 0.00112 0.00141
O18 0.00053 -0.00179 -0.00199
O19 0.00006 -0.00066 0.00453
O20 0.00069 0.00046 0.00027
O21 -0.13616 -0.03614 -0.18093
O22 -0.00044 -0.00138 -0.00107
O23 0.00205 0.00197 -0.00719
O24 0.00148 -0.00196 -0.00085
O25 0.00426 -0.00442 0.00644
O26 -0.00510 0.00162 0.00611
O27 -0.00018 0.00009 0.00202
O28 0.00110 0.00122 0.00191
O29 -0.00160 0.00298 -0.00146
O30 0.00074 -0.00335 -0.00479
O31 -0.00082 0.00108 0.00342
O32 -0.00094 -0.00013 -0.00363
O33 -0.00324 0.00369 -0.00333
O34 -0.00103 0.00720 -0.00284
O35 -0.00015 0.00089 -0.00177
O36 -0.00084 0.00120 0.00095
Si1 0.00273 0.00180 -0.00656
Si2 -0.00105 0.00102 -0.00904
Si3 -0.00026 -0.00236 -0.00341
Si4 0.00055 0.00062 -0.00434
Si5 -0.00585 0.00452 0.00305
Si6 0.00301 0.00456 0.00489
Si7 0.09750 0.03630 0.12351
Si8 -0.00115 -0.00240 0.00609
Si9 0.00360 -0.00012 0.00193
Si10 -0.00028 -0.00146 0.00809
Si11 -0.00532 -0.00373 -0.00395
Si12 0.00380 -0.00178 -0.00225
Sr1 0.00016 -0.00693 -0.00381
Sr2 0.00127 0.00331 0.00016
Sr3 0.01204 -0.00924 0.01704
Sr4 0.00048 0.00132 -0.00165
Cd1 -0.00560 0.00581 -0.00598
Cd2 0.00017 -0.00714 0.00410
Pb1 0.00025 0.00153 0.00241
Pb2 0.00147 0.00156 -0.00358
Pb3 0.00027 -0.00001 -0.00542
Pb4 0.01251 -0.00447 0.01586
Pb5 -0.00149 0.00268 0.00018
Pb6 0.00021 -0.00507 -0.00191

O21 moved by 0.00006 0.00474 -0.01423; energy -130441.272925
O1 -0.00077 -0.00246 0.00941
O2 0.00128 0.00532 0.00002
O3 -0.00016 0.00026 -0.00391
O4 0.00032 -0.00161 -0.00216
O5 0.00131 0.00230 -0.00495
O6 -0.00424 -0.00409 -0.00696
O7 -0.02447 -0.01748 -0.03998
O8 0.00101 0.00322 0.00228
O9 0.00723 0.00694 0.01203
O10 -0.00049 -0.00025 0.00209
O11 0.00019 0.00129 -0.00326
O12 -0.00095 -0.00149 -0.00431
O13 -0.00118 -0.00120 0.00451
O14 -0.00109 -0.00151 -0.00369
O15 0.00141 0.00428 -0.00719
O16 0.00007 0.00145 -0.00065
O17 -0.00013 -0.00085 -0.00141
O18 0.00094 -0.00067 0.00172
O19 -0.00056 0.00117 -0.00385
O20 -0.00021 -0.00098 -0.00095
O21 0.13592 0.03363 0.18063
O22 0.00050 0.00023 0.00083
O23 -0.00123 -0.00162 0.00718
O24 -0.00092 0.00206 0.00152
O25 -0.00439 0.00492 -0.00673
O26 0.00398 -0.00262 -0.00638
O27 0.00018 0.00120 -0.00303
O28 -0.00111 -0.00249 -0.00089
O29 0.00006 -0.00056 0.00170
O30 -0.00114 0.00287 0.00441
O31 0.00131 -0.00141 -0.00365
O32 0.00073 -0.00078 0.00470
O33 0.00311 -0.00266 0.00313
O34 0.00096 -0.00609 0.00305
O35 0.00054 -0.00042 0.00212
O36 0.00095 -0.00192 -0.00143
Si1 -0.00027 -0.00112 0.00681
Si2 0.00000 -0.00268 0.00787
Si3 -0.00076 0.00030 0.00289
Si4 0.00047 0.00141 0.00483
Si5 0.00119 -0.00333 -0.00445
Si6 -0.00185 -0.00197 -0.00539
Si7 -0.09118 -0.03581 -0.12302
Si8 0.00016 -0.00012 -0.00542
Si9 -0.00328 -0.00149 -0.00299
Si10 0.00008 0.00322 -0.00694
Si11 0.00291 0.00306 0.00372
Si12 -0.00276 0.00343 0.00345
Sr1 -0.00084 0.00598 0.00482
Sr2 -0.00061 -0.00239 -0.00119
Sr3 -0.01407 0.00940 -0.01888
Sr4 0.00024 -0.00077 0.00259
Cd1 0.00505 -0.00516 0.00706
Cd2 0.00032 0.00643 -0.00521
Pb1 -0.00024 0.00019 -0.00344
Pb2 -0.00166 -0.00268 0.00397
Pb3 -0.00011 0.00114 0.00506
Pb4 -0.01310 0.00265 -0.01382
Pb5 0.00112 -0.00037 -0.00251
Pb6 0.00018 0.00271 0.00423

O22 moved by 0.01500 0.00000 0.00000; energy -130441.273500
O1 -0.00580 0.00045 -0.00021
O2 0.00545 -0.00015 -0.00024
O3 -0.00133 -0.00056 -0.00118
O4 0.00007 0.00054 -0.00142
O5 0.00041 0.00056 0.00018
O6 0.00043 0.00079 0.00002
O7 0.00055 0.00242 -0.00299
O8 -0.00041 0.00414 0.00149
O9 0.00253 0.03188 -0.00727
O10 0.00785 0.00074 -0.00260
O11 0.00090 -0.00040 0.00008
O12 -0.00077 -0.00034 0.00020
O13 0.00484 0.00445 -0.00026
O14 0.00008 0.00005 0.00000
O15 0.00043 0.00277 0.00292
O16 -0.00365 0.00042 0.00154
O17 0.01167 0.00287 -0.00399
O18 0.00786 -0.00210 0.00213
O19 0.00123 0.00028 0.00026
O20 -0.00053 -0.00040 -0.00030
O21 0.00187 0.00219 -0.00008
O22 -0.08290 0.00654 -0.01763
O23 0.00158 -0.00315 -0.00023
O24 -0.00062 -0.00268 -0.00161
O25 0.00009 -0.00469 -0.00448
O26 -0.00052 -0.00076 0.00059
O27 0.00029 0.00093 -0.00149
O28 -0.00144 0.00039 -0.00055
O29 0.00346 -0.02641 0.00682
O30 0.00775 -0.00060 0.00218
O31 0.00008 -0.00042 -0.00002
O32 0.00803 -0.00989 0.00098
O33 -0.00023 -0.00159 0.00178
O34 0.00164 0.00112 0.00030
O35 -0.01302 -0.00019 0.00001
O36 -0.00061 -0.00131 0.00118
Si1 0.00063 0.00008 0.00348
Si2 -0.00177 -0.00037 -0.00288
Si3 -0.00143 -0.00055 0.00319
Si4 0.00322 0.00150 -0.00028
Si5 -0.00852 0.00586 0.00602
Si6 -0.00691 -0.00390 -0.00495
Si7 0.00353 -0.01017 0.00277
Si8 0.00061 0.00828 -0.00073
Si9 0.05542 -0.01062 0.00919
Si10 -0.00995 -0.00025 -0.00046
Si11 -0.00094 -0.00128 -0.00007
Si12 0.00093 0.00185 0.00038
Sr1 -0.00041 -0.00096 0.00221
Sr2 0.00859 0.00291 0.00127
Sr3 -0.00307 0.00014 -0.00099
Sr4 0.00240 0.00036 0.00058
Cd1 0.00087 0.00105 0.00133
Cd2 -0.00357 -0.00099 -0.00212
Pb1 0.01103 0.00323 0.00084
Pb2 0.00275 -0.00070 0.00006
Pb3 -0.00072 0.00001 -0.00018
Pb4 -0.00204 -0.00195 0.00084
Pb5 -0.00880 -0.00026 0.00444
Pb6 0.00091 -0.00114 -0.00006

O22 moved by -0.01500 0.00000 0.00000; energy -130441.273493
O1 0.00371 0.00000 0.00008
O2 -0.00336 -0.00027 0.00040
O3 0.00093 -0.00014 0.00065
O4 0.00003 -0.00083 0.00061
O5 0.00075 0.00041 0.00006
O6 -0.00006 -0.00009 0.00047
O7 -0.00035 -0.00145 0.00188
O8 -0.00045 -0.00448 -0.00143
O9 -0.00267 -0.03103 0.00644
O10 -0.00765 -0.00167 0.00349
O11 -0.00100 0.00111 0.00037
O12 0.00061 0.00009 -0.00020
O13 -0.00472 -0.00538 0.00035
O14 -0.00002 -0.00048 0.00021
O15 -0.00091 -0.00249 -0.00273
O16 0.00355 -0.00012 -0.00074
O17 -0.01144 -0.00251 0.00386
O18 -0.00631 -0.00037 -0.00233
O19 -0.00172 0.00024 0.00040
O20 0.00102 -0.00012 -0.00038
O21 -0.00241 -0.00226 -0.00059
O22 0.08418 -0.00976 0.02063
O23 -0.00079 0.00351 0.00022
O24 0.00122 0.00281 0.00233
O25 -0.00017 0.00504 0.00419
O26 -0.00061 -0.00020 -0.00086
O27 -0.00030 0.00034 0.00043
O28 0.00142 -0.00163 0.00155
O29 -0.00498 0.02867 -0.00651
O30 -0.00817 0.00008 -0.00255
O31 0.00042 0.00008 -0.00023
O32 -0.00836 0.00912 0.00010
O33 0.00018 0.00262 -0.00189
O34 -0.00174 -0.00005 -0.00002
O35 0.01338 0.00090 0.00005
O36 0.00074 0.00061 -0.00168
Si1 0.00183 0.00061 -0.00319
Si2 0.00072 -0.00127 0.00171
Si3 0.00041 -0.00149 -0.00355
Si4 -0.00220 0.00056 0.00081
Si5 0.00387 -0.00474 -0.00757
Si6 0.00806 0.00642 0.00433
Si7 0.00109 0.00882 -0.00130
Si8 -0.00176 -0.01098 0.00128
Si9 -0.05553 0.01147 -0.01223
Si10 0.00979 0.00205 0.00157
Si11 -0.00149 0.00058 -0.00014
Si12 0.00009 -0.00022 0.00085
Sr1 -0.00035 0.00001 -0.00119
Sr2 -0.00904 -0.00214 -0.00321
Sr3 0.00236 -0.00064 0.00005
Sr4 -0.00169 0.00024 0.00039
Cd1 -0.00142 -0.00043 -0.00026
Cd2 0.00411 0.00030 0.00108
Pb1 -0.01107 -0.00172 -0.00194
Pb2 -0.00292 -0.00041 0.00032
Pb3 0.00089 0.00110 -0.00020
Pb4 0.00207 0.00021 0.00021
Pb5 0.00863 0.00258 -0.00684
Pb6 -0.00042 -0.00123 0.00242

O22 moved by -0.00264 0.01477 0.00001; energy -130441.270951
O1 -0.00753 0.01526 0.00215
O2 0.00022 -0.00107 0.00145
O3 -0.00033 0.00013 0.00080
O4 -0.00039 -0.00133 -0.00114
O5 0.00072 0.00100 0.00104
O6 0.00083 0.00077 -0.00100
O7 0.00099 0.00677 -0.00489
O8 0.00807 -0.00095 0.00604
O9 0.02169 0.05027 -0.01267
O10 -0.00096 -0.00657 0.00120
O11 -0.00008 0.00084 0.00017
O12 0.00021 0.00001 -0.00183
O13 0.00515 -0.00370 -0.00217
O14 0.00042 -0.00159 -0.00143
O15 0.00030 0.00006 0.00069
O16 0.00019 -0.00235 0.00247
O17 -0.00289 -0.00234 0.00128
O18 -0.00025 -0.00682 -0.00049
O19 -0.00023 0.00087 0.00109
O20 0.00034 0.00018 -0.00407
O21 0.00322 0.00689 0.00122
O22 0.02260 -0.42194 0.19870
O23 0.00310 0.02067 0.00401
O24 -0.00534 0.00046 0.00760
O25 -0.00017 0.00102 0.00023
O26 -0.00111 0.00044 -0.00174
O27 -0.00041 0.00150 -0.00100
O28 0.00071 -0.00301 -0.00057
O29 -0.02447 0.04943 -0.01268
O30 -0.00023 -0.00170 -0.00008
O31 -0.00002 -0.00116 -0.00172
O32 -0.01095 0.00175 -0.00003
O33 -0.00135 0.00719 -0.00181
O34 0.00023 0.00187 -0.00008
O35 0.00023 0.00085 -0.02326
O36 0.00014 -0.00185 -0.00246
Si1 0.00151 -0.00104 -0.00068
Si2 -0.00078 -0.00175 -0.00108
Si3 -0.00030 -0.00120 -0.00078
Si4 -0.00040 0.00534 0.00365
Si5 0.00512 0.00672 -0.00631
Si6 -0.00552 0.00947 -0.00063
Si7 0.00412 -0.02633 0.00321
Si8 0.00713 -0.03324 -0.00136
Si9 -0.01506 0.28603 -0.15530
Si10 0.00104 0.00518 0.00246
Si11 -0.00336 0.00070 0.00346
Si12 0.00262 0.00087 0.00412
Sr1 -0.00395 -0.00032 0.00421
Sr2 -0.00493 0.01159 -0.00330
Sr3 -0.00216 -0.00318 -0.00053
Sr4 0.00014 0.00569 -0.00306
Cd1 0.00033 -0.00410 -0.00094
Cd2 0.00171 -0.00286 0.00247
Pb1 -0.00507 0.02909 -0.00476
Pb2 0.00013 -0.00264 -0.00248
Pb3 0.00019 0.00146 0.00034
Pb4 -0.00437 -0.00606 -0.00160
Pb5 0.00391 0.01133 -0.00279
Pb6 0.00529 -0.00261 0.00669

O22 moved by 0.00264 -0.01477 -0.00001; energy -130441.270871
O1 0.00532 -0.01475 -0.00226
O2 0.00186 0.00061 -0.00131
O3 -0.00004 -0.00082 -0.00128
O4 0.00049 0.00100 0.00039
O5 0.00042 -0.00002 -0.00076
O6 -0.00043 -0.00008 0.00149
O7 -0.00081 -0.00582 0.00386
O8 -0.00879 0.00048 -0.00596
O9 -0.02251 -0.04983 0.01212
O10 0.00127 0.00562 -0.00042
O11 -0.00004 -0.00011 0.00033
O12 -0.00038 -0.00026 0.00187
O13 -0.00505 0.00261 0.00227
O14 -0.00034 0.00115 0.00166
O15 -0.00078 0.00032 -0.00045
O16 -0.00032 0.00268 -0.00160
O17 0.00301 0.00251 -0.00122
O18 0.00170 0.00435 0.00021
O19 -0.00026 -0.00034 -0.00039
O20 0.00015 -0.00071 0.00333
O21 -0.00381 -0.00702 -0.00193
O22 -0.02272 0.44047 -0.21852
O23 -0.00212 -0.02014 -0.00401
O24 0.00581 -0.00041 -0.00680
O25 0.00009 -0.00051 -0.00043
O26 -0.00004 -0.00141 0.00146
O27 0.00042 -0.00022 0.00000
O28 -0.00070 0.00170 0.00156
O29 0.02354 -0.04776 0.01335
O30 -0.00020 0.00128 -0.00041
O31 0.00051 0.00081 0.00148
O32 0.01056 -0.00271 0.00110
O33 0.00130 -0.00617 0.00184
O34 -0.00032 -0.00071 0.00034
O35 0.00009 0.00004 0.02336
O36 -0.00003 0.00109 0.00196
Si1 0.00093 0.00170 0.00087
Si2 -0.00025 0.00007 -0.00017
Si3 -0.00073 -0.00084 0.00021
Si4 0.00142 -0.00321 -0.00317
Si5 -0.00975 -0.00535 0.00485
Si6 0.00670 -0.00673 0.00014
Si7 0.00059 0.02510 -0.00178
Si8 -0.00825 0.03058 0.00181
Si9 0.01544 -0.31057 0.17299
Si10 -0.00125 -0.00353 -0.00128
Si11 0.00088 -0.00136 -0.00366
Si12 -0.00155 0.00080 -0.00286
Sr1 0.00322 -0.00065 -0.00323
Sr2 0.00563 -0.01059 0.00235
Sr3 0.00142 0.00258 -0.00033
Sr4 0.00058 -0.00506 0.00400
Cd1 -0.00085 0.00472 0.00192
Cd2 -0.00116 0.00226 -0.00347
Pb1 0.00509 -0.02351 0.00379
Pb2 -0.00031 0.00147 0.00288
Pb3 -0.00002 -0.00034 -0.00072
Pb4 0.00433 0.00429 0.00258
Pb5 -0.00414 -0.00896 0.00046
Pb6 -0.00482 0.00020 -0.00442

O22 moved by -0.00006 -0.00474 0.01423; energy -130441.271283
O1 0.00208 -0.00746 -0.00157
O2 0.00138 0.00076 -0.00168
O3 0.00003 0.00045 0.00210
O4 0.00113 -0.00048 0.00364
O5 0.00039 0.00052 0.00173
O6 0.00000 -0.00018 0.00167
O7 -0.00081 -0.00307 0.00070
O8 -0.00149 0.00526 -0.00390
O9 -0.00995 -0.02460 -0.00435
O10 -0.00347 0.00193 -0.00117
O11 -0.00019 -0.00009 0.00248
O12 -0.00085 -0.00282 0.00717
O13 -0.00236 -0.00134 -0.00325
O14 0.00059 0.00041 0.00370
O15 -0.00002 0.00252 0.00197
O16 -0.00146 0.00323 0.01159
O17 -0.00196 -0.00359 0.00634
O18 0.00360 0.00080 -0.00185
O19 -0.00016 0.00025 0.00135
O20 -0.00003 -0.00081 0.00147
O21 -0.00256 -0.00370 -0.00225
O22 -0.02058 0.34757 -0.28703
O23 -0.00024 -0.00924 -0.00243
O24 0.00150 0.00390 -0.00353
O25 -0.00029 0.00334 0.00330
O26 -0.00014 -0.00110 0.00132
O27 0.00100 -0.00085 0.00273
O28 -0.00056 -0.00226 0.00298
O29 0.01064 -0.02154 -0.00255
O30 -0.00224 0.00216 -0.00810
O31 -0.00050 0.00028 0.00372
O32 0.00437 -0.00244 -0.00381
O33 0.00088 -0.00323 -0.00014
O34 -0.00008 -0.00007 -0.00189
O35 0.00440 -0.02932 0.04975
O36 0.00006 -0.00260 0.00321
Si1 0.00139 0.00132 -0.00348
Si2 -0.00095 -0.00091 -0.00322
Si3 -0.00145 -0.00023 -0.00805
Si4 0.00146 0.00469 -0.01035
Si5 -0.00172 -0.00586 0.00533
Si6 -0.00065 -0.00450 0.00512
Si7 0.00258 0.01238 0.00027
Si8 -0.00483 0.01435 0.00177
Si9 0.00928 -0.27059 0.22577
Si10 -0.00008 0.00249 0.00768
Si11 0.00006 0.00174 -0.00435
Si12 -0.00048 0.00345 -0.00343
Sr1 0.00621 0.00201 -0.00531
Sr2 0.00665 -0.00212 0.01107
Sr3 0.00058 -0.00124 0.00109
Sr4 0.00028 -0.00792 -0.00554
Cd1 -0.00028 0.00254 -0.00112
Cd2 -0.00007 0.00276 -0.00047
Pb1 0.00259 -0.00552 0.01041
Pb2 -0.00023 -0.00443 -0.00090
Pb3 -0.00028 -0.00055 -0.00191
Pb4 0.00157 0.00104 0.00200
Pb5 0.00641 -0.00149 0.00208
Pb6 -0.01017 0.00401 -0.00789

O22 moved by 0.00006 0.00474 -0.01423; energy -130441.271380
O1 -0.00418 0.00791 0.00143
O2 0.00071 -0.00119 0.00181
O3 -0.00042 -0.00115 -0.00261
O4 -0.00101 0.00018 -0.00438
O5 0.00076 0.00044 -0.00149
O6 0.00039 0.00088 -0.00114
O7 0.00100 0.00401 -0.00182
O8 0.00066 -0.00568 0.00388
O9 0.00970 0.02563 0.00333
O10 0.00374 -0.00282 0.00196
O11 0.00007 0.00080 -0.00199
O12 0.00068 0.00254 -0.00712
O13 0.00240 0.00032 0.00338
O14 -0.00051 -0.00083 -0.00344
O15 -0.00046 -0.00219 -0.00174
O16 0.00136 -0.00304 -0.01098
O17 0.00211 0.00385 -0.00634
O18 -0.00213 -0.00322 0.00156
O19 -0.00033 0.00026 -0.00066
O20 0.00052 0.00029 -0.00213
O21 0.00200 0.00360 0.00155
O22 0.02013 -0.32385 0.27431
O23 0.00107 0.00961 0.00239
O24 -0.00095 -0.00383 0.00420
O25 0.00021 -0.00290 -0.00353
O26 -0.00102 0.00013 -0.00155
O27 -0.00099 0.00209 -0.00373
O28 0.00057 0.00101 -0.00196
O29 -0.01212 0.02405 0.00264
O30 0.00185 -0.00265 0.00772
O31 0.00097 -0.00059 -0.00393
O32 -0.00453 0.00146 0.00494
O33 -0.00092 0.00423 -0.00001
O34 -0.00001 0.00117 0.00212
O35 -0.00392 0.02904 -0.04805
O36 0.00004 0.00191 -0.00370
Si1 0.00105 -0.00061 0.00371
Si2 -0.00008 -0.00073 0.00201
Si3 0.00041 -0.00180 0.00752
Si4 -0.00044 -0.00267 0.01085
Si5 -0.00298 0.00708 -0.00674
Si6 0.00187 0.00710 -0.00563
Si7 0.00206 -0.01365 0.00121
Si8 0.00367 -0.01703 -0.00120
Si9 -0.00811 0.24487 -0.21477
Si10 -0.00010 -0.00079 -0.00653
Si11 -0.00250 -0.00245 0.00408
Si12 0.00152 -0.00183 0.00462
Sr1 -0.00683 -0.00293 0.00629
Sr2 -0.00653 0.00294 -0.01238
Sr3 -0.00129 0.00071 -0.00201
Sr4 0.00043 0.00838 0.00645
Cd1 -0.00025 -0.00188 0.00219
Cd2 0.00061 -0.00338 -0.00061
Pb1 -0.00261 0.00741 -0.01147
Pb2 0.00006 0.00335 0.00128
Pb3 0.00045 0.00164 0.00152
Pb4 -0.00155 -0.00276 -0.00094
Pb5 -0.00670 0.00384 -0.00450
Pb6 0.01042 -0.00630 0.01015

O27 moved by 0.01500 0.00000 0.00000; energy -130441.271778
O1 -0.00016 0.00050 0.00037
O2 0.00091 -0.00046 -0.00010
O3 0.01264 0.03106 0.00380
O4 0.00383 0.02361 -0.00263
O5 0.00821 -0.00318 -0.00106
O6 -0.00242 0.00009 0.00029
O7 0.00116 0.00023 -0.00121
O8 -0.00128 -0.00059 0.00062
O9 0.00062 0.00086 0.00013
O10 0.00026 -0.00038 0.00034
O11 0.05806 -0.00576 0.00447
O12 0.01106 -0.00409 0.00150
O13 -0.00116 -0.00172 0.00073
O14 -0.00204 -0.00177 -0.00155
O15 0.00226 -0.00410 0.00470
O16 0.00559 0.00045 -0.00223
O17 0.00134 0.01039 0.01923
O18 -0.00026 -0.00221 0.00100
O19 -0.00009 -0.02307 -0.00088
O20 0.00192 -0.00042 -0.00028
O21 -0.00017 0.00055 -0.00034
O22 0.00035 -0.00092 0.00080
O23 -0.00094 0.00075 0.00014
O24 0.00142 0.00070 0.00173
O25 -0.00923 0.01246 -0.01210
O26 0.00155 0.00085 0.00017
O27 -0.31507 -0.16437 -0.07176
O28 0.00248 -0.00900 -0.00347
O29 -0.00066 0.00090 0.00115
O30 -0.00133 -0.00044 0.00022
O31 0.00296 0.00126 -0.00048
O32 0.00089 -0.00019 0.00240
O33 -0.00012 -0.00009 0.00297
O34 -0.00148 0.00100 -0.00033
O35 0.00391 0.00012 0.00248
O36 0.00410 0.00001 -0.00060
Si1 0.05782 0.01394 0.00188
Si2 -0.00868 0.02279 -0.00595
Si3 0.18779 0.09611 0.05642
Si4 -0.01372 0.00568 0.00546
Si5 -0.00334 0.00031 -0.00211
Si6 0.00116 0.00234 -0.00062
Si7 0.00111 -0.00100 0.00077
Si8 -0.00032 -0.00187 -0.00234
Si9 -0.00061 -0.00073 -0.00315
Si10 0.00105 0.00035 0.00040
Si11 0.00189 0.00371 0.00004
Si12 -0.00321 -0.00070 0.00052
Sr1 -0.00607 -0.00318 0.00503
Sr2 -0.00347 0.00138 -0.00411
Sr3 0.00205 -0.00056 -0.00081
Sr4 0.00067 -0.00202 -0.00065
Cd1 -0.00741 -0.00012 -0.00225
Cd2 0.00077 -0.00319 -0.00312
Pb1 -0.00029 0.00069 -0.00104
Pb2 -0.00949 -0.00309 0.00321
Pb3 0.00097 -0.00393 -0.00132
Pb4 0.00245 -0.00084 0.00229
Pb5 0.00681 0.00569 0.00175
Pb6 0.00298 0.00520 -0.00054

O27 moved by -0.01500 0.00000 0.00000; energy -130441.271846
O1 -0.00193 -0.00006 -0.00051
O2 0.00117 0.00003 0.00023
O3 -0.01302 -0.03214 -0.00442
O4 -0.00367 -0.02354 0.00181
O5 -0.00704 0.00407 0.00131
O6 0.00280 0.00063 0.00023
O7 -0.00098 0.00070 0.00010
O8 0.00046 0.00023 -0.00060
O9 -0.00087 0.00005 -0.00094
O10 -0.00001 -0.00053 0.00047
O11 -0.05606 0.00636 -0.00394
O12 -0.01141 0.00394 -0.00155
O13 0.00120 0.00069 -0.00063
O14 0.00211 0.00135 0.00178
O15 -0.00279 0.00435 -0.00446
O16 -0.00574 -0.00020 0.00308
O17 -0.00127 -0.01004 -0.01905
O18 0.00174 -0.00022 -0.00127
O19 -0.00070 0.02349 0.00145
O20 -0.00142 -0.00007 -0.00039
O21 -0.00041 -0.00065 -0.00036
O22 -0.00024 -0.00018 -0.00105
O23 0.00177 -0.00037 -0.00016
O24 -0.00086 -0.00059 -0.00103
O25 0.00938 -0.01174 0.01162
O26 -0.00270 -0.00180 -0.00041
O27 0.30134 0.15222 0.06529
O28 -0.00249 0.00787 0.00455
O29 -0.00081 0.00154 -0.00089
O30 0.00091 -0.00005 -0.00065
O31 -0.00247 -0.00157 0.00026
O32 -0.00108 -0.00075 -0.00131
O33 0.00008 0.00109 -0.00310
O34 0.00138 0.00008 0.00056
O35 -0.00346 0.00036 -0.00206
O36 -0.00398 -0.00068 0.00015
Si1 -0.05515 -0.01149 -0.00199
Si2 0.00790 -0.02398 0.00478
Si3 -0.17725 -0.08707 -0.05088
Si4 0.01477 -0.00376 -0.00508
Si5 -0.00130 0.00087 0.00065
Si6 0.00000 0.00024 0.00009
Si7 0.00353 -0.00018 0.00071
Si8 -0.00085 -0.00072 0.00288
Si9 0.00078 -0.00099 0.00199
Si10 -0.00122 0.00137 0.00076
Si11 -0.00434 -0.00445 -0.00027
Si12 0.00424 0.00230 0.00068
Sr1 0.00538 0.00219 -0.00399
Sr2 0.00416 -0.00043 0.00309
Sr3 -0.00271 -0.00001 -0.00006
Sr4 0.00003 0.00252 0.00155
Cd1 0.00684 0.00080 0.00332
Cd2 -0.00022 0.00254 0.00205
Pb1 0.00027 0.00104 -0.00002
Pb2 0.00921 0.00204 -0.00283
Pb3 -0.00078 0.00497 0.00093
Pb4 -0.00240 -0.00088 -0.00127
Pb5 -0.00721 -0.00327 -0.00401
Pb6 -0.00264 -0.00754 0.00285

O27 moved by -0.00264 0.01477 0.00001; energy -130441.270683
O1 -0.00110 -0.00002 -0.00057
O2 0.00091 0.00105 0.00076
O3 0.02176 0.02489 0.00481
O4 0.02794 0.04410 -0.00562
O5 -0.00098 0.00028 0.00078
O6 -0.00024 0.00374 0.00181
O7 -0.00004 -0.00125 -0.00063
O8 -0.00070 0.00092 0.00179
O9 -0.00068 -0.00123 -0.00180
O10 0.00017 0.00075 -0.00014
O11 -0.00412 -0.01742 0.00072
O12 -0.00433 -0.00327 0.00018
O13 -0.00109 -0.00139 -0.00005
O14 -0.00133 0.00488 0.00154
O15 -0.00275 -0.00261 -0.00406
O16 0.00000 -0.00589 0.00086
O17 0.01418 -0.00089 0.02083
O18 0.00163 0.00131 -0.00234
O19 -0.03737 0.03941 -0.00028
O20 -0.00091 0.00354 0.00053
O21 -0.00161 0.00046 -0.00072
O22 0.00029 0.00043 -0.00152
O23 0.00163 0.00045 -0.00095
O24 0.00092 0.00148 0.00254
O25 0.00909 0.02279 -0.03005
O26 0.00072 0.00241 0.00055
O27 -0.10154 -0.48013 -0.00076
O28 -0.00883 0.00732 0.00667
O29 -0.00040 -0.00071 -0.00140
O30 -0.00008 -0.00172 -0.00164
O31 0.00254 0.00353 0.00010
O32 0.00064 0.00009 0.00197
O33 -0.00030 -0.00436 0.00005
O34 0.00121 -0.00171 -0.00221
O35 -0.00658 0.00329 -0.00546
O36 -0.00025 -0.00071 0.00010
Si1 0.00706 0.25132 -0.02885
Si2 0.02163 0.01380 0.00685
Si3 0.05641 0.10252 0.02714
Si4 0.00733 0.00839 -0.00240
Si5 -0.00291 -0.00172 -0.00205
Si6 0.00139 -0.00235 -0.00092
Si7 0.00272 0.00099 0.00141
Si8 -0.00127 0.00055 0.00222
Si9 -0.00008 0.00099 0.00554
Si10 -0.00123 0.00059 0.00317
Si11 0.00033 -0.00984 -0.00086
Si12 -0.00131 -0.00258 -0.00054
Sr1 -0.00291 0.00173 0.00259
Sr2 -0.00175 0.00387 -0.00013
Sr3 0.00307 -0.00388 0.00524
Sr4 0.00027 -0.00814 -0.00288
Cd1 -0.00371 0.00504 -0.00464
Cd2 0.00039 -0.00343 -0.00307
Pb1 -0.00032 -0.00027 -0.00175
Pb2 -0.01042 -0.00077 0.00419
Pb3 0.00212 -0.01760 -0.00175
Pb4 0.00041 0.00296 -0.00169
Pb5 0.00331 0.01279 -0.00087
Pb6 0.01112 0.00122 0.00767

O27 moved by 0.00264 -0.01477 -0.00001; energy -130441.270524
O1 -0.00099 0.00046 0.00044
O2 0.00119 -0.00148 -0.00064
O3 -0.02265 -0.02612 -0.00543
O4 -0.02713 -0.04379 0.00471
O5 0.00213 0.00077 -0.00052
O6 0.00063 -0.00306 -0.00128
O7 0.00022 0.00220 -0.00045
O8 -0.00012 -0.00128 -0.00181
O9 0.00041 0.00214 0.00098
O10 0.00009 -0.00167 0.00094
O11 0.00328 0.01834 -0.00028
O12 0.00416 0.00298 -0.00013
O13 0.00116 0.00038 0.00012
O14 0.00141 -0.00535 -0.00129
O15 0.00229 0.00305 0.00431
O16 -0.00011 0.00623 -0.00011
O17 -0.01405 0.00077 -0.02109
O18 -0.00013 -0.00375 0.00204
O19 0.03795 -0.04016 0.00083
O20 0.00139 -0.00407 -0.00120
O21 0.00104 -0.00058 0.00003
O22 -0.00019 -0.00153 0.00124
O23 -0.00080 -0.00008 0.00095
O24 -0.00037 -0.00138 -0.00187
O25 -0.00935 -0.02265 0.03039
O26 -0.00187 -0.00341 -0.00077
O27 0.10156 0.50993 -0.00569
O28 0.00866 -0.00851 -0.00551
O29 -0.00107 0.00316 0.00165
O30 -0.00034 0.00125 0.00120
O31 -0.00204 -0.00388 -0.00031
O32 -0.00085 -0.00104 -0.00093
O33 0.00027 0.00536 -0.00013
O34 -0.00129 0.00280 0.00247
O35 0.00692 -0.00279 0.00583
O36 0.00034 -0.00004 -0.00059
Si1 -0.00849 -0.27893 0.03328
Si2 -0.02286 -0.01605 -0.00811
Si3 -0.05356 -0.10311 -0.02631
Si4 -0.00630 -0.00630 0.00294
Si5 -0.00173 0.00292 0.00063
Si6 -0.00024 0.00493 0.00043
Si7 0.00193 -0.00217 0.00004
Si8 0.00012 -0.00313 -0.00168
Si9 0.00026 -0.00272 -0.00664
Si10 0.00104 0.00115 -0.00199
Si11 -0.00277 0.00917 0.00060
Si12 0.00235 0.00429 0.00172
Sr1 0.00225 -0.00261 -0.00166
Sr2 0.00249 -0.00297 -0.00079
Sr3 -0.00380 0.00335 -0.00619
Sr4 0.00046 0.00871 0.00383
Cd1 0.00321 -0.00445 0.00572
Cd2 0.00014 0.00287 0.00205
Pb1 0.00031 0.00201 0.00071
Pb2 0.01035 -0.00037 -0.00386
Pb3 -0.00198 0.01878 0.00132
Pb4 -0.00039 -0.00473 0.00272
Pb5 -0.00378 -0.01053 -0.00132
Pb6 -0.01077 -0.00331 -0.00556

O27 moved by -0.00006 -0.00474 0.01423; energy -130441.272877
O1 -0.00043 0.00058 0.00133
O2 0.00084 -0.00035 0.00093
O3 0.00024 0.00345 -0.00930
O4 -0.01281 -0.02388 -0.00628
O5 -0.00003 0.00099 -0.00193
O6 0.00025 0.00005 -0.00211
O7 0.00000 0.00100 0.00024
O8 -0.00043 -0.00001 0.00121
O9 0.00052 0.00073 0.00153
O10 0.00021 -0.00142 0.00187
O11 -0.00540 0.00753 -0.01146
O12 0.00366 0.00031 -0.00371
O13 -0.00010 0.00154 0.00398
O14 0.00088 -0.00326 -0.00523
O15 0.00061 0.00043 -0.00113
O16 -0.00232 0.00199 -0.00104
O17 0.01615 0.01961 0.01567
O18 -0.00043 -0.00374 0.00350
O19 0.00384 -0.00260 -0.00978
O20 0.00003 -0.00119 -0.00160
O21 -0.00009 -0.00021 0.00231
O22 -0.00096 -0.00148 0.00325
O23 0.00035 -0.00029 0.00321
O24 0.00049 0.00005 0.00113
O25 -0.01035 -0.03959 0.02438
O26 -0.00079 -0.00052 -0.00192
O27 -0.01251 0.16203 -0.12051
O28 -0.00114 0.00251 -0.00208
O29 -0.00126 0.00062 0.00339
O30 0.00084 -0.00061 0.00441
O31 -0.00064 -0.00146 -0.00188
O32 0.00075 -0.00022 0.00295
O33 0.00113 0.00215 0.00395
O34 -0.00135 0.00004 0.00296
O35 0.00768 -0.00237 0.00717
O36 0.00028 -0.00003 -0.00216
Si1 -0.00314 -0.11880 0.06423
Si2 -0.00483 -0.00452 0.00158
Si3 0.02149 -0.00675 0.05830
Si4 0.00181 -0.00107 0.00795
Si5 -0.00197 0.00157 -0.00296
Si6 0.00040 0.00358 -0.00400
Si7 0.00184 -0.00094 -0.00086
Si8 -0.00038 -0.00108 -0.00492
Si9 0.00052 -0.00065 -0.00876
Si10 0.00124 0.00210 -0.00559
Si11 -0.00259 -0.00085 0.00459
Si12 0.00148 0.00132 0.00335
Sr1 0.00059 -0.00070 0.00040
Sr2 -0.00257 0.00119 -0.00257
Sr3 -0.00447 0.00368 -0.00537
Sr4 -0.00018 0.00318 0.00155
Cd1 -0.00177 -0.00246 0.00188
Cd2 0.00005 -0.00438 -0.00243
Pb1 0.00004 0.00013 -0.00181
Pb2 0.00740 0.00073 0.00321
Pb3 0.00007 0.00743 0.00268
Pb4 0.00216 -0.00317 -0.00411
Pb5 0.00457 -0.00436 -0.01375
Pb6 -0.00948 0.00245 0.00014

O27 moved by 0.00006 0.00474 -0.01423; energy -130441.272895
O1 -0.00167 -0.00016 -0.00148
O2 0.00126 -0.00008 -0.00080
O3 -0.00060 -0.00408 0.00877
O4 0.01305 0.02377 0.00561
O5 0.00111 0.00002 0.00217
O6 0.00014 0.00063 0.00261
O7 0.00019 -0.00006 -0.00130
O8 -0.00040 -0.00036 -0.00120
O9 -0.00079 0.00017 -0.00236
O10 0.00005 0.00052 -0.00106
O11 0.00489 -0.00681 0.01195
O12 -0.00386 -0.00059 0.00379
O13 0.00015 -0.00254 -0.00389
O14 -0.00080 0.00287 0.00554
O15 -0.00112 -0.00006 0.00129
O16 0.00219 -0.00168 0.00179
O17 -0.01578 -0.01905 -0.01559
O18 0.00193 0.00133 -0.00380
O19 -0.00447 0.00338 0.01035
O20 0.00045 0.00065 0.00091
O21 -0.00046 0.00011 -0.00302
O22 0.00105 0.00040 -0.00354
O23 0.00048 0.00065 -0.00323
O24 0.00008 0.00006 -0.00043
O25 0.00999 0.03895 -0.02402
O26 -0.00036 -0.00045 0.00167
O27 0.01505 -0.15587 0.12153
O28 0.00117 -0.00382 0.00307
O29 -0.00023 0.00183 -0.00315
O30 -0.00124 0.00014 -0.00485
O31 0.00111 0.00113 0.00166
O32 -0.00094 -0.00073 -0.00188
O33 -0.00122 -0.00115 -0.00409
O34 0.00127 0.00106 -0.00271
O35 -0.00741 0.00289 -0.00683
O36 -0.00017 -0.00071 0.00167
Si1 0.00493 0.11508 -0.06535
Si2 0.00391 0.00273 -0.00269
Si3 -0.02378 0.00430 -0.05990
Si4 -0.00082 0.00311 -0.00747
Si5 -0.00268 -0.00040 0.00151
Si6 0.00076 -0.00102 0.00347
Si7 0.00281 -0.00024 0.00231
Si8 -0.00077 -0.00149 0.00548
Si9 -0.00033 -0.00108 0.00768
Si10 -0.00144 -0.00038 0.00677
Si11 0.00014 0.00022 -0.00486
Si12 -0.00043 0.00035 -0.00214
Sr1 -0.00125 -0.00022 0.00051
Sr2 0.00326 -0.00025 0.00165
Sr3 0.00373 -0.00421 0.00448
Sr4 0.00091 -0.00270 -0.00067
Cd1 0.00125 0.00312 -0.00088
Cd2 0.00049 0.00376 0.00140
Pb1 -0.00005 0.00161 0.00077
Pb2 -0.00751 -0.00186 -0.00275
Pb3 0.00010 -0.00632 -0.00306
Pb4 -0.00218 0.00147 0.00519
Pb5 -0.00498 0.00663 0.01151
Pb6 0.00986 -0.00460 0.00190

O30 moved by 0.01500 0.00000 0.00000; energy -130441.273270
O1 0.00201 -0.00026 0.00002
O2 -0.00497 -0.00028 -0.00040
O3 0.00066 0.00003 0.00072
O4 -0.00054 -0.00052 0.00027
O5 0.00153 0.00048 -0.00047
O6 -0.00064 -0.00087 0.00022
O7 -0.00007 -0.00088 0.00121
O8 0.00179 -0.00289 -0.00022
O9 0.01358 -0.00359 0.00484
O10 0.00239 0.01753 0.02365
O11 -0.00081 0.00106 0.00001
O12 0.00093 -0.00005 0.00143
O13 -0.00180 -0.00522 -0.00273
O14 -0.00041 -0.00125 0.00105
O15 0.00037 -0.00231 -0.00581
O16 0.01084 0.00136 0.00265
O17 -0.00747 0.00069 -0.00027
O18 0.00540 -0.01980 -0.02366
O19 -0.00210 0.00030 0.00021
O20 0.00168 -0.00087 -0.00034
O21 -0.00111 -0.00307 -0.00036
O22 0.00802 0.00088 -0.00175
O23 0.00010 0.00224 -0.00050
O24 0.00281 0.00284 0.00092
O25 -0.00144 0.00339 0.00245
O26 -0.00039 -0.00021 -0.00063
O27 -0.00111 0.00056 0.00055
O28 0.00366 -0.00677 0.00636
O29 0.00882 0.00314 -0.00266
O30 -0.11368 0.00282 0.02079
O31 0.00062 0.00017 0.00062
O32 0.00057 0.00533 0.00078
O33 0.00021 0.00159 -0.00041
O34 -0.01326 -0.00167 0.00349
O35 0.00320 0.00065 0.00077
O36 0.00243 0.00070 -0.00221
Si1 0.00250 -0.00028 -0.00316
Si2 0.00044 -0.00160 0.00311
Si3 0.00194 -0.00089 -0.00162
Si4 -0.00559 0.00149 -0.00240
Si5 -0.00075 -0.01299 -0.00041
Si6 0.00258 0.01290 -0.00040
Si7 0.00015 0.00751 -0.00159
Si8 -0.00335 -0.00643 0.00142
Si9 -0.01319 -0.00379 -0.00146
Si10 0.06136 -0.00252 -0.02029
Si11 -0.00046 0.00473 -0.00021
Si12 -0.00071 -0.00007 0.00009
Sr1 -0.00133 0.00095 -0.00234
Sr2 0.01491 0.00596 -0.00442
Sr3 0.00675 0.00324 0.00156
Sr4 -0.00178 0.00014 -0.00004
Cd1 -0.00122 -0.00027 -0.00051
Cd2 0.00341 0.00037 0.00064
Pb1 -0.00496 0.00064 -0.00005
Pb2 -0.00355 -0.00230 0.00000
Pb3 0.00151 0.00106 -0.00041
Pb4 0.00234 0.00094 0.00036
Pb5 0.01716 -0.00163 0.00044
Pb6 0.00001 -0.00237 0.00113

O30 moved by -0.01500 0.00000 0.00000; energy -130441.273278
O1 -0.00409 0.00066 -0.00015
O2 0.00706 -0.00018 0.00054
O3 -0.00104 -0.00073 -0.00124
O4 0.00066 0.00021 -0.00107
O5 -0.00038 0.00048 0.00070
O6 0.00103 0.00160 0.00031
O7 0.00023 0.00181 -0.00229
O8 -0.00258 0.00251 0.00024
O9 -0.01365 0.00439 -0.00556
O10 -0.00226 -0.01840 -0.02271
O11 0.00069 -0.00034 0.00045
O12 -0.00109 -0.00020 -0.00146
O13 0.00188 0.00420 0.00291
O14 0.00049 0.00083 -0.00084
O15 -0.00089 0.00260 0.00600
O16 -0.01098 -0.00111 -0.00197
O17 0.00767 -0.00042 0.00026
O18 -0.00382 0.01747 0.02363
O19 0.00161 0.00022 0.00046
O20 -0.00119 0.00038 -0.00034
O21 0.00052 0.00296 -0.00032
O22 -0.00790 -0.00195 0.00156
O23 0.00076 -0.00186 0.00050
O24 -0.00227 -0.00276 -0.00023
O25 0.00140 -0.00300 -0.00270
O26 -0.00077 -0.00075 0.00039
O27 0.00113 0.00070 -0.00159
O28 -0.00371 0.00564 -0.00545
O29 -0.01041 -0.00076 0.00299
O30 0.11278 -0.00463 -0.01633
O31 -0.00014 -0.00050 -0.00087
O32 -0.00079 -0.00627 0.00038
O33 -0.00024 -0.00058 0.00031
O34 0.01314 0.00293 -0.00366
O35 -0.00278 -0.00015 -0.00031
O36 -0.00231 -0.00135 0.00167
Si1 -0.00007 0.00098 0.00343
Si2 -0.00146 -0.00004 -0.00429
Si3 -0.00297 -0.00117 0.00119
Si4 0.00665 0.00052 0.00301
Si5 -0.00384 0.01433 -0.00109
Si6 -0.00147 -0.01016 -0.00016
Si7 0.00455 -0.00861 0.00301
Si8 0.00213 0.00390 -0.00091
Si9 0.01333 0.00201 0.00024
Si10 -0.06120 0.00383 0.01833
Si11 -0.00202 -0.00551 -0.00002
Si12 0.00177 0.00167 0.00114
Sr1 0.00071 -0.00189 0.00337
Sr2 -0.01289 -0.00430 0.00247
Sr3 -0.00743 -0.00373 -0.00251
Sr4 0.00249 0.00040 0.00098
Cd1 0.00068 0.00091 0.00158
Cd2 -0.00287 -0.00101 -0.00172
Pb1 0.00494 0.00106 -0.00103
Pb2 0.00337 0.00125 0.00041
Pb3 -0.00133 0.00005 0.00003
Pb4 -0.00232 -0.00282 0.00068
Pb5 -0.01878 0.00463 -0.00358
Pb6 0.00029 0.00002 0.00122

O30 moved by -0.00264 0.01477 0.00001; energy -130441.273278
O1 -0.00174 0.00146 -0.00009
O2 0.00134 0.00343 0.00107
O3 0.00002 -0.00016 0.00044
O4 0.00027 0.00028 -0.00298
O5 -0.00030 0.00057 0.00126
O6 -0.00017 0.00725 0.00382
O7 -0.00109 0.00131 -0.00248
O8 -0.00228 0.00376 0.00113
O9 -0.00758 -0.00155 -0.00314
O10 0.00875 -0.00063 0.01648
O11 0.00050 -0.00114 -0.00056
O12 -0.00008 0.00010 -0.00213
O13 -0.00261 0.00386 -0.00078
O14 0.00073 -0.00018 0.00044
O15 -0.00381 -0.00235 0.00538
O16 -0.00382 -0.00186 -0.00411
O17 0.00054 0.00129 -0.00695
O18 -0.01319 0.00606 0.02556
O19 0.00039 0.00017 0.00083
O20 0.00080 0.00096 0.00004
O21 -0.00339 0.00553 -0.00187
O22 -0.00169 -0.00236 0.00215
O23 0.00446 0.00543 -0.00297
O24 0.00172 0.00234 0.00187
O25 0.00425 -0.00515 0.00165
O26 -0.00093 0.00034 0.00001
O27 0.00001 -0.00087 -0.00160
O28 -0.00077 0.00347 -0.00226
O29 0.00106 -0.00208 -0.00059
O30 0.02365 -0.10959 -0.06741
O31 0.00005 -0.00029 0.00009
O32 0.00366 0.00468 0.00062
O33 0.00106 0.00026 -0.00218
O34 0.00172 0.00136 -0.03064
O35 0.00007 -0.00234 0.00000
O36 -0.00025 0.00068 -0.00084
Si1 0.00051 0.00192 -0.00075
Si2 -0.00034 0.00085 -0.00377
Si3 -0.00147 0.00024 0.00542
Si4 0.00195 -0.00057 0.00394
Si5 -0.00509 -0.00766 -0.00353
Si6 0.00406 -0.01231 -0.00164
Si7 0.00725 -0.00403 0.00354
Si8 -0.00515 -0.00156 0.00286
Si9 0.00275 0.00844 0.00025
Si10 -0.01221 0.07201 0.05948
Si11 -0.00412 -0.00482 -0.00133
Si12 0.00043 -0.00063 0.00082
Sr1 0.00171 0.00216 0.00223
Sr2 0.00512 0.01239 -0.00266
Sr3 -0.00080 0.01071 0.00201
Sr4 0.00043 0.00010 -0.00112
Cd1 0.00005 -0.00106 0.00099
Cd2 0.00098 -0.00707 0.00089
Pb1 -0.00049 -0.00318 -0.00070
Pb2 0.00080 0.00182 -0.00011
Pb3 0.00105 0.00003 -0.00202
Pb4 -0.00019 -0.01013 0.00394
Pb5 -0.00681 0.01659 -0.00049
Pb6 -0.00178 0.00174 0.00249

O30 moved by 0.00264 -0.01477 -0.00001; energy -130441.273271
O1 -0.00035 -0.00101 -0.00003
O2 0.00077 -0.00391 -0.00092
O3 -0.00041 -0.00054 -0.00097
O4 -0.00015 -0.00059 0.00219
O5 0.00145 0.00040 -0.00103
O6 0.00057 -0.00665 -0.00338
O7 0.00128 -0.00035 0.00141
O8 0.00148 -0.00414 -0.00110
O9 0.00737 0.00252 0.00235
O10 -0.00845 -0.00055 -0.01569
O11 -0.00061 0.00186 0.00104
O12 -0.00008 -0.00034 0.00214
O13 0.00258 -0.00483 0.00092
O14 -0.00067 -0.00026 -0.00023
O15 0.00337 0.00273 -0.00519
O16 0.00367 0.00217 0.00486
O17 -0.00038 -0.00101 0.00686
O18 0.01451 -0.00869 -0.02550
O19 -0.00088 0.00035 -0.00017
O20 -0.00033 -0.00149 -0.00074
O21 0.00288 -0.00569 0.00123
O22 0.00178 0.00124 -0.00239
O23 -0.00369 -0.00510 0.00303
O24 -0.00119 -0.00228 -0.00117
O25 -0.00436 0.00560 -0.00195
O26 -0.00021 -0.00131 -0.00028
O27 0.00000 0.00215 0.00057
O28 0.00076 -0.00475 0.00327
O29 -0.00252 0.00456 0.00086
O30 -0.02359 0.11178 0.07012
O31 0.00044 -0.00006 -0.00033
O32 -0.00379 -0.00560 0.00051
O33 -0.00111 0.00076 0.00209
O34 -0.00187 -0.00008 0.03090
O35 0.00034 0.00282 0.00041
O36 0.00036 -0.00140 0.00036
Si1 0.00193 -0.00125 0.00104
Si2 -0.00070 -0.00252 0.00260
Si3 0.00043 -0.00229 -0.00590
Si4 -0.00090 0.00259 -0.00343
Si5 0.00046 0.00903 0.00196
Si6 -0.00292 0.01500 0.00099
Si7 -0.00267 0.00279 -0.00214
Si8 0.00403 -0.00109 -0.00236
Si9 -0.00258 -0.01016 -0.00141
Si10 0.01223 -0.07152 -0.06020
Si11 0.00172 0.00416 0.00113
Si12 0.00061 0.00230 0.00041
Sr1 -0.00235 -0.00311 -0.00121
Sr2 -0.00436 -0.01153 0.00158
Sr3 -0.00002 -0.01257 -0.00383
Sr4 0.00029 0.00044 0.00206
Cd1 -0.00059 0.00170 0.00008
Cd2 -0.00047 0.00645 -0.00193
Pb1 0.00049 0.00495 -0.00037
Pb2 -0.00097 -0.00292 0.00052
Pb3 -0.00089 0.00109 0.00167
Pb4 0.00021 0.00833 -0.00297
Pb5 0.00595 -0.01411 -0.00217
Pb6 0.00213 -0.00408 -0.00016

O30 moved by -0.00006 -0.00474 0.01423; energy -130441.270635
O1 -0.00090 -0.00075 -0.00115
O2 0.00110 0.00403 -0.00246
O3 0.00053 0.00022 0.00349
O4 -0.00035 -0.00145 0.00685
O5 -0.00018 0.00070 0.00396
O6 -0.00047 0.00089 0.00220
O7 0.00232 -0.00113 -0.00038
O8 -0.00401 0.00158 -0.00254
O9 0.00365 0.00116 -0.00307
O10 0.01261 0.02283 0.01376
O11 -0.00055 -0.00053 0.00439
O12 -0.00159 -0.00208 0.00670
O13 -0.00088 -0.00341 -0.00995
O14 -0.00014 0.00010 0.00434
O15 -0.00270 0.00379 0.00685
O16 0.00356 0.00197 0.00813
O17 0.00100 -0.00723 0.01276
O18 -0.01514 0.02339 0.01268
O19 -0.00027 0.00063 0.00324
O20 0.00069 -0.00106 0.00002
O21 0.00002 -0.00146 -0.00441
O22 0.00236 0.00050 -0.00846
O23 -0.00096 -0.00162 -0.00347
O24 0.00301 0.00349 -0.00067
O25 0.00127 0.00240 0.00465
O26 -0.00011 -0.00090 0.00060
O27 0.00048 -0.00019 0.00398
O28 0.00218 -0.00664 0.00637
O29 -0.00353 0.00236 -0.00221
O30 0.01713 -0.03225 -0.50584
O31 0.00041 0.00022 0.00326
O32 -0.00052 -0.00179 -0.00702
O33 -0.00157 -0.00018 0.00048
O34 0.00014 -0.02232 0.05188
O35 0.00058 0.00094 -0.00102
O36 0.00032 -0.00344 0.00235
Si1 0.00192 0.00049 -0.00688
Si2 -0.00118 -0.00055 -0.00772
Si3 0.00006 0.00010 -0.01360
Si4 -0.00164 0.00447 -0.00955
Si5 -0.00641 -0.01576 0.00963
Si6 0.00375 -0.01480 0.01276
Si7 0.00019 0.00188 0.00333
Si8 0.00220 0.00070 0.00177
Si9 -0.00021 -0.00723 0.00504
Si10 -0.00828 0.03049 0.38330
Si11 -0.00086 0.00454 -0.00321
Si12 -0.00040 0.00333 -0.00189
Sr1 -0.00643 0.00049 -0.00753
Sr2 -0.00820 -0.00596 0.01452
Sr3 -0.00041 -0.00250 0.01042
Sr4 0.00044 -0.00097 -0.00281
Cd1 -0.00043 0.00129 -0.00330
Cd2 0.00113 0.00379 0.00266
Pb1 0.00018 0.00421 0.00370
Pb2 -0.00034 -0.00492 -0.00172
Pb3 0.00033 -0.00059 -0.00375
Pb4 0.00058 0.01322 0.00178
Pb5 -0.00282 0.00139 0.01021
Pb6 0.00734 0.00013 -0.00742

O30 moved by 0.00006 0.00474 -0.01423; energy -130441.270782
O1 -0.00120 0.00120 0.00101
O2 0.00100 -0.00447 0.00259
O3 -0.00092 -0.00092 -0.00400
O4 0.00046 0.00118 -0.00762
O5 0.00133 0.00027 -0.00372
O6 0.00085 -0.00015 -0.00167
O7 -0.00211 0.00206 -0.00073
O8 0.00318 -0.00197 0.00254
O9 -0.00397 -0.00022 0.00219
O10 -0.01226 -0.02352 -0.01297
O11 0.00044 0.00122 -0.00390
O12 0.00142 0.00182 -0.00665
O13 0.00095 0.00239 0.01004
O14 0.00022 -0.00052 -0.00409
O15 0.00225 -0.00351 -0.00665
O16 -0.00366 -0.00169 -0.00737
O17 -0.00089 0.00769 -0.01302
O18 0.01652 -0.02563 -0.01300
O19 -0.00022 -0.00012 -0.00255
O20 -0.00019 0.00054 -0.00070
O21 -0.00059 0.00139 0.00367
O22 -0.00228 -0.00161 0.00823
O23 0.00179 0.00203 0.00341
O24 -0.00245 -0.00338 0.00135
O25 -0.00139 -0.00199 -0.00492
O26 -0.00104 -0.00007 -0.00084
O27 -0.00049 0.00144 -0.00499
O28 -0.00217 0.00536 -0.00534
O29 0.00208 0.00010 0.00244
O30 -0.01674 0.02339 0.47246
O31 0.00008 -0.00055 -0.00348
O32 0.00031 0.00082 0.00810
O33 0.00151 0.00119 -0.00061
O34 -0.00026 0.02285 -0.05027
O35 -0.00017 -0.00046 0.00141
O36 -0.00021 0.00273 -0.00282
Si1 0.00053 0.00020 0.00712
Si2 0.00014 -0.00109 0.00650
Si3 -0.00108 -0.00210 0.01314
Si4 0.00265 -0.00244 0.01003
Si5 0.00179 0.01699 -0.01103
Si6 -0.00262 0.01746 -0.01326
Si7 0.00445 -0.00312 -0.00181
Si8 -0.00335 -0.00332 -0.00118
Si9 0.00040 0.00557 -0.00616
Si10 0.00724 -0.02123 -0.34938
Si11 -0.00159 -0.00522 0.00294
Si12 0.00143 -0.00168 0.00309
Sr1 0.00569 -0.00145 0.00849
Sr2 0.00970 0.00724 -0.01583
Sr3 -0.00031 0.00191 -0.01135
Sr4 0.00028 0.00150 0.00373
Cd1 -0.00011 -0.00065 0.00436
Cd2 -0.00058 -0.00444 -0.00374
Pb1 -0.00019 -0.00249 -0.00474
Pb2 0.00017 0.00381 0.00210
Pb3 -0.00015 0.00167 0.00335
Pb4 -0.00056 -0.01483 -0.00066
Pb5 0.00177 0.00129 -0.01295
Pb6 -0.00688 -0.00249 0.00970

Si1 moved by 0.01500 0.00000 0.00000; energy -130441.268781
O1 -0.00188 0.00005 -0.00021
O2 -0.00068 0.00053 0.00170
O3 0.24295 0.08798 0.13899
O4 0.00186 0.00126 0.00077
O5 -0.03015 0.00206 0.00328
O6 0.00218 0.00254 -0.00100
O7 -0.00258 0.00073 -0.00045
O8 0.00386 0.00096 0.00028
O9 -0.00132 0.00004 -0.00054
O10 -0.00122 -0.00157 0.00054
O11 -0.00748 -0.02022 -0.00278
O12 -0.00260 0.00601 -0.00038
O13 0.00130 0.00124 0.00082
O14 0.00460 0.00201 0.00113
O15 -0.02407 0.00096 -0.01996
O16 -0.00667 0.00583 0.00382
O17 0.00266 -0.00240 -0.00587
O18 0.00114 -0.00136 0.00045
O19 0.22884 -0.07909 -0.07255
O20 0.00129 -0.00267 -0.00003
O21 -0.00223 -0.00090 0.00093
O22 -0.00056 -0.00037 0.00011
O23 0.00501 -0.00090 0.00065
O24 -0.00335 -0.00276 -0.00495
O25 0.06684 0.01051 -0.04497
O26 -0.00510 -0.00206 -0.00152
O27 0.05622 0.01732 0.00147
O28 0.00309 0.00149 -0.00021
O29 -0.00054 0.00191 -0.00058
O30 0.00109 -0.00073 0.00036
O31 -0.00470 -0.00293 0.00061
O32 -0.00144 -0.00097 -0.00120
O33 0.00364 0.00617 -0.00604
O34 0.00023 -0.00156 0.00078
O35 0.00097 -0.00259 -0.00035
O36 -0.00285 0.00012 -0.00014
Si1 -0.71454 -0.07400 -0.01126
Si2 0.11091 0.01453 0.01762
Si3 -0.00160 0.03279 0.00693
Si4 0.00528 -0.01002 -0.00052
Si5 0.00357 0.00200 0.00087
Si6 -0.00098 0.00051 -0.00271
Si7 0.00561 0.00002 0.00142
Si8 -0.00249 -0.00035 0.00467
Si9 0.00100 -0.00108 -0.00056
Si10 0.00031 0.00187 -0.00081
Si11 -0.00744 -0.00188 0.00061
Si12 0.00347 0.00315 -0.00078
Sr1 0.00423 0.00223 -0.00181
Sr2 0.00449 0.00260 0.00278
Sr3 -0.00466 -0.00269 0.00984
Sr4 -0.00669 0.01402 0.00726
Cd1 0.02257 -0.00626 0.01448
Cd2 0.00104 -0.00016 0.00088
Pb1 -0.00162 0.00059 0.00092
Pb2 0.05667 0.01347 -0.03032
Pb3 0.00866 -0.01097 0.00299
Pb4 -0.00333 0.00318 -0.00849
Pb5 -0.00615 -0.00586 -0.00508
Pb6 -0.00668 -0.00434 -0.00187

Si1 moved by -0.01500 0.00000 0.00000; energy -130441.268770
O1 -0.00022 0.00038 0.00007
O2 0.00278 -0.00097 -0.00156
O3 -0.26079 -0.09907 -0.15364
O4 -0.00165 -0.00150 -0.00155
O5 0.03144 -0.00102 -0.00296
O6 -0.00178 -0.00185 0.00152
O7 0.00277 0.00021 -0.00062
O8 -0.00469 -0.00133 -0.00028
O9 0.00105 0.00087 -0.00028
O10 0.00148 0.00064 0.00027
O11 0.00744 0.02074 0.00327
O12 0.00241 -0.00634 0.00047
O13 -0.00125 -0.00222 -0.00070
O14 -0.00452 -0.00246 -0.00088
O15 0.02344 -0.00058 0.02009
O16 0.00660 -0.00559 -0.00313
O17 -0.00238 0.00267 0.00590
O18 0.00034 -0.00109 -0.00072
O19 -0.20792 0.06989 0.06487
O20 -0.00083 0.00214 -0.00065
O21 0.00168 0.00080 -0.00164
O22 0.00064 -0.00074 -0.00038
O23 -0.00418 0.00127 -0.00067
O24 0.00390 0.00284 0.00561
O25 -0.06572 -0.00969 0.04179
O26 0.00397 0.00112 0.00128
O27 -0.05675 -0.01848 -0.00245
O28 -0.00315 -0.00278 0.00123
O29 -0.00095 0.00053 0.00085
O30 -0.00148 0.00025 -0.00079
O31 0.00519 0.00258 -0.00082
O32 0.00125 0.00002 0.00227
O33 -0.00369 -0.00516 0.00594
O34 -0.00032 0.00266 -0.00052
O35 -0.00059 0.00306 0.00075
O36 0.00296 -0.00090 -0.00035
Si1 0.71184 0.09744 0.03684
Si2 -0.11048 -0.01649 -0.01914
Si3 0.00006 -0.03460 -0.00736
Si4 -0.00422 0.01227 0.00100
Si5 -0.00820 -0.00081 -0.00232
Si6 0.00213 0.00208 0.00217
Si7 -0.00097 -0.00122 0.00004
Si8 0.00134 -0.00224 -0.00413
Si9 -0.00082 -0.00065 -0.00057
Si10 -0.00049 -0.00014 0.00197
Si11 0.00501 0.00123 -0.00087
Si12 -0.00242 -0.00146 0.00198
Sr1 -0.00492 -0.00312 0.00274
Sr2 -0.00384 -0.00160 -0.00366
Sr3 0.00387 0.00210 -0.01067
Sr4 0.00744 -0.01345 -0.00634
Cd1 -0.02318 0.00685 -0.01361
Cd2 -0.00052 -0.00049 -0.00192
Pb1 0.00161 0.00115 -0.00195
Pb2 -0.05754 -0.01505 0.03115
Pb3 -0.00852 0.01209 -0.00341
Pb4 0.00331 -0.00494 0.00958
Pb5 0.00584 0.00813 0.00270
Pb6 0.00717 0.00196 0.00420

Si1 moved by -0.00264 0.01477 0.00001; energy -130441.269831
O1 -0.00046 0.00077 0.00126
O2 0.00138 -0.00122 -0.00118
O3 0.04514 0.08622 0.04047
O4 -0.00917 -0.02559 0.00292
O5 0.00651 0.00220 0.00138
O6 0.00131 -0.00486 0.00103
O7 0.00009 0.00198 -0.00007
O8 -0.00003 -0.00071 -0.00400
O9 0.00034 0.00170 0.00080
O10 -0.00009 -0.00228 0.00043
O11 -0.02179 0.02423 0.00251
O12 0.00614 -0.00051 0.00219
O13 0.00173 0.00076 0.00003
O14 0.00163 -0.01159 -0.00161
O15 0.00720 0.00718 0.00956
O16 0.00443 0.00748 -0.00380
O17 -0.00996 -0.00923 -0.02134
O18 0.00036 -0.00427 0.00130
O19 -0.10327 0.09938 0.04296
O20 -0.00008 -0.00524 -0.00009
O21 0.00024 -0.00036 0.00078
O22 -0.00010 -0.00200 0.00036
O23 -0.00096 0.00021 0.00164
O24 -0.00087 -0.00138 -0.00291
O25 -0.00281 0.07371 -0.05558
O26 -0.00110 -0.00385 0.00056
O27 0.00466 0.27956 -0.03535
O28 0.00347 -0.00980 -0.00285
O29 -0.00059 0.00246 0.00123
O30 -0.00106 0.00133 0.00033
O31 -0.00093 -0.00422 0.00006
O32 -0.00098 -0.00128 -0.00153
O33 0.00229 0.00426 0.00225
O34 -0.00102 0.00180 0.00247
O35 0.00511 -0.00285 0.00421
O36 0.00082 -0.00370 -0.00122
Si1 0.03669 -0.58022 0.00831
Si2 -0.03425 -0.03874 -0.01317
Si3 0.07474 0.05951 0.02024
Si4 -0.01265 0.00626 0.00734
Si5 -0.00182 0.00325 0.00147
Si6 -0.00075 0.00529 0.00164
Si7 0.00195 -0.00167 -0.00023
Si8 0.00004 -0.00282 -0.00327
Si9 -0.00035 -0.00177 -0.00464
Si10 0.00063 0.00294 -0.00071
Si11 -0.00166 0.01476 -0.00291
Si12 0.00280 0.00711 0.00080
Sr1 0.00117 0.00100 -0.00177
Sr2 0.00240 -0.00316 0.00080
Sr3 -0.00389 0.00287 -0.01403
Sr4 0.00747 0.01589 0.01243
Cd1 -0.00036 -0.00891 0.00443
Cd2 -0.00033 0.00402 0.00146
Pb1 0.00071 0.00179 0.00111
Pb2 0.01060 -0.00906 -0.00693
Pb3 -0.00522 0.01740 -0.00021
Pb4 0.00224 -0.00735 -0.00075
Pb5 -0.00545 -0.00656 0.01379
Pb6 -0.01231 0.01791 -0.01439

Si1 moved by 0.00264 -0.01477 -0.00001; energy -130441.269981
O1 -0.00163 -0.00033 -0.00139
O2 0.00071 0.00078 0.00131
O3 -0.04503 -0.08522 -0.04055
O4 0.00939 0.02544 -0.00370
O5 -0.00527 -0.00121 -0.00111
O6 -0.00097 0.00556 -0.00056
O7 0.00011 -0.00102 -0.00102
O8 -0.00080 0.00032 0.00402
O9 -0.00059 -0.00077 -0.00160
O10 0.00034 0.00136 0.00038
O11 0.02146 -0.02344 -0.00203
O12 -0.00626 0.00026 -0.00212
O13 -0.00167 -0.00175 0.00007
O14 -0.00159 0.01129 0.00185
O15 -0.00768 -0.00682 -0.00928
O16 -0.00449 -0.00709 0.00452
O17 0.01007 0.00942 0.02121
O18 0.00111 0.00182 -0.00155
O19 0.10898 -0.09944 -0.04459
O20 0.00063 0.00473 -0.00062
O21 -0.00079 0.00025 -0.00149
O22 0.00020 0.00090 -0.00061
O23 0.00176 0.00016 -0.00166
O24 0.00144 0.00145 0.00356
O25 0.00293 -0.07169 0.05310
O26 -0.00005 0.00285 -0.00081
O27 -0.00071 -0.24888 0.03029
O28 -0.00345 0.00853 0.00383
O29 -0.00089 0.00001 -0.00095
O30 0.00064 -0.00180 -0.00074
O31 0.00144 0.00388 -0.00028
O32 0.00078 0.00033 0.00260
O33 -0.00233 -0.00319 -0.00236
O34 0.00091 -0.00067 -0.00220
O35 -0.00469 0.00334 -0.00375
O36 -0.00069 0.00299 0.00073
Si1 -0.04554 0.54776 0.00036
Si2 0.03308 0.03692 0.01189
Si3 -0.07531 -0.06065 -0.02080
Si4 0.01354 -0.00421 -0.00680
Si5 -0.00281 -0.00205 -0.00291
Si6 0.00192 -0.00268 -0.00217
Si7 0.00268 0.00047 0.00168
Si8 -0.00119 0.00023 0.00379
Si9 0.00052 0.00002 0.00345
Si10 -0.00080 -0.00122 0.00186
Si11 -0.00079 -0.01550 0.00277
Si12 -0.00183 -0.00544 0.00040
Sr1 -0.00188 -0.00194 0.00271
Sr2 -0.00172 0.00406 -0.00175
Sr3 0.00321 -0.00333 0.01321
Sr4 -0.00691 -0.01541 -0.01174
Cd1 -0.00015 0.00946 -0.00333
Cd2 0.00088 -0.00463 -0.00247
Pb1 -0.00074 -0.00004 -0.00213
Pb2 -0.01055 0.00805 0.00721
Pb3 0.00549 -0.01627 -0.00019
Pb4 -0.00224 0.00558 0.00188
Pb5 0.00507 0.00878 -0.01598
Pb6 0.01274 -0.02025 0.01660

Si1 moved by -0.00006 -0.00474 0.01423; energy -130441.268784
O1 -0.00147 0.00028 -0.00237
O2 0.00045 -0.00117 -0.00223
O3 0.09216 0.02517 0.13139
O4 0.00365 0.00848 -0.00069
O5 0.00446 -0.00305 0.00807
O6 -0.00206 0.00506 0.00363
O7 0.00014 0.00090 -0.00344
O8 0.00123 -0.00201 -0.00596
O9 -0.00041 0.00139 -0.00219
O10 -0.00083 -0.00108 -0.00189
O11 0.01191 0.00023 0.00420
O12 -0.00308 0.00273 0.00326
O13 -0.00210 -0.01060 -0.00944
O14 -0.00016 0.00131 0.00567
O15 -0.00197 -0.00088 0.01123
O16 0.00522 -0.00503 0.00517
O17 0.00261 0.00047 0.01629
O18 0.00145 -0.00106 -0.00410
O19 -0.03613 0.00091 0.06587
O20 0.00247 0.00481 0.00190
O21 -0.00207 0.00181 -0.00690
O22 0.00330 -0.00027 -0.00393
O23 0.00061 0.00265 -0.00821
O24 -0.00081 -0.00106 -0.00273
O25 -0.03966 -0.09602 0.41361
O26 0.00070 0.00168 0.00130
O27 -0.00225 -0.11260 0.06541
O28 -0.00116 0.00152 0.00612
O29 0.00042 0.00340 -0.00459
O30 -0.00313 -0.00214 -0.00789
O31 0.00042 -0.00022 0.00324
O32 -0.00067 -0.00094 -0.00092
O33 -0.00087 0.00341 -0.00810
O34 0.00028 0.00370 -0.00373
O35 -0.00149 0.00020 -0.00451
O36 0.00077 0.00012 0.00237
Si1 0.01357 0.18880 -0.69530
Si2 -0.01228 0.00137 -0.01816
Si3 -0.02830 -0.02281 -0.02162
Si4 0.00331 0.00379 -0.01216
Si5 -0.00076 0.00206 0.00192
Si6 -0.00122 0.00224 0.00866
Si7 0.00339 -0.00128 0.00480
Si8 -0.00177 -0.00415 0.01026
Si9 -0.00126 -0.00216 0.00587
Si10 0.00038 -0.00047 0.01027
Si11 0.00000 -0.00775 -0.00619
Si12 -0.00271 -0.00215 -0.00412
Sr1 -0.00091 -0.00226 0.00216
Sr2 0.00162 0.00295 -0.00059
Sr3 0.01793 -0.01570 0.02140
Sr4 0.00234 0.01011 0.00286
Cd1 0.01135 0.00049 0.00770
Cd2 0.00273 -0.00049 -0.00081
Pb1 -0.00128 0.00222 0.00332
Pb2 -0.03817 -0.00616 -0.02107
Pb3 0.00006 -0.00103 -0.00495
Pb4 -0.00467 -0.00354 0.01361
Pb5 0.00006 0.03746 0.01948
Pb6 0.00469 -0.01365 0.00779

Si1 moved by 0.00006 0.00474 -0.01423; energy -130441.269005
O1 -0.00061 0.00016 0.00227
O2 0.00163 0.00075 0.00237
O3 -0.09479 -0.02765 -0.13107
O4 -0.00348 -0.00870 -0.00012
O5 -0.00325 0.00404 -0.00783
O6 0.00242 -0.00432 -0.00310
O7 0.00002 0.00002 0.00234
O8 -0.00206 0.00168 0.00599
O9 0.00015 -0.00050 0.00139
O10 0.00108 0.00017 0.00270
O11 -0.01195 0.00056 -0.00372
O12 0.00293 -0.00298 -0.00327
O13 0.00215 0.00962 0.00956
O14 0.00023 -0.00178 -0.00543
O15 0.00139 0.00121 -0.01089
O16 -0.00535 0.00536 -0.00437
O17 -0.00241 -0.00021 -0.01625
O18 0.00003 -0.00138 0.00385
O19 0.03429 -0.00030 -0.06393
O20 -0.00195 -0.00530 -0.00256
O21 0.00145 -0.00192 0.00623
O22 -0.00320 -0.00082 0.00369
O23 0.00025 -0.00229 0.00824
O24 0.00138 0.00118 0.00341
O25 0.03302 0.08904 -0.37270
O26 -0.00184 -0.00267 -0.00152
O27 0.00258 0.11794 -0.06528
O28 0.00114 -0.00274 -0.00510
O29 -0.00189 -0.00099 0.00490
O30 0.00273 0.00164 0.00749
O31 0.00009 -0.00014 -0.00345
O32 0.00049 0.00000 0.00202
O33 0.00087 -0.00248 0.00809
O34 -0.00038 -0.00265 0.00398
O35 0.00192 0.00027 0.00492
O36 -0.00065 -0.00082 -0.00284
Si1 -0.00099 -0.18323 0.65077
Si2 0.01101 -0.00300 0.01685
Si3 0.02719 0.02070 0.02113
Si4 -0.00223 -0.00180 0.01266
Si5 -0.00387 -0.00088 -0.00338
Si6 0.00239 0.00032 -0.00921
Si7 0.00128 0.00014 -0.00335
Si8 0.00058 0.00161 -0.00984
Si9 0.00143 0.00044 -0.00702
Si10 -0.00055 0.00223 -0.00913
Si11 -0.00244 0.00699 0.00591
Si12 0.00371 0.00380 0.00529
Sr1 0.00022 0.00134 -0.00114
Sr2 -0.00092 -0.00200 -0.00041
Sr3 -0.01852 0.01506 -0.02207
Sr4 -0.00163 -0.00960 -0.00185
Cd1 -0.01207 0.00010 -0.00659
Cd2 -0.00218 -0.00016 -0.00027
Pb1 0.00125 -0.00051 -0.00439
Pb2 0.03787 0.00505 0.02132
Pb3 0.00012 0.00218 0.00453
Pb4 0.00479 0.00186 -0.01268
Pb5 -0.00052 -0.03505 -0.02172
Pb6 -0.00432 0.01144 -0.00542

Si2 moved by 0.01500 0.00000 0.00000; energy -130441.268790
O1 -0.00214 0.00033 -0.00021
O2 0.00461 0.00019 0.00129
O3 -0.03112 -0.00133 -0.00320
O4 0.00049 0.00625 -0.00168
O5 0.28140 -0.10021 -0.15762
O6 0.00183 -0.00132 -0.00001
O7 0.00442 -0.00347 0.00616
O8 -0.00193 -0.00128 -0.00335
O9 -0.00039 -0.00049 -0.00021
O10 0.00124 0.00090 0.00064
O11 0.05544 -0.02130 -0.00045
O12 -0.00435 -0.00737 0.00092
O13 0.00066 0.00030 0.00066
O14 0.00134 -0.00424 0.00078
O15 0.06416 -0.00605 0.02989
O16 -0.00786 -0.00709 -0.00462
O17 0.00073 0.00356 0.00529
O18 0.00153 -0.00136 -0.00035
O19 0.19269 0.06804 0.06540
O20 -0.00243 0.00043 0.00014
O21 0.00324 0.00106 -0.00052
O22 -0.00119 -0.00104 -0.00076
O23 -0.00252 0.00092 -0.00172
O24 -0.00221 0.00344 0.00490
O25 -0.02475 -0.00020 0.01994
O26 0.00137 0.00130 0.00038
O27 -0.00833 0.02165 0.00188
O28 -0.00374 -0.00319 0.00066
O29 -0.00166 0.00110 -0.00014
O30 0.00072 0.00012 -0.00079
O31 0.00074 0.00131 0.00024
O32 0.00073 -0.00066 0.00166
O33 -0.00243 -0.00026 -0.00022
O34 0.00037 0.00275 -0.00020
O35 -0.00102 -0.00007 -0.00086
O36 0.00238 -0.00168 0.00030
Si1 0.11120 -0.01421 -0.01667
Si2 -0.71072 0.10043 0.04751
Si3 0.00132 -0.03880 -0.00498
Si4 0.00607 0.01491 0.00011
Si5 -0.00528 -0.00176 -0.00409
Si6 -0.00284 0.00232 0.00077
Si7 0.00090 -0.00153 -0.00363
Si8 0.00262 -0.00145 -0.00025
Si9 0.00127 0.00011 0.00101
Si10 -0.00129 -0.00021 0.00131
Si11 0.00174 0.00256 -0.00254
Si12 0.00141 -0.00030 0.00093
Sr1 -0.00407 0.00038 0.00168
Sr2 -0.00448 0.00430 0.00341
Sr3 -0.00264 0.00272 -0.01041
Sr4 0.00906 0.00304 0.00267
Cd1 0.02237 0.00716 -0.01770
Cd2 -0.00128 -0.00157 -0.00097
Pb1 0.00330 0.00124 -0.00047
Pb2 0.05657 -0.01632 0.03037
Pb3 -0.01517 -0.00537 0.00049
Pb4 -0.00288 -0.00567 0.00911
Pb5 0.00486 -0.00124 -0.00506
Pb6 0.00591 -0.00178 0.00318

Si2 moved by -0.01500 0.00000 0.00000; energy -130441.268805
O1 0.00006 0.00010 0.00007
O2 -0.00253 -0.00063 -0.00117
O3 0.03060 0.00072 0.00277
O4 -0.00048 -0.00650 0.00090
O5 -0.26029 0.09021 0.14326
O6 -0.00148 0.00200 0.00053
O7 -0.00423 0.00441 -0.00726
O8 0.00110 0.00090 0.00335
O9 0.00014 0.00141 -0.00059
O10 -0.00099 -0.00182 0.00016
O11 -0.05493 0.01968 0.00102
O12 0.00418 0.00704 -0.00083
O13 -0.00062 -0.00135 -0.00058
O14 -0.00129 0.00379 -0.00054
O15 -0.06550 0.00682 -0.03313
O16 0.00766 0.00730 0.00528
O17 -0.00069 -0.00329 -0.00525
O18 -0.00006 -0.00110 0.00009
O19 -0.21263 -0.07692 -0.07314
O20 0.00293 -0.00095 -0.00081
O21 -0.00380 -0.00117 -0.00018
O22 0.00130 -0.00006 0.00049
O23 0.00333 -0.00054 0.00170
O24 0.00280 -0.00335 -0.00425
O25 0.02482 0.00064 -0.02027
O26 -0.00249 -0.00226 -0.00061
O27 0.00826 -0.02058 -0.00289
O28 0.00371 0.00186 0.00035
O29 0.00018 0.00135 0.00040
O30 -0.00117 -0.00059 0.00036
O31 -0.00022 -0.00167 -0.00044
O32 -0.00092 -0.00028 -0.00058
O33 0.00237 0.00128 0.00013
O34 -0.00048 -0.00165 0.00044
O35 0.00146 0.00055 0.00128
O36 -0.00220 0.00094 -0.00077
Si1 -0.11019 0.01455 0.01654
Si2 0.70984 -0.07931 -0.02225
Si3 -0.00182 0.03699 0.00452
Si4 -0.00508 -0.01260 0.00033
Si5 0.00065 0.00296 0.00265
Si6 0.00400 0.00028 -0.00128
Si7 0.00373 0.00034 0.00509
Si8 -0.00377 -0.00115 0.00078
Si9 -0.00111 -0.00184 -0.00215
Si10 0.00113 0.00194 -0.00013
Si11 -0.00415 -0.00320 0.00229
Si12 -0.00040 0.00195 0.00025
Sr1 0.00332 -0.00135 -0.00067
Sr2 0.00507 -0.00338 -0.00444
Sr3 0.00200 -0.00332 0.00957
Sr4 -0.00835 -0.00248 -0.00175
Cd1 -0.02281 -0.00659 0.01855
Cd2 0.00182 0.00094 -0.00008
Pb1 -0.00333 0.00051 -0.00056
Pb2 -0.05604 0.01470 -0.02955
Pb3 0.01534 0.00670 -0.00090
Pb4 0.00294 0.00392 -0.00800
Pb5 -0.00518 0.00367 0.00286
Pb6 -0.00550 -0.00051 -0.00093

Si2 moved by -0.00264 0.01477 0.00001; energy -130441.269306
O1 -0.00115 0.00052 0.00112
O2 0.00000 -0.00130 -0.00276
O3 0.00320 0.00184 0.00123
O4 0.01040 -0.03690 0.00399
O5 -0.14115 0.11122 0.08622
O6 -0.00141 -0.00371 0.00193
O7 -0.00354 0.00537 0.00030
O8 -0.00027 0.00024 -0.00175
O9 0.00022 0.00146 0.00092
O10 0.00002 -0.00312 0.00058
O11 -0.02409 0.28933 -0.04304
O12 -0.00695 0.00211 0.00321
O13 0.00057 -0.00125 -0.00188
O14 -0.00236 -0.00413 -0.00003
O15 -0.01850 0.07718 -0.07321
O16 -0.00352 0.01043 -0.00224
O17 0.01445 -0.01057 -0.02173
O18 0.00047 -0.00299 -0.00010
O19 0.03325 0.07423 0.02134
O20 -0.00047 -0.00424 -0.00054
O21 -0.00051 -0.00071 0.00144
O22 0.00071 -0.00129 -0.00039
O23 0.00095 -0.00046 0.00201
O24 0.00134 -0.00243 -0.00380
O25 0.00047 0.00794 0.00272
O26 0.00160 -0.00574 0.00148
O27 0.02458 0.01606 0.00174
O28 -0.00082 -0.00386 -0.00026
O29 -0.00045 0.00251 0.00050
O30 -0.00115 0.00126 0.00069
O31 0.00216 -0.00665 -0.00003
O32 -0.00093 -0.00099 -0.00157
O33 0.00067 0.00225 0.00029
O34 0.00090 0.00040 0.00301
O35 -0.00043 -0.00133 0.00247
O36 -0.00536 -0.00999 -0.00370
Si1 -0.00283 -0.03244 -0.00633
Si2 0.21136 -0.61999 0.01767
Si3 -0.07877 0.07595 0.01965
Si4 0.01457 0.00244 0.00579
Si5 -0.00202 0.00403 0.00303
Si6 0.00247 0.00320 0.00251
Si7 0.00257 -0.00082 -0.00099
Si8 -0.00143 -0.00238 -0.00038
Si9 -0.00047 -0.00230 -0.00300
Si10 -0.00004 0.00389 -0.00074
Si11 0.00050 0.00583 -0.00054
Si12 -0.00072 0.01365 0.00033
Sr1 0.00726 0.01440 -0.01314
Sr2 0.00554 -0.00356 0.01456
Sr3 0.00451 0.00199 -0.00981
Sr4 -0.00016 0.00422 0.00242
Cd1 -0.00582 -0.01081 0.00959
Cd2 0.00044 0.00483 0.00092
Pb1 -0.00080 0.00180 0.00101
Pb2 -0.02932 -0.00317 -0.01648
Pb3 -0.00013 0.04381 -0.00277
Pb4 -0.00186 -0.00553 -0.00428
Pb5 -0.00557 -0.00373 0.00298
Pb6 -0.00216 0.00200 -0.00219

Si2 moved by 0.00264 -0.01477 -0.00001; energy -130441.269500
O1 -0.00094 -0.00009 -0.00126
O2 0.00209 0.00084 0.00290
O3 -0.00363 -0.00253 -0.00171
O4 -0.01040 0.03705 -0.00482
O5 0.14926 -0.11024 -0.09037
O6 0.00185 0.00440 -0.00148
O7 0.00371 -0.00438 -0.00142
O8 -0.00055 -0.00063 0.00174
O9 -0.00047 -0.00053 -0.00171
O10 0.00024 0.00220 0.00025
O11 0.02046 -0.25696 0.03823
O12 0.00675 -0.00230 -0.00316
O13 -0.00051 0.00025 0.00197
O14 0.00253 0.00373 0.00027
O15 0.01776 -0.07511 0.07218
O16 0.00342 -0.01004 0.00300
O17 -0.01418 0.01077 0.02154
O18 0.00100 0.00054 -0.00015
O19 -0.03332 -0.07239 -0.02058
O20 0.00095 0.00369 -0.00017
O21 -0.00004 0.00058 -0.00216
O22 -0.00060 0.00019 0.00014
O23 -0.00015 0.00082 -0.00203
O24 -0.00077 0.00248 0.00445
O25 -0.00064 -0.00744 -0.00284
O26 -0.00281 0.00476 -0.00179
O27 -0.02437 -0.01458 -0.00275
O28 0.00083 0.00264 0.00126
O29 -0.00103 -0.00005 -0.00023
O30 0.00071 -0.00171 -0.00109
O31 -0.00177 0.00632 -0.00020
O32 0.00072 0.00006 0.00263
O33 -0.00071 -0.00120 -0.00039
O34 -0.00100 0.00074 -0.00273
O35 0.00085 0.00180 -0.00202
O36 0.00543 0.00926 0.00321
Si1 0.00564 0.03269 0.00653
Si2 -0.21584 0.58255 -0.00818
Si3 0.07722 -0.07693 -0.02011
Si4 -0.01348 -0.00051 -0.00528
Si5 -0.00259 -0.00281 -0.00448
Si6 -0.00133 -0.00058 -0.00304
Si7 0.00207 -0.00036 0.00246
Si8 0.00028 -0.00023 0.00091
Si9 0.00063 0.00054 0.00181
Si10 -0.00013 -0.00218 0.00186
Si11 -0.00299 -0.00652 0.00033
Si12 0.00181 -0.01197 0.00092
Sr1 -0.00792 -0.01531 0.01403
Sr2 -0.00480 0.00442 -0.01542
Sr3 -0.00524 -0.00244 0.00888
Sr4 0.00088 -0.00359 -0.00152
Cd1 0.00523 0.01138 -0.00843
Cd2 0.00010 -0.00544 -0.00190
Pb1 0.00078 -0.00005 -0.00203
Pb2 0.02921 0.00229 0.01688
Pb3 0.00026 -0.04322 0.00252
Pb4 0.00190 0.00374 0.00540
Pb5 0.00514 0.00598 -0.00525
Pb6 0.00250 -0.00438 0.00441

Si2 moved by -0.00006 -0.00474 0.01423; energy -130441.268708
O1 -0.00124 0.00042 -0.00196
O2 0.00155 -0.00213 -0.00282
O3 -0.00463 -0.00303 0.00594
O4 -0.00426 0.01215 -0.00187
O5 -0.09519 0.02140 0.12970
O6 0.00109 0.00559 0.00386
O7 0.00113 0.00187 -0.00891
O8 -0.00142 -0.00155 -0.00176
O9 -0.00197 0.00232 -0.00588
O10 -0.00015 -0.00097 -0.00202
O11 0.00258 -0.12013 0.07237
O12 0.00424 0.00249 0.00276
O13 -0.00001 -0.00104 -0.00185
O14 0.00031 -0.00018 0.00264
O15 0.02643 -0.08809 0.42275
O16 -0.00731 -0.00607 0.00649
O17 -0.00401 -0.00021 0.01428
O18 0.00156 -0.00218 -0.00246
O19 0.03733 0.00216 0.06853
O20 0.00038 0.00175 0.00039
O21 -0.00058 0.00261 -0.00850
O22 -0.00227 -0.00110 -0.00290
O23 0.00087 0.00298 -0.00741
O24 0.00073 -0.00114 -0.00205
O25 0.00166 -0.00144 0.00998
O26 -0.00174 0.00262 0.00212
O27 -0.01248 0.00078 0.00283
O28 0.00042 -0.00054 0.00312
O29 -0.00122 0.00211 -0.00108
O30 0.00355 -0.00319 -0.00837
O31 -0.00020 0.00130 0.00237
O32 0.00081 -0.00363 -0.00337
O33 0.00036 0.00100 -0.00258
O34 -0.00059 0.00377 -0.00370
O35 -0.00002 0.00087 -0.00291
O36 0.00208 0.00196 0.00427
Si1 0.01346 0.00271 -0.01727
Si2 0.00320 0.20729 -0.69970
Si3 0.02864 -0.02372 -0.02056
Si4 -0.00388 0.00490 -0.01174
Si5 -0.00379 0.00265 0.00405
Si6 0.00147 0.00357 0.00294
Si7 0.00380 -0.00396 0.01089
Si8 -0.00078 -0.00216 0.00327
Si9 0.00230 -0.00087 0.00408
Si10 -0.00042 -0.00006 0.00960
Si11 -0.00328 -0.00254 -0.00458
Si12 0.00119 -0.00344 -0.00243
Sr1 -0.00309 -0.01103 0.00669
Sr2 0.00408 0.02410 0.01452
Sr3 -0.02043 -0.01578 0.02111
Sr4 0.00060 0.00135 0.00058
Cd1 -0.01269 0.00104 0.00913
Cd2 0.00030 -0.00274 0.00046
Pb1 0.00071 0.00208 0.00161
Pb2 0.03498 -0.00585 -0.01972
Pb3 0.00152 -0.00916 -0.01062
Pb4 0.00535 -0.00351 0.01369
Pb5 -0.00187 0.00546 -0.00123
Pb6 0.00086 -0.00386 0.00323

Si2 moved by 0.00006 0.00474 -0.01423; energy -130441.268939
O1 -0.00087 0.00001 0.00186
O2 0.00054 0.00172 0.00297
O3 0.00419 0.00236 -0.00648
O4 0.00431 -0.01238 0.00105
O5 0.09809 -0.02200 -0.12827
O6 -0.00071 -0.00487 -0.00331
O7 -0.00098 -0.00097 0.00792
O8 0.00062 0.00122 0.00176
O9 0.00171 -0.00144 0.00512
O10 0.00040 0.00005 0.00282
O11 -0.00321 0.12557 -0.07086
O12 -0.00442 -0.00274 -0.00278
O13 0.00006 0.00004 0.00197
O14 -0.00025 -0.00028 -0.00240
O15 -0.02220 0.08062 -0.38082
O16 0.00719 0.00640 -0.00568
O17 0.00418 0.00044 -0.01424
O18 -0.00007 -0.00026 0.00219
O19 -0.03673 -0.00159 -0.06665
O20 0.00013 -0.00228 -0.00106
O21 -0.00002 -0.00272 0.00786
O22 0.00236 0.00001 0.00265
O23 0.00003 -0.00262 0.00743
O24 -0.00018 0.00126 0.00273
O25 -0.00164 0.00188 -0.01010
O26 0.00059 -0.00361 -0.00234
O27 0.01241 0.00057 -0.00386
O28 -0.00041 -0.00072 -0.00210
O29 -0.00025 0.00032 0.00135
O30 -0.00396 0.00269 0.00794
O31 0.00070 -0.00167 -0.00260
O32 -0.00100 0.00269 0.00447
O33 -0.00039 -0.00001 0.00245
O34 0.00051 -0.00273 0.00395
O35 0.00042 -0.00039 0.00331
O36 -0.00195 -0.00265 -0.00474
Si1 -0.01078 -0.00202 0.01743
Si2 -0.01160 -0.20466 0.65310
Si3 -0.02957 0.02160 0.02005
Si4 0.00484 -0.00291 0.01225
Si5 -0.00082 -0.00148 -0.00552
Si6 -0.00034 -0.00101 -0.00350
Si7 0.00088 0.00282 -0.00955
Si8 -0.00042 -0.00039 -0.00271
Si9 -0.00213 -0.00085 -0.00523
Si10 0.00025 0.00181 -0.00845
Si11 0.00082 0.00186 0.00431
Si12 -0.00016 0.00509 0.00363
Sr1 0.00242 0.01022 -0.00567
Sr2 -0.00333 -0.02306 -0.01542
Sr3 0.01959 0.01512 -0.02183
Sr4 0.00012 -0.00079 0.00040
Cd1 0.01240 -0.00043 -0.00806
Cd2 0.00025 0.00210 -0.00155
Pb1 -0.00074 -0.00036 -0.00267
Pb2 -0.03509 0.00472 0.01999
Pb3 -0.00134 0.01044 0.01020
Pb4 -0.00543 0.00182 -0.01277
Pb5 0.00146 -0.00312 -0.00109
Pb6 -0.00047 0.00154 -0.00088

Si3 moved by 0.01500 0.00000 0.00000; energy -130441.270258
O1 -0.00269 0.00006 -0.00036
O2 0.00190 0.00016 0.00063
O3 -0.01154 -0.01402 -0.00215
O4 0.05268 0.00579 -0.00785
O5 -0.01189 0.01381 0.00151
O6 0.00233 0.00323 0.00105
O7 -0.00093 0.00130 0.00344
O8 -0.00039 0.00029 -0.00021
O9 -0.00106 -0.00039 -0.00082
O10 0.00065 -0.00073 0.00108
O11 0.18897 -0.08636 -0.05830
O12 -0.01373 -0.00030 0.00101
O13 0.00074 0.00100 0.00080
O14 0.00122 0.00294 0.00026
O15 -0.00223 0.01679 -0.01193
O16 -0.00933 0.00036 0.00041
O17 0.05894 -0.00019 -0.00559
O18 0.00187 -0.00040 -0.00102
O19 0.03189 0.00097 0.00088
O20 -0.00561 -0.00106 -0.00040
O21 0.00070 0.00034 0.00004
O22 -0.00088 -0.00049 -0.00109
O23 0.00161 -0.00025 -0.00022
O24 -0.00066 0.00014 0.00041
O25 -0.00333 -0.01491 0.01269
O26 0.00093 -0.00302 -0.00115
O27 0.17636 0.08352 0.05059
O28 -0.01417 0.00367 0.00326
O29 -0.00135 0.00142 -0.00073
O30 0.00223 -0.00077 0.00022
O31 0.00013 -0.00378 0.00122
O32 0.00050 -0.00093 0.00030
O33 -0.00128 -0.00029 -0.00352
O34 0.00266 0.00011 0.00098
O35 -0.00591 0.00059 -0.00194
O36 -0.01490 -0.00691 -0.00281
Si1 0.00033 0.07631 -0.00392
Si2 0.00112 -0.07991 0.00370
Si3 -0.51499 -0.00009 0.02316
Si4 0.03626 0.00125 -0.00077
Si5 -0.00215 0.00067 -0.00073
Si6 0.00002 0.00015 -0.00136
Si7 0.00315 -0.00058 -0.00155
Si8 -0.00013 -0.00058 0.00331
Si9 0.00151 -0.00044 0.00185
Si10 -0.00183 0.00139 -0.00004
Si11 0.00359 -0.01262 -0.00134
Si12 0.00603 0.01628 0.00108
Sr1 0.01186 0.01339 -0.02148
Sr2 0.00392 -0.00075 0.01698
Sr3 -0.00478 -0.00061 -0.00030
Sr4 0.00198 0.00132 0.00080
Cd1 0.00858 0.00034 -0.00055
Cd2 -0.00230 -0.00165 -0.00028
Pb1 0.00128 0.00102 -0.00006
Pb2 0.01332 -0.00025 0.00030
Pb3 -0.00396 -0.00132 0.00006
Pb4 -0.00570 -0.00127 -0.00021
Pb5 0.00214 0.00150 -0.02041
Pb6 0.01632 -0.01522 0.02102

Si3 moved by -0.01500 0.00000 0.00000; energy -130441.270275
O1 0.00060 0.00037 0.00023
O2 0.00019 -0.00060 -0.00050
O3 0.01105 0.01316 0.00164
O4 -0.05284 -0.00936 0.00903
O5 0.01317 -0.01297 -0.00126
O6 -0.00206 -0.00257 -0.00055
O7 0.00113 -0.00034 -0.00452
O8 -0.00045 -0.00066 0.00022
O9 0.00081 0.00131 0.00001
O10 -0.00039 -0.00018 -0.00027
O11 -0.17631 0.07584 0.05267
O12 0.01352 0.00008 -0.00084
O13 -0.00073 -0.00202 -0.00069
O14 -0.00120 -0.00342 0.00002
O15 0.00177 -0.01638 0.01215
O16 0.00920 0.00010 0.00030
O17 -0.05867 -0.00014 0.00176
O18 -0.00040 -0.00205 0.00077
O19 -0.03239 -0.00032 -0.00019
O20 0.00610 0.00042 -0.00029
O21 -0.00125 -0.00044 -0.00075
O22 0.00096 -0.00060 0.00084
O23 -0.00081 0.00062 0.00020
O24 0.00124 -0.00003 0.00028
O25 0.00324 0.01538 -0.01294
O26 -0.00195 0.00202 0.00090
O27 -0.18868 -0.09372 -0.05767
O28 0.01432 -0.00507 -0.00231
O29 -0.00014 0.00103 0.00100
O30 -0.00267 0.00028 -0.00064
O31 0.00041 0.00337 -0.00139
O32 -0.00066 -0.00002 0.00080
O33 0.00122 0.00132 0.00342
O34 -0.00276 0.00099 -0.00075
O35 0.00633 -0.00011 0.00239
O36 0.01481 0.00602 0.00227
Si1 0.00197 -0.07582 0.00396
Si2 -0.00201 0.07801 -0.00512
Si3 0.51360 0.02543 -0.00884
Si4 -0.03521 0.00046 0.00113
Si5 -0.00250 0.00052 -0.00073
Si6 0.00115 0.00245 0.00082
Si7 0.00147 -0.00062 0.00301
Si8 -0.00102 -0.00201 -0.00279
Si9 -0.00134 -0.00130 -0.00303
Si10 0.00166 0.00032 0.00121
Si11 -0.00591 0.01230 0.00107
Si12 -0.00512 -0.01422 0.00009
Sr1 -0.01256 -0.01425 0.02213
Sr2 -0.00330 0.00160 -0.01774
Sr3 0.00408 0.00008 -0.00060
Sr4 -0.00127 -0.00075 0.00010
Cd1 -0.00913 0.00025 0.00161
Cd2 0.00284 0.00094 -0.00083
Pb1 -0.00130 0.00072 -0.00094
Pb2 -0.01351 -0.00091 0.00004
Pb3 0.00415 0.00225 -0.00048
Pb4 0.00573 -0.00046 0.00132
Pb5 -0.00233 0.00077 0.01829
Pb6 -0.01588 0.01294 -0.01897

Si3 moved by -0.00264 0.01477 0.00001; energy -130441.268777
O1 -0.00066 -0.00013 -0.00046
O2 0.00147 -0.00183 -0.00003
O3 -0.00672 -0.00738 -0.00318
O4 0.00412 0.31805 -0.17849
O5 0.00962 -0.01473 -0.00216
O6 0.00417 -0.00500 -0.00530
O7 0.00073 0.00266 -0.00315
O8 -0.00092 -0.00193 -0.00056
O9 0.00047 0.00196 0.00061
O10 0.00004 -0.00138 0.00226
O11 -0.11345 0.12241 0.03990
O12 0.00427 0.00816 -0.00369
O13 0.00027 0.00105 0.00065
O14 0.00663 -0.00394 0.00240
O15 0.00592 -0.01536 0.01268
O16 0.00270 0.00382 0.00307
O17 -0.00843 0.06680 0.03698
O18 0.00118 -0.00181 0.00088
O19 -0.00354 -0.02100 -0.00149
O20 0.00083 -0.00168 -0.00243
O21 0.00102 -0.00127 -0.00219
O22 0.00067 -0.00065 0.00082
O23 -0.00187 0.00022 -0.00064
O24 0.00034 -0.00191 -0.00072
O25 -0.00558 -0.00635 0.01057
O26 -0.00576 -0.00563 -0.00575
O27 0.05630 0.10356 0.02350
O28 0.00722 0.00682 0.00059
O29 -0.00087 0.00289 0.00081
O30 -0.00050 0.00113 0.00127
O31 -0.00783 -0.00483 0.00010
O32 -0.00054 -0.00008 0.00034
O33 -0.00006 0.00631 0.00052
O34 -0.00007 0.00497 0.00523
O35 0.00176 -0.00131 0.00368
O36 -0.00268 0.00980 0.00058
Si1 0.03418 0.05290 0.00026
Si2 -0.03762 0.08255 -0.00200
Si3 0.07239 -0.71259 0.08269
Si4 -0.00543 -0.01639 -0.00649
Si5 -0.00185 0.00343 -0.00068
Si6 -0.00024 0.00388 -0.00039
Si7 0.00181 -0.00133 0.00186
Si8 0.00009 -0.00252 -0.00099
Si9 -0.00036 -0.00277 -0.00425
Si10 -0.00053 0.00108 -0.00373
Si11 -0.01310 0.00516 0.00403
Si12 0.01312 0.00202 0.00591
Sr1 0.01106 -0.01787 -0.00385
Sr2 -0.00170 -0.00558 -0.01255
Sr3 0.00003 0.00607 -0.00451
Sr4 0.00104 0.00664 -0.00044
Cd1 -0.00191 0.00018 0.00618
Cd2 0.00020 0.00063 0.00951
Pb1 0.00037 0.00140 0.00079
Pb2 -0.00067 0.00578 -0.00205
Pb3 -0.00152 0.05575 0.00073
Pb4 0.00139 -0.00359 0.00796
Pb5 -0.00298 -0.00864 -0.00723
Pb6 -0.01799 -0.01861 -0.00795

Si3 moved by 0.00264 -0.01477 -0.00001; energy -130441.268872
O1 -0.00144 0.00056 0.00032
O2 0.00062 0.00140 0.00017
O3 0.00632 0.00655 0.00268
O4 -0.00198 -0.29480 0.15913
O5 -0.00845 0.01555 0.00243
O6 -0.00378 0.00564 0.00581
O7 -0.00054 -0.00173 0.00204
O8 0.00009 0.00156 0.00058
O9 -0.00073 -0.00106 -0.00143
O10 0.00023 0.00048 -0.00146
O11 0.12416 -0.12752 -0.04389
O12 -0.00444 -0.00839 0.00372
O13 -0.00023 -0.00203 -0.00055
O14 -0.00654 0.00352 -0.00211
O15 -0.00653 0.01577 -0.01248
O16 -0.00281 -0.00354 -0.00229
O17 0.00879 -0.06737 -0.04050
O18 0.00029 -0.00062 -0.00115
O19 0.00311 0.02150 0.00219
O20 -0.00032 0.00117 0.00176
O21 -0.00159 0.00115 0.00146
O22 -0.00058 -0.00044 -0.00107
O23 0.00270 0.00015 0.00061
O24 0.00023 0.00201 0.00142
O25 0.00559 0.00672 -0.01080
O26 0.00459 0.00462 0.00552
O27 -0.05953 -0.10312 -0.02594
O28 -0.00711 -0.00800 0.00042
O29 -0.00061 -0.00046 -0.00054
O30 0.00009 -0.00164 -0.00170
O31 0.00832 0.00450 -0.00029
O32 0.00035 -0.00085 0.00074
O33 0.00001 -0.00529 -0.00064
O34 -0.00003 -0.00390 -0.00500
O35 -0.00135 0.00181 -0.00326
O36 0.00282 -0.01047 -0.00105
Si1 -0.03247 -0.05234 -0.00017
Si2 0.03753 -0.08481 0.00048
Si3 -0.08364 0.69511 -0.05471
Si4 0.00639 0.01833 0.00690
Si5 -0.00279 -0.00226 -0.00077
Si6 0.00140 -0.00131 -0.00014
Si7 0.00284 0.00016 -0.00037
Si8 -0.00125 -0.00005 0.00155
Si9 0.00054 0.00105 0.00310
Si10 0.00036 0.00064 0.00491
Si11 0.01052 -0.00579 -0.00427
Si12 -0.01200 -0.00041 -0.00472
Sr1 -0.01183 0.01687 0.00490
Sr2 0.00241 0.00660 0.01161
Sr3 -0.00076 -0.00662 0.00367
Sr4 -0.00034 -0.00610 0.00133
Cd1 0.00138 0.00048 -0.00512
Cd2 0.00036 -0.00126 -0.01043
Pb1 -0.00039 0.00032 -0.00183
Pb2 0.00052 -0.00686 0.00241
Pb3 0.00176 -0.05424 -0.00139
Pb4 -0.00138 0.00189 -0.00688
Pb5 0.00266 0.01104 0.00485
Pb6 0.01846 0.01613 0.01026

Si3 moved by -0.00006 -0.00474 0.01423; energy -130441.267827
O1 -0.00115 0.00031 -0.00153
O2 0.00090 -0.00058 -0.00375
O3 -0.00069 -0.00168 0.00175
O4 -0.01505 -0.24363 0.21014
O5 0.00412 0.00267 0.00140
O6 0.00029 -0.00376 0.00947
O7 0.00061 -0.00142 -0.00452
O8 0.00038 -0.00103 -0.00489
O9 -0.00040 0.00263 -0.00392
O10 -0.00012 0.00223 -0.00513
O11 -0.02375 -0.00545 0.06226
O12 -0.00079 -0.00183 0.00691
O13 0.00320 -0.00292 -0.00959
O14 -0.00621 0.00192 0.00446
O15 -0.00425 0.00492 0.00938
O16 0.00124 0.00099 0.00706
O17 0.00675 0.02244 0.40500
O18 0.00041 0.00135 -0.00611
O19 -0.00295 -0.00094 0.00315
O20 0.00070 -0.00152 0.00274
O21 0.00004 -0.00131 -0.00346
O22 0.00310 -0.00043 -0.00812
O23 -0.00039 0.00020 -0.00286
O24 -0.00045 -0.00055 -0.00431
O25 0.00319 0.00272 0.00966
O26 -0.00027 -0.00462 0.01077
O27 0.02200 -0.00237 0.05978
O28 0.00355 -0.00495 0.00750
O29 0.00049 0.00527 -0.00581
O30 -0.00159 0.00456 -0.01235
O31 0.00747 0.00410 0.00455
O32 -0.00350 -0.00210 -0.00870
O33 -0.00069 -0.00330 -0.00476
O34 -0.00072 0.00235 -0.01105
O35 -0.00248 0.00381 -0.00952
O36 -0.00200 -0.00481 0.00730
Si1 -0.00255 -0.00002 -0.01419
Si2 0.00686 -0.00445 -0.01482
Si3 0.02042 0.27815 -0.79519
Si4 -0.00064 -0.00005 -0.01088
Si5 -0.00327 -0.00127 0.00858
Si6 0.00153 0.00008 0.01040
Si7 0.00213 -0.00168 0.00530
Si8 0.00053 -0.00442 0.00555
Si9 -0.00156 -0.00442 0.01241
Si10 0.00072 -0.00424 0.01665
Si11 0.00158 0.00532 -0.01156
Si12 -0.00396 0.00483 -0.01135
Sr1 -0.02405 -0.00315 0.01947
Sr2 0.02215 -0.00807 0.01389
Sr3 0.00023 -0.00602 -0.00023
Sr4 0.00038 -0.00304 0.00366
Cd1 -0.00078 0.00200 0.00176
Cd2 0.00164 0.02316 0.00854
Pb1 0.00006 0.00519 0.00218
Pb2 -0.00271 -0.00407 -0.00484
Pb3 0.00089 -0.03656 -0.01072
Pb4 0.00011 0.00427 0.00683
Pb5 -0.03746 -0.01480 0.02740
Pb6 0.02675 0.00001 0.01826

Si3 moved by 0.00006 0.00474 -0.01423; energy -130441.267900
O1 -0.00094 0.00013 0.00141
O2 0.00119 0.00014 0.00388
O3 0.00023 0.00088 -0.00227
O4 0.01616 0.26701 -0.22230
O5 -0.00287 -0.00174 -0.00115
O6 0.00005 0.00448 -0.00894
O7 -0.00044 0.00239 0.00343
O8 -0.00120 0.00067 0.00491
O9 0.00014 -0.00170 0.00312
O10 0.00037 -0.00319 0.00595
O11 0.02215 0.00748 -0.06070
O12 0.00065 0.00162 -0.00696
O13 -0.00321 0.00189 0.00976
O14 0.00625 -0.00238 -0.00427
O15 0.00371 -0.00449 -0.00902
O16 -0.00135 -0.00069 -0.00626
O17 -0.00684 -0.01587 -0.36894
O18 0.00108 -0.00385 0.00585
O19 0.00244 0.00135 -0.00246
O20 -0.00022 0.00101 -0.00342
O21 -0.00060 0.00122 0.00279
O22 -0.00300 -0.00069 0.00786
O23 0.00121 0.00018 0.00286
O24 0.00101 0.00065 0.00500
O25 -0.00322 -0.00228 -0.00979
O26 -0.00084 0.00366 -0.01100
O27 -0.02047 0.00496 -0.05965
O28 -0.00358 0.00369 -0.00646
O29 -0.00197 -0.00281 0.00608
O30 0.00119 -0.00507 0.01193
O31 -0.00695 -0.00447 -0.00481
O32 0.00336 0.00113 0.00984
O33 0.00066 0.00434 0.00466
O34 0.00064 -0.00126 0.01141
O35 0.00291 -0.00335 0.00998
O36 0.00210 0.00409 -0.00775
Si1 0.00516 0.00091 0.01420
Si2 -0.00804 0.00295 0.01335
Si3 -0.02224 -0.31313 0.76758
Si4 0.00168 0.00208 0.01138
Si5 -0.00136 0.00251 -0.01005
Si6 -0.00039 0.00255 -0.01095
Si7 0.00252 0.00046 -0.00386
Si8 -0.00169 0.00181 -0.00502
Si9 0.00174 0.00268 -0.01360
Si10 -0.00090 0.00608 -0.01552
Si11 -0.00398 -0.00605 0.01133
Si12 0.00497 -0.00321 0.01257
Sr1 0.02380 0.00234 -0.01868
Sr2 -0.02123 0.00900 -0.01469
Sr3 -0.00095 0.00542 -0.00071
Sr4 0.00034 0.00361 -0.00271
Cd1 0.00024 -0.00139 -0.00064
Cd2 -0.00111 -0.02381 -0.00961
Pb1 -0.00008 -0.00344 -0.00324
Pb2 0.00252 0.00296 0.00517
Pb3 -0.00072 0.03782 0.01032
Pb4 -0.00009 -0.00610 -0.00581
Pb5 0.03672 0.01714 -0.02939
Pb6 -0.02670 -0.00231 -0.01601

Si5 moved by 0.01500 0.00000 0.00000; energy -130441.268611
O1 0.00031 -0.00435 0.00128
O2 0.22445 -0.07702 -0.06424
O3 -0.00489 -0.00269 -0.00624
O4 -0.00006 -0.00100 0.00003
O5 0.00679 0.00101 -0.00209
O6 -0.00213 0.00003 -0.00078
O7 0.00679 -0.00016 0.00163
O8 -0.03025 0.00186 0.00009
O9 0.00301 0.00217 -0.00077
O10 0.05742 0.01258 0.00248
O11 0.00050 0.00007 0.00071
O12 -0.00097 -0.00144 0.00036
O13 -0.01789 -0.00221 -0.02337
O14 -0.00324 0.00115 -0.00186
O15 0.00114 0.00052 -0.00041
O16 -0.00101 0.00003 0.00037
O17 0.00137 0.00061 0.00096
O18 -0.00653 -0.02279 -0.00269
O19 -0.00162 0.00093 0.00191
O20 -0.00063 -0.00051 0.00049
O21 0.00275 0.00423 -0.00263
O22 -0.00618 0.00595 0.00269
O23 -0.00453 -0.00138 -0.00182
O24 0.26224 0.12069 0.14566
O25 -0.00143 -0.00118 -0.00305
O26 0.00173 -0.00202 0.00178
O27 -0.00102 -0.00015 -0.00039
O28 -0.00121 -0.00045 0.00005
O29 -0.00351 0.00072 0.00045
O30 0.00128 -0.00279 -0.00540
O31 0.00225 0.00191 -0.00244
O32 0.06692 0.00207 -0.03828
O33 -0.00627 -0.00440 0.00066
O34 0.00112 0.00253 0.00107
O35 -0.00199 0.00492 -0.00053
O36 0.00015 0.00011 -0.00005
Si1 0.00710 0.00189 0.00229
Si2 -0.00348 -0.00106 -0.00227
Si3 -0.00033 -0.00051 -0.00110
Si4 0.00135 0.00064 -0.00008
Si5 -0.73132 -0.09589 -0.04273
Si6 0.11251 0.02065 0.02411
Si7 -0.00719 -0.00244 -0.00050
Si8 0.00383 0.00226 -0.00195
Si9 0.00323 -0.01032 0.00109
Si10 -0.00287 0.03324 0.00451
Si11 0.00206 -0.00012 0.00108
Si12 -0.00091 0.00083 0.00214
Sr1 -0.00425 -0.00126 -0.00150
Sr2 -0.00373 -0.00391 -0.00392
Sr3 0.00053 -0.00003 0.00107
Sr4 0.02015 -0.00702 0.01454
Cd1 -0.00542 0.01941 0.01224
Cd2 -0.00719 -0.00185 0.01085
Pb1 0.05332 0.01292 -0.03009
Pb2 -0.00113 -0.00017 0.00217
Pb3 -0.00228 0.00297 -0.00485
Pb4 0.01113 -0.01693 0.00259
Pb5 0.00451 0.00551 0.00482
Pb6 0.00553 0.00164 -0.00016

Si5 moved by -0.01500 0.00000 0.00000; energy -130441.268638
O1 -0.00237 0.00481 -0.00142
O2 -0.24540 0.08728 0.07234
O3 0.00455 0.00198 0.00579
O4 0.00015 0.00070 -0.00079
O5 -0.00565 -0.00005 0.00237
O6 0.00251 0.00065 0.00131
O7 -0.00662 0.00114 -0.00274
O8 0.02924 -0.00233 -0.00012
O9 -0.00321 -0.00122 -0.00005
O10 -0.05683 -0.01124 -0.00186
O11 -0.00062 0.00065 -0.00022
O12 0.00083 0.00119 -0.00032
O13 0.01805 0.00118 0.02363
O14 0.00329 -0.00158 0.00210
O15 -0.00163 -0.00019 0.00064
O16 0.00092 0.00028 0.00040
O17 -0.00124 -0.00037 -0.00098
O18 0.00795 0.02056 0.00243
O19 0.00113 -0.00041 -0.00122
O20 0.00114 -0.00001 -0.00117
O21 -0.00333 -0.00433 0.00192
O22 0.00622 -0.00694 -0.00287
O23 0.00533 0.00172 0.00178
O24 -0.24579 -0.10863 -0.13185
O25 0.00136 0.00164 0.00284
O26 -0.00288 0.00106 -0.00206
O27 0.00102 0.00142 -0.00062
O28 0.00121 -0.00081 0.00097
O29 0.00202 0.00180 -0.00019
O30 -0.00182 0.00229 0.00491
O31 -0.00174 -0.00224 0.00222
O32 -0.06824 -0.00308 0.04222
O33 0.00624 0.00547 -0.00078
O34 -0.00132 -0.00149 -0.00081
O35 0.00241 -0.00437 0.00090
O36 -0.00002 -0.00083 -0.00043
Si1 -0.00467 -0.00121 -0.00208
Si2 0.00245 -0.00059 0.00105
Si3 -0.00068 -0.00152 0.00058
Si4 -0.00034 0.00139 0.00056
Si5 0.73526 0.07172 0.01759
Si6 -0.11296 -0.01775 -0.02447
Si7 0.01183 0.00118 0.00199
Si8 -0.00500 -0.00489 0.00253
Si9 -0.00310 0.00838 -0.00219
Si10 0.00325 -0.03170 -0.00338
Si11 -0.00451 -0.00056 -0.00132
Si12 0.00192 0.00082 -0.00093
Sr1 0.00351 0.00035 0.00245
Sr2 0.00433 0.00486 0.00298
Sr3 -0.00123 -0.00050 -0.00198
Sr4 -0.01936 0.00758 -0.01343
Cd1 0.00488 -0.01883 -0.01123
Cd2 0.00787 0.00128 -0.01195
Pb1 -0.05269 -0.01075 0.02857
Pb2 0.00094 -0.00095 -0.00180
Pb3 0.00249 -0.00186 0.00443
Pb4 -0.01108 0.01515 -0.00150
Pb5 -0.00485 -0.00326 -0.00721
Pb6 -0.00513 -0.00404 0.00247

Si5 moved by -0.00264 0.01477 0.00001; energy -130441.270105
O1 -0.00328 -0.00631 0.00048
O2 -0.11874 0.10458 0.04421
O3 -0.00126 -0.00105 -0.00254
O4 -0.00089 0.00025 0.00243
O5 0.00123 -0.00026 -0.00469
O6 0.00028 -0.00050 0.00176
O7 0.00150 -0.00968 -0.00173
O8 0.00739 0.00168 0.00128
O9 0.00261 -0.01040 -0.00208
O10 -0.00734 0.22230 -0.04377
O11 0.00024 -0.00225 0.00049
O12 0.00016 -0.00251 0.00139
O13 0.00621 0.00776 0.01107
O14 -0.00109 0.00184 -0.00010
O15 0.00069 -0.00068 -0.00197
O16 -0.00023 -0.00103 -0.00048
O17 0.00049 0.00149 0.00024
O18 -0.02150 0.02294 0.00035
O19 0.00007 -0.00065 -0.00123
O20 0.00097 -0.00003 0.00159
O21 0.00186 -0.00704 0.00209
O22 0.00632 0.00524 -0.00496
O23 0.00001 -0.00295 0.00039
O24 0.06764 0.10425 0.05571
O25 -0.00062 -0.00046 -0.00129
O26 -0.00092 -0.00010 0.00139
O27 -0.00010 -0.00160 -0.00030
O28 -0.00019 0.00084 0.00072
O29 0.00021 -0.00374 -0.00085
O30 -0.01388 -0.01051 -0.01987
O31 0.00190 0.00193 0.00455
O32 -0.00873 0.06190 -0.01964
O33 -0.00113 -0.00359 -0.00080
O34 -0.00966 -0.02728 0.00432
O35 0.00849 -0.00256 0.00228
O36 0.00026 0.00006 0.00095
Si1 0.00157 0.00296 0.00222
Si2 -0.00233 0.00222 0.00281
Si3 -0.00047 0.00176 -0.00110
Si4 0.00038 0.00036 -0.00104
Si5 0.04907 -0.53196 -0.03044
Si6 -0.03237 -0.03963 -0.01413
Si7 0.00221 0.02057 -0.00305
Si8 0.00340 0.00662 0.00104
Si9 -0.01168 0.00706 0.00531
Si10 0.07376 0.06461 0.02040
Si11 -0.00119 -0.00134 -0.00138
Si12 -0.00016 0.00043 -0.00331
Sr1 -0.00689 0.01476 -0.01104
Sr2 -0.00421 0.00000 0.01545
Sr3 -0.00078 0.00472 0.00061
Sr4 -0.00403 -0.01003 0.00054
Cd1 0.00558 0.01196 0.01018
Cd2 -0.00195 0.00110 -0.01477
Pb1 0.01005 -0.00886 -0.00975
Pb2 0.00040 0.00015 0.00214
Pb3 0.00250 -0.00381 -0.00310
Pb4 -0.00712 0.01751 0.00128
Pb5 0.00360 -0.00523 0.00165
Pb6 0.00172 0.00223 -0.00189

Si5 moved by 0.00264 -0.01477 -0.00001; energy -130441.269940
O1 0.00109 0.00672 -0.00060
O2 0.11396 -0.10429 -0.04178
O3 0.00088 0.00038 0.00206
O4 0.00100 -0.00057 -0.00321
O5 -0.00008 0.00126 0.00494
O6 0.00010 0.00121 -0.00124
O7 -0.00129 0.01054 0.00059
O8 -0.00832 -0.00207 -0.00128
O9 -0.00289 0.01132 0.00129
O10 0.00454 -0.24977 0.05044
O11 -0.00035 0.00296 -0.00001
O12 -0.00032 0.00224 -0.00139
O13 -0.00620 -0.00881 -0.01102
O14 0.00118 -0.00230 0.00034
O15 -0.00118 0.00101 0.00220
O16 0.00013 0.00133 0.00124
O17 -0.00034 -0.00127 -0.00030
O18 0.02317 -0.02549 -0.00059
O19 -0.00056 0.00118 0.00192
O20 -0.00048 -0.00049 -0.00228
O21 -0.00234 0.00691 -0.00273
O22 -0.00631 -0.00642 0.00476
O23 0.00080 0.00337 -0.00039
O24 -0.06596 -0.10553 -0.05450
O25 0.00056 0.00089 0.00106
O26 -0.00021 -0.00086 -0.00164
O27 0.00010 0.00286 -0.00072
O28 0.00019 -0.00212 0.00029
O29 -0.00172 0.00618 0.00112
O30 0.01356 0.01009 0.01954
O31 -0.00142 -0.00229 -0.00478
O32 0.00819 -0.06373 0.02402
O33 0.00105 0.00460 0.00068
O34 0.00947 0.02821 -0.00405
O35 -0.00815 0.00305 -0.00190
O36 -0.00014 -0.00079 -0.00145
Si1 0.00088 -0.00229 -0.00200
Si2 0.00128 -0.00388 -0.00403
Si3 -0.00056 -0.00378 0.00062
Si4 0.00063 0.00171 0.00156
Si5 -0.04405 0.56239 0.01673
Si6 0.03374 0.04241 0.01367
Si7 0.00242 -0.02161 0.00444
Si8 -0.00444 -0.00922 -0.00047
Si9 0.01196 -0.00881 -0.00648
Si10 -0.07438 -0.06373 -0.01910
Si11 -0.00126 0.00066 0.00115
Si12 0.00120 0.00122 0.00453
Sr1 0.00617 -0.01573 0.01209
Sr2 0.00491 0.00098 -0.01661
Sr3 0.00004 -0.00528 -0.00157
Sr4 0.00474 0.01065 0.00035
Cd1 -0.00602 -0.01133 -0.00898
Cd2 0.00247 -0.00187 0.01366
Pb1 -0.01031 0.01050 0.00883
Pb2 -0.00057 -0.00126 -0.00177
Pb3 -0.00232 0.00495 0.00266
Pb4 0.00703 -0.01929 -0.00020
Pb5 -0.00398 0.00764 -0.00396
Pb6 -0.00130 -0.00456 0.00422

Si5 moved by -0.00006 -0.00474 0.01423; energy -130441.269191
O1 0.00173 0.00506 0.00375
O2 -0.03029 -0.00173 0.06098
O3 -0.00136 -0.00154 -0.00330
O4 0.00046 0.00204 -0.00433
O5 0.00177 -0.00136 -0.00488
O6 -0.00027 0.00191 -0.00439
O7 0.00083 0.00079 0.00451
O8 0.00399 -0.00266 0.00931
O9 -0.00150 0.00385 0.00374
O10 0.00200 -0.11838 0.07842
O11 0.00108 -0.00037 -0.00266
O12 0.00028 -0.00003 -0.00357
O13 -0.00659 -0.00433 0.01114
O14 -0.00058 0.00026 -0.00328
O15 -0.00020 -0.00273 -0.00455
O16 0.00175 -0.00052 -0.00219
O17 -0.00387 -0.00395 -0.00884
O18 0.01485 -0.00371 0.00480
O19 0.00001 -0.00042 -0.00085
O20 0.00075 0.00003 -0.00239
O21 -0.00351 0.00827 0.00485
O22 0.00485 -0.00704 0.00590
O23 0.00200 0.00433 0.00252
O24 0.08323 0.03217 0.12137
O25 -0.00036 -0.00051 -0.00220
O26 0.00128 0.00450 -0.01218
O27 -0.00121 -0.00013 -0.00332
O28 0.00017 -0.00044 -0.00090
O29 -0.00025 0.00213 0.00292
O30 0.00442 0.00063 0.01586
O31 0.00037 0.00153 -0.01005
O32 -0.03062 -0.04718 0.35727
O33 -0.00052 -0.00070 0.00313
O34 0.00484 0.01204 -0.00079
O35 -0.00451 0.00321 0.00294
O36 0.00230 0.00061 -0.00561
Si1 0.00227 0.00180 0.00276
Si2 -0.00297 0.00127 0.00419
Si3 -0.00054 -0.00191 0.00941
Si4 -0.00166 0.00194 0.00548
Si5 -0.00573 0.15476 -0.63402
Si6 -0.00749 0.00624 -0.02043
Si7 0.00175 -0.01104 -0.00698
Si8 -0.00315 -0.00420 -0.00584
Si9 0.00431 0.00122 -0.01217
Si10 -0.03348 -0.02640 -0.02172
Si11 -0.00079 -0.00086 0.00402
Si12 -0.00330 -0.00149 0.01121
Sr1 0.00254 -0.00990 0.00743
Sr2 -0.00325 0.02248 0.01084
Sr3 0.00102 -0.00239 0.00012
Sr4 0.01470 -0.00038 0.00923
Cd1 0.00132 0.00965 0.00473
Cd2 0.02560 -0.01814 0.02688
Pb1 -0.03763 -0.00719 -0.02092
Pb2 -0.00012 -0.00037 0.00398
Pb3 -0.00182 -0.00232 0.01057
Pb4 -0.00021 -0.00238 -0.00451
Pb5 0.00183 0.00697 -0.00129
Pb6 -0.00048 -0.00297 0.00391

Si5 moved by 0.00006 0.00474 -0.01423; energy -130441.269022
O1 -0.00386 -0.00464 -0.00392
O2 0.03423 0.00093 -0.06207
O3 0.00097 0.00083 0.00281
O4 -0.00034 -0.00230 0.00357
O5 -0.00062 0.00228 0.00511
O6 0.00070 -0.00121 0.00488
O7 -0.00064 0.00019 -0.00560
O8 -0.00491 0.00227 -0.00931
O9 0.00126 -0.00297 -0.00457
O10 -0.00216 0.11158 -0.07799
O11 -0.00119 0.00108 0.00315
O12 -0.00046 -0.00023 0.00361
O13 0.00671 0.00332 -0.01118
O14 0.00067 -0.00066 0.00353
O15 -0.00028 0.00306 0.00476
O16 -0.00186 0.00081 0.00295
O17 0.00403 0.00421 0.00882
O18 -0.01343 0.00117 -0.00506
O19 -0.00048 0.00093 0.00154
O20 -0.00028 -0.00054 0.00168
O21 0.00297 -0.00842 -0.00559
O22 -0.00475 0.00593 -0.00620
O23 -0.00118 -0.00395 -0.00255
O24 -0.08159 -0.03085 -0.12204
O25 0.00029 0.00093 0.00196
O26 -0.00246 -0.00544 0.01190
O27 0.00122 0.00139 0.00231
O28 -0.00016 -0.00081 0.00191
O29 -0.00123 0.00031 -0.00266
O30 -0.00484 -0.00109 -0.01635
O31 0.00009 -0.00183 0.00973
O32 0.03630 0.04873 -0.39480
O33 0.00047 0.00176 -0.00323
O34 -0.00501 -0.01102 0.00110
O35 0.00492 -0.00272 -0.00248
O36 -0.00219 -0.00130 0.00509
Si1 0.00017 -0.00110 -0.00252
Si2 0.00190 -0.00290 -0.00539
Si3 -0.00049 -0.00015 -0.00990
Si4 0.00269 0.00009 -0.00499
Si5 -0.00758 -0.15087 0.67463
Si6 0.00894 -0.00365 0.02002
Si7 0.00291 0.00990 0.00852
Si8 0.00203 0.00160 0.00642
Si9 -0.00418 -0.00290 0.01100
Si10 0.03337 0.02816 0.02288
Si11 -0.00168 0.00014 -0.00427
Si12 0.00438 0.00308 -0.00992
Sr1 -0.00322 0.00887 -0.00650
Sr2 0.00398 -0.02160 -0.01185
Sr3 -0.00175 0.00187 -0.00102
Sr4 -0.01379 0.00096 -0.00833
Cd1 -0.00185 -0.00899 -0.00377
Cd2 -0.02529 0.01767 -0.02830
Pb1 0.03775 0.00891 0.02001
Pb2 -0.00003 -0.00071 -0.00357
Pb3 0.00193 0.00338 -0.01091
Pb4 0.00024 0.00057 0.00559
Pb5 -0.00224 -0.00464 -0.00098
Pb6 0.00087 0.00061 -0.00167

Si6 moved by 0.01500 0.00000 0.00000; energy -130441.268562
O1 -0.00447 0.00072 0.00062
O2 0.23347 0.09206 0.08434
O3 -0.00236 0.00182 0.00238
O4 0.00038 0.00117 -0.00068
O5 -0.00070 -0.00072 -0.00315
O6 0.00185 0.00175 -0.00095
O7 0.00211 -0.00294 -0.00080
O8 0.28399 -0.10712 -0.13829
O9 -0.00350 -0.00233 -0.00003
O10 -0.00733 0.02017 0.00210
O11 0.00068 0.00019 -0.00002
O12 0.00014 -0.00022 -0.00081
O13 0.06271 -0.00277 0.01842
O14 0.00231 -0.00198 0.00220
O15 0.00027 0.00025 0.00006
O16 -0.00054 -0.00029 -0.00024
O17 0.00183 -0.00011 -0.00107
O18 0.05680 -0.02007 0.00019
O19 0.00264 0.00075 0.00144
O20 -0.00029 0.00005 -0.00184
O21 0.00130 -0.00422 0.00082
O22 -0.00740 -0.00805 -0.00395
O23 0.00117 0.00458 0.00031
O24 -0.02679 -0.00227 -0.00124
O25 0.00039 -0.00009 0.00043
O26 -0.00327 -0.00035 0.00042
O27 0.00058 0.00156 -0.00038
O28 0.00025 -0.00129 0.00049
O29 0.00077 0.00106 0.00074
O30 0.00187 0.00367 0.00443
O31 -0.00330 -0.00167 0.00103
O32 -0.02296 -0.00150 0.02149
O33 -0.00033 0.00181 0.00115
O34 0.00118 0.00857 -0.00167
O35 -0.00254 -0.00487 0.00138
O36 -0.00068 -0.00061 -0.00070
Si1 -0.00033 -0.00129 -0.00233
Si2 -0.00395 0.00049 0.00076
Si3 -0.00108 -0.00196 0.00044
Si4 0.00097 0.00178 0.00166
Si5 0.11116 -0.01260 -0.01317
Si6 -0.74203 0.07573 0.01988
Si7 0.00671 0.00416 -0.00039
Si8 0.00282 -0.00340 -0.00056
Si9 0.00481 0.01104 -0.00223
Si10 0.00124 -0.03762 -0.00156
Si11 -0.00312 -0.00007 -0.00128
Si12 0.00371 0.00053 0.00033
Sr1 0.00211 -0.00210 0.00254
Sr2 0.00494 -0.00091 -0.00316
Sr3 -0.00222 -0.00162 -0.00079
Sr4 0.01806 0.00656 -0.01567
Cd1 0.00563 0.00315 0.00250
Cd2 -0.00362 0.00287 -0.01358
Pb1 0.05566 -0.01214 0.02872
Pb2 0.00258 -0.00041 0.00052
Pb3 -0.00169 -0.00238 0.00430
Pb4 -0.02245 -0.01063 0.00112
Pb5 -0.00672 0.00508 0.00158
Pb6 -0.00346 -0.00099 0.00174

Si6 moved by -0.01500 0.00000 0.00000; energy -130441.268537
O1 0.00238 -0.00030 -0.00077
O2 -0.21221 -0.08177 -0.07513
O3 0.00196 -0.00253 -0.00288
O4 -0.00027 -0.00147 -0.00008
O5 0.00185 0.00169 0.00340
O6 -0.00147 -0.00104 0.00143
O7 -0.00188 0.00391 -0.00030
O8 -0.30585 0.11976 0.15235
O9 0.00327 0.00332 -0.00079
O10 0.00766 -0.02089 -0.00131
O11 -0.00079 0.00052 0.00051
O12 -0.00033 -0.00003 0.00086
O13 -0.06220 0.00135 -0.01479
O14 -0.00226 0.00156 -0.00195
O15 -0.00075 0.00009 0.00018
O16 0.00040 0.00060 0.00101
O17 -0.00164 0.00037 0.00105
O18 -0.05597 0.02011 -0.00065
O19 -0.00312 -0.00022 -0.00074
O20 0.00077 -0.00057 0.00116
O21 -0.00181 0.00413 -0.00153
O22 0.00758 0.00705 0.00379
O23 -0.00039 -0.00422 -0.00035
O24 0.02748 0.00228 0.00187
O25 -0.00046 0.00049 -0.00070
O26 0.00213 -0.00063 -0.00064
O27 -0.00057 -0.00030 -0.00062
O28 -0.00027 0.00003 0.00052
O29 -0.00231 0.00142 -0.00048
O30 -0.00217 -0.00415 -0.00491
O31 0.00380 0.00134 -0.00127
O32 0.02264 0.00051 -0.02030
O33 0.00025 -0.00078 -0.00127
O34 -0.00118 -0.00749 0.00194
O35 0.00293 0.00543 -0.00102
O36 0.00078 -0.00010 0.00023
Si1 0.00278 0.00197 0.00257
Si2 0.00289 -0.00214 -0.00199
Si3 0.00005 -0.00008 -0.00095
Si4 0.00007 0.00025 -0.00119
Si5 -0.11431 0.01419 0.01214
Si6 0.74464 -0.09947 -0.04698
Si7 -0.00211 -0.00539 0.00187
Si8 -0.00394 0.00080 0.00113
Si9 -0.00460 -0.01301 0.00113
Si10 -0.00192 0.03908 0.00267
Si11 0.00070 -0.00062 0.00103
Si12 -0.00267 0.00112 0.00088
Sr1 -0.00282 0.00111 -0.00153
Sr2 -0.00429 0.00178 0.00210
Sr3 0.00150 0.00108 -0.00012
Sr4 -0.01740 -0.00598 0.01676
Cd1 -0.00617 -0.00251 -0.00145
Cd2 0.00404 -0.00340 0.01242
Pb1 -0.05633 0.01436 -0.03017
Pb2 -0.00274 -0.00069 -0.00013
Pb3 0.00183 0.00350 -0.00472
Pb4 0.02247 0.00861 -0.00008
Pb5 0.00642 -0.00265 -0.00374
Pb6 0.00394 -0.00133 0.00053

Si6 moved by -0.00264 0.01477 0.00001; energy -130441.269247
O1 -0.00181 -0.00394 -0.00074
O2 0.04567 0.08097 0.02789
O3 0.00075 -0.00198 -0.00252
O4 0.00103 0.00019 0.00167
O5 0.00046 0.00029 -0.00176
O6 0.00026 -0.00008 0.00193
O7 -0.00265 -0.00327 -0.00090
O8 -0.17423 0.12997 0.09674
O9 -0.00098 -0.00366 -0.00116
O10 0.02340 0.01616 0.00246
O11 -0.00005 -0.00147 -0.00011
O12 -0.00457 -0.00263 0.00373
O13 -0.01296 0.06943 -0.05016
O14 -0.00162 0.00255 0.00236
O15 -0.00004 -0.00068 -0.00172
O16 -0.00010 -0.00122 0.00056
O17 0.00101 0.00224 0.00051
O18 -0.02279 0.26754 -0.04709
O19 -0.00092 -0.00104 -0.00257
O20 -0.00036 -0.00004 0.00187
O21 -0.00247 -0.00468 0.00105
O22 -0.00371 0.00794 -0.00309
O23 0.00351 -0.00622 0.00088
O24 0.00041 0.00252 0.00012
O25 -0.00073 0.00045 0.00009
O26 0.00017 -0.00091 0.00159
O27 0.00094 -0.00299 0.00071
O28 -0.00061 0.00121 0.00129
O29 -0.00453 -0.00852 -0.00286
O30 0.01076 -0.01250 -0.02151
O31 0.00221 0.00216 -0.00020
O32 0.00035 0.00769 0.00221
O33 0.00164 -0.00606 -0.00233
O34 0.00928 -0.03123 0.00674
O35 -0.00440 -0.00001 0.00167
O36 -0.00024 0.00107 0.00104
Si1 0.00071 0.00447 0.00283
Si2 0.00110 0.00101 0.00222
Si3 -0.00155 0.00155 -0.00084
Si4 0.00114 -0.00021 -0.00359
Si5 -0.00346 -0.03448 -0.00583
Si6 0.22050 -0.61678 -0.01876
Si7 0.00509 0.00712 0.00078
Si8 -0.00326 0.01119 0.00138
Si9 0.01214 0.00214 0.00564
Si10 -0.07772 0.07612 0.01149
Si11 0.00005 -0.00175 -0.00334
Si12 -0.00019 -0.00022 -0.00063
Sr1 -0.00182 0.00241 -0.00193
Sr2 -0.00334 -0.00261 0.00221
Sr3 -0.00013 0.00544 0.00011
Sr4 -0.00139 -0.01112 0.00584
Cd1 0.00006 0.00383 0.00261
Cd2 0.00416 0.00066 -0.00978
Pb1 -0.02877 -0.00232 -0.01838
Pb2 -0.00080 0.00056 0.00133
Pb3 -0.00161 -0.00240 -0.00400
Pb4 0.00148 0.04872 0.00418
Pb5 0.00614 -0.00601 0.01850
Pb6 0.00940 0.01344 -0.01043

Si6 moved by 0.00264 -0.01477 -0.00001; energy -130441.269046
O1 -0.00029 0.00441 0.00062
O2 -0.04351 -0.08276 -0.02762
O3 -0.00113 0.00131 0.00203
O4 -0.00092 -0.00051 -0.00245
O5 0.00068 0.00069 0.00202
O6 0.00011 0.00080 -0.00142
O7 0.00278 0.00420 -0.00019
O8 0.16424 -0.12922 -0.09163
O9 0.00070 0.00455 0.00036
O10 -0.02335 -0.01725 -0.00166
O11 -0.00006 0.00218 0.00057
O12 0.00440 0.00237 -0.00371
O13 0.01319 -0.07181 0.05228
O14 0.00170 -0.00302 -0.00211
O15 -0.00046 0.00102 0.00196
O16 0.00000 0.00152 0.00021
O17 -0.00084 -0.00203 -0.00057
O18 0.02758 -0.30221 0.05375
O19 0.00044 0.00157 0.00324
O20 0.00085 -0.00047 -0.00256
O21 0.00186 0.00458 -0.00172
O22 0.00381 -0.00911 0.00284
O23 -0.00263 0.00660 -0.00087
O24 0.00023 -0.00242 0.00059
O25 0.00067 -0.00004 -0.00033
O26 -0.00132 -0.00006 -0.00184
O27 -0.00093 0.00425 -0.00173
O28 0.00060 -0.00249 -0.00028
O29 0.00308 0.01097 0.00313
O30 -0.01123 0.01211 0.02123
O31 -0.00174 -0.00252 -0.00001
O32 -0.00044 -0.00870 -0.00119
O33 -0.00162 0.00706 0.00221
O34 -0.00925 0.03203 -0.00643
O35 0.00481 0.00046 -0.00127
O36 0.00036 -0.00179 -0.00153
Si1 0.00172 -0.00380 -0.00259
Si2 -0.00212 -0.00267 -0.00344
Si3 0.00052 -0.00357 0.00037
Si4 -0.00011 0.00227 0.00410
Si5 -0.00155 0.03607 0.00436
Si6 -0.21388 0.65398 0.00390
Si7 -0.00040 -0.00831 0.00068
Si8 0.00206 -0.01380 -0.00085
Si9 -0.01202 -0.00380 -0.00681
Si10 0.07804 -0.07557 -0.01019
Si11 -0.00249 0.00107 0.00311
Si12 0.00123 0.00188 0.00185
Sr1 0.00115 -0.00334 0.00296
Sr2 0.00406 0.00360 -0.00320
Sr3 -0.00059 -0.00599 -0.00109
Sr4 0.00215 0.01169 -0.00499
Cd1 -0.00060 -0.00327 -0.00155
Cd2 -0.00359 -0.00141 0.00875
Pb1 0.02869 0.00385 0.01734
Pb2 0.00063 -0.00168 -0.00095
Pb3 0.00177 0.00353 0.00357
Pb4 -0.00142 -0.04981 -0.00308
Pb5 -0.00659 0.00849 -0.02090
Pb6 -0.00900 -0.01571 0.01274

Si6 moved by -0.00006 -0.00474 0.01423; energy -130441.269174
O1 -0.00051 0.00232 0.00151
O2 0.03964 0.00572 0.06720
O3 -0.00055 -0.00162 -0.00432
O4 -0.00023 0.00216 -0.00450
O5 -0.00034 -0.00009 -0.00200
O6 -0.00178 0.00497 -0.01056
O7 -0.00064 0.00036 0.00201
O8 -0.08417 0.02230 0.11219
O9 0.00082 0.00188 0.00217
O10 -0.01398 -0.00110 0.00418
O11 0.00098 -0.00058 -0.00264
O12 0.00170 0.00096 -0.00471
O13 0.01176 -0.07837 0.35005
O14 -0.00044 0.00125 -0.00850
O15 -0.00016 -0.00023 -0.00141
O16 -0.00359 0.00017 -0.00290
O17 0.00353 -0.00327 -0.00913
O18 0.00564 -0.13897 0.07552
O19 0.00116 -0.00148 -0.00339
O20 -0.00096 -0.00034 -0.00155
O21 0.00231 0.00705 0.00605
O22 -0.00271 -0.00400 0.00601
O23 -0.00035 0.00240 0.00427
O24 -0.00406 -0.00190 0.00583
O25 0.00161 -0.00762 -0.01013
O26 -0.00043 0.00111 -0.00432
O27 -0.00066 0.00102 -0.00488
O28 -0.00230 0.00027 -0.00450
O29 0.00080 0.00401 0.00505
O30 -0.00396 0.00218 0.01890
O31 0.00090 0.00017 -0.00364
O32 0.00545 -0.00265 0.01400
O33 0.00054 0.00144 0.00231
O34 -0.00402 0.00849 -0.00094
O35 0.00296 0.00335 0.00207
O36 -0.00016 0.00037 -0.00147
Si1 -0.00085 0.00054 0.00879
Si2 0.00016 0.00137 0.00258
Si3 -0.00118 -0.00210 0.01048
Si4 0.00318 0.00066 0.00645
Si5 0.01408 0.00345 -0.02152
Si6 0.00949 0.19479 -0.62283
Si7 -0.00093 -0.00301 -0.00521
Si8 -0.00073 -0.00423 -0.00347
Si9 -0.00454 -0.00036 -0.01118
Si10 0.03404 -0.02837 -0.01904
Si11 0.00264 -0.00259 0.01019
Si12 0.00008 0.00046 0.00377
Sr1 0.00066 -0.00222 0.00351
Sr2 -0.00135 0.00308 -0.00180
Sr3 -0.00091 -0.00334 -0.00123
Sr4 -0.01327 0.00025 0.01131
Cd1 -0.00013 0.00070 0.00197
Cd2 -0.02472 -0.01687 0.01972
Pb1 0.02584 -0.00445 -0.01802
Pb2 0.00219 0.00108 0.00283
Pb3 0.00203 -0.00203 0.01019
Pb4 0.00205 -0.00035 -0.01117
Pb5 0.00238 0.04236 0.02078
Pb6 -0.00398 -0.01053 0.00904

Si6 moved by 0.00006 0.00474 -0.01423; energy -130441.268986
O1 -0.00160 -0.00189 -0.00166
O2 -0.03876 -0.00632 -0.06841
O3 0.00018 0.00091 0.00382
O4 0.00034 -0.00242 0.00374
O5 0.00147 0.00105 0.00226
O6 0.00220 -0.00424 0.01104
O7 0.00085 0.00060 -0.00310
O8 0.08306 -0.02190 -0.11400
O9 -0.00109 -0.00098 -0.00299
O10 0.01430 0.00011 -0.00335
O11 -0.00110 0.00129 0.00313
O12 -0.00186 -0.00121 0.00474
O13 -0.01462 0.08316 -0.38943
O14 0.00053 -0.00163 0.00867
O15 -0.00033 0.00055 0.00162
O16 0.00349 0.00012 0.00366
O17 -0.00334 0.00352 0.00907
O18 -0.00348 0.13027 -0.07647
O19 -0.00165 0.00197 0.00406
O20 0.00146 -0.00018 0.00085
O21 -0.00291 -0.00720 -0.00680
O22 0.00278 0.00288 -0.00630
O23 0.00118 -0.00202 -0.00432
O24 0.00471 0.00199 -0.00512
O25 -0.00168 0.00807 0.00990
O26 -0.00076 -0.00207 0.00405
O27 0.00067 0.00023 0.00387
O28 0.00229 -0.00150 0.00547
O29 -0.00230 -0.00159 -0.00479
O30 0.00357 -0.00265 -0.01940
O31 -0.00042 -0.00049 0.00342
O32 -0.00570 0.00172 -0.01306
O33 -0.00060 -0.00040 -0.00239
O34 0.00398 -0.00743 0.00124
O35 -0.00253 -0.00286 -0.00161
O36 0.00027 -0.00107 0.00098
Si1 0.00327 0.00017 -0.00856
Si2 -0.00117 -0.00299 -0.00378
Si3 0.00016 0.00005 -0.01096
Si4 -0.00215 0.00138 -0.00596
Si5 -0.01902 -0.00226 0.02013
Si6 -0.00433 -0.19198 0.66617
Si7 0.00561 0.00182 0.00673
Si8 -0.00043 0.00166 0.00401
Si9 0.00476 -0.00132 0.00999
Si10 -0.03428 0.03009 0.02014
Si11 -0.00512 0.00185 -0.01038
Si12 0.00099 0.00116 -0.00256
Sr1 -0.00135 0.00127 -0.00257
Sr2 0.00205 -0.00215 0.00084
Sr3 0.00018 0.00283 0.00033
Sr4 0.01376 0.00032 -0.01039
Cd1 -0.00042 -0.00008 -0.00096
Cd2 0.02549 0.01638 -0.02109
Pb1 -0.02596 0.00616 0.01712
Pb2 -0.00236 -0.00217 -0.00243
Pb3 -0.00180 0.00309 -0.01052
Pb4 -0.00202 -0.00157 0.01226
Pb5 -0.00283 -0.04020 -0.02316
Pb6 0.00436 0.00811 -0.00680

Si9 moved by 0.01500 0.00000 0.00000; energy -130441.270371
O1 0.03026 0.00225 0.00135
O2 -0.00427 -0.00113 -0.00022
O3 0.00057 0.00050 -0.00084
O4 -0.00083 -0.00044 0.00031
O5 0.00094 -0.00010 0.00070
O6 -0.00093 -0.00011 -0.00013
O7 -0.00136 -0.01469 0.01368
O8 0.00061 -0.00290 -0.00018
O9 0.15666 0.06951 0.04653
O10 -0.01250 0.00570 0.00206
O11 -0.00100 0.00108 0.00052
O12 0.00270 0.00047 -0.00042
O13 -0.00069 -0.00416 0.00028
O14 0.00020 -0.00180 -0.00100
O15 -0.00149 -0.00036 -0.00357
O16 0.00232 0.00074 -0.00043
O17 -0.00513 -0.00074 0.00171
O18 -0.01307 -0.00703 -0.00171
O19 -0.00193 0.00023 0.00002
O20 0.00122 -0.00016 -0.00014
O21 -0.01035 -0.01479 -0.00164
O22 0.05565 -0.00772 0.00840
O23 -0.01085 0.01525 -0.00040
O24 0.00202 0.00251 0.00100
O25 -0.00054 0.00098 0.00210
O26 -0.00015 -0.00059 -0.00091
O27 -0.00069 0.00034 -0.00016
O28 0.00114 -0.00159 0.00161
O29 0.19395 -0.09231 -0.04545
O30 -0.01345 0.00011 -0.00041
O31 0.00095 0.00031 0.00029
O32 0.00080 0.00196 -0.00055
O33 -0.00041 0.01485 -0.01467
O34 -0.00990 0.00002 -0.00013
O35 0.06162 -0.00158 -0.00996
O36 0.00088 0.00001 -0.00091
Si1 0.00213 0.00006 -0.00139
Si2 0.00067 -0.00118 0.00161
Si3 0.00091 -0.00122 -0.00206
Si4 -0.00123 0.00024 0.00085
Si5 0.00090 -0.01068 -0.00009
Si6 0.00522 0.01459 -0.00082
Si7 -0.00079 0.07402 -0.00975
Si8 0.00110 -0.08029 0.00996
Si9 -0.50104 0.03744 -0.00653
Si10 0.03396 0.00024 0.00096
Si11 -0.00083 0.00046 0.00064
Si12 -0.00069 0.00065 0.00019
Sr1 0.00434 0.00047 -0.01639
Sr2 0.01117 -0.01296 0.01978
Sr3 0.00987 -0.00008 -0.00059
Sr4 -0.00273 0.00013 0.00057
Cd1 -0.00650 -0.00026 -0.00029
Cd2 0.00189 0.00253 0.00130
Pb1 -0.00343 -0.00286 -0.00086
Pb2 -0.00499 -0.00068 0.00061
Pb3 0.00144 0.00110 0.00006
Pb4 0.01253 0.00043 0.00106
Pb5 0.01167 0.01291 -0.01662
Pb6 0.00150 0.00032 0.02107

Si9 moved by -0.01500 0.00000 0.00000; energy -130441.270388
O1 -0.03236 -0.00168 -0.00148
O2 0.00637 0.00057 0.00037
O3 -0.00095 -0.00118 0.00033
O4 0.00096 0.00015 -0.00107
O5 0.00019 0.00107 -0.00046
O6 0.00132 0.00080 0.00064
O7 0.00152 0.01568 -0.01478
O8 -0.00132 0.00250 0.00020
O9 -0.16737 -0.07898 -0.05254
O10 0.01289 -0.00681 -0.00130
O11 0.00088 -0.00036 -0.00003
O12 -0.00284 -0.00073 0.00046
O13 0.00078 0.00309 -0.00013
O14 -0.00010 0.00136 0.00124
O15 0.00099 0.00070 0.00379
O16 -0.00242 -0.00043 0.00117
O17 0.00529 0.00100 -0.00171
O18 0.01438 0.00442 0.00141
O19 0.00144 0.00029 0.00066
O20 -0.00073 -0.00036 -0.00055
O21 0.00970 0.01451 0.00095
O22 -0.05530 0.00351 -0.00670
O23 0.01180 -0.01502 0.00041
O24 -0.00155 -0.00245 -0.00030
O25 0.00047 -0.00053 -0.00232
O26 -0.00101 -0.00038 0.00066
O27 0.00070 0.00093 -0.00085
O28 -0.00113 0.00032 -0.00059
O29 -0.18162 0.08256 0.04111
O30 0.01308 -0.00055 0.00012
O31 -0.00049 -0.00064 -0.00052
O32 -0.00104 -0.00296 0.00170
O33 0.00037 -0.01380 0.01455
O34 0.00983 0.00122 0.00032
O35 -0.06094 0.00130 0.00674
O36 -0.00077 -0.00072 0.00042
Si1 0.00030 0.00062 0.00162
Si2 -0.00170 -0.00047 -0.00283
Si3 -0.00194 -0.00082 0.00153
Si4 0.00225 0.00177 -0.00035
Si5 -0.00542 0.01221 -0.00144
Si6 -0.00419 -0.01164 0.00022
Si7 0.00532 -0.07539 0.01102
Si8 -0.00204 0.07740 -0.00959
Si9 0.49735 -0.01183 0.01749
Si10 -0.03414 0.00121 0.00012
Si11 -0.00163 -0.00114 -0.00088
Si12 0.00174 0.00100 0.00102
Sr1 -0.00496 -0.00148 0.01757
Sr2 -0.01047 0.01398 -0.02106
Sr3 -0.01058 -0.00051 -0.00031
Sr4 0.00344 0.00035 0.00030
Cd1 0.00597 0.00091 0.00136
Cd2 -0.00135 -0.00313 -0.00235
Pb1 0.00342 0.00444 -0.00021
Pb2 0.00482 -0.00042 -0.00017
Pb3 -0.00126 0.00000 -0.00042
Pb4 -0.01254 -0.00222 -0.00006
Pb5 -0.01211 -0.01052 0.01413
Pb6 -0.00130 -0.00270 -0.01865

Si9 moved by -0.00264 0.01477 0.00001; energy -130441.268740
O1 -0.00225 -0.02270 -0.00072
O2 0.00209 -0.00267 -0.00142
O3 0.00114 -0.00148 -0.00018
O4 -0.00020 -0.00052 0.00038
O5 -0.00051 0.00018 0.00012
O6 0.00001 -0.00141 -0.00048
O7 -0.00531 -0.00766 0.01055
O8 -0.00657 -0.00784 -0.00371
O9 0.05041 0.10162 0.02167
O10 0.00807 0.00458 -0.00044
O11 -0.00062 0.00195 0.00152
O12 -0.00094 0.00175 0.00233
O13 -0.00471 -0.00210 0.00279
O14 -0.00112 0.00157 0.00078
O15 -0.00026 0.00309 -0.00106
O16 -0.00100 0.00421 0.00602
O17 -0.00045 -0.00152 0.00375
O18 -0.00260 0.00762 0.00052
O19 -0.00056 -0.00003 0.00050
O20 0.00001 -0.00180 0.00013
O21 -0.00717 -0.00945 -0.00340
O22 -0.02059 0.30819 -0.17966
O23 0.00879 -0.01749 -0.00181
O24 0.00382 -0.00788 -0.00465
O25 -0.00008 0.00472 0.00038
O26 -0.00029 -0.00227 -0.00086
O27 0.00025 0.00255 0.00027
O28 -0.00070 -0.00082 0.00147
O29 -0.11808 0.12683 0.03169
O30 -0.00071 0.00851 -0.00388
O31 0.00112 -0.00011 -0.00090
O32 0.00642 -0.00647 0.00167
O33 0.00487 -0.00988 0.01627
O34 0.00056 0.00481 0.00326
O35 -0.01356 0.07117 0.05076
O36 -0.00006 -0.00137 0.00203
Si1 0.00086 -0.00053 -0.00126
Si2 0.00023 -0.00200 -0.00141
Si3 -0.00034 -0.00281 -0.00421
Si4 0.00135 0.00146 -0.00508
Si5 -0.01214 0.00894 0.00333
Si6 0.01161 0.00406 0.00204
Si7 0.03445 0.05605 -0.00243
Si8 -0.03810 0.08134 -0.00903
Si9 0.10791 -0.71093 0.08720
Si10 -0.00660 -0.01792 -0.00495
Si11 -0.00031 0.00176 -0.00089
Si12 -0.00032 0.00369 0.00066
Sr1 -0.00045 -0.00807 -0.00529
Sr2 -0.01511 -0.01140 -0.01236
Sr3 -0.00078 0.00037 0.00618
Sr4 0.00092 0.00627 0.01358
Cd1 -0.00014 0.00729 -0.00420
Cd2 -0.00014 0.00631 -0.00083
Pb1 0.00013 0.05135 -0.00181
Pb2 -0.00014 -0.00385 0.00489
Pb3 -0.00016 0.00141 0.00066
Pb4 0.00074 0.00592 -0.00231
Pb5 0.01424 -0.01404 -0.00566
Pb6 0.00308 -0.01253 -0.01251

Si9 moved by 0.00264 -0.01477 -0.00001; energy -130441.268821
O1 0.00020 0.02315 0.00058
O2 0.00003 0.00223 0.00156
O3 -0.00153 0.00078 -0.00035
O4 0.00032 0.00024 -0.00114
O5 0.00166 0.00079 0.00010
O6 0.00038 0.00211 0.00099
O7 0.00560 0.00857 -0.01162
O8 0.00572 0.00742 0.00375
O9 -0.05429 -0.10226 -0.02408
O10 -0.00768 -0.00543 0.00124
O11 0.00050 -0.00124 -0.00104
O12 0.00077 -0.00203 -0.00231
O13 0.00478 0.00112 -0.00264
O14 0.00119 -0.00199 -0.00055
O15 -0.00023 -0.00275 0.00126
O16 0.00088 -0.00393 -0.00528
O17 0.00064 0.00180 -0.00379
O18 0.00410 -0.01002 -0.00077
O19 0.00006 0.00054 0.00017
O20 0.00048 0.00129 -0.00081
O21 0.00661 0.00921 0.00272
O22 0.02059 -0.28652 0.16052
O23 -0.00796 0.01772 0.00182
O24 -0.00326 0.00793 0.00536
O25 0.00000 -0.00430 -0.00065
O26 -0.00086 0.00131 0.00062
O27 -0.00024 -0.00131 -0.00129
O28 0.00070 -0.00042 -0.00047
O29 0.12835 -0.13092 -0.03490
O30 0.00032 -0.00895 0.00348
O31 -0.00063 -0.00021 0.00067
O32 -0.00659 0.00550 -0.00053
O33 -0.00502 0.01090 -0.01644
O34 -0.00065 -0.00371 -0.00299
O35 0.01430 -0.07176 -0.05316
O36 0.00016 0.00067 -0.00252
Si1 0.00160 0.00124 0.00153
Si2 -0.00128 0.00037 0.00022
Si3 -0.00069 0.00079 0.00372
Si4 -0.00032 0.00057 0.00560
Si5 0.00738 -0.00766 -0.00480
Si6 -0.01040 -0.00150 -0.00262
Si7 -0.03056 -0.05743 0.00375
Si8 0.03795 -0.08463 0.00942
Si9 -0.11643 0.69647 -0.06124
Si10 0.00635 0.01952 0.00602
Si11 -0.00214 -0.00248 0.00066
Si12 0.00137 -0.00206 0.00055
Sr1 -0.00021 0.00715 0.00622
Sr2 0.01581 0.01224 0.01133
Sr3 0.00007 -0.00087 -0.00708
Sr4 -0.00018 -0.00570 -0.01248
Cd1 -0.00041 -0.00667 0.00532
Cd2 0.00066 -0.00694 -0.00024
Pb1 -0.00009 -0.04937 0.00053
Pb2 -0.00003 0.00277 -0.00447
Pb3 0.00032 -0.00032 -0.00104
Pb4 -0.00072 -0.00763 0.00332
Pb5 -0.01477 0.01629 0.00347
Pb6 -0.00271 0.01033 0.01479

Si9 moved by -0.00006 -0.00474 0.01423; energy -130441.267965
O1 -0.00183 0.00107 0.00387
O2 0.00111 -0.00109 0.00272
O3 0.00045 -0.00247 -0.00458
O4 -0.00269 -0.00071 -0.00821
O5 0.00014 0.00097 -0.00213
O6 -0.00042 0.00057 -0.00404
O7 0.00440 0.00463 0.00755
O8 0.00254 -0.00075 0.00893
O9 0.01728 -0.00866 0.06141
O10 0.00247 -0.00538 0.00797
O11 0.00004 0.00277 -0.00362
O12 0.00131 0.00491 -0.01202
O13 0.00462 0.00156 0.00264
O14 -0.00164 -0.00222 -0.00786
O15 -0.00091 -0.00204 -0.00387
O16 0.00093 0.00121 -0.01060
O17 0.00319 0.00397 -0.01000
O18 -0.00061 -0.00566 0.00660
O19 -0.00081 0.00070 -0.00092
O20 0.00062 0.00000 -0.00441
O21 -0.00084 -0.00090 0.00161
O22 0.01292 -0.24000 0.21600
O23 0.00268 0.00558 0.00335
O24 -0.00085 -0.00067 0.00842
O25 0.00046 -0.00260 -0.00582
O26 -0.00028 -0.00014 -0.00432
O27 -0.00247 0.00547 -0.00720
O28 -0.00003 0.00192 -0.00523
O29 -0.01283 -0.00907 0.05609
O30 -0.00006 -0.00239 0.00676
O31 0.00240 -0.00223 -0.00846
O32 -0.00688 0.00345 0.00373
O33 -0.00339 0.00523 0.00851
O34 -0.00061 0.00085 0.00681
O35 -0.01789 0.03563 0.38506
O36 0.00041 0.00215 -0.00587
Si1 0.00129 -0.00327 0.00580
Si2 0.00066 -0.00249 0.00350
Si3 0.00165 -0.00357 0.01309
Si4 -0.00024 -0.00330 0.01657
Si5 0.00219 0.00459 -0.01166
Si6 -0.00485 0.00531 -0.00966
Si7 -0.00409 -0.00350 -0.01353
Si8 0.00947 -0.01299 -0.01376
Si9 -0.01573 0.27548 -0.77550
Si10 0.00032 0.00169 -0.00956
Si11 -0.00286 -0.00253 0.00929
Si12 0.00155 -0.00120 0.00927
Sr1 -0.02323 -0.00857 0.01685
Sr2 0.02400 -0.00218 0.01895
Sr3 -0.00062 0.00111 0.00021
Sr4 0.00031 0.02134 0.00559
Cd1 -0.00115 -0.00590 0.00101
Cd2 0.00066 -0.00392 0.00273
Pb1 -0.00160 -0.03695 -0.00674
Pb2 -0.00043 0.00386 0.00618
Pb3 0.00086 0.00418 0.00295
Pb4 -0.00122 -0.00491 -0.00414
Pb5 -0.02468 0.00021 0.01462
Pb6 0.03482 -0.01816 0.02906

Si9 moved by 0.00006 0.00474 -0.01423; energy -130441.268025
O1 -0.00031 -0.00074 -0.00396
O2 0.00099 0.00066 -0.00259
O3 -0.00084 0.00180 0.00410
O4 0.00280 0.00040 0.00745
O5 0.00101 0.00001 0.00239
O6 0.00081 0.00012 0.00453
O7 -0.00415 -0.00361 -0.00853
O8 -0.00332 0.00040 -0.00889
O9 -0.01619 0.01098 -0.06131
O10 -0.00219 0.00446 -0.00713
O11 -0.00015 -0.00205 0.00411
O12 -0.00150 -0.00519 0.01205
O13 -0.00455 -0.00261 -0.00258
O14 0.00174 0.00177 0.00812
O15 0.00044 0.00241 0.00409
O16 -0.00106 -0.00092 0.01147
O17 -0.00304 -0.00374 0.01000
O18 0.00212 0.00323 -0.00686
O19 0.00033 -0.00018 0.00162
O20 -0.00014 -0.00053 0.00370
O21 0.00022 0.00069 -0.00229
O22 -0.01390 0.26299 -0.22874
O23 -0.00173 -0.00524 -0.00333
O24 0.00137 0.00079 -0.00768
O25 -0.00055 0.00306 0.00559
O26 -0.00086 -0.00083 0.00406
O27 0.00248 -0.00420 0.00620
O28 0.00001 -0.00324 0.00625
O29 0.00949 0.01316 -0.05501
O30 -0.00038 0.00195 -0.00726
O31 -0.00194 0.00187 0.00825
O32 0.00666 -0.00443 -0.00268
O33 0.00330 -0.00421 -0.00850
O34 0.00052 0.00025 -0.00651
O35 0.01733 -0.02757 -0.35137
O36 -0.00029 -0.00291 0.00539
Si1 0.00116 0.00393 -0.00558
Si2 -0.00171 0.00082 -0.00472
Si3 -0.00269 0.00152 -0.01362
Si4 0.00127 0.00544 -0.01610
Si5 -0.00680 -0.00341 0.01021
Si6 0.00596 -0.00276 0.00915
Si7 0.00889 0.00248 0.01469
Si8 -0.01072 0.01051 0.01399
Si9 0.01851 -0.31224 0.75178
Si10 -0.00052 0.00004 0.01073
Si11 0.00042 0.00189 -0.00952
Si12 -0.00050 0.00289 -0.00805
Sr1 0.02232 0.00764 -0.01570
Sr2 -0.02374 0.00325 -0.02010
Sr3 -0.00010 -0.00168 -0.00106
Sr4 0.00041 -0.02077 -0.00469
Cd1 0.00063 0.00648 0.00002
Cd2 -0.00012 0.00332 -0.00374
Pb1 0.00156 0.03876 0.00566
Pb2 0.00026 -0.00505 -0.00582
Pb3 -0.00069 -0.00306 -0.00334
Pb4 0.00119 0.00316 0.00511
Pb5 0.02458 0.00219 -0.01695
Pb6 -0.03410 0.01583 -0.02651

Sr1 moved by 0.01500 0.00000 0.00000; energy -130441.273181
O1 -0.00140 0.00139 0.00064
O2 0.00103 0.00086 -0.00041
O3 -0.00217 -0.00101 -0.00185
O4 0.00547 0.00418 -0.00342
O5 0.00453 0.00151 -0.00140
O6 -0.00240 -0.00035 0.00029
O7 0.00918 -0.00360 -0.00335
O8 -0.00323 -0.00222 0.00062
O9 0.00338 0.00312 0.00504
O10 0.00548 0.00728 -0.00343
O11 0.00534 -0.00643 0.00329
O12 0.01057 -0.00524 0.00607
O13 -0.00084 -0.00041 -0.00038
O14 -0.00428 -0.00101 -0.00173
O15 0.00126 -0.00130 0.00158
O16 0.00020 0.00353 -0.00464
O17 -0.00128 -0.00177 0.00561
O18 -0.00411 0.00221 -0.00055
O19 -0.00206 -0.00102 0.00066
O20 -0.00016 -0.00123 -0.00089
O21 0.00276 0.00102 0.00053
O22 0.00002 -0.00420 0.00555
O23 -0.00329 0.00030 -0.00034
O24 0.00262 0.00136 0.00178
O25 -0.00122 -0.00024 -0.00015
O26 0.00315 -0.00063 -0.00070
O27 -0.00572 -0.00300 -0.00079
O28 -0.00381 -0.00347 -0.00354
O29 -0.00517 0.00439 0.00414
O30 -0.00123 0.00163 -0.00597
O31 0.01013 0.00299 0.00182
O32 0.00122 0.00115 -0.00076
O33 -0.00400 0.00126 0.00203
O34 0.00817 -0.00328 0.00542
O35 0.01484 0.00790 -0.00721
O36 0.00374 -0.00240 -0.00553
Si1 0.00580 0.00269 0.00033
Si2 -0.00421 0.00628 -0.00118
Si3 0.01172 0.01271 -0.02067
Si4 0.00411 -0.00044 0.02274
Si5 -0.00620 -0.00677 -0.00014
Si6 0.00306 0.00024 0.00044
Si7 -0.00174 -0.00594 -0.00479
Si8 0.00402 -0.00424 -0.00251
Si9 0.00473 -0.00014 -0.02443
Si10 0.01075 -0.01283 0.02106
Si11 0.00292 0.00250 0.00221
Si12 -0.00428 0.00521 0.00585
Sr1 -0.12537 -0.00610 0.00352
Sr2 -0.00342 0.00042 -0.00068
Sr3 -0.00002 0.00036 0.00026
Sr4 0.00403 0.01243 0.00155
Cd1 0.00116 -0.01007 -0.00114
Cd2 0.00004 -0.00110 -0.00120
Pb1 0.00059 0.00272 -0.00055
Pb2 -0.00115 -0.00229 0.00054
Pb3 0.00220 -0.01215 -0.00587
Pb4 0.00295 0.01280 0.00601
Pb5 0.00471 0.00136 -0.00091
Pb6 0.03683 -0.00092 0.00151

Sr1 moved by -0.01500 0.00000 0.00000; energy -130441.273192
O1 -0.00064 -0.00095 -0.00079
O2 0.00103 -0.00129 0.00055
O3 0.00179 0.00032 0.00134
O4 -0.00645 -0.00440 0.00342
O5 -0.00337 -0.00056 0.00165
O6 0.00278 0.00105 0.00019
O7 -0.00907 0.00447 0.00220
O8 0.00241 0.00185 -0.00060
O9 -0.00356 -0.00216 -0.00586
O10 -0.00535 -0.00817 0.00416
O11 -0.00558 0.00710 -0.00270
O12 -0.00943 0.00437 -0.00527
O13 0.00088 -0.00061 0.00049
O14 0.00434 0.00054 0.00193
O15 -0.00175 0.00161 -0.00135
O16 -0.00031 -0.00321 0.00537
O17 0.00143 0.00205 -0.00566
O18 0.00558 -0.00469 0.00032
O19 0.00154 0.00152 0.00001
O20 0.00070 0.00071 0.00023
O21 -0.00337 -0.00113 -0.00126
O22 0.00008 0.00309 -0.00577
O23 0.00411 0.00007 0.00035
O24 -0.00204 -0.00124 -0.00109
O25 0.00115 0.00068 -0.00010
O26 -0.00436 -0.00034 0.00048
O27 0.00572 0.00430 -0.00026
O28 0.00381 0.00221 0.00453
O29 0.00369 -0.00194 -0.00384
O30 0.00081 -0.00214 0.00557
O31 -0.00971 -0.00325 -0.00197
O32 -0.00141 -0.00208 0.00184
O33 0.00395 -0.00020 -0.00209
O34 -0.00945 0.00430 -0.00605
O35 -0.01295 -0.00672 0.00670
O36 -0.00355 0.00165 0.00507
Si1 -0.00334 -0.00205 -0.00008
Si2 0.00317 -0.00782 -0.00004
Si3 -0.01270 -0.01493 0.02046
Si4 -0.00311 0.00246 -0.02205
Si5 0.00155 0.00789 -0.00130
Si6 -0.00187 0.00238 -0.00098
Si7 0.00632 0.00476 0.00642
Si8 -0.00521 0.00163 0.00299
Si9 -0.00457 -0.00158 0.02306
Si10 -0.01089 0.01473 -0.02018
Si11 -0.00540 -0.00317 -0.00239
Si12 0.00527 -0.00358 -0.00484
Sr1 0.12437 0.00506 -0.00227
Sr2 0.00410 0.00052 -0.00030
Sr3 -0.00069 -0.00089 -0.00118
Sr4 -0.00339 -0.01180 -0.00061
Cd1 -0.00179 0.01064 0.00215
Cd2 0.00051 0.00047 0.00015
Pb1 -0.00064 -0.00098 -0.00050
Pb2 0.00096 0.00116 -0.00015
Pb3 -0.00194 0.01337 0.00553
Pb4 -0.00283 -0.01465 -0.00501
Pb5 -0.00509 0.00098 -0.00138
Pb6 -0.03624 -0.00143 0.00078

Sr1 moved by -0.00264 0.01477 0.00001; energy -130441.273308
O1 0.00310 -0.00053 -0.00420
O2 0.00354 -0.00480 0.00011
O3 0.00027 -0.00330 -0.00010
O4 -0.00291 0.01037 0.00099
O5 0.00149 -0.00613 0.00327
O6 0.00159 0.00082 -0.00234
O7 -0.00581 0.02035 0.00777
O8 -0.00149 -0.00328 0.00091
O9 0.00186 0.00821 -0.00342
O10 0.00408 -0.00189 0.00830
O11 -0.00457 0.00507 0.00395
O12 -0.00574 0.01188 -0.00336
O13 0.00027 -0.00068 0.00072
O14 -0.00055 0.00199 0.00008
O15 0.00010 -0.00236 0.00274
O16 0.00037 -0.00105 0.00371
O17 -0.00126 0.00356 0.00128
O18 0.00404 -0.00070 0.00034
O19 -0.00219 -0.00316 0.00068
O20 -0.00370 -0.00005 -0.00470
O21 -0.00246 -0.00221 -0.00785
O22 -0.00043 0.00019 0.00144
O23 -0.00094 0.00068 -0.00288
O24 -0.00064 -0.00718 0.00075
O25 -0.00046 0.00020 0.00059
O26 0.00167 -0.00104 -0.00706
O27 -0.00163 0.00294 -0.00015
O28 0.00156 0.00346 0.00316
O29 -0.00125 0.00461 0.00124
O30 0.00137 0.00233 0.00276
O31 0.00272 0.01714 0.00441
O32 -0.00079 -0.00326 0.00329
O33 0.00261 0.00274 -0.00074
O34 0.00086 0.01277 0.00032
O35 0.00286 0.01181 -0.00115
O36 -0.00299 0.00853 -0.00079
Si1 0.00305 0.00189 -0.00111
Si2 0.00094 0.01295 -0.00647
Si3 0.01096 -0.01829 -0.00444
Si4 -0.00127 -0.00500 -0.01467
Si5 -0.00246 0.01700 -0.00560
Si6 -0.00144 0.00405 -0.00136
Si7 -0.00127 -0.00090 0.02404
Si8 -0.00271 -0.00409 0.00234
Si9 0.00020 -0.00844 -0.00717
Si10 -0.01526 -0.01104 -0.01063
Si11 0.00011 -0.00410 0.00096
Si12 0.00516 -0.00329 0.02309
Sr1 0.01563 -0.10701 -0.02407
Sr2 0.00095 -0.00153 -0.00361
Sr3 0.00034 -0.00010 0.00097
Sr4 0.01187 0.01316 -0.00160
Cd1 -0.01128 0.01544 -0.00083
Cd2 -0.00093 0.00065 0.00175
Pb1 0.00124 0.00305 -0.00063
Pb2 -0.00167 0.00411 -0.00031
Pb3 -0.01233 0.00890 0.00775
Pb4 0.01301 0.00465 0.00785
Pb5 -0.00098 0.00048 -0.00266
Pb6 -0.00641 -0.01060 0.00234

Sr1 moved by 0.00264 -0.01477 -0.00001; energy -130441.273316
O1 -0.00521 0.00095 0.00409
O2 -0.00142 0.00438 0.00005
O3 -0.00068 0.00259 -0.00043
O4 0.00284 -0.01064 -0.00157
O5 -0.00033 0.00714 -0.00309
O6 -0.00118 -0.00010 0.00284
O7 0.00642 -0.02109 -0.01016
O8 0.00066 0.00293 -0.00088
O9 -0.00212 -0.00740 0.00258
O10 -0.00390 0.00137 -0.00770
O11 0.00436 -0.00478 -0.00314
O12 0.00611 -0.01233 0.00374
O13 -0.00022 -0.00032 -0.00061
O14 0.00062 -0.00238 0.00017
O15 -0.00057 0.00267 -0.00253
O16 -0.00048 0.00132 -0.00294
O17 0.00143 -0.00332 -0.00127
O18 -0.00254 -0.00168 -0.00060
O19 0.00172 0.00366 -0.00002
O20 0.00419 -0.00047 0.00401
O21 0.00190 0.00210 0.00719
O22 0.00052 -0.00125 -0.00173
O23 0.00178 -0.00033 0.00289
O24 0.00118 0.00727 0.00000
O25 0.00038 0.00021 -0.00084
O26 -0.00283 0.00007 0.00679
O27 0.00164 -0.00174 -0.00086
O28 -0.00156 -0.00470 -0.00214
O29 -0.00021 -0.00221 -0.00101
O30 -0.00178 -0.00278 -0.00321
O31 -0.00192 -0.01618 -0.00357
O32 0.00060 0.00233 -0.00218
O33 -0.00269 -0.00178 0.00065
O34 -0.00101 -0.01164 -0.00012
O35 -0.00232 -0.01135 0.00149
O36 0.00312 -0.00919 0.00033
Si1 -0.00060 -0.00115 0.00138
Si2 -0.00207 -0.01458 0.00538
Si3 -0.01193 0.01645 0.00382
Si4 0.00229 0.00708 0.01512
Si5 -0.00224 -0.01579 0.00403
Si6 0.00258 -0.00151 0.00080
Si7 0.00594 -0.00025 -0.02280
Si8 0.00157 0.00157 -0.00182
Si9 -0.00007 0.00669 0.00620
Si10 0.01505 0.01249 0.01181
Si11 -0.00255 0.00338 -0.00122
Si12 -0.00408 0.00489 -0.02178
Sr1 -0.01737 0.10671 0.02485
Sr2 -0.00027 0.00247 0.00263
Sr3 -0.00105 -0.00042 -0.00188
Sr4 -0.01098 -0.01256 0.00250
Cd1 0.01093 -0.01495 0.00189
Cd2 0.00147 -0.00130 -0.00281
Pb1 -0.00124 -0.00133 -0.00044
Pb2 0.00152 -0.00521 0.00073
Pb3 0.01236 -0.00784 -0.00803
Pb4 -0.01313 -0.00631 -0.00687
Pb5 0.00060 0.00185 0.00037
Pb6 0.00679 0.00831 -0.00007

Sr1 moved by -0.00006 -0.00474 0.01423; energy -130441.273431
O1 0.00148 -0.00201 -0.00113
O2 -0.00154 0.00286 -0.00008
O3 -0.00002 0.00128 0.00120
O4 0.00080 -0.00643 0.00851
O5 -0.00236 0.00373 0.00137
O6 0.00014 -0.00067 -0.00174
O7 -0.00062 0.00117 0.00918
O8 -0.00160 0.00000 0.00008
O9 0.00354 -0.00311 -0.01020
O10 -0.00310 0.00853 -0.00370
O11 0.00144 0.00464 0.00050
O12 0.00189 -0.00546 0.01444
O13 -0.00004 -0.00074 -0.00312
O14 0.00088 -0.00023 0.00295
O15 -0.00054 0.00342 -0.00503
O16 -0.00200 0.00351 -0.00418
O17 0.00369 0.00044 -0.00830
O18 -0.00384 0.00134 -0.00058
O19 0.00308 0.00372 0.00121
O20 -0.00256 -0.00250 -0.00211
O21 -0.00217 -0.00294 -0.00351
O22 0.00180 0.00330 -0.00549
O23 0.00073 -0.00073 -0.00111
O24 0.00258 0.00391 0.00135
O25 -0.00027 0.00015 -0.00262
O26 0.00178 -0.00270 -0.00359
O27 0.00518 0.00290 0.00030
O28 -0.00371 -0.00206 -0.00230
O29 0.00299 -0.00083 -0.00234
O30 -0.00335 0.00001 -0.00845
O31 0.00072 -0.00011 0.00968
O32 0.00037 0.00250 -0.00521
O33 -0.00018 0.00074 0.00328
O34 0.00102 -0.00548 0.01048
O35 -0.00435 -0.00639 0.01510
O36 -0.00411 -0.00269 -0.01079
Si1 -0.00181 -0.00284 0.00129
Si2 0.00032 -0.01864 0.00324
Si3 -0.02583 -0.00420 0.01875
Si4 0.01752 -0.00571 0.01516
Si5 -0.00394 -0.01565 0.00390
Si6 0.00299 -0.00154 0.00242
Si7 0.00045 0.01456 0.00988
Si8 -0.00265 0.00194 -0.00083
Si9 -0.01617 -0.00687 0.01638
Si10 0.02329 -0.00249 0.01982
Si11 0.00116 0.00247 -0.00011
Si12 0.00306 0.01714 0.01308
Sr1 0.00474 0.01118 -0.09420
Sr2 0.00019 -0.00193 0.01033
Sr3 -0.00014 0.00027 0.00506
Sr4 -0.00185 -0.00413 -0.00864
Cd1 0.00059 -0.00289 -0.00917
Cd2 0.00004 0.00026 0.00541
Pb1 -0.00069 -0.00062 0.00241
Pb2 0.00153 -0.00114 0.00232
Pb3 -0.00420 0.00778 -0.00059
Pb4 0.00376 0.00730 -0.00138
Pb5 -0.00017 -0.00018 0.00659
Pb6 0.00006 0.00287 -0.01519

Sr1 moved by 0.00006 0.00474 -0.01423; energy -130441.273414
O1 -0.00358 0.00247 0.00097
O2 0.00366 -0.00333 0.00021
O3 -0.00036 -0.00197 -0.00169
O4 -0.00106 0.00610 -0.00895
O5 0.00348 -0.00272 -0.00111
O6 0.00024 0.00136 0.00227
O7 0.00079 -0.00026 -0.01029
O8 0.00078 -0.00038 -0.00009
O9 -0.00387 0.00412 0.00949
O10 0.00324 -0.00917 0.00415
O11 -0.00181 -0.00444 0.00056
O12 -0.00147 0.00494 -0.01401
O13 0.00009 -0.00027 0.00321
O14 -0.00081 -0.00019 -0.00269
O15 0.00006 -0.00306 0.00525
O16 0.00186 -0.00318 0.00496
O17 -0.00349 -0.00020 0.00827
O18 0.00536 -0.00378 0.00030
O19 -0.00354 -0.00317 -0.00052
O20 0.00305 0.00195 0.00145
O21 0.00162 0.00285 0.00277
O22 -0.00174 -0.00443 0.00522
O23 0.00008 0.00110 0.00107
O24 -0.00203 -0.00384 -0.00068
O25 0.00020 0.00028 0.00238
O26 -0.00292 0.00170 0.00338
O27 -0.00512 -0.00166 -0.00130
O28 0.00367 0.00079 0.00334
O29 -0.00451 0.00328 0.00257
O30 0.00297 -0.00047 0.00803
O31 -0.00024 -0.00014 -0.00982
O32 -0.00056 -0.00346 0.00630
O33 0.00014 0.00026 -0.00340
O34 -0.00156 0.00659 -0.01059
O35 0.00553 0.00719 -0.01516
O36 0.00414 0.00190 0.01019
Si1 0.00423 0.00352 -0.00106
Si2 -0.00138 0.01685 -0.00441
Si3 0.02437 0.00218 -0.01909
Si4 -0.01613 0.00764 -0.01462
Si5 -0.00072 0.01696 -0.00539
Si6 -0.00186 0.00414 -0.00294
Si7 0.00420 -0.01601 -0.00833
Si8 0.00152 -0.00455 0.00139
Si9 0.01671 0.00524 -0.01758
Si10 -0.02388 0.00421 -0.01881
Si11 -0.00359 -0.00314 -0.00016
Si12 -0.00200 -0.01517 -0.01191
Sr1 -0.00528 -0.01198 0.09496
Sr2 0.00048 0.00286 -0.01130
Sr3 -0.00058 -0.00083 -0.00598
Sr4 0.00252 0.00458 0.00960
Cd1 -0.00117 0.00360 0.01018
Cd2 0.00049 -0.00088 -0.00646
Pb1 0.00069 0.00239 -0.00344
Pb2 -0.00169 0.00000 -0.00194
Pb3 0.00442 -0.00671 0.00014
Pb4 -0.00368 -0.00898 0.00250
Pb5 -0.00021 0.00252 -0.00888
Pb6 0.00027 -0.00520 0.01747

Sr3 moved by 0.01500 0.00000 0.00000; energy -130441.273276
O1 -0.01138 0.00013 -0.00017
O2 0.00202 0.00047 -0.00011
O3 -0.00345 -0.00098 -0.00411
O4 0.00091 0.00139 -0.00049
O5 -0.00381 0.00129 0.00389
O6 0.00776 -0.00160 -0.00032
O7 -0.00146 0.00080 -0.00572
O8 0.00047 -0.00062 0.00064
O9 -0.00869 -0.00455 -0.00549
O10 0.00054 -0.00041 0.00040
O11 0.00177 -0.00323 0.00346
O12 -0.00091 -0.00030 -0.00007
O13 0.00251 0.00276 0.00142
O14 0.00213 -0.00019 -0.00012
O15 0.01873 0.01186 -0.01047
O16 -0.00337 -0.00017 0.00058
O17 0.00307 0.00077 -0.00053
O18 0.00173 -0.00122 -0.00025
O19 0.00834 0.00027 0.00098
O20 -0.00401 -0.00493 -0.00422
O21 0.02137 -0.00887 0.01120
O22 -0.00267 -0.00287 0.00008
O23 0.02101 0.00732 -0.01313
O24 -0.00111 -0.00010 0.00041
O25 0.01948 -0.01110 0.01612
O26 -0.00501 0.00130 0.00270
O27 0.00239 0.00454 -0.00352
O28 0.00029 -0.00068 -0.00008
O29 -0.00838 0.00526 0.00393
O30 0.00687 0.00061 0.00004
O31 -0.00206 -0.00030 -0.00031
O32 -0.00189 -0.00030 -0.00090
O33 -0.00207 0.00032 0.00455
O34 0.00200 0.00069 0.00013
O35 -0.00193 -0.00008 0.00016
O36 -0.00179 -0.00133 -0.00002
Si1 -0.00302 -0.00402 0.01785
Si2 -0.00286 0.00374 -0.02022
Si3 -0.00495 -0.00140 0.00023
Si4 0.00215 0.00202 0.00060
Si5 -0.00145 0.00032 0.00065
Si6 -0.00128 0.00118 -0.00089
Si7 0.02209 -0.00159 0.01563
Si8 0.01716 0.00003 -0.01333
Si9 0.01032 0.00059 -0.00033
Si10 -0.00318 0.00083 0.00044
Si11 -0.00818 0.00572 0.00398
Si12 0.00922 0.00184 0.00122
Sr1 -0.00002 0.00030 0.00098
Sr2 0.00402 0.01278 0.00131
Sr3 -0.11268 0.00829 0.00064
Sr4 0.00078 0.00088 0.00105
Cd1 0.00259 0.00027 0.00052
Cd2 0.00090 -0.01258 -0.00148
Pb1 0.00331 0.00664 -0.00221
Pb2 0.02005 -0.00078 0.00090
Pb3 -0.00054 -0.00368 -0.00472
Pb4 -0.01373 -0.00110 0.00081
Pb5 -0.00019 -0.01390 -0.00453
Pb6 0.00010 -0.00230 0.00025

Sr3 moved by -0.01500 0.00000 0.00000; energy -130441.273287
O1 0.00928 0.00033 -0.00001
O2 0.00008 -0.00091 0.00024
O3 0.00304 0.00026 0.00361
O4 -0.00079 -0.00169 -0.00028
O5 0.00498 -0.00033 -0.00362
O6 -0.00740 0.00243 0.00087
O7 0.00168 0.00017 0.00462
O8 -0.00131 0.00025 -0.00063
O9 0.00838 0.00541 0.00459
O10 -0.00026 -0.00048 0.00043
O11 -0.00188 0.00394 -0.00297
O12 0.00074 0.00004 0.00012
O13 -0.00247 -0.00379 -0.00132
O14 -0.00209 -0.00024 0.00032
O15 -0.01828 -0.01068 0.00965
O16 0.00324 0.00043 0.00018
O17 -0.00291 -0.00052 0.00049
O18 -0.00028 -0.00120 0.00002
O19 -0.00882 0.00027 -0.00028
O20 0.00447 0.00448 0.00358
O21 -0.02107 0.00808 -0.01087
O22 0.00276 0.00173 -0.00033
O23 -0.02083 -0.00750 0.01418
O24 0.00167 0.00021 0.00028
O25 -0.02045 0.01241 -0.01754
O26 0.00387 -0.00222 -0.00291
O27 -0.00238 -0.00328 0.00250
O28 -0.00034 -0.00061 0.00109
O29 0.00693 -0.00285 -0.00373
O30 -0.00731 -0.00114 -0.00050
O31 0.00255 -0.00003 0.00011
O32 0.00171 -0.00063 0.00198
O33 0.00199 0.00071 -0.00465
O34 -0.00209 0.00040 0.00018
O35 0.00234 0.00054 0.00022
O36 0.00190 0.00064 -0.00045
Si1 0.00551 0.00474 -0.01762
Si2 0.00178 -0.00534 0.01894
Si3 0.00391 -0.00062 -0.00072
Si4 -0.00110 0.00003 -0.00012
Si5 -0.00321 0.00084 -0.00210
Si6 0.00244 0.00139 0.00035
Si7 -0.01742 0.00026 -0.01395
Si8 -0.01830 -0.00274 0.01408
Si9 -0.01014 -0.00221 -0.00079
Si10 0.00300 0.00082 0.00057
Si11 0.00596 -0.00635 -0.00416
Si12 -0.00819 -0.00022 -0.00004
Sr1 -0.00069 -0.00124 0.00000
Sr2 -0.00340 -0.01176 -0.00227
Sr3 0.11179 -0.00944 -0.00153
Sr4 -0.00005 -0.00035 -0.00014
Cd1 -0.00313 0.00037 0.00053
Cd2 -0.00046 0.01190 0.00042
Pb1 -0.00331 -0.00490 0.00118
Pb2 -0.02023 -0.00025 -0.00061
Pb3 0.00061 0.00477 0.00435
Pb4 0.01373 -0.00060 0.00015
Pb5 -0.00006 0.01630 0.00228
Pb6 0.00031 -0.00003 0.00205

Sr3 moved by -0.00264 0.01477 0.00001; energy -130441.273139
O1 0.00104 0.00256 0.00110
O2 0.00117 -0.00224 0.00023
O3 0.00237 0.00054 0.00549
O4 0.00033 -0.00464 0.00026
O5 -0.00074 0.00132 0.00462
O6 0.00078 0.02321 0.00702
O7 0.00244 0.00230 0.00404
O8 0.00038 -0.00159 0.00057
O9 0.00015 0.00618 -0.00160
O10 -0.00226 -0.00475 -0.00374
O11 -0.00006 -0.00237 0.00251
O12 -0.00017 -0.00135 0.00057
O13 -0.00147 -0.01006 -0.00001
O14 -0.00277 -0.00215 -0.00734
O15 0.00531 0.01172 -0.00435
O16 0.00049 -0.00181 0.00269
O17 -0.00035 -0.00689 0.00211
O18 0.00390 -0.00643 -0.00409
O19 -0.00189 0.00148 0.00594
O20 -0.00661 -0.00207 -0.00331
O21 -0.01240 0.01260 -0.00792
O22 0.00092 -0.00295 -0.00212
O23 0.00552 0.00837 -0.00557
O24 -0.00050 -0.00072 0.00114
O25 -0.01462 0.01439 -0.01519
O26 0.00340 -0.00070 -0.00319
O27 -0.00069 -0.00370 0.00291
O28 -0.00228 -0.00945 0.00073
O29 0.00114 0.00480 -0.00235
O30 0.00203 0.01264 0.00203
O31 0.00108 -0.00092 -0.00221
O32 0.00018 -0.00477 0.00118
O33 -0.00184 0.00163 0.00253
O34 -0.00035 0.00594 -0.00654
O35 0.00046 0.00011 -0.00113
O36 -0.00009 -0.00483 -0.00001
Si1 -0.00038 0.00375 -0.01810
Si2 0.00286 0.00108 -0.01221
Si3 -0.00006 0.00532 -0.00424
Si4 0.00124 0.00738 -0.00110
Si5 -0.00224 0.00568 -0.00149
Si6 -0.00042 0.00679 -0.00149
Si7 -0.00835 -0.01205 -0.00647
Si8 0.00253 -0.01187 -0.00080
Si9 -0.00151 -0.00048 0.00105
Si10 0.00036 0.00685 0.02449
Si11 0.01349 0.01660 0.01536
Si12 0.00171 0.00504 0.00307
Sr1 0.00021 -0.00034 0.00106
Sr2 0.01170 0.01332 -0.00029
Sr3 0.02803 -0.12809 0.03130
Sr4 0.00089 -0.00131 0.00123
Cd1 -0.00084 0.00175 -0.00251
Cd2 -0.01104 0.01934 -0.00314
Pb1 0.00249 0.00737 -0.00261
Pb2 -0.00413 -0.00564 -0.00151
Pb3 -0.00727 0.00025 0.01013
Pb4 0.00185 -0.00329 -0.01104
Pb5 -0.01459 0.02694 -0.00017
Pb6 -0.00054 0.00024 0.00246

Sr3 moved by 0.00264 -0.01477 -0.00001; energy -130441.273143
O1 -0.00315 -0.00213 -0.00123
O2 0.00091 0.00179 -0.00012
O3 -0.00276 -0.00124 -0.00603
O4 -0.00022 0.00434 -0.00100
O5 0.00191 -0.00035 -0.00441
O6 -0.00031 -0.02463 -0.00780
O7 -0.00225 -0.00134 -0.00510
O8 -0.00119 0.00120 -0.00059
O9 -0.00040 -0.00522 0.00079
O10 0.00253 0.00384 0.00455
O11 -0.00007 0.00314 -0.00203
O12 0.00001 0.00111 -0.00052
O13 0.00152 0.00908 0.00002
O14 0.00285 0.00173 0.00762
O15 -0.00559 -0.01136 0.00440
O16 -0.00058 0.00215 -0.00190
O17 0.00051 0.00713 -0.00207
O18 -0.00244 0.00399 0.00381
O19 0.00137 -0.00094 -0.00529
O20 0.00716 0.00153 0.00264
O21 0.01245 -0.01299 0.00783
O22 -0.00081 0.00186 0.00184
O23 -0.00475 -0.00796 0.00564
O24 0.00106 0.00081 -0.00046
O25 0.01371 -0.01356 0.01410
O26 -0.00459 -0.00029 0.00298
O27 0.00070 0.00500 -0.00390
O28 0.00230 0.00818 0.00032
O29 -0.00262 -0.00229 0.00260
O30 -0.00234 -0.01156 -0.00150
O31 -0.00061 0.00059 0.00199
O32 -0.00039 0.00383 -0.00013
O33 0.00177 -0.00060 -0.00258
O34 0.00025 -0.00479 0.00677
O35 -0.00003 0.00039 0.00156
O36 0.00019 0.00412 -0.00047
Si1 0.00281 -0.00314 0.01829
Si2 -0.00390 -0.00282 0.01108
Si3 -0.00095 -0.00738 0.00363
Si4 -0.00023 -0.00538 0.00156
Si5 -0.00240 -0.00449 0.00006
Si6 0.00157 -0.00420 0.00106
Si7 0.01297 0.01087 0.00791
Si8 -0.00355 0.00921 0.00123
Si9 0.00167 -0.00131 -0.00220
Si10 -0.00051 -0.00508 -0.02319
Si11 -0.01604 -0.01741 -0.01579
Si12 -0.00065 -0.00339 -0.00188
Sr1 -0.00089 -0.00062 -0.00010
Sr2 -0.01085 -0.01234 -0.00069
Sr3 -0.02896 0.12779 -0.03132
Sr4 -0.00018 0.00187 -0.00031
Cd1 0.00030 -0.00111 0.00355
Cd2 0.01180 -0.02017 0.00214
Pb1 -0.00253 -0.00558 0.00159
Pb2 0.00393 0.00452 0.00192
Pb3 0.00747 0.00090 -0.01058
Pb4 -0.00188 0.00163 0.01202
Pb5 0.01396 -0.02436 -0.00213
Pb6 0.00091 -0.00261 -0.00019

Sr3 moved by -0.00006 -0.00474 0.01423; energy -130441.272956
O1 -0.00077 -0.00033 -0.00117
O2 0.00057 0.00113 -0.00067
O3 -0.00414 -0.00032 -0.00810
O4 -0.00011 -0.00116 -0.00238
O5 0.00481 0.00119 -0.00761
O6 0.00104 0.00283 0.00902
O7 -0.00351 -0.00052 -0.00785
O8 0.00002 0.00208 -0.00142
O9 -0.00342 -0.00588 -0.00092
O10 -0.00083 -0.00197 -0.00017
O11 -0.00009 0.00659 -0.00382
O12 0.00062 0.00088 -0.00372
O13 0.00070 0.00532 0.00348
O14 -0.00058 -0.00326 -0.00271
O15 -0.01203 -0.01046 0.01549
O16 0.00079 0.00403 0.00058
O17 -0.00070 0.00323 0.00273
O18 0.00150 -0.00217 -0.00050
O19 -0.00004 0.00426 -0.01121
O20 -0.00142 -0.00246 0.00073
O21 0.01665 -0.01092 0.01775
O22 -0.00056 0.00018 0.00199
O23 -0.02135 -0.01268 0.02361
O24 0.00001 0.00021 -0.00207
O25 0.01585 -0.01132 0.02325
O26 -0.00087 -0.00223 0.00265
O27 -0.00026 0.00722 -0.00454
O28 -0.00034 -0.00124 0.00043
O29 0.00316 -0.00561 -0.00085
O30 0.00058 -0.00099 0.01116
O31 0.00097 -0.00139 -0.00138
O32 -0.00009 0.00163 0.00177
O33 0.00370 -0.00123 -0.00909
O34 0.00001 -0.00462 -0.00487
O35 -0.00022 -0.00131 -0.00316
O36 -0.00008 -0.00005 -0.00023
Si1 0.01154 -0.01179 0.02280
Si2 -0.01078 -0.01235 0.02214
Si3 -0.00025 -0.00692 -0.00006
Si4 0.00052 -0.00187 0.00360
Si5 -0.00095 0.00028 0.00044
Si6 0.00070 0.00004 -0.00044
Si7 0.01789 0.00560 0.01180
Si8 -0.01812 0.00447 0.01306
Si9 -0.00016 0.00529 0.00164
Si10 0.00009 0.01159 0.00216
Si11 0.00098 0.00667 0.00137
Si12 0.00173 0.00170 0.00064
Sr1 0.00015 0.00094 0.00630
Sr2 -0.00250 -0.00622 -0.01035
Sr3 -0.00134 0.07067 -0.14035
Sr4 0.00071 0.00158 0.00571
Cd1 -0.00014 -0.00317 0.00836
Cd2 0.00275 -0.00916 -0.01071
Pb1 -0.00319 -0.00771 -0.00030
Pb2 0.00070 0.00061 0.00142
Pb3 -0.00361 0.00837 0.00415
Pb4 0.00210 -0.00926 0.02688
Pb5 0.00170 -0.00932 -0.01524
Pb6 -0.00013 0.00130 0.00881

Sr3 moved by 0.00006 0.00474 -0.01423; energy -130441.272971
O1 -0.00130 0.00078 0.00103
O2 0.00151 -0.00155 0.00081
O3 0.00380 -0.00039 0.00757
O4 0.00022 0.00085 0.00160
O5 -0.00369 -0.00022 0.00782
O6 -0.00063 -0.00219 -0.00849
O7 0.00366 0.00146 0.00678
O8 -0.00083 -0.00242 0.00145
O9 0.00316 0.00675 0.00013
O10 0.00110 0.00106 0.00102
O11 -0.00005 -0.00591 0.00428
O12 -0.00078 -0.00115 0.00372
O13 -0.00067 -0.00631 -0.00334
O14 0.00064 0.00284 0.00288
O15 0.01279 0.01165 -0.01619
O16 -0.00090 -0.00373 0.00018
O17 0.00088 -0.00300 -0.00279
O18 -0.00004 -0.00027 0.00027
O19 -0.00047 -0.00384 0.01204
O20 0.00185 0.00193 -0.00145
O21 -0.01591 0.01003 -0.01742
O22 0.00065 -0.00128 -0.00223
O23 0.02050 0.01207 -0.02201
O24 0.00056 -0.00010 0.00277
O25 -0.01739 0.01276 -0.02460
O26 -0.00026 0.00126 -0.00292
O27 0.00029 -0.00600 0.00351
O28 0.00031 -0.00006 0.00056
O29 -0.00461 0.00800 0.00112
O30 -0.00103 0.00057 -0.01156
O31 -0.00049 0.00105 0.00113
O32 -0.00009 -0.00256 -0.00067
O33 -0.00372 0.00224 0.00898
O34 -0.00011 0.00561 0.00510
O35 0.00065 0.00179 0.00359
O36 0.00018 -0.00068 -0.00026
Si1 -0.00945 0.01269 -0.02270
Si2 0.01009 0.01088 -0.02343
Si3 -0.00078 0.00495 -0.00039
Si4 0.00052 0.00392 -0.00306
Si5 -0.00368 0.00089 -0.00191
Si6 0.00047 0.00251 -0.00011
Si7 -0.01311 -0.00678 -0.01033
Si8 0.01675 -0.00705 -0.01245
Si9 0.00032 -0.00701 -0.00280
Si10 -0.00026 -0.00974 -0.00122
Si11 -0.00332 -0.00729 -0.00143
Si12 -0.00066 -0.00002 0.00060
Sr1 -0.00082 -0.00186 -0.00531
Sr2 0.00313 0.00708 0.00942
Sr3 0.00127 -0.07124 0.13843
Sr4 -0.00002 -0.00106 -0.00480
Cd1 -0.00041 0.00380 -0.00730
Cd2 -0.00226 0.00859 0.00956
Pb1 0.00314 0.00942 -0.00077
Pb2 -0.00089 -0.00172 -0.00099
Pb3 0.00377 -0.00733 -0.00446
Pb4 -0.00204 0.00738 -0.02546
Pb5 -0.00202 0.01158 0.01302
Pb6 0.00049 -0.00360 -0.00649

Cd1 moved by 0.01500 0.00000 0.00000; energy -130441.273088
O1 0.00954 0.00019 0.00054
O2 -0.00172 -0.00332 -0.00270
O3 0.01744 -0.00703 0.00534
O4 -0.00262 -0.00182 -0.00063
O5 0.02829 0.01256 -0.01896
O6 -0.00152 0.00004 -0.00014
O7 0.02550 -0.01651 0.01335
O8 -0.00384 0.00017 0.00213
O9 0.00356 0.00615 -0.00481
O10 0.00066 -0.00018 0.00022
O11 -0.00722 0.00473 0.00407
O12 0.00710 0.00008 -0.00033
O13 -0.00159 -0.00127 -0.00036
O14 -0.00149 -0.00169 -0.00308
O15 -0.00319 0.00024 0.00702
O16 0.00201 0.00079 0.00036
O17 -0.00188 0.00004 0.00027
O18 -0.00085 -0.00206 0.00032
O19 -0.01279 -0.00021 0.00014
O20 0.00124 0.00002 -0.00072
O21 -0.00403 -0.00195 -0.00661
O22 0.00120 0.00025 0.00012
O23 -0.00488 0.00212 0.00489
O24 0.00937 -0.00207 -0.00041
O25 -0.00225 -0.00025 -0.00781
O26 0.00033 -0.00054 -0.00014
O27 -0.00714 -0.00418 -0.00375
O28 0.00051 -0.00041 0.00037
O29 0.00214 -0.00352 0.00511
O30 -0.00116 -0.00009 -0.00033
O31 0.00210 0.00105 0.00009
O32 0.00139 -0.00055 0.00062
O33 0.03206 0.01628 -0.01744
O34 -0.00389 0.00130 0.00001
O35 0.00336 0.00154 0.00156
O36 0.00097 -0.00020 -0.00069
Si1 0.02414 0.00428 0.01398
Si2 0.02206 -0.00245 -0.01415
Si3 0.00834 -0.00107 -0.00076
Si4 -0.00205 0.00047 0.00143
Si5 -0.00737 0.00559 0.00260
Si6 0.00647 0.00268 0.00036
Si7 -0.00519 -0.00419 0.02632
Si8 -0.00441 0.00199 -0.02513
Si9 -0.00616 -0.00184 -0.00187
Si10 0.00155 0.00075 0.00095
Si11 -0.00045 -0.00083 0.00231
Si12 -0.00102 0.00071 0.00058
Sr1 0.00116 -0.01146 -0.00225
Sr2 0.00011 -0.00079 -0.00114
Sr3 0.00250 -0.00033 -0.00032
Sr4 0.00099 -0.01124 -0.00073
Cd1 -0.13779 -0.00285 0.01556
Cd2 0.00052 0.00090 0.00036
Pb1 -0.00087 -0.00181 -0.00343
Pb2 -0.01758 -0.00064 0.00082
Pb3 0.00268 0.00559 -0.00149
Pb4 0.02249 -0.00037 0.00210
Pb5 0.00049 0.00272 -0.00027
Pb6 0.00271 0.01449 0.00650

Cd1 moved by -0.01500 0.00000 0.00000; energy -130441.273099
O1 -0.01161 0.00026 -0.00066
O2 0.00377 0.00293 0.00287
O3 -0.01673 0.00559 -0.00463
O4 0.00272 0.00149 -0.00013
O5 -0.02819 -0.01259 0.02101
O6 0.00192 0.00066 0.00065
O7 -0.02670 0.01893 -0.01613
O8 0.00302 -0.00050 -0.00209
O9 -0.00382 -0.00524 0.00400
O10 -0.00044 -0.00078 0.00059
O11 0.00714 -0.00405 -0.00364
O12 -0.00726 -0.00028 0.00041
O13 0.00164 0.00026 0.00048
O14 0.00158 0.00126 0.00330
O15 0.00268 0.00011 -0.00679
O16 -0.00211 -0.00051 0.00044
O17 0.00204 0.00020 -0.00034
O18 0.00232 -0.00037 -0.00058
O19 0.01229 0.00074 0.00051
O20 -0.00075 -0.00053 0.00004
O21 0.00345 0.00182 0.00592
O22 -0.00109 -0.00136 -0.00038
O23 0.00573 -0.00177 -0.00489
O24 -0.00884 0.00216 0.00108
O25 0.00219 0.00069 0.00756
O26 -0.00149 -0.00043 -0.00011
O27 0.00711 0.00539 0.00269
O28 -0.00048 -0.00083 0.00068
O29 -0.00362 0.00596 -0.00484
O30 0.00074 -0.00040 -0.00009
O31 -0.00162 -0.00138 -0.00031
O32 -0.00161 -0.00040 0.00042
O33 -0.03019 -0.01357 0.01551
O34 0.00379 -0.00023 0.00025
O35 -0.00293 -0.00106 -0.00114
O36 -0.00088 -0.00050 0.00023
Si1 -0.02161 -0.00369 -0.01354
Si2 -0.02312 0.00067 0.01315
Si3 -0.00936 -0.00089 0.00030
Si4 0.00308 0.00155 -0.00109
Si5 0.00294 -0.00435 -0.00400
Si6 -0.00532 -0.00011 -0.00092
Si7 0.00987 0.00303 -0.02486
Si8 0.00325 -0.00453 0.02564
Si9 0.00632 0.00013 0.00072
Si10 -0.00170 0.00099 0.00020
Si11 -0.00201 0.00012 -0.00255
Si12 0.00207 0.00092 0.00062
Sr1 -0.00179 0.01058 0.00323
Sr2 0.00058 0.00174 0.00018
Sr3 -0.00321 -0.00020 -0.00059
Sr4 -0.00036 0.01172 0.00163
Cd1 0.13672 0.00198 -0.01425
Cd2 0.00003 -0.00154 -0.00141
Pb1 0.00076 0.00353 0.00240
Pb2 0.01738 -0.00043 -0.00048
Pb3 -0.00249 -0.00448 0.00110
Pb4 -0.02249 -0.00130 -0.00114
Pb5 -0.00089 -0.00038 -0.00201
Pb6 -0.00240 -0.01674 -0.00417

Cd1 moved by -0.00264 0.01477 0.00001; energy -130441.273345
O1 -0.00358 0.00317 0.00563
O2 -0.00604 -0.00080 -0.00208
O3 -0.00957 0.01300 -0.00533
O4 0.00002 -0.00205 -0.00244
O5 0.01095 0.01348 -0.01147
O6 -0.00060 -0.00037 0.00058
O7 -0.02353 0.02269 -0.01624
O8 0.00280 0.00086 -0.00196
O9 -0.00112 -0.00451 0.00374
O10 -0.00425 -0.00934 -0.00056
O11 0.00148 0.00450 -0.00218
O12 -0.00376 0.00004 -0.00721
O13 0.00061 -0.00125 -0.00136
O14 0.00093 -0.00519 -0.00011
O15 -0.00256 0.00160 0.00355
O16 0.00010 0.00619 -0.00497
O17 0.00020 -0.00001 -0.00146
O18 -0.00015 -0.00520 0.00079
O19 0.00199 0.00234 0.00108
O20 0.00089 -0.00181 -0.00073
O21 0.00261 0.00278 0.00727
O22 0.00057 -0.00497 0.00071
O23 -0.00091 0.00190 0.00531
O24 -0.00152 0.00525 -0.00519
O25 0.00289 0.00214 0.00567
O26 -0.00027 -0.00153 0.00018
O27 0.00081 0.00616 -0.00128
O28 -0.00292 -0.00433 -0.00494
O29 -0.00089 -0.00146 0.00244
O30 -0.00062 -0.00174 0.00033
O31 -0.00006 -0.00600 0.00126
O32 -0.00370 -0.00181 -0.00777
O33 0.01338 0.01325 -0.00911
O34 -0.00001 -0.00223 0.00245
O35 0.00032 -0.00663 0.00207
O36 0.00311 -0.00411 -0.00480
Si1 -0.00928 -0.01073 -0.00560
Si2 0.00235 -0.01049 -0.00075
Si3 -0.00203 -0.00116 0.00156
Si4 -0.00031 0.00182 0.02472
Si5 0.01734 0.01467 0.01335
Si6 0.00232 0.00510 0.00138
Si7 0.00209 0.00122 -0.02193
Si8 0.00320 -0.00033 -0.01188
Si9 0.00061 0.00616 -0.00453
Si10 0.00241 0.00798 -0.00087
Si11 -0.00119 0.00411 0.00074
Si12 -0.00045 0.00577 -0.00025
Sr1 -0.01089 0.01490 0.00200
Sr2 -0.00039 0.00151 0.00049
Sr3 -0.00091 0.00117 -0.00362
Sr4 -0.01170 0.01979 -0.00271
Cd1 0.02171 -0.10195 0.06151
Cd2 0.00142 -0.00290 0.00023
Pb1 -0.00785 -0.00096 0.00859
Pb2 0.00227 -0.00266 -0.01201
Pb3 0.00218 0.00539 -0.00150
Pb4 -0.00525 -0.00731 -0.00072
Pb5 0.00052 0.00077 -0.00102
Pb6 0.01424 0.01411 0.00091

Cd1 moved by 0.00264 -0.01477 -0.00001; energy -130441.273335
O1 0.00147 -0.00272 -0.00579
O2 0.00820 0.00035 0.00223
O3 0.00989 -0.01387 0.00546
O4 0.00010 0.00175 0.00166
O5 -0.01005 -0.01231 0.01196
O6 0.00098 0.00105 -0.00009
O7 0.02217 -0.02106 0.01383
O8 -0.00366 -0.00126 0.00199
O9 0.00088 0.00547 -0.00455
O10 0.00454 0.00846 0.00140
O11 -0.00160 -0.00372 0.00266
O12 0.00358 0.00050 0.00774
O13 -0.00057 0.00024 0.00148
O14 -0.00089 0.00476 0.00032
O15 0.00204 -0.00124 -0.00325
O16 -0.00020 -0.00582 0.00570
O17 -0.00003 0.00028 0.00143
O18 0.00163 0.00276 -0.00104
O19 -0.00251 -0.00181 -0.00039
O20 -0.00040 0.00127 0.00004
O21 -0.00317 -0.00290 -0.00800
O22 -0.00048 0.00388 -0.00094
O23 0.00175 -0.00155 -0.00538
O24 0.00216 -0.00648 0.00495
O25 -0.00295 -0.00168 -0.00587
O26 -0.00087 0.00055 -0.00045
O27 -0.00080 -0.00485 0.00027
O28 0.00290 0.00305 0.00592
O29 -0.00062 0.00397 -0.00219
O30 0.00020 0.00128 -0.00073
O31 0.00057 0.00568 -0.00155
O32 0.00353 0.00088 0.00891
O33 -0.01290 -0.01220 0.00868
O34 -0.00009 0.00338 -0.00218
O35 0.00007 0.00710 -0.00159
O36 -0.00298 0.00339 0.00428
Si1 0.01167 0.01135 0.00578
Si2 -0.00321 0.00872 -0.00057
Si3 0.00100 -0.00091 -0.00206
Si4 0.00134 0.00020 -0.02403
Si5 -0.02212 -0.01360 -0.01497
Si6 -0.00117 -0.00251 -0.00193
Si7 0.00250 -0.00247 0.02342
Si8 -0.00431 -0.00235 0.01258
Si9 -0.00043 -0.00794 0.00328
Si10 -0.00260 -0.00630 0.00200
Si11 -0.00124 -0.00476 -0.00096
Si12 0.00148 -0.00409 0.00151
Sr1 0.01002 -0.01571 -0.00104
Sr2 0.00107 -0.00061 -0.00148
Sr3 0.00020 -0.00170 0.00270
Sr4 0.01263 -0.01945 0.00369
Cd1 -0.02192 0.10246 -0.05914
Cd2 -0.00089 0.00229 -0.00128
Pb1 0.00788 0.00273 -0.00968
Pb2 -0.00249 0.00161 0.01234
Pb3 -0.00202 -0.00424 0.00112
Pb4 0.00525 0.00558 0.00179
Pb5 -0.00090 0.00154 -0.00128
Pb6 -0.01363 -0.01639 0.00131

Cd1 moved by -0.00006 -0.00474 0.01423; energy -130441.272850
O1 0.00085 0.00257 -0.01015
O2 -0.00122 -0.00220 0.00037
O3 0.01295 -0.01037 0.01435
O4 0.00069 0.00087 0.00187
O5 -0.03115 -0.02025 0.03403
O6 0.00047 0.00043 -0.00194
O7 0.02059 -0.01585 0.02138
O8 -0.00049 -0.00242 0.00142
O9 0.00016 0.00743 -0.00521
O10 -0.00127 -0.00189 -0.00005
O11 0.00411 -0.00717 -0.00015
O12 -0.00178 -0.00706 0.00711
O13 0.00017 -0.00274 -0.00249
O14 0.00012 0.00328 0.00294
O15 0.00476 -0.00111 -0.00944
O16 -0.00063 -0.00491 -0.00405
O17 0.00078 -0.00120 -0.00321
O18 0.00035 -0.00120 -0.00058
O19 0.00067 -0.00093 0.00000
O20 -0.00085 0.00066 -0.00146
O21 -0.00518 -0.00154 -0.00920
O22 0.00056 -0.00042 -0.00248
O23 0.00467 -0.00017 -0.00684
O24 0.00047 -0.00284 0.00630
O25 -0.00438 -0.00230 -0.00895
O26 0.00027 0.00117 -0.00259
O27 -0.00247 -0.00633 -0.00051
O28 -0.00155 -0.00236 -0.00062
O29 -0.00049 0.00779 -0.00349
O30 -0.00101 0.00049 -0.00413
O31 0.00036 0.00281 0.00092
O32 -0.00099 -0.00212 -0.00279
O33 -0.02144 -0.01098 0.02277
O34 -0.00135 0.00400 0.00032
O35 0.00110 0.00391 0.00326
O36 0.00091 -0.00193 -0.00158
Si1 0.01657 0.00975 0.01035
Si2 -0.02003 0.00791 0.01066
Si3 -0.00158 0.00429 0.00215
Si4 0.00120 0.01050 0.00457
Si5 0.00284 0.00700 0.00261
Si6 0.00154 0.00234 0.00143
Si7 0.01344 -0.01263 0.03009
Si8 -0.01368 -0.01286 0.02232
Si9 -0.00049 -0.00777 -0.00032
Si10 0.00075 -0.00140 0.00428
Si11 0.00006 0.00038 -0.00010
Si12 0.00050 0.00052 0.00231
Sr1 0.00138 -0.00632 -0.01004
Sr2 -0.00006 0.00230 0.00587
Sr3 -0.00036 -0.00365 0.00741
Sr4 0.00330 -0.00800 -0.00952
Cd1 0.01597 0.09399 -0.14830
Cd2 0.00072 0.00131 0.00472
Pb1 -0.00342 0.00629 0.00425
Pb2 0.00244 -0.00837 0.02692
Pb3 -0.00253 -0.00686 0.00096
Pb4 0.00297 0.00258 -0.00023
Pb5 0.00048 0.00384 0.00601
Pb6 -0.00076 -0.01025 -0.01352

Cd1 moved by 0.00006 0.00474 -0.01423; energy -130441.272845
O1 -0.00296 -0.00218 0.01008
O2 0.00328 0.00176 -0.00026
O3 -0.01177 0.00897 -0.01387
O4 -0.00058 -0.00118 -0.00263
O5 0.02940 0.01978 -0.03146
O6 -0.00008 0.00027 0.00245
O7 -0.02240 0.01805 -0.02364
O8 -0.00033 0.00205 -0.00142
O9 -0.00039 -0.00654 0.00438
O10 0.00151 0.00094 0.00085
O11 -0.00419 0.00784 0.00064
O12 0.00163 0.00688 -0.00699
O13 -0.00013 0.00173 0.00257
O14 -0.00003 -0.00370 -0.00269
O15 -0.00523 0.00146 0.00970
O16 0.00052 0.00514 0.00480
O17 -0.00061 0.00145 0.00317
O18 0.00113 -0.00125 0.00031
O19 -0.00116 0.00145 0.00069
O20 0.00132 -0.00116 0.00078
O21 0.00466 0.00142 0.00847
O22 -0.00046 -0.00068 0.00222
O23 -0.00389 0.00053 0.00679
O24 0.00011 0.00282 -0.00565
O25 0.00428 0.00273 0.00873
O26 -0.00141 -0.00212 0.00235
O27 0.00247 0.00756 -0.00050
O28 0.00155 0.00111 0.00167
O29 -0.00102 -0.00537 0.00373
O30 0.00059 -0.00098 0.00369
O31 0.00012 -0.00312 -0.00113
O32 0.00079 0.00119 0.00382
O33 0.02317 0.01297 -0.02365
O34 0.00125 -0.00289 -0.00008
O35 -0.00068 -0.00345 -0.00286
O36 -0.00081 0.00122 0.00113
Si1 -0.01404 -0.00909 -0.01010
Si2 0.01889 -0.00964 -0.01183
Si3 0.00055 -0.00631 -0.00264
Si4 -0.00016 -0.00835 -0.00422
Si5 -0.00740 -0.00578 -0.00397
Si6 -0.00037 0.00026 -0.00194
Si7 -0.00924 0.01168 -0.02881
Si8 0.01295 0.01048 -0.02188
Si9 0.00066 0.00610 -0.00082
Si10 -0.00091 0.00313 -0.00310
Si11 -0.00249 -0.00109 -0.00016
Si12 0.00055 0.00110 -0.00111
Sr1 -0.00203 0.00533 0.01102
Sr2 0.00073 -0.00134 -0.00683
Sr3 -0.00036 0.00311 -0.00832
Sr4 -0.00261 0.00859 0.01036
Cd1 -0.01497 -0.09343 0.14779
Cd2 -0.00019 -0.00196 -0.00576
Pb1 0.00339 -0.00460 -0.00525
Pb2 -0.00260 0.00712 -0.02613
Pb3 0.00269 0.00797 -0.00137
Pb4 -0.00294 -0.00431 0.00131
Pb5 -0.00084 -0.00148 -0.00828
Pb6 0.00110 0.00784 0.01584

Pb1 moved by 0.01500 0.00000 0.00000; energy -130441.273518
O1 0.00239 0.00717 0.00211
O2 -0.02537 -0.00032 0.00111
O3 0.00302 -0.00022 0.00093
O4 -0.00059 -0.00057 -0.00050
O5 -0.00135 0.00083 0.00202
O6 -0.00161 -0.00110 0.00439
O7 -0.00521 0.00181 0.00079
O8 0.00720 -0.00036 0.00166
O9 -0.00048 0.00268 0.00000
O10 -0.00853 -0.01186 0.00394
O11 -0.00102 0.00025 0.00001
O12 0.00157 0.00039 -0.00021
O13 -0.02087 0.00676 0.00810
O14 0.00060 -0.00039 0.00067
O15 -0.00181 -0.00120 -0.00041
O16 0.00258 0.00026 0.00046
O17 -0.00372 -0.00047 -0.00016
O18 -0.00793 0.00862 -0.00242
O19 -0.00161 -0.00026 -0.00084
O20 0.00464 0.00014 -0.00060
O21 -0.00691 0.00020 -0.00004
O22 0.01107 -0.00379 0.00163
O23 0.00802 -0.00472 -0.00184
O24 0.00290 -0.00001 0.01401
O25 0.00047 0.00235 0.00293
O26 -0.00230 0.00166 -0.00483
O27 -0.00027 0.00026 -0.00057
O28 0.00244 0.00020 0.00307
O29 0.00409 0.00058 -0.00022
O30 -0.00515 -0.00160 -0.00049
O31 0.00128 0.00032 -0.00091
O32 -0.01321 -0.00253 -0.00176
O33 0.00558 0.00170 -0.00104
O34 -0.00210 -0.00422 0.00016
O35 0.00254 0.00043 0.00094
O36 0.00238 -0.00099 -0.00384
Si1 -0.00040 0.00079 -0.00108
Si2 0.00280 -0.00103 0.00010
Si3 0.00078 -0.00040 0.00001
Si4 -0.00520 0.00142 0.00048
Si5 0.05036 0.02026 -0.03313
Si6 0.05683 -0.01805 0.02135
Si7 0.01346 -0.00572 -0.00119
Si8 -0.02297 -0.00394 0.00144
Si9 -0.00334 -0.00123 -0.00252
Si10 0.01244 0.00379 0.00035
Si11 -0.00463 0.00133 -0.00454
Si12 -0.00230 -0.00161 0.00548
Sr1 0.00029 0.00090 0.00022
Sr2 0.00331 0.01418 0.00799
Sr3 0.00293 0.00288 -0.00273
Sr4 -0.01337 -0.00029 0.00235
Cd1 -0.00107 -0.00780 -0.00576
Cd2 0.02273 -0.00155 0.00214
Pb1 -0.08062 -0.00223 -0.01562
Pb2 -0.00200 -0.00177 -0.00006
Pb3 0.00451 0.00078 -0.00008
Pb4 0.01144 0.01291 0.00547
Pb5 0.00272 -0.01300 -0.01070
Pb6 -0.00141 -0.00263 0.00176

Pb1 moved by -0.01500 0.00000 0.00000; energy -130441.273516
O1 -0.00469 -0.00667 -0.00223
O2 0.02753 -0.00011 -0.00113
O3 -0.00340 -0.00047 -0.00142
O4 0.00070 0.00027 -0.00025
O5 0.00249 0.00014 -0.00177
O6 0.00206 0.00178 -0.00381
O7 0.00538 -0.00090 -0.00188
O8 -0.00687 -0.00028 -0.00068
O9 0.00013 -0.00190 -0.00080
O10 0.00880 0.01106 -0.00322
O11 0.00089 0.00047 0.00048
O12 -0.00174 -0.00065 0.00024
O13 0.02134 -0.00772 -0.00795
O14 -0.00048 -0.00003 -0.00043
O15 0.00132 0.00155 0.00065
O16 -0.00268 0.00001 0.00030
O17 0.00390 0.00077 0.00019
O18 0.00943 -0.01098 0.00207
O19 0.00112 0.00078 0.00153
O20 -0.00416 -0.00063 -0.00021
O21 0.00634 -0.00041 -0.00070
O22 -0.01103 0.00259 -0.00182
O23 -0.00703 0.00534 0.00187
O24 -0.00303 -0.00002 -0.01302
O25 -0.00055 -0.00188 -0.00313
O26 0.00110 -0.00266 0.00466
O27 0.00029 0.00100 -0.00042
O28 -0.00240 -0.00147 -0.00208
O29 -0.00553 0.00181 0.00049
O30 0.00475 0.00116 0.00007
O31 -0.00083 -0.00065 0.00068
O32 0.01190 0.00135 0.00278
O33 -0.00564 -0.00066 0.00099
O34 0.00202 0.00535 0.00009
O35 -0.00212 0.00000 -0.00042
O36 -0.00231 0.00026 0.00334
Si1 0.00284 -0.00011 0.00130
Si2 -0.00383 -0.00062 -0.00132
Si3 -0.00180 -0.00164 -0.00056
Si4 0.00623 0.00065 0.00006
Si5 -0.05565 -0.01943 0.03269
Si6 -0.05516 0.02030 -0.02095
Si7 -0.00875 0.00468 0.00266
Si8 0.02195 0.00116 -0.00096
Si9 0.00350 -0.00022 0.00117
Si10 -0.01263 -0.00218 0.00080
Si11 0.00200 -0.00203 0.00433
Si12 0.00352 0.00326 -0.00424
Sr1 -0.00094 -0.00184 0.00076
Sr2 -0.00247 -0.01341 -0.00904
Sr3 -0.00369 -0.00341 0.00182
Sr4 0.01409 0.00084 -0.00154
Cd1 0.00056 0.00846 0.00682
Cd2 -0.02224 0.00106 -0.00340
Pb1 0.08097 0.00505 0.01202
Pb2 0.00185 0.00067 0.00046
Pb3 -0.00435 0.00033 -0.00034
Pb4 -0.01149 -0.01455 -0.00439
Pb5 -0.00325 0.01511 0.00829
Pb6 0.00174 0.00028 0.00051

Pb1 moved by -0.00264 0.01477 0.00001; energy -130441.273366
O1 0.01030 -0.01169 -0.00481
O2 0.00534 0.00167 0.00221
O3 -0.00108 0.00035 -0.00124
O4 0.00001 0.00109 -0.00131
O5 0.00109 0.00029 -0.00058
O6 -0.00208 0.00223 0.00181
O7 0.00229 -0.00320 -0.00295
O8 -0.00443 0.01561 -0.00332
O9 -0.00326 -0.02040 0.00159
O10 -0.00111 0.00073 0.00178
O11 0.00029 -0.00054 -0.00109
O12 0.00001 -0.00077 -0.00173
O13 0.00309 0.00672 -0.00360
O14 -0.00002 -0.00038 0.00123
O15 -0.00118 -0.00262 -0.00053
O16 0.00007 -0.00233 -0.00449
O17 0.00215 0.00222 -0.00437
O18 0.00417 -0.00392 0.00181
O19 0.00003 0.00028 -0.00051
O20 0.00012 0.00186 0.00563
O21 0.00122 -0.00054 0.00014
O22 0.00051 0.02454 0.00176
O23 -0.00790 -0.01089 -0.00546
O24 0.00193 0.01503 -0.00062
O25 0.00064 -0.00424 -0.00178
O26 0.00159 0.00018 0.00236
O27 -0.00013 -0.00048 -0.00165
O28 -0.00040 0.00306 -0.00110
O29 0.00801 -0.02220 0.00175
O30 0.00045 -0.00412 0.00194
O31 0.00030 0.00046 0.00206
O32 0.00302 0.01161 -0.00013
O33 0.00070 -0.00791 -0.01098
O34 -0.00076 -0.00398 0.00029
O35 0.00165 -0.00868 0.01160
O36 -0.00001 0.00352 -0.00129
Si1 0.00123 0.00112 0.00202
Si2 -0.00074 0.00019 0.00085
Si3 -0.00059 -0.00055 0.00437
Si4 0.00111 -0.00181 0.00467
Si5 0.00013 -0.01033 -0.00583
Si6 -0.02233 -0.00057 -0.01130
Si7 -0.01560 0.01591 0.00471
Si8 -0.00604 0.04712 0.01666
Si9 -0.00291 0.04870 -0.02291
Si10 -0.00097 0.00740 -0.00122
Si11 0.00335 -0.00641 -0.00400
Si12 -0.00368 -0.00425 -0.00484
Sr1 0.00136 0.00182 -0.00016
Sr2 0.01328 0.00599 0.00910
Sr3 0.00477 0.00668 -0.00646
Sr4 0.00252 -0.00206 -0.00939
Cd1 -0.00277 -0.00064 0.00651
Cd2 -0.00322 -0.00651 0.00048
Pb1 0.01049 -0.10095 0.01191
Pb2 -0.00054 0.00459 0.00003
Pb3 -0.00015 0.00011 -0.00164
Pb4 0.01155 -0.00281 0.01085
Pb5 -0.01439 0.00963 0.00929
Pb6 -0.00246 0.00505 0.00189

Pb1 moved by 0.00264 -0.01477 -0.00001; energy -130441.273323
O1 -0.01230 0.01223 0.00460
O2 -0.00328 -0.00210 -0.00205
O3 0.00070 -0.00102 0.00077
O4 0.00009 -0.00141 0.00054
O5 0.00006 0.00069 0.00087
O6 0.00247 -0.00150 -0.00131
O7 -0.00205 0.00416 0.00178
O8 0.00384 -0.01603 0.00349
O9 0.00307 0.02131 -0.00242
O10 0.00135 -0.00180 -0.00097
O11 -0.00040 0.00125 0.00157
O12 -0.00016 0.00050 0.00173
O13 -0.00281 -0.00789 0.00365
O14 0.00011 -0.00009 -0.00100
O15 0.00068 0.00296 0.00079
O16 -0.00018 0.00262 0.00529
O17 -0.00202 -0.00202 0.00434
O18 -0.00271 0.00134 -0.00208
O19 -0.00052 0.00025 0.00121
O20 0.00037 -0.00232 -0.00632
O21 -0.00172 0.00049 -0.00083
O22 -0.00048 -0.03006 -0.00201
O23 0.00867 0.01163 0.00540
O24 -0.00155 -0.01492 0.00153
O25 -0.00071 0.00467 0.00159
O26 -0.00273 -0.00111 -0.00261
O27 0.00012 0.00174 0.00063
O28 0.00041 -0.00435 0.00207
O29 -0.00950 0.02459 -0.00151
O30 -0.00088 0.00359 -0.00239
O31 0.00018 -0.00081 -0.00228
O32 -0.00343 -0.01260 0.00117
O33 -0.00076 0.00887 0.01069
O34 0.00065 0.00507 -0.00005
O35 -0.00123 0.00921 -0.01135
O36 0.00013 -0.00427 0.00074
Si1 0.00122 -0.00045 -0.00182
Si2 -0.00029 -0.00186 -0.00209
Si3 -0.00043 -0.00147 -0.00486
Si4 -0.00010 0.00395 -0.00414
Si5 -0.00446 0.01185 0.00425
Si6 0.02346 0.00352 0.01089
Si7 0.01989 -0.01706 -0.00313
Si8 0.00497 -0.04892 -0.01575
Si9 0.00305 -0.05093 0.02193
Si10 0.00083 -0.00557 0.00240
Si11 -0.00581 0.00568 0.00382
Si12 0.00473 0.00585 0.00608
Sr1 -0.00207 -0.00273 0.00117
Sr2 -0.01273 -0.00495 -0.01015
Sr3 -0.00542 -0.00720 0.00547
Sr4 -0.00182 0.00276 0.01020
Cd1 0.00221 0.00112 -0.00545
Cd2 0.00379 0.00576 -0.00146
Pb1 -0.01078 0.10616 -0.01332
Pb2 0.00036 -0.00571 0.00031
Pb3 0.00032 0.00101 0.00124
Pb4 -0.01144 0.00090 -0.00970
Pb5 0.01420 -0.00723 -0.01167
Pb6 0.00288 -0.00734 0.00049

Pb1 moved by -0.00006 -0.00474 0.01423; energy -130441.273409
O1 -0.00766 0.00685 0.00617
O2 -0.00007 0.00137 0.00639
O3 -0.00050 -0.00226 -0.00540
O4 -0.00030 -0.00069 -0.00168
O5 0.00153 0.00050 -0.00322
O6 0.00456 0.00145 -0.00349
O7 -0.00070 -0.00053 0.00233
O8 0.00924 -0.01109 0.03558
O9 0.00010 0.00581 0.00075
O10 0.00370 0.00415 0.00419
O11 -0.00019 -0.00061 -0.00070
O12 0.00048 -0.00160 -0.00411
O13 0.00206 -0.00464 0.01642
O14 -0.00021 0.00139 -0.00720
O15 0.00008 0.00060 -0.00154
O16 0.00018 -0.00220 0.00063
O17 -0.00062 -0.00117 0.00004
O18 -0.00352 0.00444 0.00314
O19 -0.00097 -0.00037 -0.00119
O20 0.00017 0.00028 -0.00921
O21 -0.00098 0.00062 0.00257
O22 0.00056 -0.01313 0.00880
O23 0.00606 0.00983 0.00882
O24 0.00512 -0.00563 0.01514
O25 -0.00036 0.00122 -0.00251
O26 -0.00485 0.00104 -0.00403
O27 -0.00043 -0.00027 -0.00185
O28 0.00165 -0.00365 -0.00437
O29 -0.00370 0.00784 0.00213
O30 0.00033 0.00099 0.00331
O31 0.00046 0.00186 -0.00738
O32 -0.00768 -0.00629 0.01857
O33 -0.00120 -0.00309 0.00505
O34 0.00060 0.00032 0.00089
O35 -0.00054 0.00643 -0.00115
O36 -0.00101 -0.00292 -0.00590
Si1 0.00269 0.00188 0.00405
Si2 -0.00060 0.00033 0.00152
Si3 -0.00015 0.00013 0.00144
Si4 -0.00007 0.00887 0.00745
Si5 -0.03418 -0.01097 -0.02250
Si6 0.03257 -0.00909 -0.01960
Si7 0.00930 -0.00450 -0.00512
Si8 0.00309 -0.01301 -0.01551
Si9 0.00094 -0.01793 0.00000
Si10 -0.00001 -0.00400 -0.00435
Si11 -0.01096 -0.00132 0.01350
Si12 0.01005 -0.00063 0.01418
Sr1 -0.00096 -0.00139 0.00359
Sr2 0.00125 0.00595 -0.00327
Sr3 -0.00378 -0.00497 0.00107
Sr4 0.00081 -0.01006 0.02615
Cd1 -0.00220 0.00941 0.00649
Cd2 0.00158 0.00075 -0.00201
Pb1 -0.01201 0.04463 -0.08530
Pb2 0.00025 -0.00284 0.00363
Pb3 0.00026 -0.00062 0.00431
Pb4 0.00031 0.00963 -0.00644
Pb5 -0.00078 0.00509 -0.00431
Pb6 0.00119 -0.00216 0.00507

Pb1 moved by 0.00006 0.00474 -0.01423; energy -130441.273448
O1 0.00558 -0.00642 -0.00635
O2 0.00215 -0.00178 -0.00620
O3 0.00011 0.00154 0.00487
O4 0.00042 0.00041 0.00091
O5 -0.00038 0.00046 0.00348
O6 -0.00427 -0.00076 0.00399
O7 0.00089 0.00147 -0.00339
O8 -0.00839 0.01036 -0.03364
O9 -0.00039 -0.00497 -0.00152
O10 -0.00343 -0.00508 -0.00332
O11 0.00008 0.00133 0.00118
O12 -0.00065 0.00136 0.00418
O13 -0.00196 0.00362 -0.01631
O14 0.00022 -0.00179 0.00749
O15 -0.00056 -0.00028 0.00174
O16 -0.00029 0.00252 0.00009
O17 0.00079 0.00144 -0.00014
O18 0.00498 -0.00690 -0.00337
O19 0.00047 0.00089 0.00187
O20 0.00032 -0.00078 0.00862
O21 0.00040 -0.00071 -0.00327
O22 -0.00043 0.01174 -0.00909
O23 -0.00526 -0.00954 -0.00895
O24 -0.00538 0.00554 -0.01313
O25 0.00028 -0.00083 0.00223
O26 0.00380 -0.00202 0.00378
O27 0.00042 0.00152 0.00083
O28 -0.00169 0.00247 0.00542
O29 0.00226 -0.00546 -0.00183
O30 -0.00076 -0.00149 -0.00372
O31 0.00008 -0.00219 0.00719
O32 0.00732 0.00536 -0.01748
O33 0.00116 0.00413 -0.00510
O34 -0.00070 0.00077 -0.00062
O35 0.00096 -0.00589 0.00166
O36 0.00115 0.00228 0.00545
Si1 -0.00022 -0.00117 -0.00378
Si2 -0.00043 -0.00198 -0.00272
Si3 -0.00088 -0.00217 -0.00188
Si4 0.00109 -0.00697 -0.00700
Si5 0.02936 0.01218 0.02072
Si6 -0.03125 0.01170 0.01888
Si7 -0.00463 0.00332 0.00654
Si8 -0.00430 0.01027 0.01606
Si9 -0.00078 0.01631 -0.00142
Si10 -0.00015 0.00576 0.00546
Si11 0.00874 0.00061 -0.01390
Si12 -0.00923 0.00226 -0.01313
Sr1 0.00026 0.00043 -0.00266
Sr2 -0.00052 -0.00493 0.00244
Sr3 0.00310 0.00448 -0.00195
Sr4 -0.00008 0.01047 -0.02489
Cd1 0.00164 -0.00875 -0.00545
Cd2 -0.00102 -0.00148 0.00110
Pb1 0.01127 -0.04190 0.08120
Pb2 -0.00045 0.00179 -0.00323
Pb3 -0.00009 0.00173 -0.00473
Pb4 -0.00030 -0.01139 0.00744
Pb5 0.00035 -0.00268 0.00216
Pb6 -0.00079 -0.00021 -0.00284

Pb2 moved by 0.01500 0.00000 0.00000; energy -130441.273483
O1 0.00196 0.00026 -0.00011
O2 -0.00045 -0.00077 -0.00149
O3 0.00682 -0.00058 0.01058
O4 -0.00188 -0.00520 -0.00007
O5 0.01029 0.00055 -0.00449
O6 -0.00500 -0.00003 0.00087
O7 -0.00038 0.00148 -0.00282
O8 -0.00151 -0.00021 0.00074
O9 0.00209 0.00145 0.00232
O10 -0.00010 -0.00063 0.00013
O11 -0.00889 0.01072 -0.00251
O12 0.00283 0.00072 -0.00031
O13 -0.00182 -0.00455 -0.00272
O14 -0.00494 0.00079 0.00092
O15 -0.01987 0.00504 0.00098
O16 0.01162 -0.00328 -0.00077
O17 -0.00508 -0.00068 0.00146
O18 -0.00025 -0.00106 -0.00063
O19 -0.02749 -0.00004 0.00023
O20 0.00307 0.00506 0.00111
O21 -0.00258 -0.00096 0.00096
O22 0.00289 0.00019 -0.00002
O23 -0.00160 0.00109 -0.00150
O24 0.00316 -0.00019 0.00048
O25 -0.01127 -0.00584 -0.00361
O26 0.00438 -0.00295 -0.00143
O27 -0.00936 -0.01166 0.00329
O28 0.00092 0.00166 0.00124
O29 0.00103 0.00079 -0.00156
O30 -0.00366 0.00002 -0.00042
O31 0.00530 0.00066 -0.00044
O32 0.00018 0.00038 0.00190
O33 -0.00010 -0.00086 0.00167
O34 -0.00085 0.00051 -0.00028
O35 0.00163 0.00148 0.00088
O36 0.00313 0.00005 -0.00035
Si1 0.05867 0.02154 -0.03324
Si2 0.05551 -0.02028 0.02951
Si3 0.01291 0.00083 -0.00234
Si4 -0.00356 -0.00154 0.00038
Si5 -0.00335 0.00090 -0.00068
Si6 0.00324 0.00105 0.00208
Si7 -0.00002 0.00144 -0.00059
Si8 -0.00239 -0.00333 0.00159
Si9 -0.00482 -0.00181 -0.00129
Si10 0.00127 0.00086 0.00142
Si11 0.00734 -0.00431 -0.00141
Si12 -0.01479 -0.00203 0.00107
Sr1 -0.00138 -0.00227 0.00159
Sr2 0.00248 -0.01163 -0.00904
Sr3 0.01979 -0.00082 0.00040
Sr4 -0.00025 -0.00733 -0.00596
Cd1 -0.01776 -0.00040 0.00292
Cd2 0.00288 0.00228 -0.00241
Pb1 -0.00195 0.00006 -0.00043
Pb2 -0.08529 0.00053 -0.00196
Pb3 0.00915 0.01490 0.00283
Pb4 0.00444 -0.00032 0.00092
Pb5 0.00368 0.01760 0.00932
Pb6 -0.00005 0.00062 0.00111

Pb2 moved by -0.01500 0.00000 0.00000; energy -130441.273488
O1 -0.00404 0.00016 0.00004
O2 0.00253 0.00033 0.00162
O3 -0.00641 0.00008 -0.01149
O4 0.00198 0.00489 -0.00069
O5 -0.01016 0.00072 0.00400
O6 0.00539 0.00080 -0.00034
O7 0.00054 -0.00055 0.00173
O8 0.00070 -0.00016 -0.00073
O9 -0.00239 -0.00053 -0.00311
O10 0.00035 -0.00029 0.00068
O11 0.00877 -0.01010 0.00307
O12 -0.00298 -0.00092 0.00023
O13 0.00186 0.00350 0.00278
O14 0.00504 -0.00118 -0.00068
O15 0.01865 -0.00457 -0.00070
O16 -0.01164 0.00344 0.00145
O17 0.00524 0.00090 -0.00151
O18 0.00173 -0.00139 0.00035
O19 0.02697 0.00054 0.00062
O20 -0.00241 -0.00562 -0.00178
O21 0.00196 0.00087 -0.00171
O22 -0.00278 -0.00127 -0.00023
O23 0.00247 -0.00070 0.00144
O24 -0.00260 0.00029 0.00021
O25 0.01241 0.00649 0.00342
O26 -0.00566 0.00180 0.00120
O27 0.00934 0.01280 -0.00422
O28 -0.00083 -0.00282 -0.00023
O29 -0.00248 0.00166 0.00184
O30 0.00326 -0.00054 -0.00004
O31 -0.00482 -0.00105 0.00017
O32 -0.00037 -0.00134 -0.00082
O33 0.00008 0.00187 -0.00177
O34 0.00075 0.00059 0.00052
O35 -0.00121 -0.00100 -0.00046
O36 -0.00306 -0.00068 -0.00014
Si1 -0.05554 -0.02041 0.03249
Si2 -0.05711 0.01905 -0.03172
Si3 -0.01392 -0.00276 0.00188
Si4 0.00455 0.00325 0.00031
Si5 -0.00127 0.00029 -0.00078
Si6 -0.00209 0.00155 -0.00258
Si7 0.00476 -0.00261 0.00204
Si8 0.00113 0.00074 -0.00107
Si9 0.00499 0.00006 0.00010
Si10 -0.00143 0.00087 -0.00022
Si11 -0.00985 0.00350 0.00118
Si12 0.01572 0.00383 0.00014
Sr1 0.00073 0.00135 -0.00060
Sr2 -0.00166 0.01271 0.00813
Sr3 -0.02048 0.00015 -0.00111
Sr4 0.00090 0.00785 0.00687
Cd1 0.01721 0.00103 -0.00178
Cd2 -0.00228 -0.00291 0.00134
Pb1 0.00190 0.00167 -0.00062
Pb2 0.08473 -0.00286 0.00474
Pb3 -0.00890 -0.01392 -0.00324
Pb4 -0.00442 -0.00142 0.00014
Pb5 -0.00420 -0.01506 -0.01151
Pb6 0.00037 -0.00297 0.00118

Pb2 moved by -0.00264 0.01477 0.00001; energy -130441.272969
O1 -0.00116 0.00129 0.00429
O2 0.00087 -0.00032 -0.00022
O3 0.00253 0.01526 -0.00391
O4 -0.00086 -0.00532 -0.00014
O5 -0.00620 0.01613 -0.00351
O6 0.00023 -0.00115 0.00050
O7 0.00047 0.00061 0.00150
O8 0.00079 -0.00024 -0.00104
O9 -0.00054 0.00353 -0.00151
O10 -0.00037 -0.00152 -0.00081
O11 0.00392 -0.00220 0.00215
O12 -0.00129 -0.01000 0.01243
O13 -0.00023 -0.00382 -0.00128
O14 0.00131 -0.00453 -0.00198
O15 0.00140 0.01246 -0.00206
O16 -0.00631 0.07036 0.00885
O17 -0.00055 -0.00379 0.00171
O18 0.00082 -0.00222 -0.00102
O19 0.00458 0.00157 0.00180
O20 0.00864 -0.01171 -0.00236
O21 -0.00161 0.00129 0.00200
O22 -0.00061 -0.00275 -0.00489
O23 0.00196 0.00032 0.00194
O24 -0.00054 0.00068 -0.00010
O25 0.00737 0.01432 -0.00213
O26 -0.00753 -0.01076 -0.00104
O27 -0.00086 0.00221 -0.00005
O28 -0.00456 -0.01999 0.00118
O29 -0.00091 0.00408 -0.00007
O30 -0.00136 0.00178 -0.00403
O31 -0.00023 -0.01146 -0.00682
O32 0.00065 -0.00373 0.00077
O33 -0.00017 0.00104 0.00117
O34 -0.00044 0.00137 -0.00067
O35 0.00045 -0.00042 -0.00122
O36 0.00832 -0.02361 0.00167
Si1 0.00500 -0.00957 -0.00184
Si2 -0.02570 -0.00300 -0.01345
Si3 -0.00257 0.00499 -0.00141
Si4 -0.00051 0.05643 -0.02020
Si5 -0.00175 0.00133 -0.00028
Si6 0.00025 0.00249 0.00140
Si7 0.00512 -0.00489 -0.00330
Si8 -0.00316 -0.00440 -0.00379
Si9 0.00083 -0.00407 0.00305
Si10 0.00021 0.00182 0.00451
Si11 -0.01395 0.01513 0.00327
Si12 -0.00276 0.04346 0.00439
Sr1 -0.00187 0.00418 0.00111
Sr2 -0.01266 0.00873 0.01059
Sr3 -0.00417 -0.00526 -0.00112
Sr4 -0.00369 0.00062 0.00935
Cd1 0.00272 -0.00180 -0.00856
Cd2 0.00474 0.00491 -0.00593
Pb1 -0.00087 0.00594 -0.00127
Pb2 0.01693 -0.15403 0.01038
Pb3 0.01262 0.00243 0.00699
Pb4 -0.00055 -0.00139 -0.00088
Pb5 0.01401 0.00490 0.00626
Pb6 0.00378 0.00229 -0.00036

Pb2 moved by 0.00264 -0.01477 -0.00001; energy -130441.273019
O1 -0.00093 -0.00088 -0.00444
O2 0.00122 -0.00013 0.00033
O3 -0.00270 -0.01595 0.00320
O4 0.00100 0.00504 -0.00062
O5 0.00704 -0.01507 0.00353
O6 0.00012 0.00181 0.00000
O7 -0.00029 0.00036 -0.00261
O8 -0.00162 -0.00014 0.00102
O9 0.00028 -0.00260 0.00074
O10 0.00063 0.00061 0.00162
O11 -0.00403 0.00304 -0.00164
O12 0.00110 0.00969 -0.01221
O13 0.00029 0.00282 0.00137
O14 -0.00129 0.00409 0.00230
O15 -0.00217 -0.01194 0.00234
O16 0.00594 -0.06290 -0.00725
O17 0.00073 0.00409 -0.00171
O18 0.00066 -0.00023 0.00076
O19 -0.00502 -0.00104 -0.00114
O20 -0.00825 0.01119 0.00174
O21 0.00106 -0.00143 -0.00271
O22 0.00069 0.00167 0.00461
O23 -0.00116 0.00003 -0.00196
O24 0.00110 -0.00061 0.00074
O25 -0.00723 -0.01387 0.00200
O26 0.00650 0.00969 0.00083
O27 0.00089 -0.00079 -0.00096
O28 0.00450 0.01875 -0.00017
O29 -0.00057 -0.00162 0.00037
O30 0.00093 -0.00223 0.00361
O31 0.00075 0.01120 0.00675
O32 -0.00085 0.00279 0.00027
O33 0.00013 0.00001 -0.00129
O34 0.00035 -0.00025 0.00093
O35 -0.00004 0.00090 0.00166
O36 -0.00822 0.02296 -0.00216
Si1 -0.00291 0.00991 0.00214
Si2 0.02465 0.00100 0.01208
Si3 0.00151 -0.00713 0.00089
Si4 0.00157 -0.05380 0.02062
Si5 -0.00289 -0.00011 -0.00113
Si6 0.00091 0.00011 -0.00191
Si7 -0.00048 0.00374 0.00475
Si8 0.00201 0.00184 0.00432
Si9 -0.00065 0.00226 -0.00423
Si10 -0.00039 -0.00011 -0.00336
Si11 0.01179 -0.01586 -0.00362
Si12 0.00374 -0.04249 -0.00330
Sr1 0.00115 -0.00517 -0.00020
Sr2 0.01320 -0.00780 -0.01144
Sr3 0.00345 0.00482 0.00014
Sr4 0.00443 0.00008 -0.00847
Cd1 -0.00324 0.00226 0.00975
Cd2 -0.00426 -0.00558 0.00496
Pb1 0.00086 -0.00421 0.00029
Pb2 -0.01633 0.14603 -0.01062
Pb3 -0.01257 -0.00118 -0.00748
Pb4 0.00057 -0.00038 0.00196
Pb5 -0.01429 -0.00268 -0.00854
Pb6 -0.00335 -0.00467 0.00259

Pb2 moved by -0.00006 -0.00474 0.01423; energy -130441.273424
O1 -0.00147 0.00126 -0.00683
O2 0.00027 -0.00087 -0.00166
O3 0.00122 -0.00800 0.01930
O4 0.00054 0.00045 0.00028
O5 0.00584 -0.01030 0.03003
O6 -0.00039 0.00101 0.00279
O7 -0.00066 0.00271 -0.00706
O8 -0.00003 -0.00021 -0.00275
O9 0.00073 -0.00057 -0.00594
O10 -0.00023 -0.00144 -0.00069
O11 -0.00407 0.00517 0.00419
O12 0.00049 0.00663 0.00006
O13 0.00007 -0.00061 -0.00173
O14 -0.00049 -0.00074 0.00342
O15 0.00328 -0.00533 0.01847
O16 -0.00006 -0.01547 0.00877
O17 -0.00015 0.00122 0.00325
O18 0.00076 -0.00171 -0.00111
O19 -0.00012 0.00143 0.00718
O20 -0.00517 0.00615 0.00356
O21 0.00229 0.00092 -0.00450
O22 -0.00004 -0.00250 -0.00054
O23 -0.00197 0.00143 -0.00412
O24 0.00006 -0.00206 -0.00539
O25 -0.00591 -0.00657 0.01806
O26 0.00397 0.00750 0.00417
O27 0.00370 0.00529 0.00354
O28 0.00035 0.00383 0.00253
O29 -0.00182 0.00033 -0.00460
O30 0.00018 -0.00125 -0.00097
O31 -0.00053 -0.00083 0.00684
O32 -0.00068 0.00014 -0.00237
O33 0.00080 0.00297 -0.00633
O34 0.00014 0.00079 -0.00113
O35 -0.00016 -0.00144 -0.00354
O36 -0.00232 0.00558 0.00203
Si1 -0.03255 -0.00982 -0.02239
Si2 0.03247 -0.00997 -0.02160
Si3 -0.00055 -0.00521 -0.00544
Si4 0.00134 -0.01554 -0.00320
Si5 -0.00058 0.00254 0.00364
Si6 0.00083 0.00207 0.00206
Si7 -0.00289 -0.00290 0.01167
Si8 0.00469 -0.00305 0.01094
Si9 0.00052 0.00484 0.00583
Si10 -0.00004 0.00142 0.00267
Si11 0.00543 -0.00456 -0.00569
Si12 0.00317 -0.01522 -0.01194
Sr1 0.00053 -0.00229 0.00221
Sr2 -0.00102 0.00516 -0.00174
Sr3 0.00036 -0.00010 0.00035
Sr4 -0.00259 0.00981 0.00535
Cd1 0.00044 -0.01054 0.02578
Cd2 -0.00258 -0.00366 0.00200
Pb1 0.00015 -0.00092 0.00308
Pb2 -0.00330 0.05658 -0.07919
Pb3 -0.00161 0.00662 -0.00816
Pb4 0.00004 -0.00211 0.00503
Pb5 0.00070 0.00565 -0.00230
Pb6 -0.00140 -0.00374 0.00385

Pb2 moved by 0.00006 0.00474 -0.01423; energy -130441.273395
O1 -0.00063 -0.00082 0.00662
O2 0.00184 0.00044 0.00180
O3 -0.00055 0.00765 -0.02132
O4 -0.00044 -0.00074 -0.00106
O5 -0.00614 0.01171 -0.03162
O6 0.00079 -0.00032 -0.00228
O7 0.00089 -0.00179 0.00596
O8 -0.00080 -0.00016 0.00277
O9 -0.00096 0.00143 0.00510
O10 0.00049 0.00054 0.00152
O11 0.00397 -0.00446 -0.00375
O12 -0.00065 -0.00694 -0.00015
O13 -0.00002 -0.00035 0.00187
O14 0.00055 0.00031 -0.00320
O15 -0.00387 0.00565 -0.01831
O16 -0.00004 0.01579 -0.00802
O17 0.00032 -0.00092 -0.00330
O18 0.00072 -0.00073 0.00086
O19 -0.00036 -0.00093 -0.00659
O20 0.00561 -0.00663 -0.00419
O21 -0.00279 -0.00102 0.00381
O22 0.00013 0.00139 0.00034
O23 0.00274 -0.00106 0.00411
O24 0.00051 0.00220 0.00613
O25 0.00600 0.00701 -0.01833
O26 -0.00509 -0.00837 -0.00437
O27 -0.00372 -0.00401 -0.00462
O28 -0.00032 -0.00498 -0.00155
O29 0.00032 0.00207 0.00484
O30 -0.00058 0.00075 0.00061
O31 0.00101 0.00043 -0.00710
O32 0.00049 -0.00105 0.00349
O33 -0.00088 -0.00199 0.00621
O34 -0.00023 0.00029 0.00140
O35 0.00058 0.00191 0.00394
O36 0.00237 -0.00616 -0.00254
Si1 0.03522 0.01051 0.02301
Si2 -0.03374 0.00833 0.02071
Si3 -0.00048 0.00315 0.00499
Si4 -0.00033 0.01737 0.00405
Si5 -0.00410 -0.00139 -0.00512
Si6 0.00032 0.00051 -0.00263
Si7 0.00742 0.00171 -0.01015
Si8 -0.00574 0.00047 -0.01034
Si9 -0.00034 -0.00646 -0.00697
Si10 -0.00014 0.00031 -0.00157
Si11 -0.00786 0.00383 0.00545
Si12 -0.00207 0.01684 0.01301
Sr1 -0.00122 0.00138 -0.00120
Sr2 0.00176 -0.00428 0.00064
Sr3 -0.00109 -0.00035 -0.00137
Sr4 0.00334 -0.00934 -0.00442
Cd1 -0.00100 0.01134 -0.02513
Cd2 0.00308 0.00298 -0.00306
Pb1 -0.00014 0.00260 -0.00414
Pb2 0.00344 -0.05859 0.08302
Pb3 0.00180 -0.00547 0.00778
Pb4 -0.00003 0.00037 -0.00397
Pb5 -0.00117 -0.00342 -0.00014
Pb6 0.00180 0.00143 -0.00152

Pb5 moved by 0.01500 0.00000 0.00000; energy -130441.273341
O1 -0.00331 -0.00129 0.00032
O2 0.00153 -0.00172 -0.00017
O3 0.00255 0.00062 -0.00024
O4 0.00047 -0.00595 0.00893
O5 -0.00360 0.00074 -0.00012
O6 0.00456 0.00233 0.00265
O7 -0.00156 0.00020 -0.00050
O8 0.00381 -0.00022 -0.00044
O9 -0.00712 -0.00444 -0.00022
O10 -0.00491 -0.00524 -0.00506
O11 -0.00571 0.00538 0.00646
O12 -0.00034 0.00163 -0.00727
O13 0.01170 0.00634 0.00313
O14 0.00238 0.00269 -0.00193
O15 -0.00662 0.00227 0.00324
O16 -0.00731 -0.00495 -0.00660
O17 0.02544 0.00800 -0.00113
O18 0.00813 -0.00560 -0.00608
O19 0.00098 0.00186 0.00029
O20 -0.00094 0.00186 -0.00061
O21 -0.00234 -0.00044 -0.00187
O22 -0.00879 0.00197 0.00757
O23 0.00476 0.00130 -0.00055
O24 -0.00301 -0.00112 -0.00005
O25 0.01040 -0.00511 -0.00467
O26 -0.00475 -0.00319 0.00165
O27 0.00705 0.00551 0.00614
O28 0.00272 0.01098 -0.00585
O29 0.00177 -0.00789 0.00595
O30 0.01862 -0.00388 -0.00313
O31 -0.00160 -0.00028 -0.00065
O32 -0.00643 -0.00289 -0.00296
O33 0.00132 -0.00112 0.00181
O34 0.00061 0.00581 -0.00898
O35 0.00005 -0.00175 0.00699
O36 -0.00766 0.00419 -0.00033
Si1 -0.00480 -0.00607 -0.00160
Si2 0.00446 -0.00537 -0.00390
Si3 0.00170 -0.00345 -0.04020
Si4 0.01663 -0.01443 0.02309
Si5 0.00232 0.00530 0.00303
Si6 -0.00601 0.00656 0.00404
Si7 0.00764 0.00186 0.00087
Si8 -0.00427 0.00741 -0.00126
Si9 0.01200 0.01582 -0.02071
Si10 0.00128 0.00404 0.03803
Si11 -0.00813 -0.01433 -0.00003
Si12 0.00623 -0.00049 0.00088
Sr1 0.00455 -0.00039 0.00055
Sr2 0.03692 0.00031 -0.00050
Sr3 -0.00048 -0.01481 -0.00334
Sr4 0.00026 -0.00048 -0.00011
Cd1 0.00043 0.00116 0.00150
Cd2 0.00276 0.01431 0.00338
Pb1 0.00304 -0.01301 -0.00573
Pb2 0.00392 0.01442 0.00618
Pb3 -0.00014 0.00413 -0.00069
Pb4 -0.00157 -0.00388 0.00056
Pb5 -0.10456 -0.00390 -0.00092
Pb6 -0.00699 -0.00130 0.00116

Pb5 moved by -0.01500 0.00000 0.00000; energy -130441.273361
O1 0.00120 0.00172 -0.00047
O2 0.00065 0.00129 0.00035
O3 -0.00302 -0.00133 -0.00034
O4 -0.00036 0.00566 -0.00969
O5 0.00476 0.00024 0.00039
O6 -0.00417 -0.00161 -0.00217
O7 0.00176 0.00076 -0.00059
O8 -0.00473 -0.00015 0.00051
O9 0.00689 0.00545 -0.00063
O10 0.00521 0.00434 0.00586
O11 0.00564 -0.00468 -0.00596
O12 0.00014 -0.00194 0.00737
O13 -0.01175 -0.00725 -0.00293
O14 -0.00230 -0.00312 0.00215
O15 0.00614 -0.00187 -0.00295
O16 0.00690 0.00529 0.00736
O17 -0.02316 -0.00670 -0.00022
O18 -0.00657 0.00310 0.00590
O19 -0.00139 -0.00135 0.00037
O20 0.00139 -0.00238 -0.00007
O21 0.00180 0.00036 0.00118
O22 0.00864 -0.00308 -0.00786
O23 -0.00395 -0.00095 0.00055
O24 0.00359 0.00122 0.00073
O25 -0.01059 0.00541 0.00429
O26 0.00362 0.00222 -0.00190
O27 -0.00698 -0.00419 -0.00721
O28 -0.00291 -0.01227 0.00678
O29 -0.00339 0.01037 -0.00563
O30 -0.01733 0.00267 0.00371
O31 0.00208 -0.00007 0.00043
O32 0.00626 0.00187 0.00400
O33 -0.00137 0.00213 -0.00191
O34 -0.00071 -0.00471 0.00922
O35 0.00034 0.00228 -0.00665
O36 0.00779 -0.00500 -0.00011
Si1 0.00719 0.00676 0.00211
Si2 -0.00558 0.00370 0.00260
Si3 -0.00277 0.00145 0.03959
Si4 -0.01557 0.01686 -0.02297
Si5 -0.00705 -0.00408 -0.00441
Si6 0.00713 -0.00402 -0.00492
Si7 -0.00302 -0.00311 0.00059
Si8 0.00313 -0.00995 0.00178
Si9 -0.01178 -0.01792 0.01989
Si10 -0.00152 -0.00231 -0.03673
Si11 0.00571 0.01361 -0.00018
Si12 -0.00518 0.00220 0.00033
Sr1 -0.00525 -0.00054 0.00042
Sr2 -0.03614 0.00063 -0.00047
Sr3 -0.00035 0.01423 0.00240
Sr4 0.00047 0.00104 0.00104
Cd1 -0.00095 -0.00053 -0.00046
Cd2 -0.00235 -0.01490 -0.00439
Pb1 -0.00293 0.01497 0.00474
Pb2 -0.00396 -0.01574 -0.00585
Pb3 0.00028 -0.00303 0.00030
Pb4 0.00158 0.00211 0.00048
Pb5 0.10134 0.00590 -0.00090
Pb6 0.00743 -0.00104 0.00114

Pb5 moved by -0.00264 0.01477 0.00001; energy -130441.273373
O1 -0.00228 -0.00382 -0.00014
O2 -0.00533 -0.00004 -0.00733
O3 -0.00483 -0.00142 -0.01098
O4 -0.00029 0.00033 0.00211
O5 -0.00051 0.00123 -0.00341
O6 -0.00048 -0.00951 0.00285
O7 -0.00036 -0.00006 -0.00036
O8 0.00372 -0.00171 -0.01040
O9 -0.00049 0.00124 0.00038
O10 0.00218 0.00666 0.00450
O11 -0.00096 0.00530 0.00257
O12 0.00144 0.00357 0.00382
O13 0.00273 0.02290 0.00207
O14 -0.00068 -0.00344 0.00448
O15 0.00251 0.00130 -0.00236
O16 -0.00103 0.01151 -0.00096
O17 0.00554 0.01761 -0.00022
O18 -0.00511 0.01296 -0.00178
O19 0.00588 0.00047 -0.00586
O20 0.00314 -0.00590 -0.00009
O21 0.00046 -0.00583 -0.00046
O22 0.00010 0.00892 -0.00088
O23 0.00072 -0.00753 0.00257
O24 0.00136 -0.00008 -0.00374
O25 -0.00468 0.00629 -0.00835
O26 -0.00168 -0.00349 0.00129
O27 0.00317 0.01217 -0.00325
O28 0.00575 0.00091 0.00633
O29 -0.00609 0.00178 0.00491
O30 -0.00610 0.01496 0.00558
O31 0.00049 -0.00089 0.00083
O32 -0.00238 0.00273 -0.00152
O33 0.00041 -0.00067 0.00214
O34 -0.00013 -0.00180 0.00662
O35 -0.00094 0.00328 0.00127
O36 0.00328 0.00069 0.00059
Si1 -0.00460 -0.00735 0.03492
Si2 -0.00380 -0.00527 0.00264
Si3 -0.00057 -0.01037 -0.01287
Si4 -0.01623 -0.01626 -0.00923
Si5 0.00118 -0.00593 0.00277
Si6 0.00556 -0.00627 0.03974
Si7 0.00418 0.00289 0.00016
Si8 0.00022 0.01177 -0.00423
Si9 0.00951 -0.01683 -0.00240
Si10 0.00115 -0.01083 -0.02739
Si11 -0.00314 0.02070 -0.00707
Si12 -0.00114 0.00411 -0.00123
Sr1 -0.00102 -0.00113 -0.00113
Sr2 -0.00585 -0.00890 0.00056
Sr3 -0.01506 0.02514 -0.00319
Sr4 -0.00074 0.00161 0.00350
Cd1 0.00113 0.00007 0.00309
Cd2 0.01530 0.01514 -0.00457
Pb1 -0.01446 0.00926 0.00639
Pb2 0.01523 0.00352 0.00611
Pb3 0.00191 0.00370 -0.00153
Pb4 -0.00114 0.00561 0.00149
Pb5 0.01251 -0.10065 -0.01623
Pb6 0.00133 -0.00435 -0.00314

Pb5 moved by 0.00264 -0.01477 -0.00001; energy -130441.273340
O1 0.00020 0.00424 -0.00001
O2 0.00740 -0.00038 0.00744
O3 0.00448 0.00072 0.01053
O4 0.00039 -0.00056 -0.00294
O5 0.00167 -0.00029 0.00366
O6 0.00083 0.01016 -0.00227
O7 0.00054 0.00098 -0.00073
O8 -0.00454 0.00134 0.01036
O9 0.00024 -0.00039 -0.00118
O10 -0.00191 -0.00754 -0.00367
O11 0.00087 -0.00464 -0.00214
O12 -0.00158 -0.00379 -0.00381
O13 -0.00230 -0.02196 -0.00073
O14 0.00076 0.00301 -0.00420
O15 -0.00305 -0.00103 0.00260
O16 0.00075 -0.01122 0.00155
O17 -0.00515 -0.01732 0.00004
O18 0.00660 -0.01531 0.00154
O19 -0.00641 0.00002 0.00657
O20 -0.00260 0.00539 -0.00057
O21 -0.00105 0.00571 -0.00028
O22 -0.00018 -0.00998 0.00079
O23 0.00011 0.00794 -0.00265
O24 -0.00078 0.00021 0.00443
O25 0.00481 -0.00688 0.00747
O26 0.00052 0.00254 -0.00153
O27 -0.00319 -0.01102 0.00219
O28 -0.00579 -0.00178 -0.00552
O29 0.00463 0.00048 -0.00455
O30 0.00639 -0.01579 -0.00557
O31 0.00000 0.00057 -0.00105
O32 0.00219 -0.00361 0.00261
O33 -0.00045 0.00166 -0.00226
O34 0.00002 0.00285 -0.00633
O35 0.00137 -0.00283 -0.00082
O36 -0.00312 -0.00133 -0.00109
Si1 0.00707 0.00821 -0.03498
Si2 0.00280 0.00371 -0.00386
Si3 -0.00049 0.00832 0.01269
Si4 0.01714 0.01793 0.00979
Si5 -0.00580 0.00705 -0.00424
Si6 -0.00436 0.00875 -0.04001
Si7 0.00047 -0.00402 0.00131
Si8 -0.00143 -0.01437 0.00484
Si9 -0.00934 0.01532 0.00111
Si10 -0.00134 0.01261 0.02843
Si11 0.00062 -0.02126 0.00668
Si12 0.00213 -0.00252 0.00242
Sr1 0.00033 0.00019 0.00211
Sr2 0.00652 0.00986 -0.00155
Sr3 0.01464 -0.02596 0.00231
Sr4 0.00145 -0.00110 -0.00260
Cd1 -0.00168 0.00059 -0.00203
Cd2 -0.01455 -0.01571 0.00349
Pb1 0.01427 -0.00758 -0.00735
Pb2 -0.01554 -0.00450 -0.00574
Pb3 -0.00169 -0.00262 0.00111
Pb4 0.00117 -0.00733 -0.00041
Pb5 -0.01412 0.10227 0.01315
Pb6 -0.00095 0.00200 0.00542

Pb5 moved by -0.00006 -0.00474 0.01423; energy -130441.273405
O1 0.00115 0.00346 -0.00001
O2 -0.00223 -0.00370 -0.00171
O3 -0.00294 -0.00346 -0.00496
O4 0.00124 0.00533 -0.00864
O5 0.00108 -0.00026 -0.00204
O6 0.00257 0.00609 0.00294
O7 -0.00035 0.00114 -0.00384
O8 0.00308 -0.00355 -0.00323
O9 0.00243 0.00399 -0.00082
O10 -0.00506 -0.00444 -0.00424
O11 0.00470 -0.00306 -0.00469
O12 -0.00065 -0.00008 -0.00930
O13 -0.00052 -0.00427 0.00892
O14 0.00069 0.00258 -0.00599
O15 -0.00088 -0.00156 0.00385
O16 -0.00389 -0.00536 0.00511
O17 -0.00915 -0.00759 0.01559
O18 -0.00107 -0.00530 -0.01159
O19 0.00257 -0.00249 -0.00196
O20 -0.00234 0.00339 0.00066
O21 0.00008 0.00117 0.00091
O22 0.00583 -0.00438 0.00289
O23 -0.00150 0.00346 -0.00045
O24 -0.00073 -0.00159 -0.00197
O25 -0.00093 -0.00175 0.00735
O26 -0.00099 0.00078 0.00059
O27 0.00126 -0.00262 -0.01240
O28 -0.00371 0.00449 -0.00007
O29 0.00252 0.00778 -0.00288
O30 0.00302 -0.00400 0.01052
O31 0.00057 0.00043 -0.00340
O32 0.00001 -0.00216 0.00477
O33 0.00006 0.00220 -0.00643
O34 -0.00127 0.00614 -0.00870
O35 0.00057 0.00064 -0.00868
O36 -0.00357 0.00223 -0.00029
Si1 -0.00025 0.01672 0.01421
Si2 -0.00351 0.00418 -0.00043
Si3 -0.01874 -0.00690 0.03152
Si4 0.02366 0.00199 0.01729
Si5 0.00199 0.00614 -0.00099
Si6 0.00191 0.02306 0.01505
Si7 0.00014 -0.00503 0.00263
Si8 -0.00004 -0.01718 0.00606
Si9 -0.01843 -0.00370 0.01463
Si10 0.01854 -0.00546 0.03192
Si11 -0.00309 -0.02157 0.00352
Si12 0.00263 -0.00299 0.00230
Sr1 -0.00020 -0.00169 0.00827
Sr2 0.00044 0.00472 -0.01675
Sr3 0.00116 -0.00716 -0.01345
Sr4 -0.00015 0.00101 0.00754
Cd1 0.00006 0.00061 0.00689
Cd2 0.00037 -0.00548 -0.01386
Pb1 -0.00456 0.00747 -0.00290
Pb2 0.00465 0.00618 -0.00012
Pb3 -0.00050 -0.00210 0.00248
Pb4 0.00108 -0.00200 0.00442
Pb5 0.00092 0.01973 -0.09272
Pb6 0.00026 -0.00427 0.01664

Pb5 moved by 0.00006 0.00474 -0.01423; energy -130441.273446
O1 -0.00321 -0.00299 -0.00012
O2 0.00432 0.00322 0.00190
O3 0.00256 0.00280 0.00439
O4 -0.00118 -0.00565 0.00783
O5 0.00006 0.00124 0.00227
O6 -0.00222 -0.00544 -0.00248
O7 0.00054 -0.00019 0.00276
O8 -0.00391 0.00314 0.00331
O9 -0.00262 -0.00308 0.00003
O10 0.00526 0.00351 0.00509
O11 -0.00486 0.00377 0.00514
O12 0.00053 -0.00015 0.00933
O13 0.00056 0.00319 -0.00871
O14 -0.00062 -0.00304 0.00623
O15 0.00040 0.00188 -0.00365
O16 0.00361 0.00572 -0.00458
O17 0.01049 0.00836 -0.01643
O18 0.00249 0.00273 0.01133
O19 -0.00306 0.00304 0.00260
O20 0.00287 -0.00395 -0.00135
O21 -0.00063 -0.00126 -0.00159
O22 -0.00584 0.00320 -0.00293
O23 0.00230 -0.00304 0.00046
O24 0.00129 0.00170 0.00269
O25 0.00086 0.00211 -0.00774
O26 -0.00015 -0.00175 -0.00086
O27 -0.00133 0.00399 0.01142
O28 0.00354 -0.00542 0.00069
O29 -0.00404 -0.00544 0.00334
O30 -0.00261 0.00318 -0.01026
O31 -0.00008 -0.00077 0.00317
O32 -0.00018 0.00122 -0.00365
O33 -0.00010 -0.00116 0.00632
O34 0.00112 -0.00501 0.00899
O35 -0.00010 -0.00018 0.00910
O36 0.00375 -0.00293 -0.00021
Si1 0.00268 -0.01640 -0.01387
Si2 0.00249 -0.00584 -0.00075
Si3 0.01825 0.00504 -0.03207
Si4 -0.02305 -0.00008 -0.01687
Si5 -0.00662 -0.00491 -0.00051
Si6 -0.00074 -0.01999 -0.01573
Si7 0.00447 0.00383 -0.00119
Si8 -0.00111 0.01439 -0.00551
Si9 0.01823 0.00206 -0.01573
Si10 -0.01818 0.00701 -0.03067
Si11 0.00064 0.02112 -0.00378
Si12 -0.00163 0.00464 -0.00108
Sr1 -0.00048 0.00075 -0.00729
Sr2 0.00018 -0.00378 0.01577
Sr3 -0.00192 0.00673 0.01248
Sr4 0.00084 -0.00045 -0.00662
Cd1 -0.00061 0.00000 -0.00583
Cd2 0.00012 0.00474 0.01287
Pb1 0.00460 -0.00579 0.00179
Pb2 -0.00476 -0.00723 0.00057
Pb3 0.00070 0.00323 -0.00285
Pb4 -0.00104 0.00023 -0.00339
Pb5 -0.00297 -0.01773 0.09080
Pb6 0.00010 0.00194 -0.01435
```

The force constants are Φ(iα, jβ) = −ΔF(jβ)/Δu(iα), with the forces at rest taken off. In the first cell the force on O1 changes by -0.60745 eV/Å along its shift, so its spring that way is 0.60745/0.015 = 40.497 eV/Å² from this one sense. The two senses are averaged, and symmetry supplies the other atoms.

An exact Φ is symmetric, and each row sums to zero over the atoms, since moving the whole crystal costs nothing. The raw one is asymmetric by 0.0011 eV/Å² in root mean square and 0.017 at most, and its sums miss zero by up to 0.00088. Both faults were taken out. That repair, weighted by the masses and applied to a mode's eigenvector, measures the mode's noise, which is taken as no less than the root-mean-square asymmetry divided by the mode's mean mass, weighted by the squared displacements. For the lowest mode its size is 4.36e-05 eV/Å²/amu, which is worth 521.47 × √4.36e-05 = 3.4 cm⁻¹. A mode whose frequency is under its own noise can't be told from zero.

Each site's own block of Φ gives the springs that hold it when all other atoms stand still, and the frequencies at which it would rattle alone:

| Site | Atoms | Principal springs (eV/Å²) | Lone frequencies (cm⁻¹) |
| --- | --- | --- | --- |
| O1 | 2 | 6.83 18.43 40.70 | 341 560 832 |
| O3 | 2 | 6.39 7.37 36.67 | 330 354 789 |
| O4 | 2 | 5.37 7.73 39.66 | 302 362 821 |
| O5 | 2 | 5.26 8.04 37.65 | 299 370 800 |
| O7 | 2 | 6.13 9.38 35.71 | 323 399 779 |
| O8 | 2 | 5.46 8.06 38.23 | 305 370 806 |
| O9 | 2 | 6.82 16.51 37.66 | 340 530 800 |
| O11 | 2 | 6.85 17.29 41.06 | 341 542 835 |
| O12 | 2 | 5.87 7.85 36.98 | 316 365 793 |
| O13 | 2 | 5.63 8.82 35.24 | 309 387 774 |
| O14 | 2 | 5.72 7.63 36.69 | 312 360 790 |
| O15 | 2 | 5.72 8.05 36.84 | 312 370 791 |
| O18 | 2 | 6.75 16.64 41.38 | 339 532 839 |
| O19 | 2 | 6.78 17.30 37.99 | 340 542 804 |
| O21 | 2 | 5.86 6.99 37.22 | 316 345 795 |
| O22 | 2 | 5.09 6.98 37.72 | 294 344 801 |
| O27 | 2 | 6.82 16.76 41.12 | 340 534 836 |
| O30 | 2 | 6.77 7.50 36.56 | 339 357 788 |
| Si1 | 2 | 36.26 46.79 51.01 | 593 673 703 |
| Si2 | 2 | 35.92 47.01 51.16 | 590 675 704 |
| Si3 | 2 | 34.20 44.98 56.21 | 575 660 738 |
| Si5 | 2 | 35.59 45.54 52.43 | 587 664 713 |
| Si6 | 2 | 38.73 44.90 53.30 | 612 659 718 |
| Si9 | 2 | 33.09 44.35 55.23 | 566 655 731 |
| Sr1 | 2 | 5.57 8.35 8.90 | 131 161 166 |
| Sr3 | 2 | 6.43 7.68 11.01 | 141 154 185 |
| Cd1 | 2 | 3.53 8.97 12.58 | 92 147 174 |
| Pb1 | 2 | 4.42 6.30 7.35 | 76 91 98 |
| Pb2 | 2 | 5.27 5.77 10.24 | 83 87 116 |
| Pb5 | 2 | 5.81 6.86 7.90 | 87 95 102 |

#### The modes

Dividing Φ by the square roots of the two masses gives the dynamical matrix, whose eigenvalues are the squared frequencies. Three are the crystal's rigid translations, which leaves 177 optical modes. The matrix was first split by the point group's representations, so that each mode has a label however close two frequencies lie. By symmetry the optical modes are 90Ag, allowed in Raman spectra alone; 87Au, allowed in infrared spectra alone.

For the highest mode the eigenvalue is 4.0710 eV/Å²/amu, and 521.47 × √4.0710 = 1052.2 cm⁻¹. These are transverse frequencies, without the field of a long polar wave. The number of atoms that take part is the inverse of the sum of the squares of their shares of the kinetic energy.

| Mode | cm⁻¹ | THz | Symmetry | Allowed in | Atoms taking part | Kinetic energy and motion |
| --- | --- | --- | --- | --- | --- | --- |
| 1 | 42.5 | 1.27 | Au | infrared | 6.1 | Pb 83% |
| 2 | 43.9 | 1.32 | Ag | Raman | 4.2 | Pb 74% |
| 3 | 48.6 | 1.46 | Ag | Raman | 3.3 | Pb 84% |
| 4 | 53.5 | 1.61 | Ag | Raman | 9.7 | Pb 57%, Cd 23% |
| 5 | 55.5 | 1.66 | Au | infrared | 8.7 | Pb 71% |
| 6 | 56.6 | 1.70 | Ag | Raman | 6.6 | Pb 81% |
| 7 | 58.9 | 1.77 | Au | infrared | 8.5 | Pb 70% |
| 8 | 62.5 | 1.87 | Ag | Raman | 10.1 | Pb 69% |
| 9 | 63.8 | 1.91 | Au | infrared | 8.4 | Pb 82% |
| 10 | 66.3 | 1.99 | Au | infrared | 5.5 | Pb 89% |
| 11 | 67.6 | 2.03 | Ag | Raman | 3.5 | Pb 85% |
| 12 | 71.4 | 2.14 | Ag | Raman | 7.8 | Pb 53%, Sr 16%, Cd 16% |
| 13 | 74.3 | 2.23 | Ag | Raman | 12.3 | Pb 45%, Cd 24%, Sr 23% |
| 14 | 77.8 | 2.33 | Au | infrared | 12.7 | Pb 44%, Cd 24%, Sr 21% |
| 15 | 79.2 | 2.37 | Ag | Raman | 3.5 | Pb 83% |
| 16 | 81.3 | 2.44 | Au | infrared | 7.7 | Pb 69% |
| 17 | 86.7 | 2.60 | Au | infrared | 8.4 | Pb 41%, Cd 30%, Sr 18% |
| 18 | 88.1 | 2.64 | Ag | Raman | 14.1 | Pb 56% |
| 19 | 91.0 | 2.73 | Au | infrared | 7.0 | Sr 44%, Pb 38% |
| 20 | 91.3 | 2.74 | Ag | Raman | 5.2 | Pb 71%, Cd 16% |
| 21 | 91.8 | 2.75 | Au | infrared | 15.8 | Sr 27%, Cd 25%, Pb 21% |
| 22 | 100.6 | 3.02 | Au | infrared | 31.9 | O 47%, Sr 16% |
| 23 | 100.7 | 3.02 | Ag | Raman | 16.3 | Sr 37%, O 22%, Pb 18% |
| 24 | 104.6 | 3.14 | Ag | Raman | 14.2 | Cd 32%, O 23%, Pb 18% |
| 25 | 112.1 | 3.36 | Ag | Raman | 24.9 | O 34%, Cd 19%, Pb 17% |
| 26 | 113.0 | 3.39 | Au | infrared | 20.5 | O 25%, Pb 25%, Cd 21% |
| 27 | 113.9 | 3.41 | Ag | Raman | 12.7 | Sr 45%, O 29% |
| 28 | 119.2 | 3.57 | Au | infrared | 30.8 | O 46%, Si 21% |
| 29 | 122.0 | 3.66 | Ag | Raman | 14.1 | Sr 49%, O 27% |
| 30 | 129.0 | 3.87 | Au | infrared | 18.0 | Sr 41%, O 32% |
| 31 | 129.6 | 3.89 | Ag | Raman | 21.7 | O 37%, Sr 28%, Cd 18% |
| 32 | 131.1 | 3.93 | Ag | Raman | 28.5 | O 43%, Sr 28%, Si 17% |
| 33 | 134.3 | 4.03 | Au | infrared | 24.8 | O 48%, Sr 32% |
| 34 | 135.6 | 4.07 | Au | infrared | 21.1 | O 40%, Cd 21%, Sr 20% |
| 35 | 136.2 | 4.08 | Ag | Raman | 34.1 | O 50%, Sr 20% |
| 36 | 138.4 | 4.15 | Au | infrared | 20.0 | O 38%, Sr 30%, Cd 16% |
| 37 | 141.6 | 4.24 | Ag | Raman | 25.5 | O 55%, Sr 23%, Si 16% |
| 38 | 145.3 | 4.36 | Au | infrared | 23.8 | O 36%, Sr 29% |
| 39 | 147.9 | 4.43 | Au | infrared | 35.1 | O 55%, Si 20%, Pb 18% |
| 40 | 152.7 | 4.58 | Ag | Raman | 34.7 | O 58%, Si 26%; shifts Si₃O₉ groups |
| 41 | 160.8 | 4.82 | Ag | Raman | 28.1 | O 51%, Sr 23%, Si 22% |
| 42 | 163.2 | 4.89 | Ag | Raman | 30.4 | O 62%, Si 15% |
| 43 | 167.4 | 5.02 | Au | infrared | 36.6 | O 64% |
| 44 | 168.4 | 5.05 | Au | infrared | 24.4 | O 55%, Si 18% |
| 45 | 171.3 | 5.14 | Au | infrared | 34.9 | O 57%, Si 18% |
| 46 | 172.3 | 5.16 | Ag | Raman | 23.2 | O 48%, Sr 34% |
| 47 | 173.1 | 5.19 | Ag | Raman | 27.8 | O 39%, Sr 23%, Si 18% |
| 48 | 178.4 | 5.35 | Ag | Raman | 28.6 | O 55%, Si 22%, Sr 18%; turns Si₃O₉ groups |
| 49 | 178.9 | 5.36 | Au | infrared | 20.8 | O 49%, Sr 26%, Si 21% |
| 50 | 183.0 | 5.48 | Au | infrared | 19.3 | Sr 40%, O 33% |
| 51 | 185.0 | 5.55 | Ag | Raman | 28.8 | O 45%, Sr 23%, Si 16% |
| 52 | 187.4 | 5.62 | Au | infrared | 30.2 | O 61%, Sr 24% |
| 53 | 193.3 | 5.79 | Au | infrared | 22.7 | O 58%, Sr 20%, Si 18% |
| 54 | 197.5 | 5.92 | Ag | Raman | 32.3 | O 62%, Si 20% |
| 55 | 205.0 | 6.15 | Au | infrared | 32.8 | O 68%, Si 21% |
| 56 | 205.5 | 6.16 | Ag | Raman | 27.5 | O 63%, Sr 18%, Si 17% |
| 57 | 208.2 | 6.24 | Ag | Raman | 39.3 | O 71%, Si 16% |
| 58 | 210.3 | 6.31 | Au | infrared | 24.3 | O 73%, Sr 16% |
| 59 | 213.0 | 6.38 | Ag | Raman | 18.4 | O 77%, Si 16% |
| 60 | 218.7 | 6.56 | Au | infrared | 33.1 | O 71%, Si 18%; turns Si₃O₉ groups |
| 61 | 225.6 | 6.76 | Ag | Raman | 26.1 | O 83%; bends Si₃O₉ groups |
| 62 | 229.5 | 6.88 | Ag | Raman | 33.1 | O 82%; bends Si₃O₉ groups |
| 63 | 235.8 | 7.07 | Au | infrared | 27.8 | O 66%, Si 15% |
| 64 | 235.9 | 7.07 | Ag | Raman | 31.1 | O 64% |
| 65 | 242.4 | 7.27 | Ag | Raman | 15.2 | O 78%; bends Si₃O₉ groups |
| 66 | 249.5 | 7.48 | Au | infrared | 24.8 | O 72%; bends Si₃O₉ groups |
| 67 | 252.1 | 7.56 | Ag | Raman | 18.5 | O 79%; bends Si₃O₉ groups |
| 68 | 252.3 | 7.56 | Au | infrared | 22.9 | O 81%, Si 15%; bends Si₃O₉ groups |
| 69 | 267.1 | 8.01 | Au | infrared | 27.8 | O 86%; bends Si₃O₉ groups |
| 70 | 278.4 | 8.35 | Au | infrared | 29.6 | O 86%; bends Si₃O₉ groups |
| 71 | 279.0 | 8.36 | Au | infrared | 25.6 | O 89%; bends Si₃O₉ groups |
| 72 | 282.1 | 8.46 | Ag | Raman | 21.1 | O 87%; bends Si₃O₉ groups |
| 73 | 283.4 | 8.50 | Ag | Raman | 23.6 | O 87%; bends Si₃O₉ groups |
| 74 | 284.8 | 8.54 | Au | infrared | 15.0 | O 93%; bends Si₃O₉ groups |
| 75 | 289.1 | 8.67 | Ag | Raman | 20.5 | O 90%; bends Si₃O₉ groups |
| 76 | 290.5 | 8.71 | Ag | Raman | 20.1 | O 86%; bends Si₃O₉ groups |
| 77 | 295.9 | 8.87 | Au | infrared | 10.1 | O 91%; bends Si₃O₉ groups |
| 78 | 298.6 | 8.95 | Au | infrared | 24.4 | O 86%; bends Si₃O₉ groups |
| 79 | 302.5 | 9.07 | Ag | Raman | 20.3 | O 93%; bends Si₃O₉ groups |
| 80 | 304.3 | 9.12 | Au | infrared | 26.3 | O 89%; bends Si₃O₉ groups |
| 81 | 306.1 | 9.18 | Ag | Raman | 18.0 | O 91%; bends Si₃O₉ groups |
| 82 | 309.0 | 9.26 | Ag | Raman | 18.3 | O 88%; bends Si₃O₉ groups |
| 83 | 311.9 | 9.35 | Au | infrared | 17.5 | O 87%; bends Si₃O₉ groups |
| 84 | 317.6 | 9.52 | Ag | Raman | 17.5 | O 88%; bends Si₃O₉ groups |
| 85 | 322.2 | 9.66 | Au | infrared | 24.5 | O 85%; bends Si₃O₉ groups |
| 86 | 325.7 | 9.76 | Ag | Raman | 15.9 | O 93%; bends Si₃O₉ groups |
| 87 | 332.8 | 9.98 | Ag | Raman | 13.6 | O 91%; bends Si₃O₉ groups |
| 88 | 333.8 | 10.01 | Au | infrared | 11.2 | O 94%; bends Si₃O₉ groups |
| 89 | 347.6 | 10.42 | Au | infrared | 13.0 | O 93%; bends Si₃O₉ groups |
| 90 | 357.4 | 10.71 | Au | infrared | 26.4 | O 80%, Si 19%; bends Si₃O₉ groups |
| 91 | 359.7 | 10.78 | Ag | Raman | 22.4 | O 81%, Si 18%; bends Si₃O₉ groups |
| 92 | 370.7 | 11.11 | Au | infrared | 28.5 | O 82%, Si 17%; bends Si₃O₉ groups |
| 93 | 373.0 | 11.18 | Au | infrared | 25.5 | O 81%, Si 18%; bends Si₃O₉ groups |
| 94 | 376.1 | 11.28 | Ag | Raman | 24.9 | O 83%, Si 16%; bends Si₃O₉ groups |
| 95 | 380.2 | 11.40 | Au | infrared | 17.0 | O 86%; bends Si₃O₉ groups |
| 96 | 380.7 | 11.41 | Ag | Raman | 19.2 | O 81%, Si 18%; bends Si₃O₉ groups |
| 97 | 384.2 | 11.52 | Ag | Raman | 27.5 | O 77%, Si 22%; bends Si₃O₉ groups |
| 98 | 398.5 | 11.95 | Au | infrared | 18.9 | O 71%, Si 27%; bends Si₃O₉ groups |
| 99 | 399.6 | 11.98 | Ag | Raman | 27.6 | O 69%, Si 30%; bends Si₃O₉ groups |
| 100 | 406.4 | 12.18 | Au | infrared | 19.0 | O 68%, Si 30%; bends Si₃O₉ groups |
| 101 | 418.4 | 12.54 | Ag | Raman | 24.4 | O 76%, Si 21%; bends Si₃O₉ groups |
| 102 | 426.9 | 12.80 | Ag | Raman | 24.1 | O 66%, Si 33%; bends Si₃O₉ groups |
| 103 | 432.7 | 12.97 | Ag | Raman | 26.2 | O 71%, Si 29%; bends Si₃O₉ groups |
| 104 | 443.9 | 13.31 | Au | infrared | 18.5 | O 63%, Si 37%; bends Si₃O₉ groups |
| 105 | 444.1 | 13.31 | Au | infrared | 34.6 | O 65%, Si 35%; bends Si₃O₉ groups |
| 106 | 445.6 | 13.36 | Au | infrared | 34.5 | O 73%, Si 26%; bends Si₃O₉ groups |
| 107 | 448.1 | 13.43 | Ag | Raman | 32.6 | O 74%, Si 25%; bends Si₃O₉ groups |
| 108 | 449.0 | 13.46 | Ag | Raman | 32.6 | O 72%, Si 28%; bends Si₃O₉ groups |
| 109 | 449.7 | 13.48 | Au | infrared | 36.9 | O 74%, Si 25%; bends Si₃O₉ groups |
| 110 | 454.4 | 13.62 | Au | infrared | 31.0 | O 74%, Si 25%; bends Si₃O₉ groups |
| 111 | 456.7 | 13.69 | Au | infrared | 32.2 | O 71%, Si 28%; bends Si₃O₉ groups |
| 112 | 461.9 | 13.85 | Au | infrared | 34.5 | O 69%, Si 30%; bends Si₃O₉ groups |
| 113 | 462.0 | 13.85 | Ag | Raman | 24.8 | O 75%, Si 24%; bends Si₃O₉ groups |
| 114 | 463.6 | 13.90 | Ag | Raman | 24.2 | O 72%, Si 27%; bends Si₃O₉ groups |
| 115 | 471.2 | 14.13 | Ag | Raman | 37.5 | O 70%, Si 29%; bends Si₃O₉ groups |
| 116 | 473.2 | 14.19 | Au | infrared | 16.4 | O 86%; bends Si₃O₉ groups |
| 117 | 480.5 | 14.41 | Au | infrared | 34.4 | O 79%, Si 20%; bends Si₃O₉ groups |
| 118 | 481.4 | 14.43 | Ag | Raman | 27.4 | O 82%, Si 18%; bends Si₃O₉ groups |
| 119 | 481.8 | 14.45 | Ag | Raman | 36.0 | O 78%, Si 21%; bends Si₃O₉ groups |
| 120 | 484.0 | 14.51 | Au | infrared | 14.4 | O 91%; bends Si₃O₉ groups |
| 121 | 487.9 | 14.63 | Ag | Raman | 21.9 | O 82%, Si 18%; bends Si₃O₉ groups |
| 122 | 489.6 | 14.68 | Au | infrared | 32.6 | O 81%, Si 18%; bends Si₃O₉ groups |
| 123 | 494.7 | 14.83 | Ag | Raman | 16.8 | O 86%; bends Si₃O₉ groups |
| 124 | 497.2 | 14.90 | Ag | Raman | 18.8 | O 80%, Si 19%; bends Si₃O₉ groups |
| 125 | 501.9 | 15.05 | Au | infrared | 32.5 | O 85%; bends Si₃O₉ groups |
| 126 | 563.6 | 16.90 | Au | infrared | 26.7 | O 72%, Si 28%; bends Si₃O₉ groups |
| 127 | 568.4 | 17.04 | Au | infrared | 26.8 | O 70%, Si 30%; bends Si₃O₉ groups |
| 128 | 568.8 | 17.05 | Ag | Raman | 30.1 | O 70%, Si 30%; bends Si₃O₉ groups |
| 129 | 576.8 | 17.29 | Ag | Raman | 28.9 | O 74%, Si 25%; bends Si₃O₉ groups |
| 130 | 648.0 | 19.43 | Ag | Raman | 15.6 | O 81%, Si 19%; stretches Si–O symmetrically |
| 131 | 651.6 | 19.53 | Au | infrared | 26.4 | O 79%, Si 20%; stretches Si–O symmetrically |
| 132 | 653.2 | 19.58 | Ag | Raman | 17.6 | O 79%, Si 20%; stretches Si–O symmetrically |
| 133 | 659.7 | 19.78 | Au | infrared | 26.6 | O 82%, Si 18%; stretches Si–O symmetrically |
| 134 | 687.8 | 20.62 | Au | infrared | 10.8 | Si 52%, O 48%; stretches Si–O |
| 135 | 695.1 | 20.84 | Au | infrared | 10.9 | Si 52%, O 48%; stretches Si–O |
| 136 | 726.4 | 21.78 | Ag | Raman | 12.4 | O 52%, Si 48%; stretches Si–O |
| 137 | 727.5 | 21.81 | Au | infrared | 11.8 | Si 51%, O 49%; stretches Si–O |
| 138 | 732.3 | 21.95 | Ag | Raman | 17.9 | O 50%, Si 49%; stretches Si–O |
| 139 | 743.0 | 22.27 | Ag | Raman | 14.9 | O 56%, Si 44%; stretches Si–O |
| 140 | 743.1 | 22.28 | Au | infrared | 11.6 | O 54%, Si 46%; stretches Si–O |
| 141 | 747.3 | 22.40 | Ag | Raman | 22.4 | O 53%, Si 46%; stretches Si–O |
| 142 | 860.5 | 25.80 | Au | infrared | 5.7 | O 80%, Si 20%; stretches Si–O out of phase |
| 143 | 861.5 | 25.83 | Ag | Raman | 6.1 | O 78%, Si 22%; stretches Si–O out of phase |
| 144 | 867.6 | 26.01 | Au | infrared | 8.3 | O 77%, Si 23%; stretches Si–O out of phase |
| 145 | 869.9 | 26.08 | Ag | Raman | 8.7 | O 77%, Si 23%; stretches Si–O out of phase |
| 146 | 900.6 | 27.00 | Au | infrared | 11.6 | O 73%, Si 27%; stretches Si–O |
| 147 | 905.2 | 27.14 | Ag | Raman | 10.7 | O 68%, Si 32%; stretches Si–O |
| 148 | 906.2 | 27.17 | Au | infrared | 14.8 | O 84%, Si 16%; stretches Si–O |
| 149 | 908.1 | 27.22 | Ag | Raman | 13.7 | O 67%, Si 33%; stretches Si–O |
| 150 | 912.3 | 27.35 | Ag | Raman | 17.8 | O 72%, Si 28%; stretches Si–O |
| 151 | 915.0 | 27.43 | Au | infrared | 15.8 | O 68%, Si 32%; stretches Si–O |
| 152 | 917.2 | 27.50 | Ag | Raman | 15.7 | O 70%, Si 30%; stretches Si–O |
| 153 | 922.8 | 27.67 | Au | infrared | 16.7 | O 74%, Si 26%; stretches Si–O |
| 154 | 932.4 | 27.95 | Ag | Raman | 18.4 | O 73%, Si 27%; stretches Si–O |
| 155 | 933.4 | 27.98 | Au | infrared | 16.5 | O 69%, Si 31%; stretches Si–O |
| 156 | 933.6 | 27.99 | Au | infrared | 12.4 | O 74%, Si 26%; stretches Si–O |
| 157 | 939.3 | 28.16 | Au | infrared | 13.5 | O 72%, Si 28%; stretches Si–O |
| 158 | 942.4 | 28.25 | Ag | Raman | 21.0 | O 75%, Si 25%; stretches Si–O |
| 159 | 945.7 | 28.35 | Ag | Raman | 18.9 | O 76%, Si 24%; stretches Si–O |
| 160 | 948.4 | 28.43 | Au | infrared | 20.7 | O 62%, Si 38%; stretches Si–O |
| 161 | 950.0 | 28.48 | Ag | Raman | 22.9 | O 58%, Si 42%; stretches Si–O |
| 162 | 950.7 | 28.50 | Ag | Raman | 21.0 | O 70%, Si 30%; stretches Si–O |
| 163 | 952.6 | 28.56 | Au | infrared | 12.0 | O 72%, Si 28%; stretches Si–O |
| 164 | 956.4 | 28.67 | Ag | Raman | 18.4 | O 67%, Si 33%; stretches Si–O |
| 165 | 958.8 | 28.75 | Au | infrared | 17.6 | O 62%, Si 38%; stretches Si–O |
| 166 | 964.5 | 28.92 | Ag | Raman | 14.5 | O 58%, Si 42%; stretches Si–O |
| 167 | 964.8 | 28.92 | Au | infrared | 15.8 | O 59%, Si 41%; stretches Si–O |
| 168 | 967.6 | 29.01 | Ag | Raman | 14.9 | O 58%, Si 42%; stretches Si–O |
| 169 | 977.0 | 29.29 | Au | infrared | 19.8 | O 59%, Si 41%; stretches Si–O |
| 170 | 985.1 | 29.53 | Au | infrared | 22.5 | O 57%, Si 43%; stretches Si–O |
| 171 | 986.2 | 29.56 | Ag | Raman | 11.6 | O 55%, Si 45%; stretches Si–O out of phase |
| 172 | 993.8 | 29.79 | Ag | Raman | 15.4 | O 58%, Si 42%; stretches Si–O |
| 173 | 995.5 | 29.84 | Au | infrared | 17.6 | O 57%, Si 43%; stretches Si–O |
| 174 | 1009.3 | 30.26 | Au | infrared | 19.4 | O 56%, Si 44%; stretches Si–O |
| 175 | 1011.4 | 30.32 | Ag | Raman | 18.7 | O 57%, Si 42%; stretches Si–O |
| 176 | 1017.1 | 30.49 | Ag | Raman | 19.4 | O 58%, Si 42%; stretches Si–O |
| 177 | 1052.2 | 31.54 | Au | infrared | 23.2 | O 53%, Si 47%; stretches Si–O out of phase |

The eigenvectors of the lowest and highest modes follow, weighted by mass and of unit length, with one partner of any degenerate set:

| Atom | 43 cm⁻¹ (Au) | 44 cm⁻¹ (Ag) | 49 cm⁻¹ (Ag) | 1017 cm⁻¹ (Ag) | 1052 cm⁻¹ (Au) |
| --- | --- | --- | --- | --- | --- |
| O1 | -0.051 -0.015 0.012 | 0.001 -0.006 -0.030 | 0.023 0.036 -0.062 | 0.012 -0.006 0.000 | -0.009 -0.009 -0.022 |
| O2 | -0.051 -0.015 0.012 | -0.001 0.006 0.030 | -0.023 -0.036 0.062 | -0.012 0.006 0.000 | -0.009 -0.009 -0.022 |
| O3 | 0.050 0.001 -0.027 | -0.006 -0.036 0.065 | -0.003 0.016 -0.009 | -0.085 -0.045 -0.058 | 0.057 0.024 0.069 |
| O4 | 0.040 -0.002 -0.007 | 0.004 -0.039 -0.042 | -0.006 0.009 -0.006 | 0.010 0.284 -0.147 | -0.005 -0.155 0.117 |
| O5 | 0.057 -0.005 0.030 | 0.002 -0.047 0.077 | -0.003 0.023 -0.029 | 0.086 -0.042 -0.053 | -0.057 0.016 0.065 |
| O6 | 0.050 0.001 -0.027 | 0.006 0.036 -0.065 | 0.003 -0.016 0.009 | 0.085 0.045 0.058 | 0.057 0.024 0.069 |
| O7 | -0.037 -0.031 0.026 | 0.021 -0.048 0.004 | 0.029 0.010 -0.047 | -0.012 -0.009 -0.014 | 0.001 0.006 -0.123 |
| O8 | -0.050 -0.004 -0.033 | 0.001 0.007 0.004 | -0.022 -0.062 0.055 | -0.171 0.081 0.102 | 0.062 -0.029 -0.064 |
| O9 | -0.049 -0.015 0.040 | -0.002 -0.015 0.027 | 0.009 0.029 -0.028 | -0.029 -0.058 -0.004 | -0.014 0.001 -0.028 |
| O10 | -0.049 -0.015 0.040 | 0.002 0.015 -0.027 | -0.009 -0.029 0.028 | 0.029 0.058 0.004 | -0.014 0.001 -0.028 |
| O11 | 0.049 -0.002 0.035 | 0.003 -0.027 0.017 | -0.006 0.015 -0.009 | 0.051 -0.117 -0.006 | -0.020 0.005 0.030 |
| O12 | 0.009 0.005 -0.006 | -0.002 -0.029 0.010 | 0.005 -0.008 0.002 | 0.002 0.002 0.119 | 0.000 0.018 0.240 |
| O13 | -0.007 0.002 -0.021 | 0.019 0.042 0.007 | 0.005 0.001 0.046 | -0.008 0.013 0.011 | 0.006 0.011 -0.113 |
| O14 | 0.033 0.007 -0.031 | 0.024 -0.025 -0.069 | 0.018 -0.026 0.007 | 0.009 0.016 -0.007 | -0.006 -0.019 0.138 |
| O15 | 0.018 -0.021 0.016 | 0.028 0.031 0.072 | 0.021 0.017 -0.018 | 0.010 -0.018 0.021 | 0.003 -0.014 0.132 |
| O16 | 0.040 -0.002 -0.007 | -0.004 0.039 0.042 | 0.006 -0.009 0.006 | -0.010 -0.284 0.147 | -0.005 -0.155 0.117 |
| O17 | 0.009 0.005 -0.006 | 0.002 0.029 -0.010 | -0.005 0.008 -0.002 | -0.002 -0.002 -0.119 | 0.000 0.018 0.240 |
| O18 | -0.047 -0.009 -0.033 | 0.001 0.011 -0.011 | -0.002 -0.039 0.009 | -0.034 0.099 -0.004 | 0.001 0.023 -0.027 |
| O19 | 0.056 0.002 -0.015 | -0.001 -0.042 0.107 | -0.005 0.010 0.008 | 0.017 -0.011 -0.004 | -0.001 0.008 0.021 |
| O20 | 0.056 0.002 -0.015 | 0.001 0.042 -0.107 | 0.005 -0.010 -0.008 | -0.017 0.011 0.004 | -0.001 0.008 0.021 |
| O21 | -0.041 -0.018 0.014 | -0.001 -0.009 0.004 | 0.021 0.028 -0.037 | -0.113 -0.061 -0.078 | -0.069 -0.041 -0.075 |
| O22 | -0.053 -0.013 -0.006 | -0.010 -0.002 0.028 | -0.010 0.034 0.015 | -0.010 0.161 -0.090 | -0.003 0.121 -0.105 |
| O23 | -0.050 -0.004 -0.033 | -0.001 -0.007 -0.004 | 0.022 0.062 -0.055 | 0.171 -0.081 -0.102 | 0.062 -0.029 -0.064 |
| O24 | -0.041 -0.018 0.014 | 0.001 0.009 -0.004 | -0.021 -0.028 0.037 | 0.113 0.061 0.078 | -0.069 -0.041 -0.075 |
| O25 | 0.033 0.007 -0.031 | -0.024 0.025 0.069 | -0.018 0.026 -0.007 | -0.009 -0.016 0.007 | -0.006 -0.019 0.138 |
| O26 | 0.057 -0.005 0.030 | -0.002 0.047 -0.077 | 0.003 -0.023 0.029 | -0.086 0.042 0.053 | -0.057 0.016 0.065 |
| O27 | 0.048 -0.001 -0.036 | 0.001 -0.028 0.021 | -0.005 0.016 -0.010 | -0.033 -0.089 -0.005 | 0.019 0.001 0.031 |
| O28 | 0.048 -0.001 -0.036 | -0.001 0.028 -0.021 | 0.005 -0.016 0.010 | 0.033 0.089 0.005 | 0.019 0.001 0.031 |
| O29 | -0.047 -0.009 -0.033 | -0.001 -0.011 0.011 | 0.002 0.039 -0.009 | 0.034 -0.099 0.004 | 0.001 0.023 -0.027 |
| O30 | -0.006 -0.001 -0.003 | -0.007 0.018 -0.016 | 0.008 -0.003 -0.006 | 0.000 -0.007 0.030 | 0.007 -0.020 -0.193 |
| O31 | 0.018 -0.021 0.016 | -0.028 -0.031 -0.072 | -0.021 -0.017 0.018 | -0.010 0.018 -0.021 | 0.003 -0.014 0.132 |
| O32 | -0.037 -0.031 0.026 | -0.021 0.048 -0.004 | -0.029 -0.010 0.047 | 0.012 0.009 0.014 | 0.001 0.006 -0.123 |
| O33 | -0.007 0.002 -0.021 | -0.019 -0.042 -0.007 | -0.005 -0.001 -0.046 | 0.008 -0.013 -0.011 | 0.006 0.011 -0.113 |
| O34 | -0.053 -0.013 -0.006 | 0.010 0.002 -0.028 | 0.010 -0.034 -0.015 | 0.010 -0.161 0.090 | -0.003 0.121 -0.105 |
| O35 | -0.006 -0.001 -0.003 | 0.007 -0.018 0.016 | -0.008 0.003 0.006 | 0.000 0.007 -0.030 | 0.007 -0.020 -0.193 |
| O36 | 0.049 -0.002 0.035 | -0.003 0.027 -0.017 | 0.006 -0.015 0.009 | -0.051 0.117 0.006 | -0.020 0.005 0.030 |
| Si1 | 0.071 0.001 -0.041 | -0.018 -0.029 0.080 | -0.008 0.025 -0.009 | 0.077 0.100 0.034 | -0.032 -0.004 -0.147 |
| Si2 | 0.065 -0.010 0.025 | 0.008 -0.025 0.084 | 0.001 0.019 -0.024 | -0.096 0.110 0.013 | 0.035 -0.004 -0.138 |
| Si3 | 0.045 -0.001 -0.008 | 0.002 -0.020 -0.010 | -0.008 0.014 -0.003 | -0.018 -0.163 0.230 | 0.007 0.094 -0.283 |
| Si4 | 0.045 -0.001 -0.008 | -0.002 0.020 0.010 | 0.008 -0.014 0.003 | 0.018 0.163 -0.230 | 0.007 0.094 -0.283 |
| Si5 | -0.069 -0.026 0.039 | -0.008 0.029 -0.007 | -0.041 -0.038 0.060 | -0.105 -0.090 -0.059 | 0.050 0.023 0.140 |
| Si6 | -0.059 -0.005 -0.030 | 0.008 0.020 0.003 | -0.027 -0.045 0.052 | 0.163 -0.135 -0.064 | -0.042 0.007 0.128 |
| Si7 | -0.069 -0.026 0.039 | 0.008 -0.029 0.007 | 0.041 0.038 -0.060 | 0.105 0.090 0.059 | 0.050 0.023 0.140 |
| Si8 | -0.059 -0.005 -0.030 | -0.008 -0.020 -0.003 | 0.027 0.045 -0.052 | -0.163 0.135 0.064 | -0.042 0.007 0.128 |
| Si9 | -0.049 -0.014 -0.003 | -0.002 -0.014 0.020 | -0.002 0.036 0.006 | 0.007 -0.099 0.108 | 0.007 -0.083 0.230 |
| Si10 | -0.049 -0.014 -0.003 | 0.002 0.014 -0.020 | 0.002 -0.036 -0.006 | -0.007 0.099 -0.108 | 0.007 -0.083 0.230 |
| Si11 | 0.071 0.001 -0.041 | 0.018 0.029 -0.080 | 0.008 -0.025 0.009 | -0.077 -0.100 -0.034 | -0.032 -0.004 -0.147 |
| Si12 | 0.065 -0.010 0.025 | -0.008 0.025 -0.084 | -0.001 -0.019 0.024 | 0.096 -0.110 -0.013 | 0.035 -0.004 -0.138 |
| Sr1 | -0.016 -0.046 -0.054 | 0.014 -0.109 -0.058 | -0.001 -0.029 0.004 | 0.007 -0.002 -0.001 | 0.002 0.000 0.000 |
| Sr2 | -0.016 -0.046 -0.054 | -0.014 0.109 0.058 | 0.001 0.029 -0.004 | -0.007 0.002 0.001 | 0.002 0.000 0.000 |
| Sr3 | -0.009 -0.025 -0.010 | 0.021 -0.003 0.007 | 0.017 0.041 -0.147 | -0.001 0.006 0.002 | -0.001 -0.003 0.001 |
| Sr4 | -0.009 -0.025 -0.010 | -0.021 0.003 -0.007 | -0.017 -0.041 0.147 | 0.001 -0.006 -0.002 | -0.001 -0.003 0.001 |
| Cd1 | 0.014 0.056 0.037 | 0.005 -0.057 0.200 | 0.040 0.082 -0.012 | 0.000 0.009 0.001 | 0.001 0.004 -0.001 |
| Cd2 | 0.014 0.056 0.037 | -0.005 0.057 -0.200 | -0.040 -0.082 0.012 | 0.000 -0.009 -0.001 | 0.001 0.004 -0.001 |
| Pb1 | -0.471 -0.087 0.001 | -0.007 0.031 0.072 | -0.331 0.053 0.527 | -0.003 -0.005 -0.005 | 0.000 0.003 0.010 |
| Pb2 | 0.408 0.032 0.044 | -0.093 0.061 0.572 | -0.023 0.011 -0.079 | 0.002 0.007 0.004 | 0.000 -0.001 -0.010 |
| Pb3 | 0.408 0.032 0.044 | 0.093 -0.061 -0.572 | 0.023 -0.011 0.079 | -0.002 -0.007 -0.004 | 0.000 -0.001 -0.010 |
| Pb4 | -0.471 -0.087 0.001 | 0.007 -0.031 -0.072 | 0.331 -0.053 -0.527 | 0.003 0.005 0.005 | 0.000 0.003 0.010 |
| Pb5 | 0.062 0.113 -0.011 | 0.007 0.141 0.046 | -0.091 0.091 0.087 | 0.007 0.002 0.000 | -0.003 0.000 0.000 |
| Pb6 | 0.062 0.113 -0.011 | -0.007 -0.141 -0.046 | 0.091 -0.091 -0.087 | -0.007 -0.002 0.000 | -0.003 0.000 0.000 |

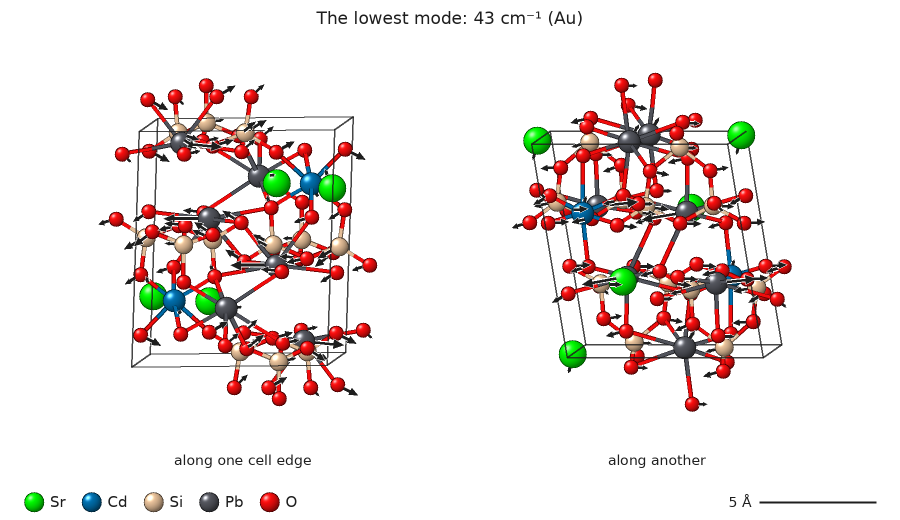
The lowest mode of ordering F1-1 (P-1), at 43 cm⁻¹ (Au). Its kinetic energy and motion: Pb 83%. The arrows give the atoms' displacements, much enlarged and seen along two edges of the cell. Those under 15% of the largest are left out.

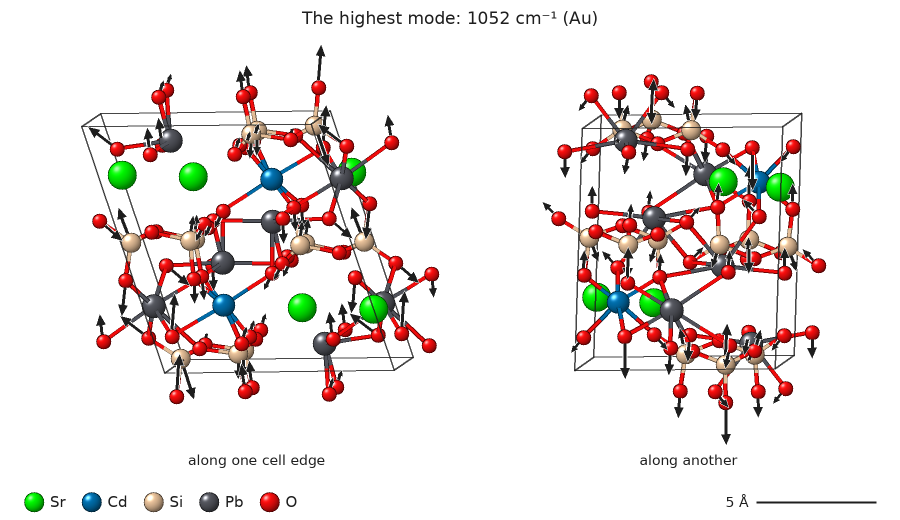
The highest mode of ordering F1-1 (P-1), at 1052 cm⁻¹ (Au). Its kinetic energy and motion: O 53%, Si 47%; stretches Si–O out of phase. The arrows give the atoms' displacements, much enlarged and seen along two edges of the cell. Those under 15% of the largest are left out.

#### Convergence and error bars

To test the settings, a mode was frozen in, by 0.03 Å for the atom that moves most, in both senses. The table has its normal coordinate Q in Å √amu, and the returned forces projected on it, in eV/(Å √amu). The frequency is 521.47 times the root of (F₋ − F₊)/2Q.

| Mode | k-mesh | Cutoff (eV) | Q | F₊ | F₋ | cm⁻¹ |
| --- | --- | --- | --- | --- | --- | --- |
| 78 cm⁻¹ (Au) | 3×3×3 | 500 | 0.92395 | -0.020572 | 0.020572 | 77.81 |
| 78 cm⁻¹ (Au) | 4×4×4 | 500 | 0.92395 | -0.020572 | 0.020572 | 77.81 |
| 78 cm⁻¹ (Au) | 3×3×3 | 650 | 0.92395 | -0.020550 | 0.020550 | 77.77 |
| 1052 cm⁻¹ (Au) | 3×3×3 | 500 | 0.49908 | -2.044997 | 2.044997 | 1055.58 |
| 1052 cm⁻¹ (Au) | 4×4×4 | 500 | 0.49908 | -2.044997 | 2.044997 | 1055.58 |
| 1052 cm⁻¹ (Au) | 3×3×3 | 650 | 0.49908 | -2.045403 | 2.045403 | 1055.69 |

So the mode at 78 cm⁻¹ (Au) moves by 0.00 for the finer mesh, 0.04 for the higher cutoff, 0.05 for freezing the mode in place of single atoms and 0.09 for the noise in the force constants, which add in quadrature to ±0.2 cm⁻¹.

So the mode at 1052 cm⁻¹ (Au) moves by 0.00 for the finer mesh, 0.10 for the higher cutoff, 3.43 for freezing the mode in place of single atoms and 0.07 for the noise in the force constants, which add in quadrature to ±3.5 cm⁻¹.

A frozen mode moves its atoms further than the force constants' step does, so in a stiff bond the change from freezing it is largely that longer step's anharmonicity, and overstates the error.

The error bars are numerical, and rounded up. They leave out the functional's own error, which is usually the larger, and all effects of temperature.

#### Against the learned potential

The search for structures calculated the same modes in its learned interatomic potential, which is neither PET-MAD nor PET-OMat, and returned the frequencies in the last column.

| Place | DFT (cm⁻¹) | Potential (cm⁻¹) |
| --- | --- | --- |
| 1 | 43 | 41 |
| 2 | 44 | 46 |
| 3 | 49 | 48 |
| 4 | 54 | 52 |
| 5 | 55 | 54 |
| 6 | 57 | 55 |
| 7 | 59 | 58 |
| 8 | 63 | 62 |
| 9 | 64 | 63 |
| 10 | 66 | 68 |
| 11 | 68 | 69 |
| 12 | 71 | 71 |
| 13 | 74 | 74 |
| 14 | 78 | 76 |
| 15 | 79 | 81 |
| 16 | 81 | 81 |
| 17 | 87 | 86 |
| 18 | 88 | 88 |
| 19 | 91 | 91 |
| 20 | 91 | 93 |
| 21 | 92 | 94 |
| 22 | 101 | 102 |
| 23 | 101 | 102 |
| 24 | 105 | 106 |
| 25 | 112 | 115 |
| 26 | 113 | 116 |
| 27 | 114 | 116 |
| 28 | 119 | 121 |
| 29 | 122 | 122 |
| 30 | 129 | 130 |
| 31 | 130 | 132 |
| 32 | 131 | 132 |
| 33 | 134 | 136 |
| 34 | 136 | 137 |
| 35 | 136 | 138 |
| 36 | 138 | 140 |
| 37 | 142 | 143 |
| 38 | 145 | 148 |
| 39 | 148 | 151 |
| 40 | 153 | 154 |
| 41 | 161 | 160 |
| 42 | 163 | 162 |
| 43 | 167 | 168 |
| 44 | 168 | 170 |
| 45 | 171 | 173 |
| 46 | 172 | 173 |
| 47 | 173 | 174 |
| 48 | 178 | 179 |
| 49 | 179 | 181 |
| 50 | 183 | 185 |
| 51 | 185 | 187 |
| 52 | 187 | 190 |
| 53 | 193 | 195 |
| 54 | 197 | 200 |
| 55 | 205 | 207 |
| 56 | 206 | 207 |
| 57 | 208 | 211 |
| 58 | 210 | 215 |
| 59 | 213 | 218 |
| 60 | 219 | 222 |
| 61 | 226 | 227 |
| 62 | 230 | 233 |
| 63 | 236 | 236 |
| 64 | 236 | 236 |
| 65 | 242 | 246 |
| 66 | 250 | 252 |
| 67 | 252 | 255 |
| 68 | 252 | 256 |
| 69 | 267 | 270 |
| 70 | 278 | 282 |
| 71 | 279 | 284 |
| 72 | 282 | 285 |
| 73 | 283 | 287 |
| 74 | 285 | 290 |
| 75 | 289 | 293 |
| 76 | 290 | 295 |
| 77 | 296 | 297 |
| 78 | 299 | 303 |
| 79 | 302 | 306 |
| 80 | 304 | 308 |
| 81 | 306 | 309 |
| 82 | 309 | 313 |
| 83 | 312 | 315 |
| 84 | 318 | 322 |
| 85 | 322 | 326 |
| 86 | 326 | 330 |
| 87 | 333 | 337 |
| 88 | 334 | 338 |
| 89 | 348 | 353 |
| 90 | 357 | 365 |
| 91 | 360 | 367 |
| 92 | 371 | 379 |
| 93 | 373 | 382 |
| 94 | 376 | 386 |
| 95 | 380 | 388 |
| 96 | 381 | 389 |
| 97 | 384 | 395 |
| 98 | 398 | 406 |
| 99 | 400 | 409 |
| 100 | 406 | 417 |
| 101 | 418 | 428 |
| 102 | 427 | 436 |
| 103 | 433 | 440 |
| 104 | 444 | 451 |
| 105 | 444 | 453 |
| 106 | 446 | 454 |
| 107 | 448 | 455 |
| 108 | 449 | 457 |
| 109 | 450 | 458 |
| 110 | 454 | 464 |
| 111 | 457 | 465 |
| 112 | 462 | 471 |
| 113 | 462 | 472 |
| 114 | 464 | 473 |
| 115 | 471 | 480 |
| 116 | 473 | 483 |
| 117 | 481 | 491 |
| 118 | 481 | 491 |
| 119 | 482 | 492 |
| 120 | 484 | 494 |
| 121 | 488 | 499 |
| 122 | 490 | 500 |
| 123 | 495 | 506 |
| 124 | 497 | 508 |
| 125 | 502 | 513 |
| 126 | 564 | 575 |
| 127 | 568 | 581 |
| 128 | 569 | 581 |
| 129 | 577 | 589 |
| 130 | 648 | 659 |
| 131 | 652 | 662 |
| 132 | 653 | 664 |
| 133 | 660 | 670 |
| 134 | 688 | 698 |
| 135 | 695 | 706 |
| 136 | 726 | 737 |
| 137 | 727 | 737 |
| 138 | 732 | 744 |
| 139 | 743 | 755 |
| 140 | 743 | 756 |
| 141 | 747 | 760 |
| 142 | 861 | 878 |
| 143 | 861 | 878 |
| 144 | 868 | 882 |
| 145 | 870 | 885 |
| 146 | 901 | 906 |
| 147 | 905 | 910 |
| 148 | 906 | 914 |
| 149 | 908 | 914 |
| 150 | 912 | 919 |
| 151 | 915 | 921 |
| 152 | 917 | 924 |
| 153 | 923 | 931 |
| 154 | 932 | 943 |
| 155 | 933 | 945 |
| 156 | 934 | 947 |
| 157 | 939 | 952 |
| 158 | 942 | 954 |
| 159 | 946 | 956 |
| 160 | 948 | 959 |
| 161 | 950 | 959 |
| 162 | 951 | 964 |
| 163 | 953 | 964 |
| 164 | 956 | 971 |
| 165 | 959 | 972 |
| 166 | 965 | 974 |
| 167 | 965 | 975 |
| 168 | 968 | 976 |
| 169 | 977 | 984 |
| 170 | 985 | 989 |
| 171 | 986 | 993 |
| 172 | 994 | 999 |
| 173 | 995 | 1001 |
| 174 | 1009 | 1016 |
| 175 | 1011 | 1021 |
| 176 | 1017 | 1026 |
| 177 | 1052 | 1057 |

Paired in order of frequency, the learned potential's 177 optical modes differ from DFT's by 7 cm⁻¹ in root mean square, and by 17 at most. Above 100 cm⁻¹ the potential is 1.4% higher at the median. Its lowest is 41 cm⁻¹ and its highest 1057. Each method is on its own relaxed cell.

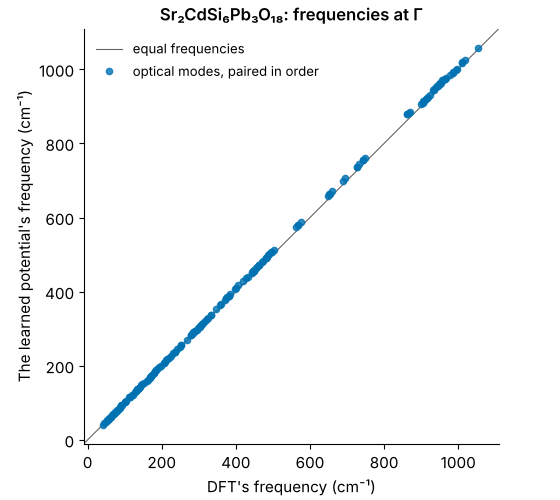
The optical frequencies at Γ of ordering F1-1 (P-1), in the learned potential against DFT, paired in order of frequency and not by symmetry. An imaginary frequency is drawn as negative.

### Ordering F1-7 (P1)

#### The relaxed cell

Frequencies are curvatures of the energy at its minimum, and a low one moves a lot with a small error in the structure. So the cell and the atoms were relaxed again with the settings that give the forces: r²SCAN+rVV10 in our DFT code, with projector-augmented waves up to 500 eV and a mesh of 3×3×3 k-points through Γ. All the runs here are without spin polarisation or spin–orbit coupling. Our DFT code's steps follow, between which the energy can also shift slightly as the basis follows the cell. The aim was forces under 0.004 eV/Å and stresses under 0.01 GPa.

| Step | Energy above the lowest (meV/atom) | Largest force component (eV/Å) | Pressure (GPa) |
| --- | --- | --- | --- |
| 1 | 0.029 | 0.0507 | -0.173 |
| 2 | 0.004 | 0.0254 | 0.032 |
| 3 | 0.001 | 0.0064 | 0.004 |
| 4 | 0.000 | 0.0024 | -0.001 |

The volume went from 13.809 to 13.797 Å³ per atom. The total energy at rest is -2174.0202 eV per atom, which compares only with runs of the same build and settings. The space group is P1 and the point group 1. The gap on this mesh is 3.96 eV. The primitive cell that it returned, averaged over that symmetry, has these vectors, as rows in Å. They fix the Cartesian axes x, y and z of every tensor below:

```
 8.4367   0.0004  -0.0001
-1.6991   9.4985  -0.0047
-0.0322  -3.3578  10.3315
```

| Atom | Fractional coordinates in the primitive cell |
| --- | --- |
| O1 | 0.18254 0.61975 0.42281 |
| O2 | 0.81865 0.38310 0.57956 |
| O3 | 0.35542 0.61397 0.87237 |
| O4 | 0.76861 0.09624 0.89163 |
| O5 | 0.00410 0.62500 0.88252 |
| O6 | 0.64657 0.37905 0.12142 |
| O7 | 0.00560 0.73757 0.61979 |
| O8 | 0.50061 0.38468 0.58967 |
| O9 | 0.06932 0.85972 0.43314 |
| O10 | 0.93012 0.14337 0.57031 |
| O11 | 0.87992 0.87485 0.92905 |
| O12 | 0.23551 0.93710 0.86313 |
| O13 | 0.61777 0.26052 0.37006 |
| O14 | 0.50049 0.26555 0.89074 |
| O15 | 0.89503 0.73577 0.10797 |
| O16 | 0.22373 0.90192 0.10349 |
| O17 | 0.76092 0.05922 0.13236 |
| O18 | 0.61987 0.13500 0.56169 |
| O19 | 0.68046 0.62649 0.90360 |
| O20 | 0.32249 0.37243 0.09145 |
| O21 | 0.85902 0.59592 0.39100 |
| O22 | 0.25922 0.08844 0.39435 |
| O23 | 0.49968 0.61722 0.41091 |
| O24 | 0.14287 0.40346 0.60758 |
| O25 | 0.49908 0.73330 0.10149 |
| O26 | 0.99833 0.37523 0.11645 |
| O27 | 0.57224 0.87052 0.92439 |
| O28 | 0.42732 0.12517 0.06498 |
| O29 | 0.38005 0.87033 0.44715 |
| O30 | 0.74422 0.94552 0.36724 |
| O31 | 0.10538 0.26621 0.88997 |
| O32 | 0.99208 0.26261 0.38049 |
| O33 | 0.38940 0.73870 0.63173 |
| O34 | 0.73332 0.91652 0.61014 |
| O35 | 0.25743 0.06270 0.63618 |
| O36 | 0.12005 0.12539 0.06775 |
| Si1 | 0.52274 0.70735 0.94956 |
| Si2 | 0.86891 0.71292 0.95543 |
| Si3 | 0.74706 0.98687 0.97826 |
| Si4 | 0.25030 0.01037 0.01625 |
| Si5 | 0.97623 0.30296 0.53518 |
| Si6 | 0.63478 0.29126 0.52475 |
| Si7 | 0.02404 0.69894 0.46572 |
| Si8 | 0.36628 0.71142 0.47833 |
| Si9 | 0.24389 0.98167 0.48343 |
| Si10 | 0.75534 0.02325 0.52112 |
| Si11 | 0.47808 0.28933 0.04221 |
| Si12 | 0.13307 0.28748 0.04186 |
| Sr1 | 0.00853 0.00202 0.74995 |
| Sr2 | 0.99430 0.99832 0.24918 |
| Sr3 | 0.48962 0.00260 0.75111 |
| Sr4 | 0.32047 0.34121 0.75655 |
| Cd1 | 0.17831 0.67072 0.73903 |
| Cd2 | 0.82597 0.33752 0.26302 |
| Pb1 | 0.30883 0.34417 0.40843 |
| Pb2 | 0.18661 0.65460 0.06984 |
| Pb3 | 0.81824 0.34792 0.92960 |
| Pb4 | 0.68615 0.65560 0.59297 |
| Pb5 | 0.52447 0.00217 0.24751 |
| Pb6 | 0.67670 0.65756 0.23975 |

#### Displaced cells and force constants

Each atom that symmetry doesn't relate to an earlier one was moved by 0.015 Å, in as many directions as its site's symmetry needs, and in both senses unless symmetry turns one into the other. That takes 360 cells, where there would be 360 without symmetry. Our DFT code returned these energies in eV (at zero smearing) and forces along x, y and z in eV/Å, with the shifts in Å:

```
at rest; energy -130441.211237
O1 0.00062 -0.00028 -0.00115
O2 -0.00124 0.00015 0.00067
O3 0.00035 -0.00035 -0.00108
O4 -0.00012 0.00060 -0.00011
O5 0.00065 -0.00037 -0.00062
O6 -0.00031 0.00043 0.00049
O7 0.00029 -0.00046 0.00002
O8 -0.00066 0.00034 0.00044
O9 0.00061 -0.00019 -0.00064
O10 -0.00051 -0.00072 0.00025
O11 -0.00020 -0.00116 -0.00057
O12 -0.00067 -0.00001 -0.00041
O13 -0.00010 0.00077 0.00015
O14 -0.00042 0.00001 0.00014
O15 -0.00013 -0.00061 -0.00015
O16 0.00039 0.00031 0.00013
O17 -0.00007 0.00024 -0.00034
O18 0.00073 0.00071 0.00011
O19 -0.00002 -0.00028 -0.00097
O20 -0.00058 -0.00002 0.00127
O21 0.00027 -0.00040 -0.00073
O22 -0.00010 -0.00033 -0.00010
O23 -0.00006 0.00021 -0.00014
O24 -0.00040 0.00085 0.00081
O25 0.00073 -0.00030 0.00006
O26 0.00000 0.00032 0.00012
O27 0.00037 -0.00034 -0.00009
O28 -0.00009 -0.00004 0.00068
O29 -0.00043 -0.00108 0.00105
O30 -0.00031 -0.00053 0.00036
O31 0.00030 0.00004 0.00115
O32 -0.00052 0.00013 0.00039
O33 -0.00012 -0.00057 -0.00014
O34 0.00006 -0.00016 0.00001
O35 0.00050 0.00031 0.00005
O36 0.00087 0.00126 -0.00082
Si1 0.00042 0.00166 -0.00088
Si2 0.00116 0.00079 0.00156
Si3 -0.00122 -0.00025 0.00156
Si4 0.00042 0.00002 0.00023
Si5 -0.00016 -0.00109 -0.00075
Si6 0.00045 -0.00104 -0.00116
Si7 0.00109 0.00123 0.00072
Si8 0.00012 -0.00023 0.00207
Si9 -0.00075 0.00036 0.00075
Si10 0.00120 0.00196 -0.00057
Si11 0.00026 -0.00090 -0.00079
Si12 -0.00081 -0.00012 -0.00239
Sr1 0.00007 -0.00013 0.00020
Sr2 0.00020 0.00016 0.00007
Sr3 -0.00028 -0.00012 -0.00053
Sr4 0.00043 0.00002 0.00019
Cd1 -0.00110 0.00064 0.00002
Cd2 0.00061 -0.00071 0.00023
Pb1 0.00000 -0.00013 -0.00101
Pb2 -0.00091 0.00089 0.00031
Pb3 0.00045 -0.00088 -0.00050
Pb4 0.00029 -0.00003 0.00081
Pb5 -0.00050 -0.00058 -0.00044
Pb6 -0.00110 0.00004 0.00004

O1 moved by 0.01500 0.00000 0.00000; energy -130441.206661
O1 -0.61038 -0.01872 -0.02969
O2 0.00069 0.00131 0.00033
O3 0.00018 -0.00109 0.00059
O4 0.00085 0.00092 -0.00004
O5 0.00073 0.00031 -0.00207
O6 0.00111 0.00039 0.00108
O7 0.02222 -0.00843 -0.03236
O8 0.00146 0.00026 0.00194
O9 0.00275 -0.03865 -0.00688
O10 0.00064 -0.00141 -0.00033
O11 0.00051 -0.00114 -0.00137
O12 -0.00255 -0.00008 -0.00053
O13 0.00305 0.00154 -0.00009
O14 -0.00007 0.00076 0.00086
O15 0.00155 0.00059 -0.00096
O16 0.00007 -0.00008 0.00009
O17 0.00119 0.00084 -0.00048
O18 0.00256 0.00190 0.00031
O19 0.00070 -0.00031 -0.00064
O20 -0.00119 -0.00029 0.00013
O21 0.05757 -0.00063 0.00182
O22 -0.00470 -0.00764 0.00080
O23 0.06098 0.00110 0.00435
O24 -0.00376 0.00107 0.00069
O25 0.00205 -0.00192 0.00175
O26 -0.00106 0.00096 0.00240
O27 0.00115 -0.00038 0.00110
O28 -0.00025 -0.00008 0.00023
O29 -0.00196 0.03222 0.00810
O30 0.00228 -0.00061 0.00034
O31 -0.00060 -0.00057 0.00098
O32 -0.00276 0.00287 0.00010
O33 0.01534 0.00709 0.03056
O34 0.00449 0.00032 0.00026
O35 -0.00532 -0.00036 0.00040
O36 0.00013 0.00140 -0.00092
Si1 0.00005 0.00219 -0.00230
Si2 0.00041 0.00044 0.00220
Si3 -0.00269 -0.00050 0.00155
Si4 0.00114 0.00045 0.00051
Si5 0.00106 -0.00285 0.00144
Si6 -0.00276 -0.00212 -0.00098
Si7 0.22532 -0.07197 -0.05363
Si8 0.23089 0.09058 0.07924
Si9 0.03038 0.00445 0.00103
Si10 -0.00396 0.00162 -0.00031
Si11 -0.00117 -0.00126 -0.00067
Si12 0.00225 -0.00058 -0.00198
Sr1 -0.00032 0.00390 0.00412
Sr2 0.00007 0.00240 -0.00194
Sr3 -0.00060 -0.00400 -0.00438
Sr4 0.00119 0.00068 -0.00040
Cd1 0.00980 0.00025 0.00131
Cd2 -0.00208 -0.00767 -0.00417
Pb1 0.00385 0.01180 -0.00370
Pb2 0.00126 0.00134 -0.00007
Pb3 -0.00069 -0.00103 -0.00121
Pb4 -0.02551 -0.00018 -0.00087
Pb5 -0.00267 -0.00188 0.00164
Pb6 -0.01480 0.00050 0.00076

O1 moved by -0.01500 0.00000 0.00000; energy -130441.206622
O1 0.61553 -0.00417 0.00974
O2 -0.00316 -0.00102 0.00101
O3 0.00048 0.00038 -0.00277
O4 -0.00109 0.00028 -0.00018
O5 0.00061 -0.00107 0.00084
O6 -0.00173 0.00045 -0.00012
O7 -0.02161 0.00767 0.03278
O8 -0.00280 0.00041 -0.00106
O9 -0.00138 0.03848 0.00565
O10 -0.00163 -0.00001 0.00084
O11 -0.00090 -0.00118 0.00023
O12 0.00122 0.00007 -0.00030
O13 -0.00327 -0.00002 0.00038
O14 -0.00076 -0.00073 -0.00060
O15 -0.00176 -0.00179 0.00064
O16 0.00072 0.00068 0.00017
O17 -0.00133 -0.00036 -0.00019
O18 -0.00113 -0.00050 -0.00007
O19 -0.00075 -0.00026 -0.00130
O20 0.00002 0.00026 0.00241
O21 -0.05845 -0.00015 -0.00338
O22 0.00451 0.00694 -0.00100
O23 -0.05958 -0.00058 -0.00459
O24 0.00299 0.00071 0.00091
O25 -0.00065 0.00134 -0.00165
O26 0.00109 -0.00032 -0.00216
O27 -0.00042 -0.00028 -0.00129
O28 0.00007 -0.00002 0.00113
O29 0.00087 -0.03440 -0.00596
O30 -0.00289 -0.00044 0.00038
O31 0.00120 0.00066 0.00131
O32 0.00176 -0.00261 0.00069
O33 -0.01576 -0.00811 -0.03062
O34 -0.00438 -0.00059 -0.00024
O35 0.00634 0.00097 -0.00030
O36 0.00160 0.00112 -0.00072
Si1 0.00082 0.00113 0.00056
Si2 0.00188 0.00114 0.00094
Si3 0.00025 -0.00001 0.00156
Si4 -0.00029 -0.00040 -0.00004
Si5 -0.00147 0.00066 -0.00298
Si6 0.00367 0.00006 -0.00134
Si7 -0.24597 0.08520 0.06291
Si8 -0.21164 -0.08029 -0.06596
Si9 -0.03196 -0.00360 0.00051
Si10 0.00637 0.00228 -0.00084
Si11 0.00170 -0.00052 -0.00089
Si12 -0.00386 0.00033 -0.00281
Sr1 0.00045 -0.00417 -0.00370
Sr2 0.00032 -0.00209 0.00205
Sr3 0.00006 0.00378 0.00335
Sr4 -0.00030 -0.00065 0.00080
Cd1 -0.01203 0.00102 -0.00118
Cd2 0.00327 0.00632 0.00468
Pb1 -0.00371 -0.01204 0.00167
Pb2 -0.00309 0.00047 0.00066
Pb3 0.00156 -0.00072 0.00023
Pb4 0.02613 0.00011 0.00231
Pb5 0.00168 0.00074 -0.00255
Pb6 0.01262 -0.00054 -0.00052

O1 moved by -0.00264 0.01477 -0.00001; energy -130441.209533
O1 0.10473 -0.21192 -0.07853
O2 -0.00017 0.00091 0.00018
O3 0.00045 -0.00041 -0.00176
O4 -0.00022 0.00115 0.00024
O5 0.00050 -0.00067 -0.00088
O6 -0.00051 0.00023 0.00078
O7 -0.00627 -0.00958 0.00709
O8 -0.00367 0.00096 -0.00242
O9 -0.02349 0.04183 0.00605
O10 -0.00025 0.00376 0.00051
O11 -0.00039 -0.00127 -0.00031
O12 -0.00043 -0.00003 0.00039
O13 -0.00261 0.00302 0.00024
O14 -0.00056 0.00053 0.00062
O15 -0.00100 -0.00134 -0.00035
O16 0.00036 0.00055 -0.00029
O17 0.00054 0.00119 -0.00058
O18 0.00143 0.00418 0.00056
O19 -0.00018 -0.00055 -0.00128
O20 -0.00090 0.00017 0.00265
O21 0.00048 -0.00855 -0.00071
O22 0.00093 0.01626 -0.00346
O23 -0.01726 -0.00735 -0.00141
O24 0.00073 0.00641 -0.00316
O25 0.00112 -0.00069 -0.00005
O26 0.00091 0.00026 0.00216
O27 0.00036 -0.00047 -0.00008
O28 -0.00032 0.00113 0.00092
O29 0.02178 0.03044 0.00823
O30 -0.00115 0.00040 -0.00063
O31 0.00027 0.00063 0.00210
O32 0.00139 0.00484 0.00068
O33 -0.00080 -0.01233 -0.00468
O34 -0.00044 -0.00099 0.00073
O35 0.00097 0.00455 0.00523
O36 0.00074 0.00235 -0.00018
Si1 0.00038 0.00202 -0.00069
Si2 0.00142 0.00124 0.00155
Si3 -0.00098 -0.00044 0.00164
Si4 0.00068 -0.00147 -0.00056
Si5 -0.00507 -0.00804 0.00120
Si6 0.00154 -0.00497 -0.00029
Si7 -0.12482 0.10443 0.03934
Si8 0.04654 0.08072 0.02725
Si9 -0.00436 -0.02298 -0.00515
Si10 0.00109 -0.00064 -0.00218
Si11 0.00127 -0.00173 -0.00201
Si12 -0.00094 -0.00102 -0.00471
Sr1 0.00138 -0.00132 -0.00325
Sr2 0.00133 -0.00454 0.00236
Sr3 -0.00144 0.00020 -0.00303
Sr4 0.00104 -0.00221 0.00095
Cd1 -0.00312 0.00367 0.00287
Cd2 -0.00191 -0.00049 -0.00122
Pb1 0.00593 -0.01325 0.00273
Pb2 -0.00131 0.00192 0.00180
Pb3 0.00009 -0.00105 -0.00110
Pb4 0.00483 0.00192 0.00317
Pb5 -0.00165 -0.00447 0.00138
Pb6 0.00104 0.00296 -0.00058

O1 moved by 0.00264 -0.01477 0.00001; energy -130441.209552
O1 -0.09677 0.21107 0.07438
O2 -0.00234 -0.00057 0.00117
O3 0.00023 -0.00028 -0.00041
O4 -0.00002 0.00004 -0.00047
O5 0.00081 -0.00008 -0.00036
O6 -0.00011 0.00065 0.00021
O7 0.00699 0.00852 -0.00713
O8 0.00240 -0.00024 0.00336
O9 0.02380 -0.04100 -0.00723
O10 -0.00079 -0.00522 0.00002
O11 0.00000 -0.00106 -0.00086
O12 -0.00091 0.00000 -0.00124
O13 0.00246 -0.00148 0.00005
O14 -0.00026 -0.00050 -0.00035
O15 0.00074 0.00010 0.00006
O16 0.00043 0.00004 0.00053
O17 -0.00067 -0.00071 -0.00013
O18 0.00003 -0.00279 -0.00031
O19 0.00012 -0.00001 -0.00067
O20 -0.00025 -0.00019 -0.00012
O21 0.00013 0.00773 -0.00075
O22 -0.00111 -0.01702 0.00326
O23 0.01713 0.00788 0.00107
O24 -0.00154 -0.00480 0.00490
O25 0.00034 0.00007 0.00018
O26 -0.00092 0.00040 -0.00193
O27 0.00037 -0.00021 -0.00013
O28 0.00015 -0.00122 0.00042
O29 -0.02199 -0.03199 -0.00606
O30 0.00052 -0.00149 0.00133
O31 0.00031 -0.00054 0.00019
O32 -0.00245 -0.00463 0.00008
O33 0.00033 0.01115 0.00420
O34 0.00055 0.00063 -0.00069
O35 0.00007 -0.00394 -0.00506
O36 0.00099 0.00017 -0.00148
Si1 0.00046 0.00129 -0.00106
Si2 0.00090 0.00035 0.00159
Si3 -0.00146 -0.00004 0.00150
Si4 0.00017 0.00152 0.00106
Si5 0.00480 0.00587 -0.00273
Si6 -0.00065 0.00289 -0.00205
Si7 0.12012 -0.10167 -0.03584
Si8 -0.04580 -0.08263 -0.02319
Si9 0.00269 0.02375 0.00658
Si10 0.00135 0.00461 0.00099
Si11 -0.00077 -0.00008 0.00044
Si12 -0.00066 0.00076 -0.00005
Sr1 -0.00123 0.00112 0.00366
Sr2 -0.00091 0.00486 -0.00217
Sr3 0.00088 -0.00037 0.00200
Sr4 -0.00018 0.00224 -0.00059
Cd1 0.00091 -0.00249 -0.00280
Cd2 0.00314 -0.00098 0.00170
Pb1 -0.00594 0.01294 -0.00482
Pb2 -0.00052 -0.00012 -0.00118
Pb3 0.00080 -0.00071 0.00011
Pb4 -0.00422 -0.00204 -0.00154
Pb5 0.00062 0.00334 -0.00221
Pb6 -0.00324 -0.00284 0.00061

O1 moved by -0.00004 -0.00464 0.01427; energy -130441.210345
O1 -0.01443 -0.01048 -0.12729
O2 -0.00198 -0.00084 0.00000
O3 -0.00033 -0.00179 0.00221
O4 0.00005 0.00126 0.00073
O5 0.00159 -0.00197 0.00264
O6 -0.00020 0.00062 0.00106
O7 -0.02837 0.01079 0.01715
O8 -0.00116 -0.00085 -0.00058
O9 0.00921 -0.01565 -0.01322
O10 -0.00073 -0.00185 -0.00086
O11 -0.00038 -0.00154 0.00057
O12 -0.00086 0.00112 0.00264
O13 0.00005 0.00055 -0.00078
O14 -0.00046 0.00070 0.00150
O15 0.00041 -0.00095 0.00105
O16 0.00034 -0.00157 0.00101
O17 -0.00016 0.00038 0.00062
O18 0.00013 0.00021 -0.00068
O19 0.00020 -0.00051 -0.00049
O20 -0.00153 0.00095 0.00233
O21 0.01151 0.00228 -0.01006
O22 -0.00033 -0.00299 0.00017
O23 -0.00885 0.00301 -0.01088
O24 -0.00051 -0.00494 0.00096
O25 0.00022 -0.00084 0.00128
O26 0.00125 0.00174 0.00293
O27 0.00086 -0.00064 0.00140
O28 -0.00006 0.00036 0.00156
O29 -0.00723 -0.01401 -0.01219
O30 -0.00013 -0.00081 -0.00053
O31 0.00008 0.00080 0.00305
O32 -0.00077 0.00015 -0.00172
O33 0.02830 0.01152 0.02135
O34 0.00002 0.00174 -0.00154
O35 0.00055 0.00000 -0.00338
O36 0.00042 0.00201 0.00011
Si1 0.00028 0.00288 -0.00304
Si2 0.00095 0.00185 -0.00005
Si3 -0.00153 -0.00096 -0.00003
Si4 0.00069 0.00036 -0.00336
Si5 0.00265 0.00205 0.00254
Si6 0.00090 0.00001 0.00001
Si7 -0.03694 0.00205 0.06200
Si8 0.04752 0.00803 0.07194
Si9 0.00014 0.00679 0.00604
Si10 0.00140 0.00094 0.00223
Si11 0.00131 -0.00182 -0.00210
Si12 0.00014 -0.00230 -0.00518
Sr1 0.00021 -0.00408 -0.00133
Sr2 -0.00062 0.00146 -0.00066
Sr3 -0.00040 -0.00470 -0.00207
Sr4 -0.00018 0.00116 -0.00090
Cd1 -0.00017 0.00511 -0.00984
Cd2 -0.00095 -0.00282 0.00055
Pb1 -0.00017 -0.00069 0.00306
Pb2 -0.00101 0.00479 -0.00540
Pb3 -0.00048 -0.00117 -0.00204
Pb4 0.00051 0.00204 0.00720
Pb5 0.00037 0.00073 -0.00101
Pb6 -0.00129 0.00036 -0.00064

O1 moved by 0.00004 0.00464 -0.01427; energy -130441.210368
O1 0.01493 0.01038 0.12657
O2 -0.00051 0.00115 0.00134
O3 0.00104 0.00110 -0.00439
O4 -0.00028 -0.00007 -0.00096
O5 -0.00032 0.00123 -0.00390
O6 -0.00042 0.00025 -0.00006
O7 0.02842 -0.01149 -0.01677
O8 -0.00015 0.00153 0.00146
O9 -0.00794 0.01520 0.01206
O10 -0.00028 0.00039 0.00137
O11 -0.00002 -0.00078 -0.00171
O12 -0.00048 -0.00112 -0.00346
O13 -0.00026 0.00100 0.00107
O14 -0.00037 -0.00067 -0.00123
O15 -0.00068 -0.00028 -0.00132
O16 0.00044 0.00220 -0.00074
O17 0.00002 0.00009 -0.00129
O18 0.00131 0.00119 0.00091
O19 -0.00025 -0.00005 -0.00145
O20 0.00039 -0.00100 0.00021
O21 -0.01095 -0.00312 0.00864
O22 0.00014 0.00229 -0.00036
O23 0.00869 -0.00261 0.01059
O24 -0.00029 0.00655 0.00070
O25 0.00125 0.00024 -0.00112
O26 -0.00127 -0.00112 -0.00272
O27 -0.00012 -0.00002 -0.00159
O28 -0.00010 -0.00045 -0.00019
O29 0.00631 0.01175 0.01438
O30 -0.00048 -0.00027 0.00124
O31 0.00051 -0.00071 -0.00077
O32 -0.00026 0.00010 0.00249
O33 -0.02793 -0.01241 -0.02113
O34 0.00010 -0.00205 0.00154
O35 0.00046 0.00061 0.00345
O36 0.00131 0.00049 -0.00175
Si1 0.00055 0.00043 0.00126
Si2 0.00138 -0.00027 0.00315
Si3 -0.00092 0.00046 0.00312
Si4 0.00015 -0.00033 0.00382
Si5 -0.00295 -0.00422 -0.00403
Si6 0.00000 -0.00208 -0.00232
Si7 0.04043 -0.00008 -0.06188
Si8 -0.04785 -0.00867 -0.06917
Si9 -0.00166 -0.00595 -0.00448
Si10 0.00102 0.00298 -0.00336
Si11 -0.00082 0.00003 0.00052
Si12 -0.00176 0.00208 0.00042
Sr1 -0.00007 0.00383 0.00176
Sr2 0.00101 -0.00114 0.00076
Sr3 -0.00015 0.00445 0.00104
Sr4 0.00104 -0.00111 0.00130
Cd1 -0.00202 -0.00385 0.00987
Cd2 0.00219 0.00140 -0.00011
Pb1 0.00013 0.00049 -0.00509
Pb2 -0.00080 -0.00308 0.00610
Pb3 0.00139 -0.00059 0.00105
Pb4 0.00007 -0.00212 -0.00551
Pb5 -0.00138 -0.00187 0.00009
Pb6 -0.00092 -0.00027 0.00065

O2 moved by 0.01500 0.00000 0.00000; energy -130441.206631
O1 0.00253 0.00117 -0.00145
O2 -0.61374 0.00266 -0.00756
O3 0.00265 -0.00007 -0.00001
O4 -0.00072 0.00013 -0.00023
O5 -0.00058 0.00034 0.00197
O6 -0.00059 -0.00029 0.00163
O7 -0.00214 0.00242 -0.00026
O8 0.05725 0.00035 0.00812
O9 0.00173 -0.00091 -0.00124
O10 0.00079 -0.04064 -0.00588
O11 -0.00105 -0.00113 -0.00060
O12 0.00022 0.00039 -0.00009
O13 0.01382 0.01101 0.03416
O14 0.00015 -0.00028 -0.00033
O15 -0.00125 -0.00133 -0.00013
O16 0.00180 0.00041 0.00048
O17 -0.00197 -0.00015 -0.00038
O18 -0.00044 0.03378 0.00677
O19 -0.00089 -0.00075 -0.00216
O20 0.00049 0.00004 0.00141
O21 -0.00319 0.00003 -0.00100
O22 0.00427 -0.00057 0.00022
O23 0.00213 0.00023 0.00174
O24 0.05666 0.00063 -0.00040
O25 0.00085 0.00171 0.00188
O26 -0.00015 0.00117 -0.00114
O27 0.00033 -0.00053 -0.00041
O28 0.00081 0.00010 0.00130
O29 0.00168 0.00011 0.00115
O30 -0.00620 -0.00137 -0.00002
O31 0.00087 0.00007 0.00201
O32 0.02034 -0.00821 -0.03300
O33 0.00364 0.00024 -0.00030
O34 -0.00506 -0.00667 0.00083
O35 0.00382 0.00019 0.00003
O36 0.00163 0.00101 -0.00139
Si1 -0.00132 0.00174 -0.00133
Si2 0.00463 0.00041 0.00182
Si3 -0.00043 0.00026 0.00164
Si4 -0.00123 0.00014 -0.00019
Si5 0.24594 -0.08297 -0.06370
Si6 0.21492 0.07950 0.06406
Si7 0.00249 -0.00058 0.00298
Si8 -0.00316 -0.00177 0.00195
Si9 -0.00614 0.00059 0.00085
Si10 0.03307 0.00620 -0.00040
Si11 -0.00061 -0.00053 -0.00086
Si12 -0.00186 -0.00048 -0.00265
Sr1 0.00004 0.00243 -0.00168
Sr2 -0.00013 0.00435 0.00406
Sr3 -0.00192 -0.00185 0.00160
Sr4 -0.01003 0.00032 0.00044
Cd1 -0.00379 -0.00648 -0.00436
Cd2 0.01111 -0.00136 0.00194
Pb1 -0.02634 -0.00079 -0.00201
Pb2 -0.00230 0.00044 -0.00061
Pb3 0.00363 -0.00038 -0.00082
Pb4 0.00324 0.01221 -0.00190
Pb5 -0.00038 -0.00702 -0.00608
Pb6 0.00013 0.00040 -0.00042

O2 moved by -0.01500 0.00000 0.00000; energy -130441.206685
O1 -0.00131 -0.00171 -0.00086
O2 0.60779 0.02005 0.02660
O3 -0.00196 -0.00061 -0.00212
O4 0.00049 0.00108 0.00001
O5 0.00186 -0.00109 -0.00321
O6 0.00000 0.00116 -0.00064
O7 0.00269 -0.00334 0.00031
O8 -0.06007 0.00023 -0.00735
O9 -0.00054 0.00051 -0.00004
O10 -0.00197 0.03899 0.00635
O11 0.00066 -0.00119 -0.00055
O12 -0.00156 -0.00040 -0.00073
O13 -0.01380 -0.00958 -0.03405
O14 -0.00095 0.00030 0.00062
O15 0.00100 0.00010 -0.00016
O16 -0.00101 0.00019 -0.00022
O17 0.00183 0.00063 -0.00030
O18 0.00213 -0.03236 -0.00658
O19 0.00085 0.00019 0.00021
O20 -0.00165 -0.00006 0.00111
O21 0.00371 -0.00091 -0.00042
O22 -0.00446 -0.00014 -0.00043
O23 -0.00222 0.00021 -0.00203
O24 -0.05608 0.00104 0.00206
O25 0.00061 -0.00231 -0.00171
O26 0.00012 -0.00052 0.00137
O27 0.00041 -0.00013 0.00022
O28 -0.00097 -0.00019 0.00006
O29 -0.00251 -0.00224 0.00096
O30 0.00558 0.00031 0.00074
O31 -0.00030 0.00001 0.00030
O32 -0.02143 0.00831 0.03342
O33 -0.00385 -0.00135 0.00004
O34 0.00518 0.00641 -0.00081
O35 -0.00281 0.00041 0.00008
O36 0.00010 0.00150 -0.00026
Si1 0.00213 0.00157 -0.00047
Si2 -0.00232 0.00118 0.00130
Si3 -0.00201 -0.00076 0.00147
Si4 0.00207 -0.00009 0.00066
Si5 -0.22375 0.07008 0.05417
Si6 -0.23314 -0.09241 -0.07540
Si7 -0.00023 0.00305 -0.00152
Si8 0.00338 0.00127 0.00221
Si9 0.00463 0.00016 0.00063
Si10 -0.03060 -0.00242 -0.00080
Si11 0.00109 -0.00127 -0.00073
Si12 0.00028 0.00022 -0.00213
Sr1 0.00012 -0.00269 0.00210
Sr2 0.00055 -0.00403 -0.00393
Sr3 0.00135 0.00159 -0.00264
Sr4 0.01089 -0.00021 -0.00013
Cd1 0.00162 0.00768 0.00435
Cd2 -0.00985 -0.00004 -0.00155
Pb1 0.02632 0.00053 0.00021
Pb2 0.00050 0.00134 0.00123
Pb3 -0.00273 -0.00141 -0.00014
Pb4 -0.00281 -0.01232 0.00353
Pb5 -0.00065 0.00585 0.00516
Pb6 -0.00236 -0.00032 0.00049

O2 moved by -0.00264 0.01477 -0.00001; energy -130441.209543
O1 0.00144 0.00040 -0.00183
O2 0.09437 -0.21273 -0.07627
O3 -0.00002 -0.00067 -0.00075
O4 -0.00008 0.00115 -0.00062
O5 0.00160 -0.00052 0.00145
O6 -0.00014 0.00050 -0.00004
O7 0.00219 0.00465 0.00010
O8 -0.01762 -0.00735 -0.00168
O9 0.00080 0.00425 -0.00028
O10 -0.02344 0.04124 0.00672
O11 -0.00032 0.00007 0.00005
O12 -0.00070 0.00105 -0.00010
O13 0.00102 -0.01113 -0.00373
O14 -0.00018 -0.00036 -0.00043
O15 0.00004 -0.00005 0.00070
O16 0.00032 0.00097 0.00059
O17 0.00001 0.00046 0.00059
O18 0.02200 0.03109 0.00613
O19 -0.00026 -0.00012 0.00042
O20 -0.00068 -0.00031 0.00086
O21 0.00087 0.00479 -0.00532
O22 -0.00080 -0.00111 0.00066
O23 -0.00271 0.00077 -0.00336
O24 -0.00052 -0.00741 0.00089
O25 0.00026 0.00015 0.00001
O26 -0.00016 0.00000 -0.00029
O27 0.00037 0.00082 0.00048
O28 0.00011 -0.00005 0.00096
O29 0.00006 0.00248 0.00170
O30 0.00083 0.00346 0.00652
O31 -0.00009 -0.00027 0.00030
O32 -0.00735 -0.00858 0.00766
O33 -0.00345 0.00154 -0.00073
O34 0.00096 0.01583 -0.00292
O35 -0.00006 0.00149 -0.00030
O36 0.00060 0.00143 -0.00054
Si1 0.00142 0.00099 -0.00191
Si2 0.00090 -0.00017 -0.00079
Si3 -0.00120 -0.00221 0.00061
Si4 0.00051 -0.00058 -0.00019
Si5 -0.11890 0.10220 0.03692
Si6 0.04665 0.08204 0.02514
Si7 -0.00320 -0.00543 0.00307
Si8 0.00113 -0.00422 0.00358
Si9 -0.00062 -0.00233 -0.00148
Si10 -0.00310 -0.02106 -0.00805
Si11 0.00006 -0.00063 -0.00048
Si12 -0.00044 0.00014 -0.00201
Sr1 0.00132 -0.00518 0.00251
Sr2 0.00135 -0.00125 -0.00317
Sr3 -0.00112 -0.00388 0.00139
Sr4 0.00210 0.00256 0.00042
Cd1 -0.00329 0.00088 -0.00151
Cd2 -0.00114 0.00233 0.00313
Pb1 0.00455 0.00196 0.00161
Pb2 -0.00109 0.00087 -0.00028
Pb3 0.00006 0.00028 0.00105
Pb4 0.00714 -0.01250 0.00459
Pb5 -0.00192 -0.00008 -0.00307
Pb6 -0.00036 -0.00264 0.00133

O2 moved by 0.00264 -0.01477 0.00001; energy -130441.209524
O1 -0.00018 -0.00099 -0.00050
O2 -0.10357 0.21339 0.07951
O3 0.00071 -0.00004 -0.00142
O4 -0.00015 0.00006 0.00041
O5 -0.00028 -0.00025 -0.00268
O6 -0.00047 0.00035 0.00104
O7 -0.00158 -0.00551 -0.00004
O8 0.01629 0.00792 0.00261
O9 0.00043 -0.00461 -0.00102
O10 0.02333 -0.04394 -0.00629
O11 -0.00007 -0.00240 -0.00118
O12 -0.00064 -0.00106 -0.00070
O13 -0.00098 0.01276 0.00428
O14 -0.00065 0.00040 0.00071
O15 -0.00028 -0.00117 -0.00099
O16 0.00047 -0.00037 -0.00032
O17 -0.00014 0.00003 -0.00124
O18 -0.02119 -0.03028 -0.00594
O19 0.00020 -0.00045 -0.00236
O20 -0.00048 0.00028 0.00169
O21 -0.00032 -0.00551 0.00375
O22 0.00061 0.00050 -0.00088
O23 0.00256 -0.00038 0.00301
O24 -0.00034 0.00913 0.00076
O25 0.00118 -0.00073 0.00014
O26 0.00016 0.00063 0.00053
O27 0.00037 -0.00148 -0.00065
O28 -0.00028 -0.00003 0.00041
O29 -0.00090 -0.00461 0.00039
O30 -0.00147 -0.00452 -0.00588
O31 0.00069 0.00037 0.00202
O32 0.00618 0.00898 -0.00680
O33 0.00314 -0.00267 0.00046
O34 -0.00085 -0.01605 0.00294
O35 0.00108 -0.00085 0.00042
O36 0.00113 0.00109 -0.00108
Si1 -0.00057 0.00234 0.00012
Si2 0.00141 0.00177 0.00389
Si3 -0.00125 0.00170 0.00246
Si4 0.00034 0.00061 0.00062
Si5 0.12549 -0.10474 -0.04059
Si6 -0.04628 -0.08268 -0.02740
Si7 0.00534 0.00788 -0.00161
Si8 -0.00088 0.00376 0.00059
Si9 -0.00091 0.00300 0.00301
Si10 0.00567 0.02493 0.00698
Si11 0.00045 -0.00117 -0.00112
Si12 -0.00116 -0.00038 -0.00279
Sr1 -0.00119 0.00492 -0.00216
Sr2 -0.00096 0.00151 0.00330
Sr3 0.00058 0.00362 -0.00247
Sr4 -0.00124 -0.00255 0.00000
Cd1 0.00107 0.00044 0.00153
Cd2 0.00236 -0.00365 -0.00269
Pb1 -0.00457 -0.00218 -0.00364
Pb2 -0.00073 0.00091 0.00091
Pb3 0.00084 -0.00206 -0.00204
Pb4 -0.00654 0.01249 -0.00290
Pb5 0.00092 -0.00118 0.00215
Pb6 -0.00183 0.00270 -0.00121

O2 moved by -0.00004 -0.00464 0.01427; energy -130441.210347
O1 -0.00007 -0.00112 -0.00177
O2 -0.01268 -0.01083 -0.12923
O3 0.00059 -0.00007 -0.00016
O4 -0.00017 -0.00133 0.00083
O5 0.00200 0.00114 0.00242
O6 -0.00117 -0.00081 0.00375
O7 0.00015 -0.00046 -0.00193
O8 -0.00955 0.00310 -0.00994
O9 0.00042 -0.00125 -0.00181
O10 0.00804 -0.01683 -0.01230
O11 -0.00063 -0.00051 0.00036
O12 -0.00057 0.00009 0.00044
O13 0.02762 0.01526 0.02490
O14 -0.00093 -0.00051 0.00157
O15 -0.00043 0.00008 0.00186
O16 0.00088 0.00077 0.00119
O17 -0.00021 0.00089 0.00239
O18 -0.00645 -0.01394 -0.01290
O19 -0.00129 0.00078 0.00039
O20 -0.00041 -0.00017 0.00178
O21 0.00043 -0.00589 -0.00023
O22 -0.00040 0.00122 -0.00167
O23 -0.00073 -0.00070 -0.00111
O24 0.00995 0.00355 -0.00876
O25 0.00064 0.00134 0.00294
O26 0.00102 -0.00122 0.00345
O27 0.00020 -0.00016 0.00085
O28 0.00019 -0.00051 0.00181
O29 -0.00088 -0.00150 -0.00010
O30 -0.00075 -0.00072 -0.00387
O31 0.00080 -0.00040 0.00251
O32 -0.02817 0.01097 0.01756
O33 0.00003 -0.00070 -0.00082
O34 -0.00001 -0.00284 0.00015
O35 0.00061 -0.00009 -0.00089
O36 0.00071 0.00071 0.00027
Si1 0.00184 0.00099 -0.00319
Si2 0.00212 -0.00142 -0.00151
Si3 -0.00081 0.00041 -0.00198
Si4 0.00022 -0.00014 -0.00126
Si5 -0.04104 0.00114 0.06231
Si6 0.04771 0.00799 0.06797
Si7 0.00358 0.00410 0.00385
Si8 0.00065 0.00055 0.00305
Si9 -0.00066 -0.00036 0.00363
Si10 0.00152 0.00865 0.00579
Si11 0.00026 0.00021 -0.00281
Si12 -0.00106 0.00095 -0.00398
Sr1 -0.00082 0.00125 -0.00057
Sr2 0.00053 -0.00352 -0.00148
Sr3 0.00055 0.00130 -0.00124
Sr4 0.00048 0.00024 -0.00053
Cd1 -0.00265 -0.00130 0.00028
Cd2 0.00116 0.00408 -0.00912
Pb1 0.00143 0.00175 0.00512
Pb2 -0.00225 0.00030 -0.00132
Pb3 0.00027 0.00301 -0.00657
Pb4 0.00035 -0.00087 0.00462
Pb5 -0.00045 -0.00762 -0.00370
Pb6 -0.00165 0.00101 -0.00126

O2 moved by 0.00004 0.00464 -0.01427; energy -130441.210336
O1 0.00131 0.00055 -0.00054
O2 0.01080 0.01075 0.12902
O3 0.00009 -0.00064 -0.00203
O4 -0.00007 0.00251 -0.00107
O5 -0.00067 -0.00187 -0.00363
O6 0.00053 0.00168 -0.00273
O7 0.00043 -0.00045 0.00198
O8 0.00828 -0.00240 0.01082
O9 0.00080 0.00089 0.00054
O10 -0.00911 0.01547 0.01269
O11 0.00024 -0.00181 -0.00151
O12 -0.00077 -0.00010 -0.00127
O13 -0.02841 -0.01400 -0.02515
O14 0.00008 0.00054 -0.00132
O15 0.00018 -0.00130 -0.00214
O16 -0.00010 -0.00016 -0.00093
O17 0.00008 -0.00042 -0.00306
O18 0.00796 0.01545 0.01304
O19 0.00123 -0.00133 -0.00233
O20 -0.00075 0.00013 0.00077
O21 0.00011 0.00518 -0.00126
O22 0.00021 -0.00188 0.00149
O23 0.00061 0.00112 0.00083
O24 -0.01076 -0.00182 0.01037
O25 0.00081 -0.00195 -0.00281
O26 -0.00099 0.00185 -0.00319
O27 0.00054 -0.00050 -0.00104
O28 -0.00037 0.00041 -0.00045
O29 0.00005 -0.00063 0.00222
O30 0.00015 -0.00033 0.00462
O31 -0.00019 0.00049 -0.00023
O32 0.02766 -0.01093 -0.01713
O33 -0.00026 -0.00043 0.00055
O34 0.00012 0.00257 -0.00014
O35 0.00040 0.00072 0.00100
O36 0.00102 0.00180 -0.00191
Si1 -0.00098 0.00231 0.00143
Si2 0.00021 0.00298 0.00461
Si3 -0.00163 -0.00090 0.00508
Si4 0.00063 0.00018 0.00173
Si5 0.03950 -0.00287 -0.06248
Si6 -0.04618 -0.00987 -0.06888
Si7 -0.00142 -0.00166 -0.00244
Si8 -0.00042 -0.00102 0.00108
Si9 -0.00084 0.00107 -0.00216
Si10 0.00090 -0.00486 -0.00702
Si11 0.00027 -0.00199 0.00124
Si12 -0.00056 -0.00119 -0.00078
Sr1 0.00097 -0.00152 0.00101
Sr2 -0.00013 0.00383 0.00159
Sr3 -0.00111 -0.00155 0.00022
Sr4 0.00039 -0.00021 0.00097
Cd1 0.00043 0.00258 -0.00022
Cd2 0.00006 -0.00548 0.00959
Pb1 -0.00144 -0.00200 -0.00721
Pb2 0.00042 0.00147 0.00194
Pb3 0.00062 -0.00470 0.00551
Pb4 0.00028 0.00076 -0.00298
Pb5 -0.00057 0.00649 0.00281
Pb6 -0.00054 -0.00095 0.00132

O3 moved by 0.01500 0.00000 0.00000; energy -130441.208552
O1 0.00048 -0.00019 -0.00184
O2 0.00106 0.00019 0.00095
O3 -0.36102 -0.12726 -0.20254
O4 0.00196 0.00505 -0.00099
O5 0.02924 0.00019 -0.00973
O6 0.00006 -0.00028 0.00057
O7 0.00204 -0.00061 0.00082
O8 -0.00109 -0.00072 -0.00220
O9 0.00094 -0.00069 -0.00127
O10 0.00084 0.00053 0.00066
O11 0.00661 0.00073 -0.00006
O12 -0.00087 -0.00641 -0.00281
O13 0.00058 0.00231 0.00098
O14 -0.00041 -0.00232 0.00040
O15 0.01199 -0.00249 0.00335
O16 -0.00038 -0.00594 -0.00094
O17 0.00196 0.00203 0.00312
O18 0.00122 0.00042 0.00020
O19 0.05712 0.00847 0.01376
O20 -0.00309 0.00017 0.00181
O21 0.00332 -0.00041 0.00022
O22 -0.00123 -0.00071 0.00014
O23 -0.00244 0.00066 0.00046
O24 0.00066 0.00614 0.00708
O25 0.00040 0.00675 0.03282
O26 0.00212 0.00320 0.00086
O27 0.01268 0.02349 0.00889
O28 -0.00284 -0.00108 0.00039
O29 -0.00087 -0.00199 0.00122
O30 0.00032 -0.00007 0.00111
O31 0.00085 0.00161 0.00153
O32 0.00058 0.00035 0.00193
O33 -0.00685 -0.00438 0.00383
O34 0.00028 0.00051 -0.00017
O35 0.00022 -0.00037 -0.00031
O36 0.00153 0.00051 -0.00149
Si1 0.26465 0.10598 0.13643
Si2 -0.02942 -0.00151 -0.00324
Si3 -0.01232 -0.00869 -0.00232
Si4 0.00272 0.00448 0.00261
Si5 -0.00489 -0.00292 -0.00257
Si6 -0.00165 -0.00039 -0.00128
Si7 -0.00169 0.00048 -0.00014
Si8 0.00169 0.00004 -0.00018
Si9 -0.00007 0.00172 0.00143
Si10 0.00009 0.00150 -0.00126
Si11 0.00237 0.00070 -0.00281
Si12 0.00077 -0.00128 -0.00191
Sr1 -0.00223 0.00006 0.00038
Sr2 -0.00233 0.00096 0.00029
Sr3 0.00287 -0.00051 0.00170
Sr4 0.00773 0.00207 0.00184
Cd1 0.01688 -0.00707 0.01162
Cd2 -0.00112 -0.00153 0.00022
Pb1 0.00316 -0.00040 -0.00147
Pb2 0.00403 0.00487 0.00358
Pb3 -0.00496 -0.00197 -0.00141
Pb4 -0.00127 -0.00269 0.00473
Pb5 0.00231 -0.00415 -0.00435
Pb6 -0.00527 0.00290 -0.00457

O3 moved by -0.01500 0.00000 0.00000; energy -130441.208620
O1 0.00077 -0.00037 -0.00046
O2 -0.00355 0.00011 0.00038
O3 0.34603 0.11443 0.18678
O4 -0.00220 -0.00388 0.00076
O5 -0.02836 -0.00097 0.00859
O6 -0.00069 0.00115 0.00044
O7 -0.00141 -0.00033 -0.00075
O8 -0.00027 0.00140 0.00309
O9 0.00027 0.00031 0.00000
O10 -0.00185 -0.00197 -0.00015
O11 -0.00701 -0.00293 -0.00106
O12 -0.00045 0.00643 0.00199
O13 -0.00080 -0.00078 -0.00069
O14 -0.00046 0.00235 -0.00014
O15 -0.01220 0.00127 -0.00347
O16 0.00118 0.00657 0.00121
O17 -0.00211 -0.00155 -0.00378
O18 0.00022 0.00099 0.00003
O19 -0.05591 -0.00890 -0.01536
O20 0.00194 -0.00018 0.00072
O21 -0.00280 -0.00038 -0.00170
O22 0.00104 0.00006 -0.00033
O23 0.00231 -0.00023 -0.00074
O24 -0.00141 -0.00448 -0.00549
O25 0.00064 -0.00733 -0.03285
O26 -0.00211 -0.00256 -0.00062
O27 -0.01211 -0.02403 -0.00901
O28 0.00267 0.00099 0.00098
O29 0.00003 -0.00017 0.00091
O30 -0.00093 -0.00100 -0.00041
O31 -0.00022 -0.00152 0.00075
O32 -0.00160 -0.00009 -0.00115
O33 0.00664 0.00320 -0.00403
O34 -0.00016 -0.00082 0.00018
O35 0.00079 0.00104 0.00046
O36 0.00021 0.00201 -0.00014
Si1 -0.24670 -0.09178 -0.12434
Si2 0.03163 0.00294 0.00619
Si3 0.00994 0.00818 0.00541
Si4 -0.00189 -0.00445 -0.00213
Si5 0.00455 0.00073 0.00106
Si6 0.00258 -0.00170 -0.00102
Si7 0.00388 0.00199 0.00157
Si8 -0.00148 -0.00051 0.00426
Si9 -0.00144 -0.00101 0.00003
Si10 0.00232 0.00242 0.00012
Si11 -0.00183 -0.00251 0.00123
Si12 -0.00240 0.00102 -0.00286
Sr1 0.00235 -0.00033 0.00005
Sr2 0.00274 -0.00066 -0.00018
Sr3 -0.00340 0.00029 -0.00274
Sr4 -0.00690 -0.00189 -0.00136
Cd1 -0.02032 0.00925 -0.01287
Cd2 0.00234 0.00011 0.00024
Pb1 -0.00317 0.00015 -0.00056
Pb2 -0.00642 -0.00315 -0.00248
Pb3 0.00585 0.00030 0.00039
Pb4 0.00188 0.00259 -0.00305
Pb5 -0.00332 0.00304 0.00348
Pb6 0.00313 -0.00285 0.00465

O3 moved by -0.00264 0.01477 -0.00001; energy -130441.210205
O1 -0.00008 -0.00049 -0.00260
O2 -0.00138 -0.00012 0.00083
O3 -0.05594 -0.14886 -0.05666
O4 0.00197 0.00630 -0.00091
O5 -0.00548 -0.00390 0.00283
O6 -0.00134 0.00047 -0.00115
O7 -0.00012 0.00003 -0.00069
O8 -0.00345 -0.00148 0.00476
O9 0.00112 0.00091 -0.00025
O10 0.00009 0.00022 0.00065
O11 0.00285 -0.00353 -0.00037
O12 -0.00408 0.00776 0.00221
O13 -0.00083 0.00109 0.00143
O14 -0.00429 0.00557 -0.00254
O15 0.00102 -0.00163 0.00066
O16 -0.00177 -0.00199 0.00459
O17 0.00153 0.00206 0.00367
O18 -0.00001 0.00195 0.00046
O19 -0.01169 -0.00994 -0.00386
O20 -0.00034 0.00248 -0.00073
O21 0.00098 -0.00084 -0.00099
O22 -0.00013 0.00008 0.00107
O23 0.00048 -0.00053 -0.00212
O24 0.00270 -0.00226 0.00371
O25 0.00567 -0.01509 0.00304
O26 0.00095 0.00063 -0.00116
O27 0.02958 0.02586 0.01334
O28 0.00011 0.00366 0.00165
O29 -0.00177 0.00106 0.00058
O30 -0.00019 -0.00025 0.00086
O31 0.00398 0.00490 -0.00161
O32 -0.00003 0.00053 0.00144
O33 0.00268 0.00380 -0.00972
O34 0.00055 0.00054 -0.00057
O35 0.00035 0.00739 0.00401
O36 -0.00008 0.00445 -0.00003
Si1 0.05612 0.09303 0.04207
Si2 0.00566 0.00334 0.00039
Si3 -0.01287 -0.00841 -0.00299
Si4 0.00269 -0.00535 -0.00700
Si5 -0.00170 -0.00184 -0.00209
Si6 0.00300 -0.00214 -0.00292
Si7 0.00103 0.00002 0.00208
Si8 0.00138 -0.00088 0.00780
Si9 0.00006 -0.00122 -0.00288
Si10 0.00117 -0.00020 -0.00084
Si11 0.00242 -0.00662 0.00340
Si12 -0.00294 -0.00450 0.00138
Sr1 -0.00025 -0.00356 0.00111
Sr2 -0.00009 0.00026 -0.00098
Sr3 0.00060 -0.00757 0.00156
Sr4 -0.00284 0.02335 0.01011
Cd1 -0.01249 0.01589 -0.00999
Cd2 0.00055 -0.00108 0.00012
Pb1 -0.00044 0.00081 -0.00270
Pb2 -0.00280 0.01550 -0.00260
Pb3 0.00093 -0.00224 -0.00002
Pb4 -0.00104 0.00244 0.00186
Pb5 0.00005 -0.00084 -0.00320
Pb6 -0.00175 0.00099 0.00059

O3 moved by 0.00264 -0.01477 0.00001; energy -130441.210202
O1 0.00132 -0.00007 0.00028
O2 -0.00111 0.00043 0.00051
O3 0.05703 0.15137 0.05701
O4 -0.00219 -0.00509 0.00069
O5 0.00676 0.00313 -0.00405
O6 0.00074 0.00043 0.00219
O7 0.00071 -0.00097 0.00074
O8 0.00216 0.00221 -0.00392
O9 0.00007 -0.00131 -0.00106
O10 -0.00111 -0.00166 -0.00015
O11 -0.00323 0.00114 -0.00077
O12 0.00269 -0.00769 -0.00301
O13 0.00062 0.00043 -0.00117
O14 0.00353 -0.00559 0.00287
O15 -0.00128 0.00037 -0.00097
O16 0.00254 0.00258 -0.00427
O17 -0.00166 -0.00159 -0.00433
O18 0.00147 -0.00054 -0.00025
O19 0.01141 0.00938 0.00184
O20 -0.00082 -0.00255 0.00331
O21 -0.00047 0.00005 -0.00049
O22 -0.00006 -0.00074 -0.00129
O23 -0.00057 0.00096 0.00181
O24 -0.00353 0.00401 -0.00213
O25 -0.00442 0.01433 -0.00335
O26 -0.00095 0.00004 0.00143
O27 -0.02832 -0.02612 -0.01335
O28 -0.00028 -0.00377 -0.00026
O29 0.00093 -0.00323 0.00150
O30 -0.00042 -0.00084 -0.00018
O31 -0.00345 -0.00486 0.00396
O32 -0.00100 -0.00028 -0.00067
O33 -0.00288 -0.00493 0.00939
O34 -0.00043 -0.00087 0.00057
O35 0.00065 -0.00690 -0.00399
O36 0.00180 -0.00195 -0.00159
Si1 -0.05517 -0.09139 -0.04398
Si2 -0.00323 -0.00164 0.00274
Si3 0.01043 0.00796 0.00608
Si4 -0.00182 0.00540 0.00739
Si5 0.00140 -0.00035 0.00060
Si6 -0.00213 0.00005 0.00065
Si7 0.00117 0.00246 -0.00062
Si8 -0.00116 0.00044 -0.00365
Si9 -0.00156 0.00197 0.00447
Si10 0.00124 0.00414 -0.00027
Si11 -0.00196 0.00485 -0.00506
Si12 0.00138 0.00427 -0.00624
Sr1 0.00043 0.00335 -0.00069
Sr2 0.00050 0.00008 0.00113
Sr3 -0.00119 0.00735 -0.00260
Sr4 0.00379 -0.02531 -0.01099
Cd1 0.00955 -0.01446 0.00934
Cd2 0.00067 -0.00034 0.00034
Pb1 0.00042 -0.00108 0.00070
Pb2 0.00092 -0.01374 0.00314
Pb3 -0.00004 0.00043 -0.00099
Pb4 0.00163 -0.00251 -0.00024
Pb5 -0.00107 -0.00022 0.00236
Pb6 -0.00042 -0.00100 -0.00044

O3 moved by -0.00004 -0.00464 0.01427; energy -130441.209899
O1 0.00244 -0.00059 0.00252
O2 -0.00034 0.00075 0.00171
O3 -0.14649 -0.03580 -0.19859
O4 -0.00072 -0.00025 -0.00104
O5 0.00752 0.00252 -0.01026
O6 -0.00003 -0.00101 -0.00099
O7 0.00114 -0.00118 0.00218
O8 -0.00318 0.00204 0.00468
O9 0.00125 -0.00040 0.00167
O10 0.00070 0.00094 0.00141
O11 -0.00050 0.00017 -0.00236
O12 0.00100 -0.00494 -0.00678
O13 -0.00012 0.00389 0.00457
O14 -0.00102 -0.00085 -0.00330
O15 -0.00600 0.00179 -0.00499
O16 -0.00027 0.00744 -0.00256
O17 -0.00026 0.00078 -0.00236
O18 0.00018 0.00137 0.00144
O19 -0.00016 0.00224 -0.00994
O20 -0.00038 -0.00270 0.00108
O21 0.00256 -0.00182 0.00459
O22 -0.00089 0.00029 0.00219
O23 -0.00265 -0.00035 0.00592
O24 0.00342 0.00643 0.00820
O25 0.02968 0.01652 0.05024
O26 -0.00126 -0.00329 -0.00077
O27 -0.00675 -0.00621 -0.01195
O28 -0.00012 0.00002 -0.00149
O29 0.00021 -0.00376 0.00525
O30 0.00024 0.00034 0.00380
O31 0.00111 -0.00035 -0.00218
O32 0.00087 0.00070 0.00368
O33 -0.00487 -0.01105 0.01557
O34 -0.00056 -0.00161 0.00111
O35 0.00095 0.00151 0.00233
O36 0.00107 0.00103 -0.00262
Si1 0.11075 0.03720 0.12846
Si2 -0.00094 0.00119 0.00821
Si3 0.00177 0.00035 0.00423
Si4 0.00046 -0.00325 0.00978
Si5 -0.00506 -0.00381 -0.00426
Si6 0.00245 -0.00247 -0.00519
Si7 -0.00075 0.00191 -0.00437
Si8 -0.00148 0.00089 -0.01076
Si9 -0.00182 0.00069 -0.00276
Si10 0.00104 0.00196 -0.00498
Si11 -0.00127 0.00148 0.00141
Si12 -0.00040 0.00296 0.00044
Sr1 -0.00131 0.00080 0.00120
Sr2 0.00047 -0.00228 -0.00220
Sr3 0.00116 0.00425 0.00115
Sr4 0.00060 -0.00036 0.00776
Cd1 0.00632 -0.00838 0.01524
Cd2 0.00018 0.00033 -0.00158
Pb1 0.00102 -0.00098 -0.00588
Pb2 0.00948 -0.00582 0.01971
Pb3 0.00084 -0.00028 0.00215
Pb4 0.00553 0.00159 -0.00349
Pb5 -0.00081 -0.00964 -0.00700
Pb6 -0.00597 0.00714 -0.00919

O3 moved by 0.00004 0.00464 -0.01427; energy -130441.209924
O1 -0.00121 0.00002 -0.00483
O2 -0.00216 -0.00044 -0.00036
O3 0.14671 0.03206 0.19606
O4 0.00047 0.00139 0.00082
O5 -0.00624 -0.00330 0.00904
O6 -0.00059 0.00187 0.00195
O7 -0.00053 0.00025 -0.00207
O8 0.00188 -0.00138 -0.00380
O9 -0.00005 0.00003 -0.00293
O10 -0.00171 -0.00239 -0.00089
O11 0.00005 -0.00252 0.00119
O12 -0.00233 0.00495 0.00599
O13 -0.00007 -0.00234 -0.00428
O14 0.00019 0.00091 0.00356
O15 0.00564 -0.00298 0.00460
O16 0.00108 -0.00681 0.00277
O17 0.00011 -0.00031 0.00161
O18 0.00126 0.00003 -0.00120
O19 -0.00033 -0.00288 0.00783
O20 -0.00077 0.00265 0.00145
O21 -0.00203 0.00101 -0.00603
O22 0.00070 -0.00094 -0.00238
O23 0.00256 0.00076 -0.00623
O24 -0.00423 -0.00481 -0.00663
O25 -0.02753 -0.01666 -0.04898
O26 0.00125 0.00390 0.00099
O27 0.00721 0.00525 0.01165
O28 -0.00004 -0.00011 0.00283
O29 -0.00107 0.00165 -0.00315
O30 -0.00085 -0.00140 -0.00308
O31 -0.00052 0.00046 0.00446
O32 -0.00190 -0.00045 -0.00292
O33 0.00472 0.01012 -0.01604
O34 0.00069 0.00130 -0.00107
O35 0.00006 -0.00085 -0.00218
O36 0.00066 0.00148 0.00097
Si1 -0.10735 -0.03177 -0.13085
Si2 0.00342 0.00046 -0.00494
Si3 -0.00408 -0.00073 -0.00102
Si4 0.00036 0.00331 -0.00928
Si5 0.00475 0.00162 0.00275
Si6 -0.00155 0.00039 0.00287
Si7 0.00297 0.00055 0.00578
Si8 0.00171 -0.00135 0.01495
Si9 0.00033 0.00001 0.00421
Si10 0.00137 0.00196 0.00382
Si11 0.00177 -0.00327 -0.00295
Si12 -0.00122 -0.00320 -0.00518
Sr1 0.00146 -0.00105 -0.00082
Sr2 -0.00006 0.00258 0.00234
Sr3 -0.00173 -0.00449 -0.00227
Sr4 0.00023 0.00042 -0.00734
Cd1 -0.01000 0.01044 -0.01616
Cd2 0.00104 -0.00173 0.00206
Pb1 -0.00103 0.00075 0.00388
Pb2 -0.01202 0.00739 -0.01794
Pb3 0.00007 -0.00149 -0.00312
Pb4 -0.00500 -0.00167 0.00509
Pb5 -0.00020 0.00843 0.00613
Pb6 0.00373 -0.00703 0.00928

O4 moved by 0.01500 0.00000 0.00000; energy -130441.210529
O1 0.00159 -0.00021 -0.00096
O2 -0.00185 0.00009 0.00059
O3 0.00243 0.00215 -0.00089
O4 -0.09433 -0.00033 0.00122
O5 0.00229 -0.00339 -0.00068
O6 -0.00144 -0.00266 -0.00199
O7 0.00074 -0.00295 -0.00219
O8 -0.00035 0.00012 0.00050
O9 0.00099 0.00004 -0.00092
O10 -0.00139 -0.00005 -0.00106
O11 0.00445 -0.03514 0.00637
O12 0.00562 -0.00003 -0.00048
O13 -0.00014 0.00054 -0.00001
O14 0.00948 -0.01024 -0.00210
O15 -0.00020 -0.00311 0.00221
O16 0.00197 0.00062 0.00005
O17 -0.01258 0.00065 -0.00072
O18 -0.00008 0.00001 0.00122
O19 -0.00525 -0.00029 -0.00112
O20 0.00477 0.00008 0.00128
O21 -0.00048 -0.00039 -0.00128
O22 0.00001 -0.00027 -0.00002
O23 -0.00046 0.00035 0.00029
O24 0.00017 0.00108 0.00085
O25 0.00137 0.00200 -0.00229
O26 -0.00098 0.00363 0.00257
O27 0.00404 0.03302 -0.00608
O28 0.00622 0.00146 -0.00203
O29 0.00014 -0.00139 0.00152
O30 -0.00089 -0.00076 -0.00005
O31 0.01049 0.01066 0.00321
O32 -0.00051 0.00028 0.00045
O33 0.00051 0.00208 0.00216
O34 -0.00419 -0.00015 -0.00015
O35 0.00688 0.00059 -0.00007
O36 0.00713 0.00003 0.00184
Si1 0.00175 -0.00853 0.00055
Si2 0.00199 0.01139 0.00022
Si3 0.05486 0.00101 -0.00002
Si4 -0.00944 -0.00018 0.00045
Si5 -0.00003 -0.00215 -0.00056
Si6 0.00069 0.00012 -0.00120
Si7 0.00076 0.00137 0.00252
Si8 -0.00045 -0.00043 -0.00007
Si9 -0.00185 0.00049 0.00078
Si10 0.00370 0.00203 -0.00012
Si11 -0.00661 0.00298 0.00837
Si12 -0.00819 -0.00437 -0.01135
Sr1 0.00448 -0.00157 0.00198
Sr2 0.00059 0.00059 -0.00143
Sr3 0.00369 0.00076 -0.00263
Sr4 -0.00330 -0.00025 0.00006
Cd1 -0.00347 0.00056 0.00005
Cd2 0.00258 -0.00037 0.00006
Pb1 -0.00070 -0.00035 -0.00119
Pb2 -0.00284 -0.00015 0.00041
Pb3 0.01328 -0.00093 -0.00050
Pb4 0.00248 0.00012 0.00094
Pb5 -0.00015 -0.00099 0.00112
Pb6 0.00003 0.00080 0.00038

O4 moved by -0.01500 0.00000 0.00000; energy -130441.210532
O1 -0.00035 -0.00035 -0.00136
O2 -0.00064 0.00022 0.00075
O3 -0.00173 -0.00282 -0.00126
O4 0.09410 -0.00042 0.00213
O5 -0.00101 0.00263 -0.00054
O6 0.00085 0.00355 0.00302
O7 -0.00017 0.00199 0.00221
O8 -0.00095 0.00057 0.00037
O9 0.00021 -0.00043 -0.00039
O10 0.00036 -0.00138 0.00155
O11 -0.00490 0.03263 -0.00751
O12 -0.00696 -0.00003 -0.00031
O13 -0.00006 0.00100 0.00028
O14 -0.01051 0.01048 0.00240
O15 -0.00006 0.00192 -0.00252
O16 -0.00118 -0.00005 0.00023
O17 0.01248 0.00004 -0.00027
O18 0.00154 0.00141 -0.00101
O19 0.00522 -0.00027 -0.00083
O20 -0.00593 -0.00011 0.00129
O21 0.00100 -0.00042 -0.00019
O22 -0.00020 -0.00038 -0.00021
O23 0.00036 0.00007 -0.00059
O24 -0.00098 0.00062 0.00076
O25 0.00010 -0.00257 0.00242
O26 0.00094 -0.00298 -0.00229
O27 -0.00322 -0.03384 0.00589
O28 -0.00644 -0.00157 0.00345
O29 -0.00098 -0.00076 0.00056
O30 0.00027 -0.00031 0.00074
O31 -0.00970 -0.01036 -0.00088
O32 -0.00053 -0.00003 0.00031
O33 -0.00074 -0.00326 -0.00245
O34 0.00431 -0.00016 0.00023
O35 -0.00587 0.00009 0.00011
O36 -0.00534 0.00246 -0.00342
Si1 -0.00094 0.01171 -0.00232
Si2 0.00033 -0.00992 0.00291
Si3 -0.05731 0.00117 0.00120
Si4 0.01029 0.00029 -0.00003
Si5 -0.00029 -0.00005 -0.00093
Si6 0.00020 -0.00222 -0.00108
Si7 0.00144 0.00110 -0.00105
Si8 0.00067 -0.00002 0.00425
Si9 0.00035 0.00023 0.00080
Si10 -0.00129 0.00193 -0.00099
Si11 0.00712 -0.00482 -0.01007
Si12 0.00659 0.00406 0.00645
Sr1 -0.00341 0.00115 -0.00224
Sr2 -0.00013 -0.00028 0.00159
Sr3 -0.00521 -0.00116 0.00088
Sr4 0.00417 0.00023 0.00034
Cd1 0.00128 0.00075 -0.00003
Cd2 -0.00136 -0.00099 0.00044
Pb1 0.00069 0.00010 -0.00082
Pb2 0.00104 0.00191 0.00022
Pb3 -0.01238 -0.00121 -0.00062
Pb4 -0.00190 -0.00020 0.00067
Pb5 -0.00097 -0.00019 -0.00196
Pb6 -0.00224 -0.00075 -0.00028

O4 moved by -0.00264 0.01477 -0.00001; energy -130441.207824
O1 0.00077 0.00032 -0.00030
O2 -0.00161 0.00062 -0.00117
O3 0.00436 0.00568 0.00014
O4 0.01685 -0.45697 0.18097
O5 0.00189 0.01750 -0.00068
O6 -0.00606 -0.00092 0.00857
O7 -0.00045 0.00067 0.00103
O8 -0.00042 0.00145 -0.00070
O9 0.00057 0.00012 -0.00059
O10 -0.00045 -0.00237 -0.00122
O11 -0.02765 0.05872 -0.01432
O12 -0.00145 -0.00118 -0.00033
O13 -0.00020 -0.00077 -0.00127
O14 -0.01216 0.00152 0.00143
O15 -0.00174 0.00923 -0.00264
O16 0.00047 0.00212 -0.00012
O17 0.00361 0.00210 -0.02379
O18 0.00077 -0.00053 -0.00164
O19 -0.00505 0.01434 -0.00017
O20 -0.00121 -0.00124 0.00359
O21 -0.00030 0.00036 0.00077
O22 0.00062 -0.00126 -0.00106
O23 0.00032 0.00030 0.00106
O24 -0.00025 0.00148 -0.00036
O25 0.00189 0.00583 -0.00464
O26 0.00716 -0.00342 0.00672
O27 0.02387 0.04884 -0.01067
O28 -0.00055 -0.00641 0.00106
O29 -0.00010 -0.00066 0.00068
O30 -0.00050 0.00016 -0.00014
O31 0.00851 -0.00188 0.00154
O32 -0.00058 -0.00089 -0.00062
O33 0.00043 -0.00065 0.00084
O34 0.00068 -0.00383 0.00430
O35 -0.00060 -0.00146 0.00018
O36 -0.00033 -0.00483 -0.00162
Si1 0.00117 -0.02353 0.00087
Si2 0.00821 -0.03545 0.00278
Si3 -0.01051 0.28357 -0.14730
Si4 0.00182 0.00371 0.00275
Si5 -0.00109 -0.00096 0.00157
Si6 0.00182 -0.00140 0.00149
Si7 0.00107 0.00042 -0.00066
Si8 -0.00024 -0.00114 0.00117
Si9 -0.00103 0.00033 0.00106
Si10 0.00105 0.00735 0.00142
Si11 0.00647 0.00723 -0.00685
Si12 -0.00575 0.00935 -0.00440
Sr1 0.00408 0.01136 -0.00317
Sr2 0.00325 -0.00044 0.00356
Sr3 -0.00582 0.01148 -0.00323
Sr4 0.00105 -0.00250 0.00346
Cd1 -0.00278 -0.00181 0.00032
Cd2 0.00098 0.00472 -0.00267
Pb1 -0.00030 0.00081 -0.00114
Pb2 -0.00561 -0.00485 -0.00113
Pb3 -0.00380 0.05891 0.00532
Pb4 0.00031 -0.00293 -0.00271
Pb5 -0.00599 -0.00099 0.00492
Pb6 0.00058 -0.00528 -0.00223

O4 moved by 0.00264 -0.01477 0.00001; energy -130441.207718
O1 0.00047 -0.00087 -0.00200
O2 -0.00088 -0.00032 0.00248
O3 -0.00369 -0.00640 -0.00233
O4 -0.01640 0.47617 -0.20119
O5 -0.00043 -0.01815 -0.00062
O6 0.00537 0.00173 -0.00751
O7 0.00102 -0.00153 -0.00097
O8 -0.00090 -0.00077 0.00157
O9 0.00064 -0.00048 -0.00068
O10 -0.00056 0.00089 0.00172
O11 0.02799 -0.06210 0.01356
O12 0.00013 0.00122 -0.00052
O13 -0.00001 0.00230 0.00155
O14 0.01114 -0.00152 -0.00115
O15 0.00148 -0.01042 0.00248
O16 0.00033 -0.00145 0.00040
O17 -0.00378 -0.00123 0.02282
O18 0.00067 0.00190 0.00186
O19 0.00489 -0.01484 -0.00179
O20 0.00005 0.00119 -0.00104
O21 0.00085 -0.00116 -0.00221
O22 -0.00080 0.00059 0.00086
O23 -0.00045 0.00012 -0.00133
O24 -0.00053 0.00021 0.00197
O25 -0.00043 -0.00642 0.00484
O26 -0.00708 0.00394 -0.00643
O27 -0.02370 -0.04993 0.01072
O28 0.00043 0.00630 0.00028
O29 -0.00074 -0.00147 0.00144
O30 -0.00011 -0.00122 0.00086
O31 -0.00787 0.00185 0.00077
O32 -0.00045 0.00114 0.00138
O33 -0.00066 -0.00045 -0.00109
O34 -0.00057 0.00355 -0.00413
O35 0.00162 0.00204 -0.00002
O36 0.00202 0.00733 -0.00004
Si1 -0.00028 0.02679 -0.00267
Si2 -0.00586 0.03691 0.00031
Si3 0.00721 -0.30662 0.16883
Si4 -0.00100 -0.00376 -0.00229
Si5 0.00075 -0.00121 -0.00305
Si6 -0.00090 -0.00066 -0.00377
Si7 0.00112 0.00202 0.00208
Si8 0.00047 0.00064 0.00294
Si9 -0.00048 0.00037 0.00038
Si10 0.00136 -0.00332 -0.00259
Si11 -0.00598 -0.00888 0.00529
Si12 0.00420 -0.00948 -0.00031
Sr1 -0.00381 -0.01161 0.00352
Sr2 -0.00280 0.00071 -0.00345
Sr3 0.00521 -0.01169 0.00215
Sr4 -0.00017 0.00257 -0.00304
Cd1 0.00055 0.00304 -0.00023
Cd2 0.00024 -0.00606 0.00316
Pb1 0.00029 -0.00104 -0.00088
Pb2 0.00371 0.00659 0.00171
Pb3 0.00476 -0.05495 -0.00537
Pb4 0.00028 0.00279 0.00435
Pb5 0.00489 -0.00021 -0.00577
Pb6 -0.00275 0.00533 0.00222

O4 moved by -0.00004 -0.00464 0.01427; energy -130441.208465
O1 0.00058 -0.00012 -0.00047
O2 -0.00121 -0.00050 0.00204
O3 -0.00187 -0.00332 -0.00272
O4 -0.00033 0.34372 -0.28004
O5 0.00088 -0.00663 -0.00109
O6 0.00053 0.00562 -0.00289
O7 -0.00011 0.00147 0.00145
O8 -0.00028 0.00024 0.00203
O9 0.00055 -0.00053 0.00103
O10 -0.00114 -0.00351 0.00366
O11 0.01054 -0.02407 -0.00488
O12 -0.00075 0.00169 -0.00527
O13 -0.00069 0.00152 0.00391
O14 0.00413 -0.00133 -0.00502
O15 0.00075 -0.00543 0.00014
O16 0.00006 -0.00070 -0.00123
O17 -0.00381 -0.02835 0.04347
O18 0.00149 -0.00192 0.00360
O19 0.00211 -0.00656 -0.00169
O20 -0.00052 0.00103 -0.00082
O21 0.00070 0.00012 0.00091
O22 -0.00123 -0.00059 0.00337
O23 -0.00015 0.00054 0.00121
O24 -0.00067 0.00028 0.00206
O25 0.00007 -0.00352 0.00117
O26 -0.00062 0.00626 -0.00324
O27 -0.00894 -0.02278 -0.00511
O28 -0.00274 0.00225 -0.00049
O29 -0.00069 -0.00194 0.00344
O30 0.00030 -0.00301 0.00770
O31 -0.00441 -0.00162 -0.00408
O32 0.00022 0.00028 0.00387
O33 0.00034 0.00154 0.00089
O34 -0.00014 0.00463 0.01601
O35 0.00030 -0.00158 0.00402
O36 0.00341 0.00365 -0.00197
Si1 0.00112 0.01328 -0.00102
Si2 -0.00213 0.01565 0.00100
Si3 -0.00222 -0.26919 0.22464
Si4 0.00041 0.00089 0.00502
Si5 0.00090 0.00201 -0.00449
Si6 -0.00043 0.00161 -0.00566
Si7 0.00136 0.00073 -0.00160
Si8 -0.00051 -0.00023 0.00007
Si9 -0.00029 0.00150 -0.00489
Si10 0.00100 0.00717 -0.01200
Si11 0.00170 -0.00740 0.00465
Si12 -0.00268 -0.00629 0.00325
Sr1 0.00014 -0.00380 0.00793
Sr2 -0.00520 0.00251 -0.00477
Sr3 0.00008 -0.00428 0.00739
Sr4 0.00040 0.00276 -0.00015
Cd1 -0.00049 -0.00008 0.00145
Cd2 0.00030 -0.00732 -0.00438
Pb1 -0.00011 -0.00131 -0.00246
Pb2 0.00095 0.00330 0.00141
Pb3 0.00121 -0.00926 0.01006
Pb4 0.00007 -0.00463 0.00046
Pb5 0.00955 0.00323 -0.00912
Pb6 -0.00176 0.00233 -0.00171

O4 moved by 0.00004 0.00464 -0.01427; energy -130441.208567
O1 0.00066 -0.00045 -0.00184
O2 -0.00128 0.00082 -0.00068
O3 0.00256 0.00262 0.00054
O4 0.00005 -0.31796 0.26817
O5 0.00041 0.00584 -0.00016
O6 -0.00117 -0.00476 0.00386
O7 0.00069 -0.00239 -0.00138
O8 -0.00105 0.00045 -0.00113
O9 0.00065 0.00014 -0.00230
O10 0.00015 0.00209 -0.00316
O11 -0.01094 0.02186 0.00353
O12 -0.00059 -0.00170 0.00446
O13 0.00047 0.00004 -0.00361
O14 -0.00491 0.00131 0.00533
O15 -0.00099 0.00421 -0.00048
O16 0.00071 0.00130 0.00146
O17 0.00361 0.02805 -0.04300
O18 -0.00006 0.00334 -0.00337
O19 -0.00215 0.00599 -0.00027
O20 -0.00065 -0.00105 0.00334
O21 -0.00016 -0.00092 -0.00237
O22 0.00102 -0.00006 -0.00355
O23 0.00005 -0.00012 -0.00150
O24 -0.00011 0.00143 -0.00041
O25 0.00138 0.00291 -0.00108
O26 0.00064 -0.00563 0.00345
O27 0.00971 0.02224 0.00472
O28 0.00256 -0.00232 0.00182
O29 -0.00016 -0.00023 -0.00132
O30 -0.00091 0.00192 -0.00699
O31 0.00495 0.00166 0.00641
O32 -0.00124 -0.00001 -0.00308
O33 -0.00057 -0.00268 -0.00114
O34 0.00026 -0.00510 -0.01621
O35 0.00070 0.00221 -0.00388
O36 -0.00168 -0.00112 0.00030
Si1 -0.00030 -0.01003 -0.00072
Si2 0.00444 -0.01413 0.00216
Si3 -0.00020 0.24534 -0.20990
Si4 0.00044 -0.00087 -0.00454
Si5 -0.00123 -0.00424 0.00296
Si6 0.00134 -0.00374 0.00333
Si7 0.00083 0.00174 0.00303
Si8 0.00074 -0.00021 0.00406
Si9 -0.00120 -0.00077 0.00635
Si10 0.00141 -0.00325 0.01088
Si11 -0.00122 0.00559 -0.00615
Si12 0.00112 0.00603 -0.00796
Sr1 0.00038 0.00348 -0.00776
Sr2 0.00554 -0.00218 0.00490
Sr3 -0.00101 0.00397 -0.00868
Sr4 0.00046 -0.00271 0.00050
Cd1 -0.00170 0.00137 -0.00144
Cd2 0.00091 0.00583 0.00484
Pb1 0.00010 0.00104 0.00044
Pb2 -0.00275 -0.00150 -0.00076
Pb3 -0.00031 0.00735 -0.01117
Pb4 0.00051 0.00458 0.00114
Pb5 -0.01043 -0.00434 0.00821
Pb6 -0.00045 -0.00223 0.00181

O5 moved by 0.01500 0.00000 0.00000; energy -130441.208383
O1 0.00068 -0.00043 -0.00019
O2 -0.00246 0.00090 0.00231
O3 0.02935 -0.00143 0.00591
O4 0.00153 0.00211 0.00061
O5 -0.37819 0.10650 0.19454
O6 0.00150 0.00161 -0.00048
O7 -0.00518 0.00258 -0.00370
O8 0.00109 0.00064 0.00083
O9 -0.00011 0.00046 -0.00076
O10 -0.00186 -0.00177 0.00014
O11 0.01453 -0.02581 -0.00956
O12 -0.00060 0.00810 0.00231
O13 0.00061 0.00111 0.00040
O14 0.00275 0.00101 -0.00004
O15 0.00439 -0.00551 -0.03506
O16 -0.00034 0.00795 0.00262
O17 0.00293 -0.00125 -0.00505
O18 0.00105 0.00072 0.00025
O19 0.05420 -0.00547 -0.01216
O20 0.00142 -0.00220 0.00048
O21 -0.00166 -0.00102 -0.00138
O22 -0.00019 -0.00008 -0.00027
O23 0.00364 0.00056 -0.00136
O24 -0.00044 -0.00391 -0.00526
O25 0.01395 0.00253 -0.00332
O26 -0.00423 -0.00168 -0.00169
O27 0.00783 -0.00037 -0.00064
O28 0.00225 0.00181 0.00114
O29 0.00019 -0.00057 0.00149
O30 0.00040 -0.00133 -0.00045
O31 -0.00215 -0.00199 0.00124
O32 -0.00177 -0.00063 -0.00127
O33 0.00105 -0.00030 -0.00083
O34 -0.00004 -0.00067 0.00052
O35 0.00042 0.00017 0.00012
O36 -0.00154 0.00149 -0.00030
Si1 -0.03010 0.00195 0.00219
Si2 0.26553 -0.09689 -0.12483
Si3 -0.01324 0.00615 0.00752
Si4 0.00164 -0.00519 -0.00199
Si5 0.00593 0.00060 0.00093
Si6 -0.00085 -0.00131 -0.00224
Si7 0.00332 0.00143 0.00259
Si8 -0.00325 0.00035 0.00270
Si9 -0.00058 -0.00060 0.00021
Si10 0.00174 0.00240 -0.00029
Si11 -0.00427 -0.00246 0.00017
Si12 0.00094 0.00217 -0.00263
Sr1 0.00437 0.00137 -0.00212
Sr2 0.00385 0.00273 0.00313
Sr3 -0.00361 -0.00133 -0.00152
Sr4 -0.00390 0.00336 0.00101
Cd1 0.02693 0.01644 -0.02574
Cd2 0.00158 -0.00021 0.00118
Pb1 -0.00197 -0.00019 0.00005
Pb2 0.00818 -0.00421 0.00492
Pb3 0.00578 -0.00655 0.00225
Pb4 -0.00146 0.00167 -0.00299
Pb5 -0.00475 -0.00232 -0.00068
Pb6 -0.00679 -0.00314 0.00507

O5 moved by -0.01500 0.00000 0.00000; energy -130441.208273
O1 0.00055 -0.00014 -0.00210
O2 -0.00001 -0.00058 -0.00096
O3 -0.02824 0.00069 -0.00805
O4 -0.00177 -0.00084 -0.00085
O5 0.39773 -0.11954 -0.20966
O6 -0.00209 -0.00073 0.00145
O7 0.00579 -0.00353 0.00384
O8 -0.00240 0.00004 0.00003
O9 0.00130 -0.00085 -0.00051
O10 0.00084 0.00032 0.00038
O11 -0.01478 0.02368 0.00849
O12 -0.00078 -0.00809 -0.00313
O13 -0.00081 0.00044 -0.00011
O14 -0.00353 -0.00099 0.00032
O15 -0.00427 0.00437 0.03477
O16 0.00109 -0.00731 -0.00236
O17 -0.00306 0.00173 0.00438
O18 0.00040 0.00068 -0.00002
O19 -0.05552 0.00500 0.01051
O20 -0.00258 0.00216 0.00207
O21 0.00221 0.00022 -0.00007
O22 0.00000 -0.00058 0.00007
O23 -0.00374 -0.00013 0.00105
O24 -0.00037 0.00559 0.00685
O25 -0.01260 -0.00314 0.00362
O26 0.00421 0.00232 0.00193
O27 -0.00709 -0.00016 0.00048
O28 -0.00242 -0.00189 0.00021
O29 -0.00103 -0.00157 0.00062
O30 -0.00101 0.00026 0.00115
O31 0.00274 0.00205 0.00107
O32 0.00073 0.00088 0.00204
O33 -0.00132 -0.00085 0.00056
O34 0.00016 0.00036 -0.00051
O35 0.00058 0.00045 -0.00001
O36 0.00327 0.00102 -0.00133
Si1 0.03106 0.00120 -0.00417
Si2 -0.28294 0.10954 0.14232
Si3 0.01075 -0.00670 -0.00441
Si4 -0.00078 0.00525 0.00249
Si5 -0.00624 -0.00280 -0.00246
Si6 0.00173 -0.00077 -0.00007
Si7 -0.00111 0.00102 -0.00122
Si8 0.00347 -0.00080 0.00142
Si9 -0.00091 0.00132 0.00128
Si10 0.00066 0.00152 -0.00085
Si11 0.00476 0.00066 -0.00176
Si12 -0.00254 -0.00241 -0.00216
Sr1 -0.00423 -0.00159 0.00253
Sr2 -0.00344 -0.00239 -0.00298
Sr3 0.00306 0.00108 0.00047
Sr4 0.00477 -0.00325 -0.00058
Cd1 -0.02793 -0.01411 0.02400
Cd2 -0.00036 -0.00121 -0.00070
Pb1 0.00197 -0.00006 -0.00206
Pb2 -0.00926 0.00584 -0.00353
Pb3 -0.00494 0.00477 -0.00321
Pb4 0.00202 -0.00177 0.00467
Pb5 0.00374 0.00115 -0.00021
Pb6 0.00454 0.00320 -0.00499

O5 moved by -0.00264 0.01477 -0.00001; energy -130441.209863
O1 0.00129 -0.00043 -0.00304
O2 -0.00033 0.00003 0.00194
O3 -0.00414 -0.00356 -0.00041
O4 -0.00338 0.01760 -0.00110
O5 0.18368 -0.15314 -0.09185
O6 0.00276 0.00088 -0.00352
O7 -0.00069 0.00155 -0.00715
O8 -0.00098 -0.00047 0.00069
O9 0.00134 0.00078 -0.00195
O10 -0.00030 0.00044 0.00074
O11 -0.03638 0.03403 0.01451
O12 0.00327 0.00687 0.00206
O13 -0.00005 0.00110 0.00045
O14 0.00378 0.00230 -0.00014
O15 -0.00398 -0.01358 0.01093
O16 0.00406 -0.00382 0.00573
O17 -0.00315 0.00317 0.00378
O18 0.00076 0.00140 0.00051
O19 -0.00861 -0.00599 0.00126
O20 -0.00109 0.00171 0.00088
O21 0.00017 -0.00100 -0.00294
O22 -0.00002 0.00015 0.00014
O23 -0.00151 -0.00001 -0.00055
O24 -0.00159 0.00045 0.00370
O25 -0.00633 -0.00279 0.00239
O26 -0.00137 0.00186 -0.00160
O27 -0.00422 -0.00099 0.00015
O28 0.00100 0.00291 0.00181
O29 -0.00054 -0.00094 0.00046
O30 -0.00034 -0.00051 0.00068
O31 -0.00121 0.00390 0.00074
O32 -0.00040 0.00066 0.00118
O33 -0.00019 -0.00061 -0.00054
O34 -0.00036 0.00093 -0.00027
O35 0.00090 0.00138 -0.00011
O36 0.00078 0.00515 0.00024
Si1 0.00713 0.00360 -0.00429
Si2 -0.14890 0.11642 0.08258
Si3 0.01430 -0.01429 -0.00106
Si4 -0.00246 -0.00459 -0.00718
Si5 -0.00061 -0.00207 -0.00321
Si6 -0.00064 -0.00120 -0.00178
Si7 -0.00069 0.00138 0.00571
Si8 0.00100 -0.00095 0.00363
Si9 -0.00131 0.00008 0.00118
Si10 0.00113 0.00004 -0.00088
Si11 -0.00060 -0.00449 0.00043
Si12 0.00087 -0.00572 -0.00081
Sr1 0.00062 -0.00709 0.00214
Sr2 -0.00051 -0.00083 -0.00288
Sr3 -0.00167 -0.00266 -0.00052
Sr4 0.00287 -0.00050 -0.00172
Cd1 0.00669 0.01345 -0.01096
Cd2 0.00032 -0.00180 0.00142
Pb1 0.00074 -0.00015 -0.00126
Pb2 -0.00206 0.01745 -0.00639
Pb3 -0.00302 -0.01069 0.00396
Pb4 0.00255 0.00076 0.00335
Pb5 0.00036 0.00043 -0.00104
Pb6 0.00132 0.00201 -0.00019

O5 moved by 0.00264 -0.01477 0.00001; energy -130441.209886
O1 -0.00005 -0.00013 0.00072
O2 -0.00216 0.00030 -0.00060
O3 0.00484 0.00289 -0.00177
O4 0.00313 -0.01648 0.00084
O5 -0.17499 0.15199 0.08610
O6 -0.00343 0.00001 0.00459
O7 0.00129 -0.00249 0.00720
O8 -0.00034 0.00116 0.00020
O9 -0.00015 -0.00117 0.00067
O10 -0.00071 -0.00187 -0.00024
O11 0.03518 -0.03557 -0.01533
O12 -0.00456 -0.00686 -0.00290
O13 -0.00016 0.00044 -0.00015
O14 -0.00468 -0.00227 0.00042
O15 0.00395 0.01219 -0.01155
O16 -0.00328 0.00442 -0.00546
O17 0.00298 -0.00269 -0.00438
O18 0.00069 0.00001 -0.00028
O19 0.00878 0.00532 -0.00325
O20 -0.00008 -0.00172 0.00168
O21 0.00036 0.00021 0.00148
O22 -0.00018 -0.00080 -0.00035
O23 0.00142 0.00044 0.00023
O24 0.00082 0.00129 -0.00207
O25 0.00779 0.00215 -0.00227
O26 0.00141 -0.00121 0.00187
O27 0.00488 0.00024 -0.00034
O28 -0.00117 -0.00301 -0.00043
O29 -0.00030 -0.00122 0.00165
O30 -0.00026 -0.00056 0.00001
O31 0.00182 -0.00384 0.00157
O32 -0.00062 -0.00041 -0.00040
O33 -0.00004 -0.00054 0.00027
O34 0.00047 -0.00126 0.00027
O35 0.00011 -0.00076 0.00020
O36 0.00097 -0.00264 -0.00185
Si1 -0.00633 -0.00016 0.00254
Si2 0.14396 -0.11460 -0.07499
Si3 -0.01664 0.01381 0.00410
Si4 0.00327 0.00466 0.00761
Si5 0.00028 -0.00015 0.00170
Si6 0.00154 -0.00091 -0.00054
Si7 0.00288 0.00108 -0.00429
Si8 -0.00078 0.00050 0.00051
Si9 -0.00018 0.00065 0.00033
Si10 0.00128 0.00388 -0.00024
Si11 0.00114 0.00270 -0.00205
Si12 -0.00251 0.00545 -0.00401
Sr1 -0.00050 0.00682 -0.00167
Sr2 0.00090 0.00119 0.00301
Sr3 0.00113 0.00245 -0.00051
Sr4 -0.00202 0.00050 0.00213
Cd1 -0.00871 -0.01243 0.01091
Cd2 0.00090 0.00038 -0.00098
Pb1 -0.00074 -0.00011 -0.00077
Pb2 0.00041 -0.01573 0.00716
Pb3 0.00392 0.00888 -0.00499
Pb4 -0.00196 -0.00082 -0.00172
Pb5 -0.00136 -0.00156 0.00015
Pb6 -0.00358 -0.00201 0.00031

O5 moved by -0.00004 -0.00464 0.01427; energy -130441.209740
O1 -0.00097 -0.00073 0.00249
O2 0.00098 0.00258 0.00399
O3 -0.00861 0.00247 -0.01079
O4 0.00076 -0.00489 -0.00032
O5 0.15828 -0.01226 -0.21255
O6 -0.00024 -0.00108 -0.00008
O7 0.00577 -0.00926 0.01601
O8 -0.00030 0.00111 0.00130
O9 -0.00011 -0.00281 0.00380
O10 0.00050 0.00122 0.00138
O11 0.00932 -0.00941 -0.01312
O12 -0.00299 -0.00789 -0.00807
O13 0.00030 0.00202 0.00263
O14 -0.00255 -0.00072 -0.00131
O15 -0.03190 0.01195 0.04540
O16 0.00180 0.00810 -0.00267
O17 0.00042 0.00061 -0.00205
O18 0.00092 0.00179 0.00094
O19 0.00247 0.00144 -0.01076
O20 0.00055 -0.00275 0.00065
O21 0.00241 -0.00048 0.00521
O22 -0.00009 0.00019 0.00167
O23 -0.00167 -0.00193 0.00587
O24 -0.00309 0.00700 0.00813
O25 0.00871 0.00354 -0.00548
O26 -0.00099 -0.00179 -0.00056
O27 0.00042 0.00005 -0.00202
O28 -0.00053 -0.00068 -0.00138
O29 -0.00075 -0.00160 0.00291
O30 -0.00065 0.00057 0.00395
O31 0.00116 -0.00055 -0.00129
O32 -0.00013 0.00128 0.00423
O33 -0.00070 -0.00116 0.00180
O34 0.00087 -0.00168 0.00094
O35 -0.00001 -0.00002 0.00106
O36 0.00111 0.00098 -0.00295
Si1 0.00263 0.00322 0.00825
Si2 -0.11494 0.03396 0.13020
Si3 -0.00470 0.00246 0.00285
Si4 0.00053 -0.00338 0.01213
Si5 -0.00228 -0.00579 -0.00656
Si6 -0.00219 -0.00329 -0.00378
Si7 0.00324 0.00231 -0.01249
Si8 0.00149 0.00089 -0.00267
Si9 0.00012 0.00051 -0.00170
Si10 0.00045 0.00166 -0.00483
Si11 -0.00018 0.00101 0.00031
Si12 -0.00079 0.00324 -0.00012
Sr1 -0.00184 0.00492 0.00153
Sr2 -0.00025 -0.00586 -0.00433
Sr3 0.00158 0.00182 0.00036
Sr4 0.00258 -0.00255 0.00249
Cd1 -0.02115 -0.01705 0.02889
Cd2 0.00045 0.00014 -0.00228
Pb1 0.00179 0.00001 -0.00444
Pb2 -0.00422 -0.00849 0.03141
Pb3 -0.00042 0.00067 0.00198
Pb4 -0.00525 0.00119 -0.00381
Pb5 -0.00085 -0.00406 -0.00320
Pb6 0.00374 0.00726 -0.00912

O5 moved by 0.00004 0.00464 -0.01427; energy -130441.209747
O1 0.00223 0.00016 -0.00479
O2 -0.00350 -0.00229 -0.00268
O3 0.00935 -0.00320 0.00866
O4 -0.00097 0.00606 0.00011
O5 -0.15827 0.00842 0.21200
O6 -0.00036 0.00194 0.00103
O7 -0.00530 0.00851 -0.01614
O8 -0.00102 -0.00043 -0.00041
O9 0.00132 0.00246 -0.00509
O10 -0.00152 -0.00268 -0.00086
O11 -0.00941 0.00679 0.01190
O12 0.00164 0.00792 0.00730
O13 -0.00051 -0.00048 -0.00235
O14 0.00175 0.00076 0.00157
O15 0.03086 -0.01277 -0.04462
O16 -0.00106 -0.00748 0.00287
O17 -0.00053 -0.00014 0.00130
O18 0.00052 -0.00039 -0.00070
O19 -0.00207 -0.00207 0.00869
O20 -0.00169 0.00269 0.00187
O21 -0.00190 -0.00034 -0.00670
O22 -0.00010 -0.00085 -0.00187
O23 0.00156 0.00235 -0.00615
O24 0.00234 -0.00537 -0.00656
O25 -0.00712 -0.00409 0.00552
O26 0.00096 0.00243 0.00076
O27 0.00038 -0.00073 0.00181
O28 0.00036 0.00059 0.00273
O29 -0.00008 -0.00054 -0.00078
O30 0.00003 -0.00163 -0.00324
O31 -0.00059 0.00064 0.00359
O32 -0.00090 -0.00102 -0.00347
O33 0.00041 -0.00001 -0.00200
O34 -0.00076 0.00137 -0.00091
O35 0.00102 0.00065 -0.00093
O36 0.00061 0.00152 0.00130
Si1 -0.00195 0.00015 -0.00987
Si2 0.11503 -0.03062 -0.12806
Si3 0.00210 -0.00287 0.00038
Si4 0.00035 0.00347 -0.01164
Si5 0.00196 0.00363 0.00508
Si6 0.00312 0.00122 0.00147
Si7 -0.00105 0.00016 0.01398
Si8 -0.00130 -0.00136 0.00677
Si9 -0.00163 0.00018 0.00317
Si10 0.00197 0.00227 0.00367
Si11 0.00066 -0.00280 -0.00187
Si12 -0.00079 -0.00346 -0.00464
Sr1 0.00201 -0.00519 -0.00118
Sr2 0.00064 0.00615 0.00450
Sr3 -0.00214 -0.00206 -0.00145
Sr4 -0.00174 0.00259 -0.00213
Cd1 0.02152 0.01975 -0.03087
Cd2 0.00077 -0.00154 0.00278
Pb1 -0.00181 -0.00026 0.00243
Pb2 0.00356 0.00994 -0.02924
Pb3 0.00129 -0.00253 -0.00296
Pb4 0.00589 -0.00127 0.00542
Pb5 -0.00017 0.00288 0.00234
Pb6 -0.00592 -0.00714 0.00920

O6 moved by 0.01500 0.00000 0.00000; energy -130441.208663
O1 0.00204 -0.00023 -0.00101
O2 -0.00154 0.00027 -0.00019
O3 0.00073 -0.00134 -0.00112
O4 -0.00127 -0.00543 -0.00119
O5 0.00244 0.00309 0.00058
O6 -0.34040 -0.10218 -0.18239
O7 0.00120 -0.00026 0.00118
O8 -0.00255 0.00050 0.00119
O9 0.00156 0.00093 -0.00035
O10 -0.00032 -0.00139 -0.00068
O11 0.00059 -0.00192 -0.00083
O12 0.00201 0.00242 0.00306
O13 -0.00598 -0.00339 0.00392
O14 -0.00016 0.00651 0.03091
O15 -0.00091 -0.00050 0.00230
O16 0.00188 0.00461 -0.00106
O17 -0.00066 -0.00573 -0.00200
O18 0.00021 -0.00018 0.00021
O19 -0.00204 -0.00016 -0.00050
O20 0.05564 0.00714 0.01437
O21 -0.00011 0.00603 0.00284
O22 0.00001 0.00018 -0.00007
O23 -0.00103 -0.00129 -0.00032
O24 0.00185 0.00117 0.00088
O25 -0.00002 -0.00088 -0.00154
O26 0.02877 0.00118 -0.00886
O27 -0.00192 -0.00095 -0.00034
O28 0.01356 0.02570 0.00926
O29 -0.00022 -0.00097 0.00114
O30 -0.00070 -0.00146 -0.00110
O31 0.01328 -0.00236 0.00499
O32 0.00079 -0.00002 0.00081
O33 -0.00010 0.00019 0.00038
O34 -0.00051 -0.00041 -0.00032
O35 0.00145 0.00080 0.00127
O36 0.00770 0.00267 -0.00031
Si1 0.00184 0.00322 -0.00147
Si2 0.00236 -0.00051 0.00079
Si3 0.00053 0.00383 0.00305
Si4 -0.01127 -0.00874 -0.00290
Si5 -0.00245 -0.00146 -0.00111
Si6 0.00207 -0.00067 -0.00314
Si7 -0.00221 -0.00011 -0.00046
Si8 -0.00092 -0.00025 0.00211
Si9 -0.00137 -0.00013 -0.00010
Si10 0.00192 0.00303 0.00126
Si11 0.23739 0.08072 0.12226
Si12 -0.03120 -0.00212 -0.00704
Sr1 -0.00256 0.00081 0.00028
Sr2 -0.00158 0.00066 0.00043
Sr3 0.00273 -0.00270 -0.00363
Sr4 -0.00323 0.00235 -0.00359
Cd1 -0.00239 -0.00047 -0.00035
Cd2 0.01974 -0.00958 0.01399
Pb1 -0.00174 -0.00205 0.00250
Pb2 -0.00487 -0.00013 -0.00054
Pb3 0.00815 0.00302 -0.00083
Pb4 0.00235 -0.00020 0.00049
Pb5 0.00371 -0.00121 0.00213
Pb6 0.00779 0.00038 0.00080

O6 moved by -0.01500 0.00000 0.00000; energy -130441.208595
O1 -0.00080 -0.00033 -0.00129
O2 -0.00096 0.00004 0.00151
O3 -0.00003 0.00064 -0.00105
O4 0.00102 0.00659 0.00095
O5 -0.00114 -0.00384 -0.00181
O6 0.35526 0.11386 0.19694
O7 -0.00062 -0.00066 -0.00113
O8 0.00125 0.00018 -0.00031
O9 -0.00036 -0.00130 -0.00093
O10 -0.00071 -0.00007 0.00116
O11 -0.00099 -0.00042 -0.00032
O12 -0.00334 -0.00243 -0.00391
O13 0.00576 0.00496 -0.00368
O14 -0.00029 -0.00651 -0.03056
O15 0.00061 -0.00071 -0.00254
O16 -0.00109 -0.00399 0.00133
O17 0.00050 0.00618 0.00133
O18 0.00124 0.00158 -0.00001
O19 0.00198 -0.00042 -0.00143
O20 -0.05808 -0.00728 -0.01219
O21 0.00060 -0.00675 -0.00425
O22 -0.00020 -0.00084 -0.00012
O23 0.00096 0.00176 0.00001
O24 -0.00264 0.00053 0.00075
O25 0.00152 0.00030 0.00173
O26 -0.02831 -0.00050 0.00901
O27 0.00266 0.00028 0.00014
O28 -0.01358 -0.02597 -0.00800
O29 -0.00062 -0.00118 0.00097
O30 0.00009 0.00026 0.00171
O31 -0.01276 0.00244 -0.00285
O32 -0.00186 0.00029 -0.00006
O33 -0.00012 -0.00132 -0.00066
O34 0.00062 0.00010 0.00032
O35 -0.00043 -0.00018 -0.00115
O36 -0.00596 -0.00029 -0.00136
Si1 -0.00102 0.00010 -0.00031
Si2 -0.00003 0.00210 0.00231
Si3 -0.00295 -0.00432 0.00004
Si4 0.01206 0.00881 0.00339
Si5 0.00213 -0.00072 -0.00038
Si6 -0.00116 -0.00140 0.00088
Si7 0.00442 0.00256 0.00191
Si8 0.00112 -0.00021 0.00203
Si9 -0.00013 0.00086 0.00158
Si10 0.00050 0.00089 -0.00231
Si11 -0.25377 -0.09230 -0.13757
Si12 0.02971 0.00203 0.00243
Sr1 0.00270 -0.00105 0.00015
Sr2 0.00201 -0.00032 -0.00033
Sr3 -0.00327 0.00243 0.00257
Sr4 0.00406 -0.00230 0.00400
Cd1 0.00019 0.00174 0.00040
Cd2 -0.01735 0.00740 -0.01221
Pb1 0.00171 0.00182 -0.00457
Pb2 0.00306 0.00181 0.00119
Pb3 -0.00664 -0.00468 -0.00073
Pb4 -0.00176 0.00012 0.00114
Pb5 -0.00476 0.00005 -0.00305
Pb6 -0.00994 -0.00037 -0.00079

O6 moved by -0.00264 0.01477 -0.00001; energy -130441.210412
O1 0.00034 -0.00051 -0.00106
O2 -0.00191 0.00008 -0.00049
O3 -0.00044 -0.00029 -0.00261
O4 -0.00296 -0.00021 0.00480
O5 0.00149 -0.00036 -0.00219
O6 -0.04555 -0.12082 -0.03899
O7 0.00082 0.00000 0.00141
O8 -0.00039 -0.00050 -0.00107
O9 0.00149 0.00058 0.00000
O10 0.00079 0.00102 0.00191
O11 -0.00130 0.00204 -0.00003
O12 0.00154 0.00243 0.00382
O13 0.00244 0.00629 -0.00841
O14 0.00478 -0.01397 0.00392
O15 0.00390 0.00230 -0.00578
O16 0.00234 0.00557 -0.00124
O17 -0.00270 0.00892 0.00056
O18 -0.00137 0.00336 0.00079
O19 0.00009 0.00123 -0.00249
O20 -0.00998 -0.00865 -0.00095
O21 0.00394 -0.00619 0.00075
O22 0.00037 0.00012 -0.00045
O23 -0.00469 -0.00486 0.00502
O24 0.00014 0.00076 0.00035
O25 -0.00352 0.00369 -0.00476
O26 -0.00670 -0.00292 0.00339
O27 0.00066 0.00351 0.00068
O28 0.02984 0.02881 0.01326
O29 -0.00126 0.00045 0.00126
O30 -0.00185 0.01503 0.00943
O31 0.00147 -0.00096 0.00280
O32 -0.00096 0.00109 -0.00077
O33 -0.00101 0.00007 0.00183
O34 0.00000 -0.00021 0.00247
O35 0.00063 0.00071 0.00112
O36 0.00398 -0.00028 -0.00082
Si1 0.00105 -0.00290 0.00290
Si2 0.00024 -0.00277 0.00573
Si3 0.00151 -0.00683 -0.00429
Si4 -0.01160 -0.00897 -0.00335
Si5 -0.00041 -0.00303 0.00055
Si6 0.00181 -0.00219 0.00406
Si7 -0.00063 0.00060 -0.00101
Si8 0.00368 -0.00189 -0.00036
Si9 -0.00100 -0.00190 0.00012
Si10 0.00204 0.00092 -0.00927
Si11 0.03647 0.07797 0.03066
Si12 0.00286 0.00141 -0.00439
Sr1 -0.00027 -0.00008 -0.00175
Sr2 -0.00140 -0.00395 0.00202
Sr3 0.00017 -0.00119 -0.00438
Sr4 0.00009 0.00081 0.00011
Cd1 -0.00103 -0.00006 -0.00078
Cd2 -0.00636 0.01034 -0.00541
Pb1 -0.00110 0.00203 0.00039
Pb2 -0.00038 0.00029 0.00069
Pb3 0.00193 0.01344 -0.00735
Pb4 -0.00042 0.00144 -0.00152
Pb5 0.00255 -0.01204 0.00417
Pb6 -0.00421 0.01125 0.00502

O6 moved by 0.00264 -0.01477 0.00001; energy -130441.210408
O1 0.00090 -0.00006 -0.00125
O2 -0.00058 0.00023 0.00184
O3 0.00111 -0.00043 0.00042
O4 0.00275 0.00142 -0.00509
O5 -0.00018 -0.00043 0.00093
O6 0.04421 0.11939 0.03784
O7 -0.00024 -0.00091 -0.00133
O8 -0.00095 0.00117 0.00198
O9 -0.00027 -0.00095 -0.00126
O10 -0.00178 -0.00244 -0.00135
O11 0.00092 -0.00435 -0.00115
O12 -0.00288 -0.00242 -0.00466
O13 -0.00266 -0.00473 0.00875
O14 -0.00540 0.01413 -0.00322
O15 -0.00411 -0.00351 0.00544
O16 -0.00157 -0.00498 0.00149
O17 0.00262 -0.00853 -0.00127
O18 0.00279 -0.00193 -0.00051
O19 -0.00014 -0.00179 0.00051
O20 0.00906 0.00861 0.00354
O21 -0.00337 0.00532 -0.00218
O22 -0.00057 -0.00076 0.00026
O23 0.00453 0.00521 -0.00527
O24 -0.00092 0.00093 0.00130
O25 0.00494 -0.00429 0.00486
O26 0.00673 0.00358 -0.00316
O27 0.00007 -0.00416 -0.00089
O28 -0.03049 -0.02926 -0.01209
O29 0.00040 -0.00259 0.00087
O30 0.00123 -0.01586 -0.00858
O31 -0.00087 0.00109 -0.00048
O32 -0.00007 -0.00080 0.00154
O33 0.00078 -0.00119 -0.00207
O34 0.00011 -0.00011 -0.00242
O35 0.00039 -0.00007 -0.00096
O36 -0.00227 0.00287 -0.00083
Si1 -0.00018 0.00621 -0.00461
Si2 0.00204 0.00436 -0.00254
Si3 -0.00397 0.00632 0.00748
Si4 0.01243 0.00894 0.00383
Si5 0.00007 0.00082 -0.00208
Si6 -0.00089 0.00009 -0.00638
Si7 0.00280 0.00186 0.00243
Si8 -0.00343 0.00144 0.00447
Si9 -0.00050 0.00259 0.00132
Si10 0.00038 0.00298 0.00799
Si11 -0.03563 -0.07819 -0.03173
Si12 -0.00458 -0.00178 -0.00039
Sr1 0.00040 -0.00020 0.00213
Sr2 0.00175 0.00422 -0.00188
Sr3 -0.00070 0.00087 0.00328
Sr4 0.00073 -0.00071 0.00021
Cd1 -0.00117 0.00134 0.00081
Cd2 0.00813 -0.01179 0.00645
Pb1 0.00109 -0.00229 -0.00239
Pb2 -0.00143 0.00154 -0.00005
Pb3 -0.00093 -0.01521 0.00644
Pb4 0.00101 -0.00149 0.00311
Pb5 -0.00349 0.01084 -0.00506
Pb6 0.00189 -0.01008 -0.00430

O6 moved by -0.00004 -0.00464 0.01427; energy -130441.209902
O1 0.00120 0.00016 -0.00051
O2 0.00007 -0.00015 0.00422
O3 0.00063 -0.00191 -0.00259
O4 -0.00155 0.00853 -0.00258
O5 -0.00063 -0.00466 -0.00207
O6 -0.14580 -0.02351 -0.19567
O7 0.00135 0.00011 0.00294
O8 -0.00210 -0.00015 0.00542
O9 0.00179 0.00129 0.00065
O10 0.00018 -0.00079 0.00306
O11 -0.00012 -0.00068 -0.00253
O12 -0.00084 0.00120 -0.00182
O13 -0.00461 -0.00985 0.01412
O14 0.02667 0.01503 0.04449
O15 0.00260 -0.00015 -0.00540
O16 -0.00030 0.00031 -0.00120
O17 0.00134 -0.00370 -0.00652
O18 0.00069 -0.00138 0.00506
O19 0.00048 -0.00303 -0.00178
O20 0.00120 0.00259 -0.00820
O21 0.00191 0.00487 0.00404
O22 -0.00051 -0.00150 0.00112
O23 -0.00089 0.00111 0.00193
O24 0.00014 0.00001 0.00440
O25 -0.00175 -0.00060 -0.00596
O26 0.00726 0.00307 -0.01022
O27 0.00081 0.00070 -0.00210
O28 -0.00506 -0.00252 -0.01104
O29 -0.00109 -0.00040 0.00242
O30 -0.00007 0.00321 0.00472
O31 -0.00588 0.00310 -0.00382
O32 0.00014 -0.00033 0.00198
O33 -0.00053 0.00070 0.00239
O34 -0.00025 0.00035 0.00241
O35 0.00133 0.00149 0.00426
O36 0.00090 0.00328 -0.00267
Si1 -0.00191 0.00364 0.00301
Si2 0.00152 0.00360 0.00594
Si3 -0.00125 -0.00524 0.01115
Si4 0.00227 -0.00142 0.00225
Si5 -0.00095 0.00007 -0.00539
Si6 -0.00095 -0.00009 -0.01307
Si7 -0.00296 -0.00072 -0.00247
Si8 0.00163 -0.00125 -0.00058
Si9 -0.00076 -0.00006 -0.00370
Si10 0.00057 0.00185 -0.00587
Si11 0.10443 0.02643 0.13211
Si12 -0.00390 -0.00038 0.00491
Sr1 0.00025 -0.00295 -0.00255
Sr2 -0.00160 0.00027 0.00122
Sr3 0.00015 -0.00724 -0.00575
Sr4 -0.00347 0.00523 -0.00649
Cd1 -0.00095 0.00121 -0.00203
Cd2 0.01137 -0.01177 0.01798
Pb1 0.00383 0.00110 -0.00411
Pb2 -0.00001 0.00236 0.00299
Pb3 0.01182 -0.00681 0.02098
Pb4 0.00093 -0.00058 -0.00315
Pb5 0.00191 0.00397 0.00240
Pb6 -0.00061 -0.00701 0.00730

O6 moved by 0.00004 0.00464 -0.01427; energy -130441.209894
O1 0.00005 -0.00072 -0.00181
O2 -0.00255 0.00047 -0.00288
O3 0.00006 0.00122 0.00044
O4 0.00129 -0.00736 0.00240
O5 0.00195 0.00394 0.00085
O6 0.14585 0.02740 0.19733
O7 -0.00076 -0.00102 -0.00288
O8 0.00076 0.00085 -0.00452
O9 -0.00058 -0.00166 -0.00194
O10 -0.00119 -0.00067 -0.00257
O11 -0.00027 -0.00163 0.00139
O12 -0.00049 -0.00120 0.00106
O13 0.00433 0.01119 -0.01365
O14 -0.02823 -0.01544 -0.04531
O15 -0.00285 -0.00108 0.00513
O16 0.00110 0.00035 0.00145
O17 -0.00148 0.00416 0.00581
O18 0.00077 0.00276 -0.00483
O19 -0.00053 0.00248 -0.00016
O20 -0.00192 -0.00256 0.01090
O21 -0.00137 -0.00556 -0.00545
O22 0.00032 0.00084 -0.00134
O23 0.00079 -0.00064 -0.00222
O24 -0.00093 0.00170 -0.00278
O25 0.00319 -0.00001 0.00610
O26 -0.00723 -0.00241 0.01044
O27 -0.00008 -0.00136 0.00192
O28 0.00519 0.00274 0.01251
O29 0.00025 -0.00174 -0.00032
O30 -0.00054 -0.00435 -0.00408
O31 0.00660 -0.00305 0.00622
O32 -0.00119 0.00061 -0.00125
O33 0.00030 -0.00184 -0.00265
O34 0.00037 -0.00066 -0.00241
O35 -0.00033 -0.00088 -0.00416
O36 0.00089 -0.00074 0.00105
Si1 0.00277 -0.00034 -0.00480
Si2 0.00080 -0.00204 -0.00286
Si3 -0.00117 0.00472 -0.00807
Si4 -0.00156 0.00135 -0.00187
Si5 0.00059 -0.00225 0.00391
Si6 0.00185 -0.00199 0.01072
Si7 0.00514 0.00318 0.00392
Si8 -0.00140 0.00079 0.00473
Si9 -0.00074 0.00078 0.00521
Si10 0.00183 0.00209 0.00479
Si11 -0.10691 -0.03039 -0.13348
Si12 0.00214 0.00007 -0.00984
Sr1 -0.00011 0.00272 0.00295
Sr2 0.00200 0.00005 -0.00107
Sr3 -0.00071 0.00704 0.00467
Sr4 0.00435 -0.00520 0.00687
Cd1 -0.00125 0.00004 0.00206
Cd2 -0.00860 0.00963 -0.01643
Pb1 -0.00379 -0.00135 0.00211
Pb2 -0.00183 -0.00058 -0.00238
Pb3 -0.01010 0.00531 -0.02323
Pb4 -0.00034 0.00048 0.00476
Pb5 -0.00291 -0.00510 -0.00321
Pb6 -0.00153 0.00693 -0.00721

O7 moved by 0.01500 0.00000 0.00000; energy -130441.210342
O1 0.02257 -0.00320 -0.03214
O2 -0.00364 0.00164 0.00100
O3 0.00204 -0.00046 -0.00024
O4 0.00035 -0.00007 -0.00075
O5 -0.00483 -0.00236 0.00455
O6 0.00060 0.00114 0.00184
O7 -0.11958 0.01965 0.02735
O8 0.00271 0.00769 0.00199
O9 -0.01082 0.00464 -0.00743
O10 -0.00290 -0.00311 0.00052
O11 -0.00047 -0.00058 -0.00215
O12 -0.00028 0.00449 0.00635
O13 0.00051 0.00179 0.00147
O14 0.00016 0.00049 0.00066
O15 -0.00185 -0.00064 0.00123
O16 0.00056 0.00002 0.00128
O17 0.00012 0.00045 -0.00064
O18 0.00133 0.00005 0.00065
O19 -0.00050 0.00006 -0.00208
O20 -0.00033 0.00011 0.00109
O21 -0.00022 0.00697 0.02821
O22 0.00040 0.00056 -0.00080
O23 0.01359 -0.00411 0.00584
O24 -0.00044 -0.00563 -0.00211
O25 0.00245 -0.00087 0.00168
O26 -0.00129 0.00029 0.00043
O27 0.00144 -0.00029 -0.00017
O28 0.00107 0.00105 0.00198
O29 0.00180 0.00176 0.00021
O30 -0.00051 -0.00163 0.00205
O31 -0.00040 -0.00121 0.00009
O32 -0.00209 0.00008 -0.00059
O33 0.02664 0.00035 -0.00383
O34 0.00729 -0.00796 0.00131
O35 0.00079 0.00443 0.00065
O36 -0.00009 0.00215 -0.00005
Si1 -0.00220 0.00115 -0.00145
Si2 0.00561 -0.00211 0.00155
Si3 -0.00217 0.00009 0.00243
Si4 0.00080 -0.00043 -0.00420
Si5 0.00652 0.00152 0.00076
Si6 0.00264 -0.00331 -0.00285
Si7 0.06847 0.00410 -0.03622
Si8 -0.02227 -0.00433 0.00574
Si9 -0.00219 -0.00530 0.00350
Si10 0.00220 0.00831 -0.00529
Si11 -0.00117 -0.00225 -0.00152
Si12 0.00001 -0.00098 -0.00165
Sr1 0.00928 -0.00485 -0.00215
Sr2 0.00157 -0.00026 0.00047
Sr3 -0.00529 -0.00233 -0.00079
Sr4 -0.00144 -0.00006 0.00011
Cd1 0.02668 -0.01786 0.01778
Cd2 0.00204 -0.00384 -0.00162
Pb1 -0.00527 0.00145 -0.00145
Pb2 -0.00152 0.00119 -0.00038
Pb3 0.00091 0.00009 -0.00074
Pb4 -0.01374 0.00050 -0.00644
Pb5 -0.00229 -0.00116 -0.00099
Pb6 -0.00334 0.00297 -0.00397

O7 moved by -0.01500 0.00000 0.00000; energy -130441.210332
O1 -0.02127 0.00246 0.02927
O2 0.00120 -0.00132 0.00034
O3 -0.00141 -0.00023 -0.00193
O4 -0.00056 0.00127 0.00052
O5 0.00615 0.00160 -0.00578
O6 -0.00122 -0.00027 -0.00084
O7 0.12048 -0.01827 -0.03081
O8 -0.00406 -0.00716 -0.00114
O9 0.01180 -0.00533 0.00647
O10 0.00191 0.00167 -0.00001
O11 0.00008 -0.00173 0.00101
O12 -0.00108 -0.00446 -0.00715
O13 -0.00070 -0.00025 -0.00120
O14 -0.00099 -0.00045 -0.00038
O15 0.00162 -0.00058 -0.00152
O16 0.00022 0.00058 -0.00101
O17 -0.00025 0.00003 -0.00003
O18 0.00013 0.00137 -0.00043
O19 0.00046 -0.00063 0.00016
O20 -0.00083 -0.00015 0.00144
O21 0.00105 -0.00785 -0.02971
O22 -0.00063 -0.00130 0.00061
O23 -0.01378 0.00459 -0.00633
O24 -0.00037 0.00730 0.00372
O25 -0.00099 0.00026 -0.00152
O26 0.00130 0.00035 -0.00019
O27 -0.00070 -0.00037 0.00000
O28 -0.00125 -0.00114 -0.00062
O29 -0.00272 -0.00386 0.00187
O30 -0.00008 0.00056 -0.00137
O31 0.00098 0.00128 0.00219
O32 0.00106 0.00018 0.00136
O33 -0.02674 -0.00141 0.00352
O34 -0.00728 0.00784 -0.00132
O35 0.00016 -0.00381 -0.00056
O36 0.00182 0.00036 -0.00159
Si1 0.00305 0.00218 -0.00036
Si2 -0.00333 0.00370 0.00157
Si3 -0.00030 -0.00060 0.00068
Si4 0.00005 0.00048 0.00467
Si5 -0.00684 -0.00373 -0.00226
Si6 -0.00182 0.00126 0.00058
Si7 -0.06743 -0.00189 0.03965
Si8 0.02261 0.00383 -0.00145
Si9 0.00093 0.00614 -0.00192
Si10 0.00015 -0.00446 0.00422
Si11 0.00167 0.00045 -0.00007
Si12 -0.00161 0.00073 -0.00312
Sr1 -0.00908 0.00462 0.00261
Sr2 -0.00120 0.00061 -0.00036
Sr3 0.00476 0.00204 -0.00030
Sr4 0.00233 0.00012 0.00027
Cd1 -0.02731 0.01766 -0.01603
Cd2 -0.00082 0.00239 0.00207
Pb1 0.00531 -0.00165 -0.00053
Pb2 -0.00028 0.00058 0.00100
Pb3 -0.00003 -0.00185 -0.00026
Pb4 0.01339 -0.00084 0.00820
Pb5 0.00129 0.00002 0.00011
Pb6 0.00106 -0.00289 0.00403

O7 moved by -0.00264 0.01477 -0.00001; energy -130441.210306
O1 -0.01120 -0.01019 0.01238
O2 0.00198 0.00544 0.00241
O3 -0.00011 0.00016 -0.00183
O4 -0.00265 0.00138 0.00222
O5 0.00462 0.00251 -0.00984
O6 -0.00027 0.00080 0.00102
O7 0.03971 -0.11870 0.03088
O8 -0.00050 0.00135 0.00047
O9 0.01392 0.02052 -0.03466
O10 -0.00075 0.00519 -0.00069
O11 -0.00020 -0.00440 0.00076
O12 0.00207 -0.00454 0.00056
O13 0.00030 0.00180 0.00091
O14 -0.00027 0.00066 0.00053
O15 0.00040 -0.00208 -0.00243
O16 0.00053 -0.00085 -0.00019
O17 -0.00033 0.00022 0.00003
O18 0.00050 0.00454 -0.00034
O19 0.00040 -0.00082 -0.00143
O20 0.00012 0.00042 0.00237
O21 0.00867 -0.01298 0.01054
O22 0.00182 0.00627 -0.00171
O23 -0.00088 -0.00034 0.00191
O24 -0.00303 0.00972 0.00409
O25 0.00112 -0.00158 0.00030
O26 -0.00058 0.00076 0.00153
O27 -0.00026 -0.00206 -0.00027
O28 0.00001 0.00032 0.00090
O29 0.00375 -0.00621 0.00083
O30 -0.00161 -0.00005 -0.00169
O31 0.00132 0.00546 0.00584
O32 -0.00027 0.00220 0.00238
O33 -0.00555 -0.00718 0.00303
O34 -0.00974 0.00134 -0.00166
O35 0.00571 0.00594 0.00003
O36 0.00132 0.00125 -0.00022
Si1 0.00123 0.00314 -0.00030
Si2 -0.00330 0.00564 0.00417
Si3 0.00008 0.00209 0.00025
Si4 -0.00018 0.00045 -0.00058
Si5 -0.00184 -0.01176 -0.00386
Si6 -0.00320 -0.00499 -0.00227
Si7 -0.00914 0.06287 -0.02024
Si8 0.00330 0.00872 0.00123
Si9 -0.01575 -0.00929 0.00142
Si10 0.00366 -0.00444 0.00269
Si11 -0.00002 -0.00154 -0.00157
Si12 -0.00123 -0.00050 -0.00617
Sr1 -0.00611 0.02325 0.00979
Sr2 0.00169 -0.00223 0.00241
Sr3 -0.00075 0.00216 -0.00118
Sr4 0.00085 -0.00448 0.00081
Cd1 -0.02186 0.02047 -0.01251
Cd2 0.00030 -0.00139 -0.00144
Pb1 0.00222 -0.00398 -0.00309
Pb2 -0.00005 0.00115 0.00277
Pb3 0.00129 -0.00416 -0.00093
Pb4 0.00055 0.01094 0.00005
Pb5 -0.00065 -0.00076 0.00036
Pb6 -0.00111 0.00235 -0.00075

O7 moved by 0.00264 -0.01477 0.00001; energy -130441.210326
O1 0.01234 0.00974 -0.01462
O2 -0.00454 -0.00521 -0.00111
O3 0.00077 -0.00084 -0.00036
O4 0.00237 -0.00019 -0.00241
O5 -0.00333 -0.00330 0.00870
O6 -0.00034 0.00008 0.00000
O7 -0.03987 0.11669 -0.03614
O8 -0.00082 -0.00062 0.00041
O9 -0.01254 -0.02072 0.03279
O10 -0.00028 -0.00663 0.00117
O11 -0.00020 0.00205 -0.00188
O12 -0.00337 0.00451 -0.00138
O13 -0.00051 -0.00024 -0.00064
O14 -0.00055 -0.00063 -0.00025
O15 -0.00067 0.00084 0.00217
O16 0.00025 0.00145 0.00046
O17 0.00019 0.00026 -0.00069
O18 0.00092 -0.00313 0.00056
O19 -0.00046 0.00025 -0.00052
O20 -0.00126 -0.00045 0.00019
O21 -0.00802 0.01234 -0.01162
O22 -0.00202 -0.00692 0.00150
O23 0.00076 0.00075 -0.00219
O24 0.00230 -0.00812 -0.00251
O25 0.00035 0.00096 -0.00013
O26 0.00056 -0.00011 -0.00124
O27 0.00099 0.00137 0.00008
O28 -0.00017 -0.00040 0.00047
O29 -0.00459 0.00401 0.00127
O30 0.00100 -0.00103 0.00237
O31 -0.00071 -0.00527 -0.00346
O32 -0.00076 -0.00193 -0.00164
O33 0.00534 0.00605 -0.00334
O34 0.00970 -0.00163 0.00165
O35 -0.00464 -0.00528 0.00003
O36 0.00042 0.00126 -0.00140
Si1 -0.00038 0.00018 -0.00148
Si2 0.00563 -0.00403 -0.00108
Si3 -0.00250 -0.00255 0.00282
Si4 0.00101 -0.00040 0.00102
Si5 0.00151 0.00961 0.00241
Si6 0.00417 0.00288 -0.00001
Si7 0.01102 -0.06112 0.02454
Si8 -0.00293 -0.00908 0.00295
Si9 0.01426 0.01007 0.00014
Si10 -0.00122 0.00835 -0.00377
Si11 0.00051 -0.00027 -0.00003
Si12 -0.00038 0.00024 0.00132
Sr1 0.00586 -0.02187 -0.00803
Sr2 -0.00129 0.00256 -0.00228
Sr3 0.00020 -0.00237 0.00014
Sr4 -0.00001 0.00449 -0.00042
Cd1 0.02095 -0.01962 0.01368
Cd2 0.00093 -0.00011 0.00187
Pb1 -0.00226 0.00368 0.00110
Pb2 -0.00179 0.00063 -0.00216
Pb3 -0.00037 0.00238 -0.00010
Pb4 0.00000 -0.01098 0.00165
Pb5 -0.00035 -0.00039 -0.00125
Pb6 -0.00114 -0.00220 0.00075

O7 moved by -0.00004 -0.00464 0.01427; energy -130441.207446
O1 -0.02777 0.00426 0.01363
O2 -0.00240 -0.00157 -0.00184
O3 0.00111 -0.00104 0.00101
O4 -0.00145 0.00098 0.00078
O5 -0.00387 -0.00880 0.01568
O6 0.00072 0.00180 0.00365
O7 0.01840 0.07176 -0.50208
O8 -0.00113 -0.00146 -0.00130
O9 -0.01483 -0.03715 0.02932
O10 -0.00072 -0.00253 -0.00206
O11 -0.00392 -0.00011 0.00478
O12 0.00430 0.00735 0.01086
O13 0.00033 0.00200 -0.00108
O14 -0.00029 0.00047 0.00103
O15 -0.00226 -0.00111 0.00699
O16 0.00064 -0.00065 0.00382
O17 -0.00091 0.00082 0.00317
O18 0.00066 -0.00035 -0.00095
O19 -0.00226 -0.00077 -0.00015
O20 -0.00005 0.00059 0.00244
O21 0.02408 0.01502 0.04011
O22 -0.00300 -0.00706 0.00020
O23 -0.00680 0.00200 -0.00739
O24 0.00084 -0.00505 -0.00525
O25 0.00355 -0.00181 0.00496
O26 -0.00140 0.00074 0.00367
O27 -0.00016 -0.00055 0.00103
O28 0.00183 0.00165 0.00383
O29 -0.00680 -0.00190 -0.00160
O30 0.00147 -0.00201 0.00025
O31 0.00055 0.00215 0.00425
O32 -0.00136 0.00114 -0.00196
O33 0.00571 0.00438 -0.01132
O34 0.00253 0.00001 -0.00366
O35 -0.00053 -0.00170 -0.00740
O36 -0.00026 0.00258 0.00200
Si1 0.00087 0.00199 -0.00514
Si2 0.00868 0.00173 -0.00772
Si3 0.00239 -0.00281 -0.00269
Si4 0.00014 -0.00033 -0.01005
Si5 0.00184 0.00148 0.00475
Si6 0.00131 0.00026 0.00176
Si7 -0.04007 -0.04721 0.36206
Si8 0.01981 0.00194 0.01704
Si9 0.01732 0.01665 0.01252
Si10 -0.00042 0.00415 0.00250
Si11 -0.00137 -0.00326 -0.00279
Si12 0.00017 -0.00200 -0.00574
Sr1 -0.00134 0.00193 0.01069
Sr2 -0.00153 0.00346 -0.00555
Sr3 -0.00199 -0.00269 0.00210
Sr4 -0.00098 0.00173 0.00133
Cd1 0.01969 -0.01630 0.02215
Cd2 0.00069 -0.00766 -0.00462
Pb1 0.00079 -0.00103 0.00184
Pb2 -0.00377 0.00226 -0.00642
Pb3 0.00166 0.00063 -0.00309
Pb4 -0.00028 -0.00419 0.01776
Pb5 -0.00038 0.00030 -0.00367
Pb6 -0.00773 0.00489 -0.00839

O7 moved by 0.00004 0.00464 -0.01427; energy -130441.207255
O1 0.02933 -0.00500 -0.01606
O2 -0.00009 0.00191 0.00319
O3 -0.00045 0.00037 -0.00325
O4 0.00122 0.00021 -0.00103
O5 0.00515 0.00792 -0.01675
O6 -0.00135 -0.00093 -0.00268
O7 -0.02613 -0.07413 0.54070
O8 -0.00017 0.00222 0.00221
O9 0.01638 0.03773 -0.03140
O10 -0.00031 0.00109 0.00260
O11 0.00347 -0.00218 -0.00585
O12 -0.00558 -0.00726 -0.01164
O13 -0.00055 -0.00046 0.00141
O14 -0.00054 -0.00044 -0.00077
O15 0.00200 -0.00013 -0.00726
O16 0.00016 0.00127 -0.00356
O17 0.00076 -0.00033 -0.00385
O18 0.00079 0.00175 0.00120
O19 0.00218 0.00020 -0.00181
O20 -0.00111 -0.00063 0.00010
O21 -0.02395 -0.01628 -0.04232
O22 0.00285 0.00649 -0.00039
O23 0.00672 -0.00161 0.00720
O24 -0.00163 0.00677 0.00688
O25 -0.00210 0.00122 -0.00484
O26 0.00142 -0.00010 -0.00345
O27 0.00088 -0.00012 -0.00124
O28 -0.00199 -0.00174 -0.00247
O29 0.00602 -0.00028 0.00375
O30 -0.00210 0.00094 0.00049
O31 0.00004 -0.00210 -0.00199
O32 0.00034 -0.00088 0.00277
O33 -0.00593 -0.00555 0.01111
O34 -0.00236 -0.00041 0.00373
O35 0.00153 0.00228 0.00757
O36 0.00199 -0.00006 -0.00365
Si1 -0.00001 0.00133 0.00341
Si2 -0.00632 -0.00011 0.01079
Si3 -0.00479 0.00228 0.00582
Si4 0.00071 0.00036 0.01052
Si5 -0.00217 -0.00370 -0.00630
Si6 -0.00039 -0.00237 -0.00412
Si7 0.04828 0.05203 -0.39867
Si8 -0.01965 -0.00237 -0.01307
Si9 -0.01902 -0.01604 -0.01124
Si10 0.00286 -0.00018 -0.00375
Si11 0.00189 0.00146 0.00123
Si12 -0.00178 0.00175 0.00099
Sr1 0.00148 -0.00211 -0.01031
Sr2 0.00195 -0.00318 0.00570
Sr3 0.00143 0.00248 -0.00311
Sr4 0.00184 -0.00170 -0.00091
Cd1 -0.01979 0.01635 -0.02093
Cd2 0.00052 0.00629 0.00510
Pb1 -0.00082 0.00075 -0.00390
Pb2 0.00191 -0.00048 0.00706
Pb3 -0.00077 -0.00236 0.00211
Pb4 0.00081 0.00409 -0.01627
Pb5 -0.00063 -0.00147 0.00278
Pb6 0.00560 -0.00483 0.00848

O8 moved by 0.01500 0.00000 0.00000; energy -130441.208133
O1 0.00275 -0.00298 -0.00256
O2 0.05814 -0.00666 -0.01084
O3 -0.00006 -0.00327 -0.00468
O4 0.00018 0.00089 0.00038
O5 0.00239 -0.00038 -0.00023
O6 -0.00221 0.00038 -0.00103
O7 0.00364 0.00031 -0.00022
O8 -0.41662 0.15189 0.18588
O9 0.00268 0.00171 -0.00088
O10 0.00656 -0.00132 -0.00057
O11 0.00031 -0.00103 -0.00029
O12 -0.00085 0.00026 0.00010
O13 0.00448 -0.00863 -0.03198
O14 -0.00394 0.00118 -0.00023
O15 0.00053 -0.00073 0.00026
O16 -0.00062 0.00070 -0.00015
O17 0.00068 -0.00018 -0.00141
O18 0.01309 -0.02248 -0.00657
O19 -0.00076 0.00023 0.00035
O20 -0.00175 -0.00055 0.00385
O21 0.00192 0.00111 -0.00191
O22 -0.00031 0.00788 0.00151
O23 -0.00405 -0.00343 -0.00153
O24 0.02128 0.00161 0.00280
O25 -0.00011 -0.00185 -0.00223
O26 0.00282 -0.00037 0.00007
O27 -0.00055 -0.00081 -0.00019
O28 -0.00146 0.00081 0.00084
O29 -0.00249 -0.00145 0.00135
O30 0.00177 -0.00217 -0.00411
O31 0.00555 0.00301 -0.00173
O32 0.01423 0.00232 -0.00542
O33 -0.00201 -0.00326 -0.00049
O34 0.00153 0.00256 0.00013
O35 0.00034 0.00438 0.00040
O36 0.00103 0.00257 0.00040
Si1 0.00468 0.00293 0.00130
Si2 -0.00039 0.00065 0.00034
Si3 -0.00123 -0.00054 0.00199
Si4 0.00173 -0.00192 -0.00079
Si5 -0.03005 0.00158 0.00504
Si6 0.30557 -0.13325 -0.13163
Si7 -0.00374 -0.00001 0.00205
Si8 0.00110 0.00300 0.00220
Si9 0.00036 -0.00560 0.00148
Si10 -0.01009 0.00784 0.00484
Si11 0.00480 -0.00146 -0.00065
Si12 -0.00350 0.00002 -0.00197
Sr1 -0.00300 -0.00174 -0.00153
Sr2 -0.00336 -0.00183 -0.00028
Sr3 0.00333 0.00109 -0.00261
Sr4 0.02068 0.00867 -0.01766
Cd1 -0.00437 0.00317 0.00071
Cd2 -0.00469 -0.00297 0.00390
Pb1 0.00505 -0.00292 0.00588
Pb2 -0.00192 0.00187 0.00105
Pb3 -0.00183 0.00021 -0.00266
Pb4 0.00892 -0.00659 0.00438
Pb5 0.00390 0.00437 0.00472
Pb6 0.00001 0.00122 0.00087

O8 moved by -0.01500 0.00000 0.00000; energy -130441.208253
O1 -0.00151 0.00242 0.00025
O2 -0.05918 0.00681 0.01193
O3 0.00077 0.00258 0.00253
O4 -0.00042 0.00029 -0.00061
O5 -0.00110 -0.00036 -0.00099
O6 0.00160 0.00049 0.00204
O7 -0.00314 -0.00122 0.00028
O8 0.39526 -0.13718 -0.17139
O9 -0.00148 -0.00210 -0.00040
O10 -0.00759 -0.00026 0.00106
O11 -0.00072 -0.00130 -0.00086
O12 -0.00048 -0.00027 -0.00093
O13 -0.00502 0.01011 0.03231
O14 0.00313 -0.00114 0.00048
O15 -0.00080 -0.00049 -0.00055
O16 0.00141 -0.00010 0.00041
O17 -0.00082 0.00066 0.00074
O18 -0.01184 0.02377 0.00676
O19 0.00069 -0.00081 -0.00232
O20 0.00061 0.00053 -0.00134
O21 -0.00141 -0.00191 0.00047
O22 0.00016 -0.00859 -0.00171
O23 0.00399 0.00384 0.00126
O24 -0.02234 0.00010 -0.00114
O25 0.00157 0.00126 0.00238
O26 -0.00284 0.00101 0.00017
O27 0.00130 0.00014 0.00000
O28 0.00130 -0.00091 0.00051
O29 0.00166 -0.00070 0.00076
O30 -0.00240 0.00109 0.00481
O31 -0.00499 -0.00293 0.00402
O32 -0.01519 -0.00206 0.00606
O33 0.00178 0.00217 0.00022
O34 -0.00141 -0.00297 -0.00010
O35 0.00069 -0.00376 -0.00028
O36 0.00070 -0.00007 -0.00206
Si1 -0.00387 0.00039 -0.00306
Si2 0.00275 0.00092 0.00277
Si3 -0.00122 0.00006 0.00111
Si4 -0.00089 0.00198 0.00127
Si5 0.02962 -0.00360 -0.00634
Si6 -0.28407 0.11785 0.11590
Si7 0.00595 0.00246 -0.00062
Si8 -0.00091 -0.00347 0.00196
Si9 -0.00188 0.00632 0.00000
Si10 0.01258 -0.00387 -0.00601
Si11 -0.00433 -0.00034 -0.00091
Si12 0.00192 -0.00027 -0.00279
Sr1 0.00316 0.00152 0.00195
Sr2 0.00377 0.00216 0.00042
Sr3 -0.00390 -0.00134 0.00157
Sr4 -0.02036 -0.00919 0.01909
Cd1 0.00218 -0.00196 -0.00070
Cd2 0.00597 0.00158 -0.00343
Pb1 -0.00589 0.00279 -0.00888
Pb2 0.00010 -0.00010 -0.00043
Pb3 0.00275 -0.00195 0.00165
Pb4 -0.00823 0.00666 -0.00280
Pb5 -0.00493 -0.00556 -0.00564
Pb6 -0.00221 -0.00114 -0.00081

O8 moved by -0.00264 0.01477 -0.00001; energy -130441.209673
O1 0.00018 0.00076 -0.00197
O2 -0.01166 -0.00621 0.00307
O3 -0.00063 -0.00188 0.00066
O4 -0.00039 0.00162 0.00005
O5 0.00064 -0.00114 -0.00013
O6 0.00018 -0.00037 -0.00001
O7 0.00706 0.00170 -0.00107
O8 0.20766 -0.17464 -0.09463
O9 0.00148 0.00324 -0.00057
O10 -0.00513 -0.00064 0.00027
O11 -0.00036 -0.00033 0.00058
O12 -0.00032 0.00105 0.00008
O13 -0.00839 -0.00986 0.01610
O14 -0.00067 0.00112 -0.00324
O15 0.00044 -0.00002 -0.00009
O16 0.00081 0.00066 0.00080
O17 -0.00076 0.00076 0.00121
O18 -0.03734 0.03914 0.01161
O19 0.00030 -0.00080 0.00036
O20 0.00008 0.00011 -0.00087
O21 0.00194 -0.00133 -0.00461
O22 0.00397 -0.00165 0.00521
O23 -0.00261 0.00446 -0.00366
O24 -0.00496 -0.00264 0.00121
O25 0.00031 0.00085 0.00111
O26 -0.00074 0.00037 -0.00126
O27 0.00036 0.00061 0.00093
O28 0.00075 0.00043 0.00036
O29 -0.00118 0.00411 0.00151
O30 -0.00324 0.00330 0.00421
O31 0.00160 0.00175 -0.00101
O32 -0.00739 -0.00157 0.00270
O33 -0.00221 0.00336 0.00004
O34 -0.00380 0.02016 -0.00317
O35 0.00347 0.00544 0.00070
O36 0.00065 0.00148 -0.00169
Si1 0.00080 0.00144 -0.00332
Si2 0.00035 0.00110 0.00058
Si3 -0.00097 -0.00229 -0.00022
Si4 -0.00032 0.00000 -0.00009
Si5 0.00727 0.00045 -0.00350
Si6 -0.16327 0.13596 0.07854
Si7 0.00049 -0.00203 0.00413
Si8 0.00432 -0.00672 0.00349
Si9 -0.00340 -0.00698 -0.00334
Si10 0.01819 -0.01456 -0.00160
Si11 -0.00153 -0.00120 0.00211
Si12 0.00027 -0.00077 0.00024
Sr1 -0.00154 -0.00370 -0.00033
Sr2 0.00085 0.00075 -0.00079
Sr3 0.00033 -0.00710 0.00102
Sr4 0.00370 0.00851 -0.00589
Cd1 -0.00001 0.00143 -0.00223
Cd2 0.00367 0.00205 -0.00032
Pb1 -0.00113 0.01611 -0.00775
Pb2 -0.00078 0.00075 0.00008
Pb3 0.00186 -0.00064 0.00138
Pb4 -0.00599 -0.00994 0.00608
Pb5 -0.00125 -0.00369 -0.00554
Pb6 -0.00196 -0.00227 0.00255

O8 moved by 0.00264 -0.01477 0.00001; energy -130441.209642
O1 0.00107 -0.00137 -0.00038
O2 0.00888 0.00666 -0.00169
O3 0.00131 0.00116 -0.00282
O4 0.00016 -0.00041 -0.00025
O5 0.00067 0.00038 -0.00110
O6 -0.00080 0.00122 0.00101
O7 -0.00636 -0.00261 0.00111
O8 -0.21940 0.17696 0.10089
O9 -0.00026 -0.00360 -0.00073
O10 0.00420 -0.00070 0.00023
O11 -0.00004 -0.00199 -0.00170
O12 -0.00102 -0.00106 -0.00087
O13 0.00799 0.01172 -0.01547
O14 -0.00018 -0.00106 0.00352
O15 -0.00068 -0.00120 -0.00021
O16 -0.00002 -0.00005 -0.00053
O17 0.00062 -0.00027 -0.00186
O18 0.03961 -0.03856 -0.01162
O19 -0.00035 0.00022 -0.00231
O20 -0.00124 -0.00015 0.00343
O21 -0.00138 0.00049 0.00309
O22 -0.00418 0.00102 -0.00543
O23 0.00245 -0.00396 0.00328
O24 0.00415 0.00431 0.00041
O25 0.00112 -0.00143 -0.00095
O26 0.00074 0.00026 0.00150
O27 0.00038 -0.00128 -0.00110
O28 -0.00092 -0.00051 0.00101
O29 0.00031 -0.00624 0.00057
O30 0.00266 -0.00437 -0.00360
O31 -0.00097 -0.00163 0.00329
O32 0.00637 0.00188 -0.00193
O33 0.00195 -0.00446 -0.00031
O34 0.00392 -0.02037 0.00320
O35 -0.00250 -0.00481 -0.00057
O36 0.00108 0.00105 0.00006
Si1 0.00004 0.00190 0.00154
Si2 0.00197 0.00050 0.00253
Si3 -0.00148 0.00178 0.00329
Si4 0.00117 0.00003 0.00052
Si5 -0.00753 -0.00278 0.00200
Si6 0.17425 -0.13987 -0.08630
Si7 0.00166 0.00450 -0.00263
Si8 -0.00402 0.00627 0.00069
Si9 0.00194 0.00766 0.00489
Si10 -0.01591 0.01845 0.00054
Si11 0.00205 -0.00060 -0.00370
Si12 -0.00188 0.00051 -0.00502
Sr1 0.00167 0.00341 0.00070
Sr2 -0.00045 -0.00047 0.00092
Sr3 -0.00085 0.00686 -0.00214
Sr4 -0.00294 -0.00836 0.00637
Cd1 -0.00218 -0.00012 0.00224
Cd2 -0.00242 -0.00340 0.00075
Pb1 0.00099 -0.01632 0.00570
Pb2 -0.00104 0.00104 0.00054
Pb3 -0.00098 -0.00113 -0.00238
Pb4 0.00665 0.01016 -0.00440
Pb5 0.00024 0.00243 0.00464
Pb6 -0.00026 0.00234 -0.00243

O8 moved by -0.00004 -0.00464 0.01427; energy -130441.209943
O1 0.00206 -0.00298 -0.00265
O2 0.00570 0.00185 -0.00997
O3 -0.00185 0.00407 0.00404
O4 0.00002 -0.00083 0.00103
O5 0.00094 0.00017 0.00016
O6 0.00037 -0.00065 0.00530
O7 -0.00055 -0.00089 -0.00127
O8 0.12675 -0.01612 -0.18683
O9 0.00065 -0.00057 -0.00211
O10 0.00058 0.00024 -0.00197
O11 -0.00012 -0.00005 0.00039
O12 -0.00091 -0.00020 0.00086
O13 -0.02939 0.01924 0.03931
O14 0.00190 -0.00391 0.00777
O15 -0.00022 -0.00024 0.00203
O16 0.00106 0.00114 0.00178
O17 -0.00085 0.00135 0.00370
O18 0.01324 -0.01111 -0.01292
O19 0.00176 0.00266 0.00247
O20 -0.00081 -0.00081 0.00567
O21 0.00098 -0.00180 -0.00220
O22 -0.00008 0.00552 -0.00377
O23 -0.00091 -0.00385 -0.00160
O24 -0.00431 0.00260 -0.00642
O25 0.00070 0.00186 0.00484
O26 0.00019 -0.00069 0.00410
O27 0.00097 0.00118 0.00129
O28 -0.00017 -0.00127 0.00365
O29 0.00003 -0.00196 -0.00130
O30 0.00032 -0.00040 -0.00281
O31 -0.00508 -0.00483 0.00852
O32 0.00669 0.00345 -0.00633
O33 0.00024 -0.00029 -0.00263
O34 0.00096 -0.00293 0.00004
O35 -0.00107 -0.00457 -0.00486
O36 0.00119 0.00033 0.00194
Si1 0.00030 -0.00232 -0.00747
Si2 -0.00171 -0.00152 -0.00070
Si3 -0.00153 -0.00010 -0.00288
Si4 0.00049 -0.00033 -0.00256
Si5 -0.00069 -0.00063 0.00932
Si6 -0.09807 0.03071 0.11220
Si7 -0.00019 0.00238 0.00212
Si8 -0.00081 0.00246 0.00610
Si9 -0.00021 -0.00058 0.00971
Si10 -0.00423 0.00499 0.00236
Si11 0.00110 0.00095 -0.00955
Si12 -0.00247 0.00174 -0.01002
Sr1 0.00131 0.00208 0.00083
Sr2 -0.00011 -0.00271 -0.00162
Sr3 -0.00123 0.00404 -0.00065
Sr4 -0.01498 -0.01138 0.02385
Cd1 0.00068 -0.00127 0.00154
Cd2 0.00443 0.00459 -0.00467
Pb1 -0.00018 -0.00772 0.03213
Pb2 -0.00015 -0.00007 -0.00265
Pb3 -0.00124 0.00046 -0.00451
Pb4 -0.00003 -0.00206 0.00623
Pb5 -0.00123 -0.00985 -0.00594
Pb6 -0.00016 0.00147 -0.00237

O8 moved by 0.00004 0.00464 -0.01427; energy -130441.209941
O1 -0.00083 0.00245 0.00036
O2 -0.00863 -0.00146 0.01140
O3 0.00252 -0.00472 -0.00618
O4 -0.00025 0.00201 -0.00127
O5 0.00037 -0.00092 -0.00141
O6 -0.00097 0.00153 -0.00428
O7 0.00108 -0.00003 0.00133
O8 -0.12582 0.01855 0.18676
O9 0.00055 0.00020 0.00083
O10 -0.00166 -0.00167 0.00250
O11 -0.00026 -0.00227 -0.00155
O12 -0.00043 0.00018 -0.00170
O13 0.02985 -0.01814 -0.03981
O14 -0.00269 0.00389 -0.00744
O15 -0.00003 -0.00099 -0.00230
O16 -0.00027 -0.00053 -0.00152
O17 0.00072 -0.00089 -0.00439
O18 -0.01207 0.01279 0.01316
O19 -0.00178 -0.00319 -0.00439
O20 -0.00034 0.00078 -0.00312
O21 -0.00046 0.00099 0.00079
O22 -0.00007 -0.00616 0.00362
O23 0.00080 0.00431 0.00133
O24 0.00347 -0.00088 0.00802
O25 0.00076 -0.00246 -0.00467
O26 -0.00021 0.00133 -0.00384
O27 -0.00023 -0.00183 -0.00149
O28 0.00000 0.00115 -0.00228
O29 -0.00086 -0.00017 0.00342
O30 -0.00094 -0.00066 0.00359
O31 0.00559 0.00484 -0.00615
O32 -0.00785 -0.00324 0.00720
O33 -0.00044 -0.00084 0.00236
O34 -0.00087 0.00257 -0.00003
O35 0.00209 0.00517 0.00492
O36 0.00054 0.00216 -0.00359
Si1 0.00053 0.00559 0.00567
Si2 0.00399 0.00308 0.00382
Si3 -0.00092 -0.00039 0.00600
Si4 0.00035 0.00039 0.00304
Si5 0.00055 -0.00162 -0.01097
Si6 0.09965 -0.03373 -0.11283
Si7 0.00241 0.00009 -0.00071
Si8 0.00103 -0.00292 -0.00199
Si9 -0.00131 0.00125 -0.00819
Si10 0.00679 -0.00115 -0.00363
Si11 -0.00061 -0.00272 0.00791
Si12 0.00088 -0.00198 0.00521
Sr1 -0.00113 -0.00230 -0.00037
Sr2 0.00051 0.00304 0.00172
Sr3 0.00063 -0.00426 -0.00034
Sr4 0.01428 0.01058 -0.02199
Cd1 -0.00285 0.00253 -0.00146
Cd2 -0.00320 -0.00602 0.00510
Pb1 -0.00114 0.00767 -0.03567
Pb2 -0.00164 0.00183 0.00326
Pb3 0.00212 -0.00221 0.00351
Pb4 0.00061 0.00211 -0.00462
Pb5 0.00023 0.00872 0.00501
Pb6 -0.00205 -0.00140 0.00240

O9 moved by 0.01500 0.00000 0.00000; energy -130441.209156
O1 0.00256 -0.02400 0.00013
O2 -0.00010 0.00056 0.00060
O3 0.00068 0.00024 -0.00020
O4 0.00028 0.00063 -0.00015
O5 -0.00004 0.00026 -0.00118
O6 0.00065 0.00150 0.00208
O7 -0.01093 0.01110 -0.01283
O8 0.00142 0.00161 0.00091
O9 -0.28004 -0.13958 -0.06126
O10 0.00055 -0.00688 -0.00191
O11 0.00005 -0.00169 -0.00051
O12 -0.00144 -0.00075 -0.00006
O13 0.00226 0.00237 -0.00028
O14 0.00052 0.00038 0.00168
O15 0.00017 -0.00045 0.00207
O16 0.00005 0.00017 -0.00004
O17 0.00187 0.00062 -0.00071
O18 0.00450 0.00103 -0.00058
O19 0.00077 -0.00018 -0.00067
O20 -0.00052 0.00000 0.00106
O21 0.01074 0.02922 0.00316
O22 0.00272 0.02322 -0.00338
O23 0.00718 -0.00285 -0.00108
O24 -0.00270 0.00060 0.00141
O25 0.00215 -0.00172 0.00091
O26 -0.00126 0.00036 0.00106
O27 0.00088 -0.00054 0.00027
O28 0.00008 0.00011 0.00069
O29 0.05585 -0.00695 0.00897
O30 0.01258 -0.00500 0.00275
O31 -0.00067 -0.00018 0.00190
O32 -0.00288 -0.00036 -0.00008
O33 0.00140 -0.00487 0.00487
O34 0.00694 -0.00007 -0.00276
O35 0.00147 0.01026 0.01503
O36 0.00032 0.00099 -0.00051
Si1 -0.00060 0.00162 -0.00164
Si2 0.00106 0.00106 0.00005
Si3 -0.00182 0.00011 0.00169
Si4 0.00087 -0.00005 0.00007
Si5 0.00295 0.00217 -0.00105
Si6 -0.00291 -0.00262 -0.00058
Si7 0.05840 0.00535 0.00389
Si8 -0.00788 0.02250 -0.00526
Si9 0.15917 0.08309 0.04782
Si10 -0.01160 0.00747 0.00375
Si11 -0.00121 -0.00150 -0.00203
Si12 0.00017 -0.00004 -0.00269
Sr1 0.00398 0.00281 0.00485
Sr2 0.00566 0.00494 -0.00145
Sr3 -0.00425 0.00066 -0.00449
Sr4 0.00083 -0.00264 -0.00189
Cd1 0.00265 0.00037 0.00014
Cd2 0.00116 -0.00487 -0.00237
Pb1 -0.00020 -0.00358 -0.00183
Pb2 0.00095 0.00090 0.00124
Pb3 0.00039 -0.00122 -0.00106
Pb4 -0.00805 -0.00268 0.00323
Pb5 -0.00757 -0.00216 0.00226
Pb6 -0.01017 -0.00082 -0.00401

O9 moved by -0.01500 0.00000 0.00000; energy -130441.209194
O1 -0.00157 0.02328 -0.00255
O2 -0.00238 -0.00022 0.00074
O3 0.00000 -0.00094 -0.00197
O4 -0.00051 0.00057 -0.00007
O5 0.00136 -0.00100 -0.00008
O6 -0.00127 -0.00064 -0.00110
O7 0.01169 -0.01172 0.01264
O8 -0.00274 -0.00091 -0.00002
O9 0.26996 0.12722 0.05553
O10 -0.00156 0.00552 0.00245
O11 -0.00043 -0.00064 -0.00065
O12 0.00009 0.00072 -0.00078
O13 -0.00247 -0.00081 0.00058
O14 -0.00134 -0.00034 -0.00141
O15 -0.00041 -0.00078 -0.00237
O16 0.00072 0.00042 0.00029
O17 -0.00198 -0.00014 0.00001
O18 -0.00306 0.00043 0.00083
O19 -0.00081 -0.00039 -0.00128
O20 -0.00065 -0.00003 0.00148
O21 -0.01016 -0.03036 -0.00469
O22 -0.00291 -0.02355 0.00312
O23 -0.00728 0.00319 0.00080
O24 0.00191 0.00113 0.00023
O25 -0.00070 0.00110 -0.00078
O26 0.00127 0.00029 -0.00082
O27 -0.00014 -0.00014 -0.00047
O28 -0.00026 -0.00020 0.00065
O29 -0.05467 0.00472 -0.00668
O30 -0.01337 0.00404 -0.00213
O31 0.00126 0.00027 0.00040
O32 0.00186 0.00063 0.00086
O33 -0.00167 0.00366 -0.00510
O34 -0.00688 -0.00028 0.00287
O35 -0.00057 -0.00957 -0.01476
O36 0.00141 0.00153 -0.00113
Si1 0.00144 0.00170 -0.00011
Si2 0.00124 0.00053 0.00308
Si3 -0.00064 -0.00059 0.00143
Si4 -0.00001 0.00009 0.00041
Si5 -0.00329 -0.00441 -0.00047
Si6 0.00381 0.00049 -0.00174
Si7 -0.05617 -0.00122 -0.00289
Si8 0.00835 -0.02253 0.00942
Si9 -0.15126 -0.07258 -0.04136
Si10 0.01404 -0.00367 -0.00496
Si11 0.00173 -0.00030 0.00044
Si12 -0.00177 -0.00022 -0.00209
Sr1 -0.00388 -0.00301 -0.00441
Sr2 -0.00529 -0.00457 0.00156
Sr3 0.00371 -0.00090 0.00339
Sr4 0.00004 0.00268 0.00228
Cd1 -0.00477 0.00088 -0.00006
Cd2 0.00005 0.00343 0.00283
Pb1 0.00022 0.00328 -0.00019
Pb2 -0.00274 0.00090 -0.00063
Pb3 0.00049 -0.00055 0.00006
Pb4 0.00854 0.00265 -0.00163
Pb5 0.00657 0.00095 -0.00307
Pb6 0.00795 0.00095 0.00411

O9 moved by -0.00264 0.01477 -0.00001; energy -130441.207985
O1 -0.03716 0.03789 -0.00621
O2 -0.00215 0.00438 0.00098
O3 -0.00021 0.00056 -0.00113
O4 0.00004 0.00093 -0.00035
O5 0.00142 0.00060 -0.00289
O6 0.00061 0.00121 0.00205
O7 0.00712 0.01896 -0.02923
O8 0.00085 0.00387 0.00120
O9 -0.08292 -0.45092 0.02347
O10 -0.00689 0.00719 0.00395
O11 0.00032 -0.00248 -0.00198
O12 -0.00108 -0.00210 -0.00220
O13 0.00178 0.00411 -0.00041
O14 0.00047 0.00052 0.00166
O15 -0.00090 -0.00339 -0.00137
O16 0.00129 -0.00139 -0.00288
O17 -0.00051 0.00165 -0.00312
O18 0.00068 0.00127 0.00031
O19 0.00016 -0.00021 -0.00177
O20 -0.00063 0.00092 0.00181
O21 0.02112 0.02507 0.00432
O22 0.03089 0.05159 -0.00810
O23 -0.00237 0.00082 0.00121
O24 -0.00124 0.00583 0.00210
O25 0.00212 -0.00317 0.00042
O26 -0.00079 0.00133 0.00222
O27 0.00024 -0.00159 -0.00085
O28 -0.00006 0.00093 0.00000
O29 -0.00268 -0.01891 0.00129
O30 -0.00655 -0.00258 -0.00078
O31 -0.00060 0.00043 0.00243
O32 -0.00256 0.00555 0.00025
O33 -0.00310 -0.00418 -0.00343
O34 -0.00044 -0.00558 0.00135
O35 0.01683 0.00287 0.02082
O36 0.00117 0.00284 -0.00219
Si1 0.00036 0.00237 -0.00012
Si2 0.00037 0.00163 0.00385
Si3 -0.00146 0.00134 0.00458
Si4 0.00001 -0.00062 0.00294
Si5 0.00100 -0.01203 -0.00066
Si6 -0.00166 -0.00549 -0.00131
Si7 0.00027 0.22590 -0.03772
Si8 0.02149 0.01610 0.00867
Si9 0.04146 0.09973 0.02333
Si10 0.00939 0.00703 -0.00386
Si11 -0.00047 -0.00259 -0.00214
Si12 0.00030 -0.00249 -0.00366
Sr1 0.00260 0.00819 -0.00228
Sr2 0.00674 -0.00020 0.00926
Sr3 -0.00289 0.00383 -0.00136
Sr4 0.00049 -0.00457 -0.00278
Cd1 0.00362 -0.00286 0.00597
Cd2 0.00074 -0.00833 -0.00331
Pb1 0.00241 -0.02008 -0.00224
Pb2 -0.00056 0.00400 0.00010
Pb3 0.00026 -0.00186 -0.00178
Pb4 -0.00880 -0.00075 0.00399
Pb5 -0.00453 0.00026 0.00336
Pb6 -0.00534 0.00672 -0.00573

O9 moved by 0.00264 -0.01477 0.00001; energy -130441.207871
O1 0.03950 -0.03968 0.00393
O2 -0.00035 -0.00409 0.00037
O3 0.00089 -0.00127 -0.00104
O4 -0.00028 0.00026 0.00011
O5 -0.00011 -0.00135 0.00167
O6 -0.00125 -0.00034 -0.00108
O7 -0.00667 -0.02002 0.02980
O8 -0.00217 -0.00321 -0.00029
O9 0.08274 0.47539 -0.03216
O10 0.00578 -0.00857 -0.00334
O11 -0.00072 0.00016 0.00083
O12 -0.00025 0.00211 0.00137
O13 -0.00198 -0.00260 0.00071
O14 -0.00131 -0.00050 -0.00141
O15 0.00066 0.00217 0.00110
O16 -0.00050 0.00199 0.00314
O17 0.00034 -0.00118 0.00243
O18 0.00074 0.00009 -0.00007
O19 -0.00021 -0.00035 -0.00017
O20 -0.00053 -0.00096 0.00072
O21 -0.02108 -0.02650 -0.00587
O22 -0.03038 -0.05152 0.00770
O23 0.00228 -0.00031 -0.00150
O24 0.00045 -0.00415 -0.00045
O25 -0.00068 0.00258 -0.00030
O26 0.00080 -0.00069 -0.00202
O27 0.00050 0.00092 0.00065
O28 -0.00011 -0.00102 0.00136
O29 0.00110 0.01698 0.00072
O30 0.00594 0.00147 0.00151
O31 0.00121 -0.00034 -0.00016
O32 0.00154 -0.00532 0.00053
O33 0.00289 0.00315 0.00317
O34 0.00056 0.00529 -0.00136
O35 -0.01584 -0.00258 -0.02083
O36 0.00057 -0.00033 0.00053
Si1 0.00048 0.00094 -0.00164
Si2 0.00195 -0.00004 -0.00074
Si3 -0.00098 -0.00184 -0.00145
Si4 0.00083 0.00067 -0.00246
Si5 -0.00132 0.00986 -0.00087
Si6 0.00257 0.00347 -0.00103
Si7 -0.00105 -0.24904 0.04505
Si8 -0.02145 -0.01717 -0.00456
Si9 -0.03874 -0.09691 -0.02031
Si10 -0.00695 -0.00303 0.00275
Si11 0.00099 0.00081 0.00059
Si12 -0.00191 0.00224 -0.00109
Sr1 -0.00252 -0.00848 0.00278
Sr2 -0.00645 0.00085 -0.00938
Sr3 0.00239 -0.00411 0.00036
Sr4 0.00037 0.00468 0.00319
Cd1 -0.00584 0.00413 -0.00597
Cd2 0.00048 0.00697 0.00383
Pb1 -0.00246 0.01992 0.00021
Pb2 -0.00125 -0.00225 0.00050
Pb3 0.00064 0.00011 0.00080
Pb4 0.00947 0.00064 -0.00243
Pb5 0.00354 -0.00135 -0.00427
Pb6 0.00317 -0.00673 0.00585

O9 moved by -0.00004 -0.00464 0.01427; energy -130441.209877
O1 0.00653 -0.00564 -0.01064
O2 -0.00160 -0.00095 -0.00052
O3 -0.00010 -0.00039 0.00126
O4 -0.00044 0.00049 0.00162
O5 0.00033 -0.00201 0.00416
O6 -0.00038 0.00079 0.00142
O7 -0.00796 -0.04156 0.02983
O8 -0.00149 -0.00081 -0.00128
O9 -0.01168 0.17291 -0.13408
O10 -0.00082 0.00063 -0.00248
O11 -0.00069 -0.00200 0.00201
O12 0.00008 -0.00005 0.00410
O13 -0.00080 -0.00028 -0.00109
O14 0.00008 0.00027 0.00198
O15 0.00153 0.00094 0.00548
O16 -0.00105 -0.00077 0.00384
O17 0.00119 -0.00089 0.00244
O18 0.00114 0.00090 -0.00186
O19 0.00042 -0.00029 0.00053
O20 -0.00081 -0.00005 0.00190
O21 -0.00003 0.00208 -0.01004
O22 -0.01637 -0.03078 -0.00599
O23 -0.00020 0.00009 -0.00320
O24 0.00035 -0.00079 -0.00145
O25 0.00021 0.00014 0.00109
O26 0.00017 0.00043 0.00071
O27 0.00058 -0.00067 0.00121
O28 -0.00008 -0.00086 0.00213
O29 -0.00369 0.00554 -0.01093
O30 0.00527 -0.00102 -0.00253
O31 0.00001 0.00086 0.00346
O32 0.00050 -0.00220 -0.00219
O33 0.00165 0.00023 -0.00168
O34 -0.00276 0.00174 -0.00145
O35 0.01595 0.01952 0.01029
O36 0.00032 -0.00027 0.00142
Si1 0.00037 0.00209 -0.00272
Si2 0.00173 0.00172 -0.00389
Si3 -0.00105 -0.00001 -0.00232
Si4 0.00104 0.00208 -0.00541
Si5 -0.00102 0.00031 0.00294
Si6 0.00159 -0.00041 0.00141
Si7 -0.00078 -0.12129 0.07689
Si8 -0.00477 -0.00402 0.00480
Si9 0.02142 -0.00536 0.06401
Si10 0.00113 -0.00012 0.00723
Si11 0.00051 -0.00029 -0.00266
Si12 -0.00104 0.00089 -0.00444
Sr1 0.00465 -0.00478 -0.01058
Sr2 -0.00577 0.00683 -0.00413
Sr3 -0.00294 0.00036 -0.00243
Sr4 0.00040 -0.00285 -0.00100
Cd1 -0.00723 0.00480 -0.00575
Cd2 0.00042 0.00093 0.00083
Pb1 -0.00045 0.00806 0.00138
Pb2 0.00124 -0.00082 -0.00539
Pb3 0.00041 -0.00147 -0.00162
Pb4 0.00740 0.00211 0.00389
Pb5 0.00145 0.00006 -0.00170
Pb6 -0.00404 -0.00404 0.00121

O9 moved by 0.00004 0.00464 -0.01427; energy -130441.209897
O1 -0.00539 0.00527 0.00818
O2 -0.00089 0.00124 0.00185
O3 0.00080 -0.00031 -0.00344
O4 0.00020 0.00071 -0.00186
O5 0.00097 0.00125 -0.00539
O6 -0.00024 0.00008 -0.00043
O7 0.00827 0.03952 -0.02892
O8 0.00017 0.00148 0.00216
O9 0.01525 -0.16691 0.13417
O10 -0.00017 -0.00211 0.00298
O11 0.00028 -0.00031 -0.00316
O12 -0.00141 0.00006 -0.00494
O13 0.00059 0.00183 0.00138
O14 -0.00092 -0.00024 -0.00172
O15 -0.00182 -0.00219 -0.00582
O16 0.00186 0.00140 -0.00361
O17 -0.00137 0.00138 -0.00313
O18 0.00030 0.00049 0.00209
O19 -0.00049 -0.00028 -0.00249
O20 -0.00034 0.00001 0.00064
O21 0.00056 -0.00288 0.00855
O22 0.01630 0.03037 0.00591
O23 0.00003 0.00037 0.00291
O24 -0.00112 0.00248 0.00307
O25 0.00125 -0.00073 -0.00094
O26 -0.00018 0.00021 -0.00047
O27 0.00015 0.00000 -0.00141
O28 -0.00008 0.00078 -0.00076
O29 0.00246 -0.00765 0.01300
O30 -0.00590 -0.00007 0.00329
O31 0.00059 -0.00076 -0.00117
O32 -0.00153 0.00247 0.00299
O33 -0.00188 -0.00132 0.00136
O34 0.00285 -0.00205 0.00146
O35 -0.01481 -0.01866 -0.01012
O36 0.00142 0.00281 -0.00307
Si1 0.00047 0.00122 0.00094
Si2 0.00061 -0.00014 0.00702
Si3 -0.00137 -0.00050 0.00544
Si4 -0.00021 -0.00208 0.00590
Si5 0.00069 -0.00246 -0.00446
Si6 -0.00068 -0.00165 -0.00372
Si7 0.00232 0.11796 -0.07624
Si8 0.00509 0.00342 -0.00056
Si9 -0.02399 0.00564 -0.06356
Si10 0.00126 0.00405 -0.00838
Si11 0.00000 -0.00151 0.00108
Si12 -0.00056 -0.00115 -0.00034
Sr1 -0.00450 0.00446 0.01097
Sr2 0.00605 -0.00620 0.00390
Sr3 0.00240 -0.00061 0.00142
Sr4 0.00046 0.00292 0.00142
Cd1 0.00496 -0.00352 0.00579
Cd2 0.00081 -0.00236 -0.00038
Pb1 0.00044 -0.00831 -0.00339
Pb2 -0.00311 0.00262 0.00608
Pb3 0.00049 -0.00028 0.00063
Pb4 -0.00674 -0.00219 -0.00221
Pb5 -0.00245 -0.00120 0.00075
Pb6 0.00186 0.00415 -0.00118

O10 moved by 0.01500 0.00000 0.00000; energy -130441.209104
O1 0.00175 0.00018 -0.00124
O2 0.00027 -0.02327 0.00211
O3 0.00168 0.00050 0.00046
O4 -0.00099 0.00050 -0.00082
O5 -0.00070 -0.00042 0.00043
O6 -0.00010 0.00177 0.00165
O7 -0.00212 -0.00113 -0.00041
O8 0.00641 -0.00308 0.00051
O9 0.00166 -0.00648 -0.00302
O10 -0.28191 -0.13401 -0.05743
O11 -0.00091 -0.00143 -0.00019
O12 0.00056 -0.00012 0.00030
O13 0.00092 -0.00279 0.00533
O14 0.00083 -0.00056 0.00015
O15 -0.00108 -0.00110 0.00048
O16 0.00121 0.00031 0.00050
O17 -0.00075 -0.00015 -0.00028
O18 0.05453 -0.00477 0.00729
O19 -0.00007 -0.00035 -0.00122
O20 0.00063 0.00010 0.00152
O21 -0.00206 -0.00088 -0.00047
O22 0.00715 -0.00001 -0.00384
O23 0.00202 0.00118 0.00028
O24 0.01008 0.03247 0.00258
O25 0.00149 -0.00010 0.00130
O26 -0.00093 0.00102 -0.00031
O27 0.00055 -0.00005 -0.00020
O28 0.00088 -0.00016 0.00129
O29 0.00359 -0.00117 0.00031
O30 0.00227 0.00972 0.01816
O31 0.00014 -0.00011 0.00467
O32 -0.01136 0.01073 -0.01216
O33 0.00276 0.00112 -0.00059
O34 0.00294 0.02192 -0.00225
O35 0.01443 -0.00453 0.00117
O36 0.00118 0.00075 -0.00057
Si1 -0.00102 0.00104 -0.00205
Si2 0.00230 0.00096 0.00116
Si3 -0.00055 -0.00066 0.00167
Si4 -0.00070 0.00026 -0.00061
Si5 0.05701 0.00185 0.00317
Si6 -0.00706 0.02082 -0.00933
Si7 0.00419 0.00478 0.00047
Si8 -0.00340 -0.00169 0.00237
Si9 -0.01338 0.00616 0.00634
Si10 0.16216 0.08177 0.04206
Si11 -0.00151 -0.00088 -0.00115
Si12 -0.00110 0.00001 -0.00437
Sr1 0.00592 0.00487 -0.00152
Sr2 0.00360 0.00279 0.00489
Sr3 -0.00576 -0.00230 0.00261
Sr4 -0.00847 -0.00147 -0.00398
Cd1 -0.00075 -0.00335 -0.00267
Cd2 0.00443 -0.00124 0.00062
Pb1 -0.00870 -0.00294 0.00206
Pb2 -0.00110 0.00043 -0.00021
Pb3 0.00318 -0.00065 0.00031
Pb4 -0.00008 -0.00331 -0.00011
Pb5 -0.00554 0.00037 -0.00494
Pb6 -0.00059 -0.00324 -0.00225

O10 moved by -0.01500 0.00000 0.00000; energy -130441.209059
O1 -0.00052 -0.00077 -0.00108
O2 -0.00250 0.02373 -0.00066
O3 -0.00100 -0.00120 -0.00263
O4 0.00077 0.00071 0.00061
O5 0.00200 -0.00034 -0.00167
O6 -0.00050 -0.00090 -0.00066
O7 0.00269 0.00020 0.00047
O8 -0.00774 0.00386 0.00036
O9 -0.00046 0.00602 0.00171
O10 0.29291 0.14502 0.06255
O11 0.00052 -0.00090 -0.00095
O12 -0.00191 0.00010 -0.00112
O13 -0.00109 0.00441 -0.00507
O14 -0.00166 0.00060 0.00015
O15 0.00084 -0.00012 -0.00077
O16 -0.00044 0.00029 -0.00024
O17 0.00063 0.00065 -0.00040
O18 -0.05513 0.00626 -0.00720
O19 0.00003 -0.00022 -0.00072
O20 -0.00180 -0.00013 0.00103
O21 0.00260 0.00005 -0.00100
O22 -0.00727 -0.00060 0.00353
O23 -0.00213 -0.00078 -0.00058
O24 -0.01090 -0.03040 -0.00087
O25 -0.00004 -0.00051 -0.00117
O26 0.00092 -0.00039 0.00058
O27 0.00019 -0.00062 0.00001
O28 -0.00105 0.00008 0.00007
O29 -0.00442 -0.00103 0.00177
O30 -0.00276 -0.01087 -0.01762
O31 0.00044 0.00020 -0.00236
O32 0.01016 -0.01076 0.01318
O33 -0.00299 -0.00228 0.00033
O34 -0.00284 -0.02259 0.00234
O35 -0.01323 0.00503 -0.00099
O36 0.00054 0.00178 -0.00106
Si1 0.00185 0.00228 0.00029
Si2 0.00001 0.00063 0.00195
Si3 -0.00191 0.00016 0.00143
Si4 0.00156 -0.00023 0.00106
Si5 -0.05741 -0.00561 -0.00425
Si6 0.00772 -0.02335 0.00701
Si7 -0.00199 -0.00227 0.00097
Si8 0.00363 0.00128 0.00178
Si9 0.01187 -0.00534 -0.00475
Si10 -0.16987 -0.08819 -0.04840
Si11 0.00202 -0.00092 -0.00046
Si12 -0.00049 -0.00027 -0.00043
Sr1 -0.00574 -0.00518 0.00195
Sr2 -0.00317 -0.00253 -0.00479
Sr3 0.00521 0.00211 -0.00372
Sr4 0.00934 0.00145 0.00433
Cd1 -0.00144 0.00464 0.00271
Cd2 -0.00329 -0.00015 -0.00019
Pb1 0.00879 0.00265 -0.00405
Pb2 -0.00071 0.00135 0.00084
Pb3 -0.00231 -0.00112 -0.00129
Pb4 0.00064 0.00329 0.00174
Pb5 0.00451 -0.00153 0.00411
Pb6 -0.00163 0.00333 0.00233

O10 moved by -0.00264 0.01477 -0.00001; energy -130441.207925
O1 -0.00026 0.00401 -0.00089
O2 -0.04125 0.04050 -0.00487
O3 0.00134 0.00066 0.00076
O4 0.00069 -0.00089 -0.00338
O5 -0.00014 0.00060 0.00155
O6 -0.00099 0.00183 0.00076
O7 -0.00164 0.00516 0.00000
O8 -0.00244 0.00084 0.00140
O9 -0.00563 0.00767 0.00334
O10 -0.08649 -0.46773 0.03276
O11 0.00002 0.00067 -0.00188
O12 -0.00212 0.00140 -0.00252
O13 -0.00345 -0.00370 -0.00453
O14 0.00008 -0.00177 0.00009
O15 -0.00085 -0.00039 0.00083
O16 0.00102 0.00096 0.00015
O17 -0.00077 -0.00130 -0.00198
O18 -0.00146 -0.01734 0.00127
O19 -0.00002 0.00065 -0.00045
O20 -0.00021 -0.00004 0.00035
O21 -0.00044 0.00426 0.00023
O22 -0.00013 -0.00627 0.00112
O23 0.00123 0.00331 0.00051
O24 0.02060 0.02749 0.00328
O25 0.00137 -0.00027 0.00065
O26 0.00080 0.00126 -0.00234
O27 0.00056 0.00090 -0.00074
O28 0.00031 -0.00149 0.00052
O29 -0.00063 -0.00041 0.00169
O30 0.01730 0.00157 0.02437
O31 -0.00008 -0.00270 -0.00032
O32 0.00607 0.01840 -0.02917
O33 0.00215 0.00344 -0.00061
O34 0.03047 0.04658 -0.00651
O35 -0.00591 -0.00182 -0.00039
O36 0.00144 0.00011 -0.00227
Si1 -0.00039 -0.00036 -0.00195
Si2 0.00225 -0.00174 0.00026
Si3 -0.00164 -0.00143 0.00423
Si4 -0.00033 0.00122 0.00259
Si5 0.00307 0.24149 -0.04568
Si6 0.02238 0.01597 0.00615
Si7 0.00208 -0.00979 0.00071
Si8 -0.00203 -0.00490 0.00171
Si9 0.00720 0.00541 -0.00339
Si10 0.04392 0.10327 0.01731
Si11 -0.00034 0.00027 0.00009
Si12 -0.00167 0.00061 0.00020
Sr1 0.00713 -0.00096 0.00897
Sr2 0.00210 0.00776 -0.00173
Sr3 -0.00386 0.00082 0.00247
Sr4 -0.00298 0.00519 -0.00405
Cd1 -0.00097 -0.00707 -0.00352
Cd2 0.00560 -0.00469 0.00624
Pb1 -0.00985 -0.00037 0.00324
Pb2 -0.00101 -0.00013 -0.00094
Pb3 0.00112 0.00254 -0.00085
Pb4 0.00287 -0.01963 -0.00042
Pb5 -0.00421 0.00516 -0.00155
Pb6 -0.00092 -0.00478 -0.00282

O10 moved by 0.00264 -0.01477 0.00001; energy -130441.208064
O1 0.00151 -0.00456 -0.00143
O2 0.03764 -0.03892 0.00617
O3 -0.00064 -0.00136 -0.00290
O4 -0.00094 0.00210 0.00314
O5 0.00144 -0.00136 -0.00275
O6 0.00037 -0.00093 0.00025
O7 0.00222 -0.00606 0.00004
O8 0.00110 -0.00026 -0.00052
O9 0.00695 -0.00812 -0.00471
O10 0.08682 0.44204 -0.02466
O11 -0.00043 -0.00300 0.00075
O12 0.00081 -0.00141 0.00171
O13 0.00321 0.00515 0.00480
O14 -0.00089 0.00180 0.00019
O15 0.00059 -0.00084 -0.00110
O16 -0.00023 -0.00034 0.00012
O17 0.00062 0.00177 0.00130
O18 0.00362 0.01855 -0.00094
O19 -0.00003 -0.00121 -0.00147
O20 -0.00094 0.00000 0.00217
O21 0.00097 -0.00505 -0.00172
O22 -0.00007 0.00558 -0.00129
O23 -0.00134 -0.00287 -0.00084
O24 -0.02089 -0.02516 -0.00159
O25 0.00009 -0.00033 -0.00050
O26 -0.00081 -0.00061 0.00256
O27 0.00018 -0.00156 0.00056
O28 -0.00047 0.00140 0.00085
O29 -0.00019 -0.00169 0.00042
O30 -0.01787 -0.00228 -0.02349
O31 0.00066 0.00279 0.00260
O32 -0.00698 -0.01803 0.02946
O33 -0.00239 -0.00455 0.00033
O34 -0.03104 -0.04756 0.00673
O35 0.00693 0.00249 0.00050
O36 0.00030 0.00240 0.00063
Si1 0.00123 0.00367 0.00015
Si2 0.00007 0.00332 0.00282
Si3 -0.00080 0.00091 -0.00114
Si4 0.00117 -0.00118 -0.00215
Si5 -0.00036 -0.21891 0.03802
Si6 -0.02128 -0.01746 -0.00843
Si7 0.00011 0.01225 0.00076
Si8 0.00225 0.00438 0.00246
Si9 -0.00874 -0.00477 0.00484
Si10 -0.04570 -0.10132 -0.01996
Si11 0.00083 -0.00206 -0.00168
Si12 0.00006 -0.00087 -0.00497
Sr1 -0.00687 0.00034 -0.00830
Sr2 -0.00165 -0.00742 0.00178
Sr3 0.00329 -0.00113 -0.00349
Sr4 0.00381 -0.00508 0.00441
Cd1 -0.00123 0.00829 0.00351
Cd2 -0.00435 0.00327 -0.00573
Pb1 0.00975 0.00015 -0.00519
Pb2 -0.00081 0.00190 0.00155
Pb3 -0.00023 -0.00428 -0.00012
Pb4 -0.00223 0.01948 0.00206
Pb5 0.00314 -0.00627 0.00060
Pb6 -0.00128 0.00477 0.00288

O10 moved by -0.00004 -0.00464 0.01427; energy -130441.209881
O1 0.00028 -0.00151 -0.00231
O2 0.00529 -0.00580 -0.00841
O3 0.00033 -0.00026 -0.00046
O4 -0.00158 -0.00058 0.00384
O5 0.00087 -0.00023 -0.00009
O6 -0.00099 0.00134 0.00363
O7 0.00128 -0.00304 -0.00256
O8 -0.00126 0.00023 -0.00213
O9 0.00043 0.00086 -0.00347
O10 -0.01482 0.16419 -0.13709
O11 -0.00073 -0.00288 0.00167
O12 0.00130 -0.00128 0.00243
O13 0.00180 0.00195 -0.00135
O14 -0.00065 0.00031 0.00149
O15 -0.00037 -0.00012 0.00195
O16 0.00040 0.00025 0.00207
O17 0.00033 0.00018 0.00391
O18 -0.00390 0.00836 -0.01188
O19 -0.00036 -0.00036 -0.00036
O20 0.00021 -0.00001 0.00291
O21 0.00078 -0.00234 -0.00304
O22 -0.00319 0.00189 -0.00184
O23 -0.00075 -0.00114 -0.00197
O24 -0.00082 0.00281 -0.00849
O25 0.00105 -0.00018 0.00169
O26 -0.00046 -0.00124 0.00516
O27 0.00015 -0.00133 0.00131
O28 0.00043 -0.00055 0.00232
O29 -0.00017 -0.00112 -0.00103
O30 0.01630 0.01911 0.01378
O31 0.00162 0.00136 0.00801
O32 -0.00819 -0.03799 0.02923
O33 -0.00104 -0.00192 -0.00118
O34 -0.01684 -0.02971 -0.00532
O35 0.00650 -0.00035 -0.00343
O36 0.00060 0.00030 0.00178
Si1 0.00088 0.00243 -0.00284
Si2 0.00095 0.00191 -0.00049
Si3 -0.00046 0.00216 -0.00414
Si4 0.00022 0.00040 -0.00379
Si5 -0.00185 -0.11702 0.07614
Si6 -0.00468 -0.00616 0.00163
Si7 0.00042 0.00310 0.00433
Si8 0.00130 0.00095 0.00445
Si9 -0.00086 -0.00196 0.00923
Si10 0.02625 -0.00408 0.06195
Si11 -0.00030 -0.00042 -0.00284
Si12 -0.00052 0.00081 -0.00831
Sr1 -0.00613 0.00612 -0.00326
Sr2 0.00421 -0.00448 -0.00954
Sr3 0.00196 0.00032 -0.00181
Sr4 -0.00278 -0.00368 0.00053
Cd1 -0.00139 0.00259 0.00065
Cd2 -0.00506 0.00353 -0.00521
Pb1 0.00702 0.00199 0.00190
Pb2 -0.00112 0.00008 -0.00072
Pb3 0.00314 -0.00278 -0.00682
Pb4 -0.00014 0.00851 0.00309
Pb5 -0.00385 0.00014 -0.00326
Pb6 -0.00101 -0.00365 -0.00160

O10 moved by 0.00004 0.00464 -0.01427; energy -130441.209863
O1 0.00097 0.00097 0.00000
O2 -0.00768 0.00592 0.00991
O3 0.00035 -0.00044 -0.00172
O4 0.00131 0.00175 -0.00404
O5 0.00044 -0.00052 -0.00115
O6 0.00035 -0.00047 -0.00262
O7 -0.00071 0.00211 0.00259
O8 0.00000 0.00041 0.00303
O9 0.00075 -0.00120 0.00220
O10 0.01128 -0.17235 0.13638
O11 0.00033 0.00053 -0.00280
O12 -0.00259 0.00125 -0.00324
O13 -0.00200 -0.00044 0.00170
O14 -0.00019 -0.00028 -0.00123
O15 0.00012 -0.00111 -0.00223
O16 0.00039 0.00035 -0.00180
O17 -0.00048 0.00027 -0.00456
O18 0.00573 -0.00698 0.01213
O19 0.00031 -0.00020 -0.00159
O20 -0.00135 -0.00002 -0.00036
O21 -0.00025 0.00156 0.00160
O22 0.00303 -0.00256 0.00164
O23 0.00064 0.00156 0.00169
O24 0.00004 -0.00112 0.01017
O25 0.00040 -0.00042 -0.00154
O26 0.00046 0.00189 -0.00492
O27 0.00058 0.00065 -0.00150
O28 -0.00059 0.00045 -0.00094
O29 -0.00066 -0.00101 0.00314
O30 -0.01705 -0.02045 -0.01314
O31 -0.00099 -0.00125 -0.00565
O32 0.00742 0.03934 -0.02932
O33 0.00082 0.00079 0.00091
O34 0.01682 0.02914 0.00523
O35 -0.00546 0.00099 0.00349
O36 0.00114 0.00220 -0.00341
Si1 -0.00003 0.00089 0.00107
Si2 0.00137 -0.00032 0.00360
Si3 -0.00197 -0.00262 0.00723
Si4 0.00061 -0.00035 0.00423
Si5 0.00221 0.12092 -0.07705
Si6 0.00550 0.00422 -0.00405
Si7 0.00177 -0.00068 -0.00287
Si8 -0.00108 -0.00144 -0.00032
Si9 -0.00063 0.00268 -0.00775
Si10 -0.02263 0.00852 -0.06201
Si11 0.00080 -0.00137 0.00126
Si12 -0.00111 -0.00105 0.00350
Sr1 0.00640 -0.00670 0.00403
Sr2 -0.00382 0.00485 0.00969
Sr3 -0.00252 -0.00057 0.00081
Sr4 0.00361 0.00370 -0.00010
Cd1 -0.00082 -0.00130 -0.00059
Cd2 0.00635 -0.00495 0.00568
Pb1 -0.00710 -0.00224 -0.00398
Pb2 -0.00070 0.00169 0.00134
Pb3 -0.00219 0.00099 0.00576
Pb4 0.00072 -0.00857 -0.00148
Pb5 0.00282 -0.00128 0.00231
Pb6 -0.00119 0.00369 0.00165

O11 moved by 0.01500 0.00000 0.00000; energy -130441.208878
O1 0.00132 -0.00036 -0.00137
O2 -0.00210 -0.00012 0.00012
O3 0.00715 0.00391 0.00005
O4 0.00454 -0.02661 0.00225
O5 0.01533 -0.03432 -0.00174
O6 0.00048 -0.00054 0.00026
O7 0.00001 -0.00051 -0.00388
O8 -0.00014 0.00027 0.00050
O9 0.00084 0.00037 -0.00097
O10 -0.00122 -0.00062 -0.00027
O11 -0.31198 0.14926 0.06145
O12 0.01410 0.00412 -0.00195
O13 0.00041 0.00047 -0.00130
O14 0.00074 -0.00022 -0.00016
O15 -0.00960 -0.01276 0.01090
O16 0.00693 -0.00024 0.00375
O17 0.00522 -0.00957 -0.01924
O18 0.00050 0.00063 0.00012
O19 0.00005 0.02192 -0.00011
O20 0.00145 0.00094 0.00093
O21 -0.00090 -0.00104 -0.00159
O22 0.00089 -0.00013 -0.00046
O23 -0.00020 -0.00029 0.00099
O24 0.00004 0.00007 -0.00033
O25 0.00341 0.00437 -0.00504
O26 -0.00241 0.00007 0.00022
O27 0.05640 0.00696 -0.00290
O28 0.00422 0.00051 0.00125
O29 0.00016 -0.00070 0.00074
O30 -0.00087 -0.00017 0.00005
O31 -0.00097 0.00100 0.00125
O32 -0.00140 0.00033 -0.00063
O33 0.00106 0.00001 0.00069
O34 -0.00100 -0.00016 0.00064
O35 0.00210 0.00089 -0.00048
O36 0.00430 0.01167 0.00425
Si1 -0.00764 -0.02201 0.00474
Si2 0.05590 -0.01311 -0.00016
Si3 0.17786 -0.08372 -0.04854
Si4 -0.01430 -0.00555 -0.00566
Si5 0.00045 -0.00070 0.00057
Si6 0.00110 -0.00080 -0.00007
Si7 0.00141 0.00162 0.00331
Si8 -0.00041 -0.00082 0.00166
Si9 -0.00175 -0.00025 0.00139
Si10 0.00211 0.00237 -0.00047
Si11 -0.00275 -0.00059 0.00027
Si12 0.00149 -0.00526 -0.00196
Sr1 0.00612 -0.00334 0.00040
Sr2 0.00396 -0.00211 -0.00456
Sr3 -0.00588 0.00197 -0.00421
Sr4 -0.00141 -0.00063 -0.00021
Cd1 -0.00837 0.00129 0.00437
Cd2 0.00149 0.00253 0.00226
Pb1 -0.00086 0.00015 -0.00110
Pb2 -0.00917 0.00322 -0.00303
Pb3 0.00405 0.00828 0.00013
Pb4 0.00248 0.00004 -0.00056
Pb5 -0.00647 -0.00263 0.00381
Pb6 0.00179 0.00066 -0.00032

O11 moved by -0.01500 0.00000 0.00000; energy -130441.208811
O1 -0.00009 -0.00020 -0.00094
O2 -0.00039 0.00043 0.00122
O3 -0.00647 -0.00470 -0.00222
O4 -0.00481 0.02822 -0.00255
O5 -0.01399 0.03312 0.00039
O6 -0.00110 0.00143 0.00074
O7 0.00056 -0.00041 0.00392
O8 -0.00117 0.00042 0.00039
O9 0.00037 -0.00077 -0.00032
O10 0.00020 -0.00081 0.00078
O11 0.32615 -0.16485 -0.06807
O12 -0.01521 -0.00402 0.00104
O13 -0.00062 0.00109 0.00160
O14 -0.00157 0.00028 0.00044
O15 0.00918 0.01182 -0.01141
O16 -0.00608 0.00079 -0.00340
O17 -0.00529 0.01015 0.01879
O18 0.00095 0.00079 0.00011
O19 0.00021 -0.02254 -0.00194
O20 -0.00261 -0.00096 0.00161
O21 0.00143 0.00024 0.00013
O22 -0.00108 -0.00052 0.00026
O23 0.00012 0.00071 -0.00130
O24 -0.00084 0.00163 0.00196
O25 -0.00193 -0.00506 0.00521
O26 0.00241 0.00058 0.00003
O27 -0.05781 -0.00778 0.00270
O28 -0.00439 -0.00055 0.00014
O29 -0.00101 -0.00146 0.00137
O30 0.00027 -0.00092 0.00066
O31 0.00157 -0.00091 0.00105
O32 0.00037 -0.00008 0.00141
O33 -0.00129 -0.00116 -0.00099
O34 0.00113 -0.00018 -0.00064
O35 -0.00111 -0.00027 0.00058
O36 -0.00256 -0.00902 -0.00582
Si1 0.00820 0.02579 -0.00649
Si2 -0.05395 0.01634 0.00294
Si3 -0.19263 0.09424 0.05771
Si4 0.01512 0.00548 0.00602
Si5 -0.00077 -0.00149 -0.00209
Si6 -0.00019 -0.00130 -0.00225
Si7 0.00079 0.00085 -0.00187
Si8 0.00063 0.00037 0.00251
Si9 0.00025 0.00098 0.00012
Si10 0.00029 0.00155 -0.00067
Si11 0.00325 -0.00125 -0.00186
Si12 -0.00309 0.00498 -0.00281
Sr1 -0.00595 0.00317 -0.00004
Sr2 -0.00353 0.00247 0.00472
Sr3 0.00533 -0.00226 0.00322
Sr4 0.00227 0.00066 0.00060
Cd1 0.00620 0.00003 -0.00431
Cd2 -0.00027 -0.00396 -0.00180
Pb1 0.00085 -0.00042 -0.00092
Pb2 0.00744 -0.00139 0.00364
Pb3 -0.00314 -0.01011 -0.00113
Pb4 -0.00192 -0.00011 0.00216
Pb5 0.00545 0.00149 -0.00474
Pb6 -0.00407 -0.00061 0.00045

O11 moved by -0.00264 0.01477 -0.00001; energy -130441.206956
O1 0.00052 -0.00037 -0.00154
O2 -0.00107 0.00144 0.00183
O3 0.00096 -0.00308 -0.00054
O4 -0.03479 0.06050 -0.00686
O5 -0.02593 0.03552 0.00094
O6 -0.00119 0.00366 0.00204
O7 0.00089 -0.00357 0.00078
O8 -0.00062 0.00121 0.00185
O9 0.00004 -0.00170 -0.00192
O10 -0.00064 0.00105 -0.00084
O11 0.21449 -0.53651 -0.01027
O12 0.00028 -0.00493 -0.00082
O13 -0.00091 0.00097 0.00164
O14 -0.00243 0.00398 0.00036
O15 -0.00356 0.02529 -0.03028
O16 -0.00230 -0.00581 -0.00058
O17 -0.01890 0.00173 0.02684
O18 0.00067 0.00181 -0.00044
O19 0.03401 0.03242 -0.00190
O20 0.00029 0.00314 0.00219
O21 -0.00055 0.00061 -0.00118
O22 -0.00107 0.00007 -0.00021
O23 0.00242 0.00123 -0.00259
O24 -0.00070 0.00256 0.00297
O25 0.00200 -0.00582 -0.00278
O26 0.00033 0.00396 0.00135
O27 -0.01540 -0.02086 0.00153
O28 -0.00062 -0.00037 0.00090
O29 -0.00044 -0.00298 0.00078
O30 0.00029 -0.00207 -0.00085
O31 0.00164 0.00488 0.00135
O32 0.00038 0.00039 0.00181
O33 -0.00030 -0.00263 -0.00099
O34 -0.00065 -0.00195 -0.00342
O35 0.00214 0.00116 -0.00238
O36 0.01072 0.00766 0.00519
Si1 -0.01851 0.02609 0.00391
Si2 -0.02789 0.25734 -0.03375
Si3 -0.11885 0.12939 0.04229
Si4 -0.00307 0.00991 -0.00008
Si5 -0.00053 -0.00393 -0.00249
Si6 0.00025 -0.00316 -0.00284
Si7 0.00143 0.00204 0.00146
Si8 -0.00075 0.00204 0.00322
Si9 0.00000 0.00231 0.00344
Si10 0.00143 0.00083 0.00202
Si11 0.00119 -0.00447 -0.00213
Si12 -0.00256 -0.00905 -0.00341
Sr1 -0.00768 0.00529 0.00498
Sr2 -0.00253 0.00850 0.00087
Sr3 0.00493 0.00111 0.00353
Sr4 -0.00015 -0.00450 -0.00073
Cd1 0.00424 0.00547 -0.00615
Cd2 0.00071 -0.00510 -0.00309
Pb1 -0.00012 -0.00158 -0.00229
Pb2 0.01000 -0.00002 0.00556
Pb3 -0.00031 -0.02525 -0.00240
Pb4 -0.00043 0.00367 -0.00015
Pb5 0.00571 0.00548 -0.00309
Pb6 -0.00644 -0.00499 0.00737

O11 moved by 0.00264 -0.01477 0.00001; energy -130441.206869
O1 0.00072 -0.00019 -0.00076
O2 -0.00143 -0.00113 -0.00051
O3 -0.00025 0.00246 -0.00163
O4 0.03359 -0.05804 0.00636
O5 0.02796 -0.03722 -0.00231
O6 0.00057 -0.00281 -0.00102
O7 -0.00034 0.00267 -0.00070
O8 -0.00070 -0.00052 -0.00098
O9 0.00116 0.00132 0.00064
O10 -0.00037 -0.00249 0.00134
O11 -0.20705 0.55997 -0.00103
O12 -0.00170 0.00489 0.00002
O13 0.00071 0.00057 -0.00138
O14 0.00155 -0.00396 -0.00008
O15 0.00331 -0.02682 0.03058
O16 0.00307 0.00648 0.00082
O17 0.01878 -0.00157 -0.02755
O18 0.00078 -0.00041 0.00066
O19 -0.03481 -0.03365 -0.00011
O20 -0.00145 -0.00319 0.00036
O21 0.00108 -0.00142 -0.00026
O22 0.00088 -0.00073 0.00000
O23 -0.00253 -0.00082 0.00233
O24 -0.00008 -0.00087 -0.00137
O25 -0.00055 0.00529 0.00292
O26 -0.00032 -0.00335 -0.00108
O27 0.01683 0.02020 -0.00172
O28 0.00046 0.00023 0.00045
O29 -0.00040 0.00084 0.00132
O30 -0.00091 0.00101 0.00155
O31 -0.00103 -0.00482 0.00096
O32 -0.00141 -0.00014 -0.00106
O33 0.00008 0.00150 0.00074
O34 0.00077 0.00161 0.00344
O35 -0.00112 -0.00054 0.00249
O36 -0.00888 -0.00521 -0.00675
Si1 0.01943 -0.02323 -0.00568
Si2 0.03369 -0.28633 0.04264
Si3 0.10526 -0.12407 -0.03480
Si4 0.00399 -0.00983 0.00063
Si5 0.00020 0.00175 0.00102
Si6 0.00066 0.00107 0.00056
Si7 0.00076 0.00043 -0.00004
Si8 0.00097 -0.00251 0.00091
Si9 -0.00151 -0.00160 -0.00194
Si10 0.00098 0.00311 -0.00315
Si11 -0.00066 0.00273 0.00051
Si12 0.00092 0.00885 -0.00140
Sr1 0.00793 -0.00522 -0.00487
Sr2 0.00298 -0.00823 -0.00065
Sr3 -0.00548 -0.00128 -0.00461
Sr4 0.00101 0.00455 0.00114
Cd1 -0.00649 -0.00428 0.00624
Cd2 0.00051 0.00374 0.00357
Pb1 0.00011 0.00134 0.00028
Pb2 -0.01194 0.00175 -0.00501
Pb3 0.00120 0.02351 0.00136
Pb4 0.00100 -0.00378 0.00174
Pb5 -0.00677 -0.00667 0.00226
Pb6 0.00428 0.00508 -0.00735

O11 moved by -0.00004 -0.00464 0.01427; energy -130441.209924
O1 -0.00014 -0.00012 0.00015
O2 -0.00128 0.00036 0.00146
O3 0.00026 0.00056 -0.00301
O4 0.01688 -0.02859 -0.00630
O5 -0.00033 0.00307 -0.00943
O6 -0.00033 -0.00003 -0.00178
O7 -0.00137 0.00152 0.00563
O8 -0.00043 0.00122 0.00134
O9 0.00083 -0.00108 0.00192
O10 -0.00006 -0.00247 0.00246
O11 0.01235 0.17067 -0.12823
O12 -0.00637 0.00002 -0.00373
O13 -0.00073 0.00130 0.00268
O14 0.00051 -0.00130 -0.00128
O15 0.00777 -0.04096 0.02343
O16 0.00331 0.00190 -0.00151
O17 -0.01943 0.01901 0.01467
O18 0.00093 -0.00023 0.00160
O19 -0.00324 -0.00358 -0.01118
O20 -0.00058 -0.00024 0.00040
O21 0.00064 -0.00061 0.00285
O22 -0.00010 -0.00064 0.00219
O23 -0.00046 -0.00140 0.00445
O24 -0.00047 0.00086 0.00158
O25 0.00031 0.00068 -0.00158
O26 0.00035 0.00011 -0.00191
O27 0.00750 0.00718 -0.01169
O28 -0.00065 0.00013 -0.00140
O29 -0.00081 -0.00153 0.00262
O30 -0.00051 -0.00072 0.00443
O31 -0.00047 -0.00246 -0.00183
O32 -0.00021 0.00069 0.00268
O33 -0.00017 -0.00007 0.00112
O34 0.00171 -0.00145 0.00390
O35 -0.00217 -0.00100 0.00335
O36 0.00224 0.00509 -0.00375
Si1 0.00412 -0.00353 0.00176
Si2 0.00732 -0.12772 0.07063
Si3 -0.02966 -0.00425 0.06360
Si4 -0.00003 -0.00210 0.00869
Si5 0.00034 0.00016 -0.00305
Si6 0.00027 -0.00074 -0.00372
Si7 0.00112 0.00185 -0.00472
Si8 0.00056 -0.00017 0.00060
Si9 -0.00053 0.00095 -0.00377
Si10 0.00047 0.00435 -0.00635
Si11 0.00027 -0.00051 0.00195
Si12 0.00022 -0.00018 0.00143
Sr1 0.00497 0.00166 0.00039
Sr2 -0.00393 -0.00357 -0.01028
Sr3 -0.00218 0.00008 -0.00151
Sr4 0.00099 0.00180 0.00062
Cd1 0.00135 -0.00255 0.00072
Cd2 0.00002 -0.00381 -0.00157
Pb1 -0.00006 -0.00073 -0.00200
Pb2 -0.00621 0.00227 0.00313
Pb3 0.00034 0.00784 0.00300
Pb4 -0.00345 -0.00306 -0.00525
Pb5 0.00382 0.00076 -0.00363
Pb6 0.00465 0.00537 -0.00691

O11 moved by 0.00004 0.00464 -0.01427; energy -130441.209927
O1 0.00140 -0.00045 -0.00247
O2 -0.00121 -0.00005 -0.00012
O3 0.00048 -0.00123 0.00084
O4 -0.01724 0.03000 0.00619
O5 0.00163 -0.00377 0.00817
O6 -0.00030 0.00089 0.00275
O7 0.00199 -0.00246 -0.00564
O8 -0.00089 -0.00055 -0.00045
O9 0.00038 0.00072 -0.00322
O10 -0.00096 0.00106 -0.00197
O11 -0.01553 -0.16793 0.12937
O12 0.00507 -0.00005 0.00296
O13 0.00052 0.00024 -0.00240
O14 -0.00134 0.00133 0.00156
O15 -0.00778 0.03871 -0.02310
O16 -0.00250 -0.00129 0.00176
O17 0.01910 -0.01823 -0.01522
O18 0.00051 0.00165 -0.00137
O19 0.00331 0.00325 0.00912
O20 -0.00058 0.00019 0.00214
O21 -0.00011 -0.00020 -0.00433
O22 -0.00008 0.00000 -0.00241
O23 0.00032 0.00183 -0.00475
O24 -0.00032 0.00085 0.00006
O25 0.00116 -0.00125 0.00165
O26 -0.00035 0.00052 0.00214
O27 -0.00637 -0.00783 0.01152
O28 0.00048 -0.00024 0.00275
O29 -0.00003 -0.00061 -0.00052
O30 -0.00011 -0.00034 -0.00375
O31 0.00106 0.00257 0.00416
O32 -0.00082 -0.00043 -0.00192
O33 -0.00007 -0.00106 -0.00136
O34 -0.00163 0.00115 -0.00391
O35 0.00324 0.00164 -0.00326
O36 -0.00054 -0.00262 0.00207
Si1 -0.00340 0.00672 -0.00343
Si2 -0.00416 0.12430 -0.06876
Si3 0.02847 0.00334 -0.06163
Si4 0.00090 0.00213 -0.00823
Si5 -0.00068 -0.00237 0.00154
Si6 0.00064 -0.00135 0.00142
Si7 0.00106 0.00061 0.00620
Si8 -0.00033 -0.00030 0.00353
Si9 -0.00098 -0.00024 0.00530
Si10 0.00195 -0.00046 0.00524
Si11 0.00024 -0.00126 -0.00352
Si12 -0.00184 -0.00001 -0.00624
Sr1 -0.00457 -0.00133 -0.00058
Sr2 0.00431 0.00383 0.01038
Sr3 0.00161 -0.00031 0.00039
Sr4 -0.00013 -0.00179 -0.00025
Cd1 -0.00357 0.00385 -0.00073
Cd2 0.00120 0.00242 0.00206
Pb1 0.00006 0.00049 -0.00001
Pb2 0.00434 -0.00051 -0.00245
Pb3 0.00057 -0.00958 -0.00397
Pb4 0.00410 0.00304 0.00693
Pb5 -0.00485 -0.00192 0.00280
Pb6 -0.00679 -0.00529 0.00699

O12 moved by 0.01500 0.00000 0.00000; energy -130441.210377
O1 -0.00126 -0.00038 -0.00140
O2 -0.00035 0.00029 0.00082
O3 0.00011 -0.00384 -0.00046
O4 0.00617 0.00094 -0.00005
O5 0.00077 0.00361 -0.00176
O6 0.00235 0.00314 0.00120
O7 0.00069 0.00236 0.00612
O8 -0.00085 0.00066 0.00029
O9 -0.00016 -0.00074 -0.00005
O10 0.00073 -0.00196 0.00187
O11 0.01435 0.00241 -0.00531
O12 -0.11400 -0.00206 0.00313
O13 0.00019 0.00109 0.00048
O14 0.00049 0.00498 0.00115
O15 0.00016 0.00086 -0.00183
O16 -0.01239 0.00083 -0.00063
O17 0.00310 0.00023 -0.00047
O18 0.00193 0.00198 -0.00131
O19 0.00359 -0.00004 -0.00086
O20 -0.00630 -0.00005 0.00126
O21 0.00131 -0.00014 0.00056
O22 -0.00069 -0.00036 -0.00018
O23 0.00101 -0.00014 -0.00150
O24 -0.00101 0.00058 0.00077
O25 0.00049 -0.00167 0.00152
O26 0.00247 -0.00213 -0.00030
O27 0.01429 -0.00346 0.00426
O28 0.00322 0.01725 0.02570
O29 -0.00134 -0.00052 0.00035
O30 0.00073 -0.00041 0.00072
O31 0.00077 -0.00511 0.00025
O32 -0.00050 -0.00020 -0.00001
O33 0.00058 -0.00380 -0.00705
O34 0.00661 -0.00010 0.00023
O35 -0.00482 0.00009 0.00019
O36 0.00351 -0.01464 -0.02418
Si1 -0.00310 0.00890 -0.00288
Si2 -0.00257 -0.00706 0.00374
Si3 -0.01626 -0.00023 0.00154
Si4 0.05957 -0.00096 -0.00271
Si5 -0.00018 0.00006 -0.00064
Si6 0.00008 -0.00247 -0.00145
Si7 0.00252 0.00121 -0.00292
Si8 0.00150 -0.00023 0.00634
Si9 0.00128 0.00021 0.00068
Si10 -0.00187 0.00188 -0.00106
Si11 0.00166 -0.01372 -0.00114
Si12 0.00078 0.01280 -0.00204
Sr1 0.01555 -0.00571 0.00384
Sr2 -0.00051 -0.00134 0.00215
Sr3 0.01558 0.00580 -0.00476
Sr4 0.00283 0.00054 0.00045
Cd1 0.00673 0.00099 0.00003
Cd2 -0.00118 -0.00088 0.00033
Pb1 0.00130 0.00030 -0.00071
Pb2 0.00201 0.00156 0.00029
Pb3 -0.00416 -0.00158 -0.00044
Pb4 -0.00351 -0.00025 0.00060
Pb5 -0.00172 0.00111 -0.00263
Pb6 -0.00228 -0.00045 -0.00010

O12 moved by -0.01500 0.00000 0.00000; energy -130441.210397
O1 0.00251 -0.00019 -0.00092
O2 -0.00214 0.00003 0.00051
O3 0.00053 0.00311 -0.00170
O4 -0.00640 0.00030 -0.00013
O5 0.00059 -0.00438 0.00053
O6 -0.00299 -0.00230 -0.00021
O7 -0.00011 -0.00331 -0.00611
O8 -0.00048 0.00002 0.00058
O9 0.00137 0.00037 -0.00125
O10 -0.00174 0.00057 -0.00140
O11 -0.01495 -0.00483 0.00427
O12 0.11266 0.00071 0.00143
O13 -0.00041 0.00045 -0.00021
O14 -0.00135 -0.00495 -0.00083
O15 -0.00037 -0.00209 0.00155
O16 0.01318 -0.00006 0.00054
O17 -0.00324 0.00026 -0.00015
O18 -0.00048 -0.00052 0.00150
O19 -0.00364 -0.00057 -0.00108
O20 0.00514 0.00000 0.00128
O21 -0.00077 -0.00067 -0.00203
O22 0.00050 -0.00029 -0.00005
O23 -0.00112 0.00056 0.00119
O24 0.00022 0.00114 0.00087
O25 0.00092 0.00106 -0.00136
O26 -0.00244 0.00275 0.00054
O27 -0.01338 0.00270 -0.00437
O28 -0.00349 -0.01727 -0.02417
O29 0.00049 -0.00162 0.00174
O30 -0.00136 -0.00065 -0.00006
O31 -0.00015 0.00521 0.00210
O32 -0.00052 0.00046 0.00076
O33 -0.00081 0.00261 0.00673
O34 -0.00649 -0.00025 -0.00028
O35 0.00583 0.00053 -0.00006
O36 -0.00169 0.01721 0.02270
Si1 0.00400 -0.00548 0.00108
Si2 0.00482 0.00875 -0.00065
Si3 0.01381 -0.00034 0.00148
Si4 -0.05868 0.00060 -0.00049
Si5 -0.00017 -0.00230 -0.00086
Si6 0.00083 0.00035 -0.00083
Si7 -0.00034 0.00125 0.00439
Si8 -0.00127 -0.00022 -0.00218
Si9 -0.00278 0.00048 0.00085
Si10 0.00428 0.00201 0.00001
Si11 -0.00110 0.01207 -0.00047
Si12 -0.00243 -0.01292 -0.00277
Sr1 -0.01670 0.00619 -0.00434
Sr2 0.00084 0.00165 -0.00198
Sr3 -0.01484 -0.00531 0.00283
Sr4 -0.00195 -0.00050 -0.00008
Cd1 -0.00892 0.00038 -0.00001
Cd2 0.00240 -0.00054 0.00015
Pb1 -0.00130 -0.00053 -0.00129
Pb2 -0.00382 0.00009 0.00032
Pb3 0.00504 -0.00022 -0.00058
Pb4 0.00410 0.00021 0.00104
Pb5 0.00080 -0.00226 0.00179
Pb6 0.00008 0.00052 0.00019

O12 moved by -0.00264 0.01477 -0.00001; energy -130441.210489
O1 0.00088 -0.00029 0.00003
O2 -0.00101 0.00125 0.00110
O3 -0.00588 0.00679 -0.00415
O4 -0.00123 -0.00067 0.00125
O5 0.00854 0.00715 -0.00583
O6 0.00159 0.00278 0.00256
O7 0.00460 -0.00468 0.00528
O8 -0.00036 0.00139 0.00062
O9 0.00001 -0.00232 -0.00154
O10 -0.00083 0.00089 -0.00090
O11 0.00126 -0.00598 -0.00105
O12 0.01817 -0.09777 -0.04993
O13 -0.00018 0.00015 0.00015
O14 0.00366 0.00499 0.00063
O15 0.00177 -0.00074 -0.00244
O16 0.00329 0.00112 -0.02879
O17 -0.00087 -0.00206 -0.00039
O18 0.00088 0.00145 -0.00061
O19 -0.00046 0.00014 -0.00119
O20 0.00002 0.00358 0.00266
O21 0.00041 0.00031 0.00082
O22 -0.00012 -0.00019 -0.00296
O23 -0.00064 0.00071 0.00185
O24 -0.00076 0.00392 0.00273
O25 -0.00075 -0.00043 -0.00290
O26 -0.00246 0.00373 0.00185
O27 -0.00572 -0.00373 -0.00212
O28 0.01095 -0.00119 0.01907
O29 0.00045 -0.00369 0.00066
O30 -0.00033 -0.00047 -0.00077
O31 -0.00399 0.00757 0.00205
O32 -0.00032 0.00032 0.00139
O33 -0.00551 -0.00424 0.00811
O34 -0.00125 -0.00211 -0.00277
O35 0.00142 0.00252 -0.00943
O36 -0.01004 0.00580 0.02477
Si1 0.00712 0.00137 0.00292
Si2 -0.00567 0.00365 0.00465
Si3 0.00124 0.00754 0.00295
Si4 -0.01055 0.06948 0.04365
Si5 -0.00119 -0.00387 -0.00164
Si6 0.00021 -0.00261 -0.00097
Si7 0.00138 0.00289 -0.00244
Si8 -0.00070 0.00213 -0.00284
Si9 -0.00105 0.00300 0.00734
Si10 0.00161 0.00166 0.00150
Si11 -0.00350 -0.00991 -0.00464
Si12 0.00297 -0.01425 -0.00626
Sr1 -0.00641 0.01299 -0.00173
Sr2 -0.00125 0.00377 0.00049
Sr3 0.00019 0.01118 -0.00066
Sr4 0.00070 -0.00797 0.00163
Cd1 -0.00242 0.00602 -0.00379
Cd2 0.00098 -0.00098 -0.00159
Pb1 0.00013 -0.00116 -0.00313
Pb2 -0.00052 -0.00875 0.00436
Pb3 0.00059 -0.00479 -0.00059
Pb4 0.00093 0.00086 0.00002
Pb5 0.00113 0.00347 0.00050
Pb6 -0.00103 -0.00171 0.00047

O12 moved by 0.00264 -0.01477 0.00001; energy -130441.210474
O1 0.00037 -0.00027 -0.00235
O2 -0.00148 -0.00095 0.00023
O3 0.00668 -0.00761 0.00205
O4 0.00098 0.00184 -0.00147
O5 -0.00736 -0.00802 0.00469
O6 -0.00224 -0.00196 -0.00155
O7 -0.00407 0.00379 -0.00527
O8 -0.00095 -0.00070 0.00025
O9 0.00119 0.00195 0.00025
O10 -0.00018 -0.00233 0.00140
O11 -0.00160 0.00369 -0.00011
O12 -0.01902 0.10027 0.05324
O13 -0.00003 0.00139 0.00013
O14 -0.00443 -0.00495 -0.00031
O15 -0.00202 -0.00046 0.00217
O16 -0.00255 -0.00037 0.02915
O17 0.00073 0.00253 -0.00030
O18 0.00056 -0.00004 0.00084
O19 0.00042 -0.00068 -0.00075
O20 -0.00117 -0.00366 -0.00011
O21 0.00012 -0.00112 -0.00228
O22 -0.00007 -0.00046 0.00274
O23 0.00053 -0.00029 -0.00216
O24 -0.00003 -0.00221 -0.00111
O25 0.00220 -0.00015 0.00307
O26 0.00248 -0.00311 -0.00159
O27 0.00649 0.00311 0.00193
O28 -0.01108 0.00081 -0.01774
O29 -0.00129 0.00155 0.00144
O30 -0.00029 -0.00059 0.00145
O31 0.00451 -0.00741 0.00031
O32 -0.00070 -0.00006 -0.00063
O33 0.00536 0.00315 -0.00844
O34 0.00134 0.00180 0.00277
O35 -0.00039 -0.00188 0.00946
O36 0.01165 -0.00347 -0.02616
Si1 -0.00635 0.00187 -0.00474
Si2 0.00802 -0.00217 -0.00157
Si3 -0.00369 -0.00801 0.00015
Si4 0.01153 -0.07061 -0.04624
Si5 0.00086 0.00168 0.00015
Si6 0.00069 0.00053 -0.00133
Si7 0.00081 -0.00042 0.00389
Si8 0.00093 -0.00259 0.00700
Si9 -0.00046 -0.00229 -0.00583
Si10 0.00080 0.00225 -0.00263
Si11 0.00401 0.00829 0.00295
Si12 -0.00458 0.01409 0.00136
Sr1 0.00602 -0.01308 0.00176
Sr2 0.00163 -0.00346 -0.00032
Sr3 -0.00067 -0.01145 -0.00048
Sr4 0.00016 0.00799 -0.00122
Cd1 0.00018 -0.00593 0.00306
Cd2 0.00024 -0.00043 0.00207
Pb1 -0.00015 0.00091 0.00114
Pb2 -0.00129 0.01047 -0.00382
Pb3 0.00032 0.00306 -0.00043
Pb4 -0.00035 -0.00094 0.00160
Pb5 -0.00211 -0.00464 -0.00135
Pb6 -0.00118 0.00178 -0.00039

O12 moved by -0.00004 -0.00464 0.01427; energy -130441.207320
O1 0.00054 0.00049 0.00179
O2 -0.00106 0.00015 0.00149
O3 0.00003 -0.00027 -0.00587
O4 -0.00022 0.00104 -0.00537
O5 0.00076 -0.00010 -0.00568
O6 0.00225 0.00423 -0.00011
O7 0.00528 0.00277 0.00994
O8 -0.00025 0.00054 0.00186
O9 0.00117 -0.00115 0.00359
O10 0.00020 -0.00307 0.00274
O11 -0.00288 -0.00051 -0.00374
O12 0.00096 -0.02298 -0.56231
O13 0.00010 0.00209 0.00352
O14 -0.00097 -0.00097 -0.00709
O15 -0.00284 -0.00280 -0.00055
O16 -0.00027 -0.02263 0.04563
O17 -0.00019 0.00040 -0.00139
O18 0.00029 -0.00165 0.00273
O19 -0.00023 -0.00093 -0.00227
O20 0.00001 0.00414 -0.00013
O21 0.00206 0.00061 0.00402
O22 -0.00001 -0.00201 0.00725
O23 -0.00197 0.00081 0.00464
O24 -0.00068 0.00146 0.00235
O25 0.00310 -0.00164 -0.00028
O26 -0.00336 0.00249 -0.00083
O27 0.00229 0.00035 -0.00327
O28 0.01390 0.02176 0.01570
O29 -0.00114 -0.00212 0.00534
O30 0.00101 -0.00186 0.00573
O31 0.00090 -0.00143 -0.00623
O32 -0.00056 0.00054 0.00352
O33 -0.00606 0.00302 0.00998
O34 0.00019 0.00004 0.00480
O35 0.00050 -0.00864 0.01421
O36 -0.01169 0.02187 0.01274
Si1 -0.00106 0.00351 0.00233
Si2 0.00339 0.00318 0.00455
Si3 -0.00082 -0.00334 0.00630
Si4 -0.00054 0.02744 0.44453
Si5 -0.00022 0.00052 -0.00358
Si6 0.00019 0.00083 -0.00447
Si7 0.00143 0.00112 -0.00794
Si8 -0.00008 -0.00015 -0.00673
Si9 -0.00067 0.00180 -0.01256
Si10 0.00122 0.00473 -0.00794
Si11 -0.00385 -0.01685 0.00822
Si12 0.00248 -0.01506 0.00678
Sr1 0.00406 -0.00534 0.01306
Sr2 0.00558 0.00125 -0.00706
Sr3 -0.00375 -0.00510 0.01210
Sr4 0.00052 0.00404 0.00285
Cd1 -0.00130 -0.00773 0.00573
Cd2 0.00077 -0.00196 -0.00256
Pb1 -0.00001 -0.00157 -0.00490
Pb2 -0.00129 0.01518 0.00359
Pb3 0.00113 0.00072 0.00262
Pb4 0.00014 -0.00336 -0.00047
Pb5 -0.00738 0.00041 -0.00841
Pb6 -0.00107 0.00171 -0.00447

O12 moved by 0.00004 0.00464 -0.01427; energy -130441.207500
O1 0.00070 -0.00107 -0.00409
O2 -0.00142 0.00017 -0.00015
O3 0.00063 -0.00037 0.00366
O4 -0.00002 0.00014 0.00517
O5 0.00059 -0.00059 0.00437
O6 -0.00286 -0.00335 0.00108
O7 -0.00478 -0.00374 -0.00993
O8 -0.00107 0.00014 -0.00096
O9 0.00003 0.00076 -0.00487
O10 -0.00121 0.00163 -0.00222
O11 0.00256 -0.00180 0.00253
O12 -0.00218 0.01490 0.52350
O13 -0.00030 -0.00053 -0.00323
O14 0.00011 0.00098 0.00735
O15 0.00257 0.00156 0.00021
O16 0.00103 0.02269 -0.04416
O17 0.00007 0.00007 0.00067
O18 0.00116 0.00306 -0.00249
O19 0.00018 0.00038 0.00031
O20 -0.00116 -0.00418 0.00266
O21 -0.00153 -0.00142 -0.00548
O22 -0.00018 0.00139 -0.00745
O23 0.00187 -0.00039 -0.00494
O24 -0.00011 0.00026 -0.00070
O25 -0.00163 0.00104 0.00038
O26 0.00335 -0.00185 0.00105
O27 -0.00162 -0.00100 0.00302
O28 -0.01394 -0.02161 -0.01432
O29 0.00031 -0.00004 -0.00323
O30 -0.00161 0.00078 -0.00502
O31 -0.00028 0.00148 0.00851
O32 -0.00047 -0.00028 -0.00274
O33 0.00591 -0.00423 -0.01029
O34 -0.00007 -0.00038 -0.00479
O35 0.00051 0.00945 -0.01428
O36 0.01329 -0.01913 -0.01436
Si1 0.00190 -0.00024 -0.00403
Si2 -0.00109 -0.00163 -0.00136
Si3 -0.00163 0.00292 -0.00314
Si4 0.00129 -0.02017 -0.40631
Si5 -0.00011 -0.00272 0.00205
Si6 0.00070 -0.00292 0.00215
Si7 0.00076 0.00136 0.00938
Si8 0.00030 -0.00029 0.01086
Si9 -0.00084 -0.00106 0.01408
Si10 0.00119 -0.00082 0.00679
Si11 0.00437 0.01508 -0.00973
Si12 -0.00411 0.01485 -0.01148
Sr1 -0.00464 0.00542 -0.01298
Sr2 -0.00512 -0.00095 0.00718
Sr3 0.00391 0.00518 -0.01348
Sr4 0.00035 -0.00401 -0.00250
Cd1 -0.00090 0.00893 -0.00580
Cd2 0.00045 0.00054 0.00304
Pb1 0.00000 0.00130 0.00288
Pb2 -0.00052 -0.01326 -0.00287
Pb3 -0.00024 -0.00249 -0.00361
Pb4 0.00044 0.00329 0.00208
Pb5 0.00629 -0.00159 0.00752
Pb6 -0.00114 -0.00163 0.00456

O13 moved by 0.01500 0.00000 0.00000; energy -130441.210434
O1 0.00377 -0.00225 -0.00163
O2 0.01252 0.00373 0.03152
O3 0.00104 -0.00096 -0.00130
O4 -0.00016 0.00050 -0.00076
O5 0.00136 -0.00019 -0.00012
O6 -0.00619 0.00198 -0.00374
O7 0.00088 0.00006 0.00066
O8 0.00420 -0.00709 -0.03298
O9 0.00296 0.00213 -0.00060
O10 0.00046 -0.00394 0.00123
O11 0.00031 -0.00190 -0.00147
O12 -0.00037 -0.00003 -0.00020
O13 -0.10721 -0.02767 0.00859
O14 -0.00168 -0.00015 -0.00122
O15 -0.00009 -0.00099 -0.00028
O16 0.00115 0.00043 0.00045
O17 -0.00188 -0.00558 -0.00564
O18 -0.01005 -0.00178 0.00397
O19 -0.00132 -0.00058 -0.00094
O20 -0.00090 -0.00022 0.00188
O21 0.00121 0.00649 0.00229
O22 0.00503 0.00548 -0.00048
O23 -0.00152 -0.00173 -0.00010
O24 0.00993 0.00380 -0.00118
O25 -0.00045 0.00407 0.00360
O26 0.00080 0.00057 -0.00021
O27 -0.00069 -0.00155 -0.00068
O28 -0.00025 -0.00047 0.00164
O29 -0.00071 -0.00058 0.00035
O30 -0.00187 -0.00422 -0.00166
O31 0.00154 0.00038 0.00030
O32 0.02627 -0.00110 0.00650
O33 -0.00042 -0.00105 -0.00084
O34 -0.00018 -0.00152 0.00050
O35 0.00088 0.00137 -0.00110
O36 0.00181 0.00095 -0.00082
Si1 0.00163 0.00356 -0.00236
Si2 0.00175 0.00135 0.00163
Si3 -0.00057 0.00023 0.00463
Si4 -0.00074 -0.00003 -0.00041
Si5 -0.01788 0.00198 -0.00721
Si6 0.06161 -0.00194 0.00799
Si7 -0.00469 -0.00084 -0.00051
Si8 0.00007 0.00100 0.00294
Si9 -0.00151 -0.00460 0.00388
Si10 0.00144 0.00686 -0.00295
Si11 0.00376 0.00206 -0.00068
Si12 -0.00307 0.00021 -0.00189
Sr1 -0.00086 0.00002 0.00017
Sr2 -0.00379 0.00228 0.00073
Sr3 0.00068 0.00038 -0.00042
Sr4 -0.00164 -0.00213 0.00325
Cd1 -0.00261 0.00080 0.00020
Cd2 0.03128 0.01844 -0.01716
Pb1 -0.02151 -0.00033 0.00081
Pb2 -0.00265 0.00021 0.00014
Pb3 0.00026 -0.00103 0.00022
Pb4 0.00586 0.00191 0.00023
Pb5 0.01111 0.00438 0.00053
Pb6 0.00190 -0.00113 0.00078

O13 moved by -0.01500 0.00000 0.00000; energy -130441.210443
O1 -0.00256 0.00177 -0.00066
O2 -0.01510 -0.00327 -0.02976
O3 -0.00034 0.00027 -0.00085
O4 -0.00008 0.00070 0.00053
O5 -0.00006 -0.00056 -0.00110
O6 0.00555 -0.00110 0.00471
O7 -0.00032 -0.00097 -0.00059
O8 -0.00529 0.00789 0.03415
O9 -0.00177 -0.00253 -0.00067
O10 -0.00155 0.00246 -0.00069
O11 -0.00071 -0.00043 0.00032
O12 -0.00097 0.00001 -0.00061
O13 0.10575 0.02660 -0.00421
O14 0.00085 0.00018 0.00149
O15 -0.00016 -0.00024 -0.00002
O16 -0.00032 0.00018 -0.00017
O17 0.00175 0.00601 0.00488
O18 0.01136 0.00345 -0.00400
O19 0.00126 0.00001 -0.00100
O20 -0.00025 0.00019 0.00065
O21 -0.00071 -0.00724 -0.00372
O22 -0.00532 -0.00630 0.00032
O23 0.00145 0.00218 -0.00018
O24 -0.01081 -0.00213 0.00297
O25 0.00188 -0.00462 -0.00342
O26 -0.00085 0.00006 0.00047
O27 0.00143 0.00087 0.00049
O28 0.00007 0.00037 -0.00029
O29 -0.00011 -0.00156 0.00176
O30 0.00123 0.00313 0.00241
O31 -0.00095 -0.00029 0.00200
O32 -0.02707 0.00128 -0.00563
O33 0.00021 -0.00007 0.00058
O34 0.00027 0.00124 -0.00048
O35 0.00015 -0.00075 0.00124
O36 -0.00007 0.00157 -0.00084
Si1 -0.00079 -0.00023 0.00055
Si2 0.00057 0.00024 0.00149
Si3 -0.00187 -0.00072 -0.00150
Si4 0.00158 0.00010 0.00087
Si5 0.01772 -0.00415 0.00554
Si6 -0.06117 0.00030 -0.01321
Si7 0.00693 0.00329 0.00194
Si8 0.00011 -0.00152 0.00118
Si9 -0.00004 0.00539 -0.00246
Si10 0.00118 -0.00303 0.00172
Si11 -0.00327 -0.00386 -0.00089
Si12 0.00147 -0.00047 -0.00286
Sr1 0.00101 -0.00028 0.00024
Sr2 0.00419 -0.00192 -0.00056
Sr3 -0.00126 -0.00065 -0.00061
Sr4 0.00246 0.00217 -0.00286
Cd1 0.00041 0.00045 -0.00019
Cd2 -0.02832 -0.01827 0.01599
Pb1 0.02121 0.00015 -0.00296
Pb2 0.00082 0.00155 0.00048
Pb3 0.00064 -0.00073 -0.00120
Pb4 -0.00528 -0.00195 0.00140
Pb5 -0.01203 -0.00540 -0.00141
Pb6 -0.00410 0.00120 -0.00069

O13 moved by -0.00264 0.01477 -0.00001; energy -130441.210450
O1 0.00083 0.00245 -0.00052
O2 0.00633 -0.01061 0.00700
O3 0.00174 0.00036 0.00236
O4 -0.00033 -0.00095 0.00025
O5 0.00085 -0.00002 0.00071
O6 -0.00339 0.00494 -0.00815
O7 0.00118 0.00065 0.00159
O8 -0.01064 -0.01089 0.02147
O9 0.00176 0.00304 -0.00055
O10 -0.00423 -0.00518 -0.00033
O11 -0.00059 -0.00089 0.00017
O12 -0.00041 -0.00056 0.00072
O13 -0.00783 -0.10868 0.05284
O14 -0.00086 -0.00148 -0.00177
O15 0.00055 0.00039 -0.00045
O16 0.00649 -0.00001 0.00466
O17 -0.00309 -0.00446 0.00122
O18 -0.00510 0.01702 -0.02942
O19 -0.00195 0.00012 0.00126
O20 -0.00136 -0.00021 0.00031
O21 0.00249 0.00820 0.00142
O22 0.00401 -0.00352 -0.00160
O23 -0.00163 0.00433 0.00044
O24 -0.00273 -0.00023 0.00419
O25 -0.00357 0.01359 0.01137
O26 0.00042 0.00064 -0.00087
O27 -0.00031 -0.00094 0.00156
O28 -0.00035 -0.00474 0.00090
O29 0.00086 0.00306 -0.00099
O30 -0.00448 0.00484 -0.00008
O31 0.00017 -0.00078 0.00124
O32 -0.00296 -0.00675 0.00259
O33 -0.00081 0.00135 0.00082
O34 -0.00204 0.00611 -0.00159
O35 0.00166 0.00004 -0.00058
O36 0.00138 -0.00102 -0.00111
Si1 0.00163 0.00271 -0.00942
Si2 0.00176 0.00002 0.00098
Si3 -0.00014 0.00097 -0.00095
Si4 -0.00031 0.00539 -0.00219
Si5 0.00113 0.00626 -0.00087
Si6 -0.01147 0.06741 -0.05738
Si7 -0.00211 -0.00281 -0.00170
Si8 0.00127 -0.00664 0.00109
Si9 -0.00413 -0.00100 0.00168
Si10 0.01473 -0.00619 0.00184
Si11 0.00444 0.00329 0.00326
Si12 -0.00115 0.00134 -0.00154
Sr1 0.00038 -0.00031 0.00000
Sr2 0.00143 0.00206 0.00092
Sr3 -0.00161 -0.00178 0.00101
Sr4 0.00060 0.00174 -0.00177
Cd1 -0.00144 -0.00030 -0.00240
Cd2 0.01009 0.01089 -0.00425
Pb1 0.01086 0.00794 -0.00259
Pb2 -0.00418 -0.00297 -0.00114
Pb3 -0.00062 -0.00047 0.00174
Pb4 0.00034 -0.00861 -0.00514
Pb5 0.00418 0.02261 0.00356
Pb6 0.00227 -0.01074 0.00420

O13 moved by 0.00264 -0.01477 0.00001; energy -130441.210421
O1 0.00041 -0.00303 -0.00179
O2 -0.00904 0.01088 -0.00594
O3 -0.00106 -0.00107 -0.00457
O4 0.00010 0.00216 -0.00049
O5 0.00045 -0.00074 -0.00197
O6 0.00278 -0.00406 0.00907
O7 -0.00061 -0.00157 -0.00153
O8 0.00945 0.01135 -0.02085
O9 -0.00054 -0.00340 -0.00072
O10 0.00322 0.00381 0.00084
O11 0.00020 -0.00144 -0.00133
O12 -0.00094 0.00056 -0.00156
O13 0.00808 0.11133 -0.04897
O14 0.00003 0.00153 0.00202
O15 -0.00080 -0.00162 0.00014
O16 -0.00580 0.00062 -0.00445
O17 0.00299 0.00497 -0.00189
O18 0.00657 -0.01583 0.03026
O19 0.00192 -0.00070 -0.00324
O20 0.00019 0.00017 0.00223
O21 -0.00189 -0.00893 -0.00284
O22 -0.00421 0.00291 0.00141
O23 0.00146 -0.00388 -0.00069
O24 0.00190 0.00192 -0.00255
O25 0.00506 -0.01435 -0.01134
O26 -0.00043 -0.00002 0.00112
O27 0.00106 0.00028 -0.00177
O28 0.00017 0.00469 0.00044
O29 -0.00172 -0.00518 0.00311
O30 0.00390 -0.00599 0.00081
O31 0.00043 0.00088 0.00104
O32 0.00184 0.00703 -0.00181
O33 0.00057 -0.00249 -0.00108
O34 0.00216 -0.00644 0.00162
O35 -0.00066 0.00060 0.00070
O36 0.00034 0.00355 -0.00053
Si1 -0.00080 0.00061 0.00773
Si2 0.00056 0.00157 0.00216
Si3 -0.00233 -0.00148 0.00406
Si4 0.00118 -0.00540 0.00268
Si5 -0.00126 -0.00857 -0.00068
Si6 0.01211 -0.06843 0.05322
Si7 0.00427 0.00527 0.00310
Si8 -0.00101 0.00619 0.00303
Si9 0.00264 0.00167 -0.00020
Si10 -0.01234 0.01005 -0.00307
Si11 -0.00392 -0.00509 -0.00483
Si12 -0.00045 -0.00159 -0.00323
Sr1 -0.00023 0.00004 0.00042
Sr2 -0.00104 -0.00179 -0.00082
Sr3 0.00106 0.00153 -0.00205
Sr4 0.00023 -0.00173 0.00223
Cd1 -0.00075 0.00160 0.00246
Cd2 -0.00850 -0.01232 0.00441
Pb1 -0.01098 -0.00807 0.00048
Pb2 0.00239 0.00478 0.00180
Pb3 0.00150 -0.00129 -0.00271
Pb4 0.00024 0.00857 0.00667
Pb5 -0.00561 -0.02541 -0.00564
Pb6 -0.00450 0.01081 -0.00412

O13 moved by -0.00004 -0.00464 0.01427; energy -130441.207253
O1 0.00015 -0.00099 -0.00224
O2 0.02819 0.00539 0.02277
O3 0.00066 0.00086 0.00274
O4 -0.00018 -0.00030 0.00312
O5 0.00080 -0.00016 0.00154
O6 0.00460 -0.00862 0.01478
O7 0.00125 0.00014 -0.00143
O8 -0.02863 0.01429 0.03875
O9 -0.00031 -0.00195 -0.00211
O10 0.00559 -0.00273 -0.00231
O11 -0.00148 0.00000 0.00217
O12 -0.00045 0.00023 0.00262
O13 0.01262 0.08872 -0.53678
O14 0.00114 -0.00024 0.00694
O15 -0.00043 -0.00039 0.00073
O16 0.00262 0.00050 0.00158
O17 -0.00221 0.00712 0.00856
O18 0.01300 -0.03282 0.02660
O19 -0.00070 0.00047 0.00162
O20 0.00159 -0.00003 0.00183
O21 -0.00156 -0.00570 -0.00728
O22 -0.00196 -0.00183 -0.00392
O23 0.00034 0.00054 -0.00333
O24 0.00413 0.00198 -0.00329
O25 -0.00039 0.00512 0.00772
O26 -0.00018 -0.00011 0.00134
O27 0.00107 0.00031 0.00294
O28 0.00247 0.00166 0.00427
O29 -0.00011 -0.00147 -0.00269
O30 -0.00129 -0.00386 -0.01025
O31 -0.00117 -0.00044 0.00437
O32 -0.00490 0.00447 -0.01200
O33 -0.00109 -0.00010 -0.00096
O34 0.00300 -0.00416 -0.00010
O35 -0.00099 -0.00179 -0.00025
O36 0.00126 0.00110 -0.00025
Si1 0.00068 0.00093 -0.00721
Si2 0.00141 -0.00088 -0.00067
Si3 -0.00079 0.00017 -0.00708
Si4 -0.00234 -0.00125 -0.00308
Si5 -0.02244 0.00318 0.01336
Si6 0.01487 -0.06525 0.39814
Si7 0.00351 0.00242 0.00483
Si8 0.00076 0.00002 0.00440
Si9 0.00069 0.00382 0.00442
Si10 -0.01757 0.01784 0.01256
Si11 -0.00641 -0.00112 -0.00942
Si12 -0.00075 -0.00016 -0.00507
Sr1 -0.00055 0.00070 -0.00282
Sr2 0.00195 -0.00090 0.00294
Sr3 0.00168 0.00329 -0.00617
Sr4 0.00501 0.00272 -0.00725
Cd1 -0.00120 -0.00058 -0.00226
Cd2 -0.01839 -0.01631 0.02118
Pb1 0.00533 -0.00464 0.01476
Pb2 -0.00233 0.00017 -0.00159
Pb3 0.00231 0.00055 -0.00708
Pb4 -0.00101 -0.00842 0.00441
Pb5 -0.00002 -0.00495 0.00757
Pb6 -0.00080 0.00347 0.00338

O13 moved by 0.00004 0.00464 -0.01427; energy -130441.207451
O1 0.00110 0.00039 -0.00009
O2 -0.03024 -0.00484 -0.02110
O3 0.00003 -0.00156 -0.00487
O4 -0.00005 0.00148 -0.00334
O5 0.00052 -0.00059 -0.00276
O6 -0.00524 0.00966 -0.01395
O7 -0.00066 -0.00105 0.00147
O8 0.02676 -0.01317 -0.03715
O9 0.00151 0.00157 0.00081
O10 -0.00652 0.00131 0.00279
O11 0.00109 -0.00234 -0.00332
O12 -0.00090 -0.00026 -0.00344
O13 -0.01682 -0.08368 0.49711
O14 -0.00197 0.00027 -0.00666
O15 0.00019 -0.00083 -0.00101
O16 -0.00177 0.00009 -0.00126
O17 0.00213 -0.00679 -0.00932
O18 -0.01132 0.03341 -0.02562
O19 0.00063 -0.00103 -0.00354
O20 -0.00278 0.00000 0.00071
O21 0.00208 0.00487 0.00581
O22 0.00178 0.00123 0.00367
O23 -0.00045 -0.00014 0.00302
O24 -0.00488 -0.00026 0.00485
O25 0.00180 -0.00557 -0.00745
O26 0.00019 0.00074 -0.00105
O27 -0.00034 -0.00100 -0.00311
O28 -0.00269 -0.00181 -0.00299
O29 -0.00075 -0.00069 0.00477
O30 0.00070 0.00281 0.01088
O31 0.00176 0.00052 -0.00206
O32 0.00383 -0.00419 0.01269
O33 0.00085 -0.00104 0.00068
O34 -0.00284 0.00377 0.00011
O35 0.00198 0.00240 0.00034
O36 0.00047 0.00140 -0.00138
Si1 0.00018 0.00241 0.00533
Si2 0.00091 0.00247 0.00377
Si3 -0.00164 -0.00064 0.01017
Si4 0.00322 0.00138 0.00350
Si5 0.02196 -0.00538 -0.01468
Si6 -0.01169 0.05857 -0.36141
Si7 -0.00132 0.00006 -0.00334
Si8 -0.00053 -0.00045 -0.00023
Si9 -0.00215 -0.00312 -0.00285
Si10 0.01974 -0.01378 -0.01353
Si11 0.00695 -0.00070 0.00788
Si12 -0.00084 -0.00008 0.00028
Sr1 0.00069 -0.00094 0.00322
Sr2 -0.00156 0.00120 -0.00282
Sr3 -0.00221 -0.00348 0.00509
Sr4 -0.00410 -0.00268 0.00760
Cd1 -0.00100 0.00186 0.00230
Cd2 0.02139 0.01592 -0.02157
Pb1 -0.00540 0.00438 -0.01665
Pb2 0.00048 0.00157 0.00219
Pb3 -0.00146 -0.00231 0.00607
Pb4 0.00158 0.00832 -0.00272
Pb5 -0.00095 0.00381 -0.00849
Pb6 -0.00138 -0.00344 -0.00330

O14 moved by 0.01500 0.00000 0.00000; energy -130441.210367
O1 0.00097 -0.00037 -0.00123
O2 -0.00070 0.00050 0.00024
O3 0.00038 -0.00431 -0.00300
O4 0.00996 -0.00957 0.00142
O5 0.00381 0.00453 -0.00130
O6 -0.00040 0.00565 0.03106
O7 0.00086 -0.00021 0.00024
O8 -0.00418 -0.00053 0.00255
O9 0.00153 0.00088 0.00023
O10 0.00073 -0.00001 0.00024
O11 0.00096 -0.00299 -0.00018
O12 0.00028 0.00427 0.00043
O13 -0.00137 0.00010 0.00154
O14 -0.11587 0.00932 0.03626
O15 0.00066 0.00039 0.00084
O16 0.00093 0.00185 -0.00063
O17 -0.00068 -0.00139 0.00179
O18 0.00034 0.00127 -0.00084
O19 -0.00226 0.00057 -0.00108
O20 0.02189 0.00011 -0.03013
O21 0.00096 0.00034 0.00047
O22 -0.00014 -0.00016 0.00100
O23 -0.00130 -0.00040 0.00013
O24 0.00519 -0.00129 0.00488
O25 -0.00047 -0.00065 -0.00086
O26 0.01347 -0.00438 0.00637
O27 -0.00192 -0.00265 0.00018
O28 -0.00926 0.00827 -0.00817
O29 -0.00122 -0.00031 0.00157
O30 -0.00070 0.00075 0.00069
O31 0.02133 -0.00328 0.00066
O32 0.00072 0.00024 0.00194
O33 -0.00098 -0.00208 -0.00066
O34 0.00031 -0.00070 -0.00067
O35 0.00087 0.00378 0.00458
O36 0.00388 0.00325 -0.00095
Si1 0.00493 0.00437 0.00005
Si2 0.00234 -0.00118 0.00098
Si3 -0.00007 0.00821 -0.00387
Si4 -0.00304 -0.00616 0.00228
Si5 -0.00376 -0.00304 -0.00199
Si6 0.00284 -0.00298 -0.00176
Si7 -0.00047 0.00032 0.00002
Si8 0.00081 -0.00075 0.00248
Si9 -0.00047 -0.00090 -0.00252
Si10 0.00026 0.00186 -0.00017
Si11 0.06889 0.00772 -0.04165
Si12 -0.02601 -0.00401 -0.00252
Sr1 -0.00525 -0.00149 0.00086
Sr2 -0.00126 -0.00050 -0.00038
Sr3 0.00955 -0.00471 -0.00328
Sr4 0.02022 -0.01008 0.01258
Cd1 -0.00279 0.00080 0.00034
Cd2 -0.00136 0.00146 -0.00345
Pb1 0.00054 -0.00004 -0.00134
Pb2 -0.00562 0.00115 -0.00011
Pb3 -0.01341 0.00264 -0.00541
Pb4 0.00099 0.00098 0.00078
Pb5 0.00234 -0.00114 0.00026
Pb6 0.00124 -0.00328 -0.00180

O14 moved by -0.01500 0.00000 0.00000; energy -130441.210385
O1 0.00028 -0.00019 -0.00107
O2 -0.00180 -0.00019 0.00108
O3 0.00033 0.00362 0.00085
O4 -0.01002 0.01053 -0.00162
O5 -0.00248 -0.00519 0.00005
O6 -0.00053 -0.00474 -0.03004
O7 -0.00029 -0.00070 -0.00019
O8 0.00289 0.00122 -0.00169
O9 -0.00033 -0.00126 -0.00152
O10 -0.00176 -0.00144 0.00025
O11 -0.00135 0.00064 -0.00095
O12 -0.00156 -0.00427 -0.00122
O13 0.00116 0.00145 -0.00128
O14 0.11378 -0.01099 -0.03343
O15 -0.00093 -0.00160 -0.00110
O16 -0.00012 -0.00116 0.00088
O17 0.00052 0.00186 -0.00245
O18 0.00110 0.00012 0.00107
O19 0.00216 -0.00115 -0.00087
O20 -0.02304 -0.00002 0.03318
O21 -0.00044 -0.00115 -0.00194
O22 -0.00004 -0.00049 -0.00120
O23 0.00120 0.00083 -0.00042
O24 -0.00602 0.00302 -0.00330
O25 0.00193 0.00005 0.00101
O26 -0.01341 0.00494 -0.00595
O27 0.00263 0.00199 -0.00038
O28 0.00933 -0.00806 0.00927
O29 0.00039 -0.00184 0.00053
O30 0.00007 -0.00183 -0.00001
O31 -0.02073 0.00332 0.00167
O32 -0.00175 0.00001 -0.00118
O33 0.00076 0.00097 0.00041
O34 -0.00022 0.00038 0.00069
O35 0.00017 -0.00319 -0.00448
O36 -0.00207 -0.00077 -0.00067
Si1 -0.00411 -0.00105 -0.00183
Si2 0.00005 0.00273 0.00211
Si3 -0.00230 -0.00864 0.00690
Si4 0.00366 0.00608 -0.00191
Si5 0.00346 0.00086 0.00051
Si6 -0.00194 0.00091 -0.00052
Si7 0.00267 0.00214 0.00143
Si8 -0.00059 0.00028 0.00165
Si9 -0.00104 0.00162 0.00401
Si10 0.00217 0.00208 -0.00096
Si11 -0.06722 -0.00921 0.03841
Si12 0.02427 0.00380 -0.00242
Sr1 0.00539 0.00128 -0.00042
Sr2 0.00166 0.00081 0.00052
Sr3 -0.01016 0.00443 0.00216
Sr4 -0.02025 0.01100 -0.01330
Cd1 0.00057 0.00044 -0.00030
Cd2 0.00265 -0.00288 0.00394
Pb1 -0.00058 -0.00021 -0.00065
Pb2 0.00376 0.00056 0.00070
Pb3 0.01526 -0.00401 0.00438
Pb4 -0.00040 -0.00107 0.00085
Pb5 -0.00331 -0.00005 -0.00111
Pb6 -0.00344 0.00339 0.00190

O14 moved by -0.00264 0.01477 -0.00001; energy -130441.210299
O1 0.00129 0.00038 -0.00023
O2 -0.00162 -0.00034 0.00006
O3 -0.00198 0.00554 0.00003
O4 -0.01199 0.00205 -0.00187
O5 0.00109 0.00121 -0.00046
O6 0.00599 -0.01344 0.00649
O7 0.00065 0.00023 0.00069
O8 0.00111 0.00179 -0.00357
O9 0.00079 0.00019 -0.00035
O10 -0.00129 -0.00273 -0.00006
O11 -0.00064 0.00309 -0.00072
O12 0.00403 0.00508 0.00037
O13 -0.00004 -0.00063 -0.00089
O14 0.03006 -0.12166 0.06976
O15 0.00027 0.00056 0.00075
O16 0.00238 0.00668 -0.00121
O17 -0.00105 0.00060 -0.00228
O18 0.00095 -0.00203 0.00061
O19 0.00292 0.00591 0.00050
O20 -0.01176 -0.01144 0.01400
O21 0.00054 0.00015 0.00016
O22 0.00020 -0.00155 -0.00030
O23 -0.00079 0.00081 0.00108
O24 -0.00461 0.00358 -0.00378
O25 0.00067 0.00231 0.00224
O26 0.00043 -0.00100 0.00193
O27 -0.00054 0.00545 -0.00093
O28 0.01438 0.02399 -0.03244
O29 0.00019 -0.00077 0.00154
O30 -0.00147 -0.00041 -0.00009
O31 -0.00024 -0.00486 0.00228
O32 -0.00090 -0.00078 -0.00059
O33 0.00130 0.00550 0.00349
O34 -0.00234 0.00030 0.00204
O35 0.00293 -0.00365 0.00134
O36 0.00479 -0.00360 -0.00154
Si1 0.00147 -0.00940 -0.00323
Si2 -0.00269 -0.00353 0.00017
Si3 0.00197 -0.00693 0.00465
Si4 -0.01522 -0.00933 -0.00028
Si5 0.00191 0.00152 0.00081
Si6 -0.00155 0.00174 0.00136
Si7 0.00072 0.00025 -0.00005
Si8 -0.00009 -0.00134 -0.00138
Si9 -0.00164 0.00108 -0.00003
Si10 0.00209 0.00483 -0.00120
Si11 -0.00333 0.07108 -0.05313
Si12 0.00294 0.00810 -0.00124
Sr1 -0.00006 0.00167 -0.00063
Sr2 0.00001 0.00010 0.00065
Sr3 -0.00571 0.01929 0.00838
Sr4 -0.01664 0.01607 -0.01171
Cd1 -0.00102 -0.00389 0.00010
Cd2 0.00076 0.00066 -0.00029
Pb1 -0.00038 0.00040 0.00107
Pb2 0.00082 -0.00322 -0.00136
Pb3 -0.00146 0.01228 -0.00143
Pb4 0.00095 -0.00332 0.00065
Pb5 0.00202 -0.00355 0.00267
Pb6 -0.00151 -0.00105 -0.00261

O14 moved by 0.00264 -0.01477 0.00001; energy -130441.210296
O1 -0.00006 -0.00095 -0.00210
O2 -0.00086 0.00065 0.00128
O3 0.00263 -0.00620 -0.00218
O4 0.01193 -0.00087 0.00166
O5 0.00022 -0.00200 -0.00076
O6 -0.00678 0.01420 -0.00590
O7 -0.00008 -0.00114 -0.00065
O8 -0.00242 -0.00110 0.00441
O9 0.00041 -0.00058 -0.00094
O10 0.00028 0.00130 0.00056
O11 0.00026 -0.00541 -0.00042
O12 -0.00541 -0.00510 -0.00115
O13 -0.00015 0.00220 0.00114
O14 -0.03035 0.12199 -0.06535
O15 -0.00052 -0.00180 -0.00102
O16 -0.00160 -0.00609 0.00147
O17 0.00092 -0.00010 0.00162
O18 0.00050 0.00345 -0.00040
O19 -0.00290 -0.00639 -0.00242
O20 0.01077 0.01133 -0.01160
O21 -0.00002 -0.00097 -0.00165
O22 -0.00040 0.00090 0.00009
O23 0.00069 -0.00038 -0.00141
O24 0.00378 -0.00185 0.00536
O25 0.00078 -0.00292 -0.00205
O26 -0.00043 0.00166 -0.00170
O27 0.00129 -0.00611 0.00076
O28 -0.01476 -0.02436 0.03442
O29 -0.00103 -0.00137 0.00054
O30 0.00087 -0.00068 0.00076
O31 0.00086 0.00495 0.00007
O32 -0.00014 0.00104 0.00134
O33 -0.00155 -0.00672 -0.00382
O34 0.00251 -0.00062 -0.00205
O35 -0.00195 0.00427 -0.00122
O36 -0.00306 0.00617 -0.00009
Si1 -0.00062 0.01265 0.00140
Si2 0.00494 0.00512 0.00291
Si3 -0.00445 0.00642 -0.00159
Si4 0.01608 0.00931 0.00070
Si5 -0.00222 -0.00370 -0.00229
Si6 0.00244 -0.00384 -0.00363
Si7 0.00149 0.00222 0.00152
Si8 0.00031 0.00090 0.00559
Si9 0.00016 -0.00037 0.00155
Si10 0.00030 -0.00094 0.00010
Si11 0.00398 -0.07154 0.04965
Si12 -0.00471 -0.00846 -0.00360
Sr1 0.00021 -0.00194 0.00102
Sr2 0.00039 0.00021 -0.00051
Sr3 0.00547 -0.02097 -0.01079
Sr4 0.01664 -0.01568 0.01123
Cd1 -0.00114 0.00517 -0.00007
Cd2 0.00051 -0.00213 0.00083
Pb1 0.00037 -0.00067 -0.00304
Pb2 -0.00261 0.00504 0.00196
Pb3 0.00243 -0.01404 0.00035
Pb4 -0.00039 0.00325 0.00100
Pb5 -0.00305 0.00239 -0.00356
Pb6 -0.00071 0.00122 0.00272

O14 moved by -0.00004 -0.00464 0.01427; energy -130441.207045
O1 0.00108 0.00011 0.00011
O2 -0.00160 -0.00033 0.00213
O3 0.00133 -0.00453 -0.00557
O4 0.00087 0.00164 -0.00456
O5 0.00015 -0.00149 -0.00216
O6 0.02716 0.01334 0.04501
O7 0.00064 -0.00022 0.00087
O8 -0.00135 -0.00336 0.00807
O9 0.00196 0.00137 0.00164
O10 -0.00032 -0.00018 0.00171
O11 -0.00041 -0.00222 -0.00193
O12 -0.00126 -0.00120 -0.00773
O13 -0.00134 -0.00080 0.00650
O14 0.03424 0.11172 -0.55901
O15 -0.00009 -0.00063 -0.00233
O16 -0.00195 -0.00548 0.00022
O17 0.00105 -0.00155 -0.00112
O18 -0.00252 0.00084 0.00651
O19 -0.00153 -0.00315 -0.00341
O20 -0.02938 0.00234 0.01788
O21 0.00163 0.00065 0.00239
O22 -0.00034 -0.00143 0.00334
O23 -0.00121 -0.00011 0.00296
O24 0.00454 -0.00248 0.00800
O25 0.00022 0.00015 -0.00338
O26 -0.00498 0.00298 -0.00607
O27 0.00040 -0.00180 -0.00296
O28 -0.01502 -0.03760 0.02629
O29 -0.00146 -0.00031 0.00389
O30 0.00062 0.00183 0.00589
O31 -0.00011 0.00272 -0.00740
O32 0.00035 0.00034 0.00361
O33 0.00057 0.00251 0.00333
O34 -0.00166 0.00040 0.00168
O35 0.00450 0.00518 0.00788
O36 -0.00470 -0.00033 -0.00280
Si1 0.00030 0.00508 0.00458
Si2 0.00314 0.00266 0.00454
Si3 -0.00311 0.00148 0.00599
Si4 0.01699 0.01410 0.01228
Si5 -0.00204 -0.00227 -0.00469
Si6 0.00313 0.00212 -0.01049
Si7 -0.00081 -0.00049 -0.00134
Si8 0.00101 -0.00148 -0.00185
Si9 -0.00088 -0.00077 -0.00806
Si10 0.00451 -0.00066 -0.00673
Si11 -0.05399 -0.08443 0.42155
Si12 0.01784 0.00286 0.00904
Sr1 -0.00158 -0.00207 0.00258
Sr2 0.00011 0.00054 -0.00213
Sr3 -0.00159 -0.00064 0.00945
Sr4 0.01585 -0.01162 0.01931
Cd1 -0.00262 0.00250 0.00143
Cd2 -0.00577 0.00235 -0.00589
Pb1 0.00033 0.00153 -0.00801
Pb2 -0.00030 0.00092 0.00342
Pb3 0.00216 -0.00685 0.01765
Pb4 0.00151 0.00101 -0.00152
Pb5 -0.00306 0.00333 -0.00630
Pb6 -0.00115 -0.00807 -0.00422

O14 moved by 0.00004 0.00464 -0.01427; energy -130441.207247
O1 0.00016 -0.00067 -0.00242
O2 -0.00088 0.00065 -0.00078
O3 -0.00063 0.00384 0.00343
O4 -0.00121 -0.00034 0.00431
O5 0.00113 0.00068 0.00093
O6 -0.02729 -0.01213 -0.04316
O7 -0.00006 -0.00069 -0.00079
O8 0.00002 0.00409 -0.00723
O9 -0.00075 -0.00176 -0.00292
O10 -0.00068 -0.00127 -0.00118
O11 0.00001 -0.00009 0.00076
O12 -0.00007 0.00125 0.00687
O13 0.00113 0.00234 -0.00623
O14 -0.02670 -0.10568 0.51792
O15 -0.00015 -0.00060 0.00201
O16 0.00271 0.00603 0.00002
O17 -0.00116 0.00203 0.00040
O18 0.00400 0.00053 -0.00634
O19 0.00148 0.00256 0.00147
O20 0.02792 -0.00222 -0.01520
O21 -0.00109 -0.00144 -0.00384
O22 0.00014 0.00077 -0.00354
O23 0.00110 0.00054 -0.00324
O24 -0.00537 0.00421 -0.00641
O25 0.00123 -0.00076 0.00349
O26 0.00495 -0.00230 0.00622
O27 0.00035 0.00115 0.00275
O28 0.01459 0.03671 -0.02439
O29 0.00062 -0.00185 -0.00178
O30 -0.00122 -0.00291 -0.00519
O31 0.00067 -0.00262 0.00969
O32 -0.00138 -0.00009 -0.00285
O33 -0.00080 -0.00361 -0.00357
O34 0.00177 -0.00072 -0.00163
O35 -0.00353 -0.00462 -0.00778
O36 0.00639 0.00287 0.00113
Si1 0.00051 -0.00174 -0.00633
Si2 -0.00082 -0.00106 -0.00139
Si3 0.00064 -0.00206 -0.00278
Si4 -0.01602 -0.01402 -0.01166
Si5 0.00172 0.00009 0.00318
Si6 -0.00226 -0.00424 0.00824
Si7 0.00300 0.00295 0.00277
Si8 -0.00078 0.00103 0.00596
Si9 -0.00062 0.00151 0.00957
Si10 -0.00215 0.00463 0.00557
Si11 0.04759 0.07615 -0.38253
Si12 -0.01941 -0.00314 -0.01370
Sr1 0.00174 0.00180 -0.00222
Sr2 0.00029 -0.00023 0.00228
Sr3 0.00106 0.00024 -0.01056
Sr4 -0.01631 0.01250 -0.01973
Cd1 0.00043 -0.00125 -0.00143
Cd2 0.00694 -0.00376 0.00638
Pb1 -0.00031 -0.00179 0.00600
Pb2 -0.00149 0.00089 -0.00277
Pb3 -0.00113 0.00508 -0.01858
Pb4 -0.00093 -0.00112 0.00312
Pb5 0.00202 -0.00444 0.00541
Pb6 -0.00105 0.00809 0.00431

O15 moved by 0.01500 0.00000 0.00000; energy -130441.210459
O1 0.00227 -0.00087 -0.00077
O2 -0.00236 0.00012 0.00033
O3 0.01248 0.00301 -0.00616
O4 -0.00017 -0.00106 0.00027
O5 0.00484 -0.00367 -0.03474
O6 -0.00106 0.00436 0.00462
O7 -0.00145 -0.00023 -0.00213
O8 0.00001 0.00103 0.00057
O9 0.00089 -0.00092 0.00088
O10 -0.00146 -0.00162 -0.00030
O11 -0.00949 -0.00646 0.00602
O12 -0.00042 0.00197 -0.00262
O13 -0.00007 0.00147 0.00005
O14 0.00040 0.00056 0.00034
O15 -0.10375 -0.01117 -0.02922
O16 0.01289 0.01243 -0.00150
O17 0.00067 -0.00317 -0.00120
O18 0.00100 0.00023 -0.00041
O19 0.01901 0.00080 0.02923
O20 0.00283 -0.00200 0.00162
O21 -0.00550 0.00013 -0.00275
O22 0.00065 0.00088 0.00056
O23 0.01134 0.00560 -0.01335
O24 0.00005 0.00005 -0.00081
O25 0.01883 0.00291 0.00134
O26 -0.00218 -0.00166 0.00058
O27 0.00262 -0.00199 -0.00011
O28 0.00291 0.00325 0.00070
O29 0.00134 -0.00267 0.00098
O30 -0.00059 -0.00413 -0.00142
O31 -0.00036 -0.00116 0.00008
O32 -0.00101 0.00146 0.00123
O33 0.00219 -0.00111 -0.00374
O34 -0.00030 -0.00100 -0.00072
O35 0.00091 0.00012 -0.00017
O36 -0.00018 0.00280 -0.00122
Si1 -0.02171 0.00407 -0.00029
Si2 0.06698 -0.00768 0.03640
Si3 -0.00289 0.00480 -0.00059
Si4 0.00015 -0.00920 0.00556
Si5 0.00118 -0.00012 -0.00029
Si6 0.00115 -0.00100 -0.00105
Si7 0.00278 0.00460 0.00151
Si8 -0.00690 0.00409 0.00434
Si9 -0.00264 0.00050 0.00015
Si10 0.00204 0.00327 0.00150
Si11 -0.00504 -0.00326 -0.00172
Si12 -0.00066 0.00182 -0.00219
Sr1 0.00168 0.00050 0.00063
Sr2 0.00871 0.00221 0.00088
Sr3 -0.00157 0.00018 0.00027
Sr4 -0.00181 0.00058 0.00162
Cd1 -0.00437 -0.00266 0.00521
Cd2 0.00282 -0.00114 -0.00024
Pb1 -0.00211 -0.00309 -0.00101
Pb2 -0.02024 -0.00100 0.00337
Pb3 0.00566 0.00098 -0.00078
Pb4 0.00290 -0.00013 0.00281
Pb5 -0.00650 0.00024 -0.00183
Pb6 0.01266 0.00321 -0.00030

O15 moved by -0.01500 0.00000 0.00000; energy -130441.210468
O1 -0.00104 0.00031 -0.00153
O2 -0.00012 0.00019 0.00101
O3 -0.01172 -0.00365 0.00385
O4 -0.00003 0.00222 -0.00050
O5 -0.00382 0.00286 0.03334
O6 0.00047 -0.00350 -0.00366
O7 0.00203 -0.00068 0.00222
O8 -0.00132 -0.00035 0.00032
O9 0.00031 0.00056 -0.00215
O10 0.00046 0.00018 0.00081
O11 0.00930 0.00386 -0.00690
O12 -0.00095 -0.00198 0.00178
O13 -0.00013 0.00009 0.00025
O14 -0.00120 -0.00053 -0.00008
O15 0.10250 0.01144 0.02637
O16 -0.01190 -0.01156 0.00173
O17 -0.00074 0.00365 0.00048
O18 0.00044 0.00118 0.00065
O19 -0.01902 -0.00147 -0.03165
O20 -0.00397 0.00189 0.00090
O21 0.00609 -0.00096 0.00134
O22 -0.00086 -0.00154 -0.00077
O23 -0.01152 -0.00523 0.01316
O24 -0.00085 0.00166 0.00244
O25 -0.01735 -0.00347 -0.00120
O26 0.00214 0.00228 -0.00034
O27 -0.00180 0.00136 -0.00010
O28 -0.00306 -0.00331 0.00064
O29 -0.00219 0.00054 0.00114
O30 0.00000 0.00308 0.00214
O31 0.00093 0.00123 0.00219
O32 -0.00001 -0.00123 -0.00047
O33 -0.00242 -0.00002 0.00350
O34 0.00042 0.00069 0.00075
O35 0.00009 0.00050 0.00029
O36 0.00188 -0.00031 -0.00043
Si1 0.02240 -0.00079 -0.00134
Si2 -0.06371 0.00881 -0.03119
Si3 0.00021 -0.00520 0.00380
Si4 0.00077 0.00920 -0.00502
Si5 -0.00151 -0.00207 -0.00122
Si6 -0.00026 -0.00109 -0.00127
Si7 -0.00059 -0.00216 -0.00010
Si8 0.00714 -0.00457 -0.00023
Si9 0.00115 0.00020 0.00133
Si10 0.00036 0.00065 -0.00266
Si11 0.00550 0.00148 0.00017
Si12 -0.00090 -0.00199 -0.00257
Sr1 -0.00150 -0.00071 -0.00026
Sr2 -0.00835 -0.00186 -0.00066
Sr3 0.00100 -0.00042 -0.00133
Sr4 0.00268 -0.00053 -0.00121
Cd1 0.00224 0.00395 -0.00521
Cd2 -0.00161 -0.00026 0.00072
Pb1 0.00212 0.00287 -0.00102
Pb2 0.01910 0.00247 -0.00269
Pb3 -0.00476 -0.00280 -0.00021
Pb4 -0.00234 0.00004 -0.00123
Pb5 0.00546 -0.00145 0.00091
Pb6 -0.01556 -0.00372 0.00100

O15 moved by -0.00264 0.01477 -0.00001; energy -130441.210467
O1 0.00150 -0.00069 -0.00173
O2 -0.00175 0.00060 0.00159
O3 -0.00362 -0.00227 0.00181
O4 -0.00258 0.01025 -0.00213
O5 -0.00505 -0.01348 0.01383
O6 -0.00009 0.00267 0.00122
O7 0.00057 -0.00197 -0.00057
O8 -0.00090 0.00079 0.00100
O9 0.00071 -0.00282 -0.00018
O10 -0.00082 -0.00042 0.00092
O11 -0.01068 0.02381 -0.03559
O12 0.00074 -0.00025 -0.00224
O13 -0.00048 0.00159 0.00070
O14 0.00042 0.00127 0.00053
O15 0.00658 -0.10255 0.06810
O16 0.01036 -0.00091 -0.00149
O17 -0.00619 0.00713 0.00121
O18 0.00053 0.00118 0.00061
O19 0.00209 -0.01144 -0.00023
O20 -0.00062 0.00274 0.00170
O21 -0.00075 0.00036 -0.00253
O22 0.00261 0.00026 0.00245
O23 0.00575 0.00492 -0.00926
O24 0.00010 0.00176 0.00242
O25 -0.00574 -0.00698 0.00313
O26 -0.00129 0.00365 0.00049
O27 -0.00442 -0.00380 -0.00092
O28 0.00067 0.00306 0.00065
O29 0.00045 -0.00337 0.00104
O30 -0.00317 -0.00514 0.00225
O31 -0.00061 0.00243 0.00158
O32 -0.00154 0.00489 0.00409
O33 0.00068 -0.00177 -0.00198
O34 -0.00035 -0.00113 -0.00019
O35 0.00104 0.00023 0.00026
O36 0.00206 0.00599 -0.00171
Si1 0.00629 0.00784 -0.00026
Si2 -0.01550 0.07109 -0.05368
Si3 0.01591 -0.01338 0.00288
Si4 -0.00331 -0.00392 0.00224
Si5 0.00000 -0.00190 -0.00413
Si6 0.00057 -0.00178 -0.00192
Si7 0.00201 0.00365 0.00270
Si8 -0.00333 0.00327 0.00379
Si9 -0.00172 0.00334 -0.00043
Si10 0.00172 0.00203 -0.00184
Si11 -0.00048 -0.00487 -0.00194
Si12 -0.00009 -0.00667 -0.00276
Sr1 -0.00172 -0.00291 0.00308
Sr2 0.00207 0.01799 0.00671
Sr3 0.00008 -0.00045 0.00023
Sr4 0.00067 -0.00096 -0.00111
Cd1 -0.00094 0.00257 -0.00085
Cd2 0.00143 -0.00562 0.00066
Pb1 -0.00154 -0.00404 -0.00158
Pb2 0.00452 0.01453 -0.00114
Pb3 0.00011 -0.01062 -0.00367
Pb4 0.00206 0.00041 0.00411
Pb5 0.00216 0.00140 -0.00230
Pb6 0.00288 0.00843 0.00042

O15 moved by 0.00264 -0.01477 0.00001; energy -130441.210486
O1 -0.00026 0.00013 -0.00058
O2 -0.00074 -0.00028 -0.00023
O3 0.00434 0.00157 -0.00401
O4 0.00234 -0.00908 0.00190
O5 0.00617 0.01287 -0.01472
O6 -0.00057 -0.00180 -0.00020
O7 0.00002 0.00104 0.00064
O8 -0.00042 -0.00010 -0.00010
O9 0.00050 0.00242 -0.00108
O10 -0.00019 -0.00101 -0.00039
O11 0.01022 -0.02579 0.03372
O12 -0.00207 0.00021 0.00141
O13 0.00027 -0.00005 -0.00040
O14 -0.00126 -0.00124 -0.00026
O15 -0.00751 0.10094 -0.07063
O16 -0.00957 0.00144 0.00174
O17 0.00599 -0.00657 -0.00190
O18 0.00092 0.00024 -0.00037
O19 -0.00187 0.01085 -0.00146
O20 -0.00053 -0.00277 0.00084
O21 0.00124 -0.00116 0.00108
O22 -0.00276 -0.00092 -0.00263
O23 -0.00581 -0.00451 0.00895
O24 -0.00088 -0.00003 -0.00075
O25 0.00725 0.00637 -0.00305
O26 0.00134 -0.00303 -0.00027
O27 0.00514 0.00306 0.00071
O28 -0.00085 -0.00317 0.00070
O29 -0.00129 0.00120 0.00107
O30 0.00253 0.00406 -0.00152
O31 0.00122 -0.00233 0.00071
O32 0.00050 -0.00458 -0.00327
O33 -0.00090 0.00062 0.00171
O34 0.00047 0.00079 0.00021
O35 -0.00002 0.00039 -0.00013
O36 -0.00031 -0.00349 0.00004
Si1 -0.00563 -0.00440 -0.00141
Si2 0.01806 -0.07078 0.05775
Si3 -0.01831 0.01291 0.00031
Si4 0.00412 0.00402 -0.00177
Si5 -0.00033 -0.00032 0.00257
Si6 0.00033 -0.00032 -0.00041
Si7 0.00017 -0.00117 -0.00129
Si8 0.00352 -0.00370 0.00034
Si9 0.00021 -0.00259 0.00190
Si10 0.00070 0.00190 0.00067
Si11 0.00101 0.00307 0.00037
Si12 -0.00155 0.00640 -0.00200
Sr1 0.00186 0.00267 -0.00266
Sr2 -0.00137 -0.01650 -0.00548
Sr3 -0.00062 0.00023 -0.00129
Sr4 0.00020 0.00096 0.00149
Cd1 -0.00121 -0.00124 0.00082
Cd2 -0.00020 0.00419 -0.00022
Pb1 0.00152 0.00376 -0.00046
Pb2 -0.00609 -0.01289 0.00186
Pb3 0.00079 0.00890 0.00273
Pb4 -0.00147 -0.00047 -0.00250
Pb5 -0.00313 -0.00254 0.00143
Pb6 -0.00517 -0.00834 -0.00019

O15 moved by -0.00004 -0.00464 0.01427; energy -130441.207479
O1 -0.00051 -0.00046 0.00008
O2 -0.00100 0.00083 0.00266
O3 0.00411 0.00141 -0.00601
O4 0.00289 -0.00437 0.00014
O5 -0.03075 0.00873 0.04296
O6 0.00197 -0.00552 -0.00686
O7 0.00161 -0.00198 0.00682
O8 -0.00024 0.00029 0.00247
O9 0.00268 -0.00012 0.00455
O10 0.00024 0.00028 0.00251
O11 0.01412 -0.03577 0.02401
O12 -0.00273 -0.00256 -0.00089
O13 -0.00011 0.00016 0.00074
O14 0.00020 0.00061 -0.00183
O15 -0.01997 0.09090 -0.49060
O16 -0.00313 -0.00027 -0.00467
O17 0.00203 -0.00161 -0.00823
O18 0.00006 0.00174 0.00197
O19 0.03052 0.00272 0.01924
O20 -0.00178 -0.00164 -0.00041
O21 0.00171 -0.00213 0.00414
O22 0.00144 -0.00019 0.00092
O23 -0.01053 -0.00749 0.01936
O24 -0.00106 0.00244 0.00473
O25 0.00108 0.00510 -0.01229
O26 0.00057 -0.00069 -0.00268
O27 0.00666 -0.00186 -0.00231
O28 -0.00129 -0.00189 -0.00127
O29 -0.00102 0.00042 0.00211
O30 -0.00296 0.00366 0.00541
O31 -0.00058 -0.00021 -0.00035
O32 -0.00139 0.00232 0.00333
O33 -0.00243 0.00016 0.00592
O34 0.00059 -0.00077 0.00320
O35 0.00028 0.00087 0.00332
O36 0.00039 -0.00067 -0.00348
Si1 -0.02073 0.00558 0.01241
Si2 0.03169 -0.07474 0.36269
Si3 -0.01930 0.01467 0.01367
Si4 0.00346 0.00341 0.00421
Si5 -0.00066 -0.00274 -0.00498
Si6 -0.00005 -0.00229 -0.00311
Si7 -0.00023 0.00344 -0.00769
Si8 0.00642 -0.00414 -0.00310
Si9 -0.00269 -0.00230 -0.00301
Si10 0.00111 0.00117 -0.00768
Si11 0.00260 0.00187 0.00425
Si12 0.00014 0.00231 0.00038
Sr1 0.00211 0.00376 -0.00544
Sr2 0.00215 0.00402 0.01213
Sr3 -0.00085 0.00051 -0.00370
Sr4 0.00050 -0.00183 -0.00171
Cd1 0.00634 0.00527 -0.00881
Cd2 -0.00033 0.00232 0.00173
Pb1 0.00086 0.00233 -0.00286
Pb2 0.00330 -0.00578 0.01782
Pb3 -0.00078 -0.00571 0.00518
Pb4 -0.00352 0.00169 -0.00857
Pb5 0.00112 -0.00311 0.00369
Pb6 -0.00426 -0.00209 0.00382

O15 moved by 0.00004 0.00464 -0.01427; energy -130441.207272
O1 0.00176 -0.00011 -0.00240
O2 -0.00149 -0.00053 -0.00133
O3 -0.00346 -0.00214 0.00392
O4 -0.00315 0.00565 -0.00037
O5 0.03264 -0.00981 -0.04505
O6 -0.00257 0.00637 0.00784
O7 -0.00103 0.00107 -0.00677
O8 -0.00108 0.00039 -0.00159
O9 -0.00144 -0.00023 -0.00577
O10 -0.00125 -0.00171 -0.00200
O11 -0.01476 0.03418 -0.02570
O12 0.00140 0.00255 0.00010
O13 -0.00010 0.00137 -0.00046
O14 -0.00103 -0.00058 0.00211
O15 0.02553 -0.09859 0.53129
O16 0.00377 0.00076 0.00498
O17 -0.00215 0.00204 0.00759
O18 0.00138 -0.00033 -0.00173
O19 -0.03093 -0.00345 -0.02141
O20 0.00059 0.00163 0.00295
O21 -0.00125 0.00131 -0.00560
O22 -0.00165 -0.00045 -0.00115
O23 0.01045 0.00788 -0.01959
O24 0.00028 -0.00075 -0.00311
O25 0.00029 -0.00570 0.01241
O26 -0.00055 0.00134 0.00292
O27 -0.00597 0.00119 0.00214
O28 0.00110 0.00177 0.00264
O29 0.00019 -0.00255 -0.00001
O30 0.00229 -0.00470 -0.00466
O31 0.00117 0.00032 0.00267
O32 0.00037 -0.00209 -0.00258
O33 0.00219 -0.00130 -0.00618
O34 -0.00048 0.00046 -0.00319
O35 0.00074 -0.00023 -0.00320
O36 0.00135 0.00317 0.00186
Si1 0.02163 -0.00225 -0.01429
Si2 -0.03443 0.08303 -0.39939
Si3 0.01700 -0.01524 -0.01071
Si4 -0.00263 -0.00330 -0.00385
Si5 0.00033 0.00056 0.00350
Si6 0.00096 0.00020 0.00081
Si7 0.00240 -0.00094 0.00910
Si8 -0.00621 0.00369 0.00724
Si9 0.00115 0.00297 0.00450
Si10 0.00129 0.00275 0.00653
Si11 -0.00207 -0.00365 -0.00583
Si12 -0.00175 -0.00259 -0.00517
Sr1 -0.00198 -0.00405 0.00585
Sr2 -0.00173 -0.00352 -0.01195
Sr3 0.00030 -0.00075 0.00263
Sr4 0.00037 0.00187 0.00208
Cd1 -0.00858 -0.00402 0.00885
Cd2 0.00154 -0.00371 -0.00124
Pb1 -0.00086 -0.00256 0.00085
Pb2 -0.00491 0.00757 -0.01729
Pb3 0.00167 0.00389 -0.00622
Pb4 0.00412 -0.00176 0.01021
Pb5 -0.00212 0.00197 -0.00452
Pb6 0.00136 0.00166 -0.00324

O16 moved by 0.01500 0.00000 0.00000; energy -130441.210605
O1 0.00030 -0.00038 -0.00124
O2 0.00016 0.00033 0.00125
O3 -0.00046 -0.00269 -0.00256
O4 0.00146 0.00096 -0.00034
O5 -0.00003 0.00322 0.00204
O6 0.00117 0.00267 0.00048
O7 0.00047 -0.00028 0.00035
O8 -0.00169 0.00058 0.00122
O9 0.00028 0.00066 -0.00188
O10 0.00033 0.00007 0.00053
O11 0.00628 -0.00271 0.00195
O12 -0.01347 0.00057 -0.00076
O13 0.00063 0.00720 0.00455
O14 0.00010 0.00212 -0.00162
O15 0.01216 0.01160 0.00028
O16 -0.08454 -0.00262 0.01214
O17 0.00716 0.00083 -0.00340
O18 0.00106 0.00053 0.00112
O19 0.00469 -0.00003 -0.00047
O20 -0.00541 -0.00023 0.00130
O21 0.00124 -0.00032 -0.00015
O22 -0.00375 -0.00072 -0.00173
O23 0.00049 0.00035 -0.00099
O24 -0.00075 0.00090 0.00056
O25 0.00818 -0.00799 -0.00022
O26 0.00186 -0.00286 -0.00021
O27 0.00529 0.00041 -0.00186
O28 0.00376 0.02862 -0.00397
O29 -0.00158 -0.00192 0.00195
O30 0.01035 -0.00265 0.00350
O31 0.00053 -0.00241 0.00326
O32 0.00039 -0.00240 -0.00185
O33 -0.00020 -0.00082 -0.00030
O34 0.00014 -0.00062 0.00086
O35 -0.00002 0.00032 -0.00017
O36 0.00551 -0.03280 0.00594
Si1 -0.00560 0.00479 0.00564
Si2 -0.00625 -0.00388 -0.00709
Si3 -0.00991 0.00089 0.00321
Si4 0.05288 0.00981 -0.00959
Si5 -0.00121 -0.00145 0.00094
Si6 0.00009 -0.00112 -0.00513
Si7 0.00068 0.00005 0.00064
Si8 0.00010 0.00106 0.00215
Si9 0.00158 -0.00017 0.00148
Si10 0.00044 0.00148 -0.00338
Si11 0.00200 -0.00987 -0.00010
Si12 -0.00040 0.01050 -0.00347
Sr1 0.00007 0.00037 -0.00171
Sr2 0.00501 -0.00165 0.00138
Sr3 -0.00017 -0.00030 0.00052
Sr4 0.00131 0.00045 0.00014
Cd1 0.00082 0.00095 -0.00045
Cd2 -0.00207 -0.00119 0.00081
Pb1 0.00250 0.00036 -0.00050
Pb2 0.01018 -0.00335 -0.00099
Pb3 -0.00152 -0.00211 -0.00043
Pb4 -0.00009 -0.00019 0.00044
Pb5 -0.00669 -0.00298 -0.00536
Pb6 -0.00580 0.00007 0.00135

O16 moved by -0.01500 0.00000 0.00000; energy -130441.210588
O1 0.00095 -0.00019 -0.00107
O2 -0.00265 -0.00002 0.00010
O3 0.00111 0.00197 0.00037
O4 -0.00169 0.00026 0.00010
O5 0.00139 -0.00399 -0.00331
O6 -0.00180 -0.00184 0.00048
O7 0.00013 -0.00063 -0.00026
O8 0.00035 0.00011 -0.00032
O9 0.00094 -0.00105 0.00062
O10 -0.00132 -0.00150 0.00001
O11 -0.00673 0.00042 -0.00318
O12 0.01210 -0.00080 0.00024
O13 -0.00084 -0.00555 -0.00422
O14 -0.00095 -0.00212 0.00190
O15 -0.01264 -0.01308 -0.00056
O16 0.08641 0.00518 -0.01517
O17 -0.00730 -0.00032 0.00266
O18 0.00038 0.00088 -0.00085
O19 -0.00473 -0.00054 -0.00151
O20 0.00423 0.00019 0.00124
O21 -0.00069 -0.00049 -0.00129
O22 0.00356 0.00006 0.00149
O23 -0.00062 0.00006 0.00072
O24 -0.00002 0.00081 0.00109
O25 -0.00656 0.00722 0.00037
O26 -0.00182 0.00351 0.00044
O27 -0.00453 -0.00106 0.00162
O28 -0.00400 -0.02852 0.00530
O29 0.00072 -0.00024 0.00018
O30 -0.01090 0.00149 -0.00270
O31 0.00007 0.00247 -0.00094
O32 -0.00141 0.00270 0.00265
O33 -0.00005 -0.00031 0.00006
O34 -0.00002 0.00028 -0.00080
O35 0.00103 0.00029 0.00033
O36 -0.00369 0.03545 -0.00759
Si1 0.00645 -0.00144 -0.00733
Si2 0.00856 0.00553 0.01032
Si3 0.00747 -0.00144 -0.00008
Si4 -0.05229 -0.01233 0.01201
Si5 0.00086 -0.00076 -0.00249
Si6 0.00083 -0.00098 0.00276
Si7 0.00149 0.00242 0.00077
Si8 0.00014 -0.00151 0.00196
Si9 -0.00308 0.00086 -0.00003
Si10 0.00197 0.00244 0.00213
Si11 -0.00146 0.00820 -0.00148
Si12 -0.00121 -0.01061 -0.00132
Sr1 0.00000 -0.00062 0.00207
Sr2 -0.00562 0.00215 -0.00043
Sr3 -0.00030 0.00008 -0.00161
Sr4 -0.00043 -0.00039 0.00023
Cd1 -0.00302 0.00025 0.00043
Cd2 0.00327 -0.00026 -0.00030
Pb1 -0.00250 -0.00060 -0.00150
Pb2 -0.01209 0.00552 0.00174
Pb3 0.00239 0.00036 -0.00057
Pb4 0.00067 0.00011 0.00117
Pb5 0.00598 0.00181 0.00466
Pb6 0.00360 0.00008 -0.00130

O16 moved by -0.00264 0.01477 -0.00001; energy -130441.207693
O1 0.00031 -0.00007 -0.00302
O2 -0.00139 0.00081 0.00127
O3 -0.00563 -0.00329 0.00539
O4 -0.00007 0.00235 -0.00051
O5 0.00824 -0.00372 0.00607
O6 0.00367 0.00609 0.00247
O7 -0.00002 -0.00168 -0.00141
O8 -0.00008 0.00072 0.00130
O9 0.00054 -0.00204 -0.00210
O10 -0.00064 -0.00022 0.00036
O11 -0.00183 -0.00712 -0.00139
O12 0.00205 0.00049 -0.02338
O13 -0.00011 -0.00069 -0.00053
O14 0.00097 0.00628 -0.00337
O15 0.00947 -0.00178 -0.00041
O16 0.01069 -0.48110 0.20349
O17 -0.00168 -0.00087 0.00054
O18 0.00084 0.00119 -0.00006
O19 -0.00034 -0.00153 0.00077
O20 -0.00502 0.01475 0.00240
O21 -0.00036 0.00028 -0.00247
O22 0.00087 -0.00265 0.00304
O23 0.00084 0.00124 -0.00187
O24 -0.00079 0.00162 0.00249
O25 -0.00983 -0.00073 -0.00124
O26 0.00088 0.01824 0.00050
O27 -0.00011 -0.00622 0.00005
O28 0.02341 0.04331 -0.00796
O29 -0.00046 -0.00289 0.00021
O30 -0.00082 -0.00212 0.00163
O31 -0.00137 0.01073 -0.00135
O32 -0.00131 0.00149 0.00148
O33 0.00034 -0.00205 -0.00154
O34 0.00010 -0.00109 -0.00048
O35 0.00041 0.00063 -0.00113
O36 -0.02807 0.06701 -0.01521
Si1 0.00654 0.00921 -0.00455
Si2 -0.00409 0.01062 0.00013
Si3 0.00050 0.00297 0.00351
Si4 -0.00230 0.30245 -0.17107
Si5 0.00006 -0.00220 -0.00210
Si6 0.00004 -0.00226 -0.00099
Si7 0.00050 0.00205 0.00336
Si8 0.00104 0.00057 0.00450
Si9 -0.00070 0.00491 0.00286
Si10 0.00134 0.00187 -0.00116
Si11 0.00068 -0.02454 -0.00047
Si12 0.00533 -0.03771 -0.00146
Sr1 0.00379 -0.00096 0.00432
Sr2 0.00355 0.01148 -0.00325
Sr3 -0.00407 -0.00020 0.00333
Sr4 0.00169 -0.00424 -0.00198
Cd1 -0.00097 0.00733 -0.00210
Cd2 -0.00042 -0.00304 0.00032
Pb1 -0.00040 -0.00307 -0.00427
Pb2 -0.00643 0.06817 0.00616
Pb3 -0.00403 -0.00652 -0.00205
Pb4 0.00012 0.00086 0.00099
Pb5 -0.00479 0.01014 -0.00256
Pb6 -0.00062 -0.00324 0.00449

O16 moved by 0.00264 -0.01477 0.00001; energy -130441.207766
O1 0.00094 -0.00048 0.00074
O2 -0.00111 -0.00051 0.00006
O3 0.00641 0.00267 -0.00764
O4 -0.00018 -0.00121 0.00028
O5 -0.00703 0.00310 -0.00737
O6 -0.00427 -0.00519 -0.00145
O7 0.00059 0.00078 0.00147
O8 -0.00122 -0.00005 -0.00044
O9 0.00066 0.00169 0.00083
O10 -0.00038 -0.00125 0.00013
O11 0.00148 0.00481 0.00027
O12 -0.00333 -0.00092 0.02285
O13 -0.00009 0.00215 0.00078
O14 -0.00180 -0.00627 0.00360
O15 -0.00978 0.00068 0.00011
O16 -0.01168 0.46517 -0.18339
O17 0.00151 0.00128 -0.00115
O18 0.00061 0.00020 0.00027
O19 0.00031 0.00099 -0.00272
O20 0.00400 -0.01486 0.00015
O21 0.00089 -0.00108 0.00103
O22 -0.00106 0.00196 -0.00335
O23 -0.00094 -0.00081 0.00159
O24 -0.00001 0.00007 -0.00088
O25 0.01147 0.00015 0.00139
O26 -0.00104 -0.01770 -0.00019
O27 0.00082 0.00558 -0.00023
O28 -0.02310 -0.04308 0.00906
O29 -0.00038 0.00078 0.00190
O30 0.00013 0.00113 -0.00102
O31 0.00196 -0.01068 0.00352
O32 0.00028 -0.00128 -0.00071
O33 -0.00058 0.00093 0.00129
O34 0.00002 0.00079 0.00047
O35 0.00060 -0.00002 0.00124
O36 0.02900 -0.06331 0.01316
Si1 -0.00570 -0.00604 0.00276
Si2 0.00634 -0.00919 0.00291
Si3 -0.00294 -0.00339 -0.00043
Si4 0.00497 -0.28038 0.15330
Si5 -0.00038 0.00004 0.00061
Si6 0.00086 0.00020 -0.00127
Si7 0.00171 0.00039 -0.00196
Si8 -0.00083 -0.00106 -0.00039
Si9 -0.00081 -0.00427 -0.00136
Si10 0.00107 0.00207 0.00011
Si11 -0.00025 0.02280 -0.00110
Si12 -0.00697 0.03761 -0.00331
Sr1 -0.00370 0.00076 -0.00389
Sr2 -0.00324 -0.01118 0.00344
Sr3 0.00358 0.00000 -0.00438
Sr4 -0.00085 0.00430 0.00246
Cd1 -0.00123 -0.00616 0.00211
Cd2 0.00168 0.00168 0.00008
Pb1 0.00038 0.00287 0.00222
Pb2 0.00484 -0.07308 -0.00651
Pb3 0.00501 0.00480 0.00110
Pb4 0.00046 -0.00095 0.00063
Pb5 0.00395 -0.01128 0.00171
Pb6 -0.00161 0.00326 -0.00447

O16 moved by -0.00004 -0.00464 0.01427; energy -130441.208546
O1 0.00070 -0.00075 0.00017
O2 -0.00095 0.00044 0.00167
O3 0.00127 0.00482 -0.00437
O4 -0.00031 -0.00024 -0.00140
O5 0.00065 0.00631 -0.00373
O6 -0.00278 -0.00299 -0.00194
O7 0.00145 -0.00021 0.00410
O8 -0.00104 0.00080 0.00197
O9 0.00048 -0.00260 0.00267
O10 -0.00016 -0.00084 0.00216
O11 0.00334 0.00072 -0.00210
O12 -0.00131 -0.02793 0.04205
O13 0.00015 0.00530 0.00296
O14 -0.00160 -0.00350 0.00099
O15 -0.00537 -0.00275 -0.00553
O16 0.01462 0.32570 -0.26813
O17 0.00225 0.00272 -0.00808
O18 0.00052 0.00032 0.00211
O19 -0.00004 0.00076 -0.00275
O20 0.00138 -0.00655 0.00047
O21 0.00037 -0.00067 0.00072
O22 0.00094 0.00304 0.01117
O23 -0.00014 0.00020 0.00166
O24 -0.00012 0.00168 0.00244
O25 0.00363 -0.00049 -0.00393
O26 0.00060 -0.00592 -0.00061
O27 -0.00233 0.00170 -0.00151
O28 -0.01067 -0.02212 -0.00425
O29 0.00008 -0.00284 0.00335
O30 0.00154 -0.00420 0.00570
O31 0.00149 -0.00512 0.00131
O32 -0.00060 0.00217 0.00194
O33 -0.00151 0.00004 0.00385
O34 -0.00002 -0.00089 0.00316
O35 0.00062 -0.00230 0.00687
O36 0.01237 -0.02384 -0.00571
Si1 0.00217 -0.00443 0.00349
Si2 -0.00178 -0.00558 0.00741
Si3 -0.00121 0.00162 0.00818
Si4 -0.00765 -0.24400 0.21754
Si5 -0.00030 -0.00161 -0.00319
Si6 0.00009 -0.00101 -0.00434
Si7 0.00177 0.00402 -0.00334
Si8 -0.00047 0.00165 -0.00205
Si9 -0.00153 0.00422 -0.00895
Si10 0.00146 0.00251 -0.00681
Si11 0.00164 0.01139 -0.00010
Si12 -0.00414 0.01577 -0.00272
Sr1 -0.00678 0.00301 -0.00558
Sr2 -0.00431 -0.00268 0.00992
Sr3 0.00662 0.00270 -0.00633
Sr4 0.00001 0.00188 -0.00108
Cd1 -0.00111 -0.00779 -0.00632
Cd2 0.00069 -0.00193 0.00184
Pb1 0.00017 -0.00397 -0.00120
Pb2 -0.00083 -0.01295 0.00961
Pb3 0.00201 0.00103 0.00067
Pb4 0.00017 -0.00104 -0.00081
Pb5 -0.00534 -0.00646 0.00486
Pb6 -0.00077 0.00374 -0.00011

O16 moved by 0.00004 0.00464 -0.01427; energy -130441.208448
O1 0.00054 0.00017 -0.00250
O2 -0.00154 -0.00013 -0.00033
O3 -0.00056 -0.00551 0.00222
O4 0.00008 0.00145 0.00119
O5 0.00064 -0.00706 0.00253
O6 0.00216 0.00386 0.00293
O7 -0.00089 -0.00072 -0.00407
O8 -0.00028 -0.00011 -0.00108
O9 0.00072 0.00220 -0.00393
O10 -0.00086 -0.00059 -0.00165
O11 -0.00373 -0.00307 0.00098
O12 -0.00001 0.02873 -0.04406
O13 -0.00036 -0.00376 -0.00267
O14 0.00077 0.00353 -0.00068
O15 0.00518 0.00159 0.00520
O16 -0.01425 -0.34995 0.28061
O17 -0.00236 -0.00223 0.00736
O18 0.00093 0.00110 -0.00188
O19 0.00000 -0.00134 0.00082
O20 -0.00255 0.00652 0.00209
O21 0.00015 -0.00013 -0.00221
O22 -0.00113 -0.00357 -0.01121
O23 0.00005 0.00022 -0.00198
O24 -0.00067 0.00003 -0.00081
O25 -0.00223 -0.00008 0.00404
O26 -0.00058 0.00660 0.00086
O27 0.00308 -0.00239 0.00134
O28 0.01049 0.02195 0.00578
O29 -0.00090 0.00069 -0.00125
O30 -0.00216 0.00312 -0.00502
O31 -0.00090 0.00520 0.00103
O32 -0.00043 -0.00190 -0.00117
O33 0.00130 -0.00119 -0.00414
O34 0.00014 0.00057 -0.00315
O35 0.00039 0.00294 -0.00677
O36 -0.01065 0.02626 0.00429
Si1 -0.00132 0.00776 -0.00532
Si2 0.00404 0.00717 -0.00437
Si3 -0.00125 -0.00210 -0.00507
Si4 0.00929 0.26763 -0.22902
Si5 -0.00002 -0.00058 0.00168
Si6 0.00081 -0.00108 0.00205
Si7 0.00042 -0.00151 0.00481
Si8 0.00069 -0.00209 0.00622
Si9 0.00001 -0.00349 0.01042
Si10 0.00095 0.00141 0.00570
Si11 -0.00111 -0.01314 -0.00150
Si12 0.00255 -0.01596 -0.00211
Sr1 0.00700 -0.00330 0.00599
Sr2 0.00425 0.00310 -0.00951
Sr3 -0.00724 -0.00297 0.00529
Sr4 0.00086 -0.00186 0.00145
Cd1 -0.00109 0.00915 0.00638
Cd2 0.00052 0.00050 -0.00135
Pb1 -0.00018 0.00369 -0.00080
Pb2 -0.00101 0.01489 -0.00892
Pb3 -0.00112 -0.00280 -0.00169
Pb4 0.00042 0.00097 0.00244
Pb5 0.00443 0.00531 -0.00563
Pb6 -0.00144 -0.00368 0.00023

O17 moved by 0.01500 0.00000 0.00000; energy -130441.210393
O1 0.00188 0.00055 -0.00097
O2 -0.00315 -0.00011 0.00043
O3 0.00239 0.00165 -0.00063
O4 -0.01266 0.00202 -0.00338
O5 0.00363 -0.00295 -0.00094
O6 -0.00087 -0.00237 0.00106
O7 0.00047 -0.00069 -0.00092
O8 0.00009 -0.00022 -0.00056
O9 0.00253 -0.00030 0.00070
O10 -0.00120 -0.00155 0.00042
O11 0.00501 -0.01941 -0.02682
O12 0.00250 -0.00026 -0.00064
O13 -0.00191 -0.00262 -0.00324
O14 -0.00099 -0.00109 0.00093
O15 0.00056 -0.00667 0.00005
O16 0.00763 -0.00004 0.00244
O17 -0.11250 -0.00365 0.00329
O18 -0.00054 0.00081 -0.00127
O19 -0.00576 -0.00103 -0.00102
O20 0.00279 0.00045 0.00143
O21 -0.00032 -0.00002 -0.00073
O22 0.01156 -0.00139 -0.00276
O23 -0.00110 0.00072 0.00018
O24 0.00065 0.00108 0.00175
O25 0.00034 0.00350 0.00231
O26 0.00071 0.00481 -0.00106
O27 0.00101 0.01335 0.02019
O28 0.01168 -0.00250 0.00396
O29 0.00206 0.00350 -0.00354
O30 -0.00734 -0.00135 0.00094
O31 0.00074 0.00152 -0.00058
O32 0.00042 0.00248 0.00682
O33 -0.00006 0.00048 -0.00051
O34 -0.00065 -0.00002 -0.00065
O35 0.00154 0.00046 -0.00150
O36 0.01514 0.00438 -0.00532
Si1 0.00277 -0.00815 -0.00111
Si2 0.00150 0.01564 0.00146
Si3 0.05750 0.00237 0.01121
Si4 -0.01337 0.00195 0.00003
Si5 0.00101 -0.00053 -0.00448
Si6 0.00203 0.00007 0.00269
Si7 0.00033 0.00143 0.00121
Si8 0.00055 -0.00475 0.00225
Si9 -0.00574 -0.00122 0.00353
Si10 0.00366 0.00175 0.00074
Si11 -0.00223 0.00531 -0.00214
Si12 -0.00510 -0.00796 -0.00030
Sr1 -0.00125 -0.00178 0.00348
Sr2 0.00944 -0.00352 0.00033
Sr3 -0.00018 0.00119 -0.00086
Sr4 -0.00036 -0.00021 0.00086
Cd1 -0.00309 0.00042 0.00068
Cd2 0.00762 -0.00326 -0.00239
Pb1 -0.00353 0.00136 -0.00131
Pb2 -0.00574 -0.00072 -0.00045
Pb3 0.00334 -0.00152 0.00000
Pb4 0.00191 0.00029 0.00145
Pb5 0.02023 0.00794 -0.00581
Pb6 0.00246 0.00043 -0.00087

O17 moved by -0.01500 0.00000 0.00000; energy -130441.210392
O1 -0.00064 -0.00113 -0.00134
O2 0.00066 0.00042 0.00092
O3 -0.00168 -0.00232 -0.00154
O4 0.01240 -0.00100 0.00352
O5 -0.00236 0.00220 -0.00029
O6 0.00029 0.00324 -0.00008
O7 0.00010 -0.00022 0.00099
O8 -0.00141 0.00092 0.00146
O9 -0.00133 -0.00013 -0.00195
O10 0.00018 0.00011 0.00012
O11 -0.00551 0.01701 0.02549
O12 -0.00384 0.00023 -0.00022
O13 0.00171 0.00421 0.00355
O14 0.00020 0.00112 -0.00067
O15 -0.00084 0.00545 -0.00040
O16 -0.00682 0.00061 -0.00223
O17 0.11277 0.00552 -0.00932
O18 0.00201 0.00060 0.00154
O19 0.00571 0.00049 -0.00092
O20 -0.00395 -0.00045 0.00110
O21 0.00084 -0.00080 -0.00073
O22 -0.01179 0.00079 0.00263
O23 0.00101 -0.00030 -0.00046
O24 -0.00144 0.00063 -0.00009
O25 0.00114 -0.00408 -0.00224
O26 -0.00076 -0.00416 0.00129
O27 -0.00016 -0.01405 -0.02051
O28 -0.01203 0.00250 -0.00269
O29 -0.00292 -0.00574 0.00573
O30 0.00677 0.00026 -0.00025
O31 -0.00018 -0.00142 0.00287
O32 -0.00145 -0.00218 -0.00601
O33 -0.00016 -0.00162 0.00028
O34 0.00077 -0.00030 0.00071
O35 -0.00054 0.00016 0.00167
O36 -0.01322 -0.00178 0.00358
Si1 -0.00198 0.01129 -0.00064
Si2 0.00087 -0.01420 0.00169
Si3 -0.05996 -0.00257 -0.00463
Si4 0.01420 -0.00184 0.00051
Si5 -0.00133 -0.00167 0.00295
Si6 -0.00113 -0.00218 -0.00502
Si7 0.00189 0.00108 0.00022
Si8 -0.00035 0.00436 0.00187
Si9 0.00427 0.00196 -0.00213
Si10 -0.00127 0.00220 -0.00195
Si11 0.00267 -0.00719 0.00059
Si12 0.00356 0.00761 -0.00445
Sr1 0.00147 0.00154 -0.00312
Sr2 -0.00794 0.00325 0.00059
Sr3 -0.00045 -0.00142 -0.00026
Sr4 0.00122 0.00025 -0.00050
Cd1 0.00090 0.00085 -0.00067
Cd2 -0.00640 0.00181 0.00291
Pb1 0.00352 -0.00166 -0.00072
Pb2 0.00394 0.00253 0.00112
Pb3 -0.00244 -0.00010 -0.00098
Pb4 -0.00133 -0.00038 0.00015
Pb5 -0.02274 -0.00995 0.00601
Pb6 -0.00468 -0.00034 0.00099

O17 moved by -0.00264 0.01477 -0.00001; energy -130441.210572
O1 0.00099 0.00063 -0.00069
O2 -0.00129 0.00035 0.00144
O3 0.00175 0.00146 0.00009
O4 0.00241 0.00199 -0.02822
O5 -0.00135 0.00275 0.00068
O6 -0.00612 0.00868 -0.00123
O7 0.00046 -0.00039 0.00080
O8 -0.00121 0.00089 0.00192
O9 0.00064 0.00131 -0.00156
O10 -0.00078 -0.00219 -0.00034
O11 -0.01077 0.00206 0.02314
O12 -0.00124 -0.00226 -0.00095
O13 -0.00552 -0.00437 0.00610
O14 -0.00191 0.00026 -0.00186
O15 -0.00356 0.00667 -0.00007
O16 -0.00031 -0.00060 0.00197
O17 0.01505 -0.08799 -0.04324
O18 0.00111 -0.00095 -0.00044
O19 0.00054 0.00301 0.00013
O20 -0.00103 0.00046 0.00130
O21 -0.00049 0.00222 0.00060
O22 0.00061 -0.00204 -0.00400
O23 0.00032 0.00085 -0.00025
O24 0.00001 0.00151 0.00216
O25 0.00393 0.00313 -0.00155
O26 0.00685 0.00681 -0.00408
O27 0.00914 -0.00190 0.01555
O28 -0.00618 -0.00331 -0.00071
O29 -0.00031 -0.00002 0.00015
O30 0.00140 0.00129 -0.00568
O31 0.00203 -0.00002 -0.00082
O32 0.00331 -0.00329 0.00518
O33 -0.00007 -0.00066 0.00017
O34 0.00008 -0.00060 -0.00260
O35 0.00043 0.00030 -0.00148
O36 0.00256 -0.00306 -0.00138
Si1 -0.00283 -0.00668 -0.00343
Si2 0.00482 -0.01213 -0.00165
Si3 -0.01117 0.06772 0.04493
Si4 0.00276 0.00777 0.00162
Si5 -0.00002 -0.00008 -0.00362
Si6 0.00010 0.00017 -0.00437
Si7 0.00008 -0.00095 -0.00008
Si8 -0.00008 -0.00150 0.00199
Si9 -0.00065 -0.00109 0.00344
Si10 0.00116 0.00393 0.00417
Si11 0.00627 -0.00131 0.00198
Si12 -0.00699 0.00212 0.00020
Sr1 -0.00160 0.00335 0.00080
Sr2 -0.00524 0.01127 -0.00111
Sr3 0.00158 0.00300 0.00088
Sr4 0.00049 -0.00124 0.00079
Cd1 -0.00096 0.00041 -0.00134
Cd2 -0.00027 -0.00204 -0.00716
Pb1 -0.00009 0.00138 -0.00161
Pb2 -0.00087 -0.00273 0.00022
Pb3 0.00042 -0.01049 0.00301
Pb4 0.00057 -0.00058 -0.00094
Pb5 0.00201 0.01535 -0.00080
Pb6 -0.00093 -0.00858 0.00186

O17 moved by 0.00264 -0.01477 0.00001; energy -130441.210574
O1 0.00025 -0.00119 -0.00161
O2 -0.00120 -0.00004 -0.00009
O3 -0.00104 -0.00212 -0.00228
O4 -0.00260 -0.00091 0.02786
O5 0.00264 -0.00348 -0.00193
O6 0.00540 -0.00767 0.00215
O7 0.00011 -0.00051 -0.00074
O8 -0.00012 -0.00020 -0.00103
O9 0.00057 -0.00169 0.00029
O10 -0.00023 0.00074 0.00086
O11 0.01048 -0.00418 -0.02449
O12 -0.00010 0.00225 0.00013
O13 0.00525 0.00589 -0.00572
O14 0.00108 -0.00025 0.00210
O15 0.00340 -0.00797 -0.00027
O16 0.00110 0.00123 -0.00172
O17 -0.01559 0.08646 0.03898
O18 0.00034 0.00235 0.00068
O19 -0.00060 -0.00352 -0.00210
O20 -0.00013 -0.00052 0.00123
O21 0.00103 -0.00303 -0.00205
O22 -0.00077 0.00138 0.00381
O23 -0.00043 -0.00043 -0.00002
O24 -0.00079 0.00019 -0.00052
O25 -0.00255 -0.00377 0.00165
O26 -0.00674 -0.00608 0.00424
O27 -0.00843 0.00150 -0.01571
O28 0.00597 0.00318 0.00204
O29 -0.00053 -0.00211 0.00194
O30 -0.00204 -0.00238 0.00647
O31 -0.00144 0.00009 0.00310
O32 -0.00430 0.00352 -0.00437
O33 -0.00016 -0.00046 -0.00042
O34 0.00003 0.00028 0.00264
O35 0.00058 0.00032 0.00160
O36 -0.00088 0.00554 -0.00026
Si1 0.00367 0.00983 0.00179
Si2 -0.00250 0.01360 0.00490
Si3 0.00858 -0.06714 -0.03886
Si4 -0.00190 -0.00775 -0.00115
Si5 -0.00031 -0.00211 0.00209
Si6 0.00080 -0.00225 0.00203
Si7 0.00210 0.00341 0.00150
Si8 0.00031 0.00102 0.00214
Si9 -0.00086 0.00181 -0.00196
Si10 0.00125 0.00000 -0.00534
Si11 -0.00569 -0.00042 -0.00351
Si12 0.00535 -0.00229 -0.00495
Sr1 0.00177 -0.00359 -0.00042
Sr2 0.00606 -0.01108 0.00155
Sr3 -0.00216 -0.00322 -0.00197
Sr4 0.00038 0.00128 -0.00040
Cd1 -0.00124 0.00086 0.00136
Cd2 0.00151 0.00127 0.00801
Pb1 0.00009 -0.00163 -0.00042
Pb2 -0.00096 0.00448 0.00043
Pb3 0.00047 0.00878 -0.00392
Pb4 0.00002 0.00049 0.00254
Pb5 -0.00299 -0.01638 -0.00003
Pb6 -0.00126 0.00867 -0.00182

O17 moved by -0.00004 -0.00464 0.01427; energy -130441.207660
O1 0.00029 -0.00086 -0.00044
O2 -0.00115 0.00099 0.00345
O3 0.00306 0.00341 -0.00200
O4 -0.00039 -0.02221 0.04419
O5 -0.00337 0.00193 -0.00167
O6 -0.00004 -0.00140 -0.00496
O7 -0.00007 -0.00017 0.00344
O8 -0.00156 0.00151 0.00450
O9 0.00014 -0.00339 0.00146
O10 -0.00032 -0.00178 0.00415
O11 -0.01518 0.02182 0.01582
O12 -0.00083 0.00065 -0.00127
O13 -0.00336 0.00321 0.00765
O14 0.00209 -0.00152 -0.00052
O15 0.00011 -0.00118 -0.00765
O16 -0.00270 0.00091 -0.00823
O17 0.00767 -0.00747 -0.49807
O18 0.00092 -0.00027 0.00445
O19 0.00096 0.00459 -0.00254
O20 -0.00090 -0.00094 -0.00026
O21 -0.00038 0.00004 0.00040
O22 -0.00502 0.00121 0.00774
O23 0.00139 0.00038 0.00101
O24 0.00040 0.00198 0.00496
O25 0.00167 -0.00131 -0.00913
O26 -0.00051 -0.00043 -0.00450
O27 0.01407 0.02242 0.01563
O28 0.00286 0.00135 -0.00290
O29 -0.00153 -0.00622 0.00611
O30 -0.00068 -0.00807 0.01221
O31 -0.00222 -0.00190 0.00077
O32 0.00311 0.00306 0.00813
O33 0.00043 -0.00067 0.00365
O34 0.00015 -0.00163 0.00786
O35 0.00022 -0.00094 0.00563
O36 -0.00306 0.00221 -0.00362
Si1 -0.00476 -0.01710 0.00935
Si2 0.00546 -0.01653 0.01107
Si3 -0.00444 0.01326 0.37889
Si4 0.00115 -0.00609 0.00585
Si5 0.00074 -0.00105 -0.00805
Si6 -0.00050 -0.00139 -0.00928
Si7 0.00204 0.00364 -0.00212
Si8 -0.00096 0.00422 -0.00107
Si9 0.00104 0.00513 -0.00787
Si10 0.00063 0.00373 -0.01273
Si11 -0.00168 0.00137 0.00274
Si12 0.00214 0.00284 0.00046
Sr1 0.00646 0.00137 -0.00778
Sr2 0.00662 -0.00535 0.01356
Sr3 -0.00670 0.00122 -0.00864
Sr4 0.00035 0.00066 -0.00370
Cd1 -0.00073 -0.00058 -0.00328
Cd2 0.00005 -0.00833 0.00663
Pb1 -0.00009 -0.00517 -0.00210
Pb2 0.00066 0.00412 0.00428
Pb3 0.00048 0.01405 0.00259
Pb4 -0.00015 -0.00192 -0.00346
Pb5 -0.00216 -0.00620 0.01532
Pb6 -0.00189 0.00478 0.00392

O17 moved by 0.00004 0.00464 -0.01427; energy -130441.207511
O1 0.00095 0.00029 -0.00188
O2 -0.00133 -0.00067 -0.00211
O3 -0.00238 -0.00413 -0.00015
O4 0.00016 0.02395 -0.04562
O5 0.00469 -0.00268 0.00044
O6 -0.00055 0.00221 0.00600
O7 0.00065 -0.00075 -0.00340
O8 0.00023 -0.00082 -0.00361
O9 0.00107 0.00302 -0.00275
O10 -0.00068 0.00035 -0.00365
O11 0.01494 -0.02442 -0.01702
O12 -0.00051 -0.00065 0.00048
O13 0.00305 -0.00163 -0.00729
O14 -0.00295 0.00156 0.00083
O15 -0.00039 0.00000 0.00738
O16 0.00346 -0.00030 0.00846
O17 -0.00782 0.01530 0.53359
O18 0.00051 0.00170 -0.00422
O19 -0.00102 -0.00516 0.00061
O20 -0.00026 0.00089 0.00281
O21 0.00091 -0.00086 -0.00188
O22 0.00483 -0.00185 -0.00793
O23 -0.00150 0.00004 -0.00131
O24 -0.00119 -0.00027 -0.00332
O25 -0.00019 0.00073 0.00929
O26 0.00049 0.00101 0.00480
O27 -0.01348 -0.02335 -0.01588
O28 -0.00297 -0.00146 0.00431
O29 0.00069 0.00409 -0.00402
O30 0.00003 0.00682 -0.01130
O31 0.00284 0.00200 0.00156
O32 -0.00407 -0.00276 -0.00732
O33 -0.00066 -0.00048 -0.00392
O34 -0.00003 0.00128 -0.00784
O35 0.00079 0.00156 -0.00553
O36 0.00474 0.00028 0.00205
Si1 0.00559 0.02042 -0.01120
Si2 -0.00312 0.01810 -0.00803
Si3 0.00234 -0.02017 -0.41201
Si4 -0.00030 0.00605 -0.00542
Si5 -0.00107 -0.00116 0.00655
Si6 0.00140 -0.00070 0.00698
Si7 0.00015 -0.00117 0.00358
Si8 0.00119 -0.00469 0.00522
Si9 -0.00255 -0.00442 0.00937
Si10 0.00179 0.00015 0.01159
Si11 0.00219 -0.00313 -0.00439
Si12 -0.00374 -0.00306 -0.00531
Sr1 -0.00637 -0.00161 0.00821
Sr2 -0.00554 0.00538 -0.01313
Sr3 0.00621 -0.00144 0.00761
Sr4 0.00052 -0.00063 0.00409
Cd1 -0.00147 0.00185 0.00331
Cd2 0.00116 0.00697 -0.00604
Pb1 0.00009 0.00492 0.00009
Pb2 -0.00248 -0.00233 -0.00367
Pb3 0.00040 -0.01595 -0.00367
Pb4 0.00074 0.00186 0.00510
Pb5 0.00021 0.00464 -0.01562
Pb6 -0.00032 -0.00470 -0.00381

O18 moved by 0.01500 0.00000 0.00000; energy -130441.208898
O1 0.00247 0.00075 -0.00143
O2 -0.00269 0.02188 0.00020
O3 0.00084 -0.00101 -0.00186
O4 -0.00093 0.00051 0.00068
O5 0.00098 -0.00028 -0.00037
O6 -0.00082 -0.00178 -0.00026
O7 0.00089 -0.00058 -0.00008
O8 0.01180 -0.03629 0.00185
O9 0.00438 0.00044 0.00002
O10 0.05535 0.00659 -0.00226
O11 -0.00042 -0.00126 -0.00038
O12 0.00054 0.00037 -0.00074
O13 -0.01075 -0.00719 0.01048
O14 -0.00079 0.00018 -0.00323
O15 0.00015 -0.00076 -0.00089
O16 0.00073 0.00048 -0.00003
O17 -0.00135 0.00041 -0.00007
O18 -0.31507 0.15560 0.05181
O19 -0.00080 -0.00056 -0.00131
O20 0.00003 -0.00013 0.00123
O21 0.00048 -0.00069 -0.00110
O22 0.00638 -0.00032 0.00335
O23 -0.00193 -0.00061 0.00021
O24 0.00564 0.00543 0.00141
O25 0.00004 0.00084 -0.00013
O26 0.00047 0.00036 -0.00003
O27 -0.00023 -0.00024 -0.00050
O28 -0.00007 0.00042 0.00024
O29 0.00210 0.00854 0.00442
O30 0.00371 -0.01319 -0.02027
O31 0.00150 0.00057 0.00165
O32 0.00165 0.00441 -0.00487
O33 -0.00081 0.00031 -0.00032
O34 0.00449 -0.02515 0.00360
O35 0.01340 0.00433 -0.00106
O36 0.00129 0.00132 -0.00086
Si1 0.00089 0.00199 -0.00006
Si2 0.00182 0.00080 0.00222
Si3 -0.00058 0.00029 0.00104
Si4 -0.00016 -0.00034 0.00056
Si5 -0.00712 -0.02415 0.00648
Si6 0.05689 -0.01062 -0.00272
Si7 -0.00149 0.00129 0.00144
Si8 0.00183 -0.00452 0.00302
Si9 -0.01415 -0.00548 -0.00422
Si10 0.18856 -0.09056 -0.04482
Si11 0.00090 -0.00090 0.00135
Si12 -0.00172 -0.00014 -0.00275
Sr1 -0.00510 0.00209 -0.00319
Sr2 -0.00385 -0.00090 0.00305
Sr3 0.00485 -0.00490 0.00146
Sr4 -0.00789 0.00134 0.00480
Cd1 -0.00248 -0.00027 -0.00053
Cd2 0.00320 -0.00017 0.00033
Pb1 -0.00846 0.00184 -0.00478
Pb2 -0.00174 0.00086 0.00025
Pb3 0.00226 -0.00089 -0.00131
Pb4 0.00510 0.00992 0.00120
Pb5 0.00588 -0.00460 -0.00415
Pb6 -0.00004 0.00433 0.00227

O18 moved by -0.01500 0.00000 0.00000; energy -130441.208949
O1 -0.00123 -0.00133 -0.00089
O2 -0.00011 -0.02152 0.00125
O3 -0.00015 0.00031 -0.00030
O4 0.00068 0.00069 -0.00089
O5 0.00033 -0.00048 -0.00086
O6 0.00021 0.00263 0.00127
O7 -0.00031 -0.00036 0.00013
O8 -0.01313 0.03741 -0.00089
O9 -0.00319 -0.00086 -0.00132
O10 -0.05431 -0.00786 0.00282
O11 0.00003 -0.00107 -0.00076
O12 -0.00187 -0.00039 -0.00008
O13 0.01066 0.00848 -0.00993
O14 -0.00003 -0.00014 0.00352
O15 -0.00040 -0.00047 0.00060
O16 0.00006 0.00012 0.00029
O17 0.00121 0.00008 -0.00060
O18 0.30201 -0.14062 -0.04741
O19 0.00075 -0.00001 -0.00064
O20 -0.00118 0.00009 0.00131
O21 0.00004 -0.00014 -0.00037
O22 -0.00663 -0.00029 -0.00365
O23 0.00183 0.00102 -0.00051
O24 -0.00643 -0.00365 0.00022
O25 0.00140 -0.00143 0.00028
O26 -0.00049 0.00028 0.00027
O27 0.00097 -0.00043 0.00031
O28 -0.00009 -0.00049 0.00113
O29 -0.00294 -0.01081 -0.00237
O30 -0.00439 0.01197 0.02071
O31 -0.00091 -0.00047 0.00068
O32 -0.00272 -0.00407 0.00560
O33 0.00058 -0.00145 0.00005
O34 -0.00434 0.02445 -0.00350
O35 -0.01255 -0.00381 0.00124
O36 0.00044 0.00120 -0.00078
Si1 -0.00005 0.00134 -0.00172
Si2 0.00051 0.00079 0.00090
Si3 -0.00186 -0.00078 0.00206
Si4 0.00101 0.00037 -0.00011
Si5 0.00707 0.02151 -0.00798
Si6 -0.05577 0.00670 0.00089
Si7 0.00370 0.00122 0.00000
Si8 -0.00161 0.00409 0.00112
Si9 0.01268 0.00632 0.00580
Si10 -0.17365 0.08330 0.03878
Si11 -0.00041 -0.00090 -0.00295
Si12 0.00011 -0.00012 -0.00205
Sr1 0.00525 -0.00229 0.00354
Sr2 0.00425 0.00121 -0.00288
Sr3 -0.00543 0.00461 -0.00250
Sr4 0.00874 -0.00136 -0.00445
Cd1 0.00028 0.00155 0.00056
Cd2 -0.00191 -0.00122 0.00010
Pb1 0.00837 -0.00214 0.00277
Pb2 -0.00007 0.00092 0.00038
Pb3 -0.00134 -0.00088 0.00033
Pb4 -0.00454 -0.00992 0.00044
Pb5 -0.00692 0.00335 0.00322
Pb6 -0.00217 -0.00423 -0.00218

O18 moved by -0.00264 0.01477 -0.00001; energy -130441.206969
O1 0.00147 0.00324 -0.00041
O2 0.03189 0.03316 -0.00248
O3 -0.00003 0.00096 0.00014
O4 -0.00066 -0.00072 -0.00341
O5 0.00062 0.00030 0.00070
O6 -0.00108 0.00333 -0.00071
O7 -0.00044 0.00329 0.00016
O8 -0.02597 0.04213 -0.00092
O9 0.00023 0.00036 -0.00033
O10 -0.01591 -0.02091 0.00248
O11 -0.00023 -0.00004 -0.00122
O12 0.00035 0.00089 -0.00247
O13 -0.00077 0.01820 -0.03100
O14 0.00022 -0.00265 0.00002
O15 -0.00064 -0.00020 0.00119
O16 0.00017 0.00074 -0.00009
O17 0.00025 -0.00143 -0.00193
O18 0.19622 -0.54747 0.02838
O19 0.00031 0.00086 -0.00007
O20 -0.00068 0.00003 0.00037
O21 0.00019 0.00358 -0.00004
O22 -0.00188 -0.00594 -0.00027
O23 -0.00011 0.00482 0.00036
O24 0.00107 -0.00148 0.00191
O25 0.00146 -0.00127 -0.00030
O26 0.00035 0.00050 -0.00062
O27 0.00016 0.00139 -0.00125
O28 -0.00008 -0.00155 -0.00003
O29 0.00859 0.00720 0.00602
O30 -0.01758 0.00557 0.03007
O31 -0.00050 -0.00168 0.00062
O32 0.00171 -0.00503 -0.00104
O33 0.00070 0.00395 -0.00029
O34 -0.03232 0.05317 -0.00930
O35 0.00145 -0.00344 0.00006
O36 0.00095 0.00020 -0.00167
Si1 0.00018 -0.00090 -0.00177
Si2 0.00099 -0.00087 -0.00004
Si3 -0.00098 -0.00161 0.00428
Si4 0.00047 0.00122 0.00266
Si5 -0.01981 0.02339 0.00195
Si6 -0.02654 0.28160 -0.05690
Si7 0.00096 -0.00367 -0.00007
Si8 -0.00052 -0.01003 0.00171
Si9 -0.00487 0.00906 -0.00090
Si10 -0.10166 0.12441 0.02695
Si11 0.00014 0.00002 0.00078
Si12 -0.00068 0.00071 -0.00100
Sr1 0.00518 0.00025 0.00422
Sr2 0.00374 0.00400 -0.00138
Sr3 -0.00835 0.00052 0.00708
Sr4 0.00580 0.00419 -0.00580
Cd1 -0.00159 -0.00274 -0.00065
Cd2 -0.00406 -0.00445 0.00571
Pb1 0.01047 -0.00121 0.00506
Pb2 -0.00058 0.00022 -0.00053
Pb3 -0.00004 0.00215 -0.00034
Pb4 -0.00120 -0.02602 -0.00049
Pb5 -0.00522 0.01241 0.00037
Pb6 -0.00124 -0.00665 -0.00348

O18 moved by 0.00264 -0.01477 0.00001; energy -130441.207064
O1 -0.00024 -0.00379 -0.00191
O2 -0.03367 -0.03220 0.00382
O3 0.00071 -0.00166 -0.00229
O4 0.00043 0.00193 0.00318
O5 0.00069 -0.00106 -0.00192
O6 0.00047 -0.00243 0.00170
O7 0.00107 -0.00419 -0.00011
O8 0.02395 -0.04039 0.00183
O9 0.00097 -0.00070 -0.00095
O10 0.01426 0.01946 -0.00197
O11 -0.00016 -0.00227 0.00008
O12 -0.00170 -0.00090 0.00165
O13 0.00061 -0.01649 0.03081
O14 -0.00104 0.00268 0.00022
O15 0.00039 -0.00102 -0.00147
O16 0.00062 -0.00013 0.00036
O17 -0.00040 0.00189 0.00126
O18 -0.20398 0.52465 -0.01641
O19 -0.00035 -0.00142 -0.00186
O20 -0.00047 -0.00006 0.00216
O21 0.00035 -0.00437 -0.00145
O22 0.00170 0.00523 0.00010
O23 -0.00002 -0.00437 -0.00069
O24 -0.00187 0.00311 -0.00027
O25 -0.00001 0.00067 0.00045
O26 -0.00036 0.00014 0.00084
O27 0.00058 -0.00205 0.00107
O28 -0.00008 0.00146 0.00140
O29 -0.00958 -0.00934 -0.00400
O30 0.01704 -0.00636 -0.02942
O31 0.00108 0.00177 0.00167
O32 -0.00273 0.00521 0.00183
O33 -0.00095 -0.00506 0.00002
O34 0.03331 -0.05460 0.00963
O35 -0.00037 0.00411 0.00004
O36 0.00078 0.00232 0.00003
Si1 0.00067 0.00421 -0.00003
Si2 0.00132 0.00245 0.00313
Si3 -0.00147 0.00109 -0.00119
Si4 0.00037 -0.00118 -0.00221
Si5 0.01939 -0.02515 -0.00349
Si6 0.02494 -0.25437 0.04671
Si7 0.00121 0.00608 0.00155
Si8 0.00079 0.00953 0.00245
Si9 0.00331 -0.00842 0.00230
Si10 0.11553 -0.12669 -0.03172
Si11 0.00035 -0.00182 -0.00235
Si12 -0.00093 -0.00096 -0.00377
Sr1 -0.00505 -0.00058 -0.00380
Sr2 -0.00331 -0.00366 0.00148
Sr3 0.00777 -0.00100 -0.00798
Sr4 -0.00489 -0.00408 0.00615
Cd1 -0.00061 0.00401 0.00066
Cd2 0.00526 0.00304 -0.00521
Pb1 -0.01035 0.00100 -0.00699
Pb2 -0.00124 0.00156 0.00115
Pb3 0.00095 -0.00389 -0.00062
Pb4 0.00178 0.02591 0.00214
Pb5 0.00417 -0.01352 -0.00134
Pb6 -0.00098 0.00666 0.00356

O18 moved by -0.00004 -0.00464 0.01427; energy -130441.209841
O1 0.00042 -0.00099 -0.00202
O2 -0.00516 -0.00452 -0.00892
O3 0.00051 -0.00037 0.00001
O4 0.00117 -0.00049 0.00389
O5 0.00078 -0.00019 -0.00010
O6 0.00007 0.00032 0.00607
O7 0.00100 -0.00197 -0.00119
O8 0.00012 -0.00039 -0.00895
O9 -0.00017 -0.00032 -0.00273
O10 0.00773 0.00748 -0.01155
O11 -0.00016 -0.00204 0.00093
O12 -0.00242 -0.00125 0.00256
O13 0.00445 -0.03186 0.02586
O14 -0.00151 0.00118 0.00692
O15 -0.00049 -0.00035 0.00146
O16 0.00137 0.00016 0.00221
O17 -0.00142 -0.00004 0.00423
O18 0.00444 0.18634 -0.13478
O19 -0.00027 -0.00025 -0.00010
O20 -0.00070 0.00000 0.00276
O21 -0.00037 -0.00226 -0.00295
O22 0.00220 0.00163 -0.00200
O23 0.00018 -0.00091 -0.00244
O24 -0.00067 0.00176 -0.00107
O25 0.00066 0.00112 0.00320
O26 0.00052 -0.00039 0.00220
O27 0.00082 -0.00210 0.00233
O28 0.00066 -0.00116 0.00358
O29 -0.00063 0.00019 -0.00281
O30 -0.01649 0.01864 0.01190
O31 0.00052 0.00052 0.00240
O32 -0.00234 0.00125 -0.00161
O33 -0.00090 -0.00318 -0.00231
O34 0.01872 -0.03059 -0.00426
O35 -0.00499 -0.00042 -0.00305
O36 0.00083 0.00077 0.00042
Si1 0.00103 0.00312 -0.00390
Si2 0.00089 0.00114 -0.00023
Si3 -0.00166 0.00201 -0.00464
Si4 -0.00004 0.00059 -0.00398
Si5 0.00430 -0.00771 0.00261
Si6 0.00437 -0.13662 0.08105
Si7 0.00150 0.00234 0.00328
Si8 0.00089 0.00129 0.00531
Si9 -0.00002 -0.00167 0.00907
Si10 -0.02057 -0.00695 0.05974
Si11 -0.00080 0.00005 -0.00710
Si12 -0.00113 0.00030 -0.00397
Sr1 -0.00220 0.00036 -0.00153
Sr2 0.00268 0.00053 -0.00126
Sr3 0.00586 0.00667 -0.00499
Sr4 0.00374 -0.00387 0.00019
Cd1 -0.00064 0.00224 0.00003
Cd2 0.00684 0.00334 -0.00413
Pb1 -0.00472 0.00144 0.00091
Pb2 -0.00144 -0.00002 -0.00060
Pb3 -0.00169 -0.00274 -0.00634
Pb4 0.00035 0.00960 0.00361
Pb5 -0.00468 -0.00751 -0.01199
Pb6 -0.00130 -0.00326 -0.00118

O18 moved by 0.00004 0.00464 -0.01427; energy -130441.209838
O1 0.00082 0.00044 -0.00029
O2 0.00257 0.00460 0.01041
O3 0.00017 -0.00034 -0.00218
O4 -0.00138 0.00166 -0.00409
O5 0.00053 -0.00056 -0.00115
O6 -0.00069 0.00058 -0.00508
O7 -0.00043 0.00105 0.00124
O8 -0.00143 0.00106 0.00991
O9 0.00138 -0.00004 0.00145
O10 -0.00913 -0.00894 0.01203
O11 -0.00022 -0.00029 -0.00208
O12 0.00103 0.00123 -0.00338
O13 -0.00482 0.03441 -0.02631
O14 0.00065 -0.00113 -0.00659
O15 0.00024 -0.00087 -0.00174
O16 -0.00060 0.00044 -0.00195
O17 0.00130 0.00050 -0.00490
O18 -0.00011 -0.19268 0.13397
O19 0.00022 -0.00031 -0.00185
O20 -0.00047 -0.00003 -0.00020
O21 0.00092 0.00146 0.00151
O22 -0.00241 -0.00229 0.00181
O23 -0.00030 0.00134 0.00215
O24 -0.00018 -0.00010 0.00271
O25 0.00080 -0.00175 -0.00306
O26 -0.00050 0.00102 -0.00194
O27 -0.00008 0.00141 -0.00251
O28 -0.00084 0.00106 -0.00221
O29 -0.00017 -0.00226 0.00493
O30 0.01603 -0.01996 -0.01121
O31 0.00008 -0.00043 -0.00012
O32 0.00131 -0.00103 0.00245
O33 0.00067 0.00202 0.00201
O34 -0.01845 0.03000 0.00417
O35 0.00595 0.00106 0.00312
O36 0.00089 0.00174 -0.00205
Si1 -0.00018 0.00021 0.00213
Si2 0.00142 0.00044 0.00335
Si3 -0.00080 -0.00248 0.00773
Si4 0.00091 -0.00054 0.00442
Si5 -0.00452 0.00566 -0.00423
Si6 -0.00440 0.14160 -0.08283
Si7 0.00068 0.00010 -0.00185
Si8 -0.00065 -0.00179 -0.00114
Si9 -0.00151 0.00239 -0.00758
Si10 0.02153 0.01149 -0.05996
Si11 0.00133 -0.00184 0.00549
Si12 -0.00047 -0.00054 -0.00080
Sr1 0.00236 -0.00063 0.00200
Sr2 -0.00227 -0.00021 0.00134
Sr3 -0.00652 -0.00719 0.00429
Sr4 -0.00283 0.00388 0.00025
Cd1 -0.00155 -0.00095 0.00003
Cd2 -0.00569 -0.00477 0.00459
Pb1 0.00477 -0.00168 -0.00298
Pb2 -0.00037 0.00179 0.00122
Pb3 0.00253 0.00095 0.00529
Pb4 0.00022 -0.00967 -0.00200
Pb5 0.00364 0.00645 0.01106
Pb6 -0.00091 0.00330 0.00122

O19 moved by 0.01500 0.00000 0.00000; energy -130441.206909
O1 0.00135 -0.00031 -0.00093
O2 -0.00212 -0.00023 -0.00079
O3 0.05619 -0.00193 -0.00137
O4 -0.00535 -0.00541 0.00016
O5 0.05615 0.00064 0.00227
O6 -0.00232 0.00020 0.00094
O7 -0.00021 -0.00010 -0.00221
O8 -0.00137 0.00055 0.00237
O9 0.00139 0.00014 -0.00005
O10 -0.00056 -0.00073 -0.00010
O11 -0.00039 0.03381 0.00737
O12 0.00295 0.00022 -0.00054
O13 -0.00140 -0.00142 -0.00128
O14 -0.00261 0.00259 -0.00062
O15 0.01883 0.00489 0.03415
O16 0.00510 0.00084 0.00029
O17 -0.00580 -0.00021 0.00053
O18 -0.00006 0.00090 -0.00008
O19 -0.57687 -0.00933 -0.01519
O20 0.00126 0.00066 0.00110
O21 -0.00142 -0.00022 -0.00167
O22 0.00133 -0.00007 -0.00002
O23 -0.00154 -0.00007 0.00119
O24 0.00157 0.00091 0.00131
O25 0.02295 -0.00703 -0.03569
O26 0.00179 0.00022 0.00163
O27 0.00117 -0.03816 -0.00791
O28 0.00164 -0.00091 0.00016
O29 0.00006 -0.00121 0.00118
O30 -0.00172 -0.00031 0.00036
O31 0.00344 0.00040 0.00102
O32 -0.00039 0.00084 0.00098
O33 -0.00056 -0.00147 0.00257
O34 -0.00068 -0.00034 -0.00025
O35 0.00152 0.00126 0.00049
O36 0.00287 0.00235 -0.00029
Si1 0.21137 -0.06518 -0.05124
Si2 0.21524 0.07829 0.06544
Si3 0.03074 0.00275 0.00028
Si4 -0.00539 -0.00046 0.00035
Si5 -0.00149 -0.00110 -0.00040
Si6 0.00322 -0.00139 0.00023
Si7 0.00079 0.00220 0.00174
Si8 0.00003 -0.00100 0.00028
Si9 -0.00222 -0.00016 0.00028
Si10 0.00204 0.00201 -0.00018
Si11 0.00114 -0.00099 0.00144
Si12 -0.00334 -0.00128 -0.00281
Sr1 -0.00166 -0.00234 0.00285
Sr2 -0.00010 -0.00361 -0.00397
Sr3 -0.00061 0.00245 -0.00229
Sr4 -0.00367 -0.00767 -0.00400
Cd1 -0.01354 0.00078 0.00085
Cd2 0.00160 -0.00018 -0.00066
Pb1 -0.00125 0.00002 -0.00177
Pb2 -0.02715 0.00090 0.00018
Pb3 0.00300 0.00815 -0.00321
Pb4 0.00451 0.00069 0.00071
Pb5 0.00055 0.00536 0.00454
Pb6 0.01004 -0.00013 0.00029

O19 moved by -0.01500 0.00000 0.00000; energy -130441.206898
O1 -0.00010 -0.00026 -0.00138
O2 -0.00039 0.00055 0.00212
O3 -0.05685 0.00132 -0.00086
O4 0.00512 0.00656 -0.00039
O5 -0.05357 -0.00131 -0.00348
O6 0.00170 0.00069 0.00004
O7 0.00075 -0.00080 0.00224
O8 0.00008 0.00014 -0.00148
O9 -0.00019 -0.00052 -0.00123
O10 -0.00046 -0.00072 0.00061
O11 -0.00023 -0.03608 -0.00846
O12 -0.00429 -0.00018 -0.00026
O13 0.00119 0.00297 0.00156
O14 0.00181 -0.00254 0.00089
O15 -0.01920 -0.00598 -0.03411
O16 -0.00432 -0.00018 -0.00003
O17 0.00567 0.00069 -0.00123
O18 0.00150 0.00050 0.00031
O19 0.57914 -0.01205 -0.00362
O20 -0.00241 -0.00071 0.00144
O21 0.00192 -0.00059 0.00022
O22 -0.00152 -0.00058 -0.00018
O23 0.00149 0.00049 -0.00147
O24 -0.00236 0.00077 0.00028
O25 -0.02144 0.00659 0.03623
O26 -0.00181 0.00041 -0.00140
O27 -0.00023 0.03762 0.00778
O28 -0.00179 0.00083 0.00119
O29 -0.00089 -0.00093 0.00093
O30 0.00110 -0.00076 0.00034
O31 -0.00286 -0.00034 0.00128
O32 -0.00064 -0.00059 -0.00022
O33 0.00036 0.00035 -0.00287
O34 0.00080 -0.00001 0.00027
O35 -0.00051 -0.00064 -0.00038
O36 -0.00115 0.00016 -0.00135
Si1 -0.23213 0.07863 0.05731
Si2 -0.19357 -0.06693 -0.05414
Si3 -0.03321 -0.00310 0.00289
Si4 0.00624 0.00046 0.00010
Si5 0.00119 -0.00107 -0.00109
Si6 -0.00231 -0.00070 -0.00255
Si7 0.00143 0.00028 -0.00028
Si8 0.00016 0.00055 0.00389
Si9 0.00072 0.00087 0.00121
Si10 0.00038 0.00192 -0.00098
Si11 -0.00067 -0.00081 -0.00302
Si12 0.00173 0.00106 -0.00198
Sr1 0.00183 0.00210 -0.00246
Sr2 0.00052 0.00393 0.00412
Sr3 0.00003 -0.00269 0.00122
Sr4 0.00452 0.00780 0.00445
Cd1 0.01135 0.00041 -0.00068
Cd2 -0.00037 -0.00124 0.00113
Pb1 0.00122 -0.00028 -0.00024
Pb2 0.02534 0.00089 0.00026
Pb3 -0.00200 -0.00986 0.00221
Pb4 -0.00394 -0.00073 0.00087
Pb5 -0.00158 -0.00653 -0.00542
Pb6 -0.01226 0.00020 -0.00015

O19 moved by -0.00264 0.01477 -0.00001; energy -130441.209602
O1 0.00047 -0.00055 -0.00153
O2 -0.00155 0.00031 0.00204
O3 -0.00106 -0.00821 -0.00101
O4 0.00081 0.01620 -0.00193
O5 -0.01416 -0.00709 -0.00148
O6 0.00017 0.00201 -0.00191
O7 0.00071 -0.00100 -0.00024
O8 -0.00002 -0.00010 0.00299
O9 0.00057 -0.00015 -0.00073
O10 -0.00056 0.00021 0.00053
O11 0.02203 0.02994 0.00662
O12 -0.00105 0.00040 -0.00092
O13 -0.00017 0.00151 0.00128
O14 0.00081 0.00583 -0.00063
O15 -0.00249 -0.01251 -0.00663
O16 -0.00019 -0.00103 0.00080
O17 0.00020 0.00344 0.00560
O18 0.00059 0.00176 0.00053
O19 0.10651 -0.20252 -0.07265
O20 -0.00014 0.00091 0.00053
O21 0.00085 -0.00053 -0.00155
O22 -0.00037 0.00018 0.00023
O23 -0.00030 0.00044 -0.00138
O24 -0.00054 0.00065 0.00142
O25 -0.00391 -0.01015 0.00559
O26 -0.00255 0.00165 -0.00259
O27 -0.02304 0.04229 0.00886
O28 -0.00065 0.00390 0.00113
O29 -0.00067 -0.00100 0.00115
O30 0.00000 -0.00088 0.00058
O31 -0.00253 0.00238 0.00059
O32 -0.00049 0.00042 0.00093
O33 -0.00041 -0.00096 -0.00117
O34 0.00009 0.00043 -0.00062
O35 0.00049 0.00118 0.00005
O36 0.00149 0.00441 0.00006
Si1 -0.11770 0.10316 0.03728
Si2 0.03895 0.07553 0.02131
Si3 -0.00611 -0.02217 -0.00693
Si4 0.00076 -0.00144 -0.00193
Si5 0.00077 -0.00183 -0.00179
Si6 0.00038 -0.00202 -0.00366
Si7 0.00098 0.00123 0.00098
Si8 0.00037 0.00006 0.00265
Si9 -0.00046 0.00005 0.00070
Si10 0.00130 0.00018 -0.00072
Si11 -0.00203 -0.00673 0.00269
Si12 0.00022 -0.00386 -0.00134
Sr1 -0.00114 -0.00353 0.00237
Sr2 -0.00068 0.00082 -0.00160
Sr3 0.00134 -0.00503 0.00198
Sr4 -0.00337 -0.00103 -0.00211
Cd1 0.00072 0.00284 -0.00059
Cd2 0.00065 -0.00225 0.00072
Pb1 -0.00030 -0.00021 -0.00157
Pb2 0.00347 0.00220 0.00208
Pb3 0.00546 -0.01269 0.00308
Pb4 -0.00008 0.00238 0.00208
Pb5 0.00083 -0.00122 -0.00415
Pb6 -0.00318 0.00181 0.00396

O19 moved by 0.00264 -0.01477 0.00001; energy -130441.209620
O1 0.00077 -0.00001 -0.00079
O2 -0.00093 0.00001 -0.00071
O3 0.00175 0.00748 -0.00118
O4 -0.00102 -0.01508 0.00168
O5 0.01545 0.00641 0.00020
O6 -0.00079 -0.00115 0.00295
O7 -0.00014 0.00007 0.00029
O8 -0.00130 0.00080 -0.00212
O9 0.00064 -0.00023 -0.00057
O10 -0.00045 -0.00164 -0.00003
O11 -0.02179 -0.03167 -0.00770
O12 -0.00030 -0.00044 0.00009
O13 -0.00004 0.00002 -0.00100
O14 -0.00166 -0.00587 0.00091
O15 0.00200 0.01129 0.00613
O16 0.00096 0.00158 -0.00053
O17 -0.00032 -0.00298 -0.00622
O18 0.00086 -0.00035 -0.00031
O19 -0.09965 0.20123 0.06888
O20 -0.00103 -0.00093 0.00203
O21 -0.00032 -0.00027 0.00009
O22 0.00018 -0.00083 -0.00044
O23 0.00021 -0.00001 0.00109
O24 -0.00025 0.00106 0.00021
O25 0.00551 0.00943 -0.00556
O26 0.00259 -0.00100 0.00288
O27 0.02289 -0.04165 -0.00887
O28 0.00046 -0.00400 0.00026
O29 -0.00018 -0.00116 0.00094
O30 -0.00060 -0.00019 0.00011
O31 0.00319 -0.00229 0.00171
O32 -0.00053 -0.00017 -0.00015
O33 0.00018 -0.00019 0.00089
O34 0.00003 -0.00077 0.00062
O35 0.00051 -0.00056 0.00005
O36 0.00025 -0.00191 -0.00169
Si1 0.11196 -0.09948 -0.03693
Si2 -0.03652 -0.07531 -0.01839
Si3 0.00347 0.02170 0.00997
Si4 0.00012 0.00153 0.00235
Si5 -0.00110 -0.00037 0.00029
Si6 0.00053 -0.00008 0.00137
Si7 0.00121 0.00123 0.00047
Si8 -0.00015 -0.00052 0.00151
Si9 -0.00103 0.00068 0.00082
Si10 0.00110 0.00375 -0.00041
Si11 0.00258 0.00495 -0.00432
Si12 -0.00185 0.00361 -0.00346
Sr1 0.00128 0.00330 -0.00193
Sr2 0.00107 -0.00045 0.00176
Sr3 -0.00187 0.00479 -0.00298
Sr4 0.00427 0.00104 0.00252
Cd1 -0.00290 -0.00154 0.00060
Cd2 0.00056 0.00083 -0.00028
Pb1 0.00029 -0.00004 -0.00045
Pb2 -0.00526 -0.00044 -0.00145
Pb3 -0.00462 0.01095 -0.00412
Pb4 0.00065 -0.00243 -0.00048
Pb5 -0.00182 0.00013 0.00326
Pb6 0.00096 -0.00182 -0.00386

O19 moved by -0.00004 -0.00464 0.01427; energy -130441.210368
O1 0.00094 -0.00044 -0.00065
O2 -0.00221 0.00127 0.00204
O3 0.01134 0.00191 -0.01002
O4 -0.00024 -0.00324 -0.00002
O5 -0.00867 0.00193 -0.01020
O6 0.00010 -0.00143 -0.00003
O7 -0.00087 -0.00093 0.00087
O8 0.00044 0.00198 0.00344
O9 0.00086 -0.00093 0.00063
O10 -0.00072 -0.00056 0.00095
O11 -0.00625 -0.01366 -0.01362
O12 -0.00066 -0.00035 -0.00160
O13 0.00002 0.00284 0.00315
O14 -0.00077 -0.00058 -0.00157
O15 0.02871 0.00870 0.02237
O16 0.00079 0.00246 -0.00130
O17 0.00014 0.00032 -0.00350
O18 0.00049 0.00116 0.00113
O19 -0.00444 -0.00615 -0.12269
O20 -0.00093 -0.00092 0.00117
O21 -0.00057 -0.00187 0.00395
O22 -0.00017 0.00009 0.00100
O23 0.00193 -0.00190 0.00542
O24 -0.00042 0.00114 0.00136
O25 -0.02831 0.00965 0.02053
O26 0.00000 -0.00048 0.00018
O27 0.00708 -0.01381 -0.01290
O28 0.00006 -0.00052 -0.00045
O29 -0.00025 -0.00193 0.00189
O30 -0.00045 0.00016 0.00308
O31 0.00104 -0.00046 0.00038
O32 -0.00063 0.00091 0.00167
O33 0.00061 -0.00099 0.00076
O34 0.00008 -0.00359 0.00083
O35 0.00060 0.00036 0.00065
O36 0.00036 0.00086 -0.00164
Si1 -0.03622 0.00289 0.06034
Si2 0.03956 0.00416 0.06612
Si3 -0.00075 0.00522 0.00687
Si4 0.00060 -0.00140 0.00323
Si5 0.00102 -0.00206 -0.00207
Si6 0.00133 -0.00321 -0.00490
Si7 0.00153 0.00264 -0.00101
Si8 -0.00096 0.00110 0.00113
Si9 -0.00108 0.00053 -0.00055
Si10 0.00145 0.00299 -0.00445
Si11 0.00136 0.00129 0.00038
Si12 -0.00052 0.00103 -0.00199
Sr1 0.00088 0.00144 0.00018
Sr2 0.00004 -0.00388 -0.00214
Sr3 -0.00110 0.00144 -0.00056
Sr4 -0.00153 -0.00260 0.00098
Cd1 -0.00121 0.00082 -0.00017
Cd2 0.00009 -0.00041 -0.00092
Pb1 -0.00087 -0.00090 -0.00262
Pb2 -0.00085 0.00199 0.00692
Pb3 -0.00008 0.00061 0.00181
Pb4 -0.00047 0.00454 -0.00712
Pb5 -0.00104 -0.00630 -0.00356
Pb6 -0.00019 0.00709 -0.01314

O19 moved by 0.00004 0.00464 -0.01427; energy -130441.210387
O1 0.00030 -0.00013 -0.00166
O2 -0.00026 -0.00097 -0.00071
O3 -0.01065 -0.00263 0.00787
O4 0.00000 0.00438 -0.00020
O5 0.00997 -0.00270 0.00897
O6 -0.00072 0.00227 0.00101
O7 0.00147 0.00003 -0.00079
O8 -0.00178 -0.00132 -0.00258
O9 0.00035 0.00057 -0.00191
O10 -0.00028 -0.00088 -0.00043
O11 0.00575 0.01118 0.01255
O12 -0.00068 0.00032 0.00078
O13 -0.00023 -0.00131 -0.00288
O14 -0.00006 0.00061 0.00184
O15 -0.02837 -0.00971 -0.02225
O16 -0.00001 -0.00185 0.00154
O17 -0.00027 0.00015 0.00277
O18 0.00096 0.00024 -0.00090
O19 0.00398 0.00602 0.12226
O20 -0.00024 0.00088 0.00136
O21 0.00116 0.00108 -0.00546
O22 -0.00002 -0.00075 -0.00120
O23 -0.00212 0.00234 -0.00576
O24 -0.00037 0.00056 0.00029
O25 0.02922 -0.01005 -0.02007
O26 0.00001 0.00112 0.00005
O27 -0.00625 0.01300 0.01281
O28 -0.00023 0.00042 0.00179
O29 -0.00060 -0.00020 0.00022
O30 -0.00016 -0.00122 -0.00238
O31 -0.00045 0.00055 0.00192
O32 -0.00039 -0.00066 -0.00090
O33 -0.00086 -0.00014 -0.00100
O34 0.00003 0.00333 -0.00079
O35 0.00041 0.00027 -0.00052
O36 0.00137 0.00164 -0.00002
Si1 0.03797 0.00007 -0.06338
Si2 -0.03778 -0.00279 -0.06421
Si3 -0.00170 -0.00558 -0.00366
Si4 0.00026 0.00144 -0.00274
Si5 -0.00138 -0.00012 0.00056
Si6 -0.00043 0.00116 0.00261
Si7 0.00063 -0.00020 0.00243
Si8 0.00122 -0.00158 0.00297
Si9 -0.00042 0.00018 0.00202
Si10 0.00095 0.00091 0.00331
Si11 -0.00083 -0.00306 -0.00194
Si12 -0.00108 -0.00126 -0.00278
Sr1 -0.00072 -0.00168 0.00018
Sr2 0.00036 0.00419 0.00229
Sr3 0.00054 -0.00166 -0.00054
Sr4 0.00243 0.00264 -0.00062
Cd1 -0.00099 0.00047 0.00014
Cd2 0.00112 -0.00099 0.00142
Pb1 0.00088 0.00066 0.00061
Pb2 -0.00096 -0.00021 -0.00623
Pb3 0.00095 -0.00235 -0.00280
Pb4 0.00108 -0.00469 0.00882
Pb5 0.00002 0.00514 0.00271
Pb6 -0.00202 -0.00704 0.01323

O20 moved by 0.01500 0.00000 0.00000; energy -130441.206914
O1 0.00003 -0.00072 -0.00231
O2 -0.00017 0.00025 0.00088
O3 -0.00217 -0.00057 -0.00095
O4 0.00523 0.00089 0.00007
O5 0.00266 -0.00053 0.00052
O6 0.05721 0.00090 0.00252
O7 0.00054 0.00029 0.00083
O8 -0.00186 0.00081 0.00033
O9 0.00067 -0.00022 -0.00090
O10 0.00071 -0.00013 0.00127
O11 0.00184 0.00009 -0.00016
O12 -0.00639 -0.00042 0.00006
O13 -0.00044 -0.00008 0.00218
O14 0.02201 -0.00749 -0.03252
O15 0.00328 -0.00004 -0.00120
O16 -0.00443 -0.00511 0.00041
O17 0.00330 0.00036 -0.00062
O18 0.00132 0.00070 0.00000
O19 0.00180 0.00050 -0.00108
O20 -0.57620 0.01089 0.01005
O21 0.00255 -0.00084 0.00001
O22 -0.00088 -0.00028 -0.00035
O23 -0.00102 0.00007 0.00135
O24 -0.00121 0.00057 0.00095
O25 -0.00155 0.00153 -0.00090
O26 0.05324 0.00092 0.00184
O27 0.00188 -0.00127 -0.00074
O28 0.00011 -0.03793 -0.00672
O29 -0.00126 -0.00115 0.00116
O30 0.00103 0.00137 0.00199
O31 0.02213 0.00645 0.03405
O32 -0.00077 0.00064 -0.00159
O33 -0.00103 -0.00148 -0.00037
O34 0.00120 -0.00017 0.00046
O35 -0.00133 0.00029 0.00011
O36 0.00157 0.03603 0.00672
Si1 0.00148 0.00128 0.00118
Si2 -0.00131 -0.00045 0.00175
Si3 -0.00696 -0.00041 0.00180
Si4 0.03241 0.00217 -0.00171
Si5 -0.00119 -0.00063 -0.00013
Si6 0.00003 -0.00215 -0.00248
Si7 -0.00059 0.00118 0.00069
Si8 0.00275 -0.00010 0.00255
Si9 0.00009 0.00031 0.00095
Si10 -0.00065 0.00171 -0.00225
Si11 0.22566 -0.07614 -0.06562
Si12 0.19789 0.06825 0.05303
Sr1 -0.00028 -0.00427 -0.00409
Sr2 -0.00187 -0.00242 0.00287
Sr3 -0.00030 0.00430 0.00337
Sr4 0.00962 -0.00030 0.00068
Cd1 -0.00036 0.00116 -0.00063
Cd2 -0.01161 -0.00082 0.00114
Pb1 0.00418 0.00031 -0.00068
Pb2 0.00159 0.00991 -0.00223
Pb3 -0.02745 -0.00108 -0.00079
Pb4 -0.00066 -0.00004 -0.00002
Pb5 -0.00123 0.00203 -0.00222
Pb6 -0.00477 -0.00887 -0.00447

O20 moved by -0.01500 0.00000 0.00000; energy -130441.206935
O1 0.00123 0.00015 0.00000
O2 -0.00232 0.00007 0.00045
O3 0.00286 -0.00016 -0.00122
O4 -0.00547 0.00026 -0.00030
O5 -0.00134 -0.00022 -0.00175
O6 -0.05651 -0.00010 -0.00146
O7 0.00004 -0.00121 -0.00077
O8 0.00050 -0.00011 0.00054
O9 0.00054 -0.00015 -0.00038
O10 -0.00171 -0.00131 -0.00076
O11 -0.00222 -0.00240 -0.00099
O12 0.00505 0.00042 -0.00087
O13 0.00021 0.00160 -0.00186
O14 -0.02292 0.00739 0.03243
O15 -0.00352 -0.00117 0.00091
O16 0.00521 0.00577 -0.00015
O17 -0.00344 0.00007 -0.00007
O18 0.00012 0.00071 0.00024
O19 -0.00187 -0.00105 -0.00087
O20 0.57419 0.00982 0.00951
O21 -0.00202 0.00006 -0.00143
O22 0.00069 -0.00035 0.00015
O23 0.00088 0.00034 -0.00164
O24 0.00046 0.00114 0.00067
O25 0.00298 -0.00215 0.00102
O26 -0.05447 -0.00036 -0.00160
O27 -0.00116 0.00059 0.00054
O28 -0.00049 0.03774 0.00802
O29 0.00042 -0.00099 0.00094
O30 -0.00165 -0.00242 -0.00127
O31 -0.02142 -0.00650 -0.03213
O32 -0.00023 -0.00039 0.00239
O33 0.00080 0.00034 0.00011
O34 -0.00109 -0.00016 -0.00044
O35 0.00234 0.00034 0.00001
O36 0.00039 -0.03359 -0.00841
Si1 -0.00060 0.00204 -0.00294
Si2 0.00363 0.00201 0.00138
Si3 0.00452 -0.00005 0.00132
Si4 -0.03155 -0.00227 0.00212
Si5 0.00084 -0.00158 -0.00140
Si6 0.00090 0.00005 0.00015
Si7 0.00275 0.00127 0.00072
Si8 -0.00252 -0.00035 0.00160
Si9 -0.00159 0.00039 0.00054
Si10 0.00306 0.00222 0.00110
Si11 -0.20446 0.06433 0.05584
Si12 -0.21941 -0.07837 -0.06577
Sr1 0.00041 0.00401 0.00448
Sr2 0.00225 0.00272 -0.00272
Sr3 -0.00024 -0.00454 -0.00444
Sr4 -0.00874 0.00035 -0.00038
Cd1 -0.00185 0.00011 0.00066
Cd2 0.01282 -0.00053 -0.00080
Pb1 -0.00419 -0.00059 -0.00130
Pb2 -0.00351 -0.00816 0.00287
Pb3 0.02834 -0.00070 -0.00003
Pb4 0.00126 -0.00003 0.00163
Pb5 0.00026 -0.00318 0.00135
Pb6 0.00260 0.00885 0.00449

O20 moved by -0.00264 0.01477 -0.00001; energy -130441.209627
O1 0.00045 -0.00008 0.00010
O2 -0.00138 -0.00015 0.00039
O3 0.00096 0.00225 -0.00307
O4 -0.00097 -0.00063 0.00053
O5 -0.00187 0.00097 -0.00323
O6 -0.00323 -0.00700 0.00045
O7 0.00037 -0.00013 0.00067
O8 -0.00099 0.00030 -0.00036
O9 0.00061 0.00076 -0.00032
O10 -0.00060 -0.00082 0.00009
O11 0.00037 0.00196 0.00021
O12 0.00030 0.00370 0.00496
O13 -0.00024 0.00070 -0.00029
O14 -0.00437 -0.00999 0.00456
O15 -0.00267 0.00170 -0.00088
O16 0.00102 0.01607 -0.00188
O17 -0.00021 0.00080 -0.00105
O18 0.00051 0.00073 0.00017
O19 0.00034 0.00061 -0.00155
O20 0.09769 -0.20035 -0.07093
O21 0.00048 -0.00075 0.00026
O22 -0.00005 0.00001 -0.00053
O23 0.00049 -0.00004 0.00188
O24 0.00009 0.00078 -0.00016
O25 0.00237 0.00497 0.00063
O26 -0.01468 -0.00632 -0.00048
O27 -0.00017 0.00357 0.00039
O28 -0.02243 0.04177 0.00993
O29 -0.00037 0.00016 0.00114
O30 -0.00126 0.00053 -0.00025
O31 -0.00295 -0.01272 -0.00545
O32 -0.00010 -0.00046 0.00017
O33 -0.00028 0.00009 0.00074
O34 -0.00007 0.00036 0.00016
O35 0.00078 0.00016 0.00037
O36 0.02271 0.03067 0.00596
Si1 -0.00217 -0.00396 0.00166
Si2 0.00230 -0.00283 0.00257
Si3 -0.00071 -0.00177 -0.00032
Si4 -0.00478 -0.02149 -0.00699
Si5 -0.00025 -0.00098 -0.00055
Si6 0.00079 -0.00063 -0.00080
Si7 0.00172 0.00027 -0.00042
Si8 0.00003 -0.00149 -0.00007
Si9 -0.00089 -0.00111 0.00055
Si10 0.00143 0.00180 -0.00014
Si11 -0.10973 0.10005 0.03758
Si12 0.03655 0.07550 0.01633
Sr1 -0.00089 0.00066 -0.00151
Sr2 -0.00075 -0.00306 0.00207
Sr3 0.00079 -0.00086 -0.00364
Sr4 -0.00108 0.00143 0.00515
Cd1 -0.00091 -0.00128 0.00035
Cd2 0.00237 0.00133 -0.00036
Pb1 -0.00044 0.00198 0.00015
Pb2 0.00370 -0.01143 0.00362
Pb3 0.00507 0.00043 0.00120
Pb4 0.00011 -0.00009 0.00020
Pb5 0.00180 -0.00609 0.00236
Pb6 -0.00465 -0.00052 -0.00225

O20 moved by 0.00264 -0.01477 0.00001; energy -130441.209615
O1 0.00078 -0.00050 -0.00241
O2 -0.00110 0.00045 0.00096
O3 -0.00027 -0.00293 0.00086
O4 0.00075 0.00188 -0.00078
O5 0.00313 -0.00174 0.00194
O6 0.00261 0.00789 0.00055
O7 0.00020 -0.00078 -0.00061
O8 -0.00034 0.00038 0.00124
O9 0.00060 -0.00113 -0.00095
O10 -0.00040 -0.00061 0.00044
O11 -0.00077 -0.00427 -0.00137
O12 -0.00167 -0.00369 -0.00584
O13 0.00004 0.00086 0.00060
O14 0.00338 0.01015 -0.00419
O15 0.00236 -0.00292 0.00058
O16 -0.00026 -0.01538 0.00216
O17 0.00009 -0.00030 0.00037
O18 0.00094 0.00068 0.00008
O19 -0.00037 -0.00119 -0.00041
O20 -0.10586 0.20108 0.07549
O21 0.00006 -0.00007 -0.00171
O22 -0.00014 -0.00065 0.00035
O23 -0.00059 0.00045 -0.00216
O24 -0.00087 0.00091 0.00179
O25 -0.00089 -0.00551 -0.00048
O26 0.01470 0.00689 0.00076
O27 0.00094 -0.00423 -0.00061
O28 0.02313 -0.04316 -0.00878
O29 -0.00048 -0.00231 0.00098
O30 0.00067 -0.00160 0.00098
O31 0.00382 0.01280 0.00795
O32 -0.00092 0.00072 0.00060
O33 0.00005 -0.00122 -0.00101
O34 0.00019 -0.00067 -0.00013
O35 0.00022 0.00047 -0.00024
O36 -0.02160 -0.02871 -0.00766
Si1 0.00297 0.00726 -0.00339
Si2 0.00003 0.00442 0.00057
Si3 -0.00177 0.00122 0.00347
Si4 0.00581 0.02149 0.00750
Si5 -0.00009 -0.00120 -0.00097
Si6 0.00012 -0.00145 -0.00153
Si7 0.00047 0.00219 0.00185
Si8 0.00020 0.00104 0.00419
Si9 -0.00061 0.00181 0.00092
Si10 0.00097 0.00210 -0.00104
Si11 0.11685 -0.10230 -0.04145
Si12 -0.03818 -0.07438 -0.02087
Sr1 0.00104 -0.00098 0.00189
Sr2 0.00116 0.00335 -0.00196
Sr3 -0.00136 0.00057 0.00259
Sr4 0.00196 -0.00132 -0.00478
Cd1 -0.00128 0.00255 -0.00029
Cd2 -0.00116 -0.00277 0.00087
Pb1 0.00044 -0.00225 -0.00214
Pb2 -0.00547 0.01317 -0.00295
Pb3 -0.00422 -0.00216 -0.00219
Pb4 0.00048 0.00002 0.00143
Pb5 -0.00286 0.00494 -0.00332
Pb6 0.00241 0.00065 0.00231

O20 moved by -0.00004 -0.00464 0.01427; energy -130441.210387
O1 -0.00038 0.00082 -0.00005
O2 -0.00112 -0.00013 0.00113
O3 0.00081 -0.00299 -0.00126
O4 -0.00017 0.00320 -0.00168
O5 0.00057 -0.00131 -0.00065
O6 0.00992 0.00283 -0.00910
O7 0.00008 0.00043 0.00129
O8 0.00201 -0.00131 0.00459
O9 0.00039 0.00001 0.00006
O10 -0.00031 -0.00156 0.00161
O11 -0.00082 -0.00138 -0.00144
O12 -0.00066 0.00021 -0.00307
O13 0.00055 0.00002 0.00045
O14 -0.03032 0.01050 0.01919
O15 0.00081 -0.00089 -0.00138
O16 0.00050 -0.00320 0.00028
O17 -0.00006 0.00013 -0.00162
O18 0.00072 -0.00018 0.00130
O19 -0.00040 -0.00136 -0.00112
O20 0.00122 -0.00794 -0.12328
O21 0.00016 -0.00022 -0.00034
O22 0.00004 -0.00380 0.00069
O23 0.00142 0.00189 0.00192
O24 -0.00220 -0.00054 0.00492
O25 0.00026 -0.00115 -0.00184
O26 -0.01022 0.00253 -0.00985
O27 0.00059 -0.00070 -0.00099
O28 0.00635 -0.01163 -0.01235
O29 -0.00069 -0.00044 0.00197
O30 -0.00021 -0.00037 0.00116
O31 0.03148 0.01029 0.02170
O32 -0.00172 -0.00042 0.00098
O33 -0.00021 0.00036 0.00178
O34 0.00015 0.00042 0.00104
O35 0.00043 0.00111 0.00318
O36 -0.00558 -0.01124 -0.01418
Si1 0.00143 0.00398 0.00054
Si2 0.00163 0.00199 0.00233
Si3 -0.00101 -0.00222 0.00470
Si4 0.00004 0.00489 0.00491
Si5 0.00080 0.00084 -0.00219
Si6 -0.00085 0.00083 -0.00199
Si7 0.00235 0.00027 -0.00050
Si8 0.00071 -0.00242 -0.00074
Si9 -0.00054 0.00114 -0.00305
Si10 0.00109 0.00184 -0.00205
Si11 -0.04105 0.00134 0.06602
Si12 0.03751 0.00235 0.06343
Sr1 0.00003 -0.00451 -0.00217
Sr2 0.00092 0.00162 0.00012
Sr3 -0.00026 -0.00455 -0.00297
Sr4 0.00043 0.00545 -0.01201
Cd1 -0.00141 0.00091 -0.00141
Cd2 0.00081 -0.00069 0.00027
Pb1 -0.00006 0.00452 -0.00824
Pb2 -0.00135 0.00247 0.00264
Pb3 0.00064 0.00042 0.00660
Pb4 -0.00067 -0.00084 -0.00068
Pb5 -0.00140 0.00110 -0.00014
Pb6 -0.00316 -0.00270 0.00158

O20 moved by 0.00004 0.00464 -0.01427; energy -130441.210357
O1 0.00161 -0.00138 -0.00225
O2 -0.00137 0.00044 0.00021
O3 -0.00013 0.00233 -0.00091
O4 -0.00007 -0.00202 0.00147
O5 0.00074 0.00056 -0.00058
O6 -0.01054 -0.00196 0.01007
O7 0.00050 -0.00133 -0.00123
O8 -0.00327 0.00198 -0.00367
O9 0.00081 -0.00039 -0.00135
O10 -0.00070 0.00011 -0.00110
O11 0.00043 -0.00093 0.00031
O12 -0.00068 -0.00019 0.00229
O13 -0.00075 0.00152 -0.00018
O14 0.03007 -0.01067 -0.01928
O15 -0.00105 -0.00032 0.00109
O16 0.00028 0.00386 -0.00004
O17 -0.00007 0.00036 0.00093
O18 0.00073 0.00157 -0.00108
O19 0.00036 0.00080 -0.00082
O20 -0.00236 0.00751 0.12425
O21 0.00037 -0.00059 -0.00113
O22 -0.00023 0.00310 -0.00091
O23 -0.00150 -0.00144 -0.00219
O24 0.00136 0.00223 -0.00324
O25 0.00119 0.00055 0.00199
O26 0.01023 -0.00188 0.01008
O27 0.00015 0.00005 0.00081
O28 -0.00663 0.01170 0.01363
O29 -0.00015 -0.00170 0.00014
O30 -0.00041 -0.00070 -0.00048
O31 -0.03150 -0.01041 -0.01980
O32 0.00067 0.00067 -0.00023
O33 -0.00002 -0.00148 -0.00203
O34 -0.00003 -0.00073 -0.00102
O35 0.00057 -0.00050 -0.00305
O36 0.00741 0.01390 0.01245
Si1 -0.00061 -0.00070 -0.00232
Si2 0.00068 -0.00043 0.00078
Si3 -0.00144 0.00172 -0.00162
Si4 0.00081 -0.00499 -0.00454
Si5 -0.00110 -0.00300 0.00071
Si6 0.00172 -0.00290 -0.00029
Si7 -0.00013 0.00218 0.00194
Si8 -0.00048 0.00193 0.00487
Si9 -0.00095 -0.00041 0.00453
Si10 0.00131 0.00209 0.00092
Si11 0.04088 -0.00288 -0.06632
Si12 -0.03843 -0.00231 -0.06698
Sr1 0.00011 0.00425 0.00255
Sr2 -0.00053 -0.00132 0.00005
Sr3 -0.00029 0.00431 0.00189
Sr4 0.00044 -0.00541 0.01247
Cd1 -0.00078 0.00034 0.00142
Cd2 0.00041 -0.00074 0.00026
Pb1 0.00005 -0.00470 0.00614
Pb2 -0.00045 -0.00072 -0.00202
Pb3 0.00025 -0.00217 -0.00766
Pb4 0.00123 0.00075 0.00229
Pb5 0.00041 -0.00227 -0.00069
Pb6 0.00092 0.00277 -0.00148

O21 moved by 0.01500 0.00000 0.00000; energy -130441.208748
O1 0.05930 0.01037 0.01444
O2 -0.00469 0.00017 0.00081
O3 0.00340 0.00093 0.00175
O4 -0.00085 -0.00011 0.00011
O5 -0.00128 -0.00082 0.00149
O6 -0.00065 0.00408 0.00341
O7 -0.00051 0.00792 0.02794
O8 0.00102 0.00233 0.00185
O9 0.01097 0.02316 0.00668
O10 -0.00283 -0.00185 0.00042
O11 -0.00136 -0.00220 -0.00052
O12 0.00036 0.00033 0.00158
O13 0.00088 0.00317 -0.00099
O14 0.00029 0.00043 0.00171
O15 -0.00589 -0.00266 0.00073
O16 0.00136 -0.00016 0.00009
O17 -0.00065 -0.00063 -0.00130
O18 0.00094 0.00067 -0.00057
O19 -0.00169 0.00001 -0.00178
O20 0.00170 0.00060 0.00136
O21 -0.33451 -0.14447 -0.18262
O22 0.00236 0.00359 -0.00168
O23 0.01761 -0.00073 -0.00400
O24 0.00037 -0.00083 0.00188
O25 0.01296 -0.00973 0.01157
O26 0.00028 -0.00067 -0.00368
O27 -0.00021 -0.00285 0.00047
O28 0.00113 0.00069 0.00125
O29 0.00586 0.00210 0.00152
O30 -0.00186 -0.00362 -0.00237
O31 0.00063 0.00072 0.00111
O32 -0.00035 -0.00313 0.00071
O33 0.01061 -0.00116 0.00528
O34 -0.00103 -0.00456 0.00006
O35 0.00281 0.00280 0.00343
O36 0.00151 0.00085 -0.00093
Si1 -0.00003 0.00205 -0.00759
Si2 0.00518 0.00179 0.00003
Si3 0.00045 0.00207 0.00258
Si4 -0.00079 0.00050 -0.00131
Si5 0.00260 0.00200 -0.00354
Si6 0.00223 -0.00248 0.00118
Si7 0.24650 0.11625 0.12529
Si8 -0.02715 -0.00583 -0.00438
Si9 -0.01139 -0.00906 -0.00238
Si10 0.00327 0.00461 0.00067
Si11 -0.00296 -0.00288 -0.00253
Si12 -0.00385 0.00040 -0.00171
Sr1 0.00306 -0.00218 -0.00332
Sr2 0.00270 -0.00011 0.00327
Sr3 -0.00288 0.00044 -0.00179
Sr4 -0.00101 -0.00139 -0.00119
Cd1 -0.00532 0.00332 -0.00572
Cd2 0.00890 0.00200 0.00221
Pb1 -0.00664 0.00098 -0.00151
Pb2 -0.00505 -0.00154 0.00243
Pb3 0.00358 -0.00146 -0.00073
Pb4 0.00316 0.00262 0.00352
Pb5 -0.00283 0.00201 0.00199
Pb6 0.01032 0.00119 0.00338

O21 moved by -0.01500 0.00000 0.00000; energy -130441.208811
O1 -0.05672 -0.01075 -0.01640
O2 0.00221 0.00019 0.00050
O3 -0.00272 -0.00164 -0.00393
O4 0.00062 0.00132 -0.00033
O5 0.00259 0.00007 -0.00274
O6 0.00006 -0.00322 -0.00241
O7 0.00076 -0.00883 -0.02800
O8 -0.00232 -0.00165 -0.00097
O9 -0.00994 -0.02345 -0.00792
O10 0.00182 0.00042 0.00009
O11 0.00097 -0.00012 -0.00062
O12 -0.00171 -0.00034 -0.00242
O13 -0.00104 -0.00163 0.00127
O14 -0.00111 -0.00039 -0.00143
O15 0.00570 0.00144 -0.00102
O16 -0.00058 0.00077 0.00016
O17 0.00052 0.00113 0.00063
O18 0.00051 0.00075 0.00081
O19 0.00165 -0.00058 -0.00015
O20 -0.00287 -0.00064 0.00117
O21 0.32089 0.13117 0.16879
O22 -0.00256 -0.00427 0.00148
O23 -0.01790 0.00121 0.00367
O24 -0.00118 0.00252 -0.00024
O25 -0.01160 0.00916 -0.01143
O26 -0.00034 0.00130 0.00396
O27 0.00095 0.00219 -0.00065
O28 -0.00130 -0.00078 0.00010
O29 -0.00671 -0.00414 0.00061
O30 0.00126 0.00256 0.00308
O31 -0.00004 -0.00063 0.00120
O32 -0.00074 0.00342 0.00003
O33 -0.01080 0.00003 -0.00544
O34 0.00117 0.00427 -0.00005
O35 -0.00182 -0.00218 -0.00330
O36 0.00022 0.00167 -0.00071
Si1 0.00088 0.00126 0.00580
Si2 -0.00289 -0.00021 0.00308
Si3 -0.00291 -0.00258 0.00051
Si4 0.00164 -0.00047 0.00178
Si5 -0.00288 -0.00419 0.00206
Si6 -0.00138 0.00038 -0.00348
Si7 -0.22958 -0.10216 -0.11153
Si8 0.02725 0.00524 0.00838
Si9 0.00996 0.00977 0.00386
Si10 -0.00089 -0.00070 -0.00181
Si11 0.00345 0.00108 0.00094
Si12 0.00228 -0.00065 -0.00307
Sr1 -0.00292 0.00195 0.00375
Sr2 -0.00230 0.00042 -0.00315
Sr3 0.00233 -0.00069 0.00072
Sr4 0.00188 0.00144 0.00157
Cd1 0.00318 -0.00208 0.00576
Cd2 -0.00776 -0.00337 -0.00172
Pb1 0.00663 -0.00113 -0.00051
Pb2 0.00326 0.00331 -0.00178
Pb3 -0.00270 -0.00029 -0.00028
Pb4 -0.00306 -0.00273 -0.00144
Pb5 0.00181 -0.00319 -0.00288
Pb6 -0.01313 -0.00073 -0.00392

O21 moved by -0.00264 0.01477 -0.00001; energy -130441.210251
O1 -0.00998 -0.01035 -0.00378
O2 -0.00018 0.00535 -0.00334
O3 -0.00021 -0.00102 -0.00321
O4 0.00003 0.00148 0.00063
O5 0.00039 -0.00100 -0.00132
O6 0.00603 -0.00485 0.00385
O7 0.00760 -0.01341 0.00742
O8 0.00053 -0.00063 -0.00144
O9 0.02835 0.02697 0.01091
O10 -0.00055 0.00404 -0.00030
O11 -0.00062 -0.00008 -0.00052
O12 -0.00060 0.00069 0.00051
O13 0.00643 0.01007 -0.00191
O14 0.00019 0.00064 0.00116
O15 0.00143 0.00060 -0.00181
O16 0.00030 0.00108 0.00007
O17 0.00042 0.00309 0.00116
O18 0.00041 0.00463 -0.00040
O19 0.00045 -0.00043 -0.00240
O20 -0.00143 -0.00055 0.00130
O21 -0.07823 -0.14663 -0.06912
O22 0.00147 0.00605 -0.00117
O23 -0.00166 -0.00257 0.00257
O24 -0.00232 0.00038 -0.00182
O25 -0.00665 0.00795 -0.00749
O26 -0.00514 -0.00060 0.00750
O27 0.00141 0.00153 -0.00083
O28 0.00008 0.00098 0.00096
O29 0.00295 -0.00302 0.00130
O30 -0.00195 0.00267 0.00060
O31 -0.00077 0.00060 0.00317
O32 -0.00730 0.00891 -0.00358
O33 0.00097 -0.00119 -0.00004
O34 -0.00185 0.00018 0.00288
O35 0.00249 0.00281 0.00342
O36 -0.00022 0.00285 -0.00020
Si1 -0.00132 0.00099 0.00467
Si2 0.00104 0.00003 0.00396
Si3 -0.00152 -0.00207 -0.00033
Si4 0.00093 -0.00204 -0.00053
Si5 0.00368 -0.00764 0.00666
Si6 -0.00424 -0.00572 0.00397
Si7 0.07600 0.11077 0.05796
Si8 0.00309 0.00268 0.00187
Si9 -0.01269 -0.00928 -0.00295
Si10 0.00302 -0.00495 -0.00335
Si11 -0.00100 -0.00187 -0.00131
Si12 0.00357 -0.00197 -0.00433
Sr1 0.00080 -0.00168 -0.00247
Sr2 0.00143 -0.00616 0.00073
Sr3 -0.00077 -0.00057 -0.00124
Sr4 0.00059 -0.00046 0.00062
Cd1 -0.00205 0.00235 0.00055
Cd2 -0.00342 0.00409 -0.00172
Pb1 0.00189 -0.00063 -0.00051
Pb2 0.00039 0.00271 0.00127
Pb3 -0.00081 -0.00011 -0.00212
Pb4 -0.00176 0.01290 0.00143
Pb5 -0.00104 -0.00748 -0.00278
Pb6 -0.00799 0.00891 -0.00475

O21 moved by 0.00264 -0.01477 0.00001; energy -130441.210251
O1 0.01092 0.00974 0.00138
O2 -0.00232 -0.00512 0.00477
O3 0.00090 0.00033 0.00103
O4 -0.00026 -0.00030 -0.00087
O5 0.00093 0.00027 0.00005
O6 -0.00668 0.00570 -0.00295
O7 -0.00718 0.01225 -0.00774
O8 -0.00186 0.00135 0.00235
O9 -0.02662 -0.02689 -0.01201
O10 -0.00046 -0.00551 0.00083
O11 0.00024 -0.00225 -0.00065
O12 -0.00075 -0.00072 -0.00138
O13 -0.00674 -0.00864 0.00223
O14 -0.00103 -0.00061 -0.00090
O15 -0.00169 -0.00183 0.00151
O16 0.00048 -0.00047 0.00017
O17 -0.00055 -0.00261 -0.00186
O18 0.00103 -0.00324 0.00065
O19 -0.00050 -0.00013 0.00043
O20 0.00026 0.00051 0.00124
O21 0.07726 0.14833 0.06866
O22 -0.00165 -0.00668 0.00097
O23 0.00151 0.00300 -0.00283
O24 0.00155 0.00135 0.00349
O25 0.00809 -0.00853 0.00762
O26 0.00520 0.00127 -0.00733
O27 -0.00067 -0.00221 0.00062
O28 -0.00026 -0.00108 0.00038
O29 -0.00377 0.00080 0.00082
O30 0.00131 -0.00373 0.00009
O31 0.00137 -0.00052 -0.00090
O32 0.00640 -0.00879 0.00442
O33 -0.00121 0.00002 -0.00023
O34 0.00195 -0.00052 -0.00281
O35 -0.00147 -0.00220 -0.00327
O36 0.00196 -0.00035 -0.00145
Si1 0.00216 0.00232 -0.00641
Si2 0.00127 0.00154 -0.00081
Si3 -0.00093 0.00160 0.00347
Si4 -0.00008 0.00209 0.00103
Si5 -0.00406 0.00548 -0.00826
Si6 0.00520 0.00365 -0.00634
Si7 -0.07211 -0.10946 -0.05581
Si8 -0.00273 -0.00302 0.00227
Si9 0.01116 0.01003 0.00441
Si10 -0.00059 0.00889 0.00216
Si11 0.00153 0.00010 -0.00025
Si12 -0.00518 0.00173 -0.00043
Sr1 -0.00068 0.00150 0.00290
Sr2 -0.00104 0.00648 -0.00057
Sr3 0.00023 0.00036 0.00020
Sr4 0.00028 0.00049 -0.00023
Cd1 -0.00010 -0.00115 -0.00045
Cd2 0.00473 -0.00690 0.00115
Pb1 -0.00190 0.00032 -0.00152
Pb2 -0.00220 -0.00093 -0.00064
Pb3 0.00169 -0.00165 0.00114
Pb4 0.00225 -0.01303 0.00012
Pb5 0.00005 0.00635 0.00192
Pb6 0.00543 -0.00877 0.00443

O21 moved by -0.00004 -0.00464 0.01427; energy -130441.210159
O1 0.00276 0.00267 -0.01052
O2 -0.00165 -0.00595 0.00102
O3 0.00124 -0.00030 0.00469
O4 -0.00063 0.00171 0.00171
O5 0.00023 -0.00239 0.00469
O6 0.00108 0.00390 0.00466
O7 0.02583 0.01899 0.04282
O8 -0.00227 -0.00339 -0.00183
O9 -0.00503 -0.00457 -0.01217
O10 -0.00009 -0.00116 -0.00158
O11 -0.00081 -0.00202 0.00280
O12 0.00048 0.00148 0.00449
O13 0.00063 0.00027 -0.00484
O14 0.00049 0.00088 0.00318
O15 -0.00223 -0.00296 0.00450
O16 0.00090 -0.00150 0.00110
O17 -0.00018 0.00068 0.00081
O18 0.00046 0.00009 -0.00171
O19 -0.00097 -0.00121 0.00391
O20 0.00023 0.00118 0.00200
O21 -0.12324 -0.04364 -0.16503
O22 -0.00010 -0.00072 -0.00137
O23 0.00108 0.00358 -0.00997
O24 0.00106 -0.00125 -0.00009
O25 0.01204 -0.01191 0.01557
O26 -0.00388 0.00238 0.00550
O27 -0.00068 -0.00237 0.00375
O28 0.00097 0.00153 0.00209
O29 -0.00052 0.00102 -0.00091
O30 -0.00083 -0.00374 -0.00575
O31 -0.00053 0.00146 0.00468
O32 -0.00098 -0.00016 -0.00366
O33 -0.00388 0.00188 -0.00422
O34 -0.00091 0.00638 -0.00265
O35 0.00044 0.00131 -0.00140
O36 0.00023 0.00268 0.00035
Si1 0.00420 0.00331 -0.01333
Si2 0.00146 0.00286 -0.00640
Si3 -0.00009 -0.00088 -0.00140
Si4 0.00012 0.00014 -0.00477
Si5 -0.00398 0.00348 0.00249
Si6 0.00316 0.00272 0.00405
Si7 0.08650 0.03466 0.11665
Si8 -0.00268 -0.00153 0.00859
Si9 0.00139 -0.00010 0.00289
Si10 0.00117 -0.00092 0.00758
Si11 -0.00282 -0.00454 -0.00412
Si12 0.00136 -0.00272 -0.00507
Sr1 0.00053 -0.00690 -0.00456
Sr2 0.00120 0.00247 0.00131
Sr3 -0.00017 -0.00295 -0.00330
Sr4 0.00042 0.00079 -0.00248
Cd1 -0.00696 0.00626 -0.00770
Cd2 -0.00012 -0.00271 0.00663
Pb1 -0.00010 0.00054 0.00204
Pb2 -0.00246 0.00231 -0.00329
Pb3 0.00094 -0.00133 -0.00508
Pb4 0.01686 -0.00242 0.01156
Pb5 -0.00192 0.00349 0.00268
Pb6 0.00132 -0.00082 0.00844

O21 moved by 0.00004 0.00464 -0.01427; energy -130441.210172
O1 -0.00198 -0.00333 0.00804
O2 -0.00083 0.00619 0.00034
O3 -0.00058 -0.00041 -0.00688
O4 0.00040 -0.00051 -0.00194
O5 0.00109 0.00164 -0.00594
O6 -0.00172 -0.00303 -0.00370
O7 -0.02469 -0.01940 -0.04193
O8 0.00094 0.00406 0.00269
O9 0.00598 0.00389 0.01081
O10 -0.00090 -0.00028 0.00208
O11 0.00042 -0.00028 -0.00395
O12 -0.00181 -0.00148 -0.00531
O13 -0.00083 0.00130 0.00514
O14 -0.00133 -0.00085 -0.00293
O15 0.00196 0.00174 -0.00481
O16 -0.00012 0.00212 -0.00083
O17 0.00005 -0.00019 -0.00146
O18 0.00098 0.00131 0.00194
O19 0.00093 0.00064 -0.00585
O20 -0.00140 -0.00123 0.00054
O21 0.12361 0.04070 0.16362
O22 -0.00012 0.00001 0.00119
O23 -0.00122 -0.00320 0.00972
O24 -0.00185 0.00295 0.00170
O25 -0.01070 0.01142 -0.01553
O26 0.00392 -0.00177 -0.00528
O27 0.00142 0.00173 -0.00395
O28 -0.00114 -0.00162 -0.00072
O29 -0.00039 -0.00320 0.00301
O30 0.00025 0.00268 0.00649
O31 0.00113 -0.00137 -0.00239
O32 -0.00006 0.00046 0.00441
O33 0.00355 -0.00300 0.00387
O34 0.00105 -0.00668 0.00262
O35 0.00055 -0.00071 0.00146
O36 0.00150 -0.00017 -0.00198
Si1 -0.00335 0.00001 0.01158
Si2 0.00083 -0.00128 0.00953
Si3 -0.00237 0.00036 0.00448
Si4 0.00073 -0.00011 0.00523
Si5 0.00362 -0.00567 -0.00395
Si6 -0.00224 -0.00481 -0.00632
Si7 -0.08270 -0.03050 -0.11606
Si8 0.00310 0.00114 -0.00431
Si9 -0.00274 0.00093 -0.00131
Si10 0.00121 0.00486 -0.00873
Si11 0.00333 0.00276 0.00254
Si12 -0.00296 0.00247 0.00028
Sr1 -0.00039 0.00663 0.00501
Sr2 -0.00082 -0.00216 -0.00123
Sr3 -0.00037 0.00270 0.00227
Sr4 0.00045 -0.00074 0.00289
Cd1 0.00476 -0.00498 0.00777
Cd2 0.00128 0.00120 -0.00621
Pb1 0.00013 -0.00080 -0.00405
Pb2 0.00065 -0.00054 0.00391
Pb3 -0.00006 -0.00042 0.00410
Pb4 -0.01676 0.00226 -0.00907
Pb5 0.00093 -0.00469 -0.00362
Pb6 -0.00425 0.00126 -0.00894

O22 moved by 0.01500 0.00000 0.00000; energy -130441.210610
O1 -0.00398 -0.00006 -0.00135
O2 0.00312 0.00022 0.00039
O3 -0.00080 -0.00060 -0.00202
O4 -0.00001 0.00134 -0.00108
O5 0.00057 -0.00031 -0.00060
O6 -0.00021 0.00093 0.00021
O7 0.00081 0.00160 -0.00239
O8 -0.00092 0.00445 0.00179
O9 0.00348 0.03140 -0.00753
O10 0.00668 0.00053 -0.00254
O11 0.00079 -0.00198 -0.00087
O12 -0.00126 -0.00013 -0.00039
O13 0.00511 0.00591 -0.00016
O14 -0.00047 0.00031 -0.00003
O15 0.00063 0.00222 0.00240
O16 -0.00327 0.00063 0.00134
O17 0.01165 0.00308 -0.00463
O18 0.00726 0.00004 0.00238
O19 0.00141 -0.00031 -0.00106
O20 -0.00137 -0.00011 0.00138
O21 0.00274 0.00165 -0.00004
O22 -0.08331 0.00670 -0.01665
O23 0.00094 -0.00314 -0.00069
O24 -0.00120 -0.00184 -0.00111
O25 0.00106 -0.00593 -0.00416
O26 0.00012 0.00003 0.00083
O27 0.00059 -0.00024 -0.00091
O28 -0.00166 0.00108 -0.00050
O29 0.00383 -0.02846 0.00786
O30 0.00751 -0.00083 0.00293
O31 0.00021 -0.00021 0.00121
O32 0.00782 -0.00935 0.00078
O33 -0.00030 -0.00284 0.00155
O34 0.00183 0.00023 0.00010
O35 -0.01311 0.00002 -0.00007
O36 0.00022 0.00027 0.00068
Si1 -0.00007 0.00152 0.00235
Si2 -0.00006 0.00132 -0.00055
Si3 -0.00204 0.00035 0.00516
Si4 0.00325 0.00053 -0.00021
Si5 -0.00644 0.00389 0.00605
Si6 -0.00679 -0.00629 -0.00622
Si7 0.00207 -0.00859 0.00263
Si8 0.00116 0.00942 0.00129
Si9 0.05516 -0.00970 0.01002
Si10 -0.00836 0.00079 -0.00150
Si11 0.00060 -0.00201 -0.00075
Si12 -0.00048 0.00094 -0.00264
Sr1 -0.00020 -0.00067 0.00205
Sr2 0.00828 0.00250 0.00133
Sr3 -0.00003 0.00011 -0.00177
Sr4 0.00246 0.00021 0.00049
Cd1 0.00006 0.00132 0.00080
Cd2 -0.00332 -0.00136 -0.00131
Pb1 0.01112 0.00245 0.00031
Pb2 0.00183 0.00073 0.00014
Pb3 -0.00039 -0.00149 -0.00048
Pb4 -0.00163 -0.00100 0.00114
Pb5 -0.00836 -0.00189 0.00540
Pb6 -0.00425 0.00063 -0.00075

O22 moved by -0.01500 0.00000 0.00000; energy -130441.210608
O1 0.00523 -0.00049 -0.00096
O2 -0.00561 0.00010 0.00097
O3 0.00147 -0.00012 -0.00018
O4 -0.00022 -0.00013 0.00081
O5 0.00076 -0.00044 -0.00065
O6 -0.00042 -0.00006 0.00076
O7 -0.00022 -0.00248 0.00243
O8 -0.00044 -0.00374 -0.00087
O9 -0.00215 -0.03183 0.00624
O10 -0.00774 -0.00199 0.00313
O11 -0.00117 -0.00035 -0.00032
O12 -0.00008 0.00013 -0.00048
O13 -0.00524 -0.00428 0.00043
O14 -0.00037 -0.00028 0.00028
O15 -0.00088 -0.00350 -0.00272
O16 0.00405 -0.00002 -0.00103
O17 -0.01171 -0.00250 0.00384
O18 -0.00575 0.00134 -0.00208
O19 -0.00145 -0.00026 -0.00090
O20 0.00021 0.00008 0.00116
O21 -0.00218 -0.00241 -0.00139
O22 0.08423 -0.00938 0.01977
O23 -0.00109 0.00355 0.00041
O24 0.00045 0.00356 0.00277
O25 0.00038 0.00524 0.00425
O26 -0.00010 0.00062 -0.00061
O27 0.00014 -0.00043 0.00068
O28 0.00147 -0.00116 0.00184
O29 -0.00473 0.02613 -0.00571
O30 -0.00813 -0.00028 -0.00217
O31 0.00040 0.00030 0.00106
O32 -0.00898 0.00978 -0.00001
O33 0.00006 0.00173 -0.00183
O34 -0.00171 -0.00058 -0.00007
O35 0.01409 0.00082 -0.00017
O36 0.00154 0.00225 -0.00235
Si1 0.00092 0.00181 -0.00406
Si2 0.00237 0.00028 0.00370
Si3 -0.00040 -0.00084 -0.00192
Si4 -0.00240 -0.00046 0.00072
Si5 0.00611 -0.00614 -0.00765
Si6 0.00770 0.00413 0.00382
Si7 0.00009 0.01088 -0.00119
Si8 -0.00093 -0.01000 0.00287
Si9 -0.05692 0.01288 -0.01045
Si10 0.01077 0.00320 0.00032
Si11 -0.00007 0.00020 -0.00081
Si12 -0.00114 -0.00121 -0.00212
Sr1 0.00026 0.00040 -0.00159
Sr2 -0.00904 -0.00237 -0.00216
Sr3 -0.00044 -0.00037 0.00076
Sr4 -0.00159 -0.00010 -0.00004
Cd1 -0.00226 -0.00007 -0.00074
Cd2 0.00454 -0.00011 0.00179
Pb1 -0.01115 -0.00291 -0.00238
Pb2 -0.00364 0.00104 0.00048
Pb3 0.00128 -0.00027 -0.00050
Pb4 0.00222 0.00092 0.00048
Pb5 0.00761 0.00070 -0.00642
Pb6 0.00205 -0.00051 0.00078

O22 moved by -0.00264 0.01477 -0.00001; energy -130441.208157
O1 -0.00581 0.01508 0.00112
O2 -0.00223 -0.00071 0.00206
O3 0.00017 0.00003 -0.00016
O4 -0.00009 -0.00046 -0.00051
O5 0.00091 0.00013 0.00010
O6 0.00018 0.00087 -0.00051
O7 0.00111 0.00595 -0.00433
O8 0.00754 -0.00031 0.00635
O9 0.02284 0.04967 -0.01278
O10 -0.00145 -0.00684 0.00113
O11 -0.00018 -0.00057 -0.00071
O12 -0.00060 0.00015 -0.00214
O13 0.00480 -0.00234 -0.00208
O14 -0.00024 -0.00124 -0.00138
O15 0.00094 -0.00029 -0.00020
O16 0.00065 -0.00211 0.00262
O17 -0.00321 -0.00219 0.00141
O18 -0.00046 -0.00478 -0.00007
O19 -0.00003 0.00028 -0.00033
O20 -0.00040 0.00033 -0.00224
O21 0.00369 0.00629 0.00107
O22 0.02251 -0.40983 0.19819
O23 0.00349 0.02061 0.00322
O24 -0.00619 0.00089 0.00817
O25 0.00040 0.00055 0.00049
O26 -0.00055 0.00124 -0.00156
O27 0.00016 0.00013 -0.00019
O28 0.00066 -0.00247 -0.00012
O29 -0.02428 0.04671 -0.01169
O30 -0.00050 -0.00168 0.00073
O31 0.00015 -0.00096 -0.00055
O32 -0.01129 0.00216 -0.00005
O33 -0.00154 0.00646 -0.00226
O34 0.00011 0.00106 -0.00037
O35 0.00209 -0.00037 -0.02219
O36 0.00095 -0.00025 -0.00308
Si1 0.00086 0.00056 -0.00165
Si2 0.00092 -0.00018 0.00147
Si3 -0.00128 -0.00042 0.00053
Si4 -0.00052 0.00441 0.00333
Si5 0.00735 0.00520 -0.00632
Si6 -0.00525 0.00706 -0.00181
Si7 0.00305 -0.02464 0.00301
Si8 0.00708 -0.03205 0.00061
Si9 -0.01560 0.27618 -0.15398
Si10 0.00250 0.00615 0.00116
Si11 -0.00182 0.00028 0.00244
Si12 0.00114 -0.00013 0.00122
Sr1 -0.00392 -0.00019 0.00434
Sr2 -0.00516 0.01118 -0.00285
Sr3 0.00350 -0.00060 0.00374
Sr4 0.00012 0.00582 -0.00296
Cd1 -0.00054 -0.00366 -0.00117
Cd2 0.00218 -0.00319 0.00315
Pb1 -0.00523 0.02720 -0.00596
Pb2 -0.00082 -0.00131 -0.00234
Pb3 0.00055 -0.00010 0.00000
Pb4 -0.00377 -0.00517 -0.00125
Pb5 0.00381 0.00977 -0.00241
Pb6 -0.00340 -0.00332 0.00057

O22 moved by 0.00264 -0.01477 0.00001; energy -130441.208075
O1 0.00693 -0.01557 -0.00342
O2 -0.00027 0.00100 -0.00071
O3 0.00053 -0.00073 -0.00198
O4 -0.00015 0.00163 0.00030
O5 0.00039 -0.00088 -0.00131
O6 -0.00079 -0.00001 0.00148
O7 -0.00054 -0.00685 0.00445
O8 -0.00876 0.00091 -0.00540
O9 -0.02221 -0.05053 0.01176
O10 0.00050 0.00535 -0.00065
O11 -0.00022 -0.00173 -0.00042
O12 -0.00074 -0.00015 0.00132
O13 -0.00496 0.00381 0.00236
O14 -0.00059 0.00126 0.00163
O15 -0.00117 -0.00088 -0.00009
O16 0.00012 0.00275 -0.00225
O17 0.00304 0.00259 -0.00200
O18 0.00187 0.00617 0.00029
O19 -0.00002 -0.00083 -0.00160
O20 -0.00075 -0.00037 0.00473
O21 -0.00319 -0.00712 -0.00255
O22 -0.02285 0.42764 -0.21765
O23 -0.00342 -0.02003 -0.00352
O24 0.00531 0.00076 -0.00644
O25 0.00104 -0.00107 -0.00031
O26 0.00054 -0.00060 0.00177
O27 0.00058 -0.00078 0.00002
O28 -0.00082 0.00234 0.00146
O29 0.02399 -0.04962 0.01422
O30 -0.00012 0.00067 -0.00010
O31 0.00044 0.00104 0.00283
O32 0.01007 -0.00192 0.00081
O33 0.00130 -0.00760 0.00210
O34 0.00003 -0.00132 0.00039
O35 -0.00115 0.00141 0.02199
O36 0.00077 0.00272 0.00142
Si1 -0.00002 0.00274 -0.00017
Si2 0.00140 0.00174 0.00162
Si3 -0.00117 -0.00010 0.00248
Si4 0.00137 -0.00427 -0.00288
Si5 -0.00765 -0.00721 0.00481
Si6 0.00619 -0.00899 -0.00045
Si7 -0.00079 0.02707 -0.00159
Si8 -0.00684 0.03153 0.00346
Si9 0.01430 -0.29712 0.17396
Si10 -0.00012 -0.00230 -0.00228
Si11 0.00230 -0.00204 -0.00398
Si12 -0.00272 -0.00010 -0.00595
Sr1 0.00400 -0.00011 -0.00392
Sr2 0.00558 -0.01081 0.00300
Sr3 -0.00400 0.00031 -0.00481
Sr4 0.00074 -0.00568 0.00338
Cd1 -0.00165 0.00490 0.00113
Cd2 -0.00094 0.00181 -0.00263
Pb1 0.00522 -0.02364 0.00403
Pb2 -0.00100 0.00302 0.00297
Pb3 0.00034 -0.00164 -0.00098
Pb4 0.00430 0.00507 0.00282
Pb5 -0.00467 -0.01091 0.00148
Pb6 0.00116 0.00331 -0.00041

O22 moved by -0.00004 -0.00464 0.01427; energy -130441.208388
O1 0.00374 -0.00819 -0.00260
O2 -0.00088 0.00122 -0.00107
O3 0.00069 0.00072 0.00136
O4 -0.00004 -0.00002 0.00324
O5 0.00041 -0.00033 0.00099
O6 -0.00044 -0.00007 0.00195
O7 -0.00068 -0.00425 0.00127
O8 -0.00168 0.00568 -0.00343
O9 -0.00972 -0.02589 -0.00511
O10 -0.00412 0.00167 -0.00145
O11 -0.00060 -0.00146 0.00174
O12 -0.00072 -0.00281 0.00659
O13 -0.00233 -0.00009 -0.00342
O14 0.00059 0.00040 0.00407
O15 0.00013 0.00169 0.00159
O16 -0.00100 0.00381 0.01132
O17 -0.00234 -0.00340 0.00584
O18 0.00403 0.00289 -0.00173
O19 -0.00003 -0.00012 0.00004
O20 -0.00082 -0.00059 0.00301
O21 -0.00245 -0.00392 -0.00304
O22 -0.01997 0.34059 -0.29240
O23 -0.00060 -0.00897 -0.00251
O24 0.00085 0.00495 -0.00321
O25 0.00032 0.00341 0.00323
O26 0.00038 -0.00033 0.00158
O27 0.00092 -0.00070 0.00217
O28 -0.00053 -0.00173 0.00297
O29 0.01152 -0.02427 -0.00198
O30 -0.00237 0.00166 -0.00781
O31 -0.00067 0.00047 0.00526
O32 0.00372 -0.00168 -0.00408
O33 0.00111 -0.00460 0.00035
O34 -0.00002 -0.00090 -0.00143
O35 0.00126 -0.02840 0.04797
O36 0.00088 -0.00104 0.00264
Si1 0.00032 0.00177 -0.00442
Si2 0.00087 0.00057 -0.00094
Si3 -0.00154 0.00019 -0.00567
Si4 0.00119 0.00352 -0.00984
Si5 0.00058 -0.00761 0.00524
Si6 -0.00115 -0.00717 0.00442
Si7 0.00161 0.01493 0.00042
Si8 -0.00410 0.01604 0.00326
Si9 0.00754 -0.26096 0.23291
Si10 0.00088 0.00401 0.00649
Si11 0.00138 0.00132 -0.00490
Si12 -0.00173 0.00269 -0.00662
Sr1 0.00768 0.00302 -0.00648
Sr2 0.00676 -0.00245 0.01179
Sr3 -0.00755 0.00298 -0.00684
Sr4 0.00041 -0.00913 -0.00638
Cd1 -0.00120 0.00278 -0.00189
Cd2 0.00029 0.00222 0.00047
Pb1 0.00242 -0.00640 0.01031
Pb2 -0.00107 -0.00303 -0.00068
Pb3 0.00024 -0.00153 -0.00222
Pb4 0.00177 0.00161 0.00217
Pb5 0.00578 -0.00328 0.00337
Pb6 0.00010 -0.00145 0.00214

O22 moved by 0.00004 0.00464 -0.01427; energy -130441.208487
O1 -0.00251 0.00764 0.00028
O2 -0.00161 -0.00090 0.00240
O3 0.00000 -0.00142 -0.00352
O4 -0.00019 0.00122 -0.00345
O5 0.00089 -0.00043 -0.00223
O6 -0.00017 0.00094 -0.00094
O7 0.00124 0.00334 -0.00126
O8 0.00035 -0.00504 0.00428
O9 0.01093 0.02562 0.00362
O10 0.00312 -0.00309 0.00193
O11 0.00020 -0.00087 -0.00288
O12 -0.00062 0.00278 -0.00740
O13 0.00211 0.00162 0.00374
O14 -0.00140 -0.00035 -0.00378
O15 -0.00038 -0.00292 -0.00188
O16 0.00180 -0.00332 -0.01122
O17 0.00219 0.00388 -0.00649
O18 -0.00260 -0.00146 0.00194
O19 -0.00002 -0.00045 -0.00199
O20 -0.00033 0.00056 -0.00045
O21 0.00299 0.00312 0.00159
O22 0.01920 -0.31665 0.27923
O23 0.00049 0.00939 0.00219
O24 -0.00165 -0.00329 0.00483
O25 0.00113 -0.00401 -0.00308
O26 -0.00039 0.00097 -0.00132
O27 -0.00018 0.00003 -0.00236
O28 0.00038 0.00164 -0.00160
O29 -0.01234 0.02218 0.00392
O30 0.00178 -0.00273 0.00855
O31 0.00125 -0.00037 -0.00294
O32 -0.00472 0.00190 0.00490
O33 -0.00133 0.00347 -0.00065
O34 0.00014 0.00058 0.00144
O35 -0.00023 0.02824 -0.04656
O36 0.00083 0.00357 -0.00429
Si1 0.00052 0.00155 0.00264
Si2 0.00146 0.00102 0.00405
Si3 -0.00091 -0.00068 0.00874
Si4 -0.00035 -0.00349 0.01032
Si5 -0.00096 0.00544 -0.00669
Si6 0.00212 0.00509 -0.00669
Si7 0.00058 -0.01254 0.00104
Si8 0.00432 -0.01657 0.00091
Si9 -0.00807 0.23799 -0.21880
Si10 0.00152 -0.00012 -0.00764
Si11 -0.00088 -0.00314 0.00329
Si12 0.00012 -0.00297 0.00181
Sr1 -0.00746 -0.00324 0.00688
Sr2 -0.00691 0.00265 -0.01197
Sr3 0.00693 -0.00319 0.00578
Sr4 0.00046 0.00908 0.00676
Cd1 -0.00099 -0.00149 0.00194
Cd2 0.00092 -0.00363 -0.00003
Pb1 -0.00243 0.00629 -0.01235
Pb2 -0.00075 0.00483 0.00129
Pb3 0.00065 -0.00024 0.00122
Pb4 -0.00118 -0.00167 -0.00053
Pb5 -0.00669 0.00213 -0.00438
Pb6 -0.00230 0.00153 -0.00208

O23 moved by 0.01500 0.00000 0.00000; energy -130441.208448
O1 0.06014 -0.00690 -0.01223
O2 0.00093 -0.00213 -0.00077
O3 -0.00204 -0.00024 -0.00381
O4 -0.00053 0.00092 -0.00012
O5 0.00434 -0.00121 -0.00257
O6 -0.00130 -0.00442 -0.00197
O7 0.01393 0.00115 -0.00646
O8 -0.00471 -0.00294 -0.00154
O9 0.00784 -0.00119 -0.00108
O10 0.00157 0.00096 0.00008
O11 -0.00036 0.00132 -0.00016
O12 0.00040 -0.00042 -0.00256
O13 -0.00158 -0.00108 -0.00004
O14 -0.00167 -0.00096 -0.00140
O15 0.01132 0.00729 -0.00853
O16 0.00094 0.00131 0.00035
O17 -0.00112 0.00043 0.00124
O18 -0.00116 0.00033 0.00024
O19 -0.00154 -0.00082 0.00099
O20 -0.00153 0.00036 0.00293
O21 0.01813 0.00118 0.00099
O22 0.00092 0.00341 0.00052
O23 -0.36873 0.13350 0.16061
O24 0.00154 0.00248 -0.00067
O25 -0.00631 0.00318 -0.00198
O26 0.00186 0.00000 0.00082
O27 -0.00109 0.00096 -0.00015
O28 -0.00122 -0.00075 0.00062
O29 0.01266 -0.02558 -0.00542
O30 -0.00100 0.00272 0.00203
O31 0.00131 -0.00019 0.00110
O32 0.00312 0.00117 0.00051
O33 0.00488 -0.00857 -0.03463
O34 -0.00065 0.00682 0.00073
O35 0.00315 -0.00187 -0.00443
O36 0.00133 0.00153 -0.00056
Si1 0.00557 0.00069 0.00112
Si2 -0.00114 0.00015 0.00630
Si3 0.00018 -0.00274 -0.00036
Si4 0.00056 -0.00096 0.00150
Si5 -0.00517 -0.00257 0.00053
Si6 0.00135 0.00172 -0.00095
Si7 -0.02832 0.00477 0.00583
Si8 0.26245 -0.10748 -0.11115
Si9 -0.01238 0.00732 0.00521
Si10 0.00210 -0.00240 -0.00017
Si11 0.00530 0.00049 0.00065
Si12 -0.00236 -0.00016 -0.00355
Sr1 -0.00371 -0.00187 0.00105
Sr2 -0.00294 -0.00259 -0.00319
Sr3 0.00364 0.00298 0.00375
Sr4 0.00153 0.00092 0.00192
Cd1 -0.00703 -0.00242 0.00556
Cd2 -0.00269 0.00156 -0.00032
Pb1 0.00644 -0.00973 0.00271
Pb2 -0.00394 0.00263 -0.00176
Pb3 -0.00129 0.00064 0.00058
Pb4 0.01216 -0.00367 0.01500
Pb5 0.00411 -0.00003 -0.00379
Pb6 0.01183 0.00103 -0.00909

O23 moved by -0.01500 0.00000 0.00000; energy -130441.208356
O1 -0.06041 0.00648 0.01019
O2 -0.00342 0.00244 0.00211
O3 0.00271 -0.00046 0.00161
O4 0.00030 0.00028 -0.00011
O5 -0.00303 0.00046 0.00134
O6 0.00069 0.00530 0.00296
O7 -0.01344 -0.00207 0.00662
O8 0.00334 0.00364 0.00241
O9 -0.00662 0.00095 -0.00018
O10 -0.00258 -0.00239 0.00043
O11 -0.00003 -0.00364 -0.00096
O12 -0.00173 0.00040 0.00172
O13 0.00138 0.00259 0.00034
O14 0.00083 0.00099 0.00167
O15 -0.01155 -0.00854 0.00831
O16 -0.00017 -0.00070 -0.00009
O17 0.00099 0.00005 -0.00192
O18 0.00260 0.00109 -0.00001
O19 0.00149 0.00025 -0.00291
O20 0.00038 -0.00040 -0.00038
O21 -0.01739 -0.00195 -0.00255
O22 -0.00112 -0.00398 -0.00074
O23 0.38749 -0.14603 -0.17462
O24 -0.00231 -0.00079 0.00229
O25 0.00770 -0.00374 0.00209
O26 -0.00185 0.00063 -0.00059
O27 0.00182 -0.00162 -0.00003
O28 0.00104 0.00067 0.00074
O29 -0.01332 0.02356 0.00759
O30 0.00039 -0.00380 -0.00133
O31 -0.00071 0.00028 0.00120
O32 -0.00408 -0.00092 0.00026
O33 -0.00476 0.00751 0.03434
O34 0.00074 -0.00710 -0.00072
O35 -0.00213 0.00249 0.00455
O36 0.00041 0.00098 -0.00108
Si1 -0.00471 0.00262 -0.00289
Si2 0.00342 0.00143 -0.00325
Si3 -0.00263 0.00222 0.00346
Si4 0.00029 0.00098 -0.00103
Si5 0.00483 0.00039 -0.00203
Si6 -0.00042 -0.00380 -0.00138
Si7 0.03067 -0.00246 -0.00457
Si8 -0.28151 0.11946 0.12835
Si9 0.01081 -0.00665 -0.00371
Si10 0.00033 0.00633 -0.00096
Si11 -0.00477 -0.00229 -0.00225
Si12 0.00072 -0.00008 -0.00123
Sr1 0.00384 0.00160 -0.00064
Sr2 0.00333 0.00289 0.00332
Sr3 -0.00418 -0.00319 -0.00478
Sr4 -0.00066 -0.00088 -0.00151
Cd1 0.00478 0.00367 -0.00552
Cd2 0.00390 -0.00294 0.00081
Pb1 -0.00655 0.00939 -0.00468
Pb2 0.00213 -0.00087 0.00241
Pb3 0.00218 -0.00239 -0.00157
Pb4 -0.01071 0.00345 -0.01228
Pb5 -0.00511 -0.00113 0.00289
Pb6 -0.01360 -0.00066 0.00849

O23 moved by -0.00264 0.01477 -0.00001; energy -130441.209750
O1 -0.00902 -0.00664 0.00130
O2 -0.00162 0.00116 0.00018
O3 0.00119 -0.00103 -0.00140
O4 0.00009 0.00065 0.00026
O5 0.00034 -0.00039 -0.00253
O6 -0.00163 -0.00401 0.00009
O7 -0.00640 -0.00207 0.00262
O8 -0.00350 0.00445 -0.00223
O9 -0.00368 -0.00002 -0.00070
O10 0.00009 0.00224 -0.00004
O11 -0.00065 -0.00068 -0.00202
O12 -0.00120 0.00049 0.00071
O13 -0.00176 0.00483 0.00175
O14 -0.00080 0.00067 0.00023
O15 0.00315 0.00363 -0.00473
O16 0.00043 0.00117 0.00041
O17 0.00063 0.00094 -0.00022
O18 0.00027 0.00521 0.00038
O19 -0.00003 -0.00001 -0.00346
O20 -0.00054 -0.00034 0.00261
O21 -0.00379 -0.00361 0.00152
O22 -0.00357 0.01869 -0.00332
O23 0.20875 -0.16485 -0.10073
O24 0.00165 0.00005 -0.00292
O25 0.00043 0.00091 -0.00032
O26 0.00024 -0.00043 0.00061
O27 0.00095 -0.00022 -0.00053
O28 -0.00067 0.00050 0.00105
O29 -0.03636 0.03580 0.01226
O30 0.00098 0.00194 -0.00039
O31 0.00061 0.00029 0.00143
O32 0.00592 0.00212 -0.00043
O33 -0.00691 -0.01325 0.01379
O34 0.00393 -0.00147 0.00462
O35 -0.00272 0.00427 0.00336
O36 0.00071 0.00188 0.00031
Si1 -0.00103 0.00143 0.00117
Si2 0.00308 0.00014 0.00637
Si3 -0.00149 0.00007 0.00174
Si4 0.00093 -0.00149 -0.00100
Si5 -0.00089 -0.00406 0.00219
Si6 0.00478 -0.00706 -0.00090
Si7 0.00774 0.00237 -0.00209
Si8 -0.16624 0.13343 0.08681
Si9 0.01536 -0.01515 0.00124
Si10 -0.00140 -0.00438 -0.00293
Si11 0.00217 -0.00120 -0.00211
Si12 -0.00174 0.00026 -0.00353
Sr1 0.00089 0.00070 -0.00028
Sr2 -0.00109 -0.00333 -0.00122
Sr3 -0.00125 -0.00179 -0.00408
Sr4 -0.00016 -0.00168 0.00209
Cd1 0.00163 0.00294 -0.00027
Cd2 0.00104 0.00068 -0.00234
Pb1 -0.00645 -0.01081 0.00430
Pb2 -0.00085 0.00106 0.00193
Pb3 0.00018 -0.00082 0.00001
Pb4 -0.00050 0.01537 -0.00532
Pb5 -0.00046 -0.00717 0.00018
Pb6 0.00028 0.00764 -0.00543

O23 moved by 0.00264 -0.01477 0.00001; energy -130441.209760
O1 0.01055 0.00594 -0.00364
O2 -0.00088 -0.00080 0.00119
O3 -0.00051 0.00035 -0.00077
O4 -0.00033 0.00054 -0.00049
O5 0.00096 -0.00035 0.00131
O6 0.00103 0.00489 0.00087
O7 0.00698 0.00111 -0.00255
O8 0.00224 -0.00385 0.00321
O9 0.00481 -0.00046 -0.00058
O10 -0.00111 -0.00369 0.00057
O11 0.00027 -0.00167 0.00087
O12 -0.00013 -0.00053 -0.00157
O13 0.00158 -0.00333 -0.00146
O14 -0.00002 -0.00064 0.00005
O15 -0.00349 -0.00493 0.00452
O16 0.00034 -0.00058 -0.00018
O17 -0.00075 -0.00046 -0.00050
O18 0.00120 -0.00382 -0.00014
O19 -0.00001 -0.00055 0.00151
O20 -0.00061 0.00032 -0.00008
O21 0.00437 0.00285 -0.00297
O22 0.00338 -0.01947 0.00310
O23 -0.19915 0.16378 0.09520
O24 -0.00247 0.00169 0.00462
O25 0.00107 -0.00156 0.00045
O26 -0.00024 0.00108 -0.00038
O27 -0.00022 -0.00046 0.00032
O28 0.00050 -0.00059 0.00029
O29 0.03472 -0.03715 -0.00987
O30 -0.00155 -0.00302 0.00107
O31 -0.00003 -0.00020 0.00087
O32 -0.00707 -0.00187 0.00122
O33 0.00689 0.01184 -0.01440
O34 -0.00379 0.00113 -0.00457
O35 0.00369 -0.00364 -0.00316
O36 0.00102 0.00063 -0.00197
Si1 0.00186 0.00190 -0.00292
Si2 -0.00077 0.00146 -0.00330
Si3 -0.00096 -0.00053 0.00140
Si4 -0.00008 0.00154 0.00151
Si5 0.00060 0.00187 -0.00376
Si6 -0.00395 0.00497 -0.00143
Si7 -0.00561 0.00021 0.00351
Si8 0.15709 -0.13221 -0.07742
Si9 -0.01673 0.01588 0.00019
Si10 0.00377 0.00833 0.00174
Si11 -0.00166 -0.00061 0.00054
Si12 0.00013 -0.00053 -0.00124
Sr1 -0.00074 -0.00092 0.00068
Sr2 0.00152 0.00369 0.00140
Sr3 0.00069 0.00162 0.00302
Sr4 0.00104 0.00171 -0.00174
Cd1 -0.00387 -0.00174 0.00034
Cd2 0.00016 -0.00213 0.00284
Pb1 0.00640 0.01034 -0.00638
Pb2 -0.00094 0.00072 -0.00129
Pb3 0.00071 -0.00096 -0.00101
Pb4 0.00119 -0.01550 0.00693
Pb5 -0.00058 0.00602 -0.00098
Pb6 -0.00244 -0.00764 0.00544

O23 moved by -0.00004 -0.00464 0.01427; energy -130441.209992
O1 0.00469 0.00160 -0.01219
O2 0.00055 -0.00279 -0.00096
O3 0.00078 -0.00194 0.00465
O4 0.00026 0.00179 0.00152
O5 -0.00059 -0.00091 0.00590
O6 0.00001 0.00704 0.00443
O7 0.00744 0.00298 -0.00675
O8 -0.00085 -0.00438 -0.00123
O9 0.00066 0.00095 -0.00328
O10 -0.00040 -0.00102 -0.00123
O11 0.00104 -0.00362 0.00375
O12 -0.00184 0.00158 0.00470
O13 0.00053 0.00015 -0.00333
O14 0.00004 0.00112 0.00369
O15 -0.01435 -0.01338 0.01756
O16 -0.00046 -0.00183 0.00126
O17 0.00008 -0.00004 0.00068
O18 0.00132 -0.00013 -0.00208
O19 0.00132 -0.00130 0.00497
O20 0.00088 0.00226 0.00351
O21 -0.00309 0.00246 -0.01072
O22 0.00042 -0.00334 -0.00045
O23 0.11639 -0.02339 -0.18144
O24 -0.00019 -0.00078 -0.00049
O25 0.00530 -0.00397 0.00511
O26 -0.00020 0.00115 0.00067
O27 0.00093 -0.00121 0.00353
O28 0.00100 0.00167 0.00219
O29 0.00909 -0.00922 -0.01100
O30 0.00011 -0.00498 -0.00603
O31 0.00008 0.00077 0.00307
O32 -0.00189 -0.00062 -0.00138
O33 -0.03320 0.01662 0.04441
O34 0.00082 0.00675 -0.00325
O35 0.00102 0.00058 -0.00207
O36 0.00073 0.00215 0.00015
Si1 0.00033 0.00397 -0.01008
Si2 -0.00294 0.00318 -0.01372
Si3 -0.00240 -0.00071 -0.00130
Si4 0.00013 0.00068 -0.00496
Si5 -0.00126 0.00033 0.00082
Si6 -0.00145 0.00239 0.00352
Si7 0.00286 0.00170 0.01124
Si8 -0.09031 0.02696 0.11340
Si9 -0.00401 0.00217 0.00254
Si10 0.00134 -0.00062 0.00895
Si11 -0.00165 -0.00422 -0.00577
Si12 -0.00256 -0.00226 -0.00409
Sr1 -0.00020 -0.00322 -0.00227
Sr2 0.00194 0.00416 0.00251
Sr3 -0.00073 -0.00704 -0.00465
Sr4 0.00105 0.00154 -0.00244
Cd1 0.00463 0.00666 -0.00687
Cd2 0.00237 -0.00306 0.00271
Pb1 0.00103 0.00120 0.00384
Pb2 0.00068 0.00155 -0.00344
Pb3 0.00172 -0.00252 -0.00400
Pb4 -0.00191 -0.00654 0.03379
Pb5 -0.00187 0.00359 0.00087
Pb6 -0.00517 -0.00261 0.01154

O23 moved by 0.00004 0.00464 -0.01427; energy -130441.209996
O1 -0.00294 -0.00224 0.00978
O2 -0.00302 0.00307 0.00228
O3 -0.00010 0.00123 -0.00684
O4 -0.00049 -0.00060 -0.00175
O5 0.00193 0.00014 -0.00717
O6 -0.00063 -0.00621 -0.00346
O7 -0.00673 -0.00385 0.00671
O8 -0.00047 0.00503 0.00211
O9 0.00063 -0.00133 0.00199
O10 -0.00060 -0.00042 0.00174
O11 -0.00144 0.00134 -0.00490
O12 0.00050 -0.00157 -0.00552
O13 -0.00076 0.00140 0.00364
O14 -0.00088 -0.00109 -0.00344
O15 0.01428 0.01231 -0.01801
O16 0.00126 0.00246 -0.00099
O17 -0.00023 0.00052 -0.00133
O18 0.00011 0.00152 0.00231
O19 -0.00139 0.00073 -0.00692
O20 -0.00206 -0.00232 -0.00100
O21 0.00371 -0.00330 0.00934
O22 -0.00060 0.00274 0.00026
O23 -0.11800 0.02209 0.18114
O24 -0.00057 0.00248 0.00208
O25 -0.00385 0.00338 -0.00495
O26 0.00021 -0.00052 -0.00042
O27 -0.00020 0.00056 -0.00372
O28 -0.00118 -0.00178 -0.00083
O29 -0.00964 0.00678 0.01309
O30 -0.00074 0.00394 0.00679
O31 0.00051 -0.00069 -0.00078
O32 0.00092 0.00089 0.00215
O33 0.03222 -0.01728 -0.04375
O34 -0.00075 -0.00708 0.00321
O35 0.00001 0.00003 0.00211
O36 0.00100 0.00036 -0.00178
Si1 0.00054 -0.00066 0.00834
Si2 0.00526 -0.00161 0.01689
Si3 -0.00003 0.00018 0.00439
Si4 0.00072 -0.00065 0.00542
Si5 0.00090 -0.00252 -0.00230
Si6 0.00237 -0.00447 -0.00581
Si7 -0.00088 0.00082 -0.00967
Si8 0.08951 -0.02626 -0.11066
Si9 0.00235 -0.00137 -0.00095
Si10 0.00109 0.00460 -0.01014
Si11 0.00217 0.00245 0.00421
Si12 0.00098 0.00202 -0.00070
Sr1 0.00034 0.00294 0.00272
Sr2 -0.00158 -0.00390 -0.00244
Sr3 0.00017 0.00680 0.00365
Sr4 -0.00017 -0.00149 0.00287
Cd1 -0.00684 -0.00537 0.00695
Cd2 -0.00118 0.00167 -0.00229
Pb1 -0.00104 -0.00159 -0.00583
Pb2 -0.00252 0.00022 0.00406
Pb3 -0.00085 0.00079 0.00303
Pb4 0.00389 0.00622 -0.03049
Pb5 0.00091 -0.00476 -0.00183
Pb6 0.00393 0.00323 -0.01252

O24 moved by 0.01500 0.00000 0.00000; energy -130441.208569
O1 -0.00277 0.00024 -0.00109
O2 0.05448 0.01007 0.01482
O3 0.00136 0.00301 0.00404
O4 0.00046 0.00084 -0.00032
O5 0.00065 -0.00161 -0.00389
O6 0.00195 0.00138 0.00138
O7 0.00028 -0.00318 0.00046
O8 0.02126 -0.00039 -0.00384
O9 -0.00170 -0.00147 -0.00029
O10 0.01007 0.02219 0.00728
O11 0.00024 -0.00140 -0.00073
O12 -0.00129 -0.00050 -0.00088
O13 0.01025 0.00027 0.00469
O14 0.00522 -0.00325 0.00432
O15 0.00033 -0.00003 -0.00067
O16 0.00002 -0.00016 0.00027
O17 0.00098 0.00084 0.00070
O18 0.00677 0.00322 0.00070
O19 0.00195 -0.00008 -0.00092
O20 -0.00142 0.00033 -0.00050
O21 0.00105 -0.00222 0.00021
O22 -0.00093 -0.00632 -0.00073
O23 0.00186 0.00265 0.00085
O24 -0.35278 -0.13052 -0.18113
O25 0.00152 -0.00015 0.00179
O26 -0.00192 0.00001 0.00127
O27 0.00147 0.00054 0.00038
O28 0.00010 -0.00132 0.00046
O29 -0.00008 -0.00110 0.00048
O30 0.00220 0.00168 0.00425
O31 -0.00307 -0.00095 0.00134
O32 -0.00141 0.00798 0.02734
O33 0.00142 0.00282 -0.00062
O34 0.00217 0.00375 -0.00094
O35 -0.00049 -0.00315 -0.00091
O36 -0.00014 0.00070 -0.00120
Si1 -0.00308 -0.00024 -0.00278
Si2 -0.00119 0.00143 0.00241
Si3 -0.00207 -0.00047 0.00087
Si4 0.00132 0.00150 0.00100
Si5 0.25093 0.11011 0.11768
Si6 -0.02661 -0.00553 -0.00726
Si7 0.00402 0.00389 -0.00189
Si8 0.00156 -0.00219 0.00414
Si9 0.00089 0.00439 0.00093
Si10 -0.00895 -0.00664 -0.00446
Si11 -0.00197 -0.00070 -0.00275
Si12 0.00284 0.00018 -0.00239
Sr1 0.00263 -0.00068 0.00239
Sr2 0.00329 -0.00162 -0.00246
Sr3 -0.00224 0.00019 0.00024
Sr4 0.02262 -0.00979 0.01627
Cd1 0.00771 0.00080 0.00029
Cd2 -0.00315 0.00168 -0.00419
Pb1 0.00476 0.00232 0.00361
Pb2 0.00178 0.00059 0.00003
Pb3 -0.00176 -0.00264 0.00175
Pb4 -0.00657 0.00011 0.00012
Pb5 -0.00388 -0.00006 -0.00120
Pb6 -0.00290 -0.00128 -0.00066

O24 moved by -0.01500 0.00000 0.00000; energy -130441.208504
O1 0.00399 -0.00086 -0.00120
O2 -0.05826 -0.00993 -0.01382
O3 -0.00072 -0.00369 -0.00620
O4 -0.00069 0.00035 0.00010
O5 0.00072 0.00086 0.00261
O6 -0.00255 -0.00050 -0.00038
O7 0.00035 0.00224 -0.00037
O8 -0.02235 0.00107 0.00468
O9 0.00290 0.00108 -0.00099
O10 -0.01090 -0.02372 -0.00680
O11 -0.00063 -0.00093 -0.00042
O12 -0.00006 0.00047 0.00004
O13 -0.01048 0.00126 -0.00453
O14 -0.00600 0.00326 -0.00402
O15 -0.00057 -0.00119 0.00036
O16 0.00075 0.00076 -0.00001
O17 -0.00111 -0.00035 -0.00137
O18 -0.00531 -0.00192 -0.00049
O19 -0.00199 -0.00048 -0.00102
O20 0.00025 -0.00035 0.00303
O21 -0.00050 0.00143 -0.00167
O22 0.00071 0.00565 0.00053
O23 -0.00199 -0.00223 -0.00114
O24 0.36741 0.14557 0.19534
O25 -0.00008 -0.00046 -0.00166
O26 0.00192 0.00063 -0.00102
O27 -0.00073 -0.00121 -0.00057
O28 -0.00028 0.00122 0.00089
O29 -0.00077 -0.00106 0.00163
O30 -0.00280 -0.00274 -0.00356
O31 0.00364 0.00106 0.00094
O32 0.00071 -0.00773 -0.02644
O33 -0.00169 -0.00395 0.00037
O34 -0.00204 -0.00405 0.00096
O35 0.00147 0.00376 0.00102
O36 0.00186 0.00181 -0.00046
Si1 0.00394 0.00355 0.00102
Si2 0.00347 0.00016 0.00071
Si3 -0.00038 -0.00002 0.00223
Si4 -0.00046 -0.00145 -0.00052
Si5 -0.26752 -0.12459 -0.13207
Si6 0.02761 0.00359 0.00512
Si7 -0.00187 -0.00142 0.00330
Si8 -0.00129 0.00174 -0.00001
Si9 -0.00237 -0.00366 0.00056
Si10 0.01129 0.01057 0.00333
Si11 0.00247 -0.00109 0.00117
Si12 -0.00443 -0.00043 -0.00236
Sr1 -0.00249 0.00042 -0.00198
Sr2 -0.00288 0.00191 0.00257
Sr3 0.00169 -0.00040 -0.00129
Sr4 -0.02095 0.00907 -0.01479
Cd1 -0.00984 0.00051 -0.00024
Cd2 0.00431 -0.00307 0.00465
Pb1 -0.00422 -0.00252 -0.00615
Pb2 -0.00358 0.00119 0.00061
Pb3 0.00262 0.00088 -0.00277
Pb4 0.00716 -0.00029 0.00151
Pb5 0.00287 -0.00107 0.00033
Pb6 0.00069 0.00134 0.00074

O24 moved by -0.00264 0.01477 -0.00001; energy -130441.210272
O1 0.00140 0.00530 -0.00533
O2 -0.01123 -0.00989 -0.00173
O3 0.00540 -0.00315 0.00316
O4 0.00001 0.00123 -0.00045
O5 -0.00403 -0.00143 0.00596
O6 -0.00039 0.00024 -0.00054
O7 -0.00613 0.00786 -0.00368
O8 -0.00374 -0.00287 0.00190
O9 0.00074 0.00498 -0.00080
O10 0.02834 0.02688 0.01143
O11 -0.00104 0.00046 -0.00003
O12 -0.00084 0.00309 0.00128
O13 0.00100 0.00033 0.00033
O14 -0.00352 0.00292 -0.00330
O15 -0.00100 0.00004 0.00184
O16 0.00050 0.00117 0.00122
O17 -0.00002 0.00084 0.00089
O18 0.00412 -0.00122 0.00050
O19 -0.00030 -0.00051 -0.00074
O20 -0.00071 -0.00020 0.00012
O21 -0.00153 -0.00088 -0.00334
O22 -0.00260 0.00032 0.00410
O23 0.00123 -0.00077 -0.00219
O24 -0.07212 -0.14498 -0.05546
O25 0.00122 0.00063 0.00164
O26 -0.00014 -0.00044 -0.00052
O27 0.00096 0.00093 0.00054
O28 0.00056 0.00096 0.00071
O29 -0.00124 0.00349 0.00090
O30 0.00192 0.00204 0.00447
O31 0.00142 0.00148 -0.00246
O32 0.00723 -0.01272 0.00893
O33 0.00616 0.00706 -0.00341
O34 0.00218 0.00623 -0.00111
O35 -0.00187 0.00615 0.00116
O36 0.00020 0.00241 -0.00078
Si1 -0.00163 0.00023 -0.00236
Si2 0.00469 -0.00113 -0.00038
Si3 -0.00112 -0.00242 0.00049
Si4 0.00052 -0.00151 -0.00185
Si5 0.07034 0.10670 0.05178
Si6 0.00290 0.00204 -0.00140
Si7 0.00509 -0.00560 0.00759
Si8 -0.00438 -0.00571 0.00774
Si9 0.00145 -0.00783 -0.00337
Si10 -0.01118 -0.00806 -0.00503
Si11 -0.00031 -0.00163 0.00185
Si12 -0.00029 -0.00073 0.00027
Sr1 0.00090 -0.00719 0.00162
Sr2 0.00070 -0.00156 -0.00302
Sr3 -0.00044 -0.00428 -0.00089
Sr4 -0.01193 0.01352 -0.01019
Cd1 -0.00391 0.00070 -0.00475
Cd2 -0.00059 0.00142 0.00036
Pb1 -0.00076 0.01508 -0.00242
Pb2 -0.00155 0.00151 -0.00151
Pb3 0.00006 0.00078 0.00065
Pb4 0.00135 -0.00031 0.00150
Pb5 -0.00101 -0.00110 -0.00206
Pb6 -0.00095 -0.00087 0.00022

O24 moved by 0.00264 -0.01477 0.00001; energy -130441.210256
O1 -0.00015 -0.00577 0.00292
O2 0.00902 0.01024 0.00314
O3 -0.00468 0.00243 -0.00527
O4 -0.00024 -0.00003 0.00024
O5 0.00529 0.00065 -0.00713
O6 -0.00023 0.00063 0.00154
O7 0.00659 -0.00865 0.00367
O8 0.00246 0.00356 -0.00104
O9 0.00046 -0.00534 -0.00050
O10 -0.02987 -0.02876 -0.01107
O11 0.00064 -0.00278 -0.00111
O12 -0.00051 -0.00311 -0.00208
O13 -0.00119 0.00126 -0.00002
O14 0.00270 -0.00290 0.00360
O15 0.00074 -0.00126 -0.00212
O16 0.00029 -0.00055 -0.00095
O17 -0.00010 -0.00035 -0.00154
O18 -0.00269 0.00269 -0.00028
O19 0.00026 -0.00005 -0.00120
O20 -0.00045 0.00015 0.00244
O21 0.00205 0.00004 0.00185
O22 0.00243 -0.00096 -0.00437
O23 -0.00133 0.00115 0.00187
O24 0.07238 0.14459 0.05609
O25 0.00024 -0.00122 -0.00148
O26 0.00014 0.00106 0.00078
O27 -0.00021 -0.00159 -0.00072
O28 -0.00073 -0.00105 0.00067
O29 0.00041 -0.00562 0.00119
O30 -0.00254 -0.00310 -0.00379
O31 -0.00083 -0.00138 0.00479
O32 -0.00810 0.01321 -0.00780
O33 -0.00629 -0.00810 0.00310
O34 -0.00207 -0.00657 0.00112
O35 0.00291 -0.00556 -0.00105
O36 0.00153 0.00011 -0.00084
Si1 0.00245 0.00307 0.00057
Si2 -0.00236 0.00271 0.00349
Si3 -0.00132 0.00191 0.00258
Si4 0.00034 0.00153 0.00228
Si5 -0.07217 -0.10760 -0.05386
Si6 -0.00213 -0.00424 -0.00092
Si7 -0.00285 0.00804 -0.00607
Si8 0.00455 0.00523 -0.00354
Si9 -0.00297 0.00854 0.00492
Si10 0.01361 0.01194 0.00391
Si11 0.00082 -0.00016 -0.00347
Si12 -0.00131 0.00049 -0.00509
Sr1 -0.00074 0.00694 -0.00125
Sr2 -0.00028 0.00180 0.00313
Sr3 -0.00013 0.00403 -0.00018
Sr4 0.01344 -0.01362 0.01125
Cd1 0.00163 0.00153 0.00546
Cd2 0.00175 -0.00276 0.00005
Pb1 0.00086 -0.01528 0.00049
Pb2 -0.00026 0.00027 0.00212
Pb3 0.00082 -0.00254 -0.00165
Pb4 -0.00077 0.00030 0.00013
Pb5 -0.00002 -0.00010 0.00116
Pb6 -0.00125 0.00095 -0.00014

O24 moved by -0.00004 -0.00464 0.01427; energy -130441.210035
O1 0.00047 -0.00593 -0.00101
O2 -0.00231 0.00263 -0.00894
O3 0.00469 0.00425 0.00602
O4 -0.00015 -0.00074 0.00087
O5 -0.00365 0.00180 0.00543
O6 -0.00035 0.00000 0.00423
O7 -0.00048 -0.00022 -0.00403
O8 0.00092 0.00212 -0.00675
O9 0.00125 -0.00040 -0.00243
O10 -0.00848 -0.00800 -0.01212
O11 -0.00105 0.00025 0.00064
O12 -0.00063 0.00089 0.00120
O13 -0.00298 0.00384 -0.00327
O14 0.00416 -0.00445 0.00701
O15 -0.00143 0.00041 0.00359
O16 0.00013 0.00164 0.00192
O17 0.00073 0.00147 0.00383
O18 -0.00010 0.00234 -0.00154
O19 0.00044 0.00045 -0.00030
O20 -0.00036 -0.00089 0.00552
O21 0.00180 -0.00254 -0.00162
O22 -0.00112 0.00654 -0.00321
O23 -0.00197 -0.00352 -0.00210
O24 -0.13591 -0.03048 -0.17960
O25 0.00209 0.00078 0.00405
O26 -0.00067 -0.00144 0.00529
O27 0.00140 0.00136 0.00124
O28 -0.00027 -0.00066 0.00326
O29 -0.00060 -0.00168 -0.00082
O30 -0.00066 0.00026 -0.00175
O31 -0.00144 -0.00401 0.00848
O32 0.02452 0.01855 0.03978
O33 0.00110 0.00034 -0.00425
O34 -0.00056 -0.00098 -0.00081
O35 0.00138 -0.00306 -0.00497
O36 0.00063 0.00034 0.00277
Si1 -0.00352 -0.00176 -0.00491
Si2 0.00419 -0.00172 -0.00153
Si3 -0.00121 -0.00047 -0.00296
Si4 0.00071 -0.00121 -0.00306
Si5 0.09313 0.03478 0.12132
Si6 0.00000 -0.00204 0.00479
Si7 -0.00265 0.00502 0.00435
Si8 0.00272 0.00296 0.00695
Si9 -0.00100 -0.00190 0.00866
Si10 0.00479 0.00286 0.00200
Si11 0.00170 0.00056 -0.00789
Si12 -0.00141 0.00171 -0.01095
Sr1 0.00102 0.00285 0.00079
Sr2 0.00067 -0.00623 -0.00414
Sr3 -0.00135 0.00105 0.00056
Sr4 0.01484 -0.01026 0.01970
Cd1 -0.00113 -0.00771 0.00357
Cd2 -0.00472 0.00483 -0.00619
Pb1 0.01198 -0.00367 0.01549
Pb2 -0.00070 0.00020 -0.00480
Pb3 0.00222 0.00118 -0.00455
Pb4 0.00056 0.00056 0.00361
Pb5 -0.00039 -0.00433 -0.00348
Pb6 -0.00094 0.00152 -0.00289

O24 moved by 0.00004 0.00464 -0.01427; energy -130441.210025
O1 0.00077 0.00543 -0.00131
O2 0.00024 -0.00223 0.01043
O3 -0.00397 -0.00490 -0.00813
O4 -0.00008 0.00193 -0.00111
O5 0.00493 -0.00252 -0.00664
O6 -0.00026 0.00088 -0.00321
O7 0.00107 -0.00073 0.00410
O8 -0.00223 -0.00142 0.00763
O9 -0.00006 0.00003 0.00116
O10 0.00773 0.00687 0.01270
O11 0.00065 -0.00257 -0.00180
O12 -0.00071 -0.00092 -0.00205
O13 0.00286 -0.00231 0.00365
O14 -0.00492 0.00443 -0.00668
O15 0.00117 -0.00163 -0.00387
O16 0.00066 -0.00104 -0.00166
O17 -0.00087 -0.00100 -0.00451
O18 0.00161 -0.00090 0.00179
O19 -0.00048 -0.00101 -0.00165
O20 -0.00080 0.00086 -0.00298
O21 -0.00125 0.00173 0.00019
O22 0.00090 -0.00721 0.00306
O23 0.00186 0.00395 0.00184
O24 0.13443 0.03447 0.18076
O25 -0.00063 -0.00138 -0.00389
O26 0.00065 0.00209 -0.00503
O27 -0.00065 -0.00202 -0.00144
O28 0.00011 0.00055 -0.00190
O29 -0.00024 -0.00046 0.00294
O30 0.00007 -0.00131 0.00253
O31 0.00201 0.00405 -0.00614
O32 -0.02613 -0.01878 -0.03983
O33 -0.00133 -0.00148 0.00399
O34 0.00070 0.00071 0.00082
O35 -0.00039 0.00367 0.00505
O36 0.00110 0.00215 -0.00441
Si1 0.00434 0.00506 0.00312
Si2 -0.00187 0.00329 0.00465
Si3 -0.00124 -0.00002 0.00607
Si4 0.00014 0.00127 0.00354
Si5 -0.09490 -0.03850 -0.12170
Si6 0.00074 -0.00012 -0.00725
Si7 0.00487 -0.00256 -0.00296
Si8 -0.00250 -0.00341 -0.00285
Si9 -0.00048 0.00259 -0.00717
Si10 -0.00253 0.00095 -0.00324
Si11 -0.00122 -0.00235 0.00629
Si12 -0.00017 -0.00195 0.00614
Sr1 -0.00085 -0.00309 -0.00032
Sr2 -0.00026 0.00655 0.00423
Sr3 0.00078 -0.00126 -0.00157
Sr4 -0.01261 0.00957 -0.01833
Cd1 -0.00103 0.00903 -0.00346
Cd2 0.00594 -0.00626 0.00663
Pb1 -0.01129 0.00350 -0.01862
Pb2 -0.00110 0.00156 0.00540
Pb3 -0.00131 -0.00293 0.00355
Pb4 -0.00001 -0.00061 -0.00199
Pb5 -0.00063 0.00319 0.00257
Pb6 -0.00128 -0.00146 0.00293

O25 moved by 0.01500 0.00000 0.00000; energy -130441.210466
O1 0.00197 0.00036 -0.00148
O2 -0.00113 -0.00029 0.00043
O3 0.00040 0.00475 0.03064
O4 0.00050 0.00184 -0.00038
O5 0.01390 -0.00514 0.00610
O6 -0.00109 -0.00400 -0.00355
O7 0.00201 0.00025 0.00323
O8 -0.00149 -0.00022 0.00023
O9 0.00204 0.00150 -0.00062
O10 0.00026 0.00007 0.00086
O11 0.00244 0.00063 -0.00045
O12 -0.00087 -0.00154 0.00156
O13 -0.00128 -0.00386 -0.00253
O14 -0.00162 -0.00026 -0.00049
O15 0.01795 -0.00396 -0.00076
O16 0.00768 -0.00909 0.00013
O17 -0.00048 0.00346 0.00166
O18 0.00004 0.00133 0.00024
O19 0.02217 -0.00118 -0.03168
O20 -0.00282 0.00124 0.00118
O21 0.01257 -0.00571 0.00957
O22 0.00026 -0.00059 -0.00062
O23 -0.00709 -0.00138 0.00417
O24 0.00041 0.00149 0.00246
O25 -0.10326 0.00256 0.04231
O26 0.00351 0.00545 -0.00091
O27 -0.00906 0.00578 -0.00742
O28 -0.00244 -0.00225 0.00100
O29 -0.00074 -0.00012 0.00072
O30 -0.00259 0.00417 0.00144
O31 0.00125 0.00146 0.00220
O32 -0.00002 -0.00005 0.00051
O33 -0.00185 -0.00105 0.00239
O34 0.00007 0.00075 0.00055
O35 0.00052 0.00102 0.00062
O36 0.00175 -0.00028 -0.00051
Si1 0.06774 0.01142 -0.04653
Si2 -0.02241 -0.00239 0.00050
Si3 -0.00411 -0.00576 0.00292
Si4 0.00160 0.00788 -0.00456
Si5 -0.00173 -0.00155 -0.00162
Si6 0.00104 -0.00139 0.00062
Si7 -0.00515 -0.00377 -0.00213
Si8 0.00274 -0.00316 0.00087
Si9 -0.00165 -0.00045 0.00085
Si10 0.00141 0.00056 -0.00232
Si11 0.00568 0.00105 -0.00003
Si12 0.00022 -0.00228 -0.00291
Sr1 -0.00126 -0.00100 -0.00081
Sr2 -0.00389 -0.00081 0.00133
Sr3 0.00130 -0.00059 -0.00053
Sr4 0.00239 -0.00263 -0.00176
Cd1 -0.00348 0.00366 -0.00460
Cd2 -0.00123 0.00180 0.00155
Pb1 0.00053 0.00152 -0.00105
Pb2 -0.01269 0.00632 -0.00411
Pb3 -0.00470 -0.00118 -0.00085
Pb4 0.00180 0.00037 -0.00110
Pb5 0.00897 -0.00037 -0.00031
Pb6 0.01307 -0.00435 0.00381

O25 moved by -0.01500 0.00000 0.00000; energy -130441.210435
O1 -0.00072 -0.00092 -0.00082
O2 -0.00137 0.00060 0.00090
O3 0.00064 -0.00550 -0.03284
O4 -0.00077 -0.00074 0.00015
O5 -0.01265 0.00446 -0.00751
O6 0.00046 0.00487 0.00452
O7 -0.00143 -0.00115 -0.00317
O8 0.00018 0.00090 0.00065
O9 -0.00082 -0.00186 -0.00064
O10 -0.00127 -0.00150 -0.00034
O11 -0.00291 -0.00292 -0.00072
O12 -0.00044 0.00153 -0.00241
O13 0.00104 0.00533 0.00276
O14 0.00078 0.00029 0.00076
O15 -0.01823 0.00276 0.00048
O16 -0.00707 0.00992 0.00011
O17 0.00031 -0.00297 -0.00238
O18 0.00140 0.00008 -0.00001
O19 -0.02221 0.00048 0.02921
O20 0.00171 -0.00126 0.00136
O21 -0.01199 0.00486 -0.01098
O22 -0.00041 -0.00006 0.00041
O23 0.00692 0.00177 -0.00439
O24 -0.00119 0.00021 -0.00082
O25 0.10649 -0.00152 -0.04431
O26 -0.00353 -0.00492 0.00116
O27 0.00956 -0.00675 0.00749
O28 0.00230 0.00216 0.00036
O29 -0.00010 -0.00200 0.00140
O30 0.00197 -0.00522 -0.00073
O31 -0.00065 -0.00139 0.00007
O32 -0.00100 0.00031 0.00028
O33 0.00161 -0.00008 -0.00261
O34 0.00004 -0.00107 -0.00052
O35 0.00049 -0.00039 -0.00050
O36 -0.00002 0.00283 -0.00114
Si1 -0.06814 -0.00841 0.04634
Si2 0.02486 0.00394 0.00276
Si3 0.00190 0.00538 0.00030
Si4 -0.00083 -0.00792 0.00511
Si5 0.00140 -0.00064 0.00010
Si6 -0.00013 -0.00070 -0.00288
Si7 0.00734 0.00622 0.00354
Si8 -0.00251 0.00268 0.00323
Si9 0.00013 0.00113 0.00063
Si10 0.00101 0.00335 0.00117
Si11 -0.00516 -0.00285 -0.00154
Si12 -0.00190 0.00208 -0.00185
Sr1 0.00142 0.00074 0.00122
Sr2 0.00430 0.00108 -0.00124
Sr3 -0.00188 0.00038 -0.00056
Sr4 -0.00154 0.00263 0.00213
Cd1 0.00121 -0.00237 0.00461
Cd2 0.00248 -0.00317 -0.00110
Pb1 -0.00055 -0.00174 -0.00098
Pb2 0.00966 -0.00500 0.00478
Pb3 0.00566 -0.00052 -0.00011
Pb4 -0.00120 -0.00044 0.00269
Pb5 -0.00994 -0.00080 -0.00051
Pb6 -0.01464 0.00385 -0.00304

O25 moved by -0.00264 0.01477 -0.00001; energy -130441.210489
O1 -0.00122 -0.00106 -0.00188
O2 0.00072 0.00104 0.00269
O3 0.00738 -0.01466 0.00635
O4 0.00202 0.00690 -0.00127
O5 0.00111 -0.00151 0.00151
O6 -0.00074 0.00511 0.00217
O7 -0.00057 -0.00196 -0.00254
O8 -0.00206 0.00131 0.00301
O9 -0.00104 -0.00361 -0.00121
O10 -0.00044 -0.00079 0.00031
O11 0.00398 -0.00623 -0.00113
O12 -0.00198 -0.00013 -0.00228
O13 0.00440 0.01642 0.01099
O14 -0.00054 0.00262 0.00153
O15 -0.00017 -0.00614 0.00354
O16 -0.00847 0.00020 -0.00069
O17 0.00374 0.00380 -0.00042
O18 0.00196 -0.00018 0.00135
O19 -0.01071 -0.01108 0.01105
O20 0.00160 0.00529 0.00221
O21 -0.01117 0.00706 -0.01248
O22 -0.00568 -0.00045 0.00378
O23 0.00459 0.00233 -0.00409
O24 -0.00037 0.00170 0.00198
O25 0.02096 -0.09716 0.05802
O26 0.00021 0.00206 0.00048
O27 0.01463 0.02226 -0.03197
O28 -0.00117 0.00485 -0.00105
O29 -0.00055 -0.00496 0.00192
O30 0.00432 -0.00880 -0.00024
O31 0.00063 0.00119 0.00191
O32 -0.00018 0.00093 0.00090
O33 -0.00010 -0.00229 -0.00150
O34 0.00052 -0.00160 -0.00050
O35 -0.00002 -0.00033 0.00061
O36 0.00047 0.00476 -0.00099
Si1 -0.00357 0.06769 -0.04559
Si2 0.00360 0.00855 0.00199
Si3 -0.01606 -0.00899 0.00099
Si4 0.00365 -0.00476 0.00289
Si5 -0.00097 -0.00188 -0.00141
Si6 -0.00021 -0.00054 -0.00994
Si7 0.00672 0.00704 0.00418
Si8 -0.00157 0.00366 0.00426
Si9 0.00095 0.00567 -0.00119
Si10 -0.00033 0.00352 -0.00054
Si11 0.00100 -0.01051 -0.00202
Si12 -0.00366 -0.00407 -0.00341
Sr1 -0.00019 0.00016 0.00098
Sr2 0.00060 0.00285 -0.00024
Sr3 0.00134 -0.00223 0.00182
Sr4 0.00019 -0.00127 -0.00247
Cd1 -0.00071 0.00192 -0.00021
Cd2 -0.00067 -0.00787 0.00055
Pb1 0.00204 -0.00479 -0.00156
Pb2 -0.00126 0.01350 -0.00099
Pb3 0.00169 -0.00480 -0.00211
Pb4 -0.00154 -0.00060 0.00425
Pb5 -0.00792 0.00433 -0.00152
Pb6 -0.00917 0.00657 -0.00076

O25 moved by 0.00264 -0.01477 0.00001; energy -130441.210501
O1 0.00247 0.00050 -0.00043
O2 -0.00319 -0.00072 -0.00132
O3 -0.00649 0.01408 -0.00805
O4 -0.00225 -0.00570 0.00104
O5 0.00021 0.00074 -0.00274
O6 0.00015 -0.00424 -0.00118
O7 0.00115 0.00104 0.00263
O8 0.00071 -0.00062 -0.00208
O9 0.00225 0.00322 -0.00007
O10 -0.00056 -0.00064 0.00022
O11 -0.00437 0.00384 -0.00003
O12 0.00064 0.00009 0.00145
O13 -0.00456 -0.01467 -0.01060
O14 -0.00028 -0.00258 -0.00128
O15 -0.00008 0.00491 -0.00391
O16 0.00911 0.00041 0.00094
O17 -0.00385 -0.00330 -0.00031
O18 -0.00051 0.00159 -0.00108
O19 0.01048 0.01060 -0.01285
O20 -0.00282 -0.00540 0.00031
O21 0.01176 -0.00794 0.01109
O22 0.00542 -0.00020 -0.00394
O23 -0.00469 -0.00192 0.00381
O24 -0.00040 0.00002 -0.00030
O25 -0.01995 0.09650 -0.06146
O26 -0.00020 -0.00138 -0.00025
O27 -0.01369 -0.02270 0.03118
O28 0.00100 -0.00497 0.00239
O29 -0.00031 0.00278 0.00022
O30 -0.00488 0.00776 0.00097
O31 -0.00004 -0.00108 0.00038
O32 -0.00084 -0.00068 -0.00012
O33 -0.00015 0.00112 0.00128
O34 -0.00040 0.00127 0.00054
O35 0.00102 0.00095 -0.00046
O36 0.00125 -0.00225 -0.00067
Si1 0.00431 -0.06551 0.04586
Si2 -0.00112 -0.00686 0.00120
Si3 0.01362 0.00857 0.00218
Si4 -0.00279 0.00482 -0.00239
Si5 0.00061 -0.00033 -0.00013
Si6 0.00111 -0.00157 0.00754
Si7 -0.00455 -0.00457 -0.00277
Si8 0.00180 -0.00409 -0.00017
Si9 -0.00243 -0.00492 0.00264
Si10 0.00271 0.00041 -0.00067
Si11 -0.00051 0.00877 0.00049
Si12 0.00212 0.00381 -0.00134
Sr1 0.00033 -0.00040 -0.00059
Sr2 -0.00021 -0.00252 0.00041
Sr3 -0.00189 0.00201 -0.00289
Sr4 0.00069 0.00122 0.00282
Cd1 -0.00155 -0.00058 0.00016
Cd2 0.00185 0.00644 -0.00006
Pb1 -0.00202 0.00451 -0.00048
Pb2 -0.00067 -0.01171 0.00171
Pb3 -0.00082 0.00300 0.00114
Pb4 0.00213 0.00054 -0.00268
Pb5 0.00676 -0.00474 0.00138
Pb6 0.00746 -0.00670 0.00139

O25 moved by -0.00004 -0.00464 0.01427; energy -130441.207490
O1 0.00274 0.00010 0.00035
O2 -0.00016 0.00015 0.00301
O3 0.02914 0.01237 0.04685
O4 -0.00305 -0.00640 -0.00023
O5 -0.00354 0.00189 -0.00661
O6 -0.00169 -0.00573 -0.00745
O7 0.00198 0.00046 0.00572
O8 -0.00237 0.00067 0.00459
O9 0.00184 0.00128 0.00071
O10 0.00060 0.00003 0.00208
O11 -0.00651 -0.00332 -0.00321
O12 0.00111 -0.00252 -0.00111
O13 0.00189 0.00768 0.00824
O14 -0.00119 0.00113 -0.00308
O15 0.00009 0.00452 -0.01259
O16 0.00247 -0.00048 -0.00401
O17 0.00094 -0.00224 -0.01000
O18 0.00017 0.00055 0.00272
O19 -0.03203 0.00237 0.01694
O20 -0.00206 -0.00139 -0.00082
O21 0.01411 -0.00782 0.01627
O22 -0.00235 -0.00060 0.00173
O23 -0.00300 -0.00108 0.00562
O24 0.00119 0.00234 0.00491
O25 0.03769 0.09220 -0.48869
O26 0.00050 -0.00036 -0.00213
O27 -0.01634 -0.03936 0.02621
O28 -0.00163 -0.00133 -0.00412
O29 -0.00117 -0.00083 0.00387
O30 -0.00052 0.00344 0.00467
O31 0.00048 0.00044 -0.00044
O32 0.00047 -0.00030 0.00141
O33 -0.00145 -0.00220 0.00682
O34 -0.00033 -0.00102 0.00304
O35 0.00085 0.00136 0.00373
O36 0.00092 -0.00021 -0.00229
Si1 -0.04301 -0.06701 0.35867
Si2 0.02231 0.00491 0.01471
Si3 0.01749 0.01698 0.01567
Si4 -0.00077 0.00407 0.00483
Si5 -0.00283 -0.00200 -0.00332
Si6 0.00164 -0.00083 -0.00813
Si7 -0.00583 -0.00399 -0.00553
Si8 0.00118 0.00035 -0.00560
Si9 -0.00028 -0.00044 -0.00337
Si10 0.00083 0.00210 -0.00748
Si11 0.00304 0.00060 0.00498
Si12 -0.00012 0.00135 0.00042
Sr1 0.00033 0.00046 -0.00279
Sr2 -0.00107 -0.00124 0.00308
Sr3 -0.00220 0.00429 -0.00575
Sr4 0.00025 -0.00734 -0.00444
Cd1 -0.00910 0.00496 -0.00782
Cd2 -0.00245 0.00314 0.00327
Pb1 0.00187 0.00019 -0.00349
Pb2 -0.00740 -0.00648 0.01763
Pb3 0.00058 -0.00138 0.00342
Pb4 0.00327 0.00124 -0.00878
Pb5 -0.00437 -0.00363 0.00716
Pb6 0.00690 -0.00610 0.00999

O25 moved by 0.00004 0.00464 -0.01427; energy -130441.207284
O1 -0.00150 -0.00067 -0.00267
O2 -0.00234 0.00016 -0.00168
O3 -0.02898 -0.01347 -0.04998
O4 0.00285 0.00767 0.00002
O5 0.00488 -0.00269 0.00545
O6 0.00105 0.00655 0.00841
O7 -0.00140 -0.00137 -0.00565
O8 0.00106 0.00000 -0.00373
O9 -0.00063 -0.00164 -0.00200
O10 -0.00161 -0.00146 -0.00156
O11 0.00617 0.00098 0.00209
O12 -0.00247 0.00251 0.00032
O13 -0.00212 -0.00624 -0.00800
O14 0.00036 -0.00109 0.00337
O15 -0.00025 -0.00572 0.01229
O16 -0.00162 0.00099 0.00430
O17 -0.00105 0.00268 0.00936
O18 0.00127 0.00087 -0.00250
O19 0.03229 -0.00309 -0.01902
O20 0.00089 0.00138 0.00336
O21 -0.01353 0.00694 -0.01763
O22 0.00220 -0.00005 -0.00198
O23 0.00297 0.00151 -0.00594
O24 -0.00198 -0.00065 -0.00330
O25 -0.04431 -0.09820 0.52925
O26 -0.00047 0.00105 0.00237
O27 0.01738 0.03951 -0.02700
O28 0.00143 0.00124 0.00548
O29 0.00030 -0.00127 -0.00173
O30 -0.00010 -0.00446 -0.00392
O31 0.00012 -0.00035 0.00276
O32 -0.00150 0.00055 -0.00065
O33 0.00122 0.00107 -0.00711
O34 0.00045 0.00071 -0.00303
O35 0.00014 -0.00073 -0.00362
O36 0.00081 0.00271 0.00067
Si1 0.05085 0.07606 -0.39974
Si2 -0.02004 -0.00329 -0.01169
Si3 -0.02009 -0.01755 -0.01272
Si4 0.00167 -0.00397 -0.00446
Si5 0.00251 -0.00019 0.00183
Si6 -0.00073 -0.00127 0.00590
Si7 0.00801 0.00644 0.00699
Si8 -0.00094 -0.00078 0.00972
Si9 -0.00119 0.00109 0.00490
Si10 0.00160 0.00180 0.00634
Si11 -0.00250 -0.00244 -0.00657
Si12 -0.00148 -0.00162 -0.00523
Sr1 -0.00018 -0.00073 0.00320
Sr2 0.00145 0.00156 -0.00292
Sr3 0.00166 -0.00456 0.00471
Sr4 0.00061 0.00741 0.00483
Cd1 0.00695 -0.00370 0.00786
Cd2 0.00366 -0.00451 -0.00280
Pb1 -0.00189 -0.00042 0.00149
Pb2 0.00545 0.00830 -0.01711
Pb3 0.00028 -0.00040 -0.00443
Pb4 -0.00270 -0.00130 0.01041
Pb5 0.00337 0.00261 -0.00795
Pb6 -0.00829 0.00557 -0.00927

O26 moved by 0.01500 0.00000 0.00000; energy -130441.208324
O1 -0.00047 0.00045 0.00040
O2 -0.00137 -0.00003 0.00166
O3 0.00244 0.00099 -0.00196
O4 -0.00106 0.00764 0.00152
O5 -0.00356 -0.00254 -0.00236
O6 0.02802 -0.00125 0.00764
O7 -0.00100 -0.00127 -0.00172
O8 0.00217 0.00009 0.00059
O9 -0.00066 -0.00122 -0.00079
O10 -0.00142 -0.00006 -0.00003
O11 -0.00261 -0.00126 -0.00025
O12 0.00178 -0.00208 -0.00461
O13 0.00075 0.00136 0.00014
O14 0.01307 0.00285 -0.00419
O15 -0.00229 -0.00232 -0.00013
O16 0.00224 0.00158 0.00118
O17 0.00069 0.00727 0.00142
O18 0.00120 0.00115 0.00080
O19 0.00178 -0.00257 -0.00172
O20 0.05389 -0.00536 -0.01120
O21 0.00059 -0.00559 -0.00650
O22 0.00001 -0.00086 0.00013
O23 0.00180 0.00079 -0.00016
O24 -0.00232 0.00036 -0.00005
O25 0.00422 0.00054 0.00086
O26 -0.39136 0.11785 0.21205
O27 0.00239 0.00125 0.00028
O28 0.00750 -0.00037 0.00003
O29 0.00003 -0.00100 0.00100
O30 -0.00019 -0.00130 0.00047
O31 0.00251 -0.00578 -0.03244
O32 -0.00578 0.00334 -0.00354
O33 0.00081 -0.00050 -0.00027
O34 -0.00029 0.00017 0.00008
O35 0.00125 -0.00020 -0.00124
O36 0.01593 -0.02460 -0.01038
Si1 -0.00384 0.00032 -0.00046
Si2 0.00307 0.00345 0.00139
Si3 0.00045 -0.00513 0.00014
Si4 -0.01219 0.00700 0.00579
Si5 0.00224 -0.00092 0.00126
Si6 -0.00236 -0.00053 -0.00099
Si7 0.00706 0.00287 0.00256
Si8 -0.00140 -0.00055 0.00126
Si9 -0.00047 0.00081 0.00137
Si10 0.00169 0.00092 -0.00116
Si11 -0.03000 0.00009 0.00356
Si12 0.27542 -0.10511 -0.14380
Sr1 0.00372 0.00272 0.00374
Sr2 0.00425 0.00180 -0.00262
Sr3 -0.00356 -0.00168 -0.00071
Sr4 -0.00380 -0.00210 0.00399
Cd1 -0.00025 0.00137 0.00114
Cd2 0.02803 0.01430 -0.02518
Pb1 -0.00161 0.00172 -0.00507
Pb2 0.00384 -0.00519 0.00289
Pb3 0.01116 -0.00559 0.00349
Pb4 -0.00148 0.00005 0.00178
Pb5 -0.00489 -0.00214 -0.00163
Pb6 -0.00568 0.00404 0.00059

O26 moved by -0.01500 0.00000 0.00000; energy -130441.208412
O1 0.00169 -0.00102 -0.00272
O2 -0.00110 0.00034 -0.00034
O3 -0.00178 -0.00169 -0.00020
O4 0.00085 -0.00648 -0.00175
O5 0.00488 0.00179 0.00112
O6 -0.02907 0.00217 -0.00667
O7 0.00159 0.00036 0.00178
O8 -0.00349 0.00059 0.00031
O9 0.00187 0.00084 -0.00049
O10 0.00042 -0.00137 0.00052
O11 0.00221 -0.00106 -0.00090
O12 -0.00313 0.00206 0.00377
O13 -0.00090 0.00020 0.00015
O14 -0.01380 -0.00282 0.00432
O15 0.00204 0.00112 -0.00017
O16 -0.00144 -0.00104 -0.00091
O17 -0.00079 -0.00680 -0.00210
O18 0.00024 0.00026 -0.00057
O19 -0.00182 0.00201 -0.00023
O20 -0.05382 0.00523 0.01342
O21 -0.00003 0.00481 0.00508
O22 -0.00021 0.00020 -0.00033
O23 -0.00191 -0.00037 -0.00012
O24 0.00152 0.00133 0.00167
O25 -0.00282 -0.00114 -0.00073
O26 0.37385 -0.10539 -0.19802
O27 -0.00165 -0.00193 -0.00047
O28 -0.00768 0.00015 0.00131
O29 -0.00088 -0.00114 0.00111
O30 -0.00042 0.00025 0.00025
O31 -0.00230 0.00578 0.03474
O32 0.00473 -0.00305 0.00423
O33 -0.00105 -0.00063 0.00001
O34 0.00042 -0.00048 -0.00006
O35 -0.00025 0.00083 0.00137
O36 -0.01435 0.02692 0.00864
Si1 0.00470 0.00300 -0.00131
Si2 -0.00076 -0.00187 0.00174
Si3 -0.00292 0.00462 0.00295
Si4 0.01309 -0.00692 -0.00533
Si5 -0.00259 -0.00126 -0.00270
Si6 0.00326 -0.00156 -0.00131
Si7 -0.00488 -0.00040 -0.00111
Si8 0.00166 0.00008 0.00287
Si9 -0.00103 -0.00009 0.00012
Si10 0.00070 0.00299 0.00001
Si11 0.03039 -0.00172 -0.00494
Si12 -0.25787 0.09421 0.12471
Sr1 -0.00359 -0.00301 -0.00335
Sr2 -0.00385 -0.00151 0.00274
Sr3 0.00301 0.00145 -0.00034
Sr4 0.00470 0.00215 -0.00360
Cd1 -0.00195 -0.00010 -0.00111
Cd2 -0.02803 -0.01674 0.02751
Pb1 0.00163 -0.00194 0.00301
Pb2 -0.00561 0.00699 -0.00229
Pb3 -0.01104 0.00399 -0.00529
Pb4 0.00206 -0.00012 -0.00017
Pb5 0.00387 0.00100 0.00075
Pb6 0.00348 -0.00404 -0.00056

O26 moved by -0.00264 0.01477 -0.00001; energy -130441.209910
O1 0.00144 -0.00038 0.00006
O2 -0.00039 0.00002 -0.00115
O3 0.00282 0.00020 -0.00441
O4 0.00330 -0.00374 0.00476
O5 -0.00059 0.00118 -0.00213
O6 -0.00450 -0.00238 0.00108
O7 0.00049 0.00012 0.00091
O8 -0.00184 0.00031 -0.00065
O9 0.00086 0.00101 -0.00016
O10 0.00036 0.00023 -0.00097
O11 -0.00003 0.00246 0.00032
O12 -0.00349 0.00335 0.00350
O13 0.00001 0.00105 -0.00016
O14 -0.00738 -0.00262 0.00291
O15 -0.00169 0.00270 -0.00024
O16 -0.00307 0.01752 -0.00088
O17 0.00419 0.00623 0.00098
O18 0.00068 0.00081 -0.00067
O19 -0.00043 0.00141 -0.00125
O20 -0.00954 -0.00552 0.00363
O21 -0.00075 -0.00062 0.00208
O22 -0.00040 0.00064 -0.00052
O23 -0.00069 -0.00070 0.00046
O24 -0.00036 0.00012 -0.00113
O25 0.00525 0.00219 0.00007
O26 0.17345 -0.14887 -0.08693
O27 0.00116 0.00230 0.00080
O28 -0.00506 -0.00086 0.00104
O29 -0.00041 -0.00018 0.00123
O30 -0.00002 0.00054 0.00019
O31 -0.00315 -0.01276 0.01167
O32 -0.00134 0.00206 -0.00663
O33 -0.00022 -0.00018 0.00026
O34 0.00027 0.00025 0.00021
O35 0.00019 0.00056 0.00048
O36 -0.03555 0.03728 0.01487
Si1 -0.00035 -0.00156 0.00020
Si2 0.00252 -0.00456 0.00286
Si3 -0.00413 -0.00452 -0.00470
Si4 0.01604 -0.01432 -0.00253
Si5 -0.00219 -0.00100 0.00404
Si6 0.00113 -0.00160 0.00038
Si7 0.00051 0.00015 -0.00175
Si8 -0.00065 -0.00071 0.00144
Si9 -0.00086 -0.00153 0.00048
Si10 0.00046 0.00177 -0.00015
Si11 0.00725 0.00089 -0.00474
Si12 -0.13816 0.11293 0.07451
Sr1 -0.00085 -0.00132 -0.00301
Sr2 0.00046 -0.00657 0.00196
Sr3 0.00052 0.00088 -0.00089
Sr4 0.00209 0.00140 0.00045
Cd1 -0.00128 -0.00070 0.00095
Cd2 0.00743 0.01111 -0.00989
Pb1 0.00246 0.00074 0.00167
Pb2 -0.00376 -0.00877 0.00425
Pb3 -0.00197 0.01558 -0.00749
Pb4 0.00089 -0.00011 0.00053
Pb5 -0.00235 -0.00372 -0.00004
Pb6 0.00130 -0.00017 -0.00212

O26 moved by 0.00264 -0.01477 0.00001; energy -130441.209892
O1 -0.00020 -0.00020 -0.00238
O2 -0.00210 0.00029 0.00249
O3 -0.00210 -0.00092 0.00218
O4 -0.00354 0.00494 -0.00499
O5 0.00186 -0.00195 0.00087
O6 0.00388 0.00322 -0.00008
O7 0.00008 -0.00103 -0.00086
O8 0.00051 0.00036 0.00154
O9 0.00035 -0.00139 -0.00111
O10 -0.00136 -0.00166 0.00148
O11 -0.00038 -0.00479 -0.00149
O12 0.00218 -0.00336 -0.00440
O13 -0.00021 0.00051 0.00047
O14 0.00653 0.00268 -0.00263
O15 0.00142 -0.00390 -0.00006
O16 0.00385 -0.01684 0.00116
O17 -0.00438 -0.00577 -0.00164
O18 0.00077 0.00060 0.00091
O19 0.00039 -0.00201 -0.00071
O20 0.00817 0.00560 -0.00105
O21 0.00128 -0.00023 -0.00352
O22 0.00021 -0.00128 0.00034
O23 0.00058 0.00112 -0.00075
O24 -0.00043 0.00157 0.00276
O25 -0.00372 -0.00278 0.00007
O26 -0.18059 0.14983 0.09169
O27 -0.00042 -0.00295 -0.00100
O28 0.00497 0.00085 0.00031
O29 -0.00044 -0.00197 0.00089
O30 -0.00059 -0.00161 0.00053
O31 0.00353 0.01303 -0.00905
O32 0.00028 -0.00178 0.00740
O33 -0.00001 -0.00095 -0.00053
O34 -0.00015 -0.00057 -0.00019
O35 0.00081 0.00008 -0.00035
O36 0.03811 -0.03558 -0.01687
Si1 0.00115 0.00488 -0.00194
Si2 -0.00017 0.00616 0.00029
Si3 0.00172 0.00400 0.00785
Si4 -0.01530 0.01435 0.00306
Si5 0.00186 -0.00119 -0.00554
Si6 -0.00023 -0.00049 -0.00269
Si7 0.00168 0.00233 0.00319
Si8 0.00088 0.00026 0.00270
Si9 -0.00064 0.00224 0.00099
Si10 0.00194 0.00214 -0.00102
Si11 -0.00670 -0.00281 0.00315
Si12 0.14348 -0.11332 -0.08366
Sr1 0.00100 0.00101 0.00341
Sr2 -0.00004 0.00690 -0.00189
Sr3 -0.00107 -0.00114 -0.00016
Sr4 -0.00119 -0.00131 -0.00009
Cd1 -0.00092 0.00197 -0.00088
Cd2 -0.00631 -0.01224 0.01037
Pb1 -0.00246 -0.00101 -0.00369
Pb2 0.00194 0.01059 -0.00360
Pb3 0.00269 -0.01727 0.00634
Pb4 -0.00031 0.00004 0.00110
Pb5 0.00132 0.00253 -0.00088
Pb6 -0.00348 0.00028 0.00217

O26 moved by -0.00004 -0.00464 0.01427; energy -130441.209684
O1 0.00261 0.00208 0.00199
O2 -0.00271 -0.00040 0.00430
O3 0.00014 -0.00173 -0.00123
O4 0.00119 0.00830 -0.00285
O5 -0.00042 -0.00272 -0.00134
O6 -0.00917 0.00307 -0.00995
O7 0.00060 0.00081 0.00388
O8 -0.00050 -0.00097 0.00431
O9 0.00149 0.00171 0.00053
O10 -0.00115 -0.00351 0.00491
O11 -0.00001 -0.00110 -0.00251
O12 -0.00034 0.00066 -0.00180
O13 -0.00048 -0.00035 0.00108
O14 0.00678 0.00346 -0.00565
O15 0.00094 -0.00110 -0.00277
O16 0.00105 -0.00487 -0.00026
O17 -0.00257 -0.00629 -0.00690
O18 0.00057 -0.00009 0.00215
O19 0.00143 -0.00306 -0.00155
O20 0.00048 0.00176 -0.00873
O21 -0.00309 0.00652 0.00626
O22 0.00069 -0.00209 0.00098
O23 0.00071 0.00106 0.00040
O24 0.00081 0.00068 0.00651
O25 -0.00189 -0.00096 -0.00217
O26 0.16207 -0.00922 -0.22056
O27 0.00039 -0.00034 -0.00189
O28 -0.00005 0.00091 -0.00135
O29 -0.00030 0.00007 0.00200
O30 -0.00084 -0.00080 0.00124
O31 -0.02916 0.01365 0.04463
O32 0.00476 -0.00900 0.01651
O33 0.00013 0.00017 0.00179
O34 0.00019 0.00052 0.00176
O35 -0.00018 0.00143 0.00422
O36 0.00947 -0.00589 -0.01413
Si1 -0.00063 0.00316 0.00061
Si2 0.00107 0.00396 0.00407
Si3 -0.00137 -0.00424 0.01228
Si4 -0.00249 0.00188 0.00134
Si5 0.00229 0.00062 -0.01399
Si6 0.00079 0.00085 -0.00532
Si7 -0.00085 -0.00325 -0.00505
Si8 -0.00256 -0.00246 -0.00007
Si9 -0.00136 0.00008 -0.00364
Si10 0.00194 0.00210 -0.00302
Si11 0.00283 -0.00009 0.00875
Si12 -0.11424 0.03097 0.13253
Sr1 -0.00030 -0.00687 -0.00471
Sr2 -0.00155 0.00504 0.00179
Sr3 -0.00060 -0.00301 -0.00303
Sr4 0.00375 0.00485 -0.00622
Cd1 -0.00092 0.00125 -0.00275
Cd2 -0.02309 -0.02027 0.03325
Pb1 -0.00539 0.00111 -0.00516
Pb2 -0.00141 0.00305 0.00266
Pb3 -0.00444 -0.00955 0.02992
Pb4 0.00171 -0.00034 -0.00237
Pb5 0.00199 0.00191 0.00082
Pb6 0.00124 -0.00308 0.00353

O26 moved by 0.00004 0.00464 -0.01427; energy -130441.209691
O1 -0.00134 -0.00262 -0.00427
O2 0.00020 0.00071 -0.00297
O3 0.00052 0.00103 -0.00091
O4 -0.00139 -0.00713 0.00268
O5 0.00176 0.00197 0.00014
O6 0.00851 -0.00217 0.01090
O7 -0.00002 -0.00172 -0.00381
O8 -0.00082 0.00166 -0.00343
O9 -0.00028 -0.00207 -0.00182
O10 0.00013 0.00204 -0.00439
O11 -0.00036 -0.00121 0.00137
O12 -0.00102 -0.00066 0.00104
O13 0.00033 0.00193 -0.00085
O14 -0.00774 -0.00347 0.00602
O15 -0.00117 -0.00012 0.00248
O16 -0.00030 0.00550 0.00051
O17 0.00244 0.00674 0.00617
O18 0.00087 0.00149 -0.00193
O19 -0.00150 0.00253 -0.00038
O20 -0.00208 -0.00173 0.01142
O21 0.00357 -0.00724 -0.00765
O22 -0.00087 0.00142 -0.00120
O23 -0.00081 -0.00063 -0.00070
O24 -0.00158 0.00104 -0.00485
O25 0.00330 0.00035 0.00231
O26 -0.16091 0.01300 0.22027
O27 0.00034 -0.00033 0.00170
O28 -0.00018 -0.00099 0.00273
O29 -0.00054 -0.00221 0.00010
O30 0.00023 -0.00028 -0.00057
O31 0.03056 -0.01401 -0.04344
O32 -0.00569 0.00909 -0.01555
O33 -0.00035 -0.00130 -0.00204
O34 -0.00008 -0.00084 -0.00175
O35 0.00119 -0.00082 -0.00412
O36 -0.00806 0.00872 0.01258
Si1 0.00150 0.00015 -0.00240
Si2 0.00122 -0.00240 -0.00097
Si3 -0.00110 0.00371 -0.00919
Si4 0.00349 -0.00194 -0.00100
Si5 -0.00261 -0.00281 0.01243
Si6 0.00014 -0.00294 0.00305
Si7 0.00304 0.00569 0.00647
Si8 0.00276 0.00199 0.00421
Si9 -0.00014 0.00063 0.00515
Si10 0.00048 0.00185 0.00191
Si11 -0.00217 -0.00176 -0.01049
Si12 0.11518 -0.03310 -0.13657
Sr1 0.00045 0.00665 0.00508
Sr2 0.00192 -0.00472 -0.00159
Sr3 0.00005 0.00279 0.00195
Sr4 -0.00289 -0.00483 0.00660
Cd1 -0.00129 0.00001 0.00275
Cd2 0.02161 0.01746 -0.03061
Pb1 0.00532 -0.00136 0.00315
Pb2 -0.00040 -0.00118 -0.00206
Pb3 0.00413 0.00814 -0.03254
Pb4 -0.00111 0.00026 0.00398
Pb5 -0.00298 -0.00306 -0.00166
Pb6 -0.00342 0.00315 -0.00341

O27 moved by 0.01500 0.00000 0.00000; energy -130441.208917
O1 0.00141 -0.00015 -0.00060
O2 -0.00129 0.00015 0.00049
O3 0.01274 0.03108 0.00184
O4 0.00352 0.02559 -0.00188
O5 0.00813 -0.00371 -0.00164
O6 -0.00260 0.00033 0.00092
O7 0.00135 -0.00091 -0.00068
O8 -0.00158 0.00017 0.00101
O9 0.00111 -0.00023 -0.00043
O10 -0.00033 -0.00049 0.00010
O11 0.05799 -0.00737 0.00494
O12 0.01307 -0.00368 0.00044
O13 -0.00117 -0.00012 0.00060
O14 -0.00269 -0.00131 -0.00028
O15 0.00207 -0.00511 0.00507
O16 0.00529 0.00068 -0.00254
O17 0.00047 0.00931 0.01718
O18 0.00012 0.00038 0.00048
O19 0.00054 -0.02354 -0.00156
O20 0.00094 -0.00029 0.00142
O21 -0.00033 0.00055 -0.00154
O22 0.00013 -0.00050 0.00043
O23 -0.00150 0.00054 0.00055
O24 0.00071 0.00165 0.00216
O25 -0.00848 0.01254 -0.01367
O26 0.00202 0.00149 0.00054
O27 -0.31199 -0.15773 -0.07438
O28 0.00261 -0.00868 -0.00371
O29 -0.00033 -0.00183 0.00191
O30 -0.00109 -0.00086 0.00049
O31 0.00296 0.00134 0.00097
O32 0.00038 0.00048 0.00200
O33 0.00002 -0.00074 0.00459
O34 -0.00093 -0.00018 -0.00078
O35 0.00209 0.00054 0.00097
O36 0.00492 0.00142 -0.00135
Si1 0.05631 0.01199 0.00229
Si2 -0.00712 0.02382 -0.00447
Si3 0.18206 0.09445 0.06015
Si4 -0.01369 0.00438 0.00621
Si5 -0.00127 -0.00170 -0.00191
Si6 0.00108 -0.00082 -0.00134
Si7 0.00029 0.00147 0.00092
Si8 0.00049 -0.00021 -0.00102
Si9 -0.00142 0.00087 -0.00032
Si10 0.00179 0.00164 -0.00026
Si11 0.00337 0.00387 -0.00120
Si12 -0.00435 -0.00138 -0.00257
Sr1 -0.00565 -0.00245 0.00421
Sr2 -0.00332 0.00107 -0.00314
Sr3 0.00585 0.00352 -0.00039
Sr4 0.00087 -0.00287 -0.00112
Cd1 -0.00875 -0.00024 -0.00311
Cd2 0.00107 -0.00357 -0.00219
Pb1 -0.00021 -0.00050 -0.00148
Pb2 -0.00975 -0.00149 0.00335
Pb3 0.00071 -0.00544 -0.00197
Pb4 0.00298 0.00014 0.00245
Pb5 0.00592 0.00340 0.00260
Pb6 0.00255 -0.00072 0.00027

O27 moved by -0.01500 0.00000 0.00000; energy -130441.208971
O1 -0.00017 -0.00042 -0.00171
O2 -0.00121 0.00017 0.00085
O3 -0.01206 -0.03217 -0.00412
O4 -0.00373 -0.02402 0.00159
O5 -0.00680 0.00287 0.00041
O6 0.00198 0.00056 0.00008
O7 -0.00078 -0.00002 0.00070
O8 0.00027 0.00052 -0.00012
O9 0.00010 -0.00015 -0.00086
O10 -0.00069 -0.00094 0.00040
O11 -0.05624 0.00494 -0.00600
O12 -0.01460 0.00377 -0.00134
O13 0.00096 0.00165 -0.00031
O14 0.00186 0.00136 0.00055
O15 -0.00235 0.00380 -0.00532
O16 -0.00454 -0.00012 0.00287
O17 -0.00070 -0.00876 -0.01767
O18 0.00133 0.00103 -0.00025
O19 -0.00085 0.02285 -0.00051
O20 -0.00209 0.00029 0.00113
O21 0.00083 -0.00135 0.00006
O22 -0.00032 -0.00015 -0.00063
O23 0.00141 -0.00012 -0.00084
O24 -0.00149 0.00006 -0.00052
O25 0.01013 -0.01288 0.01359
O26 -0.00202 -0.00084 -0.00029
O27 0.29957 0.14407 0.06858
O28 -0.00278 0.00871 0.00514
O29 -0.00050 -0.00033 0.00020
O30 0.00048 -0.00022 0.00021
O31 -0.00237 -0.00123 0.00133
O32 -0.00140 -0.00022 -0.00122
O33 -0.00023 -0.00040 -0.00486
O34 0.00104 -0.00015 0.00079
O35 -0.00107 0.00008 -0.00086
O36 -0.00319 0.00115 -0.00026
Si1 -0.05525 -0.00685 -0.00442
Si2 0.00968 -0.02179 0.00761
Si3 -0.17353 -0.08434 -0.05085
Si4 0.01457 -0.00445 -0.00585
Si5 0.00094 -0.00050 0.00040
Si6 -0.00017 -0.00128 -0.00097
Si7 0.00191 0.00101 0.00055
Si8 -0.00027 -0.00024 0.00516
Si9 -0.00008 -0.00014 0.00182
Si10 0.00063 0.00228 -0.00088
Si11 -0.00287 -0.00571 -0.00038
Si12 0.00274 0.00108 -0.00222
Sr1 0.00580 0.00214 -0.00374
Sr2 0.00372 -0.00076 0.00323
Sr3 -0.00643 -0.00367 -0.00071
Sr4 -0.00001 0.00288 0.00150
Cd1 0.00653 0.00156 0.00318
Cd2 0.00015 0.00214 0.00265
Pb1 0.00019 0.00023 -0.00054
Pb2 0.00784 0.00333 -0.00274
Pb3 0.00019 0.00363 0.00097
Pb4 -0.00237 -0.00021 -0.00085
Pb5 -0.00694 -0.00448 -0.00346
Pb6 -0.00469 0.00076 -0.00015

O27 moved by -0.00264 0.01477 -0.00001; energy -130441.207750
O1 0.00043 -0.00045 -0.00162
O2 -0.00144 0.00127 0.00123
O3 0.02129 0.02397 0.00230
O4 0.03253 0.05187 -0.00514
O5 -0.00076 -0.00038 -0.00024
O6 -0.00051 0.00417 0.00271
O7 0.00014 -0.00208 -0.00062
O8 -0.00096 0.00124 0.00216
O9 0.00031 -0.00148 -0.00145
O10 -0.00025 0.00052 -0.00033
O11 -0.00336 -0.01920 -0.00003
O12 -0.00614 -0.00333 -0.00115
O13 -0.00110 0.00011 0.00046
O14 -0.00230 0.00562 0.00044
O15 -0.00215 -0.00351 -0.00384
O16 0.00025 -0.00551 0.00084
O17 0.01328 -0.00081 0.02044
O18 0.00093 0.00250 -0.00121
O19 -0.03690 0.03846 -0.00343
O20 -0.00177 0.00376 0.00207
O21 -0.00211 0.00085 -0.00225
O22 -0.00004 0.00017 -0.00043
O23 0.00147 0.00050 -0.00106
O24 0.00027 0.00212 0.00278
O25 0.00846 0.02092 -0.03040
O26 0.00121 0.00300 0.00101
O27 -0.09415 -0.48433 0.01100
O28 -0.00948 0.00832 0.00768
O29 -0.00035 -0.00264 0.00033
O30 0.00002 -0.00193 -0.00067
O31 0.00279 0.00364 0.00108
O32 0.00022 0.00072 0.00192
O33 -0.00065 -0.00436 -0.00049
O34 0.00118 -0.00196 -0.00325
O35 -0.00146 0.00185 -0.00220
O36 0.00039 0.00102 -0.00047
Si1 0.00575 0.25442 -0.03409
Si2 0.02276 0.01590 0.00853
Si3 0.04782 0.10029 0.02619
Si4 0.00818 0.00739 -0.00231
Si5 -0.00071 -0.00319 -0.00199
Si6 0.00119 -0.00385 -0.00197
Si7 0.00182 0.00285 0.00177
Si8 -0.00042 0.00133 0.00358
Si9 -0.00053 0.00171 0.00337
Si10 0.00070 0.00085 0.00191
Si11 0.00159 -0.01133 -0.00170
Si12 -0.00243 -0.00350 -0.00344
Sr1 -0.00357 0.00171 0.00323
Sr2 -0.00204 0.00345 -0.00031
Sr3 0.00558 0.00459 0.00425
Sr4 0.00026 -0.00738 -0.00218
Cd1 -0.00445 0.00558 -0.00405
Cd2 0.00079 -0.00415 -0.00280
Pb1 -0.00033 -0.00120 -0.00240
Pb2 -0.01033 0.00099 0.00410
Pb3 0.00214 -0.01961 -0.00243
Pb4 0.00044 0.00389 -0.00074
Pb5 0.00313 0.00978 -0.00167
Pb6 0.00343 -0.00511 0.00702

O27 moved by 0.00264 -0.01477 0.00001; energy -130441.207625
O1 0.00081 -0.00012 -0.00069
O2 -0.00105 -0.00096 0.00009
O3 -0.02112 -0.02524 -0.00456
O4 -0.03201 -0.04994 0.00472
O5 0.00207 -0.00028 -0.00100
O6 -0.00010 -0.00332 -0.00169
O7 0.00043 0.00118 0.00069
O8 -0.00035 -0.00054 -0.00131
O9 0.00089 0.00110 0.00016
O10 -0.00076 -0.00196 0.00084
O11 0.00223 0.01709 -0.00119
O12 0.00480 0.00328 0.00035
O13 0.00091 0.00144 -0.00020
O14 0.00147 -0.00560 -0.00015
O15 0.00193 0.00238 0.00358
O16 0.00053 0.00616 -0.00060
O17 -0.01346 0.00094 -0.02134
O18 0.00053 -0.00109 0.00142
O19 0.03795 -0.04030 0.00142
O20 0.00060 -0.00381 0.00048
O21 0.00265 -0.00167 0.00081
O22 -0.00015 -0.00083 0.00021
O23 -0.00158 -0.00008 0.00079
O24 -0.00107 -0.00043 -0.00118
O25 -0.00716 -0.02176 0.03109
O26 -0.00121 -0.00239 -0.00073
O27 0.09510 0.51148 -0.01723
O28 0.00914 -0.00834 -0.00617
O29 -0.00049 0.00050 0.00177
O30 -0.00063 0.00088 0.00136
O31 -0.00218 -0.00358 0.00123
O32 -0.00126 -0.00047 -0.00118
O33 0.00044 0.00323 0.00024
O34 -0.00105 0.00163 0.00328
O35 0.00243 -0.00123 0.00230
O36 0.00131 0.00146 -0.00118
Si1 -0.00878 -0.27900 0.03730
Si2 -0.02063 -0.01492 -0.00546
Si3 -0.04655 -0.09940 -0.02167
Si4 -0.00732 -0.00730 0.00282
Si5 0.00038 0.00101 0.00052
Si6 -0.00029 0.00176 -0.00031
Si7 0.00037 -0.00039 -0.00034
Si8 0.00065 -0.00178 0.00055
Si9 -0.00097 -0.00100 -0.00185
Si10 0.00170 0.00309 -0.00304
Si11 -0.00108 0.00955 0.00008
Si12 0.00084 0.00331 -0.00137
Sr1 0.00374 -0.00190 -0.00286
Sr2 0.00249 -0.00318 0.00049
Sr3 -0.00635 -0.00433 -0.00578
Sr4 0.00063 0.00746 0.00261
Cd1 0.00229 -0.00437 0.00412
Cd2 0.00042 0.00281 0.00330
Pb1 0.00032 0.00096 0.00040
Pb2 0.00861 0.00075 -0.00354
Pb3 -0.00128 0.01792 0.00140
Pb4 0.00015 -0.00400 0.00234
Pb5 -0.00423 -0.01100 0.00087
Pb6 -0.00567 0.00520 -0.00700

O27 moved by -0.00004 -0.00464 0.01427; energy -130441.209899
O1 0.00176 -0.00001 0.00052
O2 -0.00147 0.00029 0.00161
O3 0.00148 0.00451 -0.00943
O4 -0.01610 -0.02808 -0.00703
O5 0.00011 -0.00001 -0.00255
O6 -0.00034 -0.00003 -0.00201
O7 0.00019 -0.00010 0.00136
O8 -0.00060 0.00104 0.00157
O9 0.00102 -0.00044 0.00070
O10 -0.00069 -0.00176 0.00165
O11 -0.00550 0.00599 -0.01234
O12 0.00433 0.00001 -0.00373
O13 -0.00029 0.00254 0.00353
O14 0.00058 -0.00243 -0.00302
O15 0.00038 -0.00020 -0.00180
O16 -0.00151 0.00195 -0.00143
O17 0.01516 0.01871 0.01401
O18 0.00032 -0.00102 0.00253
O19 0.00417 -0.00395 -0.01077
O20 -0.00091 -0.00082 0.00023
O21 0.00159 -0.00146 0.00345
O22 -0.00089 -0.00071 0.00215
O23 -0.00050 -0.00032 0.00358
O24 -0.00022 0.00110 0.00169
O25 -0.00841 -0.04003 0.02711
O26 -0.00014 0.00034 -0.00167
O27 -0.01875 0.16848 -0.13286
O28 -0.00116 0.00277 -0.00211
O29 -0.00049 -0.00240 0.00369
O30 0.00030 -0.00090 0.00444
O31 -0.00080 -0.00121 -0.00031
O32 0.00028 0.00036 0.00258
O33 0.00233 0.00146 0.00668
O34 -0.00161 -0.00163 0.00396
O35 0.00289 -0.00092 0.00310
O36 0.00123 0.00140 -0.00273
Si1 -0.00353 -0.12522 0.06676
Si2 -0.00278 -0.00296 0.00382
Si3 0.02856 -0.00184 0.06591
Si4 0.00100 -0.00169 0.00786
Si5 0.00014 -0.00042 -0.00291
Si6 0.00046 0.00010 -0.00457
Si7 0.00002 0.00096 -0.00134
Si8 -0.00001 0.00066 -0.00376
Si9 -0.00098 0.00131 -0.00355
Si10 0.00184 0.00452 -0.00641
Si11 -0.00088 -0.00055 0.00324
Si12 0.00009 0.00044 0.00019
Sr1 0.00206 0.00014 -0.00061
Sr2 -0.00245 0.00081 -0.00157
Sr3 -0.00502 0.00172 0.00017
Sr4 0.00018 0.00158 0.00066
Cd1 -0.00348 -0.00241 0.00085
Cd2 0.00032 -0.00413 -0.00129
Pb1 -0.00003 -0.00115 -0.00220
Pb2 0.00579 0.00195 0.00338
Pb3 0.00024 0.00639 0.00239
Pb4 0.00340 -0.00305 -0.00525
Pb5 0.00405 -0.00525 -0.01129
Pb6 -0.00668 0.00558 -0.00681

O27 moved by 0.00004 0.00464 -0.01427; energy -130441.209895
O1 -0.00054 -0.00056 -0.00285
O2 -0.00101 0.00001 -0.00027
O3 -0.00079 -0.00516 0.00725
O4 0.01597 0.02948 0.00692
O5 0.00115 -0.00071 0.00131
O6 -0.00028 0.00088 0.00299
O7 0.00039 -0.00081 -0.00128
O8 -0.00073 -0.00036 -0.00068
O9 0.00019 0.00006 -0.00199
O10 -0.00031 0.00033 -0.00113
O11 0.00472 -0.00830 0.01118
O12 -0.00570 -0.00005 0.00296
O13 0.00008 -0.00099 -0.00324
O14 -0.00140 0.00248 0.00333
O15 -0.00064 -0.00099 0.00144
O16 0.00228 -0.00134 0.00167
O17 -0.01509 -0.01793 -0.01455
O18 0.00114 0.00245 -0.00232
O19 -0.00433 0.00362 0.00870
O20 -0.00026 0.00077 0.00231
O21 -0.00103 0.00065 -0.00491
O22 0.00069 0.00006 -0.00236
O23 0.00040 0.00074 -0.00389
O24 -0.00057 0.00061 -0.00005
O25 0.00959 0.03838 -0.02630
O26 0.00014 0.00030 0.00190
O27 0.02203 -0.16427 0.13498
O28 0.00102 -0.00290 0.00343
O29 -0.00036 0.00026 -0.00160
O30 -0.00091 -0.00016 -0.00376
O31 0.00139 0.00130 0.00261
O32 -0.00131 -0.00011 -0.00182
O33 -0.00262 -0.00262 -0.00703
O34 0.00176 0.00134 -0.00397
O35 -0.00194 0.00155 -0.00300
O36 0.00050 0.00109 0.00108
Si1 0.00371 0.12371 -0.06985
Si2 0.00520 0.00441 -0.00061
Si3 -0.03209 0.00103 -0.06397
Si4 -0.00017 0.00173 -0.00739
Si5 -0.00048 -0.00178 0.00141
Si6 0.00045 -0.00221 0.00226
Si7 0.00217 0.00150 0.00276
Si8 0.00024 -0.00112 0.00794
Si9 -0.00050 -0.00060 0.00507
Si10 0.00055 -0.00063 0.00528
Si11 0.00140 -0.00119 -0.00484
Si12 -0.00169 -0.00067 -0.00496
Sr1 -0.00191 -0.00038 0.00095
Sr2 0.00285 -0.00050 0.00175
Sr3 0.00420 -0.00137 -0.00181
Sr4 0.00070 -0.00157 -0.00030
Cd1 0.00131 0.00370 -0.00086
Cd2 0.00090 0.00272 0.00178
Pb1 0.00003 0.00091 0.00019
Pb2 -0.00755 -0.00019 -0.00271
Pb3 0.00065 -0.00814 -0.00337
Pb4 -0.00287 0.00303 0.00692
Pb5 -0.00508 0.00404 0.01044
Pb6 0.00441 -0.00550 0.00690

O28 moved by 0.01500 0.00000 0.00000; energy -130441.208976
O1 0.00047 -0.00056 -0.00122
O2 -0.00036 0.00051 0.00108
O3 -0.00241 -0.00066 -0.00123
O4 0.00624 0.00126 -0.00272
O5 0.00300 0.00114 -0.00059
O6 0.01326 0.03371 0.00596
O7 0.00145 -0.00015 0.00214
O8 -0.00204 0.00094 0.00055
O9 0.00078 -0.00014 -0.00062
O10 0.00046 -0.00015 0.00098
O11 0.00411 -0.00097 -0.00110
O12 0.00273 0.01174 0.01796
O13 -0.00026 0.00048 0.00277
O14 -0.00982 0.01299 -0.01108
O15 0.00286 0.00068 -0.00097
O16 0.00425 0.02443 -0.00305
O17 0.01189 -0.00387 0.00149
O18 0.00073 0.00071 0.00091
O19 0.00169 -0.00056 -0.00090
O20 -0.00013 -0.02305 0.00065
O21 0.00148 -0.00001 0.00051
O22 -0.00166 0.00015 -0.00042
O23 -0.00119 -0.00058 0.00074
O24 -0.00020 0.00154 0.00084
O25 -0.00164 -0.00184 -0.00204
O26 0.00758 -0.00337 -0.00100
O27 0.00307 -0.00938 -0.00419
O28 -0.29912 -0.15176 -0.06115
O29 -0.00160 -0.00219 0.00238
O30 0.00332 0.00035 0.00325
O31 0.00310 -0.00422 0.00576
O32 0.00057 -0.00002 -0.00026
O33 -0.00147 -0.00116 0.00127
O34 0.00060 -0.00072 0.00075
O35 -0.00034 -0.00018 0.00089
O36 0.05709 -0.00524 0.00234
Si1 0.00358 0.00612 -0.00065
Si2 -0.00268 -0.00065 0.00177
Si3 -0.01597 0.00503 0.00685
Si4 0.17301 0.08289 0.04912
Si5 -0.00148 -0.00169 -0.00076
Si6 0.00079 -0.00201 -0.00356
Si7 0.00001 0.00096 -0.00089
Si8 0.00090 0.00100 0.00116
Si9 0.00055 -0.00023 0.00017
Si10 0.00037 0.00196 -0.00359
Si11 0.05550 0.01312 -0.00048
Si12 -0.00922 0.02301 -0.00789
Sr1 -0.00431 0.00107 -0.00363
Sr2 -0.00579 -0.00261 0.00468
Sr3 0.00412 0.00286 0.00387
Sr4 0.00291 -0.00026 -0.00029
Cd1 -0.00053 -0.00298 -0.00298
Cd2 -0.00604 -0.00147 -0.00229
Pb1 0.00222 -0.00005 0.00082
Pb2 0.00003 -0.00367 -0.00072
Pb3 -0.00887 -0.00375 0.00191
Pb4 0.00000 -0.00004 0.00027
Pb5 0.00320 0.00521 -0.00193
Pb6 -0.00073 -0.00361 -0.00156

O28 moved by -0.01500 0.00000 0.00000; energy -130441.208910
O1 0.00078 -0.00001 -0.00109
O2 -0.00214 -0.00020 0.00026
O3 0.00310 -0.00007 -0.00094
O4 -0.00642 -0.00001 0.00240
O5 -0.00168 -0.00191 -0.00065
O6 -0.01388 -0.03244 -0.00485
O7 -0.00087 -0.00076 -0.00209
O8 0.00072 -0.00026 0.00035
O9 0.00043 -0.00024 -0.00065
O10 -0.00147 -0.00128 -0.00047
O11 -0.00450 -0.00140 -0.00008
O12 -0.00398 -0.01186 -0.01901
O13 0.00005 0.00107 -0.00246
O14 0.00877 -0.01327 0.01157
O15 -0.00311 -0.00193 0.00068
O16 -0.00352 -0.02421 0.00337
O17 -0.01182 0.00424 -0.00208
O18 0.00071 0.00071 -0.00066
O19 -0.00175 -0.00004 -0.00105
O20 -0.00073 0.02311 0.00200
O21 -0.00095 -0.00080 -0.00197
O22 0.00147 -0.00079 0.00024
O23 0.00107 0.00100 -0.00103
O24 -0.00057 0.00016 0.00080
O25 0.00310 0.00122 0.00219
O26 -0.00760 0.00410 0.00124
O27 -0.00232 0.00858 0.00393
O28 0.31269 0.16492 0.06770
O29 0.00076 0.00004 -0.00027
O30 -0.00396 -0.00142 -0.00255
O31 -0.00248 0.00440 -0.00348
O32 -0.00159 0.00029 0.00107
O33 0.00124 0.00003 -0.00154
O34 -0.00048 0.00040 -0.00073
O35 0.00136 0.00082 -0.00076
O36 -0.05748 0.00788 -0.00399
Si1 -0.00273 -0.00275 -0.00113
Si2 0.00500 0.00229 0.00135
Si3 0.01348 -0.00541 -0.00363
Si4 -0.18372 -0.09377 -0.05443
Si5 0.00115 -0.00050 -0.00077
Si6 0.00012 -0.00007 0.00124
Si7 0.00218 0.00151 0.00233
Si8 -0.00068 -0.00145 0.00298
Si9 -0.00205 0.00095 0.00130
Si10 0.00204 0.00195 0.00245
Si11 -0.05528 -0.01669 -0.00073
Si12 0.00735 -0.02372 0.00309
Sr1 0.00445 -0.00133 0.00409
Sr2 0.00620 0.00297 -0.00462
Sr3 -0.00464 -0.00316 -0.00496
Sr4 -0.00210 0.00033 0.00064
Cd1 -0.00167 0.00427 0.00303
Cd2 0.00729 0.00001 0.00274
Pb1 -0.00226 -0.00022 -0.00282
Pb2 -0.00187 0.00551 0.00135
Pb3 0.00988 0.00194 -0.00288
Pb4 0.00059 -0.00003 0.00136
Pb5 -0.00417 -0.00637 0.00103
Pb6 -0.00146 0.00371 0.00163

O28 moved by -0.00264 0.01477 -0.00001; energy -130441.207663
O1 0.00062 0.00094 -0.00034
O2 -0.00126 0.00011 0.00012
O3 -0.00019 0.00325 0.00014
O4 0.00026 -0.00562 0.00074
O5 0.00207 0.00266 -0.00022
O6 0.02298 0.02847 0.00789
O7 0.00117 0.00005 0.00161
O8 0.00043 0.00086 -0.00063
O9 0.00073 0.00081 -0.00116
O10 -0.00079 -0.00228 -0.00086
O11 -0.00041 -0.00139 -0.00036
O12 0.01575 0.00016 0.01958
O13 -0.00050 -0.00396 -0.00009
O14 0.00936 0.02345 -0.02826
O15 0.00257 0.00286 -0.00069
O16 0.02748 0.04395 -0.00628
O17 -0.00462 -0.00271 -0.00042
O18 0.00117 -0.00072 -0.00163
O19 -0.00118 0.00357 -0.00024
O20 -0.03841 0.04048 0.00090
O21 0.00079 0.00069 0.00108
O22 0.00128 -0.00261 -0.00250
O23 -0.00056 0.00077 0.00163
O24 -0.00168 0.00152 0.00044
O25 -0.00103 0.00451 0.00057
O26 -0.00159 0.00003 0.00100
O27 -0.00858 0.00801 0.00566
O28 -0.10219 -0.50731 0.01287
O29 0.00053 0.00132 -0.00118
O30 -0.00699 0.00394 -0.00420
O31 -0.00231 -0.00304 -0.00291
O32 -0.00059 -0.00144 0.00025
O33 -0.00108 -0.00024 0.00089
O34 0.00040 0.00026 -0.00106
O35 0.00018 -0.00150 -0.00170
O36 -0.00271 -0.01672 -0.00050
Si1 0.00178 -0.00824 -0.00110
Si2 -0.00055 -0.00275 0.00081
Si3 0.00586 0.00731 -0.00119
Si4 0.05076 0.09958 0.02580
Si5 0.00009 0.00018 -0.00004
Si6 -0.00009 -0.00001 0.00113
Si7 0.00037 -0.00082 -0.00078
Si8 0.00108 -0.00357 0.00069
Si9 -0.00201 0.00029 0.00358
Si10 0.00061 0.00425 0.00437
Si11 0.00995 0.27966 -0.03928
Si12 0.02187 0.01520 0.00429
Sr1 -0.00235 0.00369 0.00019
Sr2 -0.00263 0.00208 0.00235
Sr3 0.00181 0.00891 -0.00071
Sr4 0.00422 -0.00382 0.00607
Cd1 -0.00110 -0.00322 -0.00271
Cd2 -0.00241 0.00347 -0.00472
Pb1 0.00045 0.00340 -0.00311
Pb2 0.00115 -0.01723 -0.00130
Pb3 -0.00988 -0.00142 0.00278
Pb4 0.00016 -0.00115 -0.00052
Pb5 0.01066 0.00181 0.00686
Pb6 -0.00083 -0.01067 -0.00360

O28 moved by 0.00264 -0.01477 0.00001; energy -130441.207803
O1 0.00062 -0.00150 -0.00196
O2 -0.00123 0.00021 0.00121
O3 0.00087 -0.00392 -0.00234
O4 -0.00050 0.00677 -0.00095
O5 -0.00075 -0.00338 -0.00105
O6 -0.02310 -0.02704 -0.00675
O7 -0.00057 -0.00095 -0.00151
O8 -0.00175 -0.00017 0.00150
O9 0.00048 -0.00118 -0.00011
O10 -0.00021 0.00085 0.00139
O11 0.00005 -0.00089 -0.00079
O12 -0.01701 0.00024 -0.02021
O13 0.00028 0.00552 0.00036
O14 -0.01000 -0.02316 0.02798
O15 -0.00284 -0.00407 0.00039
O16 -0.02740 -0.04394 0.00669
O17 0.00448 0.00323 -0.00029
O18 0.00028 0.00213 0.00187
O19 0.00114 -0.00412 -0.00171
O20 0.03620 -0.03924 0.00176
O21 -0.00024 -0.00149 -0.00250
O22 -0.00148 0.00196 0.00229
O23 0.00044 -0.00036 -0.00189
O24 0.00089 0.00020 0.00119
O25 0.00248 -0.00507 -0.00044
O26 0.00159 0.00052 -0.00077
O27 0.00948 -0.00875 -0.00600
O28 0.10167 0.47875 -0.00575
O29 -0.00139 -0.00348 0.00331
O30 0.00646 -0.00502 0.00495
O31 0.00287 0.00303 0.00518
O32 -0.00043 0.00169 0.00052
O33 0.00083 -0.00089 -0.00112
O34 -0.00028 -0.00059 0.00110
O35 0.00082 0.00211 0.00184
O36 0.00516 0.01901 -0.00111
Si1 -0.00094 0.01154 -0.00064
Si2 0.00286 0.00428 0.00234
Si3 -0.00830 -0.00786 0.00425
Si4 -0.05369 -0.10098 -0.02654
Si5 -0.00043 -0.00237 -0.00147
Si6 0.00099 -0.00210 -0.00344
Si7 0.00182 0.00327 0.00218
Si8 -0.00084 0.00312 0.00341
Si9 0.00053 0.00041 -0.00211
Si10 0.00179 -0.00033 -0.00556
Si11 -0.00536 -0.25324 0.03310
Si12 -0.02328 -0.01484 -0.00903
Sr1 0.00244 -0.00390 0.00015
Sr2 0.00300 -0.00183 -0.00218
Sr3 -0.00229 -0.00910 -0.00046
Sr4 -0.00333 0.00385 -0.00564
Cd1 -0.00109 0.00440 0.00271
Cd2 0.00359 -0.00484 0.00517
Pb1 -0.00045 -0.00362 0.00111
Pb2 -0.00294 0.01894 0.00196
Pb3 0.01068 -0.00031 -0.00373
Pb4 0.00042 0.00107 0.00213
Pb5 -0.01163 -0.00321 -0.00756
Pb6 -0.00138 0.01069 0.00363

O28 moved by -0.00004 -0.00464 0.01427; energy -130441.210002
O1 0.00020 -0.00048 -0.00048
O2 -0.00069 0.00053 0.00208
O3 0.00039 -0.00058 -0.00334
O4 -0.00320 0.00241 -0.00141
O5 0.00052 -0.00025 -0.00243
O6 -0.00014 0.00346 -0.00940
O7 0.00118 -0.00020 0.00272
O8 -0.00077 -0.00014 0.00365
O9 0.00057 -0.00116 0.00076
O10 0.00011 -0.00031 0.00219
O11 0.00016 -0.00078 -0.00258
O12 0.01761 0.02120 0.01445
O13 0.00096 0.00267 0.00384
O14 -0.01105 -0.04129 0.02365
O15 -0.00111 -0.00180 -0.00189
O16 -0.01292 -0.02403 -0.00565
O17 0.00385 0.00066 -0.00430
O18 0.00016 0.00039 0.00328
O19 -0.00025 -0.00113 -0.00222
O20 0.00418 -0.00354 -0.00898
O21 0.00058 -0.00039 0.00016
O22 -0.00156 -0.00060 0.00264
O23 0.00012 0.00044 0.00088
O24 -0.00021 0.00059 0.00351
O25 0.00172 -0.00334 -0.00532
O26 -0.00052 0.00084 -0.00205
O27 -0.00117 0.00352 -0.00253
O28 -0.01278 0.15926 -0.12224
O29 -0.00180 -0.00373 0.00471
O30 0.00744 -0.00358 0.00710
O31 0.00111 0.00037 0.00002
O32 -0.00060 0.00067 0.00111
O33 -0.00071 -0.00003 0.00298
O34 -0.00041 -0.00097 0.00299
O35 0.00104 0.00027 0.00471
O36 -0.00467 0.00825 -0.01253
Si1 -0.00098 0.00089 0.00396
Si2 0.00201 0.00117 0.00445
Si3 0.00046 -0.00245 0.00974
Si4 0.02239 -0.00561 0.05986
Si5 -0.00060 -0.00151 -0.00231
Si6 0.00075 -0.00097 -0.00652
Si7 0.00162 0.00219 -0.00160
Si8 -0.00014 0.00216 -0.00079
Si9 0.00087 0.00139 -0.00512
Si10 0.00170 0.00159 -0.00828
Si11 -0.00400 -0.11685 0.06766
Si12 -0.00556 -0.00397 -0.00021
Sr1 -0.00302 0.00077 -0.00239
Sr2 0.00116 -0.00008 0.00013
Sr3 0.00459 -0.00450 -0.01324
Sr4 -0.00397 0.00406 -0.00498
Cd1 -0.00093 -0.00370 -0.00260
Cd2 -0.00094 -0.00332 0.00173
Pb1 0.00206 -0.00241 -0.00532
Pb2 -0.00089 0.00779 0.00334
Pb3 0.00802 0.00059 0.00269
Pb4 0.00012 -0.00051 -0.00051
Pb5 -0.01017 0.00229 -0.00108
Pb6 -0.00183 0.00379 0.00136

O28 moved by 0.00004 0.00464 -0.01427; energy -130441.209984
O1 0.00103 -0.00009 -0.00183
O2 -0.00178 -0.00021 -0.00073
O3 0.00029 -0.00011 0.00118
O4 0.00299 -0.00123 0.00120
O5 0.00079 -0.00050 0.00120
O6 -0.00050 -0.00267 0.01041
O7 -0.00060 -0.00071 -0.00265
O8 -0.00055 0.00083 -0.00276
O9 0.00063 0.00077 -0.00204
O10 -0.00111 -0.00112 -0.00166
O11 -0.00054 -0.00153 0.00143
O12 -0.01913 -0.02151 -0.01539
O13 -0.00114 -0.00112 -0.00352
O14 0.01053 0.04242 -0.02401
O15 0.00088 0.00058 0.00160
O16 0.01357 0.02443 0.00581
O17 -0.00395 -0.00015 0.00356
O18 0.00129 0.00102 -0.00303
O19 0.00021 0.00059 0.00028
O20 -0.00520 0.00325 0.01163
O21 -0.00005 -0.00041 -0.00162
O22 0.00135 -0.00006 -0.00284
O23 -0.00021 -0.00002 -0.00117
O24 -0.00059 0.00112 -0.00186
O25 -0.00027 0.00271 0.00539
O26 0.00058 -0.00024 0.00230
O27 0.00188 -0.00414 0.00237
O28 0.01001 -0.16441 0.12159
O29 0.00094 0.00154 -0.00256
O30 -0.00790 0.00246 -0.00632
O31 -0.00049 -0.00031 0.00233
O32 -0.00043 -0.00042 -0.00036
O33 0.00048 -0.00112 -0.00323
O34 0.00053 0.00063 -0.00295
O35 -0.00005 0.00034 -0.00457
O36 0.00680 -0.00574 0.01087
Si1 0.00181 0.00236 -0.00570
Si2 0.00030 0.00038 -0.00133
Si3 -0.00288 0.00196 -0.00662
Si4 -0.02028 0.00606 -0.05829
Si5 0.00026 -0.00069 0.00081
Si6 0.00015 -0.00114 0.00419
Si7 0.00058 0.00028 0.00304
Si8 0.00036 -0.00258 0.00492
Si9 -0.00233 -0.00067 0.00658
Si10 0.00069 0.00233 0.00707
Si11 0.00524 0.11962 -0.06792
Si12 0.00382 0.00386 -0.00466
Sr1 0.00315 -0.00101 0.00275
Sr2 -0.00078 0.00037 0.00007
Sr3 -0.00515 0.00432 0.01219
Sr4 0.00488 -0.00403 0.00535
Cd1 -0.00127 0.00494 0.00261
Cd2 0.00214 0.00188 -0.00121
Pb1 -0.00203 0.00213 0.00328
Pb2 -0.00092 -0.00602 -0.00272
Pb3 -0.00719 -0.00232 -0.00374
Pb4 0.00046 0.00043 0.00212
Pb5 0.00917 -0.00366 0.00047
Pb6 -0.00040 -0.00366 -0.00125

O29 moved by 0.01500 0.00000 0.00000; energy -130441.208968
O1 -0.00063 0.02169 -0.00118
O2 0.00085 0.00103 0.00047
O3 -0.00011 -0.00179 -0.00090
O4 0.00044 0.00103 -0.00025
O5 0.00127 -0.00039 -0.00097
O6 -0.00011 -0.00038 -0.00047
O7 0.00257 0.00414 -0.00518
O8 -0.00274 -0.00077 0.00054
O9 0.05485 0.00767 -0.00117
O10 0.00350 -0.00021 0.00070
O11 0.00038 -0.00108 -0.00096
O12 -0.00158 0.00070 -0.00095
O13 -0.00040 0.00203 0.00089
O14 -0.00122 0.00049 -0.00081
O15 0.00164 0.00058 -0.00040
O16 -0.00075 0.00005 0.00055
O17 0.00241 0.00079 -0.00132
O18 0.00324 0.01044 0.00306
O19 0.00044 -0.00045 -0.00084
O20 -0.00142 -0.00011 0.00096
O21 0.00656 0.00409 0.00070
O22 0.00416 -0.02389 0.00470
O23 0.01293 -0.03377 -0.00127
O24 -0.00004 0.00009 0.00038
O25 0.00040 -0.00048 -0.00077
O26 0.00046 0.00042 0.00028
O27 0.00045 -0.00025 -0.00015
O28 -0.00127 0.00072 -0.00052
O29 -0.29969 0.14849 0.04362
O30 0.00939 0.00291 -0.00196
O31 0.00090 -0.00027 -0.00018
O32 0.00034 -0.00013 0.00046
O33 -0.01134 -0.01130 0.01048
O34 0.00837 0.00010 0.00336
O35 0.00663 -0.01395 -0.01965
O36 0.00060 0.00122 -0.00069
Si1 0.00082 0.00207 0.00015
Si2 0.00036 0.00087 0.00174
Si3 -0.00190 -0.00045 0.00256
Si4 0.00167 0.00070 0.00060
Si5 -0.00309 -0.00065 -0.00013
Si6 0.00205 -0.00467 -0.00051
Si7 -0.00665 -0.02267 0.00732
Si8 0.05619 -0.01389 0.00258
Si9 0.17393 -0.08122 -0.03786
Si10 -0.01286 -0.00496 -0.00370
Si11 0.00096 -0.00142 0.00029
Si12 -0.00018 -0.00021 -0.00151
Sr1 -0.00498 -0.00170 0.00395
Sr2 -0.00481 0.00239 -0.00409
Sr3 0.00472 -0.00340 -0.00558
Sr4 0.00141 0.00390 0.00229
Cd1 0.00198 0.00087 0.00029
Cd2 -0.00101 -0.00172 -0.00059
Pb1 0.00467 0.00934 -0.00075
Pb2 0.00047 0.00104 -0.00081
Pb3 -0.00057 -0.00100 -0.00042
Pb4 -0.00792 0.00240 -0.00274
Pb5 0.00260 -0.00539 0.00130
Pb6 -0.00927 0.00034 0.00510

O29 moved by -0.01500 0.00000 0.00000; energy -130441.208907
O1 0.00220 -0.02227 -0.00122
O2 -0.00334 -0.00070 0.00087
O3 0.00079 0.00111 -0.00130
O4 -0.00068 0.00017 0.00003
O5 0.00005 -0.00036 -0.00027
O6 -0.00051 0.00124 0.00145
O7 -0.00195 -0.00514 0.00527
O8 0.00141 0.00148 0.00035
O9 -0.05567 -0.00824 -0.00022
O10 -0.00451 -0.00119 -0.00016
O11 -0.00078 -0.00124 -0.00019
O12 0.00025 -0.00073 0.00011
O13 0.00019 -0.00049 -0.00061
O14 0.00039 -0.00046 0.00108
O15 -0.00189 -0.00182 0.00009
O16 0.00154 0.00054 -0.00031
O17 -0.00257 -0.00032 0.00064
O18 -0.00180 -0.00891 -0.00277
O19 -0.00050 -0.00012 -0.00111
O20 0.00026 0.00008 0.00159
O21 -0.00602 -0.00498 -0.00215
O22 -0.00441 0.02360 -0.00498
O23 -0.01305 0.03377 0.00091
O24 -0.00074 0.00165 0.00127
O25 0.00104 -0.00013 0.00089
O26 -0.00045 0.00023 -0.00004
O27 0.00028 -0.00042 -0.00006
O28 0.00110 -0.00080 0.00187
O29 0.31358 -0.16443 -0.04533
O30 -0.00986 -0.00389 0.00258
O31 -0.00031 0.00037 0.00248
O32 -0.00136 0.00042 0.00031
O33 0.01093 0.01048 -0.01099
O34 -0.00816 -0.00046 -0.00324
O35 -0.00557 0.01473 0.02005
O36 0.00114 0.00130 -0.00095
Si1 0.00004 0.00125 -0.00189
Si2 0.00196 0.00072 0.00140
Si3 -0.00053 -0.00003 0.00055
Si4 -0.00082 -0.00066 -0.00011
Si5 0.00275 -0.00160 -0.00138
Si6 -0.00114 0.00255 -0.00179
Si7 0.00854 0.02559 -0.00588
Si8 -0.05620 0.01521 0.00110
Si9 -0.18809 0.09336 0.04380
Si10 0.01524 0.00876 0.00246
Si11 -0.00044 -0.00038 -0.00187
Si12 -0.00142 -0.00005 -0.00328
Sr1 0.00512 0.00145 -0.00359
Sr2 0.00521 -0.00213 0.00429
Sr3 -0.00523 0.00323 0.00459
Sr4 -0.00053 -0.00389 -0.00191
Cd1 -0.00426 0.00037 -0.00021
Cd2 0.00223 0.00030 0.00106
Pb1 -0.00466 -0.00968 -0.00128
Pb2 -0.00231 0.00076 0.00144
Pb3 0.00146 -0.00076 -0.00058
Pb4 0.00860 -0.00243 0.00435
Pb5 -0.00358 0.00423 -0.00215
Pb6 0.00710 -0.00020 -0.00501

O29 moved by -0.00264 0.01477 -0.00001; energy -130441.206955
O1 0.03331 0.03260 -0.00236
O2 -0.00046 0.00375 0.00148
O3 -0.00047 0.00188 -0.00328
O4 -0.00053 0.00087 -0.00087
O5 0.00104 -0.00015 -0.00103
O6 -0.00024 0.00212 0.00185
O7 0.00265 -0.00585 -0.00139
O8 -0.00066 0.00564 0.00117
O9 -0.01454 -0.02056 0.00011
O10 -0.00127 -0.00020 0.00033
O11 0.00008 -0.00302 -0.00158
O12 0.00003 -0.00265 -0.00222
O13 0.00044 0.00474 0.00097
O14 0.00048 0.00036 0.00124
O15 -0.00200 -0.00339 0.00059
O16 -0.00024 -0.00165 -0.00242
O17 0.00405 0.00200 -0.00489
O18 0.00987 0.00896 0.00418
O19 -0.00025 -0.00020 -0.00187
O20 -0.00051 0.00122 0.00236
O21 0.00224 -0.00253 0.00077
O22 -0.02813 0.04768 -0.01112
O23 -0.02620 0.03782 0.00210
O24 -0.00048 0.00553 0.00176
O25 0.00170 -0.00398 -0.00075
O26 -0.00001 0.00121 0.00156
O27 -0.00039 -0.00205 -0.00202
O28 -0.00097 0.00202 -0.00113
O29 0.21210 -0.53724 0.01156
O30 0.00030 -0.00420 0.00039
O31 -0.00054 0.00074 0.00300
O32 -0.00129 0.00387 0.00061
O33 -0.00231 0.02248 -0.02984
O34 -0.00253 -0.00614 -0.00019
O35 -0.02159 0.00794 0.02915
O36 0.00099 0.00204 -0.00147
Si1 0.00102 0.00248 0.00153
Si2 0.00108 0.00214 0.00210
Si3 -0.00050 0.00210 0.00641
Si4 0.00116 -0.00007 0.00295
Si5 -0.00018 -0.00625 -0.00155
Si6 -0.00005 -0.01054 -0.00144
Si7 -0.01919 0.02553 0.00352
Si8 -0.02701 0.26565 -0.04293
Si9 -0.11947 0.12938 0.03604
Si10 -0.00235 0.01112 -0.00173
Si11 -0.00013 -0.00361 -0.00240
Si12 -0.00087 -0.00180 -0.00413
Sr1 0.00445 0.00456 -0.00166
Sr2 0.00457 0.00120 0.00406
Sr3 -0.00427 0.01027 -0.00034
Sr4 0.00047 -0.00670 -0.00305
Cd1 -0.00687 -0.00269 0.00591
Cd2 0.00001 -0.00456 -0.00079
Pb1 -0.00122 -0.02519 -0.00228
Pb2 -0.00146 0.00350 0.00048
Pb3 0.00055 -0.00200 -0.00152
Pb4 0.01174 -0.00185 0.00620
Pb5 -0.01024 -0.00025 0.00641
Pb6 0.00511 0.00590 -0.00852

O29 moved by 0.00264 -0.01477 0.00001; energy -130441.206865
O1 -0.03276 -0.03380 0.00000
O2 -0.00203 -0.00346 -0.00014
O3 0.00116 -0.00260 0.00112
O4 0.00029 0.00032 0.00063
O5 0.00027 -0.00060 -0.00020
O6 -0.00038 -0.00125 -0.00088
O7 -0.00209 0.00501 0.00143
O8 -0.00064 -0.00498 -0.00026
O9 0.01641 0.02019 -0.00136
O10 0.00027 -0.00128 0.00018
O11 -0.00047 0.00070 0.00043
O12 -0.00138 0.00265 0.00140
O13 -0.00063 -0.00324 -0.00069
O14 -0.00131 -0.00034 -0.00098
O15 0.00177 0.00217 -0.00089
O16 0.00102 0.00225 0.00268
O17 -0.00417 -0.00152 0.00420
O18 -0.00828 -0.00757 -0.00386
O19 0.00020 -0.00036 -0.00007
O20 -0.00065 -0.00126 0.00016
O21 -0.00169 0.00179 -0.00223
O22 0.02714 -0.04740 0.01066
O23 0.02675 -0.03836 -0.00248
O24 -0.00033 -0.00385 -0.00010
O25 -0.00026 0.00337 0.00089
O26 0.00002 -0.00057 -0.00134
O27 0.00113 0.00139 0.00183
O28 0.00080 -0.00211 0.00248
O29 -0.20389 0.56097 -0.02025
O30 -0.00096 0.00310 0.00037
O31 0.00114 -0.00066 -0.00071
O32 0.00022 -0.00362 0.00018
O33 0.00204 -0.02383 0.03009
O34 0.00261 0.00587 0.00018
O35 0.02249 -0.00763 -0.02888
O36 0.00075 0.00047 -0.00018
Si1 -0.00017 0.00083 -0.00331
Si2 0.00123 -0.00056 0.00102
Si3 -0.00195 -0.00260 -0.00329
Si4 -0.00031 0.00011 -0.00247
Si5 -0.00012 0.00412 0.00001
Si6 0.00092 0.00849 -0.00088
Si7 0.02146 -0.02350 -0.00206
Si8 0.03022 -0.29716 0.05409
Si9 0.10616 -0.12212 -0.03128
Si10 0.00483 -0.00712 0.00065
Si11 0.00063 0.00182 0.00085
Si12 -0.00074 0.00155 -0.00063
Sr1 -0.00434 -0.00484 0.00211
Sr2 -0.00416 -0.00083 -0.00395
Sr3 0.00376 -0.01055 -0.00060
Sr4 0.00041 0.00679 0.00344
Cd1 0.00469 0.00395 -0.00590
Cd2 0.00121 0.00315 0.00127
Pb1 0.00122 0.02496 0.00024
Pb2 -0.00036 -0.00173 0.00012
Pb3 0.00034 0.00024 0.00053
Pb4 -0.01127 0.00174 -0.00465
Pb5 0.00920 -0.00078 -0.00733
Pb6 -0.00737 -0.00591 0.00865

O29 moved by -0.00004 -0.00464 0.01427; energy -130441.209952
O1 -0.00292 -0.00377 -0.01149
O2 -0.00152 -0.00039 -0.00052
O3 0.00077 -0.00139 0.00366
O4 0.00044 0.00021 0.00241
O5 0.00091 -0.00095 0.00121
O6 -0.00026 0.00016 0.00156
O7 -0.00137 0.00064 -0.00205
O8 -0.00026 -0.00076 -0.00198
O9 0.00987 0.00735 -0.01223
O10 -0.00119 -0.00044 -0.00172
O11 -0.00061 -0.00090 0.00122
O12 -0.00151 0.00030 0.00430
O13 -0.00093 -0.00264 -0.00454
O14 -0.00016 0.00046 0.00286
O15 0.00029 0.00016 0.00070
O16 0.00149 0.00026 0.00298
O17 -0.00585 -0.00198 0.00563
O18 0.00094 0.00292 -0.00342
O19 0.00015 -0.00018 0.00018
O20 -0.00045 -0.00030 0.00189
O21 -0.00025 0.00034 -0.00314
O22 0.01470 -0.02510 -0.00355
O23 0.00130 -0.00019 -0.00979
O24 -0.00094 -0.00082 -0.00142
O25 0.00012 0.00162 0.00343
O26 -0.00008 0.00019 0.00066
O27 0.00142 -0.00035 0.00298
O28 0.00151 -0.00266 0.00431
O29 -0.00703 0.18851 -0.12059
O30 -0.00361 -0.00051 -0.00236
O31 -0.00025 0.00037 0.00313
O32 -0.00004 -0.00118 -0.00115
O33 0.00679 -0.03985 0.02475
O34 0.00352 0.00180 -0.00143
O35 -0.01814 0.02141 0.01071
O36 0.00078 0.00059 0.00063
Si1 -0.00073 0.00179 -0.00614
Si2 0.00094 0.00056 0.00014
Si3 -0.00203 -0.00088 -0.00543
Si4 -0.00092 0.00069 -0.00573
Si5 0.00030 -0.00058 0.00205
Si6 0.00101 -0.00097 0.00330
Si7 0.00569 -0.00491 0.00445
Si8 0.00698 -0.13872 0.07769
Si9 -0.01369 -0.01071 0.05635
Si10 0.00113 -0.00037 0.00717
Si11 0.00060 0.00144 -0.00317
Si12 -0.00110 0.00051 -0.00423
Sr1 0.00296 0.00049 -0.00185
Sr2 -0.00130 0.00005 -0.00101
Sr3 -0.00524 -0.00575 -0.01308
Sr4 0.00017 -0.00205 -0.00106
Cd1 0.00556 0.00460 -0.00498
Cd2 0.00141 0.00143 0.00073
Pb1 -0.00021 0.00876 0.00212
Pb2 -0.00228 -0.00056 -0.00445
Pb3 0.00039 -0.00113 -0.00149
Pb4 -0.00588 0.00204 0.00317
Pb5 0.00777 0.00494 -0.00363
Pb6 0.00092 -0.00360 0.00130

O29 moved by 0.00004 0.00464 -0.01427; energy -130441.209917
O1 0.00428 0.00346 0.00904
O2 -0.00096 0.00068 0.00186
O3 -0.00008 0.00067 -0.00582
O4 -0.00066 0.00100 -0.00265
O5 0.00039 0.00020 -0.00246
O6 -0.00036 0.00072 -0.00056
O7 0.00196 -0.00152 0.00204
O8 -0.00107 0.00143 0.00287
O9 -0.00829 -0.00772 0.01101
O10 0.00018 -0.00102 0.00223
O11 0.00023 -0.00143 -0.00238
O12 0.00015 -0.00030 -0.00514
O13 0.00072 0.00422 0.00490
O14 -0.00068 -0.00041 -0.00260
O15 -0.00054 -0.00139 -0.00097
O16 -0.00072 0.00035 -0.00273
O17 0.00584 0.00249 -0.00637
O18 0.00047 -0.00159 0.00364
O19 -0.00018 -0.00039 -0.00213
O20 -0.00071 0.00027 0.00066
O21 0.00085 -0.00110 0.00169
O22 -0.01506 0.02470 0.00343
O23 -0.00143 0.00064 0.00942
O24 0.00014 0.00251 0.00303
O25 0.00135 -0.00224 -0.00329
O26 0.00008 0.00045 -0.00042
O27 -0.00067 -0.00032 -0.00318
O28 -0.00170 0.00261 -0.00298
O29 0.00332 -0.18345 0.12383
O30 0.00304 -0.00058 0.00311
O31 0.00085 -0.00028 -0.00085
O32 -0.00098 0.00143 0.00193
O33 -0.00680 0.03764 -0.02431
O34 -0.00338 -0.00211 0.00143
O35 0.01902 -0.02055 -0.01059
O36 0.00094 0.00194 -0.00227
Si1 0.00156 0.00154 0.00438
Si2 0.00137 0.00103 0.00297
Si3 -0.00043 0.00038 0.00860
Si4 0.00180 -0.00065 0.00621
Si5 -0.00062 -0.00159 -0.00356
Si6 -0.00012 -0.00106 -0.00565
Si7 -0.00362 0.00723 -0.00290
Si8 -0.00580 0.13200 -0.07445
Si9 0.01367 0.01081 -0.05569
Si10 0.00131 0.00428 -0.00833
Si11 -0.00009 -0.00327 0.00159
Si12 -0.00050 -0.00077 -0.00054
Sr1 -0.00284 -0.00076 0.00231
Sr2 0.00168 0.00028 0.00108
Sr3 0.00469 0.00542 0.01205
Sr4 0.00071 0.00213 0.00148
Cd1 -0.00770 -0.00332 0.00502
Cd2 -0.00021 -0.00288 -0.00029
Pb1 0.00022 -0.00902 -0.00413
Pb2 0.00050 0.00236 0.00511
Pb3 0.00050 -0.00063 0.00050
Pb4 0.00641 -0.00213 -0.00150
Pb5 -0.00883 -0.00608 0.00262
Pb6 -0.00315 0.00370 -0.00128

O30 moved by 0.01500 0.00000 0.00000; energy -130441.210410
O1 0.00321 -0.00068 -0.00109
O2 -0.00713 0.00025 0.00022
O3 0.00097 -0.00012 -0.00044
O4 -0.00070 0.00030 0.00040
O5 0.00136 -0.00029 -0.00095
O6 -0.00070 -0.00116 0.00022
O7 0.00006 -0.00182 0.00147
O8 0.00144 -0.00229 0.00027
O9 0.01367 -0.00427 0.00401
O10 0.00194 0.01763 0.02381
O11 -0.00077 -0.00065 -0.00063
O12 0.00037 0.00017 0.00100
O13 -0.00164 -0.00376 -0.00234
O14 -0.00079 -0.00123 0.00068
O15 -0.00043 -0.00359 -0.00389
O16 0.01100 0.00169 0.00253
O17 -0.00710 0.00073 -0.00057
O18 0.00482 -0.01612 -0.02234
O19 -0.00144 -0.00023 -0.00112
O20 0.00076 -0.00075 0.00114
O21 -0.00130 -0.00235 -0.00192
O22 0.00773 0.00089 -0.00184
O23 -0.00073 0.00137 0.00068
O24 0.00209 0.00355 0.00132
O25 -0.00154 0.00394 0.00122
O26 0.00011 0.00063 -0.00034
O27 -0.00041 -0.00014 0.00059
O28 0.00354 -0.00616 0.00670
O29 0.00915 0.00126 -0.00160
O30 -0.11010 -0.00034 0.02167
O31 0.00062 0.00037 0.00187
O32 0.00020 0.00603 0.00055
O33 -0.00014 0.00045 -0.00043
O34 -0.01282 -0.00119 0.00185
O35 0.00357 0.00071 0.00049
O36 0.00318 0.00229 -0.00282
Si1 0.00127 0.00116 -0.00326
Si2 0.00173 0.00007 0.00440
Si3 0.00075 -0.00029 0.00024
Si4 -0.00554 0.00043 -0.00231
Si5 0.00136 -0.01452 -0.00031
Si6 0.00236 0.01031 -0.00125
Si7 -0.00040 0.00926 -0.00115
Si8 -0.00182 -0.00573 0.00308
Si9 -0.01356 -0.00230 -0.00001
Si10 0.06073 -0.00215 -0.02143
Si11 0.00113 0.00436 -0.00055
Si12 -0.00188 -0.00099 -0.00284
Sr1 -0.00088 0.00137 -0.00259
Sr2 0.01554 0.00619 -0.00469
Sr3 -0.00031 -0.00152 -0.00002
Sr4 -0.00177 0.00000 -0.00028
Cd1 -0.00186 0.00004 -0.00099
Cd2 0.00366 -0.00025 0.00121
Pb1 -0.00478 -0.00013 -0.00057
Pb2 -0.00345 -0.00086 0.00014
Pb3 0.00187 -0.00045 -0.00066
Pb4 0.00203 0.00153 0.00061
Pb5 0.01575 -0.00465 0.00059
Pb6 0.00607 0.00402 0.00235

O30 moved by -0.01500 0.00000 0.00000; energy -130441.210422
O1 -0.00196 0.00009 -0.00122
O2 0.00464 0.00003 0.00113
O3 -0.00028 -0.00058 -0.00174
O4 0.00046 0.00090 -0.00067
O5 -0.00006 -0.00047 -0.00031
O6 0.00009 0.00210 0.00080
O7 0.00049 0.00091 -0.00140
O8 -0.00273 0.00296 0.00063
O9 -0.01228 0.00378 -0.00520
O10 -0.00309 -0.01903 -0.02318
O11 0.00037 -0.00167 -0.00054
O12 -0.00172 -0.00017 -0.00188
O13 0.00146 0.00531 0.00271
O14 -0.00002 0.00128 -0.00043
O15 0.00016 0.00231 0.00355
O16 -0.01024 -0.00114 -0.00235
O17 0.00700 -0.00023 -0.00010
O18 -0.00328 0.01763 0.02279
O19 0.00139 -0.00034 -0.00084
O20 -0.00192 0.00074 0.00140
O21 0.00182 0.00152 0.00048
O22 -0.00790 -0.00152 0.00169
O23 0.00065 -0.00096 -0.00096
O24 -0.00290 -0.00188 0.00031
O25 0.00302 -0.00459 -0.00110
O26 -0.00012 0.00002 0.00058
O27 0.00116 -0.00053 -0.00081
O28 -0.00374 0.00620 -0.00544
O29 -0.01011 -0.00347 0.00379
O30 0.10896 -0.00201 -0.01590
O31 -0.00004 -0.00027 0.00040
O32 -0.00126 -0.00579 0.00029
O33 -0.00006 -0.00159 0.00017
O34 0.01294 0.00103 -0.00222
O35 -0.00256 -0.00007 -0.00033
O36 -0.00145 0.00029 0.00113
Si1 -0.00044 0.00216 0.00152
Si2 0.00060 0.00152 -0.00125
Si3 -0.00320 -0.00024 0.00293
Si4 0.00642 -0.00041 0.00287
Si5 -0.00163 0.01250 -0.00124
Si6 -0.00151 -0.01224 -0.00109
Si7 0.00263 -0.00672 0.00255
Si8 0.00198 0.00533 0.00104
Si9 0.01203 0.00295 0.00142
Si10 -0.05799 0.00567 0.01706
Si11 -0.00068 -0.00625 -0.00104
Si12 0.00029 0.00069 -0.00192
Sr1 0.00110 -0.00164 0.00305
Sr2 -0.01381 -0.00521 0.00381
Sr3 -0.00032 0.00126 -0.00098
Sr4 0.00264 0.00004 0.00070
Cd1 -0.00034 0.00123 0.00106
Cd2 -0.00243 -0.00117 -0.00076
Pb1 0.00477 -0.00015 -0.00149
Pb2 0.00163 0.00269 0.00051
Pb3 -0.00097 -0.00129 -0.00032
Pb4 -0.00145 -0.00173 0.00099
Pb5 -0.01794 0.00410 -0.00231
Pb6 -0.00823 -0.00385 -0.00232

O30 moved by -0.00264 0.01477 -0.00001; energy -130441.210522
O1 0.00009 0.00073 -0.00113
O2 -0.00103 0.00395 0.00180
O3 0.00069 -0.00002 -0.00019
O4 -0.00023 0.00129 -0.00257
O5 -0.00025 -0.00051 0.00052
O6 -0.00107 0.01592 0.00938
O7 -0.00076 0.00009 -0.00165
O8 -0.00262 0.00434 0.00177
O9 -0.00611 -0.00227 -0.00286
O10 0.00919 -0.00036 0.01781
O11 0.00027 -0.00271 -0.00125
O12 -0.00074 0.00005 -0.00202
O13 -0.00349 0.00638 -0.00130
O14 0.00092 0.00060 0.00259
O15 -0.00360 -0.00530 0.00311
O16 -0.00354 -0.00194 -0.00475
O17 0.00038 0.00185 -0.00749
O18 -0.01243 0.00732 0.02538
O19 0.00045 -0.00059 -0.00034
O20 0.00104 0.00150 0.00192
O21 -0.00248 0.00258 -0.00296
O22 -0.00175 -0.00177 0.00209
O23 0.00326 0.00305 -0.00387
O24 0.00132 0.00331 0.00252
O25 0.00573 -0.00849 0.00152
O26 -0.00078 0.00120 0.00023
O27 0.00020 -0.00182 -0.00109
O28 0.00014 0.00567 -0.00201
O29 0.00125 -0.00452 0.00059
O30 0.01999 -0.09252 -0.05442
O31 -0.00011 0.00018 0.00180
O32 0.00367 0.00607 0.00021
O33 0.00126 -0.00045 -0.00167
O34 0.00274 -0.00088 -0.02717
O35 0.00006 -0.00211 0.00000
O36 0.00076 0.00269 -0.00147
Si1 -0.00023 0.00315 -0.00280
Si2 0.00155 0.00268 -0.00187
Si3 -0.00173 0.00064 0.00753
Si4 0.00138 -0.00207 0.00350
Si5 -0.00330 -0.01043 -0.00381
Si6 0.00443 -0.01514 -0.00301
Si7 0.00535 -0.00111 0.00284
Si8 -0.00421 0.00042 0.00373
Si9 0.00160 0.00901 0.00151
Si10 -0.01100 0.07119 0.04796
Si11 -0.00707 -0.00693 -0.00464
Si12 -0.00132 -0.00209 -0.00242
Sr1 0.00199 0.00245 0.00100
Sr2 0.00287 0.01002 -0.00060
Sr3 -0.00198 0.00260 -0.00049
Sr4 0.00043 -0.00026 -0.00210
Cd1 -0.00095 -0.00053 0.00018
Cd2 0.00261 -0.00869 0.00367
Pb1 -0.00070 -0.00443 -0.00095
Pb2 -0.00038 0.00355 0.00015
Pb3 0.00301 -0.00125 -0.00407
Pb4 0.00034 -0.00812 0.00337
Pb5 -0.00379 0.01198 0.00271
Pb6 -0.00128 0.00085 -0.00438

O30 moved by 0.00264 -0.01477 0.00001; energy -130441.210527
O1 0.00116 -0.00127 -0.00116
O2 -0.00144 -0.00369 -0.00044
O3 -0.00001 -0.00069 -0.00200
O4 0.00001 -0.00011 0.00231
O5 0.00156 -0.00024 -0.00178
O6 0.00048 -0.01524 -0.00849
O7 0.00133 -0.00098 0.00172
O8 0.00132 -0.00367 -0.00086
O9 0.00735 0.00195 0.00160
O10 -0.01017 -0.00138 -0.01734
O11 -0.00067 0.00041 0.00009
O12 -0.00061 -0.00005 0.00118
O13 0.00319 -0.00476 0.00163
O14 -0.00176 -0.00057 -0.00236
O15 0.00339 0.00413 -0.00342
O16 0.00429 0.00255 0.00500
O17 -0.00052 -0.00136 0.00676
O18 0.01374 -0.00611 -0.02487
O19 -0.00049 0.00004 -0.00162
O20 -0.00222 -0.00155 0.00061
O21 0.00305 -0.00341 0.00155
O22 0.00155 0.00110 -0.00228
O23 -0.00340 -0.00265 0.00364
O24 -0.00214 -0.00165 -0.00088
O25 -0.00432 0.00792 -0.00143
O26 0.00079 -0.00057 0.00000
O27 0.00055 0.00117 0.00087
O28 -0.00032 -0.00579 0.00337
O29 -0.00206 0.00241 0.00153
O30 -0.02020 0.09341 0.05797
O31 0.00070 -0.00010 0.00047
O32 -0.00463 -0.00579 0.00061
O33 -0.00148 -0.00066 0.00142
O34 -0.00267 0.00074 0.02721
O35 0.00094 0.00274 0.00011
O36 0.00096 -0.00020 -0.00017
Si1 0.00107 0.00014 0.00109
Si2 0.00076 -0.00112 0.00502
Si3 -0.00073 -0.00115 -0.00441
Si4 -0.00051 0.00211 -0.00302
Si5 0.00298 0.00844 0.00218
Si6 -0.00354 0.01316 0.00056
Si7 -0.00321 0.00351 -0.00145
Si8 0.00447 -0.00095 0.00038
Si9 -0.00309 -0.00828 -0.00003
Si10 0.01357 -0.06847 -0.05124
Si11 0.00764 0.00518 0.00311
Si12 -0.00028 0.00187 -0.00234
Sr1 -0.00180 -0.00273 -0.00054
Sr2 -0.00243 -0.00978 0.00065
Sr3 0.00139 -0.00284 -0.00052
Sr4 0.00045 0.00031 0.00252
Cd1 -0.00125 0.00179 -0.00013
Cd2 -0.00143 0.00729 -0.00320
Pb1 0.00071 0.00421 -0.00110
Pb2 -0.00142 -0.00178 0.00049
Pb3 -0.00216 -0.00049 0.00313
Pb4 0.00024 0.00797 -0.00181
Pb5 0.00238 -0.01302 -0.00392
Pb6 -0.00098 -0.00138 0.00410

O30 moved by -0.00004 -0.00464 0.01427; energy -130441.207706
O1 0.00061 -0.00152 -0.00237
O2 -0.00132 0.00487 -0.00198
O3 0.00092 0.00016 0.00224
O4 -0.00042 -0.00013 0.00779
O5 0.00014 -0.00015 0.00269
O6 -0.00138 0.00415 0.00488
O7 0.00227 -0.00222 -0.00020
O8 -0.00441 0.00224 -0.00220
O9 0.00425 0.00003 -0.00336
O10 0.01338 0.02435 0.01539
O11 -0.00059 -0.00192 0.00334
O12 -0.00034 -0.00104 0.00507
O13 -0.00088 -0.00150 -0.01008
O14 -0.00048 -0.00044 0.00477
O15 -0.00069 0.00253 0.00455
O16 0.00395 0.00273 0.00747
O17 0.00074 -0.00596 0.01168
O18 -0.01495 0.02494 0.01322
O19 -0.00008 0.00004 0.00164
O20 0.00039 -0.00077 0.00180
O21 -0.00136 -0.00145 -0.00616
O22 0.00238 0.00088 -0.00857
O23 0.00053 -0.00117 -0.00558
O24 0.00263 0.00457 -0.00037
O25 0.00031 0.00161 0.00371
O26 0.00035 -0.00012 0.00097
O27 0.00060 -0.00084 0.00397
O28 0.00240 -0.00541 0.00662
O29 -0.00364 -0.00049 -0.00153
O30 0.01811 -0.02701 -0.50976
O31 0.00051 0.00040 0.00473
O32 -0.00093 -0.00088 -0.00740
O33 -0.00201 -0.00229 -0.00016
O34 -0.00107 -0.02170 0.04912
O35 0.00062 0.00094 -0.00091
O36 0.00134 -0.00170 0.00154
Si1 0.00101 0.00177 -0.00738
Si2 0.00051 0.00099 -0.00467
Si3 -0.00061 0.00077 -0.01126
Si4 -0.00189 0.00296 -0.00823
Si5 -0.00453 -0.01897 0.01015
Si6 0.00389 -0.01818 0.01243
Si7 -0.00010 0.00485 0.00359
Si8 0.00219 0.00327 0.00424
Si9 -0.00063 -0.00601 0.00655
Si10 -0.00778 0.02959 0.39160
Si11 -0.00090 0.00336 -0.00450
Si12 -0.00210 0.00228 -0.00503
Sr1 -0.00661 0.00137 -0.00792
Sr2 -0.01025 -0.00693 0.01592
Sr3 0.00619 0.00112 -0.00870
Sr4 0.00043 -0.00112 -0.00343
Cd1 -0.00113 0.00117 -0.00384
Cd2 0.00205 0.00221 0.00363
Pb1 -0.00001 0.00260 0.00342
Pb2 -0.00117 -0.00325 -0.00147
Pb3 0.00146 -0.00200 -0.00496
Pb4 0.00079 0.01368 0.00286
Pb5 -0.00141 -0.00223 0.01098
Pb6 -0.00120 -0.00903 0.00952

O30 moved by 0.00004 0.00464 -0.01427; energy -130441.207840
O1 0.00062 0.00097 0.00005
O2 -0.00116 -0.00456 0.00331
O3 -0.00023 -0.00087 -0.00441
O4 0.00018 0.00137 -0.00801
O5 0.00117 -0.00061 -0.00393
O6 0.00076 -0.00319 -0.00384
O7 -0.00167 0.00130 0.00023
O8 0.00308 -0.00157 0.00307
O9 -0.00310 -0.00038 0.00202
O10 -0.01427 -0.02553 -0.01486
O11 0.00021 -0.00042 -0.00448
O12 -0.00100 0.00102 -0.00588
O13 0.00071 0.00303 0.01035
O14 -0.00035 0.00048 -0.00447
O15 0.00046 -0.00382 -0.00488
O16 -0.00316 -0.00214 -0.00722
O17 -0.00093 0.00663 -0.01259
O18 0.01628 -0.02331 -0.01302
O19 0.00003 -0.00061 -0.00358
O20 -0.00153 0.00074 0.00075
O21 0.00190 0.00066 0.00467
O22 -0.00259 -0.00154 0.00840
O23 -0.00065 0.00161 0.00524
O24 -0.00341 -0.00286 0.00199
O25 0.00113 -0.00225 -0.00357
O26 -0.00035 0.00076 -0.00073
O27 0.00013 0.00015 -0.00415
O28 -0.00254 0.00532 -0.00524
O29 0.00283 -0.00164 0.00359
O30 -0.01778 0.01770 0.47645
O31 0.00009 -0.00030 -0.00242
O32 -0.00013 0.00109 0.00816
O33 0.00176 0.00114 -0.00012
O34 0.00114 0.02087 -0.04781
O35 0.00039 -0.00032 0.00100
O36 0.00039 0.00422 -0.00317
Si1 -0.00017 0.00156 0.00559
Si2 0.00181 0.00061 0.00778
Si3 -0.00182 -0.00124 0.01439
Si4 0.00272 -0.00293 0.00867
Si5 0.00422 0.01680 -0.01159
Si6 -0.00302 0.01614 -0.01467
Si7 0.00228 -0.00244 -0.00209
Si8 -0.00195 -0.00376 -0.00004
Si9 -0.00086 0.00679 -0.00503
Si10 0.00917 -0.01836 -0.35884
Si11 0.00136 -0.00517 0.00288
Si12 0.00048 -0.00254 0.00024
Sr1 0.00670 -0.00164 0.00831
Sr2 0.01150 0.00757 -0.01615
Sr3 -0.00668 -0.00138 0.00762
Sr4 0.00044 0.00116 0.00381
Cd1 -0.00107 0.00010 0.00388
Cd2 -0.00082 -0.00364 -0.00318
Pb1 0.00001 -0.00286 -0.00542
Pb2 -0.00065 0.00503 0.00209
Pb3 -0.00055 0.00022 0.00393
Pb4 -0.00020 -0.01362 -0.00118
Pb5 -0.00027 0.00137 -0.01231
Pb6 -0.00100 0.00911 -0.00956

O31 moved by 0.01500 0.00000 0.00000; energy -130441.210403
O1 -0.00028 -0.00047 -0.00145
O2 -0.00065 -0.00014 0.00109
O3 0.00086 0.00352 0.00104
O4 0.00990 0.01061 -0.00169
O5 -0.00177 -0.00234 -0.00035
O6 0.01268 0.00392 -0.00480
O7 -0.00041 0.00046 0.00059
O8 0.00463 0.00260 -0.00445
O9 -0.00037 -0.00128 -0.00131
O10 -0.00065 -0.00112 0.00150
O11 -0.00145 -0.00002 -0.00102
O12 -0.00024 -0.00424 -0.00115
O13 0.00114 0.00086 -0.00137
O14 0.02062 0.00320 0.00085
O15 -0.00075 -0.00164 -0.00140
O16 0.00060 -0.00133 0.00085
O17 0.00040 0.00208 -0.00239
O18 0.00193 0.00011 0.00015
O19 0.00312 -0.00258 -0.00093
O20 0.02119 0.00052 0.03486
O21 0.00061 -0.00143 -0.00193
O22 -0.00019 -0.00049 -0.00117
O23 0.00095 0.00072 -0.00020
O24 -0.00376 0.00140 -0.00084
O25 0.00166 0.00021 0.00044
O26 0.00256 -0.00263 -0.03217
O27 0.00302 0.00266 -0.00026
O28 0.00266 -0.00220 0.00085
O29 0.00018 -0.00181 0.00023
O30 0.00003 -0.00088 0.00046
O31 -0.11137 -0.01242 -0.02089
O32 -0.00203 0.00066 -0.00130
O33 0.00027 -0.00047 -0.00056
O34 0.00041 0.00054 0.00074
O35 0.00048 -0.00312 -0.00460
O36 -0.00839 -0.00532 0.00683
Si1 -0.00478 -0.00058 -0.00149
Si2 0.00196 0.00319 0.00205
Si3 -0.00110 -0.00865 0.00673
Si4 -0.00193 0.00599 -0.00219
Si5 0.00203 0.00102 0.00004
Si6 -0.00317 0.00045 -0.00009
Si7 0.00243 0.00248 0.00118
Si8 0.00036 0.00026 0.00230
Si9 -0.00021 0.00158 0.00400
Si10 0.00000 0.00187 -0.00138
Si11 -0.02457 0.00289 -0.00090
Si12 0.06558 -0.00773 0.02607
Sr1 0.01014 0.00433 0.00249
Sr2 0.00182 0.00078 -0.00011
Sr3 -0.00553 0.00097 -0.00110
Sr4 0.01959 0.00922 -0.01054
Cd1 0.00067 0.00080 0.00026
Cd2 -0.00223 -0.00340 0.00452
Pb1 0.00105 -0.00006 -0.00068
Pb2 0.00395 0.00121 -0.00032
Pb3 -0.01632 -0.00347 0.00320
Pb4 -0.00115 -0.00141 0.00068
Pb5 -0.00249 -0.00055 -0.00015
Pb6 -0.00362 0.00073 0.00124

O31 moved by -0.01500 0.00000 0.00000; energy -130441.210389
O1 0.00152 -0.00010 -0.00087
O2 -0.00182 0.00045 0.00023
O3 -0.00021 -0.00421 -0.00319
O4 -0.01030 -0.00964 0.00150
O5 0.00312 0.00161 -0.00089
O6 -0.01336 -0.00311 0.00595
O7 0.00098 -0.00135 -0.00052
O8 -0.00591 -0.00189 0.00528
O9 0.00157 0.00090 0.00002
O10 -0.00035 -0.00033 -0.00099
O11 0.00109 -0.00228 -0.00013
O12 -0.00116 0.00423 0.00036
O13 -0.00135 0.00068 0.00165
O14 -0.02145 -0.00322 -0.00054
O15 0.00053 0.00045 0.00113
O16 0.00015 0.00197 -0.00059
O17 -0.00051 -0.00160 0.00173
O18 -0.00048 0.00128 0.00007
O19 -0.00319 0.00210 -0.00100
O20 -0.02236 -0.00043 -0.03180
O21 -0.00006 0.00062 0.00047
O22 -0.00001 -0.00017 0.00096
O23 -0.00107 -0.00030 -0.00008
O24 0.00295 0.00031 0.00245
O25 -0.00024 -0.00081 -0.00028
O26 -0.00225 0.00333 0.03254
O27 -0.00230 -0.00335 0.00008
O28 -0.00292 0.00207 0.00053
O29 -0.00103 -0.00033 0.00187
O30 -0.00063 -0.00018 0.00025
O31 0.11291 0.01080 0.02589
O32 0.00100 -0.00041 0.00204
O33 -0.00051 -0.00067 0.00029
O34 -0.00027 -0.00086 -0.00071
O35 0.00050 0.00372 0.00470
O36 0.00992 0.00809 -0.00871
Si1 0.00567 0.00388 -0.00030
Si2 0.00030 -0.00169 0.00105
Si3 -0.00142 0.00820 -0.00369
Si4 0.00301 -0.00604 0.00256
Si5 -0.00236 -0.00320 -0.00153
Si6 0.00405 -0.00253 -0.00219
Si7 -0.00024 -0.00002 0.00025
Si8 -0.00012 -0.00073 0.00184
Si9 -0.00128 -0.00086 -0.00250
Si10 0.00239 0.00206 0.00023
Si11 0.02521 -0.00464 -0.00085
Si12 -0.06815 0.00789 -0.03281
Sr1 -0.00994 -0.00463 -0.00215
Sr2 -0.00145 -0.00051 0.00028
Sr3 0.00499 -0.00116 0.00007
Sr4 -0.01783 -0.00836 0.00992
Cd1 -0.00286 0.00045 -0.00023
Cd2 0.00338 0.00197 -0.00402
Pb1 -0.00103 -0.00019 -0.00131
Pb2 -0.00576 0.00063 0.00094
Pb3 0.01635 0.00207 -0.00423
Pb4 0.00172 0.00131 0.00095
Pb5 0.00150 -0.00060 -0.00072
Pb6 0.00141 -0.00068 -0.00120

O31 moved by -0.00264 0.01477 -0.00001; energy -130441.210407
O1 0.00018 0.00022 -0.00018
O2 -0.00132 -0.00011 0.00003
O3 0.00181 0.00414 -0.00019
O4 0.00844 -0.00117 -0.00150
O5 -0.00093 0.00350 -0.00013
O6 -0.00498 -0.00164 0.00417
O7 -0.00081 0.00450 0.00377
O8 0.00133 0.00216 -0.00298
O9 0.00055 0.00035 0.00042
O10 -0.00064 -0.00342 0.00047
O11 0.00095 0.00366 -0.00145
O12 -0.00581 0.00729 0.00035
O13 0.00001 -0.00001 -0.00034
O14 -0.00741 -0.00603 0.00101
O15 -0.00119 0.00174 0.00052
O16 -0.00205 0.01088 -0.00201
O17 0.00130 0.00013 -0.00192
O18 0.00102 -0.00082 0.00007
O19 -0.00022 0.00253 -0.00072
O20 0.00180 -0.01170 0.00222
O21 0.00087 0.00044 0.00115
O22 -0.00033 -0.00134 0.00018
O23 -0.00047 0.00032 0.00068
O24 -0.00078 0.00201 -0.00268
O25 0.00197 0.00100 0.00088
O26 -0.00601 -0.01314 0.01540
O27 0.00117 0.00299 -0.00011
O28 -0.00481 -0.00342 -0.00023
O29 -0.00084 -0.00030 0.00174
O30 -0.00005 -0.00028 0.00075
O31 0.00891 -0.11076 0.08197
O32 -0.00016 -0.00133 -0.00018
O33 -0.00046 0.00040 0.00038
O34 0.00248 -0.00004 0.00214
O35 -0.00225 -0.00227 0.00357
O36 -0.00960 0.02566 -0.03531
Si1 -0.00105 -0.00245 -0.00228
Si2 0.00229 -0.00605 0.00099
Si3 -0.00498 -0.00389 0.00329
Si4 0.01711 -0.01332 0.00172
Si5 0.00142 0.00099 0.00160
Si6 -0.00029 0.00061 -0.00032
Si7 0.00111 0.00012 -0.00286
Si8 0.00029 -0.00121 0.00132
Si9 -0.00030 0.00025 -0.00182
Si10 0.00070 0.00472 -0.00190
Si11 0.00559 0.00578 0.00020
Si12 -0.01987 0.07610 -0.06679
Sr1 0.00147 0.01660 0.00619
Sr2 -0.00164 -0.00268 0.00268
Sr3 0.00171 0.00101 -0.00129
Sr4 0.00886 0.01204 -0.00521
Cd1 -0.00019 -0.00514 0.00086
Cd2 0.00116 0.00120 -0.00141
Pb1 0.00026 0.00067 0.00127
Pb2 -0.00107 -0.01001 -0.00368
Pb3 0.00756 0.01352 -0.00279
Pb4 -0.00084 -0.00274 0.00021
Pb5 -0.00010 -0.00123 0.00007
Pb6 -0.00082 -0.00101 -0.00198

O31 moved by 0.00264 -0.01477 0.00001; energy -130441.210407
O1 0.00107 -0.00080 -0.00215
O2 -0.00117 0.00042 0.00131
O3 -0.00108 -0.00482 -0.00197
O4 -0.00868 0.00242 0.00127
O5 0.00219 -0.00423 -0.00108
O6 0.00433 0.00250 -0.00315
O7 0.00140 -0.00547 -0.00376
O8 -0.00267 -0.00147 0.00386
O9 0.00066 -0.00073 -0.00171
O10 -0.00038 0.00200 0.00003
O11 -0.00137 -0.00598 0.00033
O12 0.00452 -0.00737 -0.00116
O13 -0.00021 0.00157 0.00062
O14 0.00649 0.00607 -0.00070
O15 0.00093 -0.00298 -0.00079
O16 0.00284 -0.01025 0.00227
O17 -0.00144 0.00038 0.00125
O18 0.00042 0.00224 0.00016
O19 0.00016 -0.00310 -0.00123
O20 -0.00324 0.01170 0.00006
O21 -0.00033 -0.00127 -0.00264
O22 0.00014 0.00069 -0.00038
O23 0.00035 0.00009 -0.00098
O24 0.00001 -0.00031 0.00428
O25 -0.00050 -0.00160 -0.00073
O26 0.00618 0.01363 -0.01549
O27 -0.00042 -0.00363 -0.00007
O28 0.00466 0.00341 0.00161
O29 0.00000 -0.00185 0.00036
O30 -0.00057 -0.00080 -0.00006
O31 -0.00775 0.11112 -0.07760
O32 -0.00087 0.00161 0.00092
O33 0.00024 -0.00153 -0.00066
O34 -0.00240 -0.00027 -0.00215
O35 0.00328 0.00292 -0.00346
O36 0.01140 -0.02350 0.03441
Si1 0.00186 0.00576 0.00049
Si2 0.00006 0.00765 0.00209
Si3 0.00257 0.00334 -0.00019
Si4 -0.01632 0.01334 -0.00133
Si5 -0.00174 -0.00319 -0.00308
Si6 0.00120 -0.00271 -0.00199
Si7 0.00108 0.00236 0.00435
Si8 -0.00006 0.00076 0.00283
Si9 -0.00121 0.00046 0.00332
Si10 0.00172 -0.00083 0.00077
Si11 -0.00489 -0.00771 -0.00187
Si12 0.01800 -0.07497 0.06127
Sr1 -0.00164 -0.01807 -0.00688
Sr2 0.00205 0.00298 -0.00256
Sr3 -0.00228 -0.00127 0.00023
Sr4 -0.00773 -0.01200 0.00537
Cd1 -0.00203 0.00641 -0.00079
Cd2 0.00000 -0.00267 0.00195
Pb1 -0.00028 -0.00094 -0.00326
Pb2 -0.00076 0.01175 0.00423
Pb3 -0.00690 -0.01512 0.00171
Pb4 0.00144 0.00268 0.00143
Pb5 -0.00092 0.00006 -0.00096
Pb6 -0.00139 0.00112 0.00206

O31 moved by -0.00004 -0.00464 0.01427; energy -130441.207098
O1 0.00066 0.00047 0.00076
O2 -0.00045 -0.00042 0.00199
O3 0.00023 -0.00461 -0.00565
O4 -0.00139 0.00134 -0.00461
O5 0.00136 -0.00187 -0.00335
O6 0.00413 0.00314 -0.00466
O7 -0.00033 0.00225 0.00334
O8 -0.00432 -0.00291 0.00827
O9 0.00139 0.00108 0.00183
O10 0.00286 -0.00067 0.00665
O11 -0.00040 -0.00253 -0.00320
O12 0.00004 -0.00136 -0.00778
O13 -0.00102 0.00096 0.00357
O14 0.00008 0.00271 -0.00840
O15 -0.00075 -0.00106 -0.00172
O16 0.00316 -0.00495 0.00026
O17 -0.00217 -0.00202 -0.00085
O18 0.00101 0.00079 0.00125
O19 -0.00026 -0.00161 -0.00201
O20 0.02901 0.00288 0.01966
O21 0.00001 0.00136 0.00293
O22 0.00006 -0.00162 0.00345
O23 -0.00003 0.00041 0.00161
O24 0.00013 -0.00298 0.00817
O25 0.00130 0.00018 -0.00151
O26 -0.03046 0.00917 0.04292
O27 -0.00020 -0.00164 -0.00159
O28 0.00566 -0.00196 -0.00121
O29 -0.00158 0.00029 0.00338
O30 0.00029 0.00016 0.00404
O31 -0.02159 0.11183 -0.55259
O32 0.00070 -0.00168 0.00722
O33 -0.00032 -0.00064 0.00047
O34 0.00177 0.00076 0.00119
O35 -0.00344 0.00506 0.00803
O36 0.01460 -0.03207 0.02248
Si1 0.00183 0.00358 0.00292
Si2 0.00113 0.00303 0.00413
Si3 0.00106 0.00166 0.00569
Si4 -0.01610 0.01411 0.01233
Si5 -0.00300 0.00241 -0.01019
Si6 0.00200 -0.00149 -0.00500
Si7 0.00037 -0.00079 -0.00363
Si8 0.00010 -0.00192 0.00021
Si9 -0.00042 -0.00057 -0.00796
Si10 -0.00215 -0.00079 -0.00505
Si11 -0.01884 0.00258 0.01129
Si12 0.04081 -0.08889 0.41389
Sr1 0.00107 -0.00114 0.01012
Sr2 0.00201 0.00385 -0.00504
Sr3 0.00130 -0.00188 0.00204
Sr4 -0.01248 -0.00973 0.01612
Cd1 -0.00120 0.00368 0.00132
Cd2 0.00747 0.00317 -0.00759
Pb1 -0.00087 0.00150 -0.00832
Pb2 -0.00146 -0.00212 0.00609
Pb3 -0.00055 -0.00736 0.01851
Pb4 0.00026 0.00032 -0.00082
Pb5 -0.00091 0.00037 -0.00372
Pb6 -0.00109 -0.00177 -0.00161

O31 moved by 0.00004 0.00464 -0.01427; energy -130441.207272
O1 0.00059 -0.00103 -0.00306
O2 -0.00206 0.00074 -0.00065
O3 0.00045 0.00391 0.00351
O4 0.00126 -0.00004 0.00435
O5 -0.00007 0.00111 0.00212
O6 -0.00472 -0.00224 0.00556
O7 0.00090 -0.00314 -0.00326
O8 0.00302 0.00362 -0.00743
O9 -0.00018 -0.00147 -0.00311
O10 -0.00392 -0.00080 -0.00622
O11 -0.00001 0.00021 0.00204
O12 -0.00139 0.00139 0.00692
O13 0.00082 0.00058 -0.00330
O14 -0.00087 -0.00267 0.00867
O15 0.00051 -0.00018 0.00141
O16 -0.00234 0.00548 0.00000
O17 0.00202 0.00250 0.00013
O18 0.00042 0.00060 -0.00101
O19 0.00024 0.00102 0.00006
O20 -0.02981 -0.00275 -0.01692
O21 0.00051 -0.00215 -0.00437
O22 -0.00024 0.00096 -0.00365
O23 -0.00007 0.00002 -0.00190
O24 -0.00090 0.00473 -0.00658
O25 0.00015 -0.00078 0.00163
O26 0.02989 -0.00822 -0.04181
O27 0.00095 0.00100 0.00138
O28 -0.00578 0.00189 0.00254
O29 0.00075 -0.00245 -0.00128
O30 -0.00091 -0.00125 -0.00335
O31 0.01531 -0.10509 0.51370
O32 -0.00173 0.00193 -0.00645
O33 0.00009 -0.00049 -0.00072
O34 -0.00164 -0.00109 -0.00115
O35 0.00449 -0.00451 -0.00794
O36 -0.01263 0.03388 -0.02360
Si1 -0.00102 -0.00028 -0.00467
Si2 0.00120 -0.00142 -0.00099
Si3 -0.00348 -0.00222 -0.00249
Si4 0.01681 -0.01400 -0.01172
Si5 0.00271 -0.00463 0.00873
Si6 -0.00111 -0.00059 0.00270
Si7 0.00183 0.00325 0.00504
Si8 0.00012 0.00146 0.00392
Si9 -0.00108 0.00131 0.00947
Si10 0.00460 0.00477 0.00390
Si11 0.01930 -0.00440 -0.01274
Si12 -0.03678 0.08147 -0.37840
Sr1 -0.00093 0.00075 -0.00975
Sr2 -0.00160 -0.00350 0.00517
Sr3 -0.00186 0.00163 -0.00315
Sr4 0.01456 0.01052 -0.01644
Cd1 -0.00099 -0.00244 -0.00131
Cd2 -0.00621 -0.00458 0.00806
Pb1 0.00084 -0.00176 0.00631
Pb2 -0.00036 0.00396 -0.00543
Pb3 0.00128 0.00559 -0.01943
Pb4 0.00032 -0.00041 0.00243
Pb5 -0.00010 -0.00151 0.00286
Pb6 -0.00112 0.00185 0.00172

O32 moved by 0.01500 0.00000 0.00000; energy -130441.210313
O1 -0.00167 0.00126 -0.00093
O2 0.01962 -0.00291 -0.02938
O3 0.00143 0.00033 0.00060
O4 -0.00010 0.00054 0.00063
O5 -0.00060 -0.00049 -0.00026
O6 0.00104 0.00021 0.00113
O7 -0.00128 -0.00049 -0.00088
O8 0.01409 -0.00404 0.00682
O9 -0.00178 -0.00269 -0.00039
O10 -0.01116 0.00413 -0.00661
O11 -0.00108 -0.00041 -0.00001
O12 -0.00066 0.00019 -0.00040
O13 0.02646 0.00306 -0.00359
O14 0.00082 -0.00015 0.00099
O15 -0.00062 -0.00173 -0.00144
O16 0.00128 -0.00035 -0.00017
O17 0.00088 0.00426 0.00474
O18 0.00295 0.00333 -0.00093
O19 0.00011 -0.00024 -0.00108
O20 -0.00086 0.00035 0.00012
O21 0.00047 -0.00731 -0.00345
O22 0.00837 -0.00978 0.00134
O23 0.00356 0.00753 0.00075
O24 -0.00160 0.00851 0.02996
O25 0.00121 0.00012 0.00123
O26 -0.00526 -0.00143 0.00502
O27 0.00126 0.00058 0.00104
O28 0.00099 0.00007 0.00062
O29 0.00042 -0.00170 0.00136
O30 0.00046 0.00381 0.00137
O31 -0.00122 0.00013 0.00244
O32 -0.12275 0.02141 0.02397
O33 0.00076 0.00034 0.00087
O34 0.00047 0.00093 -0.00054
O35 0.00020 -0.00086 0.00184
O36 0.00066 0.00191 -0.00233
Si1 -0.00088 0.00049 -0.00204
Si2 0.00204 0.00013 0.00239
Si3 -0.00063 -0.00070 -0.00189
Si4 -0.00063 0.00041 0.00077
Si5 0.06751 0.00190 -0.03321
Si6 -0.02211 -0.00439 0.00397
Si7 0.00761 0.00372 0.00235
Si8 0.00186 -0.00256 0.00068
Si9 0.00003 0.00715 -0.00404
Si10 -0.00033 -0.00374 0.00190
Si11 -0.00236 -0.00144 -0.00089
Si12 0.00340 -0.00307 -0.00228
Sr1 0.00153 -0.00061 0.00048
Sr2 0.00911 -0.00461 -0.00225
Sr3 -0.00161 -0.00072 -0.00091
Sr4 -0.00123 0.00219 -0.00299
Cd1 0.00027 -0.00265 -0.00204
Cd2 0.02655 -0.01848 0.01660
Pb1 -0.01098 0.00048 -0.00866
Pb2 -0.00076 0.00171 -0.00003
Pb3 0.00014 -0.00051 -0.00116
Pb4 -0.00505 0.00113 0.00032
Pb5 -0.00694 -0.00404 -0.00153
Pb6 -0.00341 -0.00014 0.00003

O32 moved by -0.01500 0.00000 0.00000; energy -130441.210331
O1 0.00286 -0.00183 -0.00138
O2 -0.02214 0.00340 0.03124
O3 -0.00075 -0.00104 -0.00277
O4 -0.00012 0.00066 -0.00086
O5 0.00191 -0.00026 -0.00098
O6 -0.00161 0.00065 -0.00013
O7 0.00187 -0.00042 0.00094
O8 -0.01532 0.00468 -0.00573
O9 0.00296 0.00232 -0.00088
O10 0.01036 -0.00527 0.00681
O11 0.00069 -0.00191 -0.00114
O12 -0.00069 -0.00020 -0.00043
O13 -0.02688 -0.00160 0.00391
O14 -0.00165 0.00018 -0.00073
O15 0.00038 0.00052 0.00115
O16 -0.00052 0.00095 0.00043
O17 -0.00099 -0.00380 -0.00544
O18 -0.00142 -0.00196 0.00118
O19 -0.00015 -0.00032 -0.00086
O20 -0.00031 -0.00038 0.00240
O21 0.00008 0.00654 0.00201
O22 -0.00843 0.00892 -0.00151
O23 -0.00364 -0.00696 -0.00103
O24 0.00052 -0.00672 -0.02823
O25 0.00024 -0.00073 -0.00111
O26 0.00525 0.00209 -0.00479
O27 -0.00052 -0.00124 -0.00123
O28 -0.00116 -0.00016 0.00072
O29 -0.00127 -0.00046 0.00077
O30 -0.00101 -0.00488 -0.00063
O31 0.00180 -0.00005 -0.00016
O32 0.12131 -0.02344 -0.01968
O33 -0.00100 -0.00147 -0.00112
O34 -0.00031 -0.00117 0.00056
O35 0.00078 0.00149 -0.00170
O36 0.00106 0.00060 0.00068
Si1 0.00172 0.00282 0.00028
Si2 0.00027 0.00145 0.00072
Si3 -0.00182 0.00020 0.00500
Si4 0.00150 -0.00036 -0.00029
Si5 -0.06682 -0.00388 0.02960
Si6 0.02288 0.00234 -0.00642
Si7 -0.00543 -0.00124 -0.00092
Si8 -0.00156 0.00207 0.00343
Si9 -0.00147 -0.00637 0.00545
Si10 0.00249 0.00754 -0.00315
Si11 0.00286 -0.00037 -0.00066
Si12 -0.00497 0.00282 -0.00249
Sr1 -0.00135 0.00032 -0.00004
Sr2 -0.00876 0.00487 0.00231
Sr3 0.00105 0.00048 -0.00015
Sr4 0.00216 -0.00215 0.00339
Cd1 -0.00246 0.00395 0.00209
Cd2 -0.02676 0.01857 -0.01779
Pb1 0.01204 -0.00044 0.00650
Pb2 -0.00105 0.00007 0.00066
Pb3 0.00073 -0.00125 0.00017
Pb4 0.00558 -0.00127 0.00127
Pb5 0.00590 0.00295 0.00070
Pb6 0.00117 0.00019 0.00006

O32 moved by -0.00264 0.01477 -0.00001; energy -130441.210310
O1 0.00375 0.00470 0.00055
O2 -0.01298 -0.00957 0.01395
O3 0.00036 -0.00004 -0.00067
O4 0.00003 -0.00037 -0.00042
O5 0.00014 0.00005 0.00062
O6 -0.00068 0.00138 0.00021
O7 0.00052 0.00160 0.00192
O8 -0.00109 -0.00022 0.00237
O9 0.00054 0.00560 -0.00135
O10 0.01189 0.01848 -0.03175
O11 0.00016 -0.00099 -0.00001
O12 -0.00100 0.00009 0.00004
O13 -0.00598 -0.00674 0.00301
O14 -0.00053 -0.00084 -0.00009
O15 0.00128 0.00451 0.00395
O16 -0.00225 0.00135 0.00257
O17 0.00204 -0.00347 0.00080
O18 0.00452 -0.00410 0.00008
O19 0.00065 0.00013 -0.00001
O20 -0.00001 -0.00058 0.00074
O21 -0.00303 0.00915 0.00214
O22 -0.01090 0.00166 -0.00210
O23 0.00033 0.00109 -0.00036
O24 0.00745 -0.01215 0.01107
O25 0.00046 0.00040 -0.00033
O26 0.00409 0.00313 -0.00935
O27 0.00055 0.00016 0.00016
O28 -0.00042 -0.00165 0.00073
O29 -0.00083 0.00273 0.00086
O30 0.00535 0.00565 0.00147
O31 0.00110 -0.00134 -0.00141
O32 0.04349 -0.11791 0.03469
O33 0.00028 0.00050 0.00046
O34 0.00201 0.00569 -0.00130
O35 -0.00066 0.00100 -0.00159
O36 0.00094 -0.00179 0.00039
Si1 0.00010 0.00097 -0.00122
Si2 0.00083 0.00031 -0.00178
Si3 -0.00181 -0.00008 0.00060
Si4 0.00139 0.00201 -0.00107
Si5 -0.01002 0.06083 -0.02087
Si6 0.00350 0.00734 -0.00166
Si7 -0.00062 -0.00898 -0.00247
Si8 -0.00347 -0.00400 0.00095
Si9 0.00155 -0.00618 0.00366
Si10 -0.01338 -0.00714 -0.00070
Si11 0.00063 0.00067 -0.00008
Si12 -0.00536 0.00460 0.00031
Sr1 0.00145 -0.00255 0.00239
Sr2 -0.00528 0.02020 0.00725
Sr3 -0.00047 -0.00038 0.00005
Sr4 0.00101 0.00164 0.00038
Cd1 -0.00137 -0.00015 -0.00160
Cd2 -0.02266 0.02153 -0.01556
Pb1 0.00021 0.01151 -0.00171
Pb2 -0.00006 -0.00226 -0.00003
Pb3 0.00158 -0.00055 0.00197
Pb4 0.00248 -0.00363 -0.00105
Pb5 -0.00144 0.00247 -0.00111
Pb6 -0.00031 -0.00545 0.00136

O32 moved by 0.00264 -0.01477 0.00001; energy -130441.210300
O1 -0.00244 -0.00519 -0.00283
O2 0.01060 0.00977 -0.01267
O3 0.00032 -0.00068 -0.00154
O4 -0.00027 0.00158 0.00018
O5 0.00119 -0.00081 -0.00190
O6 0.00009 -0.00053 0.00080
O7 0.00006 -0.00253 -0.00183
O8 -0.00023 0.00092 -0.00150
O9 0.00068 -0.00597 0.00010
O10 -0.01306 -0.02007 0.03281
O11 -0.00056 -0.00133 -0.00116
O12 -0.00034 -0.00010 -0.00088
O13 0.00576 0.00827 -0.00266
O14 -0.00031 0.00088 0.00035
O15 -0.00155 -0.00583 -0.00431
O16 0.00308 -0.00075 -0.00235
O17 -0.00221 0.00395 -0.00149
O18 -0.00307 0.00557 0.00016
O19 -0.00071 -0.00070 -0.00196
O20 -0.00113 0.00055 0.00180
O21 0.00349 -0.00984 -0.00354
O22 0.01088 -0.00235 0.00193
O23 -0.00045 -0.00072 0.00009
O24 -0.00836 0.01369 -0.00979
O25 0.00099 -0.00100 0.00046
O26 -0.00406 -0.00245 0.00949
O27 0.00018 -0.00084 -0.00036
O28 0.00026 0.00158 0.00063
O29 0.00001 -0.00488 0.00126
O30 -0.00602 -0.00677 -0.00072
O31 -0.00049 0.00145 0.00368
O32 -0.04362 0.11910 -0.02846
O33 -0.00050 -0.00166 -0.00071
O34 -0.00189 -0.00602 0.00133
O35 0.00167 -0.00036 0.00173
O36 0.00081 0.00433 -0.00206
Si1 0.00075 0.00236 -0.00052
Si2 0.00148 0.00128 0.00496
Si3 -0.00062 -0.00042 0.00254
Si4 -0.00057 -0.00200 0.00157
Si5 0.00996 -0.06243 0.01650
Si6 -0.00274 -0.00953 -0.00070
Si7 0.00281 0.01140 0.00385
Si8 0.00363 0.00355 0.00316
Si9 -0.00307 0.00690 -0.00222
Si10 0.01577 0.01099 -0.00051
Si11 -0.00013 -0.00248 -0.00150
Si12 0.00373 -0.00487 -0.00506
Sr1 -0.00130 0.00228 -0.00197
Sr2 0.00609 -0.02143 -0.00841
Sr3 -0.00008 0.00013 -0.00110
Sr4 -0.00011 -0.00165 0.00007
Cd1 -0.00084 0.00151 0.00167
Cd2 0.02243 -0.02236 0.01473
Pb1 -0.00018 -0.01180 -0.00039
Pb2 -0.00178 0.00406 0.00069
Pb3 -0.00068 -0.00121 -0.00294
Pb4 -0.00187 0.00360 0.00265
Pb5 0.00043 -0.00366 0.00020
Pb6 -0.00186 0.00555 -0.00128

O32 moved by -0.00004 -0.00464 0.01427; energy -130441.207314
O1 -0.00050 -0.00170 -0.00373
O2 -0.03050 0.00481 0.01601
O3 0.00175 0.00079 0.00241
O4 -0.00010 -0.00004 0.00311
O5 -0.00069 -0.00002 0.00298
O6 0.00016 -0.00090 0.00186
O7 -0.00062 0.00067 -0.00232
O8 -0.00686 0.00205 -0.00695
O9 0.00032 -0.00207 -0.00309
O10 -0.01601 -0.03798 0.03052
O11 -0.00122 -0.00005 0.00190
O12 -0.00093 0.00086 0.00286
O13 0.00596 0.00617 -0.01185
O14 0.00103 -0.00037 0.00318
O15 0.00027 0.00155 0.00281
O16 -0.00097 0.00069 0.00116
O17 0.00528 0.00683 0.00859
O18 -0.00561 -0.00020 -0.00262
O19 0.00033 0.00021 0.00022
O20 -0.00261 -0.00040 0.00194
O21 0.00160 -0.00680 -0.00673
O22 0.00318 -0.00071 -0.00418
O23 -0.00028 -0.00131 -0.00215
O24 0.02296 0.01739 0.04020
O25 0.00089 -0.00003 0.00134
O26 -0.00465 -0.00782 0.01631
O27 0.00178 0.00123 0.00253
O28 -0.00066 0.00021 0.00133
O29 -0.00027 -0.00201 -0.00038
O30 -0.00201 -0.00289 -0.00791
O31 -0.00145 -0.00033 0.00843
O32 0.01758 0.07042 -0.53410
O33 0.00031 0.00056 -0.00142
O34 -0.00286 -0.00655 0.00022
O35 0.00222 -0.00138 -0.00025
O36 -0.00260 0.00235 0.00415
Si1 -0.00102 -0.00046 -0.00298
Si2 0.00225 -0.00087 -0.00170
Si3 -0.00122 -0.00050 -0.00702
Si4 0.00382 -0.00246 -0.00368
Si5 -0.03984 -0.04529 0.39228
Si6 0.02066 0.00170 0.01416
Si7 0.00346 0.00368 0.00646
Si8 0.00071 0.00088 0.00525
Si9 -0.00255 0.00289 0.00412
Si10 0.01965 0.01819 0.01207
Si11 0.00045 -0.00090 -0.00358
Si12 0.00674 0.00037 -0.01101
Sr1 -0.00182 0.00325 -0.00549
Sr2 -0.00117 0.00217 0.01012
Sr3 0.00003 0.00038 -0.00332
Sr4 -0.00467 0.00291 -0.00595
Cd1 -0.00102 -0.00661 -0.00511
Cd2 0.01958 -0.01805 0.02266
Pb1 -0.00170 -0.00470 0.01800
Pb2 0.00002 0.00228 -0.00223
Pb3 -0.00194 0.00067 -0.00742
Pb4 0.00130 -0.00105 0.00363
Pb5 -0.00306 -0.00380 0.00303
Pb6 -0.00284 0.00216 0.00137

O32 moved by 0.00004 0.00464 -0.01427; energy -130441.207486
O1 0.00174 0.00111 0.00141
O2 0.02769 -0.00431 -0.01452
O3 -0.00104 -0.00149 -0.00456
O4 -0.00014 0.00123 -0.00333
O5 0.00199 -0.00073 -0.00419
O6 -0.00076 0.00176 -0.00081
O7 0.00119 -0.00158 0.00234
O8 0.00550 -0.00134 0.00774
O9 0.00090 0.00169 0.00179
O10 0.01467 0.03561 -0.02919
O11 0.00083 -0.00228 -0.00305
O12 -0.00040 -0.00088 -0.00369
O13 -0.00614 -0.00458 0.01210
O14 -0.00186 0.00040 -0.00289
O15 -0.00052 -0.00275 -0.00307
O16 0.00174 -0.00008 -0.00087
O17 -0.00548 -0.00645 -0.00930
O18 0.00698 0.00163 0.00281
O19 -0.00038 -0.00077 -0.00216
O20 0.00149 0.00038 0.00062
O21 -0.00107 0.00598 0.00528
O22 -0.00344 0.00015 0.00392
O23 0.00015 0.00165 0.00184
O24 -0.02334 -0.01520 -0.03785
O25 0.00057 -0.00057 -0.00117
O26 0.00468 0.00859 -0.01623
O27 -0.00105 -0.00190 -0.00273
O28 0.00051 -0.00030 0.00005
O29 -0.00057 -0.00013 0.00247
O30 0.00140 0.00186 0.00855
O31 0.00205 0.00043 -0.00614
O32 -0.01099 -0.06935 0.49679
O33 -0.00053 -0.00168 0.00112
O34 0.00293 0.00614 -0.00022
O35 -0.00119 0.00200 0.00033
O36 0.00438 0.00013 -0.00586
Si1 0.00185 0.00378 0.00119
Si2 0.00008 0.00246 0.00479
Si3 -0.00122 0.00002 0.01012
Si4 -0.00302 0.00254 0.00413
Si5 0.03411 0.04116 -0.35623
Si6 -0.01966 -0.00383 -0.01631
Si7 -0.00128 -0.00118 -0.00498
Si8 -0.00050 -0.00132 -0.00106
Si9 0.00102 -0.00222 -0.00254
Si10 -0.01704 -0.01415 -0.01301
Si11 0.00003 -0.00090 0.00197
Si12 -0.00839 -0.00065 0.00627
Sr1 0.00195 -0.00346 0.00588
Sr2 0.00158 -0.00194 -0.00996
Sr3 -0.00058 -0.00061 0.00227
Sr4 0.00549 -0.00287 0.00633
Cd1 -0.00117 0.00783 0.00513
Cd2 -0.02048 0.01798 -0.02340
Pb1 0.00175 0.00447 -0.01987
Pb2 -0.00184 -0.00053 0.00284
Pb3 0.00288 -0.00243 0.00641
Pb4 -0.00069 0.00100 -0.00196
Pb5 0.00205 0.00260 -0.00398
Pb6 0.00064 -0.00208 -0.00133

O33 moved by 0.01500 0.00000 0.00000; energy -130441.210368
O1 0.01620 0.00187 0.02895
O2 0.00252 -0.00256 -0.00004
O3 -0.00639 0.00126 -0.00561
O4 0.00050 0.00127 0.00058
O5 0.00187 -0.00023 -0.00117
O6 -0.00031 -0.00047 -0.00024
O7 0.02690 -0.00116 0.00594
O8 -0.00258 -0.00213 -0.00001
O9 0.00218 -0.00293 0.00031
O10 0.00238 0.00211 0.00020
O11 0.00098 -0.00115 -0.00061
O12 0.00004 -0.00538 -0.00843
O13 -0.00042 0.00000 -0.00113
O14 -0.00128 0.00130 0.00126
O15 0.00217 0.00059 -0.00217
O16 0.00032 0.00076 -0.00120
O17 -0.00002 0.00029 0.00025
O18 0.00001 0.00141 -0.00048
O19 -0.00049 -0.00067 -0.00032
O20 -0.00149 -0.00035 0.00106
O21 0.01102 0.00263 -0.00371
O22 -0.00026 -0.00183 0.00070
O23 0.00463 -0.00601 -0.03664
O24 0.00118 0.00743 0.00424
O25 -0.00101 -0.00058 -0.00143
O26 0.00093 0.00038 0.00039
O27 0.00049 -0.00086 0.00234
O28 -0.00144 -0.00125 -0.00034
O29 -0.01146 -0.00542 0.00695
O30 -0.00035 0.00085 -0.00119
O31 0.00069 -0.00024 0.00084
O32 0.00038 0.00068 0.00100
O33 -0.11567 -0.02276 -0.00688
O34 0.00783 0.00782 -0.00179
O35 0.00035 -0.00307 -0.00013
O36 0.00167 0.00033 -0.00218
Si1 0.00454 0.00551 -0.00078
Si2 -0.00128 0.00102 0.00272
Si3 -0.00284 -0.00092 0.00031
Si4 0.00124 0.00027 0.00535
Si5 -0.00700 -0.00339 -0.00180
Si6 0.00052 0.00091 0.00022
Si7 -0.01825 0.00407 -0.00425
Si8 0.06548 -0.00345 0.02716
Si9 -0.00157 0.00525 -0.00207
Si10 0.00059 -0.00453 0.00377
Si11 0.00163 0.00061 -0.00074
Si12 -0.00063 0.00071 -0.00217
Sr1 -0.00510 0.00169 0.00023
Sr2 -0.00099 -0.00004 -0.00001
Sr3 0.00876 0.00498 0.00129
Sr4 0.00256 -0.00031 0.00023
Cd1 0.03079 0.01860 -0.01706
Cd2 -0.00096 -0.00032 0.00074
Pb1 0.00573 0.00113 -0.00160
Pb2 -0.00129 0.00075 0.00115
Pb3 -0.00088 -0.00146 -0.00055
Pb4 -0.02028 0.00039 0.00347
Pb5 0.00136 0.00006 -0.00015
Pb6 -0.00418 -0.00341 0.00528

O33 moved by -0.01500 0.00000 0.00000; energy -130441.210367
O1 -0.01490 -0.00258 -0.03172
O2 -0.00497 0.00279 0.00136
O3 0.00710 -0.00198 0.00346
O4 -0.00075 -0.00007 -0.00081
O5 -0.00050 -0.00051 -0.00010
O6 -0.00032 0.00135 0.00123
O7 -0.02648 0.00034 -0.00597
O8 0.00121 0.00278 0.00089
O9 -0.00089 0.00260 -0.00161
O10 -0.00337 -0.00353 0.00031
O11 -0.00137 -0.00117 -0.00052
O12 -0.00136 0.00542 0.00766
O13 0.00020 0.00152 0.00140
O14 0.00046 -0.00129 -0.00101
O15 -0.00243 -0.00183 0.00189
O16 0.00047 -0.00015 0.00146
O17 -0.00012 0.00018 -0.00092
O18 0.00140 -0.00002 0.00071
O19 0.00043 0.00010 -0.00161
O20 0.00034 0.00031 0.00148
O21 -0.01040 -0.00341 0.00208
O22 0.00010 0.00112 -0.00090
O23 -0.00501 0.00632 0.03611
O24 -0.00193 -0.00578 -0.00263
O25 0.00245 -0.00001 0.00157
O26 -0.00092 0.00026 -0.00016
O27 0.00024 0.00020 -0.00253
O28 0.00127 0.00116 0.00170
O29 0.01081 0.00298 -0.00454
O30 -0.00027 -0.00192 0.00187
O31 -0.00009 0.00033 0.00146
O32 -0.00139 -0.00043 -0.00024
O33 0.11632 0.02429 0.00253
O34 -0.00761 -0.00796 0.00177
O35 0.00070 0.00369 0.00022
O36 0.00006 0.00218 0.00055
Si1 -0.00368 -0.00219 -0.00099
Si2 0.00359 0.00057 0.00037
Si3 0.00041 0.00042 0.00279
Si4 -0.00039 -0.00023 -0.00489
Si5 0.00661 0.00122 0.00031
Si6 0.00043 -0.00292 -0.00250
Si7 0.02028 -0.00164 0.00585
Si8 -0.06447 0.00248 -0.02033
Si9 -0.00017 -0.00443 0.00364
Si10 0.00187 0.00840 -0.00485
Si11 -0.00112 -0.00240 -0.00083
Si12 -0.00099 -0.00095 -0.00261
Sr1 0.00523 -0.00199 0.00014
Sr2 0.00137 0.00035 0.00015
Sr3 -0.00940 -0.00526 -0.00232
Sr4 -0.00169 0.00035 0.00015
Cd1 -0.03506 -0.01900 0.01893
Cd2 0.00218 -0.00107 -0.00024
Pb1 -0.00574 -0.00143 -0.00043
Pb2 -0.00053 0.00103 -0.00053
Pb3 0.00178 -0.00029 -0.00045
Pb4 0.02137 -0.00062 -0.00177
Pb5 -0.00234 -0.00118 -0.00075
Pb6 0.00203 0.00348 -0.00522

O33 moved by -0.00264 0.01477 -0.00001; energy -130441.210362
O1 0.00545 -0.01107 0.00264
O2 -0.00112 0.00288 0.00138
O3 -0.00221 0.00305 -0.01002
O4 0.00243 0.00085 0.00209
O5 0.00072 -0.00038 -0.00111
O6 0.00043 0.00137 0.00221
O7 -0.00350 -0.00680 0.00203
O8 -0.00297 0.00419 0.00190
O9 -0.00387 -0.00415 -0.00146
O10 0.00066 0.00307 0.00026
O11 0.00018 -0.00313 -0.00069
O12 -0.00396 -0.00333 0.00336
O13 -0.00053 0.00275 0.00144
O14 -0.00177 0.00567 0.00503
O15 -0.00108 -0.00213 0.00056
O16 0.00015 -0.00131 0.00050
O17 0.00096 0.00031 -0.00051
O18 0.00172 0.00524 -0.00096
O19 -0.00084 -0.00075 -0.00171
O20 -0.00132 0.00054 0.00243
O21 -0.00218 -0.00164 0.00207
O22 -0.00232 0.00657 -0.00228
O23 -0.00887 -0.01257 0.01937
O24 0.00264 0.00784 0.00381
O25 0.00056 -0.00205 -0.00193
O26 -0.00010 0.00071 0.00097
O27 0.00018 -0.00407 0.00035
O28 -0.00044 0.00039 0.00150
O29 -0.00921 0.02106 -0.03356
O30 0.00071 -0.00050 -0.00107
O31 0.00032 0.00108 0.00145
O32 0.00022 0.00128 0.00184
O33 -0.00320 -0.11871 0.05834
O34 0.00699 -0.00133 -0.00173
O35 -0.00487 0.00670 0.00006
O36 0.00043 0.00188 -0.00006
Si1 0.00440 0.00622 0.00290
Si2 0.00104 0.00239 0.00178
Si3 -0.00195 0.00274 0.00077
Si4 0.00109 0.00061 -0.00236
Si5 -0.00315 -0.00540 -0.00303
Si6 0.00173 -0.00724 -0.00238
Si7 0.00434 0.00816 0.00080
Si8 -0.01325 0.06813 -0.05164
Si9 0.01556 -0.01064 0.00301
Si10 -0.00212 -0.00161 0.00112
Si11 0.00063 -0.00179 -0.00487
Si12 -0.00055 -0.00109 -0.00303
Sr1 0.00209 0.00121 -0.00040
Sr2 0.00066 0.00000 0.00056
Sr3 0.00432 0.02891 0.01022
Sr4 0.00178 -0.00734 0.00135
Cd1 0.01011 0.01412 -0.00593
Cd2 0.00044 -0.00168 -0.00123
Pb1 -0.00014 -0.00754 -0.00676
Pb2 -0.00187 0.00152 0.00280
Pb3 -0.00092 -0.00346 -0.00135
Pb4 0.00846 0.01043 -0.00063
Pb5 -0.00272 -0.00280 0.00195
Pb6 -0.00031 0.00275 -0.00211

O33 moved by 0.00264 -0.01477 0.00001; energy -130441.210383
O1 -0.00400 0.01051 -0.00471
O2 -0.00136 -0.00255 -0.00005
O3 0.00288 -0.00377 0.00793
O4 -0.00261 0.00034 -0.00229
O5 0.00059 -0.00035 -0.00013
O6 -0.00104 -0.00048 -0.00118
O7 0.00416 0.00585 -0.00197
O8 0.00171 -0.00354 -0.00105
O9 0.00507 0.00370 0.00017
O10 -0.00168 -0.00452 0.00024
O11 -0.00056 0.00079 -0.00046
O12 0.00258 0.00328 -0.00418
O13 0.00033 -0.00119 -0.00117
O14 0.00093 -0.00556 -0.00468
O15 0.00080 0.00088 -0.00082
O16 0.00063 0.00191 -0.00024
O17 -0.00109 0.00016 -0.00016
O18 -0.00025 -0.00383 0.00117
O19 0.00080 0.00019 -0.00024
O20 0.00015 -0.00056 0.00014
O21 0.00277 0.00085 -0.00353
O22 0.00212 -0.00720 0.00206
O23 0.00862 0.01318 -0.01935
O24 -0.00348 -0.00619 -0.00221
O25 0.00091 0.00143 0.00209
O26 0.00010 -0.00006 -0.00071
O27 0.00056 0.00338 -0.00053
O28 0.00026 -0.00048 -0.00013
O29 0.00833 -0.02289 0.03496
O30 -0.00131 -0.00059 0.00176
O31 0.00027 -0.00099 0.00086
O32 -0.00125 -0.00101 -0.00107
O33 0.00224 0.11644 -0.06175
O34 -0.00684 0.00097 0.00174
O35 0.00583 -0.00602 0.00001
O36 0.00130 0.00064 -0.00158
Si1 -0.00357 -0.00290 -0.00469
Si2 0.00127 -0.00080 0.00132
Si3 -0.00051 -0.00319 0.00232
Si4 -0.00023 -0.00056 0.00282
Si5 0.00284 0.00321 0.00155
Si6 -0.00085 0.00513 0.00010
Si7 -0.00231 -0.00559 0.00067
Si8 0.01379 -0.06981 0.05731
Si9 -0.01702 0.01139 -0.00143
Si10 0.00450 0.00556 -0.00225
Si11 -0.00012 -0.00001 0.00322
Si12 -0.00105 0.00084 -0.00177
Sr1 -0.00192 -0.00143 0.00082
Sr2 -0.00026 0.00032 -0.00043
Sr3 -0.00436 -0.02733 -0.00993
Sr4 -0.00089 0.00738 -0.00098
Cd1 -0.01258 -0.01273 0.00618
Cd2 0.00077 0.00024 0.00168
Pb1 0.00014 0.00726 0.00483
Pb2 0.00007 0.00027 -0.00219
Pb3 0.00179 0.00168 0.00034
Pb4 -0.00772 -0.01061 0.00233
Pb5 0.00169 0.00165 -0.00283
Pb6 -0.00185 -0.00261 0.00210

O33 moved by -0.00004 -0.00464 0.01427; energy -130441.207291
O1 0.02713 0.00380 0.01742
O2 -0.00167 -0.00112 -0.00039
O3 0.00528 -0.01015 0.01512
O4 0.00124 0.00181 0.00060
O5 -0.00009 -0.00088 0.00127
O6 -0.00004 0.00217 0.00316
O7 -0.00356 0.00399 -0.01134
O8 -0.00015 -0.00061 -0.00245
O9 0.00662 -0.00115 -0.00269
O10 -0.00148 -0.00262 -0.00095
O11 0.00042 -0.00123 0.00047
O12 -0.00626 0.00823 0.01122
O13 -0.00062 0.00100 -0.00074
O14 -0.00044 0.00160 0.00309
O15 -0.00340 -0.00260 0.00501
O16 0.00030 -0.00061 0.00363
O17 -0.00076 0.00044 0.00353
O18 0.00028 -0.00094 -0.00172
O19 0.00286 -0.00064 -0.00007
O20 -0.00052 0.00063 0.00308
O21 0.00550 0.00081 -0.00510
O22 0.00220 -0.00419 0.00045
O23 -0.03009 0.01218 0.04198
O24 -0.00191 -0.00496 -0.00550
O25 0.00326 -0.00065 0.00747
O26 -0.00016 0.00055 0.00187
O27 0.00495 0.00135 0.00670
O28 0.00144 0.00111 0.00398
O29 0.01306 -0.03444 0.02687
O30 -0.00090 -0.00217 0.00038
O31 -0.00014 0.00016 0.00180
O32 0.00015 0.00047 -0.00113
O33 0.00583 0.09243 -0.51639
O34 -0.00288 -0.00072 -0.00335
O35 0.00201 -0.00212 -0.00740
O36 -0.00060 0.00289 0.00225
Si1 -0.00748 0.00272 -0.01183
Si2 0.00076 0.00100 -0.00288
Si3 -0.00544 -0.00369 -0.00274
Si4 0.00034 -0.00042 -0.01033
Si5 0.00226 0.00052 0.00294
Si6 0.00083 0.00072 0.00077
Si7 -0.01927 0.00396 0.01421
Si8 0.02588 -0.07063 0.37649
Si9 -0.01855 0.01489 0.01057
Si10 0.00352 0.00463 0.00194
Si11 -0.00052 -0.00256 -0.00461
Si12 -0.00055 -0.00202 -0.00437
Sr1 0.00199 -0.00219 0.00321
Sr2 -0.00009 0.00114 -0.00256
Sr3 0.00101 0.00282 0.01013
Sr4 -0.00005 0.00470 0.00228
Cd1 -0.02188 -0.01484 0.02097
Cd2 0.00071 -0.00175 -0.00131
Pb1 -0.00140 -0.00664 0.00294
Pb2 0.00170 0.00222 -0.00641
Pb3 0.00036 -0.00108 -0.00209
Pb4 0.00234 -0.00484 0.01751
Pb5 0.00164 0.00228 -0.00655
Pb6 0.00507 0.00527 -0.01038

O33 moved by 0.00004 0.00464 -0.01427; energy -130441.207088
O1 -0.02627 -0.00456 -0.01999
O2 -0.00083 0.00147 0.00174
O3 -0.00458 0.00929 -0.01711
O4 -0.00149 -0.00060 -0.00085
O5 0.00141 0.00015 -0.00257
O6 -0.00057 -0.00131 -0.00219
O7 0.00414 -0.00495 0.01148
O8 -0.00116 0.00132 0.00335
O9 -0.00548 0.00074 0.00144
O10 0.00046 0.00117 0.00148
O11 -0.00080 -0.00108 -0.00164
O12 0.00486 -0.00813 -0.01202
O13 0.00042 0.00056 0.00106
O14 -0.00037 -0.00161 -0.00286
O15 0.00316 0.00138 -0.00531
O16 0.00048 0.00122 -0.00338
O17 0.00065 0.00006 -0.00422
O18 0.00117 0.00235 0.00198
O19 -0.00288 0.00007 -0.00188
O20 -0.00063 -0.00067 -0.00055
O21 -0.00500 -0.00163 0.00373
O22 -0.00243 0.00360 -0.00064
O23 0.03057 -0.01217 -0.04309
O24 0.00113 0.00669 0.00714
O25 -0.00180 0.00005 -0.00731
O26 0.00015 0.00008 -0.00163
O27 -0.00415 -0.00197 -0.00678
O28 -0.00161 -0.00118 -0.00263
O29 -0.01416 0.03312 -0.02545
O30 0.00031 0.00111 0.00036
O31 0.00073 -0.00008 0.00048
O32 -0.00118 -0.00021 0.00192
O33 -0.00024 -0.09820 0.55716
O34 0.00294 0.00033 0.00342
O35 -0.00100 0.00271 0.00759
O36 0.00233 -0.00037 -0.00388
Si1 0.00828 0.00062 0.01001
Si2 0.00154 0.00058 0.00602
Si3 0.00295 0.00314 0.00588
Si4 0.00051 0.00045 0.01082
Si5 -0.00258 -0.00272 -0.00450
Si6 0.00006 -0.00284 -0.00312
Si7 0.02158 -0.00148 -0.01295
Si8 -0.02970 0.07579 -0.41244
Si9 0.01725 -0.01427 -0.00924
Si10 -0.00115 -0.00067 -0.00317
Si11 0.00102 0.00076 0.00307
Si12 -0.00106 0.00178 -0.00040
Sr1 -0.00185 0.00197 -0.00276
Sr2 0.00049 -0.00083 0.00269
Sr3 -0.00159 -0.00309 -0.01131
Sr4 0.00091 -0.00464 -0.00187
Cd1 0.01781 0.01512 -0.02008
Cd2 0.00051 0.00032 0.00176
Pb1 0.00140 0.00639 -0.00502
Pb2 -0.00348 -0.00044 0.00704
Pb3 0.00054 -0.00067 0.00111
Pb4 -0.00164 0.00475 -0.01599
Pb5 -0.00268 -0.00349 0.00568
Pb6 -0.00735 -0.00522 0.01049

O34 moved by 0.01500 0.00000 0.00000; energy -130441.210537
O1 0.00505 0.00000 -0.00110
O2 -0.00637 0.00015 0.00059
O3 0.00057 0.00018 -0.00156
O4 -0.00437 0.00047 -0.00041
O5 0.00055 -0.00082 0.00010
O6 -0.00087 0.00028 0.00013
O7 0.00763 -0.00910 -0.00016
O8 0.00082 -0.00331 0.00022
O9 0.00754 0.00054 -0.00337
O10 0.00234 0.03110 -0.00711
O11 -0.00127 -0.00208 0.00090
O12 0.00588 -0.00018 -0.00026
O13 -0.00033 -0.00141 0.00251
O14 -0.00014 -0.00238 -0.00243
O15 -0.00049 -0.00109 0.00027
O16 0.00047 0.00036 0.00008
O17 -0.00078 0.00013 -0.00027
O18 0.00517 -0.03175 0.00909
O19 -0.00076 -0.00039 -0.00099
O20 0.00057 0.00005 0.00140
O21 -0.00085 -0.00254 -0.00247
O22 0.00168 0.00005 -0.00008
O23 -0.00073 0.00400 0.00190
O24 0.00170 0.00337 0.00097
O25 0.00074 0.00017 -0.00018
O26 -0.00036 0.00047 0.00031
O27 -0.00060 0.00062 -0.00154
O28 0.00046 0.00040 0.00035
O29 0.00780 -0.00219 0.00430
O30 -0.01318 -0.00019 -0.00053
O31 0.00063 0.00261 0.00378
O32 -0.00013 0.00217 -0.00198
O33 0.00755 0.00777 -0.00044
O34 -0.09347 -0.00022 -0.00403
O35 0.00754 0.00041 -0.00033
O36 0.00137 0.00100 -0.00047
Si1 0.00064 0.00053 -0.00057
Si2 0.00165 0.00198 0.00116
Si3 0.00161 -0.00033 0.00156
Si4 -0.00072 -0.00011 0.00009
Si5 0.00138 -0.01106 0.00138
Si6 0.00156 0.00982 -0.00304
Si7 -0.00458 0.00613 0.00716
Si8 -0.00725 -0.00667 -0.00433
Si9 -0.01152 0.00074 0.00110
Si10 0.06040 0.00266 -0.00072
Si11 -0.00035 -0.00101 0.00119
Si12 -0.00159 -0.00012 -0.00457
Sr1 0.00753 0.00242 0.00092
Sr2 0.00020 -0.00020 0.00148
Sr3 0.00295 -0.00185 0.00176
Sr4 -0.00215 -0.00014 0.00016
Cd1 -0.00531 0.00029 -0.00036
Cd2 0.00173 -0.00012 0.00064
Pb1 -0.00213 -0.00132 -0.00095
Pb2 -0.00163 0.00069 0.00023
Pb3 0.00287 -0.00065 -0.00047
Pb4 0.01204 -0.00008 0.00144
Pb5 0.00015 -0.00050 -0.00215
Pb6 0.00117 0.00026 -0.00029

O34 moved by -0.01500 0.00000 0.00000; energy -130441.210535
O1 -0.00381 -0.00058 -0.00123
O2 0.00387 0.00014 0.00075
O3 0.00013 -0.00089 -0.00060
O4 0.00413 0.00072 0.00012
O5 0.00075 0.00006 -0.00132
O6 0.00026 0.00060 0.00088
O7 -0.00694 0.00804 0.00021
O8 -0.00211 0.00400 0.00066
O9 -0.00628 -0.00091 0.00202
O10 -0.00345 -0.03241 0.00762
O11 0.00085 -0.00026 -0.00202
O12 -0.00722 0.00011 -0.00049
O13 0.00013 0.00294 -0.00221
O14 -0.00068 0.00245 0.00275
O15 0.00023 -0.00013 -0.00054
O16 0.00032 0.00024 0.00021
O17 0.00065 0.00034 -0.00039
O18 -0.00366 0.03332 -0.00887
O19 0.00072 -0.00018 -0.00096
O20 -0.00172 -0.00009 0.00116
O21 0.00135 0.00171 0.00098
O22 -0.00186 -0.00067 -0.00015
O23 0.00065 -0.00360 -0.00222
O24 -0.00251 -0.00171 0.00063
O25 0.00072 -0.00076 0.00033
O26 0.00035 0.00017 -0.00006
O27 0.00136 -0.00130 0.00138
O28 -0.00062 -0.00049 0.00104
O29 -0.00873 0.00007 -0.00228
O30 0.01258 -0.00107 0.00160
O31 -0.00005 -0.00247 -0.00145
O32 -0.00091 -0.00194 0.00277
O33 -0.00789 -0.00904 0.00017
O34 0.09354 0.00197 0.00040
O35 -0.00653 0.00025 0.00040
O36 0.00036 0.00152 -0.00115
Si1 0.00018 0.00280 -0.00122
Si2 0.00068 -0.00038 0.00194
Si3 -0.00405 -0.00020 0.00152
Si4 0.00156 0.00015 0.00027
Si5 -0.00168 0.00901 -0.00289
Si6 -0.00066 -0.01178 0.00071
Si7 0.00678 -0.00361 -0.00563
Si8 0.00748 0.00629 0.00857
Si9 0.01002 -0.00010 0.00044
Si10 -0.05803 -0.00139 0.00151
Si11 0.00085 -0.00079 -0.00282
Si12 -0.00001 -0.00014 -0.00025
Sr1 -0.00630 -0.00251 0.00028
Sr2 0.00026 0.00051 -0.00139
Sr3 -0.00445 0.00174 -0.00214
Sr4 0.00301 0.00014 0.00025
Cd1 0.00311 0.00103 0.00038
Cd2 -0.00051 -0.00128 -0.00018
Pb1 0.00211 0.00108 -0.00107
Pb2 -0.00019 0.00108 0.00039
Pb3 -0.00198 -0.00110 -0.00052
Pb4 -0.01148 0.00021 0.00023
Pb5 -0.00126 -0.00064 0.00120
Pb6 -0.00338 -0.00026 0.00031

O34 moved by -0.00264 0.01477 -0.00001; energy -130441.208082
O1 0.00029 -0.00105 0.00056
O2 -0.00672 0.01491 0.00266
O3 0.00095 0.00038 -0.00223
O4 0.00064 -0.00308 0.00368
O5 0.00016 0.00071 -0.00199
O6 -0.00046 0.00037 0.00104
O7 -0.00869 0.00116 0.00029
O8 0.00172 0.02166 0.00439
O9 -0.00053 -0.00572 0.00004
O10 0.02114 0.04486 -0.01238
O11 0.00000 -0.00276 -0.00275
O12 -0.00176 -0.00189 -0.00087
O13 -0.00142 0.00719 -0.00248
O14 -0.00099 0.00078 0.00129
O15 -0.00089 -0.00163 -0.00121
O16 -0.00006 -0.00072 -0.00095
O17 0.00020 -0.00016 -0.00200
O18 -0.02480 0.05640 -0.01702
O19 -0.00006 0.00031 -0.00434
O20 -0.00079 0.00048 0.00200
O21 -0.00385 -0.00043 0.00614
O22 -0.00001 0.00085 -0.00047
O23 0.00687 -0.00049 0.00661
O24 0.00309 0.00750 0.00223
O25 0.00162 -0.00165 -0.00119
O26 0.00039 0.00076 0.00094
O27 0.00052 -0.00228 -0.00196
O28 -0.00073 0.00019 0.00001
O29 -0.00158 -0.00682 0.00058
O30 0.00091 -0.00180 -0.02167
O31 0.00092 -0.00019 0.00171
O32 0.00045 0.00580 -0.00382
O33 0.00627 -0.00176 -0.00052
O34 0.01498 -0.42765 0.21525
O35 -0.00032 -0.00147 0.00027
O36 0.00102 0.00125 -0.00119
Si1 -0.00152 0.00202 0.00236
Si2 0.00316 0.00062 0.00460
Si3 -0.00176 0.00535 0.00496
Si4 0.00087 0.00047 0.00122
Si5 0.00097 -0.02526 0.00195
Si6 0.00785 -0.03410 -0.00120
Si7 0.00703 0.00629 -0.00487
Si8 -0.00573 0.00779 -0.00017
Si9 0.00094 0.00465 0.00300
Si10 -0.00695 0.30381 -0.17033
Si11 0.00096 -0.00163 -0.00175
Si12 -0.00114 -0.00057 -0.00277
Sr1 -0.00482 0.01091 -0.00234
Sr2 -0.00299 0.00063 0.00365
Sr3 0.00254 0.01141 -0.00302
Sr4 -0.00087 -0.00311 -0.00011
Cd1 -0.00032 -0.00188 0.00283
Cd2 0.00090 -0.00452 -0.00085
Pb1 -0.00395 -0.00502 -0.00293
Pb2 -0.00089 0.00143 0.00087
Pb3 0.00020 -0.00332 -0.00339
Pb4 -0.00576 0.01460 -0.00384
Pb5 0.00390 -0.00106 0.00517
Pb6 -0.00107 0.00650 -0.00368

O34 moved by 0.00264 -0.01477 0.00001; energy -130441.208180
O1 0.00095 0.00051 -0.00288
O2 0.00435 -0.01468 -0.00135
O3 -0.00028 -0.00107 0.00008
O4 -0.00086 0.00424 -0.00407
O5 0.00115 -0.00146 0.00077
O6 -0.00016 0.00051 -0.00007
O7 0.00942 -0.00205 -0.00023
O8 -0.00320 -0.02114 -0.00351
O9 0.00169 0.00538 -0.00131
O10 -0.02165 -0.04593 0.01266
O11 -0.00039 0.00048 0.00162
O12 0.00040 0.00194 0.00000
O13 0.00122 -0.00565 0.00265
O14 0.00017 -0.00080 -0.00102
O15 0.00065 0.00042 0.00094
O16 0.00085 0.00134 0.00121
O17 -0.00033 0.00064 0.00131
O18 0.02560 -0.05409 0.01683
O19 0.00001 -0.00087 0.00245
O20 -0.00037 -0.00052 0.00052
O21 0.00445 -0.00033 -0.00768
O22 -0.00019 -0.00155 0.00026
O23 -0.00707 0.00100 -0.00697
O24 -0.00385 -0.00578 -0.00059
O25 -0.00017 0.00106 0.00134
O26 -0.00038 -0.00013 -0.00072
O27 0.00021 0.00166 0.00179
O28 0.00056 -0.00030 0.00134
O29 0.00079 0.00469 0.00156
O30 -0.00144 0.00035 0.02272
O31 -0.00033 0.00024 0.00057
O32 -0.00147 -0.00556 0.00454
O33 -0.00655 0.00071 0.00025
O34 -0.01578 0.40829 -0.19604
O35 0.00131 0.00204 -0.00012
O36 0.00071 0.00125 -0.00046
Si1 0.00239 0.00127 -0.00417
Si2 -0.00087 0.00093 -0.00153
Si3 -0.00069 -0.00597 -0.00183
Si4 -0.00003 -0.00043 -0.00071
Si5 -0.00135 0.02313 -0.00344
Si6 -0.00699 0.03209 -0.00102
Si7 -0.00485 -0.00399 0.00632
Si8 0.00592 -0.00842 0.00426
Si9 -0.00242 -0.00385 -0.00152
Si10 0.01038 -0.27839 0.15070
Si11 -0.00046 -0.00014 0.00019
Si12 -0.00046 0.00035 -0.00198
Sr1 0.00501 -0.01123 0.00276
Sr2 0.00344 -0.00028 -0.00353
Sr3 -0.00321 -0.01169 0.00202
Sr4 0.00177 0.00321 0.00045
Cd1 -0.00189 0.00313 -0.00283
Cd2 0.00030 0.00313 0.00138
Pb1 0.00400 0.00479 0.00097
Pb2 -0.00092 0.00034 -0.00026
Pb3 0.00068 0.00163 0.00239
Pb4 0.00643 -0.01785 0.00535
Pb5 -0.00499 -0.00003 -0.00606
Pb6 -0.00114 -0.00653 0.00373

O34 moved by -0.00004 -0.00464 0.01427; energy -130441.208460
O1 0.00071 0.00068 -0.00300
O2 0.00158 -0.00719 -0.00068
O3 -0.00004 -0.00119 0.00020
O4 -0.00029 0.00588 0.01621
O5 0.00131 -0.00086 0.00063
O6 -0.00053 0.00277 0.00350
O7 0.00394 -0.00182 -0.00420
O8 -0.00141 -0.00922 -0.00173
O9 -0.00213 0.00233 -0.00188
O10 -0.00958 -0.02367 -0.00277
O11 0.00042 -0.00381 0.00290
O12 -0.00047 -0.00203 0.00364
O13 0.00079 -0.00259 0.00025
O14 -0.00089 0.00177 0.00218
O15 -0.00056 -0.00059 0.00325
O16 0.00131 0.00030 0.00352
O17 -0.00076 -0.00226 0.00716
O18 0.01175 -0.02333 -0.00197
O19 -0.00022 -0.00111 0.00068
O20 -0.00015 0.00004 0.00214
O21 0.00170 0.00251 -0.00452
O22 -0.00015 -0.00108 -0.00152
O23 -0.00152 0.00481 -0.00412
O24 -0.00251 -0.00263 -0.00086
O25 0.00095 -0.00032 0.00338
O26 -0.00003 0.00038 0.00167
O27 -0.00038 -0.00307 0.00348
O28 0.00079 -0.00106 0.00358
O29 0.00261 0.00117 -0.00026
O30 0.00200 -0.02576 0.04683
O31 0.00077 0.00216 0.00270
O32 -0.00136 -0.00314 0.00164
O33 -0.00426 -0.00263 -0.00405
O34 -0.00153 0.31683 -0.28306
O35 0.00060 0.00199 -0.00530
O36 0.00100 0.00079 0.00107
Si1 0.00192 0.00495 -0.00511
Si2 -0.00010 0.00372 -0.00243
Si3 -0.00107 0.00450 -0.01016
Si4 -0.00028 0.00077 -0.00565
Si5 0.00008 0.01108 -0.00144
Si6 -0.00345 0.01415 -0.00042
Si7 0.00164 -0.00477 0.00602
Si8 -0.00093 -0.00626 0.00798
Si9 -0.00075 0.00144 0.00584
Si10 -0.00022 -0.24318 0.21731
Si11 -0.00014 -0.00067 -0.00389
Si12 -0.00169 -0.00025 -0.00478
Sr1 0.00239 -0.00302 0.00982
Sr2 0.00592 0.00221 -0.00543
Sr3 -0.00060 -0.00329 0.00734
Sr4 0.00109 -0.00026 0.00168
Cd1 -0.00108 0.00329 -0.00013
Cd2 0.00090 0.00106 -0.00128
Pb1 0.00143 0.00182 0.00038
Pb2 -0.00124 -0.00018 -0.00132
Pb3 0.00074 -0.00568 -0.00196
Pb4 0.00243 -0.00100 0.01211
Pb5 -0.00936 0.00351 -0.00908
Pb6 -0.00100 -0.00896 -0.00605

O34 moved by 0.00004 0.00464 -0.01427; energy -130441.208359
O1 0.00054 -0.00124 0.00069
O2 -0.00406 0.00748 0.00203
O3 0.00071 0.00048 -0.00238
O4 0.00005 -0.00453 -0.01623
O5 0.00001 0.00011 -0.00189
O6 -0.00008 -0.00191 -0.00252
O7 -0.00340 0.00095 0.00422
O8 0.00009 0.00990 0.00264
O9 0.00333 -0.00272 0.00062
O10 0.00855 0.02211 0.00349
O11 -0.00079 0.00147 -0.00403
O12 -0.00087 0.00201 -0.00449
O13 -0.00100 0.00413 0.00008
O14 0.00006 -0.00174 -0.00192
O15 0.00031 -0.00065 -0.00355
O16 -0.00054 0.00029 -0.00328
O17 0.00062 0.00276 -0.00785
O18 -0.01031 0.02465 0.00241
O19 0.00017 0.00054 -0.00266
O20 -0.00101 -0.00007 0.00041
O21 -0.00114 -0.00329 0.00309
O22 -0.00005 0.00042 0.00135
O23 0.00140 -0.00434 0.00387
O24 0.00172 0.00432 0.00249
O25 0.00050 -0.00029 -0.00325
O26 0.00004 0.00026 -0.00143
O27 0.00110 0.00238 -0.00365
O28 -0.00097 0.00098 -0.00223
O29 -0.00344 -0.00334 0.00240
O30 -0.00263 0.02542 -0.04732
O31 -0.00018 -0.00207 -0.00041
O32 0.00034 0.00339 -0.00082
O33 0.00404 0.00153 0.00375
O34 0.00149 -0.34205 0.29589
O35 0.00040 -0.00137 0.00539
O36 0.00074 0.00174 -0.00271
Si1 -0.00107 -0.00159 0.00337
Si2 0.00242 -0.00210 0.00557
Si3 -0.00138 -0.00500 0.01325
Si4 0.00114 -0.00074 0.00614
Si5 -0.00040 -0.01319 -0.00010
Si6 0.00437 -0.01615 -0.00193
Si7 0.00059 0.00721 -0.00464
Si8 0.00110 0.00578 -0.00389
Si9 -0.00075 -0.00070 -0.00436
Si10 0.00276 0.27109 -0.23122
Si11 0.00066 -0.00113 0.00232
Si12 0.00008 -0.00001 0.00000
Sr1 -0.00181 0.00283 -0.00916
Sr2 -0.00558 -0.00192 0.00556
Sr3 -0.00035 0.00310 -0.00815
Sr4 -0.00023 0.00030 -0.00127
Cd1 -0.00112 -0.00203 0.00021
Cd2 0.00031 -0.00249 0.00173
Pb1 -0.00143 -0.00208 -0.00241
Pb2 -0.00057 0.00197 0.00195
Pb3 0.00015 0.00390 0.00099
Pb4 -0.00185 0.00084 -0.01044
Pb5 0.00847 -0.00471 0.00822
Pb6 -0.00120 0.00913 0.00612

O35 moved by 0.01500 0.00000 0.00000; energy -130441.210374
O1 -0.00521 -0.00086 -0.00132
O2 0.00207 0.00019 0.00079
O3 0.00005 -0.00057 -0.00069
O4 0.00626 0.00063 -0.00027
O5 0.00058 0.00001 -0.00104
O6 0.00063 0.00073 0.00148
O7 0.00062 0.00486 0.00065
O8 -0.00086 0.00334 -0.00025
O9 0.00168 0.01657 0.02092
O10 0.01324 -0.00471 0.00522
O11 0.00140 0.00075 -0.00276
O12 -0.00599 -0.00004 -0.00046
O13 0.00025 0.00202 -0.00102
O14 -0.00008 0.00258 0.00520
O15 0.00029 -0.00001 -0.00018
O16 -0.00013 0.00012 0.00020
O17 0.00097 0.00035 -0.00057
O18 0.01377 0.00399 -0.00459
O19 0.00099 -0.00012 -0.00081
O20 -0.00241 -0.00006 0.00118
O21 0.00259 0.00203 0.00001
O22 -0.01369 -0.00119 0.00058
O23 0.00257 -0.00257 -0.00051
O24 -0.00136 -0.00175 0.00089
O25 0.00074 -0.00083 0.00028
O26 0.00075 0.00013 -0.00065
O27 0.00195 -0.00206 0.00192
O28 -0.00094 -0.00053 0.00111
O29 0.00564 -0.02245 -0.02551
O30 0.00276 -0.00044 0.00049
O31 0.00030 -0.00275 -0.00392
O32 -0.00079 -0.00110 0.00177
O33 -0.00031 -0.00604 -0.00035
O34 0.00710 0.00026 0.00025
O35 -0.11559 0.00208 0.01273
O36 0.00011 0.00169 -0.00138
Si1 0.00030 0.00309 -0.00102
Si2 0.00068 -0.00088 0.00152
Si3 -0.00490 -0.00036 0.00181
Si4 0.00238 0.00019 0.00030
Si5 -0.00246 0.00653 -0.00291
Si6 -0.00270 -0.00838 0.00096
Si7 0.00311 -0.01126 0.00109
Si8 0.00142 0.01439 0.00103
Si9 0.06155 0.00024 -0.00455
Si10 -0.01389 0.00149 -0.00134
Si11 0.00135 -0.00071 -0.00423
Si12 0.00054 -0.00033 0.00101
Sr1 0.01856 0.00592 -0.00543
Sr2 -0.00039 0.00145 -0.00183
Sr3 0.01412 -0.00368 0.00250
Sr4 0.00835 0.00017 0.00019
Cd1 0.00181 0.00109 0.00036
Cd2 -0.00038 -0.00120 -0.00007
Pb1 0.00246 0.00072 -0.00081
Pb2 0.00030 0.00124 0.00035
Pb3 -0.00310 -0.00097 -0.00049
Pb4 -0.00425 -0.00097 0.00057
Pb5 -0.00131 -0.00184 0.00146
Pb6 -0.00348 -0.00019 0.00018

O35 moved by -0.01500 0.00000 0.00000; energy -130441.210356
O1 0.00645 0.00031 -0.00099
O2 -0.00456 0.00016 0.00054
O3 0.00063 -0.00016 -0.00149
O4 -0.00649 0.00060 0.00011
O5 0.00074 -0.00076 -0.00020
O6 -0.00125 0.00015 -0.00047
O7 -0.00001 -0.00577 -0.00065
O8 -0.00051 -0.00266 0.00112
O9 -0.00036 -0.01700 -0.02233
O10 -0.01442 0.00339 -0.00480
O11 -0.00180 -0.00313 0.00166
O12 0.00465 0.00003 -0.00039
O13 -0.00048 -0.00047 0.00129
O14 -0.00078 -0.00251 -0.00490
O15 -0.00053 -0.00123 -0.00009
O16 0.00091 0.00049 0.00008
O17 -0.00112 0.00012 -0.00005
O18 -0.01218 -0.00250 0.00473
O19 -0.00105 -0.00046 -0.00113
O20 0.00125 0.00003 0.00137
O21 -0.00204 -0.00281 -0.00147
O22 0.01351 0.00039 -0.00039
O23 -0.00271 0.00300 0.00022
O24 0.00060 0.00345 0.00073
O25 0.00071 0.00023 -0.00012
O26 -0.00074 0.00051 0.00091
O27 -0.00121 0.00133 -0.00207
O28 0.00076 0.00043 0.00027
O29 -0.00657 0.02017 0.02737
O30 -0.00337 -0.00065 0.00016
O31 0.00032 0.00288 0.00625
O32 -0.00021 0.00136 -0.00101
O33 0.00004 0.00490 0.00003
O34 -0.00698 -0.00061 -0.00029
O35 0.11700 -0.00025 -0.01778
O36 0.00163 0.00082 -0.00024
Si1 0.00057 0.00027 -0.00076
Si2 0.00162 0.00251 0.00158
Si3 0.00246 -0.00011 0.00120
Si4 -0.00153 -0.00012 0.00013
Si5 0.00207 -0.00882 0.00143
Si6 0.00366 0.00620 -0.00324
Si7 -0.00096 0.01358 0.00039
Si8 -0.00115 -0.01497 0.00314
Si9 -0.06327 0.00102 0.00944
Si10 0.01630 0.00248 0.00029
Si11 -0.00082 -0.00109 0.00262
Si12 -0.00216 0.00008 -0.00582
Sr1 -0.01986 -0.00697 0.00688
Sr2 0.00071 -0.00113 0.00192
Sr3 -0.01343 0.00282 -0.00269
Sr4 -0.00749 -0.00019 0.00022
Cd1 -0.00402 0.00019 -0.00031
Cd2 0.00159 -0.00022 0.00052
Pb1 -0.00246 -0.00084 -0.00120
Pb2 -0.00212 0.00052 0.00026
Pb3 0.00399 -0.00083 -0.00053
Pb4 0.00484 0.00094 0.00108
Pb5 0.00038 0.00069 -0.00238
Pb6 0.00128 0.00027 -0.00013

O35 moved by -0.00264 0.01477 -0.00001; energy -130441.210354
O1 0.00098 0.00397 -0.00011
O2 -0.00194 0.00129 0.00060
O3 -0.00031 0.00676 0.00238
O4 -0.00098 -0.00111 -0.00259
O5 0.00053 0.00061 -0.00054
O6 0.00001 0.00086 0.00172
O7 0.00426 0.00494 -0.00009
O8 0.00340 0.00567 -0.00260
O9 0.01014 0.00144 0.01677
O10 -0.00766 -0.00303 -0.00232
O11 0.00010 -0.00054 -0.00124
O12 0.00004 0.00215 -0.00904
O13 0.00088 0.00045 -0.00185
O14 0.00298 -0.00380 0.00325
O15 -0.00039 -0.00083 0.00040
O16 0.00050 0.00067 -0.00248
O17 -0.00011 0.00023 -0.00158
O18 0.00242 -0.00295 -0.00081
O19 0.00074 0.00073 -0.00061
O20 -0.00028 -0.00017 0.00207
O21 0.00233 0.00213 0.00115
O22 0.00193 -0.00125 -0.02982
O23 -0.00267 0.00428 0.00135
O24 -0.00365 0.00658 -0.00101
O25 0.00142 -0.00072 0.00096
O26 -0.00064 0.00050 0.00148
O27 0.00032 0.00155 -0.00121
O28 -0.00043 -0.00186 -0.00004
O29 -0.01550 0.00803 0.02892
O30 -0.00046 -0.00291 0.00021
O31 -0.00309 -0.00268 0.00596
O32 -0.00162 0.00080 -0.00147
O33 -0.00338 0.00614 -0.00076
O34 -0.00110 -0.00196 0.00114
O35 0.02193 -0.11643 -0.07728
O36 0.00156 -0.00049 -0.00167
Si1 -0.00197 -0.00139 -0.00224
Si2 0.00063 -0.00052 0.00152
Si3 -0.00099 -0.00049 0.00358
Si4 0.00002 0.00177 0.00612
Si5 0.00498 -0.00414 0.00215
Si6 -0.00412 -0.00104 0.00137
Si7 -0.00241 -0.00888 -0.00201
Si8 0.00439 -0.01607 0.00045
Si9 -0.01252 0.07514 0.06274
Si10 0.00402 0.01061 0.00066
Si11 -0.00024 0.00095 -0.00300
Si12 -0.00078 0.00156 -0.00546
Sr1 0.00261 0.01220 -0.00079
Sr2 0.00184 0.00306 0.00120
Sr3 -0.00582 0.01246 -0.00128
Sr4 0.00003 0.01448 0.00532
Cd1 -0.00048 -0.00676 0.00207
Cd2 0.00090 -0.00214 0.00028
Pb1 -0.00014 -0.00907 0.00251
Pb2 0.00012 0.00017 -0.00174
Pb3 0.00098 0.00021 -0.00122
Pb4 -0.00011 -0.00403 0.00091
Pb5 -0.00206 0.00272 0.00008
Pb6 -0.00107 0.00017 -0.00243

O35 moved by 0.00264 -0.01477 0.00001; energy -130441.210361
O1 0.00025 -0.00449 -0.00222
O2 -0.00055 -0.00100 0.00073
O3 0.00098 -0.00736 -0.00448
O4 0.00077 0.00230 0.00237
O5 0.00077 -0.00136 -0.00068
O6 -0.00062 0.00001 -0.00071
O7 -0.00374 -0.00587 0.00011
O8 -0.00467 -0.00495 0.00342
O9 -0.00900 -0.00158 -0.01808
O10 0.00662 0.00154 0.00281
O11 -0.00048 -0.00177 0.00009
O12 -0.00140 -0.00218 0.00828
O13 -0.00108 0.00108 0.00213
O14 -0.00376 0.00379 -0.00295
O15 0.00014 -0.00039 -0.00067
O16 0.00028 -0.00006 0.00276
O17 -0.00003 0.00024 0.00092
O18 -0.00102 0.00432 0.00105
O19 -0.00077 -0.00128 -0.00133
O20 -0.00088 0.00013 0.00048
O21 -0.00177 -0.00291 -0.00262
O22 -0.00207 0.00041 0.02965
O23 0.00255 -0.00385 -0.00166
O24 0.00281 -0.00483 0.00259
O25 0.00004 0.00013 -0.00079
O26 0.00063 0.00013 -0.00122
O27 0.00043 -0.00220 0.00103
O28 0.00026 0.00176 0.00141
O29 0.01485 -0.01000 -0.02715
O30 -0.00015 0.00184 0.00050
O31 0.00364 0.00272 -0.00363
O32 0.00060 -0.00057 0.00222
O33 0.00322 -0.00731 0.00044
O34 0.00123 0.00167 -0.00113
O35 -0.02130 0.11420 0.07431
O36 0.00017 0.00299 0.00004
Si1 0.00277 0.00467 0.00043
Si2 0.00168 0.00209 0.00157
Si3 -0.00148 0.00000 -0.00049
Si4 0.00084 -0.00172 -0.00567
Si5 -0.00524 0.00200 -0.00361
Si6 0.00499 -0.00097 -0.00365
Si7 0.00460 0.01119 0.00355
Si8 -0.00416 0.01552 0.00380
Si9 0.01077 -0.07310 -0.05942
Si10 -0.00161 -0.00671 -0.00181
Si11 0.00075 -0.00273 0.00137
Si12 -0.00082 -0.00179 0.00065
Sr1 -0.00254 -0.01239 0.00130
Sr2 -0.00148 -0.00273 -0.00111
Sr3 0.00575 -0.01282 0.00058
Sr4 0.00093 -0.01301 -0.00395
Cd1 -0.00169 0.00802 -0.00204
Cd2 0.00032 0.00073 0.00018
Pb1 0.00013 0.00888 -0.00445
Pb2 -0.00192 0.00160 0.00233
Pb3 -0.00009 -0.00196 0.00022
Pb4 0.00068 0.00392 0.00074
Pb5 0.00109 -0.00388 -0.00101
Pb6 -0.00115 -0.00010 0.00248

O35 moved by -0.00004 -0.00464 0.01427; energy -130441.207710
O1 0.00117 0.00346 -0.00325
O2 -0.00125 -0.00056 -0.00037
O3 0.00019 0.00122 0.00129
O4 -0.00030 0.00122 0.00466
O5 0.00076 -0.00085 0.00033
O6 0.00069 0.00151 0.00467
O7 -0.00040 -0.00235 -0.00743
O8 -0.00160 -0.00085 -0.00322
O9 0.01167 0.02092 0.01026
O10 0.00199 -0.00003 -0.00274
O11 -0.00089 -0.00391 0.00227
O12 -0.00046 -0.00988 0.01369
O13 -0.00153 -0.00002 0.00029
O14 0.00283 0.00309 0.00737
O15 -0.00029 -0.00043 0.00299
O16 0.00015 -0.00100 0.00738
O17 -0.00162 -0.00152 0.00507
O18 -0.00169 0.00146 -0.00244
O19 0.00009 -0.00054 -0.00049
O20 -0.00052 0.00034 0.00424
O21 0.00269 0.00247 -0.00154
O22 0.00012 -0.02107 0.04887
O23 -0.00366 0.00149 -0.00192
O24 -0.00024 0.00009 -0.00333
O25 0.00104 0.00047 0.00366
O26 -0.00109 0.00046 0.00397
O27 0.00116 -0.00285 0.00253
O28 0.00086 -0.00101 0.00502
O29 -0.01485 0.02190 0.01244
O30 -0.00004 0.00023 -0.00054
O31 -0.00309 0.00370 0.00877
O32 0.00152 -0.00131 0.00020
O33 0.00076 -0.00236 -0.00743
O34 -0.00033 0.00052 -0.00568
O35 0.01472 -0.02998 -0.49898
O36 0.00025 0.00039 0.00341
Si1 0.00000 0.00366 -0.00414
Si2 0.00083 0.00303 -0.00101
Si3 -0.00121 0.00211 -0.00587
Si4 0.00036 0.00107 -0.01330
Si5 -0.00195 0.00057 0.00209
Si6 0.00285 0.00063 0.00085
Si7 -0.00260 -0.01336 0.01095
Si8 0.00278 -0.01424 0.01326
Si9 -0.00722 0.03112 0.38177
Si10 0.00125 -0.00175 0.00398
Si11 0.00026 -0.00035 -0.00855
Si12 -0.00109 0.00034 -0.01008
Sr1 -0.00629 -0.00586 0.01439
Sr2 -0.00539 0.00097 -0.00711
Sr3 0.00181 -0.00333 0.01143
Sr4 0.00057 -0.00500 0.00969
Cd1 -0.00082 0.00508 0.00310
Cd2 0.00059 0.00030 -0.00303
Pb1 0.00028 0.01302 0.00057
Pb2 -0.00080 -0.00029 -0.00311
Pb3 0.00051 -0.00364 -0.00233
Pb4 0.00112 0.00214 0.00418
Pb5 0.00622 0.00061 -0.00814
Pb6 -0.00084 -0.00121 -0.00360

O35 moved by 0.00004 0.00464 -0.01427; energy -130441.207561
O1 0.00006 -0.00401 0.00095
O2 -0.00124 0.00086 0.00172
O3 0.00049 -0.00197 -0.00348
O4 0.00006 -0.00001 -0.00487
O5 0.00055 0.00009 -0.00158
O6 -0.00130 -0.00063 -0.00367
O7 0.00100 0.00147 0.00748
O8 0.00027 0.00150 0.00415
O9 -0.01053 -0.02149 -0.01150
O10 -0.00293 -0.00144 0.00331
O11 0.00049 0.00158 -0.00343
O12 -0.00087 0.00968 -0.01433
O13 0.00134 0.00156 0.00003
O14 -0.00362 -0.00301 -0.00708
O15 0.00003 -0.00080 -0.00329
O16 0.00063 0.00157 -0.00712
O17 0.00149 0.00201 -0.00575
O18 0.00308 -0.00007 0.00273
O19 -0.00014 -0.00003 -0.00147
O20 -0.00064 -0.00037 -0.00170
O21 -0.00215 -0.00327 0.00010
O22 -0.00030 0.02094 -0.05041
O23 0.00355 -0.00105 0.00164
O24 -0.00055 0.00157 0.00499
O25 0.00041 -0.00109 -0.00353
O26 0.00108 0.00019 -0.00372
O27 -0.00043 0.00217 -0.00273
O28 -0.00102 0.00093 -0.00366
O29 0.01408 -0.02423 -0.01024
O30 -0.00056 -0.00129 0.00129
O31 0.00364 -0.00355 -0.00645
O32 -0.00257 0.00158 0.00061
O33 -0.00100 0.00125 0.00716
O34 0.00045 -0.00082 0.00567
O35 -0.01428 0.03985 0.53376
O36 0.00147 0.00214 -0.00505
Si1 0.00086 -0.00032 0.00239
Si2 0.00150 -0.00144 0.00413
Si3 -0.00123 -0.00259 0.00898
Si4 0.00049 -0.00106 0.01373
Si5 0.00162 -0.00270 -0.00366
Si6 -0.00195 -0.00266 -0.00323
Si7 0.00476 0.01577 -0.00956
Si8 -0.00252 0.01369 -0.00915
Si9 0.00643 -0.03889 -0.41467
Si10 0.00116 0.00560 -0.00517
Si11 0.00025 -0.00146 0.00697
Si12 -0.00051 -0.00061 0.00529
Sr1 0.00563 0.00526 -0.01363
Sr2 0.00584 -0.00063 0.00725
Sr3 -0.00173 0.00281 -0.01217
Sr4 0.00029 0.00509 -0.00925
Cd1 -0.00139 -0.00380 -0.00302
Cd2 0.00063 -0.00172 0.00349
Pb1 -0.00029 -0.01340 -0.00267
Pb2 -0.00102 0.00209 0.00374
Pb3 0.00038 0.00187 0.00135
Pb4 -0.00053 -0.00221 -0.00256
Pb5 -0.00731 -0.00174 0.00727
Pb6 -0.00137 0.00129 0.00366

O36 moved by 0.01500 0.00000 0.00000; energy -130441.208931
O1 -0.00012 -0.00055 -0.00171
O2 -0.00047 0.00003 0.00047
O3 0.00100 -0.00120 -0.00114
O4 0.00610 0.00055 0.00251
O5 -0.00175 -0.00091 -0.00054
O6 0.00652 0.00487 0.00196
O7 -0.00066 -0.00017 -0.00107
O8 -0.00051 0.00016 0.00073
O9 0.00006 0.00002 -0.00115
O10 -0.00018 -0.00008 0.00019
O11 0.00324 0.00934 0.00430
O12 0.00189 -0.01061 -0.01707
O13 0.00083 0.00148 0.00080
O14 0.00254 0.00458 -0.00423
O15 -0.00116 0.00040 -0.00032
O16 0.00500 -0.02805 0.00313
O17 0.01401 0.00447 -0.00296
O18 0.00115 0.00087 0.00014
O19 0.00198 0.00069 -0.00118
O20 -0.00013 0.02264 0.00185
O21 0.00092 -0.00140 -0.00172
O22 -0.00077 -0.00034 -0.00008
O23 0.00040 0.00013 -0.00031
O24 -0.00139 0.00000 0.00029
O25 0.00161 -0.00055 0.00004
O26 0.01513 -0.03416 -0.00184
O27 0.00442 -0.00010 0.00037
O28 0.05826 0.00626 -0.00317
O29 -0.00070 -0.00101 0.00100
O30 0.00202 -0.00023 0.00097
O31 -0.00877 -0.01239 0.01153
O32 -0.00071 0.00016 -0.00328
O33 0.00069 -0.00086 -0.00177
O34 0.00056 0.00009 0.00023
O35 -0.00026 0.00089 -0.00040
O36 -0.31070 0.16102 0.06715
Si1 -0.00251 0.00193 -0.00030
Si2 0.00364 -0.00425 0.00215
Si3 -0.01606 -0.00552 -0.00279
Si4 0.18003 -0.08988 -0.05621
Si5 -0.00002 -0.00079 0.00163
Si6 -0.00029 -0.00128 -0.00155
Si7 0.00152 0.00151 0.00206
Si8 0.00073 -0.00009 0.00320
Si9 0.00000 0.00039 0.00107
Si10 0.00045 0.00134 -0.00109
Si11 -0.00771 -0.02409 0.00407
Si12 0.05511 -0.01458 -0.00290
Sr1 0.00414 -0.00291 -0.00462
Sr2 0.00570 -0.00331 0.00046
Sr3 -0.00436 -0.00138 0.00269
Sr4 0.00234 0.00040 0.00037
Cd1 -0.00025 0.00440 0.00243
Cd2 -0.00647 -0.00037 0.00465
Pb1 0.00234 0.00018 -0.00193
Pb2 0.00204 0.00997 0.00078
Pb3 -0.00842 0.00157 -0.00405
Pb4 -0.00058 0.00005 0.00070
Pb5 -0.00830 0.00131 -0.00403
Pb6 -0.00307 -0.00060 -0.00050

O36 moved by -0.01500 0.00000 0.00000; energy -130441.208972
O1 0.00136 -0.00003 -0.00060
O2 -0.00201 0.00029 0.00087
O3 -0.00032 0.00048 -0.00104
O4 -0.00638 0.00070 -0.00283
O5 0.00307 0.00014 -0.00070
O6 -0.00713 -0.00392 -0.00096
O7 0.00124 -0.00074 0.00112
O8 -0.00084 0.00053 0.00016
O9 0.00115 -0.00040 -0.00012
O10 -0.00082 -0.00135 0.00034
O11 -0.00364 -0.01181 -0.00553
O12 -0.00331 0.01050 0.01604
O13 -0.00104 0.00008 -0.00049
O14 -0.00340 -0.00446 0.00448
O15 0.00091 -0.00164 0.00003
O16 -0.00420 0.02827 -0.00280
O17 -0.01435 -0.00409 0.00238
O18 0.00030 0.00055 0.00010
O19 -0.00203 -0.00128 -0.00077
O20 -0.00131 -0.02258 0.00081
O21 -0.00038 0.00059 0.00026
O22 0.00056 -0.00030 -0.00011
O23 -0.00052 0.00028 0.00002
O24 0.00061 0.00170 0.00134
O25 -0.00016 -0.00007 0.00009
O26 -0.01515 0.03524 0.00219
O27 -0.00368 -0.00061 -0.00059
O28 -0.05631 -0.00622 0.00448
O29 -0.00015 -0.00115 0.00112
O30 -0.00261 -0.00085 -0.00024
O31 0.00954 0.01221 -0.00904
O32 -0.00031 0.00010 0.00405
O33 -0.00092 -0.00028 0.00150
O34 -0.00044 -0.00041 -0.00021
O35 0.00126 -0.00025 0.00052
O36 0.29901 -0.14566 -0.06342
Si1 0.00336 0.00143 -0.00146
Si2 -0.00133 0.00587 0.00096
Si3 0.01366 0.00514 0.00599
Si4 -0.16795 0.07941 0.05075
Si5 -0.00032 -0.00140 -0.00314
Si6 0.00120 -0.00082 -0.00078
Si7 0.00066 0.00096 -0.00062
Si8 -0.00050 -0.00035 0.00095
Si9 -0.00149 0.00032 0.00041
Si10 0.00195 0.00257 -0.00008
Si11 0.00849 0.02185 -0.00569
Si12 -0.05635 0.01253 -0.00151
Sr1 -0.00402 0.00259 0.00499
Sr2 -0.00532 0.00355 -0.00029
Sr3 0.00382 0.00114 -0.00370
Sr4 -0.00142 -0.00033 -0.00003
Cd1 -0.00195 -0.00311 -0.00238
Cd2 0.00766 -0.00109 -0.00419
Pb1 -0.00232 -0.00045 -0.00006
Pb2 -0.00387 -0.00812 -0.00014
Pb3 0.00921 -0.00337 0.00306
Pb4 0.00116 -0.00012 0.00093
Pb5 0.00729 -0.00240 0.00305
Pb6 0.00087 0.00070 0.00057

O36 moved by -0.00264 0.01477 -0.00001; energy -130441.206807
O1 0.00089 0.00088 0.00010
O2 -0.00162 0.00030 0.00018
O3 -0.00051 0.00288 -0.00033
O4 -0.00241 -0.00572 -0.00015
O5 0.00130 0.00367 0.00035
O6 -0.00007 -0.00169 0.00190
O7 0.00134 -0.00035 0.00165
O8 0.00061 0.00082 -0.00042
O9 0.00043 0.00132 -0.00164
O10 -0.00107 -0.00207 -0.00112
O11 0.00933 0.00527 0.00523
O12 -0.01679 0.00384 0.02426
O13 -0.00058 -0.00169 -0.00088
O14 0.00104 -0.00535 -0.00222
O15 0.00158 0.00423 -0.00047
O16 -0.03354 0.06373 -0.00706
O17 0.00052 -0.00425 -0.00010
O18 0.00071 -0.00038 -0.00074
O19 0.00070 0.00291 -0.00025
O20 0.03394 0.03213 -0.00006
O21 -0.00025 0.00130 0.00143
O22 -0.00095 -0.00198 -0.00304
O23 0.00013 0.00089 0.00104
O24 -0.00076 0.00206 0.00030
O25 -0.00094 0.00298 -0.00039
O26 -0.02840 0.03881 0.00329
O27 -0.00022 -0.00055 -0.00008
O28 -0.01696 -0.02017 0.00240
O29 -0.00041 -0.00030 0.00062
O30 0.00026 0.00103 -0.00229
O31 -0.00471 0.02577 -0.02750
O32 0.00018 -0.00283 0.00122
O33 -0.00117 -0.00005 0.00200
O34 -0.00028 -0.00025 -0.00053
O35 0.00107 -0.00146 -0.00131
O36 0.20152 -0.56946 -0.00188
Si1 0.00148 -0.00184 -0.00140
Si2 -0.00063 -0.00821 0.00093
Si3 -0.00481 0.00976 0.00058
Si4 -0.10030 0.12122 0.03997
Si5 0.00016 -0.00084 0.00002
Si6 0.00047 -0.00013 0.00027
Si7 0.00066 -0.00133 -0.00130
Si8 -0.00020 -0.00177 0.00006
Si9 -0.00048 -0.00045 0.00314
Si10 0.00174 0.00391 0.00245
Si11 -0.01865 0.02434 0.00380
Si12 -0.03309 0.29357 -0.04589
Sr1 -0.00336 0.00927 0.00091
Sr2 -0.00737 0.00471 0.00579
Sr3 0.00360 0.00422 -0.00184
Sr4 -0.00317 -0.00350 0.00560
Cd1 -0.00119 -0.00466 -0.00371
Cd2 0.00640 0.00386 -0.00672
Pb1 -0.00104 0.00338 -0.00227
Pb2 -0.00114 -0.02395 -0.00140
Pb3 0.01256 -0.00240 0.00470
Pb4 0.00044 -0.00091 -0.00043
Pb5 0.00574 0.00090 0.00384
Pb6 -0.00166 -0.00539 -0.00057

O36 moved by 0.00264 -0.01477 0.00001; energy -130441.206895
O1 0.00036 -0.00144 -0.00239
O2 -0.00087 0.00001 0.00115
O3 0.00121 -0.00355 -0.00187
O4 0.00218 0.00685 -0.00006
O5 0.00000 -0.00439 -0.00162
O6 -0.00058 0.00249 -0.00091
O7 -0.00075 -0.00056 -0.00157
O8 -0.00193 -0.00013 0.00129
O9 0.00078 -0.00169 0.00037
O10 0.00006 0.00062 0.00163
O11 -0.00982 -0.00752 -0.00645
O12 0.01546 -0.00354 -0.02509
O13 0.00036 0.00324 0.00117
O14 -0.00187 0.00530 0.00249
O15 -0.00185 -0.00543 0.00017
O16 0.03529 -0.06449 0.00761
O17 -0.00056 0.00477 -0.00062
O18 0.00073 0.00178 0.00097
O19 -0.00075 -0.00345 -0.00171
O20 -0.03437 -0.03154 0.00265
O21 0.00078 -0.00210 -0.00285
O22 0.00077 0.00133 0.00283
O23 -0.00025 -0.00048 -0.00130
O24 -0.00002 -0.00034 0.00132
O25 0.00244 -0.00357 0.00053
O26 0.02765 -0.03719 -0.00289
O27 0.00094 -0.00007 -0.00011
O28 0.01612 0.02007 -0.00104
O29 -0.00043 -0.00184 0.00149
O30 -0.00089 -0.00210 0.00300
O31 0.00527 -0.02537 0.02923
O32 -0.00118 0.00307 -0.00046
O33 0.00093 -0.00107 -0.00224
O34 0.00040 -0.00007 0.00056
O35 -0.00006 0.00207 0.00143
O36 -0.20772 0.54600 0.01059
Si1 -0.00066 0.00510 -0.00033
Si2 0.00298 0.00974 0.00222
Si3 0.00229 -0.01030 0.00245
Si4 0.11212 -0.12716 -0.04408
Si5 -0.00049 -0.00136 -0.00151
Si6 0.00044 -0.00195 -0.00258
Si7 0.00153 0.00378 0.00270
Si8 0.00042 0.00130 0.00405
Si9 -0.00103 0.00115 -0.00166
Si10 0.00068 0.00002 -0.00360
Si11 0.01908 -0.02569 -0.00538
Si12 0.02832 -0.26274 0.03531
Sr1 0.00346 -0.00947 -0.00060
Sr2 0.00767 -0.00472 -0.00538
Sr3 -0.00412 -0.00442 0.00075
Sr4 0.00402 0.00353 -0.00517
Cd1 -0.00101 0.00586 0.00373
Cd2 -0.00513 -0.00520 0.00714
Pb1 0.00104 -0.00360 0.00029
Pb2 -0.00067 0.02569 0.00206
Pb3 -0.01153 0.00068 -0.00562
Pb4 0.00015 0.00083 0.00204
Pb5 -0.00677 -0.00214 -0.00470
Pb6 -0.00054 0.00545 0.00061

O36 moved by -0.00004 -0.00464 0.01427; energy -130441.209906
O1 0.00048 -0.00002 -0.00039
O2 -0.00171 0.00028 0.00198
O3 -0.00006 -0.00067 -0.00291
O4 0.00273 0.00225 -0.00148
O5 0.00108 -0.00051 -0.00270
O6 -0.00031 0.00090 -0.00186
O7 0.00075 0.00020 0.00265
O8 0.00012 -0.00044 0.00326
O9 0.00099 -0.00195 0.00155
O10 -0.00012 -0.00170 0.00285
O11 0.00140 0.00286 -0.00342
O12 -0.01795 0.01992 0.01292
O13 0.00000 0.00122 0.00089
O14 -0.00119 0.00069 -0.00105
O15 -0.00098 -0.00311 -0.00302
O16 0.01741 -0.03084 -0.00686
O17 -0.00531 0.00012 -0.00356
O18 0.00066 0.00020 0.00135
O19 0.00013 -0.00039 -0.00169
O20 -0.00420 -0.00359 -0.00902
O21 0.00028 -0.00029 0.00001
O22 0.00167 -0.00173 0.00368
O23 0.00011 0.00115 0.00083
O24 -0.00057 0.00050 0.00460
O25 0.00150 -0.00142 -0.00130
O26 -0.00112 0.00409 -0.00964
O27 -0.00021 -0.00002 -0.00196
O28 0.00459 0.00673 -0.01106
O29 -0.00028 -0.00192 0.00244
O30 -0.00254 -0.00202 0.00319
O31 0.00965 -0.03909 0.02172
O32 -0.00216 0.00200 0.00567
O33 -0.00113 -0.00020 0.00253
O34 0.00046 -0.00044 0.00197
O35 -0.00017 -0.00009 0.00445
O36 0.01771 0.16978 -0.13021
Si1 0.00047 0.00174 0.00170
Si2 0.00196 0.00052 0.00538
Si3 -0.00189 -0.00235 0.00959
Si4 -0.02856 -0.00190 0.06539
Si5 -0.00012 -0.00009 -0.00607
Si6 0.00012 -0.00052 -0.00240
Si7 0.00167 0.00246 -0.00170
Si8 -0.00006 0.00000 -0.00035
Si9 -0.00145 0.00275 -0.00483
Si10 0.00104 0.00248 -0.00455
Si11 0.00435 -0.00525 0.00152
Si12 0.00472 -0.12584 0.07060
Sr1 -0.00444 -0.00404 -0.01121
Sr2 0.00478 0.00219 0.00024
Sr3 0.00259 0.00075 -0.00267
Sr4 0.00457 0.00371 -0.00470
Cd1 -0.00153 -0.00330 -0.00248
Cd2 0.00288 -0.00384 0.00129
Pb1 -0.00310 -0.00307 -0.00682
Pb2 -0.00111 0.00975 0.00376
Pb3 -0.00594 0.00058 0.00260
Pb4 0.00005 -0.00094 -0.00020
Pb5 -0.00213 -0.00040 -0.00106
Pb6 -0.00055 0.00221 0.00057

O36 moved by 0.00004 0.00464 -0.01427; energy -130441.209945
O1 0.00076 -0.00054 -0.00192
O2 -0.00079 0.00003 -0.00063
O3 0.00076 -0.00002 0.00075
O4 -0.00298 -0.00107 0.00126
O5 0.00023 -0.00023 0.00147
O6 -0.00036 -0.00008 0.00284
O7 -0.00017 -0.00112 -0.00258
O8 -0.00141 0.00112 -0.00236
O9 0.00022 0.00154 -0.00281
O10 -0.00090 0.00025 -0.00233
O11 -0.00176 -0.00513 0.00231
O12 0.01680 -0.02023 -0.01388
O13 -0.00021 0.00032 -0.00062
O14 0.00034 -0.00068 0.00138
O15 0.00073 0.00187 0.00269
O16 -0.01652 0.03124 0.00699
O17 0.00515 0.00038 0.00283
O18 0.00078 0.00120 -0.00111
O19 -0.00018 -0.00016 -0.00025
O20 0.00293 0.00332 0.01167
O21 0.00024 -0.00051 -0.00147
O22 -0.00183 0.00106 -0.00385
O23 -0.00021 -0.00072 -0.00113
O24 -0.00022 0.00121 -0.00294
O25 -0.00006 0.00081 0.00144
O26 0.00114 -0.00351 0.00991
O27 0.00094 -0.00063 0.00177
O28 -0.00515 -0.00683 0.01241
O29 -0.00055 -0.00023 -0.00034
O30 0.00186 0.00093 -0.00247
O31 -0.00933 0.04022 -0.02000
O32 0.00110 -0.00171 -0.00484
O33 0.00090 -0.00093 -0.00278
O34 -0.00034 0.00011 -0.00194
O35 0.00118 0.00070 -0.00432
O36 -0.01337 -0.17229 0.12622
Si1 0.00036 0.00155 -0.00347
Si2 0.00037 0.00101 -0.00223
Si3 -0.00058 0.00186 -0.00647
Si4 0.02830 0.00228 -0.06378
Si5 -0.00019 -0.00210 0.00453
Si6 0.00077 -0.00156 0.00010
Si7 0.00053 0.00003 0.00313
Si8 0.00028 -0.00046 0.00448
Si9 -0.00008 -0.00200 0.00630
Si10 0.00138 0.00145 0.00338
Si11 -0.00372 0.00358 -0.00318
Si12 -0.00713 0.13059 -0.07409
Sr1 0.00460 0.00384 0.01165
Sr2 -0.00461 -0.00242 0.00047
Sr3 -0.00313 -0.00098 0.00157
Sr4 -0.00374 -0.00368 0.00507
Cd1 -0.00067 0.00454 0.00249
Cd2 -0.00164 0.00240 -0.00077
Pb1 0.00303 0.00277 0.00474
Pb2 -0.00072 -0.00800 -0.00316
Pb3 0.00689 -0.00231 -0.00365
Pb4 0.00053 0.00086 0.00181
Pb5 0.00115 -0.00078 0.00025
Pb6 -0.00164 -0.00211 -0.00046

Si1 moved by 0.01500 0.00000 0.00000; energy -130441.205833
O1 0.00023 -0.00039 -0.00134
O2 -0.00297 0.00086 0.00238
O3 0.24740 0.09662 0.14083
O4 0.00128 0.00161 0.00095
O5 -0.02985 0.00103 0.00216
O6 0.00112 0.00131 -0.00167
O7 -0.00233 -0.00010 0.00061
O8 0.00361 0.00149 0.00070
O9 -0.00042 -0.00043 -0.00078
O10 -0.00194 -0.00180 0.00038
O11 -0.00808 -0.02195 -0.00337
O12 -0.00422 0.00616 0.00006
O13 0.00111 0.00223 0.00089
O14 0.00411 0.00188 0.00065
O15 -0.02224 0.00152 -0.02187
O16 -0.00561 0.00543 0.00358
O17 0.00236 -0.00264 -0.00668
O18 0.00119 0.00054 0.00070
O19 0.23275 -0.08252 -0.06837
O20 0.00044 -0.00245 0.00156
O21 -0.00018 -0.00225 0.00265
O22 -0.00060 0.00003 -0.00009
O23 0.00509 -0.00033 -0.00043
O24 -0.00391 -0.00187 -0.00423
O25 0.06931 0.00795 -0.04760
O26 -0.00426 -0.00120 -0.00150
O27 0.05590 0.01573 0.00195
O28 0.00304 0.00189 -0.00014
O29 -0.00003 -0.00040 0.00007
O30 0.00056 -0.00104 0.00081
O31 -0.00492 -0.00237 0.00185
O32 -0.00181 -0.00044 -0.00132
O33 0.00399 0.00421 -0.00685
O34 0.00030 -0.00210 0.00095
O35 0.00036 -0.00213 -0.00119
O36 -0.00207 0.00179 -0.00059
Si1 -0.72214 -0.07748 -0.01608
Si2 0.11322 0.01682 0.02093
Si3 -0.00138 0.03478 0.00878
Si4 0.00513 -0.01081 -0.00137
Si5 0.00563 0.00032 0.00064
Si6 -0.00105 -0.00179 -0.00362
Si7 0.00356 0.00133 0.00092
Si8 -0.00233 0.00085 0.00708
Si9 -0.00015 0.00012 0.00143
Si10 0.00171 0.00302 -0.00196
Si11 -0.00549 -0.00252 0.00055
Si12 0.00208 0.00207 -0.00351
Sr1 0.00513 0.00247 -0.00231
Sr2 0.00429 0.00196 0.00333
Sr3 -0.00544 -0.00226 -0.00286
Sr4 -0.00620 0.01362 0.00659
Cd1 0.02191 -0.00628 0.01389
Cd2 0.00119 0.00015 0.00184
Pb1 -0.00166 -0.00050 0.00050
Pb2 0.05286 0.01386 -0.02957
Pb3 0.00933 -0.01184 0.00294
Pb4 -0.00320 0.00383 -0.00916
Pb5 -0.00650 -0.00672 -0.00372
Pb6 -0.00915 -0.00081 0.00910

Si1 moved by -0.01500 0.00000 0.00000; energy -130441.205851
O1 0.00101 -0.00017 -0.00098
O2 0.00049 -0.00055 -0.00104
O3 -0.26395 -0.10833 -0.15700
O4 -0.00141 -0.00034 -0.00119
O5 0.03132 -0.00171 -0.00335
O6 -0.00174 -0.00044 0.00267
O7 0.00292 -0.00081 -0.00053
O8 -0.00494 -0.00081 0.00017
O9 0.00162 0.00006 -0.00051
O10 0.00093 0.00036 0.00013
O11 0.00776 0.01943 0.00222
O12 0.00287 -0.00625 -0.00085
O13 -0.00130 -0.00066 -0.00058
O14 -0.00493 -0.00186 -0.00037
O15 0.02187 -0.00268 0.02145
O16 0.00643 -0.00486 -0.00340
O17 -0.00239 0.00313 0.00606
O18 0.00026 0.00087 -0.00047
O19 -0.21076 0.07185 0.05860
O20 -0.00163 0.00241 0.00099
O21 0.00073 0.00144 -0.00409
O22 0.00039 -0.00069 -0.00012
O23 -0.00519 0.00076 0.00012
O24 0.00311 0.00355 0.00582
O25 -0.06657 -0.00832 0.04509
O26 0.00428 0.00185 0.00175
O27 -0.05566 -0.01883 -0.00201
O28 -0.00327 -0.00201 0.00150
O29 -0.00082 -0.00175 0.00204
O30 -0.00115 -0.00002 -0.00010
O31 0.00552 0.00245 0.00046
O32 0.00079 0.00069 0.00208
O33 -0.00423 -0.00535 0.00658
O34 -0.00017 0.00178 -0.00093
O35 0.00063 0.00274 0.00130
O36 0.00380 0.00066 -0.00106
Si1 0.71691 0.10467 0.03862
Si2 -0.10944 -0.01557 -0.01807
Si3 -0.00160 -0.03505 -0.00561
Si4 -0.00424 0.01106 0.00185
Si5 -0.00595 -0.00250 -0.00214
Si6 0.00196 -0.00029 0.00130
Si7 -0.00137 0.00113 0.00051
Si8 0.00255 -0.00130 -0.00294
Si9 -0.00133 0.00060 0.00007
Si10 0.00069 0.00091 0.00082
Si11 0.00602 0.00076 -0.00215
Si12 -0.00368 -0.00228 -0.00128
Sr1 -0.00500 -0.00268 0.00268
Sr2 -0.00392 -0.00159 -0.00312
Sr3 0.00495 0.00199 0.00183
Sr4 0.00710 -0.01354 -0.00619
Cd1 -0.02420 0.00751 -0.01404
Cd2 0.00002 -0.00157 -0.00137
Pb1 0.00166 0.00024 -0.00250
Pb2 -0.05535 -0.01255 0.03063
Pb3 -0.00847 0.01010 -0.00396
Pb4 0.00375 -0.00392 0.01084
Pb5 0.00556 0.00551 0.00276
Pb6 0.00680 0.00084 -0.00897

Si1 moved by -0.00264 0.01477 -0.00001; energy -130441.206943
O1 0.00122 0.00019 0.00030
O2 -0.00086 -0.00063 -0.00053
O3 0.05252 0.09207 0.04437
O4 -0.01027 -0.02643 0.00296
O5 0.00645 0.00134 0.00112
O6 0.00095 -0.00401 0.00152
O7 0.00025 0.00088 0.00072
O8 -0.00017 0.00012 -0.00369
O9 0.00075 0.00057 0.00007
O10 -0.00086 -0.00265 0.00034
O11 -0.02243 0.02297 0.00118
O12 0.00708 -0.00007 0.00182
O13 0.00156 0.00191 -0.00029
O14 0.00144 -0.01081 0.00015
O15 0.00616 0.00558 0.00987
O16 0.00454 0.00761 -0.00416
O17 -0.01008 -0.00925 -0.02196
O18 0.00096 -0.00177 0.00071
O19 -0.10640 0.10161 0.03913
O20 -0.00111 -0.00526 0.00178
O21 0.00075 -0.00068 0.00019
O22 -0.00015 -0.00151 -0.00035
O23 -0.00192 -0.00010 0.00217
O24 -0.00164 -0.00045 -0.00242
O25 -0.00130 0.06729 -0.04499
O26 -0.00057 -0.00288 0.00083
O27 0.00185 0.27949 -0.04471
O28 0.00374 -0.00951 -0.00290
O29 -0.00009 -0.00028 0.00166
O30 -0.00095 0.00098 0.00085
O31 -0.00097 -0.00403 0.00156
O32 -0.00143 -0.00067 -0.00181
O33 0.00296 0.00386 0.00386
O34 -0.00110 0.00037 0.00329
O35 0.00192 -0.00204 0.00145
O36 0.00164 -0.00227 -0.00188
Si1 0.03170 -0.58275 0.00228
Si2 -0.03253 -0.03771 -0.01094
Si3 0.07620 0.06265 0.02387
Si4 -0.01311 0.00514 0.00780
Si5 0.00037 0.00137 0.00147
Si6 -0.00088 0.00220 0.00100
Si7 0.00094 0.00050 -0.00028
Si8 0.00082 -0.00149 -0.00170
Si9 -0.00139 0.00003 -0.00076
Si10 0.00134 0.00502 -0.00198
Si11 -0.00047 0.01521 -0.00436
Si12 0.00165 0.00628 -0.00239
Sr1 0.00225 0.00182 -0.00268
Sr2 0.00247 -0.00321 0.00188
Sr3 -0.00848 0.01650 -0.01407
Sr4 0.00766 0.01502 0.01151
Cd1 -0.00176 -0.00977 0.00297
Cd2 0.00008 0.00352 0.00246
Pb1 0.00075 0.00071 0.00075
Pb2 0.00959 -0.00768 -0.00749
Pb3 -0.00473 0.01588 -0.00066
Pb4 0.00279 -0.00717 -0.00104
Pb5 -0.00609 -0.00727 0.01430
Pb6 -0.00354 0.00369 -0.01411

Si1 moved by 0.00264 -0.01477 0.00001; energy -130441.207046
O1 0.00003 -0.00076 -0.00260
O2 -0.00163 0.00093 0.00186
O3 -0.05172 -0.09109 -0.04634
O4 0.01013 0.02780 -0.00321
O5 -0.00506 -0.00207 -0.00234
O6 -0.00162 0.00486 -0.00059
O7 0.00033 -0.00178 -0.00066
O8 -0.00116 0.00054 0.00458
O9 0.00046 -0.00093 -0.00134
O10 -0.00015 0.00121 0.00017
O11 0.02184 -0.02521 -0.00234
O12 -0.00833 0.00008 -0.00261
O13 -0.00176 -0.00035 0.00058
O14 -0.00231 0.01095 0.00012
O15 -0.00639 -0.00678 -0.01011
O16 -0.00372 -0.00692 0.00437
O17 0.00989 0.00968 0.02119
O18 0.00048 0.00317 -0.00047
O19 0.11288 -0.10289 -0.04330
O20 0.00001 0.00524 0.00073
O21 -0.00019 -0.00013 -0.00166
O22 -0.00004 0.00085 0.00015
O23 0.00179 0.00052 -0.00246
O24 0.00085 0.00211 0.00402
O25 0.00308 -0.06653 0.04250
O26 0.00057 0.00349 -0.00060
O27 0.00280 -0.25116 0.03962
O28 -0.00388 0.00940 0.00422
O29 -0.00076 -0.00184 0.00046
O30 0.00034 -0.00204 -0.00014
O31 0.00159 0.00412 0.00075
O32 0.00040 0.00093 0.00256
O33 -0.00317 -0.00494 -0.00411
O34 0.00121 -0.00067 -0.00326
O35 -0.00091 0.00267 -0.00131
O36 0.00011 0.00478 0.00023
Si1 -0.04222 0.55369 0.00582
Si2 0.03472 0.03912 0.01399
Si3 -0.07818 -0.06230 -0.02084
Si4 0.01382 -0.00509 -0.00727
Si5 -0.00069 -0.00354 -0.00296
Si6 0.00180 -0.00427 -0.00331
Si7 0.00125 0.00195 0.00172
Si8 -0.00059 0.00102 0.00583
Si9 -0.00011 0.00066 0.00222
Si10 0.00108 -0.00111 0.00083
Si11 0.00100 -0.01705 0.00289
Si12 -0.00334 -0.00651 -0.00239
Sr1 -0.00213 -0.00208 0.00305
Sr2 -0.00207 0.00348 -0.00173
Sr3 0.00795 -0.01667 0.01292
Sr4 -0.00695 -0.01505 -0.01133
Cd1 -0.00041 0.01094 -0.00290
Cd2 0.00115 -0.00491 -0.00196
Pb1 -0.00076 -0.00095 -0.00274
Pb2 -0.01120 0.00954 0.00801
Pb3 0.00572 -0.01761 -0.00034
Pb4 -0.00222 0.00705 0.00275
Pb5 0.00508 0.00601 -0.01509
Pb6 0.00134 -0.00350 0.01423

Si1 moved by -0.00004 -0.00464 0.01427; energy -130441.205984
O1 -0.00089 -0.00049 -0.00376
O2 -0.00168 -0.00068 -0.00170
O3 0.09186 0.02785 0.12728
O4 0.00440 0.01105 -0.00068
O5 0.00368 -0.00374 0.00685
O6 -0.00135 0.00532 0.00536
O7 -0.00008 -0.00043 -0.00435
O8 0.00101 -0.00162 -0.00547
O9 -0.00012 0.00018 -0.00249
O10 -0.00143 -0.00127 -0.00214
O11 0.01259 -0.00189 0.00346
O12 -0.00476 0.00302 0.00311
O13 -0.00208 -0.00819 -0.00880
O14 -0.00037 0.00124 0.00489
O15 -0.00033 -0.00202 0.01160
O16 0.00561 -0.00470 0.00492
O17 0.00272 0.00082 0.01628
O18 0.00141 0.00079 -0.00334
O19 -0.03081 -0.00113 0.06075
O20 0.00151 0.00458 0.00344
O21 -0.00626 0.00400 -0.01231
O22 0.00300 -0.00015 -0.00360
O23 0.00216 0.00265 -0.00929
O24 -0.00160 -0.00033 -0.00248
O25 -0.05043 -0.07668 0.39871
O26 0.00083 0.00251 0.00187
O27 0.00067 -0.11601 0.07083
O28 -0.00125 0.00265 0.00663
O29 0.00043 0.00114 -0.00349
O30 -0.00242 -0.00328 -0.00706
O31 0.00044 0.00001 0.00431
O32 -0.00125 -0.00012 -0.00108
O33 -0.00119 0.00143 -0.01065
O34 0.00071 0.00297 -0.00427
O35 -0.00005 -0.00013 -0.00401
O36 0.00135 0.00192 0.00195
Si1 0.01025 0.17989 -0.68430
Si2 -0.01025 0.00334 -0.01521
Si3 -0.03185 -0.02375 -0.02197
Si4 0.00338 0.00250 -0.01272
Si5 0.00159 0.00025 0.00210
Si6 -0.00172 0.00016 0.00742
Si7 0.00459 0.00256 0.00627
Si8 -0.00099 -0.00235 0.01301
Si9 -0.00137 -0.00082 0.00639
Si10 0.00152 0.00034 0.00942
Si11 0.00042 -0.00820 -0.00667
Si12 -0.00348 -0.00316 -0.00703
Sr1 -0.00071 -0.00200 0.00255
Sr2 0.00137 0.00276 -0.00055
Sr3 0.00296 -0.01156 0.00631
Sr4 0.00219 0.01028 0.00299
Cd1 0.01209 0.00046 0.00817
Cd2 0.00325 -0.00247 -0.00078
Pb1 -0.00111 0.00095 0.00280
Pb2 -0.03657 -0.00496 -0.01981
Pb3 0.00055 -0.00281 -0.00542
Pb4 -0.00596 -0.00245 0.01633
Pb5 -0.00018 0.03208 0.01836
Pb6 0.02402 -0.02230 0.03113

Si1 moved by 0.00004 0.00464 -0.01427; energy -130441.206236
O1 0.00215 -0.00007 0.00148
O2 -0.00082 0.00101 0.00304
O3 -0.09323 -0.03029 -0.12841
O4 -0.00457 -0.00977 0.00040
O5 -0.00231 0.00300 -0.00809
O6 0.00073 -0.00443 -0.00434
O7 0.00063 -0.00051 0.00439
O8 -0.00233 0.00235 0.00637
O9 0.00132 -0.00058 0.00121
O10 0.00041 -0.00017 0.00264
O11 -0.01291 -0.00035 -0.00462
O12 0.00343 -0.00303 -0.00398
O13 0.00187 0.00976 0.00911
O14 -0.00046 -0.00123 -0.00461
O15 0.00005 0.00080 -0.01177
O16 -0.00483 0.00532 -0.00462
O17 -0.00283 -0.00035 -0.01688
O18 0.00003 0.00062 0.00358
O19 0.02913 0.00082 -0.06147
O20 -0.00264 -0.00459 -0.00088
O21 0.00671 -0.00481 0.01087
O22 -0.00319 -0.00050 0.00340
O23 -0.00222 -0.00223 0.00904
O24 0.00082 0.00204 0.00409
O25 0.04470 0.07023 -0.35848
O26 -0.00083 -0.00188 -0.00160
O27 0.00044 0.11999 -0.07000
O28 0.00106 -0.00271 -0.00525
O29 -0.00126 -0.00332 0.00564
O30 0.00182 0.00219 0.00778
O31 0.00016 0.00005 -0.00201
O32 0.00023 0.00038 0.00187
O33 0.00102 -0.00262 0.01051
O34 -0.00061 -0.00334 0.00429
O35 0.00107 0.00073 0.00410
O36 0.00039 0.00061 -0.00358
Si1 0.00134 -0.17400 0.63876
Si2 0.01231 -0.00175 0.01824
Si3 0.02930 0.02316 0.02505
Si4 -0.00248 -0.00251 0.01319
Si5 -0.00191 -0.00245 -0.00360
Si6 0.00265 -0.00227 -0.00974
Si7 -0.00237 -0.00005 -0.00482
Si8 0.00118 0.00195 -0.00900
Si9 -0.00013 0.00155 -0.00490
Si10 0.00089 0.00362 -0.01058
Si11 0.00009 0.00635 0.00504
Si12 0.00184 0.00291 0.00221
Sr1 0.00086 0.00176 -0.00209
Sr2 -0.00096 -0.00245 0.00066
Sr3 -0.00353 0.01145 -0.00730
Sr4 -0.00132 -0.01027 -0.00251
Cd1 -0.01448 0.00077 -0.00806
Cd2 -0.00203 0.00104 0.00121
Pb1 0.00109 -0.00123 -0.00484
Pb2 0.03458 0.00672 0.02027
Pb3 0.00033 0.00110 0.00440
Pb4 0.00665 0.00241 -0.01482
Pb5 -0.00089 -0.03316 -0.01920
Pb6 -0.02609 0.02223 -0.03076

Si2 moved by 0.01500 0.00000 0.00000; energy -130441.205901
O1 -0.00012 -0.00015 -0.00134
O2 0.00223 0.00052 0.00179
O3 -0.03026 -0.00126 -0.00375
O4 0.00067 0.00791 -0.00120
O5 0.28483 -0.10599 -0.16060
O6 0.00087 -0.00028 0.00066
O7 0.00476 -0.00419 0.00671
O8 -0.00223 -0.00076 -0.00292
O9 0.00052 -0.00100 -0.00032
O10 0.00064 0.00059 0.00046
O11 0.05505 -0.02369 -0.00128
O12 -0.00436 -0.00766 -0.00052
O13 0.00048 0.00147 0.00063
O14 0.00072 -0.00366 0.00104
O15 0.06475 -0.00580 0.03135
O16 -0.00706 -0.00636 -0.00516
O17 0.00019 0.00402 0.00544
O18 0.00137 0.00065 -0.00018
O19 0.19455 0.06992 0.06076
O20 -0.00305 0.00069 0.00200
O21 0.00429 0.00021 -0.00020
O22 -0.00130 -0.00079 -0.00057
O23 -0.00235 0.00176 -0.00395
O24 -0.00271 0.00401 0.00500
O25 -0.02285 -0.00210 0.02161
O26 0.00193 0.00203 0.00061
O27 -0.00807 0.02012 0.00236
O28 -0.00393 -0.00250 0.00078
O29 -0.00122 -0.00129 0.00075
O30 0.00025 -0.00002 -0.00017
O31 0.00114 0.00132 0.00154
O32 0.00037 -0.00004 0.00147
O33 -0.00256 -0.00112 -0.00072
O34 0.00054 0.00198 -0.00062
O35 0.00004 -0.00031 -0.00050
O36 0.00339 -0.00015 -0.00043
Si1 0.11104 -0.01278 -0.01721
Si2 -0.71277 0.10649 0.05108
Si3 0.00203 -0.03925 -0.00339
Si4 0.00629 0.01407 0.00141
Si5 -0.00305 -0.00337 -0.00395
Si6 -0.00277 0.00000 0.00002
Si7 -0.00080 -0.00004 -0.00367
Si8 0.00273 -0.00010 0.00176
Si9 0.00029 0.00126 0.00184
Si10 0.00001 0.00076 0.00029
Si11 0.00301 0.00189 -0.00369
Si12 -0.00009 -0.00116 -0.00229
Sr1 -0.00427 0.00078 0.00143
Sr2 -0.00470 0.00342 0.00325
Sr3 0.00360 -0.00133 0.00145
Sr4 0.00881 0.00282 0.00242
Cd1 0.02144 0.00751 -0.01751
Cd2 -0.00076 -0.00193 -0.00015
Pb1 0.00305 -0.00001 -0.00089
Pb2 0.05367 -0.01423 0.02981
Pb3 -0.01509 -0.00766 0.00024
Pb4 -0.00169 -0.00459 0.01034
Pb5 0.00490 -0.00249 -0.00416
Pb6 -0.00635 0.00192 -0.00887

Si2 moved by -0.01500 0.00000 0.00000; energy -130441.205863
O1 0.00136 -0.00041 -0.00097
O2 -0.00472 -0.00021 -0.00047
O3 0.03080 0.00064 0.00165
O4 -0.00101 -0.00667 0.00096
O5 -0.26364 0.09387 0.14478
O6 -0.00152 0.00113 0.00035
O7 -0.00418 0.00328 -0.00667
O8 0.00091 0.00144 0.00379
O9 0.00070 0.00062 -0.00096
O10 -0.00166 -0.00203 0.00004
O11 -0.05480 0.01909 0.00025
O12 0.00303 0.00757 -0.00025
O13 -0.00070 0.00004 -0.00036
O14 -0.00158 0.00367 -0.00075
O15 -0.06595 0.00489 -0.03488
O16 0.00776 0.00689 0.00531
O17 -0.00044 -0.00353 -0.00604
O18 0.00007 0.00076 0.00040
O19 -0.21427 -0.08020 -0.07080
O20 0.00189 -0.00073 0.00055
O21 -0.00377 -0.00100 -0.00128
O22 0.00113 0.00013 0.00036
O23 0.00222 -0.00134 0.00368
O24 0.00194 -0.00232 -0.00341
O25 0.02443 0.00154 -0.02160
O26 -0.00189 -0.00138 -0.00036
O27 0.00873 -0.02097 -0.00255
O28 0.00374 0.00234 0.00058
O29 0.00038 -0.00086 0.00135
O30 -0.00089 -0.00103 0.00087
O31 -0.00052 -0.00125 0.00078
O32 -0.00140 0.00030 -0.00070
O33 0.00232 -0.00001 0.00047
O34 -0.00043 -0.00230 0.00063
O35 0.00098 0.00093 0.00061
O36 -0.00159 0.00263 -0.00121
Si1 -0.11163 0.01573 0.01509
Si2 0.71561 -0.08142 -0.02206
Si3 -0.00396 0.03901 0.00653
Si4 -0.00547 -0.01377 -0.00096
Si5 0.00272 0.00119 0.00246
Si6 0.00368 -0.00208 -0.00230
Si7 0.00299 0.00250 0.00511
Si8 -0.00250 -0.00037 0.00237
Si9 -0.00180 -0.00055 -0.00033
Si10 0.00240 0.00316 -0.00141
Si11 -0.00247 -0.00363 0.00210
Si12 -0.00155 0.00091 -0.00252
Sr1 0.00434 -0.00106 -0.00100
Sr2 0.00501 -0.00312 -0.00317
Sr3 -0.00414 0.00114 -0.00254
Sr4 -0.00794 -0.00277 -0.00202
Cd1 -0.02352 -0.00630 0.01734
Cd2 0.00198 0.00052 0.00062
Pb1 -0.00307 -0.00023 -0.00111
Pb2 -0.05478 0.01549 -0.02876
Pb3 0.01598 0.00613 -0.00126
Pb4 0.00232 0.00451 -0.00865
Pb5 -0.00584 0.00141 0.00337
Pb6 0.00428 -0.00190 0.00900

Si2 moved by -0.00264 0.01477 -0.00001; energy -130441.206420
O1 0.00041 0.00008 0.00010
O2 -0.00223 -0.00095 -0.00214
O3 0.00351 0.00192 0.00045
O4 0.01017 -0.03478 0.00434
O5 -0.14534 0.11446 0.08863
O6 -0.00178 -0.00325 0.00211
O7 -0.00337 0.00455 0.00119
O8 -0.00051 0.00080 -0.00126
O9 0.00089 0.00085 0.00057
O10 -0.00055 -0.00345 0.00057
O11 -0.02633 0.28764 -0.04651
O12 -0.00782 0.00288 0.00258
O13 0.00035 -0.00003 -0.00190
O14 -0.00250 -0.00400 0.00037
O15 -0.01992 0.07060 -0.06591
O16 -0.00293 0.01059 -0.00262
O17 0.01463 -0.01070 -0.02264
O18 0.00061 -0.00095 0.00000
O19 0.03546 0.07536 0.01993
O20 -0.00136 -0.00400 0.00113
O21 0.00055 -0.00110 0.00113
O22 0.00063 -0.00111 -0.00053
O23 -0.00030 -0.00084 0.00277
O24 0.00064 -0.00154 -0.00312
O25 0.00173 0.00720 0.00287
O26 0.00225 -0.00488 0.00171
O27 0.02440 0.01558 0.00205
O28 -0.00085 -0.00338 -0.00017
O29 -0.00021 0.00034 0.00131
O30 -0.00113 0.00116 0.00123
O31 0.00250 -0.00659 0.00130
O32 -0.00132 -0.00044 -0.00174
O33 0.00054 0.00118 0.00073
O34 0.00113 -0.00047 0.00317
O35 -0.00108 -0.00118 0.00196
O36 -0.00458 -0.00837 -0.00437
Si1 -0.00307 -0.03161 -0.00692
Si2 0.21772 -0.62011 0.01400
Si3 -0.08075 0.07618 0.02056
Si4 0.01475 0.00157 0.00658
Si5 -0.00001 0.00235 0.00290
Si6 0.00239 0.00074 0.00163
Si7 0.00127 0.00073 -0.00122
Si8 -0.00034 -0.00169 0.00127
Si9 -0.00124 -0.00107 -0.00127
Si10 0.00109 0.00522 -0.00215
Si11 0.00192 0.00557 -0.00140
Si12 -0.00201 0.01284 -0.00279
Sr1 0.00830 0.01501 -0.01402
Sr2 0.00531 -0.00344 0.01503
Sr3 -0.00258 0.00276 -0.00338
Sr4 0.00001 0.00389 0.00201
Cd1 -0.00652 -0.01132 0.00815
Cd2 0.00076 0.00449 0.00187
Pb1 -0.00068 0.00107 0.00053
Pb2 -0.02948 -0.00203 -0.01657
Pb3 0.00027 0.04225 -0.00304
Pb4 -0.00185 -0.00501 -0.00418
Pb5 -0.00605 -0.00526 0.00403
Pb6 0.00455 0.00373 -0.01084

Si2 moved by 0.00264 -0.01477 0.00001; energy -130441.206574
O1 0.00083 -0.00065 -0.00241
O2 -0.00026 0.00125 0.00349
O3 -0.00287 -0.00261 -0.00259
O4 -0.01052 0.03640 -0.00464
O5 0.15404 -0.11539 -0.09451
O6 0.00121 0.00409 -0.00120
O7 0.00392 -0.00541 -0.00116
O8 -0.00081 -0.00014 0.00213
O9 0.00033 -0.00121 -0.00183
O10 -0.00047 0.00201 -0.00004
O11 0.02213 -0.25839 0.03970
O12 0.00644 -0.00283 -0.00338
O13 -0.00054 0.00158 0.00218
O14 0.00176 0.00405 -0.00011
O15 0.01936 -0.07023 0.06412
O16 0.00372 -0.00990 0.00288
O17 -0.01464 0.01111 0.02181
O18 0.00083 0.00236 0.00025
O19 -0.03520 -0.07461 -0.02185
O20 0.00019 0.00393 0.00138
O21 0.00001 0.00027 -0.00261
O22 -0.00082 0.00046 0.00033
O23 0.00015 0.00125 -0.00304
O24 -0.00142 0.00319 0.00471
O25 -0.00037 -0.00774 -0.00262
O26 -0.00231 0.00551 -0.00154
O27 -0.02346 -0.01603 -0.00223
O28 0.00070 0.00332 0.00151
O29 -0.00064 -0.00246 0.00081
O30 0.00050 -0.00221 -0.00051
O31 -0.00201 0.00670 0.00099
O32 0.00028 0.00070 0.00249
O33 -0.00076 -0.00229 -0.00099
O34 -0.00102 0.00018 -0.00312
O35 0.00209 0.00181 -0.00181
O36 0.00626 0.01087 0.00272
Si1 0.00426 0.03449 0.00512
Si2 -0.21883 0.58634 0.00079
Si3 0.07778 -0.07562 -0.01744
Si4 -0.01383 -0.00163 -0.00609
Si5 -0.00029 -0.00450 -0.00440
Si6 -0.00151 -0.00280 -0.00393
Si7 0.00091 0.00174 0.00266
Si8 0.00058 0.00121 0.00286
Si9 -0.00027 0.00176 0.00273
Si10 0.00132 -0.00132 0.00098
Si11 -0.00144 -0.00737 -0.00014
Si12 0.00045 -0.01306 -0.00195
Sr1 -0.00812 -0.01524 0.01434
Sr2 -0.00486 0.00367 -0.01478
Sr3 0.00199 -0.00302 0.00226
Sr4 0.00087 -0.00376 -0.00164
Cd1 0.00427 0.01252 -0.00801
Cd2 0.00045 -0.00588 -0.00133
Pb1 0.00067 -0.00131 -0.00253
Pb2 0.02774 0.00401 0.01721
Pb3 0.00057 -0.04453 0.00218
Pb4 0.00246 0.00489 0.00587
Pb5 0.00498 0.00402 -0.00488
Pb6 -0.00675 -0.00351 0.01085

Si2 moved by -0.00004 -0.00464 0.01427; energy -130441.205989
O1 0.00132 -0.00032 -0.00309
O2 -0.00089 -0.00172 -0.00228
O3 -0.00340 -0.00293 0.00450
O4 -0.00473 0.01235 -0.00176
O5 -0.09430 0.02204 0.12626
O6 -0.00063 0.00549 0.00564
O7 0.00114 0.00071 -0.00911
O8 -0.00176 -0.00087 -0.00147
O9 -0.00092 0.00148 -0.00583
O10 -0.00094 -0.00124 -0.00233
O11 0.00245 -0.12011 0.07110
O12 0.00386 0.00292 0.00269
O13 -0.00021 0.00043 -0.00164
O14 -0.00036 0.00007 0.00251
O15 0.03708 -0.07381 0.40418
O16 -0.00642 -0.00534 0.00627
O17 -0.00479 0.00025 0.01486
O18 0.00135 -0.00020 -0.00208
O19 0.03434 0.00125 0.06412
O20 -0.00001 0.00218 0.00237
O21 -0.00152 0.00182 -0.00862
O22 -0.00228 -0.00049 -0.00258
O23 0.00474 0.00592 -0.01433
O24 0.00022 -0.00031 -0.00185
O25 0.00071 -0.00233 0.01126
O26 -0.00099 0.00306 0.00251
O27 -0.01243 -0.00072 0.00314
O28 0.00058 0.00044 0.00360
O29 -0.00027 -0.00096 -0.00024
O30 0.00260 -0.00395 -0.00703
O31 0.00002 0.00160 0.00349
O32 0.00048 -0.00280 -0.00326
O33 0.00095 -0.00066 -0.00468
O34 -0.00067 0.00268 -0.00401
O35 0.00100 0.00078 -0.00308
O36 0.00300 0.00385 0.00392
Si1 0.01375 0.00412 -0.01759
Si2 0.00490 0.19845 -0.68043
Si3 0.02964 -0.02381 -0.01929
Si4 -0.00435 0.00313 -0.01260
Si5 -0.00157 0.00093 0.00407
Si6 0.00149 0.00120 0.00212
Si7 0.00249 -0.00108 0.01123
Si8 -0.00290 0.00091 0.00625
Si9 0.00084 0.00060 0.00521
Si10 0.00103 0.00109 0.00863
Si11 -0.00208 -0.00364 -0.00567
Si12 -0.00078 -0.00458 -0.00549
Sr1 -0.00307 -0.01122 0.00748
Sr2 0.00370 0.02195 0.01337
Sr3 0.00056 -0.00221 0.00174
Sr4 0.00046 0.00118 0.00073
Cd1 -0.01422 0.00091 0.00948
Cd2 0.00105 -0.00339 0.00059
Pb1 0.00014 -0.00030 0.00120
Pb2 0.03143 -0.00439 -0.01883
Pb3 0.00240 -0.00881 -0.01084
Pb4 0.00759 -0.00241 0.01588
Pb5 -0.00183 0.00368 -0.00134
Pb6 -0.02892 -0.02281 0.03097

Si2 moved by 0.00004 0.00464 -0.01427; energy -130441.206167
O1 -0.00010 -0.00025 0.00081
O2 -0.00160 0.00207 0.00364
O3 0.00401 0.00225 -0.00671
O4 0.00443 -0.01108 0.00148
O5 0.09728 -0.02433 -0.12620
O6 0.00001 -0.00463 -0.00461
O7 -0.00060 -0.00166 0.00927
O8 0.00046 0.00159 0.00235
O9 0.00212 -0.00188 0.00460
O10 -0.00008 -0.00020 0.00284
O11 -0.00341 0.12264 -0.07127
O12 -0.00521 -0.00293 -0.00356
O13 0.00001 0.00113 0.00195
O14 -0.00048 -0.00006 -0.00224
O15 -0.03213 0.06578 -0.36384
O16 0.00717 0.00596 -0.00596
O17 0.00466 0.00020 -0.01546
O18 0.00010 0.00160 0.00231
O19 -0.03312 -0.00165 -0.06486
O20 -0.00114 -0.00222 0.00018
O21 0.00202 -0.00263 0.00722
O22 0.00207 -0.00016 0.00238
O23 -0.00474 -0.00551 0.01406
O24 -0.00102 0.00203 0.00348
O25 0.00076 0.00175 -0.01101
O26 0.00100 -0.00243 -0.00224
O27 0.01310 0.00014 -0.00335
O28 -0.00075 -0.00054 -0.00224
O29 -0.00056 -0.00121 0.00236
O30 -0.00321 0.00287 0.00774
O31 0.00058 -0.00153 -0.00120
O32 -0.00151 0.00305 0.00405
O33 -0.00116 -0.00049 0.00440
O34 0.00080 -0.00305 0.00402
O35 0.00001 -0.00017 0.00319
O36 -0.00125 -0.00132 -0.00554
Si1 -0.01267 -0.00082 0.01576
Si2 -0.01042 -0.19377 0.63913
Si3 -0.03199 0.02324 0.02237
Si4 0.00514 -0.00313 0.01307
Si5 0.00127 -0.00314 -0.00558
Si6 -0.00060 -0.00331 -0.00445
Si7 -0.00027 0.00359 -0.00991
Si8 0.00307 -0.00132 -0.00209
Si9 -0.00234 0.00012 -0.00372
Si10 0.00137 0.00286 -0.00979
Si11 0.00257 0.00186 0.00405
Si12 -0.00083 0.00433 0.00070
Sr1 0.00323 0.01109 -0.00702
Sr2 -0.00324 -0.02153 -0.01316
Sr3 -0.00111 0.00199 -0.00274
Sr4 0.00042 -0.00111 -0.00028
Cd1 0.01227 0.00034 -0.00942
Cd2 0.00018 0.00197 -0.00016
Pb1 -0.00015 0.00003 -0.00323
Pb2 -0.03312 0.00612 0.01933
Pb3 -0.00151 0.00722 0.00981
Pb4 -0.00712 0.00237 -0.01437
Pb5 0.00080 -0.00484 0.00042
Pb6 0.02658 0.02275 -0.03067

Si3 moved by 0.01500 0.00000 0.00000; energy -130441.207357
O1 -0.00085 -0.00030 -0.00149
O2 -0.00045 0.00032 0.00116
O3 -0.01084 -0.01426 -0.00253
O4 0.05597 0.00002 0.00030
O5 -0.01127 0.01313 0.00019
O6 0.00137 0.00351 0.00146
O7 -0.00064 0.00070 0.00418
O8 -0.00068 0.00060 0.00021
O9 0.00001 -0.00053 -0.00059
O10 0.00018 -0.00102 0.00095
O11 0.19158 -0.08762 -0.05994
O12 -0.01570 -0.00016 -0.00003
O13 0.00053 0.00200 0.00100
O14 0.00067 0.00344 -0.00068
O15 -0.00166 0.01652 -0.01367
O16 -0.00831 0.00058 0.00016
O17 0.05871 0.00041 -0.00550
O18 0.00136 0.00107 -0.00022
O19 0.03195 0.00063 -0.00009
O20 -0.00632 -0.00057 0.00132
O21 0.00195 -0.00040 0.00047
O22 -0.00092 -0.00053 -0.00050
O23 0.00134 0.00020 -0.00140
O24 -0.00123 0.00080 0.00081
O25 -0.00229 -0.01589 0.01474
O26 0.00175 -0.00237 -0.00089
O27 0.17231 0.07409 0.05520
O28 -0.01472 0.00444 0.00383
O29 -0.00111 -0.00046 0.00042
O30 0.00166 -0.00069 0.00095
O31 0.00049 -0.00380 0.00232
O32 0.00010 -0.00037 0.00024
O33 -0.00175 -0.00159 -0.00488
O34 0.00289 -0.00019 0.00014
O35 -0.00318 -0.00010 -0.00006
O36 -0.01409 -0.00510 -0.00363
Si1 0.00048 0.08000 -0.00765
Si2 0.00423 -0.07932 0.00786
Si3 -0.51643 0.01450 0.01235
Si4 0.03648 0.00071 -0.00013
Si5 -0.00004 -0.00081 -0.00083
Si6 -0.00003 -0.00155 -0.00222
Si7 0.00139 0.00057 -0.00184
Si8 0.00041 0.00009 0.00539
Si9 0.00071 0.00027 0.00105
Si10 -0.00003 0.00185 -0.00127
Si11 0.00523 -0.01430 -0.00178
Si12 0.00465 0.01524 -0.00177
Sr1 0.01234 0.01351 -0.02162
Sr2 0.00324 -0.00103 0.01631
Sr3 0.01258 -0.01376 0.02071
Sr4 0.00198 0.00173 0.00091
Cd1 0.00806 0.00064 -0.00072
Cd2 -0.00180 -0.00173 0.00034
Pb1 0.00115 0.00017 -0.00057
Pb2 0.01164 0.00115 0.00027
Pb3 -0.00365 -0.00341 -0.00052
Pb4 -0.00560 -0.00021 0.00066
Pb5 0.00167 -0.00016 -0.01886
Pb6 -0.00738 -0.00057 0.00003

Si3 moved by -0.01500 0.00000 0.00000; energy -130441.207402
O1 0.00209 -0.00027 -0.00082
O2 -0.00203 -0.00001 0.00018
O3 0.01142 0.01339 0.00037
O4 -0.05620 -0.00201 0.00145
O5 0.01272 -0.01401 -0.00141
O6 -0.00210 -0.00268 -0.00048
O7 0.00123 -0.00159 -0.00411
O8 -0.00066 0.00008 0.00068
O9 0.00120 0.00017 -0.00069
O10 -0.00118 -0.00042 -0.00044
O11 -0.17890 0.07394 0.05262
O12 0.01436 0.00021 -0.00067
O13 -0.00077 -0.00046 -0.00070
O14 -0.00156 -0.00348 0.00100
O15 0.00144 -0.01768 0.01338
O16 0.00907 0.00019 0.00004
O17 -0.05874 -0.00053 0.00096
O18 0.00008 0.00034 0.00045
O19 -0.03200 -0.00108 -0.00185
O20 0.00516 0.00041 0.00122
O21 -0.00141 -0.00040 -0.00194
O22 0.00072 -0.00012 0.00030
O23 -0.00147 0.00023 0.00110
O24 0.00046 0.00090 0.00082
O25 0.00371 0.01532 -0.01461
O26 -0.00162 0.00298 0.00112
O27 -0.18328 -0.08567 -0.06169
O28 0.01473 -0.00468 -0.00256
O29 0.00026 -0.00169 0.00170
O30 -0.00229 -0.00038 -0.00024
O31 0.00017 0.00381 0.00003
O32 -0.00109 0.00062 0.00055
O33 0.00151 0.00046 0.00462
O34 -0.00277 -0.00012 -0.00017
O35 0.00418 0.00072 0.00020
O36 0.01563 0.00744 0.00192
Si1 0.00026 -0.07687 0.00567
Si2 -0.00177 0.08063 -0.00496
Si3 0.51240 0.01187 0.00605
Si4 -0.03562 -0.00099 0.00050
Si5 -0.00030 -0.00138 -0.00069
Si6 0.00094 -0.00053 -0.00009
Si7 0.00079 0.00188 0.00327
Si8 -0.00017 -0.00055 -0.00125
Si9 -0.00220 0.00043 0.00041
Si10 0.00243 0.00205 0.00015
Si11 -0.00459 0.01290 0.00017
Si12 -0.00639 -0.01507 -0.00304
Sr1 -0.01219 -0.01368 0.02170
Sr2 -0.00291 0.00127 -0.01598
Sr3 -0.01314 0.01362 -0.02211
Sr4 -0.00111 -0.00165 -0.00054
Cd1 -0.01026 0.00058 0.00076
Cd2 0.00302 0.00023 0.00007
Pb1 -0.00115 -0.00042 -0.00141
Pb2 -0.01347 0.00056 0.00031
Pb3 0.00455 0.00147 -0.00050
Pb4 0.00619 0.00016 0.00103
Pb5 -0.00249 -0.00106 0.01815
Pb6 0.00518 0.00066 0.00006

Si3 moved by -0.00264 0.01477 -0.00001; energy -130441.205960
O1 0.00064 -0.00052 -0.00191
O2 -0.00088 -0.00174 0.00066
O3 -0.00601 -0.00765 -0.00343
O4 -0.00962 0.30678 -0.17983
O5 0.00910 -0.01576 -0.00217
O6 0.00340 -0.00600 -0.00673
O7 0.00079 0.00172 -0.00257
O8 -0.00095 -0.00179 -0.00004
O9 0.00105 0.00152 0.00013
O10 -0.00102 -0.00190 0.00220
O11 -0.11492 0.12126 0.03904
O12 0.00204 0.00783 -0.00118
O13 0.00025 0.00188 0.00084
O14 0.00770 -0.00579 0.00047
O15 0.00502 -0.01585 0.01373
O16 0.00306 0.00364 0.00315
O17 -0.00789 0.06758 0.03748
O18 0.00113 -0.00061 0.00209
O19 -0.00274 -0.02186 -0.00248
O20 0.00026 -0.00145 -0.00128
O21 0.00225 -0.00183 -0.00205
O22 0.00063 -0.00034 0.00041
O23 -0.00273 0.00008 -0.00045
O24 -0.00046 -0.00134 -0.00013
O25 -0.00419 -0.00734 0.01217
O26 -0.00510 -0.00434 -0.00549
O27 0.05535 0.10076 0.02521
O28 0.00769 0.00770 0.00061
O29 -0.00051 0.00112 0.00127
O30 -0.00067 0.00037 0.00158
O31 -0.00803 -0.00438 0.00129
O32 -0.00106 0.00031 0.00018
O33 -0.00049 0.00245 -0.00192
O34 -0.00050 0.00549 0.00673
O35 0.00103 0.00012 0.00243
O36 -0.00174 0.01148 0.00043
Si1 0.03439 0.05640 -0.00165
Si2 -0.03742 0.08358 -0.00175
Si3 0.08615 -0.70157 0.08456
Si4 -0.00622 -0.01761 -0.00877
Si5 0.00056 0.00211 -0.00086
Si6 -0.00062 0.00251 -0.00149
Si7 0.00070 -0.00001 0.00193
Si8 0.00104 -0.00257 0.00238
Si9 -0.00123 -0.00175 -0.00193
Si10 0.00130 0.00229 -0.00539
Si11 -0.01172 0.00476 0.00531
Si12 0.01123 0.00042 0.00298
Sr1 0.01228 -0.01796 -0.00365
Sr2 -0.00113 -0.00557 -0.01095
Sr3 -0.01685 -0.01407 -0.01214
Sr4 0.00072 0.00653 -0.00116
Cd1 -0.00198 0.00126 0.00513
Cd2 0.00042 0.00053 0.00997
Pb1 0.00040 0.00095 0.00036
Pb2 -0.00104 0.00703 -0.00187
Pb3 0.00057 0.05489 0.00161
Pb4 0.00123 -0.00250 0.00826
Pb5 -0.00389 -0.00995 -0.00564
Pb6 -0.00071 0.00871 -0.00566

Si3 moved by 0.00264 -0.01477 0.00001; energy -130441.206024
O1 0.00060 -0.00005 -0.00041
O2 -0.00161 0.00205 0.00068
O3 0.00668 0.00682 0.00128
O4 0.01026 -0.28302 0.16103
O5 -0.00777 0.01485 0.00095
O6 -0.00401 0.00680 0.00772
O7 -0.00021 -0.00264 0.00260
O8 -0.00037 0.00248 0.00093
O9 0.00015 -0.00191 -0.00142
O10 0.00002 0.00047 -0.00170
O11 0.12534 -0.12932 -0.04460
O12 -0.00337 -0.00781 0.00036
O13 -0.00045 -0.00031 -0.00056
O14 -0.00850 0.00580 -0.00016
O15 -0.00538 0.01469 -0.01405
O16 -0.00228 -0.00305 -0.00288
O17 0.00794 -0.06797 -0.04167
O18 0.00031 0.00203 -0.00187
O19 0.00275 0.02128 0.00056
O20 -0.00140 0.00143 0.00382
O21 -0.00173 0.00102 0.00057
O22 -0.00083 -0.00030 -0.00060
O23 0.00264 0.00035 0.00013
O24 -0.00032 0.00305 0.00176
O25 0.00572 0.00668 -0.01202
O26 0.00508 0.00495 0.00575
O27 -0.05777 -0.10228 -0.02690
O28 -0.00776 -0.00771 0.00074
O29 -0.00034 -0.00328 0.00084
O30 0.00007 -0.00147 -0.00089
O31 0.00862 0.00448 0.00104
O32 0.00004 -0.00004 0.00059
O33 0.00026 -0.00360 0.00163
O34 0.00062 -0.00583 -0.00673
O35 -0.00002 0.00051 -0.00232
O36 0.00351 -0.00892 -0.00206
Si1 -0.03430 -0.05319 -0.00028
Si2 0.04069 -0.08259 0.00458
Si3 -0.09769 0.68660 -0.05293
Si4 0.00701 0.01756 0.00915
Si5 -0.00089 -0.00432 -0.00064
Si6 0.00153 -0.00462 -0.00082
Si7 0.00150 0.00248 -0.00046
Si8 -0.00082 0.00213 0.00178
Si9 -0.00026 0.00247 0.00342
Si10 0.00111 0.00163 0.00428
Si11 0.01209 -0.00650 -0.00688
Si12 -0.01277 -0.00072 -0.00778
Sr1 -0.01223 0.01764 0.00415
Sr2 0.00155 0.00595 0.01110
Sr3 0.01633 0.01372 0.01105
Sr4 0.00013 -0.00649 0.00152
Cd1 -0.00021 0.00004 -0.00508
Cd2 0.00082 -0.00195 -0.00939
Pb1 -0.00041 -0.00122 -0.00237
Pb2 -0.00075 -0.00523 0.00246
Pb3 0.00039 -0.05626 -0.00286
Pb4 -0.00064 0.00247 -0.00660
Pb5 0.00294 0.00885 0.00466
Pb6 -0.00153 -0.00866 0.00582

Si3 moved by -0.00004 -0.00464 0.01427; energy -130441.204864
O1 0.00070 -0.00014 -0.00245
O2 -0.00133 -0.00014 -0.00317
O3 -0.00072 -0.00236 0.00071
O4 -0.00084 -0.23306 0.21503
O5 0.00443 0.00214 0.00059
O6 -0.00016 -0.00314 0.01057
O7 0.00101 -0.00229 -0.00401
O8 -0.00015 -0.00062 -0.00435
O9 0.00062 0.00223 -0.00381
O10 -0.00028 0.00225 -0.00523
O11 -0.02448 -0.00696 0.06174
O12 -0.00061 -0.00107 0.00494
O13 0.00263 -0.00156 -0.00932
O14 -0.00815 0.00372 0.00512
O15 -0.00379 0.00410 0.00881
O16 0.00163 0.00142 0.00654
O17 0.00642 0.02437 0.41497
O18 0.00008 0.00362 -0.00584
O19 -0.00228 -0.00200 0.00200
O20 -0.00028 -0.00132 0.00465
O21 0.00053 -0.00161 -0.00385
O22 0.00309 -0.00066 -0.00754
O23 -0.00111 0.00010 -0.00288
O24 -0.00097 0.00041 -0.00377
O25 0.00373 0.00247 0.00955
O26 0.00019 -0.00435 0.01064
O27 0.02560 -0.00369 0.06455
O28 0.00333 -0.00446 0.00816
O29 0.00060 0.00306 -0.00441
O30 -0.00158 0.00471 -0.01109
O31 0.00786 0.00421 0.00596
O32 -0.00363 -0.00144 -0.00859
O33 -0.00108 -0.00240 -0.00393
O34 0.00009 0.00134 -0.01268
O35 0.00084 0.00240 -0.00744
O36 -0.00162 -0.00323 0.00645
Si1 -0.00345 0.00280 -0.01647
Si2 0.00845 -0.00306 -0.01311
Si3 0.00316 0.26768 -0.81122
Si4 -0.00013 -0.00116 -0.01034
Si5 -0.00137 -0.00314 0.00840
Si6 0.00144 -0.00245 0.00954
Si7 0.00065 0.00004 0.00529
Si8 0.00140 -0.00321 0.00635
Si9 -0.00216 -0.00343 0.01156
Si10 0.00174 -0.00374 0.01534
Si11 0.00318 0.00459 -0.01359
Si12 -0.00470 0.00452 -0.01448
Sr1 -0.02485 -0.00250 0.01886
Sr2 0.02098 -0.00810 0.01431
Sr3 0.02469 -0.00210 0.01827
Sr4 0.00059 -0.00285 0.00379
Cd1 -0.00179 0.00187 0.00160
Cd2 0.00199 0.02176 0.00919
Pb1 0.00023 0.00418 0.00165
Pb2 -0.00352 -0.00271 -0.00485
Pb3 -0.00031 -0.03847 -0.01232
Pb4 0.00067 0.00563 0.00736
Pb5 -0.03676 -0.01549 0.02779
Pb6 -0.00043 -0.00667 0.00046

Si3 moved by 0.00004 0.00464 -0.01427; energy -130441.204896
O1 0.00055 -0.00042 0.00015
O2 -0.00117 0.00044 0.00451
O3 0.00134 0.00156 -0.00288
O4 0.00057 0.25761 -0.22727
O5 -0.00302 -0.00294 -0.00183
O6 -0.00050 0.00405 -0.00955
O7 -0.00045 0.00141 0.00407
O8 -0.00117 0.00132 0.00525
O9 0.00058 -0.00260 0.00254
O10 -0.00075 -0.00375 0.00575
O11 0.02258 0.00594 -0.06180
O12 -0.00073 0.00109 -0.00582
O13 -0.00290 0.00307 0.00968
O14 0.00730 -0.00372 -0.00488
O15 0.00348 -0.00524 -0.00898
O16 -0.00084 -0.00082 -0.00624
O17 -0.00677 -0.01737 -0.37871
O18 0.00138 -0.00227 0.00608
O19 0.00220 0.00132 -0.00392
O20 -0.00088 0.00130 -0.00211
O21 0.00000 0.00082 0.00241
O22 -0.00328 -0.00001 0.00733
O23 0.00100 0.00034 0.00260
O24 0.00018 0.00128 0.00540
O25 -0.00223 -0.00305 -0.00931
O26 -0.00014 0.00501 -0.01038
O27 -0.02357 0.00424 -0.06365
O28 -0.00351 0.00437 -0.00677
O29 -0.00144 -0.00519 0.00653
O30 0.00098 -0.00580 0.01181
O31 -0.00725 -0.00416 -0.00371
O32 0.00265 0.00167 0.00941
O33 0.00087 0.00130 0.00366
O34 0.00003 -0.00167 0.01285
O35 0.00016 -0.00180 0.00757
O36 0.00334 0.00573 -0.00805
Si1 0.00445 0.00072 0.01446
Si2 -0.00628 0.00479 0.01596
Si3 -0.00503 -0.30092 0.78709
Si4 0.00099 0.00120 0.01079
Si5 0.00106 0.00099 -0.00993
Si6 -0.00054 0.00040 -0.01187
Si7 0.00155 0.00240 -0.00386
Si8 -0.00119 0.00272 -0.00222
Si9 0.00066 0.00414 -0.01010
Si10 0.00066 0.00780 -0.01653
Si11 -0.00263 -0.00642 0.01202
Si12 0.00305 -0.00480 0.00972
Sr1 0.02544 0.00235 -0.01861
Sr2 -0.02037 0.00841 -0.01400
Sr3 -0.02569 0.00197 -0.01948
Sr4 0.00028 0.00292 -0.00337
Cd1 -0.00042 -0.00062 -0.00150
Cd2 -0.00078 -0.02320 -0.00875
Pb1 -0.00024 -0.00442 -0.00367
Pb2 0.00168 0.00447 0.00542
Pb3 0.00119 0.03686 0.01132
Pb4 -0.00009 -0.00581 -0.00576
Pb5 0.03542 0.01435 -0.02839
Pb6 -0.00178 0.00667 -0.00042

Si4 moved by 0.01500 0.00000 0.00000; energy -130441.207468
O1 0.00133 0.00010 -0.00074
O2 -0.00290 -0.00006 0.00038
O3 0.00270 0.00237 -0.00014
O4 -0.00998 0.00019 -0.00025
O5 0.00180 -0.00306 -0.00139
O6 -0.01192 -0.01377 -0.00216
O7 0.00065 -0.00099 -0.00046
O8 0.00066 -0.00018 0.00035
O9 0.00104 -0.00053 -0.00009
O10 -0.00164 -0.00169 -0.00027
O11 -0.01481 -0.00729 -0.00310
O12 0.05845 -0.00030 0.00068
O13 -0.00126 -0.00020 -0.00310
O14 -0.00375 -0.01650 0.01213
O15 -0.00047 -0.00441 0.00178
O16 0.05308 0.00756 -0.00775
O17 -0.01383 0.00012 0.00028
O18 0.00014 0.00065 -0.00040
O19 -0.00584 -0.00093 -0.00104
O20 0.03141 0.00026 0.00108
O21 -0.00096 -0.00011 -0.00096
O22 0.00274 -0.00079 0.00059
O23 0.00010 0.00075 -0.00028
O24 0.00049 0.00110 0.00121
O25 0.00197 0.00322 -0.00010
O26 -0.01271 0.01405 0.00137
O27 -0.01384 0.00510 0.00224
O28 0.18445 0.09071 0.05426
O29 0.00083 -0.00010 -0.00006
O30 -0.00629 -0.00064 -0.00214
O31 -0.00219 0.01654 -0.01079
O32 -0.00158 0.00093 0.00424
O33 0.00072 0.00025 0.00004
O34 -0.00108 0.00009 -0.00066
O35 0.00246 0.00025 -0.00003
O36 0.16887 -0.07019 -0.05218
Si1 0.00504 -0.01137 -0.00194
Si2 0.00711 0.01616 0.00167
Si3 0.03481 -0.00037 0.00105
Si4 -0.50312 -0.02434 0.00459
Si5 0.00084 -0.00097 -0.00291
Si6 0.00079 0.00000 0.00176
Si7 0.00153 0.00144 0.00100
Si8 -0.00047 -0.00162 0.00159
Si9 -0.00261 0.00098 0.00075
Si10 0.00276 0.00249 0.00196
Si11 0.00058 0.07530 -0.00461
Si12 -0.00002 -0.07852 0.00303
Sr1 0.00447 -0.00161 0.01798
Sr2 0.01236 0.01361 -0.02153
Sr3 0.00429 0.00135 -0.01775
Sr4 -0.00422 -0.00025 0.00015
Cd1 -0.00359 0.00016 0.00051
Cd2 0.00925 -0.00059 -0.00082
Pb1 -0.00550 -0.00055 -0.00202
Pb2 -0.00501 -0.00079 0.00051
Pb3 0.01422 -0.00011 -0.00001
Pb4 0.00147 -0.00004 0.00120
Pb5 0.01523 -0.01459 0.02062
Pb6 0.00100 0.00176 0.00076

Si4 moved by -0.01500 0.00000 0.00000; energy -130441.207459
O1 -0.00009 -0.00067 -0.00156
O2 0.00040 0.00037 0.00096
O3 -0.00191 -0.00304 -0.00202
O4 0.00975 0.00085 0.00006
O5 -0.00062 0.00233 0.00016
O6 0.01141 0.01481 0.00316
O7 -0.00011 0.00008 0.00049
O8 -0.00196 0.00086 0.00054
O9 0.00016 0.00015 -0.00119
O10 0.00062 0.00024 0.00078
O11 0.01462 0.00514 0.00201
O12 -0.05980 0.00098 0.00265
O13 0.00106 0.00173 0.00338
O14 0.00294 0.01647 -0.01184
O15 0.00016 0.00326 -0.00213
O16 -0.05208 -0.00379 0.00605
O17 0.01374 0.00032 -0.00110
O18 0.00131 0.00075 0.00063
O19 0.00579 0.00049 -0.00091
O20 -0.03255 -0.00042 0.00146
O21 0.00147 -0.00070 -0.00050
O22 -0.00292 0.00013 -0.00076
O23 -0.00018 -0.00032 -0.00001
O24 -0.00129 0.00060 0.00043
O25 -0.00046 -0.00376 0.00018
O26 0.01257 -0.01328 -0.00114
O27 0.01443 -0.00560 -0.00237
O28 -0.17229 -0.07950 -0.04711
O29 -0.00166 -0.00204 0.00216
O30 0.00568 -0.00042 0.00282
O31 0.00275 -0.01652 0.01309
O32 0.00054 -0.00068 -0.00347
O33 -0.00091 -0.00138 -0.00032
O34 0.00120 -0.00042 0.00068
O35 -0.00145 0.00039 0.00013
O36 -0.17911 0.08350 0.05656
Si1 -0.00433 0.01431 0.00021
Si2 -0.00465 -0.01499 0.00149
Si3 -0.03729 0.00018 0.00219
Si4 0.50338 -0.00240 -0.01883
Si5 -0.00115 -0.00120 0.00141
Si6 0.00011 -0.00209 -0.00406
Si7 0.00067 0.00103 0.00044
Si8 0.00068 0.00115 0.00255
Si9 0.00111 -0.00025 0.00074
Si10 -0.00035 0.00145 -0.00309
Si11 0.00007 -0.07688 0.00323
Si12 -0.00173 0.07851 -0.00760
Sr1 -0.00425 0.00144 -0.01779
Sr2 -0.01195 -0.01337 0.02197
Sr3 -0.00492 -0.00151 0.01648
Sr4 0.00508 0.00028 0.00023
Cd1 0.00140 0.00120 -0.00040
Cd2 -0.00801 -0.00079 0.00128
Pb1 0.00549 0.00028 -0.00005
Pb2 0.00318 0.00275 0.00014
Pb3 -0.01330 -0.00158 -0.00093
Pb4 -0.00089 -0.00004 0.00038
Pb5 -0.01630 0.01338 -0.02126
Pb6 -0.00320 -0.00173 -0.00067

Si4 moved by -0.00264 0.01477 -0.00001; energy -130441.206080
O1 0.00091 -0.00178 -0.00133
O2 -0.00084 -0.00038 0.00037
O3 0.00433 -0.00539 -0.00613
O4 0.00139 0.00436 0.00201
O5 -0.00468 -0.00543 -0.00586
O6 -0.00688 -0.00748 -0.00391
O7 -0.00023 -0.00003 -0.00013
O8 -0.00281 0.00007 -0.00002
O9 0.00046 -0.00080 0.00121
O10 -0.00006 0.00070 0.00115
O11 -0.00305 0.00881 0.00055
O12 -0.01196 0.07053 0.04856
O13 0.00004 0.00633 0.00111
O14 -0.00589 -0.00744 0.00917
O15 -0.00912 -0.00553 0.00112
O16 0.00117 0.28166 -0.15901
O17 0.00423 0.00834 -0.00411
O18 0.00048 0.00186 0.00117
O19 0.00053 -0.00173 -0.00295
O20 -0.00405 -0.02116 -0.00044
O21 0.00095 -0.00244 -0.00120
O22 -0.00011 0.00419 0.00487
O23 -0.00103 -0.00157 0.00002
O24 0.00091 -0.00045 -0.00092
O25 0.00828 -0.00431 0.00315
O26 0.00907 -0.01512 -0.00238
O27 0.00715 0.00681 0.00038
O28 0.05689 0.10122 0.02430
O29 0.00003 -0.00122 0.00196
O30 0.00117 -0.00254 0.00320
O31 0.00671 -0.01517 0.01383
O32 0.00006 0.00207 -0.00219
O33 -0.00001 -0.00009 -0.00040
O34 0.00013 0.00022 0.00105
O35 0.00031 0.00210 0.00177
O36 -0.11833 0.12705 0.04416
Si1 -0.01110 0.00709 0.00291
Si2 0.01378 0.00213 0.00616
Si3 -0.00670 -0.01759 -0.00518
Si4 0.08321 -0.68171 0.04680
Si5 -0.00065 -0.00158 0.00028
Si6 0.00096 -0.00156 -0.00267
Si7 0.00153 0.00357 0.00074
Si8 -0.00051 0.00155 0.00242
Si9 -0.00122 0.00019 -0.00351
Si10 0.00110 -0.00013 -0.00381
Si11 0.03462 0.05041 0.00003
Si12 -0.03818 0.08413 -0.00383
Sr1 -0.00111 -0.00680 -0.01179
Sr2 0.01144 -0.01711 -0.00374
Sr3 -0.00070 -0.00755 -0.00651
Sr4 0.00055 0.00644 -0.00416
Cd1 -0.00106 0.00256 0.01043
Cd2 -0.00135 -0.00040 0.00592
Pb1 0.00139 -0.00224 0.00616
Pb2 -0.00256 0.05588 0.00144
Pb3 -0.00027 0.00571 -0.00220
Pb4 0.00047 0.00049 0.00184
Pb5 -0.01917 -0.01817 -0.00955
Pb6 -0.00058 0.00847 -0.00225

Si4 moved by 0.00264 -0.01477 0.00001; energy -130441.206023
O1 0.00033 0.00120 -0.00098
O2 -0.00165 0.00070 0.00098
O3 -0.00365 0.00474 0.00395
O4 -0.00162 -0.00314 -0.00226
O5 0.00602 0.00471 0.00461
O6 0.00628 0.00848 0.00490
O7 0.00080 -0.00090 0.00018
O8 0.00148 0.00061 0.00093
O9 0.00074 0.00040 -0.00248
O10 -0.00094 -0.00213 -0.00063
O11 0.00262 -0.01118 -0.00171
O12 0.01040 -0.06951 -0.04573
O13 -0.00024 -0.00478 -0.00080
O14 0.00498 0.00753 -0.00892
O15 0.00888 0.00430 -0.00144
O16 -0.00218 -0.30308 0.17766
O17 -0.00436 -0.00788 0.00343
O18 0.00096 -0.00044 -0.00093
O19 -0.00060 0.00116 0.00099
O20 0.00284 0.02115 0.00297
O21 -0.00043 0.00163 -0.00026
O22 -0.00009 -0.00482 -0.00504
O23 0.00093 0.00199 -0.00031
O24 -0.00169 0.00216 0.00258
O25 -0.00685 0.00371 -0.00306
O26 -0.00909 0.01592 0.00259
O27 -0.00651 -0.00756 -0.00058
O28 -0.05392 -0.10048 -0.02158
O29 -0.00087 -0.00094 0.00016
O30 -0.00177 0.00145 -0.00248
O31 -0.00600 0.01519 -0.01152
O32 -0.00108 -0.00180 0.00299
O33 -0.00021 -0.00107 0.00014
O34 -0.00001 -0.00055 -0.00104
O35 0.00069 -0.00146 -0.00163
O36 0.10946 -0.11858 -0.04121
Si1 0.01207 -0.00382 -0.00468
Si2 -0.01155 -0.00049 -0.00302
Si3 0.00432 0.01718 0.00838
Si4 -0.07251 0.69533 -0.07477
Si5 0.00031 -0.00062 -0.00182
Si6 -0.00005 -0.00054 0.00033
Si7 0.00066 -0.00109 0.00069
Si8 0.00072 -0.00198 0.00171
Si9 -0.00028 0.00052 0.00496
Si10 0.00130 0.00404 0.00266
Si11 -0.03340 -0.05210 -0.00146
Si12 0.03564 -0.08376 -0.00063
Sr1 0.00124 0.00647 0.01218
Sr2 -0.01095 0.01749 0.00379
Sr3 0.00013 0.00728 0.00551
Sr4 0.00033 -0.00639 0.00449
Cd1 -0.00116 -0.00130 -0.01054
Cd2 0.00257 -0.00104 -0.00546
Pb1 -0.00140 0.00194 -0.00822
Pb2 0.00069 -0.05452 -0.00053
Pb3 0.00113 -0.00748 0.00124
Pb4 0.00012 -0.00056 -0.00022
Pb5 0.01806 0.01715 0.00863
Pb6 -0.00161 -0.00841 0.00235

Si4 moved by -0.00004 -0.00464 0.01427; energy -130441.204764
O1 0.00075 -0.00056 -0.00495
O2 -0.00168 -0.00014 -0.00088
O3 0.00124 -0.00547 0.00785
O4 0.00021 0.00192 0.00480
O5 0.00011 -0.00616 0.01050
O6 -0.00052 -0.00018 0.00279
O7 -0.00382 -0.00208 -0.01073
O8 -0.00104 -0.00002 -0.00237
O9 0.00047 0.00262 -0.00607
O10 -0.00137 0.00103 -0.00331
O11 -0.00401 -0.00527 0.00721
O12 -0.00161 0.01803 0.40510
O13 -0.00069 -0.00340 -0.00405
O14 0.00345 0.00319 0.00848
O15 0.00774 0.00402 0.00432
O16 -0.01389 -0.26206 0.23126
O17 -0.00086 -0.00103 0.00690
O18 0.00115 0.00275 -0.00360
O19 0.00025 -0.00183 0.00198
O20 -0.00317 -0.00067 0.00414
O21 -0.00134 -0.00080 -0.00590
O22 -0.00071 0.00120 -0.01088
O23 0.00144 -0.00026 -0.00571
O24 -0.00013 -0.00063 -0.00257
O25 -0.00630 0.00251 0.00432
O26 0.00312 0.00266 0.00144
O27 0.00479 -0.00434 0.00678
O28 0.02053 -0.00322 0.06026
O29 -0.00031 0.00162 -0.00426
O30 -0.00289 0.00282 -0.00798
O31 -0.00378 0.00488 0.01017
O32 -0.00012 -0.00173 -0.00330
O33 0.00471 -0.00239 -0.01118
O34 0.00002 0.00063 -0.00588
O35 0.00053 0.00546 -0.01211
O36 -0.02364 -0.00194 0.06307
Si1 0.00222 0.00771 -0.01271
Si2 -0.00201 0.00580 -0.01068
Si3 -0.00189 -0.00349 -0.00968
Si4 0.01698 0.29393 -0.80954
Si5 0.00016 -0.00172 0.00369
Si6 0.00115 -0.00233 0.00391
Si7 0.00034 -0.00054 0.01089
Si8 0.00058 -0.00181 0.01253
Si9 -0.00057 -0.00448 0.01577
Si10 0.00109 -0.00048 0.01024
Si11 -0.00458 -0.00394 -0.01409
Si12 0.00705 -0.00508 -0.01653
Sr1 0.02439 -0.01058 0.01757
Sr2 -0.02313 -0.00232 0.01824
Sr3 -0.02453 -0.01033 0.01677
Sr4 0.00051 -0.00516 0.00101
Cd1 -0.00045 0.02738 0.01292
Cd2 0.00025 0.00074 0.00096
Pb1 -0.00024 0.00480 0.00484
Pb2 -0.00033 -0.03543 -0.01095
Pb3 -0.00144 -0.00337 -0.00505
Pb4 0.00063 0.00324 0.00392
Pb5 0.02631 0.00103 0.01618
Pb6 -0.00110 -0.00470 0.00419

Si4 moved by 0.00004 0.00464 -0.01427; energy -130441.204675
O1 0.00049 0.00001 0.00264
O2 -0.00081 0.00043 0.00220
O3 -0.00050 0.00474 -0.01003
O4 -0.00045 -0.00072 -0.00506
O5 0.00115 0.00538 -0.01174
O6 -0.00003 0.00115 -0.00179
O7 0.00434 0.00120 0.01071
O8 -0.00028 0.00069 0.00324
O9 0.00076 -0.00294 0.00479
O10 0.00036 -0.00248 0.00382
O11 0.00362 0.00296 -0.00839
O12 0.00036 -0.02529 -0.44436
O13 0.00047 0.00490 0.00434
O14 -0.00433 -0.00321 -0.00832
O15 -0.00801 -0.00520 -0.00457
O16 0.01380 0.23901 -0.21871
O17 0.00070 0.00146 -0.00750
O18 0.00029 -0.00135 0.00383
O19 -0.00030 0.00126 -0.00392
O20 0.00204 0.00074 -0.00163
O21 0.00188 -0.00001 0.00444
O22 0.00050 -0.00185 0.01057
O23 -0.00156 0.00068 0.00541
O24 -0.00066 0.00231 0.00418
O25 0.00778 -0.00307 -0.00413
O26 -0.00322 -0.00197 -0.00120
O27 -0.00404 0.00369 -0.00701
O28 -0.02222 0.00182 -0.06004
O29 -0.00055 -0.00371 0.00636
O30 0.00226 -0.00386 0.00866
O31 0.00443 -0.00488 -0.00800
O32 -0.00089 0.00196 0.00408
O33 -0.00487 0.00128 0.01085
O34 0.00010 -0.00093 0.00589
O35 0.00048 -0.00483 0.01227
O36 0.02670 0.00325 -0.06579
Si1 -0.00144 -0.00436 0.01091
Si2 0.00438 -0.00418 0.01377
Si3 -0.00056 0.00299 0.01278
Si4 -0.01504 -0.26010 0.83841
Si5 -0.00050 -0.00044 -0.00519
Si6 -0.00024 0.00027 -0.00620
Si7 0.00184 0.00295 -0.00943
Si8 -0.00034 0.00130 -0.00837
Si9 -0.00093 0.00508 -0.01427
Si10 0.00132 0.00440 -0.01135
Si11 0.00492 0.00195 0.01276
Si12 -0.00851 0.00468 0.01200
Sr1 -0.02449 0.01031 -0.01736
Sr2 0.02309 0.00252 -0.01792
Sr3 0.02422 0.01007 -0.01801
Sr4 0.00035 0.00528 -0.00060
Cd1 -0.00175 -0.02608 -0.01285
Cd2 0.00098 -0.00213 -0.00055
Pb1 0.00023 -0.00495 -0.00684
Pb2 -0.00149 0.03704 0.01157
Pb3 0.00236 0.00163 0.00411
Pb4 -0.00004 -0.00331 -0.00229
Pb5 -0.02697 -0.00222 -0.01700
Pb6 -0.00111 0.00474 -0.00416

Si5 moved by 0.01500 0.00000 0.00000; energy -130441.205700
O1 0.00190 -0.00506 0.00023
O2 0.22210 -0.07683 -0.06378
O3 -0.00435 -0.00278 -0.00702
O4 0.00001 -0.00032 0.00071
O5 0.00673 0.00025 -0.00261
O6 -0.00260 -0.00022 -0.00053
O7 0.00695 -0.00094 0.00198
O8 -0.03059 0.00247 0.00039
O9 0.00375 0.00157 -0.00097
O10 0.05687 0.01229 0.00207
O11 0.00041 -0.00142 -0.00011
O12 -0.00067 -0.00105 -0.00080
O13 -0.01784 -0.00121 -0.02382
O14 -0.00403 0.00147 -0.00139
O15 0.00122 -0.00021 -0.00053
O16 -0.00063 0.00035 0.00000
O17 0.00108 0.00059 0.00074
O18 -0.00641 -0.02038 -0.00215
O19 -0.00137 0.00043 0.00052
O20 -0.00159 -0.00028 0.00219
O21 0.00300 0.00402 -0.00329
O22 -0.00640 0.00622 0.00284
O23 -0.00507 -0.00146 -0.00185
O24 0.26707 0.12603 0.14583
O25 -0.00084 -0.00137 -0.00308
O26 0.00242 -0.00130 0.00216
O27 -0.00074 -0.00108 -0.00001
O28 -0.00140 -0.00002 0.00023
O29 -0.00334 -0.00158 0.00135
O30 0.00113 -0.00347 -0.00524
O31 0.00250 0.00205 -0.00119
O32 0.06612 0.00196 -0.03612
O33 -0.00691 -0.00480 0.00099
O34 0.00154 0.00127 0.00074
O35 -0.00175 0.00514 -0.00029
O36 0.00102 0.00161 -0.00066
Si1 0.00621 0.00323 0.00147
Si2 -0.00172 0.00041 -0.00007
Si3 -0.00109 0.00051 0.00051
Si4 0.00141 -0.00029 0.00047
Si5 -0.73699 -0.10181 -0.04156
Si6 0.11222 0.01822 0.02239
Si7 -0.00830 -0.00039 -0.00033
Si8 0.00468 0.00352 -0.00009
Si9 0.00271 -0.00918 0.00194
Si10 -0.00107 0.03466 0.00390
Si11 0.00379 -0.00051 0.00029
Si12 -0.00226 0.00008 -0.00092
Sr1 -0.00424 -0.00094 -0.00163
Sr2 -0.00387 -0.00424 -0.00341
Sr3 0.00402 0.00254 -0.00255
Sr4 0.02068 -0.00731 0.01473
Cd1 -0.00556 0.01875 0.01109
Cd2 -0.00691 -0.00224 0.01158
Pb1 0.05424 0.01224 -0.03201
Pb2 -0.00188 0.00127 0.00215
Pb3 -0.00234 0.00147 -0.00547
Pb4 0.01241 -0.01607 0.00281
Pb5 0.00450 0.00382 0.00524
Pb6 0.00014 0.00036 0.00199

Si5 moved by -0.01500 0.00000 0.00000; energy -130441.205665
O1 -0.00063 0.00451 -0.00256
O2 -0.24760 0.08785 0.07313
O3 0.00508 0.00206 0.00490
O4 -0.00025 0.00151 -0.00093
O5 -0.00544 -0.00101 0.00140
O6 0.00198 0.00108 0.00153
O7 -0.00640 0.00007 -0.00195
O8 0.02908 -0.00189 0.00046
O9 -0.00249 -0.00190 -0.00032
O10 -0.05755 -0.01155 -0.00177
O11 -0.00081 -0.00090 -0.00102
O12 -0.00066 0.00104 -0.00001
O13 0.01776 0.00275 0.02427
O14 0.00319 -0.00143 0.00165
O15 -0.00148 -0.00102 0.00024
O16 0.00143 0.00027 0.00028
O17 -0.00125 -0.00012 -0.00140
O18 0.00778 0.02199 0.00238
O19 0.00131 -0.00099 -0.00246
O20 0.00044 0.00025 0.00036
O21 -0.00248 -0.00481 0.00182
O22 0.00615 -0.00678 -0.00297
O23 0.00494 0.00185 0.00153
O24 -0.25138 -0.11192 -0.13110
O25 0.00229 0.00080 0.00325
O26 -0.00241 0.00195 -0.00195
O27 0.00147 0.00042 -0.00017
O28 0.00124 -0.00007 0.00113
O29 0.00249 -0.00049 0.00076
O30 -0.00186 0.00238 0.00586
O31 -0.00189 -0.00195 0.00350
O32 -0.06822 -0.00174 0.03980
O33 0.00670 0.00372 -0.00129
O34 -0.00152 -0.00164 -0.00072
O35 0.00277 -0.00443 0.00037
O36 0.00072 0.00089 -0.00098
Si1 -0.00537 0.00008 -0.00327
Si2 0.00405 0.00116 0.00318
Si3 -0.00135 -0.00100 0.00258
Si4 -0.00058 0.00033 -0.00003
Si5 0.74455 0.07386 0.01634
Si6 -0.11293 -0.02001 -0.02451
Si7 0.01048 0.00277 0.00180
Si8 -0.00447 -0.00403 0.00428
Si9 -0.00424 0.00968 -0.00042
Si10 0.00400 -0.03094 -0.00506
Si11 -0.00329 -0.00128 -0.00187
Si12 0.00063 -0.00032 -0.00386
Sr1 0.00433 0.00071 0.00201
Sr2 0.00419 0.00456 0.00358
Sr3 -0.00455 -0.00283 0.00153
Sr4 -0.01973 0.00739 -0.01414
Cd1 0.00337 -0.01754 -0.01110
Cd2 0.00826 0.00089 -0.01116
Pb1 -0.05357 -0.01205 0.02949
Pb2 0.00006 0.00050 -0.00155
Pb3 0.00327 -0.00322 0.00444
Pb4 -0.01178 0.01595 -0.00114
Pb5 -0.00546 -0.00507 -0.00622
Pb6 -0.00234 -0.00028 -0.00191

Si5 moved by -0.00264 0.01477 -0.00001; energy -130441.207248
O1 -0.00138 -0.00672 -0.00052
O2 -0.12117 0.10501 0.04496
O3 -0.00062 -0.00098 -0.00318
O4 -0.00117 0.00069 0.00295
O5 0.00126 -0.00114 -0.00535
O6 -0.00028 -0.00143 0.00124
O7 0.00170 -0.01063 -0.00098
O8 0.00708 0.00202 0.00163
O9 0.00328 -0.01086 -0.00250
O10 -0.00839 0.21513 -0.04537
O11 0.00009 -0.00389 -0.00025
O12 0.00049 -0.00239 0.00049
O13 0.00603 0.00906 0.01137
O14 -0.00169 0.00201 -0.00008
O15 0.00059 -0.00130 -0.00197
O16 0.00023 -0.00088 -0.00076
O17 0.00028 0.00127 -0.00011
O18 -0.02042 0.02463 0.00011
O19 0.00020 -0.00113 -0.00247
O20 0.00007 0.00023 0.00316
O21 0.00287 -0.00721 0.00254
O22 0.00590 0.00558 -0.00502
O23 -0.00063 -0.00270 0.00058
O24 0.06989 0.10703 0.05650
O25 0.00056 -0.00097 -0.00058
O26 -0.00025 0.00074 0.00158
O27 -0.00003 -0.00240 -0.00013
O28 -0.00044 0.00111 0.00071
O29 0.00054 -0.00608 -0.00013
O30 -0.01382 -0.01181 -0.02103
O31 0.00198 0.00214 0.00601
O32 -0.00966 0.06155 -0.01598
O33 -0.00120 -0.00453 -0.00020
O34 -0.01014 -0.02646 0.00398
O35 0.00842 -0.00225 0.00126
O36 0.00114 0.00150 0.00029
Si1 0.00079 0.00408 0.00097
Si2 -0.00058 0.00388 0.00492
Si3 -0.00097 0.00289 0.00067
Si4 0.00036 -0.00037 -0.00061
Si5 0.04855 -0.52631 -0.03184
Si6 -0.03248 -0.04185 -0.01432
Si7 0.00073 0.02194 -0.00321
Si8 0.00406 0.00787 0.00248
Si9 -0.01232 0.00808 0.00778
Si10 0.07576 0.06416 0.02003
Si11 0.00085 -0.00170 -0.00165
Si12 -0.00160 -0.00038 -0.00637
Sr1 -0.00690 0.01554 -0.01149
Sr2 -0.00410 0.00002 0.01561
Sr3 0.00170 0.00233 -0.00312
Sr4 -0.00405 -0.01074 0.00002
Cd1 0.00415 0.01141 0.00861
Cd2 -0.00164 0.00080 -0.01399
Pb1 0.01027 -0.00990 -0.01075
Pb2 -0.00055 0.00150 0.00219
Pb3 0.00279 -0.00551 -0.00333
Pb4 -0.00701 0.01811 0.00153
Pb5 0.00293 -0.00644 0.00216
Pb6 -0.00202 0.00669 0.00098

Si5 moved by 0.00264 -0.01477 0.00001; energy -130441.207148
O1 0.00253 0.00613 -0.00178
O2 0.11180 -0.10398 -0.04130
O3 0.00131 0.00030 0.00104
O4 0.00094 0.00049 -0.00319
O5 0.00005 0.00041 0.00411
O6 -0.00035 0.00232 -0.00023
O7 -0.00110 0.00964 0.00099
O8 -0.00851 -0.00135 -0.00076
O9 -0.00210 0.01049 0.00124
O10 0.00430 -0.24239 0.05197
O11 -0.00047 0.00156 -0.00091
O12 -0.00183 0.00237 -0.00135
O13 -0.00628 -0.00756 -0.01114
O14 0.00088 -0.00200 0.00037
O15 -0.00085 0.00007 0.00170
O16 0.00055 0.00149 0.00102
O17 -0.00044 -0.00083 -0.00059
O18 0.02204 -0.02332 0.00014
O19 -0.00024 0.00058 0.00053
O20 -0.00122 -0.00026 -0.00063
O21 -0.00226 0.00638 -0.00393
O22 -0.00617 -0.00631 0.00488
O23 0.00051 0.00317 -0.00086
O24 -0.06944 -0.10670 -0.05431
O25 0.00090 0.00036 0.00074
O26 0.00026 -0.00008 -0.00134
O27 0.00076 0.00174 -0.00007
O28 0.00027 -0.00122 0.00064
O29 -0.00142 0.00393 0.00224
O30 0.01331 0.01081 0.02183
O31 -0.00139 -0.00208 -0.00372
O32 0.00829 -0.06207 0.02010
O33 0.00094 0.00339 -0.00008
O34 0.01015 0.02597 -0.00395
O35 -0.00749 0.00287 -0.00118
O36 0.00060 0.00100 -0.00195
Si1 0.00005 -0.00078 -0.00275
Si2 0.00288 -0.00230 -0.00181
Si3 -0.00148 -0.00338 0.00246
Si4 0.00048 0.00044 0.00110
Si5 -0.03927 0.55249 0.01771
Si6 0.03361 0.03995 0.01209
Si7 0.00145 -0.01933 0.00458
Si8 -0.00372 -0.00834 0.00168
Si9 0.01093 -0.00738 -0.00633
Si10 -0.07380 -0.06107 -0.02102
Si11 -0.00035 -0.00009 0.00007
Si12 -0.00001 0.00013 0.00161
Sr1 0.00701 -0.01583 0.01197
Sr2 0.00451 0.00033 -0.01565
Sr3 -0.00223 -0.00256 0.00210
Sr4 0.00491 0.01087 0.00035
Cd1 -0.00625 -0.01014 -0.00843
Cd2 0.00284 -0.00235 0.01440
Pb1 -0.01052 0.00954 0.00886
Pb2 -0.00126 0.00026 -0.00159
Pb3 -0.00189 0.00378 0.00228
Pb4 0.00748 -0.01823 0.00012
Pb5 -0.00393 0.00536 -0.00306
Pb6 -0.00022 -0.00663 -0.00096

Si5 moved by -0.00004 -0.00464 0.01427; energy -130441.206345
O1 0.00324 0.00428 0.00258
O2 -0.03335 -0.00061 0.06163
O3 -0.00081 -0.00163 -0.00410
O4 0.00039 0.00290 -0.00411
O5 0.00172 -0.00228 -0.00552
O6 -0.00051 0.00227 -0.00395
O7 0.00089 0.00000 0.00484
O8 0.00399 -0.00201 0.00968
O9 -0.00070 0.00310 0.00367
O10 0.00148 -0.11582 0.07897
O11 0.00095 -0.00176 -0.00347
O12 -0.00093 -0.00004 -0.00376
O13 -0.00702 -0.00289 0.01156
O14 -0.00098 0.00059 -0.00322
O15 0.00002 -0.00358 -0.00482
O16 0.00213 -0.00035 -0.00234
O17 -0.00378 -0.00350 -0.00889
O18 0.01465 -0.00178 0.00495
O19 0.00032 -0.00100 -0.00220
O20 -0.00013 0.00024 -0.00074
O21 -0.00335 0.00818 0.00378
O22 0.00489 -0.00679 0.00589
O23 0.00163 0.00432 0.00228
O24 0.08162 0.03321 0.11996
O25 0.00005 -0.00080 -0.00237
O26 0.00181 0.00526 -0.01207
O27 -0.00053 -0.00105 -0.00271
O28 0.00011 0.00029 -0.00064
O29 0.00003 -0.00012 0.00400
O30 0.00431 0.00039 0.01732
O31 0.00037 0.00167 -0.00897
O32 -0.02876 -0.04162 0.35560
O33 -0.00039 -0.00145 0.00276
O34 0.00515 0.01092 -0.00096
O35 -0.00393 0.00326 0.00337
O36 0.00304 0.00231 -0.00612
Si1 0.00128 0.00318 0.00202
Si2 -0.00119 0.00284 0.00638
Si3 -0.00138 -0.00140 0.01102
Si4 -0.00167 0.00081 0.00512
Si5 -0.00229 0.14581 -0.63144
Si6 -0.00801 0.00387 -0.02170
Si7 0.00054 -0.00888 -0.00674
Si8 -0.00234 -0.00320 -0.00385
Si9 0.00326 0.00245 -0.01160
Si10 -0.03270 -0.02502 -0.02375
Si11 0.00059 -0.00144 0.00313
Si12 -0.00444 -0.00240 0.00821
Sr1 0.00331 -0.00991 0.00740
Sr2 -0.00348 0.02206 0.01141
Sr3 -0.00125 -0.00181 0.00185
Sr4 0.01494 -0.00024 0.00907
Cd1 0.00046 0.00893 0.00383
Cd2 0.02592 -0.01870 0.02770
Pb1 -0.03854 -0.00915 -0.02131
Pb2 -0.00081 0.00119 0.00394
Pb3 -0.00177 -0.00374 0.01084
Pb4 -0.00016 -0.00146 -0.00396
Pb5 0.00146 0.00485 -0.00050
Pb6 0.00070 -0.00277 0.00106

Si5 moved by 0.00004 0.00464 -0.01427; energy -130441.206163
O1 -0.00204 -0.00486 -0.00493
O2 0.03267 0.00056 -0.06152
O3 0.00149 0.00091 0.00195
O4 -0.00061 -0.00167 0.00389
O5 -0.00041 0.00148 0.00427
O6 -0.00006 -0.00140 0.00492
O7 -0.00032 -0.00088 -0.00480
O8 -0.00541 0.00267 -0.00880
O9 0.00191 -0.00351 -0.00497
O10 -0.00294 0.10839 -0.07870
O11 -0.00134 -0.00056 0.00232
O12 -0.00041 0.00004 0.00295
O13 0.00689 0.00444 -0.01141
O14 0.00017 -0.00054 0.00350
O15 -0.00026 0.00235 0.00451
O16 -0.00135 0.00094 0.00260
O17 0.00365 0.00398 0.00821
O18 -0.01326 0.00309 -0.00471
O19 -0.00035 0.00043 0.00026
O20 -0.00104 -0.00026 0.00325
O21 0.00391 -0.00903 -0.00528
O22 -0.00508 0.00612 -0.00613
O23 -0.00174 -0.00389 -0.00260
O24 -0.08158 -0.03044 -0.11985
O25 0.00140 0.00019 0.00250
O26 -0.00184 -0.00459 0.01227
O27 0.00128 0.00038 0.00252
O28 -0.00027 -0.00036 0.00200
O29 -0.00088 -0.00204 -0.00190
O30 -0.00491 -0.00144 -0.01669
O31 0.00019 -0.00154 0.01117
O32 0.03338 0.04384 -0.39329
O33 0.00016 0.00034 -0.00303
O34 -0.00510 -0.01131 0.00102
O35 0.00493 -0.00263 -0.00321
O36 -0.00131 0.00023 0.00444
Si1 -0.00045 0.00014 -0.00379
Si2 0.00348 -0.00123 -0.00326
Si3 -0.00107 0.00088 -0.00791
Si4 0.00252 -0.00077 -0.00466
Si5 -0.00619 -0.14452 0.67187
Si6 0.00921 -0.00596 0.01952
Si7 0.00167 0.01139 0.00826
Si8 0.00259 0.00273 0.00803
Si9 -0.00480 -0.00170 0.01308
Si10 0.03517 0.02896 0.02262
Si11 -0.00011 -0.00039 -0.00471
Si12 0.00288 0.00210 -0.01290
Sr1 -0.00316 0.00956 -0.00703
Sr2 0.00393 -0.02181 -0.01132
Sr3 0.00070 0.00156 -0.00294
Sr4 -0.01386 0.00031 -0.00870
Cd1 -0.00265 -0.00765 -0.00388
Cd2 -0.02494 0.01745 -0.02760
Pb1 0.03869 0.00889 0.01943
Pb2 -0.00098 0.00061 -0.00330
Pb3 0.00260 0.00194 -0.01177
Pb4 0.00076 0.00131 0.00561
Pb5 -0.00249 -0.00602 -0.00036
Pb6 -0.00293 0.00286 -0.00096

Si6 moved by 0.01500 0.00000 0.00000; energy -130441.205694
O1 -0.00259 0.00025 -0.00052
O2 0.23245 0.09303 0.08372
O3 -0.00179 0.00187 0.00174
O4 0.00013 0.00202 -0.00057
O5 -0.00063 -0.00172 -0.00385
O6 0.00130 0.00210 -0.00045
O7 0.00254 -0.00379 -0.00017
O8 0.28381 -0.11181 -0.13459
O9 -0.00274 -0.00290 -0.00036
O10 -0.00786 0.02023 0.00165
O11 0.00045 -0.00125 -0.00080
O12 -0.00105 -0.00031 -0.00078
O13 0.06148 -0.00038 0.01574
O14 0.00197 -0.00158 0.00246
O15 0.00059 -0.00036 -0.00059
O16 0.00001 -0.00018 -0.00040
O17 0.00153 0.00017 -0.00135
O18 0.05677 -0.01411 -0.00046
O19 0.00275 0.00014 0.00011
O20 -0.00102 0.00024 0.00001
O21 0.00210 -0.00486 0.00066
O22 -0.00730 -0.00738 -0.00411
O23 0.00081 0.00480 -0.00068
O24 -0.02744 -0.00149 -0.00044
O25 0.00131 -0.00088 0.00112
O26 -0.00280 0.00050 0.00053
O27 0.00099 0.00053 0.00019
O28 0.00024 -0.00054 0.00084
O29 0.00114 -0.00127 0.00158
O30 0.00169 0.00386 0.00539
O31 -0.00331 -0.00136 0.00231
O32 -0.02307 -0.00074 0.02129
O33 -0.00009 0.00076 0.00069
O34 0.00122 0.00756 -0.00158
O35 -0.00269 -0.00484 0.00086
O36 0.00012 0.00114 -0.00120
Si1 -0.00108 0.00003 -0.00372
Si2 -0.00208 0.00219 0.00309
Si3 -0.00171 -0.00143 0.00221
Si4 0.00077 0.00059 0.00115
Si5 0.11315 -0.01432 -0.01362
Si6 -0.73949 0.07456 0.02124
Si7 0.00520 0.00571 -0.00029
Si8 0.00320 -0.00223 0.00141
Si9 0.00383 0.01211 -0.00053
Si10 0.00155 -0.03724 -0.00224
Si11 -0.00179 -0.00073 -0.00239
Si12 0.00230 -0.00056 -0.00271
Sr1 0.00281 -0.00187 0.00210
Sr2 0.00469 -0.00134 -0.00254
Sr3 -0.00311 -0.00014 0.00024
Sr4 0.01837 0.00620 -0.01583
Cd1 0.00439 0.00331 0.00168
Cd2 -0.00293 0.00240 -0.01251
Pb1 0.05416 -0.01213 0.02701
Pb2 0.00152 0.00112 0.00058
Pb3 -0.00110 -0.00386 0.00429
Pb4 -0.02333 -0.01094 0.00132
Pb5 -0.00668 0.00281 0.00241
Pb6 -0.00361 -0.00167 -0.00033

Si6 moved by -0.01500 0.00000 0.00000; energy -130441.205676
O1 0.00383 -0.00083 -0.00180
O2 -0.21562 -0.08189 -0.07343
O3 0.00245 -0.00259 -0.00390
O4 -0.00036 -0.00083 0.00035
O5 0.00195 0.00097 0.00262
O6 -0.00192 -0.00122 0.00142
O7 -0.00193 0.00290 0.00021
O8 -0.30583 0.12604 0.14906
O9 0.00397 0.00260 -0.00093
O10 0.00692 -0.02148 -0.00116
O11 -0.00084 -0.00107 -0.00035
O12 -0.00030 0.00031 -0.00004
O13 -0.06130 0.00160 -0.01180
O14 -0.00282 0.00162 -0.00218
O15 -0.00083 -0.00085 0.00031
O16 0.00075 0.00079 0.00067
O17 -0.00163 0.00031 0.00069
O18 -0.05589 0.01794 0.00042
O19 -0.00279 -0.00070 -0.00204
O20 -0.00015 -0.00028 0.00254
O21 -0.00152 0.00407 -0.00213
O22 0.00719 0.00683 0.00400
O23 -0.00096 -0.00439 0.00035
O24 0.02679 0.00310 0.00201
O25 0.00014 0.00025 -0.00100
O26 0.00281 0.00012 -0.00026
O27 -0.00025 -0.00119 -0.00038
O28 -0.00043 0.00045 0.00052
O29 -0.00205 -0.00085 0.00052
O30 -0.00218 -0.00493 -0.00474
O31 0.00391 0.00145 -0.00003
O32 0.02192 0.00095 -0.02041
O33 -0.00017 -0.00187 -0.00097
O34 -0.00100 -0.00791 0.00161
O35 0.00368 0.00555 -0.00079
O36 0.00161 0.00138 -0.00043
Si1 0.00193 0.00328 0.00194
Si2 0.00438 -0.00062 0.00001
Si3 -0.00074 0.00092 0.00089
Si4 0.00010 -0.00056 -0.00070
Si5 -0.11199 0.01255 0.01252
Si6 0.74135 -0.10363 -0.04959
Si7 -0.00305 -0.00330 0.00176
Si8 -0.00294 0.00176 0.00277
Si9 -0.00528 -0.01164 0.00206
Si10 0.00032 0.04090 0.00107
Si11 0.00232 -0.00106 0.00081
Si12 -0.00390 0.00032 -0.00206
Sr1 -0.00268 0.00156 -0.00166
Sr2 -0.00432 0.00159 0.00258
Sr3 0.00262 -0.00008 -0.00133
Sr4 -0.01755 -0.00612 0.01640
Cd1 -0.00658 -0.00203 -0.00165
Cd2 0.00402 -0.00372 0.01288
Pb1 -0.05478 0.01234 -0.02942
Pb2 -0.00332 0.00067 0.00004
Pb3 0.00195 0.00211 -0.00532
Pb4 0.02391 0.01057 0.00030
Pb5 0.00576 -0.00388 -0.00318
Pb6 0.00139 0.00174 0.00040

Si6 moved by -0.00264 0.01477 -0.00001; energy -130441.206370
O1 0.00011 -0.00448 -0.00152
O2 0.04380 0.08158 0.02809
O3 0.00136 -0.00171 -0.00337
O4 0.00099 0.00017 0.00268
O5 0.00062 -0.00032 -0.00244
O6 -0.00024 -0.00092 0.00131
O7 -0.00238 -0.00421 0.00000
O8 -0.18097 0.13794 0.09872
O9 -0.00035 -0.00447 -0.00160
O10 0.02245 0.01612 0.00140
O11 -0.00007 -0.00322 -0.00089
O12 -0.00199 -0.00177 0.00099
O13 -0.01196 0.06806 -0.04326
O14 -0.00274 0.00273 0.00382
O15 -0.00021 -0.00138 -0.00158
O16 0.00039 -0.00086 -0.00014
O17 0.00076 0.00164 -0.00006
O18 -0.01638 0.25485 -0.05359
O19 -0.00085 -0.00138 -0.00376
O20 -0.00159 0.00016 0.00349
O21 -0.00148 -0.00455 0.00133
O22 -0.00395 0.00799 -0.00344
O23 0.00253 -0.00612 0.00172
O24 -0.00007 0.00359 0.00079
O25 0.00029 0.00025 0.00026
O26 0.00101 -0.00017 0.00187
O27 0.00048 -0.00325 0.00014
O28 -0.00110 0.00090 0.00102
O29 -0.00424 -0.01119 -0.00230
O30 0.01042 -0.01344 -0.02216
O31 0.00239 0.00220 0.00111
O32 0.00018 0.00808 0.00207
O33 0.00179 -0.00665 -0.00034
O34 0.01056 -0.03287 0.00590
O35 -0.00610 -0.00011 0.00115
O36 0.00077 0.00214 0.00007
Si1 -0.00006 0.00504 0.00187
Si2 0.00276 0.00249 0.00425
Si3 -0.00164 0.00344 0.00110
Si4 0.00139 -0.00040 -0.00137
Si5 -0.00137 -0.03607 -0.00550
Si6 0.22196 -0.61346 -0.02209
Si7 0.00345 0.00882 0.00044
Si8 -0.00235 0.01300 0.00201
Si9 0.01159 0.00370 0.00801
Si10 -0.07824 0.07792 0.01353
Si11 0.00235 -0.00161 -0.00390
Si12 -0.00148 -0.00063 -0.00361
Sr1 -0.00186 0.00324 -0.00265
Sr2 -0.00329 -0.00268 0.00287
Sr3 0.00628 0.01436 -0.01259
Sr4 -0.00088 -0.01231 0.00533
Cd1 -0.00113 0.00363 0.00183
Cd2 0.00349 0.00018 -0.00867
Pb1 -0.02771 -0.00376 -0.01889
Pb2 -0.00167 0.00165 0.00151
Pb3 -0.00202 -0.00420 -0.00444
Pb4 0.00170 0.05147 0.00491
Pb5 0.00522 -0.00638 0.01804
Pb6 -0.00069 0.00723 0.00058

Si6 moved by 0.00264 -0.01477 0.00001; energy -130441.206252
O1 0.00113 0.00395 -0.00078
O2 -0.04619 -0.08260 -0.02659
O3 -0.00067 0.00103 0.00121
O4 -0.00122 0.00100 -0.00293
O5 0.00069 -0.00041 0.00122
O6 -0.00039 0.00182 -0.00030
O7 0.00290 0.00329 0.00006
O8 0.16963 -0.13555 -0.09239
O9 0.00154 0.00408 0.00032
O10 -0.02364 -0.01774 -0.00088
O11 -0.00033 0.00089 -0.00027
O12 0.00065 0.00175 -0.00183
O13 0.01188 -0.06774 0.04599
O14 0.00192 -0.00273 -0.00354
O15 -0.00005 0.00015 0.00131
O16 0.00040 0.00146 0.00040
O17 -0.00090 -0.00120 -0.00064
O18 0.02060 -0.28372 0.06165
O19 0.00080 0.00083 0.00181
O20 0.00043 -0.00019 -0.00096
O21 0.00197 0.00376 -0.00275
O22 0.00375 -0.00872 0.00325
O23 -0.00259 0.00655 -0.00198
O24 -0.00064 -0.00189 0.00086
O25 0.00117 -0.00087 -0.00012
O26 -0.00100 0.00082 -0.00162
O27 0.00025 0.00258 -0.00035
O28 0.00093 -0.00102 0.00033
O29 0.00343 0.00905 0.00442
O30 -0.01109 0.01246 0.02301
O31 -0.00181 -0.00213 0.00119
O32 -0.00110 -0.00790 -0.00137
O33 -0.00196 0.00551 0.00007
O34 -0.01032 0.03224 -0.00582
O35 0.00713 0.00071 -0.00105
O36 0.00096 0.00036 -0.00172
Si1 0.00088 -0.00174 -0.00364
Si2 -0.00042 -0.00093 -0.00115
Si3 -0.00081 -0.00392 0.00204
Si4 -0.00054 0.00046 0.00185
Si5 0.00066 0.03427 0.00398
Si6 -0.21425 0.64327 0.00368
Si7 -0.00122 -0.00636 0.00100
Si8 0.00253 -0.01348 0.00211
Si9 -0.01314 -0.00292 -0.00655
Si10 0.08117 -0.07512 -0.01452
Si11 -0.00185 -0.00018 0.00232
Si12 -0.00013 0.00039 -0.00116
Sr1 0.00203 -0.00348 0.00311
Sr2 0.00372 0.00305 -0.00276
Sr3 -0.00684 -0.01461 0.01158
Sr4 0.00180 0.01239 -0.00500
Cd1 -0.00107 -0.00243 -0.00179
Cd2 -0.00225 -0.00171 0.00917
Pb1 0.02765 0.00331 0.01688
Pb2 -0.00014 0.00012 -0.00090
Pb3 0.00290 0.00248 0.00340
Pb4 -0.00109 -0.05087 -0.00321
Pb5 -0.00630 0.00536 -0.01903
Pb6 -0.00152 -0.00718 -0.00058

Si6 moved by -0.00004 -0.00464 0.01427; energy -130441.206240
O1 0.00113 0.00189 0.00037
O2 0.03712 0.00644 0.06757
O3 0.00003 -0.00181 -0.00512
O4 -0.00054 0.00320 -0.00463
O5 -0.00030 -0.00110 -0.00273
O6 -0.00232 0.00548 -0.01009
O7 -0.00064 -0.00046 0.00253
O8 -0.08026 0.02320 0.10892
O9 0.00164 0.00127 0.00219
O10 -0.01505 -0.00163 0.00448
O11 0.00076 -0.00198 -0.00350
O12 -0.00053 0.00069 -0.00411
O13 0.00899 -0.06961 0.35639
O14 -0.00040 0.00157 -0.00982
O15 -0.00004 -0.00110 -0.00186
O16 -0.00333 0.00016 -0.00313
O17 0.00326 -0.00265 -0.00929
O18 0.00188 -0.13651 0.08368
O19 0.00139 -0.00218 -0.00464
O20 -0.00148 0.00005 -0.00018
O21 0.00290 0.00652 0.00546
O22 -0.00325 -0.00405 0.00621
O23 -0.00070 0.00224 0.00404
O24 -0.00475 -0.00117 0.00649
O25 0.00250 -0.00859 -0.00971
O26 -0.00002 0.00198 -0.00416
O27 0.00013 -0.00031 -0.00388
O28 -0.00207 0.00149 -0.00424
O29 0.00129 0.00195 0.00650
O30 -0.00386 0.00154 0.02010
O31 0.00084 0.00044 -0.00243
O32 0.00551 -0.00190 0.01395
O33 0.00059 0.00031 0.00152
O34 -0.00503 0.00918 -0.00109
O35 0.00477 0.00353 0.00264
O36 0.00057 0.00230 -0.00191
Si1 -0.00170 0.00237 0.00752
Si2 0.00196 0.00307 0.00485
Si3 -0.00208 -0.00184 0.01221
Si4 0.00287 -0.00083 0.00543
Si5 0.01574 0.00196 -0.02186
Si6 0.01026 0.18535 -0.63246
Si7 -0.00217 -0.00132 -0.00528
Si8 -0.00007 -0.00370 -0.00148
Si9 -0.00563 0.00108 -0.01110
Si10 0.03798 -0.02771 -0.02394
Si11 0.00347 -0.00353 0.00983
Si12 -0.00118 -0.00081 0.00082
Sr1 0.00139 -0.00219 0.00351
Sr2 -0.00152 0.00270 -0.00120
Sr3 -0.00362 -0.01013 0.00765
Sr4 -0.01371 0.00067 0.01088
Cd1 -0.00092 0.00114 0.00158
Cd2 -0.02401 -0.01750 0.02082
Pb1 0.02434 -0.00589 -0.01774
Pb2 0.00133 0.00284 0.00288
Pb3 0.00284 -0.00322 0.01014
Pb4 0.00228 0.00041 -0.01097
Pb5 0.00325 0.03996 0.02250
Pb6 -0.00176 -0.00322 -0.00109

Si6 moved by 0.00004 0.00464 -0.01427; energy -130441.206058
O1 0.00010 -0.00245 -0.00269
O2 -0.04086 -0.00633 -0.06757
O3 0.00067 0.00109 0.00296
O4 0.00030 -0.00196 0.00441
O5 0.00159 0.00033 0.00151
O6 0.00173 -0.00458 0.01105
O7 0.00123 -0.00044 -0.00248
O8 0.07901 -0.02197 -0.10998
O9 -0.00045 -0.00166 -0.00348
O10 0.01409 0.00012 -0.00394
O11 -0.00116 -0.00035 0.00236
O12 -0.00081 -0.00069 0.00329
O13 -0.01162 0.07591 -0.39612
O14 -0.00040 -0.00150 0.01000
O15 -0.00021 -0.00013 0.00156
O16 0.00412 0.00044 0.00339
O17 -0.00337 0.00312 0.00859
O18 0.00026 0.13091 -0.08368
O19 -0.00144 0.00158 0.00267
O20 0.00033 -0.00007 0.00270
O21 -0.00240 -0.00736 -0.00697
O22 0.00303 0.00339 -0.00645
O23 0.00060 -0.00181 -0.00438
O24 0.00405 0.00285 -0.00484
O25 -0.00105 0.00800 0.00985
O26 -0.00002 -0.00132 0.00438
O27 0.00062 -0.00036 0.00369
O28 0.00190 -0.00155 0.00555
O29 -0.00215 -0.00412 -0.00440
O30 0.00327 -0.00261 -0.01946
O31 -0.00026 -0.00033 0.00474
O32 -0.00658 0.00216 -0.01332
O33 -0.00083 -0.00142 -0.00178
O34 0.00522 -0.00955 0.00116
O35 -0.00375 -0.00290 -0.00248
O36 0.00115 0.00023 0.00026
Si1 0.00251 0.00097 -0.00930
Si2 0.00038 -0.00146 -0.00172
Si3 -0.00036 0.00132 -0.00909
Si4 -0.00201 0.00087 -0.00497
Si5 -0.01637 -0.00414 0.02042
Si6 -0.00617 -0.18515 0.67422
Si7 0.00440 0.00379 0.00678
Si8 0.00030 0.00325 0.00563
Si9 0.00419 -0.00033 0.01256
Si10 -0.03565 0.03164 0.02276
Si11 -0.00300 0.00168 -0.01134
Si12 -0.00040 0.00053 -0.00560
Sr1 -0.00125 0.00192 -0.00314
Sr2 0.00193 -0.00240 0.00135
Sr3 0.00306 0.00978 -0.00874
Sr4 0.01434 -0.00059 -0.01048
Cd1 -0.00128 0.00012 -0.00159
Cd2 0.02546 0.01622 -0.02067
Pb1 -0.02444 0.00561 0.01586
Pb2 -0.00314 -0.00105 -0.00224
Pb3 -0.00189 0.00143 -0.01108
Pb4 -0.00168 -0.00068 0.01263
Pb5 -0.00432 -0.04128 -0.02348
Pb6 -0.00047 0.00332 0.00119

Si7 moved by 0.01500 0.00000 0.00000; energy -130441.205822
O1 0.24796 -0.08814 -0.07190
O2 0.00010 -0.00394 0.00198
O3 -0.00244 -0.00091 -0.00324
O4 -0.00046 0.00051 0.00013
O5 0.00286 -0.00180 0.00120
O6 -0.00364 -0.00189 -0.00455
O7 0.06884 0.00147 -0.04688
O8 -0.00549 -0.00110 -0.00140
O9 0.05774 0.00955 0.00154
O10 0.00256 0.00082 0.00007
O11 0.00011 -0.00076 -0.00042
O12 0.00078 0.00054 0.00012
O13 -0.00592 -0.00353 0.00129
O14 -0.00199 -0.00067 -0.00210
O15 0.00155 0.00062 -0.00113
O16 -0.00001 -0.00038 0.00061
O17 -0.00086 -0.00092 0.00028
O18 -0.00187 0.00008 0.00035
O19 -0.00035 -0.00045 -0.00056
O20 -0.00224 0.00032 0.00268
O21 0.23085 0.11171 0.12121
O22 0.00094 0.00183 0.00113
O23 -0.02947 0.00176 0.00225
O24 0.00256 0.00541 -0.00164
O25 -0.00551 0.00430 -0.00573
O26 0.00598 0.00079 -0.00177
O27 -0.00044 0.00026 -0.00104
O28 -0.00116 -0.00098 0.00092
O29 -0.00799 -0.02319 -0.00123
O30 -0.00182 0.00352 0.00045
O31 0.00163 0.00030 0.00047
O32 0.00601 -0.00046 0.00272
O33 -0.01943 -0.00063 -0.02175
O34 -0.00560 0.00482 0.00215
O35 0.00260 -0.00288 -0.00482
O36 0.00130 0.00089 -0.00034
Si1 0.00289 0.00194 0.00287
Si2 -0.00072 0.00063 0.00295
Si3 -0.00091 -0.00060 0.00098
Si4 0.00085 0.00054 -0.00038
Si5 -0.00955 -0.00311 -0.00206
Si6 0.00459 0.00208 -0.00361
Si7 -0.72491 -0.06500 -0.01000
Si8 0.11459 0.01901 0.02509
Si9 -0.00396 0.03271 0.00425
Si10 0.00416 -0.00609 0.00005
Si11 0.00586 0.00108 0.00100
Si12 -0.00313 -0.00021 -0.00390
Sr1 -0.00410 -0.00437 -0.00249
Sr2 -0.00368 -0.00056 -0.00220
Sr3 0.00379 0.00244 0.00377
Sr4 0.00151 0.00025 0.00228
Cd1 -0.00854 -0.00117 0.01238
Cd2 -0.00426 0.01683 0.01061
Pb1 0.01111 -0.01676 0.00069
Pb2 -0.00200 0.00353 -0.00437
Pb3 -0.00109 -0.00072 0.00132
Pb4 0.04993 0.01075 -0.02524
Pb5 0.00497 0.00122 -0.00288
Pb6 0.02498 -0.01122 0.01791

Si7 moved by -0.01500 0.00000 0.00000; energy -130441.205839
O1 -0.22334 0.07681 0.06177
O2 -0.00262 0.00425 -0.00063
O3 0.00313 0.00023 0.00105
O4 0.00022 0.00068 -0.00037
O5 -0.00156 0.00103 -0.00241
O6 0.00298 0.00278 0.00550
O7 -0.06706 -0.00232 0.04412
O8 0.00419 0.00183 0.00232
O9 -0.05684 -0.01219 -0.00262
O10 -0.00362 -0.00229 0.00046
O11 -0.00052 -0.00156 -0.00073
O12 -0.00209 -0.00055 -0.00095
O13 0.00569 0.00502 -0.00098
O14 0.00116 0.00069 0.00236
O15 -0.00182 -0.00185 0.00082
O16 0.00080 0.00099 -0.00036
O17 0.00070 0.00140 -0.00096
O18 0.00332 0.00126 -0.00010
O19 0.00029 -0.00011 -0.00139
O20 0.00109 -0.00036 -0.00014
O21 -0.24523 -0.12431 -0.13515
O22 -0.00104 -0.00243 -0.00134
O23 0.02953 -0.00125 -0.00248
O24 -0.00333 -0.00371 0.00329
O25 0.00698 -0.00491 0.00587
O26 -0.00596 -0.00015 0.00198
O27 0.00117 -0.00092 0.00083
O28 0.00100 0.00088 0.00044
O29 0.00720 0.02083 0.00333
O30 0.00121 -0.00463 0.00031
O31 -0.00103 -0.00021 0.00183
O32 -0.00702 0.00069 -0.00193
O33 0.01910 -0.00047 0.02137
O34 0.00576 -0.00522 -0.00219
O35 -0.00147 0.00352 0.00499
O36 0.00044 0.00162 -0.00131
Si1 -0.00205 0.00137 -0.00465
Si2 0.00306 0.00095 0.00017
Si3 -0.00151 0.00011 0.00215
Si4 -0.00001 -0.00050 0.00086
Si5 0.00923 0.00098 0.00052
Si6 -0.00366 -0.00414 0.00125
Si7 0.71710 0.09270 0.03428
Si8 -0.11276 -0.01978 -0.02114
Si9 0.00192 -0.03180 -0.00273
Si10 -0.00171 0.01021 -0.00125
Si11 -0.00535 -0.00286 -0.00257
Si12 0.00152 -0.00003 -0.00087
Sr1 0.00432 0.00411 0.00285
Sr2 0.00414 0.00084 0.00237
Sr3 -0.00438 -0.00262 -0.00475
Sr4 -0.00065 -0.00022 -0.00189
Cd1 0.00620 0.00237 -0.01229
Cd2 0.00547 -0.01820 -0.01012
Pb1 -0.01115 0.01655 -0.00275
Pb2 0.00014 -0.00176 0.00504
Pb3 0.00199 -0.00103 -0.00230
Pb4 -0.04996 -0.01122 0.02730
Pb5 -0.00599 -0.00233 0.00198
Pb6 -0.02725 0.01127 -0.01803

Si7 moved by -0.00264 0.01477 -0.00001; energy -130441.207075
O1 -0.11461 0.10312 0.03934
O2 -0.00323 -0.00608 0.00114
O3 0.00009 -0.00161 -0.00046
O4 0.00008 -0.00016 -0.00093
O5 0.00046 0.00005 0.00024
O6 -0.00104 -0.00003 -0.00093
O7 -0.00853 0.06218 -0.02487
O8 -0.00102 -0.00291 0.00081
O9 -0.00469 0.24928 -0.05059
O10 0.00244 -0.01139 -0.00113
O11 0.00012 -0.00035 0.00034
O12 -0.00094 0.00157 -0.00007
O13 -0.00110 -0.00287 -0.00026
O14 -0.00104 -0.00101 -0.00163
O15 0.00291 0.00219 0.00329
O16 -0.00070 0.00106 0.00311
O17 0.00024 -0.00170 0.00136
O18 0.00123 -0.00406 -0.00035
O19 0.00098 -0.00009 0.00048
O20 -0.00033 -0.00105 -0.00028
O21 0.06492 0.10876 0.05236
O22 -0.00981 -0.02818 0.00490
O23 0.00876 0.00167 0.00046
O24 0.00166 -0.00629 0.00309
O25 -0.00311 0.00383 -0.00273
O26 0.00056 -0.00058 -0.00443
O27 0.00074 0.00123 0.00033
O28 -0.00016 -0.00197 0.00095
O29 -0.02294 0.02312 0.00167
O30 0.00787 -0.00215 0.00387
O31 0.00129 -0.00090 -0.00112
O32 0.00077 -0.00949 -0.00065
O33 0.00612 0.00684 0.00890
O34 0.00589 0.00499 -0.00464
O35 -0.01212 -0.01139 -0.01821
O36 0.00106 -0.00118 -0.00046
Si1 0.00008 0.00090 -0.00042
Si2 0.00024 0.00009 -0.00135
Si3 -0.00192 -0.00157 -0.00002
Si4 0.00055 0.00229 -0.00071
Si5 -0.00006 0.01955 -0.00437
Si6 0.00411 0.00680 -0.00065
Si7 0.04574 -0.56138 -0.01791
Si8 -0.03248 -0.04090 -0.01041
Si9 0.07417 0.06499 0.01843
Si10 -0.01046 0.00964 0.00438
Si11 0.00035 0.00163 0.00143
Si12 -0.00244 0.00287 0.00099
Sr1 -0.00500 -0.00047 0.01776
Sr2 -0.00677 0.01518 -0.01228
Sr3 0.00239 -0.00405 0.00205
Sr4 -0.00004 0.00578 0.00180
Cd1 -0.00255 0.00130 -0.01314
Cd2 0.00632 0.00975 0.00864
Pb1 -0.00708 0.01850 -0.00015
Pb2 0.00209 -0.00335 -0.00250
Pb3 0.00092 -0.00002 0.00145
Pb4 0.00904 -0.00872 -0.00704
Pb5 0.00158 0.00159 -0.00436
Pb6 -0.00152 -0.01480 0.00551

Si7 moved by 0.00264 -0.01477 0.00001; energy -130441.207180
O1 0.12269 -0.10434 -0.04387
O2 0.00083 0.00642 0.00019
O3 0.00060 0.00090 -0.00174
O4 -0.00031 0.00136 0.00070
O5 0.00084 -0.00082 -0.00148
O6 0.00042 0.00088 0.00190
O7 0.00947 -0.06220 0.02152
O8 -0.00029 0.00355 0.00006
O9 0.00890 -0.22299 0.04349
O10 -0.00342 0.00995 0.00163
O11 -0.00052 -0.00196 -0.00147
O12 -0.00039 -0.00155 -0.00072
O13 0.00092 0.00443 0.00057
O14 0.00020 0.00104 0.00189
O15 -0.00315 -0.00339 -0.00358
O16 0.00149 -0.00043 -0.00284
O17 -0.00037 0.00219 -0.00201
O18 0.00024 0.00547 0.00058
O19 -0.00102 -0.00048 -0.00242
O20 -0.00083 0.00101 0.00282
O21 -0.06587 -0.10837 -0.05460
O22 0.00971 0.02770 -0.00512
O23 -0.00874 -0.00124 -0.00074
O24 -0.00253 0.00803 -0.00151
O25 0.00452 -0.00439 0.00284
O26 -0.00056 0.00119 0.00467
O27 0.00000 -0.00188 -0.00052
O28 0.00000 0.00188 0.00042
O29 0.02190 -0.02516 0.00042
O30 -0.00840 0.00109 -0.00311
O31 -0.00069 0.00099 0.00340
O32 -0.00181 0.00982 0.00147
O33 -0.00630 -0.00795 -0.00912
O34 -0.00570 -0.00524 0.00461
O35 0.01304 0.01195 0.01825
O36 0.00066 0.00370 -0.00117
Si1 0.00076 0.00241 -0.00134
Si2 0.00207 0.00149 0.00446
Si3 -0.00052 0.00104 0.00310
Si4 0.00030 -0.00226 0.00116
Si5 -0.00026 -0.02190 0.00293
Si6 -0.00332 -0.00888 -0.00169
Si7 -0.05278 0.53466 0.03178
Si8 0.03249 0.04025 0.01447
Si9 -0.07522 -0.06343 -0.01709
Si10 0.01276 -0.00570 -0.00551
Si11 0.00016 -0.00341 -0.00299
Si12 0.00085 -0.00311 -0.00576
Sr1 0.00513 0.00017 -0.01716
Sr2 0.00719 -0.01483 0.01234
Sr3 -0.00295 0.00375 -0.00308
Sr4 0.00093 -0.00572 -0.00136
Cd1 0.00037 0.00010 0.01323
Cd2 -0.00521 -0.01118 -0.00833
Pb1 0.00719 -0.01871 -0.00190
Pb2 -0.00391 0.00510 0.00318
Pb3 -0.00004 -0.00173 -0.00243
Pb4 -0.00825 0.00875 0.00856
Pb5 -0.00261 -0.00276 0.00342
Pb6 -0.00062 0.01474 -0.00534

Si7 moved by -0.00004 -0.00464 0.01427; energy -130441.206116
O1 -0.03208 -0.00143 0.06063
O2 0.00147 0.00501 0.00448
O3 -0.00025 0.00123 -0.00586
O4 0.00154 -0.00018 -0.00251
O5 0.00242 0.00470 -0.01254
O6 -0.00102 -0.00115 -0.00258
O7 -0.04017 -0.04920 0.40055
O8 0.00101 0.00493 0.00300
O9 0.00284 -0.11132 0.07799
O10 -0.00185 0.00249 0.00429
O11 0.00215 -0.00029 -0.00592
O12 -0.00414 -0.00421 -0.01042
O13 -0.00061 -0.00038 0.00347
O14 -0.00080 -0.00050 -0.00152
O15 -0.00038 0.00049 -0.00886
O16 0.00069 0.00265 -0.00408
O17 0.00036 0.00024 -0.00398
O18 0.00141 0.00158 0.00260
O19 0.00064 0.00008 -0.00302
O20 -0.00058 -0.00081 0.00010
O21 0.07777 0.03315 0.11679
O22 0.00476 0.01091 -0.00125
O23 0.00391 -0.00213 0.00940
O24 -0.00370 0.00902 0.00591
O25 -0.00042 0.00100 -0.00405
O26 0.00123 -0.00148 -0.00477
O27 0.00047 0.00019 -0.00188
O28 -0.00153 -0.00109 -0.00230
O29 0.01336 -0.00351 0.00592
O30 -0.00453 0.00149 0.00264
O31 0.00035 -0.00308 -0.00354
O32 0.00026 0.00041 0.00542
O33 -0.00577 -0.00368 0.01166
O34 0.00465 -0.00636 0.00530
O35 0.00467 0.00153 0.01550
O36 0.00205 0.00034 -0.00393
Si1 0.00060 0.00096 0.00400
Si2 -0.00264 -0.00157 0.01206
Si3 -0.00345 0.00090 0.00689
Si4 0.00063 -0.00064 0.01075
Si5 -0.00067 -0.01145 -0.00835
Si6 -0.00195 -0.00413 -0.00738
Si7 0.01124 0.14837 -0.67720
Si8 -0.00740 0.00457 -0.01829
Si9 -0.03379 -0.02615 -0.02033
Si10 0.00504 0.00431 -0.01184
Si11 0.00163 0.00096 0.00174
Si12 -0.00299 0.00212 0.00236
Sr1 -0.00298 0.02272 0.01123
Sr2 0.00319 -0.00906 0.00708
Sr3 0.00099 0.00393 -0.00063
Sr4 0.00188 -0.00231 0.00077
Cd1 0.02469 -0.01608 0.02827
Cd2 0.00207 0.00844 0.00437
Pb1 -0.00012 -0.00146 -0.00617
Pb2 -0.00249 -0.00195 0.01106
Pb3 0.00005 -0.00089 0.00332
Pb4 -0.03628 -0.00863 -0.01843
Pb5 -0.00133 -0.00244 0.00228
Pb6 0.01397 -0.00116 0.00984

Si7 moved by 0.00004 0.00464 -0.01427; energy -130441.206304
O1 0.03141 0.00126 -0.06172
O2 -0.00392 -0.00468 -0.00310
O3 0.00089 -0.00194 0.00370
O4 -0.00177 0.00138 0.00229
O5 -0.00106 -0.00549 0.01132
O6 0.00040 0.00203 0.00355
O7 0.03448 0.04590 -0.36158
O8 -0.00232 -0.00425 -0.00209
O9 -0.00124 0.11660 -0.07883
O10 0.00083 -0.00390 -0.00376
O11 -0.00254 -0.00206 0.00481
O12 0.00281 0.00420 0.00958
O13 0.00040 0.00188 -0.00318
O14 -0.00003 0.00054 0.00180
O15 0.00018 -0.00173 0.00862
O16 0.00008 -0.00208 0.00433
O17 -0.00048 0.00024 0.00329
O18 0.00004 -0.00017 -0.00237
O19 -0.00068 -0.00065 0.00110
O20 -0.00059 0.00078 0.00244
O21 -0.07831 -0.03520 -0.11692
O22 -0.00488 -0.01148 0.00100
O23 -0.00392 0.00259 -0.00970
O24 0.00289 -0.00727 -0.00423
O25 0.00185 -0.00163 0.00419
O26 -0.00122 0.00216 0.00502
O27 0.00026 -0.00087 0.00169
O28 0.00136 0.00100 0.00365
O29 -0.01415 0.00146 -0.00382
O30 0.00392 -0.00257 -0.00197
O31 0.00024 0.00317 0.00585
O32 -0.00128 -0.00018 -0.00463
O33 0.00549 0.00254 -0.01180
O34 -0.00453 0.00606 -0.00525
O35 -0.00366 -0.00092 -0.01531
O36 -0.00032 0.00217 0.00228
Si1 0.00028 0.00238 -0.00577
Si2 0.00492 0.00321 -0.00901
Si3 0.00101 -0.00140 -0.00377
Si4 0.00023 0.00070 -0.01028
Si5 0.00032 0.00921 0.00677
Si6 0.00282 0.00205 0.00503
Si7 0.00005 -0.14851 0.63626
Si8 0.00733 -0.00502 0.02231
Si9 0.03222 0.02684 0.02182
Si10 -0.00260 -0.00043 0.01070
Si11 -0.00111 -0.00276 -0.00331
Si12 0.00141 -0.00239 -0.00715
Sr1 0.00307 -0.02291 -0.01079
Sr2 -0.00280 0.00947 -0.00691
Sr3 -0.00153 -0.00416 -0.00045
Sr4 -0.00100 0.00233 -0.00039
Cd1 -0.02665 0.01720 -0.02786
Cd2 -0.00086 -0.00988 -0.00381
Pb1 0.00010 0.00128 0.00412
Pb2 0.00074 0.00378 -0.01050
Pb3 0.00083 -0.00089 -0.00433
Pb4 0.03674 0.00856 0.01993
Pb5 0.00031 0.00130 -0.00311
Pb6 -0.01637 0.00118 -0.00972

Si8 moved by 0.01500 0.00000 0.00000; energy -130441.205809
O1 0.21227 0.08101 0.07340
O2 -0.00452 0.00060 0.00137
O3 0.00193 0.00121 -0.00224
O4 -0.00067 0.00013 -0.00093
O5 -0.00271 -0.00006 0.00093
O6 -0.00132 0.00388 0.00319
O7 -0.02210 -0.00127 0.02038
O8 0.00036 0.00477 0.00093
O9 -0.00755 0.02008 0.00078
O10 -0.00403 -0.00357 0.00059
O11 -0.00071 -0.00213 -0.00043
O12 0.00070 -0.00059 -0.00081
O13 -0.00011 0.00192 0.00121
O14 0.00029 -0.00006 0.00106
O15 -0.00714 -0.00535 0.00494
O16 0.00037 0.00125 -0.00017
O17 0.00039 0.00013 -0.00152
O18 0.00247 0.00033 0.00083
O19 -0.00008 -0.00003 -0.00204
O20 0.00205 0.00037 0.00202
O21 -0.02700 -0.00228 -0.00445
O22 0.00090 0.00695 -0.00217
O23 0.28162 -0.12192 -0.13822
O24 0.00101 -0.00343 0.00218
O25 0.00336 -0.00155 0.00078
O26 -0.00153 -0.00073 -0.00303
O27 0.00075 -0.00080 -0.00038
O28 0.00071 0.00107 0.00077
O29 0.05608 -0.02124 0.00187
O30 -0.00219 -0.00531 0.00102
O31 0.00053 0.00026 0.00121
O32 0.00118 -0.00319 -0.00004
O33 0.06450 -0.00250 0.02675
O34 -0.00734 -0.00746 -0.00347
O35 0.00173 0.00489 0.00436
O36 0.00148 0.00105 -0.00107
Si1 -0.00204 0.00193 -0.00194
Si2 0.00377 0.00079 -0.00157
Si3 -0.00094 0.00075 0.00326
Si4 -0.00014 -0.00070 0.00049
Si5 0.00443 0.00370 -0.00179
Si6 0.00351 -0.00297 -0.00199
Si7 0.11404 -0.01165 -0.01101
Si8 -0.72389 0.09672 0.02977
Si9 0.00136 -0.03740 -0.00088
Si10 0.00575 0.01399 -0.00227
Si11 -0.00223 -0.00247 -0.00322
Si12 -0.00374 0.00110 -0.00107
Sr1 0.00500 -0.00157 -0.00303
Sr2 0.00306 -0.00064 0.00286
Sr3 -0.00612 0.00337 0.00244
Sr4 -0.00142 -0.00158 -0.00058
Cd1 -0.00508 0.00395 -0.01385
Cd2 0.00647 0.00159 0.00254
Pb1 -0.02208 -0.00691 -0.00044
Pb2 -0.00141 -0.00230 0.00503
Pb3 0.00333 -0.00105 -0.00055
Pb4 0.05413 -0.01444 0.02979
Pb5 -0.00466 -0.00070 0.00088
Pb6 0.02328 0.01011 -0.02241

Si8 moved by -0.01500 0.00000 0.00000; energy -130441.205803
O1 -0.23027 -0.09231 -0.08478
O2 0.00203 -0.00027 -0.00001
O3 -0.00124 -0.00193 0.00009
O4 0.00045 0.00106 0.00068
O5 0.00401 -0.00068 -0.00219
O6 0.00072 -0.00298 -0.00221
O7 0.02279 0.00041 -0.02042
O8 -0.00164 -0.00406 -0.00001
O9 0.00869 -0.02064 -0.00204
O10 0.00300 0.00205 -0.00007
O11 0.00033 -0.00019 -0.00073
O12 -0.00207 0.00058 -0.00003
O13 -0.00007 -0.00039 -0.00090
O14 -0.00111 0.00010 -0.00078
O15 0.00689 0.00412 -0.00522
O16 0.00041 -0.00064 0.00043
O17 -0.00050 0.00036 0.00082
O18 -0.00097 0.00105 -0.00058
O19 0.00005 -0.00053 0.00008
O20 -0.00322 -0.00041 0.00050
O21 0.02740 0.00155 0.00305
O22 -0.00119 -0.00756 0.00195
O23 -0.26235 0.10965 0.12471
O24 -0.00184 0.00512 -0.00053
O25 -0.00189 0.00094 -0.00066
O26 0.00153 0.00137 0.00326
O27 0.00000 0.00014 0.00019
O28 -0.00088 -0.00116 0.00057
O29 -0.05631 0.01668 0.00043
O30 0.00161 0.00419 -0.00024
O31 0.00005 -0.00018 0.00108
O32 -0.00223 0.00341 0.00082
O33 -0.06545 0.00169 -0.03054
O34 0.00738 0.00702 0.00341
O35 -0.00085 -0.00425 -0.00418
O36 0.00025 0.00146 -0.00058
Si1 0.00285 0.00138 0.00018
Si2 -0.00146 0.00079 0.00468
Si3 -0.00152 -0.00125 -0.00012
Si4 0.00100 0.00075 0.00000
Si5 -0.00472 -0.00584 0.00026
Si6 -0.00263 0.00089 -0.00037
Si7 -0.11331 0.01369 0.01200
Si8 0.72464 -0.07115 0.00006
Si9 -0.00234 0.03837 0.00240
Si10 -0.00338 -0.00982 0.00104
Si11 0.00273 0.00068 0.00165
Si12 0.00215 -0.00134 -0.00369
Sr1 -0.00481 0.00138 0.00353
Sr2 -0.00265 0.00100 -0.00275
Sr3 0.00547 -0.00364 -0.00357
Sr4 0.00229 0.00163 0.00097
Cd1 0.00301 -0.00277 0.01399
Cd2 -0.00525 -0.00301 -0.00206
Pb1 0.02207 0.00692 -0.00158
Pb2 -0.00037 0.00407 -0.00436
Pb3 -0.00244 -0.00070 -0.00043
Pb4 -0.05286 0.01387 -0.02774
Pb5 0.00357 -0.00050 -0.00173
Pb6 -0.02544 -0.01010 0.02231

Si8 moved by -0.00264 0.01477 -0.00001; energy -130441.206195
O1 0.04558 0.08185 0.02518
O2 -0.00216 -0.00420 -0.00004
O3 0.00034 -0.00126 0.00008
O4 -0.00022 -0.00024 -0.00028
O5 0.00181 -0.00106 0.00006
O6 -0.00015 -0.00185 -0.00158
O7 0.00016 0.00791 0.00134
O8 0.00232 -0.00637 0.00121
O9 0.02430 0.01692 0.00203
O10 -0.00134 -0.00512 -0.00016
O11 -0.00069 0.00119 0.00017
O12 -0.00093 0.00247 0.00051
O13 0.00111 -0.00561 -0.00180
O14 -0.00105 -0.00118 -0.00173
O15 0.00540 0.00449 -0.00371
O16 0.00166 0.00119 0.00247
O17 -0.00462 -0.00180 0.00381
O18 -0.00383 -0.00978 -0.00185
O19 -0.00077 -0.00018 0.00065
O20 -0.00092 -0.00134 -0.00151
O21 -0.00043 0.00182 -0.00087
O22 0.00921 -0.03153 0.00737
O23 -0.15477 0.13262 0.08416
O24 -0.00256 -0.00422 0.00196
O25 -0.00262 0.00329 0.00161
O26 -0.00004 -0.00004 -0.00181
O27 0.00032 0.00132 0.00139
O28 0.00098 -0.00337 0.00210
O29 -0.02635 0.29714 -0.05235
O30 -0.00541 0.00003 0.00379
O31 0.00075 -0.00089 -0.00092
O32 -0.00306 -0.00347 0.00024
O33 -0.01462 0.06899 -0.05994
O34 -0.00503 0.00811 -0.00338
O35 0.01478 -0.01378 -0.01946
O36 0.00088 -0.00022 -0.00102
Si1 0.00190 0.00055 -0.00327
Si2 0.00083 -0.00064 0.00280
Si3 -0.00097 -0.00274 -0.00257
Si4 -0.00083 0.00166 -0.00095
Si5 0.00272 0.00683 -0.00078
Si6 -0.00203 0.01220 -0.00042
Si7 0.00035 -0.03390 -0.00429
Si8 0.20749 -0.65129 0.00686
Si9 -0.07911 0.07600 0.00903
Si10 0.01428 0.00570 0.00412
Si11 0.00009 0.00290 0.00268
Si12 0.00042 0.00157 0.00043
Sr1 -0.00394 -0.00379 0.00388
Sr2 -0.00169 0.00212 -0.00328
Sr3 0.00652 -0.00159 0.02023
Sr4 0.00024 0.00695 0.00136
Cd1 0.00358 0.00132 -0.00910
Cd2 0.00103 0.00289 0.00183
Pb1 0.00155 0.04796 0.00301
Pb2 -0.00317 -0.00180 -0.00343
Pb3 0.00005 0.00088 0.00115
Pb4 -0.02828 -0.00263 -0.01593
Pb5 0.00914 0.01357 -0.01363
Pb6 -0.00814 -0.01654 0.01258

Si8 moved by 0.00264 -0.01477 0.00001; energy -130441.206365
O1 -0.04436 -0.08106 -0.02761
O2 -0.00033 0.00448 0.00136
O3 0.00036 0.00053 -0.00226
O4 -0.00002 0.00144 0.00005
O5 -0.00050 0.00030 -0.00132
O6 -0.00047 0.00269 0.00256
O7 0.00030 -0.00875 -0.00122
O8 -0.00370 0.00704 -0.00035
O9 -0.02289 -0.01711 -0.00330
O10 0.00035 0.00370 0.00067
O11 0.00030 -0.00349 -0.00132
O12 -0.00042 -0.00244 -0.00131
O13 -0.00137 0.00717 0.00211
O14 0.00021 0.00121 0.00198
O15 -0.00560 -0.00567 0.00339
O16 -0.00088 -0.00056 -0.00220
O17 0.00450 0.00229 -0.00446
O18 0.00524 0.01117 0.00209
O19 0.00072 -0.00040 -0.00260
O20 -0.00024 0.00129 0.00406
O21 0.00089 -0.00262 -0.00061
O22 -0.00954 0.03118 -0.00762
O23 0.16404 -0.13382 -0.08983
O24 0.00182 0.00591 -0.00036
O25 0.00405 -0.00386 -0.00149
O26 0.00004 0.00067 0.00204
O27 0.00043 -0.00196 -0.00156
O28 -0.00115 0.00329 -0.00074
O29 0.02220 -0.26724 0.04753
O30 0.00480 -0.00107 -0.00305
O31 -0.00014 0.00098 0.00319
O32 0.00210 0.00373 0.00054
O33 0.01414 -0.06864 0.05747
O34 0.00513 -0.00836 0.00339
O35 -0.01367 0.01428 0.01946
O36 0.00085 0.00274 -0.00060
Si1 -0.00106 0.00277 0.00151
Si2 0.00149 0.00221 0.00032
Si3 -0.00149 0.00221 0.00566
Si4 0.00169 -0.00164 0.00139
Si5 -0.00310 -0.00902 -0.00073
Si6 0.00298 -0.01426 -0.00189
Si7 0.00221 0.03596 0.00574
Si8 -0.21293 0.61680 0.01190
Si9 0.07713 -0.07413 -0.00772
Si10 -0.01182 -0.00183 -0.00527
Si11 0.00044 -0.00468 -0.00426
Si12 -0.00204 -0.00181 -0.00520
Sr1 0.00405 0.00348 -0.00344
Sr2 0.00206 -0.00183 0.00335
Sr3 -0.00698 0.00129 -0.02108
Sr4 0.00063 -0.00688 -0.00089
Cd1 -0.00580 0.00007 0.00911
Cd2 0.00019 -0.00424 -0.00138
Pb1 -0.00162 -0.04889 -0.00510
Pb2 0.00136 0.00355 0.00410
Pb3 0.00084 -0.00263 -0.00212
Pb4 0.02897 0.00277 0.01758
Pb5 -0.01017 -0.01480 0.01272
Pb6 0.00584 0.01653 -0.01237

Si8 moved by -0.00004 -0.00464 0.01427; energy -130441.205953
O1 0.04309 0.00590 0.06932
O2 -0.00088 0.00291 0.00229
O3 -0.00188 0.00497 -0.01256
O4 -0.00211 -0.00033 -0.00241
O5 0.00111 0.00143 -0.00511
O6 -0.00027 -0.00138 -0.00243
O7 0.00506 -0.00324 0.01349
O8 -0.00155 0.00355 0.00468
O9 -0.01334 -0.00154 0.00276
O10 0.00025 0.00052 0.00265
O11 -0.00041 -0.00081 -0.00194
O12 0.00338 -0.00478 -0.01077
O13 0.00035 0.00191 0.00275
O14 0.00013 -0.00291 -0.00430
O15 0.00073 0.00011 -0.00382
O16 0.00008 0.00234 -0.00395
O17 0.00152 0.00084 -0.00473
O18 0.00296 0.00383 0.00386
O19 -0.00150 -0.00008 -0.00225
O20 -0.00017 -0.00160 -0.00134
O21 -0.00404 -0.00225 0.00552
O22 -0.00388 0.00760 -0.00167
O23 -0.07939 0.02372 0.11192
O24 0.00220 0.00851 0.00719
O25 0.00049 0.00057 -0.00748
O26 -0.00066 -0.00025 -0.00148
O27 -0.00257 0.00010 -0.00607
O28 -0.00134 -0.00054 -0.00312
O29 0.00429 -0.13201 0.07792
O30 0.00238 0.00135 0.00195
O31 0.00036 -0.00036 -0.00028
O32 -0.00112 0.00014 0.00320
O33 0.02542 -0.07337 0.41591
O34 -0.00405 -0.00555 0.00616
O35 -0.00505 0.00264 0.01657
O36 0.00190 0.00000 -0.00372
Si1 0.00488 -0.00077 0.01001
Si2 0.00080 0.00043 0.00525
Si3 0.00183 0.00133 0.00732
Si4 0.00040 -0.00018 0.01112
Si5 -0.00344 -0.00385 -0.00665
Si6 0.00041 -0.00525 -0.00495
Si7 0.01689 0.00484 -0.01992
Si8 -0.01235 0.19362 -0.68785
Si9 0.03238 -0.02715 -0.01604
Si10 -0.00412 0.00389 -0.01111
Si11 -0.00053 0.00052 0.00417
Si12 0.00001 0.00216 0.00041
Sr1 -0.00143 0.00346 -0.00062
Sr2 0.00127 -0.00147 0.00276
Sr3 0.00296 0.02638 0.01188
Sr4 0.00087 -0.00499 0.00028
Cd1 -0.02909 -0.01630 0.02414
Cd2 0.00041 -0.00027 0.00089
Pb1 0.00205 -0.00038 -0.01344
Pb2 0.00062 -0.00166 0.01053
Pb3 0.00101 -0.00016 0.00166
Pb4 0.03221 -0.00698 -0.01714
Pb5 -0.00473 -0.00931 0.00736
Pb6 -0.01475 0.00016 0.01129

Si8 moved by 0.00004 0.00464 -0.01427; energy -130441.206107
O1 -0.04069 -0.00633 -0.07030
O2 -0.00159 -0.00260 -0.00095
O3 0.00253 -0.00570 0.01042
O4 0.00187 0.00153 0.00219
O5 0.00023 -0.00219 0.00389
O6 -0.00036 0.00226 0.00341
O7 -0.00444 0.00232 -0.01331
O8 0.00023 -0.00289 -0.00376
O9 0.01449 0.00124 -0.00406
O10 -0.00125 -0.00195 -0.00214
O11 0.00003 -0.00153 0.00080
O12 -0.00472 0.00477 0.00993
O13 -0.00054 -0.00040 -0.00248
O14 -0.00097 0.00293 0.00458
O15 -0.00098 -0.00136 0.00354
O16 0.00070 -0.00176 0.00420
O17 -0.00165 -0.00037 0.00405
O18 -0.00149 -0.00240 -0.00362
O19 0.00145 -0.00048 0.00033
O20 -0.00099 0.00158 0.00389
O21 0.00450 0.00147 -0.00703
O22 0.00363 -0.00822 0.00143
O23 0.07959 -0.02408 -0.11045
O24 -0.00296 -0.00678 -0.00551
O25 0.00094 -0.00120 0.00764
O26 0.00068 0.00090 0.00171
O27 0.00331 -0.00078 0.00592
O28 0.00116 0.00045 0.00447
O29 -0.00580 0.13592 -0.07511
O30 -0.00299 -0.00243 -0.00128
O31 0.00023 0.00046 0.00259
O32 0.00008 0.00009 -0.00241
O33 -0.02140 0.06655 -0.37514
O34 0.00418 0.00525 -0.00610
O35 0.00605 -0.00204 -0.01638
O36 -0.00016 0.00251 0.00207
Si1 -0.00401 0.00413 -0.01183
Si2 0.00147 0.00117 -0.00215
Si3 -0.00429 -0.00183 -0.00421
Si4 0.00045 0.00024 -0.01065
Si5 0.00308 0.00166 0.00509
Si6 0.00048 0.00316 0.00264
Si7 -0.01441 -0.00238 0.02131
Si8 0.00729 -0.19407 0.64669
Si9 -0.03381 0.02787 0.01757
Si10 0.00648 -0.00001 0.00999
Si11 0.00107 -0.00232 -0.00575
Si12 -0.00164 -0.00243 -0.00519
Sr1 0.00155 -0.00371 0.00101
Sr2 -0.00086 0.00180 -0.00259
Sr3 -0.00346 -0.02651 -0.01289
Sr4 0.00001 0.00502 0.00009
Cd1 0.02665 0.01740 -0.02377
Cd2 0.00081 -0.00113 -0.00038
Pb1 -0.00207 0.00033 0.01140
Pb2 -0.00248 0.00347 -0.00997
Pb3 -0.00012 -0.00161 -0.00265
Pb4 -0.03153 0.00692 0.01863
Pb5 0.00372 0.00823 -0.00819
Pb6 0.01276 -0.00011 -0.01121

Si9 moved by 0.01500 0.00000 0.00000; energy -130441.207548
O1 0.03179 0.00178 0.00054
O2 -0.00663 -0.00072 0.00049
O3 0.00103 0.00060 -0.00191
O4 -0.00122 0.00013 0.00020
O5 0.00081 -0.00092 0.00012
O6 -0.00092 0.00007 0.00036
O7 -0.00129 -0.01595 0.01408
O8 0.00051 -0.00219 0.00021
O9 0.15076 0.06342 0.04353
O10 -0.01307 0.00503 0.00197
O11 -0.00120 -0.00057 -0.00015
O12 0.00136 0.00005 -0.00029
O13 -0.00082 -0.00283 0.00050
O14 -0.00012 -0.00085 -0.00028
O15 -0.00202 -0.00192 -0.00260
O16 0.00273 0.00078 -0.00053
O17 -0.00508 -0.00055 0.00128
O18 -0.01278 -0.00594 -0.00129
O19 -0.00149 -0.00025 -0.00131
O20 0.00027 -0.00001 0.00149
O21 -0.01046 -0.01452 -0.00315
O22 0.05606 -0.00698 0.00755
O23 -0.01159 0.01437 0.00111
O24 0.00119 0.00337 0.00137
O25 -0.00016 0.00126 0.00106
O26 0.00027 0.00026 -0.00054
O27 -0.00030 -0.00023 -0.00031
O28 0.00123 -0.00111 0.00203
O29 0.18733 -0.08928 -0.04174
O30 -0.01308 -0.00042 0.00053
O31 0.00082 0.00060 0.00168
O32 0.00021 0.00258 -0.00065
O33 -0.00081 0.01588 -0.01363
O34 -0.01071 -0.00031 -0.00012
O35 0.06303 -0.00079 -0.00909
O36 0.00161 0.00167 -0.00140
Si1 0.00100 0.00111 -0.00172
Si2 0.00221 0.00049 0.00314
Si3 0.00023 -0.00049 -0.00001
Si4 -0.00144 -0.00080 0.00015
Si5 0.00337 -0.01211 -0.00017
Si6 0.00495 0.01251 -0.00199
Si7 -0.00191 0.07649 -0.00960
Si8 0.00207 -0.07940 0.01110
Si9 -0.49182 0.03705 -0.00315
Si10 0.03545 0.00214 -0.00086
Si11 0.00050 0.00024 -0.00051
Si12 -0.00176 -0.00034 -0.00289
Sr1 0.00577 0.00119 -0.01775
Sr2 0.01141 -0.01294 0.02059
Sr3 0.00406 -0.00052 0.01803
Sr4 -0.00266 -0.00076 0.00010
Cd1 -0.00761 0.00005 -0.00046
Cd2 0.00229 0.00191 0.00186
Pb1 -0.00341 -0.00394 -0.00135
Pb2 -0.00531 0.00080 0.00079
Pb3 0.00170 -0.00031 -0.00028
Pb4 0.01279 0.00068 0.00123
Pb5 0.01097 0.01126 -0.01681
Pb6 0.00994 0.00022 -0.00052

Si9 moved by -0.01500 0.00000 0.00000; energy -130441.207590
O1 -0.03056 -0.00221 -0.00285
O2 0.00415 0.00091 0.00086
O3 -0.00033 -0.00128 -0.00026
O4 0.00099 0.00107 -0.00044
O5 0.00048 0.00017 -0.00136
O6 0.00032 0.00080 0.00063
O7 0.00183 0.01509 -0.01404
O8 -0.00172 0.00284 0.00069
O9 -0.15968 -0.07382 -0.04984
O10 0.01219 -0.00666 -0.00150
O11 0.00080 -0.00174 -0.00100
O12 -0.00270 -0.00008 -0.00052
O13 0.00065 0.00432 -0.00016
O14 -0.00069 0.00088 0.00056
O15 0.00177 0.00071 0.00231
O16 -0.00193 -0.00017 0.00077
O17 0.00494 0.00103 -0.00194
O18 0.01406 0.00717 0.00150
O19 0.00145 -0.00031 -0.00063
O20 -0.00142 -0.00003 0.00104
O21 0.01090 0.01354 0.00169
O22 -0.05602 0.00333 -0.00580
O23 0.01160 -0.01408 -0.00138
O24 -0.00207 -0.00170 0.00027
O25 0.00162 -0.00185 -0.00091
O26 -0.00028 0.00038 0.00078
O27 0.00104 -0.00043 0.00012
O28 -0.00138 0.00101 -0.00066
O29 -0.17470 0.07532 0.03942
O30 0.01251 -0.00061 0.00031
O31 -0.00025 -0.00051 0.00061
O32 -0.00129 -0.00238 0.00148
O33 0.00059 -0.01695 0.01335
O34 0.01083 0.00013 0.00009
O35 -0.06179 0.00054 0.00529
O36 0.00011 0.00084 -0.00024
Si1 -0.00018 0.00220 -0.00006
Si2 0.00011 0.00109 -0.00002
Si3 -0.00268 -0.00003 0.00310
Si4 0.00228 0.00081 0.00031
Si5 -0.00358 0.01026 -0.00140
Si6 -0.00417 -0.01424 -0.00039
Si7 0.00398 -0.07421 0.01085
Si8 -0.00163 0.07865 -0.00713
Si9 0.48644 -0.00975 0.01660
Si10 -0.03304 0.00153 -0.00039
Si11 -0.00001 -0.00203 -0.00108
Si12 0.00016 0.00009 -0.00189
Sr1 -0.00555 -0.00152 0.01839
Sr2 -0.01099 0.01334 -0.02077
Sr3 -0.00469 0.00021 -0.01887
Sr4 0.00353 0.00074 0.00024
Cd1 0.00541 0.00123 0.00051
Cd2 -0.00107 -0.00329 -0.00140
Pb1 0.00342 0.00352 -0.00070
Pb2 0.00350 0.00099 -0.00012
Pb3 -0.00081 -0.00145 -0.00068
Pb4 -0.01222 -0.00081 0.00034
Pb5 -0.01205 -0.01237 0.01572
Pb6 -0.01215 -0.00020 0.00061

Si9 moved by -0.00264 0.01477 -0.00001; energy -130441.206002
O1 -0.00088 -0.02328 -0.00221
O2 -0.00008 -0.00233 -0.00089
O3 0.00156 -0.00187 -0.00104
O4 0.00020 0.00069 0.00101
O5 -0.00032 -0.00073 -0.00073
O6 -0.00068 -0.00184 -0.00067
O7 -0.00502 -0.00842 0.01099
O8 -0.00674 -0.00760 -0.00318
O9 0.04799 0.09896 0.02129
O10 0.00744 0.00439 -0.00046
O11 -0.00062 0.00058 0.00056
O12 -0.00116 0.00259 0.00190
O13 -0.00489 -0.00080 0.00296
O14 -0.00170 0.00068 -0.00081
O15 0.00035 0.00261 -0.00148
O16 -0.00053 0.00471 0.00569
O17 -0.00074 -0.00134 0.00375
O18 -0.00271 0.00958 0.00074
O19 -0.00027 -0.00069 -0.00087
O20 -0.00077 -0.00148 0.00156
O21 -0.00712 -0.00931 -0.00453
O22 -0.02113 0.29605 -0.17643
O23 0.00886 -0.01666 -0.00314
O24 0.00328 -0.00709 -0.00402
O25 0.00010 0.00458 0.00077
O26 0.00039 -0.00148 -0.00063
O27 0.00098 0.00109 0.00140
O28 -0.00090 -0.00002 0.00144
O29 -0.11245 0.12059 0.03099
O30 -0.00062 0.00764 -0.00364
O31 0.00140 0.00007 0.00012
O32 0.00602 -0.00567 0.00152
O33 0.00473 -0.01360 0.01402
O34 0.00237 0.00421 0.00255
O35 -0.01071 0.07385 0.05982
O36 0.00076 0.00040 0.00148
Si1 0.00009 0.00141 -0.00207
Si2 0.00186 -0.00040 0.00113
Si3 -0.00156 -0.00233 -0.00278
Si4 0.00136 0.00011 -0.00470
Si5 -0.01012 0.00698 0.00323
Si6 0.01137 0.00199 0.00149
Si7 0.03299 0.05775 -0.00216
Si8 -0.03702 0.08174 -0.00598
Si9 0.10426 -0.69269 0.07798
Si10 -0.00557 -0.01725 -0.00595
Si11 0.00152 0.00077 -0.00050
Si12 -0.00174 0.00267 -0.00224
Sr1 -0.00107 -0.00860 -0.00534
Sr2 -0.01512 -0.01206 -0.01164
Sr3 -0.00086 -0.00817 -0.01280
Sr4 0.00095 0.00733 0.01358
Cd1 -0.00051 0.00717 -0.00528
Cd2 0.00012 0.00579 -0.00027
Pb1 -0.00025 0.05046 -0.00190
Pb2 -0.00095 -0.00220 0.00499
Pb3 0.00026 -0.00006 0.00053
Pb4 0.00032 0.00737 -0.00138
Pb5 0.01476 -0.01637 -0.00563
Pb6 -0.00147 -0.00041 0.00789

Si9 moved by 0.00264 -0.01477 0.00001; energy -130441.206036
O1 0.00217 0.02273 -0.00010
O2 -0.00239 0.00264 0.00224
O3 -0.00088 0.00117 -0.00116
O4 -0.00044 0.00052 -0.00124
O5 0.00163 -0.00002 -0.00052
O6 0.00007 0.00270 0.00166
O7 0.00569 0.00747 -0.01091
O8 0.00540 0.00825 0.00410
O9 -0.05035 -0.10094 -0.02416
O10 -0.00833 -0.00576 0.00096
O11 0.00023 -0.00291 -0.00172
O12 -0.00018 -0.00263 -0.00274
O13 0.00470 0.00237 -0.00263
O14 0.00087 -0.00063 0.00108
O15 -0.00061 -0.00384 0.00117
O16 0.00130 -0.00413 -0.00545
O17 0.00063 0.00184 -0.00444
O18 0.00418 -0.00813 -0.00050
O19 0.00022 0.00012 -0.00109
O20 -0.00040 0.00145 0.00098
O21 0.00765 0.00838 0.00309
O22 0.02085 -0.27509 0.15768
O23 -0.00897 0.01693 0.00287
O24 -0.00407 0.00875 0.00567
O25 0.00135 -0.00519 -0.00065
O26 -0.00039 0.00212 0.00088
O27 -0.00025 -0.00176 -0.00160
O28 0.00073 -0.00006 -0.00011
O29 0.12301 -0.12915 -0.03224
O30 0.00004 -0.00868 0.00436
O31 -0.00081 0.00004 0.00217
O32 -0.00702 0.00590 -0.00070
O33 -0.00506 0.01251 -0.01432
O34 -0.00225 -0.00453 -0.00251
O35 0.01203 -0.07448 -0.06251
O36 0.00096 0.00213 -0.00313
Si1 0.00076 0.00192 0.00033
Si2 0.00045 0.00200 0.00201
Si3 -0.00089 0.00184 0.00590
Si4 -0.00050 -0.00006 0.00521
Si5 0.00967 -0.00910 -0.00475
Si6 -0.01040 -0.00411 -0.00385
Si7 -0.03155 -0.05547 0.00345
Si8 0.03823 -0.08285 0.00995
Si9 -0.11418 0.68191 -0.04988
Si10 0.00791 0.02105 0.00472
Si11 -0.00100 -0.00259 -0.00108
Si12 0.00014 -0.00293 -0.00254
Sr1 0.00124 0.00837 0.00570
Sr2 0.01553 0.01227 0.01172
Sr3 0.00031 0.00801 0.01176
Sr4 -0.00006 -0.00726 -0.01301
Cd1 -0.00171 -0.00592 0.00539
Cd2 0.00108 -0.00720 0.00072
Pb1 0.00030 -0.05047 -0.00036
Pb2 -0.00087 0.00400 -0.00433
Pb3 0.00062 -0.00170 -0.00151
Pb4 0.00028 -0.00743 0.00296
Pb5 -0.01592 0.01513 0.00485
Pb6 -0.00073 0.00052 -0.00780

Si9 moved by -0.00004 -0.00464 0.01427; energy -130441.204907
O1 -0.00049 0.00115 0.00253
O2 -0.00119 -0.00116 0.00337
O3 0.00058 -0.00335 -0.00564
O4 -0.00016 0.00092 -0.00600
O5 0.00045 0.00009 -0.00296
O6 -0.00095 0.00044 -0.00383
O7 0.00466 0.00407 0.00807
O8 0.00191 -0.00086 0.00932
O9 0.01908 -0.00624 0.06318
O10 0.00303 -0.00569 0.00791
O11 0.00060 0.00097 -0.00461
O12 -0.00071 0.00551 -0.01243
O13 0.00447 0.00291 0.00333
O14 -0.00312 -0.00147 -0.00879
O15 -0.00071 -0.00276 -0.00374
O16 0.00125 0.00105 -0.01051
O17 0.00312 0.00385 -0.00931
O18 -0.00217 -0.00409 0.00755
O19 -0.00030 -0.00029 -0.00231
O20 -0.00038 0.00029 -0.00268
O21 0.00020 -0.00095 0.00137
O22 0.01246 -0.23435 0.22047
O23 0.00213 0.00590 0.00291
O24 -0.00149 -0.00076 0.00895
O25 0.00107 -0.00374 -0.00493
O26 0.00046 0.00074 -0.00405
O27 -0.00080 0.00156 -0.00410
O28 -0.00045 0.00264 -0.00464
O29 -0.01368 -0.00914 0.05811
O30 -0.00014 -0.00246 0.00755
O31 0.00300 -0.00194 -0.00789
O32 -0.00713 0.00381 0.00405
O33 -0.00435 0.00426 0.00670
O34 0.00028 0.00072 0.00507
O35 -0.00657 0.03952 0.41571
O36 0.00117 0.00385 -0.00630
Si1 0.00114 0.00044 0.00475
Si2 0.00190 -0.00057 0.00550
Si3 -0.00090 -0.00211 0.01299
Si4 0.00025 -0.00399 0.01548
Si5 0.00389 0.00404 -0.01209
Si6 -0.00448 0.00401 -0.01155
Si7 -0.00547 -0.00311 -0.01325
Si8 0.01021 -0.01360 -0.01039
Si9 -0.01472 0.25657 -0.80702
Si10 0.00177 0.00064 -0.01066
Si11 -0.00089 -0.00343 0.00835
Si12 0.00014 -0.00246 0.00667
Sr1 -0.02578 -0.01011 0.01960
Sr2 0.02329 -0.00206 0.01842
Sr3 0.02448 -0.00992 0.01773
Sr4 0.00046 0.02326 0.00732
Cd1 -0.00156 -0.00546 0.00105
Cd2 0.00088 -0.00419 0.00296
Pb1 -0.00103 -0.03683 -0.00822
Pb2 -0.00113 0.00538 0.00601
Pb3 0.00070 0.00157 0.00265
Pb4 -0.00120 -0.00344 -0.00325
Pb5 -0.02539 -0.00139 0.01516
Pb6 -0.00162 0.00177 0.00036

Si9 moved by 0.00004 0.00464 -0.01427; energy -130441.204946
O1 0.00169 -0.00182 -0.00480
O2 -0.00130 0.00148 -0.00203
O3 0.00010 0.00268 0.00350
O4 -0.00007 0.00026 0.00578
O5 0.00087 -0.00083 0.00173
O6 0.00034 0.00042 0.00481
O7 -0.00403 -0.00490 -0.00790
O8 -0.00318 0.00156 -0.00841
O9 -0.01664 0.00717 -0.06357
O10 -0.00404 0.00424 -0.00737
O11 -0.00099 -0.00328 0.00346
O12 -0.00063 -0.00552 0.01156
O13 -0.00465 -0.00140 -0.00310
O14 0.00231 0.00148 0.00907
O15 0.00049 0.00157 0.00345
O16 -0.00049 -0.00045 0.01087
O17 -0.00328 -0.00341 0.00867
O18 0.00363 0.00550 -0.00729
O19 0.00025 -0.00026 0.00038
O20 -0.00078 -0.00034 0.00520
O21 0.00026 0.00004 -0.00283
O22 -0.01371 0.25749 -0.23359
O23 -0.00211 -0.00552 -0.00317
O24 0.00066 0.00249 -0.00728
O25 0.00036 0.00317 0.00508
O26 -0.00045 -0.00011 0.00428
O27 0.00154 -0.00221 0.00391
O28 0.00027 -0.00278 0.00599
O29 0.01107 0.00855 -0.05517
O30 -0.00048 0.00143 -0.00693
O31 -0.00242 0.00201 0.01020
O32 0.00608 -0.00359 -0.00332
O33 0.00407 -0.00535 -0.00684
O34 -0.00015 -0.00104 -0.00501
O35 0.00688 -0.03039 -0.38072
O36 0.00057 -0.00139 0.00466
Si1 -0.00030 0.00285 -0.00654
Si2 0.00040 0.00213 -0.00239
Si3 -0.00155 0.00161 -0.00993
Si4 0.00061 0.00414 -0.01502
Si5 -0.00417 -0.00624 0.01060
Si6 0.00534 -0.00613 0.00928
Si7 0.00782 0.00574 0.01439
Si8 -0.01008 0.01326 0.01422
Si9 0.01565 -0.29140 0.78487
Si10 0.00062 0.00328 0.00953
Si11 0.00140 0.00168 -0.00993
Si12 -0.00174 0.00226 -0.01144
Sr1 0.02568 0.00988 -0.01900
Sr2 -0.02332 0.00250 -0.01847
Sr3 -0.02479 0.00970 -0.01861
Sr4 0.00041 -0.02319 -0.00695
Cd1 -0.00062 0.00666 -0.00104
Cd2 0.00034 0.00280 -0.00245
Pb1 0.00100 0.03666 0.00617
Pb2 -0.00068 -0.00370 -0.00542
Pb3 0.00018 -0.00331 -0.00365
Pb4 0.00175 0.00335 0.00481
Pb5 0.02469 0.00030 -0.01609
Pb6 -0.00060 -0.00174 -0.00020

Si10 moved by 0.01500 0.00000 0.00000; energy -130441.207517
O1 -0.00455 -0.00127 -0.00132
O2 0.03060 0.00133 0.00150
O3 -0.00078 -0.00058 -0.00134
O4 0.00237 0.00088 -0.00021
O5 0.00120 -0.00035 -0.00141
O6 0.00040 0.00138 0.00014
O7 0.00134 0.00224 -0.00086
O8 -0.01206 0.01570 -0.00043
O9 -0.01228 0.00592 0.00123
O10 0.17092 0.07993 0.05362
O11 0.00072 -0.00077 -0.00122
O12 -0.00374 -0.00014 -0.00046
O13 0.00002 0.01452 -0.01499
O14 -0.00138 0.00075 0.00387
O15 0.00072 0.00006 -0.00002
O16 -0.00038 0.00030 0.00039
O17 0.00239 0.00063 -0.00082
O18 0.17518 -0.07154 -0.04435
O19 0.00081 -0.00003 -0.00062
O20 -0.00244 -0.00012 0.00112
O21 0.00239 0.00183 -0.00002
O22 -0.00968 -0.00078 -0.00056
O23 0.00077 -0.00224 -0.00081
O24 -0.01047 -0.01347 -0.00005
O25 0.00091 -0.00180 -0.00083
O26 0.00051 -0.00035 0.00068
O27 0.00094 -0.00074 0.00046
O28 -0.00093 -0.00079 0.00096
O29 -0.01438 -0.00714 -0.00107
O30 0.05891 -0.00206 -0.00712
O31 -0.00089 -0.00069 -0.00264
O32 -0.00191 -0.01495 0.01479
O33 -0.00078 -0.00401 0.00116
O34 0.05929 0.00318 -0.00184
O35 -0.01460 0.00044 0.00006
O36 0.00012 0.00166 -0.00087
Si1 0.00094 0.00188 -0.00048
Si2 -0.00004 0.00046 0.00127
Si3 -0.00245 -0.00035 0.00207
Si4 0.00199 0.00020 0.00018
Si5 -0.00264 0.07452 -0.01181
Si6 0.00098 -0.08174 0.01137
Si7 0.00397 -0.01022 0.00112
Si8 0.00475 0.01366 0.00112
Si9 0.03350 -0.00023 0.00125
Si10 -0.49681 -0.00525 -0.00405
Si11 0.00128 -0.00073 -0.00286
Si12 0.00038 -0.00013 -0.00012
Sr1 0.01151 -0.01394 0.02088
Sr2 0.00455 0.00085 -0.01625
Sr3 0.01089 0.01306 -0.01999
Sr4 0.01135 0.00000 -0.00014
Cd1 0.00050 0.00292 0.00141
Cd2 -0.00567 -0.00117 -0.00038
Pb1 0.01260 0.00121 -0.00039
Pb2 0.00027 0.00121 0.00057
Pb3 -0.00503 -0.00114 -0.00025
Pb4 -0.00308 -0.00256 0.00070
Pb5 0.00090 0.00103 0.01834
Pb6 -0.00385 -0.00040 0.00037

Si10 moved by -0.01500 0.00000 0.00000; energy -130441.207468
O1 0.00578 0.00084 -0.00100
O2 -0.03307 -0.00115 -0.00015
O3 0.00146 -0.00012 -0.00083
O4 -0.00261 0.00031 0.00003
O5 0.00012 -0.00039 0.00017
O6 -0.00103 -0.00056 0.00083
O7 -0.00071 -0.00308 0.00085
O8 0.01062 -0.01488 0.00128
O9 0.01336 -0.00610 -0.00245
O10 -0.16111 -0.07076 -0.04785
O11 -0.00110 -0.00155 0.00008
O12 0.00240 0.00014 -0.00039
O13 -0.00024 -0.01302 0.01530
O14 0.00053 -0.00073 -0.00361
O15 -0.00095 -0.00127 -0.00028
O16 0.00115 0.00030 -0.00014
O17 -0.00254 -0.00015 0.00013
O18 -0.18702 0.08446 0.04953
O19 -0.00086 -0.00053 -0.00132
O20 0.00127 0.00008 0.00142
O21 -0.00177 -0.00259 -0.00142
O22 0.00946 -0.00002 0.00043
O23 -0.00100 0.00270 0.00053
O24 0.00977 0.01534 0.00167
O25 0.00051 0.00122 0.00095
O26 -0.00048 0.00098 -0.00043
O27 -0.00022 0.00007 -0.00065
O28 0.00074 0.00070 0.00039
O29 0.01371 0.00518 0.00322
O30 -0.05980 0.00168 0.01152
O31 0.00150 0.00077 0.00494
O32 0.00091 0.01515 -0.01399
O33 0.00050 0.00295 -0.00149
O34 -0.05914 -0.00036 -0.00020
O35 0.01560 0.00012 -0.00005
O36 0.00162 0.00085 -0.00077
Si1 -0.00008 0.00144 -0.00128
Si2 0.00235 0.00112 0.00185
Si3 0.00000 -0.00011 0.00102
Si4 -0.00113 -0.00015 0.00030
Si5 0.00243 -0.07650 0.01049
Si6 -0.00025 0.07994 -0.01351
Si7 -0.00190 0.01233 0.00039
Si8 -0.00438 -0.01449 0.00309
Si9 -0.03500 0.00122 0.00029
Si10 0.50189 -0.01765 -0.00979
Si11 -0.00074 -0.00105 0.00130
Si12 -0.00199 -0.00011 -0.00465
Sr1 -0.01136 0.01358 -0.02014
Sr2 -0.00422 -0.00048 0.01617
Sr3 -0.01144 -0.01339 0.01925
Sr4 -0.01048 0.00009 0.00053
Cd1 -0.00270 -0.00169 -0.00136
Cd2 0.00687 -0.00025 0.00083
Pb1 -0.01258 -0.00141 -0.00158
Pb2 -0.00208 0.00057 0.00003
Pb3 0.00591 -0.00063 -0.00079
Pb4 0.00366 0.00265 0.00095
Pb5 -0.00174 -0.00214 -0.01937
Pb6 0.00164 0.00059 -0.00023

Si10 moved by -0.00264 0.01477 -0.00001; energy -130441.206066
O1 0.00119 -0.00278 -0.00306
O2 -0.00263 -0.02230 0.00030
O3 0.00009 -0.00256 -0.00177
O4 -0.00050 0.00590 0.00705
O5 0.00099 -0.00222 -0.00139
O6 0.00063 -0.00057 0.00018
O7 0.00639 -0.00618 0.00070
O8 0.00709 -0.01776 -0.00126
O9 0.00828 0.00473 -0.00115
O10 0.05561 0.10401 0.02394
O11 0.00005 -0.00231 0.00169
O12 -0.00019 -0.00029 0.00237
O13 0.00480 -0.00890 0.01686
O14 -0.00035 0.00276 -0.00232
O15 0.00101 -0.00045 -0.00088
O16 0.00006 0.00011 0.00059
O17 -0.00072 0.00211 0.00223
O18 -0.12223 0.12777 0.03623
O19 -0.00013 -0.00210 -0.00054
O20 -0.00050 -0.00019 0.00111
O21 0.00253 -0.00723 -0.00594
O22 0.00040 0.00376 0.00341
O23 -0.00450 -0.00646 -0.00508
O24 -0.00708 -0.00807 -0.00182
O25 -0.00068 0.00126 0.00082
O26 -0.00111 0.00007 0.00004
O27 -0.00005 -0.00145 0.00210
O28 0.00007 0.00239 0.00099
O29 -0.00471 0.00790 0.00157
O30 -0.01477 0.06945 0.05038
O31 0.00041 0.00293 -0.00016
O32 -0.00586 -0.00726 0.01129
O33 -0.00637 -0.00468 0.00080
O34 -0.00888 0.28025 -0.16213
O35 0.00267 0.00884 -0.00098
O36 0.00039 0.00302 0.00032
Si1 0.00137 0.00488 -0.00160
Si2 0.00019 0.00392 0.00168
Si3 -0.00111 0.00008 -0.00443
Si4 0.00066 -0.00201 -0.00293
Si5 0.03294 0.05407 -0.00433
Si6 -0.03863 0.08316 -0.01146
Si7 -0.00740 0.00941 0.00512
Si8 0.01100 0.00316 0.00623
Si9 -0.00645 -0.01855 -0.00687
Si10 0.09989 -0.68266 0.06309
Si11 -0.00015 -0.00269 -0.00057
Si12 -0.00029 -0.00151 -0.00308
Sr1 -0.01710 -0.01187 -0.01149
Sr2 -0.00053 -0.00730 -0.00501
Sr3 0.01239 -0.01584 -0.00475
Sr4 -0.00063 0.00177 0.00656
Cd1 -0.00101 0.00676 -0.00081
Cd2 0.00096 0.00576 -0.00461
Pb1 0.00077 0.00644 -0.00358
Pb2 -0.00105 0.00196 0.00110
Pb3 0.00098 -0.00436 0.00452
Pb4 -0.00005 0.05006 0.00097
Pb5 0.00293 -0.01198 -0.01267
Pb6 -0.00102 0.00387 0.01246

Si10 moved by 0.00264 -0.01477 0.00001; energy -130441.205964
O1 0.00002 0.00221 0.00074
O2 0.00010 0.02260 0.00104
O3 0.00059 0.00186 -0.00039
O4 0.00027 -0.00468 -0.00726
O5 0.00032 0.00147 0.00015
O6 -0.00124 0.00145 0.00084
O7 -0.00583 0.00529 -0.00069
O8 -0.00842 0.01859 0.00212
O9 -0.00720 -0.00518 -0.00012
O10 -0.05299 -0.10398 -0.02186
O11 -0.00043 -0.00003 -0.00283
O12 -0.00115 0.00027 -0.00320
O13 -0.00490 0.01044 -0.01650
O14 -0.00048 -0.00272 0.00261
O15 -0.00127 -0.00080 0.00059
O16 0.00072 0.00048 -0.00034
O17 0.00059 -0.00160 -0.00290
O18 0.11256 -0.12020 -0.03236
O19 0.00008 0.00153 -0.00141
O20 -0.00065 0.00016 0.00144
O21 -0.00197 0.00646 0.00448
O22 -0.00060 -0.00441 -0.00363
O23 0.00440 0.00691 0.00476
O24 0.00630 0.00990 0.00344
O25 0.00214 -0.00189 -0.00067
O26 0.00110 0.00057 0.00022
O27 0.00078 0.00076 -0.00227
O28 -0.00024 -0.00245 0.00036
O29 0.00385 -0.01009 0.00053
O30 0.01382 -0.06948 -0.04673
O31 0.00018 -0.00284 0.00248
O32 0.00475 0.00755 -0.01054
O33 0.00614 0.00353 -0.00110
O34 0.00795 -0.30204 0.18069
O35 -0.00167 -0.00825 0.00108
O36 0.00134 -0.00050 -0.00196
Si1 -0.00053 -0.00154 -0.00017
Si2 0.00212 -0.00231 0.00143
Si3 -0.00134 -0.00058 0.00752
Si4 0.00020 0.00205 0.00340
Si5 -0.03252 -0.05609 0.00295
Si6 0.03852 -0.08457 0.00931
Si7 0.00968 -0.00703 -0.00368
Si8 -0.01082 -0.00360 -0.00206
Si9 0.00502 0.01939 0.00844
Si10 -0.08825 0.69848 -0.09128
Si11 0.00064 0.00087 -0.00104
Si12 -0.00131 0.00125 -0.00172
Sr1 0.01722 0.01172 0.01195
Sr2 0.00090 0.00760 0.00519
Sr3 -0.01286 0.01565 0.00363
Sr4 0.00150 -0.00176 -0.00618
Cd1 -0.00117 -0.00549 0.00086
Cd2 0.00028 -0.00716 0.00502
Pb1 -0.00079 -0.00672 0.00159
Pb2 -0.00076 -0.00017 -0.00048
Pb3 -0.00008 0.00257 -0.00555
Pb4 0.00058 -0.05033 0.00085
Pb5 -0.00391 0.01069 0.01181
Pb6 -0.00121 -0.00379 -0.01254

Si10 moved by -0.00004 -0.00464 0.01427; energy -130441.205016
O1 0.00099 -0.00093 0.00177
O2 -0.00246 -0.00004 0.00477
O3 -0.00017 -0.00003 -0.00537
O4 0.00027 0.00093 -0.01322
O5 0.00078 -0.00006 -0.00466
O6 0.00107 -0.00738 -0.00735
O7 -0.00619 0.00352 0.00374
O8 0.00266 0.00506 0.00398
O9 0.00305 -0.00453 0.00642
O10 0.01502 -0.01278 0.06010
O11 -0.00024 0.00172 -0.00622
O12 -0.00115 0.00201 -0.00804
O13 -0.00382 0.00497 0.00942
O14 0.00001 -0.00147 -0.00565
O15 0.00146 -0.00155 -0.00732
O16 -0.00208 -0.00071 -0.00664
O17 0.00128 0.00446 -0.01171
O18 -0.01181 -0.01324 0.05829
O19 0.00034 0.00019 -0.00503
O20 -0.00209 0.00019 -0.00012
O21 0.00064 -0.00085 0.00821
O22 -0.00056 -0.00008 0.00635
O23 0.00164 0.00026 0.01026
O24 -0.00138 -0.00042 0.00267
O25 -0.00052 -0.00093 -0.00712
O26 -0.00024 0.00075 -0.00226
O27 0.00077 0.00251 -0.00587
O28 -0.00295 0.00350 -0.00573
O29 -0.00120 -0.00521 0.00821
O30 -0.01702 0.01905 0.35807
O31 -0.00044 -0.00226 -0.00316
O32 0.00360 0.00363 0.00872
O33 0.00597 0.00330 0.00285
O34 -0.00186 -0.25886 0.23423
O35 -0.00008 -0.00134 0.00533
O36 0.00057 0.00350 -0.00422
Si1 -0.00123 -0.00098 0.00879
Si2 0.00234 -0.00156 0.01031
Si3 -0.00186 -0.00520 0.01779
Si4 0.00267 -0.00204 0.01116
Si5 -0.00611 -0.00227 -0.01528
Si6 0.01100 -0.00945 -0.01749
Si7 0.00420 0.00419 -0.01037
Si8 -0.00513 0.00215 -0.00836
Si9 -0.00116 0.00116 -0.00866
Si10 0.00290 0.31038 -0.76840
Si11 0.00300 -0.00304 0.00572
Si12 0.00102 -0.00154 0.00193
Sr1 0.02619 -0.00328 0.01989
Sr2 -0.02039 -0.00708 0.01469
Sr3 -0.02494 -0.00250 0.01788
Sr4 0.00030 0.00092 0.00177
Cd1 -0.00100 -0.00236 0.00386
Cd2 -0.00134 -0.00516 -0.00012
Pb1 -0.00121 -0.00352 -0.00621
Pb2 -0.00015 0.00424 0.00332
Pb3 -0.00120 0.00411 0.00708
Pb4 -0.00105 -0.03834 -0.00668
Pb5 0.03041 -0.01466 0.02492
Pb6 -0.00107 0.02897 0.00878

Si10 moved by 0.00004 0.00464 -0.01427; energy -130441.204994
O1 0.00024 0.00035 -0.00408
O2 0.00001 0.00045 -0.00348
O3 0.00086 -0.00066 0.00322
O4 -0.00050 0.00028 0.01283
O5 0.00053 -0.00069 0.00343
O6 -0.00166 0.00817 0.00828
O7 0.00680 -0.00440 -0.00365
O8 -0.00410 -0.00435 -0.00313
O9 -0.00186 0.00418 -0.00774
O10 -0.01744 0.00990 -0.06054
O11 -0.00017 -0.00398 0.00507
O12 -0.00019 -0.00199 0.00720
O13 0.00368 -0.00347 -0.00923
O14 -0.00082 0.00146 0.00590
O15 -0.00168 0.00036 0.00700
O16 0.00287 0.00134 0.00691
O17 -0.00140 -0.00396 0.01103
O18 0.01499 0.01309 -0.05889
O19 -0.00039 -0.00075 0.00310
O20 0.00093 -0.00024 0.00264
O21 -0.00006 0.00001 -0.00970
O22 0.00037 -0.00058 -0.00660
O23 -0.00180 0.00014 -0.01057
O24 0.00065 0.00222 -0.00106
O25 0.00193 0.00037 0.00723
O26 0.00024 -0.00012 0.00248
O27 -0.00002 -0.00311 0.00567
O28 0.00279 -0.00362 0.00709
O29 0.00034 0.00306 -0.00612
O30 0.01755 -0.02753 -0.39188
O31 0.00102 0.00232 0.00545
O32 -0.00469 -0.00347 -0.00806
O33 -0.00623 -0.00441 -0.00307
O34 0.00185 0.23449 -0.22111
O35 0.00108 0.00193 -0.00515
O36 0.00115 -0.00100 0.00258
Si1 0.00207 0.00424 -0.01056
Si2 -0.00003 0.00309 -0.00719
Si3 -0.00059 0.00457 -0.01466
Si4 -0.00181 0.00209 -0.01068
Si5 0.00564 -0.00005 0.01409
Si6 -0.01001 0.00727 0.01552
Si7 -0.00205 -0.00173 0.01179
Si8 0.00541 -0.00259 0.01247
Si9 -0.00032 -0.00044 0.01016
Si10 -0.00170 -0.27168 0.79043
Si11 -0.00249 0.00129 -0.00727
Si12 -0.00260 0.00132 -0.00669
Sr1 -0.02561 0.00289 -0.01932
Sr2 0.02102 0.00736 -0.01475
Sr3 0.02398 0.00213 -0.01879
Sr4 0.00058 -0.00086 -0.00144
Cd1 -0.00120 0.00360 -0.00386
Cd2 0.00254 0.00383 0.00060
Pb1 0.00124 0.00329 0.00426
Pb2 -0.00166 -0.00248 -0.00269
Pb3 0.00208 -0.00576 -0.00803
Pb4 0.00166 0.03823 0.00832
Pb5 -0.03177 0.01348 -0.02610
Pb6 -0.00115 -0.02883 -0.00864

Si11 moved by 0.01500 0.00000 0.00000; energy -130441.205993
O1 -0.00082 0.00050 0.00022
O2 -0.00209 -0.00019 0.00055
O3 0.00244 0.00225 -0.00184
O4 -0.00701 0.00573 0.00310
O5 -0.00387 -0.00208 -0.00163
O6 0.25382 0.08615 0.14573
O7 -0.00113 -0.00097 -0.00185
O8 0.00390 -0.00066 0.00103
O9 -0.00087 -0.00119 -0.00070
O10 -0.00226 -0.00162 -0.00061
O11 -0.00320 -0.00072 -0.00044
O12 0.00065 -0.00358 -0.00592
O13 0.00342 0.00565 -0.00528
O14 0.06700 0.00833 -0.04874
O15 -0.00539 -0.00230 0.00173
O16 0.00207 0.00106 0.00184
O17 -0.00250 0.00592 -0.00058
O18 0.00138 0.00071 -0.00100
O19 0.00090 -0.00245 -0.00053
O20 0.20393 -0.07185 -0.06210
O21 -0.00293 -0.00225 -0.00456
O22 0.00024 -0.00236 0.00043
O23 0.00498 0.00305 -0.00120
O24 -0.00262 -0.00012 0.00203
O25 0.00614 0.00145 0.00355
O26 -0.03027 0.00197 0.00317
O27 0.00352 0.00160 -0.00067
O28 0.05559 0.01876 0.00170
O29 0.00028 -0.00133 0.00134
O30 0.00061 -0.00783 -0.00319
O31 -0.02453 0.00089 -0.01866
O32 -0.00313 0.00005 0.00056
O33 0.00126 0.00006 -0.00073
O34 -0.00053 0.00046 -0.00020
O35 0.00158 0.00000 -0.00003
O36 -0.00727 -0.01926 -0.00330
Si1 -0.00534 -0.00014 -0.00129
Si2 0.00389 0.00297 -0.00015
Si3 0.00367 -0.01159 0.00100
Si4 0.00094 0.03450 0.00645
Si5 0.00338 0.00015 0.00003
Si6 -0.00161 0.00072 0.00281
Si7 0.00670 0.00232 0.00252
Si8 -0.00236 -0.00085 0.00101
Si9 -0.00049 0.00168 -0.00004
Si10 0.00220 0.00174 0.00223
Si11 -0.69881 -0.09011 -0.02842
Si12 0.10941 0.01571 0.01444
Sr1 0.00458 0.00198 0.00392
Sr2 0.00556 0.00345 -0.00281
Sr3 -0.00527 -0.00503 -0.00379
Sr4 -0.00364 -0.00284 0.01182
Cd1 -0.00027 0.00126 0.00172
Cd2 0.02150 -0.00559 0.01288
Pb1 -0.00274 0.00337 -0.00986
Pb2 0.00722 -0.01074 0.00306
Pb3 0.05712 0.01399 -0.02844
Pb4 -0.00104 -0.00073 0.00249
Pb5 -0.00889 -0.00196 -0.00456
Pb6 -0.00894 0.02198 0.00979

Si11 moved by -0.01500 0.00000 0.00000; energy -130441.205959
O1 0.00205 -0.00107 -0.00252
O2 -0.00039 0.00050 0.00079
O3 -0.00176 -0.00295 -0.00035
O4 0.00673 -0.00446 -0.00325
O5 0.00515 0.00131 0.00038
O6 -0.23735 -0.07535 -0.13079
O7 0.00171 0.00007 0.00193
O8 -0.00522 0.00135 -0.00014
O9 0.00207 0.00082 -0.00057
O10 0.00126 0.00019 0.00114
O11 0.00280 -0.00153 -0.00071
O12 -0.00211 0.00355 0.00503
O13 -0.00362 -0.00410 0.00558
O14 -0.06910 -0.00856 0.05187
O15 0.00514 0.00110 -0.00204
O16 -0.00139 -0.00050 -0.00157
O17 0.00239 -0.00536 -0.00016
O18 0.00007 0.00069 0.00123
O19 -0.00091 0.00190 -0.00142
O20 -0.22620 0.08177 0.07282
O21 0.00348 0.00147 0.00314
O22 -0.00043 0.00170 -0.00063
O23 -0.00509 -0.00264 0.00093
O24 0.00182 0.00182 -0.00039
O25 -0.00470 -0.00202 -0.00344
O26 0.03012 -0.00140 -0.00300
O27 -0.00272 -0.00223 0.00047
O28 -0.05520 -0.01646 -0.00039
O29 -0.00113 -0.00081 0.00078
O30 -0.00119 0.00680 0.00393
O31 0.02526 -0.00083 0.02104
O32 0.00209 0.00021 0.00019
O33 -0.00149 -0.00120 0.00047
O34 0.00067 -0.00077 0.00025
O35 -0.00059 0.00062 0.00015
O36 0.00893 0.02197 0.00166
Si1 0.00617 0.00341 -0.00045
Si2 -0.00159 -0.00143 0.00329
Si3 -0.00615 0.01085 0.00214
Si4 0.00042 -0.03470 -0.00605
Si5 -0.00371 -0.00233 -0.00154
Si6 0.00251 -0.00281 -0.00513
Si7 -0.00452 0.00013 -0.00110
Si8 0.00260 0.00039 0.00312
Si9 -0.00100 -0.00097 0.00151
Si10 0.00019 0.00218 -0.00341
Si11 0.70456 0.06570 0.00198
Si12 -0.11245 -0.01563 -0.01889
Sr1 -0.00440 -0.00230 -0.00360
Sr2 -0.00515 -0.00319 0.00299
Sr3 0.00464 0.00480 0.00279
Sr4 0.00460 0.00294 -0.01152
Cd1 -0.00192 0.00002 -0.00169
Cd2 -0.02020 0.00423 -0.01222
Pb1 0.00277 -0.00361 0.00780
Pb2 -0.00900 0.01250 -0.00240
Pb3 -0.05552 -0.01525 0.02700
Pb4 0.00161 0.00065 -0.00090
Pb5 0.00777 0.00083 0.00363
Pb6 0.00670 -0.02199 -0.00975

Si11 moved by -0.00264 0.01477 -0.00001; energy -130441.207068
O1 0.00051 -0.00130 -0.00264
O2 -0.00073 0.00056 0.00194
O3 0.00158 -0.00627 -0.00025
O4 0.00490 0.00839 -0.00452
O5 -0.00009 -0.00393 0.00027
O6 0.04113 0.07870 0.03585
O7 -0.00079 -0.00124 -0.00236
O8 -0.00201 0.00013 0.00212
O9 0.00027 -0.00182 -0.00059
O10 -0.00017 0.00060 0.00128
O11 0.00065 -0.00478 -0.00136
O12 -0.01356 -0.01072 -0.01968
O13 0.00218 0.00460 0.00243
O14 -0.00419 0.07057 -0.04925
O15 -0.00154 -0.00470 0.00094
O16 -0.00886 -0.02517 0.00429
O17 0.00649 -0.00010 0.00223
O18 0.00061 0.00161 0.00158
O19 -0.00030 -0.00576 -0.00070
O20 -0.11068 0.10272 0.04516
O21 -0.00113 -0.00139 -0.00426
O22 -0.00124 0.00099 0.00242
O23 0.00043 -0.00033 -0.00342
O24 0.00018 0.00032 0.00189
O25 0.00170 -0.00994 -0.00201
O26 0.00616 0.00203 0.00108
O27 0.00452 -0.01025 -0.00276
O28 0.00283 0.25128 -0.03239
O29 -0.00105 -0.00383 0.00253
O30 0.00476 -0.00437 0.00373
O31 0.00838 0.00729 0.01065
O32 -0.00058 0.00161 0.00084
O33 0.00112 -0.00130 -0.00193
O34 0.00006 -0.00104 0.00004
O35 0.00050 0.00223 0.00125
O36 -0.02022 0.02582 0.00180
Si1 -0.00019 0.01784 -0.00322
Si2 0.00343 0.00735 0.00130
Si3 -0.01540 0.00496 0.00835
Si4 0.07506 0.05816 0.01739
Si5 -0.00041 -0.00204 -0.00167
Si6 0.00098 -0.00204 -0.00477
Si7 0.00205 0.00390 0.00326
Si8 -0.00100 0.00339 0.00485
Si9 0.00032 0.00201 -0.00115
Si10 0.00118 0.00026 -0.00386
Si11 0.05308 -0.54926 0.00249
Si12 -0.03605 -0.03852 -0.01401
Sr1 0.00231 -0.00428 0.00181
Sr2 0.00183 0.00165 -0.00235
Sr3 -0.00473 -0.00302 0.01575
Sr4 -0.00408 0.00357 -0.01471
Cd1 -0.00145 0.00597 0.00230
Cd2 0.00062 -0.00954 0.00430
Pb1 0.00196 -0.00617 -0.00193
Pb2 -0.00586 0.01797 0.00047
Pb3 0.01179 -0.00887 -0.00740
Pb4 0.00046 0.00109 0.00261
Pb5 -0.01327 0.01804 -0.01750
Pb6 0.00560 0.01639 0.01154

Si11 moved by 0.00264 -0.01477 0.00001; energy -130441.206946
O1 0.00073 0.00075 0.00034
O2 -0.00176 -0.00024 -0.00061
O3 -0.00084 0.00556 -0.00189
O4 -0.00519 -0.00729 0.00434
O5 0.00139 0.00321 -0.00150
O6 -0.04234 -0.07949 -0.03534
O7 0.00137 0.00033 0.00244
O8 0.00070 0.00057 -0.00122
O9 0.00093 0.00144 -0.00070
O10 -0.00084 -0.00206 -0.00078
O11 -0.00106 0.00245 0.00022
O12 0.01232 0.01079 0.01894
O13 -0.00240 -0.00311 -0.00213
O14 0.00309 -0.07205 0.05209
O15 0.00127 0.00348 -0.00123
O16 0.00953 0.02563 -0.00402
O17 -0.00668 0.00058 -0.00296
O18 0.00085 -0.00022 -0.00137
O19 0.00020 0.00519 -0.00123
O20 0.10296 -0.10195 -0.04022
O21 0.00164 0.00063 0.00282
O22 0.00106 -0.00166 -0.00264
O23 -0.00053 0.00077 0.00313
O24 -0.00099 0.00139 -0.00024
O25 -0.00024 0.00926 0.00211
O26 -0.00624 -0.00141 -0.00086
O27 -0.00382 0.00962 0.00259
O28 -0.00717 -0.28068 0.03821
O29 0.00022 0.00168 -0.00043
O30 -0.00537 0.00329 -0.00306
O31 -0.00780 -0.00723 -0.00840
O32 -0.00045 -0.00137 -0.00006
O33 -0.00136 0.00016 0.00168
O34 0.00006 0.00071 -0.00002
O35 0.00050 -0.00162 -0.00115
O36 0.02216 -0.02339 -0.00343
Si1 0.00102 -0.01448 0.00139
Si2 -0.00104 -0.00579 0.00183
Si3 0.01310 -0.00547 -0.00528
Si4 -0.07466 -0.05899 -0.01682
Si5 0.00008 -0.00014 0.00017
Si6 -0.00008 -0.00005 0.00248
Si7 0.00014 -0.00145 -0.00183
Si8 0.00122 -0.00386 -0.00072
Si9 -0.00182 -0.00128 0.00265
Si10 0.00121 0.00369 0.00275
Si11 -0.04046 0.58020 -0.01314
Si12 0.03456 0.03845 0.00930
Sr1 -0.00216 0.00407 -0.00142
Sr2 -0.00141 -0.00134 0.00251
Sr3 0.00419 0.00284 -0.01699
Sr4 0.00491 -0.00361 0.01501
Cd1 -0.00077 -0.00473 -0.00231
Cd2 0.00056 0.00820 -0.00388
Pb1 -0.00195 0.00595 -0.00017
Pb2 0.00395 -0.01622 0.00017
Pb3 -0.01112 0.00702 0.00651
Pb4 0.00013 -0.00118 -0.00100
Pb5 0.01221 -0.01921 0.01669
Pb6 -0.00768 -0.01631 -0.01127

Si11 moved by -0.00004 -0.00464 0.01427; energy -130441.206032
O1 0.00085 -0.00118 -0.00245
O2 -0.00142 0.00035 -0.00166
O3 -0.00207 0.00508 0.00208
O4 0.00746 -0.00647 0.00510
O5 0.00207 0.00221 0.00069
O6 0.09689 0.02414 0.13114
O7 0.00002 -0.00105 -0.00140
O8 -0.00040 0.00330 -0.00794
O9 -0.00038 -0.00115 -0.00302
O10 -0.00083 -0.00028 -0.00181
O11 0.00072 -0.00115 0.00204
O12 0.00299 -0.00012 0.01370
O13 -0.00095 0.00324 -0.00767
O14 -0.03792 -0.07591 0.38185
O15 -0.00029 -0.00050 0.00403
O16 0.00381 0.00862 -0.00041
O17 -0.00329 0.00244 0.00323
O18 0.00276 0.00230 -0.00598
O19 0.00211 0.00532 0.00129
O20 -0.03647 0.00011 0.06621
O21 -0.00076 -0.00079 -0.00298
O22 0.00027 0.00250 -0.00400
O23 0.00087 -0.00084 -0.00438
O24 -0.00228 0.00331 -0.00597
O25 0.00083 0.00155 0.00594
O26 0.00383 -0.00341 0.00827
O27 -0.00151 0.00173 0.00451
O28 -0.00492 -0.12142 0.06758
O29 0.00077 -0.00158 -0.00226
O30 -0.00172 -0.00259 -0.00539
O31 -0.00078 -0.00129 0.01159
O32 -0.00044 0.00034 -0.00232
O33 -0.00054 -0.00428 -0.00464
O34 0.00200 -0.00052 -0.00328
O35 -0.00281 -0.00296 -0.00895
O36 0.01260 -0.00004 0.00258
Si1 0.00223 -0.00656 -0.00703
Si2 -0.00244 -0.00250 -0.00347
Si3 0.00201 0.00450 -0.01150
Si4 -0.02678 -0.02030 -0.01892
Si5 0.00072 -0.00154 0.00320
Si6 -0.00110 -0.00413 0.00932
Si7 0.00216 0.00277 0.00314
Si8 -0.00171 0.00162 0.00716
Si9 -0.00083 0.00008 0.01063
Si10 -0.00083 0.00238 0.00674
Si11 0.00673 0.18352 -0.66208
Si12 -0.01149 0.00319 -0.01846
Sr1 0.00132 0.00315 0.00080
Sr2 -0.00010 -0.00114 0.00141
Sr3 -0.00306 0.02474 0.01434
Sr4 0.02111 -0.01678 0.02365
Cd1 0.00031 -0.00069 0.00055
Cd2 0.01140 0.00009 0.00626
Pb1 -0.00433 -0.00285 0.01106
Pb2 -0.00103 -0.00147 -0.00426
Pb3 -0.03935 -0.00724 -0.02162
Pb4 -0.00001 0.00024 0.00440
Pb5 0.00359 -0.01230 0.00621
Pb6 0.00050 0.01223 0.00318

Si11 moved by 0.00004 0.00464 -0.01427; energy -130441.205828
O1 0.00040 0.00060 0.00014
O2 -0.00108 -0.00004 0.00297
O3 0.00277 -0.00582 -0.00428
O4 -0.00770 0.00764 -0.00537
O5 -0.00076 -0.00295 -0.00195
O6 -0.09501 -0.02138 -0.13072
O7 0.00056 0.00013 0.00145
O8 -0.00096 -0.00261 0.00879
O9 0.00159 0.00078 0.00175
O10 -0.00017 -0.00114 0.00232
O11 -0.00112 -0.00119 -0.00320
O12 -0.00434 0.00014 -0.01460
O13 0.00071 -0.00162 0.00788
O14 0.04411 0.08257 -0.42300
O15 0.00002 -0.00071 -0.00432
O16 -0.00308 -0.00808 0.00071
O17 0.00315 -0.00197 -0.00387
O18 -0.00132 -0.00087 0.00617
O19 -0.00218 -0.00591 -0.00326
O20 0.03673 -0.00030 -0.06492
O21 0.00130 -0.00003 0.00154
O22 -0.00046 -0.00311 0.00381
O23 -0.00100 0.00122 0.00409
O24 0.00155 -0.00161 0.00758
O25 0.00063 -0.00212 -0.00580
O26 -0.00388 0.00402 -0.00801
O27 0.00226 -0.00243 -0.00472
O28 0.00438 0.11709 -0.06733
O29 -0.00161 -0.00056 0.00437
O30 0.00110 0.00156 0.00611
O31 0.00145 0.00137 -0.00942
O32 -0.00056 -0.00006 0.00310
O33 0.00031 0.00314 0.00437
O34 -0.00189 0.00020 0.00330
O35 0.00382 0.00361 0.00909
O36 -0.01093 0.00248 -0.00421
Si1 -0.00138 0.00992 0.00530
Si2 0.00478 0.00408 0.00662
Si3 -0.00451 -0.00495 0.01460
Si4 0.02772 0.02042 0.01939
Si5 -0.00108 -0.00070 -0.00471
Si6 0.00204 0.00199 -0.01152
Si7 0.00002 -0.00031 -0.00170
Si8 0.00193 -0.00206 -0.00302
Si9 -0.00067 0.00061 -0.00915
Si10 0.00323 0.00153 -0.00790
Si11 -0.01703 -0.18930 0.70525
Si12 0.01011 -0.00346 0.01376
Sr1 -0.00119 -0.00341 -0.00037
Sr2 0.00050 0.00144 -0.00132
Sr3 0.00258 -0.02508 -0.01547
Sr4 -0.02037 0.01695 -0.02350
Cd1 -0.00252 0.00197 -0.00049
Cd2 -0.01000 -0.00147 -0.00583
Pb1 0.00424 0.00256 -0.01298
Pb2 -0.00079 0.00319 0.00492
Pb3 0.04032 0.00551 0.02075
Pb4 0.00061 -0.00029 -0.00277
Pb5 -0.00457 0.01101 -0.00717
Pb6 -0.00268 -0.01217 -0.00323

Si12 moved by 0.01500 0.00000 0.00000; energy -130441.205863
O1 0.00368 0.00013 -0.00001
O2 -0.00232 0.00033 0.00046
O3 0.00194 -0.00225 -0.00127
O4 -0.00747 -0.00575 -0.00417
O5 0.00238 0.00164 0.00004
O6 -0.03070 -0.00128 -0.00336
O7 0.00110 -0.00074 0.00097
O8 -0.00336 0.00095 -0.00113
O9 0.00158 0.00111 -0.00046
O10 -0.00082 -0.00166 0.00026
O11 0.00206 -0.00251 0.00007
O12 0.00099 0.00411 0.00436
O13 -0.00237 0.00001 -0.00007
O14 -0.02562 -0.00060 0.01948
O15 -0.00002 0.00016 0.00109
O16 0.00084 0.00660 -0.00133
O17 -0.00439 -0.00676 0.00042
O18 -0.00019 0.00066 -0.00024
O19 -0.00256 0.00031 -0.00050
O20 0.21821 0.08034 0.07040
O21 -0.00281 0.00351 0.00283
O22 0.00025 0.00169 -0.00042
O23 -0.00159 -0.00101 -0.00240
O24 0.00324 0.00202 0.00056
O25 0.00180 -0.00303 -0.00010
O26 0.25697 -0.08981 -0.14363
O27 -0.00317 -0.00259 0.00008
O28 -0.00833 0.02151 0.00269
O29 0.00020 -0.00102 0.00076
O30 -0.00140 -0.00125 -0.00124
O31 0.06768 -0.00739 0.04126
O32 0.00367 -0.00374 0.00710
O33 0.00007 -0.00027 0.00023
O34 -0.00074 -0.00064 -0.00108
O35 0.00187 0.00057 -0.00015
O36 0.05627 -0.01870 -0.00136
Si1 0.00328 0.00468 -0.00268
Si2 0.00190 -0.00033 0.00124
Si3 0.00431 0.01281 0.00180
Si4 0.00101 -0.03743 -0.00374
Si5 -0.00160 -0.00216 -0.00495
Si6 0.00355 -0.00117 -0.00160
Si7 -0.00123 -0.00087 -0.00229
Si8 -0.00284 0.00049 0.00316
Si9 -0.00172 -0.00077 0.00136
Si10 0.00240 0.00269 0.00157
Si11 0.11191 -0.01675 -0.01684
Si12 -0.71625 0.07692 0.01638
Sr1 -0.00481 0.00413 0.00392
Sr2 -0.00334 0.00140 0.00129
Sr3 0.00414 -0.00173 -0.00335
Sr4 -0.00264 0.00323 -0.01072
Cd1 -0.00249 -0.00078 -0.00075
Cd2 0.02301 0.00557 -0.01743
Pb1 -0.00331 -0.00433 0.00718
Pb2 -0.01547 -0.00539 0.00109
Pb3 0.05739 -0.01671 0.02997
Pb4 0.00312 0.00044 0.00098
Pb5 0.00510 -0.00152 0.00179
Pb6 0.00768 0.00298 0.00253

Si12 moved by -0.01500 0.00000 0.00000; energy -130441.205895
O1 -0.00243 -0.00069 -0.00229
O2 -0.00018 -0.00002 0.00088
O3 -0.00122 0.00156 -0.00091
O4 0.00730 0.00701 0.00402
O5 -0.00111 -0.00241 -0.00129
O6 0.03022 0.00206 0.00427
O7 -0.00052 -0.00018 -0.00091
O8 0.00206 -0.00027 0.00202
O9 -0.00036 -0.00148 -0.00081
O10 -0.00021 0.00021 0.00024
O11 -0.00252 0.00021 -0.00123
O12 -0.00222 -0.00413 -0.00525
O13 0.00217 0.00154 0.00035
O14 0.02466 0.00061 -0.01914
O15 -0.00026 -0.00137 -0.00140
O16 0.00004 -0.00604 0.00160
O17 0.00427 0.00732 -0.00116
O18 0.00163 0.00074 0.00048
O19 0.00251 -0.00088 -0.00146
O20 -0.19911 -0.07055 -0.05995
O21 0.00332 -0.00429 -0.00424
O22 -0.00042 -0.00235 0.00022
O23 0.00149 0.00144 0.00213
O24 -0.00403 -0.00032 0.00108
O25 -0.00033 0.00246 0.00024
O26 -0.27632 0.10136 0.15840
O27 0.00392 0.00200 -0.00027
O28 0.00823 -0.02140 -0.00133
O29 -0.00104 -0.00111 0.00135
O30 0.00077 0.00019 0.00194
O31 -0.06605 0.00712 -0.03576
O32 -0.00470 0.00399 -0.00632
O33 -0.00029 -0.00085 -0.00049
O34 0.00085 0.00034 0.00111
O35 -0.00083 0.00005 0.00028
O36 -0.05519 0.02363 -0.00039
Si1 -0.00247 -0.00141 0.00092
Si2 0.00044 0.00191 0.00191
Si3 -0.00673 -0.01356 0.00134
Si4 -0.00069 0.03724 0.00416
Si5 0.00128 -0.00002 0.00344
Si6 -0.00265 -0.00090 -0.00071
Si7 0.00342 0.00332 0.00371
Si8 0.00305 -0.00096 0.00097
Si9 0.00020 0.00148 0.00012
Si10 0.00003 0.00123 -0.00272
Si11 -0.10996 0.01531 0.01560
Si12 0.71294 -0.10047 -0.04663
Sr1 0.00504 -0.00437 -0.00346
Sr2 0.00381 -0.00106 -0.00119
Sr3 -0.00473 0.00143 0.00221
Sr4 0.00343 -0.00312 0.01103
Cd1 0.00029 0.00205 0.00079
Cd2 -0.02189 -0.00692 0.01810
Pb1 0.00326 0.00409 -0.00926
Pb2 0.01365 0.00694 -0.00045
Pb3 -0.05722 0.01548 -0.03142
Pb4 -0.00253 -0.00052 0.00063
Pb5 -0.00613 0.00031 -0.00263
Pb6 -0.00989 -0.00292 -0.00245

Si12 moved by -0.00264 0.01477 -0.00001; energy -130441.206548
O1 -0.00036 -0.00132 -0.00394
O2 -0.00140 0.00033 0.00188
O3 -0.00110 -0.00460 0.00066
O4 -0.00297 0.01035 -0.00297
O5 0.00264 -0.00591 0.00109
O6 0.00304 0.00197 0.00132
O7 -0.00069 -0.00093 -0.00223
O8 -0.00003 -0.00037 0.00245
O9 0.00052 -0.00276 -0.00039
O10 -0.00032 0.00020 0.00146
O11 -0.00562 -0.01077 -0.00399
O12 0.01166 -0.01261 -0.02051
O13 0.00063 0.00242 0.00064
O14 0.00022 0.00768 0.00225
O15 0.00178 -0.00695 0.00016
O16 0.01077 -0.03683 0.00524
O17 -0.00695 0.00228 0.00281
O18 0.00088 0.00153 0.00088
O19 -0.00073 -0.00431 -0.00115
O20 0.03451 0.07388 0.02095
O21 0.00132 -0.00282 -0.00458
O22 0.00090 -0.00053 0.00294
O23 0.00018 0.00082 -0.00183
O24 -0.00074 0.00010 0.00259
O25 -0.00166 -0.00416 0.00022
O26 -0.14837 0.11276 0.09285
O27 -0.00023 -0.00357 -0.00073
O28 0.02427 0.01520 0.00256
O29 -0.00061 -0.00277 0.00121
O30 -0.00095 -0.00253 0.00242
O31 -0.01904 0.07463 -0.06915
O32 -0.00414 0.00500 0.00111
O33 0.00067 -0.00144 -0.00241
O34 0.00021 -0.00054 -0.00007
O35 0.00007 0.00189 0.00112
O36 -0.02061 0.26472 -0.04130
Si1 0.00208 0.00790 -0.00151
Si2 -0.00002 0.01374 0.00114
Si3 0.01269 0.00072 0.00743
Si4 -0.07676 0.07620 0.01842
Si5 0.00029 -0.00113 -0.00242
Si6 -0.00053 -0.00161 -0.00196
Si7 0.00140 0.00456 0.00454
Si8 0.00184 0.00154 0.00487
Si9 -0.00080 0.00333 -0.00090
Si10 0.00099 0.00046 -0.00287
Si11 -0.00404 -0.03357 -0.00603
Si12 0.21412 -0.59116 0.00534
Sr1 0.00573 -0.00433 0.01571
Sr2 0.00802 0.01497 -0.01399
Sr3 -0.00389 -0.00350 0.00226
Sr4 0.00513 0.00217 -0.00928
Cd1 -0.00096 0.00662 0.00208
Cd2 -0.00527 -0.01128 0.00922
Pb1 -0.00173 -0.00488 -0.00590
Pb2 -0.00114 0.04415 -0.00221
Pb3 -0.02966 -0.00281 -0.01754
Pb4 -0.00044 0.00074 0.00232
Pb5 -0.00314 0.00261 -0.00419
Pb6 -0.00163 0.00454 0.00195

Si12 moved by 0.00264 -0.01477 0.00001; energy -130441.206373
O1 0.00161 0.00077 0.00163
O2 -0.00109 -0.00001 -0.00054
O3 0.00173 0.00390 -0.00278
O4 0.00272 -0.00924 0.00274
O5 -0.00126 0.00517 -0.00227
O6 -0.00361 -0.00109 -0.00034
O7 0.00128 0.00001 0.00231
O8 -0.00127 0.00107 -0.00156
O9 0.00069 0.00239 -0.00091
O10 -0.00070 -0.00166 -0.00097
O11 0.00527 0.00846 0.00285
O12 -0.01309 0.01267 0.01982
O13 -0.00084 -0.00091 -0.00035
O14 -0.00095 -0.00772 -0.00207
O15 -0.00193 0.00572 -0.00045
O16 -0.00987 0.03700 -0.00492
O17 0.00685 -0.00186 -0.00352
O18 0.00057 -0.00014 -0.00066
O19 0.00068 0.00379 -0.00078
O20 -0.03604 -0.07524 -0.01845
O21 -0.00079 0.00207 0.00317
O22 -0.00109 -0.00016 -0.00316
O23 -0.00028 -0.00038 0.00155
O24 -0.00006 0.00163 -0.00094
O25 0.00301 0.00353 -0.00009
O26 0.14134 -0.11205 -0.08805
O27 0.00094 0.00287 0.00055
O28 -0.02465 -0.01551 -0.00120
O29 -0.00023 0.00062 0.00088
O30 0.00033 0.00147 -0.00174
O31 0.01992 -0.07624 0.07277
O32 0.00314 -0.00479 -0.00031
O33 -0.00091 0.00030 0.00217
O34 -0.00010 0.00021 0.00009
O35 0.00095 -0.00130 -0.00102
O36 0.02582 -0.29428 0.04533
Si1 -0.00120 -0.00458 -0.00028
Si2 0.00228 -0.01219 0.00195
Si3 -0.01520 -0.00111 -0.00434
Si4 0.07813 -0.07721 -0.01797
Si5 -0.00061 -0.00107 0.00090
Si6 0.00143 -0.00047 -0.00034
Si7 0.00076 -0.00212 -0.00311
Si8 -0.00160 -0.00202 -0.00074
Si9 -0.00071 -0.00259 0.00242
Si10 0.00143 0.00349 0.00175
Si11 0.00419 0.03223 0.00448
Si12 -0.21222 0.62701 -0.02145
Sr1 -0.00565 0.00416 -0.01543
Sr2 -0.00765 -0.01468 0.01420
Sr3 0.00337 0.00333 -0.00333
Sr4 -0.00424 -0.00222 0.00969
Cd1 -0.00124 -0.00538 -0.00212
Cd2 0.00655 0.00993 -0.00886
Pb1 0.00170 0.00467 0.00380
Pb2 -0.00063 -0.04188 0.00270
Pb3 0.03048 0.00082 0.01652
Pb4 0.00103 -0.00082 -0.00072
Pb5 0.00218 -0.00373 0.00338
Pb6 -0.00059 -0.00458 -0.00184

Si12 moved by -0.00004 -0.00464 0.01427; energy -130441.206039
O1 0.00115 -0.00218 -0.00387
O2 -0.00137 0.00042 -0.00120
O3 0.00115 0.00485 0.00240
O4 -0.00725 -0.00561 0.00544
O5 -0.00028 0.00276 0.00155
O6 -0.00405 -0.00269 0.00695
O7 0.00125 -0.00379 -0.00381
O8 -0.00035 0.00314 -0.00687
O9 0.00029 -0.00075 -0.00320
O10 -0.00242 0.00122 -0.00536
O11 0.00177 0.00103 0.00399
O12 -0.00430 0.00013 0.01356
O13 0.00025 0.00121 -0.00236
O14 0.00078 -0.00124 0.01001
O15 -0.00054 0.00101 0.00236
O16 -0.00387 0.01220 -0.00143
O17 0.00432 0.00283 0.00246
O18 0.00039 0.00173 -0.00127
O19 -0.00006 0.00191 -0.00025
O20 0.03184 0.00016 0.06518
O21 0.00077 -0.00164 -0.00296
O22 -0.00068 0.00306 -0.00414
O23 -0.00116 -0.00123 -0.00160
O24 -0.00049 0.00361 -0.00745
O25 0.00090 -0.00001 0.00250
O26 -0.09851 0.02506 0.13155
O27 0.00059 -0.00022 0.00233
O28 -0.01247 -0.00066 0.00397
O29 0.00044 -0.00209 -0.00132
O30 -0.00048 0.00002 -0.00288
O31 0.02777 -0.07631 0.37840
O32 0.00051 0.00144 -0.00807
O33 -0.00017 -0.00089 -0.00161
O34 -0.00200 -0.00077 -0.00255
O35 0.00381 -0.00257 -0.00870
O36 0.00450 -0.12678 0.07185
Si1 -0.00131 -0.00067 -0.00525
Si2 0.00159 -0.00360 -0.00151
Si3 -0.00529 0.00402 -0.01069
Si4 0.02970 -0.02249 -0.01969
Si5 0.00115 -0.00465 0.00945
Si6 0.00029 -0.00212 0.00192
Si7 -0.00033 0.00331 0.00542
Si8 0.00100 0.00213 0.00489
Si9 -0.00115 -0.00045 0.01030
Si10 0.00336 0.00212 0.00425
Si11 0.01081 0.00194 -0.01695
Si12 0.00814 0.20200 -0.65340
Sr1 0.00294 0.02370 0.01460
Sr2 -0.00267 -0.01063 0.00654
Sr3 -0.00147 0.00285 -0.00034
Sr4 -0.01932 -0.01551 0.02154
Cd1 -0.00123 -0.00184 0.00078
Cd2 -0.01204 0.00020 0.00874
Pb1 0.00529 -0.00254 0.01231
Pb2 0.00050 -0.00823 -0.00950
Pb3 0.03780 -0.00682 -0.02136
Pb4 0.00103 0.00111 0.00284
Pb5 0.00020 -0.00312 0.00175
Pb6 -0.00098 0.00096 -0.00020

Si12 moved by 0.00004 0.00464 -0.01427; energy -130441.205888
O1 0.00010 0.00158 0.00154
O2 -0.00110 -0.00011 0.00252
O3 -0.00046 -0.00558 -0.00462
O4 0.00702 0.00677 -0.00571
O5 0.00159 -0.00350 -0.00282
O6 0.00349 0.00354 -0.00592
O7 -0.00067 0.00288 0.00386
O8 -0.00105 -0.00245 0.00773
O9 0.00093 0.00038 0.00193
O10 0.00141 -0.00263 0.00582
O11 -0.00218 -0.00337 -0.00516
O12 0.00296 -0.00011 -0.01446
O13 -0.00047 0.00036 0.00268
O14 -0.00168 0.00126 -0.00986
O15 0.00028 -0.00221 -0.00264
O16 0.00471 -0.01166 0.00174
O17 -0.00445 -0.00236 -0.00309
O18 0.00104 -0.00030 0.00150
O19 -0.00001 -0.00247 -0.00171
O20 -0.03443 -0.00041 -0.06386
O21 -0.00021 0.00082 0.00152
O22 0.00048 -0.00366 0.00395
O23 0.00102 0.00162 0.00132
O24 -0.00025 -0.00190 0.00904
O25 0.00057 -0.00057 -0.00236
O26 0.09653 -0.02274 -0.13238
O27 0.00014 -0.00045 -0.00253
O28 0.01237 0.00048 -0.00260
O29 -0.00129 -0.00006 0.00344
O30 -0.00012 -0.00108 0.00360
O31 -0.03290 0.08375 -0.41721
O32 -0.00149 -0.00115 0.00875
O33 -0.00007 -0.00025 0.00133
O34 0.00212 0.00045 0.00256
O35 -0.00281 0.00321 0.00884
O36 -0.00225 0.12443 -0.07452
Si1 0.00217 0.00399 0.00352
Si2 0.00073 0.00518 0.00464
Si3 0.00290 -0.00447 0.01378
Si4 -0.02894 0.02262 0.02018
Si5 -0.00152 0.00241 -0.01085
Si6 0.00066 -0.00001 -0.00425
Si7 0.00249 -0.00084 -0.00398
Si8 -0.00076 -0.00257 -0.00074
Si9 -0.00034 0.00114 -0.00882
Si10 -0.00095 0.00179 -0.00540
Si11 -0.01054 -0.00373 0.01545
Si12 -0.00079 -0.20590 0.69331
Sr1 -0.00287 -0.02406 -0.01426
Sr2 0.00305 0.01081 -0.00645
Sr3 0.00094 -0.00309 -0.00068
Sr4 0.02032 0.01567 -0.02136
Cd1 -0.00098 0.00312 -0.00071
Cd2 0.01301 -0.00159 -0.00828
Pb1 -0.00520 0.00226 -0.01421
Pb2 -0.00232 0.00983 0.01015
Pb3 -0.03699 0.00510 0.02048
Pb4 -0.00044 -0.00117 -0.00120
Pb5 -0.00121 0.00194 -0.00269
Pb6 -0.00122 -0.00091 0.00020

Sr1 moved by 0.01500 0.00000 0.00000; energy -130441.210298
O1 0.00026 0.00097 -0.00061
O2 -0.00130 0.00143 0.00014
O3 -0.00194 -0.00110 -0.00280
O4 0.00335 0.00534 0.00159
O5 0.00496 0.00095 -0.00219
O6 -0.00294 -0.00038 0.00040
O7 0.00942 -0.00491 -0.00288
O8 -0.00374 -0.00184 0.00101
O9 0.00457 0.00314 0.00525
O10 0.00526 0.00745 -0.00371
O11 0.00577 -0.00804 0.00230
O12 0.01617 -0.00378 0.00354
O13 -0.00104 0.00091 -0.00046
O14 -0.00575 -0.00110 -0.00201
O15 0.00147 -0.00216 0.00152
O16 0.00043 0.00412 -0.00589
O17 -0.00144 -0.00170 0.00576
O18 -0.00446 0.00495 -0.00089
O19 -0.00178 -0.00183 -0.00064
O20 -0.00090 -0.00106 0.00089
O21 0.00324 0.00088 0.00017
O22 -0.00033 -0.00439 0.00655
O23 -0.00383 0.00037 -0.00038
O24 0.00218 0.00214 0.00223
O25 -0.00061 -0.00080 0.00016
O26 0.00363 0.00004 -0.00034
O27 -0.00536 -0.00504 0.00041
O28 -0.00446 -0.00326 -0.00364
O29 -0.00547 0.00249 0.00526
O30 -0.00130 0.00120 -0.00607
O31 0.01029 0.00344 0.00335
O32 0.00093 0.00179 -0.00106
O33 -0.00528 0.00057 0.00225
O34 0.00641 -0.00394 0.00067
O35 0.02052 0.00676 -0.00469
O36 0.00499 -0.00150 -0.00644
Si1 0.00549 0.00477 -0.00067
Si2 -0.00314 0.00842 0.00069
Si3 0.01106 0.01429 -0.01995
Si4 0.00477 -0.00040 0.02590
Si5 -0.00445 -0.00896 0.00010
Si6 0.00321 -0.00251 -0.00025
Si7 -0.00314 -0.00466 -0.00431
Si8 0.00500 -0.00342 -0.00055
Si9 0.00490 0.00019 -0.02646
Si10 0.01265 -0.01332 0.02156
Si11 0.00473 0.00218 0.00157
Si12 -0.00576 0.00476 0.00214
Sr1 -0.12544 -0.00507 0.00296
Sr2 -0.00388 0.00017 -0.00012
Sr3 0.02892 0.00005 -0.00031
Sr4 0.00396 0.01321 0.00168
Cd1 0.00066 -0.01139 -0.00234
Cd2 0.00036 -0.00152 -0.00044
Pb1 0.00058 0.00205 -0.00104
Pb2 -0.00189 -0.00135 0.00067
Pb3 0.00192 -0.01393 -0.00624
Pb4 0.00346 0.01374 0.00625
Pb5 0.00494 -0.00031 -0.00024
Pb6 -0.00076 0.00093 0.00065

Sr1 moved by -0.01500 0.00000 0.00000; energy -130441.210298
O1 0.00103 -0.00154 -0.00172
O2 -0.00122 -0.00111 0.00120
O3 0.00264 0.00041 0.00062
O4 -0.00455 -0.00409 -0.00124
O5 -0.00364 -0.00172 0.00096
O6 0.00232 0.00124 0.00057
O7 -0.00894 0.00395 0.00290
O8 0.00243 0.00253 -0.00012
O9 -0.00329 -0.00347 -0.00655
O10 -0.00640 -0.00887 0.00413
O11 -0.00630 0.00567 -0.00333
O12 -0.01608 0.00309 -0.00349
O13 0.00083 0.00062 0.00076
O14 0.00490 0.00108 0.00222
O15 -0.00172 0.00091 -0.00179
O16 0.00035 -0.00350 0.00613
O17 0.00129 0.00220 -0.00646
O18 0.00589 -0.00359 0.00116
O19 0.00171 0.00125 -0.00131
O20 -0.00020 0.00103 0.00167
O21 -0.00275 -0.00169 -0.00166
O22 0.00014 0.00373 -0.00673
O23 0.00372 0.00006 0.00011
O24 -0.00294 -0.00043 -0.00060
O25 0.00207 0.00021 -0.00003
O26 -0.00368 0.00061 0.00062
O27 0.00609 0.00443 -0.00065
O28 0.00430 0.00318 0.00497
O29 0.00463 -0.00463 -0.00312
O30 0.00068 -0.00230 0.00680
O31 -0.00979 -0.00331 -0.00101
O32 -0.00195 -0.00152 0.00182
O33 0.00505 -0.00165 -0.00248
O34 -0.00743 0.00357 -0.00137
O35 -0.01791 -0.00537 0.00381
O36 -0.00318 0.00398 0.00482
Si1 -0.00464 -0.00149 -0.00109
Si2 0.00546 -0.00673 0.00241
Si3 -0.01347 -0.01498 0.02335
Si4 -0.00395 0.00041 -0.02525
Si5 0.00412 0.00671 -0.00159
Si6 -0.00228 0.00046 -0.00207
Si7 0.00528 0.00715 0.00592
Si8 -0.00481 0.00294 0.00463
Si9 -0.00642 0.00054 0.02774
Si10 -0.01023 0.01743 -0.02299
Si11 -0.00425 -0.00396 -0.00309
Si12 0.00409 -0.00504 -0.00712
Sr1 0.12501 0.00472 -0.00228
Sr2 0.00428 0.00014 0.00024
Sr3 -0.02934 -0.00029 -0.00074
Sr4 -0.00317 -0.01307 -0.00127
Cd1 -0.00294 0.01258 0.00234
Cd2 0.00087 0.00011 0.00092
Pb1 -0.00062 -0.00230 -0.00098
Pb2 0.00006 0.00310 -0.00004
Pb3 -0.00093 0.01229 0.00530
Pb4 -0.00278 -0.01393 -0.00467
Pb5 -0.00595 -0.00085 -0.00065
Pb6 -0.00143 -0.00085 -0.00058

Sr1 moved by -0.00264 0.01477 -0.00001; energy -130441.210374
O1 0.00465 -0.00102 -0.00549
O2 0.00130 -0.00466 0.00072
O3 0.00092 -0.00365 -0.00095
O4 -0.00224 0.01103 -0.00041
O5 0.00136 -0.00728 0.00269
O6 0.00108 0.00081 -0.00235
O7 -0.00579 0.02116 0.00900
O8 -0.00173 -0.00311 0.00136
O9 0.00277 0.00803 -0.00359
O10 0.00337 -0.00171 0.00755
O11 -0.00452 0.00451 0.00217
O12 -0.00906 0.01247 -0.00253
O13 0.00021 0.00061 0.00106
O14 -0.00084 0.00179 -0.00099
O15 0.00020 -0.00304 0.00273
O16 0.00087 -0.00115 0.00421
O17 -0.00146 0.00375 0.00117
O18 0.00380 0.00078 0.00108
O19 -0.00189 -0.00383 -0.00067
O20 -0.00459 0.00026 -0.00318
O21 -0.00229 -0.00258 -0.00851
O22 -0.00059 0.00027 0.00190
O23 -0.00109 0.00068 -0.00312
O24 -0.00140 -0.00654 0.00134
O25 0.00010 -0.00009 0.00070
O26 0.00217 -0.00029 -0.00701
O27 -0.00088 0.00187 0.00053
O28 0.00187 0.00454 0.00367
O29 -0.00107 0.00270 0.00238
O30 0.00136 0.00203 0.00396
O31 0.00309 0.01826 0.00625
O32 -0.00122 -0.00266 0.00331
O33 0.00259 0.00085 -0.00216
O34 0.00124 0.01203 0.00052
O35 0.00353 0.01268 -0.00062
O36 -0.00255 0.01065 -0.00101
Si1 0.00207 0.00354 -0.00207
Si2 0.00277 0.01476 -0.00480
Si3 0.01005 -0.01814 -0.00218
Si4 -0.00186 -0.00679 -0.01736
Si5 -0.00024 0.01584 -0.00599
Si6 -0.00173 0.00226 -0.00247
Si7 -0.00232 0.00124 0.02476
Si8 -0.00219 -0.00353 0.00495
Si9 -0.00043 -0.00787 -0.00741
Si10 -0.01439 -0.00969 -0.01235
Si11 0.00157 -0.00525 0.00096
Si12 0.00426 -0.00451 0.02044
Sr1 0.01677 -0.11367 -0.02141
Sr2 0.00090 -0.00187 -0.00325
Sr3 -0.00537 -0.00736 -0.00005
Sr4 0.01216 0.01403 -0.00159
Cd1 -0.01282 0.01692 -0.00115
Cd2 -0.00062 0.00025 0.00233
Pb1 0.00126 0.00228 -0.00122
Pb2 -0.00237 0.00576 -0.00031
Pb3 -0.01197 0.00775 0.00757
Pb4 0.01283 0.00539 0.00771
Pb5 -0.00140 -0.00140 -0.00241
Pb6 -0.00011 -0.00004 0.00162

Sr1 moved by 0.00264 -0.01477 0.00001; energy -130441.210374
O1 -0.00342 0.00044 0.00320
O2 -0.00376 0.00499 0.00064
O3 -0.00026 0.00293 -0.00124
O4 0.00182 -0.00979 0.00034
O5 -0.00004 0.00657 -0.00400
O6 -0.00168 0.00008 0.00333
O7 0.00678 -0.02385 -0.01030
O8 0.00040 0.00381 -0.00046
O9 -0.00157 -0.00851 0.00228
O10 -0.00448 0.00069 -0.00729
O11 0.00401 -0.00726 -0.00296
O12 0.00833 -0.01271 0.00210
O13 -0.00041 0.00095 -0.00076
O14 0.00001 -0.00172 0.00127
O15 -0.00043 0.00178 -0.00304
O16 -0.00010 0.00173 -0.00394
O17 0.00133 -0.00329 -0.00182
O18 -0.00234 0.00069 -0.00085
O19 0.00186 0.00325 -0.00129
O20 0.00343 -0.00029 0.00572
O21 0.00283 0.00178 0.00710
O22 0.00039 -0.00088 -0.00215
O23 0.00100 -0.00028 0.00285
O24 0.00060 0.00823 0.00035
O25 0.00134 -0.00052 -0.00057
O26 -0.00218 0.00094 0.00723
O27 0.00162 -0.00259 -0.00072
O28 -0.00203 -0.00460 -0.00230
O29 0.00025 -0.00490 -0.00031
O30 -0.00196 -0.00307 -0.00329
O31 -0.00220 -0.01681 -0.00284
O32 0.00021 0.00292 -0.00251
O33 -0.00285 -0.00204 0.00191
O34 -0.00118 -0.01231 -0.00056
O35 -0.00239 -0.01206 0.00064
O36 0.00430 -0.00808 -0.00061
Si1 -0.00122 -0.00017 0.00032
Si2 -0.00055 -0.01316 0.00804
Si3 -0.01243 0.01782 0.00516
Si4 0.00270 0.00688 0.01778
Si5 -0.00014 -0.01800 0.00437
Si6 0.00262 -0.00439 0.00014
Si7 0.00454 0.00127 -0.02355
Si8 0.00244 0.00314 -0.00083
Si9 -0.00112 0.00857 0.00911
Si10 0.01675 0.01333 0.01123
Si11 -0.00106 0.00342 -0.00256
Si12 -0.00583 0.00420 -0.02511
Sr1 -0.01770 0.11408 0.02161
Sr2 -0.00050 0.00218 0.00338
Sr3 0.00482 0.00714 -0.00102
Sr4 -0.01110 -0.01392 0.00196
Cd1 0.01083 -0.01581 0.00120
Cd2 0.00184 -0.00169 -0.00187
Pb1 -0.00125 -0.00255 -0.00083
Pb2 0.00058 -0.00397 0.00097
Pb3 0.01272 -0.00955 -0.00845
Pb4 -0.01238 -0.00539 -0.00615
Pb5 0.00040 0.00025 0.00153
Pb6 -0.00210 0.00014 -0.00153

Sr1 moved by -0.00004 -0.00464 0.01427; energy -130441.210510
O1 0.00309 -0.00279 -0.00224
O2 -0.00382 0.00352 0.00052
O3 0.00045 0.00162 0.00028
O4 0.00217 -0.00584 0.00698
O5 -0.00204 0.00318 0.00025
O6 -0.00053 -0.00150 -0.00195
O7 -0.00054 0.00092 0.01033
O8 -0.00181 0.00076 0.00045
O9 0.00406 -0.00459 -0.01131
O10 -0.00380 0.00739 -0.00307
O11 0.00085 0.00188 0.00081
O12 0.00533 -0.00491 0.01304
O13 -0.00018 0.00061 -0.00320
O14 0.00064 -0.00115 0.00280
O15 0.00011 0.00309 -0.00586
O16 -0.00158 0.00419 -0.00540
O17 0.00361 0.00038 -0.00878
O18 -0.00312 0.00375 -0.00084
O19 0.00320 0.00346 -0.00026
O20 -0.00338 -0.00243 -0.00043
O21 -0.00246 -0.00298 -0.00419
O22 0.00179 0.00401 -0.00641
O23 0.00129 -0.00027 -0.00180
O24 0.00184 0.00483 0.00170
O25 0.00004 0.00025 -0.00294
O26 0.00248 -0.00199 -0.00329
O27 0.00490 0.00285 0.00009
O28 -0.00413 -0.00194 -0.00278
O29 0.00365 -0.00365 -0.00208
O30 -0.00343 -0.00117 -0.00845
O31 0.00108 0.00110 0.01176
O32 -0.00012 0.00304 -0.00543
O33 -0.00063 -0.00167 0.00316
O34 -0.00059 -0.00616 0.00834
O35 -0.00699 -0.00580 0.01358
O36 -0.00290 -0.00166 -0.01196
Si1 -0.00277 -0.00230 0.00075
Si2 0.00203 -0.01760 0.00651
Si3 -0.02627 -0.00289 0.02028
Si4 0.01808 -0.00640 0.01904
Si5 -0.00164 -0.01753 0.00423
Si6 0.00275 -0.00446 0.00174
Si7 -0.00012 0.01787 0.00982
Si8 -0.00255 0.00397 0.00147
Si9 -0.01818 -0.00539 0.02139
Si10 0.02472 -0.00136 0.01890
Si11 0.00317 0.00249 -0.00018
Si12 0.00141 0.01680 0.00970
Sr1 0.00436 0.01563 -0.09712
Sr2 0.00016 -0.00239 0.01112
Sr3 -0.00051 0.00260 -0.01271
Sr4 -0.00182 -0.00513 -0.00958
Cd1 0.00013 -0.00373 -0.01064
Cd2 0.00029 -0.00019 0.00605
Pb1 -0.00071 -0.00198 0.00208
Pb2 0.00067 0.00000 0.00264
Pb3 -0.00370 0.00603 -0.00078
Pb4 0.00375 0.00733 -0.00103
Pb5 -0.00066 -0.00188 0.00776
Pb6 -0.00106 0.00016 0.00719

Sr1 moved by 0.00004 0.00464 -0.01427; energy -130441.210505
O1 -0.00185 0.00225 -0.00010
O2 0.00136 -0.00323 0.00081
O3 0.00024 -0.00232 -0.00243
O4 -0.00266 0.00699 -0.00693
O5 0.00333 -0.00390 -0.00147
O6 -0.00009 0.00236 0.00296
O7 0.00111 -0.00186 -0.01028
O8 0.00048 -0.00008 0.00041
O9 -0.00293 0.00431 0.01013
O10 0.00265 -0.00850 0.00320
O11 -0.00154 -0.00480 -0.00133
O12 -0.00601 0.00458 -0.01343
O13 -0.00003 0.00093 0.00348
O14 -0.00146 0.00119 -0.00251
O15 -0.00035 -0.00429 0.00557
O16 0.00233 -0.00356 0.00567
O17 -0.00370 0.00008 0.00810
O18 0.00460 -0.00232 0.00106
O19 -0.00323 -0.00400 -0.00169
O20 0.00221 0.00236 0.00300
O21 0.00300 0.00220 0.00269
O22 -0.00201 -0.00469 0.00619
O23 -0.00141 0.00069 0.00149
O24 -0.00264 -0.00316 -0.00009
O25 0.00141 -0.00085 0.00308
O26 -0.00247 0.00259 0.00358
O27 -0.00412 -0.00353 -0.00027
O28 0.00392 0.00184 0.00417
O29 -0.00453 0.00151 0.00416
O30 0.00286 0.00012 0.00915
O31 -0.00050 -0.00091 -0.00939
O32 -0.00090 -0.00281 0.00620
O33 0.00040 0.00053 -0.00344
O34 0.00037 0.00586 -0.00862
O35 0.00880 0.00677 -0.01396
O36 0.00456 0.00409 0.01020
Si1 0.00360 0.00562 -0.00253
Si2 0.00026 0.01904 -0.00336
Si3 0.02340 0.00241 -0.01704
Si4 -0.01685 0.00632 -0.01850
Si5 0.00129 0.01546 -0.00577
Si6 -0.00186 0.00237 -0.00403
Si7 0.00232 -0.01568 -0.00828
Si8 0.00280 -0.00445 0.00270
Si9 0.01707 0.00622 -0.01998
Si10 -0.02273 0.00527 -0.02016
Si11 -0.00264 -0.00427 -0.00143
Si12 -0.00301 -0.01673 -0.01452
Sr1 -0.00440 -0.01574 0.09727
Sr2 0.00022 0.00270 -0.01099
Sr3 -0.00007 -0.00284 0.01165
Sr4 0.00264 0.00508 0.01002
Cd1 -0.00237 0.00507 0.01064
Cd2 0.00091 -0.00121 -0.00558
Pb1 0.00072 0.00176 -0.00408
Pb2 -0.00247 0.00174 -0.00202
Pb3 0.00464 -0.00783 -0.00028
Pb4 -0.00310 -0.00734 0.00272
Pb5 -0.00035 0.00072 -0.00864
Pb6 -0.00116 -0.00011 -0.00711

Sr2 moved by 0.01500 0.00000 0.00000; energy -130441.210333
O1 0.00051 0.00083 -0.00165
O2 -0.00161 0.00127 0.00138
O3 -0.00219 -0.00110 -0.00105
O4 0.00024 0.00372 -0.00472
O5 0.00433 -0.00044 -0.00111
O6 -0.00211 -0.00148 -0.00202
O7 0.00167 0.00130 -0.00122
O8 -0.00423 0.00036 0.00010
O9 0.00614 0.00748 -0.00430
O10 0.00285 0.00177 0.00531
O11 0.00351 -0.00327 -0.00560
O12 -0.00134 -0.00160 0.00471
O13 -0.00409 0.00129 0.00213
O14 -0.00187 -0.00045 -0.00010
O15 0.00844 0.00262 0.00297
O16 0.00624 0.00465 -0.00330
O17 0.00801 -0.00368 0.00435
O18 -0.00333 0.00356 0.00363
O19 -0.00036 -0.00123 -0.00146
O20 -0.00262 -0.00134 0.00159
O21 0.00275 0.00130 0.00089
O22 0.00917 -0.00419 0.00629
O23 -0.00320 -0.00168 0.00108
O24 0.00272 0.00190 0.00167
O25 -0.00336 -0.00060 -0.00135
O26 0.00405 0.00131 -0.00138
O27 -0.00315 -0.00327 -0.00383
O28 -0.00607 -0.00400 0.00042
O29 -0.00543 0.00249 0.00060
O30 0.01364 0.00445 -0.00882
O31 0.00193 -0.00152 0.00253
O32 0.00846 -0.00401 -0.00236
O33 -0.00129 -0.00030 -0.00036
O34 0.00003 -0.00343 0.00497
O35 -0.00004 0.00191 -0.00534
O36 0.00644 -0.00537 0.00191
Si1 0.00454 0.00469 0.00131
Si2 -0.00367 0.00510 0.00668
Si3 0.00187 -0.00104 0.02295
Si4 0.01256 0.01365 -0.01977
Si5 -0.00417 -0.00620 -0.00640
Si6 0.00497 -0.00379 -0.00382
Si7 -0.00281 -0.00652 0.00132
Si8 0.00296 -0.00164 0.00275
Si9 0.01044 -0.01328 0.02102
Si10 0.00559 0.00200 -0.02221
Si11 0.00560 0.00172 -0.00025
Si12 -0.00438 0.00714 -0.00301
Sr1 -0.00401 -0.00015 0.00015
Sr2 -0.12072 -0.00493 0.00316
Sr3 0.00336 0.00006 -0.00030
Sr4 0.00083 0.00074 0.00105
Cd1 -0.00124 -0.00029 -0.00076
Cd2 0.00187 -0.01067 -0.00151
Pb1 0.00257 0.01388 0.00449
Pb2 0.00120 -0.01200 -0.00534
Pb3 -0.00111 -0.00284 0.00004
Pb4 0.00079 0.00178 0.00074
Pb5 0.03554 0.00013 -0.00036
Pb6 0.00262 0.01323 0.00155

Sr2 moved by -0.01500 0.00000 0.00000; energy -130441.210326
O1 0.00076 -0.00140 -0.00066
O2 -0.00093 -0.00096 -0.00003
O3 0.00288 0.00040 -0.00110
O4 -0.00047 -0.00254 0.00452
O5 -0.00297 -0.00031 -0.00016
O6 0.00148 0.00235 0.00302
O7 -0.00110 -0.00222 0.00129
O8 0.00290 0.00032 0.00076
O9 -0.00481 -0.00788 0.00310
O10 -0.00393 -0.00326 -0.00478
O11 -0.00398 0.00099 0.00443
O12 0.00001 0.00156 -0.00551
O13 0.00389 0.00021 -0.00189
O14 0.00104 0.00047 0.00038
O15 -0.00862 -0.00391 -0.00328
O16 -0.00439 -0.00414 0.00282
O17 -0.00937 0.00471 -0.00577
O18 0.00477 -0.00215 -0.00342
O19 0.00026 0.00066 -0.00051
O20 0.00150 0.00133 0.00095
O21 -0.00225 -0.00211 -0.00235
O22 -0.00815 0.00362 -0.00561
O23 0.00307 0.00209 -0.00137
O24 -0.00346 -0.00019 0.00000
O25 0.00482 0.00004 0.00153
O26 -0.00406 -0.00064 0.00161
O27 0.00389 0.00260 0.00366
O28 0.00592 0.00387 0.00098
O29 0.00459 -0.00460 0.00147
O30 -0.01572 -0.00619 0.01051
O31 -0.00134 0.00164 -0.00024
O32 -0.00940 0.00434 0.00319
O33 0.00107 -0.00082 0.00009
O34 0.00009 0.00312 -0.00498
O35 0.00106 -0.00126 0.00544
O36 -0.00458 0.00793 -0.00367
Si1 -0.00367 -0.00139 -0.00314
Si2 0.00604 -0.00350 -0.00338
Si3 -0.00428 0.00056 -0.02003
Si4 -0.01175 -0.01343 0.01996
Si5 0.00389 0.00400 0.00472
Si6 -0.00404 0.00172 0.00157
Si7 0.00501 0.00905 0.00010
Si8 -0.00276 0.00115 0.00140
Si9 -0.01196 0.01383 -0.01926
Si10 -0.00318 0.00191 0.02127
Si11 -0.00511 -0.00348 -0.00135
Si12 0.00277 -0.00750 -0.00175
Sr1 0.00415 -0.00011 0.00026
Sr2 0.12130 0.00534 -0.00341
Sr3 -0.00391 -0.00030 -0.00075
Sr4 0.00003 -0.00071 -0.00065
Cd1 -0.00098 0.00155 0.00079
Cd2 -0.00057 0.00932 0.00202
Pb1 -0.00267 -0.01401 -0.00647
Pb2 -0.00310 0.01365 0.00591
Pb3 0.00202 0.00111 -0.00104
Pb4 -0.00018 -0.00186 0.00089
Pb5 -0.03675 -0.00127 -0.00053
Pb6 -0.00473 -0.01323 -0.00152

Sr2 moved by -0.00264 0.01477 -0.00001; energy -130441.210427
O1 0.00284 -0.00479 -0.00113
O2 0.00295 -0.00068 -0.00346
O3 0.00158 0.00000 -0.00352
O4 0.00025 -0.00044 0.00296
O5 0.00254 -0.00093 -0.00691
O6 0.00050 -0.00322 -0.00023
O7 -0.00039 -0.00324 0.00287
O8 -0.00201 0.00061 -0.00240
O9 0.00436 -0.00143 0.00699
O10 0.00151 0.00694 -0.00282
O11 -0.00312 0.00715 -0.00095
O12 -0.00203 0.00363 0.00090
O13 0.00269 0.00300 -0.00055
O14 -0.00080 -0.00006 0.00053
O15 0.00023 0.01576 0.00835
O16 -0.00232 0.01051 0.00115
O17 -0.00517 0.01164 -0.00353
O18 0.00039 0.00387 0.00108
O19 -0.00368 -0.00014 -0.00508
O20 -0.00275 -0.00343 0.00155
O21 -0.00042 -0.00707 -0.00071
O22 0.00080 0.01177 -0.00005
O23 -0.00220 -0.00345 0.00249
O24 -0.00268 -0.00133 -0.00662
O25 0.00052 0.00225 -0.00030
O26 0.00091 -0.00632 0.00338
O27 0.00189 0.00365 0.00237
O28 -0.00178 0.00214 0.00096
O29 0.00268 -0.00032 0.00148
O30 0.00267 0.00944 -0.00187
O31 0.00064 -0.00238 0.00384
O32 -0.00697 0.02169 0.01014
O33 -0.00010 -0.00082 0.00086
O34 -0.00028 0.00079 0.00142
O35 0.00187 0.00314 0.00288
O36 -0.00342 0.00675 0.00223
Si1 0.00144 -0.00189 0.00044
Si2 0.00522 -0.00291 0.02216
Si3 -0.00290 -0.00609 -0.01270
Si4 0.01155 -0.01738 -0.00353
Si5 -0.00380 -0.00114 0.02272
Si6 -0.00179 -0.00372 0.00095
Si7 0.00112 0.01747 -0.00409
Si8 -0.00120 0.00187 0.00086
Si9 -0.01565 -0.01160 -0.00993
Si10 0.00111 -0.00538 -0.00670
Si11 0.00258 0.00070 -0.00155
Si12 0.00108 0.01362 -0.00854
Sr1 0.00081 -0.00215 -0.00308
Sr2 0.01691 -0.10699 -0.02608
Sr3 -0.00092 -0.00084 -0.00177
Sr4 0.00117 0.00009 0.00149
Cd1 -0.00214 0.00156 0.00185
Cd2 -0.01089 0.01474 -0.00119
Pb1 0.01339 0.00615 0.00635
Pb2 -0.01242 0.00922 0.00799
Pb3 -0.00138 0.00345 -0.00092
Pb4 0.00107 0.00221 0.00041
Pb5 -0.00730 -0.00969 0.00060
Pb6 0.01126 0.01405 -0.00401

Sr2 moved by 0.00264 -0.01477 0.00001; energy -130441.210427
O1 -0.00162 0.00421 -0.00121
O2 -0.00543 0.00099 0.00478
O3 -0.00091 -0.00072 0.00136
O4 -0.00048 0.00167 -0.00320
O5 -0.00122 0.00017 0.00569
O6 -0.00110 0.00410 0.00125
O7 0.00095 0.00232 -0.00284
O8 0.00067 0.00010 0.00327
O9 -0.00306 0.00065 -0.00803
O10 -0.00252 -0.00828 0.00335
O11 0.00271 -0.00952 -0.00022
O12 0.00068 -0.00363 -0.00176
O13 -0.00285 -0.00140 0.00083
O14 -0.00002 0.00011 -0.00024
O15 -0.00077 -0.01830 -0.00981
O16 0.00329 -0.00994 -0.00107
O17 0.00455 -0.01098 0.00251
O18 0.00104 -0.00242 -0.00081
O19 0.00363 -0.00042 0.00314
O20 0.00158 0.00342 0.00101
O21 0.00098 0.00627 -0.00079
O22 -0.00094 -0.01245 -0.00010
O23 0.00210 0.00386 -0.00281
O24 0.00188 0.00303 0.00821
O25 0.00094 -0.00290 0.00045
O26 -0.00092 0.00692 -0.00307
O27 -0.00116 -0.00434 -0.00258
O28 0.00161 -0.00218 0.00040
O29 -0.00354 -0.00189 0.00063
O30 -0.00338 -0.01048 0.00263
O31 -0.00006 0.00250 -0.00153
O32 0.00552 -0.01975 -0.00806
O33 -0.00013 -0.00033 -0.00113
O34 0.00041 -0.00114 -0.00136
O35 -0.00087 -0.00255 -0.00272
O36 0.00526 -0.00382 -0.00421
Si1 -0.00060 0.00525 -0.00220
Si2 -0.00293 0.00455 -0.01914
Si3 0.00046 0.00555 0.01586
Si4 -0.01076 0.01724 0.00412
Si5 0.00344 -0.00109 -0.02400
Si6 0.00268 0.00157 -0.00324
Si7 0.00112 -0.01504 0.00564
Si8 0.00143 -0.00229 0.00330
Si9 0.01418 0.01259 0.01139
Si10 0.00133 0.00931 0.00538
Si11 -0.00208 -0.00255 -0.00005
Si12 -0.00260 -0.01389 0.00364
Sr1 -0.00066 0.00190 0.00349
Sr2 -0.01560 0.10670 0.02646
Sr3 0.00036 0.00060 0.00071
Sr4 -0.00030 -0.00007 -0.00111
Cd1 -0.00006 -0.00027 -0.00180
Cd2 0.01192 -0.01600 0.00165
Pb1 -0.01326 -0.00648 -0.00831
Pb2 0.01074 -0.00739 -0.00747
Pb3 0.00225 -0.00522 -0.00011
Pb4 -0.00050 -0.00227 0.00123
Pb5 0.00630 0.00849 -0.00147
Pb6 -0.01365 -0.01401 0.00412

Sr2 moved by -0.00004 -0.00464 0.01427; energy -130441.210538
O1 -0.00198 0.00293 -0.00126
O2 0.00126 -0.00211 -0.00038
O3 0.00033 -0.00140 -0.00292
O4 -0.00167 0.00386 -0.00464
O5 0.00276 -0.00251 -0.00379
O6 -0.00009 0.00364 0.00265
O7 0.00081 0.00266 -0.00566
O8 -0.00036 -0.00063 -0.00060
O9 -0.00224 0.00829 -0.00377
O10 0.00330 -0.00419 -0.00900
O11 -0.00387 -0.00367 -0.01047
O12 0.00174 -0.00031 -0.00800
O13 -0.00013 0.00100 0.00344
O14 -0.00064 0.00055 -0.00202
O15 -0.00005 -0.00019 0.01079
O16 0.00200 -0.00623 0.00852
O17 0.00054 -0.00424 0.01303
O18 0.00390 -0.00133 -0.00195
O19 -0.00270 -0.00257 -0.00265
O20 0.00286 0.00355 0.00199
O21 0.00341 0.00278 0.00084
O22 0.00100 -0.00642 0.01078
O23 -0.00230 -0.00035 0.00084
O24 -0.00225 -0.00194 -0.00218
O25 0.00225 -0.00119 0.00324
O26 -0.00306 0.00373 0.00132
O27 -0.00291 -0.00235 -0.00264
O28 0.00520 0.00249 0.00161
O29 -0.00511 0.00162 0.00092
O30 -0.00654 -0.00545 0.01746
O31 -0.00010 0.00339 -0.00407
O32 -0.00124 0.00106 0.01007
O33 -0.00013 -0.00004 -0.00290
O34 0.00155 0.00345 -0.00500
O35 -0.00170 0.00011 -0.00743
O36 0.00240 0.00571 -0.00063
Si1 0.00291 0.00488 -0.00127
Si2 0.00321 0.01651 0.01293
Si3 0.01431 -0.00622 0.01639
Si4 -0.02425 -0.00267 0.01815
Si5 -0.00212 0.01385 0.00826
Si6 -0.00155 0.00224 -0.00221
Si7 -0.00084 -0.01576 0.00522
Si8 0.00304 -0.00353 0.00420
Si9 0.02315 -0.00281 0.01897
Si10 -0.01461 -0.00346 0.01479
Si11 -0.00354 -0.00440 -0.00015
Si12 0.00002 -0.01820 0.00169
Sr1 -0.00008 -0.00272 0.01124
Sr2 0.00519 0.00910 -0.09504
Sr3 -0.00020 -0.00127 0.00547
Sr4 0.00066 0.00075 0.00579
Cd1 -0.00134 0.00148 0.00601
Cd2 0.00169 -0.00395 -0.00913
Pb1 0.00371 0.00816 -0.00293
Pb2 -0.00513 0.00808 -0.00002
Pb3 0.00225 -0.00165 0.00144
Pb4 -0.00040 -0.00134 0.00336
Pb5 -0.00009 0.00286 -0.01679
Pb6 -0.00220 -0.00363 -0.01191

Sr2 moved by 0.00004 0.00464 -0.01427; energy -130441.210536
O1 0.00320 -0.00347 -0.00105
O2 -0.00375 0.00239 0.00175
O3 0.00036 0.00070 0.00073
O4 0.00147 -0.00269 0.00440
O5 -0.00146 0.00179 0.00251
O6 -0.00053 -0.00278 -0.00167
O7 -0.00024 -0.00355 0.00572
O8 -0.00094 0.00131 0.00150
O9 0.00358 -0.00896 0.00287
O10 -0.00423 0.00265 0.00941
O11 0.00356 0.00143 0.00944
O12 -0.00312 0.00031 0.00717
O13 -0.00008 0.00055 -0.00314
O14 -0.00019 -0.00053 0.00229
O15 -0.00021 -0.00115 -0.01114
O16 -0.00087 0.00685 -0.00858
O17 -0.00124 0.00498 -0.01412
O18 -0.00242 0.00273 0.00221
O19 0.00266 0.00204 0.00067
O20 -0.00405 -0.00360 0.00054
O21 -0.00285 -0.00355 -0.00227
O22 -0.00075 0.00577 -0.01063
O23 0.00218 0.00078 -0.00111
O24 0.00146 0.00362 0.00386
O25 -0.00080 0.00058 -0.00312
O26 0.00309 -0.00312 -0.00110
O27 0.00369 0.00169 0.00242
O28 -0.00541 -0.00257 -0.00027
O29 0.00423 -0.00378 0.00120
O30 0.00515 0.00407 -0.01627
O31 0.00068 -0.00332 0.00637
O32 0.00022 -0.00076 -0.00927
O33 -0.00010 -0.00109 0.00264
O34 -0.00140 -0.00374 0.00503
O35 0.00267 0.00049 0.00755
O36 -0.00039 -0.00266 -0.00161
Si1 -0.00209 -0.00159 -0.00047
Si2 -0.00091 -0.01524 -0.00978
Si3 -0.01710 0.00583 -0.01334
Si4 0.02553 0.00270 -0.01783
Si5 0.00178 -0.01578 -0.00986
Si6 0.00243 -0.00431 -0.00013
Si7 0.00305 0.01810 -0.00375
Si8 -0.00279 0.00306 -0.00008
Si9 -0.02423 0.00354 -0.01734
Si10 0.01666 0.00729 -0.01588
Si11 0.00407 0.00261 -0.00142
Si12 -0.00160 0.01809 -0.00650
Sr1 0.00024 0.00246 -0.01084
Sr2 -0.00495 -0.00890 0.09537
Sr3 -0.00036 0.00103 -0.00652
Sr4 0.00022 -0.00069 -0.00540
Cd1 -0.00085 -0.00023 -0.00597
Cd2 -0.00044 0.00246 0.00964
Pb1 -0.00379 -0.00847 0.00084
Pb2 0.00327 -0.00627 0.00071
Pb3 -0.00137 -0.00008 -0.00242
Pb4 0.00097 0.00124 -0.00176
Pb5 -0.00088 -0.00402 0.01591
Pb6 0.00004 0.00380 0.01193

Sr3 moved by 0.01500 0.00000 0.00000; energy -130441.210373
O1 0.00026 -0.00152 -0.00170
O2 -0.00287 -0.00100 0.00116
O3 0.00347 0.00111 0.00093
O4 0.00483 -0.00419 -0.00079
O5 -0.00268 -0.00239 0.00067
O6 0.00271 0.00141 0.00129
O7 -0.00473 -0.00181 -0.00222
O8 0.00295 0.00160 -0.00013
O9 -0.00338 -0.00359 -0.00455
O10 -0.00599 -0.00535 0.00111
O11 -0.00580 0.00315 -0.00121
O12 0.01384 0.00283 -0.00295
O13 0.00087 -0.00040 0.00181
O14 0.00949 -0.00389 -0.00248
O15 -0.00141 -0.00048 -0.00072
O16 0.00046 -0.00356 0.00614
O17 0.00007 0.00218 -0.00651
O18 0.00593 -0.00655 0.00424
O19 -0.00033 0.00129 -0.00133
O20 -0.00064 0.00106 0.00165
O21 -0.00233 -0.00137 -0.00093
O22 0.00011 0.00351 -0.00645
O23 0.00388 -0.00008 -0.00072
O24 -0.00237 0.00034 -0.00048
O25 0.00231 0.00162 -0.00133
O26 -0.00328 0.00054 -0.00017
O27 0.00658 0.00680 -0.00254
O28 0.00425 0.00280 0.00675
O29 0.00450 -0.00424 -0.00521
O30 -0.00030 -0.00225 0.00658
O31 -0.00495 0.00110 0.00312
O32 -0.00185 -0.00032 0.00057
O33 0.00903 0.00546 0.00322
O34 0.00425 0.00341 0.00075
O35 0.01359 -0.00281 0.00045
O36 -0.00322 0.00445 0.00320
Si1 -0.00477 -0.00758 -0.00051
Si2 0.00502 -0.00086 0.00192
Si3 0.01163 -0.01489 0.02350
Si4 0.00504 0.00040 -0.02516
Si5 0.00412 0.00169 -0.00087
Si6 -0.00241 0.00507 -0.00267
Si7 0.00520 0.00467 0.00315
Si8 -0.00565 0.00562 0.00742
Si9 0.00364 0.00056 0.02663
Si10 0.01236 0.01686 -0.02158
Si11 -0.00467 -0.00632 -0.00563
Si12 0.00364 -0.00301 -0.00456
Sr1 0.02914 -0.00009 0.00007
Sr2 0.00383 0.00016 0.00016
Sr3 -0.11483 0.00101 -0.00425
Sr4 0.00275 -0.01326 -0.00123
Cd1 0.00203 0.01212 0.00242
Cd2 0.00097 -0.00002 0.00093
Pb1 -0.00106 -0.00206 -0.00095
Pb2 -0.00057 0.00327 -0.00002
Pb3 0.00311 0.01248 0.00532
Pb4 0.00189 -0.01289 -0.00420
Pb5 -0.00628 -0.00082 -0.00062
Pb6 -0.00137 -0.00093 -0.00050

Sr3 moved by -0.01500 0.00000 0.00000; energy -130441.210380
O1 0.00093 0.00095 -0.00063
O2 0.00040 0.00132 0.00018
O3 -0.00280 -0.00183 -0.00309
O4 -0.00408 0.00543 0.00115
O5 0.00399 0.00164 -0.00191
O6 -0.00328 -0.00054 -0.00026
O7 0.00532 0.00095 0.00231
O8 -0.00427 -0.00089 0.00100
O9 0.00458 0.00321 0.00329
O10 0.00498 0.00387 -0.00056
O11 0.00542 -0.00542 0.00002
O12 -0.01659 -0.00350 0.00296
O13 -0.00108 0.00196 -0.00152
O14 -0.01021 0.00394 0.00279
O15 0.00117 -0.00073 0.00041
O16 0.00033 0.00418 -0.00591
O17 -0.00019 -0.00167 0.00581
O18 -0.00435 0.00798 -0.00409
O19 0.00032 -0.00186 -0.00062
O20 -0.00057 -0.00110 0.00091
O21 0.00287 0.00057 -0.00050
O22 -0.00030 -0.00417 0.00628
O23 -0.00394 0.00049 0.00039
O24 0.00156 0.00135 0.00211
O25 -0.00087 -0.00224 0.00148
O26 0.00329 0.00010 0.00039
O27 -0.00570 -0.00752 0.00247
O28 -0.00450 -0.00294 -0.00537
O29 -0.00544 0.00214 0.00728
O30 -0.00030 0.00116 -0.00584
O31 0.00557 -0.00107 -0.00087
O32 0.00082 0.00056 0.00022
O33 -0.00914 -0.00660 -0.00349
O34 -0.00314 -0.00376 -0.00132
O35 -0.01397 0.00403 -0.00115
O36 0.00495 -0.00194 -0.00487
Si1 0.00562 0.01097 -0.00127
Si2 -0.00272 0.00240 0.00121
Si3 -0.01409 0.01420 -0.02010
Si4 -0.00416 -0.00038 0.02582
Si5 -0.00445 -0.00384 -0.00064
Si6 0.00332 -0.00724 0.00037
Si7 -0.00297 -0.00223 -0.00177
Si8 0.00593 -0.00602 -0.00308
Si9 -0.00511 0.00016 -0.02534
Si10 -0.00997 -0.01276 0.02016
Si11 0.00524 0.00451 0.00385
Si12 -0.00522 0.00278 -0.00016
Sr1 -0.02912 -0.00016 0.00033
Sr2 -0.00344 0.00015 -0.00003
Sr3 0.11464 -0.00122 0.00307
Sr4 -0.00180 0.01339 0.00164
Cd1 -0.00415 -0.01092 -0.00242
Cd2 0.00023 -0.00140 -0.00046
Pb1 0.00106 0.00182 -0.00107
Pb2 -0.00122 -0.00149 0.00065
Pb3 -0.00231 -0.01412 -0.00627
Pb4 -0.00139 0.01269 0.00578
Pb5 0.00526 -0.00033 -0.00026
Pb6 -0.00086 0.00100 0.00056

Sr3 moved by -0.00264 0.01477 -0.00001; energy -130441.210295
O1 -0.00315 -0.00047 -0.00594
O2 -0.00266 -0.00369 0.00074
O3 -0.00060 -0.00813 0.00060
O4 0.00008 0.01319 -0.00035
O5 0.00006 -0.00279 0.00025
O6 -0.00336 -0.00122 -0.00753
O7 -0.00098 0.00165 -0.00165
O8 -0.00010 -0.00666 0.00268
O9 0.00207 0.00450 0.00188
O10 -0.00171 0.00071 0.00075
O11 0.00287 -0.00038 0.00025
O12 0.00205 0.01172 -0.00116
O13 0.00023 -0.00057 0.00286
O14 -0.00681 0.02082 0.00707
O15 0.00040 -0.00093 0.00051
O16 0.00019 0.00083 0.00197
O17 0.00119 0.00323 0.00323
O18 -0.00485 0.00206 0.00643
O19 0.00255 -0.00502 -0.00076
O20 0.00378 -0.00014 -0.00335
O21 0.00127 -0.00061 -0.00372
O22 0.00011 -0.00140 0.00408
O23 0.00230 -0.00091 -0.00756
O24 0.00026 -0.00316 0.00092
O25 -0.00004 -0.00285 0.00417
O26 -0.00096 0.00103 -0.00260
O27 0.00292 0.00320 0.00384
O28 0.00211 0.00903 -0.00182
O29 -0.00457 0.00928 -0.00046
O30 -0.00168 0.00225 0.00134
O31 0.00229 0.00120 -0.00059
O32 -0.00087 -0.00015 0.00076
O33 0.00310 0.02641 0.01110
O34 -0.00227 0.01044 0.00009
O35 -0.00539 0.01309 0.00047
O36 0.00034 0.00481 0.00071
Si1 -0.00072 0.01948 -0.00752
Si2 -0.00073 0.00377 0.00019
Si3 -0.01696 -0.01386 -0.00976
Si4 0.00105 -0.00720 -0.00826
Si5 0.00172 0.00131 -0.00153
Si6 0.00096 0.01234 -0.00653
Si7 0.00287 -0.00281 0.00336
Si8 0.00456 -0.00203 0.02816
Si9 -0.00187 -0.00786 -0.01661
Si10 0.01224 -0.01416 -0.00356
Si11 -0.00371 -0.00377 0.02467
Si12 -0.00314 -0.00334 -0.00013
Sr1 -0.00489 -0.00736 0.00070
Sr2 -0.00026 -0.00053 -0.00137
Sr3 0.02158 -0.12374 -0.03018
Sr4 -0.01328 0.02095 -0.00113
Cd1 0.00981 0.01143 -0.00224
Cd2 0.00153 -0.00067 0.00173
Pb1 -0.00102 0.00413 -0.00071
Pb2 0.00049 0.00324 -0.00071
Pb3 0.01306 0.00283 0.00599
Pb4 -0.01138 0.00952 0.00821
Pb5 0.00034 -0.00320 -0.00445
Pb6 -0.00235 0.00115 0.00248

Sr3 moved by 0.00264 -0.01477 0.00001; energy -130441.210296
O1 0.00439 -0.00011 0.00364
O2 0.00015 0.00402 0.00061
O3 0.00130 0.00745 -0.00283
O4 -0.00024 -0.01201 0.00021
O5 0.00125 0.00202 -0.00150
O6 0.00274 0.00209 0.00849
O7 0.00156 -0.00260 0.00170
O8 -0.00123 0.00731 -0.00173
O9 -0.00087 -0.00491 -0.00318
O10 0.00070 -0.00209 -0.00024
O11 -0.00328 -0.00201 -0.00140
O12 -0.00352 -0.01176 0.00042
O13 -0.00045 0.00214 -0.00255
O14 0.00566 -0.01921 -0.00549
O15 -0.00065 -0.00031 -0.00081
O16 0.00059 -0.00026 -0.00168
O17 -0.00134 -0.00278 -0.00388
O18 0.00632 -0.00034 -0.00638
O19 -0.00263 0.00444 -0.00121
O20 -0.00493 0.00012 0.00588
O21 -0.00076 -0.00022 0.00228
O22 -0.00029 0.00078 -0.00429
O23 -0.00240 0.00132 0.00731
O24 -0.00102 0.00487 0.00074
O25 0.00148 0.00224 -0.00405
O26 0.00096 -0.00036 0.00283
O27 -0.00198 -0.00446 -0.00357
O28 -0.00227 -0.00904 0.00321
O29 0.00371 -0.01150 0.00253
O30 0.00106 -0.00331 -0.00067
O31 -0.00166 -0.00107 0.00288
O32 -0.00015 0.00042 0.00002
O33 -0.00380 -0.02951 -0.01274
O34 0.00256 -0.01078 -0.00022
O35 0.00585 -0.01226 -0.00071
O36 0.00138 -0.00226 -0.00232
Si1 0.00163 -0.01621 0.00591
Si2 0.00307 -0.00215 0.00294
Si3 0.01454 0.01363 0.01283
Si4 -0.00016 0.00727 0.00854
Si5 -0.00205 -0.00356 0.00000
Si6 0.00001 -0.01446 0.00413
Si7 -0.00067 0.00532 -0.00192
Si8 -0.00438 0.00165 -0.02421
Si9 0.00040 0.00852 0.01817
Si10 -0.00988 0.01789 0.00254
Si11 0.00421 0.00191 -0.02605
Si12 0.00152 0.00303 -0.00464
Sr1 0.00503 0.00709 -0.00029
Sr2 0.00066 0.00084 0.00150
Sr3 -0.02102 0.12390 0.02921
Sr4 0.01389 -0.02066 0.00151
Cd1 -0.01216 -0.01019 0.00230
Cd2 -0.00031 -0.00076 -0.00127
Pb1 0.00100 -0.00440 -0.00134
Pb2 -0.00233 -0.00144 0.00137
Pb3 -0.01206 -0.00468 -0.00694
Pb4 0.01213 -0.00958 -0.00669
Pb5 -0.00134 0.00205 0.00357
Pb6 0.00015 -0.00106 -0.00240

Sr3 moved by -0.00004 -0.00464 0.01427; energy -130441.210558
O1 -0.00185 -0.00323 -0.00221
O2 0.00130 0.00364 0.00062
O3 0.00258 0.00441 0.00076
O4 -0.00197 -0.00599 0.00726
O5 0.00009 0.00032 -0.00011
O6 -0.00248 -0.00335 -0.00361
O7 0.00074 -0.00172 0.00305
O8 -0.00302 0.00361 0.00000
O9 -0.00336 -0.00297 -0.00364
O10 0.00318 0.00253 -0.00015
O11 -0.00439 0.00163 -0.00068
O12 -0.00636 -0.00476 0.01276
O13 -0.00018 0.00275 -0.00595
O14 -0.00161 0.00281 0.01120
O15 0.00055 0.00035 -0.00320
O16 0.00148 0.00427 -0.00532
O17 -0.00078 0.00050 -0.00879
O18 0.00412 0.00850 -0.00448
O19 -0.00249 0.00322 -0.00036
O20 0.00177 -0.00240 -0.00047
O21 -0.00109 -0.00119 -0.00287
O22 -0.00136 0.00369 -0.00609
O23 0.00303 -0.00211 -0.00282
O24 0.00024 0.00193 0.00185
O25 0.00088 0.00267 -0.00562
O26 0.00032 -0.00030 -0.00162
O27 -0.00045 0.00262 0.00177
O28 0.00321 -0.00246 -0.01144
O29 -0.00422 -0.00485 -0.01091
O30 0.00056 -0.00121 -0.00846
O31 -0.00057 -0.00121 0.00391
O32 -0.00068 0.00073 -0.00238
O33 0.00001 0.00039 0.00994
O34 0.00260 -0.00577 0.00683
O35 0.00363 -0.00379 0.01127
O36 0.00432 -0.00076 -0.00386
Si1 -0.00112 -0.01690 0.00365
Si2 0.00344 -0.00243 0.00344
Si3 0.02354 -0.00263 0.02037
Si4 -0.01650 -0.00650 0.01889
Si5 -0.00294 -0.00488 0.00096
Si6 0.00122 -0.01709 0.00504
Si7 0.00435 0.00550 0.00073
Si8 0.00189 0.02032 0.01262
Si9 0.01670 -0.00575 0.02004
Si10 -0.02138 -0.00125 0.01743
Si11 -0.00135 0.01573 0.01135
Si12 -0.00299 0.00328 -0.00210
Sr1 0.00015 0.00264 -0.01196
Sr2 0.00035 -0.00078 0.00613
Sr3 -0.00375 0.00948 -0.09173
Sr4 0.00291 -0.00537 -0.00976
Cd1 -0.00186 -0.00316 -0.00977
Cd2 0.00067 -0.00054 0.00544
Pb1 0.00113 -0.00117 0.00207
Pb2 -0.00144 -0.00075 0.00252
Pb3 0.00422 0.00642 -0.00074
Pb4 -0.00288 0.00615 -0.00115
Pb5 -0.00047 -0.00331 0.01287
Pb6 -0.00161 0.00053 0.00749

Sr3 moved by 0.00004 0.00464 -0.01427; energy -130441.210574
O1 0.00310 0.00269 -0.00014
O2 -0.00381 -0.00336 0.00072
O3 -0.00188 -0.00508 -0.00291
O4 0.00201 0.00715 -0.00722
O5 0.00122 -0.00108 -0.00111
O6 0.00186 0.00419 0.00465
O7 -0.00017 0.00081 -0.00302
O8 0.00172 -0.00297 0.00087
O9 0.00460 0.00260 0.00234
O10 -0.00423 -0.00396 0.00065
O11 0.00395 -0.00397 -0.00045
O12 0.00436 0.00443 -0.01316
O13 -0.00003 -0.00122 0.00624
O14 0.00079 -0.00266 -0.01088
O15 -0.00080 -0.00157 0.00291
O16 -0.00066 -0.00364 0.00560
O17 0.00061 -0.00003 0.00812
O18 -0.00255 -0.00682 0.00435
O19 0.00242 -0.00376 -0.00158
O20 -0.00292 0.00234 0.00304
O21 0.00163 0.00039 0.00139
O22 0.00120 -0.00437 0.00588
O23 -0.00315 0.00256 0.00248
O24 -0.00104 -0.00023 -0.00024
O25 0.00056 -0.00325 0.00577
O26 -0.00031 0.00093 0.00188
O27 0.00149 -0.00389 -0.00135
O28 -0.00330 0.00229 0.01268
O29 0.00343 0.00279 0.01307
O30 -0.00121 0.00015 0.00915
O31 0.00117 0.00130 -0.00159
O32 -0.00034 -0.00048 0.00314
O33 -0.00021 -0.00142 -0.01016
O34 -0.00221 0.00550 -0.00709
O35 -0.00322 0.00467 -0.01159
O36 -0.00255 0.00326 0.00224
Si1 0.00199 0.02009 -0.00539
Si2 -0.00110 0.00401 -0.00033
Si3 -0.02557 0.00215 -0.01715
Si4 0.01697 0.00642 -0.01837
Si5 0.00263 0.00270 -0.00245
Si6 -0.00030 0.01512 -0.00738
Si7 -0.00217 -0.00306 0.00075
Si8 -0.00169 -0.02111 -0.00842
Si9 -0.01858 0.00657 -0.01863
Si10 0.02418 0.00516 -0.01868
Si11 0.00185 -0.01721 -0.01298
Si12 0.00135 -0.00351 -0.00271
Sr1 0.00003 -0.00289 0.01237
Sr2 0.00005 0.00110 -0.00600
Sr3 0.00323 -0.00949 0.09039
Sr4 -0.00199 0.00532 0.01020
Cd1 -0.00030 0.00450 0.00977
Cd2 0.00056 -0.00085 -0.00497
Pb1 -0.00115 0.00095 -0.00407
Pb2 -0.00039 0.00251 -0.00191
Pb3 -0.00338 -0.00822 -0.00033
Pb4 0.00341 -0.00617 0.00283
Pb5 -0.00051 0.00214 -0.01375
Pb6 -0.00059 -0.00048 -0.00741

Sr4 moved by 0.01500 0.00000 0.00000; energy -130441.210384
O1 0.00136 0.00047 -0.00155
O2 -0.01170 -0.00003 0.00065
O3 0.00767 -0.00248 -0.00157
O4 -0.00385 0.00057 -0.00018
O5 -0.00368 0.00131 0.00218
O6 -0.00394 -0.00053 -0.00395
O7 -0.00161 -0.00037 -0.00143
O8 0.02018 0.00766 -0.01309
O9 0.00099 -0.00007 -0.00064
O10 -0.00938 -0.00574 -0.00472
O11 -0.00204 -0.00209 -0.00029
O12 0.00171 0.00070 -0.00008
O13 -0.00214 0.00058 0.00487
O14 0.02032 -0.01373 0.01336
O15 -0.00238 -0.00078 -0.00016
O16 0.00126 0.00175 0.00016
O17 -0.00085 0.00016 -0.00046
O18 -0.00761 0.00467 0.00487
O19 -0.00411 -0.00494 -0.00459
O20 0.00860 0.00007 0.00132
O21 -0.00118 -0.00051 -0.00078
O22 0.00193 -0.00027 -0.00014
O23 0.00105 -0.00020 0.00037
O24 0.02096 -0.00779 0.01187
O25 0.00270 -0.00020 -0.00006
O26 -0.00426 0.00124 0.00389
O27 0.00083 -0.00043 -0.00040
O28 0.00242 0.00423 -0.00257
O29 0.00056 -0.00088 0.00082
O30 -0.00251 -0.00093 0.00023
O31 0.01853 0.01139 -0.00866
O32 -0.00222 0.00037 -0.00487
O33 0.00202 0.00117 -0.00007
O34 -0.00252 -0.00194 0.00011
O35 0.00843 0.00131 0.00056
O36 0.00275 -0.00205 0.00248
Si1 -0.00634 0.00787 0.00293
Si2 0.00954 0.00186 0.00197
Si3 0.00031 0.00032 0.00191
Si4 -0.00422 -0.00070 0.00006
Si5 0.02002 -0.00195 0.01403
Si6 0.01841 0.00087 -0.01536
Si7 0.00219 0.00095 0.00214
Si8 -0.00175 -0.00075 0.00235
Si9 -0.00385 0.00035 0.00083
Si10 0.01212 0.00278 -0.00043
Si11 -0.00389 -0.00621 0.01930
Si12 -0.00382 0.00406 -0.02184
Sr1 0.00368 0.01228 0.00191
Sr2 0.00061 0.00098 0.00056
Sr3 0.00196 -0.01355 -0.00231
Sr4 -0.11423 0.00950 0.00105
Cd1 -0.00060 -0.01049 -0.00115
Cd2 0.00352 -0.00075 0.00030
Pb1 -0.01386 -0.00040 -0.00022
Pb2 -0.00153 -0.00310 -0.00395
Pb3 0.02148 -0.00081 -0.00004
Pb4 0.00338 0.00609 -0.00083
Pb5 -0.00074 -0.00177 -0.00135
Pb6 -0.00064 0.00093 0.00070

Sr4 moved by -0.01500 0.00000 0.00000; energy -130441.210370
O1 -0.00013 -0.00104 -0.00076
O2 0.00922 0.00031 0.00073
O3 -0.00696 0.00164 -0.00066
O4 0.00362 0.00066 -0.00006
O5 0.00499 -0.00211 -0.00345
O6 0.00335 0.00143 0.00493
O7 0.00217 -0.00055 0.00149
O8 -0.02086 -0.00642 0.01295
O9 0.00019 -0.00033 -0.00066
O10 0.00843 0.00436 0.00533
O11 0.00165 -0.00025 -0.00086
O12 -0.00306 -0.00071 -0.00073
O13 0.00196 0.00094 -0.00458
O14 -0.02016 0.01284 -0.01195
O15 0.00212 -0.00045 -0.00016
O16 -0.00048 -0.00114 0.00010
O17 0.00073 0.00032 -0.00023
O18 0.00902 -0.00322 -0.00455
O19 0.00409 0.00430 0.00260
O20 -0.00976 -0.00012 0.00121
O21 0.00171 -0.00030 -0.00067
O22 -0.00212 -0.00037 -0.00012
O23 -0.00114 0.00063 -0.00066
O24 -0.02261 0.01019 -0.01128
O25 -0.00122 -0.00039 0.00025
O26 0.00423 -0.00058 -0.00367
O27 -0.00005 -0.00021 0.00021
O28 -0.00259 -0.00432 0.00393
O29 -0.00137 -0.00129 0.00125
O30 0.00190 -0.00012 0.00052
O31 -0.01890 -0.01216 0.01201
O32 0.00117 -0.00015 0.00565
O33 -0.00223 -0.00229 -0.00020
O34 0.00264 0.00166 -0.00009
O35 -0.00741 -0.00062 -0.00041
O36 -0.00102 0.00457 -0.00412
Si1 0.00696 -0.00460 -0.00476
Si2 -0.00721 -0.00025 0.00119
Si3 -0.00278 -0.00084 0.00121
Si4 0.00508 0.00073 0.00038
Si5 -0.02038 -0.00009 -0.01577
Si6 -0.01751 -0.00282 0.01282
Si7 0.00002 0.00154 -0.00070
Si8 0.00197 0.00030 0.00180
Si9 0.00235 0.00044 0.00083
Si10 -0.00972 0.00104 -0.00076
Si11 0.00435 0.00438 -0.02085
Si12 0.00226 -0.00436 0.01712
Sr1 -0.00345 -0.01262 -0.00152
Sr2 -0.00019 -0.00067 -0.00043
Sr3 -0.00260 0.01323 0.00123
Sr4 0.11523 -0.00876 -0.00068
Cd1 -0.00150 0.01180 0.00119
Cd2 -0.00230 -0.00067 0.00018
Pb1 0.01387 0.00011 -0.00171
Pb2 -0.00018 0.00490 0.00456
Pb3 -0.02059 -0.00101 -0.00085
Pb4 -0.00282 -0.00618 0.00244
Pb5 -0.00029 0.00061 0.00045
Pb6 -0.00159 -0.00085 -0.00062

Sr4 moved by -0.00264 0.01477 -0.00001; energy -130441.210223
O1 0.00115 -0.00252 -0.00058
O2 0.00087 0.00279 0.00176
O3 0.00097 0.02579 0.00728
O4 0.00030 -0.00199 0.00188
O5 0.00469 -0.00059 -0.00375
O6 0.00262 0.00179 0.00708
O7 0.00054 -0.00497 0.00062
O8 0.00455 0.00909 -0.00541
O9 -0.00209 -0.00530 -0.00529
O10 -0.00038 0.00502 -0.00110
O11 -0.00050 -0.00564 -0.00028
O12 -0.00057 -0.00800 0.00110
O13 -0.00184 0.00215 0.00252
O14 -0.01392 0.01615 -0.00965
O15 0.00082 -0.00144 -0.00235
O16 0.00065 -0.00415 0.00069
O17 -0.00016 -0.00105 -0.00008
O18 0.00351 0.00435 -0.00329
O19 -0.00694 -0.00186 -0.00386
O20 -0.00250 0.00127 0.00733
O21 -0.00087 -0.00110 -0.00015
O22 -0.00030 0.00541 -0.00763
O23 0.00063 -0.00124 0.00086
O24 -0.01384 0.01449 -0.00797
O25 -0.00222 -0.00204 -0.00812
O26 -0.00135 0.00115 0.00480
O27 -0.00255 -0.00824 -0.00101
O28 -0.00082 -0.00471 0.00417
O29 0.00325 -0.00717 -0.00302
O30 0.00006 -0.00076 -0.00089
O31 0.00555 0.01153 -0.00299
O32 0.00192 0.00210 0.00496
O33 -0.00082 -0.00830 0.00232
O34 0.00037 -0.00303 -0.00132
O35 -0.00074 0.01308 -0.00126
O36 0.00091 -0.00164 0.00130
Si1 0.01501 0.01805 0.01488
Si2 0.00242 0.00492 0.00409
Si3 0.00018 0.00648 0.00073
Si4 0.00098 0.00653 -0.00302
Si5 -0.01095 -0.01303 -0.00761
Si6 0.00329 -0.01260 -0.00162
Si7 0.00113 0.00707 -0.00006
Si8 -0.00114 0.00649 -0.00105
Si9 -0.00096 0.00751 0.02702
Si10 -0.00076 0.00358 0.00088
Si11 -0.00186 0.00316 -0.02078
Si12 0.00286 0.00194 -0.01424
Sr1 0.01229 0.01394 -0.00004
Sr2 0.00084 0.00023 0.00079
Sr3 -0.01367 0.02059 0.00022
Sr4 0.02968 -0.13199 0.02984
Cd1 -0.01242 0.02004 -0.00209
Cd2 0.00006 0.00054 -0.00281
Pb1 0.00201 -0.00330 -0.01270
Pb2 -0.00815 0.00087 0.01062
Pb3 -0.00367 -0.00598 -0.00235
Pb4 0.00352 0.00611 -0.00149
Pb5 -0.00139 0.00077 0.00109
Pb6 -0.00019 -0.00229 0.00109

Sr4 moved by 0.00264 -0.01477 0.00001; energy -130441.210226
O1 0.00010 0.00197 -0.00171
O2 -0.00334 -0.00248 -0.00042
O3 -0.00035 -0.02430 -0.00814
O4 -0.00055 0.00315 -0.00212
O5 -0.00334 -0.00015 0.00248
O6 -0.00324 -0.00090 -0.00606
O7 0.00006 0.00406 -0.00053
O8 -0.00581 -0.00844 0.00619
O9 0.00329 0.00493 0.00402
O10 -0.00064 -0.00650 0.00160
O11 0.00012 0.00331 -0.00088
O12 -0.00076 0.00803 -0.00199
O13 0.00166 -0.00063 -0.00228
O14 0.01397 -0.01657 0.01074
O15 -0.00106 0.00022 0.00204
O16 0.00013 0.00476 -0.00046
O17 0.00002 0.00152 -0.00061
O18 -0.00208 -0.00301 0.00354
O19 0.00684 0.00131 0.00190
O20 0.00137 -0.00134 -0.00476
O21 0.00141 0.00031 -0.00128
O22 0.00011 -0.00612 0.00746
O23 -0.00075 0.00169 -0.00112
O24 0.01241 -0.01250 0.00897
O25 0.00366 0.00142 0.00821
O26 0.00133 -0.00050 -0.00452
O27 0.00327 0.00757 0.00079
O28 0.00064 0.00457 -0.00283
O29 -0.00408 0.00502 0.00515
O30 -0.00068 -0.00032 0.00160
O31 -0.00517 -0.01147 0.00546
O32 -0.00295 -0.00186 -0.00421
O33 0.00057 0.00714 -0.00251
O34 -0.00026 0.00271 0.00136
O35 0.00169 -0.01414 0.00039
O36 0.00084 0.00410 -0.00295
Si1 -0.01406 -0.01460 -0.01645
Si2 -0.00012 -0.00334 -0.00096
Si3 -0.00261 -0.00694 0.00240
Si4 -0.00014 -0.00646 0.00360
Si5 0.01065 0.01084 0.00613
Si6 -0.00253 0.01058 -0.00059
Si7 0.00105 -0.00462 0.00147
Si8 0.00137 -0.00696 0.00510
Si9 -0.00057 -0.00685 -0.02570
Si10 0.00318 0.00038 -0.00204
Si11 0.00239 -0.00487 0.01924
Si12 -0.00447 -0.00208 0.00938
Sr1 -0.01233 -0.01426 0.00046
Sr2 -0.00045 0.00010 -0.00065
Sr3 0.01337 -0.02104 -0.00127
Sr4 -0.02872 0.13186 -0.03024
Cd1 0.01003 -0.01859 0.00208
Cd2 0.00116 -0.00196 0.00328
Pb1 -0.00197 0.00298 0.01075
Pb2 0.00631 0.00086 -0.00994
Pb3 0.00459 0.00424 0.00134
Pb4 -0.00291 -0.00624 0.00308
Pb5 0.00039 -0.00189 -0.00195
Pb6 -0.00201 0.00234 -0.00102

Sr4 moved by -0.00004 -0.00464 0.01427; energy -130441.210094
O1 -0.00015 0.00100 -0.00221
O2 -0.00103 -0.00041 -0.00034
O3 0.00122 0.00239 0.00746
O4 -0.00017 0.00452 -0.00005
O5 0.00040 -0.00213 0.00196
O6 -0.00465 -0.00062 -0.00821
O7 0.00024 0.00153 0.00123
O8 -0.02015 -0.01138 0.02217
O9 -0.00056 -0.00183 -0.00147
O10 -0.00398 -0.00701 -0.00029
O11 -0.00037 -0.00067 -0.00056
O12 -0.00059 0.00391 0.00224
O13 0.00346 -0.00107 -0.00876
O14 0.01577 -0.01368 0.01976
O15 0.00106 -0.00136 -0.00166
O16 0.00022 -0.00054 -0.00201
O17 0.00065 0.00134 -0.00407
O18 0.00472 -0.00564 -0.00073
O19 -0.00161 -0.00246 -0.00001
O20 0.00000 0.00450 -0.01137
O21 -0.00060 -0.00001 -0.00354
O22 0.00010 -0.00510 -0.00527
O23 0.00129 0.00282 -0.00244
O24 0.01656 -0.01016 0.01882
O25 -0.00031 -0.00265 -0.00290
O26 0.00430 0.00091 -0.00765
O27 0.00002 -0.00036 -0.00013
O28 -0.00046 0.00676 -0.00357
O29 0.00038 -0.00196 0.00016
O30 -0.00076 -0.00276 -0.00363
O31 -0.01282 -0.01151 0.01754
O32 -0.00420 -0.00091 -0.00703
O33 0.00003 0.00287 0.00153
O34 0.00006 0.00057 0.00180
O35 0.00041 0.00042 0.01120
O36 0.00095 0.00760 -0.00484
Si1 0.00227 0.00825 0.00060
Si2 0.00237 0.00156 0.00194
Si3 -0.00107 -0.00357 0.00498
Si4 0.00049 -0.00619 0.00070
Si5 0.01570 0.00501 0.01020
Si6 -0.01673 0.00473 0.01116
Si7 0.00300 0.00131 0.00208
Si8 -0.00013 -0.00133 0.00343
Si9 -0.00058 0.01089 0.00389
Si10 0.00087 0.00750 0.00255
Si11 0.01245 -0.01432 0.02398
Si12 -0.01231 -0.01210 0.02033
Sr1 -0.00257 -0.00671 -0.01011
Sr2 0.00077 0.00148 0.00586
Sr3 0.00244 -0.00736 -0.01116
Sr4 -0.00145 0.07002 -0.13747
Cd1 0.00138 -0.00762 -0.01014
Cd2 0.00068 -0.00411 0.00806
Pb1 0.00179 -0.00829 0.02522
Pb2 -0.00443 0.00872 0.00451
Pb3 0.00089 0.00075 0.00094
Pb4 -0.00331 -0.00859 0.00119
Pb5 -0.00097 0.00171 0.00731
Pb6 -0.00093 0.00136 0.00685

Sr4 moved by 0.00004 0.00464 -0.01427; energy -130441.210083
O1 0.00141 -0.00159 -0.00011
O2 -0.00147 0.00072 0.00168
O3 -0.00056 -0.00305 -0.00966
O4 -0.00006 -0.00333 -0.00017
O5 0.00090 0.00138 -0.00317
O6 0.00398 0.00150 0.00923
O7 0.00033 -0.00245 -0.00119
O8 0.02046 0.01304 -0.02284
O9 0.00176 0.00145 0.00014
O10 0.00297 0.00561 0.00078
O11 -0.00001 -0.00164 -0.00057
O12 -0.00076 -0.00389 -0.00303
O13 -0.00369 0.00261 0.00905
O14 -0.01524 0.01279 -0.01852
O15 -0.00131 0.00013 0.00140
O16 0.00056 0.00115 0.00228
O17 -0.00079 -0.00086 0.00342
O18 -0.00330 0.00710 0.00095
O19 0.00162 0.00192 -0.00190
O20 -0.00114 -0.00443 0.01374
O21 0.00114 -0.00081 0.00208
O22 -0.00030 0.00456 0.00509
O23 -0.00141 -0.00243 0.00214
O24 -0.01869 0.01269 -0.01825
O25 0.00178 0.00204 0.00311
O26 -0.00426 -0.00027 0.00792
O27 0.00074 -0.00026 -0.00003
O28 0.00026 -0.00681 0.00495
O29 -0.00120 -0.00020 0.00190
O30 0.00015 0.00169 0.00432
O31 0.01218 0.01077 -0.01436
O32 0.00320 0.00116 0.00779
O33 -0.00024 -0.00403 -0.00183
O34 0.00005 -0.00089 -0.00180
O35 0.00060 0.00013 -0.01112
O36 0.00081 -0.00505 0.00323
Si1 -0.00153 -0.00501 -0.00254
Si2 -0.00008 0.00000 0.00115
Si3 -0.00139 0.00306 -0.00191
Si4 0.00037 0.00617 -0.00028
Si5 -0.01618 -0.00721 -0.01173
Si6 0.01784 -0.00684 -0.01353
Si7 -0.00082 0.00118 -0.00063
Si8 0.00034 0.00092 0.00073
Si9 -0.00093 -0.01029 -0.00217
Si10 0.00155 -0.00359 -0.00368
Si11 -0.01156 0.01231 -0.02543
Si12 0.01033 0.01166 -0.02503
Sr1 0.00277 0.00654 0.01048
Sr2 -0.00039 -0.00120 -0.00574
Sr3 -0.00305 0.00720 0.01007
Sr4 0.00187 -0.07005 0.13905
Cd1 -0.00353 0.00883 0.01027
Cd2 0.00053 0.00270 -0.00760
Pb1 -0.00184 0.00818 -0.02762
Pb2 0.00262 -0.00688 -0.00396
Pb3 0.00001 -0.00250 -0.00198
Pb4 0.00392 0.00854 0.00045
Pb5 -0.00002 -0.00289 -0.00822
Pb6 -0.00127 -0.00126 -0.00678

Cd1 moved by 0.01500 0.00000 0.00000; energy -130441.210145
O1 0.01154 -0.00036 -0.00017
O2 -0.00396 -0.00253 -0.00182
O3 0.01952 -0.00864 0.00563
O4 -0.00249 -0.00153 -0.00017
O5 0.02754 0.01184 -0.01795
O6 -0.00160 0.00028 0.00060
O7 0.02652 -0.01664 0.01446
O8 -0.00393 0.00087 0.00247
O9 0.00432 0.00527 -0.00526
O10 -0.00019 -0.00054 0.00001
O11 -0.00747 0.00297 0.00331
O12 0.00716 0.00008 -0.00056
O13 -0.00161 0.00015 -0.00015
O14 -0.00209 -0.00022 -0.00154
O15 -0.00344 -0.00105 0.00754
O16 0.00231 0.00077 0.00030
O17 -0.00206 0.00002 -0.00004
O18 -0.00066 -0.00003 0.00035
O19 -0.01247 -0.00066 -0.00127
O20 0.00017 0.00030 0.00104
O21 -0.00399 -0.00216 -0.00746
O22 0.00107 0.00044 0.00005
O23 -0.00595 0.00194 0.00645
O24 0.00836 -0.00042 0.00036
O25 -0.00161 -0.00029 -0.00839
O26 0.00085 0.00029 0.00030
O27 -0.00728 -0.00515 -0.00422
O28 0.00050 0.00007 0.00091
O29 0.00270 -0.00639 0.00631
O30 -0.00107 -0.00052 0.00033
O31 0.00206 0.00129 0.00145
O32 0.00084 0.00010 0.00045
O33 0.03386 0.01772 -0.01623
O34 -0.00415 -0.00013 0.00003
O35 0.00342 0.00145 0.00073
O36 0.00171 0.00133 -0.00123
Si1 0.02352 0.00505 0.01438
Si2 0.02363 -0.00074 -0.01266
Si3 0.00794 0.00054 0.00112
Si4 -0.00207 -0.00039 0.00070
Si5 -0.00453 0.00341 0.00235
Si6 0.00593 -0.00011 -0.00065
Si7 -0.00626 -0.00154 0.02678
Si8 -0.00393 0.00383 -0.02596
Si9 -0.00726 -0.00019 0.00006
Si10 0.00282 0.00234 -0.00034
Si11 0.00108 -0.00111 0.00063
Si12 -0.00219 -0.00025 -0.00257
Sr1 0.00191 -0.01179 -0.00227
Sr2 0.00007 -0.00092 -0.00053
Sr3 0.00278 0.01163 0.00248
Sr4 0.00084 -0.01133 -0.00091
Cd1 -0.14458 -0.00180 0.01314
Cd2 0.00085 0.00032 0.00084
Pb1 -0.00102 -0.00298 -0.00387
Pb2 -0.01769 0.00088 0.00087
Pb3 0.00268 0.00399 -0.00199
Pb4 0.02396 0.00038 0.00186
Pb5 0.00009 0.00089 0.00022
Pb6 0.00309 0.00003 -0.00024

Cd1 moved by -0.01500 0.00000 0.00000; energy -130441.210182
O1 -0.01029 -0.00018 -0.00212
O2 0.00144 0.00287 0.00319
O3 -0.01769 0.00710 -0.00654
O4 0.00226 0.00269 -0.00005
O5 -0.02732 -0.01362 0.01845
O6 0.00098 0.00060 0.00040
O7 -0.02747 0.01718 -0.01622
O8 0.00261 -0.00016 -0.00156
O9 -0.00311 -0.00566 0.00398
O10 -0.00087 -0.00093 0.00049
O11 0.00710 -0.00533 -0.00451
O12 -0.00850 -0.00007 -0.00023
O13 0.00141 0.00140 0.00047
O14 0.00127 0.00026 0.00182
O15 0.00317 -0.00016 -0.00783
O16 -0.00153 -0.00018 0.00000
O17 0.00193 0.00044 -0.00068
O18 0.00210 0.00145 -0.00012
O19 0.01241 0.00012 -0.00071
O20 -0.00132 -0.00033 0.00149
O21 0.00451 0.00134 0.00602
O22 -0.00125 -0.00110 -0.00025
O23 0.00586 -0.00154 -0.00672
O24 -0.00918 0.00207 0.00123
O25 0.00308 -0.00030 0.00850
O26 -0.00085 0.00036 -0.00007
O27 0.00799 0.00443 0.00397
O28 -0.00064 -0.00013 0.00048
O29 -0.00354 0.00423 -0.00419
O30 0.00046 -0.00056 0.00038
O31 -0.00147 -0.00120 0.00085
O32 -0.00189 0.00015 0.00029
O33 -0.03198 -0.01713 0.01400
O34 0.00426 -0.00021 -0.00001
O35 -0.00241 -0.00082 -0.00062
O36 0.00000 0.00121 -0.00037
Si1 -0.02259 -0.00184 -0.01594
Si2 -0.02134 0.00219 0.01600
Si3 -0.01038 -0.00095 0.00203
Si4 0.00292 0.00040 -0.00041
Si5 0.00440 -0.00556 -0.00381
Si6 -0.00504 -0.00200 -0.00168
Si7 0.00848 0.00404 -0.02535
Si8 0.00415 -0.00423 0.03006
Si9 0.00575 0.00092 0.00144
Si10 -0.00039 0.00159 -0.00081
Si11 -0.00058 -0.00072 -0.00222
Si12 0.00059 -0.00003 -0.00222
Sr1 -0.00169 0.01160 0.00269
Sr2 0.00034 0.00124 0.00067
Sr3 -0.00340 -0.01180 -0.00352
Sr4 -0.00005 0.01132 0.00129
Cd1 0.14175 0.00178 -0.01251
Cd2 0.00038 -0.00173 -0.00037
Pb1 0.00094 0.00271 0.00187
Pb2 0.01584 0.00093 -0.00030
Pb3 -0.00177 -0.00574 0.00100
Pb4 -0.02339 -0.00039 -0.00033
Pb5 -0.00112 -0.00204 -0.00110
Pb6 -0.00530 0.00005 0.00031

Cd1 moved by -0.00264 0.01477 -0.00001; energy -130441.210488
O1 -0.00169 0.00275 0.00428
O2 -0.00770 -0.00040 -0.00125
O3 -0.01055 0.01465 -0.00709
O4 0.00021 -0.00147 -0.00165
O5 0.01072 0.01309 -0.01120
O6 -0.00117 -0.00044 0.00078
O7 -0.02265 0.01969 -0.01474
O8 0.00242 0.00147 -0.00146
O9 -0.00029 -0.00467 0.00334
O10 -0.00448 -0.00911 -0.00041
O11 0.00170 0.00313 -0.00296
O12 -0.00173 0.00661 -0.00665
O13 0.00033 -0.00004 -0.00136
O14 0.00004 -0.00444 0.00090
O15 -0.00281 0.00080 0.00377
O16 0.00040 0.00706 -0.00647
O17 0.00007 0.00002 -0.00174
O18 0.00007 -0.00270 0.00058
O19 0.00233 0.00202 -0.00001
O20 -0.00019 -0.00190 0.00101
O21 0.00367 0.00213 0.00699
O22 0.00038 -0.00461 0.00075
O23 -0.00200 0.00170 0.00547
O24 -0.00178 0.00021 -0.00819
O25 0.00411 0.00150 0.00664
O26 0.00058 -0.00089 0.00033
O27 0.00083 0.00535 -0.00097
O28 -0.00376 -0.00452 -0.00530
O29 -0.00074 -0.00338 0.00316
O30 -0.00076 -0.00179 0.00051
O31 0.00017 -0.00592 0.00237
O32 -0.00398 -0.00127 -0.00754
O33 0.01280 0.01308 -0.00761
O34 0.00045 -0.00271 0.00193
O35 0.00042 -0.00721 0.00220
O36 0.00442 -0.00336 -0.00630
Si1 -0.01046 -0.01055 -0.00753
Si2 0.00409 -0.00972 0.00086
Si3 -0.00281 0.00022 0.00312
Si4 0.00036 0.00195 0.02850
Si5 0.01840 0.01203 0.01180
Si6 0.00211 0.00229 0.00042
Si7 0.00062 0.00197 -0.02100
Si8 0.00416 0.00022 -0.00995
Si9 -0.00018 0.00687 -0.00337
Si10 0.00318 0.00840 -0.00158
Si11 0.00072 0.00461 -0.00063
Si12 -0.00196 0.00566 -0.00304
Sr1 -0.01214 0.01626 0.00068
Sr2 -0.00069 0.00108 0.00129
Sr3 0.01059 0.01067 -0.00082
Sr4 -0.01051 0.01927 -0.00248
Cd1 0.02251 -0.09834 0.06131
Cd2 0.00162 -0.00290 0.00113
Pb1 -0.00739 -0.00155 0.00792
Pb2 0.00146 -0.00183 -0.01224
Pb3 0.00221 0.00383 -0.00200
Pb4 -0.00431 -0.00639 -0.00040
Pb5 0.00044 -0.00093 0.00012
Pb6 -0.00183 0.00251 -0.00417

Cd1 moved by 0.00264 -0.01477 0.00001; energy -130441.210466
O1 0.00291 -0.00331 -0.00662
O2 0.00528 0.00070 0.00260
O3 0.01207 -0.01560 0.00566
O4 -0.00044 0.00267 0.00142
O5 -0.00970 -0.01369 0.01024
O6 0.00054 0.00129 0.00019
O7 0.02183 -0.02010 0.01359
O8 -0.00378 -0.00081 0.00237
O9 0.00152 0.00434 -0.00461
O10 0.00351 0.00772 0.00095
O11 -0.00209 -0.00538 0.00180
O12 0.00042 -0.00541 0.00662
O13 -0.00054 0.00159 0.00166
O14 -0.00090 0.00447 -0.00065
O15 0.00254 -0.00200 -0.00399
O16 0.00039 -0.00639 0.00668
O17 -0.00021 0.00047 0.00106
O18 0.00137 0.00412 -0.00034
O19 -0.00241 -0.00257 -0.00193
O20 -0.00097 0.00185 0.00152
O21 -0.00314 -0.00295 -0.00849
O22 -0.00058 0.00397 -0.00093
O23 0.00192 -0.00130 -0.00583
O24 0.00104 0.00055 0.00923
O25 -0.00266 -0.00207 -0.00648
O26 -0.00056 0.00151 -0.00011
O27 -0.00009 -0.00598 0.00079
O28 0.00357 0.00441 0.00663
O29 -0.00013 0.00131 -0.00107
O30 0.00015 0.00074 0.00021
O31 0.00044 0.00602 -0.00013
O32 0.00298 0.00154 0.00837
O33 -0.01260 -0.01425 0.00709
O34 -0.00031 0.00244 -0.00190
O35 0.00057 0.00781 -0.00201
O36 -0.00268 0.00586 0.00463
Si1 0.01125 0.01381 0.00571
Si2 -0.00160 0.01118 0.00215
Si3 0.00036 -0.00075 -0.00001
Si4 0.00050 -0.00189 -0.02783
Si5 -0.01888 -0.01433 -0.01346
Si6 -0.00121 -0.00437 -0.00274
Si7 0.00153 0.00042 0.02249
Si8 -0.00390 -0.00078 0.01428
Si9 -0.00130 -0.00621 0.00475
Si10 -0.00080 -0.00454 0.00042
Si11 -0.00020 -0.00638 -0.00093
Si12 0.00034 -0.00588 -0.00169
Sr1 0.01208 -0.01637 -0.00029
Sr2 0.00108 -0.00080 -0.00117
Sr3 -0.01100 -0.01089 -0.00027
Sr4 0.01158 -0.01942 0.00293
Cd1 -0.02442 0.09908 -0.06097
Cd2 -0.00041 0.00151 -0.00066
Pb1 0.00744 0.00134 -0.01000
Pb2 -0.00333 0.00366 0.01282
Pb3 -0.00134 -0.00554 0.00102
Pb4 0.00487 0.00633 0.00205
Pb5 -0.00144 -0.00026 -0.00102
Pb6 -0.00037 -0.00244 0.00425

Cd1 moved by -0.00004 -0.00464 0.01427; energy -130441.209961
O1 0.00188 0.00170 -0.01179
O2 -0.00320 -0.00172 0.00093
O3 0.01527 -0.01230 0.01443
O4 -0.00004 0.00164 0.00191
O5 -0.02917 -0.02082 0.02984
O6 -0.00032 -0.00011 -0.00191
O7 0.02078 -0.01492 0.02142
O8 -0.00078 -0.00209 0.00176
O9 0.00078 0.00667 -0.00552
O10 -0.00183 -0.00196 -0.00017
O11 0.00377 -0.00800 -0.00102
O12 -0.00077 -0.00517 0.00641
O13 0.00003 -0.00126 -0.00241
O14 -0.00016 0.00157 0.00147
O15 0.00587 -0.00095 -0.01058
O16 -0.00014 -0.00398 -0.00486
O17 0.00065 -0.00087 -0.00360
O18 0.00048 0.00109 -0.00029
O19 0.00068 -0.00142 -0.00155
O20 -0.00136 0.00076 0.00001
O21 -0.00599 -0.00160 -0.01069
O22 0.00042 -0.00001 -0.00261
O23 0.00615 0.00028 -0.00900
O24 -0.00021 -0.00397 0.00546
O25 -0.00459 -0.00183 -0.00966
O26 0.00084 0.00178 -0.00235
O27 -0.00233 -0.00633 -0.00019
O28 -0.00182 -0.00178 -0.00107
O29 -0.00028 0.00570 -0.00305
O30 -0.00109 -0.00016 -0.00357
O31 0.00047 0.00270 0.00233
O32 -0.00147 -0.00136 -0.00289
O33 -0.02221 -0.01431 0.02023
O34 -0.00017 0.00332 0.00010
O35 0.00068 0.00463 0.00307
O36 0.00198 -0.00048 -0.00258
Si1 0.01581 0.01048 0.01016
Si2 -0.01767 0.00897 0.01359
Si3 -0.00196 0.00437 0.00420
Si4 0.00103 0.00972 0.00748
Si5 0.00483 0.00464 0.00232
Si6 0.00120 -0.00011 0.00058
Si7 0.01318 -0.00937 0.03058
Si8 -0.01393 -0.01167 0.02773
Si9 -0.00101 -0.00687 0.00141
Si10 0.00181 -0.00066 0.00342
Si11 0.00169 -0.00010 0.00042
Si12 -0.00109 -0.00005 -0.00081
Sr1 0.00157 -0.00614 -0.01094
Sr2 -0.00026 0.00157 0.00624
Sr3 -0.00157 -0.00600 -0.01095
Sr4 0.00275 -0.00759 -0.00985
Cd1 0.01268 0.09303 -0.14868
Cd2 0.00108 0.00068 0.00530
Pb1 -0.00323 0.00518 0.00389
Pb2 0.00132 -0.00682 0.02659
Pb3 -0.00181 -0.00771 0.00080
Pb4 0.00184 0.00395 0.00059
Pb5 0.00022 0.00154 0.00674
Pb6 -0.00124 -0.00545 0.01120

Cd1 moved by 0.00004 0.00464 -0.01427; energy -130441.209972
O1 -0.00066 -0.00230 0.00953
O2 0.00069 0.00203 0.00039
O3 -0.01295 0.01079 -0.01562
O4 -0.00019 -0.00045 -0.00213
O5 0.02776 0.01865 -0.02901
O6 -0.00030 0.00099 0.00291
O7 -0.02219 0.01513 -0.02253
O8 -0.00054 0.00277 -0.00089
O9 0.00046 -0.00708 0.00422
O10 0.00081 0.00049 0.00066
O11 -0.00414 0.00564 -0.00013
O12 -0.00057 0.00524 -0.00715
O13 -0.00024 0.00280 0.00268
O14 -0.00066 -0.00153 -0.00119
O15 -0.00610 -0.00027 0.01032
O16 0.00092 0.00451 0.00511
O17 -0.00078 0.00134 0.00292
O18 0.00096 0.00031 0.00051
O19 -0.00073 0.00087 -0.00039
O20 0.00019 -0.00078 0.00253
O21 0.00657 0.00078 0.00921
O22 -0.00061 -0.00065 0.00240
O23 -0.00630 0.00014 0.00867
O24 -0.00057 0.00556 -0.00391
O25 0.00601 0.00122 0.00981
O26 -0.00083 -0.00112 0.00260
O27 0.00306 0.00563 0.00001
O28 0.00166 0.00169 0.00247
O29 -0.00059 -0.00788 0.00514
O30 0.00048 -0.00091 0.00426
O31 0.00012 -0.00258 -0.00002
O32 0.00043 0.00162 0.00362
O33 0.02381 0.01410 -0.02130
O34 0.00028 -0.00363 -0.00009
O35 0.00033 -0.00403 -0.00298
O36 -0.00027 0.00301 0.00097
Si1 -0.01488 -0.00720 -0.01193
Si2 0.01988 -0.00746 -0.01044
Si3 -0.00049 -0.00485 -0.00109
Si4 -0.00017 -0.00955 -0.00717
Si5 -0.00508 -0.00680 -0.00374
Si6 -0.00029 -0.00197 -0.00287
Si7 -0.01143 0.01205 -0.02933
Si8 0.01460 0.01142 -0.02371
Si9 -0.00050 0.00765 0.00010
Si10 0.00061 0.00458 -0.00454
Si11 -0.00117 -0.00171 -0.00202
Si12 -0.00050 -0.00023 -0.00398
Sr1 -0.00138 0.00582 0.01137
Sr2 0.00064 -0.00124 -0.00610
Sr3 0.00097 0.00570 0.00992
Sr4 -0.00191 0.00767 0.01018
Cd1 -0.01366 -0.09160 0.14751
Cd2 0.00013 -0.00211 -0.00483
Pb1 0.00322 -0.00549 -0.00587
Pb2 -0.00312 0.00846 -0.02557
Pb3 0.00268 0.00596 -0.00180
Pb4 -0.00126 -0.00402 0.00107
Pb5 -0.00121 -0.00268 -0.00761
Pb6 -0.00097 0.00552 -0.01112

Cd2 moved by 0.01500 0.00000 0.00000; energy -130441.210225
O1 -0.00204 -0.00335 -0.00382
O2 0.00923 0.00024 0.00131
O3 -0.00139 -0.00073 -0.00166
O4 0.00185 0.00133 -0.00021
O5 0.00163 -0.00050 -0.00082
O6 0.01769 -0.00326 0.00907
O7 0.00174 -0.00052 0.00012
O8 -0.00601 0.00249 0.00512
O9 0.00118 0.00006 -0.00076
O10 0.00335 0.00502 -0.00387
O11 0.00070 -0.00091 -0.00112
O12 -0.00246 0.00006 -0.00022
O13 0.02880 0.01473 -0.01499
O14 -0.00243 -0.00023 -0.00662
O15 0.00209 0.00061 -0.00071
O16 -0.00228 -0.00123 -0.00029
O17 0.00694 0.00055 -0.00082
O18 0.00328 -0.00357 0.00532
O19 0.00096 -0.00006 -0.00144
O20 -0.01279 -0.00042 0.00134
O21 0.00862 -0.00305 -0.00230
O22 -0.00403 0.00057 -0.00016
O23 -0.00335 0.00006 0.00165
O24 -0.00412 -0.00100 -0.00541
O25 -0.00114 -0.00191 -0.00367
O26 0.02858 0.01280 -0.02030
O27 0.00082 -0.00007 -0.00033
O28 -0.00674 -0.00426 -0.00232
O29 -0.00204 -0.00198 0.00161
O30 0.00273 0.00206 0.00271
O31 -0.00250 0.00012 0.00835
O32 0.02684 -0.01875 0.01650
O33 -0.00169 -0.00101 -0.00019
O34 0.00117 0.00035 0.00049
O35 -0.00048 0.00043 0.00008
O36 -0.00621 0.00587 0.00305
Si1 0.00101 0.00123 0.00175
Si2 -0.00022 0.00072 0.00198
Si3 -0.00363 -0.00088 0.00287
Si4 0.00906 -0.00046 -0.00028
Si5 -0.00776 -0.00473 0.02478
Si6 -0.00302 0.00122 -0.02643
Si7 -0.00387 0.00619 0.00384
Si8 0.00598 0.00125 0.00237
Si9 0.00092 0.00017 0.00097
Si10 -0.00506 0.00117 -0.00289
Si11 0.02108 0.00291 0.01166
Si12 0.02166 -0.00206 -0.01624
Sr1 -0.00019 -0.00143 -0.00055
Sr2 0.00139 -0.01124 -0.00250
Sr3 0.00010 0.00088 -0.00015
Sr4 0.00334 -0.00002 0.00027
Cd1 -0.00087 0.00171 0.00087
Cd2 -0.13558 -0.00112 0.01219
Pb1 0.02219 0.00035 0.00086
Pb2 0.00163 0.00617 -0.00095
Pb3 -0.01685 -0.00095 -0.00075
Pb4 -0.00048 -0.00254 -0.00210
Pb5 0.00289 0.01447 0.00520
Pb6 -0.00018 -0.01355 -0.00145

Cd2 moved by -0.01500 0.00000 0.00000; energy -130441.210205
O1 0.00331 0.00275 0.00148
O2 -0.01173 0.00005 0.00002
O3 0.00207 0.00002 -0.00051
O4 -0.00209 -0.00012 -0.00005
O5 -0.00031 -0.00026 -0.00041
O6 -0.01940 0.00483 -0.00941
O7 -0.00113 -0.00039 -0.00002
O8 0.00466 -0.00179 -0.00425
O9 0.00007 -0.00040 -0.00051
O10 -0.00437 -0.00646 0.00438
O11 -0.00107 -0.00143 -0.00005
O12 0.00112 -0.00005 -0.00058
O13 -0.03080 -0.01483 0.01706
O14 0.00159 0.00024 0.00691
O15 -0.00234 -0.00184 0.00043
O16 0.00306 0.00186 0.00055
O17 -0.00708 -0.00015 0.00008
O18 -0.00183 0.00498 -0.00509
O19 -0.00101 -0.00051 -0.00050
O20 0.01164 0.00037 0.00124
O21 -0.00804 0.00226 0.00085
O22 0.00384 -0.00119 -0.00004
O23 0.00324 0.00033 -0.00196
O24 0.00335 0.00272 0.00703
O25 0.00257 0.00132 0.00382
O26 -0.02747 -0.01118 0.01871
O27 -0.00011 -0.00061 0.00011
O28 0.00659 0.00422 0.00372
O29 0.00120 -0.00018 0.00050
O30 -0.00335 -0.00314 -0.00201
O31 0.00311 -0.00005 -0.00606
O32 -0.02647 0.01751 -0.01400
O33 0.00145 -0.00012 -0.00010
O34 -0.00106 -0.00066 -0.00047
O35 0.00149 0.00020 0.00004
O36 0.00792 -0.00332 -0.00464
Si1 -0.00016 0.00211 -0.00352
Si2 0.00252 0.00089 0.00113
Si3 0.00119 0.00040 0.00038
Si4 -0.00820 0.00043 0.00072
Si5 0.00740 0.00251 -0.02630
Si6 0.00393 -0.00335 0.02413
Si7 0.00586 -0.00378 -0.00246
Si8 -0.00574 -0.00169 0.00179
Si9 -0.00244 0.00054 0.00052
Si10 0.00747 0.00273 0.00174
Si11 -0.02062 -0.00462 -0.01342
Si12 -0.02324 0.00193 0.01125
Sr1 0.00033 0.00116 0.00095
Sr2 -0.00105 0.01149 0.00263
Sr3 -0.00064 -0.00113 -0.00091
Sr4 -0.00247 0.00006 0.00012
Cd1 -0.00134 -0.00044 -0.00083
Cd2 0.13713 0.00126 -0.01184
Pb1 -0.02218 -0.00067 -0.00280
Pb2 -0.00346 -0.00440 0.00157
Pb3 0.01777 -0.00083 -0.00019
Pb4 0.00114 0.00248 0.00370
Pb5 -0.00382 -0.01571 -0.00612
Pb6 -0.00194 0.01369 0.00155

Cd2 moved by -0.00264 0.01477 -0.00001; energy -130441.210466
O1 -0.00582 -0.00072 -0.00322
O2 -0.00373 0.00301 0.00645
O3 -0.00015 -0.00079 -0.00007
O4 -0.00016 0.00588 -0.00511
O5 0.00097 -0.00135 -0.00003
O6 -0.01227 0.01075 -0.00947
O7 -0.00304 -0.00164 -0.00762
O8 -0.00197 0.00231 0.00589
O9 -0.00359 -0.00862 -0.00166
O10 -0.00173 -0.00584 0.00404
O11 0.00284 -0.00505 -0.00492
O12 -0.00052 -0.00033 -0.00184
O13 0.01243 0.01297 -0.00867
O14 0.00207 0.00183 0.00506
O15 -0.00096 -0.00581 0.00148
O16 0.00040 -0.00187 -0.00185
O17 -0.00379 -0.00226 -0.00907
O18 0.00080 -0.00223 0.00222
O19 0.00032 -0.00175 -0.00105
O20 0.00144 0.00207 0.00194
O21 0.00144 0.00673 0.00002
O22 -0.00002 -0.00312 0.00208
O23 0.00276 0.00205 -0.00233
O24 0.00260 0.00370 0.00849
O25 0.00353 -0.00675 0.00254
O26 0.01045 0.01252 -0.01135
O27 -0.00251 -0.00436 -0.00489
O28 0.00036 0.00470 -0.00018
O29 -0.00112 -0.00495 0.00187
O30 -0.00038 -0.00890 0.00036
O31 -0.00184 0.00148 0.00432
O32 -0.02267 0.02166 -0.01426
O33 0.00053 -0.00138 -0.00149
O34 0.00044 -0.00397 0.00054
O35 0.00019 -0.00124 0.00060
O36 0.00246 0.00500 -0.00323
Si1 0.00116 0.00608 -0.00177
Si2 0.00020 0.00576 0.00030
Si3 -0.00176 0.00095 0.02485
Si4 -0.00100 0.00046 0.00192
Si5 -0.00035 0.00087 -0.02358
Si6 0.00406 0.00008 -0.01376
Si7 0.01924 0.01395 0.01418
Si8 0.00134 0.00348 0.00376
Si9 0.00152 0.00737 -0.00064
Si10 0.00184 0.00850 -0.00269
Si11 -0.00822 -0.01126 -0.00534
Si12 0.00131 -0.00922 -0.00207
Sr1 -0.00068 0.00094 0.00113
Sr2 -0.00976 0.01571 0.00161
Sr3 0.00033 -0.00012 -0.00038
Sr4 -0.00012 0.00127 -0.00294
Cd1 -0.00013 -0.00158 0.00065
Cd2 0.02327 -0.09943 0.06082
Pb1 -0.00548 -0.00670 -0.00235
Pb2 0.00052 0.00526 -0.00101
Pb3 0.00262 -0.00305 -0.01181
Pb4 -0.00678 -0.00208 0.00909
Pb5 0.01269 0.01545 -0.00006
Pb6 -0.01552 0.02363 -0.00547

Cd2 moved by 0.00264 -0.01477 0.00001; energy -130441.210489
O1 0.00701 0.00018 0.00090
O2 0.00126 -0.00271 -0.00509
O3 0.00085 0.00011 -0.00207
O4 -0.00008 -0.00475 0.00492
O5 0.00033 0.00062 -0.00119
O6 0.01097 -0.00981 0.00978
O7 0.00360 0.00072 0.00763
O8 0.00063 -0.00160 -0.00494
O9 0.00477 0.00821 0.00035
O10 0.00070 0.00435 -0.00354
O11 -0.00325 0.00274 0.00381
O12 -0.00082 0.00030 0.00101
O13 -0.01319 -0.01150 0.00930
O14 -0.00291 -0.00182 -0.00482
O15 0.00069 0.00458 -0.00172
O16 0.00038 0.00248 0.00212
O17 0.00367 0.00206 0.00798
O18 0.00067 0.00357 -0.00198
O19 -0.00037 0.00121 -0.00088
O20 -0.00257 -0.00212 0.00059
O21 -0.00091 -0.00614 -0.00040
O22 -0.00017 0.00241 -0.00230
O23 -0.00283 -0.00160 0.00201
O24 -0.00339 -0.00197 -0.00683
O25 -0.00202 0.00612 -0.00234
O26 -0.01024 -0.01208 0.01138
O27 0.00327 0.00371 0.00473
O28 -0.00053 -0.00485 0.00153
O29 0.00029 0.00280 0.00023
O30 -0.00021 0.00784 0.00027
O31 0.00247 -0.00142 -0.00210
O32 0.02320 -0.02210 0.01639
O33 -0.00075 0.00025 0.00121
O34 -0.00031 0.00365 -0.00054
O35 0.00081 0.00184 -0.00050
O36 -0.00072 -0.00256 0.00160
Si1 -0.00032 -0.00280 -0.00005
Si2 0.00213 -0.00421 0.00277
Si3 -0.00068 -0.00142 -0.02193
Si4 0.00185 -0.00038 -0.00145
Si5 0.00007 -0.00299 0.02203
Si6 -0.00319 -0.00208 0.01128
Si7 -0.01694 -0.01140 -0.01259
Si8 -0.00112 -0.00394 0.00039
Si9 -0.00301 -0.00660 0.00215
Si10 0.00055 -0.00453 0.00166
Si11 0.00880 0.00954 0.00383
Si12 -0.00310 0.00910 -0.00260
Sr1 0.00084 -0.00116 -0.00071
Sr2 0.01035 -0.01552 -0.00146
Sr3 -0.00089 -0.00009 -0.00067
Sr4 0.00099 -0.00124 0.00333
Cd1 -0.00206 0.00284 -0.00062
Cd2 -0.02244 0.09809 -0.06191
Pb1 0.00549 0.00644 0.00030
Pb2 -0.00233 -0.00354 0.00162
Pb3 -0.00168 0.00124 0.01089
Pb4 0.00733 0.00196 -0.00743
Pb5 -0.01392 -0.01664 -0.00075
Pb6 0.01308 -0.02334 0.00545

Cd2 moved by -0.00004 -0.00464 0.01427; energy -130441.209969
O1 -0.00141 -0.00213 -0.00073
O2 0.00059 0.00237 -0.00955
O3 0.00059 -0.00030 -0.00322
O4 -0.00040 -0.00393 -0.00406
O5 0.00138 0.00124 -0.00290
O6 0.01387 -0.00570 0.01852
O7 -0.00050 -0.00200 -0.00304
O8 0.00356 -0.00029 -0.00635
O9 -0.00058 -0.00144 -0.00098
O10 0.00002 0.00641 -0.00422
O11 0.00073 -0.00283 -0.00192
O12 -0.00053 -0.00166 -0.00334
O13 -0.02250 -0.01143 0.02336
O14 -0.00458 -0.00171 -0.00756
O15 -0.00045 0.00129 0.00097
O16 0.00107 0.00129 0.00244
O17 -0.00183 -0.00692 0.00611
O18 0.00067 0.00717 -0.00347
O19 -0.00103 0.00049 -0.00199
O20 0.00042 -0.00109 0.00092
O21 0.00127 -0.00326 0.00540
O22 -0.00136 0.00302 0.00029
O23 -0.00128 -0.00295 0.00209
O24 -0.00534 -0.00053 -0.00783
O25 0.00121 0.00233 0.00272
O26 -0.02853 -0.01783 0.03091
O27 -0.00105 -0.00244 -0.00122
O28 -0.00222 -0.00649 0.00089
O29 -0.00088 -0.00094 0.00091
O30 0.00048 0.00544 0.00475
O31 0.00519 -0.00132 -0.00840
O32 0.02250 -0.01803 0.02419
O33 0.00024 -0.00161 -0.00166
O34 0.00026 0.00001 -0.00201
O35 0.00038 0.00078 -0.00337
O36 0.00497 -0.00612 -0.00118
Si1 0.00168 0.00271 -0.00096
Si2 0.00117 0.00073 0.00278
Si3 -0.00079 0.00874 0.00622
Si4 -0.00063 0.00523 0.00221
Si5 0.01138 -0.01338 0.02886
Si6 -0.01277 -0.01239 0.02150
Si7 0.00551 0.00691 0.00364
Si8 0.00156 0.00046 0.00279
Si9 -0.00001 -0.00203 0.00380
Si10 0.00079 -0.00482 -0.00167
Si11 0.01360 0.00826 0.00798
Si12 -0.01965 0.00862 0.00862
Sr1 -0.00031 0.00153 0.00639
Sr2 0.00159 -0.00573 -0.01020
Sr3 0.00017 0.00139 0.00512
Sr4 0.00050 -0.00330 0.00805
Cd1 -0.00083 0.00225 0.00515
Cd2 0.01210 0.09178 -0.14822
Pb1 0.00329 0.00359 -0.00180
Pb2 -0.00342 -0.00642 0.00135
Pb3 0.00271 -0.00874 0.02528
Pb4 -0.00307 0.00557 0.00509
Pb5 -0.00111 -0.00993 -0.01510
Pb6 0.00164 -0.00988 -0.01231

Cd2 moved by 0.00004 0.00464 -0.01427; energy -130441.209948
O1 0.00268 0.00157 -0.00156
O2 -0.00306 -0.00202 0.01083
O3 0.00009 -0.00041 0.00105
O4 0.00017 0.00519 0.00384
O5 -0.00009 -0.00202 0.00165
O6 -0.01620 0.00728 -0.01866
O7 0.00109 0.00108 0.00315
O8 -0.00485 0.00098 0.00728
O9 0.00181 0.00109 -0.00029
O10 -0.00106 -0.00782 0.00476
O11 -0.00111 0.00050 0.00075
O12 -0.00081 0.00166 0.00252
O13 0.02054 0.01196 -0.02225
O14 0.00378 0.00174 0.00781
O15 0.00021 -0.00253 -0.00128
O16 -0.00029 -0.00068 -0.00219
O17 0.00169 0.00733 -0.00690
O18 0.00080 -0.00574 0.00373
O19 0.00100 -0.00107 0.00004
O20 -0.00158 0.00104 0.00162
O21 -0.00076 0.00259 -0.00682
O22 0.00117 -0.00368 -0.00048
O23 0.00117 0.00338 -0.00237
O24 0.00451 0.00224 0.00949
O25 0.00022 -0.00294 -0.00260
O26 0.03137 0.01982 -0.03292
O27 0.00178 0.00178 0.00100
O28 0.00206 0.00643 0.00046
O29 0.00005 -0.00120 0.00121
O30 -0.00109 -0.00649 -0.00403
O31 -0.00462 0.00140 0.01066
O32 -0.02150 0.01700 -0.02221
O33 -0.00047 0.00048 0.00141
O34 -0.00015 -0.00032 0.00204
O35 0.00063 -0.00016 0.00350
O36 -0.00326 0.00867 -0.00047
Si1 -0.00085 0.00063 -0.00078
Si2 0.00114 0.00089 0.00035
Si3 -0.00167 -0.00935 -0.00298
Si4 0.00148 -0.00520 -0.00175
Si5 -0.01127 0.01095 -0.03019
Si6 0.01325 0.01009 -0.02372
Si7 -0.00340 -0.00448 -0.00230
Si8 -0.00136 -0.00092 0.00133
Si9 -0.00150 0.00274 -0.00234
Si10 0.00162 0.00869 0.00051
Si11 -0.01318 -0.01002 -0.00957
Si12 0.01814 -0.00880 -0.01344
Sr1 0.00047 -0.00180 -0.00599
Sr2 -0.00122 0.00610 0.01032
Sr3 -0.00074 -0.00165 -0.00618
Sr4 0.00037 0.00334 -0.00766
Cd1 -0.00136 -0.00096 -0.00512
Cd2 -0.01230 -0.09297 0.15029
Pb1 -0.00330 -0.00385 -0.00026
Pb2 0.00162 0.00820 -0.00071
Pb3 -0.00182 0.00713 -0.02668
Pb4 0.00366 -0.00559 -0.00351
Pb5 0.00015 0.00884 0.01419
Pb6 -0.00382 0.00990 0.01247

Pb1 moved by 0.01500 0.00000 0.00000; energy -130441.210629
O1 0.00430 0.00646 0.00089
O2 -0.02755 0.00007 0.00199
O3 0.00351 -0.00022 0.00005
O4 -0.00081 0.00017 -0.00036
O5 -0.00132 0.00002 0.00139
O6 -0.00200 -0.00100 0.00406
O7 -0.00501 0.00086 0.00129
O8 0.00536 0.00013 0.00139
O9 0.00035 0.00218 -0.00031
O10 -0.00924 -0.01218 0.00386
O11 -0.00106 -0.00143 -0.00072
O12 0.00063 0.00037 -0.00029
O13 -0.02130 0.00808 0.00811
O14 0.00017 -0.00026 0.00038
O15 -0.00224 -0.00254 0.00013
O16 0.00290 0.00034 0.00034
O17 -0.00358 -0.00046 -0.00066
O18 -0.00769 0.00982 -0.00199
O19 -0.00125 -0.00080 -0.00206
O20 0.00361 0.00030 0.00126
O21 -0.00637 0.00029 -0.00065
O22 0.01101 -0.00370 0.00144
O23 0.00653 -0.00503 -0.00076
O24 0.00373 0.00077 0.01324
O25 0.00126 0.00188 0.00277
O26 -0.00165 0.00251 -0.00476
O27 0.00018 -0.00070 -0.00024
O28 0.00218 0.00081 0.00310
O29 0.00426 -0.00151 0.00072
O30 -0.00507 -0.00208 -0.00017
O31 0.00132 0.00051 0.00040
O32 -0.01262 -0.00187 -0.00210
O33 0.00562 0.00033 -0.00128
O34 -0.00206 -0.00456 0.00007
O35 0.00296 0.00059 0.00051
O36 0.00317 0.00061 -0.00425
Si1 -0.00125 0.00213 -0.00191
Si2 0.00423 0.00065 0.00168
Si3 -0.00007 0.00037 0.00198
Si4 -0.00507 0.00047 0.00013
Si5 0.05341 0.01891 -0.03411
Si6 0.05516 -0.01957 0.01914
Si7 0.01226 -0.00396 -0.00107
Si8 -0.02191 -0.00265 0.00338
Si9 -0.00417 -0.00040 -0.00072
Si10 0.01378 0.00495 -0.00084
Si11 -0.00258 0.00059 -0.00480
Si12 -0.00400 -0.00246 0.00237
Sr1 0.00069 0.00125 -0.00009
Sr2 0.00289 0.01409 0.00853
Sr3 -0.00135 -0.00134 0.00027
Sr4 -0.01343 -0.00043 0.00186
Cd1 -0.00206 -0.00706 -0.00588
Cd2 0.02276 -0.00224 0.00314
Pb1 -0.08097 -0.00456 -0.01269
Pb2 -0.00256 -0.00041 0.00008
Pb3 0.00495 -0.00065 -0.00030
Pb4 0.01169 0.01396 0.00596
Pb5 0.00213 -0.01422 -0.00981
Pb6 0.00328 0.00383 -0.00308

Pb1 moved by -0.01500 0.00000 0.00000; energy -130441.210626
O1 -0.00326 -0.00696 -0.00318
O2 0.02512 0.00023 -0.00081
O3 -0.00282 -0.00048 -0.00221
O4 0.00057 0.00103 0.00014
O5 0.00262 -0.00078 -0.00263
O6 0.00144 0.00184 -0.00301
O7 0.00556 -0.00180 -0.00124
O8 -0.00557 0.00033 0.00042
O9 0.00077 -0.00269 -0.00096
O10 0.00824 0.01085 -0.00344
O11 0.00065 -0.00089 -0.00042
O12 -0.00197 -0.00039 -0.00054
O13 0.02142 -0.00647 -0.00777
O14 -0.00096 0.00030 -0.00011
O15 0.00199 0.00133 -0.00042
O16 -0.00210 0.00024 -0.00009
O17 0.00347 0.00098 0.00003
O18 0.00914 -0.00832 0.00214
O19 0.00121 0.00024 0.00012
O20 -0.00476 -0.00031 0.00116
O21 0.00690 -0.00119 -0.00084
O22 -0.01126 0.00293 -0.00158
O23 -0.00646 0.00571 0.00051
O24 -0.00526 0.00079 -0.01125
O25 0.00019 -0.00245 -0.00259
O26 0.00159 -0.00190 0.00507
O27 0.00058 0.00004 0.00007
O28 -0.00230 -0.00091 -0.00176
O29 -0.00507 -0.00070 0.00140
O30 0.00447 0.00106 0.00089
O31 -0.00077 -0.00041 0.00189
O32 0.01041 0.00185 0.00281
O33 -0.00585 -0.00144 0.00106
O34 0.00219 0.00427 -0.00005
O35 -0.00196 -0.00001 -0.00030
O36 -0.00149 0.00189 0.00259
Si1 0.00208 0.00118 0.00011
Si2 -0.00190 0.00093 0.00144
Si3 -0.00237 -0.00087 0.00107
Si4 0.00592 -0.00040 0.00038
Si5 -0.05440 -0.02146 0.03365
Si6 -0.05377 0.01717 -0.02056
Si7 -0.01000 0.00656 0.00252
Si8 0.02225 0.00202 0.00071
Si9 0.00266 0.00139 0.00202
Si10 -0.01139 -0.00114 -0.00032
Si11 0.00292 -0.00240 0.00325
Si12 0.00258 0.00220 -0.00712
Sr1 -0.00051 -0.00151 0.00051
Sr2 -0.00234 -0.01393 -0.00847
Sr3 0.00076 0.00109 -0.00133
Sr4 0.01430 0.00048 -0.00157
Cd1 -0.00011 0.00835 0.00592
Cd2 -0.02160 0.00097 -0.00289
Pb1 0.08161 0.00535 0.00808
Pb2 0.00076 0.00219 0.00055
Pb3 -0.00407 -0.00110 -0.00071
Pb4 -0.01116 -0.01394 -0.00429
Pb5 -0.00329 0.01284 0.00881
Pb6 -0.00555 -0.00376 0.00317

Pb1 moved by -0.00264 0.01477 -0.00001; energy -130441.210475
O1 0.01173 -0.01240 -0.00570
O2 0.00272 0.00212 0.00300
O3 -0.00048 0.00054 -0.00186
O4 -0.00022 0.00155 -0.00100
O5 0.00093 -0.00047 -0.00082
O6 -0.00190 0.00253 0.00173
O7 0.00277 -0.00424 -0.00231
O8 -0.00432 0.01605 -0.00245
O9 -0.00270 -0.02122 0.00106
O10 -0.00173 0.00047 0.00155
O11 0.00023 -0.00253 -0.00164
O12 -0.00049 -0.00104 -0.00225
O13 0.00352 0.00737 -0.00337
O14 -0.00042 0.00060 0.00199
O15 -0.00270 -0.00471 0.00091
O16 0.00042 -0.00260 -0.00479
O17 0.00202 0.00211 -0.00492
O18 0.00416 -0.00172 0.00185
O19 0.00034 -0.00024 -0.00159
O20 -0.00088 0.00215 0.00675
O21 0.00251 -0.00079 -0.00014
O22 0.00057 0.02396 0.00147
O23 -0.01065 -0.01092 -0.00262
O24 0.00110 0.01646 0.00013
O25 0.00224 -0.00505 -0.00148
O26 0.00209 0.00115 0.00266
O27 0.00004 -0.00141 -0.00151
O28 -0.00039 0.00331 -0.00097
O29 0.00811 -0.02443 0.00273
O30 0.00054 -0.00460 0.00184
O31 0.00017 0.00077 0.00323
O32 0.00185 0.01216 -0.00015
O33 0.00012 -0.00791 -0.00909
O34 -0.00076 -0.00450 0.00035
O35 0.00084 -0.00855 0.01071
O36 0.00077 0.00490 -0.00211
Si1 0.00035 0.00233 0.00065
Si2 0.00073 0.00202 0.00174
Si3 -0.00114 0.00079 0.00630
Si4 0.00098 -0.00217 0.00461
Si5 0.00248 -0.01206 -0.00661
Si6 -0.02121 -0.00332 -0.01241
Si7 -0.01745 0.01785 0.00472
Si8 -0.00275 0.04779 0.01698
Si9 -0.00383 0.05006 -0.02079
Si10 0.00029 0.00829 -0.00181
Si11 0.00417 -0.00662 -0.00463
Si12 -0.00437 -0.00525 -0.00750
Sr1 0.00209 0.00244 -0.00074
Sr2 0.01339 0.00651 0.01004
Sr3 -0.00199 0.00404 -0.00047
Sr4 0.00262 -0.00300 -0.00973
Cd1 -0.00374 -0.00003 0.00594
Cd2 -0.00278 -0.00696 0.00149
Pb1 0.00929 -0.10090 0.01073
Pb2 -0.00104 0.00589 0.00011
Pb3 0.00004 -0.00160 -0.00208
Pb4 0.01145 -0.00231 0.01041
Pb5 -0.01521 0.00825 0.01070
Pb6 0.00548 0.00912 -0.00880

Pb1 moved by 0.00264 -0.01477 0.00001; energy -130441.210461
O1 -0.01041 0.01195 0.00332
O2 -0.00525 -0.00181 -0.00164
O3 0.00117 -0.00121 -0.00026
O4 -0.00002 -0.00037 0.00077
O5 0.00037 -0.00027 -0.00037
O6 0.00129 -0.00162 -0.00074
O7 -0.00214 0.00334 0.00228
O8 0.00323 -0.01541 0.00348
O9 0.00397 0.02084 -0.00236
O10 0.00070 -0.00207 -0.00103
O11 -0.00063 0.00020 0.00049
O12 -0.00085 0.00101 0.00139
O13 -0.00353 -0.00600 0.00360
O14 -0.00039 -0.00059 -0.00172
O15 0.00243 0.00346 -0.00115
O16 0.00036 0.00319 0.00509
O17 -0.00219 -0.00169 0.00424
O18 -0.00273 0.00299 -0.00163
O19 -0.00039 -0.00031 -0.00033
O20 -0.00028 -0.00213 -0.00422
O21 -0.00190 0.00004 -0.00131
O22 -0.00079 -0.02900 -0.00168
O23 0.01047 0.01171 0.00231
O24 -0.00208 -0.01475 0.00172
O25 -0.00078 0.00444 0.00166
O26 -0.00208 -0.00047 -0.00243
O27 0.00069 0.00074 0.00131
O28 0.00024 -0.00344 0.00229
O29 -0.00898 0.02223 -0.00064
O30 -0.00116 0.00348 -0.00118
O31 0.00041 -0.00070 -0.00093
O32 -0.00311 -0.01197 0.00088
O33 -0.00038 0.00675 0.00865
O34 0.00086 0.00417 -0.00034
O35 0.00018 0.00922 -0.01076
O36 0.00097 -0.00242 0.00041
Si1 0.00049 0.00097 -0.00246
Si2 0.00159 -0.00045 0.00134
Si3 -0.00131 -0.00127 -0.00319
Si4 -0.00014 0.00231 -0.00411
Si5 -0.00247 0.01020 0.00497
Si6 0.02209 0.00158 0.01023
Si7 0.01927 -0.01535 -0.00316
Si8 0.00310 -0.04746 -0.01247
Si9 0.00231 -0.04985 0.02245
Si10 0.00214 -0.00426 0.00070
Si11 -0.00368 0.00480 0.00309
Si12 0.00278 0.00495 0.00276
Sr1 -0.00198 -0.00267 0.00119
Sr2 -0.01314 -0.00610 -0.00997
Sr3 0.00146 -0.00424 -0.00053
Sr4 -0.00177 0.00321 0.01002
Cd1 0.00152 0.00115 -0.00589
Cd2 0.00403 0.00543 -0.00095
Pb1 -0.00959 0.10408 -0.01309
Pb2 -0.00078 -0.00412 0.00046
Pb3 0.00085 -0.00015 0.00106
Pb4 -0.01078 0.00206 -0.00869
Pb5 0.01440 -0.00935 -0.01168
Pb6 -0.00761 -0.00900 0.00877

Pb1 moved by -0.00004 -0.00464 0.01427; energy -130441.210515
O1 -0.00562 0.00634 0.00522
O2 -0.00203 0.00191 0.00681
O3 -0.00001 -0.00237 -0.00635
O4 -0.00022 0.00018 -0.00132
O5 0.00169 -0.00043 -0.00411
O6 0.00361 0.00180 -0.00257
O7 -0.00061 -0.00144 0.00287
O8 0.00802 -0.00997 0.03448
O9 0.00087 0.00492 0.00078
O10 0.00330 0.00414 0.00410
O11 -0.00037 -0.00197 -0.00164
O12 -0.00052 -0.00171 -0.00438
O13 0.00186 -0.00291 0.01611
O14 -0.00080 0.00178 -0.00683
O15 0.00081 0.00023 -0.00253
O16 0.00071 -0.00183 0.00045
O17 -0.00080 -0.00094 -0.00022
O18 -0.00347 0.00609 0.00333
O19 -0.00080 -0.00094 -0.00255
O20 -0.00044 0.00046 -0.00722
O21 -0.00052 0.00010 0.00225
O22 0.00034 -0.01316 0.00914
O23 0.00639 0.00983 0.00733
O24 0.00301 -0.00471 0.01796
O25 0.00018 0.00052 -0.00228
O26 -0.00435 0.00183 -0.00394
O27 0.00003 -0.00141 -0.00131
O28 0.00160 -0.00284 -0.00379
O29 -0.00310 0.00507 0.00331
O30 0.00013 0.00096 0.00438
O31 0.00060 0.00203 -0.00603
O32 -0.00790 -0.00547 0.01897
O33 -0.00108 -0.00400 0.00487
O34 0.00050 -0.00042 0.00069
O35 0.00044 0.00651 -0.00056
O36 -0.00011 -0.00121 -0.00644
Si1 0.00198 0.00337 0.00316
Si2 0.00122 0.00191 0.00420
Si3 -0.00092 0.00077 0.00318
Si4 -0.00036 0.00741 0.00689
Si5 -0.03342 -0.01347 -0.02236
Si6 0.03099 -0.01168 -0.01962
Si7 0.00786 -0.00254 -0.00521
Si8 0.00283 -0.01111 -0.01374
Si9 0.00010 -0.01602 0.00002
Si10 0.00133 -0.00257 -0.00620
Si11 -0.00911 -0.00156 0.01182
Si12 0.00822 -0.00168 0.01108
Sr1 -0.00063 -0.00121 0.00352
Sr2 0.00112 0.00541 -0.00276
Sr3 0.00039 -0.00105 0.00257
Sr4 0.00127 -0.01023 0.02616
Cd1 -0.00296 0.00945 0.00602
Cd2 0.00214 0.00032 -0.00133
Pb1 -0.00837 0.04249 -0.08709
Pb2 -0.00078 -0.00125 0.00368
Pb3 0.00064 -0.00205 0.00402
Pb4 0.00125 0.01073 -0.00567
Pb5 -0.00100 0.00313 -0.00369
Pb6 -0.00505 -0.00548 0.00239

Pb1 moved by 0.00004 0.00464 -0.01427; energy -130441.210559
O1 0.00688 -0.00690 -0.00758
O2 -0.00047 -0.00158 -0.00542
O3 0.00070 0.00164 0.00416
O4 -0.00002 0.00104 0.00109
O5 -0.00037 -0.00033 0.00289
O6 -0.00432 -0.00095 0.00355
O7 0.00119 0.00053 -0.00279
O8 -0.00775 0.01034 -0.03177
O9 0.00031 -0.00537 -0.00202
O10 -0.00430 -0.00560 -0.00354
O11 -0.00002 -0.00035 0.00048
O12 -0.00082 0.00172 0.00358
O13 -0.00201 0.00445 -0.01581
O14 -0.00009 -0.00173 0.00714
O15 -0.00106 -0.00147 0.00221
O16 0.00007 0.00246 -0.00024
O17 0.00067 0.00143 -0.00053
O18 0.00490 -0.00469 -0.00306
O19 0.00075 0.00037 0.00060
O20 -0.00072 -0.00047 0.00985
O21 0.00104 -0.00088 -0.00371
O22 -0.00050 0.01224 -0.00938
O23 -0.00652 -0.00949 -0.00774
O24 -0.00474 0.00622 -0.01488
O25 0.00126 -0.00115 0.00237
O26 0.00445 -0.00120 0.00418
O27 0.00070 0.00074 0.00111
O28 -0.00180 0.00283 0.00518
O29 0.00230 -0.00729 -0.00117
O30 -0.00076 -0.00206 -0.00367
O31 0.00005 -0.00193 0.00836
O32 0.00672 0.00573 -0.01819
O33 0.00086 0.00289 -0.00509
O34 -0.00038 0.00009 -0.00066
O35 0.00057 -0.00583 0.00077
O36 0.00187 0.00380 0.00483
Si1 -0.00111 -0.00003 -0.00490
Si2 0.00109 -0.00033 -0.00107
Si3 -0.00153 -0.00129 -0.00001
Si4 0.00122 -0.00751 -0.00647
Si5 0.03290 0.01131 0.02054
Si6 -0.02992 0.00961 0.01713
Si7 -0.00564 0.00501 0.00661
Si8 -0.00266 0.01050 0.01790
Si9 -0.00161 0.01685 0.00120
Si10 0.00108 0.00652 0.00501
Si11 0.00983 -0.00027 -0.01353
Si12 -0.01004 0.00141 -0.01602
Sr1 0.00077 0.00094 -0.00315
Sr2 -0.00067 -0.00502 0.00304
Sr3 -0.00093 0.00078 -0.00366
Sr4 -0.00039 0.01015 -0.02541
Cd1 0.00074 -0.00816 -0.00601
Cd2 -0.00090 -0.00182 0.00194
Pb1 0.00785 -0.04182 0.08197
Pb2 -0.00106 0.00308 -0.00304
Pb3 0.00025 0.00030 -0.00503
Pb4 -0.00067 -0.01082 0.00724
Pb5 -0.00007 -0.00422 0.00294
Pb6 0.00287 0.00560 -0.00227

Pb2 moved by 0.01500 0.00000 0.00000; energy -130441.210596
O1 0.00280 -0.00030 -0.00123
O2 -0.00265 -0.00028 -0.00089
O3 0.00594 -0.00121 0.00975
O4 -0.00207 -0.00449 0.00017
O5 0.00888 0.00007 -0.00494
O6 -0.00427 0.00030 0.00140
O7 -0.00034 0.00031 -0.00272
O8 -0.00166 0.00030 0.00121
O9 0.00243 0.00049 0.00188
O10 -0.00071 -0.00086 -0.00002
O11 -0.00851 0.00845 -0.00297
O12 0.00225 0.00093 -0.00056
O13 -0.00184 -0.00290 -0.00255
O14 -0.00509 0.00093 0.00104
O15 -0.02016 0.00135 0.00474
O16 0.01157 -0.00350 -0.00100
O17 -0.00491 -0.00060 0.00103
O18 -0.00011 0.00089 -0.00039
O19 -0.02629 -0.00055 -0.00100
O20 0.00205 0.00508 0.00247
O21 -0.00393 0.00018 -0.00222
O22 0.00264 0.00026 -0.00007
O23 -0.00305 -0.00027 0.00133
O24 0.00228 0.00067 0.00097
O25 -0.00979 -0.00244 -0.00747
O26 0.00466 -0.00183 -0.00105
O27 -0.00843 -0.01158 0.00329
O28 0.00092 0.00226 0.00143
O29 0.00099 -0.00138 -0.00050
O30 -0.00284 -0.00048 0.00007
O31 0.00515 0.00073 0.00079
O32 -0.00037 0.00102 0.00166
O33 -0.00048 -0.00162 0.00224
O34 -0.00066 -0.00027 -0.00039
O35 0.00171 0.00157 0.00058
O36 0.00380 0.00159 -0.00093
Si1 0.05485 0.02209 -0.03204
Si2 0.05512 -0.01836 0.02888
Si3 0.01134 0.00190 -0.00044
Si4 -0.00369 -0.00253 0.00016
Si5 -0.00112 -0.00091 -0.00061
Si6 0.00287 -0.00139 0.00110
Si7 0.00008 0.00411 -0.00006
Si8 -0.00046 -0.00261 0.00291
Si9 -0.00516 -0.00048 0.00021
Si10 0.00238 0.00202 0.00027
Si11 0.00833 -0.00448 -0.00203
Si12 -0.01542 -0.00291 -0.00187
Sr1 -0.00088 -0.00179 0.00131
Sr2 0.00242 -0.01116 -0.00801
Sr3 0.00003 0.00137 -0.00059
Sr4 -0.00027 -0.00746 -0.00594
Cd1 -0.01787 0.00006 0.00217
Cd2 0.00319 0.00120 -0.00180
Pb1 -0.00168 -0.00056 -0.00101
Pb2 -0.08463 0.00132 -0.00223
Pb3 0.00941 0.01333 0.00244
Pb4 0.00380 0.00050 0.00117
Pb5 0.00309 0.01482 0.00973
Pb6 0.02441 -0.00087 0.00114

Pb2 moved by -0.01500 0.00000 0.00000; energy -130441.210626
O1 -0.00155 -0.00028 -0.00102
O2 0.00015 0.00059 0.00222
O3 -0.00451 0.00068 -0.01228
O4 0.00182 0.00568 -0.00040
O5 -0.00857 -0.00053 0.00300
O6 0.00365 0.00064 -0.00038
O7 0.00089 -0.00123 0.00276
O8 0.00036 0.00039 -0.00033
O9 -0.00126 -0.00087 -0.00315
O10 -0.00032 -0.00059 0.00052
O11 0.00810 -0.01086 0.00190
O12 -0.00358 -0.00089 -0.00037
O13 0.00163 0.00440 0.00280
O14 0.00429 -0.00087 -0.00077
O15 0.01916 -0.00239 -0.00499
O16 -0.01070 0.00395 0.00117
O17 0.00477 0.00103 -0.00172
O18 0.00156 0.00052 0.00061
O19 0.02620 -0.00003 -0.00079
O20 -0.00304 -0.00515 0.00007
O21 0.00438 -0.00096 0.00070
O22 -0.00282 -0.00089 -0.00012
O23 0.00302 0.00072 -0.00169
O24 -0.00307 0.00103 0.00065
O25 0.01255 0.00216 0.00762
O26 -0.00479 0.00227 0.00131
O27 0.00915 0.01081 -0.00340
O28 -0.00099 -0.00224 -0.00007
O29 -0.00180 -0.00076 0.00262
O30 0.00224 -0.00063 0.00060
O31 -0.00456 -0.00069 0.00145
O32 -0.00066 -0.00078 -0.00088
O33 0.00028 0.00048 -0.00252
O34 0.00077 -0.00005 0.00039
O35 -0.00070 -0.00094 -0.00047
O36 -0.00211 0.00101 -0.00072
Si1 -0.05337 -0.01836 0.02931
Si2 -0.05333 0.02035 -0.02676
Si3 -0.01377 -0.00230 0.00358
Si4 0.00450 0.00223 0.00051
Si5 0.00082 -0.00128 -0.00090
Si6 -0.00197 -0.00070 -0.00338
Si7 0.00222 -0.00161 0.00149
Si8 0.00057 0.00217 0.00121
Si9 0.00365 0.00118 0.00125
Si10 0.00003 0.00190 -0.00136
Si11 -0.00789 0.00258 0.00046
Si12 0.01370 0.00281 -0.00289
Sr1 0.00107 0.00155 -0.00089
Sr2 -0.00188 0.01161 0.00820
Sr3 -0.00062 -0.00161 -0.00046
Sr4 0.00108 0.00748 0.00633
Cd1 0.01566 0.00120 -0.00203
Cd2 -0.00190 -0.00261 0.00224
Pb1 0.00164 0.00029 -0.00102
Pb2 0.08237 -0.00079 0.00512
Pb3 -0.00843 -0.01521 -0.00345
Pb4 -0.00321 -0.00058 0.00048
Pb5 -0.00423 -0.01578 -0.01051
Pb6 -0.02659 0.00076 -0.00080

Pb2 moved by -0.00264 0.01477 -0.00001; energy -130441.210074
O1 0.00067 0.00080 0.00328
O2 -0.00144 0.00012 0.00030
O3 0.00348 0.01514 -0.00498
O4 -0.00078 -0.00440 0.00040
O5 -0.00598 0.01532 -0.00450
O6 -0.00059 -0.00035 0.00158
O7 0.00069 -0.00026 0.00203
O8 0.00049 0.00037 -0.00068
O9 0.00027 0.00283 -0.00183
O10 -0.00092 -0.00179 -0.00088
O11 0.00354 -0.00328 0.00115
O12 -0.00047 -0.00967 0.01133
O13 -0.00046 -0.00257 -0.00142
O14 0.00068 -0.00423 -0.00131
O15 0.00148 0.01256 -0.00353
O16 -0.00608 0.07451 0.00903
O17 -0.00081 -0.00348 0.00150
O18 0.00084 -0.00001 -0.00095
O19 0.00463 0.00108 0.00060
O20 0.00781 -0.01162 -0.00072
O21 -0.00138 0.00087 0.00145
O22 -0.00074 -0.00262 -0.00490
O23 0.00219 0.00076 0.00044
O24 -0.00116 0.00143 0.00024
O25 0.00838 0.01371 -0.00176
O26 -0.00677 -0.01012 -0.00098
O27 -0.00045 0.00141 0.00032
O28 -0.00480 -0.01933 0.00154
O29 -0.00053 0.00164 0.00069
O30 -0.00161 0.00182 -0.00314
O31 -0.00025 -0.01087 -0.00538
O32 0.00026 -0.00305 0.00062
O33 -0.00018 0.00024 0.00102
O34 0.00000 0.00038 -0.00087
O35 0.00065 -0.00056 -0.00146
O36 0.00924 -0.02199 0.00086
Si1 0.00374 -0.00836 -0.00349
Si2 -0.02303 -0.00161 -0.01073
Si3 -0.00316 0.00551 0.00019
Si4 -0.00058 0.05562 -0.01944
Si5 0.00039 -0.00043 -0.00023
Si6 0.00025 -0.00017 0.00073
Si7 0.00389 -0.00302 -0.00334
Si8 -0.00293 -0.00303 -0.00180
Si9 -0.00006 -0.00265 0.00450
Si10 0.00131 0.00307 0.00313
Si11 -0.01246 0.01475 0.00183
Si12 -0.00434 0.04198 0.00172
Sr1 -0.00196 0.00461 0.00052
Sr2 -0.01288 0.00821 0.01091
Sr3 0.00202 0.00237 -0.00132
Sr4 -0.00337 0.00072 0.00908
Cd1 0.00184 -0.00210 -0.00911
Cd2 0.00533 0.00427 -0.00518
Pb1 -0.00098 0.00473 -0.00167
Pb2 0.01523 -0.15712 0.00971
Pb3 0.01331 0.00128 0.00672
Pb4 -0.00005 -0.00054 -0.00027
Pb5 0.01434 0.00366 0.00753
Pb6 -0.00568 -0.00654 0.00097

Pb2 moved by 0.00264 -0.01477 0.00001; energy -130441.210079
O1 0.00058 -0.00139 -0.00561
O2 -0.00105 0.00017 0.00102
O3 -0.00257 -0.01584 0.00260
O4 0.00057 0.00562 -0.00062
O5 0.00698 -0.01598 0.00303
O6 -0.00007 0.00117 -0.00062
O7 -0.00012 -0.00062 -0.00199
O8 -0.00182 0.00030 0.00153
O9 0.00093 -0.00318 0.00058
O10 -0.00008 0.00035 0.00140
O11 -0.00393 0.00108 -0.00228
O12 -0.00089 0.00961 -0.01198
O13 0.00026 0.00413 0.00169
O14 -0.00155 0.00425 0.00164
O15 -0.00204 -0.01360 0.00332
O16 0.00659 -0.06650 -0.00788
O17 0.00069 0.00401 -0.00215
O18 0.00061 0.00141 0.00118
O19 -0.00463 -0.00165 -0.00257
O20 -0.00908 0.01160 0.00331
O21 0.00194 -0.00172 -0.00290
O22 0.00053 0.00198 0.00467
O23 -0.00232 -0.00036 -0.00073
O24 0.00038 0.00023 0.00134
O25 -0.00669 -0.01430 0.00202
O26 0.00689 0.01067 0.00126
O27 0.00121 -0.00192 -0.00051
O28 0.00457 0.01925 -0.00018
O29 -0.00032 -0.00376 0.00145
O30 0.00099 -0.00286 0.00383
O31 0.00088 0.01103 0.00784
O32 -0.00129 0.00330 0.00010
O33 -0.00004 -0.00134 -0.00130
O34 0.00013 -0.00068 0.00089
O35 0.00036 0.00119 0.00161
O36 -0.00753 0.02457 -0.00250
Si1 -0.00323 0.01133 0.00178
Si2 0.02533 0.00284 0.01367
Si3 0.00068 -0.00611 0.00289
Si4 0.00146 -0.05498 0.01985
Si5 -0.00071 -0.00173 -0.00123
Si6 0.00066 -0.00190 -0.00302
Si7 -0.00170 0.00550 0.00476
Si8 0.00316 0.00260 0.00594
Si9 -0.00143 0.00328 -0.00304
Si10 0.00109 0.00084 -0.00427
Si11 0.01327 -0.01660 -0.00350
Si12 0.00268 -0.04290 -0.00664
Sr1 0.00208 -0.00492 -0.00018
Sr2 0.01313 -0.00790 -0.01065
Sr3 -0.00255 -0.00264 0.00022
Sr4 0.00426 -0.00052 -0.00874
Cd1 -0.00401 0.00319 0.00926
Cd2 -0.00418 -0.00571 0.00574
Pb1 0.00099 -0.00497 -0.00028
Pb2 -0.01626 0.15169 -0.00976
Pb3 -0.01255 -0.00289 -0.00781
Pb4 0.00063 0.00045 0.00193
Pb5 -0.01524 -0.00493 -0.00840
Pb6 0.00344 0.00675 -0.00100

Pb2 moved by -0.00004 -0.00464 0.01427; energy -130441.210556
O1 0.00013 0.00075 -0.00788
O2 -0.00197 -0.00054 -0.00099
O3 0.00245 -0.00725 0.01685
O4 0.00030 0.00111 0.00035
O5 0.00551 -0.01091 0.02834
O6 -0.00081 0.00089 0.00285
O7 -0.00044 0.00170 -0.00645
O8 -0.00026 0.00024 -0.00223
O9 0.00150 -0.00123 -0.00616
O10 -0.00086 -0.00166 -0.00082
O11 -0.00405 0.00350 0.00326
O12 -0.00092 0.00689 0.00039
O13 -0.00005 0.00061 -0.00155
O14 -0.00088 -0.00037 0.00308
O15 0.00329 -0.00577 0.01788
O16 0.00044 -0.01573 0.00870
O17 -0.00029 0.00124 0.00290
O18 0.00067 0.00009 -0.00069
O19 0.00002 0.00099 0.00562
O20 -0.00583 0.00609 0.00507
O21 0.00307 0.00044 -0.00449
O22 -0.00022 -0.00224 -0.00040
O23 -0.00261 0.00126 -0.00377
O24 -0.00058 -0.00112 -0.00469
O25 -0.00514 -0.00662 0.01778
O26 0.00435 0.00799 0.00431
O27 0.00402 0.00401 0.00397
O28 0.00037 0.00419 0.00281
O29 -0.00155 -0.00195 -0.00354
O30 0.00008 -0.00147 -0.00035
O31 -0.00041 -0.00051 0.00771
O32 -0.00109 0.00068 -0.00243
O33 0.00071 0.00179 -0.00653
O34 0.00004 0.00021 -0.00115
O35 0.00043 -0.00146 -0.00356
O36 -0.00153 0.00703 0.00159
Si1 -0.03233 -0.00904 -0.02231
Si2 0.03332 -0.00871 -0.01876
Si3 -0.00137 -0.00430 -0.00370
Si4 0.00116 -0.01632 -0.00435
Si5 0.00146 0.00082 0.00339
Si6 0.00063 -0.00009 0.00106
Si7 -0.00425 -0.00114 0.01168
Si8 0.00562 -0.00204 0.01260
Si9 -0.00027 0.00598 0.00680
Si10 0.00135 0.00242 0.00146
Si11 0.00643 -0.00503 -0.00594
Si12 0.00191 -0.01554 -0.01435
Sr1 0.00109 -0.00208 0.00220
Sr2 -0.00116 0.00478 -0.00117
Sr3 -0.00132 -0.00204 0.00161
Sr4 -0.00236 0.00944 0.00498
Cd1 -0.00049 -0.01041 0.02476
Cd2 -0.00225 -0.00389 0.00262
Pb1 0.00019 -0.00185 0.00249
Pb2 -0.00432 0.05763 -0.07622
Pb3 -0.00100 0.00539 -0.00836
Pb4 0.00021 -0.00126 0.00525
Pb5 0.00039 0.00387 -0.00172
Pb6 -0.00050 0.00058 0.00025

Pb2 moved by 0.00004 0.00464 -0.01427; energy -130441.210538
O1 0.00111 -0.00131 0.00550
O2 -0.00051 0.00086 0.00234
O3 -0.00079 0.00686 -0.02045
O4 -0.00053 0.00009 -0.00059
O5 -0.00560 0.01058 -0.03137
O6 0.00021 -0.00003 -0.00186
O7 0.00106 -0.00262 0.00650
O8 -0.00107 0.00045 0.00313
O9 -0.00027 0.00080 0.00485
O10 -0.00014 0.00024 0.00134
O11 0.00368 -0.00582 -0.00445
O12 -0.00042 -0.00696 -0.00133
O13 -0.00015 0.00098 0.00188
O14 0.00004 0.00042 -0.00283
O15 -0.00365 0.00451 -0.01822
O16 0.00036 0.01630 -0.00846
O17 0.00016 -0.00073 -0.00359
O18 0.00077 0.00132 0.00094
O19 -0.00006 -0.00158 -0.00765
O20 0.00462 -0.00608 -0.00249
O21 -0.00245 -0.00124 0.00306
O22 0.00002 0.00157 0.00025
O23 0.00242 -0.00084 0.00351
O24 -0.00020 0.00285 0.00636
O25 0.00675 0.00601 -0.01766
O26 -0.00432 -0.00724 -0.00402
O27 -0.00331 -0.00467 -0.00422
O28 -0.00050 -0.00416 -0.00148
O29 0.00069 -0.00025 0.00562
O30 -0.00068 0.00039 0.00112
O31 0.00100 0.00054 -0.00545
O32 0.00007 -0.00039 0.00322
O33 -0.00098 -0.00294 0.00626
O34 0.00007 -0.00054 0.00118
O35 0.00058 0.00206 0.00366
O36 0.00320 -0.00438 -0.00326
Si1 0.03340 0.01237 0.02091
Si2 -0.03125 0.01032 0.02218
Si3 -0.00108 0.00379 0.00685
Si4 -0.00031 0.01617 0.00518
Si5 -0.00182 -0.00304 -0.00493
Si6 0.00027 -0.00201 -0.00341
Si7 0.00632 0.00359 -0.01018
Si8 -0.00528 0.00158 -0.00841
Si9 -0.00122 -0.00515 -0.00530
Si10 0.00105 0.00150 -0.00266
Si11 -0.00590 0.00319 0.00436
Si12 -0.00345 0.01527 0.00944
Sr1 -0.00096 0.00184 -0.00175
Sr2 0.00162 -0.00452 0.00118
Sr3 0.00078 0.00182 -0.00263
Sr4 0.00326 -0.00946 -0.00458
Cd1 -0.00172 0.01185 -0.02512
Cd2 0.00342 0.00243 -0.00215
Pb1 -0.00017 0.00155 -0.00453
Pb2 0.00284 -0.05668 0.08018
Pb3 0.00191 -0.00711 0.00738
Pb4 0.00037 0.00117 -0.00362
Pb5 -0.00148 -0.00512 0.00068
Pb6 -0.00173 -0.00038 -0.00033

Pb3 moved by 0.01500 0.00000 0.00000; energy -130441.210584
O1 -0.00050 -0.00085 -0.00232
O2 0.00193 0.00033 0.00052
O3 -0.00506 -0.00087 -0.00086
O4 0.01269 -0.00139 0.00011
O5 0.00608 -0.00285 -0.00234
O6 0.00668 0.00311 0.01317
O7 0.00076 0.00048 0.00161
O8 -0.00298 0.00136 -0.00097
O9 0.00056 -0.00039 -0.00074
O10 0.00226 0.00046 0.00344
O11 0.00342 -0.00132 -0.00072
O12 -0.00527 -0.00067 0.00008
O13 -0.00030 -0.00034 0.00177
O14 -0.01528 -0.00464 0.00030
O15 0.00509 0.00000 -0.00120
O16 -0.00155 -0.00463 0.00016
O17 0.00281 0.00070 -0.00008
O18 0.00250 0.00052 -0.00216
O19 0.00239 0.00531 0.00030
O20 -0.02845 -0.00027 0.00122
O21 0.00341 -0.00111 -0.00042
O22 -0.00093 -0.00037 -0.00032
O23 -0.00180 -0.00036 0.00102
O24 -0.00255 0.00006 0.00243
O25 -0.00447 0.00003 0.00033
O26 0.01161 -0.00022 -0.00413
O27 0.00058 0.00139 0.00028
O28 -0.00945 -0.01210 0.00467
O29 -0.00144 -0.00114 0.00097
O30 0.00111 0.00234 0.00235
O31 -0.01554 0.00435 0.00153
O32 -0.00079 0.00122 -0.00179
O33 -0.00145 -0.00218 -0.00075
O34 0.00248 0.00002 0.00038
O35 -0.00304 0.00024 0.00012
O36 -0.00795 0.01196 -0.00417
Si1 0.00935 -0.00200 -0.00195
Si2 -0.01432 -0.00222 0.00260
Si3 -0.00532 -0.00074 0.00044
Si4 0.01418 0.00171 -0.00117
Si5 -0.00302 0.00077 -0.00244
Si6 -0.00102 -0.00382 0.00043
Si7 -0.00045 0.00144 0.00037
Si8 0.00300 -0.00012 0.00270
Si9 0.00050 0.00040 0.00100
Si10 -0.00426 0.00153 -0.00243
Si11 0.05623 0.02057 -0.03496
Si12 0.05680 -0.02063 0.03102
Sr1 0.00143 -0.01249 -0.00820
Sr2 -0.00138 -0.00197 0.00127
Sr3 0.00250 0.01305 0.00775
Sr4 0.02146 -0.00035 0.00048
Cd1 0.00110 0.00283 -0.00161
Cd2 -0.01669 -0.00161 0.00222
Pb1 0.00450 0.00027 -0.00067
Pb2 0.00797 0.01568 0.00360
Pb3 -0.08757 -0.00050 -0.00723
Pb4 -0.00117 -0.00086 0.00075
Pb5 0.00008 0.00105 -0.00032
Pb6 -0.00142 -0.01017 -0.00740

Pb3 moved by -0.01500 0.00000 0.00000; energy -130441.210571
O1 0.00175 0.00028 0.00001
O2 -0.00443 -0.00001 0.00075
O3 0.00575 0.00009 -0.00132
O4 -0.01297 0.00272 -0.00024
O5 -0.00464 0.00228 0.00109
O6 -0.00811 -0.00246 -0.01175
O7 -0.00018 -0.00138 -0.00156
O8 0.00161 -0.00070 0.00190
O9 0.00066 0.00002 -0.00053
O10 -0.00323 -0.00190 -0.00295
O11 -0.00377 -0.00107 -0.00042
O12 0.00394 0.00071 -0.00089
O13 0.00008 0.00188 -0.00148
O14 0.01339 0.00444 -0.00012
O15 -0.00533 -0.00117 0.00097
O16 0.00235 0.00525 0.00010
O17 -0.00296 -0.00028 -0.00050
O18 -0.00110 0.00088 0.00239
O19 -0.00261 -0.00583 -0.00225
O20 0.02734 0.00026 0.00116
O21 -0.00287 0.00031 -0.00104
O22 0.00074 -0.00029 0.00014
O23 0.00167 0.00079 -0.00130
O24 0.00182 0.00162 -0.00076
O25 0.00589 -0.00066 -0.00019
O26 -0.01060 0.00055 0.00508
O27 0.00006 -0.00217 -0.00046
O28 0.00930 0.01213 -0.00339
O29 0.00059 -0.00100 0.00115
O30 -0.00173 -0.00342 -0.00165
O31 0.01712 -0.00448 0.00069
O32 -0.00021 -0.00096 0.00257
O33 0.00121 0.00106 0.00050
O34 -0.00237 -0.00036 -0.00039
O35 0.00405 0.00042 0.00006
O36 0.00969 -0.00935 0.00245
Si1 -0.00845 0.00543 0.00018
Si2 0.01675 0.00364 0.00049
Si3 0.00289 0.00055 0.00247
Si4 -0.01335 -0.00178 0.00160
Si5 0.00259 -0.00298 0.00095
Si6 0.00203 0.00173 -0.00272
Si7 0.00263 0.00101 0.00106
Si8 -0.00277 -0.00035 0.00143
Si9 -0.00201 0.00031 0.00042
Si10 0.00667 0.00240 0.00134
Si11 -0.05641 -0.02283 0.03437
Si12 -0.05781 0.01994 -0.03479
Sr1 -0.00142 0.01209 0.00855
Sr2 0.00174 0.00227 -0.00114
Sr3 -0.00292 -0.01345 -0.00887
Sr4 -0.02061 0.00052 -0.00030
Cd1 -0.00335 -0.00157 0.00167
Cd2 0.01793 0.00021 -0.00184
Pb1 -0.00452 -0.00052 -0.00136
Pb2 -0.00986 -0.01378 -0.00296
Pb3 0.08841 0.00012 0.00387
Pb4 0.00178 0.00079 0.00089
Pb5 -0.00103 -0.00221 -0.00056
Pb6 -0.00072 0.01027 0.00747

Pb3 moved by -0.00264 0.01477 -0.00001; energy -130441.210158
O1 0.00067 -0.00038 -0.00130
O2 -0.00130 0.00140 0.00511
O3 0.00020 -0.00178 -0.00100
O4 -0.00226 0.05471 0.00932
O5 -0.00592 -0.01065 -0.00221
O6 0.00208 0.01497 -0.00298
O7 0.00116 -0.00372 0.00032
O8 0.00082 0.00061 0.00223
O9 0.00028 -0.00120 -0.00158
O10 -0.00075 0.00251 -0.00115
O11 0.00823 -0.02393 0.00110
O12 -0.00054 -0.00396 -0.00017
O13 -0.00022 0.00133 0.00147
O14 0.00527 0.01454 -0.00164
O15 0.00081 -0.01018 -0.00808
O16 -0.00050 -0.00472 0.00019
O17 -0.00126 -0.00958 0.01188
O18 0.00041 0.00374 -0.00042
O19 0.00846 -0.01150 -0.00299
O20 0.00413 0.00129 0.00303
O21 -0.00087 0.00041 -0.00101
O22 -0.00055 0.00033 -0.00052
O23 0.00175 0.00065 -0.00194
O24 -0.00175 0.00236 0.00310
O25 0.00133 -0.00431 -0.00182
O26 -0.00651 0.01592 -0.00306
O27 -0.00411 -0.02022 0.00099
O28 -0.00125 0.00096 0.00112
O29 -0.00036 -0.00220 0.00043
O30 -0.00014 -0.00134 -0.00124
O31 0.00063 0.01300 -0.00118
O32 -0.00009 0.00031 0.00252
O33 -0.00046 -0.00296 -0.00110
O34 -0.00015 -0.00264 -0.00579
O35 0.00105 0.00138 -0.00246
O36 0.00485 -0.00179 0.00089
Si1 -0.01210 0.01715 0.00212
Si2 -0.00287 0.04383 0.00684
Si3 -0.00293 0.05471 -0.01930
Si4 -0.00126 0.00649 0.00009
Si5 0.00264 -0.00567 -0.00476
Si6 -0.00222 -0.00444 -0.00511
Si7 0.00152 0.00206 0.00104
Si8 -0.00057 0.00147 0.00326
Si9 -0.00041 0.00128 0.00353
Si10 0.00191 -0.00143 0.00373
Si11 0.00490 -0.00992 -0.00301
Si12 -0.02674 -0.00102 -0.01582
Sr1 -0.01300 0.00839 0.01082
Sr2 -0.00145 0.00455 0.00036
Sr3 0.01228 0.00369 0.00759
Sr4 -0.00317 -0.00505 0.00019
Cd1 0.00333 0.00580 -0.00499
Cd2 0.00359 -0.00262 -0.00912
Pb1 -0.00058 -0.00087 -0.00253
Pb2 0.01163 0.00282 0.00780
Pb3 0.01537 -0.14151 0.00961
Pb4 -0.00040 0.00510 0.00026
Pb5 0.00318 0.00280 -0.00220
Pb6 -0.00575 -0.00096 0.00957

Pb3 moved by 0.00264 -0.01477 0.00001; energy -130441.210155
O1 0.00058 -0.00017 -0.00099
O2 -0.00119 -0.00106 -0.00375
O3 0.00052 0.00112 -0.00117
O4 0.00198 -0.05994 -0.01042
O5 0.00712 0.01000 0.00092
O6 -0.00290 -0.01407 0.00419
O7 -0.00058 0.00280 -0.00021
O8 -0.00212 0.00010 -0.00133
O9 0.00092 0.00082 0.00030
O10 -0.00025 -0.00398 0.00163
O11 -0.00861 0.02155 -0.00225
O12 -0.00082 0.00389 -0.00068
O13 0.00001 0.00017 -0.00117
O14 -0.00631 -0.01454 0.00185
O15 -0.00107 0.00889 0.00760
O16 0.00126 0.00530 0.00006
O17 0.00115 0.01011 -0.01274
O18 0.00104 -0.00236 0.00062
O19 -0.00840 0.01094 0.00099
O20 -0.00532 -0.00133 -0.00046
O21 0.00139 -0.00118 -0.00040
O22 0.00036 -0.00100 0.00031
O23 -0.00184 -0.00022 0.00167
O24 0.00095 -0.00062 -0.00146
O25 0.00015 0.00372 0.00187
O26 0.00683 -0.01538 0.00356
O27 0.00490 0.01953 -0.00119
O28 0.00106 -0.00120 0.00023
O29 -0.00048 0.00005 0.00167
O30 -0.00046 0.00028 0.00194
O31 0.00032 -0.01310 0.00342
O32 -0.00092 -0.00009 -0.00173
O33 0.00023 0.00182 0.00085
O34 0.00027 0.00230 0.00585
O35 -0.00005 -0.00079 0.00256
O36 -0.00312 0.00417 -0.00256
Si1 0.01265 -0.01379 -0.00378
Si2 0.00523 -0.04156 -0.00357
Si3 0.00044 -0.05578 0.02249
Si4 0.00214 -0.00634 0.00040
Si5 -0.00297 0.00344 0.00326
Si6 0.00312 0.00231 0.00280
Si7 0.00067 0.00038 0.00035
Si8 0.00079 -0.00194 0.00086
Si9 -0.00109 -0.00055 -0.00202
Si10 0.00049 0.00545 -0.00487
Si11 -0.00407 0.00847 0.00136
Si12 0.02515 0.00113 0.01121
Sr1 0.01330 -0.00863 -0.01053
Sr2 0.00188 -0.00418 -0.00017
Sr3 -0.01294 -0.00384 -0.00868
Sr4 0.00404 0.00499 0.00027
Cd1 -0.00547 -0.00450 0.00495
Cd2 -0.00239 0.00136 0.00945
Pb1 0.00057 0.00063 0.00048
Pb2 -0.01332 -0.00118 -0.00707
Pb3 -0.01500 0.14590 -0.00995
Pb4 0.00097 -0.00518 0.00129
Pb5 -0.00424 -0.00392 0.00137
Pb6 0.00351 0.00082 -0.00944

Pb3 moved by -0.00004 -0.00464 0.01427; energy -130441.210514
O1 -0.00002 -0.00092 -0.00282
O2 -0.00173 0.00118 -0.00626
O3 -0.00015 0.00045 0.00161
O4 -0.00013 -0.01210 0.00911
O5 0.00497 0.00776 0.00399
O6 -0.00213 -0.01114 0.02160
O7 -0.00024 0.00006 -0.00291
O8 -0.00300 0.00165 -0.00358
O9 0.00018 -0.00121 -0.00191
O10 0.00017 -0.00200 -0.00584
O11 -0.00242 0.00421 0.00186
O12 -0.00038 0.00118 0.00258
O13 0.00064 0.00293 -0.00619
O14 -0.00614 -0.00597 0.01826
O15 -0.00100 -0.00076 0.00708
O16 0.00085 0.00065 0.00080
O17 0.00061 0.00676 0.00008
O18 -0.00005 -0.00022 -0.00540
O19 -0.00537 0.00592 0.00284
O20 -0.00080 0.00117 0.00841
O21 0.00023 -0.00224 -0.00578
O22 0.00011 -0.00006 -0.00153
O23 0.00050 0.00078 -0.00294
O24 0.00227 0.00192 -0.00355
O25 0.00050 -0.00070 0.00404
O26 0.00636 -0.01073 0.03168
O27 0.00035 0.00364 0.00175
O28 0.00310 0.00387 0.00472
O29 -0.00031 -0.00170 -0.00007
O30 -0.00060 -0.00395 -0.00484
O31 0.00480 -0.00584 0.02036
O32 -0.00128 0.00226 -0.00633
O33 0.00002 -0.00056 -0.00168
O34 0.00001 -0.00217 -0.00059
O35 0.00055 -0.00072 -0.00126
O36 -0.00326 0.00595 0.00339
Si1 0.00706 -0.00253 -0.00652
Si2 0.00401 -0.01484 -0.01118
Si3 -0.00046 -0.01529 -0.00313
Si4 0.00060 -0.00367 -0.00475
Si5 -0.00553 -0.00332 0.01071
Si6 0.00589 -0.00280 0.00963
Si7 0.00279 0.00315 0.00518
Si8 0.00010 0.00080 0.00433
Si9 -0.00074 0.00109 0.00336
Si10 0.00155 0.00792 0.00733
Si11 -0.03089 -0.01072 -0.02327
Si12 0.03331 -0.00985 -0.02472
Sr1 -0.00139 0.00471 -0.00067
Sr2 0.00133 -0.00140 0.00173
Sr3 0.00115 0.00519 -0.00133
Sr4 0.00073 -0.00014 0.00115
Cd1 -0.00402 -0.00280 0.00242
Cd2 0.00042 -0.01111 0.02563
Pb1 0.00011 -0.00139 0.00348
Pb2 -0.00255 0.00690 -0.00764
Pb3 -0.00463 0.05319 -0.08449
Pb4 0.00076 -0.00198 0.00447
Pb5 -0.00251 -0.00246 0.00211
Pb6 -0.00421 0.01202 0.00551

Pb3 moved by 0.00004 0.00464 -0.01427; energy -130441.210539
O1 0.00125 0.00036 0.00050
O2 -0.00075 -0.00088 0.00767
O3 0.00083 -0.00115 -0.00378
O4 -0.00009 0.01328 -0.00926
O5 -0.00369 -0.00861 -0.00527
O6 0.00040 0.01162 -0.01908
O7 0.00081 -0.00100 0.00293
O8 0.00174 -0.00097 0.00446
O9 0.00102 0.00081 0.00062
O10 -0.00120 0.00061 0.00638
O11 0.00209 -0.00667 -0.00298
O12 -0.00096 -0.00123 -0.00340
O13 -0.00081 -0.00136 0.00650
O14 0.00514 0.00600 -0.01792
O15 0.00075 -0.00040 -0.00733
O16 -0.00006 -0.00005 -0.00053
O17 -0.00075 -0.00623 -0.00065
O18 0.00152 0.00168 0.00565
O19 0.00537 -0.00651 -0.00482
O20 -0.00036 -0.00118 -0.00577
O21 0.00031 0.00140 0.00430
O22 -0.00030 -0.00059 0.00132
O23 -0.00061 -0.00036 0.00264
O24 -0.00313 -0.00022 0.00518
O25 0.00097 0.00009 -0.00386
O26 -0.00491 0.01090 -0.02956
O27 0.00034 -0.00444 -0.00191
O28 -0.00326 -0.00398 -0.00329
O29 -0.00054 -0.00045 0.00217
O30 -0.00001 0.00289 0.00556
O31 -0.00408 0.00594 -0.01799
O32 0.00022 -0.00199 0.00712
O33 -0.00025 -0.00060 0.00138
O34 0.00011 0.00187 0.00055
O35 0.00045 0.00134 0.00131
O36 0.00497 -0.00344 -0.00498
Si1 -0.00623 0.00589 0.00473
Si2 -0.00176 0.01643 0.01442
Si3 -0.00198 0.01501 0.00587
Si4 0.00025 0.00374 0.00517
Si5 0.00532 0.00113 -0.01228
Si6 -0.00510 0.00069 -0.01200
Si7 -0.00057 -0.00066 -0.00372
Si8 0.00013 -0.00125 -0.00017
Si9 -0.00076 -0.00037 -0.00182
Si10 0.00085 -0.00411 -0.00849
Si11 0.03119 0.00892 0.02129
Si12 -0.03467 0.00959 0.01959
Sr1 0.00148 -0.00490 0.00121
Sr2 -0.00092 0.00169 -0.00164
Sr3 -0.00164 -0.00536 0.00042
Sr4 0.00015 0.00009 -0.00064
Cd1 0.00185 0.00411 -0.00237
Cd2 0.00081 0.00954 -0.02476
Pb1 -0.00011 0.00115 -0.00551
Pb2 0.00071 -0.00516 0.00824
Pb3 0.00523 -0.05400 0.07995
Pb4 -0.00020 0.00195 -0.00282
Pb5 0.00148 0.00128 -0.00304
Pb6 0.00197 -0.01186 -0.00545

Pb4 moved by 0.01500 0.00000 0.00000; energy -130441.210653
O1 -0.02523 -0.00030 -0.00093
O2 0.00189 0.00762 0.00314
O3 -0.00126 -0.00197 0.00388
O4 0.00208 0.00102 -0.00019
O5 -0.00106 0.00161 -0.00588
O6 0.00174 0.00007 0.00105
O7 -0.01277 -0.00249 -0.00125
O8 0.00781 -0.00470 -0.00149
O9 -0.00771 -0.01101 0.00331
O10 -0.00082 0.00187 0.00062
O11 0.00203 -0.00149 -0.00463
O12 -0.00448 -0.00006 -0.00063
O13 0.00547 0.00181 -0.00089
O14 0.00028 0.00082 0.00168
O15 0.00252 0.00165 -0.00341
O16 0.00001 0.00006 -0.00009
O17 0.00155 0.00081 -0.00061
O18 0.00553 0.00008 -0.00002
O19 0.00420 0.00009 -0.00158
O20 -0.00154 -0.00038 0.00015
O21 0.00369 -0.00181 0.01639
O22 -0.00203 -0.00479 0.00000
O23 0.01081 0.00153 -0.00326
O24 -0.00726 0.00075 0.00106
O25 0.00221 -0.00190 0.00270
O26 -0.00176 0.00061 0.00169
O27 0.00301 0.00030 0.00343
O28 -0.00039 -0.00024 0.00043
O29 -0.00869 0.00909 -0.00207
O30 0.00144 -0.00015 0.00095
O31 -0.00114 -0.00138 0.00065
O32 -0.00582 0.00140 0.00183
O33 -0.02125 0.00396 0.00336
O34 0.01185 -0.00416 0.00094
O35 -0.00405 -0.00093 0.00051
O36 0.00000 0.00124 -0.00109
Si1 -0.00296 0.00359 -0.00692
Si2 -0.00095 -0.00175 0.00845
Si3 -0.00713 -0.00037 0.00187
Si4 0.00161 0.00041 0.00076
Si5 0.01190 -0.00636 -0.00290
Si6 -0.02326 -0.00375 -0.00002
Si7 0.05135 0.01910 -0.03226
Si8 0.05334 -0.01954 0.02893
Si9 0.01177 0.00268 -0.00003
Si10 -0.00218 0.00090 -0.00221
Si11 -0.00106 -0.00096 -0.00114
Si12 0.00202 -0.00036 -0.00168
Sr1 0.00312 0.01333 0.00821
Sr2 0.00067 0.00104 -0.00037
Sr3 0.00143 -0.01169 -0.00758
Sr4 0.00356 0.00384 -0.00236
Cd1 0.02260 0.00013 0.00169
Cd2 -0.00022 -0.00804 -0.00569
Pb1 0.01146 0.01317 0.00435
Pb2 0.00260 0.00117 0.00034
Pb3 -0.00104 -0.00184 -0.00032
Pb4 -0.07812 -0.00074 -0.01444
Pb5 -0.00199 -0.00172 0.00042
Pb6 -0.01937 -0.00081 0.00317

Pb4 moved by -0.01500 0.00000 0.00000; energy -130441.210644
O1 0.02641 -0.00026 -0.00122
O2 -0.00416 -0.00736 -0.00182
O3 0.00188 0.00130 -0.00612
O4 -0.00231 0.00020 -0.00001
O5 0.00242 -0.00234 0.00456
O6 -0.00237 0.00079 -0.00006
O7 0.01436 0.00179 0.00137
O8 -0.00933 0.00508 0.00231
O9 0.00889 0.01051 -0.00451
O10 -0.00010 -0.00319 -0.00012
O11 -0.00237 -0.00082 0.00350
O12 0.00313 0.00000 -0.00027
O13 -0.00566 -0.00029 0.00112
O14 -0.00111 -0.00080 -0.00142
O15 -0.00273 -0.00287 0.00313
O16 0.00077 0.00054 0.00033
O17 -0.00169 -0.00033 -0.00006
O18 -0.00411 0.00139 0.00023
O19 -0.00424 -0.00067 -0.00023
O20 0.00038 0.00034 0.00239
O21 -0.00253 0.00113 -0.01804
O22 0.00182 0.00410 -0.00020
O23 -0.01206 -0.00084 0.00201
O24 0.00647 0.00105 0.00060
O25 -0.00079 0.00128 -0.00255
O26 0.00178 0.00003 -0.00145
O27 -0.00233 -0.00096 -0.00359
O28 0.00020 0.00014 0.00092
O29 0.00784 -0.01133 0.00426
O30 -0.00204 -0.00088 -0.00034
O31 0.00174 0.00146 0.00164
O32 0.00481 -0.00112 -0.00105
O33 0.02039 -0.00503 -0.00361
O34 -0.01167 0.00400 -0.00099
O35 0.00504 0.00150 -0.00041
O36 0.00174 0.00126 -0.00057
Si1 0.00400 -0.00026 0.00511
Si2 0.00306 0.00333 -0.00536
Si3 0.00467 -0.00016 0.00118
Si4 -0.00075 -0.00036 -0.00022
Si5 -0.01229 0.00403 0.00137
Si6 0.02398 0.00186 -0.00222
Si7 -0.04854 -0.01630 0.03271
Si8 -0.05365 0.01946 -0.02576
Si9 -0.01324 -0.00184 0.00152
Si10 0.00457 0.00275 0.00126
Si11 0.00159 -0.00082 -0.00043
Si12 -0.00363 0.00012 -0.00309
Sr1 -0.00312 -0.01341 -0.00772
Sr2 -0.00031 -0.00073 0.00049
Sr3 -0.00185 0.01161 0.00659
Sr4 -0.00263 -0.00380 0.00274
Cd1 -0.02476 0.00100 -0.00143
Cd2 0.00140 0.00660 0.00614
Pb1 -0.01139 -0.01352 -0.00641
Pb2 -0.00441 0.00060 0.00030
Pb3 0.00190 0.00007 -0.00069
Pb4 0.07881 -0.00047 0.01848
Pb5 0.00103 0.00058 -0.00129
Pb6 0.01714 0.00088 -0.00301

Pb4 moved by -0.00264 0.01477 -0.00001; energy -130441.210487
O1 0.00504 0.00167 0.00159
O2 0.01026 -0.01156 -0.00390
O3 -0.00198 0.00193 0.00037
O4 -0.00035 -0.00230 -0.00581
O5 0.00265 0.00035 0.00193
O6 -0.00083 0.00192 0.00030
O7 0.00346 0.01103 -0.00042
O8 -0.00868 -0.01026 -0.00504
O9 -0.00055 0.00062 0.00051
O10 -0.00372 -0.02130 0.00249
O11 -0.00051 0.00266 -0.00177
O12 -0.00022 0.00088 -0.00353
O13 0.00082 -0.00764 -0.01092
O14 0.00047 -0.00323 -0.00006
O15 -0.00066 -0.00058 0.00235
O16 0.00031 0.00123 -0.00058
O17 -0.00003 -0.00033 -0.00238
O18 0.00964 -0.02338 0.00229
O19 -0.00007 0.00216 0.00475
O20 -0.00042 -0.00002 0.00061
O21 0.00243 0.01329 -0.00193
O22 -0.00070 -0.00482 -0.00014
O23 -0.00568 0.01484 -0.00158
O24 0.00098 0.00058 0.00129
O25 0.00084 -0.00050 0.00076
O26 0.00040 0.00020 -0.00050
O27 0.00007 0.00355 -0.00254
O28 -0.00003 -0.00112 -0.00012
O29 0.00342 -0.00417 0.00334
O30 0.00099 -0.00837 0.01195
O31 -0.00078 -0.00265 0.00063
O32 0.00158 -0.00351 -0.00199
O33 0.00393 0.00934 -0.00225
O34 -0.00219 0.01861 0.00417
O35 0.00037 -0.00359 0.00089
O36 0.00110 0.00041 -0.00198
Si1 0.00486 -0.00509 -0.00445
Si2 -0.00298 -0.00449 -0.00404
Si3 -0.00036 -0.00281 0.00658
Si4 0.00021 0.00047 0.00369
Si5 -0.01788 0.01515 0.00307
Si6 -0.00602 0.04832 0.01501
Si7 0.00299 -0.00884 -0.00455
Si8 -0.02326 -0.00217 -0.01172
Si9 -0.00223 0.00744 -0.00019
Si10 -0.00075 0.05211 -0.02385
Si11 -0.00020 0.00014 -0.00011
Si12 -0.00082 0.00079 -0.00104
Sr1 0.01322 0.00529 0.00901
Sr2 0.00191 0.00254 -0.00038
Sr3 -0.01326 0.00923 0.00950
Sr4 0.00590 0.00659 -0.00581
Cd1 -0.00491 -0.00553 0.00179
Cd2 -0.00170 -0.00181 0.00623
Pb1 0.01167 -0.00212 0.00928
Pb2 -0.00099 0.00043 -0.00107
Pb3 -0.00010 0.00429 -0.00092
Pb4 0.01423 -0.09940 0.01074
Pb5 -0.00298 0.00550 0.00055
Pb6 0.00214 -0.00194 -0.01007

Pb4 moved by 0.00264 -0.01477 0.00001; energy -130441.210503
O1 -0.00377 -0.00224 -0.00393
O2 -0.01283 0.01175 0.00531
O3 0.00267 -0.00266 -0.00254
O4 0.00011 0.00351 0.00553
O5 -0.00135 -0.00114 -0.00317
O6 0.00021 -0.00108 0.00066
O7 -0.00264 -0.01189 0.00050
O8 0.00737 0.01046 0.00595
O9 0.00177 -0.00085 -0.00179
O10 0.00264 0.01986 -0.00195
O11 0.00011 -0.00494 0.00068
O12 -0.00111 -0.00085 0.00273
O13 -0.00101 0.00924 0.01141
O14 -0.00130 0.00326 0.00029
O15 0.00044 -0.00062 -0.00266
O16 0.00048 -0.00061 0.00085
O17 -0.00012 0.00082 0.00174
O18 -0.00818 0.02483 -0.00202
O19 0.00002 -0.00277 -0.00669
O20 -0.00074 -0.00003 0.00191
O21 -0.00174 -0.01411 0.00023
O22 0.00052 0.00418 -0.00005
O23 0.00537 -0.01437 0.00113
O24 -0.00184 0.00106 0.00033
O25 0.00057 -0.00006 -0.00063
O26 -0.00039 0.00043 0.00070
O27 0.00066 -0.00417 0.00239
O28 -0.00013 0.00104 0.00149
O29 -0.00425 0.00216 -0.00122
O30 -0.00161 0.00727 -0.01105
O31 0.00138 0.00275 0.00163
O32 -0.00266 0.00374 0.00285
O33 -0.00440 -0.01030 0.00202
O34 0.00223 -0.01524 -0.00408
O35 0.00065 0.00427 -0.00075
O36 0.00063 0.00211 0.00035
Si1 -0.00401 0.00844 0.00263
Si2 0.00528 0.00612 0.00713
Si3 -0.00207 0.00219 -0.00350
Si4 0.00063 -0.00045 -0.00326
Si5 0.01791 -0.01738 -0.00470
Si6 0.00683 -0.05124 -0.01770
Si7 -0.00108 0.01100 0.00614
Si8 0.02347 0.00135 0.01574
Si9 0.00070 -0.00683 0.00166
Si10 0.00319 -0.04768 0.02249
Si11 0.00070 -0.00191 -0.00143
Si12 -0.00078 -0.00103 -0.00371
Sr1 -0.01292 -0.00565 -0.00854
Sr2 -0.00149 -0.00226 0.00047
Sr3 0.01251 -0.00947 -0.01042
Sr4 -0.00509 -0.00657 0.00628
Cd1 0.00267 0.00690 -0.00183
Cd2 0.00294 0.00054 -0.00578
Pb1 -0.01177 0.00203 -0.01140
Pb2 -0.00083 0.00133 0.00171
Pb3 0.00100 -0.00603 -0.00002
Pb4 -0.01315 0.09672 -0.00882
Pb5 0.00193 -0.00672 -0.00152
Pb6 -0.00433 0.00182 0.01030

Pb4 moved by -0.00004 -0.00464 0.01427; energy -130441.210600
O1 -0.00076 0.00110 0.00494
O2 -0.00763 0.00653 0.00681
O3 0.00491 0.00070 -0.00556
O4 -0.00005 -0.00191 0.00026
O5 -0.00356 0.00107 -0.00515
O6 -0.00057 -0.00229 -0.00417
O7 -0.00676 -0.00594 0.01658
O8 0.00478 0.00959 0.00962
O9 0.00376 0.00374 0.00294
O10 -0.00035 0.00428 0.00136
O11 -0.00154 -0.00352 -0.00643
O12 -0.00079 -0.00108 -0.00092
O13 -0.00127 -0.00246 0.00535
O14 -0.00076 0.00083 -0.00226
O15 0.00178 0.00277 -0.00899
O16 0.00009 0.00012 -0.00123
O17 0.00044 -0.00120 -0.00448
O18 -0.00201 0.00714 0.00184
O19 -0.00033 0.00012 -0.01035
O20 -0.00135 -0.00073 -0.00019
O21 0.00217 -0.00349 0.00869
O22 0.00052 -0.00056 0.00063
O23 0.01311 -0.00787 0.03046
O24 -0.00109 0.00147 0.00363
O25 -0.00118 0.00286 -0.00894
O26 0.00090 0.00023 -0.00299
O27 0.00189 -0.00283 -0.00601
O28 -0.00059 -0.00107 -0.00082
O29 -0.00450 0.00397 0.00433
O30 -0.00100 0.00435 -0.00053
O31 0.00058 0.00037 -0.00048
O32 -0.00131 -0.00067 0.00323
O33 0.00224 -0.00490 0.01676
O34 0.00064 -0.00944 0.00852
O35 0.00058 0.00167 0.00315
O36 0.00073 0.00031 -0.00184
Si1 -0.01040 0.00016 0.01506
Si2 0.01172 -0.00061 0.01709
Si3 -0.00133 0.00776 0.00886
Si4 0.00081 0.00092 0.00254
Si5 0.00661 -0.00489 -0.00628
Si6 0.00436 -0.01242 -0.01684
Si7 -0.02734 -0.00871 -0.01871
Si8 0.03159 -0.00986 -0.01657
Si9 -0.00060 -0.00405 -0.00358
Si10 0.00190 -0.01368 -0.00055
Si11 0.00207 0.00081 0.00327
Si12 -0.00080 0.00110 -0.00035
Sr1 0.00095 0.00496 -0.00247
Sr2 -0.00043 -0.00105 0.00267
Sr3 -0.00105 0.00394 -0.00325
Sr4 -0.00304 -0.00478 0.00177
Cd1 -0.00026 0.00166 -0.00128
Cd2 -0.00136 0.00756 0.00543
Pb1 0.00053 0.00985 -0.00770
Pb2 -0.00076 0.00001 0.00487
Pb3 0.00065 -0.00298 0.00311
Pb4 -0.01464 0.03694 -0.07771
Pb5 0.00041 -0.00194 0.00295
Pb6 -0.00128 -0.01396 0.02994

Pb4 moved by 0.00004 0.00464 -0.01427; energy -130441.210561
O1 0.00201 -0.00169 -0.00732
O2 0.00514 -0.00623 -0.00543
O3 -0.00413 -0.00139 0.00341
O4 -0.00019 0.00309 -0.00043
O5 0.00478 -0.00182 0.00392
O6 -0.00004 0.00320 0.00519
O7 0.00750 0.00502 -0.01654
O8 -0.00609 -0.00884 -0.00862
O9 -0.00256 -0.00409 -0.00428
O10 -0.00063 -0.00565 -0.00088
O11 0.00112 0.00112 0.00525
O12 -0.00054 0.00106 0.00016
O13 0.00106 0.00397 -0.00513
O14 -0.00006 -0.00077 0.00256
O15 -0.00209 -0.00402 0.00867
O16 0.00069 0.00046 0.00149
O17 -0.00057 0.00165 0.00377
O18 0.00342 -0.00566 -0.00165
O19 0.00028 -0.00072 0.00832
O20 0.00021 0.00070 0.00273
O21 -0.00087 0.00283 -0.01131
O22 -0.00071 -0.00009 -0.00085
O23 -0.01498 0.00861 -0.03271
O24 0.00032 0.00021 -0.00199
O25 0.00269 -0.00350 0.00904
O26 -0.00091 0.00042 0.00322
O27 -0.00113 0.00208 0.00579
O28 0.00044 0.00098 0.00218
O29 0.00368 -0.00610 -0.00227
O30 0.00038 -0.00546 0.00113
O31 0.00000 -0.00026 0.00280
O32 0.00029 0.00093 -0.00250
O33 -0.00255 0.00375 -0.01705
O34 -0.00054 0.00937 -0.00851
O35 0.00044 -0.00102 -0.00304
O36 0.00099 0.00220 0.00020
Si1 0.01100 0.00318 -0.01667
Si2 -0.00917 0.00223 -0.01382
Si3 -0.00112 -0.00812 -0.00570
Si4 0.00004 -0.00087 -0.00212
Si5 -0.00697 0.00269 0.00482
Si6 -0.00340 0.01049 0.01454
Si7 0.02971 0.01115 0.02047
Si8 -0.03155 0.00937 0.02093
Si9 -0.00091 0.00474 0.00511
Si10 0.00051 0.01748 -0.00032
Si11 -0.00159 -0.00262 -0.00487
Si12 -0.00081 -0.00135 -0.00444
Sr1 -0.00086 -0.00529 0.00273
Sr2 0.00084 0.00138 -0.00249
Sr3 0.00054 -0.00424 0.00207
Sr4 0.00387 0.00477 -0.00143
Cd1 -0.00196 -0.00030 0.00116
Cd2 0.00260 -0.00901 -0.00494
Pb1 -0.00053 -0.01009 0.00574
Pb2 -0.00106 0.00176 -0.00422
Pb3 0.00027 0.00117 -0.00411
Pb4 0.01612 -0.03786 0.08227
Pb5 -0.00143 0.00083 -0.00377
Pb6 -0.00094 0.01418 -0.03021

Pb5 moved by 0.01500 0.00000 0.00000; energy -130441.210481
O1 -0.00156 -0.00183 -0.00075
O2 -0.00106 -0.00126 0.00030
O3 0.00312 0.00072 -0.00108
O4 0.00029 -0.00484 0.00862
O5 -0.00358 -0.00026 -0.00094
O6 0.00393 0.00428 0.00427
O7 -0.00149 -0.00092 0.00000
O8 0.00370 0.00038 -0.00027
O9 -0.00645 -0.00551 -0.00038
O10 -0.00551 -0.00535 -0.00478
O11 -0.00614 0.00410 0.00568
O12 -0.00194 0.00139 -0.00711
O13 0.01142 0.00787 0.00301
O14 0.00241 0.00310 -0.00153
O15 -0.00609 0.00104 0.00209
O16 -0.00611 -0.00525 -0.00686
O17 0.02241 0.00710 -0.00007
O18 0.00716 -0.00295 -0.00538
O19 0.00108 0.00126 -0.00104
O20 -0.00135 0.00222 0.00105
O21 -0.00203 -0.00137 -0.00254
O22 -0.00823 0.00255 0.00737
O23 0.00455 0.00108 -0.00130
O24 -0.00376 -0.00026 0.00056
O25 0.01012 -0.00614 -0.00591
O26 -0.00437 -0.00233 0.00186
O27 0.00683 0.00459 0.00629
O28 0.00350 0.01193 -0.00563
O29 0.00259 -0.01038 0.00679
O30 0.01734 -0.00099 0.00026
O31 -0.00170 0.00009 0.00074
O32 -0.00692 -0.00201 -0.00303
O33 0.00173 -0.00248 0.00152
O34 0.00077 0.00448 -0.00787
O35 -0.00035 -0.00141 0.00657
O36 -0.00692 0.00617 -0.00093
Si1 -0.00563 -0.00510 -0.00259
Si2 0.00649 -0.00386 -0.00135
Si3 0.00084 -0.00335 -0.03746
Si4 0.01621 -0.01586 0.02288
Si5 0.00477 0.00329 0.00280
Si6 -0.00578 0.00368 0.00418
Si7 0.00656 0.00430 0.00089
Si8 -0.00400 0.00887 0.00055
Si9 0.01078 0.01780 -0.01965
Si10 0.00249 0.00569 0.03340
Si11 -0.00806 -0.01535 -0.00120
Si12 0.00482 -0.00179 -0.00219
Sr1 0.00550 -0.00007 0.00007
Sr2 0.03639 -0.00029 0.00044
Sr3 -0.00603 -0.00029 -0.00058
Sr4 0.00022 -0.00092 -0.00061
Cd1 -0.00049 0.00170 0.00111
Cd2 0.00390 0.01344 0.00419
Pb1 0.00276 -0.01458 -0.00619
Pb2 0.00282 0.01646 0.00638
Pb3 0.00099 0.00299 -0.00134
Pb4 -0.00122 -0.00282 0.00087
Pb5 -0.10072 -0.00597 -0.00043
Pb6 -0.00094 -0.01675 -0.00374

Pb5 moved by -0.01500 0.00000 0.00000; energy -130441.210509
O1 0.00279 0.00126 -0.00157
O2 -0.00134 0.00157 0.00109
O3 -0.00251 -0.00143 -0.00115
O4 -0.00053 0.00605 -0.00884
O5 0.00491 -0.00048 -0.00027
O6 -0.00454 -0.00337 -0.00331
O7 0.00208 0.00002 0.00005
O8 -0.00512 0.00031 0.00122
O9 0.00769 0.00523 -0.00094
O10 0.00454 0.00392 0.00527
O11 0.00578 -0.00644 -0.00682
O12 0.00058 -0.00145 0.00635
O13 -0.01172 -0.00621 -0.00261
O14 -0.00324 -0.00306 0.00179
O15 0.00586 -0.00219 -0.00234
O16 0.00655 0.00590 0.00708
O17 -0.02057 -0.00568 -0.00185
O18 -0.00564 0.00430 0.00568
O19 -0.00105 -0.00182 -0.00093
O20 0.00014 -0.00225 0.00150
O21 0.00261 0.00058 0.00111
O22 0.00774 -0.00321 -0.00757
O23 -0.00468 -0.00069 0.00101
O24 0.00299 0.00195 0.00105
O25 -0.00879 0.00539 0.00592
O26 0.00439 0.00297 -0.00161
O27 -0.00603 -0.00520 -0.00652
O28 -0.00387 -0.01203 0.00689
O29 -0.00358 0.00826 -0.00462
O30 -0.01635 -0.00073 0.00142
O31 0.00229 -0.00002 0.00156
O32 0.00592 0.00218 0.00375
O33 -0.00197 0.00134 -0.00179
O34 -0.00065 -0.00479 0.00787
O35 0.00134 0.00208 -0.00653
O36 0.00867 -0.00375 -0.00066
Si1 0.00642 0.00841 0.00109
Si2 -0.00425 0.00542 0.00439
Si3 -0.00332 0.00288 0.04045
Si4 -0.01532 0.01629 -0.02278
Si5 -0.00519 -0.00545 -0.00423
Si6 0.00665 -0.00580 -0.00683
Si7 -0.00440 -0.00191 0.00055
Si8 0.00423 -0.00927 0.00357
Si9 -0.01223 -0.01746 0.02147
Si10 -0.00015 -0.00177 -0.03440
Si11 0.00859 0.01351 -0.00035
Si12 -0.00641 0.00160 -0.00260
Sr1 -0.00538 -0.00019 0.00033
Sr2 -0.03590 0.00060 -0.00032
Sr3 0.00550 0.00006 -0.00047
Sr4 0.00067 0.00098 0.00102
Cd1 -0.00170 -0.00043 -0.00108
Cd2 -0.00281 -0.01480 -0.00368
Pb1 -0.00266 0.01454 0.00423
Pb2 -0.00450 -0.01490 -0.00581
Pb3 -0.00013 -0.00475 0.00034
Pb4 0.00180 0.00271 0.00074
Pb5 0.09723 0.00450 -0.00004
Pb6 -0.00141 0.01678 0.00377

Pb5 moved by -0.00264 0.01477 -0.00001; energy -130441.210470
O1 -0.00028 -0.00416 -0.00124
O2 -0.00761 -0.00018 -0.00678
O3 -0.00368 -0.00149 -0.01073
O4 -0.00059 0.00113 0.00209
O5 -0.00031 0.00028 -0.00393
O6 -0.00169 -0.01180 0.00081
O7 0.00002 -0.00067 0.00085
O8 0.00345 -0.00185 -0.00975
O9 0.00032 0.00125 0.00013
O10 0.00132 0.00600 0.00380
O11 -0.00117 0.00359 0.00154
O12 0.00122 0.00412 0.00322
O13 0.00290 0.02539 0.00387
O14 -0.00144 -0.00359 0.00348
O15 0.00173 0.00118 -0.00246
O16 -0.00094 0.01156 -0.00149
O17 0.00506 0.01657 -0.00049
O18 -0.00431 0.01365 -0.00214
O19 0.00562 -0.00020 -0.00673
O20 0.00214 -0.00546 0.00143
O21 0.00321 -0.00669 0.00170
O22 -0.00006 0.00930 -0.00085
O23 -0.00032 -0.00643 0.00225
O24 0.00071 0.00065 -0.00317
O25 -0.00066 0.00480 -0.00101
O26 -0.00078 -0.00260 0.00128
O27 0.00310 0.00984 -0.00243
O28 0.00494 0.00158 0.00591
O29 -0.00569 -0.00011 0.00560
O30 -0.00725 0.01108 0.00261
O31 0.00067 -0.00060 0.00199
O32 -0.00283 0.00297 -0.00154
O33 0.00017 -0.00236 0.00187
O34 -0.00001 -0.00150 0.00550
O35 -0.00059 0.00369 0.00114
O36 0.00409 0.00227 0.00000
Si1 -0.00452 -0.00479 0.03054
Si2 -0.00168 -0.00333 0.00484
Si3 -0.00116 -0.00903 -0.00992
Si4 -0.01617 -0.01745 -0.00866
Si5 0.00334 -0.00702 0.00260
Si6 0.00485 -0.00719 0.03832
Si7 0.00189 0.00321 -0.00042
Si8 0.00071 0.01234 -0.00210
Si9 0.00886 -0.01630 -0.00099
Si10 0.00252 -0.00974 -0.02477
Si11 0.00030 0.02008 -0.00689
Si12 -0.00271 0.00315 -0.00408
Sr1 -0.00062 -0.00092 -0.00137
Sr2 -0.00548 -0.00872 0.00065
Sr3 0.00050 -0.00276 -0.00422
Sr4 -0.00070 0.00130 0.00307
Cd1 0.00023 0.00038 0.00199
Cd2 0.01498 0.01553 -0.00405
Pb1 -0.01387 0.00882 0.00580
Pb2 0.01343 0.00518 0.00620
Pb3 0.00197 0.00207 -0.00112
Pb4 -0.00057 0.00637 0.00130
Pb5 0.01122 -0.10150 -0.01801
Pb6 -0.01774 0.02914 -0.00501

Pb5 moved by 0.00264 -0.01477 0.00001; energy -130441.210488
O1 0.00153 0.00357 -0.00109
O2 0.00510 0.00049 0.00810
O3 0.00439 0.00078 0.00862
O4 0.00034 0.00013 -0.00238
O5 0.00162 -0.00106 0.00270
O6 0.00104 0.01265 0.00027
O7 0.00055 -0.00026 -0.00081
O8 -0.00477 0.00254 0.01059
O9 0.00089 -0.00170 -0.00141
O10 -0.00233 -0.00740 -0.00327
O11 0.00080 -0.00598 -0.00274
O12 -0.00254 -0.00409 -0.00408
O13 -0.00267 -0.02187 -0.00227
O14 0.00062 0.00363 -0.00316
O15 -0.00203 -0.00248 0.00220
O16 0.00154 -0.01099 0.00157
O17 -0.00498 -0.01606 -0.00034
O18 0.00577 -0.01216 0.00239
O19 -0.00570 -0.00039 0.00482
O20 -0.00325 0.00544 0.00113
O21 -0.00273 0.00588 -0.00323
O22 -0.00032 -0.00991 0.00082
O23 0.00022 0.00688 -0.00259
O24 -0.00148 0.00108 0.00479
O25 0.00226 -0.00638 0.00040
O26 0.00077 0.00326 -0.00103
O27 -0.00239 -0.01061 0.00220
O28 -0.00516 -0.00126 -0.00479
O29 0.00487 -0.00223 -0.00339
O30 0.00729 -0.01242 -0.00147
O31 -0.00008 0.00071 0.00031
O32 0.00180 -0.00266 0.00232
O33 -0.00039 0.00121 -0.00216
O34 0.00011 0.00114 -0.00546
O35 0.00161 -0.00309 -0.00099
O36 -0.00232 0.00033 -0.00165
Si1 0.00539 0.00825 -0.03258
Si2 0.00404 0.00500 -0.00174
Si3 -0.00132 0.00853 0.01334
Si4 0.01693 0.01713 0.00920
Si5 -0.00365 0.00476 -0.00412
Si6 -0.00391 0.00501 -0.04039
Si7 0.00032 -0.00067 0.00188
Si8 -0.00054 -0.01280 0.00632
Si9 -0.01036 0.01725 0.00234
Si10 -0.00012 0.01369 0.02350
Si11 0.00012 -0.02178 0.00515
Si12 0.00107 -0.00346 -0.00071
Sr1 0.00077 0.00066 0.00178
Sr2 0.00586 0.00906 -0.00053
Sr3 -0.00105 0.00252 0.00315
Sr4 0.00156 -0.00128 -0.00269
Cd1 -0.00244 0.00091 -0.00194
Cd2 -0.01355 -0.01689 0.00449
Pb1 0.01371 -0.00913 -0.00773
Pb2 -0.01538 -0.00327 -0.00560
Pb3 -0.00104 -0.00386 0.00008
Pb4 0.00116 -0.00643 0.00036
Pb5 -0.01334 0.09949 0.01636
Pb6 0.01583 -0.02935 0.00516

Pb5 moved by -0.00004 -0.00464 0.01427; energy -130441.210546
O1 0.00304 0.00313 -0.00102
O2 -0.00460 -0.00315 -0.00134
O3 -0.00228 -0.00340 -0.00574
O4 0.00144 0.00617 -0.00824
O5 0.00098 -0.00121 -0.00254
O6 0.00232 0.00893 0.00458
O7 -0.00004 0.00032 -0.00323
O8 0.00271 -0.00303 -0.00305
O9 0.00367 0.00379 -0.00076
O10 -0.00511 -0.00437 -0.00393
O11 0.00451 -0.00483 -0.00543
O12 -0.00326 -0.00085 -0.00897
O13 -0.00073 -0.00247 0.00861
O14 0.00040 0.00408 -0.00564
O15 -0.00167 -0.00332 0.00389
O16 -0.00370 -0.00579 0.00518
O17 -0.00796 -0.00639 0.01424
O18 -0.00160 -0.00300 -0.01033
O19 0.00287 -0.00312 -0.00318
O20 -0.00306 0.00398 0.00229
O21 0.00179 -0.00022 0.00117
O22 0.00588 -0.00443 0.00345
O23 -0.00343 0.00227 0.00051
O24 -0.00127 -0.00071 -0.00148
O25 0.00074 -0.00315 0.00769
O26 -0.00063 0.00160 0.00095
O27 0.00198 -0.00449 -0.01080
O28 -0.00338 0.00570 0.00055
O29 0.00267 0.00601 -0.00145
O30 0.00277 -0.00093 0.01285
O31 0.00057 0.00079 -0.00221
O32 -0.00047 -0.00146 0.00444
O33 -0.00003 0.00248 -0.00621
O34 -0.00159 0.00514 -0.00823
O35 0.00275 0.00018 -0.00808
O36 -0.00302 0.00419 -0.00060
Si1 -0.00076 0.01758 0.01256
Si2 -0.00182 0.00603 0.00101
Si3 -0.01871 -0.00534 0.03283
Si4 0.02439 0.00111 0.01662
Si5 0.00390 0.00401 -0.00095
Si6 0.00211 0.01921 0.01506
Si7 -0.00180 -0.00374 0.00239
Si8 0.00140 -0.01732 0.00721
Si9 -0.02010 -0.00318 0.01553
Si10 0.01890 -0.00326 0.02785
Si11 -0.00318 -0.02371 0.00220
Si12 0.00154 -0.00434 -0.00071
Sr1 0.00017 -0.00175 0.00830
Sr2 -0.00007 0.00398 -0.01616
Sr3 -0.00036 -0.00318 0.01267
Sr4 -0.00006 0.00100 0.00753
Cd1 -0.00094 0.00131 0.00673
Cd2 0.00128 -0.00538 -0.01283
Pb1 -0.00466 0.00710 -0.00320
Pb2 0.00400 0.00809 0.00003
Pb3 0.00007 -0.00372 0.00177
Pb4 0.00148 -0.00076 0.00439
Pb5 0.00048 0.01445 -0.09191
Pb6 -0.00049 -0.00662 -0.01681

Pb5 moved by 0.00004 0.00464 -0.01427; energy -130441.210551
O1 -0.00177 -0.00365 -0.00129
O2 0.00211 0.00343 0.00274
O3 0.00297 0.00273 0.00352
O4 -0.00173 -0.00499 0.00798
O5 0.00032 0.00046 0.00128
O6 -0.00297 -0.00811 -0.00363
O7 0.00062 -0.00122 0.00329
O8 -0.00404 0.00368 0.00401
O9 -0.00240 -0.00418 -0.00050
O10 0.00406 0.00292 0.00447
O11 -0.00494 0.00250 0.00424
O12 0.00197 0.00087 0.00815
O13 0.00052 0.00397 -0.00821
O14 -0.00123 -0.00409 0.00592
O15 0.00142 0.00208 -0.00420
O16 0.00431 0.00646 -0.00516
O17 0.00893 0.00734 -0.01572
O18 0.00299 0.00429 0.01054
O19 -0.00293 0.00259 0.00120
O20 0.00194 -0.00406 0.00024
O21 -0.00124 -0.00057 -0.00260
O22 -0.00620 0.00369 -0.00342
O23 0.00329 -0.00180 -0.00078
O24 0.00047 0.00241 0.00314
O25 0.00073 0.00247 -0.00766
O26 0.00064 -0.00096 -0.00073
O27 -0.00131 0.00393 0.01066
O28 0.00303 -0.00544 0.00037
O29 -0.00356 -0.00827 0.00378
O30 -0.00258 -0.00047 -0.01148
O31 0.00003 -0.00070 0.00450
O32 -0.00054 0.00171 -0.00364
O33 -0.00020 -0.00358 0.00594
O34 0.00165 -0.00543 0.00827
O35 -0.00169 0.00041 0.00820
O36 0.00482 -0.00166 -0.00106
Si1 0.00160 -0.01460 -0.01425
Si2 0.00417 -0.00446 0.00213
Si3 0.01678 0.00500 -0.02980
Si4 -0.02399 -0.00120 -0.01624
Si5 -0.00422 -0.00617 -0.00060
Si6 -0.00118 -0.02086 -0.01752
Si7 0.00395 0.00618 -0.00097
Si8 -0.00116 0.01665 -0.00304
Si9 0.01821 0.00398 -0.01398
Si10 -0.01599 0.00703 -0.02889
Si11 0.00369 0.02217 -0.00380
Si12 -0.00319 0.00410 -0.00406
Sr1 -0.00002 0.00149 -0.00789
Sr2 0.00042 -0.00366 0.01629
Sr3 -0.00021 0.00294 -0.01373
Sr4 0.00091 -0.00094 -0.00714
Cd1 -0.00128 -0.00007 -0.00669
Cd2 -0.00013 0.00386 0.01336
Pb1 0.00471 -0.00741 0.00112
Pb2 -0.00577 -0.00626 0.00066
Pb3 0.00085 0.00199 -0.00275
Pb4 -0.00087 0.00064 -0.00279
Pb5 -0.00296 -0.01596 0.09140
Pb6 -0.00178 0.00682 0.01682

Pb6 moved by 0.01500 0.00000 0.00000; energy -130441.210544
O1 -0.01310 -0.00054 -0.00150
O2 0.00000 0.00113 0.00040
O3 -0.00386 -0.00179 -0.00666
O4 0.00102 0.00249 -0.00019
O5 -0.00500 0.00110 0.00494
O6 0.00855 -0.00110 0.00048
O7 -0.00190 -0.00083 -0.00712
O8 0.00044 -0.00032 0.00122
O9 -0.00848 -0.00616 -0.00574
O10 0.00003 -0.00043 0.00046
O11 0.00274 -0.00610 0.00386
O12 -0.00186 -0.00015 -0.00043
O13 0.00289 0.00474 0.00175
O14 0.00191 0.00002 0.00006
O15 0.01442 0.00633 -0.00128
O16 -0.00432 -0.00005 0.00036
O17 0.00350 0.00104 -0.00090
O18 0.00177 0.00077 -0.00005
O19 0.01113 -0.00037 0.00000
O20 -0.00430 -0.00424 -0.00225
O21 0.01236 -0.00533 0.00105
O22 -0.00325 -0.00323 0.00022
O23 0.01234 0.00369 -0.00332
O24 -0.00219 0.00069 0.00093
O25 0.01415 -0.00593 0.00573
O26 -0.00457 0.00195 0.00310
O27 0.00399 0.00493 -0.00420
O28 0.00025 0.00027 0.00003
O29 -0.00860 0.00378 0.00472
O30 0.00683 0.00060 0.00064
O31 -0.00221 -0.00012 0.00111
O32 -0.00279 0.00051 -0.00133
O33 -0.00324 -0.00033 0.00647
O34 0.00234 0.00028 0.00029
O35 -0.00188 -0.00009 0.00018
O36 -0.00111 0.00034 -0.00055
Si1 -0.00754 -0.00223 0.02416
Si2 -0.00418 0.00558 -0.02615
Si3 -0.00751 -0.00094 0.00202
Si4 0.00254 0.00093 0.00053
Si5 0.00107 -0.00180 0.00094
Si6 -0.00204 -0.00108 -0.00186
Si7 0.02727 0.00540 0.01825
Si8 0.02446 -0.00304 -0.01310
Si9 0.01031 0.00200 0.00078
Si10 -0.00154 0.00154 -0.00075
Si11 -0.00743 0.00449 0.00264
Si12 0.00798 0.00091 -0.00191
Sr1 0.00040 0.00095 0.00061
Sr2 0.00385 0.01352 0.00325
Sr3 -0.00052 -0.00143 -0.00149
Sr4 0.00092 0.00103 0.00070
Cd1 0.00310 0.00065 -0.00011
Cd2 0.00143 -0.01511 -0.00158
Pb1 0.00442 0.00731 -0.00274
Pb2 0.02460 0.00085 0.00097
Pb3 0.00003 -0.00567 -0.00528
Pb4 -0.01798 0.00001 0.00054
Pb5 -0.00021 -0.01755 -0.00527
Pb6 -0.09140 0.00614 0.00236

Pb6 moved by -0.01500 0.00000 0.00000; energy -130441.210577
O1 0.01432 0.00001 -0.00085
O2 -0.00248 -0.00081 0.00094
O3 0.00453 0.00107 0.00450
O4 -0.00124 -0.00130 -0.00004
O5 0.00633 -0.00186 -0.00615
O6 -0.00918 0.00192 0.00044
O7 0.00249 -0.00006 0.00715
O8 -0.00177 0.00101 -0.00034
O9 0.00964 0.00573 0.00438
O10 -0.00101 -0.00099 0.00008
O11 -0.00312 0.00374 -0.00499
O12 0.00051 0.00012 -0.00040
O13 -0.00311 -0.00321 -0.00146
O14 -0.00278 0.00000 0.00015
O15 -0.01381 -0.00690 0.00025
O16 0.00508 0.00062 -0.00010
O17 -0.00363 -0.00057 0.00021
O18 -0.00036 0.00065 0.00031
O19 -0.01116 -0.00016 -0.00192
O20 0.00308 0.00426 0.00482
O21 -0.01109 0.00411 -0.00182
O22 0.00305 0.00253 -0.00041
O23 -0.01309 -0.00363 0.00379
O24 0.00141 0.00103 0.00070
O25 -0.01356 0.00602 -0.00645
O26 0.00459 -0.00127 -0.00282
O27 -0.00325 -0.00561 0.00401
O28 -0.00048 -0.00041 0.00131
O29 0.00777 -0.00597 -0.00267
O30 -0.00747 -0.00165 0.00007
O31 0.00282 0.00020 0.00121
O32 0.00178 -0.00025 0.00210
O33 0.00298 -0.00079 -0.00672
O34 -0.00221 -0.00061 -0.00022
O35 0.00288 0.00069 -0.00010
O36 0.00283 0.00218 -0.00109
Si1 0.00841 0.00556 -0.02595
Si2 0.00645 -0.00397 0.02914
Si3 0.00504 0.00047 0.00110
Si4 -0.00165 -0.00087 -0.00007
Si5 -0.00141 -0.00042 -0.00244
Si6 0.00296 -0.00103 -0.00047
Si7 -0.02496 -0.00304 -0.01656
Si8 -0.02426 0.00246 0.01747
Si9 -0.01179 -0.00119 0.00074
Si10 0.00394 0.00234 -0.00056
Si11 0.00822 -0.00620 -0.00413
Si12 -0.00959 -0.00118 -0.00290
Sr1 -0.00027 -0.00119 -0.00020
Sr2 -0.00351 -0.01311 -0.00308
Sr3 -0.00002 0.00120 0.00044
Sr4 -0.00003 -0.00099 -0.00031
Cd1 -0.00529 0.00063 0.00014
Cd2 -0.00033 0.01363 0.00201
Pb1 -0.00440 -0.00756 0.00073
Pb2 -0.02640 0.00099 -0.00044
Pb3 0.00073 0.00388 0.00432
Pb4 0.01853 -0.00004 0.00100
Pb5 -0.00068 0.01647 0.00443
Pb6 0.08915 -0.00665 -0.00225

Pb6 moved by -0.00264 0.01477 -0.00001; energy -130441.210556
O1 0.00352 0.00276 0.00021
O2 -0.00111 -0.00264 0.00087
O3 0.00392 0.00140 0.00773
O4 0.00044 -0.00490 0.00060
O5 -0.00146 0.00081 0.00631
O6 -0.00146 0.01067 -0.00361
O7 0.00357 0.00241 0.00724
O8 0.00032 -0.00166 0.00110
O9 0.00134 0.00745 -0.00185
O10 -0.00383 -0.00613 -0.00533
O11 -0.00010 -0.00519 0.00256
O12 -0.00094 -0.00180 0.00074
O13 -0.00177 -0.01090 -0.00018
O14 -0.00410 -0.00171 -0.00875
O15 0.00086 0.00726 0.00089
O16 0.00123 -0.00287 0.00288
O17 -0.00032 -0.00847 0.00191
O18 0.00475 -0.00521 -0.00517
O19 -0.00217 0.00154 0.00675
O20 -0.00861 -0.00144 -0.00167
O21 -0.00065 0.00927 0.00108
O22 0.00103 -0.00304 -0.00275
O23 -0.00150 0.00730 0.00007
O24 -0.00137 -0.00027 0.00195
O25 -0.00606 0.00686 -0.00547
O26 0.00476 0.00051 -0.00345
O27 -0.00099 -0.00653 0.00466
O28 -0.00374 -0.01142 0.00098
O29 0.00127 0.00406 -0.00144
O30 0.00233 0.00160 -0.00823
O31 0.00143 -0.00087 -0.00100
O32 -0.00029 -0.00547 0.00108
O33 -0.00298 0.00148 0.00484
O34 -0.00008 0.00636 -0.00728
O35 0.00070 0.00049 -0.00123
O36 0.00058 -0.00410 -0.00043
Si1 0.00100 0.00576 -0.02727
Si2 0.00398 0.00386 -0.01583
Si3 -0.00071 0.00844 -0.00271
Si4 0.00176 0.00858 -0.00188
Si5 -0.00006 0.00575 -0.00177
Si6 -0.00079 0.00587 -0.00212
Si7 -0.01460 -0.01627 -0.00907
Si8 0.00589 -0.01457 0.00005
Si9 -0.00249 -0.00039 0.00242
Si10 0.00120 0.00578 0.03066
Si11 0.02317 0.01831 0.01777
Si12 0.00056 0.00477 0.00014
Sr1 0.00089 -0.00026 0.00028
Sr2 0.01266 0.01419 0.00102
Sr3 -0.00119 0.00103 0.00045
Sr4 0.00122 -0.00231 0.00076
Cd1 -0.00185 0.00311 -0.00484
Cd2 -0.01283 0.02280 -0.00283
Pb1 0.00295 0.00834 -0.00325
Pb2 -0.00622 -0.00590 -0.00151
Pb3 -0.00952 -0.00270 0.01175
Pb4 0.00264 -0.00204 -0.01443
Pb5 -0.01719 0.02885 0.00196
Pb6 0.02107 -0.08865 0.02368

Pb6 moved by 0.00264 -0.01477 0.00001; energy -130441.210547
O1 -0.00233 -0.00332 -0.00251
O2 -0.00138 0.00292 0.00044
O3 -0.00323 -0.00211 -0.00990
O4 -0.00068 0.00610 -0.00080
O5 0.00279 -0.00158 -0.00758
O6 0.00093 -0.01132 0.00385
O7 -0.00298 -0.00331 -0.00717
O8 -0.00162 0.00231 -0.00024
O9 -0.00012 -0.00778 0.00059
O10 0.00282 0.00468 0.00583
O11 -0.00032 0.00293 -0.00371
O12 -0.00040 0.00181 -0.00153
O13 0.00158 0.01247 0.00037
O14 0.00329 0.00175 0.00910
O15 -0.00098 -0.00840 -0.00136
O16 -0.00042 0.00352 -0.00260
O17 0.00018 0.00893 -0.00253
O18 -0.00330 0.00662 0.00537
O19 0.00209 -0.00207 -0.00871
O20 0.00753 0.00136 0.00421
O21 0.00159 -0.01041 -0.00212
O22 -0.00120 0.00238 0.00253
O23 0.00131 -0.00700 -0.00020
O24 0.00058 0.00195 -0.00034
O25 0.00689 -0.00707 0.00495
O26 -0.00481 0.00011 0.00371
O27 0.00174 0.00590 -0.00483
O28 0.00360 0.01135 0.00042
O29 -0.00213 -0.00613 0.00354
O30 -0.00289 -0.00162 0.00944
O31 -0.00084 0.00096 0.00332
O32 -0.00077 0.00572 -0.00033
O33 0.00272 -0.00259 -0.00503
O34 0.00020 -0.00660 0.00726
O35 0.00031 0.00016 0.00135
O36 0.00116 0.00663 -0.00121
Si1 -0.00017 -0.00250 0.02543
Si2 -0.00165 -0.00236 0.01904
Si3 -0.00171 -0.00897 0.00569
Si4 -0.00094 -0.00859 0.00231
Si5 -0.00025 -0.00792 0.00028
Si6 0.00168 -0.00794 -0.00008
Si7 0.01675 0.01873 0.01045
Si8 -0.00545 0.01399 0.00394
Si9 0.00098 0.00103 -0.00093
Si10 0.00121 -0.00186 -0.03162
Si11 -0.02286 -0.02026 -0.01957
Si12 -0.00215 -0.00502 -0.00494
Sr1 -0.00074 -0.00002 0.00011
Sr2 -0.01209 -0.01384 -0.00090
Sr3 0.00063 -0.00130 -0.00153
Sr4 -0.00036 0.00237 -0.00038
Cd1 -0.00035 -0.00183 0.00487
Cd2 0.01431 -0.02445 0.00338
Pb1 -0.00297 -0.00851 0.00126
Pb2 0.00437 0.00766 0.00216
Pb3 0.01048 0.00100 -0.01283
Pb4 -0.00212 0.00203 0.01596
Pb5 0.01590 -0.02974 -0.00284
Pb6 -0.02334 0.08911 -0.02282

Pb6 moved by -0.00004 -0.00464 0.01427; energy -130441.210384
O1 0.00113 -0.00169 -0.00236
O2 -0.00180 0.00214 -0.00030
O3 -0.00489 -0.00112 -0.01288
O4 -0.00004 0.00011 -0.00278
O5 0.00642 -0.00023 -0.01209
O6 0.00031 0.00159 0.01035
O7 -0.00443 -0.00274 -0.01073
O8 -0.00023 0.00357 -0.00136
O9 -0.00296 -0.00854 -0.00081
O10 -0.00166 -0.00218 -0.00063
O11 -0.00078 0.00742 -0.00650
O12 -0.00066 0.00095 -0.00517
O13 0.00094 0.00837 0.00485
O14 -0.00117 -0.00232 -0.00231
O15 -0.00147 -0.00295 0.00272
O16 0.00166 0.00587 0.00057
O17 -0.00107 0.00453 0.00337
O18 0.00150 -0.00045 -0.00037
O19 0.00019 0.00293 -0.01535
O20 -0.00213 -0.00231 0.00293
O21 0.00381 -0.00732 0.00655
O22 -0.00099 0.00104 0.00294
O23 -0.00927 -0.00938 0.01045
O24 -0.00065 0.00127 -0.00245
O25 0.00476 -0.00223 0.01039
O26 -0.00068 -0.00181 0.00389
O27 0.00080 0.00809 -0.00600
O28 -0.00050 -0.00029 0.00069
O29 0.00435 -0.01044 0.00051
O30 0.00066 -0.00474 0.01154
O31 0.00125 -0.00141 -0.00041
O32 -0.00046 0.00314 0.00204
O33 0.00598 -0.00237 -0.01288
O34 -0.00032 -0.00591 -0.00499
O35 0.00073 -0.00207 -0.00394
O36 0.00056 0.00232 -0.00067
Si1 0.00910 -0.01142 0.03284
Si2 -0.00771 -0.01234 0.03547
Si3 -0.00103 -0.00845 0.00150
Si4 0.00057 -0.00481 0.00439
Si5 0.00159 -0.00195 0.00089
Si6 0.00065 -0.00275 -0.00178
Si7 0.02165 0.01482 0.01533
Si8 -0.02449 0.01272 0.01750
Si9 -0.00140 0.00798 0.00294
Si10 0.00165 0.01298 0.00218
Si11 0.00287 0.00546 0.00061
Si12 0.00065 0.00054 -0.00266
Sr1 0.00039 0.00150 0.00784
Sr2 -0.00247 -0.00873 -0.01351
Sr3 -0.00049 0.00188 0.00742
Sr4 0.00078 0.00181 0.00718
Cd1 -0.00138 -0.00425 0.01138
Cd2 0.00336 -0.01280 -0.01295
Pb1 -0.00418 -0.01225 -0.00082
Pb2 0.00017 0.00412 0.00153
Pb3 -0.00349 0.00786 0.00400
Pb4 0.00358 -0.00877 0.03288
Pb5 0.00115 -0.01438 -0.01951
Pb6 -0.00037 0.05040 -0.10342

Pb6 moved by 0.00004 0.00464 -0.01427; energy -130441.210386
O1 0.00015 0.00112 0.00004
O2 -0.00070 -0.00180 0.00165
O3 0.00563 0.00041 0.01069
O4 -0.00018 0.00107 0.00253
O5 -0.00514 -0.00052 0.01081
O6 -0.00092 -0.00096 -0.00952
O7 0.00498 0.00183 0.01078
O8 -0.00108 -0.00284 0.00226
O9 0.00416 0.00811 -0.00045
O10 0.00067 0.00075 0.00119
O11 0.00036 -0.00978 0.00531
O12 -0.00069 -0.00098 0.00432
O13 -0.00116 -0.00680 -0.00452
O14 0.00031 0.00237 0.00249
O15 0.00199 0.00237 -0.00384
O16 -0.00089 -0.00528 -0.00031
O17 0.00095 -0.00409 -0.00408
O18 -0.00008 0.00188 0.00065
O19 -0.00027 -0.00356 0.01350
O20 0.00089 0.00225 -0.00043
O21 -0.00248 0.00594 -0.00721
O22 0.00080 -0.00169 -0.00312
O23 0.00806 0.00903 -0.00952
O24 -0.00013 0.00045 0.00408
O25 -0.00421 0.00236 -0.01115
O26 0.00070 0.00245 -0.00367
O27 -0.00004 -0.00881 0.00578
O28 0.00028 0.00012 0.00063
O29 -0.00515 0.00820 0.00161
O30 -0.00131 0.00379 -0.01067
O31 -0.00066 0.00149 0.00268
O32 -0.00055 -0.00287 -0.00125
O33 -0.00616 0.00123 0.01257
O34 0.00043 0.00548 0.00500
O35 0.00028 0.00268 0.00405
O36 0.00116 0.00017 -0.00099
Si1 -0.00864 0.01499 -0.03484
Si2 0.01044 0.01414 -0.03249
Si3 -0.00142 0.00804 0.00164
Si4 0.00030 0.00489 -0.00388
Si5 -0.00192 -0.00027 -0.00242
Si6 0.00028 0.00060 -0.00054
Si7 -0.01932 -0.01229 -0.01383
Si8 0.02443 -0.01308 -0.01323
Si9 -0.00013 -0.00724 -0.00144
Si10 0.00076 -0.00892 -0.00357
Si11 -0.00217 -0.00717 -0.00198
Si12 -0.00222 -0.00076 -0.00209
Sr1 -0.00023 -0.00172 -0.00741
Sr2 0.00280 0.00897 0.01368
Sr3 -0.00008 -0.00208 -0.00844
Sr4 0.00008 -0.00181 -0.00678
Cd1 -0.00083 0.00551 -0.01132
Cd2 -0.00221 0.01144 0.01327
Pb1 0.00414 0.01194 -0.00122
Pb2 -0.00202 -0.00237 -0.00087
Pb3 0.00433 -0.00969 -0.00489
Pb4 -0.00293 0.00855 -0.03080
Pb5 -0.00208 0.01315 0.01869
Pb6 -0.00133 -0.05032 0.10289
```

The force constants are Φ(iα, jβ) = −ΔF(jβ)/Δu(iα), with the forces at rest taken off. In the first cell the force on O1 changes by -0.61100 eV/Å along its shift, so its spring that way is 0.61100/0.015 = 40.733 eV/Å² from this one sense. The two senses are averaged, and symmetry supplies the other atoms.

An exact Φ is symmetric, and each row sums to zero over the atoms, since moving the whole crystal costs nothing. The raw one is asymmetric by 0.0011 eV/Å² in root mean square and 0.017 at most, and its sums miss zero by up to 0.001. Both faults were taken out. That repair, weighted by the masses and applied to a mode's eigenvector, measures the mode's noise, which is taken as no less than the root-mean-square asymmetry divided by the mode's mean mass, weighted by the squared displacements. For the lowest mode its size is 4.56e-05 eV/Å²/amu, which is worth 521.47 × √4.56e-05 = 3.5 cm⁻¹. A mode whose frequency is under its own noise can't be told from zero.

Each site's own block of Φ gives the springs that hold it when all other atoms stand still, and the frequencies at which it would rattle alone:

| Site | Atoms | Principal springs (eV/Å²) | Lone frequencies (cm⁻¹) |
| --- | --- | --- | --- |
| O1 | 1 | 6.79 18.21 40.94 | 340 556 834 |
| O2 | 1 | 6.89 18.42 40.79 | 342 559 833 |
| O3 | 1 | 6.18 7.61 37.27 | 324 360 796 |
| O4 | 1 | 6.28 7.95 38.66 | 327 368 811 |
| O5 | 1 | 5.31 7.90 37.66 | 300 366 800 |
| O6 | 1 | 5.89 6.70 35.42 | 316 338 776 |
| O7 | 1 | 6.25 9.14 36.06 | 326 394 783 |
| O8 | 1 | 5.57 7.96 38.23 | 308 368 806 |
| O9 | 1 | 6.81 16.34 37.17 | 340 527 795 |
| O10 | 1 | 6.92 16.64 37.27 | 343 532 796 |
| O11 | 1 | 6.94 17.51 40.94 | 343 546 834 |
| O12 | 1 | 6.34 7.56 39.57 | 328 359 820 |
| O13 | 1 | 5.46 8.95 35.55 | 305 390 777 |
| O14 | 1 | 6.31 8.45 37.14 | 328 379 795 |
| O15 | 1 | 5.51 7.61 35.19 | 306 360 773 |
| O16 | 1 | 5.48 7.92 39.31 | 305 367 817 |
| O17 | 1 | 5.66 7.57 37.29 | 310 359 796 |
| O18 | 1 | 6.94 17.24 39.65 | 343 541 821 |
| O19 | 1 | 6.74 17.08 38.54 | 338 539 809 |
| O20 | 1 | 6.71 17.17 38.35 | 338 540 807 |
| O21 | 1 | 5.38 6.24 35.61 | 302 326 778 |
| O22 | 1 | 5.18 7.02 37.18 | 297 345 795 |
| O23 | 1 | 5.06 7.62 36.17 | 293 360 784 |
| O24 | 1 | 5.85 6.87 37.37 | 315 342 797 |
| O25 | 1 | 5.51 7.00 35.21 | 306 345 774 |
| O26 | 1 | 5.19 7.97 37.71 | 297 368 801 |
| O27 | 1 | 7.03 17.57 40.68 | 346 547 831 |
| O28 | 1 | 6.76 16.63 40.89 | 339 532 834 |
| O29 | 1 | 6.68 16.42 40.69 | 337 528 832 |
| O30 | 1 | 5.85 7.25 36.22 | 315 351 785 |
| O31 | 1 | 5.99 8.16 36.69 | 319 372 790 |
| O32 | 1 | 6.18 9.45 35.62 | 324 401 778 |
| O33 | 1 | 6.11 9.31 36.89 | 322 398 792 |
| O34 | 1 | 6.19 6.85 37.29 | 324 341 796 |
| O35 | 1 | 6.98 7.73 38.65 | 345 362 810 |
| O36 | 1 | 6.83 17.21 41.08 | 341 541 836 |
| Si1 | 1 | 36.37 45.91 51.79 | 593 667 708 |
| Si2 | 1 | 35.89 45.80 51.62 | 590 666 707 |
| Si3 | 1 | 34.29 44.76 56.73 | 576 658 741 |
| Si4 | 1 | 33.50 45.18 58.01 | 569 661 749 |
| Si5 | 1 | 35.04 45.45 52.82 | 582 663 715 |
| Si6 | 1 | 38.24 45.29 53.28 | 608 662 718 |
| Si7 | 1 | 35.66 45.82 51.32 | 588 666 705 |
| Si8 | 1 | 38.65 46.65 51.70 | 612 672 708 |
| Si9 | 1 | 32.43 44.62 56.26 | 560 657 738 |
| Si10 | 1 | 33.27 43.74 55.91 | 568 651 736 |
| Si11 | 1 | 36.49 47.57 49.72 | 594 679 694 |
| Si12 | 1 | 36.49 46.86 51.27 | 594 674 705 |
| Sr1 | 1 | 6.02 8.37 9.00 | 137 161 167 |
| Sr2 | 1 | 5.47 8.12 9.02 | 130 159 167 |
| Sr3 | 1 | 5.53 7.67 9.88 | 131 154 175 |
| Sr4 | 1 | 6.64 7.84 11.01 | 144 156 185 |
| Cd1 | 1 | 3.38 9.38 12.48 | 90 151 174 |
| Cd2 | 1 | 3.39 8.98 12.48 | 91 147 174 |
| Pb1 | 1 | 4.65 6.18 7.29 | 78 90 98 |
| Pb2 | 1 | 5.09 5.68 10.52 | 82 86 117 |
| Pb3 | 1 | 5.26 6.09 9.82 | 83 89 114 |
| Pb4 | 1 | 4.20 6.21 6.92 | 74 90 95 |
| Pb5 | 1 | 5.61 6.61 8.05 | 86 93 103 |
| Pb6 | 1 | 4.55 6.13 7.98 | 77 90 102 |

#### The modes

Dividing Φ by the square roots of the two masses gives the dynamical matrix, whose eigenvalues are the squared frequencies. Three are the crystal's rigid translations, which leaves 177 optical modes. The matrix was first split by the point group's representations, so that each mode has a label however close two frequencies lie. By symmetry the optical modes are 177A, allowed in both Raman and infrared spectra.

For the highest mode the eigenvalue is 4.1470 eV/Å²/amu, and 521.47 × √4.1470 = 1061.9 cm⁻¹. These are transverse frequencies, without the field of a long polar wave. The number of atoms that take part is the inverse of the sum of the squares of their shares of the kinetic energy.

| Mode | cm⁻¹ | THz | Symmetry | Allowed in | Atoms taking part | Kinetic energy and motion |
| --- | --- | --- | --- | --- | --- | --- |
| 1 | 42.8 | 1.28 | A | Raman and infrared | 5.7 | Pb 82% |
| 2 | 43.7 | 1.31 | A | Raman and infrared | 4.8 | Pb 73% |
| 3 | 46.8 | 1.40 | A | Raman and infrared | 5.1 | Pb 84% |
| 4 | 51.2 | 1.53 | A | Raman and infrared | 5.6 | Pb 77% |
| 5 | 51.5 | 1.54 | A | Raman and infrared | 7.8 | Pb 67%, Cd 20% |
| 6 | 56.9 | 1.71 | A | Raman and infrared | 8.0 | Pb 69% |
| 7 | 59.5 | 1.79 | A | Raman and infrared | 7.4 | Pb 77% |
| 8 | 60.5 | 1.81 | A | Raman and infrared | 8.4 | Pb 76% |
| 9 | 63.8 | 1.91 | A | Raman and infrared | 4.3 | Pb 86% |
| 10 | 64.8 | 1.94 | A | Raman and infrared | 4.8 | Pb 87% |
| 11 | 67.7 | 2.03 | A | Raman and infrared | 9.0 | Pb 65% |
| 12 | 71.8 | 2.15 | A | Raman and infrared | 7.1 | Pb 43%, Cd 32% |
| 13 | 73.3 | 2.20 | A | Raman and infrared | 10.4 | Pb 38%, Cd 26%, Sr 22% |
| 14 | 78.1 | 2.34 | A | Raman and infrared | 3.8 | Pb 89% |
| 15 | 79.3 | 2.38 | A | Raman and infrared | 8.4 | Pb 57%, Cd 24% |
| 16 | 82.4 | 2.47 | A | Raman and infrared | 10.2 | Pb 42%, Sr 33% |
| 17 | 83.5 | 2.50 | A | Raman and infrared | 11.8 | Pb 49%, O 16%, Sr 16% |
| 18 | 87.2 | 2.62 | A | Raman and infrared | 6.4 | Pb 44%, Cd 23%, Sr 18% |
| 19 | 90.9 | 2.72 | A | Raman and infrared | 6.4 | Pb 71% |
| 20 | 92.8 | 2.78 | A | Raman and infrared | 10.5 | Pb 54% |
| 21 | 97.1 | 2.91 | A | Raman and infrared | 14.0 | Sr 27%, Pb 27%, Cd 19% |
| 22 | 99.4 | 2.98 | A | Raman and infrared | 8.2 | Sr 50%, O 30% |
| 23 | 104.1 | 3.12 | A | Raman and infrared | 19.1 | Sr 36%, O 28%, Pb 18% |
| 24 | 106.4 | 3.19 | A | Raman and infrared | 14.5 | Cd 25%, O 24%, Pb 21% |
| 25 | 108.5 | 3.25 | A | Raman and infrared | 21.1 | O 35%, Sr 23%, Cd 15% |
| 26 | 112.8 | 3.38 | A | Raman and infrared | 13.4 | Sr 39%, O 23%, Cd 17% |
| 27 | 113.4 | 3.40 | A | Raman and infrared | 24.7 | O 38%, Sr 21%, Pb 18% |
| 28 | 117.2 | 3.51 | A | Raman and infrared | 19.3 | O 28%, Sr 27%, Pb 19% |
| 29 | 120.0 | 3.60 | A | Raman and infrared | 17.8 | Sr 36%, O 32%, Pb 15% |
| 30 | 121.8 | 3.65 | A | Raman and infrared | 15.0 | Sr 34%, O 33% |
| 31 | 125.0 | 3.75 | A | Raman and infrared | 30.0 | O 49%, Si 18% |
| 32 | 128.9 | 3.86 | A | Raman and infrared | 25.5 | O 36%, Sr 25%, Cd 15% |
| 33 | 132.5 | 3.97 | A | Raman and infrared | 19.2 | O 44%, Sr 30%, Si 15% |
| 34 | 136.3 | 4.09 | A | Raman and infrared | 23.6 | O 42%, Sr 28% |
| 35 | 136.8 | 4.10 | A | Raman and infrared | 24.4 | O 55%, Si 17% |
| 36 | 139.9 | 4.20 | A | Raman and infrared | 15.0 | O 47%, Sr 31% |
| 37 | 140.3 | 4.21 | A | Raman and infrared | 22.4 | O 47%, Sr 21% |
| 38 | 144.5 | 4.33 | A | Raman and infrared | 16.3 | O 37%, Sr 37% |
| 39 | 145.4 | 4.36 | A | Raman and infrared | 22.6 | O 52%, Sr 25% |
| 40 | 151.1 | 4.53 | A | Raman and infrared | 27.1 | O 48%, Sr 24%, Si 19% |
| 41 | 155.4 | 4.66 | A | Raman and infrared | 22.0 | O 49%, Si 21%, Sr 18% |
| 42 | 157.2 | 4.71 | A | Raman and infrared | 31.9 | O 54%, Si 20% |
| 43 | 164.8 | 4.94 | A | Raman and infrared | 34.9 | O 60%, Si 20% |
| 44 | 167.4 | 5.02 | A | Raman and infrared | 23.9 | O 53% |
| 45 | 168.4 | 5.05 | A | Raman and infrared | 31.2 | O 58%, Si 19% |
| 46 | 173.2 | 5.19 | A | Raman and infrared | 22.2 | O 49%, Sr 18%, Si 16% |
| 47 | 175.1 | 5.25 | A | Raman and infrared | 35.2 | O 57%, Si 20%, Sr 15% |
| 48 | 177.4 | 5.32 | A | Raman and infrared | 26.7 | O 58%, Si 23%; turns Si₃O₉ groups |
| 49 | 182.3 | 5.46 | A | Raman and infrared | 11.7 | Sr 48%, O 30% |
| 50 | 187.4 | 5.62 | A | Raman and infrared | 26.1 | O 66%, Sr 16% |
| 51 | 188.9 | 5.66 | A | Raman and infrared | 20.5 | O 41%, Sr 31%, Si 16% |
| 52 | 189.8 | 5.69 | A | Raman and infrared | 29.1 | O 61%, Sr 18%, Si 18% |
| 53 | 193.1 | 5.79 | A | Raman and infrared | 20.8 | O 54%, Sr 26%, Si 17% |
| 54 | 198.3 | 5.94 | A | Raman and infrared | 32.7 | O 66%, Si 18% |
| 55 | 202.3 | 6.07 | A | Raman and infrared | 24.1 | O 58%, Sr 21%, Si 19% |
| 56 | 205.2 | 6.15 | A | Raman and infrared | 28.7 | O 68%, Si 20% |
| 57 | 208.5 | 6.25 | A | Raman and infrared | 25.8 | O 64%, Sr 18%, Si 16% |
| 58 | 209.3 | 6.27 | A | Raman and infrared | 30.5 | O 73% |
| 59 | 213.6 | 6.40 | A | Raman and infrared | 30.6 | O 74%, Si 17% |
| 60 | 214.8 | 6.44 | A | Raman and infrared | 22.9 | O 79%; bends Si₃O₉ groups |
| 61 | 222.3 | 6.66 | A | Raman and infrared | 19.4 | O 73%, Si 17% |
| 62 | 225.0 | 6.74 | A | Raman and infrared | 11.6 | O 60%, Sr 24% |
| 63 | 230.0 | 6.89 | A | Raman and infrared | 29.4 | O 79%, Si 16%; bends Si₃O₉ groups |
| 64 | 235.0 | 7.04 | A | Raman and infrared | 22.8 | O 80%; bends Si₃O₉ groups |
| 65 | 238.2 | 7.14 | A | Raman and infrared | 13.6 | O 72% |
| 66 | 244.8 | 7.34 | A | Raman and infrared | 11.5 | O 74%, Si 15% |
| 67 | 248.2 | 7.44 | A | Raman and infrared | 21.4 | O 79%; bends Si₃O₉ groups |
| 68 | 252.5 | 7.57 | A | Raman and infrared | 21.4 | O 81%, Si 16%; bends Si₃O₉ groups |
| 69 | 266.2 | 7.98 | A | Raman and infrared | 24.2 | O 85%; bends Si₃O₉ groups |
| 70 | 277.4 | 8.32 | A | Raman and infrared | 15.9 | O 90%; bends Si₃O₉ groups |
| 71 | 278.1 | 8.34 | A | Raman and infrared | 17.2 | O 84%; bends Si₃O₉ groups |
| 72 | 279.5 | 8.38 | A | Raman and infrared | 25.8 | O 89%; bends Si₃O₉ groups |
| 73 | 282.5 | 8.47 | A | Raman and infrared | 15.7 | O 87%; bends Si₃O₉ groups |
| 74 | 287.3 | 8.61 | A | Raman and infrared | 23.7 | O 87%; bends Si₃O₉ groups |
| 75 | 290.2 | 8.70 | A | Raman and infrared | 22.0 | O 91%; bends Si₃O₉ groups |
| 76 | 290.5 | 8.71 | A | Raman and infrared | 17.6 | O 91%; bends Si₃O₉ groups |
| 77 | 295.7 | 8.87 | A | Raman and infrared | 14.1 | O 88%; bends Si₃O₉ groups |
| 78 | 297.7 | 8.92 | A | Raman and infrared | 22.5 | O 91%; bends Si₃O₉ groups |
| 79 | 299.8 | 8.99 | A | Raman and infrared | 25.2 | O 88%; bends Si₃O₉ groups |
| 80 | 301.9 | 9.05 | A | Raman and infrared | 11.0 | O 93%; bends Si₃O₉ groups |
| 81 | 305.8 | 9.17 | A | Raman and infrared | 26.9 | O 88%; bends Si₃O₉ groups |
| 82 | 309.4 | 9.28 | A | Raman and infrared | 11.9 | O 93%; bends Si₃O₉ groups |
| 83 | 313.8 | 9.41 | A | Raman and infrared | 18.9 | O 87%; bends Si₃O₉ groups |
| 84 | 320.1 | 9.60 | A | Raman and infrared | 18.5 | O 90%; bends Si₃O₉ groups |
| 85 | 322.5 | 9.67 | A | Raman and infrared | 22.7 | O 87%; bends Si₃O₉ groups |
| 86 | 327.0 | 9.80 | A | Raman and infrared | 12.9 | O 90%; bends Si₃O₉ groups |
| 87 | 328.1 | 9.84 | A | Raman and infrared | 15.8 | O 90%; bends Si₃O₉ groups |
| 88 | 332.5 | 9.97 | A | Raman and infrared | 16.8 | O 92%; bends Si₃O₉ groups |
| 89 | 345.4 | 10.35 | A | Raman and infrared | 14.2 | O 93%; bends Si₃O₉ groups |
| 90 | 357.2 | 10.71 | A | Raman and infrared | 14.6 | O 80%, Si 19%; bends Si₃O₉ groups |
| 91 | 361.5 | 10.84 | A | Raman and infrared | 15.9 | O 78%, Si 20%; bends Si₃O₉ groups |
| 92 | 369.7 | 11.08 | A | Raman and infrared | 29.3 | O 79%, Si 20%; bends Si₃O₉ groups |
| 93 | 371.4 | 11.13 | A | Raman and infrared | 23.3 | O 82%, Si 17%; bends Si₃O₉ groups |
| 94 | 374.8 | 11.24 | A | Raman and infrared | 19.5 | O 83%, Si 16%; bends Si₃O₉ groups |
| 95 | 377.8 | 11.33 | A | Raman and infrared | 13.6 | O 86%; bends Si₃O₉ groups |
| 96 | 381.8 | 11.45 | A | Raman and infrared | 19.8 | O 79%, Si 20%; bends Si₃O₉ groups |
| 97 | 383.0 | 11.48 | A | Raman and infrared | 17.0 | O 80%, Si 19%; bends Si₃O₉ groups |
| 98 | 397.4 | 11.91 | A | Raman and infrared | 22.5 | O 70%, Si 28%; bends Si₃O₉ groups |
| 99 | 399.4 | 11.97 | A | Raman and infrared | 27.8 | O 70%, Si 28%; bends Si₃O₉ groups |
| 100 | 403.6 | 12.10 | A | Raman and infrared | 24.8 | O 69%, Si 30%; bends Si₃O₉ groups |
| 101 | 417.3 | 12.51 | A | Raman and infrared | 18.8 | O 80%, Si 18%; bends Si₃O₉ groups |
| 102 | 425.3 | 12.75 | A | Raman and infrared | 21.0 | O 64%, Si 35%; bends Si₃O₉ groups |
| 103 | 432.5 | 12.97 | A | Raman and infrared | 21.3 | O 70%, Si 30%; bends Si₃O₉ groups |
| 104 | 443.9 | 13.31 | A | Raman and infrared | 24.3 | O 63%, Si 37%; bends Si₃O₉ groups |
| 105 | 446.7 | 13.39 | A | Raman and infrared | 30.5 | O 64%, Si 35%; bends Si₃O₉ groups |
| 106 | 447.3 | 13.41 | A | Raman and infrared | 36.3 | O 72%, Si 28%; bends Si₃O₉ groups |
| 107 | 448.8 | 13.46 | A | Raman and infrared | 22.3 | O 73%, Si 26%; bends Si₃O₉ groups |
| 108 | 449.8 | 13.48 | A | Raman and infrared | 23.1 | O 73%, Si 27%; bends Si₃O₉ groups |
| 109 | 451.2 | 13.53 | A | Raman and infrared | 31.7 | O 74%, Si 25%; bends Si₃O₉ groups |
| 110 | 455.1 | 13.64 | A | Raman and infrared | 29.5 | O 75%, Si 24%; bends Si₃O₉ groups |
| 111 | 456.1 | 13.67 | A | Raman and infrared | 25.9 | O 69%, Si 30%; bends Si₃O₉ groups |
| 112 | 459.9 | 13.79 | A | Raman and infrared | 28.5 | O 74%, Si 25%; bends Si₃O₉ groups |
| 113 | 462.5 | 13.87 | A | Raman and infrared | 32.5 | O 72%, Si 27%; bends Si₃O₉ groups |
| 114 | 462.8 | 13.87 | A | Raman and infrared | 32.1 | O 72%, Si 27%; bends Si₃O₉ groups |
| 115 | 470.8 | 14.11 | A | Raman and infrared | 20.8 | O 81%, Si 18%; bends Si₃O₉ groups |
| 116 | 473.5 | 14.20 | A | Raman and infrared | 30.1 | O 75%, Si 24%; bends Si₃O₉ groups |
| 117 | 479.4 | 14.37 | A | Raman and infrared | 30.3 | O 79%, Si 20%; bends Si₃O₉ groups |
| 118 | 481.1 | 14.42 | A | Raman and infrared | 17.1 | O 84%, Si 15%; bends Si₃O₉ groups |
| 119 | 482.2 | 14.46 | A | Raman and infrared | 33.3 | O 78%, Si 21%; bends Si₃O₉ groups |
| 120 | 484.0 | 14.51 | A | Raman and infrared | 12.2 | O 88%; bends Si₃O₉ groups |
| 121 | 487.1 | 14.60 | A | Raman and infrared | 13.9 | O 83%, Si 17%; bends Si₃O₉ groups |
| 122 | 491.1 | 14.72 | A | Raman and infrared | 25.4 | O 81%, Si 18%; bends Si₃O₉ groups |
| 123 | 494.8 | 14.83 | A | Raman and infrared | 17.0 | O 86%; bends Si₃O₉ groups |
| 124 | 499.6 | 14.98 | A | Raman and infrared | 16.3 | O 80%, Si 19%; bends Si₃O₉ groups |
| 125 | 502.0 | 15.05 | A | Raman and infrared | 29.9 | O 85%; bends Si₃O₉ groups |
| 126 | 563.1 | 16.88 | A | Raman and infrared | 24.6 | O 72%, Si 28%; bends Si₃O₉ groups |
| 127 | 567.4 | 17.01 | A | Raman and infrared | 22.2 | O 69%, Si 31%; bends Si₃O₉ groups |
| 128 | 569.0 | 17.06 | A | Raman and infrared | 28.7 | O 71%, Si 29%; bends Si₃O₉ groups |
| 129 | 576.5 | 17.28 | A | Raman and infrared | 26.2 | O 74%, Si 26%; bends Si₃O₉ groups |
| 130 | 646.1 | 19.37 | A | Raman and infrared | 9.2 | O 80%, Si 20%; stretches Si–O symmetrically |
| 131 | 651.0 | 19.52 | A | Raman and infrared | 10.7 | O 80%, Si 20%; stretches Si–O symmetrically |
| 132 | 654.9 | 19.63 | A | Raman and infrared | 14.5 | O 80%, Si 19%; stretches Si–O symmetrically |
| 133 | 660.3 | 19.80 | A | Raman and infrared | 21.4 | O 83%, Si 17%; stretches Si–O symmetrically |
| 134 | 686.6 | 20.58 | A | Raman and infrared | 10.2 | Si 52%, O 48%; stretches Si–O |
| 135 | 695.6 | 20.86 | A | Raman and infrared | 10.4 | Si 52%, O 48%; stretches Si–O |
| 136 | 725.6 | 21.75 | A | Raman and infrared | 9.5 | O 52%, Si 48%; stretches Si–O |
| 137 | 727.1 | 21.80 | A | Raman and infrared | 8.9 | Si 51%, O 49%; stretches Si–O |
| 138 | 732.8 | 21.97 | A | Raman and infrared | 15.4 | O 51%, Si 49%; stretches Si–O |
| 139 | 741.2 | 22.22 | A | Raman and infrared | 7.0 | O 55%, Si 45%; stretches Si–O |
| 140 | 742.1 | 22.25 | A | Raman and infrared | 7.5 | O 55%, Si 45%; stretches Si–O |
| 141 | 747.6 | 22.41 | A | Raman and infrared | 18.2 | O 53%, Si 47%; stretches Si–O |
| 142 | 853.1 | 25.58 | A | Raman and infrared | 4.0 | O 80%, Si 20%; stretches Si–O out of phase |
| 143 | 855.2 | 25.64 | A | Raman and infrared | 3.7 | O 79%, Si 21%; stretches Si–O out of phase |
| 144 | 869.0 | 26.05 | A | Raman and infrared | 7.4 | O 77%, Si 23%; stretches Si–O out of phase |
| 145 | 871.3 | 26.12 | A | Raman and infrared | 7.6 | O 77%, Si 23%; stretches Si–O out of phase |
| 146 | 900.5 | 27.00 | A | Raman and infrared | 24.1 | O 76%, Si 24%; stretches Si–O |
| 147 | 901.9 | 27.04 | A | Raman and infrared | 13.2 | O 75%, Si 25%; stretches Si–O |
| 148 | 903.8 | 27.09 | A | Raman and infrared | 13.8 | O 67%, Si 33%; stretches Si–O |
| 149 | 908.3 | 27.23 | A | Raman and infrared | 14.5 | O 69%, Si 31%; stretches Si–O |
| 150 | 911.0 | 27.31 | A | Raman and infrared | 12.6 | O 70%, Si 30%; stretches Si–O |
| 151 | 913.5 | 27.39 | A | Raman and infrared | 13.0 | O 70%, Si 30%; stretches Si–O |
| 152 | 919.9 | 27.58 | A | Raman and infrared | 13.1 | O 74%, Si 26%; stretches Si–O |
| 153 | 924.1 | 27.70 | A | Raman and infrared | 16.0 | O 74%, Si 26%; stretches Si–O |
| 154 | 927.4 | 27.80 | A | Raman and infrared | 20.5 | O 72%, Si 28%; stretches Si–O |
| 155 | 932.4 | 27.95 | A | Raman and infrared | 19.5 | O 73%, Si 27%; stretches Si–O |
| 156 | 933.5 | 27.99 | A | Raman and infrared | 11.4 | O 75%, Si 25%; stretches Si–O |
| 157 | 934.7 | 28.02 | A | Raman and infrared | 15.0 | O 75%, Si 25%; stretches Si–O |
| 158 | 938.7 | 28.14 | A | Raman and infrared | 18.4 | O 67%, Si 33%; stretches Si–O |
| 159 | 943.9 | 28.30 | A | Raman and infrared | 12.3 | O 69%, Si 31%; stretches Si–O |
| 160 | 944.9 | 28.33 | A | Raman and infrared | 21.9 | O 62%, Si 38%; stretches Si–O |
| 161 | 947.6 | 28.41 | A | Raman and infrared | 20.4 | O 70%, Si 30%; stretches Si–O |
| 162 | 951.4 | 28.52 | A | Raman and infrared | 10.9 | O 69%, Si 31%; stretches Si–O |
| 163 | 951.5 | 28.53 | A | Raman and infrared | 14.6 | O 68%, Si 32%; stretches Si–O |
| 164 | 953.0 | 28.57 | A | Raman and infrared | 17.1 | O 62%, Si 37%; stretches Si–O |
| 165 | 955.2 | 28.64 | A | Raman and infrared | 16.3 | O 66%, Si 34%; stretches Si–O |
| 166 | 956.4 | 28.67 | A | Raman and infrared | 18.6 | O 59%, Si 41%; stretches Si–O |
| 167 | 964.6 | 28.92 | A | Raman and infrared | 13.7 | O 58%, Si 42%; stretches Si–O |
| 168 | 968.7 | 29.04 | A | Raman and infrared | 21.4 | O 59%, Si 41%; stretches Si–O |
| 169 | 975.3 | 29.24 | A | Raman and infrared | 21.8 | O 59%, Si 41%; stretches Si–O |
| 170 | 983.5 | 29.49 | A | Raman and infrared | 23.3 | O 58%, Si 42%; stretches Si–O |
| 171 | 990.3 | 29.69 | A | Raman and infrared | 9.8 | O 55%, Si 44%; stretches Si–O |
| 172 | 997.7 | 29.91 | A | Raman and infrared | 17.3 | O 59%, Si 41%; stretches Si–O |
| 173 | 1003.7 | 30.09 | A | Raman and infrared | 12.8 | O 56%, Si 44%; stretches Si–O |
| 174 | 1005.2 | 30.13 | A | Raman and infrared | 13.2 | O 57%, Si 43%; stretches Si–O |
| 175 | 1011.7 | 30.33 | A | Raman and infrared | 12.0 | O 56%, Si 44%; stretches Si–O |
| 176 | 1021.7 | 30.63 | A | Raman and infrared | 10.2 | O 55%, Si 45%; stretches Si–O out of phase |
| 177 | 1061.9 | 31.84 | A | Raman and infrared | 14.4 | O 54%, Si 46%; stretches Si–O out of phase |

The eigenvectors of the lowest and highest modes follow, weighted by mass and of unit length, with one partner of any degenerate set:

| Atom | 43 cm⁻¹ (A) | 44 cm⁻¹ (A) | 47 cm⁻¹ (A) | 1022 cm⁻¹ (A) | 1062 cm⁻¹ (A) |
| --- | --- | --- | --- | --- | --- |
| O1 | -0.054 -0.022 0.022 | -0.019 0.013 0.023 | 0.014 -0.034 0.059 | -0.011 0.006 0.003 | 0.008 0.010 0.024 |
| O2 | -0.038 0.005 -0.003 | -0.008 0.006 -0.028 | 0.026 0.034 -0.070 | -0.003 -0.002 -0.007 | 0.005 0.008 0.019 |
| O3 | 0.047 -0.009 -0.013 | 0.019 0.039 -0.075 | -0.010 -0.011 0.010 | 0.096 0.056 0.069 | -0.050 -0.020 -0.063 |
| O4 | 0.046 -0.009 -0.011 | 0.010 0.039 0.044 | -0.023 0.003 0.004 | -0.001 -0.256 0.152 | 0.000 0.102 -0.089 |
| O5 | 0.054 -0.022 0.063 | 0.011 0.043 -0.072 | -0.015 -0.003 0.005 | -0.091 0.047 0.056 | 0.047 -0.009 -0.057 |
| O6 | 0.049 0.021 -0.043 | 0.003 -0.031 0.062 | -0.031 0.035 -0.003 | 0.015 0.005 0.028 | -0.039 -0.016 -0.055 |
| O7 | -0.040 -0.042 0.034 | -0.035 0.043 -0.004 | -0.011 -0.001 0.026 | 0.005 0.004 0.006 | -0.001 -0.005 0.127 |
| O8 | -0.035 0.025 -0.047 | -0.011 0.009 -0.012 | 0.030 0.052 -0.043 | 0.137 -0.063 -0.088 | -0.047 0.023 0.052 |
| O9 | -0.047 -0.020 0.048 | -0.013 0.021 -0.014 | 0.017 -0.031 -0.002 | 0.001 0.012 -0.001 | 0.014 0.001 0.030 |
| O10 | -0.041 0.004 0.019 | -0.011 -0.002 0.044 | 0.019 0.032 -0.033 | -0.018 -0.025 -0.011 | 0.010 -0.006 0.026 |
| O11 | 0.050 -0.012 0.049 | 0.011 0.026 -0.008 | -0.015 0.000 -0.008 | -0.041 0.081 0.009 | 0.018 0.000 -0.028 |
| O12 | 0.001 -0.001 -0.001 | 0.006 0.023 -0.008 | -0.004 0.016 -0.014 | 0.001 -0.030 -0.341 | 0.001 -0.034 -0.365 |
| O13 | -0.003 0.023 -0.035 | -0.019 -0.038 -0.010 | -0.013 -0.014 -0.044 | 0.010 0.007 -0.071 | -0.004 -0.007 0.102 |
| O14 | 0.036 0.024 -0.043 | -0.015 0.026 0.058 | -0.029 0.033 -0.003 | -0.010 -0.018 0.060 | 0.006 0.014 -0.131 |
| O15 | 0.012 -0.024 0.046 | -0.011 -0.036 -0.064 | -0.026 -0.002 0.002 | -0.015 0.005 0.021 | -0.006 0.008 -0.098 |
| O16 | 0.029 0.016 0.005 | 0.014 -0.037 -0.035 | -0.010 0.014 -0.020 | 0.011 0.307 -0.173 | 0.005 0.172 -0.135 |
| O17 | 0.006 0.010 -0.006 | 0.002 -0.032 0.011 | -0.004 0.001 -0.001 | 0.002 0.015 0.208 | 0.001 -0.016 -0.206 |
| O18 | -0.042 0.013 -0.043 | -0.011 0.003 0.018 | 0.013 0.033 -0.002 | 0.017 -0.030 -0.008 | -0.005 -0.016 0.026 |
| O19 | 0.052 -0.007 0.009 | 0.015 0.038 -0.100 | -0.009 0.001 -0.019 | -0.006 0.009 0.005 | -0.003 -0.004 -0.017 |
| O20 | 0.049 0.020 -0.034 | 0.013 -0.037 0.100 | -0.036 0.016 0.002 | 0.030 -0.008 0.001 | 0.005 -0.006 -0.020 |
| O21 | -0.044 -0.016 0.013 | -0.013 0.016 -0.012 | 0.014 -0.035 0.017 | -0.014 -0.010 -0.015 | 0.044 0.028 0.056 |
| O22 | -0.046 -0.016 0.001 | -0.005 0.009 -0.019 | 0.028 -0.034 -0.026 | 0.004 -0.009 -0.002 | 0.003 -0.108 0.100 |
| O23 | -0.057 -0.032 -0.001 | -0.013 0.016 -0.011 | 0.013 -0.064 0.072 | -0.001 0.004 -0.003 | -0.037 0.019 0.049 |
| O24 | -0.030 -0.002 0.000 | -0.008 0.002 0.006 | 0.026 0.036 -0.054 | -0.111 -0.058 -0.084 | 0.054 0.032 0.062 |
| O25 | 0.031 0.023 -0.014 | 0.023 -0.017 -0.075 | 0.011 -0.036 0.011 | 0.011 0.004 0.039 | 0.009 0.011 -0.109 |
| O26 | 0.052 0.024 -0.005 | 0.014 -0.048 0.078 | -0.034 0.019 -0.045 | -0.012 -0.011 0.016 | 0.038 -0.010 -0.051 |
| O27 | 0.049 -0.007 -0.036 | 0.015 0.029 -0.031 | -0.015 -0.010 0.022 | 0.037 0.078 0.012 | -0.022 -0.006 -0.030 |
| O28 | 0.042 0.017 -0.049 | 0.015 -0.025 0.011 | -0.022 0.028 -0.005 | -0.028 -0.069 -0.002 | -0.024 -0.009 -0.033 |
| O29 | -0.043 -0.020 -0.031 | -0.013 0.017 -0.024 | 0.022 -0.035 0.016 | -0.006 0.032 -0.005 | -0.004 -0.019 0.028 |
| O30 | -0.007 0.006 -0.006 | 0.006 -0.004 0.028 | 0.002 0.011 0.003 | 0.005 -0.004 -0.099 | -0.005 0.013 0.165 |
| O31 | 0.026 -0.019 -0.010 | 0.034 0.028 0.071 | 0.001 0.028 -0.034 | 0.007 -0.019 0.046 | -0.003 0.011 -0.120 |
| O32 | -0.029 -0.008 0.007 | 0.014 -0.047 0.011 | 0.029 0.012 -0.057 | -0.009 0.000 -0.069 | -0.001 -0.003 0.102 |
| O33 | -0.023 0.005 -0.002 | 0.013 0.044 -0.009 | 0.025 0.004 0.054 | -0.005 0.007 0.010 | -0.005 -0.012 0.131 |
| O34 | -0.050 0.007 -0.007 | -0.017 0.010 0.036 | 0.006 0.031 0.010 | 0.000 0.118 -0.082 | 0.000 -0.093 0.086 |
| O35 | -0.001 -0.012 0.000 | -0.004 0.017 -0.012 | 0.008 -0.002 -0.016 | 0.001 -0.014 -0.015 | -0.006 0.029 0.246 |
| O36 | 0.042 0.016 0.027 | 0.016 -0.026 0.023 | -0.024 0.017 -0.033 | 0.052 -0.110 -0.008 | 0.028 -0.017 -0.034 |
| Si1 | 0.063 -0.005 -0.022 | 0.033 0.031 -0.087 | -0.011 -0.022 0.018 | -0.086 -0.086 -0.072 | 0.030 0.005 0.121 |
| Si2 | 0.059 -0.021 0.060 | 0.013 0.020 -0.074 | -0.021 0.001 0.004 | 0.092 -0.086 -0.049 | -0.028 0.001 0.108 |
| Si3 | 0.047 -0.005 -0.007 | 0.012 0.018 0.011 | -0.017 0.000 -0.001 | 0.004 0.148 -0.298 | 0.001 -0.055 0.236 |
| Si4 | 0.035 0.015 -0.003 | 0.017 -0.020 -0.006 | -0.018 0.026 -0.019 | -0.020 -0.150 0.423 | -0.007 -0.083 0.397 |
| Si5 | -0.051 0.001 0.013 | -0.005 -0.016 0.018 | 0.046 0.042 -0.074 | 0.099 0.061 0.106 | -0.037 -0.015 -0.116 |
| Si6 | -0.041 0.023 -0.049 | -0.019 -0.003 -0.006 | 0.029 0.032 -0.053 | -0.118 0.070 0.109 | 0.033 -0.005 -0.112 |
| Si7 | -0.074 -0.033 0.049 | -0.033 0.033 -0.004 | 0.003 -0.038 0.032 | 0.021 -0.004 0.005 | -0.024 -0.012 -0.130 |
| Si8 | -0.067 -0.017 -0.009 | -0.014 0.029 -0.017 | 0.018 -0.041 0.064 | 0.003 -0.023 -0.001 | 0.015 0.003 -0.130 |
| Si9 | -0.041 -0.021 0.000 | -0.012 0.020 -0.016 | 0.022 -0.034 -0.017 | 0.000 -0.002 0.010 | -0.005 0.058 -0.267 |
| Si10 | -0.046 0.008 -0.007 | -0.011 0.003 0.035 | 0.013 0.034 0.003 | 0.001 -0.079 0.148 | 0.001 0.062 -0.196 |
| Si11 | 0.067 0.027 -0.057 | 0.001 -0.024 0.068 | -0.042 0.042 -0.002 | -0.013 0.051 -0.057 | 0.016 -0.001 0.133 |
| Si12 | 0.059 0.011 -0.007 | 0.025 -0.025 0.085 | -0.035 0.025 -0.046 | -0.021 0.067 -0.049 | -0.022 0.001 0.120 |
| Sr1 | -0.015 -0.053 -0.059 | -0.006 0.089 0.056 | -0.003 0.054 -0.011 | -0.007 0.004 -0.001 | -0.003 0.001 0.000 |
| Sr2 | -0.014 -0.015 -0.027 | 0.009 -0.121 -0.053 | 0.016 -0.002 -0.020 | 0.009 -0.002 -0.002 | 0.001 0.001 -0.001 |
| Sr3 | 0.006 0.016 0.025 | 0.004 0.098 0.054 | -0.016 0.063 0.017 | 0.007 0.003 -0.002 | 0.004 0.001 0.000 |
| Sr4 | 0.010 -0.015 -0.068 | 0.018 0.006 -0.008 | -0.015 0.045 -0.150 | -0.001 0.002 0.003 | 0.000 0.004 0.000 |
| Cd1 | -0.027 -0.008 0.076 | -0.015 0.076 -0.194 | -0.014 -0.005 0.029 | 0.001 -0.009 -0.003 | -0.001 -0.006 0.000 |
| Cd2 | 0.034 0.082 -0.050 | 0.008 -0.052 0.192 | -0.015 -0.037 -0.106 | 0.002 0.007 -0.002 | -0.001 -0.004 0.000 |
| Pb1 | -0.331 -0.046 -0.151 | -0.091 -0.030 -0.095 | 0.325 -0.004 -0.440 | 0.001 0.002 0.006 | -0.001 -0.003 -0.009 |
| Pb2 | 0.390 0.055 0.208 | 0.196 -0.038 -0.546 | -0.068 -0.012 -0.011 | -0.001 -0.006 -0.004 | 0.000 0.001 0.009 |
| Pb3 | 0.352 0.038 -0.161 | 0.043 0.061 0.533 | -0.226 0.074 -0.079 | 0.002 0.004 -0.002 | 0.000 0.002 0.009 |
| Pb4 | -0.527 -0.086 0.145 | -0.198 0.075 0.104 | -0.086 -0.042 0.515 | -0.002 -0.001 0.001 | 0.000 -0.003 -0.009 |
| Pb5 | 0.084 0.107 -0.009 | 0.039 -0.154 -0.006 | 0.000 -0.159 -0.116 | -0.010 -0.003 -0.001 | 0.000 0.000 0.000 |
| Pb6 | 0.020 -0.060 0.074 | -0.010 -0.040 -0.021 | 0.099 0.004 0.388 | 0.000 -0.003 -0.001 | 0.000 0.003 -0.001 |

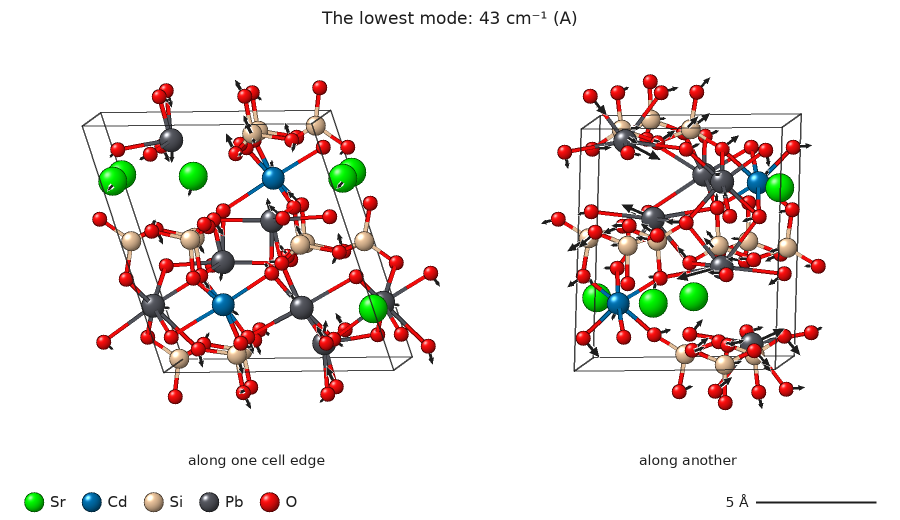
The lowest mode of ordering F1-7 (P1), at 43 cm⁻¹ (A). Its kinetic energy and motion: Pb 82%. The arrows give the atoms' displacements, much enlarged and seen along two edges of the cell. Those under 15% of the largest are left out.

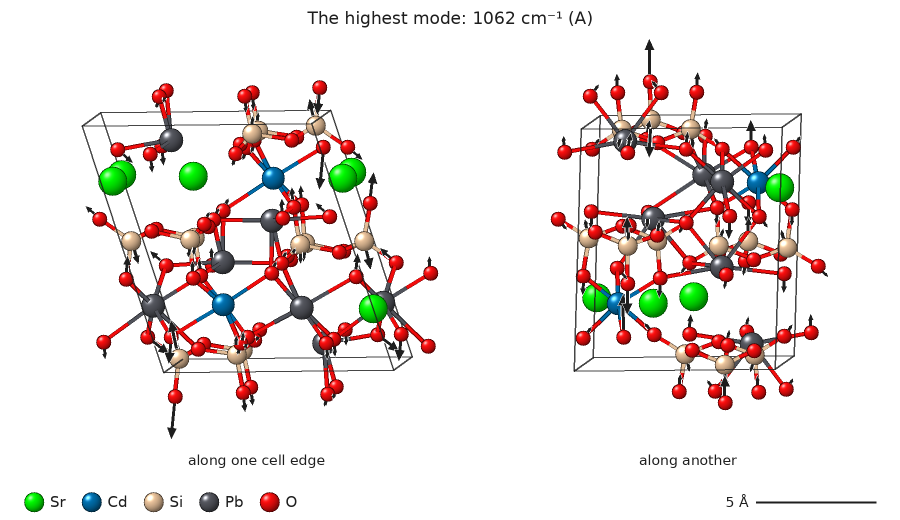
The highest mode of ordering F1-7 (P1), at 1062 cm⁻¹ (A). Its kinetic energy and motion: O 54%, Si 46%; stretches Si–O out of phase. The arrows give the atoms' displacements, much enlarged and seen along two edges of the cell. Those under 15% of the largest are left out.

#### Convergence and error bars

To test the settings, a mode was frozen in, by 0.03 Å for the atom that moves most, in both senses. The table has its normal coordinate Q in Å √amu, and the returned forces projected on it, in eV/(Å √amu). The frequency is 521.47 times the root of (F₋ − F₊)/2Q.

| Mode | k-mesh | Cutoff (eV) | Q | F₊ | F₋ | cm⁻¹ |
| --- | --- | --- | --- | --- | --- | --- |
| 51 cm⁻¹ (A) | 3×3×3 | 500 | 0.80610 | -0.007913 | 0.007676 | 51.28 |
| 51 cm⁻¹ (A) | 4×4×4 | 500 | 0.80610 | -0.007913 | 0.007676 | 51.28 |
| 51 cm⁻¹ (A) | 3×3×3 | 650 | 0.80610 | -0.007882 | 0.007683 | 51.24 |
| 1062 cm⁻¹ (A) | 3×3×3 | 500 | 0.32712 | -1.320002 | 1.406193 | 1064.48 |
| 1062 cm⁻¹ (A) | 4×4×4 | 500 | 0.32712 | -1.320001 | 1.406191 | 1064.48 |
| 1062 cm⁻¹ (A) | 3×3×3 | 650 | 0.32712 | -1.320348 | 1.406388 | 1064.59 |

So the mode at 51 cm⁻¹ (A) moves by 0.00 for the finer mesh, 0.04 for the higher cutoff, 0.09 for freezing the mode in place of single atoms and 0.16 for the noise in the force constants, which add in quadrature to ±0.2 cm⁻¹.

So the mode at 1062 cm⁻¹ (A) moves by 0.00 for the finer mesh, 0.11 for the higher cutoff, 2.54 for freezing the mode in place of single atoms and 0.07 for the noise in the force constants, which add in quadrature to ±2.6 cm⁻¹.

The error bars are numerical, and rounded up. They leave out the functional's own error, which is usually the larger, and all effects of temperature.

#### Against the learned potential

The search for structures calculated the same modes in its learned interatomic potential, which is neither PET-MAD nor PET-OMat, and returned the frequencies in the last column.

| Place | DFT (cm⁻¹) | Potential (cm⁻¹) |
| --- | --- | --- |
| 1 | 43 | 41 |
| 2 | 44 | 45 |
| 3 | 47 | 47 |
| 4 | 51 | 48 |
| 5 | 52 | 51 |
| 6 | 57 | 55 |
| 7 | 60 | 58 |
| 8 | 60 | 59 |
| 9 | 64 | 62 |
| 10 | 65 | 65 |
| 11 | 68 | 67 |
| 12 | 72 | 70 |
| 13 | 73 | 72 |
| 14 | 78 | 79 |
| 15 | 79 | 80 |
| 16 | 82 | 83 |
| 17 | 83 | 84 |
| 18 | 87 | 86 |
| 19 | 91 | 91 |
| 20 | 93 | 94 |
| 21 | 97 | 98 |
| 22 | 99 | 100 |
| 23 | 104 | 105 |
| 24 | 106 | 109 |
| 25 | 108 | 110 |
| 26 | 113 | 114 |
| 27 | 113 | 114 |
| 28 | 117 | 119 |
| 29 | 120 | 121 |
| 30 | 122 | 122 |
| 31 | 125 | 126 |
| 32 | 129 | 129 |
| 33 | 132 | 134 |
| 34 | 136 | 137 |
| 35 | 137 | 138 |
| 36 | 140 | 141 |
| 37 | 140 | 141 |
| 38 | 144 | 146 |
| 39 | 145 | 148 |
| 40 | 151 | 152 |
| 41 | 155 | 156 |
| 42 | 157 | 159 |
| 43 | 165 | 164 |
| 44 | 167 | 167 |
| 45 | 168 | 170 |
| 46 | 173 | 175 |
| 47 | 175 | 175 |
| 48 | 177 | 177 |
| 49 | 182 | 184 |
| 50 | 187 | 188 |
| 51 | 189 | 190 |
| 52 | 190 | 191 |
| 53 | 193 | 194 |
| 54 | 198 | 199 |
| 55 | 202 | 204 |
| 56 | 205 | 207 |
| 57 | 209 | 209 |
| 58 | 209 | 212 |
| 59 | 214 | 215 |
| 60 | 215 | 219 |
| 61 | 222 | 224 |
| 62 | 225 | 228 |
| 63 | 230 | 233 |
| 64 | 235 | 237 |
| 65 | 238 | 239 |
| 66 | 245 | 248 |
| 67 | 248 | 253 |
| 68 | 253 | 255 |
| 69 | 266 | 270 |
| 70 | 277 | 281 |
| 71 | 278 | 282 |
| 72 | 280 | 282 |
| 73 | 282 | 286 |
| 74 | 287 | 292 |
| 75 | 290 | 293 |
| 76 | 291 | 295 |
| 77 | 296 | 298 |
| 78 | 298 | 301 |
| 79 | 300 | 304 |
| 80 | 302 | 307 |
| 81 | 306 | 309 |
| 82 | 309 | 312 |
| 83 | 314 | 318 |
| 84 | 320 | 322 |
| 85 | 323 | 326 |
| 86 | 327 | 331 |
| 87 | 328 | 332 |
| 88 | 333 | 336 |
| 89 | 345 | 349 |
| 90 | 357 | 365 |
| 91 | 362 | 369 |
| 92 | 370 | 377 |
| 93 | 371 | 379 |
| 94 | 375 | 384 |
| 95 | 378 | 386 |
| 96 | 382 | 391 |
| 97 | 383 | 393 |
| 98 | 397 | 405 |
| 99 | 399 | 408 |
| 100 | 404 | 413 |
| 101 | 417 | 427 |
| 102 | 425 | 433 |
| 103 | 433 | 439 |
| 104 | 444 | 452 |
| 105 | 447 | 455 |
| 106 | 447 | 456 |
| 107 | 449 | 456 |
| 108 | 450 | 457 |
| 109 | 451 | 460 |
| 110 | 455 | 464 |
| 111 | 456 | 465 |
| 112 | 460 | 469 |
| 113 | 463 | 472 |
| 114 | 463 | 473 |
| 115 | 471 | 480 |
| 116 | 474 | 483 |
| 117 | 479 | 489 |
| 118 | 481 | 491 |
| 119 | 482 | 492 |
| 120 | 484 | 494 |
| 121 | 487 | 498 |
| 122 | 491 | 502 |
| 123 | 495 | 506 |
| 124 | 500 | 510 |
| 125 | 502 | 513 |
| 126 | 563 | 575 |
| 127 | 567 | 579 |
| 128 | 569 | 581 |
| 129 | 577 | 589 |
| 130 | 646 | 656 |
| 131 | 651 | 661 |
| 132 | 655 | 665 |
| 133 | 660 | 671 |
| 134 | 687 | 695 |
| 135 | 696 | 705 |
| 136 | 726 | 736 |
| 137 | 727 | 737 |
| 138 | 733 | 744 |
| 139 | 741 | 753 |
| 140 | 742 | 754 |
| 141 | 748 | 760 |
| 142 | 853 | 870 |
| 143 | 855 | 872 |
| 144 | 869 | 884 |
| 145 | 871 | 886 |
| 146 | 900 | 905 |
| 147 | 902 | 907 |
| 148 | 904 | 910 |
| 149 | 908 | 913 |
| 150 | 911 | 917 |
| 151 | 914 | 919 |
| 152 | 920 | 928 |
| 153 | 924 | 935 |
| 154 | 927 | 938 |
| 155 | 932 | 945 |
| 156 | 934 | 946 |
| 157 | 935 | 947 |
| 158 | 939 | 949 |
| 159 | 944 | 955 |
| 160 | 945 | 956 |
| 161 | 948 | 956 |
| 162 | 951 | 960 |
| 163 | 951 | 965 |
| 164 | 953 | 966 |
| 165 | 955 | 968 |
| 166 | 956 | 970 |
| 167 | 965 | 974 |
| 168 | 969 | 978 |
| 169 | 975 | 982 |
| 170 | 984 | 990 |
| 171 | 990 | 994 |
| 172 | 998 | 1006 |
| 173 | 1004 | 1010 |
| 174 | 1005 | 1014 |
| 175 | 1012 | 1020 |
| 176 | 1022 | 1029 |
| 177 | 1062 | 1069 |

Paired in order of frequency, the learned potential's 177 optical modes differ from DFT's by 7 cm⁻¹ in root mean square, and by 17 at most. Above 100 cm⁻¹ the potential is 1.3% higher at the median. Its lowest is 41 cm⁻¹ and its highest 1069. Each method is on its own relaxed cell.

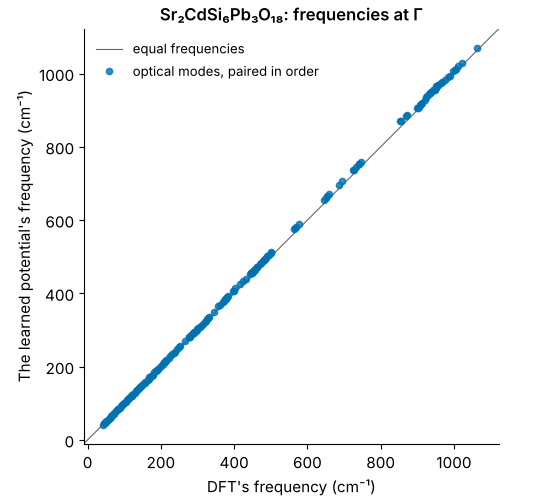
The optical frequencies at Γ of ordering F1-7 (P1), in the learned potential against DFT, paired in order of frequency and not by symmetry. An imaginary frequency is drawn as negative.

### Ordering F1-13 (P-1)

#### The relaxed cell

Frequencies are curvatures of the energy at its minimum, and a low one moves a lot with a small error in the structure. So the cell and the atoms were relaxed again with the settings that give the forces: r²SCAN+rVV10 in our DFT code, with projector-augmented waves up to 500 eV and a mesh of 3×3×3 k-points through Γ. All the runs here are without spin polarisation or spin–orbit coupling. Our DFT code's steps follow, between which the energy can also shift slightly as the basis follows the cell. The aim was forces under 0.004 eV/Å and stresses under 0.01 GPa.

| Step | Energy above the lowest (meV/atom) | Largest force component (eV/Å) | Pressure (GPa) |
| --- | --- | --- | --- |
| 1 | 0.039 | 0.0554 | -0.196 |
| 2 | 0.027 | 0.0822 | 0.050 |
| 3 | 0.014 | 0.0261 | 0.050 |
| 4 | 0.004 | 0.0172 | -0.004 |
| 5 | 0.000 | 0.0035 | 0.003 |

The volume went from 13.784 to 13.770 Å³ per atom. The total energy at rest is -2174.0200 eV per atom, which compares only with runs of the same build and settings. The space group is P-1 and the point group -1. The gap on this mesh is 3.88 eV. The primitive cell that it returned, averaged over that symmetry, has these vectors, as rows in Å. They fix the Cartesian axes x, y and z of every tensor below:

```
 8.4327   0.0015  -0.0006
-1.6925   9.4977   0.0022
-0.0288  -3.3303  10.3144
```

| Atom | Fractional coordinates in the primitive cell |
| --- | --- |
| O1 | 0.17885 0.62875 0.40805 |
| O2 | 0.82115 0.37125 0.59195 |
| O3 | 0.35831 0.59537 0.89180 |
| O4 | 0.76627 0.08441 0.88933 |
| O5 | 0.99943 0.61398 0.90994 |
| O6 | 0.64169 0.40463 0.10820 |
| O7 | 0.99793 0.73928 0.60615 |
| O8 | 0.49746 0.37473 0.61832 |
| O9 | 0.07280 0.87358 0.42699 |
| O10 | 0.92720 0.12642 0.57301 |
| O11 | 0.88119 0.86648 0.93834 |
| O12 | 0.24146 0.94334 0.86710 |
| O13 | 0.60146 0.26312 0.39143 |
| O14 | 0.49312 0.26249 0.88084 |
| O15 | 0.88827 0.74113 0.12968 |
| O16 | 0.23373 0.91559 0.11067 |
| O17 | 0.75854 0.05666 0.13290 |
| O18 | 0.62000 0.12466 0.57104 |
| O19 | 0.68274 0.61866 0.92108 |
| O20 | 0.31726 0.38134 0.07892 |
| O21 | 0.85429 0.61993 0.37589 |
| O22 | 0.26975 0.09674 0.39126 |
| O23 | 0.50254 0.62527 0.38168 |
| O24 | 0.14571 0.38007 0.62411 |
| O25 | 0.50688 0.73751 0.11916 |
| O26 | 0.00057 0.38602 0.09006 |
| O27 | 0.56999 0.85809 0.93035 |
| O28 | 0.43001 0.14191 0.06965 |
| O29 | 0.38000 0.87534 0.42896 |
| O30 | 0.73726 0.93886 0.36660 |
| O31 | 0.11173 0.25887 0.87032 |
| O32 | 0.00207 0.26072 0.39385 |
| O33 | 0.39854 0.73688 0.60857 |
| O34 | 0.73025 0.90326 0.60874 |
| O35 | 0.26274 0.06114 0.63340 |
| O36 | 0.11881 0.13352 0.06166 |
| Si1 | 0.52430 0.69781 0.96460 |
| Si2 | 0.86680 0.71013 0.97562 |
| Si3 | 0.74519 0.97841 0.97959 |
| Si4 | 0.25481 0.02159 0.02041 |
| Si5 | 0.97775 0.28856 0.54612 |
| Si6 | 0.63156 0.28617 0.54402 |
| Si7 | 0.02225 0.71144 0.45388 |
| Si8 | 0.36844 0.71383 0.45598 |
| Si9 | 0.24865 0.98917 0.48016 |
| Si10 | 0.75135 0.01083 0.51984 |
| Si11 | 0.47570 0.30219 0.03540 |
| Si12 | 0.13320 0.28987 0.02438 |
| Sr1 | 0.00879 0.99821 0.74838 |
| Sr2 | 0.99121 0.00179 0.25162 |
| Sr3 | 0.50922 0.00127 0.24974 |
| Sr4 | 0.49078 0.99873 0.75026 |
| Cd1 | 0.67907 0.67026 0.23846 |
| Cd2 | 0.32093 0.32974 0.76154 |
| Pb1 | 0.31701 0.34746 0.43068 |
| Pb2 | 0.18863 0.65471 0.09273 |
| Pb3 | 0.17900 0.65972 0.74108 |
| Pb4 | 0.82100 0.34028 0.25892 |
| Pb5 | 0.81137 0.34529 0.90727 |
| Pb6 | 0.68299 0.65254 0.56932 |

#### Displaced cells and force constants

Each atom that symmetry doesn't relate to an earlier one was moved by 0.015 Å, in as many directions as its site's symmetry needs, and in both senses unless symmetry turns one into the other. That takes 180 cells, where there would be 360 without symmetry. Our DFT code returned these energies in eV (at zero smearing) and forces along x, y and z in eV/Å, with the shifts in Å:

```
at rest; energy -130441.199976
O1 0.00069 0.00050 -0.00087
O2 -0.00069 -0.00050 0.00087
O3 -0.00019 0.00165 0.00069
O4 -0.00011 -0.00013 -0.00030
O5 0.00152 -0.00062 0.00008
O6 0.00019 -0.00165 -0.00069
O7 -0.00003 0.00221 -0.00125
O8 0.00140 0.00016 -0.00141
O9 -0.00031 -0.00091 0.00070
O10 0.00031 0.00091 -0.00070
O11 0.00049 -0.00114 -0.00039
O12 0.00048 -0.00125 -0.00170
O13 0.00049 -0.00014 0.00020
O14 -0.00196 0.00005 0.00062
O15 0.00032 -0.00022 -0.00156
O16 0.00011 0.00013 0.00030
O17 -0.00048 0.00125 0.00170
O18 -0.00009 0.00176 -0.00047
O19 0.00056 -0.00007 -0.00017
O20 -0.00056 0.00007 0.00017
O21 0.00165 0.00163 0.00053
O22 0.00009 0.00015 -0.00002
O23 -0.00140 -0.00016 0.00141
O24 -0.00165 -0.00163 -0.00053
O25 0.00196 -0.00005 -0.00062
O26 -0.00152 0.00062 -0.00008
O27 0.00049 -0.00087 0.00017
O28 -0.00049 0.00087 -0.00017
O29 0.00009 -0.00176 0.00047
O30 0.00031 0.00014 -0.00015
O31 -0.00032 0.00022 0.00156
O32 0.00003 -0.00221 0.00125
O33 -0.00049 0.00014 -0.00020
O34 -0.00009 -0.00015 0.00002
O35 -0.00031 -0.00014 0.00015
O36 -0.00049 0.00114 0.00039
Si1 -0.00205 0.00041 -0.00008
Si2 -0.00100 0.00019 0.00125
Si3 -0.00112 0.00029 -0.00187
Si4 0.00112 -0.00029 0.00187
Si5 0.00347 0.00115 -0.00017
Si6 -0.00180 0.00080 0.00145
Si7 -0.00347 -0.00115 0.00017
Si8 0.00180 -0.00080 -0.00145
Si9 0.00010 0.00257 -0.00115
Si10 -0.00010 -0.00257 0.00115
Si11 0.00205 -0.00041 0.00008
Si12 0.00100 -0.00019 -0.00125
Sr1 0.00103 0.00093 -0.00043
Sr2 -0.00103 -0.00093 0.00043
Sr3 0.00101 -0.00004 -0.00089
Sr4 -0.00101 0.00004 0.00089
Cd1 0.00043 0.00029 -0.00024
Cd2 -0.00043 -0.00029 0.00024
Pb1 -0.00093 -0.00013 0.00039
Pb2 0.00053 -0.00065 0.00001
Pb3 0.00037 -0.00254 0.00141
Pb4 -0.00037 0.00254 -0.00141
Pb5 -0.00053 0.00065 -0.00001
Pb6 0.00093 0.00013 -0.00039

O1 moved by 0.01500 0.00000 0.00000; energy -130441.195623
O1 -0.58113 -0.00836 -0.01116
O2 0.00107 0.00017 0.00068
O3 -0.00186 0.00203 -0.00038
O4 0.00097 -0.00017 0.00010
O5 -0.00006 -0.00081 0.00129
O6 0.00236 -0.00204 0.00001
O7 0.02216 -0.00421 -0.03527
O8 0.00324 0.00005 -0.00017
O9 0.00046 -0.03840 -0.00647
O10 0.00189 -0.00001 -0.00133
O11 0.00092 -0.00113 -0.00040
O12 -0.00083 -0.00133 -0.00172
O13 0.00391 0.00030 -0.00075
O14 -0.00177 0.00081 0.00136
O15 -0.00013 -0.00092 0.00096
O16 -0.00062 0.00003 0.00005
O17 0.00050 0.00325 0.00313
O18 0.00187 0.00291 -0.00002
O19 0.00127 -0.00003 0.00006
O20 -0.00115 -0.00029 -0.00101
O21 0.05736 0.00175 0.00235
O22 -0.00502 -0.00564 0.00017
O23 0.05299 0.00089 0.00355
O24 -0.00363 -0.00172 -0.00022
O25 0.00153 0.00037 -0.00287
O26 -0.00236 0.00057 0.00142
O27 0.00147 -0.00048 0.00101
O28 -0.00043 0.00084 -0.00043
O29 0.00045 0.03305 0.00779
O30 0.00393 0.00036 -0.00031
O31 -0.00119 -0.00060 0.00127
O32 -0.00209 -0.00061 0.00050
O33 0.02029 0.00572 0.03442
O34 0.00506 0.00019 0.00025
O35 -0.00589 -0.00063 0.00057
O36 -0.00121 0.00115 0.00036
Si1 -0.00241 0.00127 0.00088
Si2 -0.00096 -0.00098 -0.00035
Si3 -0.00273 0.00013 -0.00330
Si4 0.00184 -0.00023 0.00214
Si5 0.00432 0.00093 0.00184
Si6 -0.00407 -0.00037 0.00150
Si7 0.20437 -0.06926 -0.05218
Si8 0.22203 0.07920 0.05903
Si9 0.03196 0.00535 -0.00242
Si10 -0.00579 -0.00281 0.00123
Si11 0.00043 -0.00049 0.00018
Si12 0.00357 -0.00023 -0.00076
Sr1 0.00097 0.00500 0.00334
Sr2 -0.00111 0.00157 -0.00125
Sr3 -0.00100 -0.00253 0.00186
Sr4 -0.00122 -0.00374 -0.00315
Cd1 -0.01169 0.00020 0.00061
Cd2 0.00030 -0.00003 -0.00046
Pb1 0.00143 0.00872 -0.00220
Pb2 0.00454 -0.00014 0.00009
Pb3 0.01203 -0.00308 0.00195
Pb4 -0.00396 -0.00624 -0.00568
Pb5 -0.00140 0.00078 -0.00085
Pb6 -0.02578 -0.00007 -0.00084

O1 moved by -0.01500 0.00000 0.00000; energy -130441.195596
O1 0.58366 -0.01197 -0.00693
O2 -0.00244 -0.00119 0.00105
O3 0.00144 0.00125 0.00177
O4 -0.00118 -0.00008 -0.00069
O5 0.00316 -0.00043 -0.00111
O6 -0.00198 -0.00127 -0.00142
O7 -0.02217 0.00879 0.03315
O8 -0.00047 0.00027 -0.00264
O9 -0.00087 0.03668 0.00792
O10 -0.00125 0.00184 -0.00006
O11 0.00007 -0.00115 -0.00039
O12 0.00179 -0.00117 -0.00169
O13 -0.00294 -0.00060 0.00116
O14 -0.00215 -0.00071 -0.00012
O15 0.00080 0.00050 -0.00411
O16 0.00084 0.00021 0.00054
O17 -0.00146 -0.00077 0.00026
O18 -0.00205 0.00061 -0.00093
O19 -0.00014 -0.00012 -0.00039
O20 0.00001 0.00044 0.00134
O21 -0.05537 0.00159 -0.00137
O22 0.00520 0.00589 -0.00021
O23 -0.05453 -0.00112 -0.00074
O24 0.00032 -0.00152 -0.00085
O25 0.00235 -0.00045 0.00160
O26 -0.00066 0.00068 -0.00158
O27 -0.00049 -0.00127 -0.00067
O28 -0.00056 0.00089 0.00009
O29 -0.00051 -0.03652 -0.00679
O30 -0.00331 -0.00003 0.00003
O31 0.00055 0.00104 0.00184
O32 0.00218 -0.00380 0.00201
O33 -0.02135 -0.00528 -0.03444
O34 -0.00525 -0.00044 -0.00021
O35 0.00527 0.00033 -0.00029
O36 0.00023 0.00113 0.00042
Si1 -0.00166 -0.00043 -0.00102
Si2 -0.00107 0.00138 0.00288
Si3 0.00048 0.00045 -0.00043
Si4 0.00042 -0.00034 0.00159
Si5 0.00259 0.00136 -0.00217
Si6 0.00047 0.00199 0.00140
Si7 -0.23254 0.07731 0.06028
Si8 -0.19831 -0.07072 -0.05418
Si9 -0.03178 -0.00006 0.00018
Si10 0.00560 -0.00237 0.00106
Si11 0.00371 -0.00031 0.00000
Si12 -0.00157 -0.00016 -0.00175
Sr1 0.00108 -0.00313 -0.00419
Sr2 -0.00098 -0.00342 0.00209
Sr3 0.00304 0.00246 -0.00366
Sr4 -0.00077 0.00383 0.00495
Cd1 0.01255 0.00030 -0.00095
Cd2 -0.00115 -0.00055 0.00093
Pb1 -0.00320 -0.00893 0.00298
Pb2 -0.00348 -0.00113 -0.00012
Pb3 -0.01130 -0.00202 0.00093
Pb4 0.00318 0.01143 0.00292
Pb5 0.00032 0.00051 0.00085
Pb6 0.02765 0.00034 -0.00012

O1 moved by -0.00263 0.01477 0.00000; energy -130441.198326
O1 0.10825 -0.20497 -0.07159
O2 -0.00033 0.00046 0.00023
O3 0.00032 0.00156 -0.00009
O4 -0.00025 0.00034 0.00000
O5 0.00142 -0.00042 -0.00110
O6 0.00038 -0.00202 0.00028
O7 -0.00502 -0.00768 0.00445
O8 -0.00108 0.00153 -0.00402
O9 -0.02353 0.04190 0.00922
O10 -0.00036 0.00473 -0.00013
O11 0.00027 -0.00101 -0.00030
O12 0.00065 -0.00166 -0.00159
O13 -0.00225 0.00234 -0.00055
O14 -0.00187 0.00037 0.00131
O15 0.00003 -0.00062 -0.00266
O16 0.00016 0.00066 -0.00041
O17 -0.00057 0.00218 0.00167
O18 0.00048 0.00492 0.00039
O19 0.00043 -0.00035 -0.00052
O20 -0.00078 0.00024 0.00144
O21 -0.00075 -0.00595 0.00048
O22 0.00108 0.01576 -0.00193
O23 -0.01622 -0.00684 0.00069
O24 -0.00116 0.00015 -0.00274
O25 0.00237 -0.00062 -0.00091
O26 -0.00096 0.00029 0.00199
O27 0.00047 -0.00084 0.00011
O28 -0.00052 0.00181 0.00007
O29 0.02265 0.02864 0.00670
O30 -0.00016 0.00055 -0.00072
O31 -0.00047 0.00080 0.00259
O32 0.00143 0.00254 0.00109
O33 -0.00309 -0.01182 -0.00668
O34 -0.00091 -0.00142 0.00071
O35 0.00060 0.00353 0.00579
O36 -0.00059 0.00219 0.00070
Si1 -0.00216 0.00042 0.00018
Si2 -0.00081 0.00051 0.00189
Si3 -0.00088 0.00000 -0.00196
Si4 0.00118 -0.00201 0.00190
Si5 0.00126 -0.00475 0.00269
Si6 -0.00073 -0.00291 0.00255
Si7 -0.12322 0.10305 0.03895
Si8 0.04083 0.07456 0.01724
Si9 -0.00518 -0.01921 -0.00912
Si10 0.00043 -0.00400 -0.00103
Si11 0.00274 -0.00129 -0.00107
Si12 0.00087 -0.00122 -0.00349
Sr1 0.00208 0.00023 -0.00362
Sr2 0.00059 -0.00569 0.00325
Sr3 -0.00022 -0.00343 0.00142
Sr4 -0.00197 0.00080 -0.00096
Cd1 0.00227 0.00255 -0.00069
Cd2 -0.00033 -0.00209 0.00040
Pb1 0.00377 -0.01209 0.00367
Pb2 0.00011 0.00178 0.00123
Pb3 -0.00172 -0.00064 0.00535
Pb4 -0.00378 0.00213 -0.00351
Pb5 -0.00075 0.00060 -0.00065
Pb6 0.00546 0.00146 0.00141

O1 moved by 0.00263 -0.01477 0.00000; energy -130441.198325
O1 -0.09965 0.20509 0.06794
O2 -0.00106 -0.00145 0.00152
O3 -0.00071 0.00174 0.00147
O4 0.00003 -0.00060 -0.00060
O5 0.00164 -0.00081 0.00126
O6 -0.00001 -0.00126 -0.00166
O7 0.00509 0.01199 -0.00704
O8 0.00391 -0.00119 0.00125
O9 0.02202 -0.04241 -0.00765
O10 0.00095 -0.00291 -0.00124
O11 0.00071 -0.00128 -0.00050
O12 0.00031 -0.00084 -0.00182
O13 0.00329 -0.00263 0.00095
O14 -0.00203 -0.00028 -0.00006
O15 0.00061 0.00017 -0.00048
O16 0.00006 -0.00042 0.00099
O17 -0.00039 0.00032 0.00171
O18 -0.00064 -0.00141 -0.00132
O19 0.00069 0.00021 0.00019
O20 -0.00034 -0.00008 -0.00111
O21 0.00406 0.00918 0.00057
O22 -0.00087 -0.01553 0.00187
O23 0.01342 0.00659 0.00208
O24 -0.00215 -0.00341 0.00173
O25 0.00154 0.00051 -0.00034
O26 -0.00209 0.00096 -0.00216
O27 0.00051 -0.00091 0.00021
O28 -0.00047 -0.00007 -0.00042
O29 -0.02185 -0.03159 -0.00571
O30 0.00076 -0.00029 0.00042
O31 -0.00018 -0.00036 0.00053
O32 -0.00139 -0.00701 0.00141
O33 0.00186 0.01211 0.00607
O34 0.00071 0.00106 -0.00065
O35 -0.00119 -0.00383 -0.00544
O36 -0.00040 0.00010 0.00007
Si1 -0.00194 0.00039 -0.00033
Si2 -0.00120 -0.00012 0.00063
Si3 -0.00137 0.00060 -0.00175
Si4 0.00107 0.00144 0.00185
Si5 0.00572 0.00706 -0.00306
Si6 -0.00289 0.00452 0.00033
Si7 0.10938 -0.10479 -0.03640
Si8 -0.03711 -0.07754 -0.02034
Si9 0.00518 0.02439 0.00676
Si10 -0.00059 -0.00109 0.00329
Si11 0.00135 0.00046 0.00123
Si12 0.00113 0.00083 0.00100
Sr1 0.00000 0.00169 0.00276
Sr2 -0.00263 0.00382 -0.00233
Sr3 0.00222 0.00337 -0.00317
Sr4 -0.00005 -0.00066 0.00276
Cd1 -0.00140 -0.00194 0.00019
Cd2 -0.00053 0.00151 0.00004
Pb1 -0.00568 0.01186 -0.00293
Pb2 0.00094 -0.00306 -0.00125
Pb3 0.00244 -0.00454 -0.00251
Pb4 0.00307 0.00291 0.00073
Pb5 -0.00031 0.00070 0.00064
Pb6 -0.00356 -0.00124 -0.00220

O1 moved by -0.00004 -0.00461 0.01427; energy -130441.199126
O1 -0.00042 -0.00306 -0.11888
O2 -0.00108 -0.00150 0.00071
O3 -0.00090 -0.00007 0.00552
O4 -0.00001 0.00036 0.00067
O5 0.00319 -0.00275 0.00545
O6 0.00009 -0.00143 -0.00022
O7 -0.02844 0.01184 0.01802
O8 0.00137 -0.00068 -0.00147
O9 0.00663 -0.01417 -0.01208
O10 0.00057 0.00048 -0.00165
O11 0.00046 -0.00189 0.00077
O12 0.00040 -0.00018 0.00130
O13 0.00146 -0.00049 -0.00091
O14 -0.00214 0.00084 0.00183
O15 0.00098 -0.00060 -0.00061
O16 0.00016 -0.00312 0.00119
O17 -0.00045 0.00147 0.00250
O18 -0.00069 0.00149 -0.00137
O19 0.00079 -0.00026 0.00034
O20 -0.00156 0.00112 0.00129
O21 0.01189 0.00410 -0.00846
O22 0.00007 -0.00363 0.00015
O23 -0.01145 0.00205 -0.00806
O24 -0.00119 -0.00368 -0.00106
O25 0.00088 -0.00046 0.00030
O26 -0.00008 0.00225 0.00198
O27 0.00075 -0.00154 0.00147
O28 -0.00065 0.00109 0.00058
O29 -0.00645 -0.01484 -0.01241
O30 0.00028 -0.00009 -0.00131
O31 -0.00043 0.00107 0.00339
O32 -0.00040 -0.00286 -0.00041
O33 0.02901 0.00940 0.02099
O34 -0.00014 0.00229 -0.00155
O35 -0.00029 -0.00003 -0.00275
O36 -0.00076 0.00167 0.00132
Si1 -0.00161 0.00172 -0.00179
Si2 -0.00185 0.00154 0.00010
Si3 -0.00129 0.00015 -0.00332
Si4 0.00139 0.00057 -0.00214
Si5 0.00450 0.00352 0.00112
Si6 -0.00135 0.00200 0.00213
Si7 -0.03923 -0.00081 0.06192
Si8 0.03657 0.00066 0.06050
Si9 0.00011 0.00791 0.00402
Si10 0.00009 -0.00441 0.00429
Si11 0.00322 -0.00134 -0.00117
Si12 0.00163 -0.00234 -0.00403
Sr1 0.00105 -0.00318 -0.00260
Sr2 -0.00184 0.00053 0.00027
Sr3 0.00180 0.00144 -0.00108
Sr4 -0.00103 -0.00409 -0.00121
Cd1 0.00051 0.00045 -0.00049
Cd2 -0.00078 0.00023 -0.00090
Pb1 -0.00154 0.00145 0.00268
Pb2 0.00011 0.00367 -0.00780
Pb3 0.00059 0.00477 -0.01204
Pb4 -0.00218 -0.00020 -0.00011
Pb5 -0.00139 0.00010 -0.00146
Pb6 0.00110 0.00145 0.00651

O1 moved by 0.00004 0.00461 -0.01427; energy -130441.199149
O1 0.00163 0.00466 0.11866
O2 -0.00030 0.00049 0.00101
O3 0.00057 0.00337 -0.00418
O4 -0.00020 -0.00062 -0.00126
O5 -0.00021 0.00153 -0.00533
O6 0.00030 -0.00185 -0.00115
O7 0.02785 -0.00722 -0.02021
O8 0.00142 0.00100 -0.00136
O9 -0.00716 0.01222 0.01357
O10 0.00005 0.00133 0.00025
O11 0.00052 -0.00039 -0.00155
O12 0.00056 -0.00231 -0.00470
O13 -0.00049 0.00019 0.00132
O14 -0.00177 -0.00075 -0.00059
O15 -0.00035 0.00016 -0.00248
O16 0.00006 0.00343 -0.00058
O17 -0.00050 0.00103 0.00091
O18 0.00051 0.00202 0.00041
O19 0.00033 0.00011 -0.00067
O20 0.00045 -0.00099 -0.00096
O21 -0.00859 -0.00085 0.00955
O22 0.00011 0.00388 -0.00018
O23 0.00866 -0.00239 0.01088
O24 -0.00211 0.00040 -0.00001
O25 0.00306 0.00038 -0.00152
O26 -0.00299 -0.00104 -0.00216
O27 0.00024 -0.00019 -0.00113
O28 -0.00033 0.00065 -0.00092
O29 0.00652 0.01118 0.01345
O30 0.00034 0.00036 0.00102
O31 -0.00021 -0.00064 -0.00029
O32 0.00046 -0.00158 0.00291
O33 -0.02941 -0.00891 -0.02103
O34 -0.00004 -0.00258 0.00157
O35 -0.00033 -0.00028 0.00300
O36 -0.00022 0.00061 -0.00053
Si1 -0.00252 -0.00093 0.00161
Si2 -0.00011 -0.00118 0.00237
Si3 -0.00096 0.00043 -0.00043
Si4 0.00086 -0.00116 0.00588
Si5 0.00247 -0.00120 -0.00143
Si6 -0.00226 -0.00038 0.00078
Si7 0.03320 -0.00189 -0.06283
Si8 -0.03375 -0.00262 -0.06462
Si9 0.00008 -0.00262 -0.00622
Si10 -0.00028 -0.00073 -0.00196
Si11 0.00086 0.00053 0.00133
Si12 0.00036 0.00199 0.00155
Sr1 0.00101 0.00504 0.00177
Sr2 -0.00023 -0.00237 0.00054
Sr3 0.00022 -0.00150 -0.00074
Sr4 -0.00097 0.00416 0.00302
Cd1 0.00035 0.00014 -0.00005
Cd2 -0.00008 -0.00079 0.00139
Pb1 -0.00035 -0.00168 -0.00189
Pb2 0.00096 -0.00504 0.00789
Pb3 0.00015 -0.00989 0.01486
Pb4 0.00146 0.00529 -0.00273
Pb5 0.00035 0.00121 0.00145
Pb6 0.00077 -0.00120 -0.00724

O3 moved by 0.01500 0.00000 0.00000; energy -130441.197425
O1 -0.00095 0.00074 -0.00156
O2 0.00148 0.00008 0.00095
O3 -0.34247 -0.14560 -0.18012
O4 0.00216 0.00371 -0.00163
O5 0.01950 -0.00163 -0.00346
O6 0.00123 -0.00359 0.00063
O7 0.01234 -0.00670 0.01029
O8 0.00161 -0.00095 -0.00521
O9 -0.00081 -0.00338 0.00132
O10 0.00147 0.00157 -0.00018
O11 0.00677 0.00202 -0.00010
O12 -0.00121 -0.00453 -0.00467
O13 0.00090 0.00057 -0.00013
O14 -0.00180 -0.00317 0.00095
O15 0.01086 -0.00070 0.00387
O16 -0.00095 -0.00447 0.00034
O17 0.00182 0.00413 0.00560
O18 0.00050 0.00135 -0.00061
O19 0.05897 0.01057 0.01466
O20 -0.00389 0.00014 0.00040
O21 0.00473 0.00337 0.00360
O22 -0.00058 -0.00060 0.00020
O23 -0.00343 -0.00059 0.00352
O24 -0.00194 0.00210 0.00233
O25 0.00166 0.00878 0.02830
O26 0.00021 0.00274 0.00117
O27 0.01126 0.02278 0.00721
O28 -0.00283 -0.00031 0.00000
O29 -0.00111 -0.00281 0.00047
O30 0.00129 0.00049 0.00176
O31 0.00102 0.00283 0.00068
O32 0.00091 -0.00213 0.00301
O33 -0.00644 -0.00187 0.00063
O34 0.00099 -0.00067 -0.00018
O35 -0.00115 -0.00122 -0.00073
O36 -0.00016 0.00099 -0.00025
Si1 0.24861 0.11835 0.12379
Si2 -0.02823 -0.00535 -0.00499
Si3 -0.01194 -0.00880 -0.00556
Si4 0.00305 0.00255 0.00313
Si5 0.00037 -0.00086 -0.00207
Si6 -0.00466 0.00137 0.00230
Si7 -0.00440 -0.00066 -0.00716
Si8 0.00600 0.00015 -0.00290
Si9 0.00173 0.00492 -0.00020
Si10 -0.00121 -0.00207 -0.00030
Si11 0.00459 0.00264 -0.00281
Si12 0.00270 -0.00155 0.00073
Sr1 -0.00128 0.00282 0.00178
Sr2 -0.00365 -0.00031 -0.00070
Sr3 0.00400 -0.00221 -0.00439
Sr4 0.00174 -0.00022 0.00407
Cd1 -0.00379 0.00308 -0.00595
Cd2 0.00767 0.00251 0.00228
Pb1 0.00201 -0.00073 0.00019
Pb2 0.00489 0.00203 0.00141
Pb3 0.01235 -0.00171 0.00622
Pb4 -0.00219 0.00075 -0.00308
Pb5 -0.00728 0.00162 -0.00059
Pb6 -0.00306 -0.00235 0.00173

O3 moved by -0.01500 0.00000 0.00000; energy -130441.197504
O1 0.00234 0.00027 -0.00016
O2 -0.00286 -0.00109 0.00078
O3 0.32735 0.13604 0.16913
O4 -0.00238 -0.00399 0.00103
O5 -0.01665 0.00045 0.00358
O6 -0.00087 0.00029 -0.00201
O7 -0.01248 0.01114 -0.01278
O8 0.00112 0.00127 0.00243
O9 0.00019 0.00156 0.00009
O10 -0.00085 0.00026 -0.00122
O11 -0.00579 -0.00420 -0.00067
O12 0.00217 0.00204 0.00128
O13 0.00007 -0.00086 0.00055
O14 -0.00218 0.00329 0.00026
O15 -0.01018 0.00026 -0.00688
O16 0.00118 0.00476 0.00024
O17 -0.00279 -0.00164 -0.00219
O18 -0.00068 0.00218 -0.00034
O19 -0.05652 -0.01053 -0.01465
O20 0.00279 0.00005 -0.00010
O21 -0.00144 -0.00011 -0.00255
O22 0.00077 0.00092 -0.00023
O23 0.00064 0.00027 -0.00072
O24 -0.00134 -0.00537 -0.00339
O25 0.00192 -0.00886 -0.02966
O26 -0.00324 -0.00150 -0.00134
O27 -0.01045 -0.02444 -0.00684
O28 0.00184 0.00207 -0.00034
O29 0.00128 -0.00071 0.00048
O30 -0.00068 -0.00021 -0.00207
O31 -0.00162 -0.00240 0.00243
O32 -0.00085 -0.00229 -0.00051
O33 0.00551 0.00217 -0.00103
O34 -0.00117 0.00038 0.00021
O35 0.00053 0.00095 0.00104
O36 -0.00082 0.00131 0.00103
Si1 -0.23735 -0.10554 -0.11164
Si2 0.02609 0.00561 0.00735
Si3 0.00976 0.00937 0.00182
Si4 -0.00082 -0.00314 0.00061
Si5 0.00656 0.00315 0.00172
Si6 0.00109 0.00023 0.00061
Si7 -0.00253 -0.00165 0.00747
Si8 -0.00242 -0.00175 -0.00001
Si9 -0.00154 0.00021 -0.00212
Si10 0.00102 -0.00309 0.00261
Si11 -0.00044 -0.00346 0.00300
Si12 -0.00075 0.00116 -0.00323
Sr1 0.00333 -0.00098 -0.00264
Sr2 0.00159 -0.00157 0.00155
Sr3 -0.00200 0.00216 0.00262
Sr4 -0.00374 0.00030 -0.00229
Cd1 0.00470 -0.00252 0.00549
Cd2 -0.00859 -0.00309 -0.00181
Pb1 -0.00389 0.00048 0.00058
Pb2 -0.00435 -0.00337 -0.00088
Pb3 -0.01222 -0.00296 -0.00406
Pb4 0.00145 0.00435 0.00026
Pb5 0.00620 -0.00022 0.00057
Pb6 0.00494 0.00260 -0.00250

O3 moved by -0.00263 0.01477 0.00000; energy -130441.199058
O1 0.00136 0.00044 -0.00254
O2 -0.00145 -0.00105 0.00092
O3 -0.08071 -0.14004 -0.06232
O4 0.00180 0.00602 -0.00130
O5 0.00000 -0.00362 0.00280
O6 -0.00190 -0.00206 -0.00350
O7 -0.00746 0.00970 -0.00980
O8 -0.00353 -0.00082 0.00559
O9 0.00081 0.00112 -0.00018
O10 0.00062 0.00191 -0.00023
O11 0.00353 -0.00316 0.00014
O12 -0.00079 0.00214 -0.00078
O13 -0.00042 0.00041 0.00210
O14 -0.00861 0.00851 -0.00314
O15 0.00147 -0.00089 -0.00152
O16 -0.00182 0.00021 0.00335
O17 0.00146 0.00376 0.00528
O18 -0.00114 0.00339 0.00010
O19 -0.01022 -0.01012 -0.00267
O20 0.00028 0.00551 -0.00407
O21 0.00096 0.00097 -0.00184
O22 0.00024 0.00102 0.00074
O23 -0.00171 -0.00076 0.00062
O24 0.00454 -0.00712 0.00286
O25 0.00932 -0.01314 0.00671
O26 -0.00008 -0.00032 -0.00221
O27 0.02796 0.02562 0.01100
O28 -0.00052 0.00569 -0.00055
O29 -0.00036 -0.00057 0.00054
O30 0.00038 0.00090 0.00067
O31 0.00588 0.00789 -0.00153
O32 0.00045 -0.00152 0.00213
O33 0.00117 0.00139 -0.00184
O34 -0.00047 0.00082 -0.00024
O35 -0.00018 0.00296 0.00212
O36 -0.00090 0.00523 -0.00005
Si1 0.07541 0.11114 0.05671
Si2 0.00199 0.00335 0.00097
Si3 -0.01276 -0.00900 -0.00576
Si4 0.00304 -0.00725 -0.00162
Si5 0.00223 0.00030 -0.00067
Si6 0.00232 -0.00100 -0.00046
Si7 -0.00525 -0.00217 0.00677
Si8 0.00163 -0.00171 0.00102
Si9 -0.00036 0.00060 -0.00323
Si10 0.00031 -0.00495 0.00054
Si11 0.00622 -0.00703 0.00727
Si12 -0.00372 -0.00526 0.00449
Sr1 0.00064 -0.00398 -0.00195
Sr2 -0.00149 -0.00140 -0.00021
Sr3 0.00169 -0.00156 -0.00342
Sr4 0.00018 -0.00636 0.00157
Cd1 -0.00047 0.00193 0.00044
Cd2 -0.00359 -0.00109 -0.00563
Pb1 -0.00207 0.00068 -0.00112
Pb2 -0.00193 0.01287 0.00117
Pb3 -0.00712 0.00727 -0.00476
Pb4 -0.00016 0.00174 -0.00072
Pb5 0.00089 0.00034 0.00053
Pb6 0.00244 0.00214 0.00070

O3 moved by 0.00263 -0.01477 0.00000; energy -130441.198996
O1 0.00002 0.00057 0.00079
O2 0.00007 0.00004 0.00081
O3 0.07883 0.14546 0.06443
O4 -0.00199 -0.00627 0.00071
O5 0.00300 0.00240 -0.00261
O6 0.00230 -0.00120 0.00215
O7 0.00738 -0.00524 0.00729
O8 0.00637 0.00119 -0.00848
O9 -0.00143 -0.00295 0.00156
O10 -0.00001 -0.00010 -0.00118
O11 -0.00252 0.00081 -0.00091
O12 0.00172 -0.00463 -0.00263
O13 0.00140 -0.00071 -0.00172
O14 0.00482 -0.00854 0.00445
O15 -0.00084 0.00041 -0.00160
O16 0.00201 0.00003 -0.00270
O17 -0.00241 -0.00127 -0.00185
O18 0.00098 0.00012 -0.00106
O19 0.01105 0.00993 0.00226
O20 -0.00141 -0.00546 0.00450
O21 0.00234 0.00230 0.00289
O22 -0.00005 -0.00072 -0.00079
O23 -0.00108 0.00045 0.00217
O24 -0.00787 0.00385 -0.00400
O25 -0.00558 0.01281 -0.00834
O26 -0.00298 0.00160 0.00208
O27 -0.02645 -0.02692 -0.01050
O28 -0.00047 -0.00397 0.00023
O29 0.00054 -0.00296 0.00038
O30 0.00023 -0.00063 -0.00101
O31 -0.00663 -0.00754 0.00470
O32 -0.00040 -0.00291 0.00035
O33 -0.00216 -0.00111 0.00143
O34 0.00028 -0.00113 0.00027
O35 -0.00044 -0.00325 -0.00184
O36 -0.00009 -0.00297 0.00086
Si1 -0.07774 -0.11149 -0.05616
Si2 -0.00385 -0.00285 0.00153
Si3 0.01048 0.00962 0.00200
Si4 -0.00077 0.00669 0.00531
Si5 0.00475 0.00202 0.00036
Si6 -0.00593 0.00261 0.00338
Si7 -0.00170 -0.00012 -0.00641
Si8 0.00196 0.00011 -0.00390
Si9 0.00055 0.00457 0.00096
Si10 -0.00050 -0.00018 0.00180
Si11 -0.00217 0.00624 -0.00719
Si12 0.00578 0.00489 -0.00705
Sr1 0.00144 0.00586 0.00111
Sr2 -0.00056 -0.00043 0.00108
Sr3 0.00030 0.00155 0.00166
Sr4 -0.00220 0.00645 0.00025
Cd1 0.00137 -0.00142 -0.00085
Cd2 0.00280 -0.00051 0.00539
Pb1 0.00020 -0.00094 0.00193
Pb2 0.00288 -0.01423 -0.00124
Pb3 0.00747 -0.01227 0.00714
Pb4 -0.00058 0.00334 -0.00210
Pb5 -0.00195 0.00090 -0.00056
Pb6 -0.00057 -0.00189 -0.00148

O3 moved by -0.00004 -0.00461 0.01427; energy -130441.198906
O1 -0.00044 -0.00043 0.00424
O2 0.00010 0.00068 0.00165
O3 -0.12200 -0.03754 -0.16239
O4 -0.00040 -0.00065 -0.00135
O5 0.00256 0.00281 -0.00964
O6 0.00204 -0.00390 -0.00124
O7 0.01167 -0.00890 0.01496
O8 -0.00229 0.00228 0.00381
O9 -0.00140 -0.00304 0.00472
O10 0.00126 0.00226 0.00062
O11 0.00041 0.00080 -0.00255
O12 -0.00018 -0.00485 -0.00839
O13 -0.00063 0.00100 0.00392
O14 -0.00229 -0.00034 -0.00326
O15 -0.00321 0.00222 -0.00586
O16 -0.00083 0.00697 -0.00258
O17 -0.00057 0.00247 0.00020
O18 -0.00068 0.00298 0.00072
O19 0.00186 0.00270 -0.00966
O20 -0.00080 -0.00609 0.00065
O21 0.00263 0.00202 0.00655
O22 -0.00042 0.00116 0.00183
O23 -0.00176 -0.00217 0.00683
O24 -0.00033 0.00207 0.00358
O25 0.02812 0.01973 0.04222
O26 -0.00374 -0.00348 -0.00191
O27 -0.00570 -0.00599 -0.01133
O28 -0.00005 0.00038 -0.00213
O29 -0.00053 -0.00265 0.00393
O30 0.00140 0.00146 0.00458
O31 0.00051 0.00033 -0.00267
O32 0.00125 -0.00162 0.00452
O33 -0.00274 -0.00217 0.00444
O34 0.00071 -0.00205 0.00097
O35 -0.00061 0.00008 0.00142
O36 -0.00071 0.00043 -0.00144
Si1 0.08225 0.03301 0.11377
Si2 -0.00344 -0.00102 0.00808
Si3 0.00117 0.00026 0.00027
Si4 0.00100 -0.00314 0.01051
Si5 0.00053 -0.00246 -0.00372
Si6 0.00018 -0.00165 -0.00147
Si7 0.00017 0.00061 -0.01335
Si8 0.00213 0.00134 -0.00951
Si9 0.00132 0.00209 -0.00423
Si10 -0.00040 -0.00212 -0.00378
Si11 -0.00209 0.00401 0.00316
Si12 0.00389 0.00358 0.00333
Sr1 -0.00039 0.00404 0.00198
Sr2 -0.00082 -0.00371 -0.00229
Sr3 0.00140 -0.00674 -0.00558
Sr4 0.00003 0.00249 0.00206
Cd1 -0.00542 0.00598 -0.00782
Cd2 -0.00106 -0.00424 0.00552
Pb1 -0.00042 -0.00074 -0.00414
Pb2 0.01601 -0.00312 0.01258
Pb3 0.00314 -0.00363 0.01112
Pb4 -0.00033 0.00368 -0.00499
Pb5 -0.00049 0.00117 0.00286
Pb6 -0.00059 0.00134 -0.00430

O3 moved by 0.00004 0.00461 -0.01427; energy -130441.198898
O1 0.00183 0.00143 -0.00597
O2 -0.00149 -0.00170 0.00008
O3 0.12182 0.03880 0.16392
O4 0.00016 0.00034 0.00078
O5 0.00045 -0.00408 0.00984
O6 -0.00166 0.00062 -0.00017
O7 -0.01184 0.01343 -0.01757
O8 0.00511 -0.00198 -0.00665
O9 0.00079 0.00124 -0.00332
O10 -0.00064 -0.00044 -0.00200
O11 0.00050 -0.00312 0.00175
O12 0.00117 0.00238 0.00503
O13 0.00162 -0.00128 -0.00353
O14 -0.00163 0.00047 0.00449
O15 0.00375 -0.00264 0.00265
O16 0.00107 -0.00669 0.00312
O17 -0.00041 0.00000 0.00314
O18 0.00051 0.00053 -0.00166
O19 -0.00120 -0.00294 0.00917
O20 -0.00032 0.00617 -0.00030
O21 0.00065 0.00122 -0.00552
O22 0.00060 -0.00086 -0.00187
O23 -0.00102 0.00184 -0.00402
O24 -0.00299 -0.00534 -0.00467
O25 -0.02364 -0.01932 -0.04265
O26 0.00069 0.00470 0.00172
O27 0.00643 0.00395 0.01160
O28 -0.00092 0.00136 0.00178
O29 0.00070 -0.00086 -0.00298
O30 -0.00078 -0.00116 -0.00487
O31 -0.00115 0.00013 0.00579
O32 -0.00120 -0.00281 -0.00204
O33 0.00173 0.00247 -0.00485
O34 -0.00090 0.00176 -0.00092
O35 -0.00001 -0.00035 -0.00109
O36 -0.00028 0.00185 0.00222
Si1 -0.08500 -0.03067 -0.11495
Si2 0.00164 0.00148 -0.00545
Si3 -0.00327 0.00043 -0.00391
Si4 0.00122 0.00258 -0.00678
Si5 0.00642 0.00477 0.00339
Si6 -0.00378 0.00326 0.00438
Si7 -0.00710 -0.00291 0.01370
Si8 0.00145 -0.00294 0.00661
Si9 -0.00114 0.00303 0.00190
Si10 0.00021 -0.00304 0.00608
Si11 0.00616 -0.00483 -0.00294
Si12 -0.00189 -0.00397 -0.00580
Sr1 0.00247 -0.00220 -0.00287
Sr2 -0.00123 0.00183 0.00318
Sr3 0.00060 0.00665 0.00384
Sr4 -0.00207 -0.00242 -0.00034
Cd1 0.00628 -0.00539 0.00738
Cd2 0.00015 0.00359 -0.00512
Pb1 -0.00145 0.00050 0.00494
Pb2 -0.01553 0.00174 -0.01160
Pb3 -0.00316 -0.00104 -0.00893
Pb4 -0.00040 0.00142 0.00221
Pb5 -0.00054 0.00011 -0.00287
Pb6 0.00246 -0.00109 0.00350

O4 moved by 0.01500 0.00000 0.00000; energy -130441.199269
O1 0.00176 0.00055 -0.00075
O2 -0.00142 -0.00058 0.00089
O3 0.00209 0.00399 0.00117
O4 -0.09413 -0.00074 -0.00071
O5 0.00299 -0.00419 -0.00051
O6 -0.00086 -0.00377 -0.00236
O7 0.00039 -0.00059 -0.00357
O8 0.00134 -0.00029 -0.00071
O9 0.00017 -0.00062 0.00051
O10 -0.00073 0.00191 -0.00224
O11 0.00507 -0.03379 0.00861
O12 0.00728 -0.00117 -0.00198
O13 0.00019 -0.00062 0.00058
O14 0.00549 -0.00859 0.00042
O15 0.00013 -0.00264 0.00066
O16 0.00204 0.00034 0.00027
O17 -0.01378 0.00164 0.00099
O18 -0.00113 0.00081 0.00103
O19 -0.00447 -0.00010 -0.00028
O20 0.00385 0.00034 0.00028
O21 0.00110 0.00143 0.00018
O22 0.00028 0.00025 0.00002
O23 -0.00169 -0.00002 0.00154
O24 -0.00155 -0.00105 -0.00103
O25 0.00239 0.00210 -0.00296
O26 -0.00234 0.00426 0.00188
O27 0.00350 0.03082 -0.00709
O28 0.00604 0.00162 -0.00275
O29 0.00058 -0.00202 0.00073
O30 -0.00027 0.00013 -0.00024
O31 0.00798 0.00891 0.00127
O32 -0.00005 -0.00177 0.00095
O33 -0.00001 0.00290 0.00211
O34 -0.00435 -0.00023 -0.00017
O35 0.00615 -0.00023 0.00023
O36 0.00697 0.00024 0.00349
Si1 -0.00063 -0.00979 0.00186
Si2 -0.00008 0.01109 -0.00047
Si3 0.05847 0.00225 -0.00369
Si4 -0.00938 -0.00010 0.00223
Si5 0.00373 -0.00008 0.00018
Si6 -0.00139 0.00202 0.00106
Si7 -0.00396 -0.00118 0.00199
Si8 0.00107 -0.00076 -0.00341
Si9 -0.00098 0.00251 -0.00122
Si10 0.00280 -0.00259 0.00127
Si11 -0.00367 0.00432 0.00650
Si12 -0.00620 -0.00656 -0.00807
Sr1 0.00615 -0.00089 0.00092
Sr2 -0.00086 -0.00060 -0.00127
Sr3 0.00082 -0.00043 0.00062
Sr4 0.00557 0.00233 0.00063
Cd1 0.00156 0.00084 0.00012
Cd2 -0.00470 -0.00070 -0.00004
Pb1 -0.00165 -0.00036 0.00030
Pb2 -0.00150 -0.00175 0.00008
Pb3 -0.00258 -0.00265 0.00134
Pb4 0.00192 0.00290 -0.00158
Pb5 0.01126 0.00061 0.00053
Pb6 0.00319 0.00033 -0.00036

O4 moved by -0.01500 0.00000 0.00000; energy -130441.199272
O1 -0.00039 0.00045 -0.00099
O2 0.00004 -0.00042 0.00084
O3 -0.00245 -0.00066 0.00023
O4 0.09397 -0.00153 0.00382
O5 0.00002 0.00295 0.00067
O6 0.00127 0.00050 0.00101
O7 -0.00046 0.00497 0.00103
O8 0.00146 0.00063 -0.00212
O9 -0.00080 -0.00121 0.00086
O10 0.00133 -0.00008 0.00082
O11 -0.00415 0.03134 -0.00938
O12 -0.00633 -0.00137 -0.00137
O13 0.00080 0.00034 -0.00020
O14 -0.00952 0.00884 0.00083
O15 0.00050 0.00222 -0.00379
O16 -0.00183 -0.00011 0.00034
O17 0.01283 0.00105 0.00207
O18 0.00097 0.00272 -0.00199
O19 0.00560 -0.00004 -0.00006
O20 -0.00498 -0.00017 0.00008
O21 0.00219 0.00181 0.00086
O22 -0.00009 0.00006 -0.00009
O23 -0.00109 -0.00030 0.00126
O24 -0.00176 -0.00220 -0.00005
O25 0.00154 -0.00216 0.00170
O26 -0.00074 -0.00300 -0.00200
O27 -0.00242 -0.03268 0.00742
O28 -0.00707 0.00011 0.00248
O29 -0.00040 -0.00151 0.00018
O30 0.00089 0.00016 -0.00009
O31 -0.00850 -0.00832 0.00184
O32 0.00010 -0.00266 0.00153
O33 -0.00097 -0.00267 -0.00254
O34 0.00417 -0.00007 0.00028
O35 -0.00678 0.00000 -0.00001
O36 -0.00789 0.00202 -0.00262
Si1 -0.00349 0.01045 -0.00202
Si2 -0.00191 -0.01084 0.00299
Si3 -0.06071 0.00091 -0.00200
Si4 0.01162 -0.00042 0.00146
Si5 0.00324 0.00236 -0.00049
Si6 -0.00223 -0.00044 0.00187
Si7 -0.00297 -0.00111 -0.00161
Si8 0.00253 -0.00083 0.00054
Si9 0.00117 0.00264 -0.00098
Si10 -0.00300 -0.00251 0.00107
Si11 0.00777 -0.00519 -0.00643
Si12 0.00819 0.00610 0.00547
Sr1 -0.00310 0.00261 -0.00248
Sr2 -0.00113 -0.00127 0.00216
Sr3 0.00111 0.00034 -0.00236
Sr4 -0.00868 -0.00241 0.00035
Cd1 -0.00071 -0.00028 -0.00058
Cd2 0.00384 0.00006 0.00053
Pb1 -0.00021 0.00011 0.00050
Pb2 0.00257 0.00044 -0.00006
Pb3 0.00333 -0.00240 0.00144
Pb4 -0.00266 0.00227 -0.00118
Pb5 -0.01230 0.00050 -0.00060
Pb6 -0.00133 -0.00009 -0.00043

O4 moved by -0.00263 0.01477 0.00000; energy -130441.196958
O1 0.00046 0.00096 -0.00022
O2 -0.00065 0.00003 -0.00238
O3 0.00318 0.00805 0.00230
O4 0.01723 -0.40271 0.19505
O5 0.00480 0.02070 0.00343
O6 -0.00420 -0.00201 0.00647
O7 -0.00086 0.00298 -0.00020
O8 0.00089 0.00125 -0.00286
O9 -0.00079 -0.00104 0.00037
O10 0.00049 -0.00107 -0.00241
O11 -0.02461 0.05331 -0.01689
O12 -0.00045 -0.00261 -0.00117
O13 -0.00014 -0.00111 -0.00101
O14 -0.01114 0.00161 0.00097
O15 -0.00109 0.00668 -0.00429
O16 0.00000 0.00122 -0.00021
O17 0.00183 -0.00074 -0.02008
O18 0.00012 0.00013 -0.00272
O19 -0.00496 0.01504 0.00193
O20 -0.00105 -0.00071 0.00190
O21 0.00144 0.00132 0.00089
O22 0.00007 -0.00073 -0.00078
O23 -0.00091 0.00027 0.00206
O24 -0.00113 -0.00081 -0.00140
O25 0.00285 0.00576 -0.00482
O26 0.00528 -0.00013 0.00660
O27 0.02197 0.04467 -0.01200
O28 -0.00145 -0.00474 0.00058
O29 0.00029 -0.00169 0.00003
O30 0.00037 -0.00027 -0.00173
O31 0.00583 -0.00110 0.00123
O32 0.00072 -0.00333 0.00011
O33 0.00066 0.00031 -0.00021
O34 0.00068 -0.00366 0.00438
O35 -0.00140 -0.00198 -0.00003
O36 -0.00181 -0.00446 0.00008
Si1 -0.00075 -0.02402 0.00234
Si2 0.00579 -0.03279 0.00125
Si3 -0.01128 0.27412 -0.15295
Si4 0.00288 0.00386 0.00391
Si5 0.00150 0.00162 0.00276
Si6 0.00011 0.00057 0.00467
Si7 -0.00256 -0.00164 -0.00066
Si8 0.00148 -0.00130 -0.00152
Si9 0.00033 0.00306 -0.00052
Si10 -0.00065 0.00320 0.00427
Si11 0.00813 0.00496 -0.00551
Si12 -0.00439 0.00785 -0.00361
Sr1 0.00402 0.01247 -0.00310
Sr2 0.00234 -0.00094 0.00479
Sr3 -0.00255 0.00023 0.00308
Sr4 -0.00616 0.01106 -0.00178
Cd1 0.00068 -0.00346 -0.00113
Cd2 0.00051 -0.00282 0.00298
Pb1 -0.00092 0.00027 0.00093
Pb2 -0.00314 -0.00551 -0.00191
Pb3 -0.00140 -0.00623 0.00165
Pb4 -0.00051 0.00986 -0.00461
Pb5 -0.00655 0.01860 -0.00506
Pb6 0.00057 -0.00243 -0.00323

O4 moved by 0.00263 -0.01477 0.00000; energy -130441.196871
O1 0.00092 0.00005 -0.00150
O2 -0.00073 -0.00104 0.00406
O3 -0.00359 -0.00477 -0.00094
O4 -0.01666 0.42086 -0.21467
O5 -0.00157 -0.02178 -0.00328
O6 0.00451 -0.00133 -0.00777
O7 0.00079 0.00149 -0.00229
O8 0.00189 -0.00092 0.00002
O9 0.00017 -0.00077 0.00103
O10 0.00014 0.00285 0.00100
O11 0.02624 -0.05649 0.01654
O12 0.00143 0.00017 -0.00226
O13 0.00112 0.00081 0.00139
O14 0.00708 -0.00153 0.00027
O15 0.00172 -0.00713 0.00128
O16 0.00023 -0.00091 0.00081
O17 -0.00285 0.00362 0.02315
O18 -0.00030 0.00335 0.00176
O19 0.00597 -0.01511 -0.00224
O20 -0.00008 0.00083 -0.00156
O21 0.00187 0.00193 0.00018
O22 0.00012 0.00102 0.00075
O23 -0.00189 -0.00060 0.00077
O24 -0.00216 -0.00246 0.00032
O25 0.00106 -0.00584 0.00362
O26 -0.00824 0.00128 -0.00669
O27 -0.02149 -0.04678 0.01258
O28 0.00050 0.00644 -0.00093
O29 -0.00012 -0.00182 0.00092
O30 0.00025 0.00056 0.00144
O31 -0.00643 0.00145 0.00190
O32 -0.00065 -0.00111 0.00238
O33 -0.00162 0.00003 -0.00019
O34 -0.00087 0.00340 -0.00418
O35 0.00079 0.00164 0.00038
O36 0.00077 0.00673 0.00069
Si1 -0.00329 0.02479 -0.00253
Si2 -0.00775 0.03310 0.00118
Si3 0.00816 -0.29447 0.16749
Si4 -0.00065 -0.00453 -0.00017
Si5 0.00542 0.00070 -0.00305
Si6 -0.00368 0.00106 -0.00172
Si7 -0.00438 -0.00068 0.00098
Si8 0.00213 -0.00033 -0.00141
Si9 -0.00013 0.00208 -0.00183
Si10 0.00045 -0.00823 -0.00199
Si11 -0.00401 -0.00563 0.00567
Si12 0.00643 -0.00807 0.00116
Sr1 -0.00183 -0.01058 0.00217
Sr2 -0.00436 -0.00097 -0.00394
Sr3 0.00450 -0.00035 -0.00485
Sr4 0.00410 -0.01092 0.00355
Cd1 0.00019 0.00402 0.00060
Cd2 -0.00135 0.00227 -0.00248
Pb1 -0.00094 -0.00051 -0.00013
Pb2 0.00415 0.00419 0.00187
Pb3 0.00210 0.00107 0.00123
Pb4 -0.00024 -0.00465 0.00183
Pb5 0.00539 -0.01410 0.00518
Pb6 0.00130 0.00261 0.00245

O4 moved by -0.00004 -0.00461 0.01427; energy -130441.197080
O1 0.00108 0.00072 0.00001
O2 -0.00089 -0.00138 0.00253
O3 -0.00264 -0.00169 -0.00130
O4 -0.00221 0.33845 -0.29979
O5 0.00083 -0.00993 -0.00205
O6 0.00165 0.00150 -0.00473
O7 -0.00061 0.00438 0.00053
O8 0.00201 -0.00038 -0.00011
O9 0.00021 -0.00092 0.00270
O10 -0.00039 -0.00187 0.00278
O11 0.01186 -0.02524 -0.00303
O12 0.00062 0.00019 -0.00710
O13 -0.00017 -0.00022 0.00385
O14 0.00166 -0.00130 -0.00369
O15 0.00148 -0.00395 -0.00110
O16 0.00000 -0.00072 -0.00066
O17 -0.00078 -0.02384 0.04827
O18 0.00052 -0.00095 0.00300
O19 0.00339 -0.00760 -0.00148
O20 -0.00044 0.00109 -0.00168
O21 0.00152 0.00443 0.00367
O22 0.00012 -0.00016 0.00274
O23 -0.00149 -0.00010 0.00297
O24 -0.00198 -0.00252 0.00074
O25 0.00107 -0.00350 0.00060
O26 -0.00295 0.00506 -0.00413
O27 -0.00897 -0.02439 -0.00353
O28 -0.00335 0.00343 -0.00151
O29 0.00000 -0.00213 0.00241
O30 0.00029 -0.00244 0.00713
O31 -0.00431 -0.00175 -0.00255
O32 0.00067 -0.00255 0.00485
O33 0.00000 0.00228 0.00131
O34 -0.00026 0.00539 0.01599
O35 -0.00021 -0.00211 0.00397
O36 0.00276 0.00356 -0.00110
Si1 -0.00163 0.01312 -0.00058
Si2 -0.00487 0.01574 0.00183
Si3 -0.00200 -0.26398 0.23267
Si4 0.00093 0.00108 0.00696
Si5 0.00492 0.00455 -0.00436
Si6 -0.00300 0.00392 -0.00274
Si7 -0.00425 -0.00172 -0.00287
Si8 0.00102 -0.00104 -0.00377
Si9 -0.00008 0.00309 -0.00651
Si10 -0.00004 0.00201 -0.00996
Si11 0.00266 -0.00649 0.00546
Si12 -0.00030 -0.00640 0.00478
Sr1 0.00037 -0.00223 0.00775
Sr2 -0.00731 0.00163 -0.00556
Sr3 0.00757 0.00258 -0.00708
Sr4 0.00119 -0.00294 0.01041
Cd1 0.00069 0.00196 -0.00193
Cd2 -0.00046 0.00232 0.00017
Pb1 -0.00117 -0.00081 -0.00124
Pb2 0.00187 0.00109 0.00133
Pb3 0.00123 -0.00318 0.00333
Pb4 -0.00017 -0.00799 -0.00829
Pb5 0.00141 -0.00046 0.01156
Pb6 0.00132 -0.00470 -0.00188

O4 moved by 0.00004 0.00461 -0.01427; energy -130441.197188
O1 0.00030 0.00029 -0.00174
O2 -0.00049 0.00038 -0.00078
O3 0.00227 0.00498 0.00268
O4 0.00201 -0.31390 0.28609
O5 0.00221 0.00868 0.00218
O6 -0.00129 -0.00482 0.00333
O7 0.00055 0.00005 -0.00301
O8 0.00077 0.00071 -0.00268
O9 -0.00082 -0.00091 -0.00129
O10 0.00102 0.00371 -0.00419
O11 -0.01087 0.02303 0.00204
O12 0.00034 -0.00268 0.00372
O13 0.00114 -0.00005 -0.00344
O14 -0.00554 0.00136 0.00496
O15 -0.00083 0.00352 -0.00206
O16 0.00021 0.00098 0.00123
O17 -0.00020 0.02560 -0.04365
O18 -0.00071 0.00449 -0.00395
O19 -0.00227 0.00747 0.00114
O20 -0.00068 -0.00094 0.00201
O21 0.00178 -0.00116 -0.00260
O22 0.00006 0.00046 -0.00277
O23 -0.00130 -0.00024 -0.00015
O24 -0.00131 -0.00073 -0.00178
O25 0.00283 0.00341 -0.00189
O26 -0.00009 -0.00387 0.00393
O27 0.00997 0.02275 0.00366
O28 0.00237 -0.00168 0.00115
O29 0.00016 -0.00140 -0.00146
O30 0.00033 0.00271 -0.00742
O31 0.00364 0.00216 0.00570
O32 -0.00060 -0.00186 -0.00234
O33 -0.00098 -0.00199 -0.00170
O34 0.00008 -0.00584 -0.01616
O35 -0.00040 0.00182 -0.00365
O36 -0.00376 -0.00126 0.00186
Si1 -0.00247 -0.01238 0.00044
Si2 0.00286 -0.01545 0.00071
Si3 -0.00026 0.24072 -0.22340
Si4 0.00132 -0.00168 -0.00322
Si5 0.00202 -0.00229 0.00401
Si6 -0.00060 -0.00235 0.00563
Si7 -0.00271 -0.00057 0.00319
Si8 0.00259 -0.00055 0.00085
Si9 0.00027 0.00206 0.00419
Si10 -0.00015 -0.00715 0.01228
Si11 0.00141 0.00569 -0.00524
Si12 0.00235 0.00604 -0.00722
Sr1 0.00210 0.00404 -0.00885
Sr2 0.00517 -0.00347 0.00641
Sr3 -0.00549 -0.00263 0.00529
Sr4 -0.00363 0.00295 -0.00887
Cd1 0.00017 -0.00136 0.00148
Cd2 -0.00040 -0.00289 0.00027
Pb1 -0.00069 0.00055 0.00202
Pb2 -0.00081 -0.00238 -0.00130
Pb3 -0.00049 -0.00190 -0.00055
Pb4 -0.00057 0.01297 0.00547
Pb5 -0.00247 0.00184 -0.01162
Pb6 0.00055 0.00497 0.00107

O5 moved by 0.01500 0.00000 0.00000; energy -130441.197213
O1 -0.00092 0.00010 0.00080
O2 -0.00154 -0.00008 0.00254
O3 0.01800 0.00336 0.00235
O4 0.00137 0.00341 0.00011
O5 -0.36690 0.13812 0.15761
O6 0.00193 0.00013 -0.00245
O7 -0.00703 0.00525 -0.00309
O8 0.00327 -0.00010 -0.00070
O9 -0.00182 0.00025 0.00053
O10 -0.00086 0.00036 -0.00072
O11 0.01312 -0.02470 -0.00675
O12 -0.00026 0.00207 0.00040
O13 0.00147 -0.00036 0.00033
O14 0.00183 0.00111 0.00067
O15 0.00563 -0.00908 -0.03542
O16 -0.00071 0.00688 0.00096
O17 0.00204 -0.00115 -0.00309
O18 0.00045 0.00206 -0.00017
O19 0.06026 -0.00712 -0.01114
O20 0.00143 -0.00226 -0.00133
O21 -0.00061 0.00138 -0.00236
O22 -0.00039 0.00056 -0.00014
O23 0.00230 -0.00107 -0.00053
O24 -0.00272 -0.00632 -0.00297
O25 0.01569 0.00162 -0.00702
O26 -0.00560 -0.00265 -0.00186
O27 0.00774 -0.00193 -0.00037
O28 0.00154 0.00257 -0.00033
O29 -0.00006 0.00063 0.00081
O30 0.00133 -0.00024 -0.00214
O31 -0.00233 -0.00191 0.00150
O32 -0.00138 -0.00290 -0.00049
O33 0.01121 0.00789 -0.00869
O34 0.00050 0.00087 0.00060
O35 -0.00058 0.00043 0.00114
O36 -0.00250 0.00085 0.00052
Si1 -0.03159 0.00384 0.00524
Si2 0.26200 -0.11199 -0.10974
Si3 -0.01286 0.00656 0.00385
Si4 0.00217 -0.00467 0.00198
Si5 0.00845 0.00252 0.00142
Si6 -0.00349 0.00069 0.00023
Si7 0.00181 -0.00213 0.00243
Si8 -0.00024 -0.00131 0.00330
Si9 0.00161 0.00021 -0.00248
Si10 -0.00002 -0.00347 0.00222
Si11 -0.00277 -0.00180 0.00151
Si12 0.00215 0.00249 -0.00103
Sr1 0.00488 0.00180 -0.00383
Sr2 0.00285 0.00213 0.00455
Sr3 -0.00267 -0.00174 -0.00011
Sr4 -0.00442 -0.00279 -0.00236
Cd1 -0.00556 -0.00281 0.00525
Cd2 -0.00353 0.00188 -0.00036
Pb1 -0.00250 0.00138 0.00145
Pb2 0.01072 -0.00406 0.01292
Pb3 0.01294 -0.00163 -0.00746
Pb4 0.00094 0.00366 0.00069
Pb5 0.00669 -0.00861 0.00367
Pb6 -0.00247 0.00181 -0.00243

O5 moved by -0.01500 0.00000 0.00000; energy -130441.197074
O1 0.00230 0.00090 -0.00250
O2 0.00017 -0.00093 -0.00079
O3 -0.01816 -0.00003 -0.00107
O4 -0.00159 -0.00360 -0.00071
O5 0.38864 -0.15277 -0.17072
O6 -0.00153 -0.00343 0.00105
O7 0.00691 -0.00079 0.00057
O8 -0.00048 0.00042 -0.00213
O9 0.00119 -0.00206 0.00087
O10 0.00148 0.00147 -0.00067
O11 -0.01195 0.02253 0.00602
O12 0.00122 -0.00457 -0.00381
O13 -0.00048 0.00007 0.00007
O14 -0.00567 -0.00102 0.00058
O15 -0.00464 0.00871 0.03229
O16 0.00089 -0.00657 -0.00037
O17 -0.00299 0.00365 0.00649
O18 -0.00062 0.00146 -0.00077
O19 -0.06065 0.00713 0.01107
O20 -0.00256 0.00241 0.00166
O21 0.00390 0.00188 0.00340
O22 0.00057 -0.00025 0.00011
O23 -0.00509 0.00074 0.00335
O24 -0.00058 0.00307 0.00191
O25 -0.01185 -0.00171 0.00589
O26 0.00251 0.00390 0.00169
O27 -0.00675 0.00031 0.00073
O28 -0.00252 -0.00081 -0.00001
O29 0.00024 -0.00415 0.00016
O30 -0.00070 0.00052 0.00183
O31 0.00169 0.00232 0.00163
O32 0.00144 -0.00153 0.00299
O33 -0.01217 -0.00763 0.00836
O34 -0.00068 -0.00116 -0.00056
O35 -0.00004 -0.00072 -0.00084
O36 0.00151 0.00144 0.00027
Si1 0.02764 -0.00317 -0.00558
Si2 -0.28309 0.12525 0.12492
Si3 0.01054 -0.00603 -0.00756
Si4 0.00010 0.00409 0.00177
Si5 -0.00149 -0.00022 -0.00176
Si6 -0.00014 0.00092 0.00268
Si7 -0.00873 -0.00017 -0.00210
Si8 0.00380 -0.00029 -0.00628
Si9 -0.00141 0.00492 0.00017
Si10 -0.00018 -0.00168 0.00008
Si11 0.00686 0.00099 -0.00134
Si12 -0.00012 -0.00287 -0.00150
Sr1 -0.00281 0.00006 0.00295
Sr2 -0.00490 -0.00397 -0.00367
Sr3 0.00466 0.00164 -0.00167
Sr4 0.00240 0.00285 0.00414
Cd1 0.00637 0.00336 -0.00572
Cd2 0.00267 -0.00242 0.00085
Pb1 0.00064 -0.00163 -0.00066
Pb2 -0.00882 0.00264 -0.01187
Pb3 -0.01176 -0.00315 0.00962
Pb4 -0.00168 0.00143 -0.00348
Pb5 -0.00786 0.00981 -0.00364
Pb6 0.00434 -0.00158 0.00166

O5 moved by -0.00263 0.01477 0.00000; energy -130441.198400
O1 0.00079 0.00074 -0.00332
O2 -0.00059 -0.00091 0.00216
O3 -0.00436 -0.00183 0.00292
O4 -0.00389 0.01981 -0.00336
O5 0.21614 -0.17466 -0.10203
O6 0.00196 -0.00253 -0.00477
O7 -0.00024 0.00303 -0.00244
O8 0.00167 -0.00071 -0.00101
O9 0.00030 -0.00055 0.00035
O10 -0.00005 0.00141 0.00011
O11 -0.03582 0.03606 0.01063
O12 0.00241 0.00138 -0.00190
O13 0.00123 0.00038 0.00009
O14 0.00490 0.00214 -0.00033
O15 -0.00760 -0.01207 0.01388
O16 0.00383 -0.00113 0.00480
O17 -0.00351 0.00523 0.00523
O18 -0.00025 0.00256 0.00067
O19 -0.00934 -0.00637 0.00222
O20 -0.00100 0.00099 -0.00061
O21 0.00236 0.00090 0.00020
O22 0.00032 0.00031 0.00045
O23 -0.00171 -0.00024 -0.00064
O24 -0.00313 -0.00611 -0.00062
O25 -0.00469 -0.00156 0.00189
O26 -0.00401 0.00508 -0.00374
O27 -0.00374 -0.00065 0.00031
O28 0.00018 0.00400 -0.00037
O29 -0.00042 -0.00106 -0.00089
O30 -0.00020 0.00084 0.00114
O31 -0.00233 0.00380 0.00197
O32 -0.00062 -0.00150 0.00133
O33 0.00321 0.00463 -0.00512
O34 -0.00009 0.00100 0.00024
O35 -0.00004 0.00071 0.00072
O36 -0.00103 0.00587 0.00065
Si1 0.00460 0.00146 -0.00289
Si2 -0.17232 0.14045 0.08705
Si3 0.01506 -0.01553 -0.00263
Si4 -0.00135 -0.00683 -0.00107
Si5 0.00527 0.00104 -0.00155
Si6 -0.00275 0.00121 0.00054
Si7 -0.00481 -0.00162 0.00257
Si8 0.00368 -0.00161 0.00353
Si9 -0.00024 0.00250 -0.00140
Si10 0.00021 -0.00458 -0.00023
Si11 0.00142 -0.00337 0.00340
Si12 0.00516 -0.00632 -0.00001
Sr1 0.00131 -0.00506 0.00065
Sr2 -0.00193 -0.00300 -0.00315
Sr3 0.00171 0.00051 -0.00147
Sr4 -0.00237 -0.00382 -0.00036
Cd1 0.00334 0.00281 -0.00070
Cd2 0.00022 0.00113 -0.00246
Pb1 -0.00118 0.00012 0.00084
Pb2 0.00013 0.01462 -0.00538
Pb3 0.00142 0.00576 -0.00398
Pb4 -0.00123 0.00007 0.00128
Pb5 -0.00704 -0.00942 0.00523
Pb6 0.00103 0.00049 0.00136

O5 moved by 0.00263 -0.01477 0.00000; energy -130441.198445
O1 0.00059 0.00027 0.00158
O2 -0.00078 -0.00008 -0.00044
O3 0.00402 0.00515 -0.00153
O4 0.00367 -0.02019 0.00275
O5 -0.20265 0.17151 0.09673
O6 -0.00161 -0.00073 0.00345
O7 0.00023 0.00137 -0.00006
O8 0.00112 0.00105 -0.00181
O9 -0.00093 -0.00129 0.00103
O10 0.00067 0.00042 -0.00152
O11 0.03599 -0.03753 -0.01116
O12 -0.00141 -0.00390 -0.00154
O13 -0.00027 -0.00067 0.00032
O14 -0.00895 -0.00205 0.00160
O15 0.00844 0.01132 -0.01731
O16 -0.00359 0.00136 -0.00418
O17 0.00252 -0.00273 -0.00175
O18 0.00008 0.00095 -0.00164
O19 0.01075 0.00608 -0.00258
O20 -0.00013 -0.00079 0.00098
O21 0.00094 0.00239 0.00086
O22 -0.00014 -0.00001 -0.00050
O23 -0.00110 -0.00007 0.00347
O24 -0.00015 0.00286 -0.00047
O25 0.00860 0.00142 -0.00312
O26 0.00101 -0.00394 0.00368
O27 0.00464 -0.00120 0.00003
O28 -0.00117 -0.00226 0.00005
O29 0.00060 -0.00249 0.00183
O30 0.00083 -0.00058 -0.00148
O31 0.00172 -0.00339 0.00115
O32 0.00068 -0.00294 0.00117
O33 -0.00428 -0.00441 0.00480
O34 -0.00010 -0.00132 -0.00023
O35 -0.00058 -0.00101 -0.00045
O36 0.00008 -0.00360 0.00015
Si1 -0.00875 -0.00051 0.00272
Si2 0.16025 -0.13789 -0.07905
Si3 -0.01717 0.01614 -0.00119
Si4 0.00355 0.00628 0.00477
Si5 0.00167 0.00124 0.00122
Si6 -0.00086 0.00038 0.00237
Si7 -0.00216 -0.00067 -0.00223
Si8 -0.00009 0.00002 -0.00649
Si9 0.00043 0.00268 -0.00087
Si10 -0.00041 -0.00055 0.00258
Si11 0.00272 0.00255 -0.00330
Si12 -0.00324 0.00593 -0.00252
Sr1 0.00072 0.00692 -0.00144
Sr2 -0.00014 0.00121 0.00400
Sr3 0.00031 -0.00055 -0.00032
Sr4 0.00038 0.00395 0.00219
Cd1 -0.00253 -0.00230 0.00027
Cd2 -0.00109 -0.00175 0.00296
Pb1 -0.00068 -0.00039 -0.00005
Pb2 0.00103 -0.01597 0.00538
Pb3 -0.00061 -0.01090 0.00671
Pb4 0.00050 0.00501 -0.00415
Pb5 0.00590 0.01043 -0.00530
Pb6 0.00085 -0.00023 -0.00214

O5 moved by -0.00004 -0.00461 0.01427; energy -130441.198789
O1 0.00188 -0.00049 0.00489
O2 0.00075 0.00185 0.00316
O3 -0.00323 0.00464 -0.00917
O4 0.00044 -0.00341 -0.00047
O5 0.11305 -0.02389 -0.17382
O6 0.00074 -0.00333 -0.00174
O7 0.00418 -0.00081 0.00408
O8 0.00119 0.00102 -0.00077
O9 0.00021 -0.00192 0.00420
O10 0.00124 0.00246 0.00060
O11 0.01101 -0.01051 -0.01269
O12 0.00066 -0.00581 -0.00856
O13 -0.00013 0.00025 0.00246
O14 -0.00332 -0.00075 -0.00101
O15 -0.03212 0.01816 0.04106
O16 0.00082 0.00688 -0.00301
O17 -0.00001 0.00180 -0.00051
O18 -0.00020 0.00248 0.00050
O19 0.00489 0.00167 -0.01119
O20 0.00123 -0.00283 -0.00133
O21 0.00215 0.00031 0.00616
O22 0.00046 0.00121 0.00158
O23 -0.00253 -0.00063 0.00795
O24 -0.00142 0.00462 0.00321
O25 0.00901 0.00335 -0.00739
O26 -0.00220 -0.00451 -0.00102
O27 0.00066 0.00032 -0.00248
O28 -0.00043 0.00049 -0.00171
O29 0.00129 -0.00421 0.00471
O30 -0.00076 0.00146 0.00469
O31 0.00046 0.00008 -0.00123
O32 0.00074 -0.00126 0.00491
O33 -0.01476 -0.01223 0.01718
O34 -0.00079 -0.00230 0.00108
O35 -0.00019 -0.00061 0.00114
O36 0.00014 0.00020 -0.00185
Si1 -0.00042 0.00077 0.01031
Si2 -0.08741 0.02738 0.10906
Si3 -0.00475 0.00231 0.00038
Si4 0.00124 -0.00273 0.01162
Si5 0.00186 -0.00227 -0.00526
Si6 -0.00366 -0.00126 -0.00053
Si7 -0.00376 0.00120 -0.00910
Si8 -0.00225 0.00163 -0.01643
Si9 -0.00095 0.00237 -0.00389
Si10 -0.00031 -0.00163 -0.00381
Si11 0.00081 0.00094 0.00148
Si12 -0.00064 0.00318 0.00284
Sr1 -0.00018 0.00437 0.00044
Sr2 -0.00163 -0.00761 -0.00372
Sr3 0.00080 -0.00298 -0.00327
Sr4 0.00075 0.00418 0.00322
Cd1 0.00588 0.00634 -0.00704
Cd2 0.00111 -0.00249 0.00264
Pb1 0.00031 -0.00189 -0.00299
Pb2 -0.00230 -0.00687 0.03130
Pb3 -0.00317 -0.00548 0.01319
Pb4 0.00046 0.00450 -0.00484
Pb5 0.00043 0.00172 0.00501
Pb6 0.00270 0.00057 -0.00424

O5 moved by 0.00004 0.00461 -0.01427; energy -130441.198778
O1 -0.00052 0.00149 -0.00663
O2 -0.00215 -0.00288 -0.00145
O3 0.00292 -0.00139 0.01061
O4 -0.00063 0.00319 -0.00012
O5 -0.11177 0.02107 0.17422
O6 -0.00034 0.00004 0.00032
O7 -0.00423 0.00524 -0.00658
O8 0.00161 -0.00070 -0.00204
O9 -0.00083 0.00011 -0.00281
O10 -0.00062 -0.00064 -0.00199
O11 -0.00976 0.00796 0.01189
O12 0.00027 0.00335 0.00523
O13 0.00111 -0.00054 -0.00207
O14 -0.00054 0.00086 0.00225
O15 0.03206 -0.01811 -0.04333
O16 -0.00065 -0.00663 0.00355
O17 -0.00092 0.00068 0.00384
O18 0.00002 0.00104 -0.00144
O19 -0.00327 -0.00190 0.01075
O20 -0.00234 0.00295 0.00164
O21 0.00115 0.00294 -0.00513
O22 -0.00028 -0.00091 -0.00163
O23 -0.00023 0.00029 -0.00517
O24 -0.00188 -0.00792 -0.00429
O25 -0.00496 -0.00340 0.00604
O26 -0.00085 0.00570 0.00085
O27 0.00041 -0.00207 0.00281
O28 -0.00055 0.00126 0.00137
O29 -0.00113 0.00073 -0.00377
O30 0.00137 -0.00116 -0.00499
O31 -0.00113 0.00036 0.00436
O32 -0.00069 -0.00317 -0.00243
O33 0.01396 0.01266 -0.01773
O34 0.00062 0.00201 -0.00102
O35 -0.00043 0.00033 -0.00082
O36 -0.00113 0.00207 0.00263
Si1 -0.00390 0.00011 -0.01034
Si2 0.08477 -0.02605 -0.10808
Si3 0.00234 -0.00166 -0.00399
Si4 0.00103 0.00220 -0.00792
Si5 0.00510 0.00460 0.00495
Si6 0.00008 0.00288 0.00344
Si7 -0.00315 -0.00351 0.00946
Si8 0.00586 -0.00323 0.01357
Si9 0.00116 0.00275 0.00157
Si10 0.00011 -0.00352 0.00611
Si11 0.00327 -0.00176 -0.00129
Si12 0.00265 -0.00355 -0.00531
Sr1 0.00229 -0.00251 -0.00136
Sr2 -0.00044 0.00575 0.00464
Sr3 0.00120 0.00287 0.00151
Sr4 -0.00279 -0.00415 -0.00149
Cd1 -0.00504 -0.00575 0.00661
Cd2 -0.00199 0.00193 -0.00222
Pb1 -0.00219 0.00166 0.00380
Pb2 0.00467 0.00536 -0.02971
Pb3 0.00485 0.00095 -0.01139
Pb4 -0.00119 0.00060 0.00207
Pb5 -0.00149 -0.00056 -0.00500
Pb6 -0.00086 -0.00033 0.00345

O7 moved by 0.01500 0.00000 0.00000; energy -130441.199163
O1 0.02286 -0.00074 -0.03103
O2 -0.00280 0.00055 0.00075
O3 0.01225 -0.00370 0.01139
O4 0.00033 -0.00089 -0.00115
O5 -0.00547 -0.00211 0.00403
O6 0.00107 -0.00106 0.00080
O7 -0.10811 0.00975 0.04733
O8 0.00494 0.00515 -0.00255
O9 -0.00967 0.00548 -0.00701
O10 -0.00223 -0.00193 -0.00042
O11 0.00023 0.00005 -0.00155
O12 -0.00032 0.00260 0.00097
O13 0.00144 0.00084 0.00126
O14 -0.00123 -0.00014 0.00080
O15 -0.00140 -0.00043 0.00072
O16 0.00003 0.00082 0.00119
O17 -0.00032 0.00270 0.00277
O18 0.00126 -0.00044 -0.00012
O19 0.00208 0.00071 -0.00051
O20 -0.00026 -0.00036 0.00023
O21 0.00209 0.00774 0.03257
O22 0.00065 0.00156 -0.00053
O23 0.01184 -0.00491 0.00804
O24 -0.00272 -0.00616 -0.00480
O25 0.00381 0.00076 0.00269
O26 -0.00293 -0.00030 0.00037
O27 0.00236 0.00100 0.00035
O28 0.00048 0.00179 0.00066
O29 0.00294 -0.00017 0.00042
O30 0.00010 -0.00155 0.00218
O31 -0.00144 -0.00199 0.00076
O32 -0.00142 -0.00243 0.00017
O33 0.01697 -0.00315 -0.00115
O34 0.01157 -0.01113 0.00144
O35 0.00060 0.00390 0.00080
O36 -0.00136 0.00172 0.00098
Si1 -0.00878 -0.00485 -0.00295
Si2 0.00164 -0.00346 0.00043
Si3 -0.00253 -0.00041 -0.00200
Si4 0.00142 -0.00179 -0.00106
Si5 0.00887 0.00336 0.00088
Si6 -0.00106 -0.00106 0.00089
Si7 0.06504 0.00833 -0.05007
Si8 -0.02189 -0.00389 -0.00257
Si9 -0.00280 -0.00272 0.00104
Si10 0.00093 0.00693 -0.00466
Si11 0.00019 -0.00094 -0.00090
Si12 0.00191 -0.00036 -0.00089
Sr1 0.00975 -0.00160 -0.00222
Sr2 0.00092 -0.00151 0.00046
Sr3 -0.00066 -0.00093 -0.00189
Sr4 -0.00610 -0.00093 0.00235
Cd1 -0.00182 0.00296 -0.00489
Cd2 -0.00238 0.00157 0.00156
Pb1 -0.00576 -0.00052 0.00012
Pb2 0.00216 -0.00023 -0.00205
Pb3 0.01458 -0.00624 0.00477
Pb4 0.00182 -0.00106 -0.00394
Pb5 0.00024 0.00251 -0.00002
Pb6 -0.01389 0.00332 -0.00522

O7 moved by -0.01500 0.00000 0.00000; energy -130441.199156
O1 -0.02146 0.00162 0.02877
O2 0.00147 -0.00155 0.00098
O3 -0.01257 0.00695 -0.00995
O4 -0.00051 0.00063 0.00056
O5 0.00846 0.00084 -0.00380
O6 -0.00068 -0.00223 -0.00217
O7 0.10970 -0.00382 -0.05182
O8 -0.00217 -0.00493 -0.00026
O9 0.00880 -0.00760 0.00868
O10 0.00289 0.00375 -0.00098
O11 0.00075 -0.00232 0.00077
O12 0.00126 -0.00508 -0.00437
O13 -0.00045 -0.00114 -0.00089
O14 -0.00268 0.00023 0.00046
O15 0.00204 -0.00001 -0.00379
O16 0.00018 -0.00055 -0.00059
O17 -0.00063 -0.00019 0.00064
O18 -0.00143 0.00399 -0.00084
O19 -0.00094 -0.00086 0.00019
O20 -0.00087 0.00051 0.00010
O21 0.00154 -0.00452 -0.03153
O22 -0.00051 -0.00135 0.00049
O23 -0.01470 0.00466 -0.00538
O24 -0.00060 0.00290 0.00372
O25 0.00011 -0.00085 -0.00393
O26 -0.00012 0.00152 -0.00053
O27 -0.00136 -0.00273 0.00001
O28 -0.00147 -0.00005 -0.00099
O29 -0.00285 -0.00331 0.00051
O30 0.00055 0.00184 -0.00250
O31 0.00079 0.00239 0.00234
O32 0.00147 -0.00200 0.00232
O33 -0.01800 0.00346 0.00076
O34 -0.01198 0.01109 -0.00142
O35 -0.00128 -0.00419 -0.00053
O36 0.00037 0.00056 -0.00019
Si1 0.00467 0.00566 0.00276
Si2 -0.00363 0.00381 0.00204
Si3 0.00026 0.00098 -0.00175
Si4 0.00084 0.00121 0.00480
Si5 -0.00192 -0.00107 -0.00120
Si6 -0.00261 0.00270 0.00204
Si7 -0.07325 -0.01093 0.05186
Si8 0.02562 0.00226 -0.00022
Si9 0.00324 0.00799 -0.00325
Si10 -0.00121 -0.01214 0.00704
Si11 0.00390 0.00012 0.00105
Si12 0.00010 -0.00001 -0.00160
Sr1 -0.00763 0.00348 0.00142
Sr2 -0.00301 -0.00031 0.00036
Sr3 0.00268 0.00085 0.00010
Sr4 0.00411 0.00098 -0.00060
Cd1 0.00260 -0.00236 0.00439
Cd2 0.00154 -0.00211 -0.00109
Pb1 0.00396 0.00033 0.00070
Pb2 -0.00109 -0.00107 0.00203
Pb3 -0.01317 0.00056 -0.00129
Pb4 -0.00257 0.00611 0.00111
Pb5 -0.00131 -0.00119 0.00000
Pb6 0.01475 -0.00350 0.00445

O7 moved by -0.00263 0.01477 0.00000; energy -130441.199160
O1 -0.00968 -0.01022 0.01074
O2 0.00123 0.00434 0.00186
O3 -0.01112 0.00845 -0.01081
O4 -0.00294 0.00026 0.00219
O5 0.00572 0.00100 -0.00329
O6 0.00012 -0.00103 -0.00008
O7 0.02571 -0.10828 0.03849
O8 0.00139 0.00183 -0.00085
O9 0.01481 0.02190 -0.03311
O10 -0.00064 0.00667 -0.00171
O11 0.00035 -0.00408 0.00064
O12 0.00376 -0.00797 -0.00160
O13 0.00073 0.00097 0.00069
O14 -0.00184 0.00093 0.00139
O15 0.00035 -0.00188 -0.00317
O16 0.00056 -0.00103 -0.00054
O17 -0.00107 0.00089 0.00154
O18 -0.00083 0.00587 -0.00063
O19 -0.00122 -0.00090 -0.00080
O20 0.00021 0.00094 0.00097
O21 0.00763 -0.01262 0.00631
O22 0.00233 0.00681 -0.00151
O23 -0.00104 -0.00134 0.00307
O24 -0.00171 0.00276 0.00157
O25 0.00098 -0.00154 -0.00342
O26 -0.00196 0.00138 0.00104
O27 -0.00113 -0.00382 -0.00030
O28 -0.00056 0.00107 -0.00026
O29 0.00442 -0.00667 -0.00016
O30 -0.00109 0.00042 -0.00267
O31 0.00157 0.00679 0.00582
O32 0.00007 0.00009 0.00245
O33 -0.00048 -0.00546 0.00357
O34 -0.01376 0.00180 -0.00159
O35 0.00498 0.00568 0.00127
O36 0.00033 0.00107 0.00065
Si1 0.00362 0.00594 0.00331
Si2 -0.00242 0.00395 0.00330
Si3 0.00066 0.00360 -0.00292
Si4 0.00026 0.00036 0.00257
Si5 0.00381 -0.00824 -0.00148
Si6 -0.00423 -0.00325 0.00051
Si7 -0.00908 0.06389 -0.03177
Si8 0.00388 0.00693 -0.00067
Si9 -0.01615 -0.00740 -0.00130
Si10 0.00361 -0.00955 0.00490
Si11 0.00208 -0.00130 -0.00042
Si12 0.00037 -0.00100 -0.00489
Sr1 -0.00507 0.02226 0.01087
Sr2 0.00059 -0.00341 0.00368
Sr3 0.00080 0.00010 0.00051
Sr4 -0.00078 0.00229 -0.00089
Cd1 0.00101 0.00161 0.00031
Cd2 -0.00050 -0.00634 -0.00117
Pb1 0.00023 -0.00402 -0.00105
Pb2 -0.00145 -0.00049 0.00384
Pb3 -0.00933 0.00633 -0.00095
Pb4 -0.00064 0.00172 -0.00293
Pb5 0.00023 -0.00290 -0.00047
Pb6 0.00234 0.01387 -0.00064

O7 moved by 0.00263 -0.01477 0.00000; energy -130441.199098
O1 0.01090 0.01132 -0.01236
O2 -0.00266 -0.00541 -0.00014
O3 0.01080 -0.00523 0.01227
O4 0.00268 -0.00052 -0.00275
O5 -0.00267 -0.00224 0.00345
O6 0.00027 -0.00224 -0.00126
O7 -0.02593 0.11198 -0.04535
O8 0.00140 -0.00146 -0.00198
O9 -0.01522 -0.02351 0.03392
O10 0.00125 -0.00485 0.00028
O11 0.00062 0.00177 -0.00139
O12 -0.00278 0.00551 -0.00177
O13 0.00025 -0.00124 -0.00031
O14 -0.00206 -0.00083 -0.00012
O15 0.00028 0.00141 0.00009
O16 -0.00034 0.00128 0.00115
O17 0.00011 0.00163 0.00190
O18 0.00064 -0.00235 -0.00033
O19 0.00235 0.00075 0.00047
O20 -0.00132 -0.00078 -0.00062
O21 -0.00415 0.01601 -0.00481
O22 -0.00215 -0.00650 0.00146
O23 -0.00174 0.00099 -0.00026
O24 -0.00156 -0.00600 -0.00263
O25 0.00294 0.00145 0.00221
O26 -0.00111 -0.00014 -0.00116
O27 0.00212 0.00207 0.00065
O28 -0.00042 0.00068 -0.00006
O29 -0.00425 0.00309 0.00109
O30 0.00171 -0.00016 0.00235
O31 -0.00220 -0.00626 -0.00264
O32 -0.00001 -0.00451 0.00001
O33 -0.00050 0.00574 -0.00405
O34 0.01338 -0.00209 0.00161
O35 -0.00556 -0.00594 -0.00102
O36 -0.00131 0.00122 0.00016
Si1 -0.00775 -0.00513 -0.00350
Si2 0.00043 -0.00355 -0.00085
Si3 -0.00289 -0.00299 -0.00087
Si4 0.00198 -0.00094 0.00111
Si5 0.00311 0.01056 0.00119
Si6 0.00069 0.00484 0.00242
Si7 0.00192 -0.06725 0.03434
Si8 -0.00011 -0.00842 -0.00217
Si9 0.01634 0.01261 -0.00093
Si10 -0.00377 0.00441 -0.00254
Si11 0.00200 0.00047 0.00055
Si12 0.00163 0.00059 0.00232
Sr1 0.00684 -0.01896 -0.01027
Sr2 -0.00265 0.00156 -0.00283
Sr3 0.00121 -0.00018 -0.00231
Sr4 -0.00124 -0.00220 0.00270
Cd1 -0.00021 -0.00097 -0.00085
Cd2 -0.00038 0.00575 0.00166
Pb1 -0.00211 0.00373 0.00186
Pb2 0.00252 -0.00078 -0.00388
Pb3 0.01060 -0.01164 0.00430
Pb4 -0.00008 0.00327 0.00008
Pb5 -0.00127 0.00419 0.00043
Pb6 -0.00060 -0.01360 -0.00005

O7 moved by -0.00004 -0.00461 0.01427; energy -130441.196179
O1 -0.02979 0.00361 0.01613
O2 -0.00190 -0.00236 -0.00119
O3 0.01350 -0.00652 0.01797
O4 -0.00144 0.00041 0.00093
O5 -0.00109 -0.00249 0.00574
O6 0.00184 -0.00071 0.00270
O7 0.04131 0.08281 -0.49637
O8 0.00175 -0.00085 -0.00356
O9 -0.01676 -0.03802 0.02796
O10 -0.00014 -0.00146 -0.00374
O11 -0.00174 -0.00093 0.00491
O12 0.00201 0.00320 0.00424
O13 0.00074 -0.00021 -0.00174
O14 -0.00124 -0.00018 0.00148
O15 -0.00090 -0.00175 0.00537
O16 -0.00030 -0.00069 0.00373
O17 -0.00029 0.00435 0.00688
O18 0.00001 0.00046 -0.00189
O19 0.00239 -0.00002 0.00133
O20 -0.00021 0.00008 0.00167
O21 0.02995 0.01654 0.04785
O22 -0.00280 -0.00680 0.00024
O23 -0.00583 0.00219 -0.00465
O24 -0.00309 -0.00856 -0.00818
O25 0.00366 0.00104 0.00508
O26 -0.00297 0.00021 0.00314
O27 0.00180 0.00100 0.00184
O28 0.00079 0.00218 0.00195
O29 -0.00630 -0.00312 -0.00177
O30 0.00218 -0.00180 -0.00074
O31 -0.00001 0.00263 0.00496
O32 -0.00092 -0.00192 -0.00225
O33 -0.00012 0.00560 -0.01255
O34 0.00223 0.00027 -0.00456
O35 -0.00150 -0.00247 -0.00763
O36 -0.00145 0.00184 0.00296
Si1 -0.00887 -0.00484 -0.00630
Si2 0.00018 0.00198 -0.00700
Si3 0.00065 -0.00242 -0.00742
Si4 0.00098 -0.00117 -0.00628
Si5 0.00595 0.00415 0.00542
Si6 -0.00097 0.00268 0.00420
Si7 -0.05168 -0.06769 0.36378
Si8 0.02251 0.00263 0.01133
Si9 0.01847 0.01849 0.01111
Si10 -0.00231 0.00019 0.00537
Si11 -0.00030 -0.00167 -0.00230
Si12 0.00239 -0.00129 -0.00536
Sr1 -0.00151 0.00710 0.01303
Sr2 -0.00265 0.00288 -0.00502
Sr3 0.00096 0.00019 -0.00383
Sr4 -0.00248 -0.00226 0.00382
Cd1 -0.00681 0.00399 -0.00751
Cd2 -0.00252 0.00424 0.00283
Pb1 -0.00070 0.00000 0.00418
Pb2 0.00338 0.00109 -0.00926
Pb3 0.00467 -0.00451 0.00878
Pb4 -0.00039 -0.00651 -0.00653
Pb5 0.00056 0.00181 -0.00220
Pb6 -0.00289 -0.00662 0.01691

O7 moved by 0.00004 0.00461 -0.01427; energy -130441.196035
O1 0.03145 -0.00275 -0.01797
O2 0.00051 0.00137 0.00292
O3 -0.01387 0.00975 -0.01652
O4 0.00123 -0.00066 -0.00155
O5 0.00422 0.00127 -0.00562
O6 -0.00146 -0.00259 -0.00409
O7 -0.04964 -0.08339 0.53441
O8 0.00107 0.00123 0.00074
O9 0.01645 0.03701 -0.02717
O10 0.00074 0.00326 0.00236
O11 0.00269 -0.00134 -0.00564
O12 -0.00101 -0.00567 -0.00760
O13 0.00023 -0.00007 0.00217
O14 -0.00267 0.00027 -0.00025
O15 0.00154 0.00130 -0.00850
O16 0.00052 0.00096 -0.00314
O17 -0.00068 -0.00185 -0.00348
O18 -0.00018 0.00304 0.00096
O19 -0.00127 -0.00014 -0.00167
O20 -0.00092 0.00006 -0.00134
O21 -0.02715 -0.01369 -0.04769
O22 0.00301 0.00717 -0.00026
O23 0.00307 -0.00255 0.00755
O24 -0.00024 0.00527 0.00709
O25 0.00027 -0.00113 -0.00631
O26 -0.00008 0.00102 -0.00331
O27 -0.00082 -0.00274 -0.00151
O28 -0.00177 -0.00042 -0.00228
O29 0.00652 -0.00042 0.00273
O30 -0.00158 0.00209 0.00048
O31 -0.00064 -0.00222 -0.00185
O32 0.00098 -0.00250 0.00478
O33 -0.00077 -0.00530 0.01213
O34 -0.00228 -0.00069 0.00464
O35 0.00087 0.00212 0.00796
O36 0.00046 0.00045 -0.00218
Si1 0.00478 0.00566 0.00615
Si2 -0.00217 -0.00154 0.00947
Si3 -0.00286 0.00295 0.00370
Si4 0.00127 0.00058 0.01000
Si5 0.00103 -0.00187 -0.00576
Si6 -0.00263 -0.00110 -0.00133
Si7 0.05204 0.07056 -0.40290
Si8 -0.01894 -0.00420 -0.01432
Si9 -0.01842 -0.01340 -0.01358
Si10 0.00215 -0.00525 -0.00318
Si11 0.00441 0.00085 0.00247
Si12 -0.00039 0.00091 0.00288
Sr1 0.00355 -0.00500 -0.01384
Sr2 0.00060 -0.00477 0.00588
Sr3 0.00104 -0.00028 0.00203
Sr4 0.00046 0.00235 -0.00198
Cd1 0.00771 -0.00342 0.00703
Cd2 0.00165 -0.00479 -0.00233
Pb1 -0.00119 -0.00027 -0.00341
Pb2 -0.00233 -0.00239 0.00928
Pb3 -0.00321 -0.00113 -0.00538
Pb4 -0.00035 0.01166 0.00371
Pb5 -0.00162 -0.00050 0.00220
Pb6 0.00459 0.00688 -0.01779

O8 moved by 0.01500 0.00000 0.00000; energy -130441.197084
O1 0.00254 -0.00170 -0.00160
O2 0.05369 -0.00603 -0.01148
O3 0.00006 -0.00333 -0.00478
O4 -0.00017 -0.00065 0.00018
O5 0.00340 -0.00001 0.00007
O6 -0.00185 -0.00233 -0.00131
O7 0.00350 0.00284 -0.00068
O8 -0.39007 0.12032 0.20936
O9 0.00190 0.00082 0.00120
O10 0.00775 0.00070 -0.00129
O11 0.00094 -0.00113 -0.00032
O12 0.00028 -0.00183 -0.00195
O13 0.00319 -0.00511 -0.03449
O14 -0.00758 0.00315 -0.00331
O15 0.00120 -0.00015 -0.00160
O16 -0.00019 0.00057 0.00034
O17 -0.00001 0.00064 0.00060
O18 0.01440 -0.02346 -0.00987
O19 -0.00052 0.00070 0.00144
O20 -0.00051 -0.00015 0.00117
O21 0.00352 0.00284 -0.00025
O22 -0.00073 0.00718 0.00177
O23 -0.00562 -0.00233 -0.00038
O24 0.02672 -0.00331 0.00655
O25 0.00070 -0.00081 -0.00225
O26 0.00216 0.00096 -0.00115
O27 -0.00084 -0.00188 0.00001
O28 -0.00133 0.00148 -0.00042
O29 -0.00239 -0.00160 0.00095
O30 0.00270 -0.00178 -0.00434
O31 0.00089 0.00036 0.00102
O32 0.01335 0.00051 -0.00259
O33 -0.00290 -0.00136 -0.00025
O34 0.00161 0.00110 0.00094
O35 -0.00016 0.00756 0.00286
O36 0.00016 0.00146 0.00100
Si1 0.00386 0.00195 0.00160
Si2 -0.00256 -0.00009 0.00039
Si3 -0.00074 0.00082 -0.00138
Si4 0.00142 -0.00122 0.00156
Si5 -0.02669 0.00200 0.00338
Si6 0.27799 -0.10759 -0.14007
Si7 -0.00778 -0.00268 0.00064
Si8 0.00363 0.00162 -0.00152
Si9 0.00158 -0.00252 -0.00335
Si10 -0.01221 0.00392 0.00674
Si11 0.00434 -0.00008 0.00202
Si12 -0.00242 0.00065 -0.00072
Sr1 -0.00243 -0.00004 -0.00147
Sr2 -0.00436 -0.00241 0.00012
Sr3 0.00459 0.00243 0.00225
Sr4 0.00340 0.00157 -0.00160
Cd1 0.00132 0.00104 0.00078
Cd2 0.02616 0.01445 -0.02339
Pb1 0.00859 -0.00507 0.00414
Pb2 -0.00130 -0.00082 0.00097
Pb3 -0.00408 0.00147 0.00203
Pb4 -0.00581 -0.00054 0.00352
Pb5 -0.00220 0.00237 -0.00401
Pb6 0.00590 -0.00547 0.00222

O8 moved by -0.01500 0.00000 0.00000; energy -130441.197130
O1 -0.00117 0.00271 -0.00013
O2 -0.05383 0.00492 0.01289
O3 -0.00043 0.00664 0.00621
O4 -0.00005 0.00038 -0.00077
O5 -0.00035 -0.00123 0.00011
O6 0.00222 -0.00097 -0.00007
O7 -0.00361 0.00159 -0.00182
O8 0.37531 -0.10786 -0.19831
O9 -0.00252 -0.00265 0.00020
O10 -0.00713 0.00100 -0.00013
O11 0.00003 -0.00115 -0.00046
O12 0.00068 -0.00064 -0.00143
O13 -0.00261 0.00475 0.03493
O14 0.00364 -0.00302 0.00448
O15 -0.00057 -0.00030 -0.00151
O16 0.00041 -0.00031 0.00025
O17 -0.00095 0.00186 0.00280
O18 -0.01472 0.02678 0.00883
O19 0.00162 -0.00086 -0.00179
O20 -0.00060 0.00030 -0.00086
O21 -0.00025 0.00041 0.00132
O22 0.00093 -0.00691 -0.00181
O23 0.00285 0.00201 0.00320
O24 -0.03046 0.00011 -0.00764
O25 0.00322 0.00072 0.00100
O26 -0.00522 0.00026 0.00101
O27 0.00183 0.00014 0.00033
O28 0.00036 0.00028 0.00006
O29 0.00256 -0.00192 -0.00002
O30 -0.00209 0.00206 0.00403
O31 -0.00149 0.00010 0.00210
O32 -0.01319 -0.00493 0.00493
O33 0.00192 0.00167 -0.00017
O34 -0.00178 -0.00147 -0.00089
O35 -0.00042 -0.00786 -0.00256
O36 -0.00115 0.00083 -0.00022
Si1 -0.00798 -0.00113 -0.00175
Si2 0.00059 0.00046 0.00210
Si3 -0.00151 -0.00024 -0.00236
Si4 0.00082 0.00064 0.00216
Si5 0.03350 0.00046 -0.00351
Si6 -0.26242 0.09825 0.12862
Si7 0.00085 0.00039 -0.00030
Si8 -0.00003 -0.00323 -0.00137
Si9 -0.00141 0.00766 0.00102
Si10 0.01207 -0.00902 -0.00445
Si11 -0.00026 -0.00073 -0.00179
Si12 0.00442 -0.00104 -0.00176
Sr1 0.00450 0.00191 0.00061
Sr2 0.00230 0.00056 0.00075
Sr3 -0.00259 -0.00254 -0.00405
Sr4 -0.00540 -0.00151 0.00338
Cd1 -0.00047 -0.00045 -0.00125
Cd2 -0.02825 -0.01609 0.02564
Pb1 -0.01120 0.00497 -0.00413
Pb2 0.00236 -0.00047 -0.00097
Pb3 0.00482 -0.00664 0.00074
Pb4 0.00512 0.00565 -0.00634
Pb5 0.00116 -0.00103 0.00395
Pb6 -0.00400 0.00574 -0.00303

O8 moved by -0.00263 0.01477 0.00000; energy -130441.198611
O1 0.00026 0.00221 -0.00118
O2 -0.00923 -0.00603 0.00321
O3 -0.00133 0.00130 0.00347
O4 -0.00055 0.00097 -0.00061
O5 0.00093 -0.00165 0.00068
O6 0.00013 -0.00221 -0.00287
O7 0.00435 0.00464 -0.00160
O8 0.17709 -0.15286 -0.09075
O9 0.00062 0.00182 0.00179
O10 -0.00432 0.00028 -0.00038
O11 0.00046 -0.00040 -0.00003
O12 0.00093 -0.00003 -0.00178
O13 -0.00357 -0.01315 0.01219
O14 -0.00291 0.00204 -0.00665
O15 0.00030 0.00011 -0.00112
O16 0.00030 0.00051 0.00051
O17 -0.00066 0.00133 0.00200
O18 -0.03581 0.03698 0.01487
O19 0.00141 -0.00019 0.00111
O20 0.00013 -0.00005 -0.00175
O21 0.00468 0.00213 -0.00343
O22 0.00336 -0.00453 0.00502
O23 -0.00280 0.00145 -0.00017
O24 -0.00580 -0.00461 0.00019
O25 0.00210 0.00050 0.00023
O26 -0.00307 0.00031 -0.00044
O27 0.00068 0.00030 0.00061
O28 0.00032 0.00188 -0.00143
O29 0.00009 0.00196 0.00162
O30 -0.00250 0.00342 0.00380
O31 -0.00036 0.00030 0.00105
O32 -0.00701 -0.00468 0.00371
O33 -0.00221 0.00348 -0.00026
O34 -0.00346 0.01686 -0.00095
O35 0.00366 0.00647 0.00261
O36 -0.00060 0.00138 -0.00036
Si1 -0.00249 -0.00064 -0.00259
Si2 -0.00190 -0.00008 0.00059
Si3 -0.00113 -0.00165 -0.00211
Si4 0.00044 -0.00055 0.00218
Si5 0.01024 0.00292 -0.00384
Si6 -0.14360 0.11711 0.07985
Si7 -0.00438 -0.00458 0.00140
Si8 0.00336 -0.00634 -0.00023
Si9 -0.00291 -0.00160 -0.00883
Si10 0.01552 -0.01682 -0.00138
Si11 0.00018 -0.00030 0.00509
Si12 0.00196 -0.00107 0.00038
Sr1 -0.00026 -0.00163 -0.00035
Sr2 -0.00032 0.00001 0.00002
Sr3 0.00019 -0.00109 -0.00395
Sr4 -0.00055 -0.00690 0.00299
Cd1 0.00021 -0.00100 0.00071
Cd2 0.00681 0.01231 -0.00996
Pb1 -0.00271 0.01657 -0.00640
Pb2 0.00118 -0.00056 -0.00031
Pb3 0.00271 -0.00282 -0.00075
Pb4 0.00217 0.00453 -0.00179
Pb5 0.00177 0.00160 0.00260
Pb6 -0.00209 -0.00967 0.00377

O8 moved by 0.00263 -0.01477 0.00000; energy -130441.198605
O1 0.00113 -0.00124 -0.00057
O2 0.00765 0.00513 -0.00143
O3 0.00094 0.00195 -0.00208
O4 0.00034 -0.00122 0.00004
O5 0.00211 0.00041 -0.00051
O6 0.00026 -0.00109 0.00149
O7 -0.00433 -0.00020 -0.00090
O8 -0.18170 0.15364 0.09257
O9 -0.00124 -0.00364 -0.00041
O10 0.00501 0.00163 -0.00102
O11 0.00052 -0.00189 -0.00075
O12 0.00003 -0.00247 -0.00160
O13 0.00433 0.01304 -0.01145
O14 -0.00103 -0.00192 0.00791
O15 0.00034 -0.00056 -0.00201
O16 -0.00008 -0.00025 0.00008
O17 -0.00030 0.00117 0.00142
O18 0.03646 -0.03426 -0.01615
O19 -0.00029 0.00002 -0.00145
O20 -0.00125 0.00020 0.00208
O21 -0.00133 0.00111 0.00441
O22 -0.00318 0.00484 -0.00507
O23 -0.00002 -0.00180 0.00296
O24 0.00249 0.00132 -0.00124
O25 0.00181 -0.00059 -0.00149
O26 0.00001 0.00091 0.00030
O27 0.00031 -0.00205 -0.00026
O28 -0.00130 -0.00012 0.00110
O29 0.00006 -0.00548 -0.00069
O30 0.00315 -0.00313 -0.00417
O31 -0.00028 0.00016 0.00208
O32 0.00706 0.00029 -0.00119
O33 0.00121 -0.00317 -0.00015
O34 0.00328 -0.01709 0.00102
O35 -0.00433 -0.00678 -0.00230
O36 -0.00039 0.00091 0.00114
Si1 -0.00160 0.00148 0.00243
Si2 -0.00008 0.00048 0.00192
Si3 -0.00112 0.00223 -0.00165
Si4 0.00180 -0.00004 0.00154
Si5 -0.00325 -0.00076 0.00350
Si6 0.14724 -0.11578 -0.08152
Si7 -0.00260 0.00229 -0.00104
Si8 0.00028 0.00476 -0.00263
Si9 0.00314 0.00671 0.00656
Si10 -0.01583 0.01166 0.00375
Si11 0.00392 -0.00052 -0.00491
Si12 0.00004 0.00067 -0.00288
Sr1 0.00231 0.00347 -0.00053
Sr2 -0.00175 -0.00189 0.00084
Sr3 0.00182 0.00095 0.00217
Sr4 -0.00143 0.00700 -0.00127
Cd1 0.00065 0.00158 -0.00115
Cd2 -0.00782 -0.01264 0.01050
Pb1 0.00068 -0.01675 0.00704
Pb2 -0.00012 -0.00074 0.00033
Pb3 -0.00194 -0.00223 0.00354
Pb4 -0.00287 0.00063 -0.00107
Pb5 -0.00283 -0.00032 -0.00262
Pb6 0.00395 0.00997 -0.00453

O8 moved by -0.00004 -0.00461 0.01427; energy -130441.198439
O1 0.00189 -0.00223 -0.00153
O2 0.00068 0.00128 -0.00865
O3 -0.00351 0.00822 0.00737
O4 0.00071 -0.00172 0.00065
O5 0.00228 0.00018 0.00069
O6 0.00235 -0.00182 0.00534
O7 -0.00269 0.00177 -0.00321
O8 0.16169 -0.01097 -0.21728
O9 -0.00055 -0.00122 -0.00127
O10 0.00038 0.00151 -0.00264
O11 0.00065 -0.00003 0.00040
O12 0.00002 -0.00159 -0.00059
O13 -0.03016 0.01239 0.04617
O14 0.00360 -0.00891 0.01706
O15 0.00061 0.00044 0.00034
O16 0.00020 0.00063 0.00200
O17 -0.00087 0.00249 0.00539
O18 0.00906 -0.00627 -0.01323
O19 0.00258 0.00232 0.00304
O20 -0.00218 -0.00034 0.00384
O21 0.00166 0.00003 -0.00012
O22 0.00119 0.00763 -0.00290
O23 -0.00241 -0.00236 0.00066
O24 -0.01052 0.00122 -0.01053
O25 0.00223 0.00111 0.00308
O26 -0.00310 -0.00163 0.00590
O27 0.00143 0.00099 0.00132
O28 -0.00121 -0.00177 0.00436
O29 0.00034 -0.00194 -0.00164
O30 0.00078 0.00060 -0.00172
O31 -0.00089 -0.00031 0.00349
O32 0.00778 0.00113 -0.00444
O33 0.00063 -0.00041 -0.00273
O34 0.00075 -0.00547 -0.00022
O35 -0.00260 -0.00742 -0.00738
O36 -0.00086 0.00062 0.00245
Si1 -0.00378 -0.00400 -0.00578
Si2 -0.00367 -0.00206 -0.00090
Si3 -0.00181 -0.00002 -0.00618
Si4 0.00205 -0.00021 -0.00068
Si5 0.00571 0.00240 0.00891
Si6 -0.11685 0.03376 0.13401
Si7 -0.00411 0.00068 0.00164
Si8 0.00184 0.00250 0.00100
Si9 0.00016 -0.00109 0.01034
Si10 -0.00353 -0.00010 0.00229
Si11 0.00429 0.00064 -0.01326
Si12 0.00230 0.00094 -0.00601
Sr1 0.00285 0.00268 0.00047
Sr2 -0.00134 -0.00368 -0.00176
Sr3 0.00069 -0.00616 -0.00528
Sr4 -0.00288 0.00510 0.00225
Cd1 0.00044 0.00110 -0.00274
Cd2 -0.02220 -0.01886 0.02996
Pb1 -0.00513 -0.00919 0.03017
Pb2 0.00208 -0.00045 -0.00317
Pb3 0.00275 -0.00572 0.00460
Pb4 0.00438 0.00991 -0.01062
Pb5 -0.00631 0.00188 -0.00476
Pb6 0.00012 0.00177 0.00204

O8 moved by 0.00004 0.00461 -0.01427; energy -130441.198487
O1 -0.00052 0.00327 -0.00019
O2 -0.00250 -0.00222 0.01052
O3 0.00308 -0.00485 -0.00594
O4 -0.00092 0.00145 -0.00125
O5 0.00077 -0.00141 -0.00055
O6 -0.00195 -0.00146 -0.00670
O7 0.00260 0.00265 0.00072
O8 -0.15787 0.01442 0.21407
O9 -0.00008 -0.00060 0.00267
O10 0.00018 0.00032 0.00127
O11 0.00034 -0.00225 -0.00119
O12 0.00094 -0.00092 -0.00284
O13 0.03194 -0.01310 -0.04690
O14 -0.00742 0.00884 -0.01563
O15 0.00004 -0.00089 -0.00345
O16 0.00001 -0.00037 -0.00140
O17 -0.00008 0.00000 -0.00200
O18 -0.00954 0.01010 0.01237
O19 -0.00143 -0.00244 -0.00334
O20 0.00105 0.00049 -0.00351
O21 0.00161 0.00324 0.00122
O22 -0.00098 -0.00736 0.00291
O23 -0.00035 0.00203 0.00219
O24 0.00717 -0.00445 0.00943
O25 0.00169 -0.00121 -0.00431
O26 0.00005 0.00287 -0.00607
O27 -0.00044 -0.00272 -0.00099
O28 0.00021 0.00349 -0.00469
O29 -0.00015 -0.00157 0.00260
O30 -0.00017 -0.00030 0.00149
O31 0.00030 0.00079 -0.00044
O32 -0.00786 -0.00561 0.00704
O33 -0.00158 0.00069 0.00233
O34 -0.00096 0.00519 0.00025
O35 0.00199 0.00710 0.00762
O36 -0.00013 0.00166 -0.00169
Si1 -0.00032 0.00479 0.00559
Si2 0.00165 0.00243 0.00340
Si3 -0.00044 0.00060 0.00246
Si4 0.00021 -0.00035 0.00444
Si5 0.00140 -0.00016 -0.00939
Si6 0.11570 -0.03404 -0.13026
Si7 -0.00281 -0.00298 -0.00133
Si8 0.00174 -0.00413 -0.00393
Si9 0.00000 0.00620 -0.01267
Si10 0.00349 -0.00514 -0.00010
Si11 -0.00018 -0.00146 0.01337
Si12 -0.00028 -0.00132 0.00355
Sr1 -0.00077 -0.00082 -0.00129
Sr2 -0.00072 0.00184 0.00260
Sr3 0.00132 0.00610 0.00346
Sr4 0.00085 -0.00501 -0.00040
Cd1 0.00041 -0.00053 0.00224
Cd2 0.01883 0.01691 -0.02756
Pb1 0.00209 0.00929 -0.03097
Pb2 -0.00101 -0.00086 0.00317
Pb3 -0.00199 0.00062 -0.00174
Pb4 -0.00515 -0.00487 0.00779
Pb5 0.00519 -0.00058 0.00476
Pb6 0.00176 -0.00142 -0.00285

O9 moved by 0.01500 0.00000 0.00000; energy -130441.197654
O1 0.00121 -0.02256 -0.00110
O2 0.00088 -0.00087 0.00102
O3 -0.00071 0.00270 -0.00013
O4 0.00038 -0.00053 0.00012
O5 0.00002 -0.00026 0.00074
O6 0.00135 -0.00112 0.00048
O7 -0.00917 0.01596 -0.01444
O8 0.00360 0.00151 -0.00121
O9 -0.31158 -0.15836 -0.07125
O10 0.00320 -0.00800 -0.00508
O11 0.00049 -0.00153 0.00031
O12 -0.00007 -0.00186 -0.00126
O13 0.00342 0.00103 -0.00043
O14 -0.00091 0.00041 0.00246
O15 0.00036 -0.00019 0.00269
O16 -0.00093 0.00012 -0.00046
O17 0.00114 0.00255 0.00339
O18 0.00420 0.00182 -0.00112
O19 0.00135 0.00016 0.00036
O20 -0.00062 0.00004 0.00008
O21 0.01511 0.03483 0.00476
O22 0.00398 0.02598 -0.00251
O23 0.00606 -0.00362 0.00043
O24 -0.00410 -0.00175 -0.00029
O25 0.00304 -0.00041 -0.00136
O26 -0.00269 0.00004 0.00071
O27 0.00123 -0.00073 0.00059
O28 -0.00025 0.00108 -0.00023
O29 0.05863 -0.00855 0.00508
O30 0.01460 -0.00350 0.00084
O31 -0.00155 -0.00013 0.00266
O32 -0.00253 -0.00362 0.00032
O33 0.00191 -0.00447 0.00506
O34 0.00523 0.00049 -0.00242
O35 0.00194 0.01013 0.01715
O36 -0.00124 0.00075 0.00088
Si1 -0.00296 0.00043 0.00009
Si2 -0.00051 -0.00027 -0.00161
Si3 -0.00194 0.00069 -0.00356
Si4 0.00183 -0.00072 0.00192
Si5 0.00659 0.00624 -0.00038
Si6 -0.00544 -0.00043 0.00152
Si7 0.05134 0.01130 0.00157
Si8 -0.00645 0.02226 -0.00750
Si9 0.18044 0.09432 0.05658
Si10 -0.01459 0.00204 0.00712
Si11 0.00087 -0.00098 -0.00128
Si12 0.00184 0.00017 -0.00193
Sr1 0.00500 0.00363 0.00393
Sr2 0.00573 0.00206 0.00107
Sr3 -0.00506 -0.00252 0.00329
Sr4 -0.00503 0.00123 -0.00259
Cd1 -0.00680 -0.00085 -0.00314
Cd2 0.00009 -0.00381 -0.00258
Pb1 -0.00050 -0.00484 -0.00105
Pb2 0.00301 -0.00040 0.00174
Pb3 0.00414 -0.00328 0.00159
Pb4 0.00008 -0.00181 -0.00323
Pb5 -0.00074 0.00049 -0.00050
Pb6 -0.00795 -0.00249 0.00210

O9 moved by -0.01500 0.00000 0.00000; energy -130441.197729
O1 -0.00011 0.02345 -0.00074
O2 -0.00226 -0.00011 0.00071
O3 0.00030 0.00060 0.00150
O4 -0.00059 0.00027 -0.00070
O5 0.00303 -0.00097 -0.00058
O6 -0.00097 -0.00217 -0.00186
O7 0.00931 -0.01126 0.01173
O8 -0.00081 -0.00116 -0.00160
O9 0.29768 0.14369 0.06718
O10 -0.00259 0.00995 0.00375
O11 0.00050 -0.00077 -0.00110
O12 0.00102 -0.00065 -0.00215
O13 -0.00244 -0.00129 0.00083
O14 -0.00301 -0.00031 -0.00121
O15 0.00030 -0.00026 -0.00581
O16 0.00113 0.00013 0.00104
O17 -0.00208 -0.00005 0.00000
O18 -0.00438 0.00175 0.00021
O19 -0.00023 -0.00031 -0.00070
O20 -0.00051 0.00011 0.00026
O21 -0.01181 -0.03198 -0.00383
O22 -0.00377 -0.02530 0.00240
O23 -0.00882 0.00321 0.00238
O24 0.00080 -0.00149 -0.00076
O25 0.00087 0.00030 0.00008
O26 -0.00035 0.00120 -0.00087
O27 -0.00024 -0.00102 -0.00026
O28 -0.00074 0.00066 -0.00011
O29 -0.05631 0.00491 -0.00408
O30 -0.01419 0.00389 -0.00122
O31 0.00090 0.00057 0.00047
O32 0.00259 -0.00079 0.00217
O33 -0.00292 0.00467 -0.00543
O34 -0.00546 -0.00084 0.00254
O35 -0.00265 -0.01033 -0.01666
O36 0.00026 0.00154 -0.00010
Si1 -0.00113 0.00040 -0.00023
Si2 -0.00149 0.00066 0.00411
Si3 -0.00032 -0.00010 -0.00017
Si4 0.00042 0.00015 0.00183
Si5 0.00035 -0.00399 0.00005
Si6 0.00184 0.00198 0.00138
Si7 -0.05800 -0.01177 -0.00160
Si8 0.01030 -0.02341 0.00461
Si9 -0.16920 -0.07870 -0.05281
Si10 0.01443 -0.00729 -0.00493
Si11 0.00324 0.00015 0.00144
Si12 0.00016 -0.00056 -0.00057
Sr1 -0.00296 -0.00171 -0.00477
Sr2 -0.00782 -0.00383 -0.00026
Sr3 0.00707 0.00239 -0.00501
Sr4 0.00303 -0.00115 0.00433
Cd1 0.00763 0.00148 0.00270
Cd2 -0.00094 0.00321 0.00304
Pb1 -0.00135 0.00454 0.00184
Pb2 -0.00192 -0.00089 -0.00175
Pb3 -0.00333 -0.00185 0.00127
Pb4 -0.00084 0.00687 0.00042
Pb5 -0.00032 0.00080 0.00048
Pb6 0.00971 0.00280 -0.00291

O9 moved by -0.00263 0.01477 0.00000; energy -130441.196498
O1 -0.03586 0.03946 -0.00314
O2 -0.00189 0.00321 0.00158
O3 -0.00253 0.00306 -0.00086
O4 0.00010 -0.00014 -0.00040
O5 0.00293 -0.00011 -0.00089
O6 0.00063 -0.00062 0.00085
O7 0.00795 0.02357 -0.02978
O8 0.00271 0.00295 -0.00076
O9 -0.09518 -0.48278 0.01748
O10 -0.00911 0.00937 0.00585
O11 0.00066 -0.00220 -0.00142
O12 0.00034 -0.00287 -0.00305
O13 0.00346 0.00332 -0.00055
O14 -0.00112 0.00056 0.00228
O15 -0.00028 -0.00373 -0.00221
O16 0.00127 -0.00166 -0.00303
O17 -0.00237 0.00406 0.00050
O18 -0.00047 0.00159 -0.00023
O19 0.00040 -0.00006 -0.00064
O20 -0.00065 0.00112 0.00084
O21 0.02362 0.02785 0.00573
O22 0.03277 0.05138 -0.00603
O23 -0.00284 -0.00022 0.00197
O24 -0.00192 0.00219 0.00140
O25 0.00184 -0.00153 -0.00134
O26 -0.00186 0.00112 0.00150
O27 0.00043 -0.00200 -0.00039
O28 -0.00021 0.00188 -0.00077
O29 -0.00337 -0.01982 0.00075
O30 -0.00550 -0.00307 -0.00103
O31 -0.00115 0.00046 0.00287
O32 -0.00232 0.00329 0.00067
O33 -0.00256 -0.00290 -0.00377
O34 0.00003 -0.00607 0.00105
O35 0.01523 -0.00062 0.01990
O36 -0.00028 0.00272 -0.00094
Si1 -0.00141 0.00173 0.00100
Si2 -0.00138 0.00100 0.00300
Si3 -0.00125 0.00197 -0.00017
Si4 0.00058 -0.00122 0.00467
Si5 0.00465 -0.00945 -0.00064
Si6 -0.00330 -0.00264 0.00075
Si7 0.00198 0.25277 -0.03696
Si8 0.02364 0.01432 0.00491
Si9 0.04648 0.10061 0.02343
Si10 0.00781 0.00501 -0.00144
Si11 0.00146 -0.00220 -0.00130
Si12 0.00180 -0.00260 -0.00262
Sr1 0.00319 0.00904 -0.00177
Sr2 0.00471 0.00436 0.00486
Sr3 -0.00285 0.00162 0.00234
Sr4 -0.00351 0.00371 0.00019
Cd1 -0.00253 0.00472 -0.00410
Cd2 -0.00037 -0.00431 -0.00304
Pb1 0.00081 -0.01874 -0.00169
Pb2 0.00071 0.00297 -0.00143
Pb3 0.00517 -0.00793 0.00837
Pb4 -0.00020 -0.00699 -0.00367
Pb5 -0.00071 -0.00037 -0.00148
Pb6 -0.00837 -0.00014 0.00280

O9 moved by 0.00263 -0.01477 0.00000; energy -130441.196387
O1 0.03832 -0.03975 0.00135
O2 0.00050 -0.00423 0.00016
O3 0.00216 0.00022 0.00225
O4 -0.00031 -0.00012 -0.00021
O5 0.00013 -0.00113 0.00106
O6 -0.00026 -0.00268 -0.00226
O7 -0.00816 -0.01935 0.02780
O8 0.00008 -0.00265 -0.00202
O9 0.09511 0.50868 -0.02234
O10 0.00958 -0.00749 -0.00709
O11 0.00032 -0.00008 0.00063
O12 0.00062 0.00038 -0.00036
O13 -0.00246 -0.00363 0.00096
O14 -0.00281 -0.00047 -0.00107
O15 0.00094 0.00329 -0.00088
O16 -0.00105 0.00191 0.00363
O17 0.00138 -0.00158 0.00287
O18 0.00026 0.00189 -0.00072
O19 0.00072 -0.00009 0.00032
O20 -0.00047 -0.00097 -0.00052
O21 -0.02083 -0.02517 -0.00479
O22 -0.03183 -0.05036 0.00579
O23 0.00006 -0.00002 0.00085
O24 -0.00137 -0.00547 -0.00244
O25 0.00206 0.00144 0.00010
O26 -0.00117 0.00012 -0.00169
O27 0.00055 0.00026 0.00072
O28 -0.00078 -0.00014 0.00042
O29 0.00281 0.01653 0.00014
O30 0.00612 0.00332 0.00076
O31 0.00052 -0.00002 0.00022
O32 0.00238 -0.00773 0.00185
O33 0.00161 0.00328 0.00339
O34 -0.00022 0.00581 -0.00103
O35 -0.01593 -0.00004 -0.01980
O36 -0.00069 -0.00043 0.00171
Si1 -0.00268 -0.00091 -0.00117
Si2 -0.00062 -0.00061 -0.00051
Si3 -0.00099 -0.00139 -0.00354
Si4 0.00165 0.00066 -0.00092
Si5 0.00230 0.01176 0.00027
Si6 -0.00029 0.00430 0.00213
Si7 -0.01299 -0.28283 0.04261
Si8 -0.02024 -0.01653 -0.00785
Si9 -0.04270 -0.09413 -0.02442
Si10 -0.00799 -0.01010 0.00380
Si11 0.00265 0.00139 0.00149
Si12 0.00019 0.00221 0.00016
Sr1 -0.00119 -0.00722 0.00100
Sr2 -0.00700 -0.00571 -0.00452
Sr3 0.00489 -0.00163 -0.00417
Sr4 0.00156 -0.00367 0.00165
Cd1 0.00342 -0.00420 0.00365
Cd2 -0.00050 0.00381 0.00355
Pb1 -0.00270 0.01856 0.00244
Pb2 0.00035 -0.00431 0.00142
Pb3 -0.00446 0.00286 -0.00561
Pb4 -0.00053 0.01215 0.00091
Pb5 -0.00034 0.00168 0.00149
Pb6 0.01032 0.00037 -0.00365

O9 moved by -0.00004 -0.00461 0.01427; energy -130441.198630
O1 0.00532 -0.00348 -0.01082
O2 -0.00102 -0.00122 -0.00018
O3 0.00117 0.00040 0.00500
O4 -0.00037 -0.00045 0.00159
O5 0.00102 -0.00115 0.00373
O6 0.00048 -0.00145 0.00025
O7 -0.00962 -0.03954 0.02549
O8 0.00133 0.00036 -0.00322
O9 -0.01765 0.17236 -0.13393
O10 -0.00113 0.00428 -0.00328
O11 0.00036 -0.00217 0.00221
O12 0.00080 -0.00131 0.00252
O13 -0.00074 -0.00139 -0.00125
O14 -0.00111 0.00028 0.00304
O15 0.00261 0.00186 0.00487
O16 -0.00164 -0.00120 0.00423
O17 0.00193 -0.00019 0.00444
O18 0.00042 0.00194 -0.00247
O19 0.00164 0.00021 0.00149
O20 -0.00095 0.00018 0.00095
O21 0.00262 0.00613 -0.00843
O22 -0.01632 -0.02901 -0.00688
O23 -0.00195 0.00029 -0.00061
O24 -0.00172 -0.00200 -0.00296
O25 0.00188 0.00034 0.00070
O26 -0.00138 0.00127 0.00093
O27 0.00090 -0.00104 0.00149
O28 -0.00072 -0.00015 0.00120
O29 -0.00577 0.00531 -0.01132
O30 0.00547 0.00018 -0.00362
O31 -0.00095 0.00085 0.00426
O32 0.00118 -0.00476 -0.00184
O33 -0.00001 0.00066 -0.00185
O34 -0.00255 0.00148 -0.00146
O35 0.01710 0.02002 0.01398
O36 -0.00100 -0.00056 0.00274
Si1 -0.00313 0.00007 -0.00212
Si2 -0.00100 0.00089 -0.00465
Si3 -0.00134 0.00077 -0.00578
Si4 0.00187 0.00214 -0.00385
Si5 0.00234 0.00130 0.00399
Si6 -0.00103 0.00127 0.00412
Si7 -0.00846 -0.13072 0.07039
Si8 -0.00234 -0.00485 0.00086
Si9 0.02946 0.00085 0.06353
Si10 0.00071 -0.00433 0.00915
Si11 0.00245 0.00024 -0.00216
Si12 0.00097 0.00090 -0.00396
Sr1 0.00537 -0.00285 -0.01106
Sr2 -0.00543 0.00001 0.00188
Sr3 0.00302 0.00021 -0.00167
Sr4 -0.00388 0.00084 -0.00110
Cd1 -0.00194 -0.00267 0.00066
Cd2 -0.00037 -0.00400 -0.00187
Pb1 -0.00115 0.00717 0.00348
Pb2 0.00358 -0.00358 -0.00583
Pb3 -0.00551 0.00316 -0.00567
Pb4 -0.00076 0.00468 -0.00097
Pb5 -0.00072 -0.00012 -0.00121
Pb6 0.00767 0.00129 0.00285

O9 moved by 0.00004 0.00461 -0.01427; energy -130441.198598
O1 -0.00405 0.00471 0.00897
O2 -0.00037 0.00019 0.00191
O3 -0.00152 0.00288 -0.00363
O4 0.00015 0.00019 -0.00219
O5 0.00203 -0.00008 -0.00359
O6 -0.00010 -0.00185 -0.00162
O7 0.00926 0.04289 -0.02729
O8 0.00146 -0.00003 0.00039
O9 0.01964 -0.16914 0.13766
O10 0.00178 -0.00249 0.00185
O11 0.00062 -0.00011 -0.00301
O12 0.00017 -0.00117 -0.00594
O13 0.00171 0.00110 0.00166
O14 -0.00281 -0.00019 -0.00180
O15 -0.00202 -0.00234 -0.00806
O16 0.00189 0.00149 -0.00367
O17 -0.00295 0.00271 -0.00106
O18 -0.00059 0.00157 0.00152
O19 -0.00053 -0.00037 -0.00184
O20 -0.00016 -0.00003 -0.00061
O21 0.00070 -0.00281 0.00948
O22 0.01662 0.02952 0.00696
O23 -0.00089 -0.00058 0.00341
O24 -0.00157 -0.00128 0.00189
O25 0.00204 -0.00043 -0.00193
O26 -0.00168 -0.00005 -0.00108
O27 0.00008 -0.00070 -0.00116
O28 -0.00025 0.00191 -0.00153
O29 0.00555 -0.00881 0.01226
O30 -0.00487 0.00009 0.00338
O31 0.00031 -0.00040 -0.00115
O32 -0.00111 0.00035 0.00437
O33 -0.00098 -0.00034 0.00139
O34 0.00234 -0.00177 0.00149
O35 -0.01752 -0.02000 -0.01354
O36 0.00003 0.00287 -0.00198
Si1 -0.00098 0.00074 0.00195
Si2 -0.00099 -0.00051 0.00719
Si3 -0.00090 -0.00020 0.00207
Si4 0.00036 -0.00276 0.00761
Si5 0.00461 0.00105 -0.00434
Si6 -0.00257 0.00036 -0.00121
Si7 0.00078 0.12336 -0.07132
Si8 0.00606 0.00312 -0.00368
Si9 -0.03034 0.00399 -0.06701
Si10 -0.00092 -0.00082 -0.00684
Si11 0.00164 -0.00106 0.00233
Si12 0.00102 -0.00131 0.00146
Sr1 -0.00329 0.00465 0.01017
Sr2 0.00308 -0.00123 -0.00165
Sr3 -0.00100 -0.00028 -0.00018
Sr4 0.00188 -0.00077 0.00293
Cd1 0.00283 0.00327 -0.00118
Cd2 -0.00049 0.00344 0.00236
Pb1 -0.00072 -0.00742 -0.00268
Pb2 -0.00257 0.00233 0.00589
Pb3 0.00619 -0.00824 0.00849
Pb4 0.00003 0.00038 -0.00187
Pb5 -0.00034 0.00143 0.00120
Pb6 -0.00575 -0.00106 -0.00359

O11 moved by 0.01500 0.00000 0.00000; energy -130441.197753
O1 0.00111 0.00036 -0.00095
O2 -0.00141 -0.00073 0.00051
O3 0.00609 0.00580 0.00202
O4 0.00448 -0.02493 0.00355
O5 0.01406 -0.03505 -0.00005
O6 0.00053 -0.00198 -0.00102
O7 -0.00030 0.00203 -0.00364
O8 0.00185 0.00022 -0.00122
O9 -0.00032 -0.00075 0.00061
O10 -0.00044 0.00099 -0.00122
O11 -0.29460 0.13616 0.04671
O12 0.01343 0.00255 -0.00347
O13 0.00093 -0.00029 -0.00061
O14 -0.00122 -0.00007 0.00056
O15 -0.01078 -0.00986 0.00853
O16 0.00757 0.00012 0.00380
O17 0.00442 -0.01206 -0.01773
O18 -0.00025 0.00164 -0.00032
O19 -0.00024 0.02180 -0.00090
O20 0.00129 0.00103 -0.00016
O21 0.00119 -0.00086 -0.00016
O22 0.00055 0.00046 0.00011
O23 -0.00073 -0.00016 0.00103
O24 -0.00153 -0.00283 -0.00165
O25 0.00411 0.00428 -0.00569
O26 -0.00354 -0.00030 0.00029
O27 0.05353 0.00666 -0.00236
O28 0.00345 0.00168 0.00047
O29 0.00053 -0.00155 0.00028
O30 -0.00040 0.00072 -0.00032
O31 -0.00109 0.00112 0.00141
O32 -0.00083 -0.00154 0.00046
O33 0.00140 0.00142 -0.00065
O34 -0.00083 -0.00013 0.00076
O35 0.00085 0.00021 -0.00009
O36 0.00182 0.01066 0.00363
Si1 -0.00962 -0.02246 0.00677
Si2 0.05498 -0.00683 0.00007
Si3 0.16827 -0.07765 -0.04106
Si4 -0.01251 -0.00703 -0.00276
Si5 0.00433 0.00135 0.00111
Si6 -0.00133 0.00085 0.00217
Si7 -0.00256 -0.00090 0.00204
Si8 0.00105 -0.00085 -0.00112
Si9 -0.00053 0.00225 -0.00097
Si10 0.00062 -0.00203 0.00107
Si11 -0.00069 -0.00040 0.00078
Si12 0.00274 -0.00448 -0.00019
Sr1 0.00645 -0.00348 0.00135
Sr2 0.00325 -0.00377 -0.00475
Sr3 -0.00348 -0.00126 0.00225
Sr4 -0.00630 0.00200 -0.00263
Cd1 0.00316 0.00075 -0.00029
Cd2 -0.00187 -0.00100 -0.00035
Pb1 -0.00180 -0.00017 0.00046
Pb2 -0.00740 0.00177 -0.00353
Pb3 -0.00851 -0.00142 0.00685
Pb4 0.00063 0.00752 0.00100
Pb5 0.00416 0.01028 0.00047
Pb6 0.00229 0.00013 -0.00121

O11 moved by -0.01500 0.00000 0.00000; energy -130441.197668
O1 0.00026 0.00065 -0.00079
O2 0.00003 -0.00028 0.00123
O3 -0.00647 -0.00259 -0.00064
O4 -0.00473 0.02505 -0.00422
O5 -0.01102 0.03340 0.00015
O6 -0.00013 -0.00128 -0.00035
O7 0.00022 0.00240 0.00113
O8 0.00094 0.00011 -0.00159
O9 -0.00031 -0.00109 0.00077
O10 0.00106 0.00084 -0.00018
O11 0.30974 -0.15168 -0.05163
O12 -0.01230 -0.00494 -0.00001
O13 0.00005 0.00001 0.00102
O14 -0.00269 0.00019 0.00069
O15 0.01129 0.00970 -0.01188
O16 -0.00728 0.00010 -0.00311
O17 -0.00530 0.01470 0.02139
O18 0.00008 0.00188 -0.00063
O19 0.00167 -0.02200 0.00046
O20 -0.00241 -0.00086 0.00050
O21 0.00210 0.00414 0.00120
O22 -0.00037 -0.00016 -0.00014
O23 -0.00204 -0.00017 0.00178
O24 -0.00177 -0.00043 0.00058
O25 -0.00015 -0.00445 0.00448
O26 0.00048 0.00154 -0.00044
O27 -0.05456 -0.00859 0.00266
O28 -0.00443 0.00011 -0.00078
O29 -0.00036 -0.00198 0.00066
O30 0.00103 -0.00044 0.00001
O31 0.00045 -0.00067 0.00171
O32 0.00089 -0.00289 0.00204
O33 -0.00238 -0.00115 0.00023
O34 0.00065 -0.00019 -0.00073
O35 -0.00149 -0.00050 0.00037
O36 -0.00281 -0.00826 -0.00279
Si1 0.00524 0.02373 -0.00694
Si2 -0.05718 0.00901 0.00193
Si3 -0.18273 0.08908 0.04216
Si4 0.01473 0.00632 0.00640
Si5 0.00263 0.00095 -0.00144
Si6 -0.00228 0.00074 0.00073
Si7 -0.00437 -0.00139 -0.00169
Si8 0.00255 -0.00074 -0.00177
Si9 0.00073 0.00291 -0.00132
Si10 -0.00081 -0.00312 0.00125
Si11 0.00477 -0.00046 -0.00063
Si12 -0.00074 0.00407 -0.00231
Sr1 -0.00435 0.00539 -0.00222
Sr2 -0.00527 0.00198 0.00566
Sr3 0.00548 0.00119 -0.00407
Sr4 0.00429 -0.00197 0.00447
Cd1 -0.00239 -0.00019 -0.00014
Cd2 0.00101 0.00042 0.00083
Pb1 -0.00006 -0.00009 0.00033
Pb2 0.00855 -0.00303 0.00353
Pb3 0.00928 -0.00361 -0.00401
Pb4 -0.00137 -0.00246 -0.00383
Pb5 -0.00520 -0.00906 -0.00050
Pb6 -0.00045 0.00013 0.00042

O11 moved by -0.00263 0.01477 0.00000; energy -130441.195858
O1 0.00062 0.00066 -0.00158
O2 -0.00055 0.00058 0.00181
O3 0.00177 -0.00050 0.00203
O4 -0.03342 0.05399 -0.01031
O5 -0.02359 0.03754 0.00099
O6 -0.00003 0.00248 -0.00003
O7 0.00117 -0.00047 -0.00148
O8 0.00133 0.00090 -0.00006
O9 -0.00068 -0.00207 -0.00072
O10 0.00006 0.00241 -0.00190
O11 0.19971 -0.51743 0.01738
O12 0.00186 -0.00513 -0.00224
O13 -0.00018 0.00022 0.00163
O14 -0.00284 0.00367 0.00070
O15 -0.00098 0.01995 -0.02995
O16 -0.00208 -0.00560 0.00031
O17 -0.02001 0.00828 0.03052
O18 -0.00012 0.00268 -0.00120
O19 0.03321 0.03262 -0.00290
O20 0.00025 0.00359 0.00091
O21 0.00095 0.00505 -0.00055
O22 -0.00024 0.00015 -0.00030
O23 -0.00120 0.00012 0.00104
O24 -0.00162 -0.00019 0.00065
O25 0.00435 -0.00523 -0.00195
O26 -0.00146 0.00544 0.00042
O27 -0.01409 -0.02118 0.00194
O28 -0.00108 0.00133 -0.00001
O29 0.00016 -0.00312 -0.00018
O30 0.00095 -0.00194 -0.00197
O31 0.00069 0.00467 0.00138
O32 0.00075 -0.00231 0.00211
O33 -0.00241 -0.00242 0.00041
O34 -0.00071 -0.00172 -0.00336
O35 0.00070 0.00053 -0.00212
O36 0.00848 0.00906 0.00503
Si1 -0.02190 0.02432 0.00262
Si2 -0.02452 0.24981 -0.04824
Si3 -0.10993 0.12588 0.02989
Si4 -0.00320 0.00862 0.00062
Si5 0.00312 -0.00104 -0.00164
Si6 -0.00178 -0.00075 -0.00017
Si7 -0.00371 -0.00073 0.00158
Si8 0.00180 0.00009 -0.00091
Si9 0.00050 0.00431 0.00151
Si10 0.00023 -0.00350 0.00400
Si11 0.00206 -0.00520 -0.00072
Si12 0.00018 -0.01003 -0.00160
Sr1 -0.00701 0.00224 0.00725
Sr2 -0.00437 0.00851 0.00049
Sr3 0.00486 0.00418 -0.00264
Sr4 0.00425 0.00084 0.00519
Cd1 -0.00475 -0.00329 0.00555
Cd2 -0.00097 -0.00362 -0.00024
Pb1 -0.00083 -0.00094 -0.00064
Pb2 0.01112 -0.00233 0.00522
Pb3 0.00656 0.00346 -0.00648
Pb4 -0.00024 -0.00531 -0.00522
Pb5 -0.00180 -0.02514 -0.00157
Pb6 0.00065 0.00296 -0.00030

O11 moved by 0.00263 -0.01477 0.00000; energy -130441.195784
O1 0.00075 0.00034 -0.00014
O2 -0.00083 -0.00159 -0.00009
O3 -0.00215 0.00386 -0.00065
O4 0.03233 -0.05315 0.00942
O5 0.02732 -0.03978 -0.00088
O6 0.00041 -0.00579 -0.00131
O7 -0.00126 0.00490 -0.00099
O8 0.00146 -0.00057 -0.00277
O9 0.00006 0.00024 0.00212
O10 0.00056 -0.00059 0.00049
O11 -0.18987 0.53916 -0.02984
O12 -0.00097 0.00259 -0.00113
O13 0.00116 -0.00050 -0.00124
O14 -0.00112 -0.00359 0.00056
O15 0.00159 -0.02056 0.02732
O16 0.00227 0.00591 0.00025
O17 0.01899 -0.00609 -0.02705
O18 -0.00005 0.00084 0.00025
O19 -0.03281 -0.03342 0.00256
O20 -0.00137 -0.00346 -0.00057
O21 0.00235 -0.00182 0.00161
O22 0.00042 0.00016 0.00025
O23 -0.00159 -0.00045 0.00178
O24 -0.00167 -0.00307 -0.00173
O25 -0.00044 0.00521 0.00069
O26 -0.00157 -0.00424 -0.00054
O27 0.01573 0.01945 -0.00160
O28 0.00010 0.00037 -0.00033
O29 0.00002 -0.00040 0.00112
O30 -0.00033 0.00224 0.00167
O31 -0.00131 -0.00425 0.00175
O32 -0.00069 -0.00212 0.00037
O33 0.00145 0.00271 -0.00082
O34 0.00053 0.00140 0.00340
O35 -0.00131 -0.00082 0.00241
O36 -0.00934 -0.00679 -0.00416
Si1 0.01790 -0.02394 -0.00276
Si2 0.02508 -0.27845 0.05859
Si3 0.09655 -0.11924 -0.03007
Si4 0.00551 -0.00912 0.00319
Si5 0.00382 0.00334 0.00133
Si6 -0.00182 0.00235 0.00310
Si7 -0.00322 -0.00156 -0.00126
Si8 0.00180 -0.00169 -0.00200
Si9 -0.00031 0.00083 -0.00380
Si10 -0.00042 -0.00162 -0.00169
Si11 0.00206 0.00444 0.00084
Si12 0.00178 0.00968 -0.00093
Sr1 0.00911 -0.00013 -0.00827
Sr2 0.00235 -0.01041 0.00047
Sr3 -0.00288 -0.00429 0.00090
Sr4 -0.00624 -0.00070 -0.00343
Cd1 0.00562 0.00388 -0.00605
Cd2 0.00012 0.00304 0.00073
Pb1 -0.00104 0.00069 0.00144
Pb2 -0.01018 0.00099 -0.00528
Pb3 -0.00587 -0.00865 0.00935
Pb4 -0.00050 0.01047 0.00241
Pb5 0.00075 0.02647 0.00153
Pb6 0.00119 -0.00272 -0.00052

O11 moved by -0.00004 -0.00461 0.01427; energy -130441.198579
O1 0.00069 0.00055 0.00055
O2 -0.00072 -0.00053 0.00161
O3 -0.00086 0.00266 -0.00177
O4 0.01837 -0.02991 -0.00462
O5 0.00267 -0.00126 -0.00950
O6 -0.00038 -0.00347 -0.00289
O7 -0.00148 0.00383 0.00447
O8 0.00146 0.00029 -0.00093
O9 0.00048 -0.00143 0.00347
O10 0.00089 -0.00075 0.00167
O11 0.00237 0.19026 -0.13450
O12 -0.00488 -0.00156 -0.00451
O13 0.00003 0.00003 0.00188
O14 -0.00127 -0.00139 -0.00070
O15 0.00593 -0.03750 0.02367
O16 0.00328 0.00216 -0.00132
O17 -0.01835 0.02206 0.01315
O18 -0.00001 0.00090 0.00097
O19 -0.00349 -0.00462 -0.01022
O20 -0.00062 -0.00057 -0.00075
O21 0.00199 0.00153 0.00614
O22 0.00052 0.00011 0.00169
O23 -0.00092 -0.00088 0.00341
O24 -0.00158 -0.00137 0.00063
O25 0.00023 0.00113 -0.00276
O26 -0.00131 -0.00058 -0.00241
O27 0.00883 0.00702 -0.01136
O28 -0.00120 0.00087 -0.00222
O29 0.00002 -0.00209 0.00172
O30 -0.00053 0.00023 0.00426
O31 -0.00111 -0.00234 -0.00085
O32 0.00041 -0.00188 0.00370
O33 -0.00004 0.00066 0.00087
O34 0.00120 -0.00102 0.00392
O35 -0.00201 -0.00122 0.00299
O36 -0.00037 0.00308 -0.00321
Si1 0.00260 -0.00597 0.00343
Si2 0.00398 -0.14059 0.08428
Si3 -0.02177 -0.00855 0.05800
Si4 0.00149 -0.00249 0.01019
Si5 0.00376 0.00245 -0.00269
Si6 -0.00213 0.00122 -0.00036
Si7 -0.00480 -0.00059 -0.00592
Si8 0.00141 -0.00049 -0.00299
Si9 -0.00034 0.00263 -0.00511
Si10 -0.00066 -0.00051 -0.00456
Si11 0.00238 0.00052 0.00271
Si12 0.00172 0.00105 0.00231
Sr1 0.00712 0.00741 -0.00489
Sr2 -0.00534 -0.00642 -0.01070
Sr3 0.00351 0.00040 -0.00250
Sr4 -0.00332 0.00042 -0.00073
Cd1 0.00715 0.00417 -0.00512
Cd2 0.00013 0.00116 0.00038
Pb1 -0.00110 -0.00071 -0.00053
Pb2 -0.00518 0.00117 0.00236
Pb3 0.00335 -0.00709 0.00232
Pb4 -0.00074 -0.00069 -0.00311
Pb5 -0.00051 0.01024 0.00309
Pb6 -0.00096 -0.00174 -0.00616

O11 moved by 0.00004 0.00461 -0.01427; energy -130441.198586
O1 0.00071 0.00045 -0.00229
O2 -0.00066 -0.00047 0.00012
O3 0.00054 0.00067 0.00316
O4 -0.01875 0.02991 0.00413
O5 0.00038 0.00004 0.00959
O6 0.00075 0.00017 0.00149
O7 0.00145 0.00057 -0.00701
O8 0.00133 0.00003 -0.00188
O9 -0.00109 -0.00039 -0.00208
O10 -0.00028 0.00260 -0.00308
O11 -0.00423 -0.18497 0.13485
O12 0.00588 -0.00095 0.00116
O13 0.00095 -0.00032 -0.00149
O14 -0.00264 0.00148 0.00195
O15 -0.00509 0.03601 -0.02604
O16 -0.00304 -0.00188 0.00190
O17 0.01725 -0.01932 -0.00972
O18 -0.00017 0.00263 -0.00191
O19 0.00471 0.00471 0.00974
O20 -0.00050 0.00070 0.00109
O21 0.00131 0.00170 -0.00509
O22 -0.00033 0.00020 -0.00174
O23 -0.00188 0.00055 -0.00061
O24 -0.00172 -0.00189 -0.00169
O25 0.00370 -0.00119 0.00145
O26 -0.00174 0.00180 0.00224
O27 -0.00746 -0.00873 0.01173
O28 0.00021 0.00086 0.00188
O29 0.00016 -0.00143 -0.00079
O30 0.00114 0.00007 -0.00457
O31 0.00047 0.00281 0.00400
O32 -0.00035 -0.00253 -0.00121
O33 -0.00095 -0.00037 -0.00126
O34 -0.00141 0.00074 -0.00390
O35 0.00144 0.00094 -0.00270
O36 -0.00065 -0.00086 0.00397
Si1 -0.00681 0.00665 -0.00350
Si2 -0.00503 0.13400 -0.08230
Si3 0.02090 0.00856 -0.06269
Si4 0.00078 0.00190 -0.00646
Si5 0.00318 -0.00018 0.00236
Si6 -0.00147 0.00038 0.00328
Si7 -0.00216 -0.00171 0.00628
Si8 0.00220 -0.00111 0.00007
Si9 0.00051 0.00250 0.00283
Si10 0.00048 -0.00466 0.00688
Si11 0.00172 -0.00132 -0.00254
Si12 0.00026 -0.00139 -0.00484
Sr1 -0.00494 -0.00524 0.00365
Sr2 0.00327 0.00447 0.01154
Sr3 -0.00152 -0.00049 0.00077
Sr4 0.00130 -0.00032 0.00246
Cd1 -0.00622 -0.00358 0.00465
Cd2 -0.00100 -0.00175 0.00007
Pb1 -0.00076 0.00046 0.00132
Pb2 0.00617 -0.00247 -0.00230
Pb3 -0.00265 0.00203 0.00044
Pb4 0.00000 0.00582 0.00033
Pb5 -0.00053 -0.00894 -0.00309
Pb6 0.00287 0.00203 0.00543

O12 moved by 0.01500 0.00000 0.00000; energy -130441.199142
O1 -0.00062 0.00044 -0.00098
O2 0.00029 -0.00042 0.00092
O3 -0.00189 0.00006 -0.00053
O4 0.00670 0.00015 -0.00002
O5 0.00080 0.00119 0.00088
O6 0.00249 0.00072 0.00000
O7 -0.00081 0.00537 0.00134
O8 0.00119 0.00059 -0.00176
O9 -0.00085 -0.00115 0.00094
O10 0.00192 -0.00067 0.00133
O11 0.01328 0.00254 -0.00476
O12 -0.11183 -0.00245 0.01331
O13 0.00082 0.00048 0.00019
O14 -0.00160 0.00546 0.00117
O15 0.00047 0.00112 -0.00257
O16 -0.01319 0.00021 -0.00023
O17 0.00276 0.00130 0.00182
O18 0.00145 0.00371 -0.00265
O19 0.00337 0.00000 -0.00007
O20 -0.00627 -0.00028 0.00000
O21 0.00232 0.00177 0.00110
O22 -0.00037 0.00006 -0.00007
O23 -0.00093 -0.00026 0.00096
O24 -0.00149 -0.00164 -0.00003
O25 0.00159 -0.00133 0.00041
O26 0.00101 -0.00200 -0.00043
O27 0.01359 -0.00503 0.00460
O28 0.00091 0.01811 0.02201
O29 -0.00050 -0.00154 0.00011
O30 0.00109 0.00021 -0.00021
O31 -0.00026 -0.00546 0.00133
O32 0.00019 -0.00278 0.00126
O33 -0.00159 -0.00336 -0.00304
O34 0.00605 -0.00016 -0.00014
O35 -0.00522 -0.00013 0.00012
O36 0.00442 -0.01774 -0.02430
Si1 -0.00354 0.00805 -0.00172
Si2 -0.00323 -0.00732 0.00303
Si3 -0.01567 0.00003 -0.00258
Si4 0.06142 -0.00138 -0.00588
Si5 0.00311 0.00260 -0.00021
Si6 -0.00211 -0.00091 0.00144
Si7 -0.00286 -0.00096 -0.00207
Si8 0.00271 -0.00096 0.00094
Si9 0.00160 0.00258 -0.00104
Si10 -0.00366 -0.00274 0.00128
Si11 0.00401 -0.01280 0.00054
Si12 0.00226 0.01389 -0.00198
Sr1 0.01488 -0.00307 0.00252
Sr2 -0.00163 -0.00240 0.00247
Sr3 0.00053 0.00129 -0.00274
Sr4 0.01866 0.00703 -0.00595
Cd1 -0.00038 -0.00014 -0.00048
Cd2 0.00252 -0.00009 0.00046
Pb1 0.00035 0.00015 0.00038
Pb2 0.00236 -0.00001 0.00017
Pb3 0.00871 -0.00240 0.00132
Pb4 -0.00285 0.00247 -0.00128
Pb5 -0.00494 -0.00006 -0.00023
Pb6 -0.00155 0.00008 -0.00038

O12 moved by -0.01500 0.00000 0.00000; energy -130441.199129
O1 0.00200 0.00057 -0.00077
O2 -0.00166 -0.00058 0.00081
O3 0.00149 0.00321 0.00192
O4 -0.00691 -0.00037 -0.00052
O5 0.00228 -0.00244 -0.00070
O6 -0.00213 -0.00404 -0.00138
O7 0.00077 -0.00099 -0.00388
O8 0.00159 -0.00026 -0.00106
O9 0.00024 -0.00066 0.00044
O10 -0.00130 0.00257 -0.00276
O11 -0.01245 -0.00492 0.00407
O12 0.11244 -0.00124 -0.01141
O13 0.00015 -0.00076 0.00019
O14 -0.00235 -0.00538 0.00013
O15 0.00020 -0.00157 -0.00054
O16 0.01341 0.00020 0.00047
O17 -0.00372 0.00122 0.00163
O18 -0.00161 -0.00012 0.00165
O19 -0.00224 -0.00019 -0.00026
O20 0.00514 0.00040 0.00034
O21 0.00098 0.00149 -0.00006
O22 0.00055 0.00024 -0.00001
O23 -0.00187 -0.00007 0.00184
O24 -0.00180 -0.00156 -0.00101
O25 0.00229 0.00123 -0.00164
O26 -0.00402 0.00323 0.00028
O27 -0.01244 0.00318 -0.00418
O28 -0.00203 -0.01631 -0.02222
O29 0.00066 -0.00197 0.00081
O30 -0.00047 0.00009 -0.00013
O31 -0.00035 0.00590 0.00184
O32 -0.00012 -0.00164 0.00122
O33 0.00059 0.00360 0.00259
O34 -0.00623 -0.00018 0.00011
O35 0.00459 -0.00015 0.00020
O36 -0.00531 0.02013 0.02530
Si1 -0.00051 -0.00714 0.00152
Si2 0.00118 0.00779 -0.00057
Si3 0.01341 0.00049 -0.00125
Si4 -0.05899 0.00030 0.00618
Si5 0.00379 -0.00036 -0.00012
Si6 -0.00148 0.00246 0.00149
Si7 -0.00410 -0.00134 0.00244
Si8 0.00091 -0.00064 -0.00381
Si9 -0.00140 0.00253 -0.00121
Si10 0.00346 -0.00244 0.00111
Si11 0.00014 0.01214 -0.00041
Si12 -0.00031 -0.01414 -0.00056
Sr1 -0.01405 0.00552 -0.00428
Sr2 -0.00051 0.00053 -0.00157
Sr3 0.00155 -0.00139 0.00100
Sr4 -0.01926 -0.00623 0.00668
Cd1 0.00123 0.00073 0.00002
Cd2 -0.00336 -0.00049 0.00000
Pb1 -0.00220 -0.00038 0.00042
Pb2 -0.00130 -0.00140 -0.00017
Pb3 -0.00796 -0.00256 0.00148
Pb4 0.00210 0.00262 -0.00151
Pb5 0.00387 0.00132 0.00019
Pb6 0.00341 0.00022 -0.00038

O12 moved by -0.00263 0.01477 0.00000; energy -130441.199213
O1 0.00084 0.00010 0.00011
O2 0.00111 0.00076 0.00150
O3 -0.00312 0.00472 -0.00192
O4 -0.00121 -0.00156 0.00071
O5 0.00490 0.00228 -0.00373
O6 0.00261 0.00094 0.00146
O7 0.00387 -0.00438 0.00092
O8 0.00085 0.00121 -0.00134
O9 -0.00081 -0.00259 0.00001
O10 0.00130 0.00423 -0.00157
O11 0.00195 -0.00498 -0.00097
O12 0.01976 -0.09810 -0.05994
O13 -0.00005 -0.00017 0.00121
O14 0.00242 0.00619 0.00030
O15 0.00156 -0.00027 -0.00292
O16 0.00271 -0.00191 -0.02589
O17 -0.00101 -0.00082 0.00177
O18 0.00043 0.00272 -0.00120
O19 0.00002 0.00079 -0.00018
O20 -0.00024 0.00443 0.00138
O21 0.00208 0.00228 0.00192
O22 -0.00011 0.00076 -0.00243
O23 -0.00207 -0.00017 0.00275
O24 -0.00256 0.01414 0.00802
O25 0.00098 0.00035 -0.00219
O26 -0.00432 0.00463 0.00172
O27 -0.00573 -0.00322 -0.00187
O28 0.01029 0.00289 0.01875
O29 0.00070 -0.00355 -0.00023
O30 0.00035 0.00002 -0.00091
O31 -0.00440 0.00857 0.00051
O32 0.00142 -0.00223 0.00440
O33 -0.00380 -0.00480 0.00263
O34 -0.00087 -0.00196 -0.00277
O35 0.00019 0.00244 -0.00865
O36 -0.01460 0.00921 0.02782
Si1 0.00233 -0.00141 0.00203
Si2 -0.00525 0.00126 0.00278
Si3 0.00142 0.00821 -0.00080
Si4 -0.01006 0.07028 0.04881
Si5 -0.00320 -0.00334 -0.00421
Si6 -0.00276 -0.00096 0.00113
Si7 -0.00407 0.00057 -0.00289
Si8 0.00206 0.00108 -0.00477
Si9 0.00009 0.00396 0.00490
Si10 -0.00034 -0.00328 0.00278
Si11 -0.00187 -0.01155 -0.00298
Si12 0.00577 -0.01640 -0.00360
Sr1 -0.00321 0.01171 -0.00002
Sr2 -0.00232 0.00212 -0.00029
Sr3 0.00250 0.00282 -0.00066
Sr4 -0.00078 0.00996 0.00163
Cd1 0.00058 -0.00095 -0.00050
Cd2 0.00139 -0.00898 0.00429
Pb1 0.00165 -0.00080 -0.00341
Pb2 0.00060 -0.00839 0.00251
Pb3 0.00036 0.00059 -0.00043
Pb4 -0.00044 0.00269 -0.00479
Pb5 -0.00106 -0.00355 0.00028
Pb6 0.00119 0.00143 -0.00096

O12 moved by 0.00263 -0.01477 0.00000; energy -130441.199243
O1 0.00054 0.00092 -0.00186
O2 -0.00251 -0.00178 0.00022
O3 0.00276 -0.00145 0.00334
O4 0.00098 0.00127 -0.00129
O5 -0.00189 -0.00353 0.00394
O6 -0.00226 -0.00427 -0.00283
O7 -0.00398 0.00886 -0.00345
O8 0.00195 -0.00088 -0.00149
O9 0.00019 0.00079 0.00136
O10 -0.00070 -0.00243 0.00017
O11 -0.00091 0.00274 0.00017
O12 -0.01843 0.09774 0.05945
O13 0.00103 -0.00012 -0.00083
O14 -0.00627 -0.00607 0.00099
O15 -0.00091 -0.00015 -0.00020
O16 -0.00254 0.00235 0.02648
O17 0.00005 0.00331 0.00161
O18 -0.00061 0.00078 0.00027
O19 0.00111 -0.00091 -0.00015
O20 -0.00087 -0.00433 -0.00103
O21 0.00122 0.00098 -0.00088
O22 0.00030 -0.00047 0.00236
O23 -0.00071 -0.00015 0.00005
O24 -0.00071 -0.01759 -0.00918
O25 0.00293 -0.00042 0.00095
O26 0.00130 -0.00340 -0.00186
O27 0.00675 0.00153 0.00223
O28 -0.01122 -0.00143 -0.01907
O29 -0.00053 0.00004 0.00115
O30 0.00027 0.00027 0.00060
O31 0.00368 -0.00805 0.00266
O32 -0.00137 -0.00220 -0.00194
O33 0.00287 0.00513 -0.00305
O34 0.00066 0.00166 0.00281
O35 -0.00079 -0.00272 0.00890
O36 0.01346 -0.00712 -0.02674
Si1 -0.00648 0.00216 -0.00223
Si2 0.00329 -0.00096 -0.00030
Si3 -0.00368 -0.00761 -0.00293
Si4 0.01250 -0.07207 -0.04719
Si5 0.01020 0.00567 0.00393
Si6 -0.00084 0.00258 0.00180
Si7 -0.00287 -0.00288 0.00326
Si8 0.00154 -0.00270 0.00190
Si9 0.00009 0.00118 -0.00719
Si10 0.00017 -0.00187 -0.00046
Si11 0.00597 0.01090 0.00302
Si12 -0.00377 0.01612 0.00096
Sr1 0.00483 -0.00974 -0.00119
Sr2 0.00021 -0.00398 0.00120
Sr3 -0.00045 -0.00291 -0.00107
Sr4 -0.00118 -0.00994 0.00006
Cd1 0.00028 0.00153 0.00005
Cd2 -0.00228 0.00841 -0.00383
Pb1 -0.00355 0.00056 0.00425
Pb2 0.00046 0.00701 -0.00256
Pb3 0.00034 -0.00644 0.00278
Pb4 -0.00029 0.00240 0.00201
Pb5 0.00002 0.00488 -0.00032
Pb6 0.00067 -0.00119 0.00018

O12 moved by -0.00004 -0.00461 0.01427; energy -130441.196273
O1 0.00070 0.00074 0.00187
O2 0.00006 -0.00068 0.00154
O3 -0.00200 0.00117 -0.00503
O4 -0.00045 0.00076 -0.00587
O5 0.00250 -0.00143 -0.00562
O6 0.00300 0.00151 -0.00154
O7 0.00132 0.00459 0.00400
O8 0.00133 -0.00031 -0.00032
O9 0.00029 -0.00160 0.00473
O10 0.00152 -0.00088 0.00194
O11 -0.00231 -0.00097 -0.00310
O12 0.01296 -0.03072 -0.53304
O13 0.00030 0.00005 0.00358
O14 -0.00262 -0.00135 -0.00700
O15 -0.00141 -0.00199 -0.00195
O16 -0.00047 -0.02046 0.04831
O17 -0.00041 0.00198 0.00124
O18 -0.00052 -0.00082 0.00209
O19 0.00043 -0.00109 -0.00133
O20 -0.00015 0.00437 -0.00207
O21 0.00249 0.00267 0.00425
O22 -0.00005 -0.00055 0.00785
O23 -0.00225 -0.00007 0.00473
O24 -0.00223 0.00398 0.00467
O25 0.00377 -0.00174 -0.00125
O26 -0.00536 0.00207 -0.00199
O27 0.00291 -0.00076 -0.00280
O28 0.01218 0.02397 0.01258
O29 -0.00046 -0.00255 0.00447
O30 0.00038 -0.00083 0.00416
O31 0.00069 -0.00123 -0.00629
O32 0.00060 -0.00217 0.00545
O33 -0.00187 0.00299 0.00523
O34 -0.00018 0.00084 0.00433
O35 -0.00031 -0.00848 0.01332
O36 -0.01506 0.02430 0.01258
Si1 -0.00287 0.00339 0.00308
Si2 0.00069 0.00343 0.00385
Si3 -0.00080 -0.00335 0.00267
Si4 -0.00475 0.03375 0.41836
Si5 0.00113 0.00234 -0.00435
Si6 -0.00254 0.00285 -0.00128
Si7 -0.00358 -0.00070 -0.00688
Si8 0.00157 -0.00034 -0.00822
Si9 0.00017 0.00361 -0.01403
Si10 -0.00033 -0.00061 -0.00511
Si11 -0.00193 -0.01669 0.01072
Si12 0.00406 -0.01562 0.01077
Sr1 0.00489 -0.00328 0.01228
Sr2 0.00498 0.00021 -0.00694
Sr3 -0.00521 0.00127 -0.00828
Sr4 -0.00824 -0.00598 0.01548
Cd1 0.00050 0.00094 -0.00351
Cd2 0.00062 0.00283 0.00362
Pb1 0.00010 -0.00133 -0.00408
Pb2 0.00081 0.01248 0.00246
Pb3 0.00075 -0.01568 0.00971
Pb4 -0.00026 0.00146 -0.00553
Pb5 -0.00001 0.00208 0.00359
Pb6 0.00091 -0.00238 -0.00214

O12 moved by 0.00004 0.00461 -0.01427; energy -130441.196464
O1 0.00067 0.00026 -0.00360
O2 -0.00143 -0.00032 0.00020
O3 0.00163 0.00214 0.00638
O4 0.00023 -0.00104 0.00530
O5 0.00053 0.00022 0.00574
O6 -0.00262 -0.00480 0.00015
O7 -0.00140 -0.00024 -0.00653
O8 0.00146 0.00065 -0.00248
O9 -0.00093 -0.00024 -0.00333
O10 -0.00089 0.00273 -0.00333
O11 0.00335 -0.00129 0.00225
O12 -0.01149 0.01940 0.49443
O13 0.00068 -0.00032 -0.00318
O14 -0.00133 0.00141 0.00824
O15 0.00203 0.00154 -0.00120
O16 0.00066 0.02021 -0.04644
O17 -0.00055 0.00051 0.00213
O18 0.00035 0.00435 -0.00303
O19 0.00069 0.00095 0.00098
O20 -0.00096 -0.00423 0.00239
O21 0.00081 0.00058 -0.00319
O22 0.00023 0.00089 -0.00788
O23 -0.00053 -0.00027 -0.00192
O24 -0.00107 -0.00715 -0.00568
O25 0.00016 0.00164 -0.00003
O26 0.00230 -0.00085 0.00181
O27 -0.00199 -0.00096 0.00308
O28 -0.01306 -0.02200 -0.01293
O29 0.00064 -0.00099 -0.00352
O30 0.00025 0.00112 -0.00445
O31 -0.00131 0.00164 0.00940
O32 -0.00054 -0.00225 -0.00294
O33 0.00092 -0.00279 -0.00567
O34 0.00000 -0.00116 -0.00431
O35 -0.00031 0.00837 -0.01321
O36 0.01397 -0.02179 -0.01184
Si1 -0.00124 -0.00262 -0.00318
Si2 -0.00267 -0.00310 -0.00129
Si3 -0.00144 0.00400 -0.00637
Si4 0.00639 -0.02636 -0.37958
Si5 0.00578 -0.00007 0.00398
Si6 -0.00108 -0.00127 0.00418
Si7 -0.00336 -0.00157 0.00721
Si8 0.00203 -0.00124 0.00532
Si9 0.00003 0.00156 0.01175
Si10 0.00013 -0.00454 0.00741
Si11 0.00605 0.01591 -0.01049
Si12 -0.00210 0.01530 -0.01320
Sr1 -0.00352 0.00542 -0.01347
Sr2 -0.00698 -0.00210 0.00778
Sr3 0.00716 -0.00137 0.00648
Sr4 0.00706 0.00639 -0.01407
Cd1 0.00035 -0.00036 0.00304
Cd2 -0.00147 -0.00342 -0.00318
Pb1 -0.00195 0.00106 0.00484
Pb2 0.00026 -0.01364 -0.00238
Pb3 -0.00001 0.01060 -0.00703
Pb4 -0.00048 0.00363 0.00273
Pb5 -0.00105 -0.00079 -0.00359
Pb6 0.00095 0.00264 0.00134

O13 moved by 0.01500 0.00000 0.00000; energy -130441.199186
O1 0.00410 -0.00166 -0.00054
O2 0.02013 0.00075 0.03227
O3 0.00023 0.00079 -0.00077
O4 -0.00041 -0.00083 -0.00122
O5 0.00249 0.00032 -0.00027
O6 -0.00581 -0.00100 -0.00287
O7 0.00090 0.00263 -0.00084
O8 0.00446 -0.00329 -0.03509
O9 0.00261 0.00260 0.00057
O10 0.00268 -0.00080 -0.00072
O11 0.00093 -0.00174 -0.00107
O12 0.00082 -0.00174 -0.00206
O13 -0.10568 -0.00908 -0.03423
O14 -0.00372 0.00025 -0.00158
O15 0.00056 0.00020 -0.00183
O16 0.00060 0.00138 0.00122
O17 -0.00158 -0.00235 -0.00093
O18 -0.00946 -0.00364 0.00643
O19 -0.00046 -0.00014 -0.00054
O20 0.00107 -0.00056 0.00061
O21 0.00103 0.00570 0.00470
O22 0.01189 0.01146 -0.00166
O23 -0.00378 -0.00232 0.00186
O24 0.01098 0.00187 -0.00645
O25 0.00147 0.00123 0.00019
O26 0.01020 0.00654 -0.01329
O27 -0.00055 -0.00190 -0.00052
O28 -0.00031 0.00005 0.00138
O29 -0.00113 -0.00018 0.00007
O30 0.00063 -0.00357 -0.00063
O31 0.00196 -0.00041 -0.00202
O32 0.01749 0.00089 0.00265
O33 -0.00098 -0.00082 -0.00156
O34 -0.00007 -0.00184 0.00048
O35 -0.00008 0.00182 -0.00211
O36 0.00140 -0.00048 0.00035
Si1 -0.00070 0.00148 0.00045
Si2 -0.00057 0.00044 0.00155
Si3 -0.00044 0.00178 0.00098
Si4 -0.00079 -0.00002 0.00139
Si5 -0.01937 0.00397 0.00077
Si6 0.06503 -0.00829 0.03981
Si7 -0.00893 -0.00369 -0.00081
Si8 0.00227 0.00136 -0.00101
Si9 0.00003 -0.00695 0.00441
Si10 -0.00191 0.00237 -0.00120
Si11 0.00396 0.00310 0.00088
Si12 -0.00611 0.00435 0.00099
Sr1 -0.00038 0.00130 0.00039
Sr2 -0.00593 -0.00028 -0.00110
Sr3 0.00969 0.00210 0.00008
Sr4 0.00071 0.00065 0.00130
Cd1 0.00254 0.00002 -0.00065
Cd2 -0.00365 -0.00348 0.00548
Pb1 -0.01838 -0.00265 0.00418
Pb2 -0.00152 -0.00386 -0.00005
Pb3 -0.00210 -0.00175 0.00328
Pb4 0.01393 0.00567 -0.00246
Pb5 0.00207 0.00040 0.00208
Pb6 0.00593 0.00189 -0.00068

O13 moved by -0.01500 0.00000 0.00000; energy -130441.199165
O1 -0.00275 0.00275 -0.00118
O2 -0.02151 -0.00163 -0.03001
O3 -0.00059 0.00250 0.00214
O4 0.00019 0.00056 0.00062
O5 0.00055 -0.00155 0.00043
O6 0.00614 -0.00226 0.00145
O7 -0.00099 0.00180 -0.00165
O8 -0.00135 0.00368 0.03240
O9 -0.00325 -0.00445 0.00084
O10 -0.00214 0.00258 -0.00066
O11 0.00005 -0.00054 0.00028
O12 0.00015 -0.00075 -0.00134
O13 0.10793 0.00727 0.03686
O14 -0.00020 -0.00016 0.00279
O15 0.00007 -0.00065 -0.00129
O16 -0.00036 -0.00111 -0.00062
O17 0.00060 0.00482 0.00432
O18 0.00907 0.00743 -0.00764
O19 0.00157 -0.00001 0.00020
O20 -0.00218 0.00071 -0.00029
O21 0.00224 -0.00244 -0.00361
O22 -0.01192 -0.01141 0.00165
O23 0.00103 0.00201 0.00096
O24 -0.01435 -0.00519 0.00554
O25 0.00244 -0.00129 -0.00142
O26 -0.01318 -0.00525 0.01304
O27 0.00154 0.00016 0.00085
O28 -0.00067 0.00168 -0.00172
O29 0.00134 -0.00332 0.00088
O30 -0.00006 0.00386 0.00037
O31 -0.00260 0.00085 0.00512
O32 -0.01748 -0.00535 -0.00015
O33 0.00003 0.00113 0.00118
O34 -0.00015 0.00158 -0.00044
O35 -0.00051 -0.00210 0.00243
O36 -0.00238 0.00276 0.00043
Si1 -0.00340 -0.00066 -0.00062
Si2 -0.00142 -0.00006 0.00096
Si3 -0.00181 -0.00120 -0.00471
Si4 0.00302 -0.00055 0.00235
Si5 0.02646 -0.00163 -0.00124
Si6 -0.06970 0.01029 -0.03871
Si7 0.00204 0.00138 0.00112
Si8 0.00129 -0.00305 -0.00191
Si9 0.00009 0.01215 -0.00679
Si10 0.00195 -0.00761 0.00341
Si11 0.00014 -0.00389 -0.00069
Si12 0.00810 -0.00472 -0.00346
Sr1 0.00246 0.00057 -0.00124
Sr2 0.00388 -0.00155 0.00199
Sr3 -0.00764 -0.00219 -0.00192
Sr4 -0.00276 -0.00060 0.00052
Cd1 -0.00168 0.00054 0.00016
Cd2 0.00272 0.00288 -0.00497
Pb1 0.01565 0.00278 -0.00343
Pb2 0.00256 0.00253 0.00007
Pb3 0.00284 -0.00336 -0.00049
Pb4 -0.01396 -0.00002 -0.00098
Pb5 -0.00310 0.00090 -0.00205
Pb6 -0.00407 -0.00158 -0.00012

O13 moved by -0.00263 0.01477 0.00000; energy -130441.199202
O1 0.00052 0.00345 -0.00045
O2 0.00094 -0.01170 0.00122
O3 0.00044 0.00247 0.00233
O4 -0.00052 -0.00104 -0.00056
O5 0.00114 -0.00029 0.00070
O6 -0.00072 -0.00086 -0.00243
O7 0.00078 0.00342 -0.00098
O8 -0.00388 -0.01326 0.01301
O9 0.00032 0.00216 0.00063
O10 -0.00461 -0.00264 -0.00144
O11 0.00027 -0.00070 0.00001
O12 0.00103 -0.00108 -0.00143
O13 0.01155 -0.10255 0.06760
O14 -0.00164 -0.00145 0.00005
O15 -0.00013 0.00058 -0.00082
O16 0.00274 0.00054 0.00254
O17 -0.00370 -0.00370 0.00333
O18 -0.01095 0.02603 -0.03504
O19 0.00001 0.00036 0.00077
O20 0.00035 -0.00029 -0.00041
O21 0.00170 0.00378 0.00117
O22 0.00976 -0.00129 -0.00130
O23 -0.00249 0.00328 0.00175
O24 -0.00608 -0.00362 0.00317
O25 0.00097 0.00498 0.00338
O26 0.00403 0.00547 -0.00870
O27 0.00014 -0.00063 0.00080
O28 -0.00028 -0.00175 0.00036
O29 0.00138 0.00305 -0.00047
O30 -0.00510 0.00740 0.00077
O31 0.00037 -0.00095 -0.00019
O32 -0.00632 -0.00894 0.00466
O33 -0.00137 0.00251 0.00018
O34 -0.00258 0.00955 -0.00218
O35 0.00113 -0.00035 -0.00169
O36 0.00044 -0.00090 0.00018
Si1 -0.00194 -0.00039 -0.00367
Si2 -0.00076 -0.00050 0.00045
Si3 -0.00053 0.00032 -0.00285
Si4 -0.00006 0.00262 0.00061
Si5 0.00995 0.00734 0.00001
Si6 -0.01979 0.07222 -0.05339
Si7 -0.00393 -0.00509 -0.00082
Si8 0.00238 -0.00759 -0.00179
Si9 -0.00387 -0.00127 0.00079
Si10 0.01700 -0.01549 0.00286
Si11 0.00286 0.00189 0.00202
Si12 -0.00220 0.00299 0.00043
Sr1 0.00149 0.00059 0.00046
Sr2 0.00049 0.00083 -0.00085
Sr3 0.00281 0.01755 0.00582
Sr4 -0.00291 -0.00277 0.00392
Cd1 0.00127 -0.00476 -0.00014
Cd2 -0.00034 0.00158 -0.00062
Pb1 0.00320 0.01456 -0.00153
Pb2 -0.00103 -0.00444 -0.00063
Pb3 0.00061 -0.00372 -0.00008
Pb4 0.00399 0.01090 -0.00146
Pb5 0.00116 0.00115 0.00325
Pb6 0.00050 -0.00953 -0.00334

O13 moved by 0.00263 -0.01477 0.00000; energy -130441.199207
O1 0.00084 -0.00245 -0.00129
O2 -0.00260 0.01073 0.00027
O3 -0.00082 0.00080 -0.00099
O4 0.00031 0.00080 -0.00003
O5 0.00190 -0.00095 -0.00055
O6 0.00115 -0.00244 0.00104
O7 -0.00083 0.00100 -0.00152
O8 0.00686 0.01344 -0.01617
O9 -0.00093 -0.00396 0.00078
O10 0.00524 0.00454 0.00006
O11 0.00072 -0.00159 -0.00080
O12 -0.00007 -0.00142 -0.00199
O13 -0.00985 0.10272 -0.06491
O14 -0.00228 0.00157 0.00118
O15 0.00078 -0.00103 -0.00231
O16 -0.00257 -0.00028 -0.00198
O17 0.00277 0.00620 0.00004
O18 0.01086 -0.02284 0.03482
O19 0.00112 -0.00052 -0.00112
O20 -0.00148 0.00044 0.00074
O21 0.00164 -0.00053 -0.00013
O22 -0.00959 0.00166 0.00127
O23 -0.00034 -0.00359 0.00109
O24 0.00275 0.00035 -0.00419
O25 0.00295 -0.00514 -0.00468
O26 -0.00714 -0.00423 0.00857
O27 0.00085 -0.00112 -0.00048
O28 -0.00071 0.00352 -0.00071
O29 -0.00123 -0.00657 0.00144
O30 0.00578 -0.00719 -0.00105
O31 -0.00101 0.00141 0.00330
O32 0.00632 0.00452 -0.00211
O33 0.00038 -0.00223 -0.00056
O34 0.00240 -0.00983 0.00223
O35 -0.00175 0.00010 0.00199
O36 -0.00143 0.00321 0.00060
Si1 -0.00216 0.00123 0.00357
Si2 -0.00124 0.00090 0.00207
Si3 -0.00173 0.00025 -0.00086
Si4 0.00232 -0.00323 0.00314
Si5 -0.00282 -0.00517 -0.00043
Si6 0.01593 -0.06937 0.05535
Si7 -0.00303 0.00280 0.00113
Si8 0.00126 0.00601 -0.00115
Si9 0.00410 0.00636 -0.00311
Si10 -0.01724 0.01032 -0.00064
Si11 0.00124 -0.00273 -0.00183
Si12 0.00422 -0.00340 -0.00293
Sr1 0.00057 0.00126 -0.00132
Sr2 -0.00258 -0.00270 0.00170
Sr3 -0.00109 -0.01885 -0.00877
Sr4 0.00091 0.00284 -0.00214
Cd1 -0.00044 0.00536 -0.00031
Cd2 -0.00057 -0.00222 0.00115
Pb1 -0.00535 -0.01466 0.00224
Pb2 0.00211 0.00317 0.00066
Pb3 0.00013 -0.00133 0.00290
Pb4 -0.00466 -0.00582 -0.00150
Pb5 -0.00223 0.00013 -0.00325
Pb6 0.00136 0.00975 0.00249

O13 moved by -0.00004 -0.00461 0.01427; energy -130441.196042
O1 -0.00035 -0.00119 -0.00242
O2 0.03050 0.00268 0.02002
O3 -0.00074 0.00323 0.00456
O4 0.00042 -0.00090 0.00313
O5 0.00172 -0.00085 0.00215
O6 0.00166 -0.00336 0.00416
O7 0.00068 0.00247 -0.00310
O8 -0.03043 0.01023 0.04466
O9 -0.00127 -0.00289 -0.00100
O10 0.00672 -0.00044 -0.00291
O11 -0.00024 0.00000 0.00160
O12 0.00028 -0.00030 0.00193
O13 -0.03407 0.09370 -0.52872
O14 -0.00061 -0.00151 0.00752
O15 0.00037 -0.00050 -0.00100
O16 0.00147 0.00031 0.00119
O17 -0.00206 0.00525 0.00749
O18 0.01500 -0.03328 0.02470
O19 0.00080 0.00066 0.00183
O20 -0.00174 -0.00015 0.00137
O21 0.00390 -0.00431 -0.00654
O22 -0.00258 0.00025 -0.00478
O23 -0.00097 -0.00117 -0.00126
O24 0.00228 0.00086 -0.00547
O25 0.00102 0.00242 0.00241
O26 -0.01207 -0.00746 0.01876
O27 0.00133 0.00028 0.00261
O28 0.00175 0.00087 0.00525
O29 -0.00034 -0.00363 -0.00222
O30 0.00169 -0.00195 -0.00781
O31 -0.00254 0.00102 0.00746
O32 0.00014 0.00322 -0.01109
O33 -0.00149 -0.00042 -0.00155
O34 0.00289 -0.00527 0.00041
O35 -0.00239 -0.00262 -0.00039
O36 -0.00132 0.00240 0.00169
Si1 -0.00264 -0.00144 -0.00441
Si2 -0.00141 -0.00128 -0.00075
Si3 -0.00113 -0.00066 -0.00982
Si4 -0.00075 -0.00298 -0.00237
Si5 -0.01771 0.00510 0.01302
Si6 0.04021 -0.07963 0.39835
Si7 -0.00129 0.00180 0.00493
Si8 0.00276 0.00174 0.00111
Si9 0.00307 0.00567 0.00311
Si10 -0.01811 0.01229 0.01311
Si11 0.00081 0.00198 -0.00835
Si12 0.00723 -0.00400 -0.00642
Sr1 0.00051 0.00153 -0.00367
Sr2 0.00021 -0.00302 0.00349
Sr3 0.00302 0.00408 0.01187
Sr4 0.00099 0.00401 -0.00483
Cd1 -0.00036 0.00321 0.00146
Cd2 0.00734 0.00425 -0.00855
Pb1 0.00321 -0.00718 0.01873
Pb2 0.00140 0.00194 -0.00177
Pb3 0.00064 -0.00439 -0.00084
Pb4 -0.00295 0.00141 0.00213
Pb5 -0.00424 0.00233 -0.00928
Pb6 -0.00023 -0.00442 0.00509

O13 moved by 0.00004 0.00461 -0.01427; energy -130441.196236
O1 0.00176 0.00217 0.00069
O2 -0.03153 -0.00353 -0.01810
O3 0.00035 0.00007 -0.00317
O4 -0.00062 0.00063 -0.00372
O5 0.00134 -0.00037 -0.00198
O6 -0.00120 0.00008 -0.00553
O7 -0.00075 0.00195 0.00059
O8 0.03263 -0.00956 -0.04655
O9 0.00066 0.00110 0.00239
O10 -0.00606 0.00227 0.00149
O11 0.00123 -0.00229 -0.00240
O12 0.00066 -0.00222 -0.00534
O13 0.02834 -0.08775 0.48867
O14 -0.00330 0.00161 -0.00627
O15 0.00028 0.00006 -0.00211
O16 -0.00125 -0.00006 -0.00057
O17 0.00116 -0.00278 -0.00414
O18 -0.01491 0.03607 -0.02510
O19 0.00032 -0.00080 -0.00216
O20 0.00061 0.00030 -0.00103
O21 -0.00062 0.00759 0.00762
O22 0.00290 0.00016 0.00469
O23 -0.00184 0.00083 0.00408
O24 -0.00554 -0.00409 0.00432
O25 0.00289 -0.00248 -0.00363
O26 0.00899 0.00873 -0.01897
O27 -0.00035 -0.00203 -0.00227
O28 -0.00278 0.00084 -0.00566
O29 0.00050 0.00012 0.00314
O30 -0.00108 0.00229 0.00747
O31 0.00190 -0.00058 -0.00435
O32 0.00001 -0.00766 0.01360
O33 0.00052 0.00070 0.00112
O34 -0.00304 0.00488 -0.00037
O35 0.00176 0.00233 0.00065
O36 0.00033 -0.00012 -0.00090
Si1 -0.00146 0.00226 0.00422
Si2 -0.00059 0.00167 0.00324
Si3 -0.00112 0.00125 0.00610
Si4 0.00304 0.00245 0.00610
Si5 0.02460 -0.00282 -0.01325
Si6 -0.03787 0.07477 -0.35621
Si7 -0.00568 -0.00411 -0.00459
Si8 0.00085 -0.00331 -0.00400
Si9 -0.00285 -0.00061 -0.00530
Si10 0.01778 -0.01736 -0.01066
Si11 0.00331 -0.00285 0.00854
Si12 -0.00521 0.00360 0.00391
Sr1 0.00155 0.00034 0.00282
Sr2 -0.00228 0.00114 -0.00268
Sr3 -0.00103 -0.00435 -0.01369
Sr4 -0.00298 -0.00389 0.00661
Cd1 0.00123 -0.00266 -0.00195
Cd2 -0.00815 -0.00481 0.00902
Pb1 -0.00526 0.00692 -0.01784
Pb2 -0.00035 -0.00326 0.00177
Pb3 0.00010 -0.00070 0.00367
Pb4 0.00287 0.00416 -0.00543
Pb5 0.00316 -0.00103 0.00925
Pb6 0.00210 0.00473 -0.00585

O14 moved by 0.01500 0.00000 0.00000; energy -130441.199037
O1 0.00088 0.00062 -0.00102
O2 -0.00111 -0.00015 -0.00018
O3 0.00001 -0.00512 -0.00184
O4 0.00745 -0.00814 0.00096
O5 0.00529 0.00716 0.00113
O6 -0.00009 0.00593 0.02896
O7 0.00069 0.00245 -0.00043
O8 -0.00422 -0.00178 0.00373
O9 0.00074 0.00013 0.00193
O10 0.00139 0.00099 -0.00076
O11 0.00122 -0.00189 0.00010
O12 0.00088 0.00324 -0.00092
O13 -0.00127 -0.00013 0.00161
O14 -0.12333 0.01872 0.02809
O15 0.00110 0.00055 -0.00049
O16 0.00055 0.00116 -0.00031
O17 -0.00084 0.00020 0.00327
O18 -0.00038 0.00239 -0.00201
O19 -0.00174 0.00137 0.00012
O20 0.02085 -0.00285 -0.03004
O21 0.00260 0.00237 0.00195
O22 0.00018 -0.00010 0.00091
O23 -0.00266 -0.00024 0.00166
O24 -0.00023 -0.00173 0.00021
O25 0.00038 -0.00010 -0.00153
O26 0.01229 -0.00371 0.00602
O27 -0.00190 -0.00328 0.00041
O28 -0.01149 0.00596 -0.00713
O29 -0.00090 -0.00085 0.00120
O30 0.00031 0.00031 -0.00026
O31 0.02620 0.00145 -0.00238
O32 0.00187 -0.00288 0.00281
O33 -0.00096 -0.00094 -0.00153
O34 0.00041 -0.00084 -0.00060
O35 0.00000 0.00404 0.00639
O36 0.00168 0.00393 -0.00050
Si1 0.00441 0.00290 0.00138
Si2 0.00093 -0.00196 -0.00028
Si3 -0.00024 0.00680 -0.00653
Si4 -0.00053 -0.00592 0.00437
Si5 0.00088 0.00059 -0.00078
Si6 0.00258 -0.00216 0.00138
Si7 -0.00486 -0.00252 -0.00078
Si8 0.00269 -0.00161 -0.00060
Si9 0.00052 0.00206 -0.00531
Si10 -0.00105 -0.00229 0.00186
Si11 0.07008 0.00221 -0.03655
Si12 -0.02119 -0.00403 0.00303
Sr1 -0.00400 -0.00125 -0.00069
Sr2 -0.00246 -0.00139 0.00019
Sr3 0.00253 -0.00049 -0.00053
Sr4 0.00792 -0.00487 -0.00153
Cd1 0.00175 -0.00272 -0.00208
Cd2 0.02660 -0.01746 0.01693
Pb1 -0.00142 0.00025 -0.00028
Pb2 -0.00476 0.00081 -0.00049
Pb3 -0.00203 -0.00282 0.00129
Pb4 -0.00271 0.00565 -0.00552
Pb5 -0.01276 0.00087 -0.00737
Pb6 0.00125 0.00109 -0.00064

O14 moved by -0.01500 0.00000 0.00000; energy -130441.199097
O1 0.00050 0.00039 -0.00071
O2 -0.00028 -0.00085 0.00189
O3 -0.00037 0.00845 0.00324
O4 -0.00756 0.00769 -0.00153
O5 -0.00221 -0.00824 -0.00095
O6 0.00017 -0.00913 -0.03028
O7 -0.00076 0.00197 -0.00208
O8 0.00700 0.00212 -0.00655
O9 -0.00136 -0.00195 -0.00053
O10 -0.00078 0.00083 -0.00065
O11 -0.00024 -0.00041 -0.00087
O12 0.00013 -0.00573 -0.00245
O13 0.00224 -0.00016 -0.00121
O14 0.11913 -0.02094 -0.02326
O15 -0.00048 -0.00099 -0.00260
O16 -0.00029 -0.00081 0.00090
O17 -0.00014 0.00230 0.00016
O18 0.00020 0.00112 0.00106
O19 0.00282 -0.00152 -0.00045
O20 -0.02203 0.00317 0.03092
O21 0.00070 0.00089 -0.00090
O22 0.00000 0.00040 -0.00096
O23 -0.00013 -0.00009 0.00116
O24 -0.00302 -0.00154 -0.00126
O25 0.00355 0.00001 0.00029
O26 -0.01525 0.00489 -0.00597
O27 0.00286 0.00153 -0.00007
O28 0.01071 -0.00391 0.00648
O29 0.00107 -0.00267 -0.00026
O30 0.00031 -0.00002 -0.00004
O31 -0.02700 -0.00108 0.00555
O32 -0.00182 -0.00154 -0.00033
O33 0.00000 0.00125 0.00114
O34 -0.00061 0.00053 0.00064
O35 -0.00060 -0.00436 -0.00612
O36 -0.00258 -0.00169 0.00131
Si1 -0.00852 -0.00206 -0.00154
Si2 -0.00285 0.00232 0.00275
Si3 -0.00195 -0.00615 0.00272
Si4 0.00254 0.00522 -0.00073
Si5 0.00605 0.00169 0.00049
Si6 -0.00614 0.00376 0.00153
Si7 -0.00209 0.00022 0.00112
Si8 0.00091 0.00001 -0.00232
Si9 -0.00033 0.00307 0.00300
Si10 0.00088 -0.00285 0.00045
Si11 -0.06488 -0.00279 0.03465
Si12 0.02307 0.00368 -0.00568
Sr1 0.00604 0.00316 -0.00013
Sr2 0.00039 -0.00048 0.00067
Sr3 -0.00050 0.00037 -0.00123
Sr4 -0.00999 0.00493 0.00326
Cd1 -0.00089 0.00333 0.00162
Cd2 -0.02903 0.01836 -0.01821
Pb1 -0.00046 -0.00049 0.00108
Pb2 0.00577 -0.00217 0.00047
Pb3 0.00274 -0.00231 0.00155
Pb4 0.00204 -0.00057 0.00272
Pb5 0.01268 0.00069 0.00722
Pb6 0.00062 -0.00084 -0.00014

O14 moved by -0.00263 0.01477 0.00000; energy -130441.199065
O1 0.00140 0.00094 0.00013
O2 -0.00020 -0.00106 0.00046
O3 -0.00344 0.01084 0.00329
O4 -0.00993 0.00129 -0.00189
O5 0.00191 0.00029 -0.00019
O6 0.00885 -0.01448 0.01047
O7 -0.00035 0.00302 -0.00136
O8 0.00543 0.00305 -0.01071
O9 -0.00014 -0.00052 0.00091
O10 -0.00023 -0.00064 -0.00079
O11 0.00025 0.00259 -0.00079
O12 0.00572 0.00502 -0.00094
O13 0.00100 -0.00161 -0.00215
O14 0.03924 -0.11666 0.03323
O15 0.00075 0.00080 -0.00100
O16 0.00213 0.00612 -0.00117
O17 -0.00167 0.00160 -0.00026
O18 -0.00011 -0.00141 0.00089
O19 0.00362 0.00495 0.00151
O20 -0.01214 -0.00969 0.01362
O21 0.00162 0.00193 0.00087
O22 0.00029 -0.00086 -0.00037
O23 -0.00192 0.00025 0.00267
O24 -0.00186 -0.00058 -0.00054
O25 0.00218 0.00195 0.00119
O26 -0.00230 0.00018 0.00197
O27 0.00025 0.00488 -0.00071
O28 0.01251 0.02073 -0.03285
O29 0.00050 -0.00168 0.00100
O30 -0.00006 0.00015 0.00024
O31 -0.00575 -0.00648 0.00488
O32 0.00049 -0.00344 0.00165
O33 0.00082 0.00557 0.00424
O34 -0.00257 0.00075 0.00232
O35 0.00224 -0.00428 0.00110
O36 0.00343 -0.00378 0.00033
Si1 -0.00356 -0.00978 -0.00307
Si2 -0.00458 -0.00356 0.00026
Si3 0.00135 -0.00601 0.00123
Si4 -0.01384 -0.00937 0.00197
Si5 0.00392 0.00256 0.00010
Si6 -0.00623 0.00565 0.00402
Si7 -0.00378 -0.00177 -0.00029
Si8 0.00138 -0.00119 -0.00496
Si9 -0.00052 0.00283 -0.00198
Si10 0.00116 -0.00046 -0.00013
Si11 -0.00836 0.06096 -0.02073
Si12 0.00409 0.00831 -0.00221
Sr1 0.00074 0.00301 -0.00107
Sr2 -0.00135 -0.00100 0.00113
Sr3 0.00251 -0.00241 0.00143
Sr4 -0.00687 0.02177 0.00917
Cd1 0.00016 -0.00034 -0.00171
Cd2 -0.02314 0.01998 -0.01427
Pb1 0.00003 0.00015 0.00278
Pb2 0.00268 -0.00436 -0.00185
Pb3 0.00113 -0.00838 0.00253
Pb4 -0.00037 0.00503 -0.00203
Pb5 -0.00034 0.01170 -0.00074
Pb6 0.00181 -0.00301 -0.00081

O14 moved by 0.00263 -0.01477 0.00000; energy -130441.199048
O1 -0.00003 0.00006 -0.00188
O2 -0.00116 0.00005 0.00128
O3 0.00299 -0.00745 -0.00187
O4 0.00987 -0.00157 0.00133
O5 0.00113 -0.00158 0.00037
O6 -0.00859 0.01102 -0.01222
O7 0.00028 0.00141 -0.00115
O8 -0.00262 -0.00268 0.00780
O9 -0.00048 -0.00131 0.00047
O10 0.00086 0.00248 -0.00061
O11 0.00076 -0.00488 0.00002
O12 -0.00482 -0.00756 -0.00241
O13 -0.00001 0.00134 0.00252
O14 -0.04239 0.11791 -0.02658
O15 -0.00010 -0.00126 -0.00210
O16 -0.00191 -0.00587 0.00177
O17 0.00072 0.00091 0.00369
O18 -0.00005 0.00496 -0.00186
O19 -0.00243 -0.00502 -0.00181
O20 0.01111 0.00972 -0.01335
O21 0.00167 0.00132 0.00016
O22 -0.00011 0.00117 0.00032
O23 -0.00086 -0.00059 0.00010
O24 -0.00142 -0.00271 -0.00050
O25 0.00173 -0.00206 -0.00240
O26 -0.00074 0.00107 -0.00214
O27 0.00075 -0.00663 0.00107
O28 -0.01367 -0.01915 0.03307
O29 -0.00033 -0.00184 -0.00007
O30 0.00069 0.00014 -0.00056
O31 0.00509 0.00692 -0.00172
O32 -0.00045 -0.00097 0.00082
O33 -0.00182 -0.00538 -0.00472
O34 0.00243 -0.00106 -0.00232
O35 -0.00290 0.00401 -0.00082
O36 -0.00441 0.00612 0.00046
Si1 -0.00054 0.01056 0.00285
Si2 0.00252 0.00396 0.00221
Si3 -0.00363 0.00661 -0.00503
Si4 0.01608 0.00872 0.00170
Si5 0.00302 -0.00027 -0.00042
Si6 0.00261 -0.00407 -0.00109
Si7 -0.00316 -0.00051 0.00065
Si8 0.00222 -0.00040 0.00212
Si9 0.00073 0.00231 -0.00029
Si10 -0.00138 -0.00472 0.00247
Si11 0.01278 -0.06115 0.01799
Si12 -0.00224 -0.00880 -0.00033
Sr1 0.00132 -0.00117 0.00019
Sr2 -0.00072 -0.00087 -0.00027
Sr3 -0.00050 0.00232 -0.00320
Sr4 0.00526 -0.02331 -0.00875
Cd1 0.00069 0.00100 0.00127
Cd2 0.02098 -0.02014 0.01359
Pb1 -0.00187 -0.00041 -0.00197
Pb2 -0.00160 0.00312 0.00184
Pb3 -0.00035 0.00332 0.00028
Pb4 -0.00032 -0.00001 -0.00070
Pb5 -0.00069 -0.01043 0.00065
Pb6 0.00003 0.00328 0.00005

O14 moved by -0.00004 -0.00461 0.01427; energy -130441.196020
O1 0.00116 0.00115 0.00030
O2 -0.00292 -0.00100 0.00176
O3 0.00113 -0.00443 -0.00501
O4 0.00232 0.00022 -0.00412
O5 0.00122 -0.00232 -0.00184
O6 0.02527 0.01432 0.04089
O7 0.00020 0.00271 -0.00014
O8 -0.00323 -0.00825 0.01496
O9 0.00132 0.00083 0.00361
O10 -0.00026 0.00058 0.00040
O11 0.00047 -0.00220 -0.00161
O12 -0.00069 -0.00369 -0.00970
O13 -0.00164 -0.00060 0.00743
O14 0.02080 0.06943 -0.53916
O15 0.00066 0.00066 -0.00288
O16 -0.00279 -0.00631 0.00058
O17 0.00090 -0.00014 0.00117
O18 -0.00372 0.00273 0.00471
O19 -0.00055 -0.00171 -0.00264
O20 -0.02912 0.00489 0.01517
O21 0.00270 0.00308 0.00373
O22 0.00025 -0.00087 0.00357
O23 -0.00271 0.00027 0.00487
O24 -0.00108 -0.00284 0.00119
O25 0.00111 0.00091 -0.00293
O26 -0.00823 0.00235 -0.00742
O27 0.00023 -0.00269 -0.00228
O28 -0.01625 -0.03654 0.03043
O29 -0.00106 -0.00047 0.00324
O30 -0.00002 0.00092 0.00313
O31 0.00542 0.00533 -0.01013
O32 0.00293 -0.00395 0.00604
O33 -0.00011 0.00254 0.00282
O34 -0.00141 0.00026 0.00089
O35 0.00430 0.00657 0.01085
O36 -0.00671 0.00041 -0.00236
Si1 0.00002 0.00296 0.00540
Si2 -0.00034 0.00161 0.00437
Si3 -0.00277 0.00243 0.00175
Si4 0.01950 0.01570 0.01420
Si5 0.00408 0.00154 -0.00431
Si6 0.00570 0.00164 -0.00776
Si7 -0.00508 -0.00364 -0.00197
Si8 0.00277 -0.00268 -0.00467
Si9 -0.00007 0.00237 -0.01111
Si10 0.00342 -0.00501 -0.00280
Si11 -0.04257 -0.04756 0.39795
Si12 0.02076 0.00211 0.01393
Sr1 -0.00072 -0.00155 0.00206
Sr2 -0.00081 -0.00003 -0.00220
Sr3 -0.00085 0.00341 -0.00651
Sr4 -0.00234 0.00230 0.01128
Cd1 0.00048 -0.00642 -0.00496
Cd2 0.01897 -0.01622 0.02204
Pb1 -0.00374 0.00129 -0.00648
Pb2 0.00149 -0.00160 0.00280
Pb3 -0.00136 -0.00042 0.00276
Pb4 -0.00721 0.00754 -0.00990
Pb5 -0.00124 -0.00341 0.01759
Pb6 0.00204 0.00151 -0.00296

O14 moved by 0.00004 0.00461 -0.01427; energy -130441.196187
O1 0.00022 -0.00014 -0.00202
O2 0.00158 0.00000 -0.00001
O3 -0.00151 0.00771 0.00639
O4 -0.00260 -0.00040 0.00348
O5 0.00180 0.00100 0.00197
O6 -0.02447 -0.01714 -0.04152
O7 -0.00025 0.00172 -0.00234
O8 0.00604 0.00871 -0.01793
O9 -0.00195 -0.00266 -0.00222
O10 0.00090 0.00125 -0.00177
O11 0.00052 -0.00008 0.00080
O12 0.00165 0.00124 0.00624
O13 0.00264 0.00032 -0.00705
O14 -0.01666 -0.06829 0.50198
O15 0.00000 -0.00110 -0.00028
O16 0.00296 0.00649 0.00000
O17 -0.00184 0.00263 0.00219
O18 0.00359 0.00076 -0.00573
O19 0.00167 0.00154 0.00230
O20 0.02767 -0.00456 -0.01471
O21 0.00062 0.00018 -0.00265
O22 -0.00007 0.00116 -0.00360
O23 -0.00009 -0.00059 -0.00204
O24 -0.00219 -0.00044 -0.00218
O25 0.00280 -0.00101 0.00165
O26 0.00515 -0.00108 0.00716
O27 0.00077 0.00095 0.00260
O28 0.01492 0.03733 -0.02996
O29 0.00124 -0.00306 -0.00229
O30 0.00065 -0.00064 -0.00343
O31 -0.00605 -0.00485 0.01320
O32 -0.00287 -0.00048 -0.00352
O33 -0.00087 -0.00223 -0.00318
O34 0.00122 -0.00057 -0.00082
O35 -0.00498 -0.00695 -0.01059
O36 0.00566 0.00191 0.00311
Si1 -0.00413 -0.00211 -0.00551
Si2 -0.00168 -0.00121 -0.00181
Si3 0.00049 -0.00190 -0.00539
Si4 -0.01705 -0.01617 -0.01026
Si5 0.00284 0.00076 0.00395
Si6 -0.00934 -0.00007 0.01072
Si7 -0.00188 0.00135 0.00229
Si8 0.00084 0.00109 0.00173
Si9 0.00027 0.00279 0.00880
Si10 -0.00367 -0.00010 0.00508
Si11 0.04089 0.04473 -0.35989
Si12 -0.01868 -0.00253 -0.01626
Sr1 0.00279 0.00338 -0.00296
Sr2 -0.00125 -0.00183 0.00307
Sr3 0.00284 -0.00345 0.00471
Sr4 0.00034 -0.00230 -0.00947
Cd1 0.00038 0.00696 0.00448
Cd2 -0.02194 0.01688 -0.02278
Pb1 0.00191 -0.00155 0.00726
Pb2 -0.00041 0.00032 -0.00275
Pb3 0.00210 -0.00466 0.00002
Pb4 0.00640 -0.00244 0.00708
Pb5 0.00023 0.00474 -0.01747
Pb6 -0.00018 -0.00128 0.00215

O15 moved by 0.01500 0.00000 0.00000; energy -130441.199134
O1 0.00022 0.00013 -0.00028
O2 -0.00155 -0.00080 0.00065
O3 0.01037 0.00471 -0.00203
O4 -0.00027 -0.00162 0.00045
O5 0.00653 -0.00791 -0.03609
O6 0.00153 0.00492 0.00230
O7 -0.00175 0.00194 -0.00262
O8 0.00228 0.00030 -0.00106
O9 -0.00028 -0.00152 0.00294
O10 -0.00091 -0.00015 -0.00170
O11 -0.01046 -0.00454 0.00445
O12 0.00060 0.00003 -0.00311
O13 0.00073 -0.00056 0.00012
O14 -0.00116 0.00062 0.00115
O15 -0.11251 -0.02540 -0.00654
O16 0.00840 0.00792 -0.00139
O17 -0.00041 -0.00284 0.00141
O18 0.00072 0.00088 -0.00172
O19 0.01584 0.00302 0.03034
O20 0.00288 -0.00244 -0.00049
O21 -0.00465 0.00310 -0.00412
O22 0.00070 0.00084 0.00067
O23 -0.00018 0.00002 0.00083
O24 -0.00163 -0.00251 -0.00132
O25 0.02847 -0.00077 0.00519
O26 -0.00355 -0.00181 -0.00003
O27 0.00197 -0.00373 0.00119
O28 0.00233 0.00371 -0.00022
O29 0.00124 -0.00184 0.00040
O30 0.00070 -0.00470 -0.00744
O31 -0.00076 -0.00025 0.00065
O32 -0.00108 -0.00051 0.00212
O33 0.00179 0.00124 -0.00217
O34 -0.00011 0.00018 -0.00107
O35 0.00001 -0.00001 0.00050
O36 -0.00128 0.00202 -0.00016
Si1 -0.02131 0.00330 -0.00537
Si2 0.06322 -0.00187 0.02373
Si3 -0.00135 0.00512 -0.00506
Si4 0.00052 -0.00694 0.00612
Si5 0.00474 0.00260 0.00010
Si6 -0.00166 0.00152 0.00154
Si7 0.00057 0.00261 0.00028
Si8 -0.00051 -0.00049 -0.00032
Si9 -0.00142 0.00207 -0.00217
Si10 0.00060 -0.00224 0.00577
Si11 -0.00432 -0.00262 -0.00093
Si12 0.00135 0.00134 -0.00016
Sr1 0.00237 0.00140 -0.00038
Sr2 0.00794 0.00478 0.00269
Sr3 -0.00415 0.00190 -0.00070
Sr4 -0.00228 -0.00011 0.00083
Cd1 0.03078 0.01785 -0.01670
Cd2 -0.00190 -0.00006 0.00067
Pb1 -0.00211 -0.00076 0.00032
Pb2 -0.02087 0.00047 0.00284
Pb3 -0.00274 -0.00596 0.00644
Pb4 0.00216 0.00233 -0.00115
Pb5 0.00516 0.00213 -0.00055
Pb6 0.00042 -0.00002 0.00037

O15 moved by -0.01500 0.00000 0.00000; energy -130441.199119
O1 0.00115 0.00088 -0.00144
O2 0.00018 -0.00020 0.00108
O3 -0.01067 -0.00139 0.00325
O4 0.00009 0.00130 -0.00104
O5 -0.00373 0.00656 0.03599
O6 -0.00111 -0.00825 -0.00370
O7 0.00169 0.00249 0.00013
O8 0.00051 0.00003 -0.00176
O9 -0.00034 -0.00029 -0.00154
O10 0.00153 0.00198 0.00031
O11 0.01161 0.00199 -0.00494
O12 0.00034 -0.00253 -0.00032
O13 0.00025 0.00028 0.00029
O14 -0.00274 -0.00053 0.00008
O15 0.11409 0.02749 -0.00079
O16 -0.00808 -0.00748 0.00195
O17 -0.00050 0.00535 0.00196
O18 -0.00089 0.00264 0.00078
O19 -0.01465 -0.00332 -0.03112
O20 -0.00397 0.00251 0.00080
O21 0.00797 0.00014 0.00520
O22 -0.00054 -0.00053 -0.00071
O23 -0.00255 -0.00033 0.00196
O24 -0.00168 -0.00075 0.00025
O25 -0.02473 0.00076 -0.00652
O26 0.00046 0.00302 -0.00013
O27 -0.00090 0.00203 -0.00088
O28 -0.00330 -0.00195 -0.00013
O29 -0.00107 -0.00169 0.00056
O30 -0.00006 0.00503 0.00719
O31 0.00010 0.00068 0.00245
O32 0.00115 -0.00394 0.00036
O33 -0.00277 -0.00097 0.00178
O34 -0.00007 -0.00049 0.00112
O35 -0.00063 -0.00028 -0.00020
O36 0.00026 0.00025 0.00094
Si1 0.01705 -0.00250 0.00537
Si2 -0.06451 0.00179 -0.01835
Si3 -0.00113 -0.00445 0.00141
Si4 0.00179 0.00630 -0.00231
Si5 0.00221 -0.00030 -0.00042
Si6 -0.00195 0.00008 0.00137
Si7 -0.00749 -0.00491 0.00005
Si8 0.00411 -0.00109 -0.00262
Si9 0.00163 0.00306 -0.00014
Si10 -0.00080 -0.00290 -0.00347
Si11 0.00837 0.00181 0.00110
Si12 0.00069 -0.00165 -0.00232
Sr1 -0.00027 0.00050 -0.00051
Sr2 -0.01010 -0.00667 -0.00181
Sr3 0.00614 -0.00202 -0.00112
Sr4 0.00026 0.00019 0.00095
Cd1 -0.03183 -0.01889 0.01798
Cd2 0.00104 -0.00050 -0.00018
Pb1 0.00025 0.00051 0.00046
Pb2 0.02233 -0.00188 -0.00272
Pb3 0.00354 0.00087 -0.00363
Pb4 -0.00290 0.00277 -0.00167
Pb5 -0.00622 -0.00087 0.00053
Pb6 0.00144 0.00027 -0.00117

O15 moved by -0.00263 0.01477 0.00000; energy -130441.199130
O1 0.00008 0.00005 -0.00153
O2 -0.00135 -0.00001 0.00194
O3 -0.00248 0.00037 0.00343
O4 -0.00247 0.00662 -0.00221
O5 -0.00820 -0.01250 0.02100
O6 0.00250 0.00534 0.00152
O7 0.00007 0.00058 -0.00312
O8 0.00131 0.00049 -0.00066
O9 -0.00028 -0.00432 0.00135
O10 0.00018 0.00128 0.00019
O11 -0.00722 0.01809 -0.03359
O12 0.00178 -0.00130 -0.00323
O13 0.00086 0.00081 0.00022
O14 -0.00133 0.00112 0.00181
O15 -0.00617 -0.11559 0.04362
O16 0.00715 -0.00100 -0.00134
O17 -0.00611 0.00933 0.00259
O18 -0.00053 0.00244 0.00023
O19 0.00602 -0.01097 0.00427
O20 -0.00051 0.00272 0.00080
O21 -0.00093 0.00571 -0.00729
O22 0.00269 0.00048 0.00236
O23 -0.00147 -0.00010 0.00096
O24 -0.00101 -0.00086 0.00100
O25 -0.00142 -0.00641 0.00153
O26 -0.00323 0.00425 0.00079
O27 -0.00377 -0.00489 -0.00047
O28 0.00062 0.00450 -0.00015
O29 0.00043 -0.00356 0.00045
O30 -0.00279 -0.00295 0.00337
O31 -0.00070 0.00207 0.00226
O32 -0.00194 0.00367 0.00561
O33 -0.00152 -0.00135 0.00057
O34 -0.00033 -0.00148 0.00017
O35 0.00003 -0.00025 0.00054
O36 0.00054 0.00561 -0.00070
Si1 0.00091 0.00734 0.00014
Si2 -0.01301 0.06612 -0.04468
Si3 0.01463 -0.01010 0.00019
Si4 -0.00225 -0.00381 0.00361
Si5 0.00375 0.00042 -0.00386
Si6 -0.00154 -0.00012 0.00094
Si7 -0.00019 0.00314 0.00339
Si8 0.00163 0.00064 -0.00132
Si9 -0.00077 0.00527 -0.00246
Si10 0.00039 -0.00234 -0.00134
Si11 -0.00060 -0.00438 -0.00201
Si12 0.00208 -0.00628 -0.00215
Sr1 -0.00062 -0.00129 0.00207
Sr2 0.00449 0.02928 0.01267
Sr3 0.00290 0.00121 -0.00158
Sr4 -0.00044 -0.00015 0.00148
Cd1 0.01181 0.01367 -0.00628
Cd2 -0.00053 -0.00120 -0.00107
Pb1 -0.00218 -0.00258 -0.00050
Pb2 0.00905 0.00908 -0.00135
Pb3 0.00117 0.00060 -0.00074
Pb4 0.00125 -0.00642 0.00013
Pb5 -0.00071 -0.00683 -0.00543
Pb6 0.00025 0.00076 0.00189

O15 moved by 0.00263 -0.01477 0.00000; energy -130441.199144
O1 0.00131 0.00096 -0.00021
O2 -0.00004 -0.00099 -0.00018
O3 0.00215 0.00292 -0.00205
O4 0.00225 -0.00686 0.00161
O5 0.01112 0.01148 -0.02057
O6 -0.00218 -0.00869 -0.00293
O7 -0.00012 0.00384 0.00064
O8 0.00148 -0.00016 -0.00214
O9 -0.00033 0.00247 0.00006
O10 0.00043 0.00054 -0.00157
O11 0.00817 -0.02014 0.03216
O12 -0.00082 -0.00121 -0.00019
O13 0.00011 -0.00110 0.00020
O14 -0.00258 -0.00101 -0.00057
O15 0.00609 0.11393 -0.05047
O16 -0.00691 0.00122 0.00192
O17 0.00509 -0.00674 0.00078
O18 0.00035 0.00108 -0.00117
O19 -0.00470 0.01085 -0.00436
O20 -0.00061 -0.00256 -0.00046
O21 0.00422 -0.00247 0.00843
O22 -0.00246 -0.00018 -0.00236
O23 -0.00131 -0.00022 0.00185
O24 -0.00229 -0.00238 -0.00203
O25 0.00542 0.00628 -0.00277
O26 0.00023 -0.00304 -0.00098
O27 0.00475 0.00308 0.00080
O28 -0.00161 -0.00277 -0.00020
O29 -0.00025 0.00003 0.00049
O30 0.00337 0.00320 -0.00366
O31 0.00007 -0.00161 0.00085
O32 0.00198 -0.00801 -0.00304
O33 0.00052 0.00161 -0.00095
O34 0.00015 0.00117 -0.00013
O35 -0.00065 -0.00005 -0.00023
O36 -0.00150 -0.00332 0.00146
Si1 -0.00518 -0.00641 -0.00026
Si2 0.01132 -0.06684 0.04918
Si3 -0.01685 0.01071 -0.00383
Si4 0.00447 0.00326 0.00015
Si5 0.00321 0.00187 0.00346
Si6 -0.00206 0.00172 0.00195
Si7 -0.00677 -0.00543 -0.00308
Si8 0.00196 -0.00223 -0.00161
Si9 0.00094 -0.00008 0.00014
Si10 -0.00057 -0.00279 0.00363
Si11 0.00472 0.00355 0.00220
Si12 -0.00011 0.00588 -0.00032
Sr1 0.00268 0.00316 -0.00293
Sr2 -0.00600 -0.02934 -0.01041
Sr3 -0.00088 -0.00126 -0.00019
Sr4 -0.00157 0.00024 0.00030
Cd1 -0.01126 -0.01301 0.00605
Cd2 -0.00033 0.00059 0.00153
Pb1 0.00030 0.00229 0.00127
Pb2 -0.00785 -0.01049 0.00145
Pb3 -0.00040 -0.00564 0.00348
Pb4 -0.00197 0.01150 -0.00297
Pb5 -0.00034 0.00810 0.00550
Pb6 0.00163 -0.00050 -0.00270

O15 moved by -0.00004 -0.00461 0.01427; energy -130441.195992
O1 0.00333 0.00004 0.00004
O2 -0.00071 0.00030 0.00269
O3 0.00503 0.00281 -0.00391
O4 0.00273 -0.00443 0.00000
O5 -0.02771 0.01265 0.04041
O6 -0.00144 -0.00736 -0.00681
O7 0.00219 0.00154 0.00598
O8 0.00132 0.00048 0.00037
O9 0.00375 0.00028 0.00691
O10 0.00146 0.00233 0.00226
O11 0.01312 -0.03248 0.02574
O12 -0.00089 -0.00279 -0.00199
O13 0.00010 0.00026 0.00097
O14 -0.00120 0.00039 -0.00084
O15 0.00851 0.08052 -0.52388
O16 -0.00286 -0.00038 -0.00332
O17 0.00102 -0.00213 -0.00673
O18 -0.00154 0.00336 0.00258
O19 0.02746 0.00494 0.01896
O20 -0.00098 -0.00123 -0.00090
O21 0.00655 -0.00884 0.01596
O22 0.00149 0.00140 0.00060
O23 -0.00195 -0.00077 0.00332
O24 -0.00142 0.00018 0.00221
O25 -0.00227 0.00448 -0.01246
O26 -0.00093 0.00001 -0.00302
O27 0.00646 -0.00192 -0.00216
O28 -0.00153 -0.00106 -0.00151
O29 0.00070 -0.00202 0.00137
O30 -0.00491 0.00765 0.01129
O31 -0.00103 0.00021 0.00081
O32 -0.00004 -0.00020 0.00451
O33 -0.00370 -0.00175 0.00482
O34 -0.00021 -0.00128 0.00363
O35 0.00009 0.00040 0.00324
O36 -0.00090 -0.00050 -0.00172
Si1 -0.02290 0.00330 0.01382
Si2 0.02164 -0.06366 0.38320
Si3 -0.01919 0.01479 0.00922
Si4 0.00353 0.00242 0.00490
Si5 0.00281 -0.00090 -0.00406
Si6 -0.00162 -0.00123 -0.00051
Si7 -0.01054 0.00005 -0.01009
Si8 0.00138 -0.00040 -0.00573
Si9 -0.00384 -0.00041 -0.00463
Si10 0.00007 -0.00268 -0.00919
Si11 0.00456 0.00129 0.00391
Si12 0.00129 0.00176 0.00089
Sr1 0.00281 0.00416 -0.00611
Sr2 0.00046 0.00348 0.01139
Sr3 0.00305 -0.00206 0.00203
Sr4 -0.00146 0.00119 -0.00188
Cd1 -0.01962 -0.01489 0.02025
Cd2 -0.00030 -0.00140 -0.00145
Pb1 -0.00110 -0.00052 -0.00119
Pb2 0.00258 -0.00513 0.01632
Pb3 0.00665 0.00247 -0.00864
Pb4 -0.00095 0.00789 0.00125
Pb5 -0.00186 -0.00612 0.00390
Pb6 0.00342 0.00153 -0.00705

O15 moved by 0.00004 0.00461 -0.01427; energy -130441.195831
O1 -0.00193 0.00096 -0.00179
O2 -0.00067 -0.00131 -0.00096
O3 -0.00544 0.00046 0.00537
O4 -0.00299 0.00424 -0.00058
O5 0.03130 -0.01431 -0.04098
O6 0.00183 0.00409 0.00543
O7 -0.00224 0.00288 -0.00846
O8 0.00146 -0.00015 -0.00319
O9 -0.00432 -0.00206 -0.00543
O10 -0.00084 -0.00050 -0.00366
O11 -0.01238 0.03098 -0.02724
O12 0.00187 0.00030 -0.00138
O13 0.00088 -0.00054 -0.00058
O14 -0.00273 -0.00030 0.00211
O15 -0.00259 -0.08449 0.56235
O16 0.00302 0.00056 0.00397
O17 -0.00198 0.00458 0.01020
O18 0.00137 0.00016 -0.00352
O19 -0.02671 -0.00530 -0.01955
O20 -0.00016 0.00141 0.00126
O21 -0.00323 0.01194 -0.01473
O22 -0.00132 -0.00108 -0.00067
O23 -0.00083 0.00046 -0.00057
O24 -0.00188 -0.00344 -0.00329
O25 0.00621 -0.00461 0.01129
O26 -0.00211 0.00125 0.00288
O27 -0.00554 0.00015 0.00253
O28 0.00054 0.00280 0.00119
O29 -0.00051 -0.00150 -0.00044
O30 0.00548 -0.00726 -0.01155
O31 0.00040 0.00025 0.00233
O32 0.00011 -0.00427 -0.00205
O33 0.00273 0.00204 -0.00524
O34 0.00002 0.00098 -0.00360
O35 -0.00070 -0.00067 -0.00294
O36 -0.00007 0.00279 0.00253
Si1 0.01891 -0.00246 -0.01417
Si2 -0.02717 0.06866 -0.42140
Si3 0.01715 -0.01432 -0.01313
Si4 -0.00132 -0.00296 -0.00126
Si5 0.00412 0.00319 0.00377
Si6 -0.00198 0.00283 0.00343
Si7 0.00357 -0.00231 0.01038
Si8 0.00221 -0.00120 0.00284
Si9 0.00399 0.00551 0.00234
Si10 -0.00026 -0.00248 0.01150
Si11 -0.00045 -0.00211 -0.00379
Si12 0.00069 -0.00218 -0.00342
Sr1 -0.00077 -0.00234 0.00527
Sr2 -0.00254 -0.00534 -0.01066
Sr3 -0.00103 0.00201 -0.00377
Sr4 -0.00055 -0.00112 0.00366
Cd1 0.01861 0.01443 -0.01983
Cd2 -0.00056 0.00082 0.00191
Pb1 -0.00075 0.00028 0.00199
Pb2 -0.00140 0.00381 -0.01641
Pb3 -0.00597 -0.00757 0.01148
Pb4 0.00020 -0.00277 -0.00403
Pb5 0.00080 0.00742 -0.00398
Pb6 -0.00152 -0.00128 0.00628

O18 moved by 0.01500 0.00000 0.00000; energy -130441.197610
O1 0.00265 0.00141 -0.00120
O2 -0.00035 0.02222 0.00143
O3 0.00040 0.00067 -0.00025
O4 -0.00116 -0.00010 0.00036
O5 0.00206 -0.00070 -0.00006
O6 -0.00100 -0.00232 -0.00156
O7 0.00131 0.00169 -0.00131
O8 0.01595 -0.03371 -0.00254
O9 0.00398 -0.00054 0.00135
O10 0.05885 0.00808 -0.00420
O11 0.00033 -0.00121 -0.00033
O12 0.00202 -0.00045 -0.00189
O13 -0.00868 -0.01300 0.01187
O14 -0.00224 -0.00003 -0.00324
O15 0.00113 -0.00053 -0.00319
O16 0.00060 0.00043 0.00030
O17 -0.00106 0.00178 0.00129
O18 -0.31783 0.16272 0.06815
O19 -0.00019 -0.00033 -0.00072
O20 0.00008 -0.00007 -0.00005
O21 0.00255 0.00059 0.00037
O22 0.00570 -0.00013 0.00282
O23 -0.00387 -0.00060 0.00152
O24 0.00523 0.00291 0.00083
O25 0.00097 0.00020 -0.00176
O26 -0.00169 0.00006 0.00102
O27 -0.00020 -0.00071 -0.00036
O28 -0.00031 0.00140 -0.00044
O29 0.00327 0.00853 0.00557
O30 0.00329 -0.01072 -0.01763
O31 0.00083 0.00078 0.00240
O32 0.00291 0.00275 -0.00391
O33 -0.00172 0.00124 -0.00028
O34 0.00451 -0.02807 0.00273
O35 0.01442 0.00400 -0.00115
O36 -0.00005 0.00130 0.00037
Si1 -0.00157 0.00069 0.00128
Si2 -0.00046 0.00043 0.00234
Si3 -0.00030 0.00068 -0.00181
Si4 0.00033 -0.00076 0.00205
Si5 -0.00506 -0.02269 0.00553
Si6 0.05374 -0.01509 0.00014
Si7 -0.00650 -0.00081 0.00095
Si8 0.00434 -0.00589 -0.00092
Si9 -0.01459 -0.00288 -0.00727
Si10 0.18293 -0.09375 -0.05612
Si11 0.00244 0.00005 0.00264
Si12 0.00047 -0.00058 -0.00169
Sr1 -0.00460 0.00307 -0.00429
Sr2 -0.00527 -0.00231 0.00354
Sr3 0.00522 -0.00262 -0.00522
Sr4 0.00514 -0.00311 0.00090
Cd1 0.00123 0.00406 0.00224
Cd2 -0.00761 0.00035 0.00455
Pb1 -0.00924 0.00223 -0.00303
Pb2 -0.00025 -0.00046 -0.00012
Pb3 -0.00160 -0.00340 0.00073
Pb4 0.00261 0.00318 -0.00172
Pb5 0.00168 0.00071 -0.00128
Pb6 0.00426 0.00936 0.00023

O18 moved by -0.01500 0.00000 0.00000; energy -130441.197681
O1 -0.00127 -0.00042 -0.00054
O2 -0.00132 -0.02314 0.00041
O3 -0.00078 0.00262 0.00163
O4 0.00094 -0.00015 -0.00094
O5 0.00098 -0.00055 0.00022
O6 0.00139 -0.00098 0.00018
O7 -0.00137 0.00271 -0.00119
O8 -0.01318 0.03448 -0.00015
O9 -0.00460 -0.00133 0.00001
O10 -0.05608 -0.00611 0.00280
O11 0.00065 -0.00108 -0.00045
O12 -0.00104 -0.00205 -0.00150
O13 0.00984 0.01244 -0.01127
O14 -0.00167 0.00013 0.00449
O15 -0.00048 0.00008 0.00006
O16 -0.00038 -0.00017 0.00028
O17 0.00009 0.00073 0.00211
O18 0.30382 -0.14626 -0.06368
O19 0.00132 0.00018 0.00038
O20 -0.00120 0.00021 0.00039
O21 0.00074 0.00265 0.00068
O22 -0.00556 0.00049 -0.00295
O23 0.00109 0.00025 0.00129
O24 -0.00852 -0.00608 -0.00189
O25 0.00294 -0.00029 0.00050
O26 -0.00139 0.00116 -0.00116
O27 0.00119 -0.00104 0.00070
O28 -0.00067 0.00036 0.00011
O29 -0.00311 -0.01219 -0.00471
O30 -0.00275 0.01090 0.01711
O31 -0.00148 -0.00033 0.00076
O32 -0.00288 -0.00709 0.00637
O33 0.00074 -0.00097 -0.00011
O34 -0.00466 0.02737 -0.00262
O35 -0.01527 -0.00439 0.00153
O36 -0.00094 0.00100 0.00042
Si1 -0.00254 0.00013 -0.00144
Si2 -0.00153 -0.00003 0.00017
Si3 -0.00194 -0.00011 -0.00194
Si4 0.00191 0.00017 0.00168
Si5 0.01227 0.02453 -0.00588
Si6 -0.05696 0.01494 0.00311
Si7 -0.00043 -0.00143 -0.00061
Si8 -0.00074 0.00432 -0.00199
Si9 0.01482 0.00814 0.00508
Si10 -0.17156 0.07799 0.05241
Si11 0.00165 -0.00087 -0.00248
Si12 0.00154 0.00019 -0.00084
Sr1 0.00666 -0.00116 0.00336
Sr2 0.00321 0.00045 -0.00263
Sr3 -0.00324 0.00248 0.00341
Sr4 -0.00717 0.00311 0.00092
Cd1 -0.00038 -0.00346 -0.00270
Cd2 0.00673 -0.00098 -0.00409
Pb1 0.00729 -0.00253 0.00383
Pb2 0.00131 -0.00083 0.00014
Pb3 0.00235 -0.00167 0.00208
Pb4 -0.00329 0.00194 -0.00114
Pb5 -0.00271 0.00058 0.00130
Pb6 -0.00242 -0.00904 -0.00101

O18 moved by -0.00263 0.01477 0.00000; energy -130441.195589
O1 0.00148 0.00372 0.00000
O2 0.03384 0.03206 -0.00088
O3 -0.00071 0.00338 0.00264
O4 -0.00087 -0.00190 -0.00381
O5 0.00172 0.00025 0.00114
O6 -0.00063 -0.00051 -0.00115
O7 -0.00242 0.00604 -0.00138
O8 -0.02627 0.03784 0.00041
O9 -0.00103 -0.00111 0.00073
O10 -0.01672 -0.01969 0.00095
O11 0.00040 -0.00023 -0.00100
O12 0.00209 -0.00008 -0.00391
O13 -0.00335 0.02569 -0.03042
O14 -0.00127 -0.00302 0.00132
O15 -0.00069 0.00036 0.00056
O16 -0.00023 0.00010 -0.00007
O17 -0.00017 -0.00061 0.00040
O18 0.20281 -0.56413 0.00085
O19 0.00079 0.00117 0.00106
O20 -0.00061 0.00015 -0.00024
O21 0.00061 0.00498 0.00181
O22 -0.00191 -0.00596 -0.00007
O23 -0.00081 0.00367 0.00239
O24 -0.00133 -0.00383 0.00073
O25 0.00303 0.00015 0.00101
O26 0.00086 0.00186 -0.00246
O27 0.00035 0.00076 -0.00096
O28 -0.00090 -0.00052 -0.00137
O29 0.00967 0.00442 0.00631
O30 -0.01636 0.00360 0.02528
O31 -0.00060 -0.00169 0.00056
O32 0.00107 -0.00772 -0.00073
O33 0.00126 0.00505 -0.00049
O34 -0.03364 0.05943 -0.00689
O35 0.00064 -0.00502 -0.00030
O36 -0.00036 -0.00021 -0.00037
Si1 -0.00244 -0.00224 -0.00200
Si2 -0.00126 -0.00155 -0.00065
Si3 -0.00082 -0.00073 0.00096
Si4 0.00152 0.00168 0.00453
Si5 -0.01545 0.02674 0.00379
Si6 -0.03450 0.29342 -0.04111
Si7 -0.00250 -0.00485 -0.00087
Si8 -0.00005 -0.00979 -0.00216
Si9 -0.00334 0.01260 -0.00160
Si10 -0.10136 0.11949 0.04061
Si11 0.00227 0.00017 0.00089
Si12 0.00030 0.00147 0.00003
Sr1 0.00643 0.00205 0.00389
Sr2 0.00295 0.00341 -0.00113
Sr3 -0.00253 0.00880 -0.00070
Sr4 -0.00880 0.00545 0.00584
Cd1 0.00044 -0.00505 -0.00413
Cd2 0.00512 0.00437 -0.00595
Pb1 0.01030 -0.00136 0.00553
Pb2 0.00050 -0.00198 -0.00123
Pb3 -0.00010 -0.00794 0.00119
Pb4 -0.00542 -0.00251 0.00593
Pb5 -0.00124 0.00420 -0.00092
Pb6 0.00025 -0.02429 -0.00237

O18 moved by 0.00263 -0.01477 0.00000; energy -130441.195658
O1 -0.00010 -0.00269 -0.00174
O2 -0.03448 -0.03242 0.00265
O3 0.00032 -0.00008 -0.00123
O4 0.00065 0.00166 0.00321
O5 0.00132 -0.00149 -0.00096
O6 0.00102 -0.00277 -0.00025
O7 0.00241 -0.00159 -0.00112
O8 0.02833 -0.03655 -0.00308
O9 0.00040 -0.00067 0.00068
O10 0.01667 0.02151 -0.00234
O11 0.00058 -0.00205 0.00023
O12 -0.00115 -0.00241 0.00051
O13 0.00431 -0.02569 0.03025
O14 -0.00263 0.00310 -0.00009
O15 0.00133 -0.00080 -0.00365
O16 0.00044 0.00016 0.00067
O17 -0.00079 0.00309 0.00301
O18 -0.21068 0.54160 0.00867
O19 0.00034 -0.00132 -0.00138
O20 -0.00051 0.00000 0.00056
O21 0.00270 -0.00169 -0.00078
O22 0.00210 0.00620 0.00006
O23 -0.00199 -0.00397 0.00039
O24 -0.00200 0.00050 -0.00179
O25 0.00089 -0.00024 -0.00223
O26 -0.00391 -0.00061 0.00228
O27 0.00064 -0.00250 0.00130
O28 -0.00009 0.00226 0.00103
O29 -0.00961 -0.00787 -0.00544
O30 0.01699 -0.00298 -0.02557
O31 -0.00005 0.00212 0.00255
O32 -0.00101 0.00322 0.00323
O33 -0.00226 -0.00474 0.00008
O34 0.03443 -0.06101 0.00719
O35 -0.00117 0.00476 0.00057
O36 -0.00063 0.00249 0.00115
Si1 -0.00167 0.00304 0.00181
Si2 -0.00075 0.00193 0.00312
Si3 -0.00143 0.00129 -0.00470
Si4 0.00073 -0.00226 -0.00080
Si5 0.02231 -0.02398 -0.00413
Si6 0.02751 -0.26087 0.03805
Si7 -0.00447 0.00250 0.00124
Si8 0.00369 0.00814 -0.00072
Si9 0.00347 -0.00749 -0.00079
Si10 0.11209 -0.13053 -0.04281
Si11 0.00183 -0.00100 -0.00071
Si12 0.00171 -0.00185 -0.00252
Sr1 -0.00437 -0.00026 -0.00472
Sr2 -0.00498 -0.00524 0.00194
Sr3 0.00450 -0.00884 -0.00117
Sr4 0.00668 -0.00570 -0.00375
Cd1 0.00041 0.00557 0.00364
Cd2 -0.00593 -0.00487 0.00638
Pb1 -0.01204 0.00115 -0.00466
Pb2 0.00057 0.00068 0.00123
Pb3 0.00084 0.00284 0.00160
Pb4 0.00464 0.00759 -0.00869
Pb5 0.00020 -0.00287 0.00095
Pb6 0.00162 0.02452 0.00163

O18 moved by -0.00004 -0.00461 0.01427; energy -130441.198629
O1 0.00076 0.00036 -0.00171
O2 -0.00450 -0.00475 -0.00912
O3 -0.00020 0.00170 0.00150
O4 0.00165 -0.00150 0.00364
O5 0.00172 0.00029 0.00111
O6 0.00051 -0.00188 0.00299
O7 0.00098 0.00097 -0.00266
O8 0.00018 0.00389 -0.01037
O9 -0.00097 -0.00074 -0.00131
O10 0.00638 0.00800 -0.01245
O11 0.00068 -0.00211 0.00101
O12 -0.00219 -0.00274 0.00122
O13 0.00879 -0.03950 0.02310
O14 -0.00363 0.00209 0.00622
O15 -0.00060 0.00008 0.00108
O16 0.00044 -0.00026 0.00223
O17 -0.00087 0.00106 0.00590
O18 0.01725 0.17015 -0.13287
O19 0.00046 0.00013 0.00061
O20 -0.00130 0.00028 0.00149
O21 0.00154 0.00143 -0.00165
O22 0.00266 0.00167 -0.00147
O23 -0.00098 -0.00013 -0.00064
O24 -0.00176 -0.00109 -0.00278
O25 0.00238 0.00051 0.00191
O26 -0.00193 -0.00099 0.00444
O27 0.00094 -0.00271 0.00242
O28 -0.00021 -0.00001 0.00237
O29 0.00180 0.00229 -0.00224
O30 -0.01731 0.02016 0.01346
O31 -0.00038 0.00075 0.00271
O32 -0.00051 -0.00142 -0.00025
O33 -0.00135 -0.00245 -0.00313
O34 0.01690 -0.02971 -0.00670
O35 -0.00589 -0.00016 -0.00337
O36 -0.00074 0.00089 0.00168
Si1 -0.00151 0.00171 -0.00250
Si2 -0.00115 0.00049 -0.00123
Si3 -0.00184 0.00274 -0.00761
Si4 0.00115 0.00013 -0.00219
Si5 0.00769 -0.00362 0.00233
Si6 0.00355 -0.12510 0.07271
Si7 -0.00336 -0.00085 0.00293
Si8 0.00271 -0.00112 0.00247
Si9 -0.00072 0.00077 0.00715
Si10 -0.03031 -0.00453 0.06662
Si11 0.00208 0.00021 -0.00537
Si12 0.00146 -0.00031 -0.00272
Sr1 -0.00089 0.00114 -0.00118
Sr2 0.00185 -0.00012 -0.00161
Sr3 -0.00327 -0.00350 -0.01160
Sr4 0.00331 0.00081 0.00222
Cd1 -0.00009 -0.00350 -0.00261
Cd2 0.00201 -0.00340 0.00102
Pb1 -0.00659 0.00115 0.00340
Pb2 0.00041 -0.00113 -0.00103
Pb3 0.00096 -0.00030 0.00182
Pb4 0.00522 0.00771 -0.00839
Pb5 -0.00419 -0.00252 -0.00617
Pb6 0.00080 0.00855 0.00318

O18 moved by 0.00004 0.00461 -0.01427; energy -130441.198662
O1 0.00062 0.00066 -0.00002
O2 0.00300 0.00351 0.01098
O3 -0.00019 0.00159 -0.00013
O4 -0.00182 0.00121 -0.00420
O5 0.00134 -0.00151 -0.00095
O6 -0.00013 -0.00140 -0.00435
O7 -0.00105 0.00346 0.00015
O8 0.00262 -0.00362 0.00758
O9 0.00034 -0.00107 0.00271
O10 -0.00616 -0.00620 0.01104
O11 0.00031 -0.00019 -0.00180
O12 0.00309 0.00022 -0.00460
O13 -0.00807 0.04023 -0.02332
O14 -0.00032 -0.00197 -0.00491
O15 0.00124 -0.00052 -0.00418
O16 -0.00023 0.00052 -0.00162
O17 -0.00008 0.00142 -0.00248
O18 -0.01474 -0.17169 0.12957
O19 0.00066 -0.00028 -0.00094
O20 0.00017 -0.00013 -0.00115
O21 0.00177 0.00184 0.00273
O22 -0.00250 -0.00138 0.00144
O23 -0.00182 -0.00019 0.00346
O24 -0.00159 -0.00222 0.00171
O25 0.00154 -0.00061 -0.00315
O26 -0.00109 0.00223 -0.00459
O27 0.00005 0.00094 -0.00207
O28 -0.00079 0.00175 -0.00270
O29 -0.00159 -0.00577 0.00322
O30 0.01813 -0.02018 -0.01389
O31 -0.00026 -0.00031 0.00039
O32 0.00056 -0.00304 0.00282
O33 0.00038 0.00271 0.00269
O34 -0.01696 0.02920 0.00662
O35 0.00524 -0.00011 0.00361
O36 -0.00024 0.00139 -0.00089
Si1 -0.00259 -0.00087 0.00233
Si2 -0.00085 -0.00010 0.00372
Si3 -0.00043 -0.00213 0.00384
Si4 0.00111 -0.00070 0.00590
Si5 -0.00063 0.00605 -0.00275
Si6 -0.00799 0.13180 -0.06854
Si7 -0.00359 -0.00147 -0.00260
Si8 0.00090 -0.00053 -0.00535
Si9 0.00088 0.00438 -0.00946
Si10 0.02899 -0.00029 -0.06316
Si11 0.00204 -0.00103 0.00549
Si12 0.00053 -0.00007 0.00024
Sr1 0.00297 0.00071 0.00038
Sr2 -0.00390 -0.00173 0.00242
Sr3 0.00529 0.00348 0.00985
Sr4 -0.00559 -0.00134 0.00019
Cd1 0.00095 0.00405 0.00212
Cd2 -0.00284 0.00279 -0.00050
Pb1 0.00478 -0.00138 -0.00266
Pb2 0.00065 -0.00018 0.00104
Pb3 -0.00020 -0.00476 0.00102
Pb4 -0.00602 -0.00262 0.00557
Pb5 0.00307 0.00376 0.00610
Pb6 0.00105 -0.00832 -0.00399

O19 moved by 0.01500 0.00000 0.00000; energy -130441.195394
O1 0.00139 0.00049 -0.00063
O2 -0.00128 -0.00083 -0.00030
O3 0.05686 0.00115 0.00225
O4 -0.00514 -0.00660 0.00058
O5 0.06274 0.00000 0.00475
O6 -0.00314 -0.00134 -0.00088
O7 0.00146 0.00068 0.00016
O8 0.00034 0.00084 0.00091
O9 0.00048 -0.00093 0.00183
O10 0.00026 0.00080 -0.00115
O11 -0.00059 0.03221 0.00609
O12 0.00329 -0.00129 -0.00184
O13 -0.00052 -0.00088 0.00021
O14 -0.00422 0.00272 0.00032
O15 0.01546 0.00799 0.02967
O16 0.00452 0.00044 0.00053
O17 -0.00618 0.00055 0.00188
O18 -0.00084 0.00186 -0.00055
O19 -0.61107 -0.01939 -0.02605
O20 0.00130 0.00123 -0.00012
O21 0.00156 0.00086 0.00212
O22 0.00104 0.00039 0.00014
O23 -0.00134 0.00054 -0.00006
O24 -0.00022 -0.00163 -0.00001
O25 0.02342 -0.00796 -0.03280
O26 0.00046 0.00052 0.00177
O27 0.00250 -0.03991 -0.00581
O28 0.00066 0.00016 -0.00076
O29 0.00072 -0.00169 -0.00027
O30 -0.00147 0.00007 -0.00024
O31 0.00309 0.00087 0.00135
O32 0.00033 -0.00138 0.00188
O33 0.00116 0.00138 -0.00105
O34 -0.00046 -0.00053 -0.00018
O35 0.00050 0.00027 0.00038
O36 0.00135 0.00229 0.00071
Si1 0.22219 -0.07276 -0.05540
Si2 0.23042 0.09140 0.07726
Si3 0.03054 0.00436 -0.00223
Si4 -0.00409 -0.00051 0.00211
Si5 0.00199 0.00088 0.00008
Si6 0.00124 0.00039 0.00173
Si7 -0.00386 -0.00069 -0.00110
Si8 0.00114 -0.00120 -0.00077
Si9 -0.00136 0.00233 -0.00148
Si10 0.00055 -0.00222 0.00144
Si11 0.00328 -0.00203 0.00223
Si12 -0.00205 -0.00139 -0.00135
Sr1 -0.00058 -0.00051 0.00191
Sr2 -0.00146 -0.00481 -0.00341
Sr3 0.00067 0.00401 0.00300
Sr4 -0.00114 0.00228 -0.00107
Cd1 0.01126 -0.00002 0.00095
Cd2 -0.00308 -0.00671 -0.00364
Pb1 -0.00199 -0.00027 -0.00030
Pb2 -0.02512 -0.00105 -0.00142
Pb3 -0.01354 -0.00206 0.00205
Pb4 0.00059 0.00334 -0.00216
Pb5 0.00280 0.01267 -0.00253
Pb6 0.00320 0.00064 -0.00077

O19 moved by -0.01500 0.00000 0.00000; energy -130441.195359
O1 -0.00002 0.00051 -0.00110
O2 -0.00012 -0.00018 0.00203
O3 -0.05863 0.00217 -0.00096
O4 0.00493 0.00629 -0.00117
O5 -0.05817 -0.00113 -0.00453
O6 0.00354 -0.00187 -0.00053
O7 -0.00156 0.00377 -0.00269
O8 0.00248 -0.00050 -0.00372
O9 -0.00111 -0.00089 -0.00044
O10 0.00036 0.00101 -0.00025
O11 0.00132 -0.03451 -0.00683
O12 -0.00233 -0.00118 -0.00155
O13 0.00151 0.00060 0.00019
O14 0.00033 -0.00262 0.00094
O15 -0.01502 -0.00831 -0.03260
O16 -0.00431 -0.00014 0.00006
O17 0.00523 0.00193 0.00151
O18 0.00067 0.00166 -0.00040
O19 0.61590 -0.00316 0.00811
O20 -0.00241 -0.00110 0.00046
O21 0.00171 0.00239 -0.00107
O22 -0.00086 -0.00008 -0.00018
O23 -0.00142 -0.00088 0.00288
O24 -0.00308 -0.00165 -0.00108
O25 -0.01946 0.00801 0.03191
O26 -0.00353 0.00070 -0.00194
O27 -0.00135 0.03839 0.00620
O28 -0.00163 0.00160 0.00043
O29 -0.00055 -0.00182 0.00122
O30 0.00209 0.00021 -0.00006
O31 -0.00375 -0.00045 0.00177
O32 -0.00028 -0.00304 0.00060
O33 -0.00209 -0.00107 0.00062
O34 0.00028 0.00022 0.00022
O35 -0.00112 -0.00056 -0.00008
O36 -0.00235 -0.00002 0.00008
Si1 -0.24910 0.08432 0.06320
Si2 -0.21327 -0.08019 -0.06576
Si3 -0.03287 -0.00364 -0.00146
Si4 0.00635 -0.00010 0.00162
Si5 0.00498 0.00143 -0.00039
Si6 -0.00485 0.00120 0.00117
Si7 -0.00305 -0.00160 0.00146
Si8 0.00244 -0.00040 -0.00212
Si9 0.00156 0.00281 -0.00083
Si10 -0.00074 -0.00292 0.00086
Si11 0.00075 0.00121 -0.00209
Si12 0.00405 0.00104 -0.00117
Sr1 0.00267 0.00238 -0.00280
Sr2 -0.00059 0.00297 0.00429
Sr3 0.00133 -0.00410 -0.00477
Sr4 -0.00089 -0.00220 0.00283
Cd1 -0.01044 0.00059 -0.00133
Cd2 0.00220 0.00619 0.00415
Pb1 0.00011 0.00002 0.00110
Pb2 0.02620 -0.00024 0.00125
Pb3 0.01430 -0.00315 0.00093
Pb4 -0.00131 0.00175 -0.00064
Pb5 -0.00371 -0.01135 0.00251
Pb6 -0.00134 -0.00036 -0.00005

O19 moved by -0.00263 0.01477 0.00000; energy -130441.198273
O1 0.00061 0.00024 -0.00119
O2 -0.00095 -0.00035 0.00219
O3 0.00011 -0.00645 0.00071
O4 0.00075 0.01602 -0.00338
O5 -0.01610 -0.00814 -0.00134
O6 0.00081 0.00376 -0.00517
O7 0.00048 0.00179 -0.00166
O8 0.00235 0.00009 0.00066
O9 -0.00022 -0.00085 0.00081
O10 0.00029 0.00197 -0.00018
O11 0.02254 0.03016 0.00562
O12 0.00007 -0.00038 -0.00245
O13 0.00060 0.00041 0.00109
O14 -0.00015 0.00479 0.00069
O15 0.00065 -0.01203 -0.00517
O16 -0.00042 -0.00067 0.00109
O17 0.00020 0.00568 0.00754
O18 -0.00021 0.00294 0.00013
O19 0.10351 -0.21233 -0.07740
O20 0.00026 0.00077 -0.00047
O21 0.00183 0.00184 0.00010
O22 -0.00002 0.00071 0.00042
O23 -0.00162 -0.00045 0.00118
O24 -0.00191 -0.00201 -0.00035
O25 -0.00470 -0.00895 0.00659
O26 -0.00415 0.00113 -0.00322
O27 -0.02367 0.04202 0.00665
O28 -0.00032 0.00529 0.00016
O29 -0.00016 -0.00173 0.00082
O30 0.00055 0.00029 0.00071
O31 -0.00332 0.00231 0.00094
O32 -0.00044 -0.00158 0.00140
O33 -0.00140 -0.00056 -0.00045
O34 -0.00008 0.00030 -0.00054
O35 -0.00034 0.00078 0.00035
O36 0.00011 0.00462 0.00088
Si1 -0.12782 0.10344 0.03909
Si2 0.04584 0.08127 0.02635
Si3 -0.00551 -0.02267 -0.00883
Si4 0.00114 -0.00294 -0.00011
Si5 0.00448 0.00053 -0.00118
Si6 -0.00197 -0.00013 -0.00086
Si7 -0.00372 -0.00095 0.00034
Si8 0.00210 -0.00048 -0.00146
Si9 0.00026 0.00217 -0.00147
Si10 -0.00005 -0.00437 0.00032
Si11 -0.00230 -0.00699 0.00226
Si12 0.00196 -0.00417 0.00024
Sr1 0.00014 -0.00274 0.00164
Sr2 -0.00206 -0.00094 -0.00201
Sr3 0.00222 -0.00133 -0.00435
Sr4 0.00032 -0.00482 0.00339
Cd1 -0.00141 0.00321 0.00243
Cd2 -0.00259 -0.00006 -0.00116
Pb1 -0.00119 -0.00019 -0.00023
Pb2 0.00497 0.00141 0.00246
Pb3 0.00246 0.00073 0.00092
Pb4 0.00049 -0.00054 -0.00028
Pb5 0.00604 -0.01210 0.00363
Pb6 0.00065 0.00124 0.00112

O19 moved by 0.00263 -0.01477 0.00000; energy -130441.198285
O1 0.00076 0.00077 -0.00055
O2 -0.00043 -0.00065 -0.00046
O3 -0.00041 0.00972 0.00066
O4 -0.00095 -0.01639 0.00279
O5 0.01914 0.00701 0.00146
O6 -0.00045 -0.00714 0.00390
O7 -0.00053 0.00262 -0.00084
O8 0.00044 0.00026 -0.00348
O9 -0.00041 -0.00098 0.00057
O10 0.00033 -0.00015 -0.00123
O11 -0.02092 -0.03186 -0.00637
O12 0.00087 -0.00214 -0.00095
O13 0.00037 -0.00070 -0.00069
O14 -0.00380 -0.00475 0.00055
O15 -0.00025 0.01153 0.00183
O16 0.00063 0.00088 -0.00047
O17 -0.00113 -0.00320 -0.00408
O18 0.00004 0.00058 -0.00109
O19 -0.09574 0.21189 0.07522
O20 -0.00139 -0.00060 0.00082
O21 0.00146 0.00144 0.00096
O22 0.00020 -0.00041 -0.00047
O23 -0.00117 0.00013 0.00163
O24 -0.00139 -0.00124 -0.00071
O25 0.00876 0.00871 -0.00792
O26 0.00115 0.00014 0.00312
O27 0.02376 -0.04253 -0.00623
O28 -0.00070 -0.00356 -0.00048
O29 0.00034 -0.00180 0.00011
O30 0.00007 -0.00002 -0.00103
O31 0.00275 -0.00187 0.00219
O32 0.00052 -0.00286 0.00110
O33 0.00042 0.00083 0.00004
O34 -0.00010 -0.00062 0.00055
O35 -0.00029 -0.00107 -0.00008
O36 -0.00109 -0.00235 -0.00008
Si1 0.11685 -0.10234 -0.03716
Si2 -0.04729 -0.08232 -0.02392
Si3 0.00309 0.02330 0.00503
Si4 0.00114 0.00241 0.00381
Si5 0.00245 0.00175 0.00086
Si6 -0.00162 0.00172 0.00378
Si7 -0.00322 -0.00136 0.00000
Si8 0.00151 -0.00112 -0.00143
Si9 -0.00006 0.00300 -0.00080
Si10 -0.00015 -0.00076 0.00202
Si11 0.00645 0.00618 -0.00212
Si12 0.00001 0.00379 -0.00278
Sr1 0.00191 0.00463 -0.00247
Sr2 -0.00001 -0.00085 0.00290
Sr3 -0.00020 0.00131 0.00256
Sr4 -0.00230 0.00490 -0.00154
Cd1 0.00225 -0.00272 -0.00287
Cd2 0.00174 -0.00056 0.00165
Pb1 -0.00067 -0.00006 0.00102
Pb2 -0.00388 -0.00275 -0.00244
Pb3 -0.00171 -0.00577 0.00185
Pb4 -0.00125 0.00563 -0.00258
Pb5 -0.00711 0.01333 -0.00372
Pb6 0.00121 -0.00097 -0.00192

O19 moved by -0.00004 -0.00461 0.01427; energy -130441.199091
O1 0.00089 0.00028 -0.00037
O2 -0.00168 0.00050 0.00197
O3 0.01037 0.00429 -0.00874
O4 -0.00019 -0.00285 -0.00005
O5 -0.00704 0.00214 -0.01061
O6 0.00042 -0.00750 -0.00009
O7 -0.00060 0.00176 0.00008
O8 0.00268 0.00165 0.00148
O9 0.00012 -0.00130 0.00214
O10 0.00024 0.00123 0.00016
O11 -0.00692 -0.01553 -0.01346
O12 0.00054 -0.00152 -0.00261
O13 0.00016 0.00058 0.00218
O14 -0.00213 0.00005 -0.00132
O15 0.02885 0.01250 0.02035
O16 0.00011 0.00205 -0.00127
O17 -0.00053 0.00103 -0.00201
O18 -0.00052 0.00247 0.00047
O19 -0.01189 -0.00980 -0.12677
O20 -0.00121 -0.00088 -0.00046
O21 0.00083 0.00017 0.00380
O22 0.00028 0.00080 0.00082
O23 -0.00038 -0.00179 0.00468
O24 -0.00153 -0.00140 0.00011
O25 -0.02644 0.01114 0.01653
O26 -0.00223 -0.00055 -0.00102
O27 0.00915 -0.01660 -0.01232
O28 -0.00068 -0.00017 -0.00132
O29 -0.00008 -0.00220 0.00158
O30 0.00011 0.00113 0.00285
O31 -0.00018 0.00003 0.00085
O32 0.00022 -0.00168 0.00293
O33 0.00012 -0.00019 0.00098
O34 -0.00012 -0.00199 0.00097
O35 -0.00020 0.00004 0.00099
O36 -0.00110 0.00065 -0.00049
Si1 -0.04107 0.00181 0.06139
Si2 0.04533 0.00806 0.07050
Si3 -0.00064 0.00669 0.00403
Si4 0.00139 -0.00137 0.00480
Si5 0.00464 0.00023 -0.00169
Si6 -0.00090 -0.00139 -0.00147
Si7 -0.00353 0.00006 -0.00196
Si8 0.00154 0.00029 -0.00302
Si9 -0.00018 0.00199 -0.00262
Si10 0.00019 -0.00208 -0.00240
Si11 0.00458 0.00247 0.00321
Si12 0.00148 0.00086 -0.00024
Sr1 0.00187 0.00228 -0.00118
Sr2 -0.00125 -0.00543 -0.00124
Sr3 0.00119 -0.00394 -0.00245
Sr4 -0.00191 0.00136 0.00010
Cd1 0.00133 0.00494 -0.01007
Cd2 -0.00188 -0.00219 0.00056
Pb1 -0.00193 -0.00051 -0.00113
Pb2 0.00103 0.00161 0.00625
Pb3 0.00026 -0.00238 0.00080
Pb4 -0.00121 0.00406 -0.00290
Pb5 -0.00056 0.00007 0.00399
Pb6 0.00079 0.00399 -0.00628

O19 moved by 0.00004 0.00461 -0.01427; energy -130441.199089
O1 0.00049 0.00072 -0.00136
O2 0.00032 -0.00151 -0.00024
O3 -0.01072 -0.00103 0.01015
O4 -0.00003 0.00254 -0.00054
O5 0.01003 -0.00339 0.01077
O6 -0.00005 0.00412 -0.00125
O7 0.00056 0.00267 -0.00256
O8 0.00008 -0.00134 -0.00433
O9 -0.00074 -0.00052 -0.00074
O10 0.00039 0.00059 -0.00155
O11 0.00783 0.01315 0.01277
O12 0.00042 -0.00098 -0.00079
O13 0.00082 -0.00087 -0.00179
O14 -0.00179 0.00004 0.00257
O15 -0.02761 -0.01267 -0.02299
O16 0.00010 -0.00178 0.00184
O17 -0.00043 0.00145 0.00536
O18 0.00035 0.00104 -0.00141
O19 0.01236 0.01008 0.12801
O20 0.00008 0.00103 0.00079
O21 0.00250 0.00309 -0.00275
O22 -0.00010 -0.00050 -0.00086
O23 -0.00245 0.00147 -0.00189
O24 -0.00177 -0.00185 -0.00115
O25 0.02984 -0.01101 -0.01745
O26 -0.00081 0.00179 0.00085
O27 -0.00809 0.01478 0.01277
O28 -0.00032 0.00189 0.00097
O29 0.00025 -0.00132 -0.00064
O30 0.00051 -0.00084 -0.00315
O31 -0.00046 0.00041 0.00227
O32 -0.00016 -0.00274 -0.00042
O33 -0.00112 0.00047 -0.00136
O34 -0.00006 0.00171 -0.00092
O35 -0.00042 -0.00033 -0.00068
O36 0.00011 0.00163 0.00126
Si1 0.03823 -0.00148 -0.06288
Si2 -0.04795 -0.00790 -0.06937
Si3 -0.00162 -0.00598 -0.00768
Si4 0.00087 0.00080 -0.00104
Si5 0.00229 0.00208 0.00136
Si6 -0.00271 0.00302 0.00440
Si7 -0.00343 -0.00236 0.00227
Si8 0.00208 -0.00190 0.00009
Si9 0.00037 0.00316 0.00031
Si10 -0.00039 -0.00308 0.00470
Si11 -0.00045 -0.00327 -0.00303
Si12 0.00051 -0.00122 -0.00225
Sr1 0.00020 -0.00040 0.00029
Sr2 -0.00081 0.00356 0.00212
Sr3 0.00081 0.00386 0.00069
Sr4 -0.00011 -0.00127 0.00165
Cd1 -0.00046 -0.00438 0.00959
Cd2 0.00105 0.00161 -0.00011
Pb1 0.00008 0.00026 0.00193
Pb2 0.00003 -0.00291 -0.00617
Pb3 0.00048 -0.00269 0.00194
Pb4 0.00045 0.00105 0.00010
Pb5 -0.00054 0.00127 -0.00401
Pb6 0.00108 -0.00381 0.00556

O21 moved by 0.01500 0.00000 0.00000; energy -130441.197323
O1 0.05769 0.00816 0.01269
O2 -0.00266 -0.00035 0.00139
O3 0.00289 0.00150 0.00168
O4 -0.00065 -0.00045 -0.00052
O5 -0.00074 -0.00030 0.00070
O6 -0.00009 0.00457 0.00270
O7 0.00005 0.00825 0.03063
O8 0.00329 0.00355 -0.00028
O9 0.01308 0.02415 0.00985
O10 -0.00214 0.00020 -0.00101
O11 0.00004 -0.00194 -0.00028
O12 0.00115 -0.00069 -0.00063
O13 -0.00009 -0.00022 0.00252
O14 -0.00100 0.00019 0.00177
O15 -0.00598 -0.00398 0.00238
O16 0.00021 0.00067 0.00011
O17 -0.00032 0.00040 0.00085
O18 0.00082 0.00087 -0.00088
O19 0.00049 0.00010 -0.00097
O20 0.00087 0.00006 0.00029
O21 -0.35809 -0.11777 -0.19902
O22 0.00194 0.00480 -0.00102
O23 0.02697 0.00070 -0.00748
O24 -0.00154 -0.00254 -0.00078
O25 0.00338 -0.00003 -0.00002
O26 -0.00261 -0.00110 -0.00038
O27 0.00087 -0.00130 -0.00056
O28 0.00053 0.00195 0.00012
O29 0.00695 -0.00013 0.00092
O30 0.00017 -0.00622 -0.00256
O31 -0.00030 0.00088 0.00201
O32 -0.00105 -0.00248 -0.00036
O33 0.01220 -0.00209 0.00331
O34 -0.00110 -0.00599 -0.00104
O35 0.00223 0.00215 0.00363
O36 -0.00038 0.00119 0.00048
Si1 -0.00488 -0.00044 -0.00069
Si2 0.00053 0.00037 -0.00095
Si3 -0.00051 0.00123 -0.00059
Si4 0.00052 -0.00089 0.00109
Si5 0.00505 0.00268 -0.00076
Si6 -0.00076 -0.00037 0.00063
Si7 0.25607 0.09789 0.13745
Si8 -0.02845 -0.00295 -0.00569
Si9 -0.01150 -0.00606 -0.00487
Si10 0.00173 0.00160 0.00334
Si11 -0.00129 -0.00163 -0.00109
Si12 -0.00001 -0.00007 -0.00118
Sr1 0.00401 -0.00119 -0.00324
Sr2 0.00216 -0.00199 0.00267
Sr3 -0.00115 0.00046 -0.00056
Sr4 -0.00365 0.00085 0.00096
Cd1 0.02051 -0.00956 0.01425
Cd2 -0.00174 -0.00113 -0.00002
Pb1 -0.00501 -0.00129 -0.00052
Pb2 -0.00094 -0.00261 0.00371
Pb3 -0.00429 0.00077 -0.00348
Pb4 0.00797 0.00288 -0.00049
Pb5 0.00153 0.00056 -0.00034
Pb6 0.00706 0.00412 0.00012

O21 moved by -0.01500 0.00000 0.00000; energy -130441.197351
O1 -0.05503 -0.00703 -0.01406
O2 0.00129 -0.00065 0.00033
O3 -0.00328 0.00180 -0.00032
O4 0.00044 0.00018 -0.00005
O5 0.00377 -0.00093 -0.00053
O6 0.00051 -0.00793 -0.00413
O7 -0.00050 -0.00379 -0.03325
O8 -0.00048 -0.00323 -0.00254
O9 -0.01385 -0.02580 -0.00837
O10 0.00276 0.00163 -0.00038
O11 0.00094 -0.00035 -0.00047
O12 -0.00020 -0.00180 -0.00276
O13 0.00112 -0.00007 -0.00217
O14 -0.00291 -0.00009 -0.00051
O15 0.00663 0.00351 -0.00544
O16 0.00000 -0.00040 0.00047
O17 -0.00063 0.00222 0.00265
O18 -0.00099 0.00266 -0.00006
O19 0.00064 -0.00025 0.00066
O20 -0.00199 0.00008 0.00003
O21 0.34590 0.10950 0.18662
O22 -0.00176 -0.00451 0.00097
O23 -0.03021 -0.00107 0.01038
O24 -0.00177 -0.00071 -0.00027
O25 0.00059 -0.00008 -0.00121
O26 -0.00048 0.00230 0.00023
O27 0.00014 -0.00043 0.00093
O28 -0.00151 -0.00021 -0.00045
O29 -0.00679 -0.00326 0.00005
O30 0.00047 0.00654 0.00226
O31 -0.00035 -0.00044 0.00111
O32 0.00107 -0.00195 0.00282
O33 -0.01312 0.00237 -0.00354
O34 0.00094 0.00572 0.00109
O35 -0.00286 -0.00244 -0.00331
O36 -0.00062 0.00110 0.00030
Si1 0.00078 0.00125 0.00051
Si2 -0.00253 -0.00001 0.00339
Si3 -0.00175 -0.00064 -0.00324
Si4 0.00173 0.00030 0.00264
Si5 0.00191 -0.00039 0.00044
Si6 -0.00286 0.00197 0.00229
Si7 -0.24603 -0.08984 -0.12337
Si8 0.03194 0.00119 0.00261
Si9 0.01175 0.01118 0.00255
Si10 -0.00194 -0.00675 -0.00102
Si11 0.00538 0.00082 0.00124
Si12 0.00203 -0.00030 -0.00132
Sr1 -0.00195 0.00309 0.00239
Sr2 -0.00419 0.00013 -0.00179
Sr3 0.00312 -0.00057 -0.00119
Sr4 0.00164 -0.00078 0.00080
Cd1 -0.02089 0.01103 -0.01611
Cd2 0.00089 0.00055 0.00048
Pb1 0.00314 0.00113 0.00129
Pb2 0.00202 0.00128 -0.00365
Pb3 0.00509 -0.00588 0.00628
Pb4 -0.00876 0.00228 -0.00225
Pb5 -0.00260 0.00074 0.00031
Pb6 -0.00579 -0.00397 -0.00037

O21 moved by -0.00263 0.01477 0.00000; energy -130441.199129
O1 -0.00924 -0.00838 -0.00313
O2 -0.00045 0.00123 -0.00075
O3 0.00097 0.00132 0.00080
O4 -0.00019 -0.00041 0.00251
O5 0.00168 -0.00146 -0.00166
O6 0.00390 -0.00754 0.00098
O7 0.00586 -0.01215 0.00431
O8 0.00225 0.00031 -0.00301
O9 0.03047 0.02727 0.01435
O10 0.00062 0.00484 0.00023
O11 -0.00187 0.00198 0.00044
O12 0.00049 -0.00068 -0.00061
O13 0.00458 0.00274 -0.00540
O14 -0.00140 0.00045 0.00206
O15 0.00290 0.00478 -0.01161
O16 0.00065 0.00096 -0.00031
O17 -0.00055 0.01714 0.01266
O18 -0.00126 0.00507 0.00042
O19 -0.00018 -0.00004 -0.00152
O20 -0.00081 -0.00030 0.00026
O21 -0.04807 -0.12427 -0.03944
O22 0.00226 0.00606 -0.00130
O23 -0.00811 -0.00359 0.00486
O24 -0.00256 -0.00166 -0.00242
O25 0.00162 0.00098 -0.00164
O26 -0.00593 -0.00436 0.00472
O27 0.00203 0.00132 0.00209
O28 0.00049 0.00168 0.00047
O29 0.00332 -0.00345 0.00055
O30 -0.00354 0.00928 0.00190
O31 -0.00119 0.00071 0.00353
O32 -0.00423 0.00142 -0.00446
O33 0.00076 -0.00085 0.00132
O34 -0.00260 -0.00153 0.00494
O35 0.00184 0.00219 0.00444
O36 -0.00169 0.00236 0.00103
Si1 -0.00257 -0.00211 0.00115
Si2 0.00064 -0.00160 0.00719
Si3 -0.00018 -0.00113 -0.01210
Si4 0.00114 -0.00299 0.00115
Si5 0.00423 -0.00390 0.00409
Si6 -0.00271 -0.00296 0.00543
Si7 0.04024 0.08134 0.03465
Si8 0.00559 0.00104 -0.00351
Si9 -0.01225 -0.00657 -0.00560
Si10 0.00245 -0.00874 -0.00606
Si11 0.00021 -0.00093 -0.00170
Si12 0.00443 -0.00135 -0.00367
Sr1 0.00158 -0.00005 -0.00422
Sr2 0.00120 -0.00985 0.00411
Sr3 -0.00071 -0.00457 0.00148
Sr4 -0.00144 0.00009 -0.00111
Cd1 -0.00956 0.01336 -0.00896
Cd2 -0.00043 -0.00077 -0.00051
Pb1 -0.00044 -0.00082 0.00087
Pb2 -0.00086 0.00186 0.00145
Pb3 -0.00070 -0.00117 0.00062
Pb4 -0.00325 0.01174 0.00279
Pb5 -0.00113 0.00239 -0.00230
Pb6 0.00170 0.01426 -0.00688

O21 moved by 0.00263 -0.01477 0.00000; energy -130441.199079
O1 0.01038 0.00939 0.00133
O2 -0.00094 -0.00224 0.00252
O3 -0.00139 0.00199 0.00054
O4 -0.00002 0.00015 -0.00314
O5 0.00139 0.00023 0.00179
O6 -0.00356 0.00431 -0.00239
O7 -0.00614 0.01644 -0.00727
O8 0.00053 0.00006 0.00022
O9 -0.03058 -0.02871 -0.01279
O10 0.00001 -0.00303 -0.00160
O11 0.00289 -0.00429 -0.00127
O12 0.00046 -0.00183 -0.00283
O13 -0.00365 -0.00303 0.00586
O14 -0.00252 -0.00036 -0.00083
O15 -0.00222 -0.00523 0.00843
O16 -0.00044 -0.00071 0.00088
O17 -0.00041 -0.01490 -0.00942
O18 0.00108 -0.00156 -0.00134
O19 0.00130 -0.00011 0.00117
O20 -0.00032 0.00046 0.00008
O21 0.05197 0.12976 0.04259
O22 -0.00207 -0.00574 0.00127
O23 0.00529 0.00324 -0.00202
O24 -0.00072 -0.00157 0.00139
O25 0.00230 -0.00111 0.00039
O26 0.00293 0.00566 -0.00492
O27 -0.00107 -0.00310 -0.00180
O28 -0.00150 0.00006 -0.00083
O29 -0.00313 -0.00014 0.00040
O30 0.00410 -0.00891 -0.00217
O31 0.00056 -0.00027 -0.00044
O32 0.00433 -0.00585 0.00700
O33 -0.00174 0.00110 -0.00174
O34 0.00239 0.00121 -0.00483
O35 -0.00245 -0.00250 -0.00412
O36 0.00072 -0.00008 -0.00026
Si1 -0.00151 0.00296 -0.00129
Si2 -0.00265 0.00201 -0.00468
Si3 -0.00208 0.00174 0.00851
Si4 0.00110 0.00243 0.00262
Si5 0.00268 0.00620 -0.00448
Si6 -0.00086 0.00456 -0.00258
Si7 -0.04726 -0.08525 -0.03464
Si8 -0.00187 -0.00252 0.00061
Si9 0.01246 0.01178 0.00328
Si10 -0.00262 0.00360 0.00828
Si11 0.00391 0.00011 0.00188
Si12 -0.00246 0.00096 0.00119
Sr1 0.00046 0.00199 0.00340
Sr2 -0.00332 0.00801 -0.00325
Sr3 0.00278 0.00454 -0.00327
Sr4 -0.00055 0.00002 0.00292
Cd1 0.00971 -0.01266 0.00780
Cd2 -0.00043 0.00018 0.00099
Pb1 -0.00142 0.00052 -0.00010
Pb2 0.00192 -0.00315 -0.00144
Pb3 0.00149 -0.00401 0.00228
Pb4 0.00260 -0.00771 -0.00622
Pb5 0.00007 -0.00112 0.00232
Pb6 0.00006 -0.01400 0.00602

O21 moved by -0.00004 -0.00461 0.01427; energy -130441.198647
O1 0.00207 0.00308 -0.00993
O2 -0.00035 -0.00317 0.00014
O3 0.00219 -0.00001 0.00607
O4 -0.00037 0.00026 0.00206
O5 -0.00112 -0.00119 0.00595
O6 0.00176 0.00359 0.00392
O7 0.02895 0.01735 0.04701
O8 0.00026 -0.00401 -0.00292
O9 -0.00667 -0.00542 -0.01118
O10 0.00059 0.00161 -0.00278
O11 0.00061 -0.00322 0.00457
O12 0.00099 -0.00001 0.00209
O13 0.00319 0.00030 -0.00483
O14 -0.00084 0.00050 0.00349
O15 -0.00451 -0.00986 0.01387
O16 -0.00053 -0.00107 0.00146
O17 0.00000 0.00473 0.00623
O18 0.00008 0.00200 -0.00252
O19 0.00231 -0.00024 0.00353
O20 -0.00006 0.00045 0.00085
O21 -0.14602 -0.02604 -0.19490
O22 -0.00046 -0.00020 -0.00103
O23 0.00579 0.00273 -0.00849
O24 -0.00162 -0.00345 -0.00260
O25 0.00270 -0.00028 0.00141
O26 -0.00241 0.00177 0.00202
O27 0.00140 -0.00063 0.00296
O28 0.00070 0.00225 0.00110
O29 -0.00005 0.00010 -0.00136
O30 0.00192 -0.00427 -0.00670
O31 -0.00079 0.00136 0.00409
O32 -0.00262 -0.00202 -0.00410
O33 -0.00738 0.00314 -0.00502
O34 -0.00135 0.00753 -0.00260
O35 -0.00053 0.00085 -0.00148
O36 -0.00119 0.00172 0.00166
Si1 -0.00386 0.00064 -0.00518
Si2 -0.00240 0.00069 -0.01151
Si3 -0.00200 0.00018 -0.00714
Si4 0.00113 -0.00056 -0.00260
Si5 0.00168 0.00333 0.00347
Si6 -0.00147 0.00371 0.00574
Si7 0.10469 0.03131 0.12921
Si8 -0.00083 -0.00084 0.00546
Si9 0.00255 0.00199 0.00122
Si10 -0.00001 -0.00713 0.01091
Si11 -0.00197 -0.00218 -0.00303
Si12 0.00264 -0.00121 -0.00392
Sr1 0.00143 -0.00549 -0.00524
Sr2 0.00100 0.00251 0.00208
Sr3 -0.00089 0.00014 0.00007
Sr4 -0.00085 -0.00263 -0.00159
Cd1 0.01162 -0.01154 0.01799
Cd2 -0.00043 0.00080 -0.00155
Pb1 -0.00031 0.00111 0.00317
Pb2 0.00519 0.00054 -0.00388
Pb3 -0.00495 0.00542 -0.00820
Pb4 0.00027 -0.00481 0.00507
Pb5 0.00012 0.00029 -0.00400
Pb6 0.01100 -0.00649 0.02141

O21 moved by 0.00004 0.00461 -0.01427; energy -130441.198644
O1 -0.00112 -0.00214 0.00804
O2 -0.00102 0.00214 0.00159
O3 -0.00257 0.00330 -0.00467
O4 0.00016 -0.00052 -0.00264
O5 0.00419 -0.00006 -0.00581
O6 -0.00138 -0.00699 -0.00535
O7 -0.02829 -0.01248 -0.04841
O8 0.00252 0.00430 0.00008
O9 0.00576 0.00329 0.01247
O10 0.00005 0.00020 0.00138
O11 0.00036 0.00097 -0.00536
O12 -0.00003 -0.00248 -0.00548
O13 -0.00221 -0.00058 0.00521
O14 -0.00309 -0.00041 -0.00225
O15 0.00523 0.00962 -0.01719
O16 0.00075 0.00134 -0.00086
O17 -0.00096 -0.00217 -0.00276
O18 -0.00025 0.00151 0.00156
O19 -0.00120 0.00009 -0.00386
O20 -0.00107 -0.00031 -0.00051
O21 0.14901 0.02618 0.19557
O22 0.00062 0.00045 0.00100
O23 -0.00860 -0.00309 0.01133
O24 -0.00168 0.00018 0.00152
O25 0.00125 0.00017 -0.00260
O26 -0.00064 -0.00059 -0.00218
O27 -0.00041 -0.00110 -0.00260
O28 -0.00169 -0.00052 -0.00143
O29 0.00016 -0.00365 0.00228
O30 -0.00129 0.00458 0.00644
O31 0.00016 -0.00092 -0.00097
O32 0.00269 -0.00241 0.00659
O33 0.00627 -0.00281 0.00452
O34 0.00119 -0.00780 0.00260
O35 -0.00011 -0.00116 0.00171
O36 0.00020 0.00056 -0.00087
Si1 -0.00021 0.00017 0.00499
Si2 0.00041 -0.00030 0.01406
Si3 -0.00023 0.00038 0.00333
Si4 0.00112 -0.00002 0.00632
Si5 0.00525 -0.00101 -0.00378
Si6 -0.00214 -0.00209 -0.00280
Si7 -0.10893 -0.03153 -0.12934
Si8 0.00459 -0.00069 -0.00822
Si9 -0.00222 0.00326 -0.00343
Si10 -0.00021 0.00201 -0.00857
Si11 0.00609 0.00137 0.00319
Si12 -0.00064 0.00082 0.00140
Sr1 0.00063 0.00733 0.00440
Sr2 -0.00308 -0.00437 -0.00128
Sr3 0.00290 -0.00022 -0.00187
Sr4 -0.00115 0.00269 0.00338
Cd1 -0.01243 0.01296 -0.01959
Cd2 -0.00042 -0.00137 0.00203
Pb1 -0.00153 -0.00136 -0.00235
Pb2 -0.00418 -0.00185 0.00388
Pb3 0.00565 -0.01047 0.01101
Pb4 -0.00107 0.01006 -0.00789
Pb5 -0.00119 0.00103 0.00400
Pb6 -0.00995 0.00649 -0.02097

O22 moved by 0.01500 0.00000 0.00000; energy -130441.199258
O1 -0.00441 0.00059 -0.00088
O2 0.00446 -0.00040 0.00088
O3 -0.00088 0.00167 0.00015
O4 0.00008 -0.00012 -0.00028
O5 0.00106 -0.00047 0.00051
O6 0.00126 -0.00183 0.00009
O7 0.00056 0.00461 -0.00354
O8 0.00054 0.00334 0.00077
O9 0.00360 0.03251 -0.00578
O10 0.00564 0.00198 -0.00288
O11 0.00096 -0.00140 -0.00004
O12 0.00002 -0.00153 -0.00196
O13 0.01251 0.01193 0.00121
O14 -0.00188 0.00026 0.00085
O15 0.00095 0.00248 0.00079
O16 -0.00415 0.00016 0.00015
O17 0.00566 0.00159 0.00169
O18 0.00556 0.00071 0.00195
O19 0.00151 -0.00001 0.00005
O20 -0.00093 0.00002 0.00012
O21 0.00351 0.00418 0.00080
O22 -0.09583 -0.00051 0.00092
O23 0.00028 -0.00329 0.00131
O24 -0.00265 -0.00434 -0.00273
O25 0.00246 -0.00252 -0.00281
O26 -0.00092 0.00074 -0.00079
O27 0.00090 -0.00061 -0.00006
O28 -0.00127 0.00165 -0.00143
O29 0.00464 -0.03559 0.00738
O30 0.00640 0.00012 -0.00027
O31 -0.00033 -0.00003 0.00134
O32 0.01169 -0.01378 -0.00012
O33 -0.00045 -0.00237 0.00210
O34 0.00151 0.00021 0.00003
O35 -0.01305 -0.00002 -0.00008
O36 -0.00123 0.00038 0.00150
Si1 -0.00244 0.00053 0.00166
Si2 -0.00146 -0.00002 -0.00091
Si3 -0.00213 0.00034 -0.00190
Si4 0.00354 -0.00028 0.00219
Si5 -0.00276 0.00460 0.00849
Si6 -0.00873 -0.00330 -0.00702
Si7 -0.00228 -0.01135 0.00156
Si8 0.00256 0.00969 -0.00283
Si9 0.05594 0.00395 -0.00237
Si10 -0.00932 -0.00258 0.00139
Si11 0.00180 -0.00171 0.00008
Si12 0.00091 0.00115 -0.00126
Sr1 0.00095 0.00058 0.00095
Sr2 0.00363 0.00011 -0.00142
Sr3 0.00538 -0.00160 0.00097
Sr4 -0.00078 0.00049 -0.00064
Cd1 -0.00188 0.00034 -0.00015
Cd2 0.00141 -0.00007 0.00007
Pb1 0.01126 -0.00063 0.00029
Pb2 0.00260 -0.00058 0.00018
Pb3 0.00150 -0.00184 0.00174
Pb4 -0.00561 0.00223 -0.00153
Pb5 -0.00094 0.00049 -0.00018
Pb6 -0.00095 -0.00086 -0.00031

O22 moved by -0.01500 0.00000 0.00000; energy -130441.199255
O1 0.00581 0.00042 -0.00085
O2 -0.00584 -0.00060 0.00089
O3 0.00048 0.00162 0.00121
O4 -0.00029 -0.00013 -0.00034
O5 0.00201 -0.00077 -0.00036
O6 -0.00090 -0.00145 -0.00149
O7 -0.00061 -0.00015 0.00103
O8 0.00220 -0.00300 -0.00355
O9 -0.00414 -0.03450 0.00718
O10 -0.00505 -0.00018 0.00154
O11 0.00003 -0.00089 -0.00077
O12 0.00094 -0.00096 -0.00147
O13 -0.01130 -0.01197 -0.00081
O14 -0.00205 -0.00017 0.00037
O15 -0.00030 -0.00297 -0.00393
O16 0.00437 0.00010 0.00051
O17 -0.00662 0.00096 0.00165
O18 -0.00570 0.00279 -0.00283
O19 -0.00039 -0.00014 -0.00039
O20 -0.00019 0.00013 0.00022
O21 -0.00019 -0.00089 0.00029
O22 0.09607 -0.00106 0.00270
O23 -0.00311 0.00295 0.00151
O24 -0.00061 0.00110 0.00170
O25 0.00144 0.00238 0.00153
O26 -0.00210 0.00051 0.00061
O27 0.00007 -0.00114 0.00038
O28 0.00026 0.00010 0.00108
O29 -0.00454 0.03188 -0.00643
O30 -0.00579 0.00012 0.00001
O31 -0.00030 0.00047 0.00175
O32 -0.01187 0.00959 0.00262
O33 -0.00054 0.00268 -0.00251
O34 -0.00170 -0.00054 0.00003
O35 0.01243 -0.00006 0.00010
O36 0.00026 0.00191 -0.00074
Si1 -0.00165 0.00030 -0.00179
Si2 -0.00054 0.00041 0.00345
Si3 -0.00012 0.00024 -0.00175
Si4 -0.00129 -0.00026 0.00158
Si5 0.00969 -0.00234 -0.00892
Si6 0.00513 0.00485 0.00983
Si7 -0.00470 0.00892 -0.00124
Si8 0.00105 -0.01141 -0.00007
Si9 -0.05575 0.00378 -0.00191
Si10 0.00913 -0.00251 0.00087
Si11 0.00232 0.00089 0.00011
Si12 0.00107 -0.00154 -0.00121
Sr1 0.00104 0.00127 -0.00177
Sr2 -0.00666 -0.00214 0.00158
Sr3 -0.00245 0.00134 -0.00342
Sr4 -0.00115 -0.00042 0.00246
Cd1 0.00275 0.00027 -0.00035
Cd2 -0.00227 -0.00045 0.00045
Pb1 -0.01310 -0.00001 0.00036
Pb2 -0.00155 -0.00073 -0.00018
Pb3 -0.00077 -0.00328 0.00110
Pb4 0.00487 0.00279 -0.00124
Pb5 -0.00012 0.00081 0.00018
Pb6 0.00283 0.00111 -0.00048

O22 moved by -0.00263 0.01477 0.00000; energy -130441.196596
O1 -0.00415 0.01515 -0.00005
O2 -0.00129 -0.00172 0.00300
O3 -0.00081 0.00238 0.00207
O4 -0.00004 -0.00100 -0.00089
O5 0.00199 -0.00041 0.00119
O6 -0.00051 -0.00073 -0.00253
O7 0.00130 0.00871 -0.00581
O8 0.00852 -0.00390 0.00489
O9 0.02396 0.04837 -0.01037
O10 0.00005 -0.00511 -0.00051
O11 0.00072 -0.00104 -0.00048
O12 0.00047 -0.00059 -0.00220
O13 0.00968 -0.00177 0.00028
O14 -0.00222 -0.00106 -0.00082
O15 0.00089 -0.00023 -0.00054
O16 0.00077 -0.00340 0.00507
O17 -0.00154 -0.00064 0.00217
O18 -0.00139 -0.00419 -0.00130
O19 0.00063 0.00052 0.00066
O20 -0.00087 0.00047 -0.00163
O21 0.00590 0.00789 0.00232
O22 0.01760 -0.45223 0.18057
O23 -0.00036 0.01763 0.00143
O24 -0.00727 -0.00358 0.00703
O25 0.00119 0.00119 0.00044
O26 -0.00063 0.00194 -0.00176
O27 0.00033 -0.00065 0.00018
O28 -0.00047 -0.00096 -0.00161
O29 -0.02765 0.05898 -0.01322
O30 -0.00045 -0.00093 -0.00006
O31 0.00001 -0.00101 0.00001
O32 -0.01307 -0.00019 0.00196
O33 -0.00219 0.01000 -0.00277
O34 0.00000 0.00163 -0.00050
O35 0.00157 0.00051 -0.02222
O36 -0.00034 -0.00030 -0.00122
Si1 -0.00188 -0.00035 -0.00144
Si2 -0.00143 -0.00051 0.00033
Si3 -0.00116 0.00054 -0.00178
Si4 0.00085 0.00539 0.00364
Si5 0.00909 0.00920 -0.00561
Si6 -0.00640 0.01039 -0.00007
Si7 -0.00338 -0.02635 0.00181
Si8 0.00867 -0.03722 -0.00017
Si9 -0.00955 0.27638 -0.15078
Si10 0.00130 0.00074 0.00381
Si11 0.00142 0.00014 0.00271
Si12 0.00204 -0.00017 0.00125
Sr1 -0.00260 0.00083 0.00353
Sr2 -0.00688 0.01045 -0.00277
Sr3 0.00521 0.01128 -0.00473
Sr4 0.00253 -0.00078 0.00490
Cd1 -0.00107 -0.00239 -0.00014
Cd2 -0.00022 0.00590 -0.00168
Pb1 -0.00537 0.06402 0.00702
Pb2 0.00046 -0.00392 -0.00349
Pb3 0.00198 -0.00783 -0.00061
Pb4 0.00052 -0.00125 0.00320
Pb5 -0.00073 0.00128 0.00016
Pb6 -0.00370 -0.00547 -0.00191

O22 moved by 0.00263 -0.01477 0.00000; energy -130441.196510
O1 0.00542 -0.01408 -0.00170
O2 -0.00010 0.00069 -0.00127
O3 0.00044 0.00091 -0.00068
O4 -0.00017 0.00073 0.00031
O5 0.00103 -0.00082 -0.00100
O6 0.00090 -0.00257 0.00113
O7 -0.00135 -0.00427 0.00336
O8 -0.00565 0.00411 -0.00766
O9 -0.02515 -0.05061 0.01202
O10 0.00061 0.00691 -0.00089
O11 0.00027 -0.00123 -0.00029
O12 0.00049 -0.00189 -0.00118
O13 -0.00866 0.00137 0.00014
O14 -0.00170 0.00114 0.00205
O15 -0.00024 -0.00017 -0.00256
O16 -0.00056 0.00370 -0.00432
O17 0.00060 0.00309 0.00127
O18 0.00119 0.00771 0.00035
O19 0.00050 -0.00066 -0.00099
O20 -0.00026 -0.00033 0.00193
O21 -0.00261 -0.00466 -0.00128
O22 -0.01673 0.46920 -0.20047
O23 -0.00229 -0.01786 0.00132
O24 0.00389 0.00026 -0.00802
O25 0.00272 -0.00124 -0.00169
O26 -0.00242 -0.00070 0.00158
O27 0.00066 -0.00108 0.00017
O28 -0.00051 0.00267 0.00126
O29 0.02857 -0.06358 0.01456
O30 0.00109 0.00127 -0.00027
O31 -0.00065 0.00144 0.00309
O32 0.01293 -0.00427 0.00055
O33 0.00120 -0.00968 0.00249
O34 -0.00017 -0.00188 0.00054
O35 -0.00225 -0.00040 0.02223
O36 -0.00065 0.00255 0.00200
Si1 -0.00222 0.00115 0.00126
Si2 -0.00056 0.00087 0.00214
Si3 -0.00110 0.00003 -0.00200
Si4 0.00140 -0.00586 0.00006
Si5 -0.00217 -0.00676 0.00530
Si6 0.00285 -0.00867 0.00305
Si7 -0.00351 0.02399 -0.00150
Si8 -0.00502 0.03549 -0.00276
Si9 0.00892 -0.29270 0.16663
Si10 -0.00152 -0.00597 -0.00150
Si11 0.00267 -0.00094 -0.00252
Si12 -0.00003 -0.00020 -0.00372
Sr1 0.00460 0.00099 -0.00438
Sr2 0.00476 -0.01228 0.00361
Sr3 -0.00307 -0.01136 0.00289
Sr4 -0.00448 0.00081 -0.00313
Cd1 0.00190 0.00293 -0.00028
Cd2 -0.00063 -0.00639 0.00219
Pb1 0.00355 -0.05827 -0.00519
Pb2 0.00061 0.00256 0.00352
Pb3 -0.00121 0.00272 0.00333
Pb4 -0.00125 0.00638 -0.00598
Pb5 -0.00034 0.00003 -0.00017
Pb6 0.00547 0.00568 0.00108

O22 moved by -0.00004 -0.00461 0.01427; energy -130441.197179
O1 0.00266 -0.00587 -0.00155
O2 -0.00058 0.00057 -0.00114
O3 0.00025 0.00219 0.00240
O4 -0.00008 -0.00059 0.00241
O5 0.00128 -0.00025 0.00146
O6 0.00017 -0.00220 0.00070
O7 -0.00097 -0.00147 0.00005
O8 0.00094 0.00641 -0.00473
O9 -0.01053 -0.02435 -0.00445
O10 -0.00228 0.00332 -0.00194
O11 0.00051 -0.00141 0.00125
O12 0.00048 -0.00377 0.00559
O13 -0.00466 -0.00189 -0.00509
O14 -0.00098 0.00021 0.00460
O15 0.00077 0.00203 -0.00060
O16 -0.00007 0.00526 0.01613
O17 -0.00062 -0.00090 0.00501
O18 0.00274 0.00411 -0.00168
O19 0.00064 0.00019 0.00055
O20 -0.00063 -0.00060 0.00150
O21 -0.00073 -0.00188 -0.00152
O22 -0.00069 0.34030 -0.28540
O23 -0.00093 -0.00634 0.00090
O24 -0.00087 0.00366 -0.00390
O25 0.00158 0.00185 0.00072
O26 -0.00130 0.00052 0.00165
O27 0.00060 -0.00111 0.00180
O28 -0.00119 -0.00196 0.00324
O29 0.01114 -0.02524 -0.00440
O30 0.00029 0.00169 -0.00501
O31 -0.00148 0.00058 0.00566
O32 0.00481 -0.00351 -0.00389
O33 0.00048 -0.00483 0.00019
O34 -0.00021 -0.00123 -0.00081
O35 -0.00008 -0.02777 0.04166
O36 0.00020 -0.00150 0.00372
Si1 -0.00194 -0.00017 -0.00235
Si2 -0.00151 -0.00032 -0.00075
Si3 -0.00115 0.00101 -0.00659
Si4 0.00102 0.00478 -0.00919
Si5 0.00511 -0.00527 0.00499
Si6 -0.00414 -0.00557 0.00697
Si7 -0.00207 0.01115 0.00007
Si8 -0.00155 0.01444 -0.00202
Si9 -0.00020 -0.26131 0.22950
Si10 -0.00022 -0.00131 0.00573
Si11 0.00309 0.00275 -0.00392
Si12 0.00021 0.00259 -0.00555
Sr1 0.00751 0.00358 -0.00626
Sr2 -0.00029 -0.00500 0.00883
Sr3 0.00103 -0.00372 0.00703
Sr4 -0.00743 0.00298 -0.00483
Cd1 0.00087 -0.00034 0.00135
Cd2 -0.00050 -0.00818 -0.00561
Pb1 -0.00019 -0.00896 0.01125
Pb2 0.00045 -0.00518 -0.00030
Pb3 -0.00015 -0.00031 -0.00064
Pb4 -0.00042 0.00607 -0.00191
Pb5 -0.00075 -0.00021 -0.00154
Pb6 0.00253 0.00226 0.00064

O22 moved by 0.00004 0.00461 -0.01427; energy -130441.197277
O1 -0.00127 0.00687 -0.00020
O2 -0.00080 -0.00157 0.00285
O3 -0.00063 0.00110 -0.00102
O4 -0.00013 0.00034 -0.00299
O5 0.00176 -0.00098 -0.00130
O6 0.00023 -0.00109 -0.00205
O7 0.00090 0.00590 -0.00259
O8 0.00187 -0.00609 0.00189
O9 0.00992 0.02264 0.00563
O10 0.00289 -0.00148 0.00052
O11 0.00047 -0.00089 -0.00203
O12 0.00048 0.00125 -0.00899
O13 0.00557 0.00154 0.00553
O14 -0.00292 -0.00010 -0.00333
O15 -0.00013 -0.00248 -0.00251
O16 0.00028 -0.00515 -0.01576
O17 -0.00034 0.00341 -0.00159
O18 -0.00291 -0.00057 0.00071
O19 0.00049 -0.00035 -0.00089
O20 -0.00049 0.00076 -0.00114
O21 0.00404 0.00514 0.00258
O22 0.00083 -0.31531 0.27308
O23 -0.00188 0.00596 0.00190
O24 -0.00245 -0.00693 0.00281
O25 0.00234 -0.00195 -0.00196
O26 -0.00177 0.00071 -0.00178
O27 0.00039 -0.00064 -0.00145
O28 0.00022 0.00373 -0.00359
O29 -0.01097 0.02182 0.00513
O30 0.00033 -0.00141 0.00472
O31 0.00082 -0.00012 -0.00252
O32 -0.00468 -0.00098 0.00642
O33 -0.00145 0.00512 -0.00064
O34 0.00003 0.00091 0.00083
O35 -0.00054 0.02669 -0.04022
O36 -0.00120 0.00381 -0.00295
Si1 -0.00217 0.00100 0.00219
Si2 -0.00048 0.00071 0.00325
Si3 -0.00110 -0.00042 0.00282
Si4 0.00123 -0.00536 0.01295
Si5 0.00182 0.00755 -0.00524
Si6 0.00057 0.00715 -0.00399
Si7 -0.00489 -0.01350 0.00029
Si8 0.00514 -0.01609 -0.00084
Si9 0.00043 0.24309 -0.21953
Si10 0.00003 -0.00384 -0.00342
Si11 0.00100 -0.00361 0.00405
Si12 0.00180 -0.00302 0.00303
Sr1 -0.00538 -0.00169 0.00540
Sr2 -0.00215 0.00307 -0.00819
Sr3 0.00135 0.00358 -0.00904
Sr4 0.00534 -0.00287 0.00660
Cd1 0.00000 0.00093 -0.00184
Cd2 -0.00036 0.00751 0.00606
Pb1 -0.00166 0.00852 -0.01058
Pb2 0.00061 0.00391 0.00029
Pb3 0.00089 -0.00476 0.00348
Pb4 -0.00033 -0.00096 -0.00096
Pb5 -0.00031 0.00150 0.00152
Pb6 -0.00066 -0.00200 -0.00140

O27 moved by 0.01500 0.00000 0.00000; energy -130441.197848
O1 0.00167 0.00066 -0.00055
O2 -0.00063 -0.00051 0.00069
O3 0.01069 0.03104 0.00386
O4 0.00286 0.02265 -0.00298
O5 0.00878 -0.00362 -0.00072
O6 -0.00215 -0.00208 -0.00038
O7 0.00183 0.00089 -0.00031
O8 0.00006 0.00012 -0.00045
O9 0.00043 -0.00084 0.00115
O10 0.00055 0.00125 -0.00084
O11 0.05555 -0.00671 0.00660
O12 0.01341 -0.00521 -0.00042
O13 -0.00056 -0.00069 0.00090
O14 -0.00433 -0.00062 0.00012
O15 0.00174 -0.00434 0.00345
O16 0.00663 0.00029 -0.00259
O17 0.00093 0.01247 0.01866
O18 -0.00079 0.00149 -0.00010
O19 0.00236 -0.02389 0.00118
O20 0.00059 0.00049 0.00011
O21 0.00201 0.00327 0.00201
O22 0.00051 0.00006 0.00007
O23 -0.00224 0.00052 0.00086
O24 -0.00063 -0.00044 0.00111
O25 -0.00905 0.01142 -0.01351
O26 0.00050 0.00167 0.00033
O27 -0.28619 -0.14222 -0.06016
O28 0.00053 -0.00533 -0.00246
O29 0.00027 -0.00214 0.00065
O30 -0.00045 -0.00042 0.00001
O31 0.00250 0.00187 0.00101
O32 0.00100 -0.00211 0.00263
O33 -0.00030 0.00039 0.00225
O34 -0.00086 -0.00028 -0.00077
O35 0.00085 -0.00021 0.00068
O36 0.00344 0.00127 -0.00029
Si1 0.05524 0.00390 0.00306
Si2 -0.00892 0.02264 -0.00674
Si3 0.16452 0.08674 0.04464
Si4 -0.01167 0.00540 0.00711
Si5 0.00187 0.00043 -0.00149
Si6 -0.00078 0.00097 0.00100
Si7 -0.00510 -0.00141 -0.00092
Si8 0.00170 -0.00070 -0.00307
Si9 -0.00069 0.00274 -0.00173
Si10 0.00049 -0.00301 0.00130
Si11 0.00516 0.00308 -0.00017
Si12 -0.00248 -0.00175 -0.00090
Sr1 -0.00442 -0.00117 0.00312
Sr2 -0.00491 -0.00023 -0.00309
Sr3 0.00479 0.00284 0.00387
Sr4 0.00480 0.00482 -0.00071
Cd1 0.00435 -0.00016 0.00010
Cd2 -0.00005 -0.00412 -0.00215
Pb1 -0.00096 -0.00039 -0.00016
Pb2 -0.00789 -0.00338 0.00266
Pb3 -0.00916 -0.00357 -0.00297
Pb4 0.00020 -0.00129 -0.00408
Pb5 -0.00081 -0.00285 -0.00092
Pb6 0.00321 0.00035 0.00041

O27 moved by -0.01500 0.00000 0.00000; energy -130441.197892
O1 -0.00029 0.00035 -0.00119
O2 -0.00076 -0.00049 0.00104
O3 -0.01103 -0.02809 -0.00255
O4 -0.00306 -0.02256 0.00233
O5 -0.00572 0.00231 0.00089
O6 0.00253 -0.00119 -0.00099
O7 -0.00189 0.00353 -0.00221
O8 0.00273 0.00022 -0.00237
O9 -0.00105 -0.00098 0.00024
O10 0.00006 0.00058 -0.00056
O11 -0.05255 0.00434 -0.00726
O12 -0.01262 0.00283 -0.00305
O13 0.00153 0.00041 -0.00050
O14 0.00042 0.00073 0.00113
O15 -0.00113 0.00382 -0.00654
O16 -0.00647 -0.00007 0.00327
O17 -0.00200 -0.00989 -0.01509
O18 0.00061 0.00203 -0.00085
O19 -0.00149 0.02358 -0.00162
O20 -0.00170 -0.00031 0.00023
O21 0.00128 -0.00001 -0.00095
O22 -0.00032 0.00025 -0.00010
O23 -0.00054 -0.00084 0.00193
O24 -0.00267 -0.00283 -0.00217
O25 0.01315 -0.01123 0.01201
O26 -0.00356 -0.00042 -0.00048
O27 0.27543 0.12826 0.05604
O28 -0.00151 0.00715 0.00215
O29 -0.00009 -0.00139 0.00029
O30 0.00107 0.00069 -0.00032
O31 -0.00314 -0.00140 0.00211
O32 -0.00094 -0.00231 -0.00013
O33 -0.00066 -0.00011 -0.00267
O34 0.00067 -0.00004 0.00080
O35 -0.00146 -0.00007 -0.00039
O36 -0.00443 0.00107 0.00110
Si1 -0.05930 -0.00151 -0.00365
Si2 0.00716 -0.02181 0.00924
Si3 -0.15688 -0.07608 -0.04333
Si4 0.01393 -0.00610 -0.00347
Si5 0.00508 0.00187 0.00116
Si6 -0.00282 0.00062 0.00190
Si7 -0.00184 -0.00088 0.00127
Si8 0.00189 -0.00090 0.00018
Si9 0.00087 0.00242 -0.00056
Si10 -0.00067 -0.00213 0.00102
Si11 -0.00106 -0.00394 0.00033
Si12 0.00447 0.00132 -0.00161
Sr1 0.00649 0.00299 -0.00392
Sr2 0.00286 -0.00163 0.00390
Sr3 -0.00282 -0.00287 -0.00563
Sr4 -0.00684 -0.00468 0.00246
Cd1 -0.00342 0.00072 -0.00053
Cd2 -0.00082 0.00352 0.00262
Pb1 -0.00092 0.00013 0.00095
Pb2 0.00885 0.00212 -0.00267
Pb3 0.00988 -0.00145 0.00582
Pb4 -0.00094 0.00636 0.00126
Pb5 -0.00022 0.00410 0.00090
Pb6 -0.00132 -0.00008 -0.00122

O27 moved by -0.00263 0.01477 0.00000; energy -130441.196777
O1 0.00090 0.00058 -0.00158
O2 -0.00072 0.00044 0.00142
O3 0.02090 0.02657 0.00483
O4 0.03097 0.04753 -0.00767
O5 -0.00084 0.00003 0.00148
O6 -0.00057 0.00304 0.00026
O7 0.00147 -0.00016 -0.00032
O8 0.00064 0.00117 0.00064
O9 -0.00030 -0.00203 0.00008
O10 0.00047 0.00190 -0.00141
O11 -0.00183 -0.01905 0.00039
O12 -0.00585 -0.00366 -0.00283
O13 -0.00034 0.00002 0.00128
O14 -0.00391 0.00549 0.00055
O15 -0.00275 -0.00394 -0.00496
O16 -0.00030 -0.00535 0.00168
O17 0.01620 0.00429 0.02417
O18 0.00021 0.00347 -0.00190
O19 -0.03778 0.03887 -0.00531
O20 -0.00148 0.00429 0.00050
O21 0.00116 0.00346 0.00119
O22 0.00028 0.00043 -0.00020
O23 -0.00066 0.00082 -0.00085
O24 -0.00077 -0.00084 0.00093
O25 0.00869 0.01870 -0.02961
O26 -0.00022 0.00385 0.00058
O27 -0.08397 -0.44326 0.02556
O28 -0.00687 0.00858 0.00366
O29 0.00057 -0.00300 -0.00089
O30 -0.00011 -0.00172 -0.00197
O31 0.00197 0.00405 0.00100
O32 0.00076 -0.00188 0.00246
O33 -0.00132 -0.00268 -0.00150
O34 0.00081 -0.00182 -0.00332
O35 -0.00180 0.00102 -0.00218
O36 -0.00042 0.00172 0.00072
Si1 -0.00311 0.21833 -0.03856
Si2 0.02067 0.01677 0.00759
Si3 0.04216 0.10192 0.01874
Si4 0.00902 0.00489 -0.00158
Si5 0.00277 -0.00061 -0.00144
Si6 -0.00073 -0.00163 0.00015
Si7 -0.00400 -0.00045 0.00029
Si8 0.00105 -0.00004 0.00088
Si9 -0.00022 0.00405 0.00148
Si10 -0.00057 -0.00341 0.00400
Si11 0.00310 -0.01124 0.00005
Si12 -0.00107 -0.00480 -0.00167
Sr1 -0.00273 0.00231 0.00289
Sr2 -0.00348 0.00285 -0.00032
Sr3 0.00334 0.00802 -0.00318
Sr4 0.00594 -0.00001 0.00952
Cd1 0.00522 -0.00336 0.00580
Cd2 -0.00037 -0.00755 -0.00294
Pb1 -0.00110 -0.00107 -0.00085
Pb2 -0.00863 -0.00140 0.00339
Pb3 -0.00388 0.00445 -0.00422
Pb4 -0.00006 -0.00322 -0.00471
Pb5 0.00205 -0.01906 -0.00138
Pb6 0.00137 0.00332 -0.00082

O27 moved by 0.00263 -0.01477 0.00000; energy -130441.196685
O1 0.00047 0.00043 -0.00014
O2 -0.00065 -0.00144 0.00030
O3 -0.02178 -0.02389 -0.00353
O4 -0.03050 -0.04713 0.00688
O5 0.00391 -0.00117 -0.00132
O6 0.00096 -0.00635 -0.00160
O7 -0.00156 0.00460 -0.00219
O8 0.00216 -0.00084 -0.00349
O9 -0.00033 0.00020 0.00130
O10 0.00015 -0.00008 0.00000
O11 0.00210 0.01696 -0.00126
O12 0.00679 0.00112 -0.00056
O13 0.00133 -0.00031 -0.00091
O14 0.00000 -0.00541 0.00071
O15 0.00342 0.00360 0.00186
O16 0.00052 0.00564 -0.00111
O17 -0.01718 -0.00215 -0.02092
O18 -0.00037 0.00006 0.00094
O19 0.04002 -0.04027 0.00501
O20 0.00035 -0.00416 -0.00016
O21 0.00214 -0.00023 -0.00015
O22 -0.00010 -0.00013 0.00015
O23 -0.00213 -0.00115 0.00368
O24 -0.00254 -0.00242 -0.00201
O25 -0.00490 -0.01893 0.02886
O26 -0.00283 -0.00263 -0.00071
O27 0.08360 0.46586 -0.03266
O28 0.00578 -0.00677 -0.00390
O29 -0.00039 -0.00053 0.00183
O30 0.00074 0.00202 0.00166
O31 -0.00261 -0.00363 0.00213
O32 -0.00071 -0.00255 0.00002
O33 0.00036 0.00296 0.00112
O34 -0.00099 0.00150 0.00337
O35 0.00115 -0.00131 0.00246
O36 -0.00059 0.00052 0.00006
Si1 -0.00396 -0.24245 0.04441
Si2 -0.02286 -0.01699 -0.00511
Si3 -0.04026 -0.09934 -0.02100
Si4 -0.00673 -0.00539 0.00536
Si5 0.00418 0.00291 0.00114
Si6 -0.00289 0.00323 0.00280
Si7 -0.00293 -0.00184 0.00005
Si8 0.00255 -0.00155 -0.00380
Si9 0.00042 0.00109 -0.00376
Si10 0.00037 -0.00171 -0.00168
Si11 0.00100 0.01043 0.00008
Si12 0.00307 0.00447 -0.00087
Sr1 0.00482 -0.00039 -0.00378
Sr2 0.00147 -0.00474 0.00124
Sr3 -0.00139 -0.00813 0.00148
Sr4 -0.00807 0.00046 -0.00802
Cd1 -0.00439 0.00394 -0.00630
Cd2 -0.00048 0.00702 0.00346
Pb1 -0.00076 0.00082 0.00166
Pb2 0.00978 0.00007 -0.00344
Pb3 0.00466 -0.00963 0.00707
Pb4 -0.00069 0.00840 0.00192
Pb5 -0.00316 0.02043 0.00135
Pb6 0.00049 -0.00309 0.00001

O27 moved by -0.00004 -0.00461 0.01427; energy -130441.198623
O1 0.00135 0.00056 0.00067
O2 -0.00093 -0.00060 0.00152
O3 -0.00079 0.00366 -0.00853
O4 -0.01670 -0.02918 -0.00566
O5 0.00129 -0.00057 -0.00295
O6 0.00073 -0.00344 -0.00307
O7 -0.00044 0.00260 -0.00005
O8 0.00156 0.00025 -0.00082
O9 0.00005 -0.00103 0.00203
O10 0.00019 0.00000 0.00071
O11 -0.00457 0.00610 -0.01219
O12 0.00587 -0.00152 -0.00473
O13 0.00016 0.00034 0.00241
O14 -0.00098 -0.00242 -0.00201
O15 0.00218 0.00077 -0.00330
O16 -0.00264 0.00213 -0.00123
O17 0.01534 0.02175 0.01365
O18 -0.00063 0.00008 0.00180
O19 0.00682 -0.00575 -0.00959
O20 -0.00091 -0.00107 -0.00101
O21 0.00108 0.00271 0.00357
O22 -0.00020 0.00004 0.00164
O23 -0.00181 -0.00178 0.00626
O24 -0.00171 -0.00127 0.00040
O25 -0.00613 -0.04015 0.02918
O26 -0.00220 -0.00069 -0.00193
O27 -0.01127 0.17015 -0.13532
O28 -0.00076 0.00208 -0.00288
O29 -0.00034 -0.00256 0.00303
O30 0.00098 0.00015 0.00420
O31 -0.00124 -0.00105 0.00043
O32 0.00053 -0.00228 0.00291
O33 0.00122 0.00177 0.00576
O34 -0.00151 -0.00121 0.00399
O35 0.00151 -0.00126 0.00290
O36 -0.00015 0.00121 -0.00163
Si1 -0.00396 -0.12023 0.07602
Si2 -0.00612 -0.00463 0.00430
Si3 0.02191 -0.00588 0.06015
Si4 0.00122 -0.00231 0.00975
Si5 0.00368 0.00184 -0.00216
Si6 -0.00205 0.00196 -0.00070
Si7 -0.00409 -0.00101 -0.00189
Si8 0.00222 0.00004 -0.00702
Si9 0.00019 0.00273 -0.00496
Si10 0.00055 -0.00033 -0.00444
Si11 0.00137 0.00125 0.00376
Si12 0.00209 0.00082 0.00130
Sr1 0.00334 0.00128 -0.00170
Sr2 -0.00343 -0.00062 -0.00124
Sr3 0.00518 -0.00477 -0.01108
Sr4 -0.00723 0.00619 -0.00273
Cd1 -0.00544 0.00418 -0.00577
Cd2 -0.00063 0.00144 0.00080
Pb1 -0.00097 -0.00068 -0.00070
Pb2 0.00765 0.00143 0.00308
Pb3 -0.00258 -0.00683 0.00245
Pb4 -0.00022 -0.00153 -0.00324
Pb5 -0.00104 0.00890 0.00244
Pb6 0.00343 -0.00176 -0.00658

O27 moved by 0.00004 0.00461 -0.01427; energy -130441.198614
O1 0.00000 0.00044 -0.00241
O2 -0.00044 -0.00040 0.00022
O3 0.00040 -0.00036 0.00987
O4 0.01662 0.02917 0.00518
O5 0.00169 -0.00063 0.00310
O6 -0.00034 0.00014 0.00168
O7 0.00039 0.00183 -0.00243
O8 0.00123 0.00008 -0.00199
O9 -0.00067 -0.00079 -0.00065
O10 0.00044 0.00183 -0.00210
O11 0.00518 -0.00836 0.01139
O12 -0.00494 -0.00100 0.00138
O13 0.00083 -0.00062 -0.00202
O14 -0.00293 0.00254 0.00329
O15 -0.00154 -0.00118 0.00012
O16 0.00283 -0.00185 0.00181
O17 -0.01616 -0.01900 -0.01019
O18 0.00047 0.00347 -0.00276
O19 -0.00580 0.00580 0.00911
O20 -0.00022 0.00120 0.00134
O21 0.00224 0.00054 -0.00253
O22 0.00038 0.00026 -0.00169
O23 -0.00099 0.00144 -0.00345
O24 -0.00159 -0.00199 -0.00146
O25 0.00978 0.03895 -0.02957
O26 -0.00085 0.00192 0.00176
O27 0.01471 -0.16542 0.13694
O28 -0.00020 -0.00037 0.00254
O29 0.00050 -0.00095 -0.00209
O30 -0.00034 0.00015 -0.00451
O31 0.00059 0.00149 0.00270
O32 -0.00047 -0.00215 -0.00043
O33 -0.00224 -0.00151 -0.00621
O34 0.00135 0.00094 -0.00398
O35 -0.00217 0.00099 -0.00262
O36 -0.00084 0.00106 0.00241
Si1 -0.00082 0.11515 -0.07686
Si2 0.00421 0.00487 -0.00170
Si3 -0.02530 0.00599 -0.06494
Si4 0.00102 0.00173 -0.00601
Si5 0.00326 0.00044 0.00183
Si6 -0.00156 -0.00038 0.00361
Si7 -0.00285 -0.00129 0.00222
Si8 0.00141 -0.00164 0.00413
Si9 0.00002 0.00240 0.00268
Si10 -0.00077 -0.00485 0.00676
Si11 0.00273 -0.00203 -0.00362
Si12 -0.00009 -0.00117 -0.00380
Sr1 -0.00127 0.00059 0.00078
Sr2 0.00138 -0.00125 0.00215
Sr3 -0.00317 0.00462 0.00928
Sr4 0.00508 -0.00577 0.00414
Cd1 0.00623 -0.00360 0.00530
Cd2 -0.00022 -0.00204 -0.00036
Pb1 -0.00088 0.00044 0.00150
Pb2 -0.00651 -0.00274 -0.00301
Pb3 0.00336 0.00177 0.00031
Pb4 -0.00052 0.00665 0.00046
Pb5 -0.00002 -0.00760 -0.00244
Pb6 -0.00162 0.00204 0.00586

O30 moved by 0.01500 0.00000 0.00000; energy -130441.199145
O1 0.00431 0.00066 -0.00083
O2 -0.00627 -0.00060 0.00085
O3 0.00079 0.00190 0.00191
O4 -0.00069 -0.00018 -0.00035
O5 0.00254 -0.00096 -0.00116
O6 -0.00064 -0.00165 -0.00101
O7 -0.00027 0.00074 0.00026
O8 0.00381 -0.00228 -0.00169
O9 0.01418 -0.00429 0.00514
O10 0.00256 0.01717 0.02282
O11 -0.00023 -0.00062 -0.00111
O12 0.00126 -0.00106 -0.00159
O13 0.00085 -0.00560 -0.00008
O14 -0.00195 -0.00033 0.00014
O15 0.00070 -0.00331 -0.00803
O16 0.00657 0.00015 0.00039
O17 -0.00538 0.00088 0.00157
O18 0.00298 -0.01460 -0.02429
O19 -0.00122 -0.00015 -0.00041
O20 0.00025 0.00020 0.00032
O21 0.00148 -0.00228 0.00096
O22 0.00619 0.00048 0.00010
O23 -0.00124 0.00391 0.00032
O24 0.00089 0.00099 0.00010
O25 0.00226 0.00260 0.00509
O26 -0.00180 0.00084 0.00011
O27 -0.00026 -0.00144 0.00067
O28 0.00066 -0.00039 0.00133
O29 0.01483 0.00175 -0.00414
O30 -0.11112 -0.00052 0.00559
O31 0.00000 0.00063 0.00210
O32 0.00095 0.00331 0.00181
O33 -0.00026 0.00164 -0.00189
O34 -0.01283 -0.00040 -0.00005
O35 0.00310 -0.00011 0.00011
O36 0.00068 0.00239 -0.00104
Si1 -0.00069 0.00039 -0.00355
Si2 0.00023 0.00022 0.00528
Si3 0.00069 0.00027 -0.00170
Si4 -0.00186 -0.00031 0.00167
Si5 0.00471 -0.01170 -0.00033
Si6 -0.00053 0.01397 0.00133
Si7 -0.00683 0.00650 -0.00184
Si8 -0.00202 -0.00868 0.00075
Si9 -0.01511 0.00253 -0.00122
Si10 0.05910 -0.00286 -0.00278
Si11 0.00219 0.00084 0.00031
Si12 0.00073 -0.00162 -0.00160
Sr1 0.00038 0.00245 -0.00240
Sr2 0.01384 0.00456 -0.00349
Sr3 0.01513 -0.00476 0.00221
Sr4 -0.00168 -0.00148 0.00303
Cd1 0.00817 0.00051 -0.00039
Cd2 -0.00225 -0.00046 0.00033
Pb1 -0.00532 -0.00087 0.00042
Pb2 -0.00300 -0.00085 -0.00022
Pb3 -0.00079 -0.00308 0.00125
Pb4 0.00262 0.00326 -0.00104
Pb5 0.00075 0.00098 0.00024
Pb6 0.00389 0.00076 -0.00028

O30 moved by -0.01500 0.00000 0.00000; energy -130441.199136
O1 -0.00293 0.00031 -0.00090
O2 0.00489 -0.00043 0.00089
O3 -0.00117 0.00139 -0.00055
O4 0.00047 -0.00009 -0.00028
O5 0.00050 -0.00027 0.00130
O6 0.00103 -0.00162 -0.00037
O7 0.00018 0.00368 -0.00274
O8 -0.00099 0.00260 -0.00112
O9 -0.01461 0.00238 -0.00366
O10 -0.00204 -0.01529 -0.02405
O11 0.00121 -0.00166 0.00031
O12 -0.00030 -0.00143 -0.00185
O13 0.00016 0.00532 0.00053
O14 -0.00195 0.00043 0.00109
O15 -0.00006 0.00281 0.00486
O16 -0.00636 0.00007 0.00013
O17 0.00443 0.00163 0.00185
O18 -0.00306 0.01819 0.02351
O19 0.00234 0.00000 0.00006
O20 -0.00137 -0.00004 0.00001
O21 0.00178 0.00552 0.00011
O22 -0.00600 -0.00013 -0.00009
O23 -0.00150 -0.00426 0.00251
O24 -0.00421 -0.00428 -0.00117
O25 0.00166 -0.00273 -0.00638
O26 -0.00126 0.00039 -0.00028
O27 0.00126 -0.00030 -0.00035
O28 -0.00165 0.00219 -0.00171
O29 -0.01486 -0.00537 0.00518
O30 0.11168 -0.00040 -0.00049
O31 -0.00065 -0.00018 0.00100
O32 -0.00092 -0.00773 0.00074
O33 -0.00069 -0.00136 0.00150
O34 0.01264 0.00025 -0.00024
O35 -0.00372 -0.00015 0.00024
O36 -0.00166 -0.00006 0.00179
Si1 -0.00342 0.00043 0.00341
Si2 -0.00221 0.00016 -0.00275
Si3 -0.00294 0.00028 -0.00199
Si4 0.00411 -0.00030 0.00215
Si5 0.00229 0.01413 -0.00003
Si6 -0.00312 -0.01224 0.00155
Si7 -0.00006 -0.00869 0.00214
Si8 0.00555 0.00719 -0.00369
Si9 0.01530 0.00254 -0.00118
Si10 -0.05923 -0.00267 0.00134
Si11 0.00189 -0.00170 -0.00013
Si12 0.00128 0.00120 -0.00088
Sr1 0.00175 -0.00060 0.00159
Sr2 -0.01467 -0.00574 0.00348
Sr3 -0.01433 0.00535 -0.00487
Sr4 -0.00040 0.00155 -0.00121
Cd1 -0.00730 0.00015 -0.00010
Cd2 0.00140 -0.00012 0.00016
Pb1 0.00345 0.00058 0.00034
Pb2 0.00407 -0.00041 0.00026
Pb3 0.00153 -0.00201 0.00159
Pb4 -0.00335 0.00183 -0.00180
Pb5 -0.00181 0.00033 -0.00023
Pb6 -0.00203 -0.00064 -0.00053

O30 moved by -0.00263 0.01477 0.00000; energy -130441.199260
O1 0.00025 0.00094 -0.00095
O2 -0.00017 0.00308 0.00216
O3 -0.00002 0.00243 0.00209
O4 -0.00002 -0.00054 -0.00310
O5 0.00097 0.00008 0.00185
O6 -0.00073 0.00128 0.00053
O7 -0.00166 0.00248 -0.00352
O8 -0.00091 0.00352 0.00006
O9 -0.00646 -0.00415 -0.00128
O10 0.01000 -0.00056 0.01639
O11 0.00119 -0.00322 -0.00083
O12 0.00040 -0.00139 -0.00277
O13 -0.00328 0.00750 0.00022
O14 -0.00180 0.00014 0.00152
O15 -0.00450 -0.00359 0.00597
O16 -0.00115 -0.00171 -0.00236
O17 0.00040 0.00390 -0.00620
O18 -0.01132 0.00593 0.02513
O19 0.00081 0.00008 0.00093
O20 -0.00030 0.00105 0.00065
O21 -0.00455 0.01022 -0.00154
O22 -0.00098 -0.00102 0.00122
O23 0.00611 0.00704 -0.00327
O24 0.00015 0.00064 0.00130
O25 0.00602 -0.00391 0.00426
O26 -0.00091 0.00154 -0.00029
O27 0.00008 -0.00274 -0.00056
O28 -0.00077 0.00225 -0.00123
O29 0.00164 -0.00652 -0.00007
O30 0.02003 -0.09312 -0.04796
O31 -0.00024 0.00007 0.00198
O32 0.00388 0.00335 0.00092
O33 0.00140 0.00001 -0.00241
O34 0.00214 0.00043 -0.02794
O35 -0.00089 -0.00241 -0.00038
O36 -0.00035 0.00166 -0.00024
Si1 -0.00187 0.00171 -0.00303
Si2 -0.00160 0.00181 -0.00323
Si3 -0.00151 0.00280 0.00370
Si4 0.00151 -0.00051 0.00388
Si5 -0.00055 -0.00792 -0.00386
Si6 0.00235 -0.01335 -0.00197
Si7 0.00271 -0.00150 0.00328
Si8 -0.00484 0.00188 0.00153
Si9 0.00261 0.01024 0.00063
Si10 -0.01053 0.06706 0.04380
Si11 0.00120 -0.00264 -0.00074
Si12 0.00066 -0.00126 -0.00134
Sr1 0.00279 0.00428 0.00062
Sr2 -0.00061 0.00984 0.00051
Sr3 -0.00471 0.01222 -0.00241
Sr4 -0.00253 0.00376 0.00119
Cd1 -0.00065 0.00293 -0.00527
Cd2 -0.00020 -0.00065 -0.00138
Pb1 -0.00092 -0.00380 0.00027
Pb2 0.00095 0.00002 -0.00072
Pb3 0.00053 -0.00434 0.00199
Pb4 0.00002 -0.00740 0.00092
Pb5 -0.00032 -0.00027 -0.00199
Pb6 0.00103 -0.00970 0.00332

O30 moved by 0.00263 -0.01477 0.00000; energy -130441.199246
O1 0.00114 0.00009 -0.00077
O2 -0.00119 -0.00414 -0.00041
O3 -0.00036 0.00086 -0.00072
O4 -0.00020 0.00028 0.00248
O5 0.00208 -0.00132 -0.00170
O6 0.00111 -0.00457 -0.00192
O7 0.00160 0.00197 0.00104
O8 0.00371 -0.00321 -0.00286
O9 0.00586 0.00237 0.00268
O10 -0.00935 0.00211 -0.01782
O11 -0.00020 0.00094 0.00003
O12 0.00055 -0.00110 -0.00064
O13 0.00417 -0.00771 0.00023
O14 -0.00212 -0.00005 -0.00028
O15 0.00521 0.00319 -0.00915
O16 0.00134 0.00197 0.00294
O17 -0.00134 -0.00139 0.00952
O18 0.01103 -0.00260 -0.02583
O19 0.00032 -0.00023 -0.00128
O20 -0.00083 -0.00090 -0.00032
O21 0.00797 -0.00710 0.00266
O22 0.00115 0.00129 -0.00125
O23 -0.00903 -0.00748 0.00617
O24 -0.00348 -0.00394 -0.00234
O25 -0.00215 0.00384 -0.00555
O26 -0.00214 -0.00031 0.00012
O27 0.00091 0.00100 0.00088
O28 -0.00022 -0.00050 0.00089
O29 -0.00142 0.00304 0.00101
O30 -0.01898 0.09573 0.05175
O31 -0.00040 0.00037 0.00112
O32 -0.00375 -0.00776 0.00163
O33 -0.00238 0.00030 0.00203
O34 -0.00237 -0.00060 0.02810
O35 0.00027 0.00212 0.00067
O36 -0.00064 0.00062 0.00102
Si1 -0.00223 -0.00090 0.00289
Si2 -0.00040 -0.00142 0.00575
Si3 -0.00074 -0.00223 -0.00741
Si4 0.00075 -0.00008 -0.00012
Si5 0.00750 0.01038 0.00341
Si6 -0.00595 0.01504 0.00476
Si7 -0.00973 -0.00087 -0.00300
Si8 0.00848 -0.00358 -0.00447
Si9 -0.00242 -0.00506 -0.00294
Si10 0.01047 -0.07337 -0.04465
Si11 0.00290 0.00183 0.00092
Si12 0.00134 0.00088 -0.00114
Sr1 -0.00069 -0.00244 -0.00145
Sr2 -0.00140 -0.01173 0.00027
Sr3 0.00623 -0.01215 0.00027
Sr4 0.00049 -0.00368 0.00062
Cd1 0.00147 -0.00334 0.00414
Cd2 -0.00065 0.00008 0.00187
Pb1 -0.00092 0.00357 0.00049
Pb2 0.00011 -0.00132 0.00074
Pb3 0.00021 -0.00075 0.00083
Pb4 -0.00077 0.01247 -0.00371
Pb5 -0.00074 0.00157 0.00200
Pb6 0.00083 0.00989 -0.00419

O30 moved by -0.00004 -0.00461 0.01427; energy -130441.196029
O1 0.00046 -0.00021 -0.00220
O2 -0.00011 0.00388 -0.00064
O3 0.00152 0.00252 0.00527
O4 -0.00017 -0.00153 0.00735
O5 -0.00024 0.00011 0.00473
O6 -0.00031 -0.00078 0.00078
O7 0.00273 0.00019 -0.00190
O8 -0.00201 0.00239 -0.00246
O9 0.00173 -0.00038 -0.00269
O10 0.01331 0.02257 0.01356
O11 0.00016 -0.00232 0.00362
O12 0.00042 -0.00195 0.00270
O13 0.00117 -0.00142 -0.00717
O14 -0.00211 0.00041 0.00377
O15 -0.00511 0.00314 0.00853
O16 0.00024 0.00052 0.00486
O17 -0.00050 -0.00796 0.01460
O18 -0.01337 0.02312 0.01357
O19 0.00050 0.00070 0.00277
O20 -0.00047 0.00001 0.00093
O21 0.00130 0.00074 -0.00493
O22 -0.00006 0.00056 -0.00524
O23 -0.00118 0.00020 -0.00366
O24 0.00094 0.00223 -0.00121
O25 0.00658 0.00297 0.00887
O26 -0.00076 0.00105 0.00120
O27 0.00082 -0.00199 0.00416
O28 0.00004 -0.00163 0.00214
O29 -0.00248 -0.00111 -0.00283
O30 0.00358 -0.02205 -0.56616
O31 -0.00003 0.00068 0.00463
O32 -0.00060 -0.00306 -0.00607
O33 -0.00327 -0.00207 -0.00066
O34 -0.00014 -0.02206 0.04334
O35 -0.00039 0.00004 -0.00071
O36 -0.00082 -0.00132 0.00280
Si1 -0.00166 0.00042 -0.00848
Si2 -0.00124 0.00026 -0.00756
Si3 -0.00109 0.00199 -0.01402
Si4 0.00107 0.00267 -0.00452
Si5 -0.00104 -0.01543 0.00937
Si6 0.00175 -0.01467 0.01115
Si7 -0.00463 0.00112 0.00387
Si8 0.00394 0.00159 0.00156
Si9 0.00039 -0.00056 0.00372
Si10 -0.00182 0.02328 0.45327
Si11 0.00219 0.00133 -0.00269
Si12 0.00055 0.00174 -0.00407
Sr1 -0.00481 0.00219 -0.00752
Sr2 -0.00428 -0.00556 0.01270
Sr3 0.00428 -0.00469 0.01134
Sr4 0.00476 0.00138 -0.00620
Cd1 0.00005 -0.00876 0.00481
Cd2 -0.00020 -0.00149 -0.00262
Pb1 -0.00020 0.00149 0.00354
Pb2 0.00029 -0.00404 -0.00127
Pb3 0.00034 -0.00113 -0.00317
Pb4 -0.00033 0.00735 0.00185
Pb5 -0.00061 -0.00111 -0.00401
Pb6 0.00094 0.01443 0.00329

O30 moved by 0.00004 0.00461 -0.01427; energy -130441.196206
O1 0.00092 0.00123 0.00045
O2 -0.00126 -0.00489 0.00235
O3 -0.00191 0.00076 -0.00390
O4 -0.00004 0.00130 -0.00795
O5 0.00330 -0.00135 -0.00457
O6 0.00070 -0.00249 -0.00214
O7 -0.00276 0.00423 -0.00064
O8 0.00479 -0.00207 -0.00037
O9 -0.00242 -0.00142 0.00403
O10 -0.01255 -0.02050 -0.01492
O11 0.00083 0.00002 -0.00441
O12 0.00054 -0.00055 -0.00609
O13 -0.00017 0.00110 0.00756
O14 -0.00180 -0.00031 -0.00252
O15 0.00583 -0.00364 -0.01169
O16 -0.00002 -0.00027 -0.00428
O17 -0.00046 0.01063 -0.01137
O18 0.01307 -0.01936 -0.01450
O19 0.00062 -0.00086 -0.00310
O20 -0.00065 0.00014 -0.00059
O21 0.00197 0.00259 0.00595
O22 0.00024 -0.00028 0.00522
O23 -0.00158 -0.00047 0.00642
O24 -0.00424 -0.00549 0.00013
O25 -0.00274 -0.00311 -0.01017
O26 -0.00229 0.00018 -0.00135
O27 0.00016 0.00023 -0.00382
O28 -0.00102 0.00338 -0.00248
O29 0.00273 -0.00239 0.00371
O30 -0.00277 0.01442 0.52722
O31 -0.00061 -0.00023 -0.00151
O32 0.00063 -0.00141 0.00856
O33 0.00227 0.00234 0.00021
O34 -0.00004 0.02124 -0.04213
O35 -0.00023 -0.00034 0.00097
O36 -0.00016 0.00361 -0.00201
Si1 -0.00244 0.00042 0.00831
Si2 -0.00076 0.00014 0.01006
Si3 -0.00116 -0.00139 0.01030
Si4 0.00118 -0.00326 0.00826
Si5 0.00801 0.01774 -0.00963
Si6 -0.00538 0.01631 -0.00817
Si7 -0.00232 -0.00346 -0.00347
Si8 -0.00034 -0.00323 -0.00439
Si9 -0.00020 0.00579 -0.00597
Si10 0.00144 -0.02135 -0.41247
Si11 0.00190 -0.00217 0.00284
Si12 0.00144 -0.00214 0.00156
Sr1 0.00681 -0.00035 0.00665
Sr2 0.00293 0.00402 -0.01219
Sr3 -0.00299 0.00493 -0.01347
Sr4 -0.00672 -0.00132 0.00797
Cd1 0.00080 0.00926 -0.00541
Cd2 -0.00066 0.00091 0.00310
Pb1 -0.00165 -0.00175 -0.00273
Pb2 0.00077 0.00275 0.00126
Pb3 0.00040 -0.00396 0.00600
Pb4 -0.00040 -0.00227 -0.00471
Pb5 -0.00045 0.00239 0.00399
Pb6 0.00093 -0.01404 -0.00398

Si1 moved by 0.01500 0.00000 0.00000; energy -130441.194462
O1 0.00030 0.00032 -0.00045
O2 -0.00233 -0.00009 0.00224
O3 0.23502 0.11677 0.12225
O4 0.00137 0.00143 0.00064
O5 -0.02801 0.00093 0.00234
O6 0.00272 0.00306 -0.00349
O7 -0.00675 0.00679 -0.00696
O8 0.00732 0.00077 -0.00303
O9 -0.00123 -0.00043 -0.00028
O10 -0.00087 0.00009 -0.00054
O11 -0.00691 -0.02278 -0.00242
O12 -0.00104 0.00294 -0.00118
O13 0.00184 0.00021 -0.00031
O14 0.00452 -0.00035 0.00270
O15 -0.01891 -0.00052 -0.02375
O16 -0.00560 0.00524 0.00257
O17 0.00151 -0.00238 -0.00363
O18 0.00040 0.00145 -0.00001
O19 0.24788 -0.08786 -0.07185
O20 0.00069 -0.00415 0.00146
O21 -0.00118 0.00060 -0.00174
O22 -0.00031 0.00025 0.00013
O23 0.00090 -0.00166 0.00330
O24 -0.00500 -0.00409 -0.00559
O25 0.07001 0.00128 -0.04522
O26 -0.00633 -0.00088 -0.00186
O27 0.05761 0.00865 0.00219
O28 0.00259 0.00248 -0.00035
O29 0.00048 -0.00147 0.00059
O30 0.00169 0.00058 0.00040
O31 -0.00668 -0.00364 0.00295
O32 -0.00183 -0.00251 -0.00133
O33 0.00141 0.00130 -0.00114
O34 -0.00035 -0.00083 0.00089
O35 -0.00017 -0.00098 0.00003
O36 -0.00322 0.00062 0.00058
Si1 -0.73493 -0.06861 -0.00951
Si2 0.11346 0.01951 0.02316
Si3 -0.00374 0.03296 0.00247
Si4 0.00433 -0.00860 0.00216
Si5 0.00906 0.00309 0.00192
Si6 -0.00410 0.00053 -0.00008
Si7 -0.00068 -0.00075 0.00423
Si8 -0.00019 -0.00080 -0.00013
Si9 0.00051 0.00225 -0.00115
Si10 0.00030 -0.00189 0.00042
Si11 -0.00709 -0.00219 -0.00095
Si12 0.00523 0.00303 -0.00351
Sr1 0.00550 0.00280 -0.00328
Sr2 0.00312 0.00161 0.00449
Sr3 -0.00318 -0.00422 -0.00368
Sr4 -0.00528 -0.00066 -0.00128
Cd1 -0.00705 -0.00163 0.01220
Cd2 -0.00473 0.01642 0.01008
Pb1 -0.00240 0.00005 0.00213
Pb2 0.05097 0.01055 -0.02734
Pb3 0.02717 -0.01437 0.01980
Pb4 0.00110 0.00289 0.00129
Pb5 0.01147 -0.01584 0.00168
Pb6 -0.00042 0.00274 -0.00526

Si1 moved by -0.01500 0.00000 0.00000; energy -130441.194569
O1 0.00106 0.00069 -0.00129
O2 0.00095 -0.00091 -0.00051
O3 -0.25094 -0.12566 -0.13337
O4 -0.00149 -0.00164 -0.00125
O5 0.03123 -0.00208 -0.00213
O6 -0.00232 -0.00636 0.00212
O7 0.00670 -0.00237 0.00448
O8 -0.00452 -0.00044 0.00019
O9 0.00060 -0.00140 0.00167
O10 0.00150 0.00172 -0.00086
O11 0.00796 0.02029 0.00164
O12 0.00198 -0.00547 -0.00217
O13 -0.00086 -0.00049 0.00070
O14 -0.00842 0.00042 -0.00144
O15 0.01945 0.00011 0.02050
O16 0.00585 -0.00506 -0.00204
O17 -0.00236 0.00490 0.00710
O18 -0.00057 0.00207 -0.00095
O19 -0.22342 0.07698 0.06358
O20 -0.00185 0.00429 -0.00111
O21 0.00448 0.00268 0.00279
O22 0.00048 0.00004 -0.00018
O23 -0.00370 0.00132 -0.00045
O24 0.00167 0.00085 0.00449
O25 -0.06495 -0.00134 0.04109
O26 0.00330 0.00216 0.00173
O27 -0.05693 -0.01258 -0.00164
O28 -0.00363 -0.00076 0.00002
O29 -0.00032 -0.00205 0.00035
O30 -0.00104 -0.00028 -0.00071
O31 0.00601 0.00403 0.00020
O32 0.00189 -0.00193 0.00381
O33 -0.00242 -0.00102 0.00072
O34 0.00017 0.00053 -0.00087
O35 -0.00047 0.00069 0.00026
O36 0.00224 0.00160 0.00022
Si1 0.72157 0.09493 0.03238
Si2 -0.11384 -0.01941 -0.02087
Si3 0.00096 -0.03218 -0.00617
Si4 -0.00204 0.00821 0.00154
Si5 -0.00212 -0.00078 -0.00224
Si6 0.00049 0.00108 0.00300
Si7 -0.00626 -0.00155 -0.00391
Si8 0.00382 -0.00080 -0.00277
Si9 -0.00030 0.00290 -0.00114
Si10 -0.00050 -0.00325 0.00189
Si11 0.01120 0.00143 0.00108
Si12 -0.00322 -0.00338 0.00096
Sr1 -0.00344 -0.00089 0.00240
Sr2 -0.00521 -0.00341 -0.00355
Sr3 0.00526 0.00413 0.00186
Sr4 0.00333 0.00071 0.00310
Cd1 0.00777 0.00214 -0.01261
Cd2 0.00386 -0.01696 -0.00957
Pb1 0.00055 -0.00029 -0.00133
Pb2 -0.05053 -0.01225 0.02781
Pb3 -0.02651 0.00924 -0.01719
Pb4 -0.00185 0.00218 -0.00411
Pb5 -0.01256 0.01719 -0.00174
Pb6 0.00225 -0.00250 0.00451

Si1 moved by -0.00263 0.01477 0.00000; energy -130441.195876
O1 0.00159 0.00070 0.00049
O2 -0.00049 -0.00147 -0.00064
O3 0.06649 0.11193 0.05345
O4 -0.01027 -0.02650 0.00424
O5 0.01023 0.00072 0.00056
O6 0.00271 -0.00855 0.00238
O7 -0.00404 0.00605 -0.00422
O8 0.00187 -0.00074 -0.00593
O9 -0.00013 0.00033 0.00095
O10 -0.00003 -0.00083 -0.00066
O11 -0.02103 0.02277 -0.00015
O12 0.00825 -0.00243 0.00122
O13 0.00131 -0.00082 -0.00183
O14 -0.00066 -0.00958 -0.00023
O15 0.00657 0.00723 0.00772
O16 0.00583 0.00539 -0.00444
O17 -0.01314 -0.01156 -0.01863
O18 0.00011 -0.00077 -0.00005
O19 -0.11455 0.10318 0.04087
O20 -0.00233 -0.00604 0.00069
O21 0.00131 -0.00089 0.00029
O22 0.00028 -0.00059 -0.00089
O23 -0.00149 0.00026 0.00222
O24 -0.00227 -0.00194 -0.00174
O25 -0.00726 0.06163 -0.02255
O26 -0.00204 -0.00234 0.00059
O27 -0.00537 0.24114 -0.05052
O28 0.00243 -0.00963 -0.00173
O29 0.00046 -0.00114 0.00132
O30 0.00005 0.00138 0.00019
O31 -0.00137 -0.00346 0.00167
O32 -0.00017 -0.00314 0.00007
O33 0.00263 0.00288 0.00341
O34 -0.00133 0.00029 0.00325
O35 0.00092 -0.00200 0.00135
O36 0.00003 -0.00358 -0.00024
Si1 0.04062 -0.55339 -0.01983
Si2 -0.03354 -0.04021 -0.01053
Si3 0.07466 0.06330 0.01702
Si4 -0.01045 0.00725 0.00766
Si5 0.00354 0.00345 0.00179
Si6 -0.00341 0.00380 0.00485
Si7 -0.00311 -0.00170 0.00125
Si8 0.00078 -0.00133 -0.00443
Si9 -0.00051 0.00152 -0.00224
Si10 0.00022 0.00002 0.00017
Si11 0.00188 0.01971 -0.00367
Si12 0.00462 0.00764 -0.00095
Sr1 0.00344 0.00253 -0.00366
Sr2 0.00135 -0.00457 0.00282
Sr3 -0.00369 -0.00010 0.01616
Sr4 -0.00838 0.01537 -0.01151
Cd1 -0.00119 0.00122 -0.01345
Cd2 0.00480 0.00941 0.00770
Pb1 -0.00055 0.00061 0.00232
Pb2 0.00951 -0.00935 -0.00823
Pb3 -0.00028 -0.01818 0.00627
Pb4 -0.00142 0.01034 0.00028
Pb5 -0.00774 0.01898 0.00079
Pb6 0.00377 -0.00418 -0.00306

Si1 moved by 0.00263 -0.01477 0.00000; energy -130441.195985
O1 -0.00022 0.00030 -0.00222
O2 -0.00089 0.00045 0.00236
O3 -0.06842 -0.10744 -0.05287
O4 0.01015 0.02641 -0.00484
O5 -0.00706 -0.00195 -0.00039
O6 -0.00242 0.00529 -0.00383
O7 0.00394 -0.00158 0.00169
O8 0.00091 0.00105 0.00312
O9 -0.00048 -0.00214 0.00045
O10 0.00066 0.00266 -0.00073
O11 0.02184 -0.02495 -0.00065
O12 -0.00723 -0.00005 -0.00457
O13 -0.00032 0.00054 0.00222
O14 -0.00328 0.00976 0.00152
O15 -0.00587 -0.00764 -0.01079
O16 -0.00555 -0.00506 0.00499
O17 0.01209 0.01398 0.02194
O18 -0.00029 0.00430 -0.00088
O19 0.12248 -0.10396 -0.04346
O20 0.00130 0.00621 -0.00037
O21 0.00199 0.00412 0.00074
O22 -0.00010 0.00090 0.00084
O23 -0.00132 -0.00061 0.00060
O24 -0.00103 -0.00134 0.00066
O25 0.01154 -0.06090 0.01786
O26 -0.00099 0.00353 -0.00076
O27 0.00936 -0.21689 0.04492
O28 -0.00339 0.01137 0.00139
O29 -0.00030 -0.00236 -0.00036
O30 0.00058 -0.00106 -0.00045
O31 0.00076 0.00391 0.00146
O32 0.00022 -0.00128 0.00241
O33 -0.00359 -0.00256 -0.00381
O34 0.00114 -0.00057 -0.00320
O35 -0.00154 0.00173 -0.00102
O36 -0.00099 0.00587 0.00102
Si1 -0.05387 0.52575 0.03229
Si2 0.03132 0.04041 0.01296
Si3 -0.07646 -0.06188 -0.02091
Si4 0.01259 -0.00781 -0.00391
Si5 0.00340 -0.00115 -0.00209
Si6 -0.00017 -0.00219 -0.00194
Si7 -0.00383 -0.00060 -0.00090
Si8 0.00282 -0.00027 0.00151
Si9 0.00071 0.00359 -0.00009
Si10 -0.00041 -0.00519 0.00211
Si11 0.00223 -0.02068 0.00390
Si12 -0.00274 -0.00802 -0.00157
Sr1 -0.00139 -0.00068 0.00276
Sr2 -0.00341 0.00266 -0.00194
Sr3 0.00569 -0.00003 -0.01775
Sr4 0.00640 -0.01525 0.01321
Cd1 0.00206 -0.00051 0.01302
Cd2 -0.00575 -0.01000 -0.00738
Pb1 -0.00132 -0.00085 -0.00151
Pb2 -0.00824 0.00815 0.00815
Pb3 0.00109 0.01295 -0.00337
Pb4 0.00071 -0.00523 -0.00303
Pb5 0.00679 -0.01764 -0.00083
Pb6 -0.00191 0.00441 0.00233

Si1 moved by -0.00004 -0.00461 0.01427; energy -130441.194881
O1 0.00134 0.00086 -0.00287
O2 -0.00058 -0.00132 -0.00035
O3 0.07627 0.03438 0.11623
O4 0.00488 0.01076 -0.00143
O5 0.00573 -0.00290 0.00955
O6 -0.00353 0.00677 0.00367
O7 -0.00112 0.00356 -0.00532
O8 0.00250 -0.00171 -0.00627
O9 -0.00017 -0.00026 -0.00101
O10 -0.00081 -0.00008 -0.00348
O11 0.01416 -0.00355 0.00434
O12 -0.00339 0.00066 0.00105
O13 0.00066 -0.00335 -0.00455
O14 -0.00135 0.00046 0.00540
O15 -0.00566 -0.00325 0.01064
O16 0.00481 -0.00610 0.00562
O17 0.00380 0.00261 0.01807
O18 0.00112 0.00096 -0.00356
O19 -0.03320 -0.00071 0.06180
O20 0.00201 0.00472 0.00387
O21 0.00133 0.00355 -0.00400
O22 0.00170 -0.00063 -0.00235
O23 0.00033 0.00493 -0.01059
O24 -0.00237 -0.00331 -0.00361
O25 -0.03597 -0.04510 0.39840
O26 0.00027 0.00510 0.00234
O27 0.00294 -0.10943 0.07879
O28 -0.00182 0.00402 0.00401
O29 0.00238 -0.00077 -0.00481
O30 -0.00299 -0.00371 -0.00980
O31 -0.00059 -0.00064 0.00459
O32 -0.00073 -0.00254 -0.00083
O33 -0.00080 0.00122 -0.00904
O34 0.00029 0.00226 -0.00421
O35 -0.00049 -0.00028 -0.00323
O36 0.00017 0.00202 0.00301
Si1 0.00943 0.14314 -0.67453
Si2 -0.00921 0.00498 -0.01947
Si3 -0.03476 -0.02605 -0.02381
Si4 0.00484 0.00213 -0.00999
Si5 0.00469 0.00307 0.00268
Si6 -0.00396 0.00299 0.00627
Si7 -0.00340 -0.00189 0.00484
Si8 -0.00188 -0.00318 0.00900
Si9 -0.00209 0.00357 0.00383
Si10 -0.00006 -0.00353 0.01141
Si11 0.00165 -0.01046 -0.00726
Si12 -0.00136 -0.00330 -0.00726
Sr1 -0.00001 -0.00079 0.00191
Sr2 0.00026 0.00292 0.00037
Sr3 -0.00219 0.02261 0.01032
Sr4 0.00232 -0.00943 0.00809
Cd1 0.02627 -0.01668 0.02797
Cd2 0.00100 0.00793 0.00397
Pb1 -0.00116 0.00004 0.00412
Pb2 -0.03691 -0.00999 -0.01920
Pb3 0.01563 -0.00336 0.01125
Pb4 0.00151 -0.00061 -0.00047
Pb5 -0.00088 -0.00059 -0.00490
Pb6 -0.00085 -0.00271 0.01079

Si1 moved by 0.00004 0.00461 -0.01427; energy -130441.195083
O1 0.00005 0.00014 0.00116
O2 -0.00081 0.00032 0.00208
O3 -0.07746 -0.03217 -0.11338
O4 -0.00503 -0.01094 0.00079
O5 -0.00258 0.00170 -0.00941
O6 0.00389 -0.01000 -0.00500
O7 0.00104 0.00085 0.00282
O8 0.00029 0.00208 0.00347
O9 -0.00047 -0.00158 0.00241
O10 0.00143 0.00190 0.00208
O11 -0.01312 0.00135 -0.00514
O12 0.00435 -0.00316 -0.00449
O13 0.00031 0.00307 0.00496
O14 -0.00256 -0.00040 -0.00414
O15 0.00624 0.00280 -0.01362
O16 -0.00460 0.00638 -0.00500
O17 -0.00476 -0.00013 -0.01459
O18 -0.00129 0.00256 0.00261
O19 0.03247 0.00094 -0.06091
O20 -0.00309 -0.00455 -0.00350
O21 0.00193 -0.00029 0.00508
O22 -0.00151 0.00094 0.00232
O23 -0.00308 -0.00529 0.01343
O24 -0.00093 0.00006 0.00253
O25 0.03385 0.04298 -0.36086
O26 -0.00332 -0.00387 -0.00247
O27 -0.00153 0.11346 -0.07813
O28 0.00083 -0.00224 -0.00433
O29 -0.00221 -0.00277 0.00580
O30 0.00362 0.00399 0.00950
O31 -0.00005 0.00105 -0.00146
O32 0.00079 -0.00189 0.00333
O33 -0.00013 -0.00095 0.00870
O34 -0.00048 -0.00260 0.00424
O35 -0.00013 -0.00001 0.00352
O36 -0.00116 0.00028 -0.00222
Si1 -0.00499 -0.14556 0.63207
Si2 0.00692 -0.00459 0.02185
Si3 0.03243 0.02661 0.02006
Si4 -0.00255 -0.00275 0.01373
Si5 0.00226 -0.00078 -0.00300
Si6 0.00038 -0.00141 -0.00337
Si7 -0.00351 -0.00038 -0.00451
Si8 0.00544 0.00163 -0.01197
Si9 0.00229 0.00158 -0.00613
Si10 -0.00013 -0.00159 -0.00911
Si11 0.00243 0.00959 0.00734
Si12 0.00333 0.00292 0.00471
Sr1 0.00208 0.00267 -0.00273
Sr2 -0.00230 -0.00478 0.00048
Sr3 0.00415 -0.02262 -0.01207
Sr4 -0.00434 0.00960 -0.00627
Cd1 -0.02518 0.01711 -0.02807
Cd2 -0.00187 -0.00852 -0.00341
Pb1 -0.00072 -0.00031 -0.00335
Pb2 0.03783 0.00870 0.01909
Pb3 -0.01508 -0.00177 -0.00838
Pb4 -0.00223 0.00569 -0.00237
Pb5 -0.00020 0.00195 0.00485
Pb6 0.00278 0.00300 -0.01164

Si2 moved by 0.01500 0.00000 0.00000; energy -130441.194550
O1 0.00075 0.00071 -0.00171
O2 0.00188 -0.00018 0.00164
O3 -0.02742 -0.00019 -0.00263
O4 0.00075 0.00693 -0.00209
O5 0.28366 -0.12762 -0.13506
O6 0.00189 -0.00617 0.00090
O7 0.00261 0.00123 -0.00034
O8 -0.00018 -0.00104 -0.00460
O9 0.00019 -0.00121 0.00060
O10 0.00115 0.00188 -0.00041
O11 0.05684 -0.01742 -0.00028
O12 -0.00172 -0.00600 -0.00143
O13 0.00091 0.00017 -0.00013
O14 -0.00009 -0.00324 0.00028
O15 0.06386 -0.00106 0.02197
O16 -0.00712 -0.00670 -0.00335
O17 0.00075 0.00632 0.00661
O18 0.00045 0.00159 -0.00068
O19 0.21273 0.08149 0.07318
O20 -0.00361 0.00053 0.00082
O21 0.00319 0.00357 -0.00030
O22 -0.00036 -0.00037 -0.00074
O23 -0.00482 0.00021 0.00286
O24 -0.00266 0.00170 0.00226
O25 -0.02012 -0.00075 0.01976
O26 -0.00037 0.00510 -0.00035
O27 -0.00758 0.01971 0.00140
O28 -0.00398 -0.00189 0.00010
O29 -0.00044 -0.00257 0.00069
O30 0.00151 -0.00024 -0.00053
O31 0.00003 0.00138 0.00226
O32 0.00094 -0.00269 0.00256
O33 -0.00759 -0.00438 0.00486
O34 -0.00018 0.00089 -0.00048
O35 -0.00058 -0.00054 -0.00045
O36 0.00127 0.00062 0.00101
Si1 0.11088 -0.01250 -0.01255
Si2 -0.72249 0.09797 0.03206
Si3 0.00025 -0.03832 -0.00341
Si4 0.00558 0.01159 0.00062
Si5 0.00112 -0.00038 -0.00297
Si6 -0.00461 0.00216 0.00297
Si7 -0.00618 -0.00099 -0.00136
Si8 0.00427 -0.00096 -0.00459
Si9 0.00024 0.00338 -0.00004
Si10 -0.00060 -0.00351 0.00137
Si11 0.00630 0.00411 -0.00094
Si12 0.00369 -0.00193 -0.00196
Sr1 -0.00211 0.00066 0.00092
Sr2 -0.00649 0.00225 0.00352
Sr3 0.00578 -0.00158 -0.00401
Sr4 0.00212 -0.00084 0.00353
Cd1 -0.00317 0.00347 -0.01373
Cd2 0.00505 0.00193 0.00225
Pb1 0.00172 -0.00024 0.00033
Pb2 0.05269 -0.01406 0.02787
Pb3 0.02513 0.00769 -0.02067
Pb4 -0.00283 0.00053 -0.00237
Pb5 -0.02359 -0.00710 0.00052
Pb6 0.00073 -0.00309 0.00445

Si2 moved by -0.01500 0.00000 0.00000; energy -130441.194576
O1 0.00064 0.00030 -0.00003
O2 -0.00326 -0.00083 0.00008
O3 0.02690 0.00356 0.00407
O4 -0.00108 -0.00714 0.00148
O5 -0.26143 0.11324 0.12239
O6 -0.00156 0.00286 -0.00227
O7 -0.00265 0.00319 -0.00218
O8 0.00296 0.00137 0.00178
O9 -0.00079 -0.00061 0.00080
O10 -0.00053 -0.00005 -0.00099
O11 -0.05533 0.01279 -0.00023
O12 0.00269 0.00346 -0.00191
O13 0.00006 -0.00047 0.00052
O14 -0.00386 0.00331 0.00098
O15 -0.06387 0.00087 -0.02880
O16 0.00726 0.00685 0.00386
O17 -0.00183 -0.00381 -0.00314
O18 -0.00063 0.00192 -0.00026
O19 -0.23098 -0.09245 -0.08242
O20 0.00249 -0.00036 -0.00047
O21 0.00012 -0.00032 0.00139
O22 0.00056 0.00067 0.00068
O23 0.00202 -0.00053 -0.00007
O24 -0.00062 -0.00493 -0.00332
O25 0.02414 0.00071 -0.02110
O26 -0.00264 -0.00384 0.00022
O27 0.00850 -0.02164 -0.00105
O28 0.00297 0.00355 -0.00042
O29 0.00062 -0.00095 0.00024
O30 -0.00092 0.00054 0.00022
O31 -0.00064 -0.00096 0.00087
O32 -0.00087 -0.00173 -0.00006
O33 0.00661 0.00466 -0.00525
O34 -0.00002 -0.00119 0.00051
O35 -0.00003 0.00025 0.00074
O36 -0.00220 0.00164 -0.00021
Si1 -0.11643 0.01288 0.01196
Si2 0.72136 -0.07104 -0.00429
Si3 -0.00196 0.03915 -0.00031
Si4 -0.00337 -0.01192 0.00304
Si5 0.00581 0.00268 0.00265
Si6 0.00102 -0.00056 -0.00004
Si7 -0.00080 -0.00131 0.00169
Si8 -0.00067 -0.00065 0.00167
Si9 -0.00007 0.00176 -0.00224
Si10 0.00042 -0.00164 0.00095
Si11 -0.00216 -0.00487 0.00107
Si12 -0.00173 0.00155 -0.00058
Sr1 0.00412 0.00117 -0.00174
Sr2 0.00433 -0.00414 -0.00273
Sr3 -0.00374 0.00156 0.00231
Sr4 -0.00411 0.00097 -0.00178
Cd1 0.00416 -0.00298 0.01335
Cd2 -0.00590 -0.00252 -0.00177
Pb1 -0.00358 -0.00001 0.00047
Pb2 -0.05099 0.01229 -0.02745
Pb3 -0.02433 -0.01284 0.02330
Pb4 0.00209 0.00457 -0.00045
Pb5 0.02253 0.00867 -0.00052
Pb6 0.00117 0.00333 -0.00520

Si2 moved by -0.00263 0.01477 0.00000; energy -130441.195025
O1 -0.00048 0.00057 0.00072
O2 -0.00117 -0.00160 -0.00184
O3 -0.00086 0.00411 0.00065
O4 0.01047 -0.03224 0.00614
O5 -0.15793 0.13781 0.08543
O6 -0.00142 -0.00617 0.00120
O7 -0.00408 0.00551 0.00139
O8 0.00140 0.00004 -0.00329
O9 -0.00085 -0.00013 0.00168
O10 0.00052 -0.00160 -0.00035
O11 -0.01864 0.27925 -0.06174
O12 -0.00659 -0.00062 0.00156
O13 0.00067 -0.00085 -0.00149
O14 -0.00437 -0.00351 0.00081
O15 -0.01281 0.06677 -0.05428
O16 -0.00487 0.00820 -0.00332
O17 0.01315 -0.01350 -0.01963
O18 0.00005 0.00009 -0.00067
O19 0.04594 0.08216 0.02591
O20 -0.00123 -0.00421 -0.00023
O21 0.00158 -0.00050 0.00061
O22 -0.00004 -0.00048 -0.00066
O23 0.00003 -0.00095 0.00208
O24 -0.00136 -0.00336 -0.00244
O25 0.00198 0.00800 0.00076
O26 0.00089 -0.00583 0.00162
O27 0.02387 0.01637 0.00181
O28 -0.00138 -0.00354 -0.00077
O29 -0.00020 -0.00001 0.00083
O30 0.00012 0.00185 0.00051
O31 0.00106 -0.00580 0.00161
O32 -0.00031 -0.00295 -0.00039
O33 0.00525 0.00495 -0.00373
O34 0.00124 -0.00007 0.00310
O35 -0.00165 -0.00139 0.00184
O36 -0.00503 -0.00938 -0.00188
Si1 -0.00262 -0.03446 -0.00484
Si2 0.20559 -0.63942 0.00460
Si3 -0.08137 0.07641 0.01080
Si4 0.01426 0.00361 0.00742
Si5 0.00317 0.00410 0.00327
Si6 -0.00056 0.00232 0.00424
Si7 -0.00097 -0.00161 -0.00181
Si8 0.00152 -0.00164 -0.00020
Si9 0.00076 0.00094 -0.00292
Si10 -0.00070 0.00021 0.00020
Si11 0.00444 0.00720 -0.00025
Si12 -0.00117 0.01345 -0.00153
Sr1 0.00792 0.01498 -0.01356
Sr2 0.00509 -0.00176 0.01998
Sr3 -0.00269 -0.00340 0.00273
Sr4 -0.00341 0.00242 -0.00283
Cd1 0.00396 0.00109 -0.00899
Cd2 -0.00031 0.00272 0.00155
Pb1 -0.00138 0.00124 0.00207
Pb2 -0.02664 -0.00357 -0.01677
Pb3 -0.00617 -0.02061 0.01336
Pb4 -0.00048 0.01134 -0.00006
Pb5 0.00094 0.05021 0.00422
Pb6 -0.00215 -0.00279 -0.00422

Si2 moved by 0.00263 -0.01477 0.00000; energy -130441.195162
O1 0.00185 0.00043 -0.00245
O2 -0.00020 0.00058 0.00358
O3 0.00040 -0.00082 0.00071
O4 -0.01081 0.03228 -0.00678
O5 0.17109 -0.14116 -0.09092
O6 0.00185 0.00287 -0.00261
O7 0.00400 -0.00105 -0.00391
O8 0.00139 0.00027 0.00045
O9 0.00024 -0.00168 -0.00027
O10 0.00010 0.00343 -0.00103
O11 0.01681 -0.25155 0.05315
O12 0.00752 -0.00184 -0.00493
O13 0.00033 0.00057 0.00187
O14 0.00051 0.00361 0.00044
O15 0.01323 -0.06588 0.04851
O16 0.00507 -0.00787 0.00390
O17 -0.01400 0.01588 0.02290
O18 -0.00022 0.00343 -0.00026
O19 -0.04489 -0.08100 -0.02639
O20 0.00010 0.00433 0.00055
O21 0.00174 0.00372 0.00043
O22 0.00022 0.00079 0.00062
O23 -0.00283 0.00062 0.00072
O24 -0.00194 0.00007 0.00137
O25 0.00181 -0.00802 -0.00194
O26 -0.00399 0.00705 -0.00181
O27 -0.02270 -0.01793 -0.00147
O28 0.00042 0.00531 0.00043
O29 0.00037 -0.00349 0.00012
O30 0.00049 -0.00153 -0.00078
O31 -0.00176 0.00625 0.00152
O32 0.00035 -0.00146 0.00288
O33 -0.00618 -0.00462 0.00330
O34 -0.00143 -0.00021 -0.00304
O35 0.00104 0.00111 -0.00152
O36 0.00400 0.01165 0.00267
Si1 -0.00109 0.03488 0.00469
Si2 -0.21440 0.60853 0.01423
Si3 0.07860 -0.07473 -0.01472
Si4 -0.01196 -0.00425 -0.00367
Si5 0.00380 -0.00179 -0.00359
Si6 -0.00307 -0.00071 -0.00132
Si7 -0.00596 -0.00068 0.00216
Si8 0.00209 0.00003 -0.00271
Si9 -0.00057 0.00418 0.00060
Si10 0.00051 -0.00538 0.00207
Si11 -0.00038 -0.00801 0.00041
Si12 0.00321 -0.01380 -0.00096
Sr1 -0.00585 -0.01311 0.01265
Sr2 -0.00707 -0.00016 -0.01894
Sr3 0.00467 0.00326 -0.00448
Sr4 0.00137 -0.00236 0.00456
Cd1 -0.00312 -0.00039 0.00848
Cd2 -0.00054 -0.00324 -0.00110
Pb1 -0.00048 -0.00148 -0.00127
Pb2 0.02779 0.00248 0.01681
Pb3 0.00681 0.01543 -0.01040
Pb4 -0.00027 -0.00622 -0.00267
Pb5 -0.00206 -0.04961 -0.00432
Pb6 0.00401 0.00301 0.00347

Si2 moved by -0.00004 -0.00461 0.01427; energy -130441.194624
O1 -0.00049 0.00080 -0.00233
O2 -0.00021 -0.00226 -0.00179
O3 -0.00435 -0.00032 0.00719
O4 -0.00516 0.00930 -0.00176
O5 -0.07430 0.02280 0.10865
O6 0.00250 0.00595 0.00513
O7 0.00029 0.00311 -0.00973
O8 0.00068 -0.00051 -0.00305
O9 -0.00289 0.00007 -0.00512
O10 -0.00045 0.00018 -0.00401
O11 0.00158 -0.13121 0.08421
O12 0.00452 0.00062 0.00040
O13 0.00069 -0.00067 -0.00148
O14 -0.00276 0.00013 0.00329
O15 0.02272 -0.06514 0.42272
O16 -0.00437 -0.00544 0.00651
O17 -0.00546 0.00320 0.01933
O18 0.00088 0.00065 -0.00340
O19 0.04220 0.00595 0.06976
O20 -0.00026 0.00282 0.00173
O21 -0.00050 0.00754 -0.01049
O22 -0.00192 -0.00086 -0.00218
O23 -0.00113 0.00172 -0.00312
O24 -0.00162 -0.00362 -0.00351
O25 0.00737 -0.00268 0.01290
O26 -0.00213 0.00361 0.00391
O27 -0.01394 -0.00259 0.00410
O28 0.00033 0.00208 0.00245
O29 -0.00019 -0.00111 -0.00075
O30 0.00411 -0.00402 -0.01032
O31 0.00025 0.00132 0.00343
O32 0.00042 -0.00538 -0.00354
O33 0.00025 0.00090 -0.00390
O34 -0.00052 0.00215 -0.00443
O35 -0.00022 0.00011 -0.00322
O36 0.00183 0.00431 0.00461
Si1 0.01276 0.00434 -0.02098
Si2 -0.01017 0.18743 -0.69830
Si3 0.03481 -0.02758 -0.02312
Si4 -0.00436 0.00189 -0.00968
Si5 0.00253 0.00296 0.00497
Si6 -0.00086 0.00315 0.00440
Si7 0.00028 -0.00384 0.01105
Si8 0.00152 -0.00145 0.00224
Si9 0.00288 0.00364 0.00360
Si10 -0.00039 -0.00340 0.01187
Si11 -0.00109 -0.00312 -0.00581
Si12 0.00087 -0.00473 -0.00485
Sr1 -0.00235 -0.00843 0.00759
Sr2 0.00271 0.02497 0.01338
Sr3 -0.00064 0.00343 -0.00158
Sr4 0.00038 -0.00184 0.00384
Cd1 -0.02703 -0.01715 0.02417
Cd2 -0.00058 0.00024 0.00105
Pb1 -0.00030 0.00089 0.00252
Pb2 0.03070 -0.00793 -0.01711
Pb3 -0.01387 -0.00169 0.01230
Pb4 0.00014 -0.00308 -0.00136
Pb5 0.00148 -0.00002 -0.01241
Pb6 0.00281 -0.00223 0.01001

Si2 moved by 0.00004 0.00461 -0.01427; energy -130441.194803
O1 0.00186 0.00020 0.00063
O2 -0.00116 0.00128 0.00353
O3 0.00388 0.00364 -0.00586
O4 0.00488 -0.00951 0.00112
O5 0.07730 -0.02460 -0.10661
O6 -0.00209 -0.00921 -0.00646
O7 -0.00039 0.00130 0.00729
O8 0.00213 0.00086 0.00022
O9 0.00227 -0.00191 0.00655
O10 0.00107 0.00164 0.00260
O11 -0.00130 0.13587 -0.08477
O12 -0.00357 -0.00313 -0.00385
O13 0.00029 0.00039 0.00189
O14 -0.00118 -0.00006 -0.00203
O15 -0.01835 0.06004 -0.38419
O16 0.00459 0.00571 -0.00588
O17 0.00450 -0.00073 -0.01585
O18 -0.00104 0.00287 0.00245
O19 -0.03983 -0.00591 -0.06876
O20 -0.00085 -0.00268 -0.00138
O21 0.00377 -0.00430 0.01159
O22 0.00209 0.00117 0.00215
O23 -0.00162 -0.00206 0.00596
O24 -0.00168 0.00037 0.00244
O25 -0.00341 0.00259 -0.01402
O26 -0.00093 -0.00240 -0.00402
O27 0.01488 0.00093 -0.00379
O28 -0.00130 -0.00033 -0.00278
O29 0.00037 -0.00243 0.00171
O30 -0.00350 0.00431 0.01001
O31 -0.00088 -0.00090 -0.00032
O32 -0.00036 0.00095 0.00604
O33 -0.00123 -0.00064 0.00351
O34 0.00035 -0.00249 0.00446
O35 -0.00040 -0.00040 0.00350
O36 -0.00280 -0.00201 -0.00381
Si1 -0.01657 -0.00353 0.02076
Si2 0.00374 -0.18927 0.65525
Si3 -0.03699 0.02816 0.01940
Si4 0.00655 -0.00251 0.01344
Si5 0.00444 -0.00068 -0.00529
Si6 -0.00277 -0.00157 -0.00150
Si7 -0.00719 0.00159 -0.01078
Si8 0.00204 -0.00012 -0.00516
Si9 -0.00269 0.00151 -0.00590
Si10 0.00020 -0.00172 -0.00956
Si11 0.00515 0.00230 0.00591
Si12 0.00112 0.00435 0.00233
Sr1 0.00442 0.01040 -0.00842
Sr2 -0.00472 -0.02674 -0.01248
Sr3 0.00263 -0.00351 -0.00022
Sr4 -0.00238 0.00194 -0.00202
Cd1 0.02765 0.01757 -0.02432
Cd2 -0.00028 -0.00081 -0.00053
Pb1 -0.00157 -0.00116 -0.00174
Pb2 -0.02956 0.00664 0.01700
Pb3 0.01484 -0.00344 -0.00947
Pb4 -0.00087 0.00816 -0.00148
Pb5 -0.00255 0.00152 0.01237
Pb6 -0.00099 0.00252 -0.01086

Si3 moved by 0.01500 0.00000 0.00000; energy -130441.196268
O1 -0.00091 0.00047 -0.00105
O2 0.00002 -0.00032 0.00121
O3 -0.01109 -0.01218 -0.00144
O4 0.05948 -0.00088 0.00016
O5 -0.01012 0.01360 0.00094
O6 0.00208 0.00061 -0.00007
O7 -0.00142 0.00377 0.00109
O8 0.00177 0.00023 -0.00210
O9 -0.00112 -0.00118 0.00037
O10 0.00103 0.00050 -0.00003
O11 0.18249 -0.08035 -0.04857
O12 -0.01406 -0.00122 -0.00134
O13 0.00116 0.00058 0.00043
O14 -0.00113 0.00269 -0.00020
O15 0.00022 0.01577 -0.01550
O16 -0.01039 0.00012 0.00001
O17 0.05982 0.00015 -0.00619
O18 0.00073 0.00222 -0.00106
O19 0.03226 0.00127 0.00084
O20 -0.00578 -0.00092 0.00013
O21 0.00227 0.00273 -0.00004
O22 -0.00092 -0.00006 -0.00012
O23 -0.00110 -0.00080 0.00216
O24 -0.00225 -0.00171 -0.00055
O25 0.00042 -0.01549 0.01357
O26 -0.00043 -0.00170 -0.00071
O27 0.15589 0.06456 0.04568
O28 -0.01323 0.00650 0.00172
O29 -0.00071 -0.00150 0.00057
O30 0.00212 0.00007 -0.00013
O31 -0.00094 -0.00334 0.00300
O32 0.00034 -0.00304 0.00084
O33 -0.00240 -0.00140 -0.00270
O34 0.00232 0.00000 -0.00005
O35 -0.00329 -0.00029 0.00004
O36 -0.01420 -0.00581 -0.00151
Si1 -0.00447 0.07665 -0.01084
Si2 0.00020 -0.08098 0.01272
Si3 -0.49383 0.01968 0.00671
Si4 0.03551 -0.00030 0.00174
Si5 0.00376 0.00158 -0.00007
Si6 -0.00273 0.00040 0.00111
Si7 -0.00283 -0.00130 -0.00115
Si8 0.00280 -0.00077 0.00013
Si9 0.00169 0.00271 -0.00101
Si10 -0.00142 -0.00275 0.00114
Si11 0.00530 -0.01137 0.00035
Si12 0.00541 0.01411 -0.00245
Sr1 0.01192 0.01406 -0.02061
Sr2 0.00303 -0.00123 0.01824
Sr3 0.00623 0.00093 -0.01798
Sr4 0.01072 -0.01333 0.02142
Cd1 -0.00610 -0.00022 -0.00052
Cd2 0.00123 0.00183 0.00149
Pb1 0.00017 0.00024 0.00065
Pb2 0.01304 0.00008 0.00046
Pb3 0.01231 -0.00270 0.00070
Pb4 -0.00303 0.00134 -0.00132
Pb5 -0.00390 -0.00223 -0.00018
Pb6 -0.00391 -0.00007 -0.00013

Si3 moved by -0.01500 0.00000 0.00000; energy -130441.196315
O1 0.00230 0.00054 -0.00068
O2 -0.00140 -0.00069 0.00052
O3 0.01061 0.01530 0.00283
O4 -0.05969 -0.00245 0.00129
O5 0.01329 -0.01496 -0.00075
O6 -0.00179 -0.00394 -0.00132
O7 0.00137 0.00067 -0.00358
O8 0.00100 0.00009 -0.00071
O9 0.00051 -0.00062 0.00102
O10 -0.00039 0.00133 -0.00136
O11 -0.16851 0.06690 0.04290
O12 0.01502 -0.00122 -0.00193
O13 -0.00021 -0.00088 -0.00003
O14 -0.00283 -0.00266 0.00150
O15 0.00045 -0.01616 0.01236
O16 0.01061 0.00028 0.00052
O17 -0.06058 0.00159 0.00567
O18 -0.00091 0.00131 0.00012
O19 -0.03115 -0.00129 -0.00118
O20 0.00466 0.00094 0.00021
O21 0.00104 0.00058 0.00112
O22 0.00110 0.00036 0.00007
O23 -0.00171 0.00047 0.00064
O24 -0.00104 -0.00154 -0.00050
O25 0.00347 0.01545 -0.01484
O26 -0.00251 0.00290 0.00055
O27 -0.16552 -0.07664 -0.05045
O28 0.01237 -0.00494 -0.00211
O29 0.00088 -0.00201 0.00037
O30 -0.00150 0.00021 -0.00016
O31 0.00034 0.00371 0.00018
O32 -0.00025 -0.00140 0.00167
O33 0.00141 0.00170 0.00230
O34 -0.00250 -0.00031 0.00005
O35 0.00267 0.00000 0.00028
O36 0.01304 0.00790 0.00225
Si1 0.00025 -0.07604 0.01049
Si2 -0.00203 0.08108 -0.01040
Si3 0.48899 0.00711 0.00220
Si4 -0.03324 -0.00054 0.00192
Si5 0.00317 0.00071 -0.00027
Si6 -0.00086 0.00120 0.00180
Si7 -0.00415 -0.00101 0.00147
Si8 0.00081 -0.00084 -0.00304
Si9 -0.00150 0.00242 -0.00131
Si10 0.00122 -0.00242 0.00118
Si11 -0.00107 0.01090 -0.00025
Si12 -0.00355 -0.01412 -0.00012
Sr1 -0.00986 -0.01212 0.01944
Sr2 -0.00517 -0.00070 -0.01716
Sr3 -0.00415 -0.00108 0.01643
Sr4 -0.01274 0.01351 -0.01998
Cd1 0.00697 0.00081 0.00008
Cd2 -0.00208 -0.00237 -0.00103
Pb1 -0.00203 -0.00048 0.00017
Pb2 -0.01200 -0.00144 -0.00049
Pb3 -0.01157 -0.00245 0.00211
Pb4 0.00230 0.00363 -0.00156
Pb5 0.00285 0.00337 0.00015
Pb6 0.00578 0.00033 -0.00061

Si3 moved by -0.00263 0.01477 0.00000; energy -130441.194814
O1 0.00081 0.00018 -0.00109
O2 -0.00076 -0.00225 0.00114
O3 -0.00723 -0.00691 -0.00256
O4 -0.00949 0.29461 -0.17856
O5 0.00978 -0.01793 -0.00274
O6 0.00264 -0.00853 -0.00583
O7 -0.00047 0.00511 -0.00343
O8 0.00185 -0.00169 -0.00220
O9 0.00022 0.00088 0.00182
O10 -0.00024 -0.00002 0.00138
O11 -0.10696 0.11670 0.03165
O12 0.00280 0.00664 -0.00301
O13 0.00184 0.00004 -0.00074
O14 0.00428 -0.00561 0.00138
O15 0.00501 -0.01257 0.01286
O16 0.00211 0.00437 0.00314
O17 -0.01173 0.07181 0.05519
O18 0.00016 0.00075 0.00184
O19 -0.00103 -0.02258 -0.00097
O20 0.00017 -0.00247 -0.00182
O21 0.00246 0.00016 0.00011
O22 0.00031 0.00046 0.00083
O23 -0.00236 -0.00047 0.00120
O24 -0.00212 -0.00443 -0.00172
O25 -0.00321 -0.00738 0.01014
O26 -0.00602 -0.00632 -0.00488
O27 0.05056 0.10090 0.02217
O28 0.00747 0.00605 -0.00059
O29 -0.00023 0.00008 0.00149
O30 -0.00001 0.00266 0.00240
O31 -0.00672 -0.00385 0.00258
O32 -0.00150 -0.00167 0.00053
O33 0.00010 0.00338 -0.00163
O34 -0.00053 0.00543 0.00708
O35 0.00021 -0.00033 0.00316
O36 -0.00467 0.01007 0.00092
Si1 0.03005 0.05525 -0.00337
Si2 -0.03885 0.08286 -0.00761
Si3 0.08703 -0.68585 0.08021
Si4 -0.00482 -0.01979 -0.00559
Si5 0.00486 0.00398 0.00010
Si6 -0.00288 0.00385 0.00167
Si7 -0.00377 -0.00217 0.00060
Si8 0.00225 -0.00213 -0.00178
Si9 -0.00018 0.00034 -0.00466
Si10 0.00014 -0.00256 -0.00448
Si11 -0.00683 0.00764 0.00448
Si12 0.01180 0.00331 0.00318
Sr1 0.01375 -0.01506 -0.00490
Sr2 -0.00098 -0.00889 -0.01074
Sr3 -0.00063 -0.00823 -0.00586
Sr4 -0.01811 -0.01202 -0.01101
Cd1 0.00120 0.00644 -0.00557
Cd2 -0.00047 0.00583 -0.00085
Pb1 -0.00105 0.00084 0.00138
Pb2 0.00062 0.00658 -0.00199
Pb3 -0.00074 -0.00171 0.00883
Pb4 -0.00029 0.00791 0.01186
Pb5 -0.00106 0.05147 0.00031
Pb6 0.00147 -0.00316 0.00456

Si3 moved by 0.00263 -0.01477 0.00000; energy -130441.194847
O1 0.00056 0.00083 -0.00065
O2 -0.00062 0.00125 0.00059
O3 0.00685 0.01007 0.00396
O4 0.01017 -0.27395 0.15963
O5 -0.00673 0.01655 0.00293
O6 -0.00228 0.00521 0.00446
O7 0.00041 -0.00069 0.00091
O8 0.00094 0.00202 -0.00061
O9 -0.00084 -0.00272 -0.00043
O10 0.00086 0.00186 -0.00279
O11 0.11873 -0.12501 -0.03604
O12 -0.00183 -0.00910 -0.00038
O13 -0.00086 -0.00030 0.00113
O14 -0.00817 0.00568 -0.00009
O15 -0.00446 0.01216 -0.01601
O16 -0.00189 -0.00411 -0.00253
O17 0.01107 -0.07049 -0.05476
O18 -0.00034 0.00279 -0.00280
O19 0.00221 0.02244 0.00064
O20 -0.00127 0.00263 0.00216
O21 0.00083 0.00309 0.00092
O22 -0.00013 -0.00015 -0.00086
O23 -0.00042 0.00014 0.00160
O24 -0.00117 0.00117 0.00065
O25 0.00721 0.00724 -0.01136
O26 0.00297 0.00752 0.00474
O27 -0.05316 -0.10416 -0.02340
O28 -0.00834 -0.00424 0.00025
O29 0.00040 -0.00361 -0.00055
O30 0.00064 -0.00240 -0.00271
O31 0.00608 0.00431 0.00057
O32 0.00156 -0.00273 0.00196
O33 -0.00108 -0.00310 0.00120
O34 0.00034 -0.00576 -0.00705
O35 -0.00083 0.00005 -0.00287
O36 0.00370 -0.00774 -0.00013
Si1 -0.03490 -0.05458 0.00308
Si2 0.03785 -0.08312 0.00993
Si3 -0.09805 0.67509 -0.05714
Si4 0.00700 0.01909 0.00925
Si5 0.00209 -0.00171 -0.00042
Si6 -0.00072 -0.00227 0.00124
Si7 -0.00316 -0.00012 -0.00023
Si8 0.00136 0.00054 -0.00111
Si9 0.00038 0.00482 0.00236
Si10 -0.00032 -0.00258 0.00682
Si11 0.01083 -0.00838 -0.00432
Si12 -0.00976 -0.00372 -0.00571
Sr1 -0.01178 0.01687 0.00411
Sr2 -0.00108 0.00710 0.01161
Sr3 0.00267 0.00818 0.00402
Sr4 0.01613 0.01200 0.01275
Cd1 -0.00037 -0.00588 0.00516
Cd2 -0.00041 -0.00640 0.00130
Pb1 -0.00082 -0.00110 -0.00059
Pb2 0.00045 -0.00786 0.00197
Pb3 0.00148 -0.00335 -0.00600
Pb4 -0.00043 -0.00283 -0.01452
Pb5 0.00006 -0.04997 -0.00053
Pb6 0.00039 0.00344 -0.00531

Si3 moved by -0.00004 -0.00461 0.01427; energy -130441.193561
O1 -0.00062 0.00027 -0.00234
O2 -0.00044 0.00010 -0.00323
O3 -0.00091 0.00066 0.00250
O4 -0.00121 -0.23202 0.22383
O5 0.00511 0.00420 0.00322
O6 0.00048 -0.00275 0.00853
O7 0.00006 0.00022 -0.00659
O8 0.00170 0.00060 -0.00549
O9 -0.00204 -0.00010 -0.00313
O10 0.00048 0.00391 -0.00624
O11 -0.01475 -0.01202 0.05942
O12 -0.00004 -0.00277 0.00348
O13 0.00272 -0.00074 -0.00761
O14 -0.00836 0.00388 0.00470
O15 -0.00426 0.00416 0.00641
O16 0.00045 0.00085 0.00519
O17 -0.00641 0.02856 0.41633
O18 -0.00014 0.00477 -0.00600
O19 -0.00113 0.00007 0.00372
O20 -0.00025 -0.00093 0.00311
O21 0.00261 -0.00766 -0.00765
O22 0.00001 0.00015 -0.00496
O23 -0.00139 0.00023 -0.00105
O24 -0.00220 -0.00160 -0.00490
O25 0.00613 0.00373 0.00768
O26 -0.00005 0.00012 0.01033
O27 0.01756 -0.00961 0.06204
O28 0.00281 -0.00353 0.00697
O29 0.00041 0.00026 -0.00306
O30 0.00045 0.00475 -0.01139
O31 0.00574 0.00406 0.00501
O32 -0.00228 -0.00215 -0.00657
O33 -0.00100 -0.00206 -0.00427
O34 0.00019 -0.00012 -0.01260
O35 -0.00053 0.00181 -0.00655
O36 -0.00276 -0.00327 0.00802
Si1 -0.00787 -0.00197 -0.01438
Si2 0.00938 -0.00893 -0.01422
Si3 0.00075 0.26153 -0.81486
Si4 0.00091 -0.00142 -0.00734
Si5 0.00233 -0.00177 0.00944
Si6 -0.00076 -0.00190 0.01066
Si7 0.00014 -0.00093 0.00687
Si8 0.00323 -0.00192 0.00278
Si9 0.00065 0.00094 0.00814
Si10 -0.00033 -0.00728 0.01626
Si11 0.00495 0.00337 -0.01133
Si12 -0.00380 0.00305 -0.01245
Sr1 -0.02300 -0.00127 0.01745
Sr2 0.02113 -0.00932 0.01665
Sr3 -0.02207 -0.00882 0.01627
Sr4 0.02412 -0.00265 0.01962
Cd1 -0.00119 -0.00406 -0.00022
Cd2 -0.00038 -0.00328 0.00362
Pb1 -0.00059 0.00216 0.00346
Pb2 -0.00089 -0.00339 -0.00467
Pb3 0.00000 -0.00147 0.00306
Pb4 -0.00061 0.03510 0.00958
Pb5 -0.00147 -0.03699 -0.00829
Pb6 -0.00073 0.00518 0.00704

Si3 moved by 0.00004 0.00461 -0.01427; energy -130441.193677
O1 0.00201 0.00076 0.00062
O2 -0.00094 -0.00112 0.00495
O3 0.00047 0.00254 -0.00111
O4 0.00100 0.25564 -0.23774
O5 -0.00194 -0.00546 -0.00303
O6 -0.00015 -0.00050 -0.00988
O7 -0.00014 0.00424 0.00410
O8 0.00110 -0.00028 0.00267
O9 0.00142 -0.00170 0.00453
O10 0.00012 -0.00215 0.00485
O11 0.01408 0.01123 -0.05934
O12 0.00100 0.00031 -0.00694
O13 -0.00178 0.00041 0.00805
O14 0.00442 -0.00382 -0.00350
O15 0.00484 -0.00451 -0.00942
O16 -0.00023 -0.00059 -0.00456
O17 0.00485 -0.01803 -0.37727
O18 -0.00002 -0.00131 0.00506
O19 0.00222 -0.00031 -0.00400
O20 -0.00087 0.00109 -0.00278
O21 0.00067 0.01102 0.00877
O22 0.00018 0.00013 0.00491
O23 -0.00139 -0.00055 0.00388
O24 -0.00110 -0.00167 0.00383
O25 -0.00215 -0.00373 -0.00882
O26 -0.00294 0.00115 -0.01047
O27 -0.01523 0.00924 -0.06077
O28 -0.00379 0.00526 -0.00727
O29 -0.00023 -0.00377 0.00400
O30 0.00017 -0.00447 0.01105
O31 -0.00636 -0.00366 -0.00193
O32 0.00238 -0.00232 0.00910
O33 0.00006 0.00239 0.00387
O34 -0.00038 -0.00019 0.01279
O35 -0.00009 -0.00212 0.00687
O36 0.00178 0.00554 -0.00720
Si1 0.00391 0.00293 0.01391
Si2 -0.01147 0.00941 0.01637
Si3 -0.00210 -0.29612 0.78711
Si4 0.00134 0.00084 0.01106
Si5 0.00462 0.00413 -0.00978
Si6 -0.00285 0.00356 -0.00776
Si7 -0.00710 -0.00141 -0.00656
Si8 0.00035 0.00029 -0.00570
Si9 -0.00046 0.00421 -0.01047
Si10 0.00013 0.00228 -0.01397
Si11 -0.00079 -0.00420 0.01152
Si12 0.00574 -0.00345 0.00999
Sr1 0.02549 0.00326 -0.01847
Sr2 -0.02293 0.00749 -0.01558
Sr3 0.02382 0.00878 -0.01784
Sr4 -0.02657 0.00286 -0.01800
Cd1 0.00206 0.00454 -0.00025
Cd2 -0.00047 0.00273 -0.00312
Pb1 -0.00128 -0.00240 -0.00267
Pb2 0.00191 0.00207 0.00462
Pb3 0.00073 -0.00366 -0.00017
Pb4 -0.00013 -0.03010 -0.01246
Pb5 0.00039 0.03834 0.00826
Pb6 0.00261 -0.00504 -0.00788

Si5 moved by 0.01500 0.00000 0.00000; energy -130441.194713
O1 0.00157 -0.00160 -0.00048
O2 0.20694 -0.07469 -0.05841
O3 -0.00328 -0.00018 -0.00299
O4 0.00013 -0.00208 0.00061
O5 0.00649 0.00209 -0.00072
O6 -0.00075 -0.00361 0.00249
O7 0.00536 0.00354 0.00177
O8 -0.02878 0.00161 0.00123
O9 0.00284 0.00085 0.00008
O10 0.05525 0.01942 0.00010
O11 0.00134 -0.00135 -0.00015
O12 0.00015 -0.00809 -0.00635
O13 -0.02237 0.00224 -0.02126
O14 -0.00454 0.00005 0.00126
O15 0.00159 0.00028 -0.00208
O16 -0.00038 0.00097 -0.00023
O17 0.00013 0.00074 0.00143
O18 -0.00879 -0.01886 -0.00281
O19 -0.00094 0.00069 0.00131
O20 -0.00097 -0.00025 0.00001
O21 0.00322 0.00270 -0.00101
O22 -0.00616 0.00479 0.00322
O23 -0.00573 -0.00185 0.00017
O24 0.25798 0.09292 0.14835
O25 0.00057 -0.00060 -0.00248
O26 0.00374 0.00020 -0.00050
O27 -0.00111 -0.00187 0.00007
O28 -0.00212 0.00004 -0.00108
O29 -0.00295 -0.00126 0.00074
O30 0.00146 -0.00374 -0.00619
O31 0.00371 0.00429 -0.00453
O32 0.06851 0.00449 -0.04946
O33 -0.00598 -0.00128 0.00162
O34 0.00106 0.00009 0.00160
O35 -0.00370 0.00561 0.00075
O36 0.00041 0.00106 -0.00102
Si1 0.00353 0.00148 0.00155
Si2 -0.00334 -0.00054 0.00000
Si3 -0.00083 0.00175 -0.00261
Si4 0.00178 -0.00048 0.00560
Si5 -0.70448 -0.09385 -0.03151
Si6 0.10935 0.01685 0.01961
Si7 -0.00868 -0.00294 0.00027
Si8 0.00444 0.00127 -0.00291
Si9 0.00499 -0.00856 -0.00259
Si10 0.00159 0.03326 0.00762
Si11 0.00484 0.00046 0.00043
Si12 -0.00169 0.00186 0.00333
Sr1 -0.00521 0.00009 -0.00348
Sr2 -0.00596 -0.00519 -0.00217
Sr3 0.00552 0.00167 0.00283
Sr4 0.00491 0.00329 -0.00224
Cd1 0.00108 0.00153 0.00164
Cd2 0.02081 -0.00565 0.01303
Pb1 0.05321 0.01398 -0.02730
Pb2 -0.00090 -0.00150 0.00172
Pb3 -0.00685 0.01916 0.01053
Pb4 -0.00797 0.00146 0.00881
Pb5 -0.00332 0.00407 -0.00989
Pb6 0.00928 -0.01082 0.00270

Si5 moved by -0.01500 0.00000 0.00000; energy -130441.194580
O1 -0.00016 0.00262 -0.00126
O2 -0.22998 0.08398 0.06788
O3 0.00292 0.00348 0.00441
O4 -0.00036 0.00182 -0.00119
O5 -0.00345 -0.00334 0.00090
O6 0.00111 0.00033 -0.00388
O7 -0.00543 0.00091 -0.00429
O8 0.03141 -0.00136 -0.00409
O9 -0.00340 -0.00264 0.00131
O10 -0.05409 -0.01519 -0.00164
O11 -0.00036 -0.00094 -0.00063
O12 0.00083 0.00564 0.00297
O13 0.02346 -0.00258 0.02177
O14 0.00062 0.00005 -0.00003
O15 -0.00095 -0.00073 -0.00103
O16 0.00061 -0.00071 0.00084
O17 -0.00111 0.00175 0.00198
O18 0.00854 0.02258 0.00187
O19 0.00206 -0.00084 -0.00164
O20 -0.00016 0.00040 0.00033
O21 0.00008 0.00057 0.00205
O22 0.00630 -0.00443 -0.00318
O23 0.00291 0.00150 0.00263
O24 -0.24413 -0.08565 -0.13547
O25 0.00334 0.00052 0.00125
O26 -0.00680 0.00102 0.00037
O27 0.00210 0.00013 0.00027
O28 0.00114 0.00170 0.00076
O29 0.00312 -0.00219 0.00021
O30 -0.00095 0.00401 0.00583
O31 -0.00434 -0.00384 0.00765
O32 -0.06978 -0.00904 0.05454
O33 0.00499 0.00159 -0.00204
O34 -0.00135 -0.00046 -0.00155
O35 0.00308 -0.00582 -0.00050
O36 -0.00139 0.00123 0.00181
Si1 -0.00765 -0.00067 -0.00173
Si2 0.00135 0.00093 0.00249
Si3 -0.00142 -0.00117 -0.00114
Si4 0.00046 -0.00010 -0.00190
Si5 0.71717 0.07251 0.00709
Si6 -0.11439 -0.01490 -0.01642
Si7 0.00171 0.00060 0.00010
Si8 -0.00084 -0.00292 0.00002
Si9 -0.00483 0.01348 0.00028
Si10 -0.00125 -0.03864 -0.00536
Si11 -0.00074 -0.00126 -0.00026
Si12 0.00369 -0.00225 -0.00583
Sr1 0.00721 0.00179 0.00260
Sr2 0.00381 0.00333 0.00307
Sr3 -0.00347 -0.00180 -0.00469
Sr4 -0.00691 -0.00326 0.00407
Cd1 -0.00021 -0.00094 -0.00212
Cd2 -0.02157 0.00512 -0.01236
Pb1 -0.05438 -0.01375 0.02765
Pb2 0.00196 0.00020 -0.00173
Pb3 0.00756 -0.02435 -0.00776
Pb4 0.00738 0.00368 -0.01167
Pb5 0.00229 -0.00276 0.00982
Pb6 -0.00738 0.01104 -0.00346

Si5 moved by -0.00263 0.01477 0.00000; energy -130441.195811
O1 0.00029 -0.00507 -0.00040
O2 -0.11446 0.10494 0.04290
O3 -0.00164 0.00078 -0.00279
O4 -0.00135 0.00044 0.00316
O5 0.00201 -0.00094 -0.00329
O6 0.00083 -0.00223 0.00027
O7 0.00121 -0.00706 -0.00158
O8 0.00739 0.00187 0.00009
O9 0.00416 -0.01090 -0.00217
O10 0.00005 0.25328 -0.04269
O11 0.00055 -0.00326 0.00023
O12 0.00199 -0.00430 -0.00102
O13 0.00726 0.00616 0.01023
O14 -0.00205 0.00136 0.00133
O15 0.00152 -0.00079 -0.00372
O16 0.00016 -0.00051 -0.00037
O17 -0.00040 0.00309 0.00276
O18 -0.02171 0.02657 0.00173
O19 0.00055 -0.00086 -0.00159
O20 -0.00004 0.00042 0.00154
O21 0.00291 -0.00332 0.00153
O22 0.00458 0.00788 -0.00440
O23 -0.00215 -0.00355 0.00232
O24 0.04646 0.08163 0.03943
O25 0.00085 -0.00082 -0.00316
O26 -0.00340 0.00005 0.00222
O27 0.00006 -0.00258 0.00030
O28 -0.00047 0.00166 0.00034
O29 0.00091 -0.00546 -0.00041
O30 -0.01257 -0.01055 -0.01993
O31 0.00267 0.00443 0.00545
O32 -0.00284 0.06322 -0.03781
O33 -0.00203 -0.00400 0.00111
O34 -0.01032 -0.02723 0.00377
O35 0.00772 -0.00013 0.00274
O36 -0.00040 0.00161 0.00136
Si1 -0.00112 0.00286 0.00247
Si2 -0.00210 0.00299 0.00421
Si3 -0.00075 0.00297 -0.00384
Si4 0.00086 -0.00129 0.00114
Si5 0.05237 -0.55044 -0.00379
Si6 -0.03695 -0.03793 -0.01032
Si7 -0.00432 0.01566 -0.00287
Si8 0.00411 0.00578 -0.00191
Si9 -0.01425 0.00741 0.00614
Si10 0.07695 0.05788 0.02062
Si11 0.00196 -0.00103 -0.00092
Si12 0.00163 -0.00098 -0.00500
Sr1 -0.00727 0.01719 -0.01476
Sr2 -0.00558 -0.00340 0.01647
Sr3 0.00348 -0.00392 0.00128
Sr4 0.00130 0.00202 -0.00222
Cd1 0.00014 0.00549 0.00245
Cd2 -0.00103 -0.01022 0.00321
Pb1 0.01027 -0.00804 -0.00725
Pb2 0.00079 0.00036 0.00196
Pb3 0.00707 0.01300 0.01185
Pb4 -0.00368 0.00675 -0.01637
Pb5 0.00174 -0.00600 -0.00162
Pb6 -0.00388 0.01711 -0.00041

Si5 moved by 0.00263 -0.01477 0.00000; energy -130441.195649
O1 0.00103 0.00607 -0.00131
O2 0.10622 -0.10502 -0.03884
O3 0.00123 0.00256 0.00419
O4 0.00114 -0.00073 -0.00376
O5 0.00106 -0.00027 0.00344
O6 -0.00047 -0.00105 -0.00165
O7 -0.00126 0.01142 -0.00095
O8 -0.00469 -0.00156 -0.00292
O9 -0.00482 0.00912 0.00359
O10 -0.00357 -0.28031 0.04654
O11 0.00045 0.00097 -0.00102
O12 -0.00104 0.00179 -0.00242
O13 -0.00629 -0.00648 -0.00989
O14 -0.00187 -0.00128 -0.00009
O15 -0.00088 0.00034 0.00062
O16 0.00005 0.00076 0.00096
O17 -0.00056 -0.00060 0.00063
O18 0.02173 -0.02313 -0.00266
O19 0.00057 0.00072 0.00127
O20 -0.00108 -0.00027 -0.00121
O21 0.00044 0.00661 -0.00042
O22 -0.00444 -0.00767 0.00441
O23 -0.00065 0.00326 0.00050
O24 -0.05006 -0.08657 -0.04081
O25 0.00307 0.00073 0.00193
O26 0.00037 0.00119 -0.00237
O27 0.00092 0.00084 0.00004
O28 -0.00052 0.00007 -0.00069
O29 -0.00076 0.00194 0.00137
O30 0.01328 0.01091 0.01971
O31 -0.00333 -0.00404 -0.00234
O32 0.00251 -0.06893 0.04317
O33 0.00103 0.00428 -0.00151
O34 0.01004 0.02676 -0.00372
O35 -0.00842 -0.00017 -0.00248
O36 -0.00057 0.00066 -0.00059
Si1 -0.00297 -0.00204 -0.00265
Si2 0.00010 -0.00262 -0.00172
Si3 -0.00150 -0.00237 0.00011
Si4 0.00138 0.00074 0.00263
Si5 -0.03320 0.58470 -0.00685
Si6 0.03346 0.03971 0.01330
Si7 -0.00266 -0.01793 0.00313
Si8 -0.00043 -0.00740 -0.00099
Si9 0.01459 -0.00227 -0.00851
Si10 -0.07760 -0.06383 -0.01821
Si11 0.00215 0.00023 0.00108
Si12 0.00036 0.00060 0.00251
Sr1 0.00931 -0.01539 0.01400
Sr2 0.00352 0.00159 -0.01577
Sr3 -0.00147 0.00389 -0.00308
Sr4 -0.00329 -0.00193 0.00403
Cd1 0.00071 -0.00495 -0.00296
Cd2 0.00015 0.00973 -0.00278
Pb1 -0.01235 0.00769 0.00814
Pb2 0.00027 -0.00167 -0.00196
Pb3 -0.00620 -0.01808 -0.00885
Pb4 0.00293 -0.00179 0.01351
Pb5 -0.00278 0.00734 0.00152
Pb6 0.00566 -0.01688 -0.00037

Si5 moved by -0.00004 -0.00461 0.01427; energy -130441.194886
O1 0.00265 0.00547 0.00125
O2 -0.03135 -0.00201 0.06203
O3 -0.00137 0.00120 -0.00182
O4 0.00059 0.00269 -0.00468
O5 0.00259 -0.00176 -0.00427
O6 -0.00689 0.00379 -0.01307
O7 0.00027 0.00392 0.00390
O8 0.00449 -0.00343 0.00618
O9 -0.00209 0.00163 0.00564
O10 -0.00207 -0.12380 0.07122
O11 0.00164 -0.00169 -0.00352
O12 -0.00002 -0.00382 -0.00707
O13 0.00066 -0.00188 0.01150
O14 -0.00237 -0.00021 -0.00372
O15 0.00012 -0.00357 -0.00590
O16 0.00183 -0.00021 -0.00265
O17 -0.00269 -0.00265 -0.00675
O18 0.01259 -0.00006 0.00308
O19 0.00088 -0.00082 -0.00163
O20 -0.00193 -0.00007 -0.00241
O21 0.00061 0.00715 0.00523
O22 0.00731 -0.00635 0.00507
O23 -0.00047 0.00226 0.00307
O24 0.09393 0.02346 0.12597
O25 0.00147 -0.00039 -0.00206
O26 0.00089 0.00353 -0.00919
O27 -0.00054 -0.00175 -0.00234
O28 -0.00144 0.00062 -0.00235
O29 0.00074 -0.00152 0.00321
O30 0.00414 0.00019 0.01470
O31 -0.00140 0.00184 -0.00858
O32 -0.04797 -0.06137 0.36686
O33 -0.00063 0.00042 0.00368
O34 0.00432 0.01006 -0.00073
O35 -0.00454 0.00222 0.00385
O36 0.00120 0.00271 -0.00540
Si1 -0.00069 0.00181 0.00259
Si2 -0.00320 0.00220 0.00643
Si3 -0.00116 -0.00038 0.00849
Si4 -0.00008 0.00021 0.00865
Si5 0.00709 0.18046 -0.64717
Si6 -0.01244 0.00444 -0.01410
Si7 -0.00283 -0.00916 -0.00573
Si8 -0.00119 -0.00411 -0.00622
Si9 0.00341 0.00684 -0.01448
Si10 -0.03043 -0.02473 -0.02063
Si11 0.00577 0.00144 0.00561
Si12 -0.00048 -0.00227 0.00993
Sr1 0.00397 -0.01010 0.00642
Sr2 -0.00392 0.02150 0.01354
Sr3 0.00228 0.00336 -0.00093
Sr4 -0.00146 -0.00131 0.00294
Cd1 0.00210 -0.00250 -0.00063
Cd2 0.01192 0.00021 0.00741
Pb1 -0.03755 -0.00642 -0.01971
Pb2 0.00022 -0.00069 0.00356
Pb3 0.00179 0.01007 0.00507
Pb4 0.02729 -0.02212 0.03111
Pb5 -0.00658 -0.00196 0.01474
Pb6 0.00101 -0.00258 -0.00520

Si5 moved by 0.00004 0.00461 -0.01427; energy -130441.194692
O1 -0.00129 -0.00448 -0.00300
O2 0.03163 0.00070 -0.06151
O3 0.00099 0.00207 0.00322
O4 -0.00080 -0.00290 0.00409
O5 0.00044 0.00047 0.00443
O6 0.00735 -0.00707 0.01167
O7 -0.00032 0.00053 -0.00641
O8 -0.00176 0.00374 -0.00898
O9 0.00149 -0.00347 -0.00426
O10 0.00225 0.12073 -0.07359
O11 -0.00066 -0.00059 0.00274
O12 0.00097 0.00137 0.00370
O13 0.00034 0.00158 -0.01121
O14 -0.00152 0.00032 0.00498
O15 0.00052 0.00312 0.00277
O16 -0.00162 0.00046 0.00324
O17 0.00173 0.00516 0.01016
O18 -0.01283 0.00349 -0.00402
O19 0.00026 0.00066 0.00130
O20 0.00079 0.00022 0.00271
O21 0.00270 -0.00391 -0.00420
O22 -0.00716 0.00664 -0.00514
O23 -0.00233 -0.00258 -0.00028
O24 -0.09500 -0.02491 -0.12785
O25 0.00244 0.00030 0.00080
O26 -0.00399 -0.00229 0.00899
O27 0.00154 0.00002 0.00268
O28 0.00046 0.00115 0.00201
O29 -0.00057 -0.00201 -0.00228
O30 -0.00351 0.00012 -0.01508
O31 0.00071 -0.00134 0.01158
O32 0.05553 0.06215 -0.40460
O33 -0.00037 -0.00012 -0.00409
O34 -0.00457 -0.01044 0.00082
O35 0.00391 -0.00251 -0.00351
O36 -0.00219 -0.00038 0.00614
Si1 -0.00343 -0.00099 -0.00276
Si2 0.00120 -0.00180 -0.00393
Si3 -0.00109 0.00093 -0.01223
Si4 0.00233 -0.00080 -0.00493
Si5 -0.01132 -0.17987 0.69049
Si6 0.00908 -0.00284 0.01708
Si7 -0.00412 0.00689 0.00610
Si8 0.00482 0.00250 0.00335
Si9 -0.00327 -0.00166 0.01218
Si10 0.03033 0.01967 0.02297
Si11 -0.00171 -0.00231 -0.00546
Si12 0.00251 0.00183 -0.01230
Sr1 -0.00189 0.01183 -0.00733
Sr2 0.00191 -0.02345 -0.01276
Sr3 -0.00029 -0.00344 -0.00083
Sr4 -0.00055 0.00137 -0.00120
Cd1 -0.00125 0.00309 0.00019
Cd2 -0.01257 -0.00075 -0.00698
Pb1 0.03582 0.00621 0.02063
Pb2 0.00086 -0.00058 -0.00354
Pb3 -0.00103 -0.01517 -0.00239
Pb4 -0.02817 0.02736 -0.03419
Pb5 0.00542 0.00323 -0.01464
Pb6 0.00086 0.00278 0.00444

Si6 moved by 0.01500 0.00000 0.00000; energy -130441.194557
O1 -0.00159 0.00119 -0.00017
O2 0.21972 0.08168 0.06723
O3 -0.00308 0.00533 0.00397
O4 0.00032 0.00187 -0.00091
O5 -0.00015 -0.00187 -0.00229
O6 0.00441 -0.00107 -0.00013
O7 0.00076 -0.00013 -0.00114
O8 0.26194 -0.09389 -0.14790
O9 -0.00394 -0.00305 0.00080
O10 -0.00803 0.02180 0.00158
O11 0.00097 -0.00104 -0.00070
O12 0.00016 -0.00228 -0.00280
O13 0.06839 -0.00640 0.04075
O14 0.00240 -0.00366 0.00734
O15 0.00047 0.00007 -0.00127
O16 -0.00063 -0.00032 -0.00067
O17 0.00043 0.00167 0.00160
O18 0.05494 -0.01858 -0.00131
O19 0.00361 0.00029 0.00092
O20 -0.00122 0.00026 -0.00006
O21 0.00272 0.00089 0.00064
O22 -0.00681 -0.00575 -0.00438
O23 0.00042 0.00172 0.00207
O24 -0.03177 -0.00327 -0.00401
O25 0.00285 -0.00032 0.00031
O26 -0.00353 0.00218 -0.00385
O27 0.00152 0.00041 0.00033
O28 -0.00059 0.00009 0.00000
O29 0.00259 -0.00320 0.00095
O30 0.00166 0.00458 0.00500
O31 -0.00263 -0.00036 0.00092
O32 -0.02378 -0.00445 0.02230
O33 -0.00001 0.00080 0.00101
O34 0.00072 0.00691 -0.00120
O35 -0.00410 -0.00754 -0.00004
O36 -0.00124 0.00101 -0.00006
Si1 -0.00435 -0.00165 -0.00304
Si2 -0.00382 0.00096 0.00249
Si3 -0.00206 -0.00097 -0.00119
Si4 0.00212 0.00034 0.00358
Si5 0.11607 -0.01450 -0.01611
Si6 -0.72131 0.08134 0.02284
Si7 -0.00085 0.00160 -0.00208
Si8 0.00220 -0.00187 -0.00190
Si9 0.00587 0.01590 0.00029
Si10 0.00179 -0.04116 -0.00317
Si11 0.00005 -0.00180 -0.00422
Si12 0.00346 -0.00004 -0.00146
Sr1 0.00487 -0.00053 0.00164
Sr2 0.00352 -0.00217 -0.00225
Sr3 -0.00402 0.00358 0.00215
Sr4 -0.00515 0.00131 0.00214
Cd1 -0.00075 -0.00112 -0.00094
Cd2 0.02183 0.00621 -0.01673
Pb1 0.05393 -0.01540 0.03015
Pb2 0.00315 -0.00046 0.00026
Pb3 0.00872 0.00041 0.00383
Pb4 -0.00661 0.00452 -0.01069
Pb5 -0.00292 -0.00344 0.00920
Pb6 -0.01366 -0.00663 0.00036

Si6 moved by -0.01500 0.00000 0.00000; energy -130441.194621
O1 0.00296 -0.00019 -0.00156
O2 -0.20063 -0.07265 -0.05782
O3 0.00268 -0.00202 -0.00255
O4 -0.00052 -0.00213 0.00032
O5 0.00320 0.00064 0.00246
O6 -0.00401 -0.00223 -0.00124
O7 -0.00079 0.00459 -0.00137
O8 -0.27847 0.10543 0.15965
O9 0.00334 0.00130 0.00060
O10 0.00872 -0.01979 -0.00297
O11 0.00002 -0.00125 -0.00008
O12 0.00079 -0.00021 -0.00060
O13 -0.06633 0.00586 -0.03737
O14 -0.00632 0.00376 -0.00609
O15 0.00018 -0.00050 -0.00184
O16 0.00083 0.00059 0.00129
O17 -0.00137 0.00082 0.00180
O18 -0.05577 0.02447 0.00023
O19 -0.00248 -0.00044 -0.00124
O20 0.00009 -0.00011 0.00039
O21 0.00061 0.00239 0.00041
O22 0.00705 0.00611 0.00443
O23 -0.00324 -0.00206 0.00073
O24 0.02862 -0.00008 0.00288
O25 0.00106 0.00022 -0.00155
O26 0.00050 -0.00093 0.00368
O27 -0.00053 -0.00215 0.00001
O28 -0.00041 0.00165 -0.00034
O29 -0.00248 -0.00030 -0.00002
O30 -0.00093 -0.00430 -0.00536
O31 0.00199 0.00080 0.00218
O32 0.02373 -0.00003 -0.01970
O33 -0.00099 -0.00050 -0.00143
O34 -0.00080 -0.00725 0.00126
O35 0.00347 0.00734 0.00029
O36 0.00026 0.00127 0.00085
Si1 0.00024 0.00246 0.00286
Si2 0.00181 -0.00058 -0.00001
Si3 -0.00019 0.00155 -0.00256
Si4 0.00014 -0.00092 0.00014
Si5 -0.10768 0.01716 0.01610
Si6 0.71573 -0.10354 -0.04503
Si7 -0.00613 -0.00396 0.00243
Si8 0.00143 0.00026 -0.00098
Si9 -0.00565 -0.01101 -0.00260
Si10 -0.00249 0.03577 0.00543
Si11 0.00405 0.00098 0.00438
Si12 -0.00147 -0.00034 -0.00103
Sr1 -0.00283 0.00234 -0.00247
Sr2 -0.00562 0.00025 0.00303
Sr3 0.00611 -0.00366 -0.00389
Sr4 0.00321 -0.00120 -0.00039
Cd1 0.00160 0.00170 0.00047
Cd2 -0.02280 -0.00672 0.01741
Pb1 -0.05651 0.01568 -0.02981
Pb2 -0.00208 -0.00085 -0.00026
Pb3 -0.00798 -0.00552 -0.00102
Pb4 0.00573 0.00063 0.00783
Pb5 0.00182 0.00475 -0.00927
Pb6 0.01552 0.00666 -0.00112

Si6 moved by -0.00263 0.01477 0.00000; energy -130441.195298
O1 -0.00007 -0.00352 -0.00102
O2 0.03596 0.07449 0.02062
O3 0.00087 -0.00068 -0.00295
O4 0.00103 -0.00053 0.00303
O5 0.00171 0.00001 -0.00152
O6 0.00038 -0.00248 0.00120
O7 -0.00206 -0.00176 -0.00073
O8 -0.15092 0.11613 0.09454
O9 -0.00087 -0.00423 -0.00003
O10 0.02416 0.01658 0.00111
O11 0.00046 -0.00271 -0.00041
O12 -0.00112 -0.00313 -0.00006
O13 -0.02031 0.06931 -0.06327
O14 -0.00563 0.00501 0.00173
O15 0.00100 -0.00107 -0.00396
O16 0.00027 -0.00027 0.00006
O17 -0.00079 0.00303 0.00278
O18 -0.02284 0.26409 -0.04193
O19 -0.00037 -0.00113 -0.00297
O20 -0.00084 0.00029 0.00142
O21 0.00028 -0.00219 0.00226
O22 -0.00272 0.00996 -0.00299
O23 0.00071 -0.00562 0.00311
O24 0.00163 0.00007 0.00045
O25 0.00101 -0.00054 -0.00290
O26 -0.00165 -0.00055 0.00279
O27 0.00049 -0.00350 0.00056
O28 -0.00038 0.00177 0.00091
O29 -0.00536 -0.01136 -0.00311
O30 0.01294 -0.01249 -0.02082
O31 0.00038 0.00180 0.00256
O32 0.00121 0.00527 0.00334
O33 0.00166 -0.00639 0.00014
O34 0.01023 -0.03611 0.00495
O35 -0.00744 0.00246 0.00307
O36 -0.00041 0.00204 0.00107
Si1 -0.00193 0.00370 0.00367
Si2 0.00084 0.00180 0.00404
Si3 -0.00135 0.00352 -0.00383
Si4 0.00099 -0.00171 0.00001
Si5 -0.00069 -0.03189 -0.00516
Si6 0.21717 -0.59037 0.00196
Si7 -0.00186 0.00532 -0.00062
Si8 0.00066 0.01227 -0.00192
Si9 0.01433 0.00367 0.00558
Si10 -0.07844 0.07303 0.01875
Si11 0.00241 -0.00069 -0.00183
Si12 0.00041 -0.00107 -0.00218
Sr1 -0.00146 0.00389 -0.00355
Sr2 -0.00468 -0.00426 0.00348
Sr3 0.00657 -0.00390 0.01458
Sr4 0.00740 0.01522 -0.01369
Cd1 0.00055 0.00628 0.00207
Cd2 -0.00609 -0.01172 0.00818
Pb1 -0.03041 -0.00229 -0.01682
Pb2 -0.00009 0.00035 0.00154
Pb3 -0.00009 0.00184 0.00305
Pb4 0.00504 0.00610 -0.01215
Pb5 -0.00258 -0.00437 -0.00521
Pb6 0.00072 0.04319 -0.00300

Si6 moved by 0.00263 -0.01477 0.00000; energy -130441.195092
O1 0.00145 0.00456 -0.00069
O2 -0.03764 -0.07682 -0.01890
O3 -0.00126 0.00402 0.00437
O4 -0.00124 0.00023 -0.00365
O5 0.00134 -0.00122 0.00168
O6 -0.00002 -0.00079 -0.00256
O7 0.00191 0.00617 -0.00177
O8 0.14634 -0.11560 -0.09261
O9 0.00023 0.00238 0.00144
O10 -0.02374 -0.01498 -0.00251
O11 0.00052 0.00042 -0.00039
O12 0.00208 0.00063 -0.00336
O13 0.02163 -0.07117 0.06518
O14 0.00174 -0.00497 -0.00046
O15 -0.00037 0.00062 0.00086
O16 -0.00006 0.00053 0.00053
O17 -0.00016 -0.00055 0.00061
O18 0.02636 -0.29251 0.04685
O19 0.00150 0.00100 0.00263
O20 -0.00028 -0.00014 -0.00109
O21 0.00296 0.00548 -0.00113
O22 0.00288 -0.00974 0.00295
O23 -0.00343 0.00530 -0.00023
O24 -0.00489 -0.00332 -0.00152
O25 0.00292 0.00044 0.00168
O26 -0.00136 0.00180 -0.00297
O27 0.00050 0.00175 -0.00025
O28 -0.00062 -0.00005 -0.00126
O29 0.00558 0.00786 0.00406
O30 -0.01241 0.01286 0.02066
O31 -0.00102 -0.00138 0.00055
O32 -0.00106 -0.00977 -0.00094
O33 -0.00252 0.00666 -0.00054
O34 -0.01029 0.03539 -0.00485
O35 0.00686 -0.00282 -0.00280
O36 -0.00057 0.00023 -0.00030
Si1 -0.00220 -0.00291 -0.00383
Si2 -0.00282 -0.00144 -0.00155
Si3 -0.00090 -0.00292 0.00013
Si4 0.00127 0.00116 0.00375
Si5 0.00729 0.03463 0.00485
Si6 -0.21726 0.62766 -0.01101
Si7 -0.00506 -0.00762 0.00092
Si8 0.00290 -0.01390 -0.00102
Si9 -0.01420 0.00158 -0.00791
Si10 0.07877 -0.07923 -0.01644
Si11 0.00170 -0.00013 0.00198
Si12 0.00158 0.00070 -0.00032
Sr1 0.00357 -0.00200 0.00276
Sr2 0.00265 0.00246 -0.00264
Sr3 -0.00462 0.00391 -0.01649
Sr4 -0.00944 -0.01517 0.01556
Cd1 0.00031 -0.00573 -0.00262
Cd2 0.00529 0.01121 -0.00780
Pb1 0.02846 0.00182 0.01758
Pb2 0.00115 -0.00166 -0.00155
Pb3 0.00082 -0.00704 -0.00020
Pb4 -0.00579 -0.00116 0.00939
Pb5 0.00150 0.00571 0.00512
Pb6 0.00118 -0.04243 0.00207

Si6 moved by -0.00004 -0.00461 0.01427; energy -130441.194960
O1 0.00110 0.00281 0.00016
O2 0.02874 -0.00096 0.06219
O3 0.00046 0.00045 -0.00182
O4 -0.00088 0.00292 -0.00451
O5 0.00038 -0.00185 -0.00162
O6 -0.00146 0.00072 -0.00871
O7 0.00000 0.00257 0.00101
O8 -0.09635 0.02572 0.12724
O9 0.00014 -0.00041 0.00337
O10 -0.01241 -0.00012 0.00253
O11 0.00115 -0.00212 -0.00266
O12 0.00098 -0.00092 -0.00498
O13 0.03764 -0.06451 0.36056
O14 -0.00111 0.00118 -0.00860
O15 0.00018 -0.00045 -0.00296
O16 -0.00178 -0.00011 -0.00202
O17 0.00183 -0.00215 -0.00631
O18 0.00328 -0.12464 0.07111
O19 0.00095 -0.00197 -0.00300
O20 0.00021 0.00010 -0.00175
O21 0.00122 0.00660 0.00545
O22 -0.00664 -0.00553 0.00565
O23 -0.00222 0.00259 0.00367
O24 -0.00485 -0.00477 0.00534
O25 0.00302 -0.00315 -0.00423
O26 0.00314 0.00656 -0.01393
O27 0.00001 -0.00148 -0.00256
O28 -0.00207 0.00263 -0.00548
O29 0.00214 0.00071 0.00527
O30 -0.00383 0.00058 0.01458
O31 0.00068 0.00010 -0.00289
O32 -0.00008 -0.00392 0.01231
O33 -0.00075 0.00192 0.00211
O34 -0.00462 0.01158 -0.00168
O35 0.00425 0.00273 0.00331
O36 -0.00017 0.00146 -0.00114
Si1 -0.00344 0.00252 0.00471
Si2 0.00003 0.00259 0.00422
Si3 -0.00133 -0.00051 0.00797
Si4 0.00262 0.00006 0.00658
Si5 0.01531 0.00408 -0.01589
Si6 0.00835 0.19626 -0.63341
Si7 -0.00551 -0.00403 -0.00447
Si8 0.00170 -0.00534 -0.00449
Si9 -0.00433 0.00615 -0.01416
Si10 0.03080 -0.02599 -0.01920
Si11 0.00330 -0.00292 0.01061
Si12 -0.00191 0.00073 0.00296
Sr1 0.00188 -0.00112 0.00188
Sr2 -0.00213 0.00215 -0.00005
Sr3 0.00374 0.02198 0.01192
Sr4 -0.00421 -0.01130 0.00833
Cd1 0.00067 -0.00242 -0.00011
Cd2 -0.01379 0.00009 0.00957
Pb1 0.03302 -0.00585 -0.01991
Pb2 0.00070 -0.00092 0.00211
Pb3 0.00024 -0.00149 0.00176
Pb4 -0.02753 -0.02011 0.02899
Pb5 0.00671 -0.00162 0.01524
Pb6 0.00282 -0.00790 -0.01016

Si6 moved by 0.00004 0.00461 -0.01427; energy -130441.194714
O1 0.00027 -0.00179 -0.00191
O2 -0.03166 -0.00034 -0.06165
O3 -0.00081 0.00282 0.00322
O4 0.00065 -0.00313 0.00393
O5 0.00264 0.00058 0.00179
O6 0.00189 -0.00401 0.00728
O7 -0.00005 0.00187 -0.00351
O8 0.09724 -0.02373 -0.13122
O9 -0.00076 -0.00141 -0.00199
O10 0.01310 0.00185 -0.00390
O11 -0.00018 -0.00016 0.00188
O12 -0.00001 -0.00155 0.00160
O13 -0.04276 0.07078 -0.40020
O14 -0.00276 -0.00105 0.00975
O15 0.00046 0.00000 -0.00018
O16 0.00200 0.00036 0.00261
O17 -0.00278 0.00465 0.00971
O18 -0.00290 0.12318 -0.07305
O19 0.00018 0.00179 0.00265
O20 -0.00132 0.00005 0.00205
O21 0.00209 -0.00334 -0.00443
O22 0.00685 0.00582 -0.00573
O23 -0.00057 -0.00290 -0.00088
O24 0.00162 0.00150 -0.00636
O25 0.00089 0.00306 0.00297
O26 -0.00630 -0.00531 0.01376
O27 0.00098 -0.00026 0.00290
O28 0.00109 -0.00086 0.00510
O29 -0.00199 -0.00424 -0.00434
O30 0.00444 -0.00027 -0.01497
O31 -0.00134 0.00036 0.00603
O32 0.00013 -0.00052 -0.00992
O33 -0.00024 -0.00161 -0.00250
O34 0.00450 -0.01195 0.00177
O35 -0.00486 -0.00302 -0.00296
O36 -0.00083 0.00085 0.00192
Si1 -0.00069 -0.00169 -0.00487
Si2 -0.00201 -0.00219 -0.00170
Si3 -0.00092 0.00106 -0.01170
Si4 -0.00037 -0.00065 -0.00285
Si5 -0.00862 -0.00178 0.01562
Si6 -0.00267 -0.19737 0.68001
Si7 -0.00142 0.00172 0.00483
Si8 0.00191 0.00374 0.00159
Si9 0.00458 -0.00096 0.01185
Si10 -0.03110 0.02093 0.02154
Si11 0.00077 0.00205 -0.01034
Si12 0.00396 -0.00117 -0.00548
Sr1 0.00018 0.00297 -0.00279
Sr2 0.00008 -0.00401 0.00093
Sr3 -0.00178 -0.02217 -0.01378
Sr4 0.00218 0.01125 -0.00659
Cd1 0.00018 0.00300 -0.00032
Cd2 0.01270 -0.00065 -0.00913
Pb1 -0.03502 0.00565 0.02084
Pb2 0.00037 -0.00036 -0.00208
Pb3 0.00050 -0.00362 0.00098
Pb4 0.02692 0.02534 -0.03203
Pb5 -0.00766 0.00290 -0.01514
Pb6 -0.00095 0.00798 0.00940

Si9 moved by 0.01500 0.00000 0.00000; energy -130441.196187
O1 0.03255 0.00098 -0.00063
O2 -0.00639 -0.00106 0.00088
O3 0.00145 0.00148 0.00193
O4 -0.00118 -0.00009 -0.00048
O5 0.00302 -0.00069 -0.00105
O6 -0.00091 -0.00143 -0.00095
O7 -0.00306 -0.01480 0.01262
O8 0.00295 -0.00265 -0.00223
O9 0.16862 0.07026 0.05428
O10 -0.01412 0.00627 0.00184
O11 -0.00014 -0.00084 -0.00074
O12 0.00198 -0.00099 -0.00153
O13 0.00049 -0.00424 0.00203
O14 -0.00151 -0.00051 0.00028
O15 -0.00121 -0.00136 -0.00604
O16 0.00301 0.00009 0.00033
O17 -0.00404 0.00035 0.00117
O18 -0.01488 -0.00440 -0.00335
O19 -0.00090 -0.00017 -0.00049
O20 0.00008 0.00024 0.00052
O21 -0.01003 -0.01308 -0.00172
O22 0.05593 -0.00080 0.00092
O23 -0.01347 0.01353 0.00213
O24 0.00013 0.00125 0.00051
O25 0.00100 0.00108 0.00346
O26 -0.00146 0.00094 -0.00019
O27 -0.00029 -0.00133 0.00010
O28 0.00009 0.00050 0.00041
O29 0.18349 -0.08408 -0.05810
O30 -0.01489 0.00002 0.00013
O31 0.00036 0.00083 0.00194
O32 0.00107 0.00168 0.00021
O33 -0.00241 0.01722 -0.01356
O34 -0.00932 -0.00028 -0.00023
O35 0.05888 -0.00059 -0.00356
O36 0.00022 0.00160 -0.00006
Si1 -0.00165 -0.00014 -0.00256
Si2 -0.00084 0.00089 0.00440
Si3 0.00047 0.00028 -0.00129
Si4 -0.00019 -0.00031 0.00163
Si5 0.00845 -0.01243 -0.00110
Si6 0.00388 0.01653 0.00178
Si7 -0.00211 0.07751 -0.00643
Si8 0.00402 -0.08037 0.00532
Si9 -0.50557 0.01679 0.00714
Si10 0.03613 -0.00254 0.00111
Si11 0.00245 -0.00002 0.00024
Si12 0.00050 -0.00089 -0.00179
Sr1 0.00551 0.00241 -0.01684
Sr2 0.01160 -0.01444 0.02201
Sr3 0.01334 0.01346 -0.02279
Sr4 0.00268 -0.00156 0.01775
Cd1 0.00937 0.00039 -0.00098
Cd2 -0.00278 -0.00069 0.00048
Pb1 -0.00506 -0.00250 0.00035
Pb2 -0.00518 -0.00085 -0.00038
Pb3 -0.00611 -0.00297 0.00117
Pb4 0.00167 0.00500 -0.00032
Pb5 0.00053 0.00076 0.00041
Pb6 0.01376 0.00074 -0.00011

Si9 moved by -0.01500 0.00000 0.00000; energy -130441.196187
O1 -0.03119 0.00014 -0.00110
O2 0.00501 -0.00007 0.00085
O3 -0.00182 0.00182 -0.00056
O4 0.00097 -0.00017 -0.00012
O5 0.00001 -0.00054 0.00120
O6 0.00131 -0.00186 -0.00043
O7 0.00297 0.01929 -0.01513
O8 -0.00003 0.00295 -0.00060
O9 -0.18103 -0.08286 -0.05904
O10 0.01490 -0.00462 -0.00330
O11 0.00112 -0.00144 -0.00004
O12 -0.00102 -0.00152 -0.00186
O13 0.00055 0.00387 -0.00157
O14 -0.00237 0.00060 0.00099
O15 0.00184 0.00092 0.00294
O16 -0.00279 0.00017 0.00022
O17 0.00308 0.00214 0.00225
O18 0.01452 0.00775 0.00234
O19 0.00203 0.00002 0.00016
O20 -0.00121 -0.00009 -0.00020
O21 0.01322 0.01617 0.00277
O22 -0.05575 -0.00201 0.00102
O23 0.01082 -0.01399 0.00069
O24 -0.00354 -0.00455 -0.00158
O25 0.00293 -0.00116 -0.00470
O26 -0.00162 0.00028 0.00004
O27 0.00128 -0.00040 0.00024
O28 -0.00107 0.00125 -0.00074
O29 -0.17101 0.06961 0.05294
O30 0.01551 0.00033 -0.00031
O31 -0.00104 -0.00039 0.00119
O32 -0.00107 -0.00619 0.00235
O33 0.00145 -0.01687 0.01316
O34 0.00913 0.00014 0.00022
O35 -0.05945 -0.00037 -0.00033
O36 -0.00121 0.00069 0.00084
Si1 -0.00246 0.00095 0.00239
Si2 -0.00115 -0.00051 -0.00191
Si3 -0.00272 0.00028 -0.00246
Si4 0.00245 -0.00030 0.00212
Si5 -0.00137 0.01512 0.00074
Si6 -0.00763 -0.01451 0.00109
Si7 -0.00493 -0.08000 0.00655
Si8 -0.00028 0.07852 -0.00844
Si9 0.50517 0.01466 0.00592
Si10 -0.03631 -0.00292 0.00108
Si11 0.00164 -0.00080 -0.00009
Si12 0.00151 0.00051 -0.00071
Sr1 -0.00337 -0.00063 0.01619
Sr2 -0.01366 0.01266 -0.02150
Sr3 -0.01134 -0.01346 0.02068
Sr4 -0.00478 0.00156 -0.01577
Cd1 -0.00852 0.00014 0.00050
Cd2 0.00192 0.00002 -0.00008
Pb1 0.00320 0.00205 0.00040
Pb2 0.00625 -0.00043 0.00046
Pb3 0.00686 -0.00211 0.00166
Pb4 -0.00242 0.00014 -0.00252
Pb5 -0.00158 0.00055 -0.00038
Pb6 -0.01192 -0.00056 -0.00073

Si9 moved by -0.00263 0.01477 0.00000; energy -130441.194829
O1 -0.00221 -0.02091 -0.00233
O2 0.00011 -0.00190 -0.00152
O3 0.00184 0.00010 -0.00053
O4 0.00001 0.00034 0.00042
O5 -0.00105 -0.00110 -0.00010
O6 0.00090 -0.00398 -0.00091
O7 -0.00474 -0.00577 0.00928
O8 -0.00389 -0.00440 -0.00667
O9 0.05256 0.09779 0.02503
O10 0.00749 0.00837 -0.00024
O11 0.00028 0.00048 0.00027
O12 0.00024 0.00008 -0.00023
O13 -0.00891 -0.00492 0.00135
O14 -0.00253 0.00032 0.00052
O15 0.00010 0.00256 -0.00301
O16 -0.00044 0.00583 0.00686
O17 0.00000 0.00068 0.00359
O18 -0.00291 0.01192 0.00108
O19 0.00058 -0.00052 -0.00087
O20 -0.00033 -0.00169 0.00006
O21 -0.00481 -0.00656 -0.00320
O22 -0.00924 0.29535 -0.17818
O23 0.00712 -0.01576 -0.00032
O24 0.00214 -0.00761 -0.00718
O25 0.00240 0.00193 -0.00319
O26 -0.00242 -0.00161 0.00022
O27 0.00079 0.00072 0.00083
O28 -0.00103 0.00002 0.00176
O29 -0.11023 0.11875 0.04107
O30 0.00297 0.00783 -0.00100
O31 -0.00012 0.00041 0.00147
O32 0.00925 -0.00823 0.00259
O33 0.00471 -0.01485 0.01360
O34 0.00150 0.00322 0.00246
O35 -0.01068 0.06956 0.04426
O36 -0.00008 0.00023 0.00234
Si1 -0.00244 -0.00059 0.00105
Si2 -0.00023 -0.00140 0.00134
Si3 -0.00126 -0.00192 -0.00437
Si4 0.00119 -0.00031 -0.00302
Si5 -0.00831 0.00649 0.00530
Si6 0.01047 0.00145 0.00619
Si7 0.03130 0.05216 0.00004
Si8 -0.03599 0.08223 -0.00479
Si9 0.08548 -0.68641 0.07376
Si10 -0.00629 -0.02008 -0.00789
Si11 0.00265 0.00224 -0.00007
Si12 0.00017 0.00255 -0.00117
Sr1 0.00022 -0.00617 -0.00590
Sr2 -0.01765 -0.01495 -0.01092
Sr3 0.01317 -0.01787 -0.00443
Sr4 -0.00159 -0.00613 -0.01014
Cd1 -0.00076 0.00135 0.00493
Cd2 -0.00048 0.00166 0.01049
Pb1 -0.00108 0.05605 0.00273
Pb2 0.00150 -0.00258 0.00725
Pb3 0.00044 0.00612 -0.00450
Pb4 -0.00033 0.01115 -0.00445
Pb5 -0.00030 0.00167 0.00106
Pb6 0.00074 0.00658 -0.00210

Si9 moved by 0.00263 -0.01477 0.00000; energy -130441.194811
O1 0.00364 0.02190 0.00061
O2 -0.00146 0.00091 0.00325
O3 -0.00223 0.00319 0.00188
O4 -0.00023 -0.00060 -0.00101
O5 0.00412 -0.00012 0.00023
O6 -0.00050 0.00069 -0.00047
O7 0.00475 0.01015 -0.01175
O8 0.00666 0.00471 0.00387
O9 -0.05623 -0.10044 -0.02507
O10 -0.00678 -0.00647 -0.00115
O11 0.00071 -0.00278 -0.00107
O12 0.00072 -0.00261 -0.00319
O13 0.00988 0.00465 -0.00092
O14 -0.00138 -0.00021 0.00073
O15 0.00054 -0.00301 -0.00014
O16 0.00066 -0.00559 -0.00628
O17 -0.00096 0.00182 -0.00019
O18 0.00278 -0.00836 -0.00201
O19 0.00054 0.00036 0.00052
O20 -0.00080 0.00185 0.00027
O21 0.00809 0.00968 0.00427
O22 0.01026 -0.27356 0.15981
O23 -0.00989 0.01528 0.00315
O24 -0.00544 0.00429 0.00613
O25 0.00151 -0.00203 0.00192
O26 -0.00063 0.00285 -0.00037
O27 0.00020 -0.00247 -0.00051
O28 0.00005 0.00174 -0.00212
O29 0.12100 -0.12810 -0.04467
O30 -0.00234 -0.00752 0.00070
O31 -0.00052 0.00006 0.00164
O32 -0.00915 0.00377 -0.00005
O33 -0.00580 0.01520 -0.01403
O34 -0.00168 -0.00354 -0.00240
O35 0.01029 -0.07087 -0.04768
O36 -0.00091 0.00207 -0.00157
Si1 -0.00165 0.00142 -0.00118
Si2 -0.00178 0.00180 0.00119
Si3 -0.00098 0.00251 0.00065
Si4 0.00106 -0.00027 0.00679
Si5 0.01511 -0.00415 -0.00562
Si6 -0.01400 0.00009 -0.00330
Si7 -0.03897 -0.05453 0.00014
Si8 0.04054 -0.08442 0.00158
Si9 -0.09425 0.67837 -0.04756
Si10 0.00604 0.01486 0.01011
Si11 0.00145 -0.00308 0.00023
Si12 0.00184 -0.00296 -0.00132
Sr1 0.00187 0.00806 0.00498
Sr2 0.01563 0.01297 0.01175
Sr3 -0.01126 0.01772 0.00274
Sr4 -0.00040 0.00628 0.01194
Cd1 0.00162 -0.00074 -0.00539
Cd2 -0.00036 -0.00224 -0.00989
Pb1 -0.00072 -0.05589 -0.00220
Pb2 -0.00045 0.00131 -0.00720
Pb3 0.00028 -0.01123 0.00739
Pb4 -0.00043 -0.00605 0.00161
Pb5 -0.00077 -0.00038 -0.00106
Pb6 0.00114 -0.00631 0.00127

Si9 moved by -0.00004 -0.00461 0.01427; energy -130441.193306
O1 -0.00148 -0.00080 0.00216
O2 -0.00052 -0.00211 0.00406
O3 -0.00001 0.00028 -0.00266
O4 -0.00020 0.00033 -0.00566
O5 0.00099 -0.00093 -0.00268
O6 -0.00135 -0.00179 -0.00582
O7 0.00369 0.00589 0.00713
O8 0.00090 -0.00605 0.00926
O9 0.02530 -0.00328 0.06606
O10 0.00465 -0.00324 0.00655
O11 0.00077 0.00093 -0.00371
O12 0.00055 0.00417 -0.01318
O13 0.00876 0.00440 0.00486
O14 -0.00573 -0.00154 -0.00974
O15 -0.00048 -0.00244 -0.00480
O16 0.00021 0.00139 -0.01182
O17 -0.00034 0.00305 -0.00460
O18 -0.00423 -0.00251 0.00705
O19 0.00033 -0.00031 -0.00152
O20 -0.00040 -0.00016 -0.00362
O21 0.00077 0.00003 0.00255
O22 -0.00026 -0.23046 0.22138
O23 0.00202 0.00233 0.00262
O24 -0.00089 -0.00648 0.00912
O25 0.00254 -0.00185 -0.00437
O26 -0.00023 0.00012 -0.00550
O27 -0.00011 0.00110 -0.00308
O28 -0.00024 0.00390 -0.00551
O29 -0.02628 -0.00422 0.06561
O30 0.00033 -0.00050 0.00548
O31 0.00394 -0.00150 -0.00926
O32 -0.00848 0.00201 0.00598
O33 -0.00424 0.00520 0.00861
O34 0.00019 0.00141 0.00471
O35 -0.00246 0.02399 0.45206
O36 -0.00074 0.00411 -0.00502
Si1 -0.00195 -0.00030 0.00435
Si2 -0.00021 -0.00088 0.00530
Si3 -0.00103 -0.00238 0.00709
Si4 0.00116 -0.00568 0.01675
Si5 0.00550 0.00710 -0.01294
Si6 -0.00461 0.00645 -0.01085
Si7 -0.00826 -0.00234 -0.01494
Si8 0.00945 -0.00588 -0.01611
Si9 0.00173 0.25764 -0.85259
Si10 -0.00024 -0.00582 -0.00955
Si11 0.00115 -0.00230 0.01002
Si12 0.00149 -0.00186 0.00918
Sr1 -0.02266 -0.00887 0.01688
Sr2 0.02351 -0.00264 0.01829
Sr3 -0.02321 -0.00214 0.01685
Sr4 0.02256 -0.01006 0.01824
Cd1 -0.00014 0.00129 0.00083
Cd2 0.00025 0.02537 0.01297
Pb1 -0.00156 -0.03666 -0.01241
Pb2 0.00057 0.00467 0.00612
Pb3 0.00057 -0.00883 0.00259
Pb4 -0.00020 -0.00170 0.00331
Pb5 -0.00006 0.00384 0.00304
Pb6 -0.00109 -0.00253 -0.00514

Si9 moved by 0.00004 0.00461 -0.01427; energy -130441.193449
O1 0.00283 0.00169 -0.00387
O2 -0.00085 0.00111 -0.00233
O3 -0.00038 0.00302 0.00406
O4 -0.00001 -0.00061 0.00507
O5 0.00207 -0.00029 0.00285
O6 0.00173 -0.00151 0.00444
O7 -0.00370 -0.00140 -0.00953
O8 0.00194 0.00641 -0.01207
O9 -0.02464 0.00264 -0.06356
O10 -0.00402 0.00505 -0.00791
O11 0.00023 -0.00321 0.00293
O12 0.00041 -0.00667 0.00976
O13 -0.00777 -0.00472 -0.00450
O14 0.00187 0.00160 0.01106
O15 0.00114 0.00203 0.00168
O16 0.00001 -0.00114 0.01256
O17 -0.00062 -0.00058 0.00801
O18 0.00406 0.00601 -0.00796
O19 0.00079 0.00017 0.00119
O20 -0.00073 0.00030 0.00395
O21 0.00247 0.00312 -0.00149
O22 0.00040 0.25412 -0.23406
O23 -0.00471 -0.00272 0.00019
O24 -0.00247 0.00327 -0.01016
O25 0.00136 0.00179 0.00312
O26 -0.00281 0.00112 0.00535
O27 0.00109 -0.00283 0.00342
O28 -0.00077 -0.00222 0.00518
O29 0.02509 0.00190 -0.06358
O30 0.00029 0.00082 -0.00583
O31 -0.00465 0.00191 0.01245
O32 0.00853 -0.00649 -0.00352
O33 0.00320 -0.00483 -0.00889
O34 -0.00037 -0.00172 -0.00464
O35 0.00166 -0.01714 -0.41256
O36 -0.00023 -0.00189 0.00581
Si1 -0.00214 0.00110 -0.00452
Si2 -0.00180 0.00124 -0.00282
Si3 -0.00122 0.00297 -0.01084
Si4 0.00109 0.00524 -0.01305
Si5 0.00149 -0.00484 0.01263
Si6 0.00095 -0.00489 0.01378
Si7 0.00149 0.00025 0.01501
Si8 -0.00599 0.00443 0.01295
Si9 -0.00124 -0.28579 0.82154
Si10 0.00004 0.00068 0.01184
Si11 0.00297 0.00153 -0.00988
Si12 0.00050 0.00152 -0.01171
Sr1 0.02449 0.01075 -0.01755
Sr2 -0.02603 0.00088 -0.01759
Sr3 0.02567 0.00216 -0.01880
Sr4 -0.02434 0.01016 -0.01627
Cd1 0.00098 -0.00073 -0.00124
Cd2 -0.00110 -0.02599 -0.01253
Pb1 -0.00031 0.03657 0.01321
Pb2 0.00050 -0.00608 -0.00613
Pb3 0.00018 0.00365 0.00019
Pb4 -0.00055 0.00682 -0.00608
Pb5 -0.00100 -0.00254 -0.00307
Pb6 0.00292 0.00276 0.00429

Sr1 moved by 0.01500 0.00000 0.00000; energy -130441.199133
O1 0.00066 0.00155 -0.00051
O2 -0.00077 0.00112 0.00055
O3 -0.00249 0.00083 -0.00108
O4 0.00400 0.00368 0.00034
O5 0.00537 0.00036 -0.00089
O6 -0.00243 -0.00259 -0.00080
O7 0.00860 -0.00228 -0.00533
O8 -0.00207 -0.00176 -0.00013
O9 0.00371 0.00205 0.00620
O10 0.00702 0.00809 -0.00291
O11 0.00583 -0.00839 0.00367
O12 0.01563 -0.00304 0.00271
O13 -0.00094 0.00006 -0.00027
O14 -0.00698 -0.00116 -0.00164
O15 0.00164 -0.00167 -0.00013
O16 0.00024 0.00356 -0.00517
O17 -0.00104 -0.00013 0.00752
O18 -0.00572 0.00622 -0.00105
O19 -0.00108 -0.00128 0.00032
O20 -0.00097 -0.00104 -0.00042
O21 0.00460 0.00272 0.00129
O22 0.00004 -0.00352 0.00558
O23 -0.00473 -0.00003 0.00112
O24 0.00153 0.00125 0.00255
O25 0.00053 -0.00062 -0.00059
O26 0.00232 0.00040 -0.00075
O27 -0.00496 -0.00565 0.00100
O28 -0.00438 -0.00233 -0.00375
O29 -0.00415 0.00151 0.00455
O30 -0.00039 0.00177 -0.00571
O31 0.00863 0.00716 0.00540
O32 0.00200 -0.00021 0.00018
O33 -0.00540 0.00085 0.00133
O34 0.00454 -0.00518 -0.00091
O35 0.01462 0.00312 -0.00307
O36 0.00381 -0.00153 -0.00496
Si1 0.00242 0.00364 -0.00011
Si2 -0.00412 0.00668 -0.00025
Si3 0.00977 0.01511 -0.02236
Si4 0.00521 0.00048 0.02537
Si5 -0.00274 -0.00842 -0.00017
Si6 0.00206 -0.00105 0.00175
Si7 -0.00839 -0.00663 -0.00459
Si8 0.00636 -0.00372 -0.00357
Si9 0.00453 0.00254 -0.02602
Si10 0.01254 -0.01713 0.02233
Si11 0.00620 0.00276 0.00249
Si12 -0.00444 0.00499 0.00422
Sr1 -0.11351 0.00082 -0.00486
Sr2 -0.00535 -0.00115 0.00028
Sr3 0.00499 -0.00005 -0.00091
Sr4 0.02784 -0.00015 0.00106
Cd1 0.00077 0.00113 0.00057
Cd2 0.00308 0.01082 0.00282
Pb1 -0.00011 0.00244 -0.00021
Pb2 -0.00055 -0.00249 0.00011
Pb3 0.00268 -0.01734 -0.00056
Pb4 -0.00071 0.00142 -0.00218
Pb5 0.00110 -0.01223 -0.00494
Pb6 0.00347 0.01361 0.00550

Sr1 moved by -0.01500 0.00000 0.00000; energy -130441.199103
O1 0.00077 -0.00055 -0.00123
O2 -0.00064 -0.00212 0.00119
O3 0.00212 0.00247 0.00246
O4 -0.00524 -0.00391 -0.00031
O5 -0.00232 -0.00161 0.00104
O6 0.00281 -0.00071 -0.00060
O7 -0.00878 0.00670 0.00284
O8 0.00486 0.00208 -0.00267
O9 -0.00426 -0.00383 -0.00482
O10 -0.00653 -0.00622 0.00139
O11 -0.00497 0.00608 -0.00437
O12 -0.01330 -0.00002 -0.00525
O13 0.00191 -0.00036 0.00068
O14 0.00306 0.00121 0.00285
O15 -0.00100 0.00121 -0.00298
O16 -0.00003 -0.00329 0.00573
O17 0.00007 0.00265 -0.00415
O18 0.00554 -0.00274 0.00015
O19 0.00218 0.00111 -0.00066
O20 -0.00010 0.00119 0.00077
O21 -0.00135 0.00053 -0.00028
O22 0.00014 0.00382 -0.00560
O23 0.00193 -0.00029 0.00171
O24 -0.00481 -0.00447 -0.00361
O25 0.00339 0.00054 -0.00067
O26 -0.00543 0.00084 0.00063
O27 0.00595 0.00396 -0.00071
O28 0.00340 0.00408 0.00339
O29 0.00433 -0.00503 -0.00358
O30 0.00099 -0.00151 0.00544
O31 -0.00941 -0.00670 -0.00228
O32 -0.00193 -0.00420 0.00230
O33 0.00441 -0.00052 -0.00170
O34 -0.00576 0.00481 0.00032
O35 -0.01389 -0.00278 0.00254
O36 -0.00472 0.00377 0.00578
Si1 -0.00652 -0.00287 -0.00004
Si2 0.00212 -0.00621 0.00273
Si3 -0.01201 -0.01471 0.01891
Si4 -0.00299 -0.00107 -0.02145
Si5 0.00968 0.01063 -0.00014
Si6 -0.00564 0.00268 0.00115
Si7 0.00138 0.00436 0.00510
Si8 -0.00278 0.00210 0.00061
Si9 -0.00436 0.00262 0.02354
Si10 -0.01272 0.01218 -0.02033
Si11 -0.00213 -0.00356 -0.00227
Si12 0.00638 -0.00543 -0.00692
Sr1 0.11535 0.00098 0.00403
Sr2 0.00328 -0.00071 0.00058
Sr3 -0.00298 -0.00003 -0.00087
Sr4 -0.02972 0.00023 0.00073
Cd1 0.00010 -0.00055 -0.00105
Cd2 -0.00401 -0.01133 -0.00231
Pb1 -0.00178 -0.00269 0.00100
Pb2 0.00160 0.00117 -0.00010
Pb3 -0.00204 0.01216 0.00333
Pb4 -0.00001 0.00368 -0.00062
Pb5 -0.00208 0.01365 0.00498
Pb6 -0.00151 -0.01347 -0.00634

Sr1 moved by -0.00263 0.01477 0.00000; energy -130441.199040
O1 0.00470 0.00030 -0.00517
O2 0.00179 -0.00510 0.00105
O3 0.00207 -0.00280 0.00273
O4 -0.00273 0.01043 0.00010
O5 0.00171 -0.00663 0.00190
O6 0.00128 -0.00185 -0.00367
O7 -0.00391 0.02237 0.01151
O8 0.00104 -0.00221 -0.00070
O9 0.00162 0.00714 -0.00138
O10 0.00191 0.00552 0.00187
O11 -0.00484 0.00037 0.00567
O12 -0.00602 0.00891 -0.00351
O13 0.00110 -0.00044 0.00082
O14 -0.00324 0.00198 -0.00098
O15 0.00054 -0.00213 0.00085
O16 0.00041 -0.00041 0.00392
O17 -0.00182 0.00427 0.00279
O18 0.00299 0.00253 0.00036
O19 -0.00057 -0.00381 -0.00015
O20 -0.00432 -0.00046 -0.00463
O21 -0.00098 0.00004 -0.00668
O22 -0.00024 0.00068 0.00166
O23 -0.00227 0.00049 -0.00118
O24 -0.00326 -0.01125 -0.00042
O25 0.00176 -0.00010 0.00024
O26 0.00080 -0.00091 -0.00739
O27 -0.00060 0.00092 0.00069
O28 0.00088 0.00537 0.00206
O29 -0.00052 0.00173 0.00189
O30 0.00194 0.00349 0.00330
O31 0.00399 0.03030 0.01599
O32 -0.00090 -0.00515 0.00457
O33 0.00098 0.00187 -0.00200
O34 0.00007 0.01229 -0.00035
O35 0.00231 0.01104 -0.00056
O36 -0.00406 0.01060 -0.00141
Si1 -0.00101 0.00180 -0.00122
Si2 -0.00073 0.01308 -0.00366
Si3 0.00988 -0.01589 -0.00503
Si4 0.00014 -0.00845 -0.01357
Si5 0.00368 0.01898 -0.00638
Si6 -0.00390 0.00380 0.00015
Si7 -0.00680 -0.00340 0.02313
Si8 -0.00019 -0.00383 0.00094
Si9 0.00079 -0.00428 -0.00906
Si10 -0.01565 -0.01647 -0.00970
Si11 0.00379 -0.00416 0.00263
Si12 0.00512 -0.00138 0.02454
Sr1 0.02052 -0.12396 -0.03341
Sr2 -0.00050 -0.00304 -0.00304
Sr3 0.00051 -0.00081 -0.00237
Sr4 -0.00563 -0.00695 0.00115
Cd1 0.00134 0.00028 0.00082
Cd2 0.01026 0.01130 -0.00211
Pb1 0.00029 0.00220 -0.00016
Pb2 -0.00021 0.00364 0.00001
Pb3 -0.01438 0.02029 -0.00172
Pb4 -0.00164 0.00353 0.00083
Pb5 -0.01200 0.01036 0.00742
Pb6 0.01274 0.00397 0.00605

Sr1 moved by 0.00263 -0.01477 0.00000; energy -130441.199019
O1 -0.00333 0.00070 0.00345
O2 -0.00314 0.00411 0.00071
O3 -0.00249 0.00609 -0.00140
O4 0.00233 -0.01067 -0.00054
O5 0.00134 0.00540 -0.00179
O6 -0.00087 -0.00143 0.00227
O7 0.00414 -0.01953 -0.01549
O8 0.00175 0.00256 -0.00211
O9 -0.00224 -0.00904 0.00274
O10 -0.00151 -0.00308 -0.00377
O11 0.00579 -0.00298 -0.00624
O12 0.00749 -0.01157 0.00046
O13 -0.00012 0.00017 -0.00041
O14 -0.00067 -0.00184 0.00223
O15 0.00011 0.00166 -0.00399
O16 -0.00020 0.00064 -0.00332
O17 0.00087 -0.00179 0.00065
O18 -0.00315 0.00105 -0.00130
O19 0.00170 0.00364 -0.00020
O20 0.00319 0.00061 0.00496
O21 0.00428 0.00322 0.00777
O22 0.00042 -0.00033 -0.00174
O23 -0.00051 -0.00084 0.00400
O24 -0.00006 0.00798 -0.00057
O25 0.00215 -0.00001 -0.00150
O26 -0.00385 0.00215 0.00719
O27 0.00158 -0.00273 -0.00035
O28 -0.00186 -0.00359 -0.00238
O29 0.00071 -0.00529 -0.00098
O30 -0.00131 -0.00318 -0.00363
O31 -0.00412 -0.02790 -0.01143
O32 0.00097 0.00074 -0.00204
O33 -0.00199 -0.00164 0.00162
O34 -0.00033 -0.01259 0.00030
O35 -0.00281 -0.01130 0.00078
O36 0.00310 -0.00824 0.00222
Si1 -0.00307 -0.00092 0.00108
Si2 -0.00132 -0.01266 0.00625
Si3 -0.01207 0.01667 0.00116
Si4 0.00209 0.00791 0.01722
Si5 0.00318 -0.01665 0.00589
Si6 0.00027 -0.00224 0.00275
Si7 -0.00014 0.00116 -0.02297
Si8 0.00380 0.00229 -0.00386
Si9 -0.00064 0.00940 0.00694
Si10 0.01544 0.01106 0.01204
Si11 0.00031 0.00329 -0.00247
Si12 -0.00308 0.00093 -0.02686
Sr1 -0.01951 0.12539 0.03255
Sr2 -0.00157 0.00118 0.00390
Sr3 0.00151 0.00073 0.00059
Sr4 0.00362 0.00704 0.00063
Cd1 -0.00048 0.00032 -0.00128
Cd2 -0.01097 -0.01185 0.00256
Pb1 -0.00212 -0.00247 0.00092
Pb2 0.00128 -0.00492 0.00004
Pb3 0.01539 -0.02560 0.00457
Pb4 0.00089 0.00154 -0.00365
Pb5 0.01078 -0.00909 -0.00733
Pb6 -0.01098 -0.00362 -0.00688

Sr1 moved by -0.00004 -0.00461 0.01427; energy -130441.199268
O1 0.00302 -0.00193 -0.00253
O2 -0.00304 0.00324 0.00147
O3 0.00134 0.00198 0.00223
O4 0.00189 -0.00592 0.00730
O5 -0.00199 0.00166 0.00060
O6 -0.00107 -0.00234 -0.00275
O7 -0.00100 0.00574 0.01139
O8 0.00072 0.00093 -0.00086
O9 0.00296 -0.00416 -0.00971
O10 -0.00015 0.00413 0.00147
O11 0.00347 0.00640 -0.00403
O12 0.00531 -0.00335 0.01217
O13 0.00116 0.00094 -0.00289
O14 -0.00153 -0.00114 0.00356
O15 0.00024 0.00289 -0.00730
O16 -0.00165 0.00404 -0.00524
O17 0.00191 -0.00001 -0.00644
O18 -0.00434 0.00479 -0.00036
O19 0.00326 0.00356 -0.00016
O20 -0.00303 -0.00273 -0.00095
O21 -0.00037 -0.00208 -0.00345
O22 0.00148 0.00424 -0.00540
O23 -0.00123 -0.00083 -0.00011
O24 0.00078 0.00513 0.00221
O25 0.00187 0.00064 -0.00332
O26 0.00144 -0.00166 -0.00280
O27 0.00452 0.00265 -0.00003
O28 -0.00404 -0.00169 -0.00278
O29 0.00344 -0.00400 -0.00254
O30 -0.00204 -0.00032 -0.00779
O31 0.00002 0.00223 0.01179
O32 0.00026 0.00174 -0.00416
O33 -0.00214 -0.00195 0.00287
O34 -0.00202 -0.00707 0.00745
O35 -0.00491 -0.00412 0.01259
O36 -0.00461 -0.00256 -0.01019
Si1 -0.00534 -0.00379 0.00143
Si2 0.00035 -0.01670 0.00689
Si3 -0.02443 -0.00323 0.01574
Si4 0.01823 -0.00563 0.01901
Si5 0.00085 -0.01821 0.00395
Si6 0.00058 -0.00273 0.00332
Si7 -0.00464 0.01487 0.01131
Si8 -0.00034 0.00282 -0.00176
Si9 -0.01591 -0.00330 0.01731
Si10 0.02453 -0.00472 0.01891
Si11 0.00510 0.00357 0.00005
Si12 0.00302 0.01937 0.00956
Sr1 -0.00288 0.00715 -0.09608
Sr2 -0.00110 -0.00364 0.01164
Sr3 0.00116 -0.00128 0.00537
Sr4 -0.00128 0.00263 -0.01109
Cd1 0.00034 0.00076 0.00518
Cd2 -0.00085 -0.00396 -0.00932
Pb1 -0.00128 -0.00195 0.00229
Pb2 0.00174 -0.00150 0.00278
Pb3 0.00208 -0.00762 -0.01162
Pb4 -0.00088 0.00329 0.00615
Pb5 -0.00374 0.00713 -0.00188
Pb6 0.00477 0.00761 -0.00049

Sr1 moved by 0.00004 0.00461 -0.01427; energy -130441.199287
O1 -0.00165 0.00296 0.00077
O2 0.00168 -0.00427 0.00026
O3 -0.00171 0.00132 -0.00083
O4 -0.00240 0.00562 -0.00761
O5 0.00502 -0.00285 -0.00042
O6 0.00144 -0.00095 0.00139
O7 0.00095 -0.00149 -0.01392
O8 0.00207 -0.00060 -0.00197
O9 -0.00366 0.00242 0.01123
O10 0.00043 -0.00165 -0.00355
O11 -0.00262 -0.00899 0.00364
O12 -0.00371 0.00059 -0.01512
O13 -0.00018 -0.00123 0.00328
O14 -0.00238 0.00123 -0.00229
O15 0.00041 -0.00331 0.00419
O16 0.00182 -0.00376 0.00584
O17 -0.00283 0.00248 0.00985
O18 0.00421 -0.00126 -0.00060
O19 -0.00211 -0.00368 -0.00017
O20 0.00190 0.00286 0.00132
O21 0.00368 0.00537 0.00447
O22 -0.00133 -0.00397 0.00534
O23 -0.00157 0.00050 0.00290
O24 -0.00410 -0.00842 -0.00330
O25 0.00204 -0.00073 0.00208
O26 -0.00449 0.00287 0.00269
O27 -0.00349 -0.00440 0.00038
O28 0.00302 0.00343 0.00247
O29 -0.00330 0.00049 0.00346
O30 0.00270 0.00062 0.00748
O31 -0.00070 -0.00186 -0.00873
O32 -0.00019 -0.00619 0.00665
O33 0.00116 0.00222 -0.00328
O34 0.00156 0.00679 -0.00768
O35 0.00495 0.00414 -0.01273
O36 0.00355 0.00476 0.01089
Si1 0.00122 0.00460 -0.00161
Si2 -0.00236 0.01696 -0.00435
Si3 0.02178 0.00383 -0.01936
Si4 -0.01561 0.00496 -0.01520
Si5 0.00607 0.02064 -0.00431
Si6 -0.00420 0.00434 -0.00040
Si7 -0.00230 -0.01746 -0.01093
Si8 0.00397 -0.00444 -0.00112
Si9 0.01647 0.00856 -0.01967
Si10 -0.02514 -0.00045 -0.01673
Si11 -0.00098 -0.00437 0.00008
Si12 -0.00099 -0.01943 -0.01213
Sr1 0.00495 -0.00551 0.09555
Sr2 -0.00098 0.00178 -0.01079
Sr3 0.00086 0.00120 -0.00715
Sr4 -0.00075 -0.00254 0.01288
Cd1 0.00050 -0.00020 -0.00565
Cd2 -0.00005 0.00331 0.00983
Pb1 -0.00057 0.00172 -0.00149
Pb2 -0.00067 0.00017 -0.00279
Pb3 -0.00139 0.00263 0.01437
Pb4 0.00013 0.00182 -0.00897
Pb5 0.00273 -0.00589 0.00181
Pb6 -0.00286 -0.00731 -0.00024

Sr3 moved by 0.01500 0.00000 0.00000; energy -130441.199081
O1 -0.00134 -0.00110 -0.00056
O2 -0.00088 -0.00152 0.00052
O3 0.00279 0.00288 0.00150
O4 -0.00025 -0.00374 0.00542
O5 -0.00214 -0.00056 -0.00011
O6 0.00294 0.00006 0.00097
O7 -0.00170 0.00172 -0.00146
O8 0.00496 -0.00002 -0.00177
O9 -0.00638 -0.00590 0.00115
O10 -0.00371 -0.00238 -0.00481
O11 -0.00398 0.00199 0.00326
O12 -0.00004 0.00015 -0.00773
O13 0.00911 0.00339 0.00349
O14 -0.00044 0.00185 -0.00073
O15 -0.00483 0.00081 0.00091
O16 0.00666 -0.00383 0.00122
O17 0.01926 0.00519 -0.00565
O18 0.00418 -0.00107 -0.00586
O19 0.00026 0.00109 0.00040
O20 -0.00071 0.00139 -0.00036
O21 -0.00048 -0.00053 -0.00217
O22 0.00352 0.00508 0.00169
O23 0.00301 0.00105 -0.00014
O24 -0.00429 -0.00256 -0.00069
O25 0.01086 -0.00462 -0.00349
O26 -0.00493 -0.00138 0.00112
O27 0.00433 0.00223 0.00555
O28 0.00526 0.00904 -0.00403
O29 0.00617 -0.00855 0.00305
O30 0.01572 -0.00310 0.00319
O31 -0.00159 0.00057 0.00120
O32 -0.00508 -0.00291 -0.00055
O33 0.00125 -0.00150 0.00137
O34 0.00009 0.00345 -0.00554
O35 -0.00096 -0.00178 0.00564
O36 -0.00579 0.00551 -0.00062
Si1 -0.00630 -0.00509 -0.00511
Si2 0.00375 -0.00271 -0.00142
Si3 0.00405 -0.00045 -0.02631
Si4 0.01286 -0.01550 0.02344
Si5 0.00795 0.00447 0.00229
Si6 -0.00689 0.00556 0.00580
Si7 0.00244 0.00222 0.00080
Si8 -0.00238 0.00707 -0.00231
Si9 0.01245 0.01709 -0.02194
Si10 0.00362 -0.00253 0.02591
Si11 -0.00225 -0.00871 0.00091
Si12 0.00412 -0.00205 -0.00040
Sr1 0.00502 0.00113 -0.00020
Sr2 0.02781 -0.00051 0.00037
Sr3 -0.12047 -0.00428 0.00206
Sr4 -0.00541 0.00008 0.00085
Cd1 0.00191 -0.01132 -0.00275
Cd2 -0.00059 -0.00125 -0.00055
Pb1 0.00073 -0.01321 -0.00534
Pb2 0.00351 0.01341 0.00546
Pb3 0.00081 -0.00148 0.00227
Pb4 0.00304 0.01728 0.00066
Pb5 -0.00003 0.00273 -0.00007
Pb6 -0.00058 -0.00233 0.00020

Sr3 moved by -0.01500 0.00000 0.00000; energy -130441.199053
O1 0.00269 0.00209 -0.00118
O2 -0.00044 0.00051 0.00124
O3 -0.00321 0.00040 -0.00016
O4 0.00004 0.00348 -0.00598
O5 0.00519 -0.00067 0.00029
O6 -0.00253 -0.00334 -0.00235
O7 0.00164 0.00272 -0.00105
O8 -0.00222 0.00036 -0.00101
O9 0.00575 0.00412 0.00020
O10 0.00434 0.00421 0.00339
O11 0.00497 -0.00428 -0.00402
O12 0.00098 -0.00267 0.00436
O13 -0.00822 -0.00365 -0.00309
O14 -0.00347 -0.00175 0.00197
O15 0.00546 -0.00120 -0.00399
O16 -0.00760 0.00405 -0.00135
O17 -0.01866 -0.00199 0.00802
O18 -0.00428 0.00455 0.00494
O19 0.00092 -0.00124 -0.00075
O20 -0.00045 -0.00123 0.00069
O21 0.00379 0.00379 0.00322
O22 -0.00431 -0.00472 -0.00115
O23 -0.00579 -0.00141 0.00296
O24 0.00099 -0.00071 -0.00039
O25 -0.00704 0.00450 0.00222
O26 0.00189 0.00263 -0.00128
O27 -0.00328 -0.00393 -0.00524
O28 -0.00638 -0.00727 0.00360
O29 -0.00613 0.00498 -0.00198
O30 -0.01375 0.00276 -0.00265
O31 0.00095 -0.00014 0.00193
O32 0.00513 -0.00156 0.00301
O33 -0.00223 0.00176 -0.00176
O34 -0.00028 -0.00374 0.00556
O35 0.00032 0.00152 -0.00536
O36 0.00480 -0.00326 0.00144
Si1 0.00214 0.00594 0.00513
Si2 -0.00577 0.00307 0.00386
Si3 -0.00632 0.00104 0.02237
Si4 -0.01060 0.01511 -0.01999
Si5 -0.00103 -0.00216 -0.00257
Si6 0.00324 -0.00399 -0.00307
Si7 -0.00937 -0.00456 -0.00045
Si8 0.00598 -0.00856 -0.00062
Si9 -0.01223 -0.01213 0.01993
Si10 -0.00384 -0.00264 -0.02343
Si11 0.00635 0.00783 -0.00073
Si12 -0.00210 0.00170 -0.00211
Sr1 -0.00296 0.00073 -0.00066
Sr2 -0.02975 -0.00136 0.00049
Sr3 0.12208 0.00415 -0.00352
Sr4 0.00340 0.00000 0.00093
Cd1 -0.00114 0.01183 0.00225
Cd2 -0.00025 0.00067 0.00103
Pb1 -0.00250 0.01308 0.00618
Pb2 -0.00236 -0.01483 -0.00548
Pb3 -0.00005 -0.00361 0.00053
Pb4 -0.00388 -0.01211 -0.00343
Pb5 -0.00105 -0.00143 0.00005
Pb6 0.00242 0.00256 -0.00098

Sr3 moved by -0.00263 0.01477 0.00000; energy -130441.199116
O1 -0.00141 -0.00306 -0.00065
O2 -0.00438 -0.00026 -0.00333
O3 -0.00287 -0.00051 -0.00700
O4 -0.00046 0.00074 0.00145
O5 0.00051 -0.00040 -0.00283
O6 -0.00055 -0.00840 -0.00050
O7 -0.00061 0.00228 -0.00098
O8 0.00320 -0.00038 -0.00787
O9 -0.00167 0.00114 0.00125
O10 0.00219 0.00540 0.00212
O11 0.00008 0.00230 0.00071
O12 0.00189 0.00162 0.00171
O13 0.00122 0.01850 0.01061
O14 -0.00264 -0.00271 0.00363
O15 0.00313 0.00115 -0.00357
O16 0.00115 0.01224 0.00069
O17 0.00277 0.01173 0.00007
O18 -0.00334 0.01065 -0.00043
O19 0.00461 -0.00089 -0.00448
O20 0.00168 -0.00462 0.00019
O21 0.00253 -0.00246 -0.00027
O22 -0.00213 0.01038 -0.00040
O23 -0.00065 -0.00704 0.00472
O24 -0.00037 -0.00128 -0.00321
O25 -0.00424 0.02154 0.00857
O26 -0.00371 -0.00340 0.00261
O27 0.00264 0.00711 -0.00288
O28 0.00310 0.00026 0.00676
O29 -0.00412 0.00424 0.00295
O30 -0.00697 0.01185 -0.00181
O31 -0.00025 -0.00005 0.00275
O32 -0.00002 0.00001 -0.00016
O33 -0.00017 -0.00228 0.00273
O34 0.00032 -0.00151 0.00379
O35 -0.00169 0.00359 0.00170
O36 0.00239 0.00152 0.00132
Si1 -0.00541 0.00063 0.02385
Si2 -0.00337 -0.00287 0.00412
Si3 -0.00108 -0.00761 -0.00919
Si4 -0.01416 -0.01210 -0.00944
Si5 0.00440 -0.00305 0.00177
Si6 0.00267 -0.00334 0.02252
Si7 -0.00128 0.00083 -0.00049
Si8 0.00372 0.01325 -0.00792
Si9 0.01122 -0.01534 -0.00471
Si10 -0.00228 -0.00903 -0.01576
Si11 0.00211 0.01624 -0.00506
Si12 -0.00044 0.00235 -0.00265
Sr1 0.00033 0.00013 -0.00200
Sr2 -0.00627 -0.00802 0.00084
Sr3 0.01768 -0.11306 -0.02507
Sr4 -0.00020 -0.00198 -0.00260
Cd1 -0.01159 0.01671 -0.00144
Cd2 -0.00147 0.00059 0.00188
Pb1 -0.01247 0.00831 0.00832
Pb2 0.01333 0.00553 0.00693
Pb3 0.00143 -0.00281 0.00280
Pb4 0.01248 0.01786 -0.00527
Pb5 0.00025 0.00306 -0.00052
Pb6 -0.00075 0.00475 -0.00089

Sr3 moved by 0.00263 -0.01477 0.00000; energy -130441.199118
O1 0.00280 0.00405 -0.00110
O2 0.00300 -0.00075 0.00506
O3 0.00249 0.00380 0.00841
O4 0.00024 -0.00096 -0.00208
O5 0.00256 -0.00085 0.00301
O6 0.00091 0.00510 -0.00083
O7 0.00055 0.00213 -0.00152
O8 -0.00043 0.00072 0.00504
O9 0.00104 -0.00301 0.00015
O10 -0.00156 -0.00355 -0.00351
O11 0.00093 -0.00464 -0.00153
O12 -0.00092 -0.00408 -0.00514
O13 0.00003 -0.01741 -0.00899
O14 -0.00126 0.00281 -0.00236
O15 -0.00253 -0.00165 0.00047
O16 -0.00101 -0.01195 -0.00016
O17 -0.00362 -0.00924 0.00326
O18 0.00318 -0.00708 -0.00049
O19 -0.00349 0.00073 0.00417
O20 -0.00278 0.00478 0.00016
O21 0.00076 0.00571 0.00130
O22 0.00213 -0.01002 0.00052
O23 -0.00214 0.00675 -0.00198
O24 -0.00291 -0.00197 0.00213
O25 0.00857 -0.02342 -0.01119
O26 0.00064 0.00465 -0.00274
O27 -0.00165 -0.00896 0.00319
O28 -0.00420 0.00192 -0.00736
O29 0.00416 -0.00819 -0.00163
O30 0.00815 -0.01177 0.00189
O31 -0.00040 0.00051 0.00038
O32 0.00007 -0.00439 0.00265
O33 -0.00079 0.00254 -0.00315
O34 -0.00051 0.00118 -0.00374
O35 0.00107 -0.00389 -0.00137
O36 -0.00337 0.00083 -0.00054
Si1 0.00133 0.00023 -0.02423
Si2 0.00139 0.00332 -0.00165
Si3 -0.00122 0.00818 0.00565
Si4 0.01637 0.01125 0.01322
Si5 0.00255 0.00531 -0.00211
Si6 -0.00624 0.00488 -0.01951
Si7 -0.00566 -0.00308 0.00084
Si8 -0.00021 -0.01483 0.00514
Si9 -0.01095 0.02066 0.00228
Si10 0.00208 0.00394 0.01801
Si11 0.00195 -0.01703 0.00511
Si12 0.00243 -0.00278 0.00013
Sr1 0.00174 0.00173 0.00114
Sr2 0.00420 0.00618 0.00001
Sr3 -0.01661 0.11362 0.02302
Sr4 -0.00182 0.00206 0.00438
Cd1 0.01266 -0.01630 0.00098
Cd2 0.00061 -0.00119 -0.00142
Pb1 0.01047 -0.00860 -0.00742
Pb2 -0.01240 -0.00675 -0.00697
Pb3 -0.00069 -0.00226 0.00002
Pb4 -0.01303 -0.01273 0.00242
Pb5 -0.00130 -0.00178 0.00049
Pb6 0.00263 -0.00449 0.00014

Sr3 moved by -0.00004 -0.00461 0.01427; energy -130441.199237
O1 0.00410 0.00440 -0.00025
O2 -0.00338 -0.00302 -0.00071
O3 -0.00286 -0.00079 -0.00268
O4 0.00141 0.00389 -0.00605
O5 0.00279 -0.00111 -0.00153
O6 0.00328 0.00153 0.00074
O7 -0.00070 0.00342 -0.00387
O8 0.00363 -0.00209 -0.00449
O9 0.00443 0.00258 0.00102
O10 -0.00335 -0.00159 -0.00377
O11 0.00387 -0.00358 -0.00297
O12 -0.00169 -0.00233 -0.00985
O13 0.00076 0.00133 0.01209
O14 -0.00149 0.00309 -0.00511
O15 -0.00006 -0.00135 0.00162
O16 -0.00068 -0.00596 0.00876
O17 -0.00817 -0.00238 0.01700
O18 -0.00346 -0.00139 -0.01113
O19 0.00301 -0.00256 -0.00129
O20 -0.00309 0.00350 0.00007
O21 0.00180 0.00538 0.00267
O22 0.00250 -0.00664 0.00716
O23 -0.00426 0.00358 0.00231
O24 -0.00182 -0.00362 -0.00279
O25 0.00115 0.00143 0.00949
O26 -0.00374 0.00020 0.00078
O27 0.00409 -0.00495 -0.00978
O28 -0.00355 0.00904 -0.00314
O29 0.00086 0.00101 0.00246
O30 0.00552 -0.00423 0.01268
O31 -0.00033 0.00085 -0.00139
O32 0.00174 -0.00434 0.00422
O33 -0.00032 0.00400 -0.00596
O34 -0.00172 0.00370 -0.00538
O35 0.00219 -0.00059 -0.00752
O36 -0.00445 0.00436 -0.00030
Si1 -0.00339 0.01645 0.00909
Si2 -0.00353 0.00427 0.00078
Si3 -0.01763 -0.00485 0.01634
Si4 0.02471 -0.00375 0.02039
Si5 0.00651 0.00502 -0.00008
Si6 -0.00002 0.01749 0.01249
Si7 -0.00751 -0.00551 0.00124
Si8 0.00262 -0.01963 0.00362
Si9 -0.02497 0.00020 0.01666
Si10 0.01651 -0.00844 0.01982
Si11 0.00018 -0.01738 0.00481
Si12 0.00379 -0.00400 0.00107
Sr1 0.00101 -0.00027 0.00585
Sr2 -0.00090 0.00154 -0.01159
Sr3 0.00521 0.01293 -0.09858
Sr4 -0.00105 -0.00271 0.01212
Cd1 0.00186 -0.00399 -0.01058
Cd2 -0.00078 0.00054 0.00612
Pb1 -0.00499 0.00676 0.00021
Pb2 0.00406 0.00704 -0.00177
Pb3 0.00042 -0.00219 0.00862
Pb4 -0.00165 -0.00232 -0.01407
Pb5 -0.00121 -0.00096 0.00271
Pb6 0.00273 -0.00099 0.00164

Sr3 moved by 0.00004 0.00461 -0.01427; energy -130441.199264
O1 -0.00270 -0.00337 -0.00148
O2 0.00200 0.00198 0.00247
O3 0.00248 0.00410 0.00401
O4 -0.00166 -0.00417 0.00544
O5 0.00024 -0.00012 0.00167
O6 -0.00292 -0.00485 -0.00214
O7 0.00064 0.00101 0.00137
O8 -0.00083 0.00239 0.00172
O9 -0.00501 -0.00441 0.00039
O10 0.00394 0.00341 0.00240
O11 -0.00292 0.00130 0.00216
O12 0.00269 -0.00015 0.00644
O13 0.00022 -0.00148 -0.01164
O14 -0.00241 -0.00302 0.00635
O15 0.00071 0.00091 -0.00476
O16 0.00056 0.00625 -0.00847
O17 0.00801 0.00520 -0.01410
O18 0.00321 0.00483 0.01006
O19 -0.00190 0.00243 0.00093
O20 0.00199 -0.00338 0.00026
O21 0.00150 -0.00212 -0.00159
O22 -0.00257 0.00691 -0.00692
O23 0.00145 -0.00387 0.00053
O24 -0.00149 0.00036 0.00175
O25 0.00275 -0.00155 -0.01074
O26 0.00070 0.00103 -0.00096
O27 -0.00318 0.00331 0.01022
O28 0.00241 -0.00696 0.00241
O29 -0.00100 -0.00515 -0.00085
O30 -0.00424 0.00421 -0.01253
O31 -0.00031 -0.00041 0.00449
O32 -0.00168 -0.00008 -0.00171
O33 -0.00065 -0.00369 0.00556
O34 0.00150 -0.00397 0.00543
O35 -0.00278 0.00029 0.00782
O36 0.00350 -0.00206 0.00107
Si1 -0.00071 -0.01590 -0.00915
Si2 0.00155 -0.00390 0.00175
Si3 0.01576 0.00553 -0.02014
Si4 -0.02288 0.00316 -0.01677
Si5 0.00046 -0.00270 -0.00028
Si6 -0.00357 -0.01558 -0.00962
Si7 0.00054 0.00321 -0.00092
Si8 0.00095 0.01789 -0.00649
Si9 0.02474 0.00496 -0.01883
Si10 -0.01633 0.00318 -0.01744
Si11 0.00390 0.01669 -0.00467
Si12 -0.00181 0.00363 -0.00356
Sr1 0.00106 0.00213 -0.00670
Sr2 -0.00119 -0.00341 0.01245
Sr3 -0.00332 -0.01286 0.09650
Sr4 -0.00098 0.00279 -0.01033
Cd1 -0.00104 0.00464 0.01006
Cd2 -0.00009 -0.00110 -0.00565
Pb1 0.00317 -0.00705 0.00051
Pb2 -0.00293 -0.00827 0.00185
Pb3 0.00031 -0.00292 -0.00580
Pb4 0.00086 0.00731 0.01131
Pb5 0.00016 0.00229 -0.00271
Pb6 -0.00085 0.00121 -0.00244

Cd1 moved by 0.01500 0.00000 0.00000; energy -130441.198912
O1 -0.01143 0.00022 -0.00093
O2 0.00004 -0.00027 0.00058
O3 -0.00445 -0.00005 -0.00601
O4 0.00103 0.00032 0.00013
O5 -0.00443 0.00129 0.00643
O6 0.00830 -0.00347 -0.00190
O7 -0.00223 0.00245 -0.00882
O8 0.00229 0.00010 -0.00141
O9 -0.00754 -0.00524 -0.00325
O10 0.00084 0.00108 -0.00057
O11 0.00327 -0.00592 0.00510
O12 -0.00033 -0.00124 -0.00162
O13 0.00260 0.00110 -0.00023
O14 -0.00065 0.00001 0.00065
O15 0.03260 0.01793 -0.01692
O16 -0.00416 0.00030 0.00032
O17 0.00246 0.00364 0.00358
O18 0.00071 0.00193 -0.00095
O19 0.01142 0.00001 0.00084
O20 -0.00322 -0.00258 -0.00222
O21 0.02292 -0.00489 0.01194
O22 -0.00222 -0.00178 -0.00019
O23 0.02525 0.01162 -0.01522
O24 -0.00296 -0.00186 -0.00061
O25 0.02899 -0.01676 0.01439
O26 -0.00462 0.00074 0.00158
O27 0.00438 0.00470 -0.00415
O28 -0.00013 0.00098 -0.00034
O29 -0.00708 0.00256 0.00438
O30 0.00804 0.00047 -0.00040
O31 -0.00179 -0.00014 0.00158
O32 -0.00192 -0.00262 -0.00108
O33 -0.00368 -0.00030 0.00779
O34 0.00175 0.00037 0.00014
O35 -0.00214 -0.00025 0.00034
O36 -0.00193 0.00034 0.00072
Si1 -0.00944 -0.00255 0.02596
Si2 -0.00467 0.00317 -0.02655
Si3 -0.00767 -0.00007 -0.00371
Si4 0.00279 -0.00002 0.00200
Si5 0.00411 0.00096 0.00154
Si6 -0.00297 0.00070 0.00168
Si7 0.01774 0.00197 0.01421
Si8 0.02410 -0.00267 -0.01578
Si9 0.00904 0.00299 -0.00157
Si10 -0.00244 -0.00306 0.00162
Si11 -0.00215 0.00420 0.00309
Si12 0.00647 0.00090 -0.00105
Sr1 0.00136 0.00192 -0.00019
Sr2 0.00248 0.01052 0.00371
Sr3 0.00256 -0.01205 -0.00324
Sr4 -0.00117 -0.00104 0.00018
Cd1 -0.14234 -0.00061 0.00872
Cd2 -0.00021 0.00062 0.00083
Pb1 0.00121 0.00484 -0.00103
Pb2 0.02379 -0.00019 0.00128
Pb3 0.00460 -0.00255 0.00106
Pb4 0.00015 -0.01086 -0.00283
Pb5 -0.00150 -0.00204 -0.00288
Pb6 -0.01582 0.00011 -0.00069

Cd1 moved by -0.01500 0.00000 0.00000; energy -130441.198902
O1 0.01280 0.00081 -0.00084
O2 -0.00141 -0.00073 0.00116
O3 0.00405 0.00333 0.00740
O4 -0.00124 -0.00058 -0.00072
O5 0.00750 -0.00254 -0.00626
O6 -0.00795 0.00013 0.00049
O7 0.00218 0.00199 0.00630
O8 0.00049 0.00023 -0.00140
O9 0.00689 0.00337 0.00459
O10 -0.00019 0.00077 -0.00079
O11 -0.00228 0.00362 -0.00588
O12 0.00128 -0.00126 -0.00178
O13 -0.00162 -0.00138 0.00062
O14 -0.00329 0.00008 0.00056
O15 -0.03001 -0.01671 0.01192
O16 0.00437 -0.00007 0.00028
O17 -0.00342 -0.00113 -0.00018
O18 -0.00091 0.00161 0.00004
O19 -0.01028 -0.00014 -0.00115
O20 0.00206 0.00276 0.00259
O21 -0.01847 0.00732 -0.00948
O22 0.00240 0.00206 0.00015
O23 -0.02916 -0.01297 0.01979
O24 -0.00033 -0.00139 -0.00044
O25 -0.02663 0.01815 -0.01748
O26 0.00158 0.00052 -0.00172
O27 -0.00339 -0.00645 0.00449
O28 -0.00089 0.00073 0.00000
O29 0.00727 -0.00612 -0.00349
O30 -0.00742 -0.00014 0.00015
O31 0.00115 0.00058 0.00155
O32 0.00200 -0.00180 0.00357
O33 0.00269 0.00060 -0.00819
O34 -0.00193 -0.00070 -0.00007
O35 0.00151 -0.00006 -0.00007
O36 0.00095 0.00196 0.00007
Si1 0.00537 0.00340 -0.02613
Si2 0.00266 -0.00273 0.02902
Si3 0.00541 0.00067 -0.00002
Si4 -0.00052 -0.00055 0.00173
Si5 0.00282 0.00131 -0.00187
Si6 -0.00062 0.00087 0.00123
Si7 -0.02463 -0.00438 -0.01369
Si8 -0.02053 0.00094 0.01309
Si9 -0.00885 0.00223 -0.00070
Si10 0.00225 -0.00210 0.00052
Si11 0.00644 -0.00498 -0.00288
Si12 -0.00448 -0.00130 -0.00147
Sr1 0.00069 -0.00005 -0.00066
Sr2 -0.00461 -0.01231 -0.00284
Sr3 -0.00049 0.01203 0.00147
Sr4 -0.00083 0.00113 0.00161
Cd1 0.14280 -0.00013 -0.00878
Cd2 -0.00063 -0.00120 -0.00036
Pb1 -0.00306 -0.00508 0.00183
Pb2 -0.02274 -0.00105 -0.00135
Pb3 -0.00385 -0.00254 0.00175
Pb4 -0.00097 0.01590 -0.00001
Pb5 0.00037 0.00332 0.00288
Pb6 0.01767 0.00017 -0.00016

Cd1 moved by -0.00263 0.01477 0.00000; energy -130441.199240
O1 0.00275 0.00279 0.00003
O2 -0.00056 -0.00231 0.00087
O3 0.00331 0.00410 0.00843
O4 0.00025 -0.00384 0.00019
O5 -0.00045 0.00104 0.00583
O6 0.00151 -0.00164 -0.00482
O7 0.00298 0.00394 0.00450
O8 0.00198 -0.00099 -0.00095
O9 -0.00019 0.00412 -0.00031
O10 -0.00324 -0.00380 -0.00611
O11 0.00045 -0.00377 0.00151
O12 0.00019 -0.00256 -0.00146
O13 -0.00012 -0.00547 0.00164
O14 -0.00516 -0.00115 -0.00667
O15 0.01313 0.01330 -0.00894
O16 0.00049 -0.00249 0.00215
O17 -0.00080 -0.00783 0.00186
O18 0.00349 -0.00292 -0.00580
O19 -0.00165 0.00283 0.00540
O20 -0.00642 -0.00035 -0.00168
O21 -0.01169 0.01383 -0.01002
O22 0.00054 -0.00217 -0.00151
O23 0.00871 0.01291 -0.00894
O24 -0.00225 -0.00222 0.00039
O25 -0.02126 0.02019 -0.01573
O26 0.00112 0.00240 -0.00205
O27 -0.00061 -0.00555 0.00375
O28 -0.00430 -0.00709 -0.00090
O29 0.00200 0.00225 -0.00189
O30 -0.00086 0.00377 -0.00806
O31 0.00015 -0.00057 0.00014
O32 0.00216 -0.00785 0.00446
O33 -0.00307 0.00157 0.00354
O34 -0.00023 0.00597 -0.00614
O35 -0.00016 -0.00051 -0.00125
O36 -0.00094 -0.00216 0.00073
Si1 -0.00263 0.00143 -0.02192
Si2 0.00284 0.00094 -0.01130
Si3 -0.00048 0.00639 -0.00409
Si4 0.00289 0.00612 0.00083
Si5 0.00458 0.00663 -0.00157
Si6 -0.00299 0.00659 0.00049
Si7 -0.01253 -0.01266 -0.00536
Si8 0.00434 -0.01088 -0.00191
Si9 -0.00135 0.00355 0.00032
Si10 -0.00003 -0.00060 0.02834
Si11 0.01917 0.01138 0.01213
Si12 0.00223 0.00299 0.00035
Sr1 0.00180 0.00087 0.00007
Sr2 0.00932 0.01058 0.00047
Sr3 -0.01077 0.01661 -0.00032
Sr4 -0.00193 0.00093 0.00209
Cd1 0.02540 -0.09554 0.06351
Cd2 0.00043 -0.00219 0.00104
Pb1 0.00022 0.00412 -0.00109
Pb2 -0.00417 -0.00711 -0.00128
Pb3 -0.00033 -0.00020 -0.00271
Pb4 -0.01312 0.02573 -0.00598
Pb5 -0.00721 -0.00101 0.00818
Pb6 0.00310 -0.00245 -0.01245

Cd1 moved by 0.00263 -0.01477 0.00000; energy -130441.199236
O1 -0.00140 -0.00178 -0.00175
O2 -0.00082 0.00128 0.00084
O3 -0.00369 -0.00083 -0.00709
O4 -0.00047 0.00359 -0.00075
O5 0.00352 -0.00231 -0.00573
O6 -0.00115 -0.00267 0.00270
O7 -0.00303 0.00051 -0.00697
O8 0.00083 0.00130 -0.00189
O9 -0.00043 -0.00590 0.00171
O10 0.00385 0.00561 0.00467
O11 0.00050 0.00156 -0.00231
O12 0.00077 0.00008 -0.00192
O13 0.00113 0.00519 -0.00128
O14 0.00126 0.00125 0.00798
O15 -0.01202 -0.01375 0.00553
O16 -0.00026 0.00280 -0.00155
O17 -0.00017 0.01032 0.00163
O18 -0.00364 0.00643 0.00482
O19 0.00275 -0.00297 -0.00577
O20 0.00536 0.00048 0.00202
O21 0.01583 -0.01073 0.01189
O22 -0.00035 0.00247 0.00146
O23 -0.01177 -0.01308 0.01202
O24 -0.00106 -0.00106 -0.00148
O25 0.02375 -0.01977 0.01326
O26 -0.00420 -0.00120 0.00192
O27 0.00162 0.00386 -0.00340
O28 0.00335 0.00887 0.00059
O29 -0.00182 -0.00570 0.00283
O30 0.00150 -0.00246 0.00842
O31 -0.00080 0.00102 0.00299
O32 -0.00216 0.00345 -0.00202
O33 0.00207 -0.00126 -0.00387
O34 0.00005 -0.00621 0.00614
O35 -0.00046 0.00024 0.00156
O36 -0.00005 0.00447 0.00007
Si1 -0.00151 -0.00069 0.02182
Si2 -0.00480 -0.00065 0.01399
Si3 -0.00175 -0.00587 0.00024
Si4 -0.00066 -0.00676 0.00289
Si5 0.00237 -0.00430 0.00129
Si6 -0.00062 -0.00496 0.00247
Si7 0.00550 0.01029 0.00563
Si8 -0.00056 0.00915 -0.00111
Si9 0.00154 0.00155 -0.00262
Si10 -0.00016 -0.00455 -0.02583
Si11 -0.01520 -0.01228 -0.01210
Si12 -0.00023 -0.00337 -0.00286
Sr1 0.00027 0.00096 -0.00094
Sr2 -0.01124 -0.01245 0.00035
Sr3 0.01257 -0.01656 -0.00149
Sr4 -0.00009 -0.00088 -0.00032
Cd1 -0.02422 0.09571 -0.06343
Cd2 -0.00129 0.00163 -0.00056
Pb1 -0.00208 -0.00432 0.00189
Pb2 0.00521 0.00584 0.00132
Pb3 0.00107 -0.00488 0.00553
Pb4 0.01260 -0.02085 0.00325
Pb5 0.00620 0.00236 -0.00824
Pb6 -0.00129 0.00276 0.01160

Cd1 moved by -0.00004 -0.00461 0.01427; energy -130441.198685
O1 0.00148 -0.00048 -0.00145
O2 -0.00144 0.00011 -0.00025
O3 -0.00646 0.00062 -0.00910
O4 0.00005 0.00023 -0.00242
O5 0.00769 -0.00079 -0.00876
O6 0.00127 -0.00675 0.00424
O7 -0.00528 0.00144 -0.00995
O8 0.00213 0.00161 -0.00369
O9 -0.00272 -0.00648 0.00078
O10 -0.00128 -0.00128 -0.00231
O11 0.00025 0.00554 -0.00439
O12 0.00037 -0.00115 -0.00516
O13 0.00017 0.00147 0.00149
O14 -0.00280 -0.00133 -0.00241
O15 -0.02098 -0.01385 0.01822
O16 -0.00004 0.00354 0.00050
O17 -0.00033 0.00790 0.00623
O18 0.00110 -0.00012 -0.00220
O19 0.00170 0.00176 -0.01087
O20 -0.00229 -0.00167 0.00055
O21 0.02012 -0.00781 0.02096
O22 0.00018 0.00107 0.00208
O23 -0.03082 -0.01966 0.03084
O24 -0.00163 -0.00220 -0.00285
O25 0.02309 -0.01520 0.02146
O26 -0.00275 -0.00268 0.00199
O27 0.00093 0.00617 -0.00434
O28 -0.00160 -0.00015 -0.00049
O29 0.00402 -0.00850 0.00007
O30 0.00010 -0.00537 0.00612
O31 0.00002 -0.00069 -0.00006
O32 0.00074 -0.00157 0.00259
O33 0.00548 -0.00024 -0.01056
O34 -0.00033 -0.00402 -0.00452
O35 -0.00017 -0.00158 -0.00279
O36 -0.00083 0.00165 0.00024
Si1 0.01014 -0.01033 0.02976
Si2 -0.01464 -0.01087 0.02747
Si3 -0.00123 -0.00681 -0.00276
Si4 0.00168 -0.00314 0.00531
Si5 0.00488 0.00237 0.00072
Si6 -0.00203 0.00113 0.00254
Si7 0.01025 0.00728 0.00994
Si8 -0.01654 0.00722 0.01038
Si9 -0.00067 0.00711 0.00102
Si10 0.00029 0.00680 0.00854
Si11 0.00632 0.00460 0.00277
Si12 0.00222 0.00038 -0.00043
Sr1 0.00155 0.00205 0.00519
Sr2 -0.00202 -0.00703 -0.00992
Sr3 0.00220 -0.00614 -0.01177
Sr4 -0.00147 0.00129 0.00692
Cd1 0.00971 0.09308 -0.15067
Cd2 -0.00015 0.00112 0.00519
Pb1 -0.00309 -0.00675 0.00159
Pb2 0.00237 0.00364 -0.00023
Pb3 0.00031 -0.00805 0.01242
Pb4 0.00163 -0.00658 -0.01384
Pb5 -0.00370 0.00613 0.00442
Pb6 0.00285 -0.00803 0.02567

Cd1 moved by 0.00004 0.00461 -0.01427; energy -130441.198701
O1 -0.00010 0.00150 -0.00028
O2 0.00005 -0.00110 0.00199
O3 0.00612 0.00266 0.01044
O4 -0.00027 -0.00050 0.00183
O5 -0.00468 -0.00045 0.00888
O6 -0.00086 0.00334 -0.00568
O7 0.00519 0.00299 0.00747
O8 0.00067 -0.00126 0.00088
O9 0.00209 0.00463 0.00062
O10 0.00191 0.00311 0.00095
O11 0.00071 -0.00785 0.00359
O12 0.00058 -0.00135 0.00174
O13 0.00080 -0.00174 -0.00107
O14 -0.00113 0.00143 0.00361
O15 0.02344 0.01438 -0.02219
O16 0.00025 -0.00327 0.00008
O17 -0.00063 -0.00542 -0.00285
O18 -0.00129 0.00365 0.00130
O19 -0.00059 -0.00194 0.01060
O20 0.00114 0.00181 -0.00023
O21 -0.01500 0.01022 -0.01874
O22 0.00000 -0.00077 -0.00211
O23 0.02538 0.01798 -0.02604
O24 -0.00167 -0.00105 0.00180
O25 -0.02121 0.01626 -0.02390
O26 -0.00030 0.00391 -0.00216
O27 0.00009 -0.00794 0.00466
O28 0.00060 0.00187 0.00014
O29 -0.00383 0.00494 0.00088
O30 0.00052 0.00576 -0.00632
O31 -0.00067 0.00113 0.00317
O32 -0.00067 -0.00286 -0.00008
O33 -0.00643 0.00053 0.01019
O34 0.00015 0.00365 0.00456
O35 -0.00045 0.00129 0.00309
O36 -0.00016 0.00063 0.00054
Si1 -0.01469 0.01137 -0.03010
Si2 0.01309 0.01146 -0.02509
Si3 -0.00102 0.00745 -0.00097
Si4 0.00058 0.00256 -0.00154
Si5 0.00207 -0.00009 -0.00107
Si6 -0.00156 0.00043 0.00035
Si7 -0.01711 -0.00961 -0.00961
Si8 0.02004 -0.00889 -0.01326
Si9 0.00086 -0.00195 -0.00333
Si10 -0.00048 -0.01182 -0.00639
Si11 -0.00214 -0.00539 -0.00253
Si12 -0.00021 -0.00075 -0.00205
Sr1 0.00053 -0.00017 -0.00604
Sr2 -0.00008 0.00511 0.01080
Sr3 -0.00015 0.00600 0.01001
Sr4 -0.00056 -0.00119 -0.00512
Cd1 -0.00780 -0.09245 0.14892
Cd2 -0.00071 -0.00171 -0.00471
Pb1 0.00121 0.00650 -0.00081
Pb2 -0.00131 -0.00494 0.00028
Pb3 0.00044 0.00296 -0.00960
Pb4 -0.00240 0.01172 0.01095
Pb5 0.00264 -0.00488 -0.00440
Pb6 -0.00098 0.00814 -0.02606

Pb1 moved by 0.01500 0.00000 0.00000; energy -130441.199314
O1 0.00292 0.00574 0.00020
O2 -0.02738 -0.00068 0.00083
O3 0.00276 0.00102 0.00104
O4 -0.00082 -0.00025 -0.00058
O5 -0.00006 -0.00115 0.00122
O6 -0.00377 -0.00085 -0.00201
O7 -0.00491 0.00253 -0.00090
O8 0.01179 0.00005 -0.00482
O9 0.00006 0.00089 0.00108
O10 -0.00851 -0.01010 0.00271
O11 -0.00039 -0.00119 -0.00058
O12 0.00175 0.00162 0.00030
O13 -0.01604 0.00104 0.00499
O14 -0.00243 0.00093 -0.00205
O15 -0.00086 -0.00169 -0.00221
O16 0.00237 0.00015 0.00070
O17 -0.00296 0.00109 0.00165
O18 -0.00835 0.01168 -0.00333
O19 -0.00048 -0.00052 -0.00137
O20 0.00171 0.00020 0.00002
O21 -0.00243 0.00136 0.00107
O22 0.01225 -0.00213 0.00008
O23 0.00362 -0.00226 -0.00015
O24 0.00438 0.00025 0.01134
O25 0.00228 0.00092 0.00085
O26 -0.00497 0.00009 0.00165
O27 0.00048 -0.00104 0.00007
O28 0.00179 0.00173 0.00276
O29 0.00345 -0.00190 0.00032
O30 -0.00407 -0.00061 0.00036
O31 -0.00084 -0.00057 0.00390
O32 -0.01483 -0.00342 -0.00310
O33 0.00451 0.00062 -0.00123
O34 -0.00197 -0.00514 0.00008
O35 0.00265 0.00046 0.00042
O36 0.00086 0.00112 -0.00163
Si1 -0.00354 0.00053 -0.00028
Si2 0.00166 0.00020 0.00193
Si3 -0.00003 0.00036 -0.00151
Si4 -0.00372 -0.00060 0.00002
Si5 0.05694 0.02201 -0.03128
Si6 0.05371 -0.01948 0.03139
Si7 0.00489 -0.00445 -0.00082
Si8 -0.01274 -0.00371 -0.00044
Si9 -0.00403 0.00183 -0.00222
Si10 0.01273 -0.00054 -0.00026
Si11 0.00066 0.00222 -0.00097
Si12 0.00083 -0.00337 -0.00027
Sr1 0.00189 0.00230 -0.00036
Sr2 0.00153 0.01148 0.00845
Sr3 0.00255 -0.01147 -0.00887
Sr4 -0.00253 -0.00195 0.00212
Cd1 0.00253 0.00184 -0.00198
Cd2 -0.01717 -0.00104 0.00191
Pb1 -0.08734 -0.00002 -0.00624
Pb2 -0.00069 -0.00103 -0.00017
Pb3 -0.00006 -0.01263 -0.00568
Pb4 0.02569 0.00176 -0.00116
Pb5 0.00298 0.00105 0.00031
Pb6 0.00968 0.01475 0.00271

Pb1 moved by -0.01500 0.00000 0.00000; energy -130441.199342
O1 -0.00171 -0.00468 -0.00193
O2 0.02604 -0.00031 0.00075
O3 -0.00314 0.00228 0.00034
O4 0.00061 -0.00001 0.00001
O5 0.00308 -0.00009 -0.00106
O6 0.00424 -0.00247 0.00069
O7 0.00482 0.00187 -0.00160
O8 -0.00800 -0.00003 0.00271
O9 -0.00078 -0.00283 0.00033
O10 0.00915 0.01203 -0.00419
O11 0.00136 -0.00109 -0.00019
O12 -0.00080 -0.00412 -0.00371
O13 0.01799 -0.00158 -0.00466
O14 -0.00146 -0.00083 0.00332
O15 0.00150 0.00125 -0.00089
O16 -0.00215 0.00009 -0.00014
O17 0.00200 0.00145 0.00181
O18 0.00819 -0.00807 0.00230
O19 0.00161 0.00038 0.00104
O20 -0.00283 -0.00004 0.00024
O21 0.00572 0.00183 -0.00004
O22 -0.01211 0.00258 -0.00001
O23 -0.00628 0.00212 0.00295
O24 -0.00848 -0.00372 -0.01199
O25 0.00164 -0.00100 -0.00210
O26 0.00184 0.00112 -0.00174
O27 0.00052 -0.00069 0.00028
O28 -0.00274 0.00002 -0.00311
O29 -0.00323 -0.00169 0.00063
O30 0.00470 0.00096 -0.00064
O31 0.00017 0.00102 -0.00078
O32 0.01380 -0.00131 0.00554
O33 -0.00548 -0.00029 0.00089
O34 0.00180 0.00485 -0.00004
O35 -0.00327 -0.00080 -0.00002
O36 -0.00188 0.00117 0.00240
Si1 -0.00058 0.00027 0.00011
Si2 -0.00364 0.00017 0.00056
Si3 -0.00223 0.00020 -0.00229
Si4 0.00598 0.00003 0.00376
Si5 -0.05065 -0.02016 0.03192
Si6 -0.05673 0.02065 -0.02747
Si7 -0.01176 0.00227 0.00115
Si8 0.01645 0.00195 -0.00249
Si9 0.00424 0.00365 -0.00029
Si10 -0.01295 -0.00471 0.00254
Si11 0.00333 -0.00307 0.00114
Si12 0.00127 0.00297 -0.00221
Sr1 0.00022 -0.00044 -0.00050
Sr2 -0.00345 -0.01350 -0.00766
Sr3 -0.00068 0.01125 0.00703
Sr4 0.00047 0.00202 -0.00035
Cd1 -0.00173 -0.00126 0.00153
Cd2 0.01633 0.00047 -0.00153
Pb1 0.08545 0.00116 0.00473
Pb2 0.00178 -0.00026 0.00019
Pb3 0.00087 0.00757 0.00848
Pb4 -0.02645 0.00352 -0.00192
Pb5 -0.00405 0.00026 -0.00034
Pb6 -0.00790 -0.01437 -0.00348

Pb1 moved by -0.00263 0.01477 0.00000; energy -130441.198877
O1 0.00903 -0.01084 -0.00281
O2 0.00378 0.00084 0.00267
O3 -0.00131 0.00247 0.00024
O4 -0.00022 0.00023 -0.00084
O5 0.00329 0.00001 -0.00178
O6 -0.00156 -0.00019 0.00130
O7 0.00042 -0.00179 -0.00249
O8 -0.00512 0.01588 -0.00509
O9 -0.00498 -0.02072 0.00188
O10 -0.00076 0.00206 -0.00033
O11 0.00061 -0.00196 -0.00123
O12 0.00052 -0.00238 -0.00350
O13 0.00100 0.01366 -0.00342
O14 -0.00151 0.00023 0.00268
O15 -0.00010 -0.00251 -0.00267
O16 -0.00008 -0.00236 -0.00556
O17 -0.00011 0.00256 -0.00046
O18 0.00370 -0.00088 0.00105
O19 0.00061 -0.00008 -0.00037
O20 -0.00047 0.00126 0.00462
O21 0.00120 0.00081 0.00143
O22 -0.00236 0.05831 0.01016
O23 -0.00784 -0.01054 -0.00020
O24 0.00110 0.01287 -0.00437
O25 0.00286 -0.00320 -0.00038
O26 0.00075 0.00138 0.00030
O27 0.00024 -0.00184 -0.00072
O28 -0.00068 0.00395 -0.00162
O29 0.00857 -0.02457 0.00189
O30 0.00036 -0.00356 0.00020
O31 -0.00037 0.00096 0.00281
O32 0.00578 0.01229 -0.00038
O33 0.00034 -0.00930 -0.00784
O34 -0.00074 -0.00504 0.00035
O35 -0.00013 -0.00990 0.01163
O36 -0.00073 0.00398 -0.00030
Si1 -0.00163 0.00114 0.00036
Si2 -0.00158 0.00153 0.00261
Si3 -0.00096 0.00132 0.00077
Si4 0.00178 -0.00352 0.00641
Si5 0.00783 -0.00782 -0.00290
Si6 -0.02677 -0.00028 -0.01116
Si7 -0.01585 0.01454 0.00245
Si8 -0.00216 0.04168 0.00365
Si9 -0.00145 0.05802 -0.02090
Si10 -0.00169 0.00367 0.00080
Si11 0.00487 -0.00473 -0.00391
Si12 -0.00213 -0.00312 -0.00500
Sr1 0.00340 0.00349 -0.00141
Sr2 0.01181 0.00309 0.00874
Sr3 -0.01215 0.00811 0.00954
Sr4 -0.00313 0.00460 0.00092
Cd1 0.00497 0.00512 -0.00517
Cd2 0.00247 -0.00268 -0.00932
Pb1 0.01338 -0.14547 0.00987
Pb2 -0.00025 0.00419 -0.00041
Pb3 -0.00406 -0.00312 0.01098
Pb4 -0.00466 -0.00416 0.00044
Pb5 -0.00089 -0.00007 -0.00118
Pb6 0.01379 0.00237 0.00698

Pb1 moved by 0.00263 -0.01477 0.00000; energy -130441.198843
O1 -0.00754 0.01183 0.00102
O2 -0.00519 -0.00185 -0.00091
O3 0.00092 0.00085 0.00119
O4 0.00000 -0.00051 0.00024
O5 -0.00022 -0.00122 0.00195
O6 0.00191 -0.00306 -0.00269
O7 -0.00045 0.00623 -0.00009
O8 0.00824 -0.01565 0.00253
O9 0.00440 0.01888 -0.00049
O10 0.00135 -0.00038 -0.00107
O11 0.00038 -0.00033 0.00044
O12 0.00045 -0.00011 0.00009
O13 0.00036 -0.01414 0.00374
O14 -0.00240 -0.00016 -0.00142
O15 0.00074 0.00207 -0.00043
O16 0.00030 0.00261 0.00619
O17 -0.00085 -0.00009 0.00386
O18 -0.00388 0.00427 -0.00202
O19 0.00052 -0.00005 0.00006
O20 -0.00066 -0.00108 -0.00426
O21 0.00214 0.00250 -0.00036
O22 0.00254 -0.06470 -0.01117
O23 0.00493 0.01030 0.00297
O24 -0.00461 -0.01611 0.00353
O25 0.00106 0.00310 -0.00082
O26 -0.00377 -0.00011 -0.00047
O27 0.00074 0.00009 0.00105
O28 -0.00030 -0.00223 0.00125
O29 -0.00839 0.02098 -0.00095
O30 0.00024 0.00379 -0.00052
O31 -0.00027 -0.00054 0.00033
O32 -0.00595 -0.01675 0.00278
O33 -0.00133 0.00952 0.00726
O34 0.00054 0.00471 -0.00032
O35 -0.00047 0.00967 -0.01150
O36 -0.00025 -0.00172 0.00105
Si1 -0.00248 -0.00034 -0.00057
Si2 -0.00043 -0.00115 -0.00013
Si3 -0.00128 -0.00071 -0.00449
Si4 0.00047 0.00303 -0.00267
Si5 -0.00057 0.01045 0.00252
Si6 0.02318 0.00223 0.01425
Si7 0.00860 -0.01679 -0.00202
Si8 0.00581 -0.04260 -0.00641
Si9 0.00160 -0.05346 0.01866
Si10 0.00153 -0.00872 0.00154
Si11 -0.00076 0.00388 0.00408
Si12 0.00412 0.00270 0.00250
Sr1 -0.00136 -0.00160 0.00060
Sr2 -0.01398 -0.00486 -0.00793
Sr3 0.01431 -0.00818 -0.01144
Sr4 0.00115 -0.00447 0.00093
Cd1 -0.00404 -0.00452 0.00461
Cd2 -0.00334 0.00227 0.00968
Pb1 -0.01581 0.15171 -0.00832
Pb2 0.00130 -0.00549 0.00036
Pb3 0.00477 -0.00219 -0.00811
Pb4 0.00394 0.00912 -0.00316
Pb5 -0.00017 0.00138 0.00114
Pb6 -0.01179 -0.00225 -0.00767

Pb1 moved by -0.00004 -0.00461 0.01427; energy -130441.199271
O1 -0.00447 0.00647 0.00282
O2 -0.00090 0.00078 0.00777
O3 -0.00020 -0.00009 -0.00422
O4 -0.00013 0.00026 -0.00158
O5 0.00207 -0.00017 -0.00260
O6 0.00293 -0.00073 -0.00469
O7 -0.00016 0.00198 0.00245
O8 0.00757 -0.01079 0.02963
O9 -0.00027 0.00285 0.00268
O10 0.00354 0.00470 0.00339
O11 0.00057 -0.00188 -0.00137
O12 0.00037 -0.00475 -0.00691
O13 0.00506 -0.00572 0.01898
O14 -0.00274 0.00212 -0.00603
O15 0.00045 -0.00030 -0.00305
O16 0.00007 -0.00183 -0.00028
O17 -0.00045 0.00029 0.00044
O18 -0.00408 0.00634 0.00366
O19 -0.00006 -0.00077 -0.00180
O20 -0.00106 0.00111 -0.00664
O21 0.00117 0.00222 0.00308
O22 0.00013 -0.01299 0.00950
O23 0.00280 0.00763 0.00586
O24 -0.00322 -0.01265 0.01997
O25 0.00142 0.00041 -0.00349
O26 -0.00394 0.00176 -0.00373
O27 0.00004 -0.00188 -0.00108
O28 0.00020 -0.00038 -0.00617
O29 -0.00213 0.00346 0.00305
O30 0.00058 0.00121 0.00282
O31 0.00048 0.00239 -0.00487
O32 -0.00567 -0.00779 0.01900
O33 -0.00130 0.00022 0.00678
O34 0.00030 0.00022 0.00048
O35 -0.00041 0.00656 0.00141
O36 -0.00126 0.00025 -0.00508
Si1 -0.00044 0.00233 0.00424
Si2 -0.00103 0.00138 0.00344
Si3 -0.00101 0.00096 0.00070
Si4 0.00142 0.00550 0.00957
Si5 -0.02718 -0.00931 -0.02185
Si6 0.03147 -0.00920 -0.02046
Si7 0.00279 -0.00532 -0.00514
Si8 0.00456 -0.01610 -0.01355
Si9 0.00078 -0.01228 -0.00715
Si10 -0.00003 -0.00619 -0.00390
Si11 -0.00333 -0.00265 0.01145
Si12 0.00652 -0.00200 0.00935
Sr1 -0.00034 -0.00058 0.00155
Sr2 0.00046 0.00440 -0.00033
Sr3 -0.00047 0.00473 -0.00167
Sr4 0.00032 -0.00167 0.00272
Cd1 -0.00244 -0.00297 0.00205
Cd2 -0.00062 -0.01124 0.02540
Pb1 -0.00590 0.05461 -0.08228
Pb2 0.00096 -0.00253 0.00360
Pb3 -0.00256 0.00944 0.00675
Pb4 -0.00013 0.00263 -0.00075
Pb5 -0.00048 -0.00064 0.00443
Pb6 -0.00063 0.00616 -0.00838

Pb1 moved by 0.00004 0.00461 -0.01427; energy -130441.199276
O1 0.00590 -0.00550 -0.00459
O2 -0.00048 -0.00176 -0.00595
O3 -0.00018 0.00335 0.00557
O4 -0.00008 -0.00051 0.00099
O5 0.00098 -0.00107 0.00275
O6 -0.00264 -0.00256 0.00328
O7 0.00011 0.00243 -0.00492
O8 -0.00336 0.01066 -0.03060
O9 -0.00040 -0.00480 -0.00124
O10 -0.00290 -0.00289 -0.00472
O11 0.00042 -0.00041 0.00057
O12 0.00058 0.00227 0.00352
O13 -0.00395 0.00547 -0.01853
O14 -0.00122 -0.00202 0.00728
O15 0.00019 -0.00016 -0.00009
O16 0.00015 0.00210 0.00082
O17 -0.00051 0.00220 0.00291
O18 0.00388 -0.00282 -0.00455
O19 0.00117 0.00061 0.00146
O20 -0.00006 -0.00097 0.00705
O21 0.00212 0.00104 -0.00202
O22 0.00006 0.01332 -0.00947
O23 -0.00562 -0.00805 -0.00309
O24 -0.00116 0.00902 -0.01954
O25 0.00249 -0.00053 0.00222
O26 0.00097 -0.00052 0.00354
O27 0.00094 0.00012 0.00140
O28 -0.00121 0.00217 0.00587
O29 0.00236 -0.00712 -0.00208
O30 0.00004 -0.00096 -0.00311
O31 -0.00108 -0.00193 0.00799
O32 0.00555 0.00338 -0.01645
O33 0.00032 0.00013 -0.00714
O34 -0.00048 -0.00053 -0.00043
O35 -0.00021 -0.00679 -0.00098
O36 0.00030 0.00208 0.00589
Si1 -0.00363 -0.00148 -0.00437
Si2 -0.00096 -0.00099 -0.00092
Si3 -0.00124 -0.00038 -0.00439
Si4 0.00082 -0.00619 -0.00584
Si5 0.03391 0.01159 0.02113
Si6 -0.03483 0.01078 0.02304
Si7 -0.00975 0.00307 0.00545
Si8 -0.00102 0.01452 0.01076
Si9 -0.00059 0.01764 0.00447
Si10 -0.00015 0.00106 0.00616
Si11 0.00756 0.00184 -0.01135
Si12 -0.00465 0.00162 -0.01190
Sr1 0.00239 0.00242 -0.00244
Sr2 -0.00246 -0.00619 0.00133
Sr3 0.00242 -0.00475 0.00001
Sr4 -0.00231 0.00173 -0.00097
Cd1 0.00334 0.00359 -0.00251
Cd2 -0.00023 0.01048 -0.02453
Pb1 0.00375 -0.05395 0.07957
Pb2 0.00007 0.00127 -0.00357
Pb3 0.00326 -0.01444 -0.00395
Pb4 -0.00060 0.00233 -0.00190
Pb5 -0.00058 0.00195 -0.00445
Pb6 0.00247 -0.00595 0.00756

Pb2 moved by 0.01500 0.00000 0.00000; energy -130441.199401
O1 0.00470 0.00079 -0.00114
O2 -0.00155 -0.00088 -0.00018
O3 0.00477 0.00009 0.01662
O4 -0.00215 -0.00422 -0.00020
O5 0.01074 0.00079 -0.00361
O6 -0.00655 -0.00135 -0.00059
O7 0.00158 0.00048 0.00121
O8 -0.00043 0.00050 0.00032
O9 0.00213 -0.00029 0.00414
O10 0.00009 0.00068 -0.00098
O11 -0.00749 0.00821 -0.00330
O12 0.00231 -0.00084 -0.00132
O13 -0.00156 -0.00212 0.00048
O14 -0.00721 0.00130 0.00201
O15 -0.02152 0.00452 0.00200
O16 0.01192 -0.00375 0.00105
O17 -0.00489 -0.00011 0.00180
O18 -0.00086 0.00158 -0.00066
O19 -0.02513 -0.00015 0.00034
O20 0.00280 0.00730 0.00250
O21 0.00014 -0.00003 0.00488
O22 0.00217 0.00046 0.00001
O23 -0.00305 0.00189 -0.00402
O24 0.00041 -0.00188 0.00008
O25 -0.01022 -0.00201 -0.00208
O26 0.00565 -0.00482 -0.00077
O27 -0.00788 -0.01177 0.00413
O28 -0.00074 0.00352 0.00012
O29 0.00231 -0.00210 -0.00344
O30 -0.00323 -0.00008 -0.00052
O31 0.00538 0.00104 0.00042
O32 0.00080 -0.00132 0.00268
O33 0.00211 0.00232 -0.00338
O34 -0.00050 -0.00042 -0.00031
O35 0.00097 0.00030 0.00022
O36 0.00417 0.00072 0.00026
Si1 0.04901 0.01865 -0.03388
Si2 0.05059 -0.01805 0.02664
Si3 0.01141 0.00267 -0.00255
Si4 -0.00226 -0.00158 0.00060
Si5 0.00205 0.00116 -0.00050
Si6 0.00081 0.00064 0.00158
Si7 -0.00618 0.00065 -0.00559
Si8 -0.00067 -0.00329 0.00526
Si9 -0.00562 0.00253 -0.00117
Si10 0.00096 -0.00214 0.00182
Si11 0.01403 -0.00572 -0.00194
Si12 -0.02213 -0.00267 0.00001
Sr1 -0.00002 -0.00001 0.00053
Sr2 0.00063 -0.01214 -0.00657
Sr3 0.00387 0.01364 0.00722
Sr4 -0.00052 0.00092 0.00045
Cd1 0.02371 -0.00040 0.00168
Cd2 -0.00138 -0.00728 -0.00535
Pb1 -0.00218 -0.00114 0.00052
Pb2 -0.07728 -0.00311 -0.01198
Pb3 -0.01813 -0.00318 0.00405
Pb4 0.00382 0.00708 -0.00484
Pb5 0.01082 0.01404 0.00547
Pb6 0.00445 0.00038 -0.00024

Pb2 moved by -0.01500 0.00000 0.00000; energy -130441.199386
O1 -0.00332 0.00020 -0.00046
O2 0.00016 -0.00013 0.00191
O3 -0.00447 0.00333 -0.01550
O4 0.00192 0.00392 -0.00039
O5 -0.00879 -0.00178 0.00285
O6 0.00693 -0.00184 -0.00076
O7 -0.00167 0.00393 -0.00370
O8 0.00323 -0.00017 -0.00313
O9 -0.00280 -0.00153 -0.00272
O10 0.00051 0.00113 -0.00043
O11 0.00846 -0.01058 0.00260
O12 -0.00135 -0.00162 -0.00217
O13 0.00253 0.00181 -0.00008
O14 0.00332 -0.00118 -0.00076
O15 0.02167 -0.00494 -0.00511
O16 -0.01164 0.00417 -0.00054
O17 0.00392 0.00255 0.00159
O18 0.00070 0.00193 -0.00030
O19 0.02620 0.00001 -0.00051
O20 -0.00371 -0.00721 -0.00218
O21 0.00310 0.00332 -0.00388
O22 -0.00198 -0.00013 -0.00002
O23 0.00032 -0.00219 0.00675
O24 -0.00372 -0.00139 -0.00115
O25 0.01521 0.00215 0.00089
O26 -0.00891 0.00574 0.00057
O27 0.00885 0.00991 -0.00370
O28 -0.00015 -0.00166 -0.00048
O29 -0.00208 -0.00142 0.00440
O30 0.00384 0.00032 0.00015
O31 -0.00601 -0.00061 0.00265
O32 -0.00074 -0.00312 -0.00019
O33 -0.00305 -0.00204 0.00298
O34 0.00032 0.00012 0.00034
O35 -0.00159 -0.00058 0.00009
O36 -0.00519 0.00164 0.00051
Si1 -0.05249 -0.01748 0.03272
Si2 -0.05309 0.01878 -0.02508
Si3 -0.01363 -0.00197 -0.00118
Si4 0.00450 0.00074 0.00334
Si5 0.00491 0.00115 0.00018
Si6 -0.00442 0.00097 0.00133
Si7 -0.00057 -0.00294 0.00588
Si8 0.00408 0.00170 -0.00820
Si9 0.00581 0.00259 -0.00119
Si10 -0.00115 -0.00299 0.00055
Si11 -0.00999 0.00476 0.00209
Si12 0.02399 0.00248 -0.00244
Sr1 0.00213 0.00189 -0.00138
Sr2 -0.00255 0.01043 0.00750
Sr3 -0.00201 -0.01355 -0.00892
Sr4 -0.00153 -0.00084 0.00132
Cd1 -0.02282 0.00084 -0.00192
Cd2 0.00049 0.00668 0.00581
Pb1 0.00029 0.00088 0.00025
Pb2 0.07810 0.00073 0.01444
Pb3 0.01885 -0.00191 -0.00115
Pb4 -0.00449 -0.00199 0.00201
Pb5 -0.01182 -0.01285 -0.00553
Pb6 -0.00258 -0.00013 -0.00053

Pb2 moved by -0.00263 0.01477 0.00000; energy -130441.199223
O1 0.00047 0.00294 0.00452
O2 -0.00041 -0.00047 0.00046
O3 0.00174 0.01595 -0.00022
O4 -0.00082 -0.00445 -0.00014
O5 -0.00359 0.01389 -0.00101
O6 0.00224 -0.00184 -0.00019
O7 0.00008 0.00275 0.00018
O8 0.00154 0.00016 -0.00150
O9 -0.00050 0.00269 -0.00176
O10 0.00020 -0.00009 -0.00179
O11 0.00426 -0.00396 0.00163
O12 0.00084 -0.00891 0.00939
O13 -0.00229 -0.00416 0.00140
O14 0.00041 -0.00366 -0.00169
O15 0.00516 0.00903 -0.00356
O16 -0.00195 0.01904 0.00429
O17 -0.00038 -0.00283 0.00178
O18 0.00023 0.00050 -0.00135
O19 0.00468 0.00195 0.00273
O20 0.01065 -0.01187 -0.00422
O21 -0.00001 0.00406 0.00169
O22 -0.00020 -0.00312 -0.00579
O23 0.00057 0.00072 0.00404
O24 -0.00210 0.00014 -0.00048
O25 0.00439 0.01143 -0.00098
O26 -0.01185 -0.01023 -0.00253
O27 -0.00074 -0.00011 0.00124
O28 -0.00389 -0.01994 0.00174
O29 -0.00024 0.00187 -0.00092
O30 0.00072 0.00083 -0.00338
O31 0.00017 -0.00711 -0.00748
O32 0.00171 -0.00559 0.00114
O33 -0.00117 0.00024 0.00223
O34 -0.00018 0.00050 -0.00061
O35 -0.00022 -0.00107 -0.00194
O36 0.00822 -0.02287 0.00260
Si1 0.00011 -0.00967 -0.00599
Si2 -0.02305 -0.00209 -0.01265
Si3 -0.00259 0.00719 -0.00221
Si4 -0.00104 0.05040 -0.02076
Si5 0.00289 0.00202 0.00014
Si6 -0.00207 0.00187 0.00150
Si7 0.00039 -0.00752 -0.00347
Si8 -0.00182 -0.00610 -0.00686
Si9 0.00090 0.00054 0.00376
Si10 -0.00018 -0.00162 0.00467
Si11 -0.01613 0.01591 0.00399
Si12 -0.00279 0.04838 0.01320
Sr1 -0.00059 0.00503 -0.00021
Sr2 -0.01415 0.00850 0.01084
Sr3 0.01447 0.00614 0.00847
Sr4 0.00097 0.00265 0.00017
Cd1 -0.00325 -0.00595 0.00179
Cd2 -0.00289 -0.00115 0.00620
Pb1 -0.00109 0.00483 -0.00003
Pb2 0.01252 -0.09957 0.00932
Pb3 0.00365 -0.00536 -0.00890
Pb4 0.00661 0.01139 -0.01001
Pb5 0.01068 -0.00165 0.00954
Pb6 0.00070 -0.00058 -0.00196

Pb2 moved by 0.00263 -0.01477 0.00000; energy -130441.199258
O1 0.00091 -0.00198 -0.00624
O2 -0.00097 -0.00055 0.00126
O3 -0.00196 -0.01267 0.00136
O4 0.00062 0.00421 -0.00044
O5 0.00644 -0.01508 0.00101
O6 -0.00194 -0.00152 -0.00120
O7 -0.00017 0.00171 -0.00270
O8 0.00125 0.00016 -0.00135
O9 -0.00013 -0.00446 0.00319
O10 0.00043 0.00193 0.00040
O11 -0.00326 0.00181 -0.00239
O12 0.00011 0.00639 -0.01260
O13 0.00329 0.00389 -0.00104
O14 -0.00437 0.00373 0.00302
O15 -0.00474 -0.00929 0.00047
O16 0.00208 -0.01507 -0.00361
O17 -0.00057 0.00538 0.00165
O18 -0.00040 0.00304 0.00041
O19 -0.00352 -0.00210 -0.00309
O20 -0.01186 0.01189 0.00462
O21 0.00330 -0.00085 -0.00063
O22 0.00038 0.00343 0.00569
O23 -0.00337 -0.00109 -0.00122
O24 -0.00120 -0.00342 -0.00061
O25 -0.00023 -0.01146 -0.00023
O26 0.00883 0.01099 0.00238
O27 0.00174 -0.00148 -0.00091
O28 0.00284 0.02168 -0.00206
O29 0.00041 -0.00535 0.00192
O30 -0.00009 -0.00050 0.00311
O31 -0.00079 0.00758 0.01078
O32 -0.00166 0.00117 0.00132
O33 0.00022 0.00007 -0.00265
O34 0.00000 -0.00079 0.00066
O35 -0.00041 0.00081 0.00227
O36 -0.00919 0.02519 -0.00178
Si1 -0.00452 0.01017 0.00597
Si2 0.02105 0.00212 0.01503
Si3 0.00031 -0.00671 -0.00156
Si4 0.00331 -0.05047 0.02428
Si5 0.00406 0.00029 -0.00043
Si6 -0.00153 -0.00027 0.00144
Si7 -0.00732 0.00525 0.00377
Si8 0.00541 0.00454 0.00391
Si9 -0.00069 0.00449 -0.00608
Si10 -0.00001 -0.00356 -0.00239
Si11 0.02061 -0.01676 -0.00395
Si12 0.00466 -0.04958 -0.01607
Sr1 0.00263 -0.00322 -0.00071
Sr2 0.01189 -0.01037 -0.00985
Sr3 -0.01230 -0.00632 -0.01019
Sr4 -0.00295 -0.00261 0.00156
Cd1 0.00406 0.00664 -0.00233
Cd2 0.00206 0.00072 -0.00575
Pb1 -0.00077 -0.00507 0.00087
Pb2 -0.01099 0.09561 -0.00902
Pb3 -0.00289 0.00007 0.01186
Pb4 -0.00743 -0.00634 0.00731
Pb5 -0.01183 0.00312 -0.00965
Pb6 0.00116 0.00082 0.00119

Pb2 moved by -0.00004 -0.00461 0.01427; energy -130441.199326
O1 0.00062 0.00092 -0.01002
O2 -0.00153 -0.00126 -0.00066
O3 0.00049 -0.00130 0.01191
O4 0.00030 -0.00035 0.00037
O5 0.01350 -0.00818 0.02919
O6 -0.00061 -0.00119 0.00215
O7 -0.00207 0.00552 -0.01004
O8 0.00237 0.00000 -0.00470
O9 0.00128 -0.00319 -0.00495
O10 -0.00010 -0.00028 -0.00204
O11 -0.00357 0.00370 0.00289
O12 0.00042 0.00358 -0.00198
O13 0.00142 0.00060 -0.00216
O14 -0.00285 -0.00074 0.00343
O15 0.00263 -0.00424 0.01494
O16 0.00059 -0.00969 0.00904
O17 -0.00046 0.00288 0.00535
O18 -0.00026 0.00095 -0.00161
O19 -0.00051 0.00143 0.00577
O20 -0.00666 0.00649 0.00644
O21 0.00580 0.00299 -0.00329
O22 0.00023 -0.00221 0.00042
O23 -0.00575 0.00129 -0.00327
O24 -0.00193 -0.00444 -0.00531
O25 -0.00490 -0.00542 0.01647
O26 0.00477 0.00998 0.00764
O27 0.00389 0.00330 0.00384
O28 -0.00027 0.00578 0.00117
O29 -0.00118 -0.00403 -0.00538
O30 0.00016 -0.00080 -0.00059
O31 -0.00131 -0.00291 0.00665
O32 -0.00054 -0.00163 -0.00113
O33 0.00151 0.00348 -0.00893
O34 -0.00021 -0.00022 -0.00125
O35 -0.00019 -0.00178 -0.00383
O36 -0.00304 0.00728 0.00233
Si1 -0.03183 -0.01013 -0.01943
Si2 0.02914 -0.00964 -0.01652
Si3 -0.00094 -0.00386 -0.00695
Si4 0.00184 -0.01565 0.00096
Si5 0.00537 0.00306 0.00401
Si6 -0.00162 0.00201 0.00402
Si7 -0.01401 -0.00244 0.01533
Si8 0.01197 -0.00241 0.01402
Si9 -0.00023 0.01017 0.00569
Si10 0.00024 -0.00180 0.00340
Si11 0.00870 -0.00414 -0.00555
Si12 0.00401 -0.01103 -0.01692
Sr1 0.00169 -0.00029 0.00225
Sr2 -0.00176 0.00303 -0.00229
Sr3 0.00183 0.00484 -0.00367
Sr4 -0.00170 -0.00132 0.00371
Cd1 0.00148 0.00130 -0.00164
Cd2 -0.00233 0.00784 0.00551
Pb1 -0.00097 -0.00204 0.00398
Pb2 -0.01091 0.03613 -0.07913
Pb3 0.00070 -0.01691 0.03146
Pb4 -0.00435 -0.00313 0.00098
Pb5 0.00054 0.01084 -0.00630
Pb6 0.00111 -0.00075 0.00420

Pb2 moved by 0.00004 0.00461 -0.01427; energy -130441.199305
O1 0.00075 0.00006 0.00820
O2 0.00017 0.00026 0.00239
O3 0.00000 0.00473 -0.01180
O4 -0.00052 0.00010 -0.00098
O5 -0.01212 0.00722 -0.03089
O6 0.00102 -0.00212 -0.00353
O7 0.00208 -0.00112 0.00751
O8 0.00041 0.00033 0.00188
O9 -0.00187 0.00128 0.00632
O10 0.00074 0.00210 0.00065
O11 0.00457 -0.00597 -0.00372
O12 0.00054 -0.00611 -0.00152
O13 -0.00045 -0.00087 0.00259
O14 -0.00106 0.00083 -0.00222
O15 -0.00206 0.00379 -0.01808
O16 -0.00039 0.01019 -0.00845
O17 -0.00050 -0.00034 -0.00195
O18 0.00009 0.00256 0.00067
O19 0.00164 -0.00160 -0.00617
O20 0.00553 -0.00634 -0.00606
O21 -0.00241 0.00029 0.00438
O22 -0.00005 0.00249 -0.00041
O23 0.00286 -0.00161 0.00610
O24 -0.00137 0.00121 0.00428
O25 0.00897 0.00532 -0.01772
O26 -0.00781 -0.00867 -0.00769
O27 -0.00292 -0.00502 -0.00356
O28 -0.00068 -0.00397 -0.00154
O29 0.00133 0.00043 0.00630
O30 0.00046 0.00109 0.00036
O31 0.00066 0.00334 -0.00358
O32 0.00062 -0.00277 0.00366
O33 -0.00255 -0.00321 0.00850
O34 0.00003 -0.00011 0.00129
O35 -0.00043 0.00147 0.00409
O36 0.00201 -0.00493 -0.00158
Si1 0.02792 0.01092 0.01959
Si2 -0.03131 0.01000 0.01923
Si3 -0.00132 0.00441 0.00325
Si4 0.00041 0.01494 0.00306
Si5 0.00155 -0.00078 -0.00437
Si6 -0.00198 -0.00041 -0.00113
Si7 0.00683 0.00017 -0.01486
Si8 -0.00814 0.00084 -0.01678
Si9 0.00042 -0.00489 -0.00795
Si10 -0.00044 -0.00333 -0.00114
Si11 -0.00464 0.00331 0.00575
Si12 -0.00195 0.01080 0.01441
Sr1 0.00036 0.00218 -0.00306
Sr2 -0.00026 -0.00495 0.00302
Sr3 0.00012 -0.00500 0.00174
Sr4 -0.00030 0.00142 -0.00188
Cd1 -0.00063 -0.00063 0.00102
Cd2 0.00150 -0.00844 -0.00501
Pb1 -0.00087 0.00174 -0.00320
Pb2 0.01266 -0.03826 0.08211
Pb3 0.00004 0.01197 -0.02900
Pb4 0.00358 0.00818 -0.00385
Pb5 -0.00160 -0.00952 0.00635
Pb6 0.00076 0.00099 -0.00497

Pb3 moved by 0.01500 0.00000 0.00000; energy -130441.199294
O1 0.01236 0.00049 -0.00060
O2 -0.00429 -0.00460 -0.00237
O3 0.01247 -0.00379 0.00270
O4 -0.00306 -0.00246 -0.00014
O5 0.01355 0.00243 -0.00268
O6 -0.00163 -0.00175 -0.00069
O7 0.01341 -0.00509 0.00006
O8 -0.00305 0.00175 0.00159
O9 0.00342 0.00463 -0.00364
O10 0.00074 0.00114 -0.00103
O11 -0.00839 0.00356 0.00422
O12 0.00881 0.00025 -0.00079
O13 -0.00197 -0.00034 0.00043
O14 -0.00433 0.00038 -0.00110
O15 -0.00283 0.00003 0.00514
O16 0.00240 0.00039 0.00063
O17 -0.00296 0.00072 0.00162
O18 -0.00206 0.00093 -0.00013
O19 -0.01336 -0.00042 -0.00046
O20 0.00039 0.00113 -0.00036
O21 -0.00305 -0.00033 -0.00567
O22 0.00123 0.00197 0.00003
O23 -0.00685 0.00141 0.00693
O24 0.00671 -0.00312 -0.00031
O25 -0.00041 -0.00048 -0.00793
O26 -0.00022 -0.00003 0.00059
O27 -0.00905 -0.00693 -0.00496
O28 0.00009 0.00131 0.00014
O29 0.00304 -0.00636 0.00492
O30 -0.00085 0.00009 -0.00019
O31 0.00220 0.00230 0.00165
O32 0.00221 -0.00211 0.00124
O33 0.01389 0.00735 -0.00137
O34 -0.00534 -0.00021 -0.00005
O35 0.00268 0.00078 0.00048
O36 0.00049 0.00146 0.00013
Si1 0.02484 0.00443 0.01757
Si2 0.02372 -0.00206 -0.01435
Si3 0.01082 0.00134 -0.00188
Si4 -0.00154 -0.00072 0.00139
Si5 -0.00360 0.00665 0.00311
Si6 0.00655 0.00182 0.00166
Si7 -0.01112 -0.00586 0.02773
Si8 -0.00439 0.00363 -0.02872
Si9 -0.00639 0.00152 -0.00130
Si10 0.00197 -0.00214 0.00147
Si11 0.00351 -0.00124 0.00179
Si12 -0.00146 -0.00075 -0.00091
Sr1 0.00343 -0.01371 -0.00333
Sr2 -0.00137 -0.00227 -0.00053
Sr3 0.00142 0.00112 -0.00046
Sr4 0.00241 0.01367 0.00399
Cd1 0.00466 0.00033 -0.00028
Cd2 0.00008 -0.01327 -0.00184
Pb1 -0.00146 -0.00471 -0.00412
Pb2 -0.01797 -0.00060 0.00027
Pb3 -0.09134 0.00333 0.00324
Pb4 0.00021 0.00402 -0.00083
Pb5 0.00364 0.00852 -0.00162
Pb6 0.02701 0.00043 -0.00003

Pb3 moved by -0.01500 0.00000 0.00000; energy -130441.199283
O1 -0.01097 0.00055 -0.00111
O2 0.00285 0.00363 0.00413
O3 -0.01211 0.00665 -0.00061
O4 0.00284 0.00215 -0.00044
O5 -0.01115 -0.00404 0.00359
O6 0.00201 -0.00153 -0.00069
O7 -0.01435 0.01022 -0.00336
O8 0.00585 -0.00138 -0.00437
O9 -0.00405 -0.00648 0.00504
O10 -0.00018 0.00063 -0.00038
O11 0.00940 -0.00589 -0.00508
O12 -0.00786 -0.00274 -0.00259
O13 0.00296 0.00005 0.00000
O14 0.00043 -0.00028 0.00234
O15 0.00345 -0.00045 -0.00826
O16 -0.00218 -0.00015 0.00002
O17 0.00199 0.00175 0.00174
O18 0.00188 0.00260 -0.00081
O19 0.01447 0.00030 0.00008
O20 -0.00151 -0.00097 0.00070
O21 0.00633 0.00357 0.00675
O22 -0.00104 -0.00167 -0.00007
O23 0.00408 -0.00175 -0.00409
O24 -0.01002 -0.00017 -0.00081
O25 0.00434 0.00041 0.00666
O26 -0.00284 0.00126 -0.00074
O27 0.00999 0.00513 0.00522
O28 -0.00105 0.00046 -0.00045
O29 -0.00286 0.00281 -0.00396
O30 0.00147 0.00018 -0.00010
O31 -0.00286 -0.00187 0.00149
O32 -0.00219 -0.00232 0.00120
O33 -0.01400 -0.00642 0.00023
O34 0.00514 -0.00013 0.00010
O35 -0.00329 -0.00108 -0.00021
O36 -0.00151 0.00084 0.00069
Si1 -0.02883 -0.00373 -0.01748
Si2 -0.02575 0.00231 0.01709
Si3 -0.01306 -0.00066 -0.00182
Si4 0.00379 0.00009 0.00216
Si5 0.01081 -0.00427 -0.00335
Si6 -0.01016 -0.00024 0.00122
Si7 0.00422 0.00359 -0.02744
Si8 0.00794 -0.00520 0.02569
Si9 0.00657 0.00367 -0.00098
Si10 -0.00213 -0.00298 0.00082
Si11 0.00057 0.00039 -0.00163
Si12 0.00347 0.00034 -0.00161
Sr1 -0.00129 0.01568 0.00250
Sr2 -0.00067 0.00042 0.00140
Sr3 0.00057 -0.00119 -0.00132
Sr4 -0.00450 -0.01348 -0.00217
Cd1 -0.00379 0.00025 -0.00019
Cd2 -0.00104 0.01265 0.00228
Pb1 -0.00053 0.00443 0.00494
Pb2 0.01900 -0.00066 -0.00034
Pb3 0.09204 -0.00901 -0.00045
Pb4 -0.00093 0.00106 -0.00198
Pb5 -0.00467 -0.00722 0.00161
Pb6 -0.02513 -0.00012 -0.00085

Pb3 moved by -0.00263 0.01477 0.00000; energy -130441.199240
O1 -0.00190 0.00238 0.00725
O2 -0.00872 -0.00173 -0.00205
O3 -0.00152 0.01226 0.00248
O4 0.00030 -0.00340 -0.00218
O5 0.00006 0.00721 0.00013
O6 -0.00126 -0.00276 0.00010
O7 -0.00613 0.01217 -0.00089
O8 0.00614 0.00030 -0.00505
O9 -0.00166 -0.00738 0.00558
O10 -0.00402 -0.00945 -0.00174
O11 0.00313 0.00432 -0.00391
O12 -0.00091 0.00263 -0.01403
O13 0.00171 -0.00116 -0.00208
O14 -0.00180 -0.00591 0.00120
O15 -0.00250 0.00227 0.00330
O16 0.00001 0.00743 -0.00826
O17 -0.00012 0.00148 0.00063
O18 -0.00060 -0.00363 -0.00001
O19 0.00352 0.00334 0.00113
O20 0.00005 -0.00307 0.00086
O21 0.00575 0.00396 0.01049
O22 0.00060 -0.00531 0.00063
O23 -0.00347 0.00095 0.00851
O24 -0.00278 0.00768 -0.00545
O25 0.00544 0.00310 0.00682
O26 -0.00065 -0.00156 0.00108
O27 0.00112 0.00707 -0.00117
O28 -0.00436 -0.00569 -0.00656
O29 0.00016 -0.00587 0.00344
O30 -0.00001 -0.00172 0.00072
O31 -0.00097 -0.00913 0.00411
O32 -0.00387 -0.00363 -0.00858
O33 -0.00007 0.00784 0.00130
O34 0.00056 -0.00399 0.00242
O35 -0.00014 -0.01014 0.00194
O36 0.00424 -0.00592 -0.00519
Si1 -0.01839 -0.01794 -0.00973
Si2 0.00487 -0.01570 -0.00037
Si3 -0.00335 0.00088 -0.00048
Si4 0.00047 0.00496 0.03743
Si5 0.02604 0.01946 0.01852
Si6 -0.00034 0.00558 0.00412
Si7 -0.00322 0.00373 -0.02899
Si8 0.00480 0.00235 -0.01884
Si9 0.00082 0.01134 -0.00487
Si10 0.00192 0.00635 -0.00040
Si11 0.00214 0.00759 -0.00093
Si12 -0.00056 0.00834 -0.00436
Sr1 -0.01405 0.02397 0.00131
Sr2 -0.00209 0.00009 0.00160
Sr3 0.00198 -0.00034 -0.00062
Sr4 0.01295 0.01555 0.00117
Cd1 -0.00032 0.00263 -0.00517
Cd2 -0.01358 0.02281 -0.00211
Pb1 -0.01076 -0.00153 0.01275
Pb2 0.00312 -0.00345 -0.01593
Pb3 0.02255 -0.09312 0.02432
Pb4 0.00099 -0.00075 -0.00051
Pb5 0.00320 0.00897 -0.00243
Pb6 -0.00453 -0.00672 -0.00250

Pb3 moved by 0.00263 -0.01477 0.00000; energy -130441.199316
O1 0.00324 -0.00134 -0.00901
O2 0.00742 0.00070 0.00379
O3 0.00157 -0.00933 -0.00065
O4 -0.00050 0.00314 0.00157
O5 0.00291 -0.00857 0.00020
O6 0.00164 -0.00056 -0.00150
O7 0.00544 -0.00730 -0.00220
O8 -0.00340 0.00001 0.00226
O9 0.00105 0.00561 -0.00417
O10 0.00468 0.01130 0.00038
O11 -0.00215 -0.00652 0.00312
O12 0.00186 -0.00391 0.01119
O13 -0.00074 0.00088 0.00250
O14 -0.00214 0.00600 0.00002
O15 0.00312 -0.00269 -0.00635
O16 0.00020 -0.00710 0.00881
O17 -0.00084 0.00104 0.00278
O18 0.00042 0.00716 -0.00093
O19 -0.00243 -0.00348 -0.00145
O20 -0.00118 0.00319 -0.00055
O21 -0.00244 -0.00072 -0.00944
O22 -0.00042 0.00562 -0.00064
O23 0.00070 -0.00130 -0.00573
O24 -0.00044 -0.01240 0.00369
O25 -0.00152 -0.00318 -0.00806
O26 -0.00239 0.00276 -0.00126
O27 -0.00013 -0.00876 0.00152
O28 0.00337 0.00742 0.00621
O29 -0.00002 0.00241 -0.00250
O30 0.00063 0.00203 -0.00100
O31 0.00035 0.00961 -0.00108
O32 0.00396 -0.00079 0.01116
O33 -0.00078 -0.00746 -0.00188
O34 -0.00072 0.00373 -0.00237
O35 -0.00050 0.00981 -0.00156
O36 -0.00523 0.00820 0.00595
Si1 0.01425 0.01876 0.00951
Si2 -0.00666 0.01597 0.00272
Si3 0.00108 -0.00036 -0.00326
Si4 0.00179 -0.00551 -0.03350
Si5 -0.01932 -0.01733 -0.01908
Si6 -0.00325 -0.00399 -0.00123
Si7 -0.00373 -0.00608 0.02924
Si8 -0.00118 -0.00404 0.01604
Si9 -0.00060 -0.00624 0.00244
Si10 -0.00214 -0.01155 0.00268
Si11 0.00197 -0.00838 0.00112
Si12 0.00255 -0.00871 0.00196
Sr1 0.01585 -0.02190 -0.00216
Sr2 0.00002 -0.00198 -0.00077
Sr3 0.00003 0.00024 -0.00118
Sr4 -0.01477 -0.01542 0.00060
Cd1 0.00118 -0.00204 0.00469
Cd2 0.01297 -0.02362 0.00266
Pb1 0.00897 0.00134 -0.01205
Pb2 -0.00212 0.00221 0.01586
Pb3 -0.02181 0.08817 -0.02096
Pb4 -0.00173 0.00587 -0.00232
Pb5 -0.00428 -0.00758 0.00244
Pb6 0.00635 0.00696 0.00173

Pb3 moved by -0.00004 -0.00461 0.01427; energy -130441.199146
O1 0.00129 0.00378 -0.01556
O2 -0.00209 -0.00268 0.00235
O3 0.00491 -0.00662 0.00899
O4 -0.00011 0.00122 0.00229
O5 -0.00742 -0.01029 0.01099
O6 -0.00084 -0.00090 -0.00442
O7 0.00344 -0.00207 0.00447
O8 0.00079 -0.00194 0.00209
O9 0.00006 0.00755 -0.00548
O10 -0.00012 0.00157 -0.00073
O11 0.00536 -0.00988 -0.00077
O12 0.00035 -0.00385 0.01014
O13 0.00204 -0.00093 -0.00173
O14 -0.00199 0.00296 0.00226
O15 0.00619 -0.00219 -0.01390
O16 -0.00019 -0.00536 -0.00495
O17 -0.00034 -0.00206 -0.00315
O18 -0.00046 0.00317 -0.00034
O19 0.00098 -0.00147 -0.00124
O20 -0.00154 0.00199 -0.00120
O21 -0.00398 -0.00062 -0.01238
O22 0.00017 -0.00011 -0.00288
O23 0.00424 -0.00011 -0.01018
O24 -0.00092 -0.00029 0.00875
O25 -0.00293 -0.00234 -0.01146
O26 0.00012 0.00433 -0.00297
O27 -0.00334 -0.00923 -0.00005
O28 -0.00185 -0.00075 -0.00120
O29 -0.00041 0.00679 -0.00544
O30 0.00032 0.00125 -0.00484
O31 -0.00003 0.00458 0.00390
O32 -0.00129 -0.00365 -0.00145
O33 -0.00173 -0.00244 0.00270
O34 -0.00013 0.00546 0.00022
O35 -0.00018 0.00520 0.00359
O36 0.00025 0.00006 -0.00060
Si1 0.01918 0.01373 0.01433
Si2 -0.02528 0.01306 0.01602
Si3 -0.00180 0.00709 0.00159
Si4 0.00160 0.01094 0.00583
Si5 0.00560 0.00669 0.00136
Si6 -0.00041 0.00125 0.00166
Si7 0.00644 -0.01499 0.03613
Si8 -0.00738 -0.01393 0.03209
Si9 0.00001 -0.00585 -0.00065
Si10 0.00021 -0.00812 0.00545
Si11 0.00451 -0.00082 0.00191
Si12 0.00072 -0.00176 0.00012
Sr1 0.00375 -0.00879 -0.01486
Sr2 -0.00143 0.00088 0.00835
Sr3 0.00151 0.00149 0.00670
Sr4 -0.00362 -0.00898 -0.01313
Cd1 0.00009 -0.00449 0.01101
Cd2 0.00231 -0.01146 -0.01288
Pb1 -0.00458 0.00858 0.00475
Pb2 0.00328 -0.00944 0.03232
Pb3 0.00065 0.04768 -0.10322
Pb4 -0.00028 0.00444 0.00753
Pb5 -0.00521 -0.01137 0.00035
Pb6 0.00149 0.00403 0.00141

Pb3 moved by 0.00004 0.00461 -0.01427; energy -130441.199087
O1 0.00006 -0.00284 0.01392
O2 0.00064 0.00165 -0.00065
O3 -0.00443 0.00929 -0.00678
O4 -0.00010 -0.00147 -0.00287
O5 0.00938 0.00826 -0.00965
O6 0.00123 -0.00237 0.00304
O7 -0.00434 0.00718 -0.00780
O8 0.00203 0.00226 -0.00492
O9 -0.00066 -0.00943 0.00684
O10 0.00069 0.00018 -0.00069
O11 -0.00434 0.00750 0.00000
O12 0.00060 0.00150 -0.01335
O13 -0.00106 0.00064 0.00209
O14 -0.00191 -0.00284 -0.00100
O15 -0.00551 0.00174 0.01074
O16 0.00039 0.00550 0.00555
O17 -0.00062 0.00455 0.00655
O18 0.00028 0.00033 -0.00061
O19 0.00017 0.00132 0.00090
O20 0.00040 -0.00181 0.00154
O21 0.00733 0.00387 0.01342
O22 0.00001 0.00039 0.00283
O23 -0.00707 -0.00021 0.01296
O24 -0.00237 -0.00319 -0.00994
O25 0.00681 0.00224 0.01021
O26 -0.00316 -0.00305 0.00282
O27 0.00433 0.00742 0.00041
O28 0.00088 0.00252 0.00092
O29 0.00055 -0.01035 0.00635
O30 0.00030 -0.00098 0.00452
O31 -0.00064 -0.00411 -0.00075
O32 0.00132 -0.00076 0.00385
O33 0.00150 0.00335 -0.00389
O34 -0.00005 -0.00577 -0.00019
O35 -0.00044 -0.00553 -0.00333
O36 -0.00127 0.00225 0.00144
Si1 -0.02312 -0.01284 -0.01443
Si2 0.02300 -0.01258 -0.01341
Si3 -0.00047 -0.00649 -0.00532
Si4 0.00066 -0.01138 -0.00236
Si5 0.00152 -0.00430 -0.00150
Si6 -0.00316 0.00038 0.00128
Si7 -0.01379 0.01295 -0.03602
Si8 0.01140 0.01255 -0.03515
Si9 0.00018 0.01109 -0.00161
Si10 -0.00038 0.00300 -0.00310
Si11 -0.00041 -0.00004 -0.00177
Si12 0.00130 0.00131 -0.00264
Sr1 -0.00161 0.01058 0.01406
Sr2 -0.00065 -0.00270 -0.00746
Sr3 0.00051 -0.00154 -0.00847
Sr4 0.00154 0.00898 0.01496
Cd1 0.00076 0.00506 -0.01147
Cd2 -0.00323 0.01094 0.01322
Pb1 0.00268 -0.00890 -0.00386
Pb2 -0.00216 0.00799 -0.03184
Pb3 0.00047 -0.05268 0.10530
Pb4 -0.00046 0.00061 -0.01032
Pb5 0.00412 0.01261 -0.00038
Pb6 0.00036 -0.00381 -0.00217
```

The force constants are Φ(iα, jβ) = −ΔF(jβ)/Δu(iα), with the forces at rest taken off. In the first cell the force on O1 changes by -0.58182 eV/Å along its shift, so its spring that way is 0.58182/0.015 = 38.788 eV/Å² from this one sense. The two senses are averaged, and symmetry supplies the other atoms.

An exact Φ is symmetric, and each row sums to zero over the atoms, since moving the whole crystal costs nothing. The raw one is asymmetric by 0.0011 eV/Å² in root mean square and 0.016 at most, and its sums miss zero by up to 0.0015. Both faults were taken out. That repair, weighted by the masses and applied to a mode's eigenvector, measures the mode's noise, which is taken as no less than the root-mean-square asymmetry divided by the mode's mean mass, weighted by the squared displacements. For the lowest mode its size is 6.88e-05 eV/Å²/amu, which is worth 521.47 × √6.88e-05 = 4.3 cm⁻¹. A mode whose frequency is under its own noise can't be told from zero.

Each site's own block of Φ gives the springs that hold it when all other atoms stand still, and the frequencies at which it would rattle alone:

| Site | Atoms | Principal springs (eV/Å²) | Lone frequencies (cm⁻¹) |
| --- | --- | --- | --- |
| O1 | 2 | 6.70 17.01 38.83 | 338 538 812 |
| O3 | 2 | 5.47 6.07 35.65 | 305 321 778 |
| O4 | 2 | 6.25 6.93 37.03 | 326 343 793 |
| O5 | 2 | 5.18 7.47 36.22 | 297 356 785 |
| O7 | 2 | 6.08 7.77 35.77 | 321 363 780 |
| O8 | 2 | 5.26 7.86 37.70 | 299 366 800 |
| O9 | 2 | 6.99 17.56 40.48 | 345 546 830 |
| O11 | 2 | 6.89 17.07 38.97 | 342 539 814 |
| O12 | 2 | 6.13 7.47 37.75 | 323 356 801 |
| O13 | 2 | 5.78 7.61 35.11 | 313 360 772 |
| O14 | 2 | 6.27 9.23 36.00 | 327 396 782 |
| O15 | 2 | 5.87 9.42 37.37 | 316 400 797 |
| O18 | 2 | 6.93 17.46 40.95 | 343 545 834 |
| O19 | 2 | 6.86 18.20 40.96 | 341 556 834 |
| O21 | 2 | 5.79 6.92 36.05 | 314 343 783 |
| O22 | 2 | 6.40 8.18 38.42 | 330 373 808 |
| O27 | 2 | 6.90 16.46 36.87 | 343 529 792 |
| O30 | 2 | 6.06 7.43 39.71 | 321 355 822 |
| Si1 | 2 | 35.11 45.75 51.61 | 583 666 707 |
| Si2 | 2 | 38.05 47.17 51.59 | 607 676 707 |
| Si3 | 2 | 32.74 43.96 56.66 | 563 652 741 |
| Si5 | 2 | 36.56 46.53 50.62 | 595 671 700 |
| Si6 | 2 | 36.37 45.67 51.73 | 593 665 708 |
| Si9 | 2 | 33.69 44.83 58.67 | 571 659 754 |
| Sr1 | 2 | 5.58 7.64 10.30 | 132 154 179 |
| Sr3 | 2 | 5.88 8.13 9.15 | 135 159 168 |
| Cd1 | 2 | 3.16 9.45 12.44 | 87 151 173 |
| Pb1 | 2 | 5.19 6.00 10.13 | 83 89 115 |
| Pb2 | 2 | 4.37 6.11 6.83 | 76 90 95 |
| Pb3 | 2 | 4.72 6.21 8.05 | 79 90 103 |

#### The modes

Dividing Φ by the square roots of the two masses gives the dynamical matrix, whose eigenvalues are the squared frequencies. Three are the crystal's rigid translations, which leaves 177 optical modes. The matrix was first split by the point group's representations, so that each mode has a label however close two frequencies lie. By symmetry the optical modes are 90Ag, allowed in Raman spectra alone; 87Au, allowed in infrared spectra alone.

For the highest mode the eigenvalue is 4.1965 eV/Å²/amu, and 521.47 × √4.1965 = 1068.3 cm⁻¹. These are transverse frequencies, without the field of a long polar wave. The number of atoms that take part is the inverse of the sum of the squares of their shares of the kinetic energy.

| Mode | cm⁻¹ | THz | Symmetry | Allowed in | Atoms taking part | Kinetic energy and motion |
| --- | --- | --- | --- | --- | --- | --- |
| 1 | 43.2 | 1.29 | Ag | Raman | 6.0 | Pb 68% |
| 2 | 43.5 | 1.31 | Au | infrared | 5.9 | Pb 83% |
| 3 | 45.0 | 1.35 | Ag | Raman | 5.3 | Pb 88% |
| 4 | 50.6 | 1.52 | Ag | Raman | 6.4 | Pb 81% |
| 5 | 54.5 | 1.63 | Ag | Raman | 7.6 | Pb 60%, Cd 30% |
| 6 | 55.8 | 1.67 | Au | infrared | 10.0 | Pb 63% |
| 7 | 59.4 | 1.78 | Ag | Raman | 5.6 | Pb 86% |
| 8 | 60.0 | 1.80 | Au | infrared | 8.3 | Pb 85% |
| 9 | 62.9 | 1.88 | Au | infrared | 8.0 | Pb 78% |
| 10 | 64.6 | 1.94 | Au | infrared | 11.0 | Pb 59%, Cd 20% |
| 11 | 65.3 | 1.96 | Ag | Raman | 4.2 | Pb 80% |
| 12 | 70.1 | 2.10 | Au | infrared | 8.1 | Pb 51%, Cd 33% |
| 13 | 73.3 | 2.20 | Ag | Raman | 9.0 | Pb 49%, Cd 33% |
| 14 | 76.7 | 2.30 | Ag | Raman | 4.5 | Pb 82% |
| 15 | 77.8 | 2.33 | Au | infrared | 7.4 | Pb 72% |
| 16 | 85.0 | 2.55 | Au | infrared | 10.9 | Pb 47%, Sr 20%, Cd 16% |
| 17 | 85.5 | 2.56 | Ag | Raman | 17.1 | Sr 26%, Cd 24%, Pb 23% |
| 18 | 92.0 | 2.76 | Ag | Raman | 4.2 | Pb 73% |
| 19 | 92.9 | 2.79 | Ag | Raman | 10.5 | Sr 59% |
| 20 | 93.0 | 2.79 | Au | infrared | 9.1 | Pb 60% |
| 21 | 97.9 | 2.94 | Ag | Raman | 8.1 | Pb 65% |
| 22 | 102.4 | 3.07 | Ag | Raman | 21.7 | O 32%, Pb 30% |
| 23 | 102.5 | 3.07 | Au | infrared | 18.8 | O 31%, Sr 28%, Cd 23% |
| 24 | 103.8 | 3.11 | Au | infrared | 20.9 | O 37%, Sr 36% |
| 25 | 109.6 | 3.29 | Ag | Raman | 27.8 | O 36%, Sr 28%, Si 18% |
| 26 | 110.3 | 3.31 | Au | infrared | 12.2 | Sr 41%, O 19%, Cd 18% |
| 27 | 114.2 | 3.42 | Au | infrared | 20.0 | Pb 34%, O 26%, Sr 24% |
| 28 | 115.6 | 3.47 | Ag | Raman | 13.4 | Sr 46%, O 23% |
| 29 | 117.2 | 3.51 | Au | infrared | 16.3 | Sr 44%, O 24% |
| 30 | 121.7 | 3.65 | Ag | Raman | 15.3 | Sr 44%, O 40% |
| 31 | 125.1 | 3.75 | Au | infrared | 34.5 | O 55%, Si 19% |
| 32 | 125.8 | 3.77 | Ag | Raman | 14.8 | Sr 41%, O 31% |
| 33 | 129.3 | 3.88 | Ag | Raman | 28.7 | O 38%, Sr 25%, Si 18% |
| 34 | 135.2 | 4.05 | Au | infrared | 29.4 | O 50%, Sr 23% |
| 35 | 137.7 | 4.13 | Ag | Raman | 33.0 | O 55%, Si 21%, Sr 15% |
| 36 | 139.5 | 4.18 | Au | infrared | 25.0 | O 47%, Cd 19% |
| 37 | 142.8 | 4.28 | Ag | Raman | 28.3 | O 50%, Sr 23%, Si 17% |
| 38 | 145.0 | 4.35 | Au | infrared | 18.2 | O 37%, Sr 34% |
| 39 | 145.2 | 4.35 | Ag | Raman | 19.1 | Sr 41%, O 36% |
| 40 | 149.0 | 4.47 | Au | infrared | 25.0 | O 55% |
| 41 | 151.5 | 4.54 | Ag | Raman | 31.8 | O 56%, Si 23% |
| 42 | 156.4 | 4.69 | Ag | Raman | 24.6 | O 45%, Sr 29% |
| 43 | 159.4 | 4.78 | Au | infrared | 37.2 | O 67%, Si 23% |
| 44 | 166.2 | 4.98 | Au | infrared | 27.7 | O 50%, Sr 21%, Si 15% |
| 45 | 171.5 | 5.14 | Ag | Raman | 28.9 | O 49%, Sr 19%, Si 18% |
| 46 | 173.7 | 5.21 | Ag | Raman | 27.7 | O 61%, Si 25%; turns Si₃O₉ groups |
| 47 | 175.2 | 5.25 | Au | infrared | 21.9 | O 44%, Sr 30% |
| 48 | 179.1 | 5.37 | Au | infrared | 38.2 | O 61%, Si 19%, Sr 17% |
| 49 | 179.4 | 5.38 | Ag | Raman | 23.6 | O 43%, Cd 21%, Sr 17% |
| 50 | 190.7 | 5.72 | Au | infrared | 19.4 | O 46%, Sr 33%, Si 16% |
| 51 | 191.6 | 5.74 | Ag | Raman | 26.3 | O 63%, Si 17% |
| 52 | 193.9 | 5.81 | Au | infrared | 30.4 | O 54%, Sr 27%, Si 17% |
| 53 | 199.7 | 5.99 | Ag | Raman | 23.3 | O 83%; bends Si₃O₉ groups |
| 54 | 200.2 | 6.00 | Au | infrared | 24.4 | O 50%, Sr 24%, Si 16% |
| 55 | 202.2 | 6.06 | Au | infrared | 36.7 | O 60%, Si 20%; turns Si₃O₉ groups |
| 56 | 204.6 | 6.13 | Ag | Raman | 31.7 | O 67%, Si 16% |
| 57 | 207.0 | 6.20 | Ag | Raman | 31.1 | O 66%, Si 20% |
| 58 | 209.4 | 6.28 | Ag | Raman | 30.7 | O 61%, Sr 20%, Si 18% |
| 59 | 210.3 | 6.30 | Au | infrared | 35.3 | O 77% |
| 60 | 215.3 | 6.45 | Ag | Raman | 24.1 | O 71% |
| 61 | 217.5 | 6.52 | Au | infrared | 16.8 | O 79%; stretches Pb–O |
| 62 | 225.4 | 6.76 | Ag | Raman | 18.5 | O 60%, Sr 26% |
| 63 | 226.2 | 6.78 | Au | infrared | 21.2 | O 73%, Si 18%; stretches Pb–O |
| 64 | 229.2 | 6.87 | Au | infrared | 19.6 | O 62%, Sr 23% |
| 65 | 231.6 | 6.94 | Ag | Raman | 30.6 | O 80%, Si 16%; bends Si₃O₉ groups |
| 66 | 244.8 | 7.34 | Ag | Raman | 30.5 | O 82%; bends Si₃O₉ groups |
| 67 | 245.6 | 7.36 | Ag | Raman | 26.4 | O 84%; bends Si₃O₉ groups |
| 68 | 252.0 | 7.55 | Au | infrared | 18.1 | O 82%, Si 17%; bends Si₃O₉ groups |
| 69 | 266.4 | 7.99 | Au | infrared | 28.5 | O 84%; bends Si₃O₉ groups |
| 70 | 278.0 | 8.33 | Au | infrared | 14.1 | O 89%; bends Si₃O₉ groups |
| 71 | 279.4 | 8.38 | Ag | Raman | 24.6 | O 89%; bends Si₃O₉ groups |
| 72 | 280.2 | 8.40 | Au | infrared | 20.9 | O 87%; bends Si₃O₉ groups |
| 73 | 282.6 | 8.47 | Ag | Raman | 32.6 | O 88%; bends Si₃O₉ groups |
| 74 | 286.5 | 8.59 | Ag | Raman | 21.6 | O 86%; bends Si₃O₉ groups |
| 75 | 289.3 | 8.67 | Au | infrared | 26.6 | O 87%; bends Si₃O₉ groups |
| 76 | 291.3 | 8.73 | Ag | Raman | 20.8 | O 90%; bends Si₃O₉ groups |
| 77 | 292.2 | 8.76 | Au | infrared | 16.4 | O 94%; bends Si₃O₉ groups |
| 78 | 298.0 | 8.94 | Ag | Raman | 15.4 | O 94%; bends Si₃O₉ groups |
| 79 | 300.5 | 9.01 | Au | infrared | 21.2 | O 85%; bends Si₃O₉ groups |
| 80 | 301.3 | 9.03 | Ag | Raman | 17.6 | O 94%; bends Si₃O₉ groups |
| 81 | 305.9 | 9.17 | Au | infrared | 18.1 | O 88%; bends Si₃O₉ groups |
| 82 | 307.5 | 9.22 | Au | infrared | 13.3 | O 96%; bends Si₃O₉ groups |
| 83 | 308.1 | 9.24 | Ag | Raman | 30.4 | O 87%; bends Si₃O₉ groups |
| 84 | 313.6 | 9.40 | Au | infrared | 15.4 | O 89%; bends Si₃O₉ groups |
| 85 | 323.0 | 9.68 | Ag | Raman | 12.9 | O 90%; bends Si₃O₉ groups |
| 86 | 325.5 | 9.76 | Au | infrared | 19.1 | O 90%; bends Si₃O₉ groups |
| 87 | 329.8 | 9.89 | Ag | Raman | 9.7 | O 88%; bends Si₃O₉ groups |
| 88 | 337.2 | 10.11 | Ag | Raman | 11.1 | O 91%; bends Si₃O₉ groups |
| 89 | 343.8 | 10.31 | Au | infrared | 14.2 | O 90%; bends Si₃O₉ groups |
| 90 | 359.5 | 10.78 | Au | infrared | 25.9 | O 77%, Si 21%; bends Si₃O₉ groups |
| 91 | 361.8 | 10.85 | Ag | Raman | 27.6 | O 78%, Si 20%; bends Si₃O₉ groups |
| 92 | 368.0 | 11.03 | Au | infrared | 30.7 | O 78%, Si 21%; bends Si₃O₉ groups |
| 93 | 371.2 | 11.13 | Au | infrared | 19.4 | O 81%, Si 18%; bends Si₃O₉ groups |
| 94 | 374.2 | 11.22 | Ag | Raman | 26.2 | O 83%, Si 16%; bends Si₃O₉ groups |
| 95 | 379.7 | 11.38 | Au | infrared | 16.9 | O 86%; bends Si₃O₉ groups |
| 96 | 380.2 | 11.40 | Ag | Raman | 19.5 | O 81%, Si 18%; bends Si₃O₉ groups |
| 97 | 381.2 | 11.43 | Ag | Raman | 27.7 | O 77%, Si 22%; bends Si₃O₉ groups |
| 98 | 397.5 | 11.92 | Ag | Raman | 27.6 | O 67%, Si 32%; bends Si₃O₉ groups |
| 99 | 397.7 | 11.92 | Au | infrared | 30.1 | O 71%, Si 27%; bends Si₃O₉ groups |
| 100 | 402.8 | 12.08 | Au | infrared | 28.4 | O 73%, Si 27%; bends Si₃O₉ groups |
| 101 | 415.4 | 12.45 | Ag | Raman | 17.8 | O 83%; bends Si₃O₉ groups |
| 102 | 422.7 | 12.67 | Ag | Raman | 20.0 | O 63%, Si 36%; bends Si₃O₉ groups |
| 103 | 433.2 | 12.99 | Ag | Raman | 21.9 | O 69%, Si 31%; bends Si₃O₉ groups |
| 104 | 443.4 | 13.29 | Au | infrared | 23.1 | O 62%, Si 37%; bends Si₃O₉ groups |
| 105 | 448.0 | 13.43 | Au | infrared | 22.6 | O 71%, Si 29%; bends Si₃O₉ groups |
| 106 | 448.6 | 13.45 | Ag | Raman | 20.9 | O 72%, Si 27%; bends Si₃O₉ groups |
| 107 | 449.8 | 13.48 | Au | infrared | 18.9 | O 64%, Si 36%; bends Si₃O₉ groups |
| 108 | 450.8 | 13.52 | Ag | Raman | 21.4 | O 72%, Si 27%; bends Si₃O₉ groups |
| 109 | 452.5 | 13.57 | Au | infrared | 36.8 | O 75%, Si 24%; bends Si₃O₉ groups |
| 110 | 455.5 | 13.65 | Au | infrared | 30.1 | O 70%, Si 30%; bends Si₃O₉ groups |
| 111 | 456.9 | 13.70 | Au | infrared | 32.6 | O 76%, Si 23%; bends Si₃O₉ groups |
| 112 | 459.2 | 13.77 | Ag | Raman | 28.5 | O 73%, Si 26%; bends Si₃O₉ groups |
| 113 | 460.9 | 13.82 | Ag | Raman | 23.0 | O 73%, Si 26%; bends Si₃O₉ groups |
| 114 | 463.4 | 13.89 | Au | infrared | 35.3 | O 74%, Si 26%; bends Si₃O₉ groups |
| 115 | 468.5 | 14.04 | Au | infrared | 13.5 | O 85%; bends Si₃O₉ groups |
| 116 | 474.5 | 14.22 | Ag | Raman | 32.3 | O 73%, Si 26%; bends Si₃O₉ groups |
| 117 | 478.6 | 14.35 | Au | infrared | 27.7 | O 79%, Si 20%; bends Si₃O₉ groups |
| 118 | 478.9 | 14.36 | Ag | Raman | 20.0 | O 82%, Si 17%; bends Si₃O₉ groups |
| 119 | 483.0 | 14.48 | Ag | Raman | 29.1 | O 76%, Si 23%; bends Si₃O₉ groups |
| 120 | 484.5 | 14.53 | Au | infrared | 15.2 | O 89%; bends Si₃O₉ groups |
| 121 | 487.0 | 14.60 | Ag | Raman | 18.7 | O 84%; bends Si₃O₉ groups |
| 122 | 491.5 | 14.73 | Au | infrared | 34.0 | O 82%, Si 17%; bends Si₃O₉ groups |
| 123 | 495.3 | 14.85 | Ag | Raman | 18.0 | O 87%; bends Si₃O₉ groups |
| 124 | 502.0 | 15.05 | Au | infrared | 27.7 | O 85%; bends Si₃O₉ groups |
| 125 | 502.0 | 15.05 | Ag | Raman | 15.0 | O 80%, Si 19%; bends Si₃O₉ groups |
| 126 | 562.4 | 16.86 | Au | infrared | 23.2 | O 72%, Si 28%; bends Si₃O₉ groups |
| 127 | 567.2 | 17.01 | Au | infrared | 23.1 | O 68%, Si 32%; bends Si₃O₉ groups |
| 128 | 568.6 | 17.05 | Ag | Raman | 27.4 | O 71%, Si 29%; bends Si₃O₉ groups |
| 129 | 576.3 | 17.28 | Ag | Raman | 26.7 | O 73%, Si 26%; bends Si₃O₉ groups |
| 130 | 647.2 | 19.40 | Ag | Raman | 14.0 | O 81%, Si 19%; stretches Si–O symmetrically |
| 131 | 652.7 | 19.57 | Au | infrared | 19.9 | O 80%, Si 20%; stretches Si–O symmetrically |
| 132 | 654.4 | 19.62 | Ag | Raman | 15.6 | O 81%, Si 19%; stretches Si–O symmetrically |
| 133 | 660.6 | 19.80 | Au | infrared | 21.5 | O 83%, Si 16%; stretches Si–O symmetrically |
| 134 | 687.5 | 20.61 | Au | infrared | 10.4 | Si 51%, O 49%; stretches Si–O |
| 135 | 698.0 | 20.93 | Au | infrared | 10.5 | Si 51%, O 49%; stretches Si–O |
| 136 | 725.1 | 21.74 | Ag | Raman | 13.0 | O 53%, Si 47%; stretches Si–O |
| 137 | 727.1 | 21.80 | Au | infrared | 12.6 | Si 50%, O 50%; stretches Si–O |
| 138 | 733.1 | 21.98 | Ag | Raman | 14.6 | O 51%, Si 49%; stretches Si–O |
| 139 | 739.9 | 22.18 | Ag | Raman | 12.9 | O 56%, Si 44%; stretches Si–O |
| 140 | 740.5 | 22.20 | Au | infrared | 11.6 | O 54%, Si 46%; stretches Si–O |
| 141 | 748.2 | 22.43 | Ag | Raman | 15.4 | O 53%, Si 47%; stretches Si–O |
| 142 | 846.8 | 25.39 | Au | infrared | 6.2 | O 81%, Si 19%; stretches Si–O out of phase |
| 143 | 848.4 | 25.43 | Ag | Raman | 6.4 | O 80%, Si 20%; stretches Si–O out of phase |
| 144 | 869.9 | 26.08 | Au | infrared | 9.3 | O 78%, Si 22%; stretches Si–O out of phase |
| 145 | 871.6 | 26.13 | Ag | Raman | 9.6 | O 78%, Si 22%; stretches Si–O out of phase |
| 146 | 900.4 | 26.99 | Au | infrared | 26.1 | O 78%, Si 22%; stretches Si–O |
| 147 | 900.5 | 27.00 | Ag | Raman | 15.1 | O 66%, Si 34%; stretches Si–O |
| 148 | 903.9 | 27.10 | Au | infrared | 26.5 | O 79%, Si 21%; stretches Si–O |
| 149 | 909.8 | 27.28 | Ag | Raman | 24.4 | O 70%, Si 30%; stretches Si–O |
| 150 | 911.3 | 27.32 | Ag | Raman | 18.7 | O 66%, Si 34%; stretches Si–O |
| 151 | 915.5 | 27.44 | Ag | Raman | 34.0 | O 71%, Si 29%; stretches Si–O |
| 152 | 916.7 | 27.48 | Au | infrared | 15.6 | O 81%, Si 18%; stretches Si–O |
| 153 | 919.7 | 27.57 | Au | infrared | 24.0 | O 68%, Si 32%; stretches Si–O |
| 154 | 927.9 | 27.82 | Ag | Raman | 25.5 | O 72%, Si 28%; stretches Si–O |
| 155 | 927.9 | 27.82 | Au | infrared | 32.0 | O 68%, Si 32%; stretches Si–O |
| 156 | 929.1 | 27.85 | Ag | Raman | 22.8 | O 75%, Si 25%; stretches Si–O |
| 157 | 933.7 | 27.99 | Au | infrared | 16.6 | O 72%, Si 28%; stretches Si–O |
| 158 | 936.6 | 28.08 | Au | infrared | 18.3 | O 64%, Si 36%; stretches Si–O |
| 159 | 940.6 | 28.20 | Ag | Raman | 20.7 | O 63%, Si 37%; stretches Si–O out of phase |
| 160 | 944.9 | 28.33 | Ag | Raman | 19.7 | O 64%, Si 36%; stretches Si–O |
| 161 | 946.5 | 28.38 | Au | infrared | 16.8 | O 62%, Si 38%; stretches Si–O |
| 162 | 948.7 | 28.44 | Ag | Raman | 15.6 | O 75%, Si 25%; stretches Si–O |
| 163 | 949.6 | 28.47 | Au | infrared | 17.4 | O 66%, Si 34%; stretches Si–O |
| 164 | 951.3 | 28.52 | Au | infrared | 14.8 | O 69%, Si 31%; stretches Si–O |
| 165 | 953.2 | 28.58 | Ag | Raman | 9.4 | O 65%, Si 34%; stretches Si–O |
| 166 | 953.7 | 28.59 | Au | infrared | 22.2 | O 59%, Si 41%; stretches Si–O out of phase |
| 167 | 955.7 | 28.65 | Ag | Raman | 19.7 | O 62%, Si 38%; stretches Si–O |
| 168 | 970.0 | 29.08 | Ag | Raman | 13.8 | O 59%, Si 41%; stretches Si–O out of phase |
| 169 | 973.9 | 29.20 | Au | infrared | 18.5 | O 59%, Si 41%; stretches Si–O |
| 170 | 981.6 | 29.43 | Au | infrared | 21.9 | O 58%, Si 42%; stretches Si–O |
| 171 | 994.3 | 29.81 | Ag | Raman | 14.8 | O 59%, Si 41%; stretches Si–O |
| 172 | 999.1 | 29.95 | Au | infrared | 20.4 | O 56%, Si 44%; stretches Si–O |
| 173 | 1000.8 | 30.00 | Ag | Raman | 16.8 | O 57%, Si 43%; stretches Si–O |
| 174 | 1007.3 | 30.20 | Ag | Raman | 18.2 | O 57%, Si 43%; stretches Si–O |
| 175 | 1009.8 | 30.27 | Au | infrared | 17.9 | O 54%, Si 46%; stretches Si–O out of phase |
| 176 | 1032.3 | 30.95 | Ag | Raman | 6.4 | O 54%, Si 46%; stretches Si–O out of phase |
| 177 | 1068.3 | 32.03 | Au | infrared | 14.6 | O 53%, Si 47%; stretches Si–O out of phase |

The eigenvectors of the lowest and highest modes follow, weighted by mass and of unit length, with one partner of any degenerate set:

| Atom | 43 cm⁻¹ (Ag) | 44 cm⁻¹ (Au) | 45 cm⁻¹ (Ag) | 1032 cm⁻¹ (Ag) | 1068 cm⁻¹ (Au) |
| --- | --- | --- | --- | --- | --- |
| O1 | 0.003 -0.038 0.085 | 0.056 0.007 -0.004 | -0.011 -0.005 0.047 | -0.016 0.005 0.003 | 0.000 -0.003 -0.017 |
| O2 | -0.003 0.038 -0.085 | 0.056 0.007 -0.004 | 0.011 0.005 -0.047 | 0.016 -0.005 -0.003 | 0.000 -0.003 -0.017 |
| O3 | 0.003 -0.023 0.026 | -0.044 0.003 0.008 | 0.011 0.026 -0.026 | 0.007 0.001 0.005 | 0.040 0.026 0.052 |
| O4 | 0.003 -0.015 0.022 | -0.048 0.006 0.007 | -0.014 0.032 0.027 | 0.000 -0.040 0.034 | 0.000 -0.091 0.087 |
| O5 | -0.006 -0.037 0.035 | -0.052 0.006 -0.026 | 0.014 0.059 -0.055 | -0.017 0.009 0.013 | -0.034 0.018 0.046 |
| O6 | -0.003 0.023 -0.026 | -0.044 0.003 0.008 | -0.011 -0.026 0.026 | -0.007 -0.001 -0.005 | 0.040 0.026 0.052 |
| O7 | -0.003 0.005 0.066 | 0.032 0.033 -0.028 | -0.017 0.037 0.024 | 0.009 0.002 0.007 | 0.009 0.008 -0.111 |
| O8 | -0.004 0.051 -0.090 | 0.058 0.003 0.034 | 0.007 0.007 -0.005 | -0.013 -0.009 0.014 | 0.036 -0.007 -0.049 |
| O9 | 0.000 -0.035 0.027 | 0.053 0.007 -0.045 | -0.004 0.006 0.000 | 0.028 0.047 0.012 | -0.028 -0.013 -0.034 |
| O10 | 0.000 0.035 -0.027 | 0.053 0.007 -0.045 | 0.004 -0.006 0.000 | -0.028 -0.047 -0.012 | -0.028 -0.013 -0.034 |
| O11 | 0.005 -0.025 0.035 | -0.048 0.005 -0.038 | -0.003 0.033 0.003 | -0.003 0.002 0.007 | -0.006 -0.016 0.027 |
| O12 | -0.001 0.013 -0.018 | -0.003 -0.002 0.005 | 0.000 -0.008 -0.018 | 0.002 -0.002 -0.086 | -0.004 0.016 0.198 |
| O13 | -0.002 -0.023 -0.076 | 0.029 -0.026 0.026 | -0.023 -0.033 -0.006 | 0.009 -0.003 -0.010 | -0.006 0.007 -0.097 |
| O14 | -0.017 0.049 -0.029 | -0.037 -0.021 0.024 | -0.031 0.013 0.033 | -0.006 0.002 -0.049 | -0.001 -0.004 0.112 |
| O15 | -0.009 -0.040 0.030 | -0.020 0.021 -0.021 | -0.020 -0.022 -0.043 | -0.008 -0.006 0.072 | -0.004 -0.008 0.127 |
| O16 | -0.003 0.015 -0.022 | -0.048 0.006 0.007 | 0.014 -0.032 -0.027 | 0.000 0.040 -0.034 | 0.000 -0.091 0.087 |
| O17 | 0.001 -0.013 0.018 | -0.003 -0.002 0.005 | 0.000 0.008 0.018 | -0.002 0.002 0.086 | -0.004 0.016 0.198 |
| O18 | -0.003 0.030 -0.022 | 0.052 0.003 0.050 | 0.004 0.000 0.011 | 0.034 -0.058 -0.012 | 0.026 -0.010 -0.033 |
| O19 | 0.004 -0.021 0.009 | -0.052 0.001 0.008 | 0.012 0.032 -0.068 | -0.005 0.004 0.009 | 0.006 0.009 0.022 |
| O20 | -0.004 0.021 -0.009 | -0.052 0.001 0.008 | -0.012 -0.032 0.068 | 0.005 -0.004 -0.009 | 0.006 0.009 0.022 |
| O21 | -0.008 -0.048 0.077 | 0.055 0.008 -0.029 | -0.014 0.009 0.029 | -0.015 -0.002 -0.020 | -0.040 -0.015 -0.056 |
| O22 | -0.001 -0.040 -0.031 | 0.043 0.006 0.007 | 0.003 -0.010 -0.027 | 0.000 -0.234 0.151 | -0.001 0.130 -0.112 |
| O23 | 0.004 -0.051 0.090 | 0.058 0.003 0.034 | -0.007 -0.007 0.005 | 0.013 0.009 -0.014 | 0.036 -0.007 -0.049 |
| O24 | 0.008 0.048 -0.077 | 0.055 0.008 -0.029 | 0.014 -0.009 -0.029 | 0.015 0.002 0.020 | -0.040 -0.015 -0.056 |
| O25 | 0.017 -0.049 0.029 | -0.037 -0.021 0.024 | 0.031 -0.013 -0.033 | 0.006 -0.002 0.049 | -0.001 -0.004 0.112 |
| O26 | 0.006 0.037 -0.035 | -0.052 0.006 -0.026 | -0.014 -0.059 0.055 | 0.017 -0.009 -0.013 | -0.034 0.018 0.046 |
| O27 | 0.002 -0.026 0.037 | -0.048 0.002 0.041 | 0.002 0.025 0.002 | 0.001 0.002 0.006 | 0.010 -0.005 0.026 |
| O28 | -0.002 0.026 -0.037 | -0.048 0.002 0.041 | -0.002 -0.025 -0.002 | -0.001 -0.002 -0.006 | 0.010 -0.005 0.026 |
| O29 | 0.003 -0.030 0.022 | 0.052 0.003 0.050 | -0.004 0.000 -0.011 | -0.034 0.058 0.012 | 0.026 -0.010 -0.033 |
| O30 | -0.003 -0.023 0.005 | 0.003 0.002 0.004 | -0.002 -0.017 0.010 | 0.003 -0.038 -0.404 | 0.002 -0.030 -0.326 |
| O31 | 0.009 0.040 -0.030 | -0.020 0.021 -0.021 | 0.020 0.022 0.043 | 0.008 0.006 -0.072 | -0.004 -0.008 0.127 |
| O32 | 0.003 -0.005 -0.066 | 0.032 0.033 -0.028 | 0.017 -0.037 -0.024 | -0.009 -0.002 -0.007 | 0.009 0.008 -0.111 |
| O33 | 0.002 0.023 0.076 | 0.029 -0.026 0.026 | 0.023 0.033 0.006 | -0.009 0.003 0.010 | -0.006 0.007 -0.097 |
| O34 | 0.001 0.040 0.031 | 0.043 0.006 0.007 | -0.003 0.010 0.027 | 0.000 0.234 -0.151 | -0.001 0.130 -0.112 |
| O35 | 0.003 0.023 -0.005 | 0.003 0.002 0.004 | 0.002 0.017 -0.010 | -0.003 0.038 0.404 | 0.002 -0.030 -0.326 |
| O36 | -0.005 0.025 -0.035 | -0.048 0.005 -0.038 | 0.003 -0.033 -0.003 | 0.003 -0.002 -0.007 | -0.006 -0.016 0.027 |
| Si1 | 0.006 -0.042 0.039 | -0.070 -0.005 0.036 | 0.030 0.025 -0.042 | 0.005 -0.002 -0.042 | -0.022 -0.010 -0.116 |
| Si2 | -0.004 -0.035 0.042 | -0.061 0.015 -0.032 | 0.009 0.031 -0.049 | 0.010 -0.003 -0.062 | 0.016 0.001 -0.125 |
| Si3 | 0.004 -0.024 0.023 | -0.047 0.004 0.005 | -0.003 0.032 0.022 | 0.002 0.021 -0.093 | 0.001 0.054 -0.222 |
| Si4 | -0.004 0.024 -0.023 | -0.047 0.004 0.005 | 0.003 -0.032 -0.022 | -0.002 -0.021 0.093 | 0.001 0.054 -0.222 |
| Si5 | 0.008 0.043 -0.078 | 0.071 0.015 -0.038 | 0.018 -0.018 -0.025 | -0.016 0.020 -0.004 | 0.021 0.001 0.118 |
| Si6 | -0.004 0.029 -0.090 | 0.068 -0.005 0.037 | 0.003 -0.006 -0.003 | -0.003 0.028 -0.001 | -0.020 0.000 0.102 |
| Si7 | -0.008 -0.043 0.078 | 0.071 0.015 -0.038 | -0.018 0.018 0.025 | 0.016 -0.020 0.004 | 0.021 0.001 0.118 |
| Si8 | 0.004 -0.029 0.090 | 0.068 -0.005 0.037 | -0.003 0.006 0.003 | 0.003 -0.028 0.001 | -0.020 0.000 0.102 |
| Si9 | 0.000 -0.024 -0.002 | 0.046 0.006 0.005 | -0.001 0.005 -0.012 | 0.004 0.111 -0.448 | 0.001 -0.056 0.350 |
| Si10 | 0.000 0.024 0.002 | 0.046 0.006 0.005 | 0.001 -0.005 0.012 | -0.004 -0.111 0.448 | 0.001 -0.056 0.350 |
| Si11 | -0.006 0.042 -0.039 | -0.070 -0.005 0.036 | -0.030 -0.025 0.042 | -0.005 0.002 0.042 | -0.022 -0.010 -0.116 |
| Si12 | 0.004 0.035 -0.042 | -0.061 0.015 -0.032 | -0.009 -0.031 0.049 | -0.010 0.003 0.062 | 0.016 0.001 -0.125 |
| Sr1 | -0.002 0.079 0.011 | 0.014 0.024 0.043 | -0.012 0.098 0.052 | -0.011 -0.003 -0.001 | 0.001 0.001 -0.001 |
| Sr2 | 0.002 -0.079 -0.011 | 0.014 0.024 0.043 | 0.012 -0.098 -0.052 | 0.011 0.003 0.001 | 0.001 0.001 -0.001 |
| Sr3 | -0.011 -0.102 -0.044 | -0.018 -0.038 -0.021 | 0.012 -0.067 -0.029 | -0.011 0.003 0.001 | -0.001 0.001 -0.001 |
| Sr4 | 0.011 0.102 0.044 | -0.018 -0.038 -0.021 | -0.012 0.067 0.029 | 0.011 -0.003 -0.001 | -0.001 0.001 -0.001 |
| Cd1 | 0.004 -0.097 0.210 | -0.003 0.017 0.002 | 0.020 -0.043 0.010 | -0.001 -0.007 -0.001 | -0.001 -0.005 -0.001 |
| Cd2 | -0.004 0.097 -0.210 | -0.003 0.017 0.002 | -0.020 0.043 -0.010 | 0.001 0.007 0.001 | -0.001 -0.005 -0.001 |
| Pb1 | 0.003 -0.022 -0.527 | 0.423 0.047 0.016 | 0.117 -0.060 -0.181 | 0.001 0.001 -0.002 | 0.000 0.002 0.009 |
| Pb2 | -0.037 -0.104 0.118 | -0.476 -0.015 -0.004 | 0.234 0.002 -0.480 | 0.000 0.000 0.000 | 0.000 -0.003 -0.009 |
| Pb3 | 0.053 0.074 0.170 | 0.046 -0.064 -0.039 | -0.056 0.045 -0.312 | 0.000 -0.002 -0.002 | 0.000 0.003 -0.001 |
| Pb4 | -0.053 -0.074 -0.170 | 0.046 -0.064 -0.039 | 0.056 -0.045 0.312 | 0.000 0.002 0.002 | 0.000 0.003 -0.001 |
| Pb5 | 0.037 0.104 -0.118 | -0.476 -0.015 -0.004 | -0.234 -0.002 0.480 | 0.000 0.000 0.000 | 0.000 -0.003 -0.009 |
| Pb6 | -0.003 0.022 0.527 | 0.423 0.047 0.016 | -0.117 0.060 0.181 | -0.001 -0.001 0.002 | 0.000 0.002 0.009 |

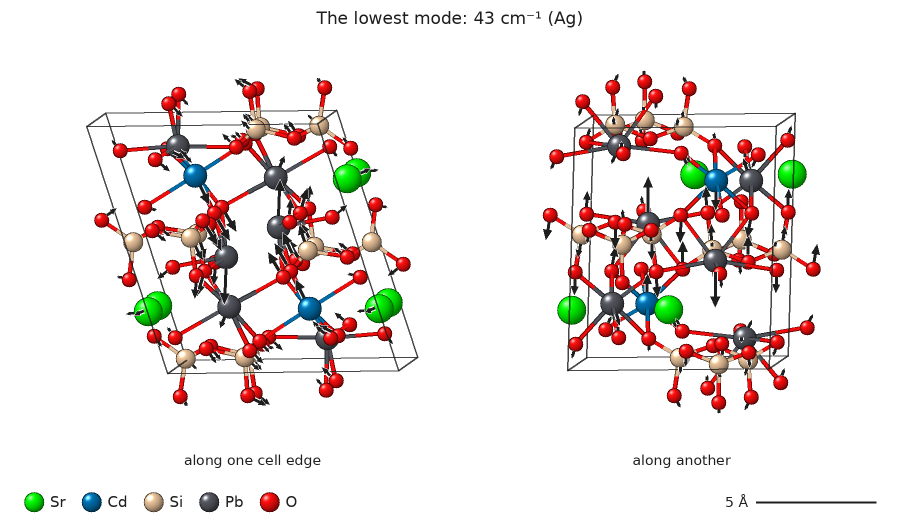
The lowest mode of ordering F1-13 (P-1), at 43 cm⁻¹ (Ag). Its kinetic energy and motion: Pb 68%. The arrows give the atoms' displacements, much enlarged and seen along two edges of the cell. Those under 15% of the largest are left out.

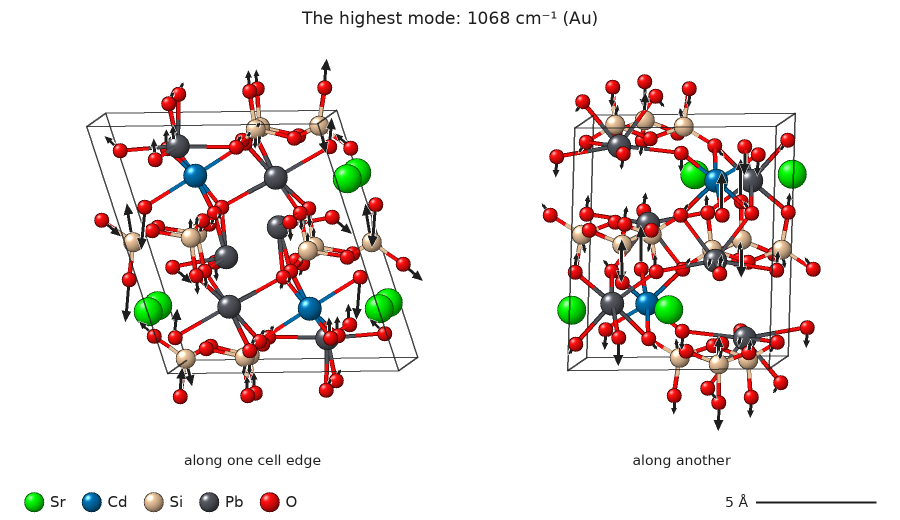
The highest mode of ordering F1-13 (P-1), at 1068 cm⁻¹ (Au). Its kinetic energy and motion: O 53%, Si 47%; stretches Si–O out of phase. The arrows give the atoms' displacements, much enlarged and seen along two edges of the cell. Those under 15% of the largest are left out.

#### Convergence and error bars

To test the settings, a mode was frozen in, by 0.03 Å for the atom that moves most, in both senses. The table has its normal coordinate Q in Å √amu, and the returned forces projected on it, in eV/(Å √amu). The frequency is 521.47 times the root of (F₋ − F₊)/2Q.

| Mode | k-mesh | Cutoff (eV) | Q | F₊ | F₋ | cm⁻¹ |
| --- | --- | --- | --- | --- | --- | --- |
| 114 cm⁻¹ (Au) | 3×3×3 | 500 | 0.75433 | -0.036223 | 0.036223 | 114.27 |
| 114 cm⁻¹ (Au) | 4×4×4 | 500 | 0.75433 | -0.036223 | 0.036223 | 114.27 |
| 114 cm⁻¹ (Au) | 3×3×3 | 650 | 0.75433 | -0.036199 | 0.036199 | 114.23 |
| 1068 cm⁻¹ (Au) | 3×3×3 | 500 | 0.36679 | -1.548815 | 1.548815 | 1071.58 |
| 1068 cm⁻¹ (Au) | 4×4×4 | 500 | 0.36679 | -1.548815 | 1.548815 | 1071.58 |
| 1068 cm⁻¹ (Au) | 3×3×3 | 650 | 0.36679 | -1.549108 | 1.549108 | 1071.68 |

So the mode at 114 cm⁻¹ (Au) moves by 0.00 for the finer mesh, 0.04 for the higher cutoff, 0.11 for freezing the mode in place of single atoms and 0.14 for the noise in the force constants, which add in quadrature to ±0.2 cm⁻¹.

So the mode at 1068 cm⁻¹ (Au) moves by 0.00 for the finer mesh, 0.10 for the higher cutoff, 3.32 for freezing the mode in place of single atoms and 0.07 for the noise in the force constants, which add in quadrature to ±3.4 cm⁻¹.

A frozen mode moves its atoms further than the force constants' step does, so in a stiff bond the change from freezing it is largely that longer step's anharmonicity, and overstates the error.

The error bars are numerical, and rounded up. They leave out the functional's own error, which is usually the larger, and all effects of temperature.

#### Against the learned potential

The search kept no frequencies for this cell, so they can't be compared.

```
Our DFT code, r²SCAN+rVV10, a relaxation of the cell and the atoms: 60 atoms (P-1 at rest), 3×3×3 k-points, 500 eV, 9 s on one NVIDIA H100 GPU
Our DFT code, r²SCAN+rVV10, the forces and stress at rest: 60 atoms (P-1 at rest), 3×3×3 k-points, 500 eV, 5 s on one NVIDIA H100 GPU
Our DFT code, r²SCAN+rVV10, the forces of a displaced cell: 60 atoms (P-1 at rest), 3×3×3 k-points, 500 eV, 5 s (median of 180 runs) on one NVIDIA H100 GPU
Our DFT code, r²SCAN+rVV10, the forces of a frozen mode: 60 atoms (P-1 at rest), 3×3×3 k-points, 500 eV, 5 s (median of 4 runs) on one NVIDIA H100 GPU
Our DFT code, r²SCAN+rVV10, the forces of a frozen mode: 60 atoms (P-1 at rest), 4×4×4 k-points, 500 eV, 6 s (median of 4 runs) on one NVIDIA H100 GPU
Our DFT code, r²SCAN+rVV10, the forces of a frozen mode: 60 atoms (P-1 at rest), 3×3×3 k-points, 650 eV, 5 s (median of 4 runs) on one NVIDIA H100 GPU
Our DFT code, r²SCAN+rVV10, a relaxation of the cell and the atoms: 60 atoms (P1 at rest), 3×3×3 k-points, 500 eV, 9 s on one NVIDIA H100 GPU
Our DFT code, r²SCAN+rVV10, the forces and stress at rest: 60 atoms (P1 at rest), 3×3×3 k-points, 500 eV, 5 s on one NVIDIA H100 GPU
Our DFT code, r²SCAN+rVV10, the forces of a displaced cell: 60 atoms (P1 at rest), 3×3×3 k-points, 500 eV, 5 s (median of 360 runs) on one NVIDIA H100 GPU
Our DFT code, r²SCAN+rVV10, the forces of a frozen mode: 60 atoms (P1 at rest), 3×3×3 k-points, 500 eV, 5 s (median of 4 runs) on one NVIDIA H100 GPU
Our DFT code, r²SCAN+rVV10, the forces of a frozen mode: 60 atoms (P1 at rest), 4×4×4 k-points, 500 eV, 6 s (median of 4 runs) on one NVIDIA H100 GPU
Our DFT code, r²SCAN+rVV10, the forces of a frozen mode: 60 atoms (P1 at rest), 3×3×3 k-points, 650 eV, 5 s (median of 4 runs) on one NVIDIA H100 GPU
Our DFT code, r²SCAN+rVV10, a relaxation of the cell and the atoms: 60 atoms (P-1 at rest), 3×3×3 k-points, 500 eV, 7 s on one NVIDIA H100 GPU
Our DFT code, r²SCAN+rVV10, the forces and stress at rest: 60 atoms (P-1 at rest), 3×3×3 k-points, 500 eV, 4 s on one NVIDIA H100 GPU
Our DFT code, r²SCAN+rVV10, the forces of a displaced cell: 60 atoms (P-1 at rest), 3×3×3 k-points, 500 eV, 5 s (median of 180 runs) on one NVIDIA H100 GPU
Our DFT code, r²SCAN+rVV10, the forces of a frozen mode: 60 atoms (P-1 at rest), 3×3×3 k-points, 500 eV, 5 s (median of 4 runs) on one NVIDIA H100 GPU
Our DFT code, r²SCAN+rVV10, the forces of a frozen mode: 60 atoms (P-1 at rest), 4×4×4 k-points, 500 eV, 6 s (median of 4 runs) on one NVIDIA H100 GPU
Our DFT code, r²SCAN+rVV10, the forces of a frozen mode: 60 atoms (P-1 at rest), 3×3×3 k-points, 650 eV, 5 s (median of 4 runs) on one NVIDIA H100 GPU
```

### Limits

Only Γ was calculated, so these modes say nothing of distortions that enlarge the cell. They are harmonic, at 0 K.

## Permittivity and Born charges: polymorph F1 of Sr2CdSi6Pb3O18

Polymorph F1 of Sr2CdSi6Pb3O18 has several orderings, and each that is calculated stands for those nearest to it. At 300 K, ordering F1-1 (P-1) stands for 58%, ordering F1-7 (P1) stands for 31% and ordering F1-13 (P-1) stands for 11% of the polymorph.

### Ordering F1-1 (P-1)

#### The electrons' response

A steady field polarises the electrons while the nuclei stay where they are. Density-functional perturbation theory gives that response, local fields included, here in r²SCAN in our DFT code, starting from a mesh of 3×2×2 k-points. The cell is the one that was relaxed for the vibrations, in r²SCAN+rVV10, and the axes are its Cartesian ones. The gap in this run is 4.24 eV.

It returned the following, as our script lays it out, with the sites numbered from 0 in the order O1, O2, O3, O4, O5, O6, O7, O8, O9, O10, O11, O12, O13, O14, O15, O16, O17, O18, O19, O20, O21, O22, O23, O24, O25, O26, O27, O28, O29, O30, O31, O32, O33, O34, O35, O36, Si1, Si2, Si3, Si4, Si5, Si6, Si7, Si8, Si9, Si10, Si11, Si12, Sr1, Sr2, Sr3, Sr4, Cd1, Cd2, Pb1, Pb2, Pb3, Pb4, Pb5, Pb6.

```
  ε∞ (high-frequency dielectric tensor):
        3.447831     0.021158     0.008629
        0.021158     3.322901     0.019687
        0.008629     0.019687     3.230911
  Born effective charges Z* (e; rows j = field, columns β = displacement):
    site 0:
         -2.796154     0.136143    -0.000508
          0.109417    -1.606843    -0.242894
         -0.141821    -0.106518    -1.199672
    site 1:
         -2.796154     0.136143    -0.000508
          0.109417    -1.606843    -0.242894
         -0.141821    -0.106518    -1.199672
    site 2:
         -2.234492    -0.289303    -0.043146
         -0.245874    -1.541803    -0.239680
         -0.096613    -0.098271    -2.025356
    site 3:
         -1.674455    -0.099597    -0.088365
         -0.033797    -3.006784     0.280267
         -0.142047     0.043624    -1.577712
    site 4:
         -2.402668     0.172014     0.076674
          0.001904    -1.624356     0.108306
          0.076838     0.255345    -1.861815
    site 5:
         -2.234492    -0.289303    -0.043146
         -0.245874    -1.541803    -0.239680
         -0.096613    -0.098271    -2.025356
    site 6:
         -2.351570    -0.064290    -0.021662
         -0.059511    -1.477478     0.088276
         -0.259612    -0.019303    -2.074949
    site 7:
         -2.319797     0.114337    -0.033460
          0.072155    -1.848957    -0.136407
          0.001645     0.112030    -1.886374
    site 8:
         -1.837182    -0.577169    -0.212807
         -0.510024    -2.574427     0.182046
         -0.197997     0.161919    -1.367069
    site 9:
         -1.837182    -0.577169    -0.212807
         -0.510024    -2.574427     0.182046
         -0.197997     0.161919    -1.367069
    site 10:
         -1.894760     0.618367     0.202773
          0.548262    -2.445845     0.107028
          0.161342     0.073755    -1.346033
    site 11:
         -1.936719    -0.194607     0.377601
         -0.215802    -1.540458     0.084343
          0.384122     0.077965    -2.412184
    site 12:
         -1.936705    -0.067542     0.059410
         -0.124437    -1.929285    -0.352346
          0.143778    -0.394674    -2.226426
    site 13:
         -2.174914    -0.133931     0.003603
          0.010918    -1.822423    -0.240208
         -0.218515    -0.291307    -2.298051
    site 14:
         -2.185695     0.135769     0.022027
         -0.025818    -1.646936     0.083168
          0.273862    -0.052819    -2.048403
    site 15:
         -1.674455    -0.099597    -0.088365
         -0.033797    -3.006784     0.280267
         -0.142047     0.043624    -1.577712
    site 16:
         -1.936719    -0.194607     0.377601
         -0.215802    -1.540458     0.084343
          0.384122     0.077965    -2.412184
    site 17:
         -1.709821     0.414578     0.161782
          0.480764    -2.516341     0.285341
          0.111151     0.334145    -1.442238
    site 18:
         -2.905004     0.144739    -0.037028
          0.255218    -1.545677    -0.142936
         -0.038197    -0.027334    -1.298751
    site 19:
         -2.905004     0.144739    -0.037028
          0.255218    -1.545677    -0.142936
         -0.038197    -0.027334    -1.298751
    site 20:
         -2.201473    -0.274356    -0.079303
         -0.194571    -1.681087    -0.329028
         -0.084044    -0.250701    -2.087680
    site 21:
         -1.721134     0.015932     0.038996
          0.029580    -2.965818     0.480533
          0.117556     0.257036    -1.672631
    site 22:
         -2.319797     0.114337    -0.033460
          0.072155    -1.848957    -0.136407
          0.001645     0.112030    -1.886374
    site 23:
         -2.201473    -0.274356    -0.079303
         -0.194571    -1.681087    -0.329028
         -0.084044    -0.250701    -2.087680
    site 24:
         -2.174914    -0.133931     0.003603
          0.010918    -1.822423    -0.240208
         -0.218515    -0.291307    -2.298051
    site 25:
         -2.402668     0.172014     0.076674
          0.001904    -1.624356     0.108306
          0.076838     0.255345    -1.861815
    site 26:
         -1.758749    -0.344942    -0.237565
         -0.346372    -2.484434     0.159574
         -0.269433     0.210145    -1.500122
    site 27:
         -1.758749    -0.344942    -0.237565
         -0.346372    -2.484434     0.159574
         -0.269433     0.210145    -1.500122
    site 28:
         -1.709821     0.414578     0.161782
          0.480764    -2.516341     0.285341
          0.111151     0.334145    -1.442238
    site 29:
         -1.918774     0.138291    -0.290579
          0.217799    -1.603521     0.140466
         -0.322257     0.062188    -2.418730
    site 30:
         -2.185695     0.135769     0.022027
         -0.025818    -1.646936     0.083168
          0.273862    -0.052819    -2.048403
    site 31:
         -2.351570    -0.064290    -0.021662
         -0.059511    -1.477478     0.088276
         -0.259612    -0.019303    -2.074949
    site 32:
         -1.936705    -0.067542     0.059410
         -0.124437    -1.929285    -0.352346
          0.143778    -0.394674    -2.226426
    site 33:
         -1.721134     0.015932     0.038996
          0.029580    -2.965818     0.480533
          0.117556     0.257036    -1.672631
    site 34:
         -1.918774     0.138291    -0.290579
          0.217799    -1.603521     0.140466
         -0.322257     0.062188    -2.418730
    site 35:
         -1.894760     0.618367     0.202773
          0.548262    -2.445845     0.107028
          0.161342     0.073755    -1.346033
    site 36:
          3.638996     0.316380    -0.242100
          0.126921     2.902766     0.209138
         -0.161317    -0.188253     2.739174
    site 37:
          3.654427    -0.481015     0.225019
         -0.323567     3.093968    -0.112471
          0.177419    -0.062934     2.365667
    site 38:
          2.989886    -0.176866    -0.241435
         -0.087627     3.317776    -0.340674
          0.057728     0.022887     3.284384
    site 39:
          2.989886    -0.176866    -0.241435
         -0.087627     3.317776    -0.340674
          0.057728     0.022887     3.284384
    site 40:
          3.625458     0.415332    -0.117894
          0.338600     3.037315    -0.082211
          0.053501    -0.072053     2.615283
    site 41:
          3.281703    -0.322981     0.044355
         -0.387221     3.106642     0.280173
          0.238620    -0.233234     2.687897
    site 42:
          3.625458     0.415332    -0.117894
          0.338600     3.037315    -0.082211
          0.053501    -0.072053     2.615283
    site 43:
          3.281703    -0.322981     0.044355
         -0.387221     3.106642     0.280173
          0.238620    -0.233234     2.687897
    site 44:
          2.898858     0.227089     0.232878
          0.061397     3.478144    -0.518594
          0.028200    -0.220644     3.269457
    site 45:
          2.898858     0.227089     0.232878
          0.061397     3.478144    -0.518594
          0.028200    -0.220644     3.269457
    site 46:
          3.638996     0.316380    -0.242100
          0.126921     2.902766     0.209138
         -0.161317    -0.188253     2.739174
    site 47:
          3.654427    -0.481015     0.225019
         -0.323567     3.093968    -0.112471
          0.177419    -0.062934     2.365667
    site 48:
          2.752065    -0.020811    -0.028050
         -0.013533     2.246167     0.178865
         -0.005786     0.233567     2.618678
    site 49:
          2.752065    -0.020811    -0.028050
         -0.013533     2.246167     0.178865
         -0.005786     0.233567     2.618678
    site 50:
          2.315671    -0.143128    -0.084394
         -0.117879     2.725083    -0.175668
         -0.079921    -0.228671     2.762625
    site 51:
          2.315671    -0.143128    -0.084394
         -0.117879     2.725083    -0.175668
         -0.079921    -0.228671     2.762625
    site 52:
          2.340606     0.025793     0.015058
          0.139659     2.411939    -0.102952
          0.029296    -0.131795     2.670584
    site 53:
          2.340606     0.025793     0.015058
          0.139659     2.411939    -0.102952
          0.029296    -0.131795     2.670584
    site 54:
          3.716366     0.016829     0.119779
          0.030860     3.354220     0.094448
         -0.000506     0.123517     2.262526
    site 55:
          3.604376     0.216889     0.090652
          0.210229     3.237773    -0.009178
          0.122176     0.027734     2.111932
    site 56:
          3.604376     0.216889     0.090652
          0.210229     3.237773    -0.009178
          0.122176     0.027734     2.111932
    site 57:
          3.716366     0.016829     0.119779
          0.030860     3.354220     0.094448
         -0.000506     0.123517     2.262526
    site 58:
          3.141653     0.082058     0.087691
          0.052350     2.950679     0.263274
          0.040828     0.382657     3.355990
    site 59:
          3.141653     0.082058     0.087691
          0.052350     2.950679     0.263274
          0.040828     0.382657     3.355990
  Z* charge neutrality: 0.02790114 e pre-enforcement
  ε∞ is read to err by 0.006340, Z* by 0.009219 e
```

This build chooses its own k-points for the field. Its relative estimates, times the values, put the error of ε∞ at 0.00634 and that of the charges at 0.00922 e.

The principal values of the electronic permittivity ε∞ are 3.227, 3.323 and 3.452, with a mean of 3.334. Their square roots, 1.796, 1.823 and 1.858, are the refractive indices well below the gap and above the vibrations.

#### Born charges

A Born charge Z*(αβ) is the dipole along α that appears for each Å that the atom moves along β, which is also the force along β in a field along α. The charges have to sum to zero over the cell. Our DFT code's raw ones missed that by 0.028 e, which it took off itself. The printed tensors come to the following in e, for one atom of each site:

| Site | Atoms | Mean | Principal values of the symmetric part |
| --- | --- | --- | --- |
| O1 | 2 | -1.868 | -2.81 -1.66 -1.13 |
| O3 | 2 | -1.934 | -2.37 -2.01 -1.42 |
| O4 | 2 | -2.086 | -3.03 -1.75 -1.48 |
| O5 | 2 | -1.963 | -2.42 -1.96 -1.51 |
| O7 | 2 | -1.968 | -2.41 -2.02 -1.47 |
| O8 | 2 | -2.018 | -2.34 -1.89 -1.83 |
| O9 | 2 | -1.926 | -2.86 -1.73 -1.18 |
| O11 | 2 | -1.896 | -2.82 -1.66 -1.21 |
| O12 | 2 | -1.963 | -2.65 -1.79 -1.45 |
| O13 | 2 | -2.031 | -2.48 -1.99 -1.62 |
| O14 | 2 | -2.098 | -2.47 -2.12 -1.70 |
| O15 | 2 | -1.960 | -2.28 -1.96 -1.64 |
| O18 | 2 | -1.889 | -2.76 -1.71 -1.20 |
| O19 | 2 | -1.916 | -2.93 -1.55 -1.27 |
| O21 | 2 | -1.990 | -2.42 -2.07 -1.49 |
| O22 | 2 | -2.120 | -3.06 -1.76 -1.54 |
| O27 | 2 | -1.914 | -2.63 -1.87 -1.25 |
| O30 | 2 | -1.980 | -2.59 -1.83 -1.52 |
| Si1 | 2 | 3.094 | 2.68 2.87 3.74 |
| Si2 | 2 | 3.038 | 2.33 2.88 3.90 |
| Si3 | 2 | 3.197 | 2.89 3.24 3.46 |
| Si5 | 2 | 3.093 | 2.60 2.87 3.81 |
| Si6 | 2 | 3.025 | 2.62 2.88 3.57 |
| Si9 | 2 | 3.215 | 2.75 3.14 3.76 |
| Sr1 | 2 | 2.539 | 2.15 2.70 2.76 |
| Sr3 | 2 | 2.601 | 2.24 2.62 2.95 |
| Cd1 | 2 | 2.474 | 2.27 2.44 2.72 |
| Pb1 | 2 | 3.111 | 2.25 3.36 3.72 |
| Pb2 | 2 | 2.985 | 2.10 3.14 3.71 |
| Pb5 | 2 | 3.149 | 2.77 3.12 3.55 |

The mean Born charges are -1.97 on O (nominally -2), +3.11 on Si (nominally +4), +2.57 on Sr (nominally +2), +2.47 on Cd (nominally +2) and +3.08 on Pb (nominally +2). A Born charge differs from the ion's own charge because electrons shift along the bonds as their lengths change. The nominal charges are only those assumed for the formula, and needn't be the ions' own.

#### The lattice's part

In a slow field the ions move too, along the modes that were calculated for the vibrations at Γ. A mode with the mass-weighted eigenvector e has the dipole p(α) = Σ Z*(αβ) e(β)/√m, summed over the atoms, and adds 4π(e²/4πε₀) p(α) p(β)/(V ω²) to the permittivity, where e²/4πε₀ = 14.400 eV Å.

For the mode that adds most, at 78 cm⁻¹ (Au), |p|² is 0.19110 e²/amu, ω² is 0.02224 eV/Å²/amu and V is 829.50 Å³. So it adds 4π × 14.400 × 0.19110/(829.50 × 0.02224) = 1.874 to the trace, or 0.625 to the mean. All the real modes that carry a dipole follow.

| cm⁻¹ | Symmetry | Dipole p (e/√amu) | Δε xx | yy | zz | yz | xz | xy | Mean |
| --- | --- | --- | --- | --- | --- | --- | --- | --- | --- |
| 42.5 | Au | -0.0218 0.0701 0.0259 | 0.016 | 0.162 | 0.022 | 0.060 | -0.019 | -0.050 | 0.066 |
| 55.5 | Au | -0.0652 0.1754 0.0188 | 0.082 | 0.593 | 0.007 | 0.064 | -0.024 | -0.220 | 0.227 |
| 58.9 | Au | 0.1279 -0.1212 -0.0779 | 0.280 | 0.251 | 0.104 | 0.161 | -0.170 | -0.265 | 0.211 |
| 63.8 | Au | -0.2895 -0.1047 0.0510 | 1.222 | 0.160 | 0.038 | -0.078 | -0.215 | 0.442 | 0.473 |
| 66.3 | Au | -0.0565 -0.0327 -0.0472 | 0.043 | 0.014 | 0.030 | 0.021 | 0.036 | 0.025 | 0.029 |
| 77.8 | Au | -0.4195 -0.0934 -0.0801 | 1.726 | 0.086 | 0.063 | 0.073 | 0.330 | 0.384 | 0.625 |
| 81.3 | Au | 0.3058 0.0351 0.0581 | 0.840 | 0.011 | 0.030 | 0.018 | 0.160 | 0.096 | 0.294 |
| 86.7 | Au | -0.0023 0.0387 0.0886 | 0.000 | 0.012 | 0.062 | 0.027 | -0.002 | -0.001 | 0.025 |
| 91.0 | Au | -0.0050 0.1040 0.2383 | 0.000 | 0.077 | 0.406 | 0.177 | -0.009 | -0.004 | 0.161 |
| 91.8 | Au | -0.2031 0.1770 0.3576 | 0.290 | 0.220 | 0.900 | 0.445 | -0.511 | -0.253 | 0.470 |
| 100.6 | Au | -0.0409 -0.0334 -0.1819 | 0.010 | 0.007 | 0.194 | 0.036 | 0.044 | 0.008 | 0.070 |
| 113.0 | Au | -0.4963 -0.2608 0.1124 | 1.144 | 0.316 | 0.059 | -0.136 | -0.259 | 0.601 | 0.506 |
| 119.2 | Au | -0.2633 0.4098 0.1848 | 0.290 | 0.702 | 0.143 | 0.316 | -0.203 | -0.451 | 0.378 |
| 129.0 | Au | -0.1429 0.2854 0.1638 | 0.073 | 0.290 | 0.096 | 0.167 | -0.083 | -0.145 | 0.153 |
| 134.3 | Au | -0.4247 -0.4726 -0.1746 | 0.593 | 0.734 | 0.100 | 0.271 | 0.244 | 0.660 | 0.476 |
| 135.6 | Au | 0.6210 0.0342 0.2725 | 1.244 | 0.004 | 0.240 | 0.030 | 0.546 | 0.068 | 0.496 |
| 138.4 | Au | 0.0669 0.1615 0.0195 | 0.014 | 0.081 | 0.001 | 0.010 | 0.004 | 0.033 | 0.032 |
| 145.3 | Au | 0.4689 -0.6182 -0.0885 | 0.618 | 1.074 | 0.022 | 0.154 | -0.117 | -0.814 | 0.571 |
| 147.9 | Au | 0.0110 0.1519 0.0950 | 0.000 | 0.063 | 0.024 | 0.039 | 0.003 | 0.005 | 0.029 |
| 167.4 | Au | 0.0018 0.6637 -0.4011 | 0.000 | 0.933 | 0.341 | -0.564 | -0.001 | 0.002 | 0.425 |
| 168.4 | Au | 0.2603 0.1500 -0.2768 | 0.142 | 0.047 | 0.160 | -0.087 | -0.151 | 0.082 | 0.116 |
| 171.3 | Au | -0.0949 -0.2925 -0.6433 | 0.018 | 0.173 | 0.837 | 0.380 | 0.123 | 0.056 | 0.343 |
| 178.9 | Au | 0.5157 0.0788 0.0351 | 0.493 | 0.012 | 0.002 | 0.005 | 0.034 | 0.075 | 0.169 |
| 183.0 | Au | 0.1655 -0.2506 -0.2123 | 0.049 | 0.111 | 0.080 | 0.094 | -0.062 | -0.073 | 0.080 |
| 187.4 | Au | -0.1796 0.0312 -0.0823 | 0.054 | 0.002 | 0.011 | -0.004 | 0.025 | -0.009 | 0.023 |
| 193.3 | Au | 0.4860 0.1072 0.0536 | 0.375 | 0.018 | 0.005 | 0.009 | 0.041 | 0.083 | 0.133 |
| 205.0 | Au | -0.0538 -0.1118 -0.1464 | 0.004 | 0.018 | 0.030 | 0.023 | 0.011 | 0.008 | 0.017 |
| 210.3 | Au | 0.0005 -0.1358 -0.7855 | 0.000 | 0.025 | 0.827 | 0.143 | -0.001 | 0.000 | 0.284 |
| 218.7 | Au | 0.0258 0.0651 -0.0052 | 0.001 | 0.005 | 0.000 | 0.000 | 0.000 | 0.002 | 0.002 |
| 235.8 | Au | -0.4294 0.0237 -0.3835 | 0.197 | 0.001 | 0.157 | -0.010 | 0.176 | -0.011 | 0.118 |
| 249.5 | Au | -0.1834 -0.0578 0.7033 | 0.032 | 0.003 | 0.471 | -0.039 | -0.123 | 0.010 | 0.169 |
| 252.3 | Au | -0.0579 0.0461 0.2741 | 0.003 | 0.002 | 0.070 | 0.012 | -0.015 | -0.002 | 0.025 |
| 267.1 | Au | -0.0537 0.0036 -0.1001 | 0.002 | 0.000 | 0.008 | 0.000 | 0.004 | 0.000 | 0.004 |
| 278.4 | Au | -0.1196 0.0197 0.0827 | 0.011 | 0.000 | 0.005 | 0.001 | -0.008 | -0.002 | 0.005 |
| 279.0 | Au | 0.6157 0.2066 0.1295 | 0.289 | 0.033 | 0.013 | 0.020 | 0.061 | 0.097 | 0.111 |
| 284.8 | Au | 0.0283 -0.1048 0.1031 | 0.001 | 0.008 | 0.008 | -0.008 | 0.002 | -0.002 | 0.005 |
| 295.9 | Au | -0.3511 -0.3235 0.1636 | 0.083 | 0.071 | 0.018 | -0.036 | -0.039 | 0.077 | 0.058 |
| 298.6 | Au | 0.2580 0.2539 -0.2272 | 0.044 | 0.043 | 0.034 | -0.038 | -0.039 | 0.044 | 0.041 |
| 304.3 | Au | -0.4174 0.3060 -0.1697 | 0.112 | 0.060 | 0.018 | -0.033 | 0.045 | -0.082 | 0.063 |
| 311.9 | Au | 0.3302 -0.1751 -0.1463 | 0.066 | 0.019 | 0.013 | 0.016 | -0.029 | -0.035 | 0.033 |
| 322.2 | Au | -0.2768 -0.0519 0.0699 | 0.044 | 0.002 | 0.003 | -0.002 | -0.011 | 0.008 | 0.016 |
| 333.8 | Au | 0.0153 0.0349 -0.0521 | 0.000 | 0.001 | 0.001 | -0.001 | 0.000 | 0.000 | 0.001 |
| 347.6 | Au | -0.2151 0.3148 0.0556 | 0.023 | 0.049 | 0.002 | 0.009 | -0.006 | -0.033 | 0.024 |
| 357.4 | Au | 0.0321 -0.1013 -0.2125 | 0.000 | 0.005 | 0.021 | 0.010 | -0.003 | -0.002 | 0.009 |
| 370.7 | Au | -0.2913 0.2230 -0.0423 | 0.037 | 0.021 | 0.001 | -0.004 | 0.005 | -0.028 | 0.020 |
| 373.0 | Au | 0.4883 0.2119 -0.1055 | 0.102 | 0.019 | 0.005 | -0.010 | -0.022 | 0.044 | 0.042 |
| 380.2 | Au | 0.0437 -0.1880 0.2117 | 0.001 | 0.015 | 0.018 | -0.016 | 0.004 | -0.003 | 0.011 |
| 398.5 | Au | 0.0421 0.5438 0.0867 | 0.001 | 0.110 | 0.003 | 0.018 | 0.001 | 0.009 | 0.038 |
| 406.4 | Au | -0.0046 0.4255 0.1479 | 0.000 | 0.065 | 0.008 | 0.023 | 0.000 | -0.001 | 0.024 |
| 443.9 | Au | -0.5272 -0.0278 0.0197 | 0.084 | 0.000 | 0.000 | 0.000 | -0.003 | 0.004 | 0.028 |
| 444.1 | Au | -0.0695 -0.0056 -0.1201 | 0.001 | 0.000 | 0.004 | 0.000 | 0.003 | 0.000 | 0.002 |
| 445.6 | Au | 0.5253 0.1447 -0.1331 | 0.082 | 0.006 | 0.005 | -0.006 | -0.021 | 0.023 | 0.031 |
| 449.7 | Au | 0.4642 1.0459 -0.0946 | 0.063 | 0.321 | 0.003 | -0.029 | -0.013 | 0.142 | 0.129 |
| 454.4 | Au | 0.1245 -0.0514 0.1157 | 0.004 | 0.001 | 0.004 | -0.002 | 0.004 | -0.002 | 0.003 |
| 456.7 | Au | -1.0500 0.6395 -0.1861 | 0.313 | 0.116 | 0.010 | -0.034 | 0.056 | -0.191 | 0.147 |
| 461.9 | Au | -0.3975 -0.0819 0.1455 | 0.044 | 0.002 | 0.006 | -0.003 | -0.016 | 0.009 | 0.017 |
| 473.2 | Au | 0.2925 -0.3348 0.0104 | 0.023 | 0.030 | 0.000 | -0.001 | 0.001 | -0.026 | 0.017 |
| 480.5 | Au | 0.8539 0.1499 0.1894 | 0.187 | 0.006 | 0.009 | 0.007 | 0.042 | 0.033 | 0.067 |
| 484.0 | Au | -0.1119 -0.2645 0.0969 | 0.003 | 0.018 | 0.002 | -0.006 | -0.003 | 0.007 | 0.008 |
| 489.6 | Au | -0.0932 0.4379 0.5672 | 0.002 | 0.047 | 0.080 | 0.061 | -0.013 | -0.010 | 0.043 |
| 501.9 | Au | 0.0745 -0.0185 -0.1074 | 0.001 | 0.000 | 0.003 | 0.000 | -0.002 | 0.000 | 0.001 |
| 563.6 | Au | 0.0561 -0.2550 0.1719 | 0.001 | 0.012 | 0.006 | -0.008 | 0.002 | -0.003 | 0.006 |
| 568.4 | Au | -0.0544 0.1887 -0.0301 | 0.001 | 0.007 | 0.000 | -0.001 | 0.000 | -0.002 | 0.002 |
| 651.6 | Au | 0.1171 -0.3117 0.7841 | 0.002 | 0.014 | 0.086 | -0.034 | 0.013 | -0.005 | 0.034 |
| 659.7 | Au | 0.0101 -0.0478 -0.0575 | 0.000 | 0.000 | 0.000 | 0.000 | 0.000 | 0.000 | 0.000 |
| 687.8 | Au | -0.9073 -0.0594 0.0082 | 0.103 | 0.000 | 0.000 | 0.000 | -0.001 | 0.007 | 0.035 |
| 695.1 | Au | 1.0143 -0.0264 -0.0011 | 0.126 | 0.000 | 0.000 | 0.000 | 0.000 | -0.003 | 0.042 |
| 727.5 | Au | 0.0076 -1.2453 -0.1556 | 0.000 | 0.174 | 0.003 | 0.022 | 0.000 | -0.001 | 0.059 |
| 743.1 | Au | 0.0054 0.9386 0.0929 | 0.000 | 0.095 | 0.001 | 0.009 | 0.000 | 0.001 | 0.032 |
| 860.5 | Au | -0.2299 -0.4322 0.1234 | 0.004 | 0.015 | 0.001 | -0.004 | -0.002 | 0.008 | 0.007 |
| 867.6 | Au | 0.3187 -0.0520 0.0509 | 0.008 | 0.000 | 0.000 | 0.000 | 0.001 | -0.001 | 0.003 |
| 900.6 | Au | -0.4079 -0.1499 -0.2386 | 0.012 | 0.002 | 0.004 | 0.003 | 0.007 | 0.004 | 0.006 |
| 906.2 | Au | 0.2298 0.3098 0.1557 | 0.004 | 0.007 | 0.002 | 0.003 | 0.003 | 0.005 | 0.004 |
| 915.0 | Au | 0.3163 0.1871 -0.1605 | 0.007 | 0.002 | 0.002 | -0.002 | -0.004 | 0.004 | 0.004 |
| 922.8 | Au | 0.7053 -0.0550 -0.6362 | 0.035 | 0.000 | 0.028 | 0.002 | -0.031 | -0.003 | 0.021 |
| 933.4 | Au | 1.7183 -0.0002 0.2597 | 0.201 | 0.000 | 0.005 | 0.000 | 0.030 | 0.000 | 0.069 |
| 933.6 | Au | 0.2753 0.4881 0.2890 | 0.005 | 0.016 | 0.006 | 0.010 | 0.005 | 0.009 | 0.009 |
| 939.3 | Au | 0.1779 0.8463 -0.9677 | 0.002 | 0.048 | 0.063 | -0.055 | -0.012 | 0.010 | 0.038 |
| 948.4 | Au | -0.2624 0.8809 2.0075 | 0.005 | 0.051 | 0.266 | 0.117 | -0.035 | -0.015 | 0.107 |
| 952.6 | Au | -0.1232 1.3574 -0.0389 | 0.001 | 0.120 | 0.000 | -0.003 | 0.000 | -0.011 | 0.041 |
| 958.8 | Au | -0.4485 -1.2478 0.1152 | 0.013 | 0.100 | 0.001 | -0.009 | -0.003 | 0.036 | 0.038 |
| 964.8 | Au | -1.6575 0.2757 -0.4904 | 0.175 | 0.005 | 0.015 | -0.009 | 0.052 | -0.029 | 0.065 |
| 977.0 | Au | 0.1454 -0.5811 0.9617 | 0.001 | 0.021 | 0.057 | -0.035 | 0.009 | -0.005 | 0.027 |
| 985.1 | Au | -0.5570 1.0395 -0.3720 | 0.019 | 0.066 | 0.008 | -0.024 | 0.013 | -0.035 | 0.031 |
| 995.5 | Au | -0.4548 -0.6529 0.9981 | 0.012 | 0.026 | 0.060 | -0.039 | -0.027 | 0.018 | 0.033 |
| 1009.3 | Au | 0.1227 0.0138 -0.3619 | 0.001 | 0.000 | 0.008 | 0.000 | -0.003 | 0.000 | 0.003 |
| 1052.2 | Au | 0.1883 0.1001 -0.1472 | 0.002 | 0.001 | 0.001 | -0.001 | -0.001 | 0.001 | 0.001 |

With ε∞, the static permittivity is:

```
15.664   0.433  -0.165
 0.433  11.376   1.715
-0.165   1.715   9.691
```

Its principal values are 8.60, 12.42 and 15.71, with a mean of 12.24, of which the lattice gives 73%. It is the value at fixed cell shape, harmonic and at 0 K.

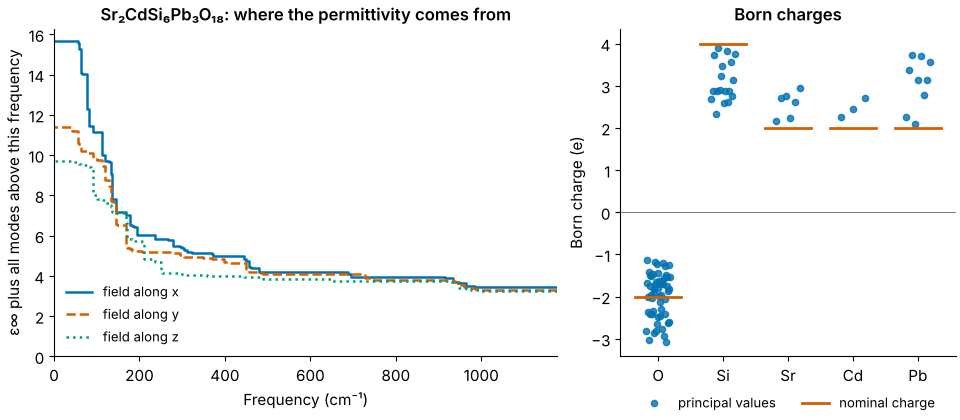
Left: the diagonal entries of the permittivity of ordering F1-1 (P-1), as ε∞ plus what each real polar mode adds, summed from the highest mode down, so that they reach the static values at zero frequency. Right: the three principal values of the Born charge of each site, by element.

#### Longitudinal modes

A long longitudinal wave of polarisation carries its own field, which stiffens it. For a wave along the unit vector q, the dynamical matrix gains 4π(e²/4πε₀) (q·p)(q·p)′/(V q·ε∞·q) between any two polar modes. The table has the polar modes' frequencies in cm⁻¹, in order, without that field and for waves along each axis. A row needn't be one mode throughout, since the field mixes them.

| No field | q along x | q along y | q along z |
| --- | --- | --- | --- |
| 42.5 | 42.5 | 42.8 | 42.6 |
| 55.5 | 55.6 | 56.5 | 55.5 |
| 58.9 | 59.2 | 59.7 | 59.2 |
| 63.8 | 65.5 | 64.3 | 63.9 |
| 66.3 | 66.5 | 66.4 | 66.4 |
| 77.8 | 79.7 | 78.0 | 77.9 |
| 81.3 | 85.7 | 81.3 | 81.3 |
| 86.7 | 86.7 | 86.7 | 86.8 |
| 91.0 | 91.0 | 91.1 | 91.2 |
| 91.8 | 93.3 | 92.7 | 96.6 |
| 100.6 | 100.7 | 100.6 | 102.6 |
| 113.0 | 116.2 | 113.9 | 113.4 |
| 119.2 | 121.0 | 121.7 | 120.1 |
| 129.0 | 129.2 | 129.9 | 129.6 |
| 134.3 | 134.7 | 135.6 | 134.6 |
| 135.6 | 138.4 | 137.1 | 137.9 |
| 138.4 | 142.0 | 139.1 | 138.5 |
| 145.3 | 147.9 | 147.8 | 145.5 |
| 147.9 | 157.7 | 154.7 | 148.1 |
| 167.4 | 167.4 | 168.4 | 167.9 |
| 168.4 | 169.9 | 170.7 | 169.1 |
| 171.3 | 171.6 | 178.7 | 178.8 |
| 178.9 | 182.3 | 181.3 | 180.5 |
| 183.0 | 185.3 | 187.4 | 185.9 |
| 187.4 | 188.6 | 192.5 | 188.1 |
| 193.3 | 204.7 | 200.7 | 193.4 |
| 205.0 | 208.1 | 206.7 | 205.2 |
| 210.3 | 210.3 | 212.9 | 218.7 |
| 218.7 | 218.8 | 219.2 | 224.3 |
| 235.8 | 240.8 | 235.8 | 238.9 |
| 249.5 | 250.6 | 249.6 | 252.0 |
| 252.3 | 252.5 | 252.4 | 266.6 |
| 267.1 | 267.1 | 267.1 | 275.3 |
| 278.4 | 278.4 | 278.4 | 278.5 |
| 279.0 | 284.7 | 279.8 | 282.2 |
| 284.8 | 285.4 | 285.0 | 286.5 |
| 295.9 | 297.2 | 297.0 | 296.6 |
| 298.6 | 300.1 | 300.1 | 301.6 |
| 304.3 | 308.1 | 307.0 | 307.4 |
| 311.9 | 316.3 | 313.0 | 314.3 |
| 322.2 | 325.7 | 322.3 | 322.6 |
| 333.8 | 333.8 | 333.8 | 334.0 |
| 347.6 | 348.6 | 349.3 | 347.7 |
| 357.4 | 357.4 | 357.6 | 358.9 |
| 370.7 | 371.2 | 371.2 | 370.8 |
| 373.0 | 378.0 | 373.7 | 373.3 |
| 380.2 | 380.3 | 380.7 | 381.6 |
| 398.5 | 398.5 | 401.3 | 398.7 |
| 406.4 | 406.4 | 409.8 | 407.0 |
| 443.9 | 444.1 | 443.9 | 443.9 |
| 444.1 | 444.5 | 444.1 | 444.3 |
| 445.6 | 447.1 | 445.6 | 445.9 |
| 449.7 | 450.9 | 454.3 | 449.9 |
| 454.4 | 454.4 | 454.5 | 454.6 |
| 456.7 | 461.1 | 461.8 | 457.4 |
| 461.9 | 469.7 | 469.1 | 462.3 |
| 473.2 | 474.5 | 477.6 | 473.2 |
| 480.5 | 483.9 | 481.2 | 480.9 |
| 484.0 | 489.5 | 485.6 | 484.1 |
| 489.6 | 501.7 | 500.4 | 495.9 |
| 501.9 | 513.7 | 502.0 | 502.3 |
| 563.6 | 563.6 | 564.5 | 564.0 |
| 568.4 | 568.4 | 569.1 | 568.4 |
| 651.6 | 651.7 | 652.6 | 658.9 |
| 659.7 | 659.7 | 659.8 | 660.1 |
| 687.8 | 690.6 | 687.9 | 687.8 |
| 695.1 | 714.3 | 695.1 | 695.1 |
| 727.5 | 727.5 | 735.2 | 727.8 |
| 743.1 | 743.1 | 760.0 | 743.1 |
| 860.5 | 860.8 | 861.9 | 860.6 |
| 867.6 | 868.2 | 867.6 | 867.6 |
| 900.6 | 901.2 | 900.7 | 900.8 |
| 906.2 | 906.4 | 906.6 | 906.3 |
| 915.0 | 915.3 | 915.1 | 915.1 |
| 922.8 | 923.9 | 922.8 | 924.0 |
| 933.4 | 933.6 | 933.4 | 933.5 |
| 933.6 | 939.2 | 934.1 | 933.8 |
| 939.3 | 945.8 | 940.9 | 940.7 |
| 948.4 | 949.3 | 949.4 | 952.6 |
| 952.6 | 952.7 | 956.0 | 958.8 |
| 958.8 | 959.3 | 964.6 | 963.1 |
| 964.8 | 976.9 | 973.0 | 970.1 |
| 977.0 | 982.8 | 979.8 | 983.8 |
| 985.1 | 993.6 | 993.3 | 988.9 |
| 995.5 | 1009.1 | 1009.3 | 1008.2 |
| 1009.3 | 1032.2 | 1041.7 | 1042.4 |
| 1052.2 | 1053.7 | 1052.9 | 1053.8 |

The Lyddane–Sachs–Teller relation checks the bookkeeping: the product of the squared frequencies with the field, over that without it, has to equal ε(0)/ε∞ along q. Along x the product is 4.543, and 15.664/3.448 = 4.543. Along y the product is 3.424, and 11.376/3.323 = 3.424. Along z the product is 3.000, and 9.691/3.231 = 3.000.

Over all directions the highest polar vibration reaches 1059 cm⁻¹, against 1052 without the field.

#### Error bars

The mean of ε∞ is 3.33 ± 0.01. Worked out again, it changes by 0.006 with ε∞ raised by the program's estimate of its error.

The mean static permittivity is 12.24 ± 0.06. Worked out again, it changes by 0.036 with every frequency raised by 0.08%, as the tests moved the first frozen mode, with its noise added in quadrature; by 0.044 with the Born charges raised by the program's estimate of their error; by 0.006 with ε∞ raised by the program's estimate of its error. In quadrature those give 0.057.

The error bars are numerical, and rounded up. They leave out the functional's own error, which is usually the larger, and all effects of temperature.

### Ordering F1-7 (P1)

#### The electrons' response

A steady field polarises the electrons while the nuclei stay where they are. Density-functional perturbation theory gives that response, local fields included, here in r²SCAN in our DFT code, starting from a mesh of 3×2×2 k-points. The cell is the one that was relaxed for the vibrations, in r²SCAN+rVV10, and the axes are its Cartesian ones. The gap in this run is 4.01 eV.

It returned the following, as our script lays it out, with the sites numbered from 0 in the order O1, O2, O3, O4, O5, O6, O7, O8, O9, O10, O11, O12, O13, O14, O15, O16, O17, O18, O19, O20, O21, O22, O23, O24, O25, O26, O27, O28, O29, O30, O31, O32, O33, O34, O35, O36, Si1, Si2, Si3, Si4, Si5, Si6, Si7, Si8, Si9, Si10, Si11, Si12, Sr1, Sr2, Sr3, Sr4, Cd1, Cd2, Pb1, Pb2, Pb3, Pb4, Pb5, Pb6.

```
  ε∞ (high-frequency dielectric tensor):
        3.461573     0.013683    -0.003426
        0.013683     3.356076     0.000462
       -0.003426     0.000462     3.243614
  Born effective charges Z* (e; rows j = field, columns β = displacement):
    site 0:
         -2.954626     0.135618    -0.024925
          0.195972    -1.608549    -0.161748
         -0.084189    -0.113596    -1.144370
    site 1:
         -2.771680     0.176855     0.006750
          0.129965    -1.605855    -0.231631
         -0.136465    -0.112068    -1.223003
    site 2:
         -2.284061    -0.340961    -0.130830
         -0.218772    -1.483861    -0.170604
         -0.138132    -0.139146    -2.167126
    site 3:
         -1.461452    -0.089195     0.067885
          0.016582    -3.093761     0.308501
         -0.001458     0.035951    -1.566885
    site 4:
         -2.417670     0.216125     0.139627
         -0.020252    -1.605567     0.177333
          0.111290     0.241871    -1.962922
    site 5:
         -2.118316    -0.230444     0.016516
         -0.213027    -1.973653    -0.531749
         -0.037166    -0.414278    -2.011384
    site 6:
         -2.344830    -0.106234    -0.088694
         -0.032281    -1.467634     0.148348
         -0.289587    -0.059607    -2.229134
    site 7:
         -2.331717     0.084000    -0.046871
          0.058490    -1.892026    -0.165418
          0.008585     0.106838    -1.876400
    site 8:
         -1.838125    -0.568473    -0.193082
         -0.535382    -2.585267     0.125146
         -0.184357     0.137019    -1.330440
    site 9:
         -1.779323    -0.542573    -0.197689
         -0.551985    -2.599543     0.116225
         -0.223237     0.115451    -1.422183
    site 10:
         -1.788270     0.524870     0.247495
          0.564418    -2.480627     0.140629
          0.151573     0.122247    -1.410243
    site 11:
         -1.652991     0.001041    -0.043828
         -0.006102    -1.649787    -0.156108
         -0.004319    -0.114337    -2.321334
    site 12:
         -1.885326    -0.044829     0.042783
         -0.159114    -1.995354    -0.387228
          0.127960    -0.400621    -2.139174
    site 13:
         -2.236242    -0.142053     0.020991
         -0.083448    -1.575141     0.043536
         -0.296717     0.000976    -2.177924
    site 14:
         -2.376085    -0.123858     0.418289
         -0.228693    -1.650693     0.328295
          0.544316     0.195447    -2.218197
    site 15:
         -1.757094    -0.063663    -0.186027
         -0.049063    -3.026174     0.257346
         -0.135610     0.046880    -1.497682
    site 16:
         -1.900111    -0.194037     0.430283
         -0.198859    -1.624103     0.066444
          0.361883     0.066691    -2.292290
    site 17:
         -1.690815     0.473915     0.110672
          0.600017    -2.504418     0.132373
          0.111007     0.213178    -1.416126
    site 18:
         -2.807703     0.130764    -0.038754
          0.241907    -1.483407    -0.070794
         -0.039009    -0.029187    -1.392277
    site 19:
         -2.942301     0.121363    -0.027286
          0.113237    -1.573258    -0.106328
         -0.114567    -0.041524    -1.216998
    site 20:
         -2.398137    -0.114003    -0.444926
          0.015521    -1.651455    -0.066824
         -0.403065    -0.077263    -2.218898
    site 21:
         -1.774608    -0.030851     0.139544
          0.056853    -2.961261     0.408496
          0.124420     0.221682    -1.587156
    site 22:
         -2.459049    -0.080975     0.364121
         -0.158743    -1.801086     0.181323
          0.287560     0.331399    -2.151682
    site 23:
         -2.221171    -0.287794    -0.058256
         -0.208895    -1.614691    -0.279956
         -0.067970    -0.207816    -2.114593
    site 24:
         -2.390731     0.098266    -0.353509
          0.235409    -1.840762     0.012989
         -0.488854    -0.061292    -2.410258
    site 25:
         -2.378967     0.184619     0.104176
          0.070324    -1.620025     0.105146
          0.077051     0.246174    -1.816942
    site 26:
         -1.670875    -0.402303    -0.183648
         -0.468270    -2.454768     0.063522
         -0.166662     0.102897    -1.465271
    site 27:
         -1.822811    -0.380031    -0.268451
         -0.464916    -2.699002     0.180782
         -0.319373     0.165638    -1.430816
    site 28:
         -1.812032     0.480614     0.185245
          0.516352    -2.571249     0.286053
          0.157781     0.279706    -1.348795
    site 29:
         -1.813873     0.162514    -0.322192
          0.223275    -1.950862    -0.258531
         -0.280485    -0.232108    -2.428422
    site 30:
         -2.200890     0.165859    -0.002862
          0.009320    -1.655499     0.066813
          0.295831    -0.069456    -2.095235
    site 31:
         -2.362583    -0.060139    -0.027257
         -0.067551    -1.522549     0.097328
         -0.252996    -0.022489    -2.018712
    site 32:
         -2.174152     0.046677     0.163313
         -0.033501    -1.540658     0.139463
          0.301959    -0.042450    -2.197401
    site 33:
         -1.514096    -0.010076    -0.089899
         -0.002817    -2.912960     0.420185
         -0.011583     0.240393    -1.677022
    site 34:
         -1.671899    -0.028947     0.091285
         -0.014436    -1.667019    -0.099080
          0.021628    -0.111582    -2.316208
    site 35:
         -1.852220     0.568072     0.162910
          0.559156    -2.547397     0.064780
          0.131696     0.095099    -1.309340
    site 36:
          3.540043     0.420647     0.000418
          0.190920     2.769184    -0.009752
         -0.174962    -0.102050     3.012210
    site 37:
          3.481316    -0.469033    -0.052613
         -0.388677     3.066862    -0.281341
          0.244313    -0.084971     2.645935
    site 38:
          2.839880    -0.079770    -0.343201
         -0.073775     3.530606    -0.313003
         -0.006986     0.036856     3.154977
    site 39:
          3.065536    -0.085061     0.100644
         -0.012489     3.475292    -0.153112
          0.100101    -0.000222     3.070810
    site 40:
          3.624344     0.404788    -0.125073
          0.315504     3.069275    -0.119927
          0.042809    -0.039031     2.601570
    site 41:
          3.262528    -0.401644     0.047293
         -0.415509     3.073846     0.278265
          0.197991    -0.132091     2.683529
    site 42:
          3.788939     0.545912    -0.021268
          0.218273     2.945361    -0.132073
          0.135903     0.069535     2.717435
    site 43:
          3.494133    -0.438167     0.041090
         -0.326960     3.159951    -0.054032
          0.082064    -0.063434     2.516493
    site 44:
          3.023646     0.147089    -0.084096
          0.019859     3.544561    -0.305250
         -0.005322    -0.154890     3.036960
    site 45:
          2.824467     0.118924     0.285534
          0.040574     3.488335    -0.123331
          0.052385    -0.135107     3.332465
    site 46:
          3.627970     0.321475    -0.248523
          0.491141     3.162636     0.105668
          0.051383    -0.088582     2.587953
    site 47:
          3.642819    -0.447275     0.231981
         -0.293039     3.184745    -0.104987
          0.223288    -0.087898     2.355912
    site 48:
          2.552776    -0.018972    -0.030289
         -0.016019     2.344703     0.121125
         -0.008908     0.183908     2.823590
    site 49:
          2.718675     0.049276     0.009423
          0.060923     2.342099     0.200113
          0.010078     0.206678     2.419420
    site 50:
          2.443875     0.035657     0.045849
          0.023496     2.333277     0.127566
          0.015889     0.213132     2.853217
    site 51:
          2.341060    -0.064664    -0.060461
         -0.028029     2.603736    -0.121420
         -0.032540    -0.197053     2.947025
    site 52:
          2.420504    -0.027217    -0.031432
          0.055481     2.344905    -0.090909
         -0.047628    -0.161703     2.912957
    site 53:
          2.334162    -0.080119    -0.012796
          0.031837     2.545475    -0.179240
         -0.015396    -0.168077     2.462085
    site 54:
          3.733601     0.121440     0.106424
          0.089874     3.385288     0.083308
         -0.019031     0.038811     2.194818
    site 55:
          3.843202     0.194819     0.092314
          0.192444     3.137123     0.007291
          0.112133     0.096967     2.073165
    site 56:
          3.612845     0.126399     0.004203
          0.035813     3.140631     0.066904
         -0.053172    -0.006861     2.211218
    site 57:
          3.604360     0.092593     0.134400
          0.089071     3.306003     0.006778
          0.098887     0.045159     2.465023
    site 58:
          3.224508    -0.000937     0.058866
         -0.036028     3.116347     0.306018
          0.000729     0.377616     3.108012
    site 59:
          2.811641    -0.195896    -0.131589
         -0.155377     3.419682    -0.499714
         -0.142746    -0.563413     3.416066
  Z* charge neutrality: 0.02568918 e pre-enforcement
  ε∞ is read to err by 0.007240, Z* by 0.011107 e
```

This build chooses its own k-points for the field. Its relative estimates, times the values, put the error of ε∞ at 0.00724 and that of the charges at 0.0111 e.

The principal values of the electronic permittivity ε∞ are 3.244, 3.354 and 3.463, with a mean of 3.354. Their square roots, 1.801, 1.831 and 1.861, are the refractive indices well below the gap and above the vibrations.

#### Born charges

A Born charge Z*(αβ) is the dipole along α that appears for each Å that the atom moves along β, which is also the force along β in a field along α. The charges have to sum to zero over the cell. Our DFT code's raw ones missed that by 0.026 e, which it took off itself. The printed tensors come to the following in e, for one atom of each site:

| Site | Atoms | Mean | Principal values of the symmetric part |
| --- | --- | --- | --- |
| O1 | 1 | -1.903 | -2.98 -1.63 -1.10 |
| O2 | 1 | -1.867 | -2.79 -1.66 -1.15 |
| O3 | 1 | -1.978 | -2.48 -2.08 -1.38 |
| O4 | 1 | -2.041 | -3.11 -1.56 -1.45 |
| O5 | 1 | -1.995 | -2.45 -2.05 -1.49 |
| O6 | 1 | -2.034 | -2.53 -2.09 -1.48 |
| O7 | 1 | -2.014 | -2.49 -2.10 -1.46 |
| O8 | 1 | -2.033 | -2.34 -1.91 -1.85 |
| O9 | 1 | -1.918 | -2.88 -1.69 -1.19 |
| O10 | 1 | -1.934 | -2.87 -1.71 -1.22 |
| O11 | 1 | -1.893 | -2.78 -1.69 -1.21 |
| O12 | 1 | -1.875 | -2.35 -1.65 -1.62 |
| O13 | 1 | -2.007 | -2.47 -1.95 -1.60 |
| O14 | 1 | -1.996 | -2.36 -2.08 -1.55 |
| O15 | 1 | -2.082 | -2.86 -1.84 -1.55 |
| O16 | 1 | -2.094 | -3.04 -1.83 -1.40 |
| O17 | 1 | -1.939 | -2.57 -1.76 -1.49 |
| O18 | 1 | -1.870 | -2.78 -1.59 -1.24 |
| O19 | 1 | -1.894 | -2.83 -1.49 -1.36 |
| O20 | 1 | -1.911 | -2.95 -1.58 -1.20 |
| O21 | 1 | -2.089 | -2.75 -1.88 -1.64 |
| O22 | 1 | -2.108 | -3.03 -1.83 -1.46 |
| O23 | 1 | -2.137 | -2.73 -2.02 -1.66 |
| O24 | 1 | -1.983 | -2.40 -2.10 -1.46 |
| O25 | 1 | -2.214 | -2.83 -2.06 -1.75 |
| O26 | 1 | -1.939 | -2.41 -1.92 -1.49 |
| O27 | 1 | -1.864 | -2.65 -1.67 -1.28 |
| O28 | 1 | -1.984 | -2.87 -1.90 -1.19 |
| O29 | 1 | -1.911 | -2.84 -1.75 -1.14 |
| O30 | 1 | -2.064 | -2.59 -2.09 -1.51 |
| O31 | 1 | -1.984 | -2.31 -2.00 -1.64 |
| O32 | 1 | -1.968 | -2.42 -1.98 -1.51 |
| O33 | 1 | -1.971 | -2.42 -1.96 -1.54 |
| O34 | 1 | -2.035 | -3.00 -1.62 -1.49 |
| O35 | 1 | -1.885 | -2.34 -1.69 -1.63 |
| O36 | 1 | -1.903 | -2.86 -1.63 -1.22 |
| Si1 | 1 | 3.107 | 2.66 3.00 3.66 |
| Si2 | 1 | 3.065 | 2.57 2.84 3.78 |
| Si3 | 1 | 3.175 | 2.74 3.21 3.58 |
| Si4 | 1 | 3.204 | 2.97 3.14 3.50 |
| Si5 | 1 | 3.098 | 2.59 2.90 3.81 |
| Si6 | 1 | 3.007 | 2.58 2.85 3.59 |
| Si7 | 1 | 3.151 | 2.69 2.82 3.94 |
| Si8 | 1 | 3.057 | 2.51 2.91 3.75 |
| Si9 | 1 | 3.202 | 2.95 3.01 3.65 |
| Si10 | 1 | 3.215 | 2.76 3.33 3.56 |
| Si11 | 1 | 3.126 | 2.57 2.94 3.87 |
| Si12 | 1 | 3.061 | 2.32 2.98 3.89 |
| Sr1 | 1 | 2.574 | 2.30 2.55 2.87 |
| Sr2 | 1 | 2.493 | 2.17 2.58 2.73 |
| Sr3 | 1 | 2.543 | 2.28 2.44 2.91 |
| Sr4 | 1 | 2.631 | 2.32 2.56 3.01 |
| Cd1 | 1 | 2.559 | 2.32 2.42 2.94 |
| Cd2 | 1 | 2.447 | 2.30 2.36 2.68 |
| Pb1 | 1 | 3.105 | 2.19 3.36 3.77 |
| Pb2 | 1 | 3.018 | 2.07 3.09 3.90 |
| Pb3 | 1 | 2.988 | 2.21 3.13 3.63 |
| Pb4 | 1 | 3.125 | 2.45 3.28 3.64 |
| Pb5 | 1 | 3.150 | 2.77 3.23 3.45 |
| Pb6 | 1 | 3.216 | 2.62 3.07 3.95 |

The mean Born charges are -1.98 on O (nominally -2), +3.12 on Si (nominally +4), +2.56 on Sr (nominally +2), +2.50 on Cd (nominally +2) and +3.10 on Pb (nominally +2). A Born charge differs from the ion's own charge because electrons shift along the bonds as their lengths change. The nominal charges are only those assumed for the formula, and needn't be the ions' own.

#### The lattice's part

In a slow field the ions move too, along the modes that were calculated for the vibrations at Γ. A mode with the mass-weighted eigenvector e has the dipole p(α) = Σ Z*(αβ) e(β)/√m, summed over the atoms, and adds 4π(e²/4πε₀) p(α) p(β)/(V ω²) to the permittivity, where e²/4πε₀ = 14.400 eV Å.

For the mode that adds most, at 51 cm⁻¹ (A), |p|² is 0.07876 e²/amu, ω² is 0.00964 eV/Å²/amu and V is 827.80 Å³. So it adds 4π × 14.400 × 0.07876/(827.80 × 0.00964) = 1.787 to the trace, or 0.596 to the mean. All the real modes that carry a dipole follow.

| cm⁻¹ | Symmetry | Dipole p (e/√amu) | Δε xx | yy | zz | yz | xz | xy | Mean |
| --- | --- | --- | --- | --- | --- | --- | --- | --- | --- |
| 42.8 | A | -0.0094 0.0093 0.0101 | 0.003 | 0.003 | 0.003 | 0.003 | -0.003 | -0.003 | 0.003 |
| 43.7 | A | -0.0050 -0.0294 0.0269 | 0.001 | 0.027 | 0.022 | -0.025 | -0.004 | 0.005 | 0.017 |
| 46.8 | A | 0.0028 -0.0314 0.0351 | 0.000 | 0.027 | 0.033 | -0.030 | 0.003 | -0.002 | 0.020 |
| 51.2 | A | -0.0870 0.2641 0.0383 | 0.172 | 1.582 | 0.033 | 0.229 | -0.076 | -0.521 | 0.596 |
| 51.5 | A | -0.0407 -0.0399 -0.0033 | 0.037 | 0.036 | 0.000 | 0.003 | 0.003 | 0.036 | 0.024 |
| 56.9 | A | 0.0668 -0.0240 0.0228 | 0.082 | 0.011 | 0.010 | -0.010 | 0.028 | -0.029 | 0.034 |
| 59.5 | A | -0.1385 -0.0836 -0.0076 | 0.321 | 0.117 | 0.001 | 0.011 | 0.018 | 0.194 | 0.147 |
| 60.5 | A | 0.2429 -0.0496 -0.1003 | 0.959 | 0.040 | 0.164 | 0.081 | -0.396 | -0.196 | 0.387 |
| 63.8 | A | 0.0843 -0.0575 -0.0031 | 0.104 | 0.048 | 0.000 | 0.003 | -0.004 | -0.071 | 0.051 |
| 64.8 | A | 0.1502 0.0469 0.0425 | 0.319 | 0.031 | 0.026 | 0.028 | 0.090 | 0.100 | 0.125 |
| 67.7 | A | 0.1101 0.0860 0.0194 | 0.157 | 0.096 | 0.005 | 0.022 | 0.028 | 0.123 | 0.086 |
| 71.8 | A | -0.2200 0.0935 0.0618 | 0.558 | 0.101 | 0.044 | 0.067 | -0.157 | -0.237 | 0.234 |
| 73.3 | A | 0.2972 0.1447 0.0222 | 0.977 | 0.232 | 0.005 | 0.035 | 0.073 | 0.476 | 0.405 |
| 78.1 | A | 0.0378 0.0232 0.0096 | 0.014 | 0.005 | 0.001 | 0.002 | 0.004 | 0.009 | 0.007 |
| 79.3 | A | -0.2070 0.0231 0.0049 | 0.405 | 0.005 | 0.000 | 0.001 | -0.010 | -0.045 | 0.137 |
| 82.4 | A | 0.1180 -0.0824 -0.1460 | 0.122 | 0.059 | 0.186 | 0.105 | -0.151 | -0.085 | 0.122 |
| 83.5 | A | -0.1841 -0.0370 0.0602 | 0.289 | 0.012 | 0.031 | -0.019 | -0.095 | 0.058 | 0.111 |
| 87.2 | A | -0.0961 -0.0380 0.0545 | 0.072 | 0.011 | 0.023 | -0.016 | -0.041 | 0.028 | 0.036 |
| 90.9 | A | -0.1249 0.1545 0.1746 | 0.112 | 0.172 | 0.220 | 0.194 | -0.157 | -0.139 | 0.168 |
| 92.8 | A | -0.1041 0.1213 0.2059 | 0.075 | 0.102 | 0.293 | 0.172 | -0.148 | -0.087 | 0.156 |
| 97.1 | A | 0.1000 -0.1321 -0.1762 | 0.063 | 0.110 | 0.196 | 0.147 | -0.111 | -0.083 | 0.123 |
| 99.4 | A | -0.0590 -0.0572 -0.0350 | 0.021 | 0.020 | 0.007 | 0.012 | 0.012 | 0.020 | 0.016 |
| 104.1 | A | -0.2115 -0.0082 -0.1940 | 0.245 | 0.000 | 0.206 | 0.009 | 0.225 | 0.010 | 0.151 |
| 106.4 | A | 0.1280 0.0769 -0.0725 | 0.086 | 0.031 | 0.028 | -0.029 | -0.049 | 0.052 | 0.048 |
| 108.5 | A | 0.2348 0.1461 -0.2598 | 0.279 | 0.108 | 0.341 | -0.192 | -0.308 | 0.173 | 0.243 |
| 112.8 | A | -0.0685 -0.2715 -0.1381 | 0.022 | 0.345 | 0.089 | 0.175 | 0.044 | 0.087 | 0.152 |
| 113.4 | A | 0.2277 0.3992 -0.0403 | 0.240 | 0.736 | 0.007 | -0.074 | -0.042 | 0.420 | 0.328 |
| 117.2 | A | -0.0642 0.2304 -0.0903 | 0.018 | 0.230 | 0.035 | -0.090 | 0.025 | -0.064 | 0.094 |
| 120.0 | A | 0.1697 0.3349 0.1966 | 0.119 | 0.463 | 0.160 | 0.272 | 0.138 | 0.235 | 0.247 |
| 121.8 | A | -0.1330 0.1240 0.2528 | 0.071 | 0.062 | 0.256 | 0.126 | -0.135 | -0.066 | 0.129 |
| 125.0 | A | 0.3238 -0.0150 -0.0574 | 0.399 | 0.001 | 0.013 | 0.003 | -0.071 | -0.018 | 0.137 |
| 128.9 | A | -0.1517 0.2854 0.1855 | 0.082 | 0.291 | 0.123 | 0.189 | -0.101 | -0.155 | 0.166 |
| 132.5 | A | -0.3665 -0.3196 -0.1779 | 0.455 | 0.346 | 0.107 | 0.193 | 0.221 | 0.397 | 0.303 |
| 136.3 | A | -0.5382 0.1630 -0.0659 | 0.927 | 0.085 | 0.014 | -0.034 | 0.114 | -0.281 | 0.342 |
| 136.8 | A | 0.0570 -0.1456 -0.1058 | 0.010 | 0.067 | 0.036 | 0.049 | -0.019 | -0.026 | 0.038 |
| 139.9 | A | -0.4409 0.1833 -0.0671 | 0.590 | 0.102 | 0.014 | -0.037 | 0.090 | -0.245 | 0.235 |
| 140.3 | A | -0.2728 -0.1261 -0.0647 | 0.225 | 0.048 | 0.013 | 0.025 | 0.053 | 0.104 | 0.095 |
| 144.5 | A | -0.0342 0.4152 -0.0938 | 0.003 | 0.491 | 0.025 | -0.111 | 0.009 | -0.040 | 0.173 |
| 145.4 | A | 0.2504 -0.1680 0.0607 | 0.176 | 0.079 | 0.010 | -0.029 | 0.043 | -0.118 | 0.089 |
| 151.1 | A | -0.1992 0.1098 0.0666 | 0.103 | 0.031 | 0.012 | 0.019 | -0.035 | -0.057 | 0.049 |
| 155.4 | A | 0.2546 -0.3397 0.0148 | 0.159 | 0.284 | 0.001 | -0.012 | 0.009 | -0.213 | 0.148 |
| 157.2 | A | -0.0551 0.2128 -0.1980 | 0.007 | 0.109 | 0.094 | -0.101 | 0.026 | -0.028 | 0.070 |
| 164.8 | A | -0.1426 0.2784 -0.0747 | 0.045 | 0.170 | 0.012 | -0.045 | 0.023 | -0.087 | 0.075 |
| 167.4 | A | 0.0207 0.0340 0.3867 | 0.001 | 0.002 | 0.317 | 0.028 | 0.017 | 0.001 | 0.107 |
| 168.4 | A | -0.0625 0.2541 -0.3909 | 0.008 | 0.135 | 0.320 | -0.208 | 0.051 | -0.033 | 0.155 |
| 173.2 | A | 0.1575 0.0739 -0.3781 | 0.049 | 0.011 | 0.283 | -0.055 | -0.118 | 0.023 | 0.114 |
| 175.1 | A | -0.4258 -0.3478 0.0353 | 0.351 | 0.234 | 0.002 | -0.024 | -0.029 | 0.287 | 0.196 |
| 177.4 | A | -0.1453 -0.0927 -0.0564 | 0.040 | 0.016 | 0.006 | 0.010 | 0.015 | 0.025 | 0.021 |
| 182.3 | A | 0.1513 -0.1157 0.0357 | 0.041 | 0.024 | 0.002 | -0.007 | 0.010 | -0.031 | 0.022 |
| 187.4 | A | 0.2155 -0.2435 0.0881 | 0.079 | 0.100 | 0.013 | -0.036 | 0.032 | -0.089 | 0.064 |
| 188.9 | A | 0.2311 0.0283 0.1976 | 0.089 | 0.001 | 0.065 | 0.009 | 0.076 | 0.011 | 0.052 |
| 189.8 | A | -0.3576 -0.0532 0.3504 | 0.211 | 0.005 | 0.203 | -0.031 | -0.207 | 0.031 | 0.139 |
| 193.1 | A | 0.2486 0.1358 0.0780 | 0.099 | 0.029 | 0.010 | 0.017 | 0.031 | 0.054 | 0.046 |
| 198.3 | A | 0.3889 0.0953 0.1924 | 0.229 | 0.014 | 0.056 | 0.028 | 0.113 | 0.056 | 0.099 |
| 202.3 | A | 0.0002 -0.0129 0.1995 | 0.000 | 0.000 | 0.058 | -0.004 | 0.000 | 0.000 | 0.019 |
| 205.2 | A | 0.0185 0.1860 -0.0240 | 0.000 | 0.049 | 0.001 | -0.006 | -0.001 | 0.005 | 0.017 |
| 208.5 | A | -0.1601 -0.0618 -0.3096 | 0.035 | 0.005 | 0.131 | 0.026 | 0.068 | 0.014 | 0.057 |
| 209.3 | A | 0.1389 0.0861 0.5028 | 0.026 | 0.010 | 0.343 | 0.059 | 0.095 | 0.016 | 0.126 |
| 213.6 | A | -0.0235 0.1548 0.0994 | 0.001 | 0.031 | 0.013 | 0.020 | -0.003 | -0.005 | 0.015 |
| 214.8 | A | -0.0328 0.1513 0.0894 | 0.001 | 0.029 | 0.010 | 0.017 | -0.004 | -0.006 | 0.014 |
| 222.3 | A | 0.0259 0.0530 -0.3569 | 0.001 | 0.003 | 0.153 | -0.023 | -0.011 | 0.002 | 0.052 |
| 225.0 | A | 0.1433 -0.1759 -0.4569 | 0.024 | 0.036 | 0.245 | 0.094 | -0.077 | -0.030 | 0.102 |
| 230.0 | A | -0.0873 -0.0146 0.2809 | 0.009 | 0.000 | 0.089 | -0.005 | -0.028 | 0.001 | 0.033 |
| 235.0 | A | -0.0601 -0.0137 -0.1123 | 0.004 | 0.000 | 0.014 | 0.002 | 0.007 | 0.001 | 0.006 |
| 238.2 | A | 0.2755 0.0230 0.4299 | 0.080 | 0.001 | 0.194 | 0.010 | 0.124 | 0.007 | 0.091 |
| 244.8 | A | -0.1968 -0.0365 0.4868 | 0.038 | 0.001 | 0.235 | -0.018 | -0.095 | 0.007 | 0.092 |
| 248.2 | A | -0.0357 0.0265 0.3135 | 0.001 | 0.001 | 0.095 | 0.008 | -0.011 | -0.001 | 0.032 |
| 252.5 | A | 0.0675 -0.0095 -0.2122 | 0.004 | 0.000 | 0.042 | 0.002 | -0.013 | -0.001 | 0.015 |
| 266.2 | A | -0.0145 0.0665 0.1160 | 0.000 | 0.004 | 0.011 | 0.006 | -0.001 | -0.001 | 0.005 |
| 277.4 | A | -0.3837 -0.0591 -0.0500 | 0.114 | 0.003 | 0.002 | 0.002 | 0.015 | 0.018 | 0.039 |
| 278.1 | A | 0.0726 0.0566 0.1391 | 0.004 | 0.002 | 0.015 | 0.006 | 0.008 | 0.003 | 0.007 |
| 279.5 | A | 0.1130 -0.1438 -0.0137 | 0.010 | 0.016 | 0.000 | 0.001 | -0.001 | -0.012 | 0.009 |
| 282.5 | A | 0.4564 0.2007 0.0343 | 0.155 | 0.030 | 0.001 | 0.005 | 0.012 | 0.068 | 0.062 |
| 287.3 | A | -0.0046 -0.0614 0.0807 | 0.000 | 0.003 | 0.005 | -0.004 | 0.000 | 0.000 | 0.002 |
| 290.2 | A | -0.1139 -0.2698 0.0749 | 0.009 | 0.051 | 0.004 | -0.014 | -0.006 | 0.022 | 0.021 |
| 290.5 | A | 0.0531 -0.0876 -0.0071 | 0.002 | 0.005 | 0.000 | 0.000 | 0.000 | -0.003 | 0.002 |
| 295.7 | A | -0.2170 -0.1653 0.0517 | 0.032 | 0.019 | 0.002 | -0.006 | -0.008 | 0.024 | 0.017 |
| 297.7 | A | 0.0594 0.1121 -0.1288 | 0.002 | 0.008 | 0.011 | -0.010 | -0.005 | 0.004 | 0.007 |
| 299.8 | A | -0.1003 0.4342 -0.1250 | 0.007 | 0.125 | 0.010 | -0.036 | 0.008 | -0.029 | 0.047 |
| 301.9 | A | -0.2735 -0.0496 -0.0096 | 0.049 | 0.002 | 0.000 | 0.000 | 0.002 | 0.009 | 0.017 |
| 305.8 | A | -0.0663 -0.0531 0.1031 | 0.003 | 0.002 | 0.007 | -0.003 | -0.004 | 0.002 | 0.004 |
| 309.4 | A | -0.1382 0.0005 -0.1236 | 0.012 | 0.000 | 0.009 | 0.000 | 0.011 | 0.000 | 0.007 |
| 313.8 | A | 0.3928 -0.1320 -0.1141 | 0.093 | 0.011 | 0.008 | 0.009 | -0.027 | -0.031 | 0.037 |
| 320.1 | A | -0.0854 0.0060 -0.0601 | 0.004 | 0.000 | 0.002 | 0.000 | 0.003 | 0.000 | 0.002 |
| 322.5 | A | -0.3498 -0.0182 0.0232 | 0.070 | 0.000 | 0.000 | 0.000 | -0.005 | 0.004 | 0.023 |
| 327.0 | A | -0.1137 -0.0275 0.0931 | 0.007 | 0.000 | 0.005 | -0.001 | -0.006 | 0.002 | 0.004 |
| 328.1 | A | 0.0665 0.1038 -0.0351 | 0.002 | 0.006 | 0.001 | -0.002 | -0.001 | 0.004 | 0.003 |
| 332.5 | A | -0.0208 -0.0502 -0.0121 | 0.000 | 0.001 | 0.000 | 0.000 | 0.000 | 0.001 | 0.001 |
| 345.4 | A | -0.1645 0.3452 0.0868 | 0.013 | 0.059 | 0.004 | 0.015 | -0.007 | -0.028 | 0.026 |
| 357.2 | A | 0.0652 -0.0698 -0.1674 | 0.002 | 0.002 | 0.013 | 0.005 | -0.005 | -0.002 | 0.006 |
| 361.5 | A | -0.0166 0.0363 0.0290 | 0.000 | 0.001 | 0.000 | 0.000 | 0.000 | 0.000 | 0.000 |
| 369.7 | A | 0.3674 -0.2093 0.0777 | 0.059 | 0.019 | 0.003 | -0.007 | 0.012 | -0.033 | 0.027 |
| 371.4 | A | 0.4064 0.2307 -0.1075 | 0.071 | 0.023 | 0.005 | -0.011 | -0.019 | 0.040 | 0.033 |
| 374.8 | A | 0.1341 0.0667 -0.1093 | 0.008 | 0.002 | 0.005 | -0.003 | -0.006 | 0.004 | 0.005 |
| 377.8 | A | -0.0277 -0.1260 0.1805 | 0.000 | 0.007 | 0.014 | -0.009 | -0.002 | 0.001 | 0.007 |
| 381.8 | A | 0.0529 0.0366 -0.0701 | 0.001 | 0.001 | 0.002 | -0.001 | -0.002 | 0.001 | 0.001 |
| 383.0 | A | -0.0350 0.0429 -0.1159 | 0.000 | 0.001 | 0.005 | -0.002 | 0.002 | -0.001 | 0.002 |
| 397.4 | A | 0.0183 0.4441 0.0976 | 0.000 | 0.074 | 0.004 | 0.016 | 0.001 | 0.003 | 0.026 |
| 399.4 | A | 0.0259 0.4263 0.0440 | 0.000 | 0.068 | 0.001 | 0.007 | 0.000 | 0.004 | 0.023 |
| 403.6 | A | 0.0349 -0.2654 -0.1459 | 0.000 | 0.026 | 0.008 | 0.014 | -0.002 | -0.003 | 0.011 |
| 417.3 | A | -0.0256 -0.1240 -0.0243 | 0.000 | 0.005 | 0.000 | 0.001 | 0.000 | 0.001 | 0.002 |
| 425.3 | A | 0.0267 0.0816 0.0344 | 0.000 | 0.002 | 0.000 | 0.001 | 0.000 | 0.001 | 0.001 |
| 432.5 | A | -0.0299 -0.0561 -0.0194 | 0.000 | 0.001 | 0.000 | 0.000 | 0.000 | 0.001 | 0.000 |
| 443.9 | A | -0.6724 -0.2118 0.0311 | 0.136 | 0.014 | 0.000 | -0.002 | -0.006 | 0.043 | 0.050 |
| 446.7 | A | 0.3794 0.2615 -0.0059 | 0.043 | 0.020 | 0.000 | 0.000 | -0.001 | 0.030 | 0.021 |
| 447.3 | A | -0.2228 -0.5073 0.1004 | 0.015 | 0.076 | 0.003 | -0.015 | -0.007 | 0.034 | 0.031 |
| 448.8 | A | -0.0083 -0.1597 0.0426 | 0.000 | 0.008 | 0.001 | -0.002 | 0.000 | 0.000 | 0.003 |
| 449.8 | A | -0.2130 -0.3018 0.0615 | 0.013 | 0.027 | 0.001 | -0.005 | -0.004 | 0.019 | 0.014 |
| 451.2 | A | 0.1410 0.8802 -0.0755 | 0.006 | 0.226 | 0.002 | -0.019 | -0.003 | 0.036 | 0.078 |
| 455.1 | A | -0.0404 -0.0091 -0.0638 | 0.000 | 0.000 | 0.001 | 0.000 | 0.001 | 0.000 | 0.001 |
| 456.1 | A | 1.1647 -0.5057 0.1152 | 0.388 | 0.073 | 0.004 | -0.017 | 0.038 | -0.168 | 0.155 |
| 459.9 | A | 0.2318 -0.1534 0.0207 | 0.015 | 0.007 | 0.000 | -0.001 | 0.001 | -0.010 | 0.007 |
| 462.5 | A | 0.0219 0.0229 -0.0191 | 0.000 | 0.000 | 0.000 | 0.000 | 0.000 | 0.000 | 0.000 |
| 462.8 | A | 0.0263 0.2059 -0.1187 | 0.000 | 0.012 | 0.004 | -0.007 | -0.001 | 0.002 | 0.005 |
| 470.8 | A | 0.1159 -0.2297 0.0651 | 0.004 | 0.014 | 0.001 | -0.004 | 0.002 | -0.007 | 0.006 |
| 473.5 | A | -0.1690 0.0507 -0.1173 | 0.008 | 0.001 | 0.004 | -0.002 | 0.005 | -0.002 | 0.004 |
| 479.4 | A | 0.7523 0.1234 0.1563 | 0.146 | 0.004 | 0.006 | 0.005 | 0.030 | 0.024 | 0.052 |
| 481.1 | A | -0.1555 0.0864 0.0796 | 0.006 | 0.002 | 0.002 | 0.002 | -0.003 | -0.003 | 0.003 |
| 482.2 | A | 0.1479 -0.1441 0.0141 | 0.006 | 0.005 | 0.000 | -0.001 | 0.001 | -0.005 | 0.004 |
| 484.0 | A | -0.2073 -0.2339 0.1040 | 0.011 | 0.014 | 0.003 | -0.006 | -0.005 | 0.012 | 0.009 |
| 487.1 | A | -0.0852 0.1405 0.1933 | 0.002 | 0.005 | 0.009 | 0.007 | -0.004 | -0.003 | 0.005 |
| 491.1 | A | 0.0483 -0.4338 -0.4694 | 0.001 | 0.046 | 0.054 | 0.050 | -0.006 | -0.005 | 0.034 |
| 494.8 | A | 0.0580 -0.1129 -0.0738 | 0.001 | 0.003 | 0.001 | 0.002 | -0.001 | -0.002 | 0.002 |
| 499.6 | A | -0.0288 0.0151 0.0090 | 0.000 | 0.000 | 0.000 | 0.000 | 0.000 | 0.000 | 0.000 |
| 502.0 | A | 0.0490 -0.0212 -0.1495 | 0.001 | 0.000 | 0.005 | 0.001 | -0.002 | 0.000 | 0.002 |
| 563.1 | A | 0.0583 -0.2579 0.1940 | 0.001 | 0.012 | 0.007 | -0.009 | 0.002 | -0.003 | 0.007 |
| 567.4 | A | -0.0525 0.1857 -0.0420 | 0.001 | 0.006 | 0.000 | -0.001 | 0.000 | -0.002 | 0.002 |
| 569.0 | A | -0.0247 -0.0572 0.0219 | 0.000 | 0.001 | 0.000 | 0.000 | 0.000 | 0.000 | 0.000 |
| 576.5 | A | -0.0138 0.0376 0.0436 | 0.000 | 0.000 | 0.000 | 0.000 | 0.000 | 0.000 | 0.000 |
| 646.1 | A | -0.0369 0.0859 -0.2520 | 0.000 | 0.001 | 0.009 | -0.003 | 0.001 | 0.000 | 0.003 |
| 651.0 | A | -0.0984 0.1795 -0.5100 | 0.001 | 0.005 | 0.036 | -0.013 | 0.007 | -0.002 | 0.014 |
| 654.9 | A | 0.0602 -0.1424 0.5259 | 0.001 | 0.003 | 0.038 | -0.010 | 0.004 | -0.001 | 0.014 |
| 660.3 | A | 0.0636 -0.0796 -0.0827 | 0.001 | 0.001 | 0.001 | 0.001 | -0.001 | -0.001 | 0.001 |
| 686.6 | A | 0.9269 0.0354 -0.0328 | 0.108 | 0.000 | 0.000 | 0.000 | -0.004 | 0.004 | 0.036 |
| 695.6 | A | 1.0023 0.0101 0.0045 | 0.123 | 0.000 | 0.000 | 0.000 | 0.001 | 0.001 | 0.041 |
| 725.6 | A | 0.0249 -0.3589 -0.0183 | 0.000 | 0.015 | 0.000 | 0.001 | 0.000 | -0.001 | 0.005 |
| 727.1 | A | 0.0052 1.1885 0.0924 | 0.000 | 0.159 | 0.001 | 0.012 | 0.000 | 0.001 | 0.053 |
| 732.8 | A | 0.0101 0.0416 -0.0373 | 0.000 | 0.000 | 0.000 | 0.000 | 0.000 | 0.000 | 0.000 |
| 741.2 | A | -0.0140 -0.4619 -0.0286 | 0.000 | 0.023 | 0.000 | 0.001 | 0.000 | 0.001 | 0.008 |
| 742.1 | A | 0.0084 0.7968 0.0955 | 0.000 | 0.069 | 0.001 | 0.008 | 0.000 | 0.001 | 0.023 |
| 747.6 | A | 0.0189 0.0767 0.0092 | 0.000 | 0.001 | 0.000 | 0.000 | 0.000 | 0.000 | 0.000 |
| 853.1 | A | -0.2421 -0.2839 0.0679 | 0.005 | 0.007 | 0.000 | -0.002 | -0.001 | 0.006 | 0.004 |
| 855.2 | A | -0.0658 -0.2191 0.0501 | 0.000 | 0.004 | 0.000 | -0.001 | 0.000 | 0.001 | 0.001 |
| 869.0 | A | -0.2392 0.0692 -0.0634 | 0.005 | 0.000 | 0.000 | 0.000 | 0.001 | -0.001 | 0.002 |
| 871.3 | A | -0.1288 -0.0390 -0.0376 | 0.001 | 0.000 | 0.000 | 0.000 | 0.000 | 0.000 | 0.001 |
| 900.5 | A | -0.2056 0.0337 0.0513 | 0.003 | 0.000 | 0.000 | 0.000 | -0.001 | -0.001 | 0.001 |
| 901.9 | A | 0.5325 0.5016 0.1678 | 0.021 | 0.018 | 0.002 | 0.006 | 0.007 | 0.020 | 0.014 |
| 903.8 | A | 0.0300 -0.1021 0.0007 | 0.000 | 0.001 | 0.000 | 0.000 | 0.000 | 0.000 | 0.000 |
| 908.3 | A | 0.1617 0.2094 -0.0102 | 0.002 | 0.003 | 0.000 | 0.000 | 0.000 | 0.002 | 0.002 |
| 911.0 | A | -0.0513 -0.1608 0.0988 | 0.000 | 0.002 | 0.001 | -0.001 | 0.000 | 0.001 | 0.001 |
| 913.5 | A | -0.1537 -0.0659 0.0144 | 0.002 | 0.000 | 0.000 | 0.000 | 0.000 | 0.001 | 0.001 |
| 919.9 | A | 0.1225 -0.0060 0.1445 | 0.001 | 0.000 | 0.001 | 0.000 | 0.001 | 0.000 | 0.001 |
| 924.1 | A | 0.8507 0.3549 -0.3103 | 0.050 | 0.009 | 0.007 | -0.008 | -0.018 | 0.021 | 0.022 |
| 927.4 | A | -0.0589 -0.3380 -0.1188 | 0.000 | 0.008 | 0.001 | 0.003 | 0.000 | 0.001 | 0.003 |
| 932.4 | A | 0.3472 -1.2048 -0.0129 | 0.008 | 0.099 | 0.000 | 0.001 | 0.000 | -0.029 | 0.036 |
| 933.5 | A | 1.2270 0.2967 0.3370 | 0.103 | 0.006 | 0.008 | 0.007 | 0.028 | 0.025 | 0.039 |
| 934.7 | A | 0.5355 -0.0312 -0.5464 | 0.020 | 0.000 | 0.020 | 0.001 | -0.020 | -0.001 | 0.013 |
| 938.7 | A | 0.1762 -0.5188 0.4026 | 0.002 | 0.018 | 0.011 | -0.014 | 0.005 | -0.006 | 0.010 |
| 943.9 | A | -0.1491 -0.0634 -0.1606 | 0.001 | 0.000 | 0.002 | 0.001 | 0.002 | 0.001 | 0.001 |
| 944.9 | A | -0.0427 0.4763 1.9804 | 0.000 | 0.015 | 0.261 | 0.063 | -0.006 | -0.001 | 0.092 |
| 947.6 | A | 0.3678 -0.2181 -0.5066 | 0.009 | 0.003 | 0.017 | 0.007 | -0.012 | -0.005 | 0.010 |
| 951.4 | A | -0.9344 -0.8950 -0.0789 | 0.057 | 0.053 | 0.000 | 0.005 | 0.005 | 0.055 | 0.037 |
| 951.5 | A | -0.2614 1.4323 0.1395 | 0.004 | 0.135 | 0.001 | 0.013 | -0.002 | -0.025 | 0.047 |
| 953.0 | A | 0.8028 -0.6556 0.0718 | 0.042 | 0.028 | 0.000 | -0.003 | 0.004 | -0.034 | 0.024 |
| 955.2 | A | -0.0554 0.7807 -0.4426 | 0.000 | 0.040 | 0.013 | -0.023 | 0.002 | -0.003 | 0.018 |
| 956.4 | A | 0.9435 -0.2699 0.3103 | 0.058 | 0.005 | 0.006 | -0.005 | 0.019 | -0.017 | 0.023 |
| 964.6 | A | -1.1015 -0.0609 0.0094 | 0.078 | 0.000 | 0.000 | 0.000 | -0.001 | 0.004 | 0.026 |
| 968.7 | A | 0.4925 -0.2253 0.5350 | 0.015 | 0.003 | 0.018 | -0.008 | 0.017 | -0.007 | 0.012 |
| 975.3 | A | 0.2203 -0.0042 -0.3339 | 0.003 | 0.000 | 0.007 | 0.000 | -0.005 | 0.000 | 0.003 |
| 983.5 | A | -0.4481 0.6537 -0.5341 | 0.012 | 0.026 | 0.018 | -0.021 | 0.015 | -0.018 | 0.019 |
| 990.3 | A | -0.2717 -0.5141 0.7497 | 0.004 | 0.016 | 0.034 | -0.023 | -0.012 | 0.008 | 0.018 |
| 997.7 | A | -0.3359 -0.0449 0.3512 | 0.007 | 0.000 | 0.007 | -0.001 | -0.007 | 0.001 | 0.005 |
| 1003.7 | A | -0.1371 -0.3740 1.1529 | 0.001 | 0.008 | 0.078 | -0.025 | -0.009 | 0.003 | 0.029 |
| 1005.2 | A | -0.0422 0.1236 -0.0529 | 0.000 | 0.001 | 0.000 | 0.000 | 0.000 | 0.000 | 0.000 |
| 1011.7 | A | 0.0030 -0.1014 0.1342 | 0.000 | 0.001 | 0.001 | -0.001 | 0.000 | 0.000 | 0.001 |
| 1021.7 | A | 0.0301 -0.0191 0.3454 | 0.000 | 0.000 | 0.007 | 0.000 | 0.001 | 0.000 | 0.002 |
| 1061.9 | A | -0.0864 -0.0787 0.1771 | 0.000 | 0.000 | 0.002 | -0.001 | -0.001 | 0.000 | 0.001 |

With ε∞, the static permittivity is:

```
16.291   0.050  -0.770
 0.050  12.961   1.156
-0.770   1.156   9.921
```

Its principal values are 9.45, 13.34 and 16.39, with a mean of 13.06, of which the lattice gives 74%. It is the value at fixed cell shape, harmonic and at 0 K.

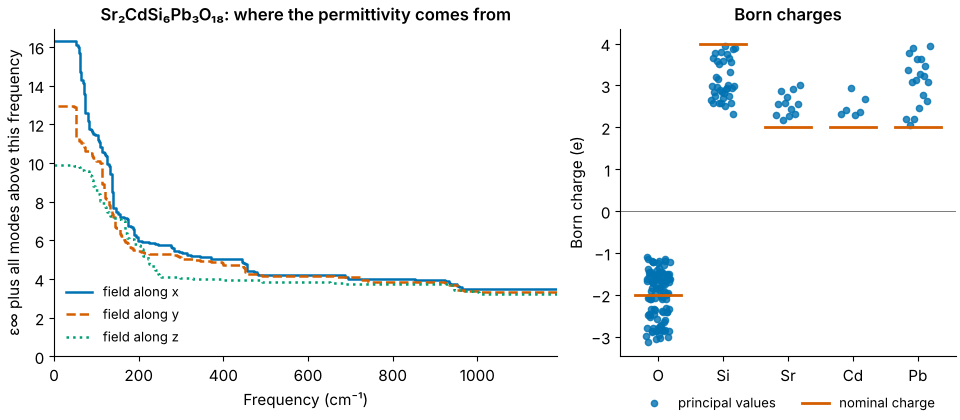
Left: the diagonal entries of the permittivity of ordering F1-7 (P1), as ε∞ plus what each real polar mode adds, summed from the highest mode down, so that they reach the static values at zero frequency. Right: the three principal values of the Born charge of each site, by element.

#### Longitudinal modes

A long longitudinal wave of polarisation carries its own field, which stiffens it. For a wave along the unit vector q, the dynamical matrix gains 4π(e²/4πε₀) (q·p)(q·p)′/(V q·ε∞·q) between any two polar modes. The table has the polar modes' frequencies in cm⁻¹, in order, without that field and for waves along each axis. A row needn't be one mode throughout, since the field mixes them.

| No field | q along x | q along y | q along z |
| --- | --- | --- | --- |
| 42.8 | 42.8 | 42.8 | 42.8 |
| 43.7 | 43.7 | 43.8 | 43.8 |
| 46.8 | 46.8 | 46.8 | 46.8 |
| 51.2 | 51.3 | 51.5 | 51.3 |
| 51.5 | 51.6 | 54.1 | 51.5 |
| 56.9 | 57.0 | 56.9 | 56.9 |
| 59.5 | 59.7 | 59.8 | 59.5 |
| 60.5 | 61.8 | 60.6 | 60.9 |
| 63.8 | 63.9 | 63.9 | 63.8 |
| 64.8 | 65.4 | 64.9 | 64.9 |
| 67.7 | 68.0 | 68.0 | 67.7 |
| 71.8 | 72.2 | 72.0 | 71.9 |
| 73.3 | 75.9 | 74.1 | 73.3 |
| 78.1 | 78.1 | 78.1 | 78.1 |
| 79.3 | 80.5 | 79.3 | 79.3 |
| 82.4 | 82.7 | 82.6 | 82.9 |
| 83.5 | 85.1 | 83.5 | 83.6 |
| 87.2 | 87.6 | 87.3 | 87.3 |
| 90.9 | 91.3 | 91.3 | 91.3 |
| 92.8 | 93.2 | 93.2 | 94.0 |
| 97.1 | 97.3 | 97.5 | 98.0 |
| 99.4 | 99.5 | 99.5 | 99.4 |
| 104.1 | 104.8 | 104.1 | 104.9 |
| 106.4 | 106.6 | 106.4 | 106.5 |
| 108.5 | 109.5 | 108.7 | 110.2 |
| 112.8 | 112.8 | 112.9 | 113.3 |
| 113.4 | 114.4 | 115.6 | 113.6 |
| 117.2 | 117.3 | 118.1 | 117.4 |
| 120.0 | 120.3 | 121.5 | 120.5 |
| 121.8 | 122.0 | 123.7 | 124.0 |
| 125.0 | 126.2 | 125.0 | 125.2 |
| 128.9 | 129.1 | 130.1 | 129.9 |
| 132.5 | 133.4 | 134.5 | 133.6 |
| 136.3 | 136.8 | 136.5 | 136.4 |
| 136.8 | 138.2 | 137.8 | 137.3 |
| 139.9 | 140.2 | 140.2 | 140.0 |
| 140.3 | 144.4 | 141.0 | 140.5 |
| 144.5 | 144.6 | 145.2 | 144.7 |
| 145.4 | 149.8 | 149.7 | 145.5 |
| 151.1 | 153.5 | 151.7 | 151.2 |
| 155.4 | 157.1 | 156.7 | 155.4 |
| 157.2 | 160.7 | 161.0 | 157.8 |
| 164.8 | 165.6 | 166.6 | 164.8 |
| 167.4 | 167.4 | 167.5 | 167.9 |
| 168.4 | 168.5 | 171.2 | 170.9 |
| 173.2 | 173.4 | 173.3 | 175.1 |
| 175.1 | 177.1 | 177.3 | 177.2 |
| 177.4 | 180.0 | 181.3 | 178.6 |
| 182.3 | 183.0 | 184.1 | 182.3 |
| 187.4 | 187.8 | 188.9 | 187.5 |
| 188.9 | 189.2 | 189.7 | 189.1 |
| 189.8 | 192.1 | 191.7 | 192.5 |
| 193.1 | 195.6 | 196.1 | 193.6 |
| 198.3 | 202.3 | 199.4 | 198.9 |
| 202.3 | 205.1 | 202.3 | 202.9 |
| 205.2 | 206.6 | 207.0 | 205.2 |
| 208.5 | 209.0 | 208.7 | 208.7 |
| 209.3 | 213.5 | 209.9 | 213.2 |
| 213.6 | 214.6 | 214.1 | 214.4 |
| 214.8 | 216.4 | 217.4 | 215.7 |
| 222.3 | 222.3 | 222.4 | 223.2 |
| 225.0 | 226.0 | 227.0 | 228.4 |
| 230.0 | 230.3 | 230.0 | 232.9 |
| 235.0 | 235.0 | 235.0 | 235.2 |
| 238.2 | 240.5 | 238.2 | 241.3 |
| 244.8 | 246.6 | 244.9 | 247.4 |
| 248.2 | 248.3 | 248.2 | 251.9 |
| 252.5 | 252.7 | 252.5 | 265.6 |
| 266.2 | 266.2 | 266.3 | 275.2 |
| 277.4 | 278.1 | 277.4 | 277.5 |
| 278.1 | 278.8 | 278.2 | 279.5 |
| 279.5 | 279.8 | 279.8 | 282.2 |
| 282.5 | 287.3 | 283.2 | 283.9 |
| 287.3 | 287.4 | 287.4 | 288.2 |
| 290.2 | 290.4 | 290.5 | 290.5 |
| 290.5 | 290.9 | 291.5 | 291.1 |
| 295.7 | 296.7 | 296.1 | 295.9 |
| 297.7 | 297.8 | 297.8 | 298.5 |
| 299.8 | 299.9 | 301.9 | 301.5 |
| 301.9 | 303.7 | 304.8 | 301.9 |
| 305.8 | 306.0 | 306.2 | 306.6 |
| 309.4 | 309.7 | 309.4 | 310.6 |
| 313.8 | 316.9 | 314.4 | 315.0 |
| 320.1 | 320.3 | 320.1 | 320.4 |
| 322.5 | 325.9 | 322.5 | 322.5 |
| 327.0 | 327.8 | 327.0 | 327.4 |
| 328.1 | 329.1 | 328.4 | 328.3 |
| 332.5 | 332.6 | 332.6 | 332.5 |
| 345.4 | 346.0 | 347.5 | 345.7 |
| 357.2 | 357.2 | 357.2 | 358.1 |
| 361.5 | 361.5 | 361.5 | 361.5 |
| 369.7 | 370.4 | 370.1 | 369.9 |
| 371.4 | 374.2 | 372.3 | 371.7 |
| 374.8 | 376.8 | 374.9 | 375.1 |
| 377.8 | 377.9 | 378.1 | 378.8 |
| 381.8 | 381.9 | 381.8 | 381.9 |
| 383.0 | 383.0 | 383.0 | 383.5 |
| 397.4 | 397.4 | 398.2 | 397.6 |
| 399.4 | 399.4 | 401.9 | 399.4 |
| 403.6 | 403.6 | 406.1 | 404.2 |
| 417.3 | 417.3 | 417.5 | 417.3 |
| 425.3 | 425.3 | 425.3 | 425.3 |
| 432.5 | 432.5 | 432.6 | 432.5 |
| 443.9 | 445.3 | 444.1 | 444.0 |
| 446.7 | 447.1 | 446.8 | 446.7 |
| 447.3 | 448.1 | 448.0 | 447.4 |
| 448.8 | 448.8 | 448.9 | 448.9 |
| 449.8 | 450.0 | 450.0 | 449.9 |
| 451.2 | 451.3 | 454.9 | 451.3 |
| 455.1 | 455.1 | 455.1 | 455.2 |
| 456.1 | 459.7 | 459.7 | 456.3 |
| 459.9 | 462.5 | 462.3 | 459.9 |
| 462.5 | 462.7 | 462.5 | 462.5 |
| 462.8 | 469.8 | 469.0 | 463.0 |
| 470.8 | 471.5 | 473.4 | 470.9 |
| 473.5 | 474.0 | 475.5 | 473.7 |
| 479.4 | 481.0 | 479.8 | 479.7 |
| 481.1 | 482.1 | 481.2 | 481.2 |
| 482.2 | 483.7 | 482.6 | 482.2 |
| 484.0 | 487.1 | 485.4 | 484.1 |
| 487.1 | 491.0 | 487.6 | 487.5 |
| 491.1 | 494.7 | 494.5 | 494.5 |
| 494.8 | 499.5 | 499.5 | 496.0 |
| 499.6 | 501.9 | 501.5 | 499.6 |
| 502.0 | 511.4 | 502.3 | 502.7 |
| 563.1 | 563.1 | 564.0 | 563.6 |
| 567.4 | 567.4 | 568.1 | 567.4 |
| 569.0 | 569.0 | 569.1 | 569.0 |
| 576.5 | 576.6 | 576.6 | 576.6 |
| 646.1 | 646.1 | 646.1 | 646.5 |
| 651.0 | 651.1 | 651.3 | 652.4 |
| 654.9 | 654.9 | 655.1 | 659.7 |
| 660.3 | 660.3 | 660.4 | 661.2 |
| 686.6 | 689.9 | 686.6 | 686.6 |
| 695.6 | 714.2 | 695.6 | 695.6 |
| 725.6 | 725.6 | 725.7 | 725.6 |
| 727.1 | 727.1 | 732.8 | 727.2 |
| 732.8 | 732.8 | 734.4 | 732.8 |
| 741.2 | 741.2 | 741.4 | 741.2 |
| 742.1 | 742.1 | 747.5 | 742.2 |
| 747.6 | 747.6 | 758.1 | 747.6 |
| 853.1 | 853.5 | 853.6 | 853.2 |
| 855.2 | 855.3 | 855.7 | 855.2 |
| 869.0 | 869.3 | 869.0 | 869.0 |
| 871.3 | 871.4 | 871.3 | 871.3 |
| 900.5 | 900.6 | 900.5 | 900.5 |
| 901.9 | 903.1 | 902.9 | 902.0 |
| 903.8 | 903.8 | 903.9 | 903.8 |
| 908.3 | 908.4 | 908.4 | 908.3 |
| 911.0 | 911.0 | 911.1 | 911.0 |
| 913.5 | 913.6 | 913.6 | 913.6 |
| 919.9 | 919.9 | 919.9 | 920.0 |
| 924.1 | 925.7 | 924.3 | 924.3 |
| 927.4 | 927.4 | 927.6 | 927.4 |
| 932.4 | 932.5 | 933.4 | 932.4 |
| 933.5 | 934.5 | 934.7 | 933.7 |
| 934.7 | 938.4 | 936.1 | 935.3 |
| 938.7 | 940.3 | 939.8 | 938.9 |
| 943.9 | 944.0 | 943.9 | 943.9 |
| 944.9 | 944.9 | 945.3 | 947.4 |
| 947.6 | 947.8 | 947.6 | 951.4 |
| 951.4 | 951.5 | 951.4 | 951.5 |
| 951.5 | 952.3 | 952.8 | 953.0 |
| 953.0 | 954.8 | 954.7 | 954.5 |
| 955.2 | 955.2 | 956.3 | 956.2 |
| 956.4 | 961.1 | 964.6 | 964.6 |
| 964.6 | 968.2 | 968.4 | 965.2 |
| 968.7 | 975.1 | 975.3 | 973.1 |
| 975.3 | 982.1 | 979.1 | 977.5 |
| 983.5 | 989.6 | 988.5 | 985.5 |
| 990.3 | 996.5 | 997.7 | 994.5 |
| 997.7 | 1003.5 | 1001.8 | 998.5 |
| 1003.7 | 1005.1 | 1005.1 | 1005.1 |
| 1005.2 | 1011.7 | 1011.6 | 1011.6 |
| 1011.7 | 1021.6 | 1021.7 | 1020.4 |
| 1021.7 | 1032.9 | 1036.6 | 1050.1 |
| 1061.9 | 1062.2 | 1062.2 | 1063.8 |

The Lyddane–Sachs–Teller relation checks the bookkeeping: the product of the squared frequencies with the field, over that without it, has to equal ε(0)/ε∞ along q. Along x the product is 4.706, and 16.291/3.462 = 4.706. Along y the product is 3.862, and 12.961/3.356 = 3.862. Along z the product is 3.059, and 9.921/3.244 = 3.059.

Over all directions the highest polar vibration reaches 1065 cm⁻¹, against 1062 without the field.

#### Error bars

The mean of ε∞ is 3.35 ± 0.01. Worked out again, it changes by 0.007 with ε∞ raised by the program's estimate of its error.

The mean static permittivity is 13.06 ± 0.09. Worked out again, it changes by 0.063 with every frequency raised by 0.19%, as the tests moved the first frozen mode, with its noise added in quadrature; by 0.056 with the Born charges raised by the program's estimate of their error; by 0.007 with ε∞ raised by the program's estimate of its error. In quadrature those give 0.084.

The error bars are numerical, and rounded up. They leave out the functional's own error, which is usually the larger, and all effects of temperature.

### Ordering F1-13 (P-1)

#### The electrons' response

A steady field polarises the electrons while the nuclei stay where they are. Density-functional perturbation theory gives that response, local fields included, here in r²SCAN in our DFT code, starting from a mesh of 3×2×2 k-points. The cell is the one that was relaxed for the vibrations, in r²SCAN+rVV10, and the axes are its Cartesian ones. The gap in this run is 3.93 eV.

It returned the following, as our script lays it out, with the sites numbered from 0 in the order O1, O2, O3, O4, O5, O6, O7, O8, O9, O10, O11, O12, O13, O14, O15, O16, O17, O18, O19, O20, O21, O22, O23, O24, O25, O26, O27, O28, O29, O30, O31, O32, O33, O34, O35, O36, Si1, Si2, Si3, Si4, Si5, Si6, Si7, Si8, Si9, Si10, Si11, Si12, Sr1, Sr2, Sr3, Sr4, Cd1, Cd2, Pb1, Pb2, Pb3, Pb4, Pb5, Pb6.

```
  ε∞ (high-frequency dielectric tensor):
        3.471586     0.015984    -0.006733
        0.015984     3.378639    -0.014317
       -0.006733    -0.014317     3.287796
  Born effective charges Z* (e; rows j = field, columns β = displacement):
    site 0:
         -2.834865     0.109659    -0.034530
          0.105113    -1.505743    -0.038406
         -0.108517    -0.040746    -1.328151
    site 1:
         -2.834865     0.109659    -0.034530
          0.105113    -1.505743    -0.038406
         -0.108517    -0.040746    -1.328151
    site 2:
         -2.410454    -0.114046    -0.427581
         -0.014899    -1.581608    -0.034670
         -0.419483    -0.013016    -2.276473
    site 3:
         -1.548106    -0.057676    -0.016675
          0.014002    -2.926413     0.352418
         -0.014902     0.217986    -1.600056
    site 4:
         -2.484474    -0.119295     0.352819
         -0.174832    -1.852779     0.167261
          0.322228     0.353002    -2.143077
    site 5:
         -2.410454    -0.114046    -0.427581
         -0.014899    -1.581608    -0.034670
         -0.419483    -0.013016    -2.276473
    site 6:
         -2.452774     0.076710    -0.369261
          0.125381    -1.563700     0.273329
         -0.592672     0.225497    -2.336226
    site 7:
         -2.397051     0.234709     0.168419
          0.047120    -1.592626     0.181026
          0.110346     0.237414    -1.926657
    site 8:
         -1.733768    -0.438902    -0.219728
         -0.584660    -2.642072     0.060876
         -0.212903     0.072540    -1.412019
    site 9:
         -1.733768    -0.438902    -0.219728
         -0.584660    -2.642072     0.060876
         -0.212903     0.072540    -1.412019
    site 10:
         -1.791859     0.537389     0.141685
          0.650277    -2.558479     0.115449
          0.164682     0.147163    -1.350803
    site 11:
         -1.546250    -0.006975     0.043837
         -0.014082    -2.016329    -0.525886
          0.013667    -0.434555    -2.380642
    site 12:
         -2.388962    -0.091755     0.406471
         -0.194311    -1.670002     0.306185
          0.590888     0.187557    -2.268263
    site 13:
         -2.356019    -0.103777    -0.094437
         -0.038877    -1.512533     0.153819
         -0.289744    -0.065653    -2.177637
    site 14:
         -2.124346     0.065791     0.146816
         -0.052298    -1.585831     0.133054
          0.284489    -0.081794    -2.116102
    site 15:
         -1.548106    -0.057676    -0.016675
          0.014002    -2.926413     0.352418
         -0.014902     0.217986    -1.600056
    site 16:
         -1.546250    -0.006975     0.043837
         -0.014082    -2.016329    -0.525886
          0.013667    -0.434555    -2.380642
    site 17:
         -1.742307     0.467801     0.207044
          0.571295    -2.584762     0.096866
          0.124280     0.147862    -1.373644
    site 18:
         -2.930783     0.173188    -0.015075
          0.213656    -1.601974    -0.147214
         -0.084192    -0.125339    -1.167226
    site 19:
         -2.930783     0.173188    -0.015075
          0.213656    -1.601974    -0.147214
         -0.084192    -0.125339    -1.167226
    site 20:
         -2.185567    -0.311416    -0.088031
         -0.190527    -1.894516    -0.426851
         -0.081064    -0.480869    -2.165408
    site 21:
         -1.548354    -0.040530    -0.016087
          0.009451    -3.122116     0.277878
         -0.005022     0.040634    -1.486127
    site 22:
         -2.397051     0.234709     0.168419
          0.047120    -1.592626     0.181026
          0.110346     0.237414    -1.926657
    site 23:
         -2.185567    -0.311416    -0.088031
         -0.190527    -1.894516    -0.426851
         -0.081064    -0.480869    -2.165408
    site 24:
         -2.356019    -0.103777    -0.094437
         -0.038877    -1.512533     0.153819
         -0.289744    -0.065653    -2.177637
    site 25:
         -2.484474    -0.119295     0.352819
         -0.174832    -1.852779     0.167261
          0.322228     0.353002    -2.143077
    site 26:
         -1.786649    -0.528292    -0.180101
         -0.583179    -2.623604     0.051517
         -0.231390     0.075763    -1.390462
    site 27:
         -1.786649    -0.528292    -0.180101
         -0.583179    -2.623604     0.051517
         -0.231390     0.075763    -1.390462
    site 28:
         -1.742307     0.467801     0.207044
          0.571295    -2.584762     0.096866
          0.124280     0.147862    -1.373644
    site 29:
         -1.615056    -0.006508     0.009047
         -0.002553    -1.742411    -0.166513
          0.009090    -0.099815    -2.197337
    site 30:
         -2.124346     0.065791     0.146816
         -0.052298    -1.585831     0.133054
          0.284489    -0.081794    -2.116102
    site 31:
         -2.452774     0.076710    -0.369261
          0.125381    -1.563700     0.273329
         -0.592672     0.225497    -2.336226
    site 32:
         -2.388962    -0.091755     0.406471
         -0.194311    -1.670002     0.306185
          0.590888     0.187557    -2.268263
    site 33:
         -1.548354    -0.040530    -0.016087
          0.009451    -3.122116     0.277878
         -0.005022     0.040634    -1.486127
    site 34:
         -1.615056    -0.006508     0.009047
         -0.002553    -1.742411    -0.166513
          0.009090    -0.099815    -2.197337
    site 35:
         -1.791859     0.537389     0.141685
          0.650277    -2.558479     0.115449
          0.164682     0.147163    -1.350803
    site 36:
          3.792946     0.529128    -0.028193
          0.198641     2.989283    -0.157889
          0.157735     0.125570     2.710630
    site 37:
          3.479720    -0.515635     0.037889
         -0.344568     3.114731    -0.077695
          0.033318     0.063761     2.521995
    site 38:
          2.964752     0.025020    -0.005052
         -0.012197     3.580542     0.114668
          0.031730    -0.074151     3.182060
    site 39:
          2.964752     0.025020    -0.005052
         -0.012197     3.580542     0.114668
          0.031730    -0.074151     3.182060
    site 40:
          3.556425     0.434886     0.038506
          0.523530     3.005019    -0.101531
          0.042508    -0.006958     2.923223
    site 41:
          3.456794    -0.434167    -0.056100
         -0.357468     3.157037    -0.273564
          0.285989    -0.115423     2.643720
    site 42:
          3.556425     0.434886     0.038506
          0.523530     3.005019    -0.101531
          0.042508    -0.006958     2.923223
    site 43:
          3.456794    -0.434167    -0.056100
         -0.357468     3.157037    -0.273564
          0.285989    -0.115423     2.643720
    site 44:
          2.916083     0.017377    -0.002163
          0.014907     3.685584    -0.127723
          0.024603    -0.013058     2.953559
    site 45:
          2.916083     0.017377    -0.002163
          0.014907     3.685584    -0.127723
          0.024603    -0.013058     2.953559
    site 46:
          3.792946     0.529128    -0.028193
          0.198641     2.989283    -0.157889
          0.157735     0.125570     2.710630
    site 47:
          3.479720    -0.515635     0.037889
         -0.344568     3.114731    -0.077695
          0.033318     0.063761     2.521995
    site 48:
          2.492719    -0.041173     0.020893
         -0.057258     2.459299     0.159814
         -0.015606     0.207643     2.621951
    site 49:
          2.492719    -0.041173     0.020893
         -0.057258     2.459299     0.159814
         -0.015606     0.207643     2.621951
    site 50:
          2.513803     0.055631     0.006678
          0.065443     2.438767     0.144193
          0.024712     0.169279     2.618701
    site 51:
          2.513803     0.055631     0.006678
          0.065443     2.438767     0.144193
          0.024712     0.169279     2.618701
    site 52:
          2.405720    -0.118867    -0.058893
         -0.046203     2.472189    -0.158957
         -0.087224    -0.199112     2.701034
    site 53:
          2.405720    -0.118867    -0.058893
         -0.046203     2.472189    -0.158957
         -0.087224    -0.199112     2.701034
    site 54:
          3.847888     0.092298     0.007452
          0.029279     3.041646     0.075160
         -0.057011     0.081117     2.186815
    site 55:
          3.619703     0.208879     0.125804
          0.149711     3.328468    -0.012137
          0.063632    -0.059603     2.413374
    site 56:
          2.831092    -0.099451    -0.101451
         -0.049897     3.304933    -0.414476
         -0.084169    -0.542695     3.619250
    site 57:
          2.831092    -0.099451    -0.101451
         -0.049897     3.304933    -0.414476
         -0.084169    -0.542695     3.619250
    site 58:
          3.619703     0.208879     0.125804
          0.149711     3.328468    -0.012137
          0.063632    -0.059603     2.413374
    site 59:
          3.847888     0.092298     0.007452
          0.029279     3.041646     0.075160
         -0.057011     0.081117     2.186815
  Z* charge neutrality: 0.02783301 e pre-enforcement
  ε∞ is read to err by 0.008698, Z* by 0.013684 e
```

This build chooses its own k-points for the field. Its relative estimates, times the values, put the error of ε∞ at 0.0087 and that of the charges at 0.0137 e.

The principal values of the electronic permittivity ε∞ are 3.285, 3.378 and 3.475, with a mean of 3.379. Their square roots, 1.813, 1.838 and 1.864, are the refractive indices well below the gap and above the vibrations.

#### Born charges

A Born charge Z*(αβ) is the dipole along α that appears for each Å that the atom moves along β, which is also the force along β in a field along α. The charges have to sum to zero over the cell. Our DFT code's raw ones missed that by 0.028 e, which it took off itself. The printed tensors come to the following in e, for one atom of each site:

| Site | Atoms | Mean | Principal values of the symmetric part |
| --- | --- | --- | --- |
| O1 | 2 | -1.890 | -2.85 -1.51 -1.31 |
| O3 | 2 | -2.090 | -2.78 -1.92 -1.58 |
| O4 | 2 | -2.025 | -2.99 -1.56 -1.52 |
| O5 | 2 | -2.160 | -2.77 -2.01 -1.70 |
| O7 | 2 | -2.118 | -2.92 -1.94 -1.49 |
| O8 | 2 | -1.972 | -2.44 -2.02 -1.45 |
| O9 | 2 | -1.929 | -2.87 -1.69 -1.23 |
| O11 | 2 | -1.900 | -2.88 -1.61 -1.20 |
| O12 | 2 | -1.981 | -2.71 -1.69 -1.54 |
| O13 | 2 | -2.109 | -2.89 -1.86 -1.58 |
| O14 | 2 | -2.015 | -2.48 -2.07 -1.50 |
| O15 | 2 | -1.942 | -2.34 -1.91 -1.58 |
| O18 | 2 | -1.900 | -2.83 -1.64 -1.22 |
| O19 | 2 | -1.900 | -2.96 -1.62 -1.12 |
| O21 | 2 | -2.082 | -2.62 -2.11 -1.52 |
| O22 | 2 | -2.052 | -3.14 -1.55 -1.47 |
| O27 | 2 | -1.934 | -2.90 -1.67 -1.23 |
| O30 | 2 | -1.852 | -2.23 -1.71 -1.61 |
| Si1 | 2 | 3.164 | 2.70 2.86 3.94 |
| Si2 | 2 | 3.039 | 2.52 2.83 3.77 |
| Si3 | 2 | 3.242 | 2.96 3.18 3.58 |
| Si5 | 2 | 3.162 | 2.71 2.94 3.83 |
| Si6 | 2 | 3.086 | 2.58 2.91 3.77 |
| Si9 | 2 | 3.185 | 2.91 2.95 3.69 |
| Sr1 | 2 | 2.525 | 2.33 2.50 2.74 |
| Sr3 | 2 | 2.524 | 2.34 2.52 2.72 |
| Cd1 | 2 | 2.526 | 2.28 2.50 2.80 |
| Pb1 | 2 | 3.025 | 2.18 3.04 3.85 |
| Pb2 | 2 | 3.121 | 2.40 3.25 3.71 |
| Pb3 | 2 | 3.252 | 2.76 3.03 3.97 |

The mean Born charges are -1.99 on O (nominally -2), +3.15 on Si (nominally +4), +2.52 on Sr (nominally +2), +2.53 on Cd (nominally +2) and +3.13 on Pb (nominally +2). A Born charge differs from the ion's own charge because electrons shift along the bonds as their lengths change. The nominal charges are only those assumed for the formula, and needn't be the ions' own.

#### The lattice's part

In a slow field the ions move too, along the modes that were calculated for the vibrations at Γ. A mode with the mass-weighted eigenvector e has the dipole p(α) = Σ Z*(αβ) e(β)/√m, summed over the atoms, and adds 4π(e²/4πε₀) p(α) p(β)/(V ω²) to the permittivity, where e²/4πε₀ = 14.400 eV Å.

For the mode that adds most, at 114 cm⁻¹ (Au), |p|² is 0.62312 e²/amu, ω² is 0.04792 eV/Å²/amu and V is 826.19 Å³. So it adds 4π × 14.400 × 0.62312/(826.19 × 0.04792) = 2.848 to the trace, or 0.949 to the mean. All the real modes that carry a dipole follow.

| cm⁻¹ | Symmetry | Dipole p (e/√amu) | Δε xx | yy | zz | yz | xz | xy | Mean |
| --- | --- | --- | --- | --- | --- | --- | --- | --- | --- |
| 43.5 | Au | -0.0149 -0.0410 0.0012 | 0.007 | 0.053 | 0.000 | -0.002 | -0.001 | 0.019 | 0.020 |
| 55.8 | Au | -0.1744 0.1473 0.1007 | 0.581 | 0.415 | 0.194 | 0.284 | -0.336 | -0.491 | 0.397 |
| 60.0 | Au | 0.3631 0.0137 -0.0890 | 2.180 | 0.003 | 0.131 | -0.020 | -0.535 | 0.082 | 0.772 |
| 62.9 | Au | 0.1011 -0.2488 0.0080 | 0.154 | 0.933 | 0.001 | -0.030 | 0.012 | -0.379 | 0.363 |
| 64.6 | Au | 0.0406 0.2716 0.1186 | 0.024 | 1.054 | 0.201 | 0.460 | 0.069 | 0.158 | 0.426 |
| 70.1 | Au | -0.2903 -0.0940 -0.0574 | 1.022 | 0.107 | 0.040 | 0.065 | 0.202 | 0.331 | 0.390 |
| 77.8 | Au | -0.0952 0.0230 0.1689 | 0.089 | 0.005 | 0.281 | 0.038 | -0.158 | -0.022 | 0.125 |
| 85.0 | Au | 0.3716 0.1129 -0.1163 | 1.138 | 0.105 | 0.111 | -0.108 | -0.356 | 0.346 | 0.451 |
| 93.0 | Au | 0.1815 -0.1855 -0.2273 | 0.227 | 0.237 | 0.356 | 0.290 | -0.284 | -0.232 | 0.273 |
| 102.5 | Au | -0.2421 0.1360 0.1965 | 0.332 | 0.105 | 0.219 | 0.151 | -0.270 | -0.187 | 0.219 |
| 103.8 | Au | 0.2131 0.2548 -0.1985 | 0.251 | 0.359 | 0.218 | -0.279 | -0.234 | 0.300 | 0.276 |
| 110.3 | Au | -0.0010 0.0365 -0.4864 | 0.000 | 0.007 | 1.158 | -0.087 | 0.002 | 0.000 | 0.388 |
| 114.2 | Au | 0.0824 0.7037 0.3481 | 0.031 | 2.263 | 0.554 | 1.119 | 0.131 | 0.265 | 0.949 |
| 117.2 | Au | -0.0737 -0.3076 0.1796 | 0.024 | 0.410 | 0.140 | -0.239 | -0.057 | 0.098 | 0.191 |
| 125.1 | Au | -0.2148 -0.1434 -0.0144 | 0.176 | 0.078 | 0.001 | 0.008 | 0.012 | 0.117 | 0.085 |
| 135.2 | Au | -0.9201 0.1116 -0.0750 | 2.758 | 0.041 | 0.018 | -0.027 | 0.225 | -0.335 | 0.939 |
| 139.5 | Au | 0.3467 0.0653 0.0426 | 0.368 | 0.013 | 0.006 | 0.009 | 0.045 | 0.069 | 0.129 |
| 145.0 | Au | 0.1160 -0.5402 0.1049 | 0.038 | 0.827 | 0.031 | -0.161 | 0.035 | -0.178 | 0.299 |
| 149.0 | Au | 0.0313 -0.1475 -0.2212 | 0.003 | 0.058 | 0.131 | 0.087 | -0.019 | -0.012 | 0.064 |
| 159.4 | Au | -0.3236 0.1154 -0.1817 | 0.245 | 0.031 | 0.077 | -0.049 | 0.138 | -0.087 | 0.118 |
| 166.2 | Au | 0.0138 0.4316 -0.5744 | 0.000 | 0.402 | 0.711 | -0.535 | -0.017 | 0.013 | 0.371 |
| 175.2 | Au | -0.1612 0.0927 -0.0669 | 0.050 | 0.017 | 0.009 | -0.012 | 0.021 | -0.029 | 0.025 |
| 179.1 | Au | 0.5019 0.2199 -0.1842 | 0.467 | 0.090 | 0.063 | -0.075 | -0.172 | 0.205 | 0.207 |
| 190.7 | Au | 0.2798 0.0972 -0.3063 | 0.128 | 0.015 | 0.154 | -0.049 | -0.140 | 0.045 | 0.099 |
| 193.9 | Au | 0.2996 -0.2743 0.1232 | 0.142 | 0.119 | 0.024 | -0.054 | 0.058 | -0.130 | 0.095 |
| 200.2 | Au | -0.6026 -0.1373 -0.3562 | 0.540 | 0.028 | 0.188 | 0.073 | 0.319 | 0.123 | 0.252 |
| 202.2 | Au | -0.1457 -0.1953 -0.0396 | 0.031 | 0.056 | 0.002 | 0.011 | 0.008 | 0.041 | 0.030 |
| 210.3 | Au | -0.0043 -0.2832 -0.1090 | 0.000 | 0.108 | 0.016 | 0.042 | 0.001 | 0.002 | 0.041 |
| 217.5 | Au | -0.2520 0.0640 -0.6454 | 0.080 | 0.005 | 0.525 | -0.052 | 0.205 | -0.020 | 0.203 |
| 226.2 | Au | 0.1290 0.1228 -0.5975 | 0.019 | 0.018 | 0.415 | -0.085 | -0.090 | 0.018 | 0.151 |
| 229.2 | Au | -0.1471 0.2166 0.8319 | 0.025 | 0.053 | 0.785 | 0.204 | -0.139 | -0.036 | 0.287 |
| 252.0 | Au | 0.0342 0.0570 -0.0543 | 0.001 | 0.003 | 0.003 | -0.003 | -0.002 | 0.002 | 0.002 |
| 266.4 | Au | 0.0968 -0.1190 -0.1450 | 0.008 | 0.012 | 0.018 | 0.014 | -0.012 | -0.010 | 0.012 |
| 278.0 | Au | 0.3171 -0.0233 -0.0462 | 0.077 | 0.000 | 0.002 | 0.001 | -0.011 | -0.006 | 0.027 |
| 280.2 | Au | -0.3622 -0.1178 -0.1470 | 0.100 | 0.011 | 0.016 | 0.013 | 0.040 | 0.032 | 0.042 |
| 289.3 | Au | -0.3056 -0.5041 0.0313 | 0.066 | 0.181 | 0.001 | -0.011 | -0.007 | 0.110 | 0.083 |
| 292.2 | Au | 0.0904 -0.3031 0.1025 | 0.006 | 0.064 | 0.007 | -0.022 | 0.006 | -0.019 | 0.026 |
| 300.5 | Au | 0.1019 -0.3434 0.0481 | 0.007 | 0.078 | 0.002 | -0.011 | 0.003 | -0.023 | 0.029 |
| 305.9 | Au | -0.3241 0.0915 0.0819 | 0.067 | 0.005 | 0.004 | 0.005 | -0.017 | -0.019 | 0.025 |
| 307.5 | Au | 0.1902 -0.0131 0.1606 | 0.023 | 0.000 | 0.016 | -0.001 | 0.019 | -0.002 | 0.013 |
| 313.6 | Au | 0.4648 -0.1059 -0.1023 | 0.131 | 0.007 | 0.006 | 0.007 | -0.029 | -0.030 | 0.048 |
| 325.5 | Au | 0.3240 0.0436 -0.0909 | 0.059 | 0.001 | 0.005 | -0.002 | -0.017 | 0.008 | 0.022 |
| 343.8 | Au | -0.0793 0.4388 0.1142 | 0.003 | 0.097 | 0.007 | 0.025 | -0.005 | -0.018 | 0.036 |
| 359.5 | Au | 0.0447 0.0969 -0.0522 | 0.001 | 0.004 | 0.001 | -0.002 | -0.001 | 0.002 | 0.002 |
| 368.0 | Au | 0.3509 -0.2189 0.1420 | 0.054 | 0.021 | 0.009 | -0.014 | 0.022 | -0.034 | 0.028 |
| 371.2 | Au | -0.4410 -0.2087 0.1718 | 0.084 | 0.019 | 0.013 | -0.015 | -0.033 | 0.040 | 0.039 |
| 379.7 | Au | 0.0686 0.0688 -0.2440 | 0.002 | 0.002 | 0.025 | -0.007 | -0.007 | 0.002 | 0.009 |
| 397.7 | Au | -0.0224 -0.6495 -0.1718 | 0.000 | 0.159 | 0.011 | 0.042 | 0.001 | 0.005 | 0.057 |
| 402.8 | Au | 0.0688 0.0524 -0.1015 | 0.002 | 0.001 | 0.004 | -0.002 | -0.003 | 0.001 | 0.002 |
| 443.4 | Au | -0.6224 -0.3603 0.0303 | 0.117 | 0.039 | 0.000 | -0.003 | -0.006 | 0.068 | 0.052 |
| 448.0 | Au | 0.4401 0.6809 -0.0377 | 0.057 | 0.138 | 0.000 | -0.008 | -0.005 | 0.089 | 0.065 |
| 449.8 | Au | 0.3033 -0.4308 0.0670 | 0.027 | 0.055 | 0.001 | -0.008 | 0.006 | -0.038 | 0.028 |
| 452.5 | Au | 0.3609 0.6913 -0.0792 | 0.038 | 0.139 | 0.002 | -0.016 | -0.008 | 0.073 | 0.060 |
| 455.5 | Au | 1.1524 -0.5887 0.1204 | 0.381 | 0.099 | 0.004 | -0.020 | 0.040 | -0.195 | 0.162 |
| 456.9 | Au | -0.1705 0.1218 -0.0327 | 0.008 | 0.004 | 0.000 | -0.001 | 0.002 | -0.006 | 0.004 |
| 463.4 | Au | -0.0347 0.0317 0.0019 | 0.000 | 0.000 | 0.000 | 0.000 | 0.000 | 0.000 | 0.000 |
| 468.5 | Au | 0.0602 -0.2851 0.1666 | 0.001 | 0.022 | 0.008 | -0.013 | 0.003 | -0.005 | 0.010 |
| 478.6 | Au | 0.7339 0.0354 0.1403 | 0.140 | 0.000 | 0.005 | 0.001 | 0.027 | 0.007 | 0.049 |
| 484.5 | Au | -0.2582 -0.1789 0.1908 | 0.017 | 0.008 | 0.009 | -0.009 | -0.013 | 0.012 | 0.011 |
| 491.5 | Au | -0.0558 0.5339 0.4415 | 0.001 | 0.070 | 0.048 | 0.058 | -0.006 | -0.007 | 0.040 |
| 502.0 | Au | 0.0454 -0.0600 -0.2144 | 0.000 | 0.001 | 0.011 | 0.003 | -0.002 | -0.001 | 0.004 |
| 562.4 | Au | 0.0599 -0.2559 0.2112 | 0.001 | 0.012 | 0.008 | -0.010 | 0.002 | -0.003 | 0.007 |
| 567.2 | Au | 0.0331 -0.2218 0.0565 | 0.000 | 0.009 | 0.001 | -0.002 | 0.000 | -0.001 | 0.003 |
| 652.7 | Au | -0.1367 0.1952 -0.7497 | 0.003 | 0.005 | 0.079 | -0.020 | 0.014 | -0.004 | 0.029 |
| 660.6 | Au | 0.1013 -0.0850 -0.1904 | 0.001 | 0.001 | 0.005 | 0.002 | -0.003 | -0.001 | 0.002 |
| 687.5 | Au | -0.9743 0.0165 0.0605 | 0.120 | 0.000 | 0.000 | 0.000 | -0.007 | -0.002 | 0.040 |
| 698.0 | Au | 0.9510 0.0862 0.0176 | 0.111 | 0.001 | 0.000 | 0.000 | 0.002 | 0.010 | 0.037 |
| 727.1 | Au | -0.0124 1.2262 0.0515 | 0.000 | 0.169 | 0.000 | 0.007 | 0.000 | -0.002 | 0.057 |
| 740.5 | Au | 0.0338 0.9093 0.1007 | 0.000 | 0.090 | 0.001 | 0.010 | 0.000 | 0.003 | 0.030 |
| 846.8 | Au | 0.2840 0.2506 -0.0625 | 0.007 | 0.005 | 0.000 | -0.001 | -0.001 | 0.006 | 0.004 |
| 869.9 | Au | 0.1865 -0.0874 0.0844 | 0.003 | 0.001 | 0.001 | -0.001 | 0.001 | -0.001 | 0.001 |
| 900.4 | Au | -0.2684 -0.0818 0.2323 | 0.005 | 0.000 | 0.004 | -0.001 | -0.005 | 0.002 | 0.003 |
| 903.9 | Au | -0.5719 -0.7391 -0.1072 | 0.024 | 0.040 | 0.001 | 0.006 | 0.004 | 0.031 | 0.022 |
| 916.7 | Au | 0.0194 -0.3391 0.3286 | 0.000 | 0.008 | 0.008 | -0.008 | 0.000 | 0.000 | 0.005 |
| 919.7 | Au | 0.3390 0.7580 0.3499 | 0.008 | 0.040 | 0.009 | 0.019 | 0.008 | 0.018 | 0.019 |
| 927.9 | Au | -0.4299 1.1569 0.2162 | 0.013 | 0.093 | 0.003 | 0.017 | -0.006 | -0.034 | 0.036 |
| 933.7 | Au | 1.1282 0.8013 0.1404 | 0.087 | 0.044 | 0.001 | 0.008 | 0.011 | 0.062 | 0.044 |
| 936.6 | Au | -0.9665 0.7533 0.8436 | 0.063 | 0.039 | 0.048 | 0.043 | -0.055 | -0.049 | 0.050 |
| 946.5 | Au | -0.6128 -0.6067 -1.7630 | 0.025 | 0.024 | 0.207 | 0.071 | 0.072 | 0.025 | 0.085 |
| 949.6 | Au | -0.6240 0.8978 -0.9273 | 0.026 | 0.053 | 0.057 | -0.055 | 0.038 | -0.037 | 0.045 |
| 951.3 | Au | 0.1597 1.6246 -0.6944 | 0.002 | 0.174 | 0.032 | -0.074 | -0.007 | 0.017 | 0.069 |
| 953.7 | Au | 1.9290 -0.2213 -0.1951 | 0.244 | 0.003 | 0.002 | 0.003 | -0.025 | -0.028 | 0.083 |
| 973.9 | Au | -0.0630 -0.0207 -0.2400 | 0.000 | 0.000 | 0.004 | 0.000 | 0.001 | 0.000 | 0.001 |
| 981.6 | Au | -0.4078 0.3148 -0.1356 | 0.010 | 0.006 | 0.001 | -0.003 | 0.003 | -0.008 | 0.006 |
| 999.1 | Au | -0.4283 -0.0839 0.7510 | 0.011 | 0.000 | 0.034 | -0.004 | -0.019 | 0.002 | 0.015 |
| 1009.8 | Au | -0.0480 -0.4172 1.4313 | 0.000 | 0.010 | 0.120 | -0.035 | -0.004 | 0.001 | 0.043 |
| 1068.3 | Au | -0.0230 -0.0812 0.2227 | 0.000 | 0.000 | 0.003 | -0.001 | 0.000 | 0.000 | 0.001 |

With ε∞, the static permittivity is:

```
16.844   0.154  -1.316
 0.154  13.462   0.935
-1.316   0.935  10.912
```

Its principal values are 10.35, 13.75 and 17.12, with a mean of 13.74, of which the lattice gives 75%. It is the value at fixed cell shape, harmonic and at 0 K.

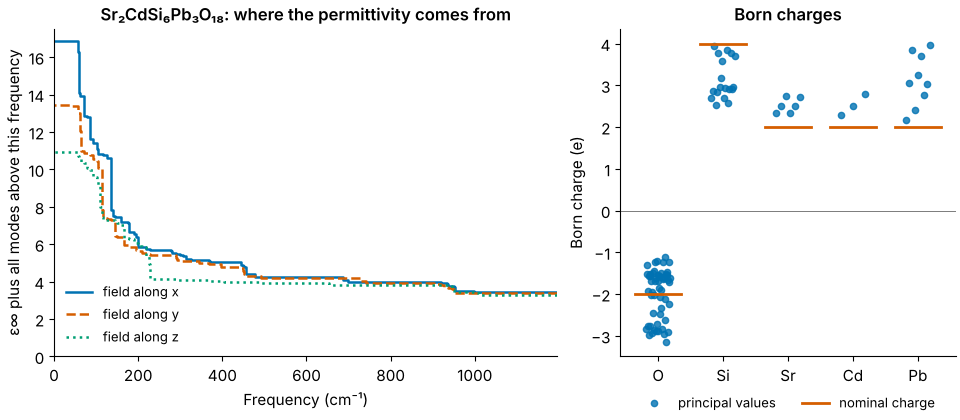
Left: the diagonal entries of the permittivity of ordering F1-13 (P-1), as ε∞ plus what each real polar mode adds, summed from the highest mode down, so that they reach the static values at zero frequency. Right: the three principal values of the Born charge of each site, by element.

#### Longitudinal modes

A long longitudinal wave of polarisation carries its own field, which stiffens it. For a wave along the unit vector q, the dynamical matrix gains 4π(e²/4πε₀) (q·p)(q·p)′/(V q·ε∞·q) between any two polar modes. The table has the polar modes' frequencies in cm⁻¹, in order, without that field and for waves along each axis. A row needn't be one mode throughout, since the field mixes them.

| No field | q along x | q along y | q along z |
| --- | --- | --- | --- |
| 43.5 | 43.5 | 43.6 | 43.5 |
| 55.8 | 56.3 | 56.4 | 56.2 |
| 60.0 | 62.3 | 60.0 | 60.3 |
| 62.9 | 63.8 | 63.5 | 62.9 |
| 64.6 | 64.7 | 68.1 | 65.1 |
| 70.1 | 72.7 | 70.9 | 70.2 |
| 77.8 | 78.0 | 77.8 | 78.5 |
| 85.0 | 88.4 | 85.3 | 85.4 |
| 93.0 | 94.1 | 93.7 | 94.1 |
| 102.5 | 103.1 | 102.7 | 102.9 |
| 103.8 | 105.7 | 104.7 | 104.5 |
| 110.3 | 110.3 | 110.4 | 112.6 |
| 114.2 | 114.3 | 116.7 | 116.7 |
| 117.2 | 117.3 | 124.4 | 124.5 |
| 125.1 | 125.5 | 129.7 | 125.2 |
| 135.2 | 138.9 | 135.6 | 135.4 |
| 139.5 | 144.8 | 139.6 | 139.6 |
| 145.0 | 149.0 | 148.7 | 145.2 |
| 149.0 | 153.7 | 155.2 | 150.1 |
| 159.4 | 164.4 | 160.0 | 159.8 |
| 166.2 | 166.2 | 173.5 | 172.9 |
| 175.2 | 175.5 | 176.0 | 175.4 |
| 179.1 | 184.5 | 182.9 | 180.2 |
| 190.7 | 191.7 | 190.9 | 192.1 |
| 193.9 | 195.4 | 196.7 | 194.3 |
| 200.2 | 202.1 | 200.7 | 202.0 |
| 202.2 | 210.3 | 204.3 | 202.4 |
| 210.3 | 214.2 | 214.6 | 210.4 |
| 217.5 | 223.8 | 217.8 | 220.4 |
| 226.2 | 227.6 | 226.7 | 227.3 |
| 229.2 | 233.2 | 231.6 | 251.9 |
| 252.0 | 252.0 | 252.1 | 265.0 |
| 266.4 | 266.6 | 266.7 | 276.2 |
| 278.0 | 278.7 | 278.0 | 278.3 |
| 280.2 | 283.4 | 280.4 | 286.0 |
| 289.3 | 291.4 | 291.1 | 289.5 |
| 292.2 | 292.8 | 295.6 | 293.8 |
| 300.5 | 300.7 | 304.4 | 300.7 |
| 305.9 | 306.8 | 306.7 | 306.1 |
| 307.5 | 308.5 | 307.5 | 309.5 |
| 313.6 | 318.9 | 314.0 | 314.6 |
| 325.5 | 329.6 | 325.6 | 326.0 |
| 343.8 | 344.0 | 347.2 | 344.3 |
| 359.5 | 359.5 | 359.6 | 359.5 |
| 368.0 | 368.9 | 368.6 | 368.5 |
| 371.2 | 375.8 | 372.0 | 372.1 |
| 379.7 | 379.9 | 379.8 | 381.7 |
| 397.7 | 397.7 | 402.6 | 398.5 |
| 402.8 | 402.9 | 403.6 | 403.2 |
| 443.4 | 444.8 | 443.8 | 443.4 |
| 448.0 | 448.6 | 449.0 | 448.0 |
| 449.8 | 450.2 | 450.7 | 449.9 |
| 452.5 | 452.8 | 454.4 | 452.7 |
| 455.5 | 456.8 | 456.8 | 455.7 |
| 456.9 | 463.3 | 463.3 | 456.9 |
| 463.4 | 468.4 | 466.7 | 463.4 |
| 468.5 | 470.9 | 476.3 | 468.9 |
| 478.6 | 483.9 | 478.7 | 478.8 |
| 484.5 | 491.4 | 485.2 | 485.0 |
| 491.5 | 501.8 | 501.3 | 495.0 |
| 502.0 | 509.2 | 503.6 | 503.2 |
| 562.4 | 562.4 | 563.3 | 563.0 |
| 567.2 | 567.3 | 568.3 | 567.3 |
| 652.7 | 652.8 | 653.1 | 658.4 |
| 660.6 | 660.6 | 660.6 | 662.1 |
| 687.5 | 691.8 | 687.5 | 687.6 |
| 698.0 | 715.3 | 698.1 | 698.1 |
| 727.1 | 727.1 | 733.9 | 727.1 |
| 740.5 | 740.6 | 756.1 | 740.6 |
| 846.8 | 847.3 | 847.2 | 846.8 |
| 869.9 | 870.1 | 869.9 | 869.9 |
| 900.4 | 900.6 | 900.4 | 900.6 |
| 903.9 | 905.2 | 905.6 | 903.9 |
| 916.7 | 916.7 | 916.9 | 917.0 |
| 919.7 | 920.0 | 921.0 | 920.1 |
| 927.9 | 928.2 | 930.6 | 928.0 |
| 933.7 | 935.1 | 935.1 | 933.7 |
| 936.6 | 940.4 | 939.8 | 937.9 |
| 946.5 | 947.2 | 947.0 | 948.8 |
| 949.6 | 950.0 | 950.0 | 950.9 |
| 951.3 | 951.3 | 953.7 | 953.7 |
| 953.7 | 973.9 | 973.9 | 972.4 |
| 973.9 | 980.3 | 980.7 | 977.7 |
| 981.6 | 996.5 | 998.9 | 982.1 |
| 999.1 | 1009.8 | 1005.1 | 1001.5 |
| 1009.8 | 1032.0 | 1032.7 | 1054.9 |
| 1068.3 | 1068.3 | 1068.5 | 1070.9 |

The Lyddane–Sachs–Teller relation checks the bookkeeping: the product of the squared frequencies with the field, over that without it, has to equal ε(0)/ε∞ along q. Along x the product is 4.852, and 16.844/3.472 = 4.852. Along y the product is 3.985, and 13.462/3.379 = 3.985. Along z the product is 3.319, and 10.912/3.288 = 3.319.

Over all directions the highest polar vibration reaches 1072 cm⁻¹, against 1068 without the field.

#### Error bars

The mean of ε∞ is 3.38 ± 0.01. Worked out again, it changes by 0.009 with ε∞ raised by the program's estimate of its error.

The mean static permittivity is 13.74 ± 0.09. Worked out again, it changes by 0.049 with every frequency raised by 0.11%, as the tests moved the first frozen mode, with its noise added in quadrature; by 0.074 with the Born charges raised by the program's estimate of their error; by 0.009 with ε∞ raised by the program's estimate of its error. In quadrature those give 0.089.

The error bars are numerical, and rounded up. They leave out the functional's own error, which is usually the larger, and all effects of temperature.

Weighted over these orderings, which stand for 100% of the polymorph, the mean of ε∞ is 3.35 ± 0.01, with a spread among them of 0.01, and that of the static permittivity is 12.7 ± 0.1, with a spread among them of 0.5.

```
Our DFT code, r²SCAN, ε∞ and the Born charges: 60 atoms (P-1 at rest), 3×2×2 k-points, 500 eV, 6 s on one NVIDIA H100 GPU
Our DFT code, r²SCAN, ε∞ and the Born charges: 60 atoms (P1 at rest), 3×2×2 k-points, 500 eV, 5 s on one NVIDIA H100 GPU
Our DFT code, r²SCAN, ε∞ and the Born charges: 60 atoms (P-1 at rest), 3×2×2 k-points, 500 eV, 5 s on one NVIDIA H100 GPU
```

### Limits

The static value is harmonic, at 0 K and fixed cell shape, and leaves out any conduction by ions or electrons.
